# Simulated properties of KTl2Zn12Ag6Au3F36, polymorph F1-3 (part 2 of 4)

The nominal charges in KTl2Zn12Ag6Au3F36 are K +1, Tl +1, Zn +2, Ag +1, Au +1 and F -1. A structure search gave the polymorphs and their orderings their names. “The learned potential” is the interatomic potential of that search. PET-MAD and PET-OMat are open learned potentials, and are named wherever they're used. Our DFT code, like VASP, is a plane-wave DFT code. These logs supplement a report on the compound, whose other calculations supply the inputs that aren't derived here.

F1-3, an ordered state, as relaxed in r²SCAN+rVV10 with no U, in fractional coordinates:
P1; a 7.419, b 9.109, c 12.890, α 102.4, β 92.4, γ 113.5
K 0.502 0.083 0.502
Tl 0.341 0.927 0.999
Tl 0.991 0.573 0.999
Zn 0.274 0.581 0.754
Zn 0.061 0.918 0.249
Zn 0.770 0.582 0.750
Zn 0.563 0.916 0.250
Zn 0.938 0.248 0.753
Zn 0.728 0.582 0.244
Zn 0.438 0.250 0.753
Zn 0.231 0.584 0.250
Zn 0.605 0.917 0.755
Zn 0.400 0.253 0.247
Zn 0.103 0.916 0.751
Zn 0.900 0.250 0.251
Ag 0.161 0.741 0.501
Ag 0.682 0.249 0.014
Ag 0.330 0.412 0.996
Ag 0.842 0.427 0.500
Ag 0.006 0.086 0.002
Ag 0.668 0.751 0.001
Au 0.338 0.419 0.500
Au 0.002 0.084 0.501
Au 0.666 0.747 0.500
F 0.600 0.366 0.647
F 0.713 0.038 0.142
F 0.994 0.877 0.093
F 0.193 0.535 0.595
F 0.567 0.678 0.737
F 0.766 0.821 0.264
F 0.486 0.305 0.407
F 0.343 0.625 0.910
F 0.623 0.463 0.859
F 0.737 0.136 0.354
F 0.023 0.678 0.229
F 0.980 0.489 0.771
F 0.264 0.029 0.648
F 0.382 0.703 0.142
F 0.662 0.519 0.087
F 0.871 0.216 0.593
F 0.231 0.340 0.736
F 0.437 0.492 0.267
F 0.132 0.953 0.408
F 0.985 0.284 0.910
F 0.289 0.129 0.860
F 0.399 0.801 0.354
F 0.694 0.344 0.229
F 0.642 0.153 0.765
F 0.934 0.696 0.646
F 0.044 0.369 0.142
F 0.348 0.215 0.091
F 0.518 0.860 0.594
F 0.896 0.007 0.731
F 0.108 0.160 0.268
F 0.809 0.631 0.405
F 0.672 0.980 0.913
F 0.952 0.797 0.858
F 0.069 0.471 0.355
F 0.357 0.013 0.234
F 0.310 0.820 0.771
K has 8 F at 2.61–2.65 Å; Tl has 10 F at 2.62–3.11 Å; Zn has 6 F at 1.96–2.08 Å; Ag has 7 or 8 F at 2.35–2.86 Å (uncounted ones from 2.82); Au has 2 F at 2.05 Å.
By those neighbours, no two K share an anion; the Tl polyhedra share faces with one another and form isolated groups; the Zn polyhedra share corners and edges with one another and form sheets; the Ag polyhedra share corners, edges and faces with one another and form isolated groups and sheets; no two Au share an anion. All the bonds between cations and anions together form a three-dimensional network.

A calculation below may use another cell or other axes, or relax the structure again.

## The vibrations under pressure: polymorph F1-3 of KTl2Zn12Ag6Au3F36

The modes are from r²SCAN+rVV10, in our DFT code.

Pressure shortens bonds and usually raises their frequencies, and a mode that falls instead may point to a coming distortion. The elastic constants and the atoms' shifts under strain, from strained cells, gave the cell and the atoms for a small pressure of each sign. Each of those cells then had its force constants calculated as the relaxed one had, by displacements of 0.015 Å in r²SCAN+rVV10, in our DFT code.

### The squeezed cell

Its vectors, as rows in Å, are:

```
 7.3879  -0.0053   0.0179
-3.6287   8.3191   0.0330
-0.4958  -3.1644  12.3713
```

It returned this stress in GPa, positive in tension:

```
-0.9990   0.0021  -0.0004
 0.0021  -0.9940   0.0015
-0.0004   0.0015  -0.9998
```

So its pressure is +0.9971 GPa from the relaxed cell's 0.0005, at a volume -1.20% from it. The largest force left on an atom is 3.9 meV/Å. Its displaced cells returned these forces in eV/Å, with the shifts in Å:

```
at rest
F1 -0.00016 -0.00021 0.00123
F2 0.00017 -0.00052 0.00243
F3 -0.00155 0.00000 0.00104
F4 0.00133 -0.00071 -0.00038
F5 0.00003 -0.00011 -0.00035
F6 0.00019 -0.00067 -0.00004
F7 -0.00230 0.00074 -0.00022
F8 0.00159 -0.00012 -0.00127
F9 -0.00005 -0.00041 -0.00135
F10 0.00044 -0.00032 -0.00155
F11 0.00006 0.00005 0.00065
F12 0.00065 -0.00056 -0.00039
F13 0.00000 0.00060 0.00124
F14 -0.00061 0.00065 0.00228
F15 -0.00035 0.00025 0.00223
F16 0.00131 -0.00098 0.00056
F17 -0.00063 0.00057 -0.00015
F18 -0.00001 -0.00008 0.00001
F19 -0.00181 0.00107 -0.00021
F20 0.00209 -0.00015 -0.00087
F21 0.00002 0.00038 -0.00156
F22 0.00019 -0.00029 -0.00142
F23 0.00016 0.00027 0.00024
F24 -0.00028 -0.00014 -0.00041
F25 -0.00013 0.00005 0.00023
F26 -0.00096 -0.00003 0.00382
F27 -0.00177 -0.00027 0.00169
F28 0.00137 -0.00022 0.00022
F29 0.00021 0.00025 0.00002
F30 -0.00086 0.00070 0.00005
F31 -0.00119 0.00045 -0.00016
F32 0.00075 -0.00080 -0.00104
F33 0.00107 0.00024 -0.00285
F34 0.00030 -0.00031 -0.00128
F35 0.00001 -0.00028 0.00102
F36 0.00039 0.00019 -0.00037
K1 -0.00010 -0.00009 0.00009
Zn1 -0.00034 0.00036 0.00091
Zn2 0.00011 0.00050 -0.00038
Zn3 0.00001 0.00018 0.00041
Zn4 -0.00049 -0.00030 0.00037
Zn5 0.00049 0.00011 0.00089
Zn6 0.00011 -0.00031 -0.00231
Zn7 -0.00047 -0.00002 -0.00101
Zn8 0.00045 0.00143 0.00186
Zn9 0.00001 -0.00085 0.00132
Zn10 0.00041 0.00023 -0.00240
Zn11 -0.00032 -0.00044 0.00100
Zn12 0.00042 -0.00089 0.00159
Ag1 -0.00015 -0.00125 -0.00055
Ag2 -0.00208 0.00128 -0.00164
Ag3 0.00215 -0.00037 -0.00177
Ag4 0.00036 0.00123 0.00094
Ag5 0.00017 -0.00016 -0.00104
Ag6 -0.00103 -0.00002 0.00051
Au1 -0.00007 0.00015 0.00008
Au2 0.00036 -0.00004 -0.00036
Au3 0.00017 -0.00025 0.00013
Tl1 0.00185 0.00297 -0.00077
Tl2 -0.00173 -0.00269 -0.00096

F1 moved by 0.01500 -0.00001 0.00004
F1 -0.04760 -0.01944 0.00397
F2 0.00021 -0.00050 0.00217
F3 -0.00159 0.00007 0.00105
F4 0.00607 -0.00168 -0.00141
F5 0.00056 -0.00406 -0.00174
F6 0.00027 -0.00069 -0.00011
F7 -0.00715 0.00138 0.00126
F8 0.00226 -0.00031 -0.00118
F9 -0.00598 -0.00511 -0.00620
F10 0.00074 -0.00103 -0.00283
F11 0.00013 0.00007 0.00067
F12 0.01387 0.00017 0.00668
F13 0.00194 0.00805 0.00325
F14 -0.00059 0.00057 0.00216
F15 -0.00057 0.00022 0.00202
F16 0.01067 -0.00657 -0.00181
F17 0.01382 -0.00011 -0.00345
F18 -0.00028 -0.00033 0.00029
F19 -0.00232 0.00140 0.00002
F20 0.00263 -0.00032 -0.00077
F21 -0.00002 0.00103 -0.00201
F22 0.00015 -0.00063 -0.00162
F23 -0.00001 0.00027 0.00010
F24 -0.00293 -0.00370 0.00215
F25 0.00182 0.00763 0.00026
F26 -0.00086 -0.00004 0.00384
F27 -0.00183 -0.00018 0.00162
F28 0.00157 -0.00061 0.00020
F29 0.00042 0.00045 0.00024
F30 -0.00075 0.00095 0.00030
F31 -0.00201 0.00136 -0.00067
F32 0.00082 -0.00099 -0.00105
F33 0.00064 0.00049 -0.00208
F34 0.00181 -0.00059 -0.00095
F35 -0.00018 -0.00017 0.00097
F36 0.00090 0.00070 -0.00033
K1 0.00144 -0.00099 -0.00151
Zn1 -0.00601 0.00203 0.00206
Zn2 0.00014 0.00028 -0.00039
Zn3 0.00845 0.01073 0.00675
Zn4 -0.00040 0.00007 0.00086
Zn5 -0.00611 0.00287 -0.00165
Zn6 0.00043 -0.00026 -0.00182
Zn7 0.01341 0.01133 -0.01114
Zn8 0.00017 0.00181 0.00174
Zn9 -0.00035 0.00057 0.00137
Zn10 0.00085 0.00004 -0.00280
Zn11 -0.00162 -0.00397 0.00051
Zn12 -0.00028 -0.00124 0.00202
Ag1 -0.00103 -0.00205 -0.00036
Ag2 -0.00187 0.00120 -0.00156
Ag3 0.00191 -0.00035 -0.00125
Ag4 0.00159 0.00156 0.00113
Ag5 0.00005 -0.00029 -0.00102
Ag6 -0.00095 0.00022 0.00067
Au1 0.00411 -0.00212 0.00281
Au2 -0.00178 0.00100 0.00104
Au3 0.00082 -0.00037 0.00021
Tl1 0.00181 0.00279 -0.00078
Tl2 -0.00140 -0.00260 -0.00186

F1 moved by -0.01500 0.00001 -0.00004
F1 0.04745 0.01951 -0.00182
F2 0.00013 -0.00055 0.00268
F3 -0.00152 -0.00007 0.00101
F4 -0.00343 0.00029 0.00068
F5 -0.00039 0.00384 0.00108
F6 0.00011 -0.00066 0.00002
F7 0.00260 0.00007 -0.00175
F8 0.00094 0.00006 -0.00133
F9 0.00596 0.00432 0.00326
F10 0.00013 0.00038 -0.00028
F11 -0.00001 0.00004 0.00063
F12 -0.01239 -0.00119 -0.00724
F13 -0.00192 -0.00686 -0.00076
F14 -0.00063 0.00072 0.00238
F15 -0.00013 0.00028 0.00242
F16 -0.00778 0.00445 0.00284
F17 -0.01536 0.00120 0.00327
F18 0.00026 0.00017 -0.00029
F19 -0.00128 0.00073 -0.00044
F20 0.00154 0.00002 -0.00096
F21 0.00007 -0.00025 -0.00113
F22 0.00022 0.00006 -0.00121
F23 0.00034 0.00026 0.00037
F24 0.00226 0.00345 -0.00297
F25 -0.00213 -0.00752 0.00027
F26 -0.00106 -0.00001 0.00380
F27 -0.00171 -0.00035 0.00175
F28 0.00117 0.00019 0.00027
F29 0.00000 0.00004 -0.00020
F30 -0.00097 0.00044 -0.00020
F31 -0.00037 -0.00045 0.00035
F32 0.00068 -0.00060 -0.00103
F33 0.00149 -0.00003 -0.00362
F34 -0.00124 -0.00002 -0.00161
F35 0.00019 -0.00040 0.00107
F36 -0.00011 -0.00030 -0.00040
K1 -0.00166 0.00085 0.00172
Zn1 0.00532 -0.00138 -0.00028
Zn2 0.00009 0.00072 -0.00034
Zn3 -0.00867 -0.01041 -0.00604
Zn4 -0.00059 -0.00066 -0.00009
Zn5 0.00713 -0.00259 0.00336
Zn6 -0.00020 -0.00036 -0.00278
Zn7 -0.01443 -0.01201 0.00969
Zn8 0.00072 0.00105 0.00200
Zn9 0.00038 -0.00227 0.00125
Zn10 -0.00003 0.00042 -0.00197
Zn11 0.00098 0.00310 0.00148
Zn12 0.00112 -0.00055 0.00119
Ag1 0.00072 -0.00045 -0.00074
Ag2 -0.00228 0.00136 -0.00170
Ag3 0.00237 -0.00039 -0.00227
Ag4 -0.00074 0.00098 0.00060
Ag5 0.00028 -0.00004 -0.00105
Ag6 -0.00112 -0.00026 0.00036
Au1 -0.00438 0.00250 -0.00279
Au2 0.00246 -0.00107 -0.00172
Au3 -0.00048 -0.00013 0.00004
Tl1 0.00188 0.00315 -0.00076
Tl2 -0.00203 -0.00278 -0.00006

F1 moved by -0.00600 0.01375 0.00005
F1 0.00077 -0.08644 -0.02025
F2 0.00013 -0.00052 0.00250
F3 -0.00146 0.00002 0.00106
F4 -0.00035 -0.00038 0.00015
F5 -0.01140 0.01099 0.00367
F6 0.00013 -0.00038 -0.00002
F7 -0.00036 -0.00082 -0.00199
F8 0.00132 -0.00045 -0.00046
F9 -0.00186 -0.01188 0.00155
F10 0.00004 -0.00108 -0.00073
F11 0.00014 0.00031 0.00065
F12 0.00415 -0.00515 -0.00026
F13 0.00518 0.01101 0.00301
F14 -0.00065 0.00074 0.00243
F15 -0.00030 0.00020 0.00222
F16 -0.00545 0.00055 0.00393
F17 0.00166 -0.00315 -0.00019
F18 0.00002 0.00012 -0.00033
F19 -0.00072 0.00106 0.00011
F20 0.00158 -0.00051 -0.00198
F21 0.00071 0.00093 -0.00274
F22 -0.00011 0.00103 -0.00046
F23 0.00026 0.00012 0.00001
F24 -0.01065 0.01286 -0.00877
F25 0.00627 0.01051 -0.00263
F26 -0.00096 -0.00010 0.00348
F27 -0.00181 -0.00025 0.00141
F28 0.00018 0.00176 0.00063
F29 -0.00055 0.00214 0.00009
F30 -0.00094 0.00024 -0.00024
F31 -0.00125 0.00085 -0.00065
F32 0.00038 0.00055 -0.00138
F33 0.00146 0.00065 -0.00205
F34 -0.00044 0.00014 -0.00222
F35 0.00016 -0.00055 0.00116
F36 -0.00029 0.00212 -0.00008
K1 -0.00163 0.00785 0.00553
Zn1 0.00282 0.00234 -0.00053
Zn2 -0.00010 0.00058 -0.00086
Zn3 0.00722 0.03677 0.02613
Zn4 -0.00019 -0.00048 -0.00038
Zn5 0.00587 0.00173 0.00310
Zn6 0.00002 -0.00057 -0.00183
Zn7 0.00294 0.01738 -0.00713
Zn8 0.00041 0.00064 0.00211
Zn9 0.00237 -0.00951 0.00092
Zn10 0.00018 0.00066 -0.00154
Zn11 -0.00230 -0.00637 0.00114
Zn12 0.00082 -0.00020 0.00196
Ag1 -0.00072 -0.00327 -0.00041
Ag2 -0.00222 0.00141 -0.00067
Ag3 0.00226 0.00007 -0.00149
Ag4 0.00072 0.00376 0.00059
Ag5 0.00020 -0.00051 -0.00080
Ag6 -0.00096 -0.00014 -0.00007
Au1 -0.00489 0.00160 -0.00235
Au2 0.00116 -0.00053 -0.00209
Au3 0.00109 -0.00069 0.00012
Tl1 0.00180 0.00248 -0.00080
Tl2 -0.00193 -0.00224 -0.00121

F1 moved by 0.00600 -0.01375 -0.00005
F1 -0.00152 0.08543 0.02067
F2 0.00021 -0.00053 0.00236
F3 -0.00165 -0.00002 0.00100
F4 0.00298 -0.00105 -0.00090
F5 0.01123 -0.01097 -0.00422
F6 0.00025 -0.00097 -0.00007
F7 -0.00419 0.00229 0.00155
F8 0.00186 0.00019 -0.00206
F9 0.00177 0.01101 -0.00446
F10 0.00084 0.00046 -0.00237
F11 -0.00002 -0.00021 0.00065
F12 -0.00292 0.00403 -0.00054
F13 -0.00525 -0.00988 -0.00053
F14 -0.00057 0.00054 0.00211
F15 -0.00040 0.00031 0.00222
F16 0.00821 -0.00252 -0.00286
F17 -0.00284 0.00427 -0.00012
F18 -0.00004 -0.00029 0.00034
F19 -0.00290 0.00107 -0.00054
F20 0.00261 0.00022 0.00024
F21 -0.00068 -0.00014 -0.00038
F22 0.00048 -0.00163 -0.00239
F23 0.00006 0.00042 0.00047
F24 0.01026 -0.01342 0.00822
F25 -0.00643 -0.01030 0.00306
F26 -0.00097 0.00005 0.00417
F27 -0.00173 -0.00028 0.00197
F28 0.00258 -0.00220 -0.00019
F29 0.00099 -0.00163 -0.00005
F30 -0.00078 0.00116 0.00034
F31 -0.00113 0.00005 0.00034
F32 0.00113 -0.00214 -0.00066
F33 0.00068 -0.00023 -0.00367
F34 0.00103 -0.00075 -0.00034
F35 -0.00015 -0.00002 0.00088
F36 0.00106 -0.00175 -0.00064
K1 0.00151 -0.00848 -0.00588
Zn1 -0.00344 -0.00156 0.00233
Zn2 0.00033 0.00042 0.00012
Zn3 -0.00626 -0.03483 -0.02339
Zn4 -0.00080 -0.00012 0.00115
Zn5 -0.00494 -0.00158 -0.00135
Zn6 0.00020 -0.00004 -0.00277
Zn7 -0.00445 -0.01784 0.00576
Zn8 0.00048 0.00224 0.00162
Zn9 -0.00234 0.00781 0.00170
Zn10 0.00064 -0.00021 -0.00326
Zn11 0.00168 0.00550 0.00083
Zn12 0.00002 -0.00159 0.00124
Ag1 0.00042 0.00079 -0.00068
Ag2 -0.00193 0.00114 -0.00261
Ag3 0.00202 -0.00081 -0.00204
Ag4 -0.00001 -0.00133 0.00133
Ag5 0.00013 0.00018 -0.00128
Ag6 -0.00111 0.00010 0.00109
Au1 0.00464 -0.00132 0.00242
Au2 -0.00045 0.00045 0.00138
Au3 -0.00077 0.00020 0.00016
Tl1 0.00190 0.00347 -0.00075
Tl2 -0.00152 -0.00313 -0.00069

F1 moved by -0.00058 -0.00371 0.01452
F1 0.01033 0.00694 -0.10707
F2 0.00020 -0.00040 0.00472
F3 -0.00144 0.00040 0.00300
F4 0.00246 -0.00208 -0.00481
F5 -0.00369 0.00397 -0.00238
F6 0.00004 -0.00055 0.00119
F7 -0.00068 0.00101 0.00759
F8 0.00108 0.00078 -0.00072
F9 -0.00200 0.00427 0.03208
F10 -0.00043 0.00108 0.00138
F11 0.00007 -0.00004 0.00244
F12 0.00883 0.00080 0.00007
F13 -0.00243 -0.00630 -0.00466
F14 -0.00055 0.00080 0.00458
F15 -0.00016 0.00008 0.00534
F16 -0.00172 0.00226 -0.00428
F17 -0.01167 0.00201 -0.00109
F18 -0.00006 -0.00089 0.00169
F19 -0.00176 0.00152 0.00075
F20 0.00231 -0.00048 0.00042
F21 -0.00074 -0.00124 -0.00165
F22 0.00009 0.00029 0.00035
F23 -0.00013 -0.00022 0.00235
F24 0.01104 -0.01256 0.00246
F25 0.00023 -0.00268 -0.00603
F26 -0.00103 -0.00037 0.00625
F27 -0.00181 -0.00057 0.00402
F28 0.00220 -0.00063 -0.00345
F29 0.00110 -0.00048 -0.00160
F30 -0.00050 0.00127 0.00164
F31 -0.00098 -0.00104 0.00154
F32 0.00088 -0.00121 -0.00010
F33 0.00163 0.00112 -0.00400
F34 0.00078 -0.00114 0.00128
F35 0.00003 0.00038 0.00280
F36 -0.00015 -0.00020 -0.00128
K1 -0.00172 0.00397 0.00700
Zn1 0.00052 -0.00262 0.00601
Zn2 -0.00010 -0.00017 -0.00365
Zn3 0.00554 0.02198 0.03273
Zn4 -0.00030 -0.00118 -0.00330
Zn5 -0.00142 0.00130 0.00555
Zn6 0.00021 0.00043 -0.00664
Zn7 -0.01774 -0.02650 0.03418
Zn8 0.00030 0.00219 -0.00194
Zn9 -0.00069 0.00169 0.00466
Zn10 0.00007 0.00038 -0.00872
Zn11 0.00056 0.00205 0.00406
Zn12 0.00066 -0.00084 -0.00276
Ag1 0.00000 0.00026 0.00065
Ag2 -0.00238 0.00208 -0.00417
Ag3 0.00319 0.00028 -0.00425
Ag4 0.00068 0.00141 0.00274
Ag5 0.00008 0.00012 -0.00233
Ag6 -0.00080 -0.00143 -0.00160
Au1 0.00228 -0.00040 0.00191
Au2 0.00105 -0.00042 0.00024
Au3 -0.00076 0.00008 0.00137
Tl1 0.00218 0.00285 -0.00244
Tl2 -0.00286 -0.00336 -0.00411

F1 moved by 0.00058 0.00371 -0.01452
F1 -0.00917 -0.00559 0.10636
F2 0.00014 -0.00065 0.00012
F3 -0.00167 -0.00040 -0.00094
F4 0.00019 0.00067 0.00408
F5 0.00385 -0.00428 0.00164
F6 0.00033 -0.00079 -0.00127
F7 -0.00399 0.00046 -0.00831
F8 0.00209 -0.00102 -0.00184
F9 0.00183 -0.00487 -0.03379
F10 0.00131 -0.00174 -0.00450
F11 0.00005 0.00015 -0.00114
F12 -0.00757 -0.00188 -0.00090
F13 0.00244 0.00752 0.00713
F14 -0.00067 0.00049 -0.00003
F15 -0.00054 0.00042 -0.00088
F16 0.00432 -0.00424 0.00548
F17 0.01034 -0.00085 0.00076
F18 0.00003 0.00074 -0.00168
F19 -0.00185 0.00061 -0.00116
F20 0.00187 0.00019 -0.00218
F21 0.00079 0.00205 -0.00155
F22 0.00028 -0.00088 -0.00318
F23 0.00047 0.00076 -0.00188
F24 -0.01144 0.01210 -0.00326
F25 -0.00057 0.00273 0.00664
F26 -0.00090 0.00031 0.00138
F27 -0.00174 0.00003 -0.00065
F28 0.00054 0.00019 0.00393
F29 -0.00066 0.00098 0.00164
F30 -0.00124 0.00011 -0.00154
F31 -0.00141 0.00198 -0.00187
F32 0.00063 -0.00038 -0.00200
F33 0.00051 -0.00067 -0.00174
F34 -0.00019 0.00053 -0.00383
F35 -0.00001 -0.00096 -0.00077
F36 0.00094 0.00058 0.00054
K1 0.00157 -0.00440 -0.00701
Zn1 -0.00121 0.00334 -0.00420
Zn2 0.00033 0.00117 0.00291
Zn3 -0.00516 -0.02030 -0.03143
Zn4 -0.00069 0.00059 0.00406
Zn5 0.00242 -0.00113 -0.00377
Zn6 0.00002 -0.00105 0.00204
Zn7 0.01483 0.02350 -0.03380
Zn8 0.00059 0.00068 0.00566
Zn9 0.00071 -0.00334 -0.00202
Zn10 0.00076 0.00007 0.00398
Zn11 -0.00120 -0.00292 -0.00204
Zn12 0.00017 -0.00095 0.00596
Ag1 -0.00031 -0.00276 -0.00178
Ag2 -0.00179 0.00049 0.00090
Ag3 0.00112 -0.00101 0.00072
Ag4 0.00028 0.00118 -0.00112
Ag5 0.00026 -0.00045 0.00026
Ag6 -0.00126 0.00136 0.00262
Au1 -0.00252 0.00073 -0.00178
Au2 -0.00033 0.00033 -0.00097
Au3 0.00110 -0.00058 -0.00113
Tl1 0.00152 0.00309 0.00093
Tl2 -0.00061 -0.00203 0.00221

F2 moved by 0.01500 -0.00001 0.00004
F1 -0.00011 -0.00024 0.00125
F2 -0.04375 -0.02076 0.00885
F3 0.00638 -0.00413 -0.00003
F4 0.00125 -0.00064 -0.00016
F5 -0.00006 -0.00017 -0.00035
F6 -0.00124 -0.00377 0.00177
F7 -0.00172 0.00058 -0.00034
F8 0.00084 0.00074 -0.00112
F9 0.00012 -0.00061 -0.00132
F10 -0.00552 -0.00504 -0.00468
F11 0.00035 0.00011 0.00076
F12 0.00067 -0.00033 -0.00043
F13 0.00005 0.00053 0.00133
F14 0.00087 0.00712 0.00400
F15 0.00020 -0.00062 0.00217
F16 0.00124 -0.00096 0.00053
F17 -0.00051 0.00064 -0.00013
F18 0.00045 0.00039 -0.00003
F19 -0.00134 0.00095 -0.00030
F20 0.00126 0.00115 -0.00176
F21 0.00091 -0.00045 -0.00128
F22 0.00014 0.00034 -0.00186
F23 0.00021 -0.00471 -0.00234
F24 -0.00052 -0.00010 -0.00043
F25 -0.00009 0.00009 0.00033
F26 0.00058 0.00728 0.00267
F27 0.00086 -0.00046 0.00171
F28 0.00125 -0.00019 0.00032
F29 0.00030 0.00018 -0.00015
F30 0.01149 0.00076 0.00543
F31 -0.00114 0.00028 -0.00023
F32 -0.00212 -0.00057 -0.00262
F33 0.00279 0.00030 -0.00276
F34 -0.00005 0.00007 -0.00057
F35 0.01477 -0.00023 -0.00296
F36 -0.00019 0.00021 0.00108
K1 -0.00020 -0.00007 0.00054
Zn1 -0.00009 -0.00016 0.00048
Zn2 -0.00654 0.00298 -0.00266
Zn3 -0.00009 0.00012 0.00038
Zn4 0.01169 0.01036 -0.00888
Zn5 0.00063 -0.00012 0.00134
Zn6 -0.00035 0.00135 -0.00210
Zn7 -0.00048 0.00014 -0.00117
Zn8 -0.00071 -0.00179 0.00157
Zn9 0.00074 -0.00060 0.00172
Zn10 -0.00553 0.00204 -0.00114
Zn11 -0.00121 -0.00007 0.00058
Zn12 0.01047 0.00690 0.00774
Ag1 -0.00024 -0.00139 -0.00065
Ag2 -0.00108 0.00058 -0.00184
Ag3 0.00158 -0.00100 -0.00166
Ag4 0.00048 0.00137 0.00090
Ag5 0.00145 0.00043 -0.00018
Ag6 0.00006 0.00025 0.00080
Au1 -0.00026 0.00013 -0.00015
Au2 0.00036 0.00005 -0.00053
Au3 0.00025 -0.00029 0.00011
Tl1 0.00265 0.00378 -0.00109
Tl2 -0.00226 -0.00276 -0.00046

F2 moved by -0.01500 0.00001 -0.00004
F1 -0.00020 -0.00018 0.00119
F2 0.04413 0.01998 -0.00435
F3 -0.00932 0.00397 0.00208
F4 0.00141 -0.00079 -0.00062
F5 0.00012 -0.00006 -0.00034
F6 0.00150 0.00245 -0.00184
F7 -0.00285 0.00090 -0.00009
F8 0.00236 -0.00099 -0.00140
F9 -0.00023 -0.00021 -0.00139
F10 0.00647 0.00439 0.00132
F11 -0.00024 -0.00002 0.00055
F12 0.00064 -0.00079 -0.00036
F13 -0.00005 0.00067 0.00113
F14 -0.00206 -0.00582 0.00058
F15 -0.00091 0.00112 0.00231
F16 0.00139 -0.00101 0.00056
F17 -0.00076 0.00050 -0.00018
F18 -0.00047 -0.00054 0.00004
F19 -0.00228 0.00117 -0.00010
F20 0.00292 -0.00144 0.00001
F21 -0.00088 0.00123 -0.00187
F22 0.00025 -0.00091 -0.00098
F23 0.00022 0.00526 0.00287
F24 -0.00003 -0.00017 -0.00040
F25 -0.00017 0.00001 0.00012
F26 -0.00254 -0.00733 0.00503
F27 -0.00438 -0.00005 0.00168
F28 0.00150 -0.00024 0.00011
F29 0.00012 0.00032 0.00017
F30 -0.01308 0.00071 -0.00516
F31 -0.00125 0.00062 -0.00009
F32 0.00360 -0.00104 0.00059
F33 -0.00067 0.00015 -0.00297
F34 0.00063 -0.00070 -0.00199
F35 -0.01504 -0.00042 0.00519
F36 0.00099 0.00017 -0.00184
K1 -0.00001 -0.00013 -0.00035
Zn1 -0.00059 0.00088 0.00135
Zn2 0.00680 -0.00192 0.00184
Zn3 0.00011 0.00025 0.00046
Zn4 -0.01262 -0.01139 0.00998
Zn5 0.00036 0.00033 0.00045
Zn6 0.00059 -0.00196 -0.00253
Zn7 -0.00047 -0.00019 -0.00084
Zn8 0.00160 0.00466 0.00213
Zn9 -0.00073 -0.00110 0.00093
Zn10 0.00633 -0.00165 -0.00370
Zn11 0.00058 -0.00081 0.00146
Zn12 -0.00976 -0.00849 -0.00444
Ag1 -0.00007 -0.00109 -0.00044
Ag2 -0.00309 0.00202 -0.00147
Ag3 0.00271 0.00025 -0.00188
Ag4 0.00024 0.00110 0.00101
Ag5 -0.00098 -0.00069 -0.00200
Ag6 -0.00212 -0.00031 0.00020
Au1 0.00011 0.00016 0.00033
Au2 0.00037 -0.00014 -0.00017
Au3 0.00008 -0.00021 0.00016
Tl1 0.00089 0.00212 -0.00053
Tl2 -0.00119 -0.00259 -0.00147

F2 moved by -0.00600 0.01375 0.00005
F1 -0.00015 -0.00018 0.00135
F2 -0.00098 -0.06425 -0.00714
F3 -0.00856 0.00028 0.00228
F4 0.00141 -0.00070 -0.00029
F5 0.00008 -0.00021 -0.00014
F6 -0.00893 0.00958 -0.00601
F7 -0.00272 0.00061 0.00070
F8 0.00335 0.00023 -0.00021
F9 -0.00032 0.00059 -0.00116
F10 -0.00145 -0.01175 0.00095
F11 -0.00053 0.00206 0.00081
F12 0.00071 -0.00030 -0.00041
F13 -0.00004 0.00055 0.00106
F14 0.00528 0.01073 0.00435
F15 -0.00183 0.00364 0.00183
F16 0.00136 -0.00103 0.00049
F17 -0.00054 0.00078 -0.00018
F18 -0.00078 0.00175 0.00024
F19 -0.00191 0.00081 -0.00099
F20 0.00275 0.00064 -0.00191
F21 -0.00006 0.00014 -0.00184
F22 0.00082 0.00029 -0.00244
F23 -0.01188 0.01391 0.00635
F24 -0.00030 -0.00029 -0.00070
F25 -0.00023 0.00012 0.00039
F26 0.00501 0.00997 0.00175
F27 -0.00344 -0.00116 0.00105
F28 0.00141 -0.00024 0.00005
F29 0.00025 0.00004 -0.00008
F30 0.00197 -0.00329 0.00009
F31 -0.00160 0.00145 0.00013
F32 0.00194 -0.00457 -0.00123
F33 0.00019 -0.00002 -0.00230
F34 0.00074 0.00046 -0.00006
F35 0.00179 -0.00452 0.00142
F36 0.00046 0.00007 -0.00052
K1 -0.00013 0.00023 0.00041
Zn1 -0.00066 0.00028 0.00032
Zn2 0.00487 0.00188 0.00189
Zn3 0.00032 -0.00016 -0.00012
Zn4 0.00271 0.01926 -0.00954
Zn5 0.00033 -0.00004 0.00160
Zn6 0.00256 -0.00896 -0.00289
Zn7 -0.00029 -0.00031 -0.00073
Zn8 -0.00155 -0.00444 0.00194
Zn9 -0.00011 -0.00039 0.00141
Zn10 0.00452 0.00219 -0.00390
Zn11 -0.00019 -0.00009 0.00107
Zn12 0.00507 0.02303 0.01652
Ag1 -0.00021 -0.00168 -0.00051
Ag2 -0.00149 0.00188 0.00092
Ag3 0.00183 -0.00204 -0.00157
Ag4 0.00043 0.00122 0.00024
Ag5 0.00001 0.00154 -0.00094
Ag6 -0.00118 0.00115 -0.00071
Au1 0.00009 0.00004 -0.00029
Au2 0.00011 0.00022 0.00001
Au3 0.00039 -0.00046 0.00037
Tl1 0.00065 0.00475 -0.00169
Tl2 -0.00141 -0.00525 -0.00147

F2 moved by 0.00600 -0.01375 -0.00005
F1 -0.00016 -0.00023 0.00109
F2 0.00124 0.06290 0.00997
F3 0.00563 -0.00026 -0.00022
F4 0.00126 -0.00072 -0.00049
F5 -0.00002 -0.00002 -0.00056
F6 0.00944 -0.01111 0.00611
F7 -0.00186 0.00086 -0.00114
F8 -0.00019 -0.00048 -0.00235
F9 0.00022 -0.00141 -0.00156
F10 0.00236 0.01105 -0.00430
F11 0.00066 -0.00194 0.00050
F12 0.00059 -0.00082 -0.00038
F13 0.00003 0.00064 0.00140
F14 -0.00659 -0.00953 0.00022
F15 0.00113 -0.00315 0.00262
F16 0.00127 -0.00093 0.00061
F17 -0.00073 0.00035 -0.00014
F18 0.00074 -0.00193 -0.00021
F19 -0.00170 0.00133 0.00058
F20 0.00145 -0.00094 0.00016
F21 0.00008 0.00061 -0.00129
F22 -0.00044 -0.00083 -0.00039
F23 0.01195 -0.01302 -0.00562
F24 -0.00025 0.00002 -0.00013
F25 -0.00003 -0.00001 0.00007
F26 -0.00685 -0.00994 0.00590
F27 -0.00016 0.00061 0.00234
F28 0.00134 -0.00019 0.00039
F29 0.00018 0.00046 0.00011
F30 -0.00380 0.00469 -0.00001
F31 -0.00079 -0.00054 -0.00041
F32 -0.00042 0.00298 -0.00083
F33 0.00197 0.00051 -0.00341
F34 -0.00015 -0.00111 -0.00250
F35 -0.00168 0.00394 0.00063
F36 0.00032 0.00032 -0.00020
K1 -0.00007 -0.00042 -0.00022
Zn1 -0.00001 0.00043 0.00151
Zn2 -0.00469 -0.00095 -0.00267
Zn3 -0.00031 0.00052 0.00095
Zn4 -0.00435 -0.02052 0.01116
Zn5 0.00065 0.00026 0.00019
Zn6 -0.00232 0.00832 -0.00175
Zn7 -0.00065 0.00027 -0.00128
Zn8 0.00245 0.00731 0.00173
Zn9 0.00014 -0.00131 0.00124
Zn10 -0.00364 -0.00165 -0.00094
Zn11 -0.00045 -0.00078 0.00094
Zn12 -0.00353 -0.02387 -0.01214
Ag1 -0.00010 -0.00081 -0.00059
Ag2 -0.00271 0.00081 -0.00425
Ag3 0.00246 0.00131 -0.00195
Ag4 0.00030 0.00125 0.00165
Ag5 0.00030 -0.00186 -0.00114
Ag6 -0.00086 -0.00136 0.00161
Au1 -0.00023 0.00025 0.00046
Au2 0.00061 -0.00031 -0.00072
Au3 -0.00006 -0.00004 -0.00012
Tl1 0.00305 0.00117 0.00014
Tl2 -0.00206 -0.00014 -0.00044

F2 moved by -0.00058 -0.00371 0.01452
F1 -0.00042 -0.00025 0.00347
F2 0.01421 0.01490 -0.09774
F3 -0.00339 0.00265 -0.00576
F4 0.00127 -0.00043 0.00154
F5 -0.00008 0.00070 0.00133
F6 0.01060 -0.01111 0.00199
F7 -0.00330 0.00144 0.00063
F8 0.00202 0.00129 -0.00013
F9 0.00002 -0.00037 -0.00006
F10 -0.00258 0.00602 0.03184
F11 0.00066 -0.00051 -0.00132
F12 0.00068 -0.00054 0.00079
F13 0.00005 0.00037 0.00362
F14 -0.00336 -0.00611 -0.00449
F15 0.00008 0.00008 -0.00119
F16 0.00116 -0.00109 0.00329
F17 -0.00070 0.00053 0.00122
F18 -0.00029 -0.00042 -0.00096
F19 -0.00170 0.00074 0.00084
F20 0.00148 -0.00234 0.00146
F21 -0.00021 -0.00053 0.00031
F22 -0.00042 -0.00198 -0.00149
F23 -0.00369 0.00475 -0.00343
F24 -0.00003 -0.00104 0.00133
F25 -0.00027 0.00032 0.00259
F26 -0.00135 -0.00102 -0.00185
F27 -0.00173 -0.00064 -0.00247
F28 0.00101 -0.00013 0.00240
F29 -0.00038 -0.00021 0.00192
F30 0.00655 0.00150 -0.00003
F31 -0.00118 0.00034 0.00047
F32 0.00282 0.00000 0.01105
F33 0.00126 0.00124 -0.00024
F34 0.00102 0.00091 -0.00220
F35 -0.01196 0.00099 -0.00037
F36 0.00080 0.00064 0.00171
K1 0.00088 0.00049 -0.00249
Zn1 -0.00051 -0.00043 -0.00257
Zn2 -0.00149 0.00207 0.00470
Zn3 0.00022 -0.00065 -0.00303
Zn4 -0.01418 -0.02706 0.03597
Zn5 0.00074 0.00098 -0.00361
Zn6 -0.00067 0.00210 0.00149
Zn7 -0.00075 0.00057 -0.00434
Zn8 0.00127 0.00350 0.00476
Zn9 -0.00023 -0.00082 -0.00520
Zn10 0.00091 -0.00293 0.00228
Zn11 -0.00024 -0.00012 -0.00309
Zn12 0.00630 0.01232 0.02907
Ag1 -0.00014 -0.00112 -0.00204
Ag2 -0.00377 0.00273 -0.00059
Ag3 0.00236 0.00039 -0.00063
Ag4 0.00067 -0.00062 -0.00184
Ag5 -0.00019 -0.00022 0.00060
Ag6 -0.00109 -0.00131 0.00236
Au1 0.00069 -0.00025 -0.00123
Au2 -0.00006 0.00007 -0.00253
Au3 0.00070 -0.00032 -0.00123
Tl1 0.00112 0.00232 0.00247
Tl2 -0.00122 -0.00234 0.00072

F2 moved by 0.00058 0.00371 -0.01452
F1 0.00010 -0.00016 -0.00102
F2 -0.01261 -0.01400 0.09930
F3 0.00025 -0.00266 0.00789
F4 0.00140 -0.00099 -0.00232
F5 0.00015 -0.00095 -0.00203
F6 -0.01008 0.00961 -0.00204
F7 -0.00130 0.00003 -0.00109
F8 0.00115 -0.00154 -0.00239
F9 -0.00013 -0.00044 -0.00263
F10 0.00337 -0.00641 -0.03393
F11 -0.00053 0.00061 0.00262
F12 0.00063 -0.00057 -0.00156
F13 -0.00006 0.00082 -0.00115
F14 0.00215 0.00741 0.00903
F15 -0.00078 0.00043 0.00566
F16 0.00148 -0.00088 -0.00217
F17 -0.00056 0.00061 -0.00153
F18 0.00026 0.00025 0.00097
F19 -0.00191 0.00139 -0.00127
F20 0.00271 0.00208 -0.00321
F21 0.00025 0.00129 -0.00343
F22 0.00082 0.00144 -0.00141
F23 0.00411 -0.00432 0.00388
F24 -0.00054 0.00079 -0.00216
F25 0.00001 -0.00021 -0.00213
F26 -0.00061 0.00089 0.00960
F27 -0.00183 0.00011 0.00588
F28 0.00174 -0.00030 -0.00196
F29 0.00082 0.00072 -0.00190
F30 -0.00831 -0.00008 0.00009
F31 -0.00121 0.00057 -0.00080
F32 -0.00135 -0.00163 -0.01364
F33 0.00089 -0.00078 -0.00547
F34 -0.00042 -0.00153 -0.00040
F35 0.01189 -0.00153 0.00240
F36 -0.00004 -0.00027 -0.00244
K1 -0.00107 -0.00067 0.00268
Zn1 -0.00016 0.00115 0.00439
Zn2 0.00173 -0.00111 -0.00543
Zn3 -0.00021 0.00101 0.00385
Zn4 0.01150 0.02334 -0.03268
Zn5 0.00024 -0.00078 0.00539
Zn6 0.00089 -0.00267 -0.00610
Zn7 -0.00019 -0.00062 0.00231
Zn8 -0.00038 -0.00062 -0.00103
Zn9 0.00027 -0.00087 0.00791
Zn10 -0.00011 0.00340 -0.00707
Zn11 -0.00040 -0.00075 0.00510
Zn12 -0.00505 -0.01298 -0.02530
Ag1 -0.00017 -0.00137 0.00095
Ag2 -0.00041 -0.00008 -0.00278
Ag3 0.00193 -0.00113 -0.00292
Ag4 0.00006 0.00304 0.00372
Ag5 0.00067 -0.00004 -0.00281
Ag6 -0.00097 0.00121 -0.00141
Au1 -0.00084 0.00054 0.00141
Au2 0.00075 -0.00015 0.00181
Au3 -0.00037 -0.00017 0.00150
Tl1 0.00256 0.00361 -0.00409
Tl2 -0.00223 -0.00305 -0.00267

F3 moved by 0.01500 -0.00001 0.00004
F1 -0.00019 -0.00012 0.00136
F2 0.00796 -0.00475 -0.00020
F3 -0.05048 0.00262 -0.02058
F4 0.00140 -0.00075 -0.00056
F5 0.00056 -0.00017 -0.00003
F6 0.00306 0.00284 -0.00679
F7 -0.00243 0.00105 0.00023
F8 0.00112 -0.00217 -0.00212
F9 -0.00082 0.00107 -0.00056
F10 0.00110 -0.00034 -0.00205
F11 -0.00026 -0.00617 0.00305
F12 0.00042 -0.00028 -0.00112
F13 -0.00006 0.00063 0.00110
F14 0.00179 0.00104 0.00114
F15 -0.00276 0.00754 0.00075
F16 0.00138 -0.00102 0.00040
F17 -0.00043 0.00059 -0.00027
F18 0.00035 0.00052 -0.00016
F19 -0.00244 0.00107 -0.00019
F20 0.00356 -0.00212 -0.00195
F21 -0.00104 0.00085 -0.00209
F22 0.00080 -0.00054 -0.00146
F23 0.00050 0.00053 0.00011
F24 -0.00032 -0.00022 -0.00056
F25 -0.00033 0.00007 0.00056
F26 -0.00050 -0.00131 0.00385
F27 -0.00396 0.00097 0.00091
F28 0.00149 -0.00025 0.00010
F29 0.00038 -0.00009 0.00000
F30 -0.00373 0.00052 -0.00096
F31 -0.00142 0.00060 -0.00033
F32 0.01072 -0.00292 -0.00021
F33 -0.00154 -0.00024 -0.00009
F34 0.00034 -0.00057 -0.00122
F35 0.00999 0.00397 0.00677
F36 0.00038 -0.00003 -0.00209
K1 -0.00023 -0.00008 -0.00011
Zn1 -0.00102 0.00057 0.00131
Zn2 0.00655 -0.00017 0.01282
Zn3 0.00062 -0.00065 -0.00077
Zn4 -0.00653 0.00082 0.00224
Zn5 0.00033 0.00039 0.00160
Zn6 0.00236 -0.00237 -0.00062
Zn7 -0.00056 -0.00058 -0.00107
Zn8 -0.00111 0.00183 0.00210
Zn9 -0.00094 -0.00060 0.00136
Zn10 0.00118 -0.00297 -0.00328
Zn11 0.00085 0.00020 0.00065
Zn12 0.00036 0.00107 0.00333
Ag1 -0.00010 -0.00118 -0.00059
Ag2 -0.00224 0.00078 -0.00253
Ag3 0.00106 -0.00103 -0.00245
Ag4 0.00037 0.00119 0.00097
Ag5 0.00042 -0.00884 0.00250
Ag6 0.01739 0.00907 0.01030
Au1 0.00002 0.00011 0.00004
Au2 0.00053 -0.00010 -0.00032
Au3 0.00009 -0.00027 0.00031
Tl1 0.00602 0.00679 -0.00077
Tl2 -0.00006 -0.00639 -0.00175

F3 moved by -0.01500 0.00001 -0.00004
F1 -0.00012 -0.00029 0.00108
F2 -0.00775 0.00384 0.00517
F3 0.04831 -0.00224 0.02403
F4 0.00127 -0.00068 -0.00022
F5 -0.00050 -0.00007 -0.00067
F6 -0.00256 -0.00418 0.00680
F7 -0.00216 0.00043 -0.00068
F8 0.00211 0.00192 -0.00037
F9 0.00071 -0.00189 -0.00216
F10 -0.00022 -0.00029 -0.00103
F11 0.00029 0.00639 -0.00174
F12 0.00089 -0.00083 0.00035
F13 0.00005 0.00057 0.00136
F14 -0.00306 0.00022 0.00345
F15 0.00210 -0.00712 0.00377
F16 0.00126 -0.00095 0.00070
F17 -0.00085 0.00055 -0.00004
F18 -0.00037 -0.00069 0.00018
F19 -0.00117 0.00106 -0.00023
F20 0.00064 0.00187 0.00021
F21 0.00104 -0.00008 -0.00104
F22 -0.00043 -0.00005 -0.00138
F23 -0.00017 0.00002 0.00039
F24 -0.00023 -0.00004 -0.00027
F25 0.00006 0.00003 -0.00010
F26 -0.00142 0.00125 0.00381
F27 0.00034 -0.00151 0.00248
F28 0.00126 -0.00018 0.00033
F29 0.00006 0.00060 0.00002
F30 0.00204 0.00069 0.00097
F31 -0.00096 0.00031 0.00001
F32 -0.00909 0.00141 -0.00193
F33 0.00372 0.00073 -0.00560
F34 0.00026 -0.00004 -0.00135
F35 -0.00992 -0.00448 -0.00452
F36 0.00039 0.00039 0.00131
K1 0.00004 -0.00011 0.00030
Zn1 0.00035 0.00016 0.00052
Zn2 -0.00656 0.00117 -0.01394
Zn3 -0.00062 0.00101 0.00160
Zn4 0.00554 -0.00138 -0.00156
Zn5 0.00065 -0.00019 0.00019
Zn6 -0.00216 0.00170 -0.00402
Zn7 -0.00037 0.00054 -0.00093
Zn8 0.00204 0.00104 0.00160
Zn9 0.00096 -0.00109 0.00134
Zn10 -0.00029 0.00345 -0.00153
Zn11 -0.00147 -0.00107 0.00137
Zn12 0.00041 -0.00286 -0.00018
Ag1 -0.00020 -0.00131 -0.00049
Ag2 -0.00192 0.00174 -0.00077
Ag3 0.00324 0.00030 -0.00109
Ag4 0.00036 0.00126 0.00092
Ag5 0.00001 0.00858 -0.00464
Ag6 -0.02080 -0.00976 -0.01026
Au1 -0.00017 0.00019 0.00014
Au2 0.00017 0.00002 -0.00038
Au3 0.00024 -0.00023 -0.00004
Tl1 -0.00185 -0.00063 -0.00098
Tl2 -0.00342 0.00087 -0.00026

F3 moved by -0.00600 0.01375 0.00005
F1 -0.00008 -0.00020 0.00157
F2 -0.00677 -0.00018 0.00553
F3 0.02043 -0.04758 0.02171
F4 0.00123 -0.00074 -0.00020
F5 -0.00011 -0.00060 -0.00049
F6 0.00358 -0.00241 -0.00147
F7 -0.00214 0.00086 0.00025
F8 0.00005 -0.00212 -0.00092
F9 0.00108 -0.00033 -0.00016
F10 0.00002 -0.00063 -0.00064
F11 -0.00413 0.01093 -0.00586
F12 0.00057 -0.00110 0.00164
F13 0.00009 0.00066 0.00096
F14 -0.00143 -0.00056 0.00237
F15 0.00177 0.00240 0.00251
F16 0.00123 -0.00088 0.00084
F17 -0.00101 0.00073 0.00007
F18 0.00020 0.00113 0.00009
F19 -0.00150 0.00040 -0.00037
F20 -0.00046 0.00436 0.00210
F21 0.00150 0.00144 -0.00299
F22 -0.00021 -0.00064 -0.00188
F23 0.00038 0.00179 0.00040
F24 -0.00001 0.00065 -0.00030
F25 -0.00007 -0.00014 -0.00012
F26 -0.00237 0.00451 0.00397
F27 0.00594 0.00423 0.00330
F28 0.00135 -0.00022 0.00009
F29 0.00005 0.00091 -0.00023
F30 -0.00086 0.00565 0.00774
F31 -0.00088 0.00062 -0.00088
F32 -0.00491 -0.00032 -0.00401
F33 0.00171 -0.00291 -0.00501
F34 0.00012 0.00097 -0.00133
F35 -0.00155 -0.00373 0.00072
F36 0.00027 -0.00023 -0.00046
K1 -0.00007 0.00003 0.00005
Zn1 0.00040 0.00119 0.00030
Zn2 -0.00308 0.00664 -0.01162
Zn3 -0.00048 0.00171 0.00022
Zn4 0.00052 0.00254 -0.00112
Zn5 0.00080 -0.00111 -0.00077
Zn6 -0.00294 -0.00323 -0.00028
Zn7 -0.00084 -0.00106 -0.00102
Zn8 0.00331 -0.00074 0.00239
Zn9 0.00040 -0.00107 0.00281
Zn10 -0.00253 -0.00108 -0.00499
Zn11 -0.00083 -0.00033 0.00250
Zn12 0.00283 -0.00426 -0.00071
Ag1 -0.00009 -0.00130 -0.00014
Ag2 -0.00251 -0.00117 -0.00079
Ag3 0.00282 -0.00252 -0.00115
Ag4 0.00034 0.00106 0.00077
Ag5 -0.00767 0.02303 -0.01277
Ag6 -0.00165 -0.00154 -0.00031
Au1 0.00004 0.00003 -0.00023
Au2 0.00020 0.00007 -0.00039
Au3 -0.00002 -0.00017 0.00040
Tl1 0.00037 0.00334 0.00017
Tl2 -0.00248 0.00325 -0.00183

F3 moved by 0.00600 -0.01375 -0.00005
F1 -0.00023 -0.00022 0.00087
F2 0.00696 -0.00091 -0.00060
F3 -0.02322 0.04632 -0.01818
F4 0.00143 -0.00069 -0.00058
F5 0.00017 0.00037 -0.00021
F6 -0.00305 0.00117 0.00129
F7 -0.00245 0.00061 -0.00069
F8 0.00313 0.00191 -0.00162
F9 -0.00121 -0.00046 -0.00254
F10 0.00084 -0.00002 -0.00246
F11 0.00430 -0.01095 0.00742
F12 0.00074 0.00000 -0.00246
F13 -0.00010 0.00053 0.00150
F14 0.00024 0.00189 0.00219
F15 -0.00253 -0.00186 0.00195
F16 0.00140 -0.00109 0.00026
F17 -0.00025 0.00041 -0.00039
F18 -0.00022 -0.00129 -0.00007
F19 -0.00211 0.00174 -0.00005
F20 0.00476 -0.00485 -0.00386
F21 -0.00144 -0.00068 -0.00017
F22 0.00059 0.00008 -0.00096
F23 -0.00006 -0.00126 0.00010
F24 -0.00055 -0.00093 -0.00053
F25 -0.00020 0.00025 0.00059
F26 0.00044 -0.00454 0.00375
F27 -0.00934 -0.00471 0.00015
F28 0.00140 -0.00021 0.00035
F29 0.00038 -0.00042 0.00025
F30 -0.00082 -0.00433 -0.00749
F31 -0.00151 0.00029 0.00056
F32 0.00630 -0.00135 0.00192
F33 0.00042 0.00334 -0.00066
F34 0.00047 -0.00158 -0.00122
F35 0.00140 0.00310 0.00129
F36 0.00051 0.00062 -0.00026
K1 -0.00012 -0.00022 0.00014
Zn1 -0.00108 -0.00050 0.00153
Zn2 0.00321 -0.00544 0.01042
Zn3 0.00051 -0.00137 0.00061
Zn4 -0.00152 -0.00312 0.00185
Zn5 0.00018 0.00134 0.00259
Zn6 0.00319 0.00255 -0.00436
Zn7 -0.00011 0.00102 -0.00099
Zn8 -0.00244 0.00358 0.00129
Zn9 -0.00036 -0.00061 -0.00016
Zn10 0.00335 0.00160 0.00014
Zn11 0.00020 -0.00052 -0.00047
Zn12 -0.00199 0.00251 0.00384
Ag1 -0.00022 -0.00120 -0.00095
Ag2 -0.00163 0.00377 -0.00249
Ag3 0.00145 0.00175 -0.00238
Ag4 0.00039 0.00139 0.00112
Ag5 0.00743 -0.02160 0.00953
Ag6 -0.00024 0.00155 0.00139
Au1 -0.00019 0.00027 0.00041
Au2 0.00050 -0.00015 -0.00030
Au3 0.00035 -0.00033 -0.00013
Tl1 0.00331 0.00265 -0.00174
Tl2 -0.00080 -0.00914 -0.00032

F3 moved by -0.00058 -0.00371 0.01452
F1 -0.00016 -0.00020 0.00310
F2 -0.00011 0.00090 -0.00467
F3 -0.02208 0.02460 -0.14765
F4 0.00095 -0.00049 0.00149
F5 0.00047 0.00040 0.00134
F6 -0.01847 -0.01038 0.00932
F7 -0.00214 0.00131 0.00120
F8 0.00116 0.00077 -0.00114
F9 -0.00012 0.00049 -0.00038
F10 0.00061 0.00084 -0.00096
F11 0.00808 -0.02065 0.00435
F12 0.00030 -0.00020 0.00032
F13 0.00004 0.00049 0.00356
F14 -0.00018 0.00063 -0.00206
F15 -0.00143 0.00028 -0.00325
F16 0.00088 -0.00085 0.00245
F17 -0.00059 0.00048 0.00100
F18 -0.00025 -0.00053 -0.00090
F19 -0.00253 0.00153 0.00131
F20 0.00080 0.00100 -0.00025
F21 -0.00108 -0.00095 0.00045
F22 0.00021 -0.00117 -0.00029
F23 0.00024 -0.00027 -0.00162
F24 -0.00022 -0.00079 0.00090
F25 -0.00040 0.00022 0.00334
F26 -0.00084 -0.00123 -0.00070
F27 -0.00532 -0.00206 -0.00433
F28 0.00098 -0.00003 0.00235
F29 0.00021 -0.00042 0.00188
F30 -0.00444 0.01846 0.00615
F31 -0.00144 -0.00020 0.00175
F32 0.00264 -0.00270 0.00384
F33 -0.00098 0.00211 0.00676
F34 0.00025 -0.00073 -0.00054
F35 0.01615 0.00691 0.00289
F36 0.00041 0.00063 0.00123
K1 -0.00035 -0.00019 -0.00175
Zn1 -0.00055 -0.00041 -0.00193
Zn2 0.01230 -0.00705 0.09543
Zn3 -0.00011 -0.00181 -0.00364
Zn4 0.00084 -0.00166 0.00418
Zn5 0.00063 0.00092 -0.00228
Zn6 0.00302 0.00761 0.00011
Zn7 -0.00062 0.00050 -0.00394
Zn8 -0.00320 0.00423 0.00442
Zn9 -0.00042 -0.00063 -0.00403
Zn10 -0.00221 -0.00526 0.00166
Zn11 0.00067 0.00080 -0.00378
Zn12 0.00369 -0.00290 0.00579
Ag1 -0.00036 -0.00076 -0.00279
Ag2 -0.00286 0.00273 0.00042
Ag3 0.00252 0.00048 -0.00067
Ag4 0.00034 0.00117 -0.00066
Ag5 0.00736 -0.01899 0.01063
Ag6 0.01018 0.00370 0.00881
Au1 0.00056 -0.00022 -0.00139
Au2 0.00173 -0.00076 -0.00287
Au3 0.00096 -0.00042 -0.00168
Tl1 -0.00280 0.00079 0.00377
Tl2 -0.00295 -0.00004 0.00396

F3 moved by 0.00058 0.00371 -0.01452
F1 -0.00015 -0.00022 -0.00064
F2 0.00050 -0.00198 0.00949
F3 0.01779 -0.02482 0.14036
F4 0.00172 -0.00094 -0.00225
F5 -0.00042 -0.00063 -0.00203
F6 0.01840 0.00881 -0.00917
F7 -0.00245 0.00017 -0.00163
F8 0.00199 -0.00103 -0.00137
F9 0.00003 -0.00131 -0.00230
F10 0.00026 -0.00147 -0.00213
F11 -0.00778 0.02032 -0.00296
F12 0.00101 -0.00093 -0.00106
F13 -0.00004 0.00070 -0.00108
F14 -0.00103 0.00066 0.00657
F15 0.00072 0.00026 0.00766
F16 0.00175 -0.00111 -0.00133
F17 -0.00068 0.00066 -0.00130
F18 0.00023 0.00036 0.00091
F19 -0.00109 0.00063 -0.00189
F20 0.00338 -0.00129 -0.00143
F21 0.00114 0.00173 -0.00359
F22 0.00016 0.00058 -0.00253
F23 0.00010 0.00080 0.00209
F24 -0.00033 0.00052 -0.00172
F25 0.00014 -0.00011 -0.00288
F26 -0.00109 0.00118 0.00830
F27 0.00180 0.00153 0.00772
F28 0.00177 -0.00040 -0.00190
F29 0.00020 0.00094 -0.00185
F30 0.00266 -0.01678 -0.00599
F31 -0.00095 0.00110 -0.00205
F32 -0.00117 0.00109 -0.00592
F33 0.00313 -0.00168 -0.01283
F34 0.00034 0.00012 -0.00201
F35 -0.01592 -0.00737 -0.00084
F36 0.00038 -0.00025 -0.00194
K1 0.00016 0.00000 0.00192
Zn1 -0.00012 0.00113 0.00372
Zn2 -0.01041 0.00761 -0.08635
Zn3 0.00014 0.00222 0.00445
Zn4 -0.00180 0.00104 -0.00339
Zn5 0.00036 -0.00072 0.00401
Zn6 -0.00277 -0.00817 -0.00468
Zn7 -0.00033 -0.00055 0.00190
Zn8 0.00406 -0.00135 -0.00068
Zn9 0.00046 -0.00107 0.00665
Zn10 0.00302 0.00571 -0.00642
Zn11 -0.00132 -0.00170 0.00580
Zn12 -0.00283 0.00112 -0.00258
Ag1 0.00005 -0.00173 0.00168
Ag2 -0.00130 -0.00018 -0.00368
Ag3 0.00178 -0.00123 -0.00286
Ag4 0.00039 0.00129 0.00254
Ag5 -0.00742 0.01970 -0.01309
Ag6 -0.01247 -0.00388 -0.00782
Au1 -0.00071 0.00051 0.00156
Au2 -0.00102 0.00068 0.00215
Au3 -0.00063 -0.00007 0.00194
Tl1 0.00666 0.00519 -0.00535
Tl2 -0.00048 -0.00537 -0.00588

F4 moved by 0.01500 -0.00001 0.00004
F1 0.00457 0.00002 0.00268
F2 0.00009 -0.00048 0.00236
F3 -0.00149 -0.00008 0.00062
F4 -0.12461 0.03687 0.04325
F5 0.00673 0.00276 0.00460
F6 0.00000 -0.00073 -0.00065
F7 -0.01652 0.00289 0.00242
F8 0.00098 -0.00010 -0.00181
F9 0.00044 -0.00037 -0.00126
F10 0.00005 0.00136 -0.00052
F11 0.00036 -0.00029 0.00035
F12 0.00431 0.00345 -0.00675
F13 0.00022 -0.00126 0.00123
F14 -0.00072 0.00064 0.00203
F15 -0.00019 0.00025 0.00192
F16 -0.00337 0.00755 0.00273
F17 -0.00145 -0.00241 0.00214
F18 0.00001 0.00021 -0.00082
F19 0.00123 -0.00100 -0.00271
F20 0.00191 0.00010 -0.00111
F21 0.00008 0.00001 -0.00167
F22 -0.00063 -0.00075 -0.00129
F23 0.00060 0.00018 0.00026
F24 -0.00015 0.00017 -0.00020
F25 0.00901 -0.00529 -0.00502
F26 -0.00106 0.00007 0.00390
F27 -0.00169 -0.00031 0.00134
F28 -0.00357 0.00260 0.00253
F29 0.00090 0.00011 0.00051
F30 -0.00120 0.00074 -0.00077
F31 0.00521 -0.00236 -0.00112
F32 0.00060 -0.00067 -0.00086
F33 0.00171 0.00013 -0.00391
F34 -0.00456 0.00078 0.00119
F35 0.00043 -0.00042 0.00068
F36 -0.00192 -0.00201 -0.00265
K1 -0.00055 -0.00043 -0.00004
Zn1 0.00729 -0.00191 0.02014
Zn2 -0.00012 0.00075 0.00111
Zn3 -0.00564 -0.00041 0.00199
Zn4 -0.00026 -0.00072 0.00062
Zn5 0.00184 -0.00245 0.00104
Zn6 -0.00043 0.00002 -0.00167
Zn7 -0.00121 0.00071 -0.00159
Zn8 0.00134 0.00168 0.00169
Zn9 0.00148 -0.00202 -0.00036
Zn10 -0.00020 0.00023 -0.00153
Zn11 -0.00120 0.00274 0.00287
Zn12 0.00119 -0.00155 0.00100
Ag1 0.00049 -0.00477 -0.00011
Ag2 -0.00215 0.00124 -0.00152
Ag3 0.00224 -0.00040 -0.00167
Ag4 0.00910 0.00476 0.00444
Ag5 0.00017 -0.00018 -0.00085
Ag6 -0.00107 -0.00001 0.00058
Au1 0.10844 -0.03987 -0.06728
Au2 0.00154 -0.00335 -0.00211
Au3 0.00146 0.00316 -0.00019
Tl1 0.00186 0.00311 -0.00017
Tl2 -0.00193 -0.00267 0.00000

F4 moved by -0.01500 0.00001 -0.00004
F1 -0.00492 -0.00048 -0.00014
F2 0.00025 -0.00058 0.00247
F3 -0.00162 0.00008 0.00144
F4 0.12303 -0.03545 -0.03863
F5 -0.00666 -0.00295 -0.00517
F6 0.00038 -0.00062 0.00057
F7 0.01204 -0.00160 -0.00329
F8 0.00220 -0.00015 -0.00074
F9 -0.00055 -0.00045 -0.00144
F10 0.00084 -0.00204 -0.00261
F11 -0.00024 0.00040 0.00094
F12 -0.00289 -0.00458 0.00607
F13 -0.00022 0.00247 0.00126
F14 -0.00050 0.00065 0.00251
F15 -0.00051 0.00026 0.00252
F16 0.00606 -0.00963 -0.00156
F17 0.00011 0.00366 -0.00247
F18 -0.00004 -0.00036 0.00082
F19 -0.00485 0.00313 0.00230
F20 0.00228 -0.00039 -0.00064
F21 -0.00004 0.00075 -0.00146
F22 0.00100 0.00016 -0.00153
F23 -0.00026 0.00036 0.00020
F24 -0.00040 -0.00045 -0.00062
F25 -0.00956 0.00563 0.00568
F26 -0.00086 -0.00013 0.00372
F27 -0.00185 -0.00022 0.00203
F28 0.00629 -0.00303 -0.00206
F29 -0.00049 0.00040 -0.00048
F30 -0.00054 0.00064 0.00087
F31 -0.00764 0.00332 0.00078
F32 0.00090 -0.00092 -0.00123
F33 0.00044 0.00034 -0.00178
F34 0.00521 -0.00135 -0.00381
F35 -0.00042 -0.00016 0.00134
F36 0.00278 0.00223 0.00183
K1 0.00036 0.00028 0.00021
Zn1 -0.00827 0.00260 -0.01841
Zn2 0.00036 0.00025 -0.00186
Zn3 0.00570 0.00078 -0.00124
Zn4 -0.00073 0.00015 0.00014
Zn5 -0.00089 0.00264 0.00072
Zn6 0.00066 -0.00065 -0.00292
Zn7 0.00032 -0.00075 -0.00046
Zn8 -0.00045 0.00117 0.00205
Zn9 -0.00140 0.00037 0.00302
Zn10 0.00105 0.00022 -0.00319
Zn11 0.00052 -0.00364 -0.00091
Zn12 -0.00037 -0.00023 0.00223
Ag1 -0.00079 0.00239 -0.00107
Ag2 -0.00201 0.00132 -0.00174
Ag3 0.00206 -0.00035 -0.00185
Ag4 -0.00918 -0.00260 -0.00308
Ag5 0.00017 -0.00015 -0.00123
Ag6 -0.00100 -0.00004 0.00045
Au1 -0.10326 0.03757 0.06288
Au2 -0.00083 0.00330 0.00140
Au3 -0.00109 -0.00369 0.00043
Tl1 0.00183 0.00284 -0.00134
Tl2 -0.00153 -0.00271 -0.00190

F4 moved by -0.00600 0.01375 0.00005
F1 -0.00295 -0.00035 -0.00070
F2 0.00027 -0.00050 0.00273
F3 -0.00161 -0.00001 0.00140
F4 0.08268 -0.06260 -0.03078
F5 -0.00013 -0.00233 -0.00106
F6 0.00041 -0.00042 0.00043
F7 0.00615 -0.00839 -0.00288
F8 0.00183 -0.00076 -0.00086
F9 -0.00037 -0.00077 -0.00176
F10 0.00084 -0.00087 -0.00119
F11 -0.00024 0.00034 0.00068
F12 0.00189 -0.00305 -0.00033
F13 -0.00071 0.00387 0.00210
F14 -0.00053 0.00058 0.00225
F15 -0.00041 0.00024 0.00238
F16 0.00591 0.00069 -0.00101
F17 -0.00320 0.00719 -0.00528
F18 -0.00001 -0.00044 0.00046
F19 -0.00438 0.00294 0.00204
F20 0.00232 -0.00005 -0.00126
F21 -0.00017 0.00140 -0.00139
F22 0.00136 0.00072 -0.00271
F23 -0.00016 0.00018 0.00037
F24 0.00002 0.00073 -0.00059
F25 -0.00893 0.00124 0.00460
F26 -0.00090 -0.00009 0.00367
F27 -0.00189 -0.00014 0.00197
F28 0.01073 0.00298 -0.00160
F29 -0.00002 0.00150 -0.00037
F30 -0.00064 0.00067 0.00092
F31 -0.00634 0.00229 0.00035
F32 0.00102 -0.00064 -0.00062
F33 0.00068 0.00009 -0.00175
F34 0.00327 -0.00345 -0.00339
F35 -0.00035 -0.00010 0.00131
F36 0.00037 0.00544 0.00650
K1 -0.00019 -0.00135 0.00013
Zn1 -0.00532 0.00527 -0.01390
Zn2 0.00045 0.00007 -0.00172
Zn3 0.00209 0.00296 -0.00058
Zn4 -0.00102 -0.00068 0.00015
Zn5 -0.00145 -0.00089 0.00324
Zn6 0.00048 -0.00045 -0.00246
Zn7 0.00114 -0.00205 -0.00043
Zn8 -0.00021 0.00169 0.00260
Zn9 -0.00269 -0.00243 0.00029
Zn10 0.00087 0.00028 -0.00323
Zn11 0.00194 -0.00375 -0.00102
Zn12 0.00006 -0.00005 0.00159
Ag1 -0.00406 0.00912 -0.00446
Ag2 -0.00207 0.00116 -0.00173
Ag3 0.00215 -0.00033 -0.00161
Ag4 -0.00024 0.00056 0.00109
Ag5 0.00016 -0.00031 -0.00124
Ag6 -0.00105 0.00011 0.00031
Au1 -0.07693 0.04134 0.04991
Au2 0.00166 0.00263 -0.00029
Au3 -0.00193 -0.00132 0.00166
Tl1 0.00200 0.00284 -0.00182
Tl2 -0.00168 -0.00249 -0.00111

F4 moved by 0.00600 -0.01375 -0.00005
F1 0.00265 -0.00006 0.00318
F2 0.00007 -0.00055 0.00212
F3 -0.00149 0.00000 0.00066
F4 -0.08294 0.06092 0.03342
F5 0.00005 0.00204 0.00033
F6 -0.00003 -0.00093 -0.00051
F7 -0.01046 0.00999 0.00210
F8 0.00135 0.00052 -0.00167
F9 0.00028 -0.00004 -0.00095
F10 0.00005 0.00023 -0.00189
F11 0.00035 -0.00022 0.00061
F12 -0.00042 0.00199 -0.00055
F13 0.00069 -0.00261 0.00042
F14 -0.00069 0.00071 0.00228
F15 -0.00029 0.00027 0.00206
F16 -0.00334 -0.00272 0.00212
F17 0.00196 -0.00612 0.00512
F18 -0.00002 0.00029 -0.00045
F19 0.00076 -0.00082 -0.00242
F20 0.00187 -0.00024 -0.00049
F21 0.00020 -0.00063 -0.00173
F22 -0.00097 -0.00127 -0.00016
F23 0.00050 0.00036 0.00010
F24 -0.00056 -0.00099 -0.00022
F25 0.00840 -0.00114 -0.00400
F26 -0.00103 0.00003 0.00396
F27 -0.00166 -0.00039 0.00140
F28 -0.00780 -0.00330 0.00209
F29 0.00044 -0.00098 0.00041
F30 -0.00110 0.00071 -0.00082
F31 0.00391 -0.00136 -0.00068
F32 0.00049 -0.00095 -0.00146
F33 0.00146 0.00037 -0.00395
F34 -0.00268 0.00276 0.00079
F35 0.00036 -0.00047 0.00073
F36 0.00046 -0.00509 -0.00708
K1 -0.00002 0.00114 0.00004
Zn1 0.00453 -0.00429 0.01543
Zn2 -0.00021 0.00093 0.00096
Zn3 -0.00207 -0.00257 0.00137
Zn4 0.00002 0.00008 0.00061
Zn5 0.00244 0.00105 -0.00146
Zn6 -0.00025 -0.00018 -0.00214
Zn7 -0.00208 0.00197 -0.00161
Zn8 0.00109 0.00118 0.00116
Zn9 0.00270 0.00076 0.00232
Zn10 -0.00003 0.00017 -0.00152
Zn11 -0.00256 0.00285 0.00297
Zn12 0.00077 -0.00172 0.00161
Ag1 0.00341 -0.01083 0.00283
Ag2 -0.00209 0.00140 -0.00154
Ag3 0.00215 -0.00041 -0.00192
Ag4 0.00103 0.00191 0.00081
Ag5 0.00018 -0.00002 -0.00084
Ag6 -0.00102 -0.00016 0.00071
Au1 0.07994 -0.04188 -0.05232
Au2 -0.00093 -0.00272 -0.00043
Au3 0.00223 0.00080 -0.00138
Tl1 0.00170 0.00311 0.00029
Tl2 -0.00178 -0.00288 -0.00078

F4 moved by -0.00058 -0.00371 0.01452
F1 -0.00111 -0.00007 -0.00296
F2 0.00037 -0.00035 0.00435
F3 -0.00172 0.00013 0.00290
F4 0.03537 -0.00459 -0.14516
F5 0.01473 0.00590 0.00131
F6 0.00021 -0.00087 0.00121
F7 0.00180 0.00137 -0.01129
F8 0.00167 0.00002 0.00020
F9 -0.00012 -0.00109 -0.00048
F10 0.00062 0.00047 -0.00028
F11 0.00016 -0.00031 0.00256
F12 -0.01589 -0.00908 0.00948
F13 0.00008 -0.00024 -0.00247
F14 -0.00058 0.00047 0.00452
F15 -0.00053 0.00005 0.00424
F16 0.00286 -0.00390 -0.00586
F17 0.00637 -0.01653 0.00326
F18 -0.00056 -0.00023 0.00180
F19 -0.00370 0.00227 0.00175
F20 0.00188 -0.00090 0.00087
F21 -0.00006 0.00018 -0.00089
F22 -0.00052 -0.00127 0.00043
F23 0.00065 0.00057 0.00165
F24 -0.00042 -0.00039 -0.00136
F25 -0.00118 0.00201 -0.00572
F26 -0.00100 -0.00016 0.00656
F27 -0.00192 0.00000 0.00356
F28 0.00213 -0.00224 -0.00614
F29 0.00022 -0.00001 -0.00155
F30 -0.00117 0.00136 0.00173
F31 -0.00169 0.00054 0.00268
F32 0.00104 -0.00026 0.00039
F33 0.00110 0.00112 -0.00201
F34 0.00145 -0.00032 0.00622
F35 -0.00012 -0.00043 0.00239
F36 -0.00314 0.01602 0.00680
K1 -0.00010 0.00038 0.00119
Zn1 0.00911 -0.00426 0.06224
Zn2 0.00032 0.00054 -0.00368
Zn3 0.00128 -0.00008 0.00353
Zn4 -0.00067 -0.00005 -0.00265
Zn5 0.00294 0.00691 0.00309
Zn6 0.00010 -0.00008 -0.00628
Zn7 -0.00379 0.00190 0.00154
Zn8 0.00103 0.00285 -0.00253
Zn9 -0.00254 -0.00596 0.00458
Zn10 0.00123 -0.00041 -0.00568
Zn11 0.00269 -0.00259 0.00430
Zn12 -0.00025 -0.00239 -0.00241
Ag1 0.00456 -0.01248 0.00685
Ag2 -0.00189 0.00126 -0.00313
Ag3 0.00183 0.00024 -0.00372
Ag4 0.00872 0.00384 0.00712
Ag5 0.00003 -0.00011 -0.00241
Ag6 -0.00155 -0.00020 -0.00135
Au1 -0.05930 0.02139 0.05981
Au2 -0.00056 0.00261 0.00167
Au3 -0.00232 -0.00205 0.00192
Tl1 0.00251 0.00217 -0.00402
Tl2 -0.00076 -0.00270 -0.00470

F4 moved by 0.00058 0.00371 -0.01452
F1 0.00078 -0.00034 0.00532
F2 -0.00003 -0.00070 0.00052
F3 -0.00139 -0.00013 -0.00081
F4 -0.03617 0.00450 0.13887
F5 -0.01441 -0.00600 -0.00200
F6 0.00016 -0.00047 -0.00127
F7 -0.00594 -0.00014 0.01085
F8 0.00149 -0.00025 -0.00286
F9 0.00001 0.00027 -0.00221
F10 0.00027 -0.00111 -0.00280
F11 -0.00005 0.00042 -0.00125
F12 0.01675 0.00775 -0.00999
F13 -0.00009 0.00142 0.00490
F14 -0.00064 0.00082 0.00005
F15 -0.00017 0.00045 0.00023
F16 -0.00021 0.00195 0.00690
F17 -0.00748 0.01723 -0.00347
F18 0.00054 0.00008 -0.00178
F19 0.00008 -0.00014 -0.00212
F20 0.00230 0.00059 -0.00259
F21 0.00009 0.00057 -0.00224
F22 0.00091 0.00069 -0.00325
F23 -0.00032 -0.00004 -0.00116
F24 -0.00014 0.00011 0.00052
F25 0.00094 -0.00192 0.00611
F26 -0.00093 0.00010 0.00110
F27 -0.00163 -0.00053 -0.00017
F28 0.00065 0.00178 0.00656
F29 0.00020 0.00050 0.00156
F30 -0.00057 0.00002 -0.00162
F31 -0.00074 0.00038 -0.00296
F32 0.00046 -0.00133 -0.00246
F33 0.00104 -0.00063 -0.00369
F34 -0.00087 -0.00031 -0.00896
F35 0.00013 -0.00014 -0.00033
F36 0.00386 -0.01532 -0.00743
K1 -0.00009 -0.00057 -0.00102
Zn1 -0.00840 0.00465 -0.05358
Zn2 -0.00008 0.00046 0.00288
Zn3 -0.00124 0.00043 -0.00266
Zn4 -0.00032 -0.00054 0.00337
Zn5 -0.00192 -0.00660 -0.00127
Zn6 0.00013 -0.00055 0.00162
Zn7 0.00279 -0.00192 -0.00353
Zn8 -0.00015 0.00001 0.00622
Zn9 0.00255 0.00423 -0.00188
Zn10 -0.00041 0.00087 0.00090
Zn11 -0.00329 0.00171 -0.00225
Zn12 0.00109 0.00062 0.00557
Ag1 -0.00511 0.01048 -0.00811
Ag2 -0.00226 0.00130 -0.00016
Ag3 0.00246 -0.00098 0.00018
Ag4 -0.00817 -0.00148 -0.00523
Ag5 0.00030 -0.00021 0.00032
Ag6 -0.00052 0.00015 0.00235
Au1 0.06128 -0.02211 -0.06093
Au2 0.00128 -0.00266 -0.00237
Au3 0.00263 0.00153 -0.00165
Tl1 0.00119 0.00376 0.00245
Tl2 -0.00269 -0.00269 0.00274

F5 moved by 0.01500 -0.00001 0.00004
F1 0.00031 -0.01240 -0.00580
F2 0.00008 -0.00051 0.00231
F3 -0.00102 0.00008 0.00154
F4 0.00793 0.00200 0.01547
F5 -0.15282 0.02400 0.00224
F6 0.00012 -0.00058 -0.00011
F7 -0.00257 0.00073 -0.00054
F8 0.00436 0.00465 -0.01863
F9 -0.00142 -0.01101 0.00640
F10 0.00051 -0.00031 -0.00162
F11 0.00017 0.00003 0.00071
F12 0.00458 -0.00077 -0.00031
F13 0.00027 -0.00008 0.00187
F14 -0.00050 0.00063 0.00176
F15 -0.00035 0.00029 0.00233
F16 0.00196 -0.00095 0.00051
F17 -0.00150 0.00978 -0.00009
F18 -0.00016 -0.00015 -0.00006
F19 -0.00196 0.00126 -0.00012
F20 0.00251 0.00004 -0.00094
F21 0.00043 -0.00012 -0.00194
F22 -0.00006 -0.00037 -0.00146
F23 0.00021 0.00018 0.00017
F24 0.00025 -0.00192 -0.00032
F25 0.01431 0.00777 -0.00892
F26 -0.00086 -0.00006 0.00386
F27 -0.00150 -0.00067 0.00164
F28 0.00050 -0.00373 0.00765
F29 -0.00086 0.00404 -0.00008
F30 -0.00088 0.00078 0.00012
F31 -0.00120 0.00048 -0.00068
F32 -0.00124 -0.00235 -0.00519
F33 0.01529 0.01016 0.00912
F34 0.00041 -0.00032 -0.00099
F35 0.00011 -0.00030 0.00081
F36 0.02513 -0.01445 -0.00484
K1 -0.00024 0.00064 0.00043
Zn1 0.04098 0.01729 -0.00309
Zn2 -0.00003 0.00039 -0.00054
Zn3 0.04190 -0.01773 0.00421
Zn4 -0.00030 -0.00027 0.00060
Zn5 -0.00157 -0.00140 0.00079
Zn6 0.00015 -0.00022 -0.00203
Zn7 0.00354 0.00402 -0.00123
Zn8 0.00038 0.00144 0.00190
Zn9 0.01258 -0.01431 -0.00056
Zn10 0.00047 0.00029 -0.00226
Zn11 -0.00991 -0.00433 0.00036
Zn12 0.00036 -0.00096 0.00157
Ag1 -0.00215 -0.00091 -0.00076
Ag2 -0.00233 0.00185 -0.00174
Ag3 0.00312 -0.00146 -0.00130
Ag4 -0.00170 0.00159 0.00216
Ag5 0.00059 -0.00091 -0.00158
Ag6 0.00161 0.00021 -0.00002
Au1 0.00327 -0.00131 -0.00150
Au2 0.00033 -0.00021 -0.00047
Au3 0.00277 -0.00107 -0.00067
Tl1 -0.00027 0.00386 0.00132
Tl2 -0.00416 -0.00232 -0.00143

F5 moved by -0.01500 0.00001 -0.00004
F1 -0.00065 0.01180 0.00815
F2 0.00026 -0.00054 0.00254
F3 -0.00209 -0.00008 0.00053
F4 -0.00540 -0.00349 -0.01657
F5 0.15299 -0.01964 -0.00427
F6 0.00025 -0.00077 0.00003
F7 -0.00203 0.00075 0.00011
F8 -0.00115 -0.00495 0.01633
F9 0.00125 0.01008 -0.00901
F10 0.00037 -0.00033 -0.00148
F11 -0.00005 0.00008 0.00060
F12 -0.00326 -0.00031 -0.00047
F13 -0.00027 0.00130 0.00059
F14 -0.00071 0.00066 0.00280
F15 -0.00035 0.00022 0.00213
F16 0.00068 -0.00103 0.00060
F17 0.00024 -0.00873 -0.00022
F18 0.00014 -0.00001 0.00007
F19 -0.00166 0.00088 -0.00029
F20 0.00166 -0.00034 -0.00081
F21 -0.00040 0.00091 -0.00118
F22 0.00044 -0.00021 -0.00136
F23 0.00012 0.00035 0.00031
F24 -0.00078 0.00162 -0.00051
F25 -0.01423 -0.00749 0.00912
F26 -0.00107 0.00000 0.00378
F27 -0.00204 0.00013 0.00175
F28 0.00231 0.00328 -0.00710
F29 0.00115 -0.00357 0.00012
F30 -0.00085 0.00061 -0.00001
F31 -0.00120 0.00043 0.00037
F32 0.00277 0.00069 0.00295
F33 -0.01287 -0.00947 -0.01448
F34 0.00018 -0.00029 -0.00158
F35 -0.00010 -0.00027 0.00124
F36 -0.02495 0.01534 0.00426
K1 0.00004 -0.00082 -0.00025
Zn1 -0.04650 -0.01922 0.00553
Zn2 0.00026 0.00060 -0.00021
Zn3 -0.03707 0.01548 -0.00286
Zn4 -0.00070 -0.00032 0.00015
Zn5 0.00256 0.00165 0.00098
Zn6 0.00009 -0.00039 -0.00258
Zn7 -0.00448 -0.00406 -0.00081
Zn8 0.00051 0.00142 0.00181
Zn9 -0.01249 0.01303 0.00325
Zn10 0.00036 0.00017 -0.00255
Zn11 0.00933 0.00334 0.00165
Zn12 0.00048 -0.00082 0.00162
Ag1 0.00181 -0.00160 -0.00031
Ag2 -0.00184 0.00072 -0.00153
Ag3 0.00117 0.00072 -0.00223
Ag4 0.00244 0.00088 -0.00025
Ag5 -0.00023 0.00058 -0.00050
Ag6 -0.00366 -0.00027 0.00106
Au1 -0.00345 0.00162 0.00170
Au2 0.00038 0.00012 -0.00024
Au3 -0.00241 0.00056 0.00092
Tl1 0.00393 0.00207 -0.00289
Tl2 0.00071 -0.00304 -0.00051

F5 moved by -0.00600 0.01375 0.00005
F1 -0.00391 0.01385 0.01005
F2 0.00016 -0.00065 0.00324
F3 -0.00181 -0.00054 0.00120
F4 0.00133 -0.00287 -0.00123
F5 0.08030 -0.11778 -0.00234
F6 0.00029 -0.00078 -0.00020
F7 -0.00214 0.00081 0.00051
F8 0.00368 -0.00244 -0.00343
F9 -0.00233 0.01249 -0.01157
F10 0.00039 0.00000 -0.00124
F11 0.00003 -0.00011 0.00037
F12 -0.00115 -0.00055 -0.00072
F13 0.00008 0.00281 0.00087
F14 -0.00063 0.00027 0.00193
F15 -0.00052 0.00035 0.00142
F16 0.00081 0.00017 0.00071
F17 0.00302 0.00685 -0.00009
F18 0.00001 -0.00028 -0.00004
F19 -0.00175 0.00119 -0.00036
F20 0.00249 0.00131 -0.00087
F21 0.00036 0.00261 -0.00106
F22 0.00008 -0.00017 -0.00213
F23 0.00006 0.00040 0.00036
F24 -0.00216 0.00360 -0.00034
F25 -0.00670 -0.00708 0.00418
F26 -0.00090 0.00036 0.00390
F27 -0.00191 0.00021 0.00173
F28 -0.00131 0.00647 -0.01877
F29 0.01011 0.00973 -0.00041
F30 -0.00078 0.00092 0.00027
F31 -0.00092 0.00018 -0.00015
F32 0.00046 0.00479 0.01610
F33 -0.00416 -0.00822 -0.00775
F34 0.00046 -0.00067 -0.00103
F35 -0.00011 -0.00010 0.00133
F36 -0.02397 0.00196 0.00324
K1 0.00042 -0.00190 -0.00010
Zn1 -0.00295 0.00962 0.00090
Zn2 0.00016 0.00054 -0.00041
Zn3 -0.02907 0.02052 -0.00214
Zn4 -0.00056 -0.00026 0.00038
Zn5 -0.00049 -0.00614 0.00089
Zn6 0.00009 -0.00016 -0.00171
Zn7 -0.00066 -0.00983 -0.00065
Zn8 0.00054 0.00178 0.00215
Zn9 -0.01594 0.05228 0.00808
Zn10 0.00046 0.00000 -0.00303
Zn11 0.00195 0.00136 0.00135
Zn12 0.00032 -0.00124 0.00108
Ag1 0.00156 -0.00042 0.00014
Ag2 -0.00102 -0.00059 -0.00217
Ag3 0.00136 -0.00121 -0.00081
Ag4 0.00141 0.00154 -0.00058
Ag5 -0.00120 -0.00042 -0.00190
Ag6 -0.00183 0.00251 0.00115
Au1 -0.00132 0.00105 -0.00012
Au2 0.00048 -0.00044 -0.00039
Au3 -0.00372 0.00144 0.00269
Tl1 0.00379 0.00360 -0.00296
Tl2 -0.00079 -0.00267 0.00051

F5 moved by 0.00600 -0.01375 -0.00005
F1 0.00374 -0.01460 -0.00783
F2 0.00019 -0.00040 0.00163
F3 -0.00130 0.00054 0.00087
F4 0.00141 0.00146 0.00063
F5 -0.08187 0.11222 0.00048
F6 0.00008 -0.00057 0.00011
F7 -0.00246 0.00067 -0.00095
F8 -0.00044 0.00227 0.00069
F9 0.00230 -0.01357 0.00913
F10 0.00049 -0.00063 -0.00186
F11 0.00009 0.00022 0.00093
F12 0.00243 -0.00052 -0.00006
F13 -0.00009 -0.00162 0.00160
F14 -0.00059 0.00102 0.00261
F15 -0.00018 0.00016 0.00303
F16 0.00183 -0.00213 0.00040
F17 -0.00437 -0.00567 -0.00021
F18 -0.00004 0.00012 0.00005
F19 -0.00186 0.00095 -0.00006
F20 0.00170 -0.00159 -0.00086
F21 -0.00033 -0.00185 -0.00206
F22 0.00029 -0.00042 -0.00072
F23 0.00027 0.00013 0.00012
F24 0.00165 -0.00397 -0.00048
F25 0.00643 0.00721 -0.00372
F26 -0.00103 -0.00041 0.00374
F27 -0.00164 -0.00074 0.00166
F28 0.00396 -0.00674 0.01875
F29 -0.00948 -0.00907 0.00043
F30 -0.00095 0.00048 -0.00017
F31 -0.00146 0.00073 -0.00016
F32 0.00106 -0.00631 -0.01785
F33 0.00624 0.00871 0.00204
F34 0.00013 0.00006 -0.00153
F35 0.00012 -0.00046 0.00072
F36 0.02419 -0.00167 -0.00388
K1 -0.00061 0.00171 0.00030
Zn1 0.00249 -0.00872 0.00089
Zn2 0.00007 0.00045 -0.00034
Zn3 0.03256 -0.02125 0.00332
Zn4 -0.00043 -0.00033 0.00037
Zn5 0.00146 0.00630 0.00087
Zn6 0.00015 -0.00046 -0.00291
Zn7 -0.00024 0.00984 -0.00139
Zn8 0.00035 0.00110 0.00157
Zn9 0.01411 -0.04759 -0.00454
Zn10 0.00036 0.00045 -0.00177
Zn11 -0.00256 -0.00220 0.00066
Zn12 0.00051 -0.00055 0.00210
Ag1 -0.00186 -0.00205 -0.00123
Ag2 -0.00313 0.00315 -0.00112
Ag3 0.00294 0.00045 -0.00272
Ag4 -0.00070 0.00089 0.00247
Ag5 0.00152 0.00010 -0.00019
Ag6 -0.00022 -0.00255 -0.00012
Au1 0.00121 -0.00077 0.00027
Au2 0.00023 0.00035 -0.00032
Au3 0.00399 -0.00192 -0.00240
Tl1 -0.00009 0.00237 0.00141
Tl2 -0.00269 -0.00272 -0.00242

F5 moved by -0.00058 -0.00371 0.01452
F1 -0.00056 0.00134 -0.00129
F2 0.00018 -0.00028 0.00396
F3 -0.00125 0.00012 0.00261
F4 0.00505 0.00078 -0.00026
F5 0.00399 0.02788 -0.03606
F6 0.00010 -0.00087 0.00128
F7 -0.00303 0.00120 0.00139
F8 -0.00614 -0.00464 0.01001
F9 0.00259 -0.00799 0.00083
F10 0.00042 -0.00026 -0.00040
F11 0.00003 0.00000 0.00187
F12 0.00055 -0.00065 -0.00176
F13 0.00010 0.00006 -0.00029
F14 -0.00086 0.00061 0.00428
F15 -0.00021 -0.00022 0.00402
F16 0.00183 -0.00139 -0.00090
F17 -0.00150 -0.00255 -0.00214
F18 -0.00005 -0.00008 0.00121
F19 -0.00238 0.00125 0.00106
F20 0.00197 -0.00039 -0.00185
F21 -0.00012 0.00005 -0.00263
F22 0.00048 -0.00056 0.00040
F23 0.00007 0.00029 0.00133
F24 0.00023 -0.00082 -0.00191
F25 -0.00354 -0.00052 -0.00093
F26 -0.00099 -0.00016 0.00522
F27 -0.00197 -0.00008 0.00291
F28 0.00486 -0.00677 0.00692
F29 -0.00213 -0.00265 -0.00189
F30 -0.00082 0.00090 0.00118
F31 -0.00201 0.00065 0.00169
F32 -0.00014 0.00362 0.00116
F33 0.00670 0.00363 -0.00223
F34 0.00042 -0.00029 0.00022
F35 -0.00005 -0.00020 0.00208
F36 -0.00001 0.00318 -0.00378
K1 -0.00032 0.00042 -0.00005
Zn1 -0.01231 -0.00800 0.00892
Zn2 0.00016 0.00047 -0.00308
Zn3 0.00826 -0.00550 0.00650
Zn4 -0.00048 -0.00011 -0.00236
Zn5 0.00099 0.00192 0.00379
Zn6 0.00027 -0.00027 -0.00568
Zn7 -0.00095 0.00223 0.00296
Zn8 0.00034 0.00164 -0.00091
Zn9 0.00041 -0.00507 0.00745
Zn10 0.00061 0.00008 -0.00518
Zn11 0.00072 -0.00096 0.00528
Zn12 0.00019 -0.00110 -0.00080
Ag1 -0.00091 -0.00105 -0.00121
Ag2 -0.00209 0.00126 -0.00231
Ag3 0.00216 0.00123 -0.00294
Ag4 0.00029 0.00076 0.00077
Ag5 -0.00019 -0.00063 -0.00159
Ag6 -0.00207 -0.00039 -0.00267
Au1 0.00023 0.00055 0.00066
Au2 0.00039 0.00004 -0.00026
Au3 0.00093 -0.00124 -0.00032
Tl1 0.00284 0.00181 -0.00196
Tl2 -0.00131 -0.00229 -0.00227

F5 moved by 0.00058 0.00371 -0.01452
F1 0.00024 -0.00169 0.00380
F2 0.00016 -0.00077 0.00089
F3 -0.00185 -0.00011 -0.00054
F4 -0.00248 -0.00223 -0.00043
F5 -0.00358 -0.02797 0.03581
F6 0.00028 -0.00048 -0.00137
F7 -0.00155 0.00027 -0.00184
F8 0.00905 0.00426 -0.01235
F9 -0.00261 0.00706 -0.00352
F10 0.00045 -0.00037 -0.00269
F11 0.00009 0.00010 -0.00057
F12 0.00076 -0.00046 0.00098
F13 -0.00010 0.00113 0.00278
F14 -0.00036 0.00068 0.00027
F15 -0.00049 0.00072 0.00043
F16 0.00079 -0.00057 0.00203
F17 0.00023 0.00373 0.00182
F18 0.00003 -0.00009 -0.00120
F19 -0.00123 0.00088 -0.00147
F20 0.00221 0.00009 0.00010
F21 0.00015 0.00070 -0.00051
F22 -0.00012 -0.00002 -0.00324
F23 0.00026 0.00024 -0.00085
F24 -0.00078 0.00055 0.00109
F25 0.00331 0.00059 0.00145
F26 -0.00094 0.00010 0.00242
F27 -0.00158 -0.00046 0.00047
F28 -0.00226 0.00658 -0.00654
F29 0.00253 0.00312 0.00194
F30 -0.00091 0.00049 -0.00108
F31 -0.00036 0.00026 -0.00202
F32 0.00162 -0.00513 -0.00329
F33 -0.00452 -0.00315 -0.00353
F34 0.00017 -0.00032 -0.00278
F35 0.00006 -0.00036 -0.00003
F36 0.00094 -0.00285 0.00302
K1 0.00013 -0.00062 0.00022
Zn1 0.01168 0.00878 -0.00737
Zn2 0.00007 0.00052 0.00234
Zn3 -0.00855 0.00604 -0.00591
Zn4 -0.00050 -0.00049 0.00312
Zn5 -0.00001 -0.00170 -0.00202
Zn6 -0.00004 -0.00034 0.00107
Zn7 0.00002 -0.00228 -0.00497
Zn8 0.00056 0.00123 0.00463
Zn9 -0.00026 0.00295 -0.00480
Zn10 0.00021 0.00038 0.00039
Zn11 -0.00137 0.00011 -0.00329
Zn12 0.00065 -0.00068 0.00399
Ag1 0.00062 -0.00144 0.00010
Ag2 -0.00207 0.00130 -0.00095
Ag3 0.00213 -0.00195 -0.00059
Ag4 0.00044 0.00169 0.00110
Ag5 0.00052 0.00030 -0.00049
Ag6 0.00000 0.00033 0.00369
Au1 -0.00036 -0.00029 -0.00055
Au2 0.00033 -0.00013 -0.00046
Au3 -0.00056 0.00077 0.00052
Tl1 0.00086 0.00412 0.00044
Tl2 -0.00214 -0.00309 0.00036

F6 moved by 0.01500 -0.00001 0.00004
F1 -0.00008 -0.00024 0.00107
F2 -0.00119 -0.01115 0.01029
F3 0.00127 0.00495 -0.01672
F4 0.00114 -0.00056 -0.00032
F5 -0.00003 -0.00003 -0.00042
F6 -0.15344 0.01925 0.00246
F7 -0.00160 0.00074 -0.00028
F8 0.00211 -0.00004 -0.00072
F9 -0.00014 -0.00039 -0.00147
F10 0.00050 -0.01254 -0.00821
F11 0.02499 -0.01485 -0.00404
F12 0.00076 -0.00056 -0.00062
F13 0.00018 0.00063 0.00159
F14 0.01300 0.00995 0.01387
F15 -0.00237 -0.00121 -0.00167
F16 0.00109 -0.00083 0.00028
F17 -0.00064 0.00067 -0.00008
F18 -0.00105 0.00383 -0.00003
F19 0.00478 0.00352 0.01684
F20 0.00234 -0.00055 -0.00090
F21 0.00013 0.00034 -0.00150
F22 0.01491 0.00828 -0.00978
F23 0.00068 -0.00147 0.00032
F24 -0.00024 -0.00022 -0.00046
F25 -0.00042 0.00003 0.00025
F26 -0.00058 -0.00058 0.00345
F27 -0.00132 -0.00003 0.00162
F28 0.00136 -0.00019 -0.00035
F29 0.00005 0.00017 -0.00002
F30 -0.00161 0.01007 0.00018
F31 -0.00190 -0.00320 0.00677
F32 0.00076 -0.00074 -0.00094
F33 0.00118 0.00021 -0.00334
F34 0.00052 -0.00091 -0.00066
F35 0.00390 -0.00051 0.00108
F36 0.00051 0.00016 -0.00031
K1 -0.00162 0.00021 0.00124
Zn1 -0.00049 0.00025 0.00074
Zn2 0.04476 0.01923 -0.00454
Zn3 0.00022 0.00022 0.00064
Zn4 0.03892 -0.01645 0.00377
Zn5 0.00055 0.00015 0.00097
Zn6 0.01233 -0.01348 -0.00441
Zn7 -0.00055 -0.00012 -0.00106
Zn8 -0.00928 -0.00260 0.00086
Zn9 0.00005 -0.00074 0.00159
Zn10 -0.00162 -0.00137 -0.00248
Zn11 -0.00038 -0.00040 0.00101
Zn12 0.00443 0.00295 0.00135
Ag1 -0.00206 -0.00069 -0.00081
Ag2 -0.00242 0.00201 -0.00191
Ag3 0.00255 -0.00108 -0.00226
Ag4 0.00006 0.00232 0.00142
Ag5 0.00108 -0.00125 -0.00053
Ag6 0.00159 0.00019 -0.00001
Au1 -0.00014 -0.00003 0.00000
Au2 0.00397 -0.00189 -0.00226
Au3 0.00260 -0.00100 -0.00056
Tl1 -0.00050 0.00337 -0.00111
Tl2 -0.00370 -0.00181 0.00110

F6 moved by -0.01500 0.00001 -0.00004
F1 -0.00024 -0.00018 0.00138
F2 0.00159 0.01021 -0.00552
F3 -0.00441 -0.00489 0.01855
F4 0.00152 -0.00087 -0.00045
F5 0.00010 -0.00020 -0.00028
F6 0.15396 -0.02520 -0.00122
F7 -0.00300 0.00074 -0.00016
F8 0.00107 -0.00020 -0.00181
F9 0.00003 -0.00042 -0.00123
F10 0.00041 0.01208 0.00521
F11 -0.02430 0.01445 0.00518
F12 0.00055 -0.00055 -0.00015
F13 -0.00019 0.00057 0.00089
F14 -0.01449 -0.00887 -0.00966
F15 0.00163 0.00178 0.00629
F16 0.00154 -0.00114 0.00083
F17 -0.00063 0.00047 -0.00023
F18 0.00116 -0.00396 0.00003
F19 -0.00826 -0.00132 -0.01688
F20 0.00184 0.00025 -0.00084
F21 -0.00010 0.00042 -0.00163
F22 -0.01490 -0.00906 0.00720
F23 -0.00037 0.00202 0.00016
F24 -0.00032 -0.00005 -0.00036
F25 0.00015 0.00007 0.00021
F26 -0.00134 0.00049 0.00419
F27 -0.00222 -0.00049 0.00176
F28 0.00140 -0.00024 0.00080
F29 0.00037 0.00033 0.00005
F30 -0.00013 -0.00859 -0.00007
F31 -0.00055 0.00414 -0.00718
F32 0.00075 -0.00086 -0.00114
F33 0.00096 0.00026 -0.00237
F34 0.00006 0.00027 -0.00189
F35 -0.00390 -0.00010 0.00097
F36 0.00027 0.00022 -0.00042
K1 0.00143 -0.00041 -0.00108
Zn1 -0.00018 0.00047 0.00108
Zn2 -0.03976 -0.01570 0.00320
Zn3 -0.00020 0.00014 0.00018
Zn4 -0.04491 0.01857 -0.00362
Zn5 0.00043 0.00006 0.00081
Zn6 -0.01216 0.01247 -0.00026
Zn7 -0.00039 0.00008 -0.00097
Zn8 0.01011 0.00559 0.00285
Zn9 -0.00003 -0.00095 0.00105
Zn10 0.00243 0.00179 -0.00232
Zn11 -0.00025 -0.00047 0.00100
Zn12 -0.00359 -0.00473 0.00185
Ag1 0.00178 -0.00177 -0.00032
Ag2 -0.00173 0.00053 -0.00137
Ag3 0.00172 0.00034 -0.00128
Ag4 0.00068 0.00012 0.00047
Ag5 -0.00075 0.00092 -0.00155
Ag6 -0.00367 -0.00022 0.00100
Au1 -0.00001 0.00032 0.00017
Au2 -0.00322 0.00179 0.00151
Au3 -0.00230 0.00052 0.00083
Tl1 0.00420 0.00256 -0.00042
Tl2 0.00028 -0.00356 -0.00300

F6 moved by -0.00600 0.01375 0.00005
F1 -0.00020 0.00009 0.00148
F2 -0.00213 0.01299 -0.00845
F3 0.00049 -0.00237 -0.00081
F4 0.00136 -0.00054 -0.00053
F5 0.00015 -0.00022 -0.00051
F6 0.08285 -0.11162 -0.00127
F7 -0.00272 0.00183 -0.00011
F8 0.00135 -0.00068 -0.00115
F9 -0.00008 -0.00050 -0.00057
F10 -0.00283 0.01462 0.00727
F11 -0.02366 0.00207 0.00416
F12 0.00052 -0.00037 -0.00004
F13 0.00015 0.00020 0.00150
F14 -0.00584 -0.00765 -0.00269
F15 -0.00060 0.00556 0.01872
F16 0.00140 -0.00099 0.00137
F17 -0.00053 0.00078 0.00007
F18 0.00973 0.00915 -0.00036
F19 -0.00197 -0.00140 -0.00172
F20 0.00199 0.00033 -0.00086
F21 0.00005 0.00077 -0.00152
F22 -0.00663 -0.00798 0.00237
F23 -0.00176 0.00409 0.00037
F24 -0.00038 -0.00003 -0.00034
F25 -0.00021 0.00002 -0.00054
F26 -0.00057 0.00222 0.00434
F27 -0.00145 0.00114 0.00173
F28 0.00159 -0.00041 0.00018
F29 0.00024 0.00003 -0.00003
F30 0.00286 0.00670 0.00020
F31 -0.00403 0.00782 -0.01789
F32 0.00060 -0.00073 -0.00184
F33 0.00105 -0.00013 -0.00321
F34 0.00043 0.00182 -0.00163
F35 -0.00163 -0.00033 0.00073
F36 0.00036 0.00003 -0.00066
K1 0.00076 0.00005 -0.00129
Zn1 -0.00030 0.00039 0.00088
Zn2 -0.00287 0.00946 -0.00029
Zn3 -0.00006 0.00021 0.00045
Zn4 -0.03486 0.02181 -0.00269
Zn5 0.00055 -0.00010 0.00026
Zn6 -0.01357 0.04524 0.00423
Zn7 -0.00058 -0.00039 -0.00148
Zn8 0.00275 0.00333 0.00236
Zn9 -0.00002 -0.00067 0.00196
Zn10 -0.00046 -0.00594 -0.00233
Zn11 -0.00022 -0.00006 0.00131
Zn12 0.00009 -0.01062 0.00207
Ag1 0.00141 -0.00068 0.00009
Ag2 -0.00081 -0.00086 -0.00184
Ag3 0.00079 -0.00065 -0.00265
Ag4 0.00123 -0.00126 0.00071
Ag5 -0.00058 -0.00094 -0.00013
Ag6 -0.00188 0.00253 0.00115
Au1 -0.00006 -0.00022 0.00012
Au2 -0.00100 0.00096 -0.00045
Au3 -0.00320 0.00133 0.00236
Tl1 0.00270 0.00296 0.00056
Tl2 0.00019 -0.00215 -0.00309

F6 moved by 0.00600 -0.01375 -0.00005
F1 -0.00011 -0.00051 0.00097
F2 0.00240 -0.01377 0.01304
F3 -0.00365 0.00229 0.00309
F4 0.00131 -0.00089 -0.00023
F5 -0.00008 -0.00001 -0.00018
F6 -0.08068 0.11547 0.00254
F7 -0.00188 -0.00036 -0.00032
F8 0.00183 0.00044 -0.00138
F9 -0.00002 -0.00031 -0.00214
F10 0.00358 -0.01492 -0.01014
F11 0.02433 -0.00187 -0.00294
F12 0.00079 -0.00075 -0.00073
F13 -0.00015 0.00100 0.00096
F14 0.00468 0.00893 0.00724
F15 -0.00012 -0.00512 -0.01457
F16 0.00124 -0.00098 -0.00026
F17 -0.00074 0.00036 -0.00038
F18 -0.00996 -0.00947 0.00038
F19 -0.00171 0.00353 0.00113
F20 0.00220 -0.00062 -0.00088
F21 -0.00002 -0.00001 -0.00161
F22 0.00701 0.00738 -0.00519
F23 0.00205 -0.00346 0.00011
F24 -0.00018 -0.00025 -0.00049
F25 -0.00006 0.00008 0.00103
F26 -0.00136 -0.00228 0.00330
F27 -0.00210 -0.00168 0.00165
F28 0.00116 -0.00002 0.00027
F29 0.00019 0.00047 0.00006
F30 -0.00451 -0.00535 -0.00011
F31 0.00174 -0.00709 0.01802
F32 0.00090 -0.00087 -0.00024
F33 0.00110 0.00061 -0.00249
F34 0.00017 -0.00243 -0.00093
F35 0.00167 -0.00028 0.00133
F36 0.00042 0.00035 -0.00007
K1 -0.00094 -0.00023 0.00147
Zn1 -0.00038 0.00032 0.00093
Zn2 0.00290 -0.00865 -0.00044
Zn3 0.00008 0.00015 0.00036
Zn4 0.03027 -0.02127 0.00304
Zn5 0.00043 0.00032 0.00152
Zn6 0.01560 -0.05213 -0.00985
Zn7 -0.00036 0.00035 -0.00054
Zn8 -0.00189 -0.00049 0.00136
Zn9 0.00004 -0.00102 0.00068
Zn10 0.00129 0.00645 -0.00246
Zn11 -0.00041 -0.00081 0.00069
Zn12 0.00071 0.00879 0.00114
Ag1 -0.00172 -0.00183 -0.00120
Ag2 -0.00335 0.00342 -0.00142
Ag3 0.00351 -0.00009 -0.00088
Ag4 -0.00050 0.00371 0.00115
Ag5 0.00090 0.00064 -0.00195
Ag6 -0.00021 -0.00258 -0.00016
Au1 -0.00009 0.00052 0.00004
Au2 0.00167 -0.00102 -0.00025
Au3 0.00358 -0.00185 -0.00212
Tl1 0.00102 0.00300 -0.00210
Tl2 -0.00365 -0.00325 0.00117

F6 moved by -0.00058 -0.00371 0.01452
F1 -0.00022 -0.00029 0.00241
F2 0.00269 -0.00816 0.00481
F3 -0.00901 -0.00441 0.01193
F4 0.00075 -0.00054 0.00093
F5 -0.00006 -0.00030 0.00098
F6 0.00237 0.02559 -0.03612
F7 -0.00182 0.00019 -0.00174
F8 0.00189 0.00001 0.00030
F9 -0.00004 -0.00014 0.00019
F10 0.00004 0.00091 -0.00412
F11 -0.00061 0.00298 -0.00262
F12 0.00060 -0.00048 0.00073
F13 0.00020 0.00063 0.00269
F14 0.00496 0.00400 0.00304
F15 -0.00119 0.00459 0.00467
F16 0.00062 -0.00044 0.00214
F17 -0.00059 0.00074 0.00095
F18 -0.00216 -0.00277 -0.00193
F19 0.00252 0.00279 0.00042
F20 0.00187 0.00002 0.00037
F21 -0.00004 0.00022 -0.00018
F22 -0.00343 -0.00090 -0.00275
F23 0.00066 -0.00036 -0.00136
F24 -0.00034 -0.00011 0.00056
F25 0.00013 -0.00009 0.00208
F26 -0.00114 -0.00037 0.00274
F27 -0.00190 -0.00052 0.00073
F28 0.00049 -0.00003 0.00215
F29 0.00017 0.00027 0.00121
F30 -0.00170 -0.00226 -0.00197
F31 0.00238 -0.00621 0.00570
F32 0.00086 -0.00122 0.00076
F33 0.00082 0.00021 -0.00085
F34 0.00051 -0.00077 -0.00294
F35 -0.00012 -0.00036 -0.00033
F36 0.00035 0.00015 0.00088
K1 -0.00010 -0.00049 -0.00002
Zn1 -0.00030 0.00033 -0.00183
Zn2 -0.01135 -0.00758 0.00795
Zn3 0.00003 0.00037 -0.00237
Zn4 0.00897 -0.00654 0.00676
Zn5 0.00068 0.00001 -0.00187
Zn6 0.00016 -0.00316 0.00374
Zn7 -0.00065 -0.00020 -0.00337
Zn8 0.00144 0.00088 0.00622
Zn9 0.00015 -0.00084 -0.00205
Zn10 0.00083 0.00198 0.00050
Zn11 -0.00043 -0.00027 -0.00176
Zn12 0.00004 0.00133 0.00560
Ag1 -0.00082 -0.00090 -0.00117
Ag2 -0.00207 0.00137 -0.00201
Ag3 0.00178 -0.00084 -0.00235
Ag4 0.00000 0.00196 0.00068
Ag5 0.00020 0.00137 -0.00224
Ag6 -0.00205 -0.00035 -0.00263
Au1 -0.00002 0.00026 0.00017
Au2 0.00087 0.00033 0.00000
Au3 0.00054 -0.00118 0.00002
Tl1 0.00228 0.00340 -0.00215
Tl2 -0.00076 -0.00377 -0.00228

F6 moved by 0.00058 0.00371 -0.01452
F1 -0.00009 -0.00013 0.00004
F2 -0.00243 0.00723 0.00004
F3 0.00617 0.00454 -0.01004
F4 0.00190 -0.00088 -0.00169
F5 0.00012 0.00007 -0.00167
F6 -0.00232 -0.02711 0.03558
F7 -0.00276 0.00128 0.00127
F8 0.00128 -0.00026 -0.00283
F9 -0.00006 -0.00068 -0.00288
F10 0.00083 -0.00161 0.00097
F11 0.00058 -0.00282 0.00396
F12 0.00071 -0.00063 -0.00150
F13 -0.00020 0.00057 -0.00022
F14 -0.00622 -0.00271 0.00157
F15 0.00051 -0.00416 -0.00016
F16 0.00200 -0.00151 -0.00102
F17 -0.00068 0.00040 -0.00126
F18 0.00217 0.00264 0.00192
F19 -0.00602 -0.00063 -0.00090
F20 0.00232 -0.00031 -0.00210
F21 0.00007 0.00054 -0.00295
F22 0.00377 0.00035 -0.00014
F23 -0.00033 0.00089 0.00185
F24 -0.00022 -0.00016 -0.00138
F25 -0.00039 0.00019 -0.00161
F26 -0.00079 0.00032 0.00491
F27 -0.00165 -0.00001 0.00267
F28 0.00224 -0.00040 -0.00169
F29 0.00026 0.00023 -0.00117
F30 -0.00003 0.00360 0.00208
F31 -0.00463 0.00691 -0.00597
F32 0.00064 -0.00036 -0.00283
F33 0.00133 0.00026 -0.00485
F34 0.00009 0.00016 0.00036
F35 0.00013 -0.00021 0.00239
F36 0.00043 0.00024 -0.00161
K1 -0.00010 0.00030 0.00021
Zn1 -0.00037 0.00039 0.00364
Zn2 0.01152 0.00848 -0.00845
Zn3 -0.00002 0.00000 0.00318
Zn4 -0.00967 0.00576 -0.00577
Zn5 0.00031 0.00021 0.00363
Zn6 -0.00005 0.00298 -0.00835
Zn7 -0.00029 0.00016 0.00134
Zn8 -0.00053 0.00197 -0.00249
Zn9 -0.00012 -0.00086 0.00468
Zn10 0.00000 -0.00152 -0.00530
Zn11 -0.00021 -0.00060 0.00376
Zn12 0.00080 -0.00310 -0.00243
Ag1 0.00051 -0.00160 0.00008
Ag2 -0.00209 0.00118 -0.00127
Ag3 0.00251 0.00010 -0.00120
Ag4 0.00072 0.00050 0.00122
Ag5 0.00013 -0.00171 0.00015
Ag6 -0.00001 0.00031 0.00364
Au1 -0.00012 0.00004 0.00001
Au2 -0.00016 -0.00037 -0.00067
Au3 -0.00025 0.00065 0.00031
Tl1 0.00141 0.00254 0.00060
Tl2 -0.00269 -0.00160 0.00034

F7 moved by 0.01500 -0.00001 0.00004
F1 -0.00506 -0.00027 0.00277
F2 0.00074 -0.00074 0.00136
F3 -0.00169 0.00012 0.00123
F4 -0.01299 0.00219 0.00393
F5 -0.00023 -0.00005 -0.00110
F6 0.00089 -0.00083 0.00043
F7 -0.12429 0.03996 0.03861
F8 0.00166 -0.00017 -0.00167
F9 -0.00011 -0.00036 -0.00140
F10 0.00950 -0.00681 -0.00637
F11 0.00023 0.00046 0.00085
F12 0.00101 -0.00076 -0.00040
F13 -0.00065 0.00056 0.00107
F14 -0.00056 0.00028 0.00226
F15 -0.00063 0.00065 0.00191
F16 0.00665 -0.00442 -0.00071
F17 -0.00064 0.00073 -0.00092
F18 -0.00080 -0.00360 0.00285
F19 -0.00518 0.00363 0.00266
F20 0.00218 -0.00015 -0.00127
F21 -0.00005 0.00041 -0.00193
F22 0.00034 -0.00151 -0.00090
F23 0.00403 0.00422 -0.00675
F24 -0.00002 -0.00043 -0.00066
F25 -0.00054 0.00193 0.00163
F26 -0.00038 0.00005 0.00384
F27 -0.00250 -0.00025 0.00087
F28 0.00509 -0.00229 -0.00227
F29 0.00003 0.00026 -0.00070
F30 0.00559 0.00340 0.00492
F31 -0.00617 0.00855 0.00232
F32 0.00084 -0.00085 -0.00152
F33 0.00097 0.00028 -0.00292
F34 0.00529 0.00014 -0.00044
F35 -0.00255 -0.00242 -0.00102
F36 0.00083 0.00018 -0.00074
K1 0.00181 -0.00283 0.00125
Zn1 -0.00104 0.00043 0.00159
Zn2 0.00156 -0.00056 -0.00224
Zn3 0.00088 -0.00020 -0.00019
Zn4 -0.00124 0.00311 0.00204
Zn5 0.00001 0.00049 0.00173
Zn6 0.00167 -0.00325 -0.00198
Zn7 0.00023 0.00023 -0.00083
Zn8 -0.00051 0.00181 0.00126
Zn9 -0.00022 -0.00069 0.00286
Zn10 0.00947 -0.00139 0.01813
Zn11 -0.00010 -0.00112 0.00130
Zn12 -0.00557 -0.00118 0.00332
Ag1 -0.00110 -0.00220 -0.00076
Ag2 -0.00220 0.00128 -0.00068
Ag3 0.00226 -0.00044 -0.00155
Ag4 0.00552 0.00261 0.00282
Ag5 0.00016 -0.00014 -0.00092
Ag6 -0.00104 -0.00002 0.00073
Au1 0.10623 -0.03764 -0.06454
Au2 0.00117 0.00316 -0.00067
Au3 0.00116 -0.00393 -0.00167
Tl1 0.00184 0.00315 -0.00010
Tl2 -0.00185 -0.00276 -0.00070

F7 moved by -0.01500 0.00001 -0.00004
F1 0.00469 -0.00018 -0.00027
F2 -0.00040 -0.00031 0.00348
F3 -0.00141 -0.00011 0.00085
F4 0.01557 -0.00343 -0.00430
F5 0.00030 -0.00017 0.00041
F6 -0.00051 -0.00052 -0.00052
F7 0.12438 -0.04142 -0.04438
F8 0.00152 -0.00007 -0.00085
F9 0.00001 -0.00046 -0.00128
F10 -0.00834 0.00594 0.00309
F11 -0.00012 -0.00034 0.00045
F12 0.00029 -0.00036 -0.00035
F13 0.00064 0.00064 0.00140
F14 -0.00066 0.00101 0.00230
F15 -0.00007 -0.00015 0.00256
F16 -0.00398 0.00240 0.00185
F17 -0.00062 0.00039 0.00063
F18 0.00085 0.00333 -0.00282
F19 0.00158 -0.00149 -0.00309
F20 0.00201 -0.00014 -0.00046
F21 0.00008 0.00035 -0.00119
F22 0.00003 0.00093 -0.00195
F23 -0.00381 -0.00369 0.00712
F24 -0.00054 0.00016 -0.00016
F25 0.00027 -0.00179 -0.00112
F26 -0.00154 -0.00010 0.00381
F27 -0.00105 -0.00029 0.00254
F28 -0.00233 0.00187 0.00271
F29 0.00040 0.00024 0.00073
F30 -0.00733 -0.00204 -0.00493
F31 0.00374 -0.00754 -0.00269
F32 0.00066 -0.00074 -0.00054
F33 0.00117 0.00019 -0.00276
F34 -0.00465 -0.00071 -0.00222
F35 0.00249 0.00203 0.00316
F36 -0.00005 0.00023 0.00003
K1 -0.00201 0.00258 -0.00102
Zn1 0.00033 0.00029 0.00016
Zn2 -0.00138 0.00151 0.00147
Zn3 -0.00085 0.00056 0.00097
Zn4 0.00031 -0.00368 -0.00125
Zn5 0.00098 -0.00025 0.00002
Zn6 -0.00140 0.00267 -0.00263
Zn7 -0.00117 -0.00026 -0.00121
Zn8 0.00135 0.00105 0.00248
Zn9 0.00024 -0.00101 -0.00023
Zn10 -0.00834 0.00188 -0.02290
Zn11 -0.00053 0.00022 0.00069
Zn12 0.00636 -0.00061 -0.00006
Ag1 0.00080 -0.00034 -0.00032
Ag2 -0.00196 0.00128 -0.00261
Ag3 0.00203 -0.00029 -0.00200
Ag4 -0.00409 0.00008 -0.00048
Ag5 0.00017 -0.00019 -0.00118
Ag6 -0.00103 -0.00003 0.00027
Au1 -0.11205 0.04060 0.06940
Au2 -0.00048 -0.00322 -0.00002
Au3 -0.00082 0.00339 0.00193
Tl1 0.00187 0.00278 -0.00147
Tl2 -0.00160 -0.00262 -0.00124

F7 moved by -0.00600 0.01375 0.00005
F1 0.00240 -0.00147 0.00061
F2 -0.00020 -0.00062 0.00347
F3 -0.00122 0.00020 0.00158
F4 0.00898 -0.01019 -0.00325
F5 0.00014 -0.00007 0.00042
F6 -0.00009 0.00048 -0.00048
F7 0.08634 -0.06830 -0.03243
F8 0.00152 0.00000 -0.00090
F9 -0.00002 -0.00048 -0.00125
F10 -0.00693 0.00228 0.00101
F11 0.00026 0.00076 0.00041
F12 0.00043 -0.00060 -0.00016
F13 0.00080 0.00105 0.00078
F14 -0.00078 0.00173 0.00236
F15 -0.00012 0.00019 0.00193
F16 -0.00215 0.00076 0.00150
F17 -0.00060 0.00033 0.00028
F18 -0.00297 0.00669 -0.00618
F19 0.00269 0.00178 -0.00308
F20 0.00203 -0.00017 -0.00056
F21 0.00009 0.00030 -0.00131
F22 -0.00023 0.00200 -0.00156
F23 0.00040 -0.00258 0.00089
F24 -0.00051 0.00005 -0.00034
F25 0.00021 -0.00046 0.00047
F26 -0.00134 -0.00051 0.00350
F27 -0.00150 -0.00085 0.00235
F28 -0.00202 0.00247 0.00205
F29 0.00034 0.00044 0.00058
F30 0.00005 -0.00103 -0.00056
F31 0.00335 0.00157 -0.00188
F32 0.00062 -0.00077 -0.00056
F33 0.00116 0.00029 -0.00245
F34 -0.00242 -0.00053 -0.00299
F35 -0.00008 0.00620 0.00833
F36 0.00013 0.00030 0.00003
K1 -0.00505 0.01197 -0.00540
Zn1 0.00006 0.00035 0.00012
Zn2 -0.00298 -0.00176 -0.00082
Zn3 -0.00035 0.00069 0.00016
Zn4 0.00208 -0.00395 -0.00115
Zn5 0.00084 0.00001 0.00042
Zn6 -0.00180 -0.00066 -0.00006
Zn7 -0.00095 0.00021 -0.00086
Zn8 0.00209 -0.00015 0.00266
Zn9 0.00034 -0.00123 0.00004
Zn10 -0.00498 0.00522 -0.01811
Zn11 -0.00075 -0.00061 0.00050
Zn12 0.00254 0.00155 0.00079
Ag1 -0.00014 -0.00197 -0.00058
Ag2 -0.00200 0.00145 -0.00199
Ag3 0.00212 -0.00025 -0.00178
Ag4 0.00319 0.00286 0.00259
Ag5 0.00011 -0.00003 -0.00137
Ag6 -0.00107 -0.00021 0.00023
Au1 -0.08300 0.04375 0.05418
Au2 -0.00089 -0.00122 0.00076
Au3 0.00148 0.00281 0.00025
Tl1 0.00205 0.00280 -0.00199
Tl2 -0.00169 -0.00283 -0.00121

F7 moved by 0.00600 -0.01375 -0.00005
F1 -0.00272 0.00108 0.00185
F2 0.00055 -0.00042 0.00138
F3 -0.00189 -0.00020 0.00049
F4 -0.00658 0.00865 0.00280
F5 -0.00006 -0.00015 -0.00111
F6 0.00047 -0.00183 0.00039
F7 -0.08799 0.07028 0.02849
F8 0.00166 -0.00025 -0.00162
F9 -0.00008 -0.00033 -0.00145
F10 0.00803 -0.00297 -0.00419
F11 -0.00015 -0.00066 0.00089
F12 0.00087 -0.00052 -0.00060
F13 -0.00082 0.00013 0.00171
F14 -0.00044 -0.00044 0.00219
F15 -0.00058 0.00031 0.00254
F16 0.00480 -0.00272 -0.00039
F17 -0.00066 0.00080 -0.00059
F18 0.00289 -0.00675 0.00601
F19 -0.00635 0.00032 0.00267
F20 0.00215 -0.00013 -0.00117
F21 -0.00006 0.00046 -0.00181
F22 0.00061 -0.00261 -0.00130
F23 -0.00021 0.00306 -0.00031
F24 -0.00004 -0.00032 -0.00048
F25 -0.00048 0.00056 -0.00001
F26 -0.00059 0.00044 0.00416
F27 -0.00205 0.00032 0.00104
F28 0.00482 -0.00294 -0.00160
F29 0.00009 0.00006 -0.00055
F30 -0.00166 0.00248 0.00069
F31 -0.00571 -0.00060 0.00158
F32 0.00088 -0.00082 -0.00151
F33 0.00099 0.00019 -0.00325
F34 0.00300 -0.00009 0.00040
F35 0.00005 -0.00677 -0.00645
F36 0.00065 0.00010 -0.00075
K1 0.00523 -0.01311 0.00619
Zn1 -0.00075 0.00037 0.00165
Zn2 0.00324 0.00273 0.00009
Zn3 0.00037 -0.00033 0.00065
Zn4 -0.00309 0.00338 0.00194
Zn5 0.00014 0.00021 0.00133
Zn6 0.00203 0.00010 -0.00457
Zn7 0.00001 -0.00026 -0.00119
Zn8 -0.00120 0.00305 0.00106
Zn9 -0.00032 -0.00047 0.00258
Zn10 0.00594 -0.00502 0.01367
Zn11 0.00013 -0.00026 0.00150
Zn12 -0.00171 -0.00336 0.00242
Ag1 -0.00014 -0.00052 -0.00051
Ag2 -0.00215 0.00111 -0.00130
Ag3 0.00217 -0.00048 -0.00176
Ag4 -0.00255 -0.00047 -0.00074
Ag5 0.00022 -0.00030 -0.00072
Ag6 -0.00101 0.00017 0.00078
Au1 0.07965 -0.04269 -0.05148
Au2 0.00163 0.00116 -0.00148
Au3 -0.00118 -0.00329 0.00003
Tl1 0.00165 0.00313 0.00044
Tl2 -0.00175 -0.00254 -0.00073

F7 moved by -0.00058 -0.00371 0.01452
F1 0.00131 -0.00114 0.00893
F2 0.00007 0.00044 0.00339
F3 -0.00119 0.00061 0.00246
F4 0.00390 0.00018 -0.01148
F5 -0.00027 0.00049 0.00132
F6 0.00011 -0.00086 -0.00147
F7 0.03460 -0.00099 -0.13692
F8 0.00144 0.00009 0.00063
F9 -0.00007 -0.00039 0.00133
F10 -0.00197 0.00091 -0.00585
F11 -0.00007 -0.00011 -0.00003
F12 0.00113 -0.00025 0.00113
F13 -0.00031 0.00005 0.00245
F14 -0.00061 0.00049 0.00304
F15 -0.00051 -0.00076 0.00406
F16 0.00009 -0.00069 0.00288
F17 -0.00116 0.00038 0.00159
F18 0.00811 -0.01780 0.00357
F19 0.00060 -0.00033 -0.00562
F20 0.00211 -0.00024 0.00113
F21 -0.00005 0.00012 0.00059
F22 0.00029 -0.00033 -0.00499
F23 -0.01555 -0.00772 0.00976
F24 -0.00011 -0.00056 0.00102
F25 0.00005 0.00097 0.00162
F26 -0.00114 -0.00078 0.00472
F27 -0.00144 0.00003 0.00351
F28 -0.00061 0.00015 0.00261
F29 0.00032 0.00011 0.00126
F30 0.01272 0.00604 0.00100
F31 0.00043 -0.00196 -0.00654
F32 0.00050 -0.00075 0.00088
F33 0.00124 0.00039 -0.00091
F34 -0.00035 -0.00044 -0.00546
F35 -0.00284 0.01519 0.00746
F36 0.00018 0.00010 0.00114
K1 0.00459 -0.01144 0.00808
Zn1 0.00049 -0.00028 -0.00254
Zn2 -0.00254 -0.00430 0.00277
Zn3 -0.00071 -0.00135 -0.00365
Zn4 0.00260 -0.00273 0.00295
Zn5 0.00040 0.00038 -0.00288
Zn6 0.00264 0.00653 -0.00022
Zn7 0.00023 0.00158 -0.00518
Zn8 -0.00306 0.00324 0.00437
Zn9 0.00019 -0.00082 -0.00216
Zn10 0.00751 -0.00269 0.04986
Zn11 -0.00058 -0.00035 -0.00192
Zn12 0.00205 -0.00091 0.00453
Ag1 -0.00003 -0.00112 0.00091
Ag2 -0.00140 0.00128 -0.00443
Ag3 0.00178 0.00018 -0.00376
Ag4 0.00561 0.00223 0.00596
Ag5 -0.00033 -0.00023 -0.00286
Ag6 -0.00115 -0.00006 -0.00089
Au1 -0.05804 0.01974 0.06019
Au2 -0.00172 -0.00142 0.00150
Au3 -0.00059 0.00246 0.00217
Tl1 0.00252 0.00217 -0.00398
Tl2 -0.00142 -0.00270 -0.00302

F7 moved by 0.00058 0.00371 -0.01452
F1 -0.00162 0.00071 -0.00633
F2 0.00028 -0.00150 0.00146
F3 -0.00192 -0.00061 -0.00040
F4 -0.00169 -0.00135 0.01073
F5 0.00034 -0.00071 -0.00202
F6 0.00027 -0.00048 0.00141
F7 -0.03579 0.00144 0.14175
F8 0.00174 -0.00033 -0.00317
F9 -0.00003 -0.00042 -0.00404
F10 0.00282 -0.00154 0.00284
F11 0.00019 0.00022 0.00134
F12 0.00018 -0.00087 -0.00191
F13 0.00030 0.00115 0.00001
F14 -0.00061 0.00081 0.00151
F15 -0.00019 0.00128 0.00037
F16 0.00257 -0.00129 -0.00180
F17 -0.00011 0.00075 -0.00191
F18 -0.00833 0.01810 -0.00367
F19 -0.00423 0.00249 0.00525
F20 0.00207 -0.00006 -0.00288
F21 0.00008 0.00064 -0.00373
F22 0.00008 -0.00025 0.00219
F23 0.01633 0.00846 -0.00955
F24 -0.00044 0.00029 -0.00186
F25 -0.00033 -0.00086 -0.00117
F26 -0.00078 0.00073 0.00292
F27 -0.00211 -0.00058 -0.00001
F28 0.00339 -0.00059 -0.00219
F29 0.00010 0.00039 -0.00124
F30 -0.01468 -0.00476 -0.00089
F31 -0.00284 0.00286 0.00629
F32 0.00101 -0.00084 -0.00297
F33 0.00091 0.00008 -0.00481
F34 0.00095 -0.00018 0.00299
F35 0.00290 -0.01607 -0.00548
F36 0.00061 0.00029 -0.00188
K1 -0.00455 0.01073 -0.00775
Zn1 -0.00117 0.00099 0.00434
Zn2 0.00279 0.00532 -0.00358
Zn3 0.00073 0.00170 0.00449
Zn4 -0.00362 0.00214 -0.00225
Zn5 0.00058 -0.00015 0.00469
Zn6 -0.00244 -0.00723 -0.00445
Zn7 -0.00116 -0.00161 0.00318
Zn8 0.00402 -0.00039 -0.00069
Zn9 -0.00017 -0.00088 0.00484
Zn10 -0.00801 0.00328 -0.06115
Zn11 -0.00004 -0.00052 0.00395
Zn12 -0.00123 -0.00086 -0.00140
Ag1 -0.00026 -0.00138 -0.00200
Ag2 -0.00277 0.00128 0.00118
Ag3 0.00251 -0.00092 0.00024
Ag4 -0.00476 0.00028 -0.00407
Ag5 0.00067 -0.00009 0.00079
Ag6 -0.00092 0.00001 0.00191
Au1 0.05585 -0.01849 -0.05884
Au2 0.00245 0.00136 -0.00222
Au3 0.00091 -0.00300 -0.00192
Tl1 0.00117 0.00377 0.00246
Tl2 -0.00203 -0.00268 0.00111

F8 moved by 0.01500 -0.00001 0.00004
F1 0.00050 -0.00021 0.00073
F2 -0.00059 0.00107 0.00326
F3 -0.00208 -0.00189 0.00008
F4 0.00073 -0.00072 -0.00031
F5 0.00269 0.00334 -0.00722
F6 0.00070 -0.00070 0.00029
F7 -0.00223 0.00070 -0.00037
F8 -0.04928 0.00185 -0.02498
F9 0.00775 -0.00450 -0.00407
F10 0.00041 -0.00022 -0.00139
F11 0.00006 -0.00013 -0.00092
F12 0.01117 0.00380 0.00534
F13 0.00005 0.00033 0.00130
F14 -0.00336 0.00010 0.00495
F15 0.00948 -0.00218 0.00323
F16 0.00113 -0.00071 0.00102
F17 -0.00356 0.00045 -0.00119
F18 0.00015 -0.00046 0.00000
F19 -0.00173 0.00104 -0.00035
F20 -0.00007 0.00097 -0.00153
F21 0.00049 -0.00096 -0.00148
F22 0.00000 -0.00028 -0.00109
F23 0.00014 0.00013 -0.00003
F24 0.00009 0.00014 -0.00062
F25 0.00045 -0.00017 0.00019
F26 -0.00194 0.00033 0.00333
F27 -0.00022 -0.00246 0.00049
F28 0.00114 -0.00009 0.00003
F29 0.00056 0.00084 -0.00015
F30 -0.00065 0.00072 -0.00007
F31 -0.00109 0.00042 -0.00026
F32 -0.00178 0.00651 -0.00249
F33 0.00349 0.00068 -0.00406
F34 0.00024 -0.00029 -0.00140
F35 -0.00024 0.00000 0.00034
F36 0.00023 -0.00596 0.00205
K1 -0.00009 -0.00013 0.00012
Zn1 0.00623 -0.00016 0.01461
Zn2 -0.00056 0.00064 0.00002
Zn3 -0.00598 0.00132 0.00226
Zn4 0.00015 -0.00116 -0.00084
Zn5 0.00125 -0.00309 -0.00002
Zn6 -0.00083 0.00000 -0.00238
Zn7 -0.00047 0.00194 0.00074
Zn8 0.00157 0.00210 0.00149
Zn9 0.00226 -0.00280 0.00299
Zn10 0.00024 0.00053 -0.00163
Zn11 -0.00188 -0.00008 0.00127
Zn12 0.00035 -0.00144 0.00153
Ag1 -0.00011 -0.00118 -0.00061
Ag2 -0.00193 0.00060 -0.00220
Ag3 0.00227 -0.00917 0.00163
Ag4 0.00022 0.00125 0.00078
Ag5 -0.00098 -0.00085 -0.00175
Ag6 0.01978 0.01041 0.01175
Au1 0.00012 0.00010 0.00011
Au2 0.00046 -0.00009 -0.00041
Au3 0.00008 -0.00026 0.00031
Tl1 0.00348 -0.00084 -0.00175
Tl2 0.00150 0.00090 -0.00067

F8 moved by -0.01500 0.00001 -0.00004
F1 -0.00082 -0.00021 0.00171
F2 0.00094 -0.00211 0.00161
F3 -0.00108 0.00189 0.00195
F4 0.00194 -0.00071 -0.00045
F5 -0.00276 -0.00358 0.00643
F6 -0.00033 -0.00063 -0.00036
F7 -0.00237 0.00078 -0.00005
F8 0.05150 -0.00252 0.02107
F9 -0.00773 0.00355 0.00124
F10 0.00047 -0.00042 -0.00169
F11 0.00007 0.00026 0.00226
F12 -0.00993 -0.00498 -0.00633
F13 -0.00005 0.00086 0.00118
F14 0.00211 0.00117 -0.00042
F15 -0.01031 0.00260 0.00129
F16 0.00151 -0.00125 0.00010
F17 0.00224 0.00086 0.00098
F18 -0.00018 0.00029 0.00002
F19 -0.00188 0.00110 -0.00005
F20 0.00433 -0.00126 -0.00023
F21 -0.00047 0.00172 -0.00166
F22 0.00038 -0.00030 -0.00173
F23 0.00019 0.00038 0.00053
F24 -0.00064 -0.00042 -0.00022
F25 -0.00071 0.00028 0.00028
F26 0.00004 -0.00040 0.00432
F27 -0.00335 0.00189 0.00289
F28 0.00160 -0.00034 0.00043
F29 -0.00013 -0.00034 0.00018
F30 -0.00108 0.00067 0.00018
F31 -0.00130 0.00049 -0.00003
F32 0.00325 -0.00803 0.00035
F33 -0.00130 -0.00018 -0.00168
F34 0.00035 -0.00032 -0.00114
F35 0.00025 -0.00056 0.00171
F36 0.00064 0.00624 -0.00279
K1 -0.00010 -0.00006 0.00006
Zn1 -0.00666 0.00088 -0.01243
Zn2 0.00079 0.00034 -0.00077
Zn3 0.00600 -0.00099 -0.00138
Zn4 -0.00112 0.00056 0.00157
Zn5 -0.00033 0.00328 0.00180
Zn6 0.00107 -0.00062 -0.00230
Zn7 -0.00040 -0.00197 -0.00273
Zn8 -0.00070 0.00077 0.00221
Zn9 -0.00220 0.00116 -0.00034
Zn10 0.00059 -0.00006 -0.00319
Zn11 0.00121 -0.00079 0.00075
Zn12 0.00048 -0.00035 0.00163
Ag1 -0.00020 -0.00131 -0.00051
Ag2 -0.00223 0.00200 -0.00107
Ag3 0.00193 0.00837 -0.00511
Ag4 0.00050 0.00120 0.00109
Ag5 0.00130 0.00051 -0.00033
Ag6 -0.02045 -0.00977 -0.00973
Au1 -0.00026 0.00019 0.00004
Au2 0.00026 0.00000 -0.00032
Au3 0.00026 -0.00023 -0.00006
Tl1 0.00024 0.00694 0.00029
Tl2 -0.00542 -0.00650 -0.00105

F8 moved by -0.00600 0.01375 0.00005
F1 -0.00059 -0.00059 0.00217
F2 0.00128 -0.00048 0.00366
F3 -0.00324 -0.00209 0.00147
F4 0.00159 -0.00134 -0.00043
F5 0.00319 -0.00202 -0.00167
F6 0.00006 -0.00118 -0.00017
F7 -0.00237 0.00086 0.00008
F8 0.02344 -0.04694 0.01615
F9 -0.00675 -0.00022 0.00176
F10 0.00052 -0.00028 -0.00116
F11 -0.00008 -0.00038 0.00054
F12 -0.00072 -0.00398 -0.00063
F13 -0.00019 0.00193 0.00119
F14 0.00001 -0.00251 0.00025
F15 -0.00611 0.00063 -0.00093
F16 0.00146 -0.00091 0.00110
F17 -0.00079 0.00595 0.00769
F18 -0.00018 0.00063 -0.00024
F19 -0.00191 0.00104 -0.00001
F20 0.00961 0.00417 0.00052
F21 -0.00142 0.00511 -0.00168
F22 0.00024 -0.00047 -0.00173
F23 0.00044 0.00112 0.00049
F24 -0.00012 0.00135 -0.00025
F25 -0.00049 -0.00037 -0.00024
F26 0.00052 0.00110 0.00244
F27 -0.00455 0.00466 0.00494
F28 0.00173 -0.00012 -0.00047
F29 0.00043 0.00146 0.00008
F30 -0.00125 0.00084 0.00031
F31 -0.00122 0.00047 -0.00025
F32 0.00293 0.00136 -0.00088
F33 0.00027 -0.00103 -0.00287
F34 0.00041 -0.00023 -0.00153
F35 -0.00004 -0.00081 0.00288
F36 -0.00377 0.01060 -0.00702
K1 -0.00011 -0.00022 -0.00011
Zn1 -0.00329 0.00610 -0.00930
Zn2 0.00083 0.00137 -0.00106
Zn3 0.00101 0.00300 -0.00105
Zn4 -0.00098 0.00125 0.00013
Zn5 -0.00249 -0.00126 -0.00160
Zn6 0.00053 -0.00059 -0.00080
Zn7 0.00201 -0.00353 -0.00329
Zn8 -0.00008 0.00153 0.00332
Zn9 -0.00295 -0.00361 0.00345
Zn10 0.00071 -0.00102 -0.00418
Zn11 0.00245 -0.00252 0.00162
Zn12 0.00005 -0.00189 0.00151
Ag1 -0.00009 -0.00126 -0.00017
Ag2 -0.00289 -0.00104 -0.00106
Ag3 -0.00491 0.02163 -0.01212
Ag4 0.00039 0.00139 0.00085
Ag5 0.00091 -0.00230 -0.00041
Ag6 -0.00153 -0.00152 -0.00022
Au1 -0.00017 0.00024 -0.00001
Au2 0.00049 -0.00019 -0.00071
Au3 -0.00003 -0.00016 0.00038
Tl1 0.00087 0.00975 -0.00085
Tl2 -0.00314 -0.00244 0.00013

F8 moved by 0.00600 -0.01375 -0.00005
F1 0.00028 0.00019 0.00029
F2 -0.00092 -0.00060 0.00120
F3 0.00013 0.00206 0.00061
F4 0.00107 -0.00009 -0.00033
F5 -0.00328 0.00167 0.00108
F6 0.00032 -0.00017 0.00009
F7 -0.00222 0.00062 -0.00051
F8 -0.02057 0.04801 -0.02017
F9 0.00680 -0.00055 -0.00453
F10 0.00035 -0.00036 -0.00192
F11 0.00020 0.00048 0.00075
F12 0.00221 0.00293 -0.00010
F13 0.00018 -0.00072 0.00127
F14 -0.00121 0.00384 0.00426
F15 0.00553 -0.00004 0.00541
F16 0.00116 -0.00104 0.00002
F17 -0.00053 -0.00473 -0.00816
F18 0.00015 -0.00078 0.00026
F19 -0.00170 0.00109 -0.00040
F20 -0.00558 -0.00452 -0.00233
F21 0.00146 -0.00437 -0.00152
F22 0.00013 -0.00012 -0.00110
F23 -0.00010 -0.00058 0.00001
F24 -0.00043 -0.00162 -0.00059
F25 0.00022 0.00045 0.00072
F26 -0.00247 -0.00116 0.00524
F27 0.00089 -0.00499 -0.00154
F28 0.00102 -0.00032 0.00092
F29 -0.00001 -0.00097 -0.00006
F30 -0.00049 0.00055 -0.00020
F31 -0.00117 0.00044 -0.00005
F32 -0.00137 -0.00298 -0.00119
F33 0.00185 0.00147 -0.00285
F34 0.00018 -0.00038 -0.00101
F35 0.00005 0.00023 -0.00079
F36 0.00451 -0.01011 0.00604
K1 -0.00009 0.00003 0.00028
Zn1 0.00272 -0.00558 0.01159
Zn2 -0.00058 -0.00036 0.00030
Zn3 -0.00098 -0.00266 0.00188
Zn4 -0.00002 -0.00183 0.00060
Zn5 0.00347 0.00141 0.00341
Zn6 -0.00030 -0.00004 -0.00383
Zn7 -0.00295 0.00346 0.00132
Zn8 0.00098 0.00132 0.00038
Zn9 0.00295 0.00199 -0.00079
Zn10 0.00011 0.00146 -0.00067
Zn11 -0.00306 0.00169 0.00042
Zn12 0.00079 0.00011 0.00165
Ag1 -0.00022 -0.00123 -0.00094
Ag2 -0.00129 0.00357 -0.00222
Ag3 0.00979 -0.02422 0.00974
Ag4 0.00033 0.00106 0.00101
Ag5 -0.00055 0.00200 -0.00167
Ag6 -0.00073 0.00141 0.00116
Au1 0.00004 0.00005 0.00016
Au2 0.00023 0.00010 -0.00001
Au3 0.00036 -0.00033 -0.00013
Tl1 0.00263 -0.00327 -0.00045
Tl2 -0.00031 -0.00299 -0.00202

F8 moved by -0.00058 -0.00371 0.01452
F1 -0.00006 0.00077 0.00183
F2 0.00012 0.00041 0.00340
F3 -0.00186 0.00084 0.00113
F4 0.00084 -0.00036 0.00126
F5 -0.01799 -0.00963 0.00896
F6 0.00068 -0.00018 0.00162
F7 -0.00268 0.00091 0.00166
F8 -0.01835 0.02271 -0.14107
F9 -0.00036 0.00091 -0.00825
F10 0.00052 -0.00009 0.00031
F11 0.00003 0.00045 0.00213
F12 0.01697 0.00653 0.00125
F13 0.00006 0.00019 0.00189
F14 -0.00266 0.00254 0.01312
F15 0.00171 -0.00151 0.00706
F16 0.00137 -0.00048 0.00203
F17 -0.00434 0.01800 0.00551
F18 0.00002 -0.00079 0.00184
F19 -0.00224 0.00130 0.00165
F20 -0.00134 -0.00183 -0.00670
F21 0.00021 -0.00063 -0.00597
F22 -0.00004 -0.00034 0.00158
F23 0.00021 -0.00038 0.00164
F24 -0.00024 -0.00060 -0.00187
F25 -0.00016 -0.00061 0.00149
F26 -0.00205 -0.00131 0.00580
F27 -0.00296 0.00076 0.00217
F28 0.00101 -0.00072 0.00216
F29 -0.00006 -0.00017 -0.00083
F30 -0.00084 0.00063 0.00120
F31 -0.00149 0.00053 0.00193
F32 -0.00031 -0.00095 -0.00645
F33 0.00143 0.00015 -0.00708
F34 0.00016 -0.00047 0.00115
F35 -0.00039 0.00013 0.00170
F36 0.00823 -0.01943 0.00338
K1 -0.00008 -0.00016 -0.00117
Zn1 0.01016 -0.00605 0.08749
Zn2 -0.00005 -0.00024 -0.00310
Zn3 0.00139 -0.00109 0.00386
Zn4 -0.00073 -0.00245 -0.00363
Zn5 -0.00198 -0.00515 0.00467
Zn6 -0.00038 -0.00003 -0.00755
Zn7 0.00257 -0.00186 0.00316
Zn8 0.00157 0.00289 -0.00289
Zn9 0.00280 0.00681 0.00354
Zn10 0.00053 0.00097 -0.00546
Zn11 -0.00383 0.00217 0.00345
Zn12 0.00025 -0.00047 -0.00138
Ag1 -0.00036 -0.00079 -0.00277
Ag2 -0.00289 0.00272 -0.00038
Ag3 0.00919 -0.01978 0.00960
Ag4 0.00002 0.00116 -0.00112
Ag5 0.00050 0.00068 0.00009
Ag6 0.01038 0.00395 0.00869
Au1 0.00128 -0.00042 -0.00230
Au2 0.00101 -0.00050 -0.00186
Au3 0.00097 -0.00043 -0.00169
Tl1 0.00061 0.00554 0.00428
Tl2 -0.00613 -0.00471 0.00388

F8 moved by 0.00058 0.00371 -0.01452
F1 -0.00025 -0.00119 0.00062
F2 0.00022 -0.00145 0.00143
F3 -0.00122 -0.00083 0.00092
F4 0.00184 -0.00109 -0.00187
F5 0.01851 0.00963 -0.00989
F6 -0.00029 -0.00116 -0.00170
F7 -0.00190 0.00057 -0.00210
F8 0.02272 -0.02267 0.14790
F9 0.00021 -0.00170 0.00559
F10 0.00035 -0.00055 -0.00341
F11 0.00008 -0.00034 -0.00085
F12 -0.01589 -0.00775 -0.00202
F13 -0.00006 0.00101 0.00058
F14 0.00143 -0.00120 -0.00815
F15 -0.00238 0.00204 -0.00260
F16 0.00126 -0.00148 -0.00092
F17 0.00313 -0.01715 -0.00587
F18 -0.00004 0.00062 -0.00183
F19 -0.00136 0.00084 -0.00207
F20 0.00550 0.00153 0.00496
F21 -0.00018 0.00139 0.00288
F22 0.00040 -0.00024 -0.00439
F23 0.00011 0.00091 -0.00117
F24 -0.00031 0.00033 0.00105
F25 -0.00010 0.00071 -0.00103
F26 0.00010 0.00124 0.00185
F27 -0.00058 -0.00132 0.00116
F28 0.00174 0.00030 -0.00173
F29 0.00049 0.00067 0.00087
F30 -0.00089 0.00076 -0.00111
F31 -0.00090 0.00038 -0.00225
F32 0.00182 -0.00068 0.00443
F33 0.00070 0.00032 0.00143
F34 0.00043 -0.00015 -0.00371
F35 0.00040 -0.00068 0.00032
F36 -0.00763 0.02025 -0.00420
K1 -0.00011 -0.00003 0.00135
Zn1 -0.01249 0.00707 -0.09548
Zn2 0.00028 0.00122 0.00238
Zn3 -0.00140 0.00148 -0.00308
Zn4 -0.00026 0.00180 0.00438
Zn5 0.00298 0.00537 -0.00293
Zn6 0.00060 -0.00058 0.00295
Zn7 -0.00353 0.00182 -0.00522
Zn8 -0.00065 0.00001 0.00659
Zn9 -0.00279 -0.00856 -0.00095
Zn10 0.00029 -0.00050 0.00069
Zn11 0.00323 -0.00305 -0.00147
Zn12 0.00059 -0.00131 0.00459
Ag1 0.00006 -0.00169 0.00168
Ag2 -0.00126 -0.00015 -0.00290
Ag3 -0.00454 0.01806 -0.01281
Ag4 0.00071 0.00129 0.00301
Ag5 -0.00017 -0.00099 -0.00218
Ag6 -0.01225 -0.00388 -0.00768
Au1 -0.00142 0.00071 0.00247
Au2 -0.00030 0.00042 0.00115
Au3 -0.00065 -0.00006 0.00196
Tl1 0.00307 0.00042 -0.00584
Tl2 0.00253 -0.00070 -0.00578

F9 moved by 0.01500 -0.00001 0.00004
F1 -0.00617 -0.00477 -0.00194
F2 0.00035 -0.00074 0.00246
F3 -0.00233 0.00093 0.00116
F4 0.00183 -0.00085 -0.00048
F5 -0.00122 -0.00327 0.00149
F6 0.00011 -0.00074 -0.00005
F7 -0.00235 0.00075 -0.00023
F8 0.00925 -0.00405 -0.00228
F9 -0.04507 -0.02360 0.00455
F10 0.00047 -0.00034 -0.00149
F11 -0.00058 0.00008 0.00218
F12 0.01667 -0.00015 -0.00457
F13 -0.00030 0.00104 0.00189
F14 0.00116 0.00078 0.00245
F15 -0.00331 0.00028 0.00030
F16 0.00193 -0.00115 0.00050
F17 0.01252 0.00069 0.00537
F18 0.00011 -0.00016 -0.00017
F19 -0.00189 0.00116 0.00005
F20 0.00466 -0.00047 -0.00087
F21 0.00169 0.00753 -0.00257
F22 0.00024 -0.00027 -0.00131
F23 -0.00012 0.00031 0.00025
F24 -0.00056 -0.00442 -0.00262
F25 -0.00016 0.00062 -0.00027
F26 -0.00008 -0.00087 0.00411
F27 -0.00257 0.00107 0.00072
F28 0.00143 -0.00038 0.00022
F29 0.00067 0.00072 -0.00001
F30 -0.00073 0.00077 0.00008
F31 -0.00132 0.00047 -0.00004
F32 0.00128 -0.00158 -0.00120
F33 0.00244 0.00660 -0.00119
F34 0.00034 -0.00039 -0.00117
F35 0.00002 -0.00004 0.00099
F36 0.00070 0.00036 -0.00027
K1 0.00004 -0.00002 0.00002
Zn1 -0.00724 0.00285 -0.00119
Zn2 0.00037 -0.00005 -0.00084
Zn3 0.01194 0.01110 -0.00917
Zn4 -0.00061 -0.00040 0.00031
Zn5 -0.00565 0.00208 0.00227
Zn6 0.00090 -0.00005 -0.00187
Zn7 0.00988 0.00894 0.00606
Zn8 -0.00050 0.00185 0.00135
Zn9 -0.00043 0.00070 0.00147
Zn10 0.00056 0.00001 -0.00191
Zn11 -0.00146 -0.00365 0.00072
Zn12 0.00041 -0.00071 0.00142
Ag1 -0.00025 -0.00140 -0.00066
Ag2 -0.00136 0.00134 -0.00220
Ag3 0.00333 0.00036 -0.00094
Ag4 0.00028 0.00129 0.00131
Ag5 -0.00042 -0.00082 -0.00091
Ag6 0.00002 0.00039 0.00090
Au1 -0.00007 0.00023 -0.00008
Au2 0.00020 -0.00006 -0.00063
Au3 0.00026 -0.00029 0.00008
Tl1 0.00129 0.00260 -0.00018
Tl2 -0.00065 -0.00217 -0.00136

F9 moved by -0.01500 0.00001 -0.00004
F1 0.00578 0.00435 0.00466
F2 0.00000 -0.00031 0.00240
F3 -0.00080 -0.00092 0.00090
F4 0.00084 -0.00057 -0.00031
F5 0.00140 0.00301 -0.00219
F6 0.00027 -0.00061 -0.00003
F7 -0.00223 0.00073 -0.00019
F8 -0.00622 0.00396 -0.00022
F9 0.04489 0.02251 -0.00690
F10 0.00040 -0.00029 -0.00159
F11 0.00069 0.00003 -0.00085
F12 -0.01503 -0.00087 0.00361
F13 0.00031 0.00017 0.00059
F14 -0.00236 0.00053 0.00214
F15 0.00263 0.00024 0.00412
F16 0.00069 -0.00081 0.00060
F17 -0.01396 0.00037 -0.00586
F18 -0.00013 0.00000 0.00019
F19 -0.00173 0.00097 -0.00045
F20 -0.00049 0.00016 -0.00088
F21 -0.00162 -0.00678 -0.00061
F22 0.00013 -0.00031 -0.00151
F23 0.00044 0.00022 0.00024
F24 -0.00010 0.00414 0.00176
F25 -0.00013 -0.00053 0.00074
F26 -0.00185 0.00079 0.00356
F27 -0.00097 -0.00161 0.00269
F28 0.00132 -0.00005 0.00024
F29 -0.00025 -0.00024 0.00003
F30 -0.00100 0.00062 0.00003
F31 -0.00107 0.00044 -0.00026
F32 0.00023 -0.00002 -0.00090
F33 -0.00034 -0.00614 -0.00455
F34 0.00025 -0.00023 -0.00137
F35 -0.00001 -0.00052 0.00106
F36 0.00009 0.00004 -0.00048
K1 -0.00023 -0.00018 0.00014
Zn1 0.00654 -0.00220 0.00307
Zn2 -0.00014 0.00103 0.00007
Zn3 -0.01198 -0.01032 0.00964
Zn4 -0.00038 -0.00021 0.00042
Zn5 0.00667 -0.00180 -0.00046
Zn6 -0.00067 -0.00056 -0.00276
Zn7 -0.01068 -0.00919 -0.00820
Zn8 0.00138 0.00103 0.00232
Zn9 0.00045 -0.00240 0.00118
Zn10 0.00026 0.00045 -0.00291
Zn11 0.00083 0.00278 0.00130
Zn12 0.00043 -0.00106 0.00175
Ag1 -0.00006 -0.00109 -0.00045
Ag2 -0.00279 0.00120 -0.00105
Ag3 0.00080 -0.00117 -0.00248
Ag4 0.00047 0.00117 0.00056
Ag5 0.00076 0.00051 -0.00116
Ag6 -0.00210 -0.00043 0.00012
Au1 -0.00009 0.00007 0.00024
Au2 0.00052 -0.00003 -0.00009
Au3 0.00007 -0.00021 0.00017
Tl1 0.00241 0.00331 -0.00135
Tl2 -0.00262 -0.00317 -0.00047

F9 moved by -0.00600 0.01375 0.00005
F1 -0.00214 -0.01169 0.00357
F2 -0.00008 0.00048 0.00269
F3 0.00012 0.00029 0.00208
F4 0.00117 -0.00101 -0.00108
F5 -0.00912 0.01004 -0.00642
F6 0.00023 -0.00074 0.00020
F7 -0.00223 0.00068 -0.00019
F8 -0.00529 0.00003 -0.00016
F9 -0.00310 -0.06360 -0.00966
F10 0.00043 -0.00028 -0.00133
F11 0.00014 -0.00006 0.00052
F12 0.00214 -0.00494 0.00011
F13 0.00059 0.00148 0.00230
F14 -0.00147 0.00036 0.00283
F15 0.00061 -0.00319 0.00234
F16 0.00088 -0.00120 0.00146
F17 0.00272 -0.00365 -0.00011
F18 0.00000 -0.00028 -0.00005
F19 -0.00175 0.00110 -0.00003
F20 0.00090 -0.00089 -0.00173
F21 0.00603 0.01043 -0.00388
F22 0.00009 -0.00025 -0.00125
F23 0.00018 0.00009 -0.00003
F24 -0.01182 0.01210 0.00520
F25 0.00048 0.00040 -0.00090
F26 -0.00103 -0.00024 0.00357
F27 -0.00140 0.00044 0.00088
F28 0.00099 0.00082 0.00044
F29 -0.00058 0.00212 0.00017
F30 -0.00079 0.00089 0.00008
F31 -0.00118 0.00042 -0.00026
F32 -0.00057 0.00229 -0.00140
F33 0.00688 0.01035 -0.00089
F34 0.00028 -0.00035 -0.00142
F35 0.00006 -0.00004 0.00106
F36 -0.00028 0.00210 -0.00029
K1 -0.00003 -0.00015 -0.00079
Zn1 0.00449 0.00199 0.00321
Zn2 -0.00019 0.00043 -0.00105
Zn3 0.00403 0.02115 -0.01094
Zn4 -0.00019 -0.00063 -0.00024
Zn5 0.00460 0.00186 -0.00030
Zn6 -0.00003 0.00013 -0.00240
Zn7 0.00379 0.02476 0.01373
Zn8 0.00058 0.00178 0.00187
Zn9 0.00237 -0.00933 0.00112
Zn10 0.00026 0.00010 -0.00189
Zn11 -0.00232 -0.00622 0.00125
Zn12 0.00059 -0.00117 0.00178
Ag1 -0.00021 -0.00164 -0.00052
Ag2 -0.00094 0.00035 0.00133
Ag3 0.00170 0.00138 -0.00136
Ag4 0.00044 0.00166 0.00112
Ag5 -0.00021 -0.00183 -0.00084
Ag6 -0.00112 0.00118 -0.00075
Au1 -0.00026 0.00038 0.00040
Au2 0.00051 -0.00017 -0.00079
Au3 0.00037 -0.00044 0.00036
Tl1 0.00230 0.00069 -0.00120
Tl2 -0.00269 -0.00076 -0.00149

F9 moved by 0.00600 -0.01375 -0.00005
F1 0.00179 0.01132 -0.00087
F2 0.00042 -0.00153 0.00218
F3 -0.00320 -0.00029 0.00002
F4 0.00149 -0.00043 0.00031
F5 0.00905 -0.01008 0.00554
F6 0.00014 -0.00061 -0.00028
F7 -0.00236 0.00080 -0.00024
F8 0.00830 -0.00030 -0.00236
F9 0.00322 0.06306 0.00918
F10 0.00044 -0.00036 -0.00175
F11 -0.00002 0.00016 0.00077
F12 -0.00094 0.00384 -0.00088
F13 -0.00060 -0.00025 0.00018
F14 0.00024 0.00091 0.00173
F15 -0.00133 0.00368 0.00209
F16 0.00175 -0.00075 -0.00034
F17 -0.00388 0.00477 -0.00018
F18 -0.00003 0.00012 0.00006
F19 -0.00186 0.00103 -0.00038
F20 0.00333 0.00062 -0.00001
F21 -0.00609 -0.00976 0.00076
F22 0.00028 -0.00033 -0.00158
F23 0.00015 0.00045 0.00052
F24 0.01150 -0.01267 -0.00624
F25 -0.00075 -0.00034 0.00136
F26 -0.00089 0.00020 0.00408
F27 -0.00216 -0.00097 0.00251
F28 0.00176 -0.00125 -0.00002
F29 0.00103 -0.00161 -0.00015
F30 -0.00094 0.00050 0.00003
F31 -0.00121 0.00049 -0.00005
F32 0.00207 -0.00388 -0.00067
F33 -0.00464 -0.00978 -0.00483
F34 0.00031 -0.00026 -0.00113
F35 -0.00005 -0.00052 0.00100
F36 0.00105 -0.00173 -0.00045
K1 -0.00016 -0.00005 0.00097
Zn1 -0.00512 -0.00121 -0.00137
Zn2 0.00041 0.00056 0.00028
Zn3 -0.00336 -0.02013 0.01087
Zn4 -0.00079 0.00004 0.00097
Zn5 -0.00368 -0.00172 0.00210
Zn6 0.00026 -0.00075 -0.00222
Zn7 -0.00550 -0.02585 -0.01706
Zn8 0.00032 0.00109 0.00185
Zn9 -0.00234 0.00765 0.00154
Zn10 0.00057 0.00035 -0.00293
Zn11 0.00168 0.00535 0.00081
Zn12 0.00025 -0.00062 0.00140
Ag1 -0.00009 -0.00085 -0.00058
Ag2 -0.00323 0.00219 -0.00464
Ag3 0.00261 -0.00212 -0.00218
Ag4 0.00030 0.00080 0.00075
Ag5 0.00054 0.00149 -0.00125
Ag6 -0.00098 -0.00108 0.00186
Au1 0.00011 -0.00008 -0.00024
Au2 0.00021 0.00008 0.00007
Au3 -0.00004 -0.00005 -0.00009
Tl1 0.00141 0.00526 -0.00035
Tl2 -0.00076 -0.00460 -0.00043

F9 moved by -0.00058 -0.00371 0.01452
F1 -0.00337 0.00448 0.03365
F2 0.00025 -0.00055 0.00370
F3 -0.00112 0.00138 0.00214
F4 0.00138 -0.00101 0.00059
F5 0.01007 -0.01000 0.00149
F6 0.00007 0.00014 0.00163
F7 -0.00237 0.00082 0.00248
F8 -0.00025 0.00266 -0.00790
F9 0.01260 0.01208 -0.10066
F10 0.00031 -0.00006 0.00065
F11 0.00047 0.00048 0.00273
F12 -0.01134 0.00057 -0.00212
F13 0.00058 0.00159 0.00041
F14 -0.00038 0.00169 0.00480
F15 0.00192 0.00088 0.01534
F16 0.00037 -0.00017 0.00152
F17 0.00715 0.00139 -0.00038
F18 -0.00062 -0.00059 0.00191
F19 -0.00207 0.00132 0.00165
F20 0.00190 -0.00054 -0.00499
F21 -0.00020 -0.00073 -0.00694
F22 0.00010 -0.00014 0.00084
F23 0.00040 -0.00066 0.00212
F24 -0.00447 0.00461 -0.00274
F25 -0.00081 -0.00177 0.00025
F26 -0.00115 -0.00092 0.00569
F27 -0.00216 -0.00235 0.00382
F28 0.00143 -0.00036 0.00099
F29 -0.00017 -0.00001 -0.00090
F30 -0.00093 0.00070 0.00141
F31 -0.00143 0.00033 0.00206
F32 0.00115 -0.00096 -0.00455
F33 -0.00157 -0.00648 -0.00951
F34 0.00024 -0.00053 0.00117
F35 0.00003 -0.00023 0.00213
F36 0.00101 -0.00033 -0.00231
K1 0.00011 -0.00134 -0.00202
Zn1 -0.00190 0.00185 0.00596
Zn2 -0.00002 -0.00028 -0.00375
Zn3 -0.01229 -0.02459 0.03446
Zn4 -0.00033 -0.00116 -0.00293
Zn5 0.00120 -0.00277 0.00537
Zn6 -0.00016 -0.00019 -0.00892
Zn7 0.00550 0.01432 0.02730
Zn8 0.00055 0.00185 -0.00222
Zn9 -0.00068 0.00113 0.00493
Zn10 0.00063 0.00100 -0.00678
Zn11 0.00054 0.00161 0.00383
Zn12 0.00014 -0.00038 -0.00182
Ag1 -0.00007 -0.00095 -0.00204
Ag2 -0.00429 0.00369 -0.00209
Ag3 0.00211 -0.00049 -0.00017
Ag4 0.00175 0.00208 -0.00220
Ag5 0.00038 0.00059 0.00016
Ag6 -0.00102 -0.00160 0.00214
Au1 -0.00042 0.00034 -0.00206
Au2 0.00116 -0.00056 -0.00172
Au3 0.00063 -0.00030 -0.00120
Tl1 0.00227 0.00297 0.00106
Tl2 -0.00284 -0.00352 0.00249

F9 moved by 0.00058 0.00371 -0.01452
F1 0.00315 -0.00511 -0.03222
F2 0.00010 -0.00051 0.00115
F3 -0.00198 -0.00137 -0.00007
F4 0.00127 -0.00042 -0.00134
F5 -0.01015 0.00991 -0.00222
F6 0.00031 -0.00146 -0.00170
F7 -0.00222 0.00066 -0.00292
F8 0.00346 -0.00290 0.00531
F9 -0.01394 -0.01494 0.10131
F10 0.00057 -0.00058 -0.00375
F11 -0.00034 -0.00036 -0.00143
F12 0.01273 -0.00173 0.00138
F13 -0.00058 -0.00037 0.00210
F14 -0.00085 -0.00039 -0.00025
F15 -0.00258 -0.00033 -0.01035
F16 0.00226 -0.00179 -0.00038
F17 -0.00838 -0.00028 0.00011
F18 0.00058 0.00042 -0.00189
F19 -0.00154 0.00081 -0.00205
F20 0.00229 0.00025 0.00322
F21 0.00028 0.00157 0.00371
F22 0.00027 -0.00044 -0.00366
F23 -0.00006 0.00117 -0.00163
F24 0.00382 -0.00480 0.00197
F25 0.00051 0.00184 0.00029
F26 -0.00077 0.00087 0.00195
F27 -0.00140 0.00178 -0.00043
F28 0.00132 -0.00007 -0.00052
F29 0.00059 0.00052 0.00093
F30 -0.00080 0.00069 -0.00131
F31 -0.00096 0.00058 -0.00236
F32 0.00036 -0.00063 0.00246
F33 0.00371 0.00695 0.00382
F34 0.00035 -0.00008 -0.00373
F35 -0.00001 -0.00034 -0.00009
F36 -0.00024 0.00073 0.00158
K1 -0.00031 0.00116 0.00219
Zn1 0.00122 -0.00110 -0.00416
Zn2 0.00025 0.00127 0.00300
Zn3 0.01402 0.02813 -0.03624
Zn4 -0.00065 0.00056 0.00368
Zn5 -0.00019 0.00298 -0.00361
Zn6 0.00038 -0.00043 0.00423
Zn7 -0.00686 -0.01551 -0.02987
Zn8 0.00035 0.00101 0.00593
Zn9 0.00072 -0.00287 -0.00229
Zn10 0.00019 -0.00053 0.00197
Zn11 -0.00118 -0.00250 -0.00184
Zn12 0.00069 -0.00140 0.00501
Ag1 -0.00024 -0.00155 0.00092
Ag2 0.00011 -0.00113 -0.00116
Ag3 0.00204 -0.00032 -0.00324
Ag4 -0.00104 0.00036 0.00408
Ag5 -0.00004 -0.00092 -0.00223
Ag6 -0.00106 0.00159 -0.00108
Au1 0.00030 -0.00005 0.00223
Au2 -0.00045 0.00047 0.00100
Au3 -0.00029 -0.00019 0.00145
Tl1 0.00143 0.00298 -0.00258
Tl2 -0.00059 -0.00184 -0.00433

F10 moved by 0.01500 -0.00001 0.00004
F1 0.00015 -0.00050 0.00027
F2 -0.00585 -0.00519 -0.00189
F3 -0.00090 -0.00016 0.00120
F4 0.00093 -0.00045 -0.00015
F5 0.00010 -0.00014 -0.00036
F6 0.00018 -0.00414 -0.00135
F7 0.00652 -0.00345 -0.00339
F8 0.00156 -0.00004 -0.00115
F9 -0.00001 -0.00040 -0.00147
F10 -0.05774 -0.02963 0.01519
F11 0.00049 0.00051 0.00063
F12 0.00048 -0.00039 -0.00031
F13 0.00188 0.00055 0.00131
F14 -0.00094 0.00105 0.00296
F15 -0.00029 0.00006 0.00226
F16 -0.00192 0.00057 0.00262
F17 -0.00044 0.00082 0.00016
F18 0.00024 0.00012 0.00017
F19 0.00180 -0.00014 -0.00167
F20 0.00204 -0.00008 -0.00082
F21 0.00011 0.00034 -0.00147
F22 0.00235 0.00658 -0.00231
F23 -0.00207 -0.00288 0.00255
F24 -0.00050 -0.00014 -0.00050
F25 -0.00020 -0.00017 0.00015
F26 -0.00117 0.00036 0.00356
F27 -0.00123 -0.00045 0.00185
F28 0.00074 0.00036 0.00004
F29 0.00000 -0.00004 0.00037
F30 0.01429 -0.00007 -0.00331
F31 -0.00099 -0.00020 -0.00022
F32 0.00055 -0.00083 -0.00111
F33 0.00110 0.00017 -0.00286
F34 0.00171 0.00699 0.00122
F35 0.01434 0.00073 0.00841
F36 0.00042 0.00021 -0.00026
K1 0.00542 0.00289 -0.00463
Zn1 -0.00033 0.00011 0.00074
Zn2 -0.00552 0.00204 0.00107
Zn3 0.00010 0.00046 0.00073
Zn4 0.00825 0.00605 0.00287
Zn5 0.00093 0.00000 0.00013
Zn6 -0.00021 0.00101 -0.00219
Zn7 -0.00111 -0.00024 -0.00075
Zn8 -0.00074 -0.00178 0.00156
Zn9 0.00031 -0.00079 0.00154
Zn10 -0.00648 0.00314 -0.00467
Zn11 -0.00061 -0.00011 0.00077
Zn12 0.01795 0.01831 -0.01637
Ag1 -0.00066 -0.00171 -0.00054
Ag2 -0.00180 0.00118 -0.00169
Ag3 0.00203 -0.00047 -0.00182
Ag4 0.00203 0.00188 0.00132
Ag5 -0.00003 -0.00013 -0.00067
Ag6 -0.00095 0.00018 0.00056
Au1 -0.00215 0.00076 0.00144
Au2 0.00484 -0.00255 0.00273
Au3 0.00064 -0.00033 0.00038
Tl1 0.00210 0.00303 -0.00174
Tl2 -0.00175 -0.00286 -0.00107

F10 moved by -0.01500 0.00001 -0.00004
F1 -0.00045 0.00009 0.00219
F2 0.00613 0.00412 0.00696
F3 -0.00222 0.00016 0.00086
F4 0.00172 -0.00097 -0.00062
F5 -0.00004 -0.00009 -0.00033
F6 0.00011 0.00278 0.00124
F7 -0.01132 0.00506 0.00304
F8 0.00162 -0.00020 -0.00137
F9 -0.00009 -0.00042 -0.00122
F10 0.05874 0.02842 -0.01803
F11 -0.00038 -0.00041 0.00067
F12 0.00083 -0.00073 -0.00045
F13 -0.00188 0.00063 0.00118
F14 -0.00027 0.00024 0.00159
F15 -0.00041 0.00045 0.00220
F16 0.00449 -0.00250 -0.00148
F17 -0.00083 0.00032 -0.00046
F18 -0.00026 -0.00026 -0.00017
F19 -0.00537 0.00224 0.00123
F20 0.00214 -0.00022 -0.00091
F21 -0.00008 0.00042 -0.00165
F22 -0.00194 -0.00715 -0.00056
F23 0.00250 0.00340 -0.00208
F24 -0.00005 -0.00013 -0.00031
F25 -0.00006 0.00027 0.00032
F26 -0.00078 -0.00044 0.00410
F27 -0.00231 -0.00008 0.00151
F28 0.00201 -0.00080 0.00041
F29 0.00043 0.00054 -0.00032
F30 -0.01573 0.00151 0.00328
F31 -0.00139 0.00110 -0.00011
F32 0.00095 -0.00076 -0.00095
F33 0.00104 0.00030 -0.00284
F34 -0.00114 -0.00758 -0.00378
F35 -0.01454 -0.00141 -0.00659
F36 0.00037 0.00017 -0.00047
K1 -0.00586 -0.00327 0.00519
Zn1 -0.00034 0.00060 0.00107
Zn2 0.00578 -0.00098 -0.00179
Zn3 -0.00008 -0.00011 0.00007
Zn4 -0.00906 -0.00660 -0.00206
Zn5 0.00006 0.00021 0.00162
Zn6 0.00044 -0.00162 -0.00241
Zn7 0.00016 0.00019 -0.00129
Zn8 0.00164 0.00465 0.00216
Zn9 -0.00029 -0.00090 0.00108
Zn10 0.00727 -0.00275 -0.00008
Zn11 -0.00003 -0.00075 0.00121
Zn12 -0.01709 -0.01929 0.01881
Ag1 0.00036 -0.00077 -0.00055
Ag2 -0.00237 0.00138 -0.00160
Ag3 0.00226 -0.00027 -0.00171
Ag4 -0.00129 0.00053 0.00054
Ag5 0.00038 -0.00019 -0.00142
Ag6 -0.00111 -0.00024 0.00044
Au1 0.00204 -0.00047 -0.00130
Au2 -0.00400 0.00237 -0.00330
Au3 -0.00031 -0.00016 -0.00011
Tl1 0.00159 0.00291 0.00019
Tl2 -0.00170 -0.00252 -0.00085

F10 moved by -0.00600 0.01375 0.00005
F1 -0.00094 -0.00115 0.00267
F2 -0.00179 -0.01192 0.00678
F3 -0.00184 -0.00025 0.00198
F4 0.00305 -0.00068 0.00038
F5 0.00001 0.00022 -0.00020
F6 -0.01102 0.01045 0.00366
F7 -0.01182 0.00252 0.00200
F8 0.00169 -0.00007 -0.00105
F9 -0.00009 -0.00038 -0.00103
F10 -0.00284 -0.07412 -0.00070
F11 -0.00061 0.00208 0.00087
F12 0.00078 -0.00077 -0.00011
F13 -0.00074 0.00125 0.00014
F14 -0.00010 0.00139 0.00320
F15 -0.00074 0.00162 0.00204
F16 0.00455 -0.00447 -0.00049
F17 -0.00067 0.00009 -0.00034
F18 -0.00065 0.00179 -0.00012
F19 -0.00351 0.00173 0.00000
F20 0.00206 -0.00015 -0.00097
F21 0.00001 0.00026 -0.00176
F22 0.00641 0.01063 -0.00400
F23 -0.00906 0.01141 -0.00811
F24 -0.00024 -0.00035 -0.00047
F25 -0.00040 0.00079 0.00086
F26 -0.00041 0.00014 0.00263
F27 -0.00233 -0.00071 0.00080
F28 0.00155 0.00000 -0.00007
F29 0.00036 0.00035 -0.00022
F30 0.00062 -0.00316 0.00008
F31 -0.00297 0.00325 -0.00042
F32 0.00081 -0.00087 -0.00082
F33 0.00105 0.00037 -0.00253
F34 0.00606 0.01053 -0.00047
F35 0.00434 -0.00519 0.00125
F36 0.00039 0.00051 -0.00019
K1 0.00084 0.00229 -0.00009
Zn1 -0.00056 0.00040 -0.00001
Zn2 0.00325 0.00205 -0.00166
Zn3 0.00024 -0.00020 -0.00066
Zn4 0.00281 0.02641 0.01561
Zn5 0.00019 0.00056 0.00125
Zn6 0.00239 -0.00854 -0.00238
Zn7 0.00002 0.00085 -0.00089
Zn8 -0.00166 -0.00474 0.00231
Zn9 -0.00008 -0.00110 0.00142
Zn10 0.00531 0.00221 0.00016
Zn11 -0.00035 -0.00125 0.00110
Zn12 0.01012 0.02269 -0.01242
Ag1 -0.00070 -0.00380 -0.00067
Ag2 -0.00227 0.00158 -0.00044
Ag3 0.00218 -0.00068 -0.00164
Ag4 -0.00004 0.00336 0.00085
Ag5 0.00032 0.00032 -0.00098
Ag6 -0.00095 -0.00023 -0.00027
Au1 0.00114 -0.00012 -0.00170
Au2 -0.00435 0.00147 -0.00172
Au3 0.00129 -0.00089 0.00008
Tl1 0.00164 0.00339 -0.00132
Tl2 -0.00176 -0.00319 -0.00118

F10 moved by 0.00600 -0.01375 -0.00005
F1 0.00062 0.00073 -0.00020
F2 0.00212 0.01095 -0.00169
F3 -0.00126 0.00026 0.00009
F4 -0.00038 -0.00074 -0.00113
F5 0.00005 -0.00044 -0.00049
F6 0.01163 -0.01205 -0.00388
F7 0.00704 -0.00103 -0.00242
F8 0.00149 -0.00017 -0.00147
F9 -0.00001 -0.00043 -0.00166
F10 0.00379 0.07415 -0.00020
F11 0.00075 -0.00197 0.00042
F12 0.00053 -0.00035 -0.00065
F13 0.00074 -0.00005 0.00233
F14 -0.00111 -0.00005 0.00136
F15 0.00004 -0.00111 0.00239
F16 -0.00193 0.00249 0.00162
F17 -0.00061 0.00104 0.00004
F18 0.00062 -0.00197 0.00012
F19 -0.00006 0.00040 -0.00043
F20 0.00212 -0.00014 -0.00076
F21 0.00002 0.00050 -0.00137
F22 -0.00613 -0.01131 0.00119
F23 0.00926 -0.01066 0.00835
F24 -0.00032 0.00008 -0.00035
F25 0.00014 -0.00070 -0.00039
F26 -0.00152 -0.00023 0.00502
F27 -0.00123 0.00017 0.00258
F28 0.00120 -0.00042 0.00052
F29 0.00007 0.00015 0.00026
F30 -0.00246 0.00458 0.00002
F31 0.00056 -0.00231 0.00011
F32 0.00069 -0.00072 -0.00124
F33 0.00109 0.00010 -0.00316
F34 -0.00538 -0.01106 -0.00212
F35 -0.00423 0.00463 0.00084
F36 0.00039 -0.00013 -0.00053
K1 -0.00099 -0.00244 0.00023
Zn1 -0.00011 0.00031 0.00181
Zn2 -0.00307 -0.00113 0.00094
Zn3 -0.00022 0.00056 0.00146
Zn4 -0.00457 -0.02849 -0.01652
Zn5 0.00080 -0.00034 0.00050
Zn6 -0.00216 0.00794 -0.00222
Zn7 -0.00096 -0.00089 -0.00115
Zn8 0.00255 0.00761 0.00145
Zn9 0.00011 -0.00060 0.00120
Zn10 -0.00445 -0.00168 -0.00493
Zn11 -0.00028 0.00037 0.00090
Zn12 -0.00855 -0.02405 0.01484
Ag1 0.00039 0.00129 -0.00045
Ag2 -0.00190 0.00100 -0.00283
Ag3 0.00212 -0.00005 -0.00189
Ag4 0.00075 -0.00070 0.00125
Ag5 0.00002 -0.00064 -0.00112
Ag6 -0.00112 0.00017 0.00128
Au1 -0.00128 0.00040 0.00186
Au2 0.00516 -0.00155 0.00110
Au3 -0.00095 0.00039 0.00016
Tl1 0.00205 0.00254 -0.00024
Tl2 -0.00170 -0.00219 -0.00074

F10 moved by -0.00058 -0.00371 0.01452
F1 -0.00124 0.00041 0.00396
F2 -0.00138 0.00448 0.03460
F3 -0.00206 0.00083 0.00153
F4 0.00194 0.00005 0.00089
F5 -0.00005 0.00010 0.00084
F6 -0.00330 0.00321 -0.00203
F7 -0.00561 0.00165 -0.00472
F8 0.00170 0.00031 0.00065
F9 0.00000 -0.00018 0.00085
F10 0.02543 0.03023 -0.11409
F11 -0.00038 -0.00022 -0.00022
F12 0.00060 0.00010 0.00151
F13 -0.00004 -0.00080 0.00442
F14 -0.00008 0.00156 0.00147
F15 -0.00019 -0.00021 0.00309
F16 0.00186 -0.00138 0.00841
F17 -0.00031 0.00108 0.00146
F18 0.00071 -0.00067 -0.00154
F19 0.00039 -0.00030 -0.00443
F20 0.00197 -0.00049 0.00144
F21 -0.00009 0.00000 0.00086
F22 0.00023 -0.00143 -0.00570
F23 0.01067 -0.01115 0.00351
F24 -0.00047 -0.00070 0.00139
F25 -0.00026 0.00029 0.00155
F26 -0.00162 -0.00144 0.00339
F27 -0.00145 -0.00054 0.00288
F28 0.00127 -0.00094 0.00137
F29 0.00007 -0.00057 0.00162
F30 -0.01167 0.00209 -0.00110
F31 -0.00076 0.00072 -0.00355
F32 0.00090 -0.00091 0.00197
F33 0.00112 0.00040 -0.00062
F34 -0.00084 -0.00655 -0.00874
F35 0.00796 0.00111 0.00125
F36 0.00047 0.00015 0.00138
K1 -0.00746 -0.00406 0.00916
Zn1 -0.00061 -0.00038 -0.00249
Zn2 0.00074 -0.00244 0.00442
Zn3 0.00025 -0.00077 -0.00318
Zn4 0.00327 0.01561 0.02829
Zn5 0.00027 0.00050 -0.00530
Zn6 -0.00052 0.00189 0.00118
Zn7 -0.00033 -0.00005 -0.00526
Zn8 0.00104 0.00316 0.00476
Zn9 0.00010 -0.00014 -0.00262
Zn10 -0.00125 0.00164 0.00217
Zn11 -0.00036 0.00048 -0.00272
Zn12 -0.02224 -0.03447 0.04419
Ag1 -0.00039 -0.00054 0.00072
Ag2 -0.00247 0.00235 -0.00433
Ag3 0.00205 -0.00011 -0.00304
Ag4 0.00020 -0.00068 0.00274
Ag5 0.00112 0.00046 -0.00339
Ag6 -0.00079 -0.00140 -0.00155
Au1 0.00037 -0.00015 0.00082
Au2 0.00236 -0.00080 0.00125
Au3 -0.00038 0.00006 0.00103
Tl1 0.00090 0.00241 -0.00368
Tl2 -0.00139 -0.00279 -0.00269

F10 moved by 0.00058 0.00371 -0.01452
F1 0.00091 -0.00081 -0.00149
F2 0.00178 -0.00575 -0.03073
F3 -0.00104 -0.00084 0.00058
F4 0.00073 -0.00147 -0.00165
F5 0.00011 -0.00033 -0.00153
F6 0.00358 -0.00448 0.00198
F7 0.00106 -0.00019 0.00421
F8 0.00147 -0.00056 -0.00317
F9 -0.00010 -0.00063 -0.00354
F10 -0.02628 -0.03311 0.11431
F11 0.00050 0.00033 0.00153
F12 0.00071 -0.00120 -0.00227
F13 0.00002 0.00197 -0.00192
F14 -0.00113 -0.00025 0.00312
F15 -0.00052 0.00072 0.00138
F16 0.00080 -0.00059 -0.00703
F17 -0.00096 0.00006 -0.00176
F18 -0.00075 0.00052 0.00155
F19 -0.00397 0.00241 0.00398
F20 0.00221 0.00020 -0.00316
F21 0.00012 0.00076 -0.00397
F22 0.00020 0.00094 0.00278
F23 -0.01051 0.01188 -0.00307
F24 -0.00009 0.00043 -0.00221
F25 -0.00001 -0.00019 -0.00109
F26 -0.00033 0.00134 0.00434
F27 -0.00209 0.00000 0.00052
F28 0.00149 0.00049 -0.00093
F29 0.00036 0.00106 -0.00158
F30 0.01001 -0.00072 0.00123
F31 -0.00162 0.00019 0.00322
F32 0.00060 -0.00068 -0.00405
F33 0.00102 0.00007 -0.00508
F34 0.00143 0.00593 0.00617
F35 -0.00790 -0.00170 0.00086
F36 0.00031 0.00023 -0.00210
K1 0.00669 0.00357 -0.00843
Zn1 -0.00006 0.00109 0.00430
Zn2 -0.00050 0.00342 -0.00517
Zn3 -0.00023 0.00112 0.00399
Zn4 -0.00454 -0.01729 -0.02797
Zn5 0.00071 -0.00028 0.00701
Zn6 0.00076 -0.00255 -0.00580
Zn7 -0.00060 0.00000 0.00321
Zn8 -0.00014 -0.00031 -0.00106
Zn9 -0.00007 -0.00155 0.00525
Zn10 0.00205 -0.00113 -0.00698
Zn11 -0.00027 -0.00134 0.00472
Zn12 0.02556 0.03628 -0.04384
Ag1 0.00008 -0.00194 -0.00180
Ag2 -0.00168 0.00020 0.00105
Ag3 0.00224 -0.00063 -0.00050
Ag4 0.00051 0.00321 -0.00077
Ag5 -0.00080 -0.00079 0.00130
Ag6 -0.00128 0.00137 0.00256
Au1 -0.00053 0.00045 -0.00063
Au2 -0.00156 0.00069 -0.00194
Au3 0.00070 -0.00056 -0.00075
Tl1 0.00282 0.00354 0.00211
Tl2 -0.00207 -0.00259 0.00075

F11 moved by 0.01500 -0.00001 0.00004
F1 -0.00009 -0.00009 0.00128
F2 0.00047 -0.00104 0.00291
F3 -0.00179 -0.00480 0.00808
F4 0.00163 -0.00090 -0.00030
F5 0.00015 -0.00010 -0.00037
F6 0.02454 -0.01582 -0.00355
F7 -0.00212 0.00103 -0.00028
F8 0.00157 -0.00028 -0.00133
F9 -0.00068 -0.00060 -0.00101
F10 0.00087 -0.00086 -0.00212
F11 -0.14007 0.01802 -0.00111
F12 0.00073 -0.00055 -0.00084
F13 -0.00019 0.00066 0.00119
F14 0.01527 0.00950 -0.00707
F15 0.00796 0.00418 0.01957
F16 0.00165 -0.00123 0.00035
F17 -0.00056 0.00049 -0.00024
F18 0.00386 -0.00032 0.00002
F19 -0.00382 0.00002 -0.00441
F20 0.00205 -0.00015 -0.00128
F21 0.00000 0.00054 -0.00154
F22 0.01362 0.00957 0.01064
F23 -0.00106 0.00969 0.00080
F24 -0.00034 -0.00014 -0.00041
F25 -0.00028 0.00008 -0.00004
F26 -0.00088 -0.01229 -0.00346
F27 -0.00124 0.00035 0.00171
F28 0.00178 -0.00032 0.00068
F29 0.00027 0.00020 -0.00010
F30 -0.00042 -0.00103 0.00013
F31 0.00242 0.00341 -0.01598
F32 0.00082 -0.00093 -0.00099
F33 0.00083 0.00050 -0.00284
F34 -0.00227 -0.01124 0.00715
F35 -0.00110 0.00350 0.00100
F36 0.00037 0.00022 -0.00040
K1 0.00010 -0.00081 -0.00059
Zn1 -0.00053 0.00034 0.00088
Zn2 0.01283 -0.01190 -0.00242
Zn3 0.00023 0.00005 0.00058
Zn4 -0.01080 -0.00389 -0.00032
Zn5 0.00040 0.00027 0.00128
Zn6 0.04004 0.01459 -0.00607
Zn7 -0.00045 -0.00005 -0.00108
Zn8 0.03218 -0.01044 0.00587
Zn9 -0.00013 -0.00081 0.00126
Zn10 -0.00145 -0.00144 -0.00224
Zn11 -0.00019 -0.00045 0.00111
Zn12 0.00371 0.00314 0.00170
Ag1 0.00204 -0.00143 -0.00209
Ag2 -0.00076 0.00044 -0.00245
Ag3 -0.00006 -0.00035 -0.00160
Ag4 0.00156 0.00084 0.00085
Ag5 -0.00027 0.00106 -0.00098
Ag6 -0.00282 0.00066 -0.00042
Au1 -0.00062 0.00046 -0.00013
Au2 -0.00023 0.00032 0.00036
Au3 -0.00304 0.00118 0.00136
Tl1 0.00246 0.00194 -0.00020
Tl2 0.00179 -0.00297 -0.00053

F11 moved by -0.01500 0.00001 -0.00004
F1 -0.00022 -0.00032 0.00118
F2 -0.00012 0.00001 0.00193
F3 -0.00122 0.00475 -0.00588
F4 0.00103 -0.00052 -0.00046
F5 -0.00008 -0.00013 -0.00032
F6 -0.02474 0.01500 0.00361
F7 -0.00247 0.00044 -0.00016
F8 0.00158 0.00003 -0.00121
F9 0.00059 -0.00021 -0.00170
F10 0.00000 0.00024 -0.00096
F11 0.14096 -0.01407 0.00118
F12 0.00058 -0.00057 0.00009
F13 0.00018 0.00054 0.00128
F14 -0.01608 -0.00798 0.01132
F15 -0.00880 -0.00378 -0.01547
F16 0.00098 -0.00074 0.00077
F17 -0.00071 0.00064 -0.00007
F18 -0.00387 0.00020 -0.00003
F19 0.00027 0.00205 0.00382
F20 0.00212 -0.00012 -0.00045
F21 0.00003 0.00022 -0.00159
F22 -0.01299 -0.00993 -0.01312
F23 0.00141 -0.00925 -0.00032
F24 -0.00021 -0.00013 -0.00042
F25 0.00002 0.00002 0.00052
F26 -0.00109 0.01204 0.01099
F27 -0.00231 -0.00090 0.00167
F28 0.00096 -0.00010 -0.00023
F29 0.00015 0.00030 0.00014
F30 -0.00129 0.00239 -0.00003
F31 -0.00480 -0.00255 0.01588
F32 0.00068 -0.00066 -0.00108
F33 0.00132 -0.00004 -0.00285
F34 0.00277 0.01053 -0.00962
F35 0.00099 -0.00410 0.00106
F36 0.00041 0.00016 -0.00033
K1 -0.00028 0.00061 0.00076
Zn1 -0.00013 0.00038 0.00093
Zn2 -0.01256 0.01329 0.00173
Zn3 -0.00023 0.00032 0.00022
Zn4 0.00987 0.00317 0.00107
Zn5 0.00059 -0.00006 0.00048
Zn6 -0.04458 -0.01768 0.00200
Zn7 -0.00049 0.00001 -0.00095
Zn8 -0.02731 0.01128 -0.00157
Zn9 0.00016 -0.00088 0.00137
Zn10 0.00227 0.00194 -0.00256
Zn11 -0.00044 -0.00042 0.00089
Zn12 -0.00288 -0.00493 0.00148
Ag1 -0.00232 -0.00107 0.00100
Ag2 -0.00341 0.00213 -0.00081
Ag3 0.00436 -0.00038 -0.00191
Ag4 -0.00083 0.00162 0.00102
Ag5 0.00060 -0.00137 -0.00110
Ag6 0.00072 -0.00073 0.00146
Au1 0.00047 -0.00016 0.00029
Au2 0.00090 -0.00040 -0.00106
Au3 0.00337 -0.00167 -0.00112
Tl1 0.00127 0.00400 -0.00135
Tl2 -0.00521 -0.00244 -0.00140

F11 moved by -0.00600 0.01375 0.00005
F1 -0.00017 0.00001 0.00119
F2 0.00011 0.00171 0.00221
F3 -0.00720 0.01052 -0.01943
F4 0.00089 -0.00049 -0.00073
F5 -0.00003 -0.00029 -0.00042
F6 -0.02339 0.00156 0.00263
F7 -0.00199 0.00150 -0.00012
F8 0.00140 -0.00058 -0.00099
F9 0.00023 -0.00043 -0.00110
F10 0.00068 0.00211 -0.00100
F11 0.07037 -0.11030 -0.00074
F12 0.00057 -0.00046 0.00016
F13 0.00022 0.00043 0.00184
F14 -0.00685 -0.00701 0.00598
F15 0.00025 -0.00241 0.00210
F16 0.00105 -0.00066 0.00063
F17 -0.00069 0.00080 0.00003
F18 -0.00178 -0.00011 -0.00017
F19 -0.00370 0.00557 0.01788
F20 0.00236 -0.00040 -0.00034
F21 0.00008 0.00072 -0.00148
F22 -0.00423 -0.00844 -0.00588
F23 0.00397 0.00678 0.00066
F24 -0.00023 0.00005 -0.00032
F25 -0.00004 -0.00020 -0.00016
F26 -0.00495 0.01466 0.01309
F27 -0.00145 0.00090 0.00170
F28 0.00106 -0.00030 0.00028
F29 0.00014 0.00026 0.00011
F30 -0.00253 0.00440 0.00006
F31 0.00113 -0.00159 -0.00205
F32 0.00062 -0.00030 -0.00147
F33 0.00141 -0.00041 -0.00348
F34 -0.00122 0.01328 -0.01304
F35 0.00920 0.00831 0.00056
F36 0.00042 -0.00005 -0.00062
K1 -0.00080 -0.00014 -0.00042
Zn1 -0.00011 0.00056 0.00098
Zn2 -0.01499 0.04933 0.00603
Zn3 -0.00025 0.00054 0.00045
Zn4 0.00272 0.00103 0.00070
Zn5 0.00060 -0.00029 0.00025
Zn6 -0.00317 0.00864 -0.00200
Zn7 -0.00058 -0.00045 -0.00137
Zn8 -0.02025 0.01756 -0.00080
Zn9 0.00007 -0.00081 0.00159
Zn10 -0.00088 -0.00556 -0.00233
Zn11 -0.00031 -0.00020 0.00110
Zn12 0.00082 -0.01037 0.00183
Ag1 -0.00111 0.00103 0.00081
Ag2 -0.00266 0.00057 -0.00291
Ag3 0.00299 -0.00043 -0.00270
Ag4 -0.00055 0.00044 0.00217
Ag5 0.00092 -0.00302 -0.00068
Ag6 0.00088 0.00104 0.00185
Au1 0.00060 -0.00026 0.00050
Au2 0.00364 -0.00160 -0.00251
Au3 -0.00014 0.00018 0.00039
Tl1 0.00014 0.00287 0.00090
Tl2 -0.00336 0.00020 -0.00139

F11 moved by 0.00600 -0.01375 -0.00005
F1 -0.00014 -0.00043 0.00126
F2 0.00023 -0.00276 0.00264
F3 0.00396 -0.01028 0.02101
F4 0.00177 -0.00093 -0.00004
F5 0.00010 0.00006 -0.00027
F6 0.02321 -0.00299 -0.00263
F7 -0.00259 -0.00001 -0.00031
F8 0.00177 0.00032 -0.00153
F9 -0.00033 -0.00038 -0.00158
F10 0.00019 -0.00274 -0.00209
F11 -0.07127 0.10540 0.00080
F12 0.00073 -0.00065 -0.00090
F13 -0.00022 0.00076 0.00064
F14 0.00561 0.00833 -0.00145
F15 -0.00085 0.00294 0.00255
F16 0.00158 -0.00131 0.00049
F17 -0.00058 0.00034 -0.00034
F18 0.00173 -0.00001 0.00018
F19 0.00009 -0.00340 -0.01795
F20 0.00181 0.00013 -0.00140
F21 -0.00004 0.00005 -0.00165
F22 0.00453 0.00787 0.00304
F23 -0.00373 -0.00623 -0.00017
F24 -0.00033 -0.00031 -0.00050
F25 -0.00023 0.00030 0.00063
F26 0.00318 -0.01511 -0.00570
F27 -0.00208 -0.00142 0.00167
F28 0.00169 -0.00013 0.00017
F29 0.00028 0.00024 -0.00007
F30 0.00083 -0.00310 0.00003
F31 -0.00345 0.00253 0.00154
F32 0.00087 -0.00129 -0.00061
F33 0.00074 0.00087 -0.00223
F34 0.00187 -0.01419 0.01080
F35 -0.00900 -0.00873 0.00147
F36 0.00036 0.00043 -0.00011
K1 0.00060 -0.00005 0.00060
Zn1 -0.00055 0.00015 0.00082
Zn2 0.01350 -0.04242 -0.00590
Zn3 0.00025 -0.00017 0.00036
Zn4 -0.00368 -0.00159 0.00004
Zn5 0.00039 0.00049 0.00151
Zn6 0.00361 -0.00908 -0.00263
Zn7 -0.00036 0.00040 -0.00066
Zn8 0.02385 -0.01554 0.00489
Zn9 -0.00004 -0.00088 0.00105
Zn10 0.00169 0.00596 -0.00248
Zn11 -0.00032 -0.00067 0.00090
Zn12 0.00006 0.00864 0.00134
Ag1 0.00081 -0.00353 -0.00189
Ag2 -0.00148 0.00196 -0.00036
Ag3 0.00128 -0.00033 -0.00083
Ag4 0.00129 0.00200 -0.00029
Ag5 -0.00059 0.00267 -0.00137
Ag6 -0.00293 -0.00106 -0.00083
Au1 -0.00075 0.00055 -0.00035
Au2 -0.00290 0.00150 0.00178
Au3 0.00044 -0.00065 -0.00011
Tl1 0.00354 0.00308 -0.00242
Tl2 -0.00006 -0.00558 -0.00053

F11 moved by -0.00058 -0.00371 0.01452
F1 -0.00015 -0.00028 0.00301
F2 0.00025 -0.00084 0.00051
F3 0.00226 -0.00802 0.00766
F4 0.00111 -0.00084 0.00156
F5 0.00008 -0.00035 0.00083
F6 -0.00152 0.00276 -0.00325
F7 -0.00220 0.00032 -0.00097
F8 0.00011 -0.00076 -0.00010
F9 0.00141 0.00012 0.00079
F10 0.00029 -0.00067 -0.00244
F11 0.00060 0.02584 -0.04250
F12 0.00006 -0.00054 0.00336
F13 0.00003 0.00098 0.00306
F14 -0.00492 0.00016 0.00049
F15 0.00344 0.00245 0.00212
F16 0.00090 -0.00085 0.00210
F17 -0.00083 0.00070 0.00098
F18 -0.00001 -0.00041 -0.00139
F19 -0.00389 0.00674 0.00503
F20 0.00067 0.00224 0.00038
F21 -0.00003 0.00042 -0.00042
F22 0.00650 0.00365 -0.00019
F23 -0.00070 -0.00345 -0.00225
F24 -0.00016 0.00019 0.00063
F25 -0.00036 -0.00020 0.00270
F26 -0.00160 0.00115 0.00049
F27 -0.00195 -0.00050 -0.00008
F28 0.00137 0.00007 0.00170
F29 0.00016 0.00043 0.00117
F30 -0.00042 0.00019 -0.00134
F31 -0.00888 -0.00227 0.01156
F32 0.00076 -0.00080 0.00008
F33 0.00126 -0.00092 -0.00071
F34 0.00326 -0.00986 0.00244
F35 -0.00161 -0.00217 -0.00099
F36 0.00035 -0.00003 0.00075
K1 -0.00034 -0.00063 -0.00067
Zn1 0.00040 0.00094 -0.00252
Zn2 0.00102 -0.00656 0.00567
Zn3 -0.00076 0.00098 -0.00334
Zn4 0.00028 -0.00123 0.00492
Zn5 0.00086 -0.00084 -0.00248
Zn6 -0.00754 -0.00575 0.00511
Zn7 -0.00071 -0.00067 -0.00369
Zn8 0.00570 -0.00278 0.00896
Zn9 -0.00001 -0.00094 -0.00154
Zn10 0.00105 0.00183 0.00048
Zn11 -0.00011 -0.00019 -0.00196
Zn12 -0.00013 0.00168 0.00587
Ag1 -0.00120 -0.00117 -0.00435
Ag2 -0.00235 0.00045 -0.00064
Ag3 0.00238 -0.00089 -0.00144
Ag4 0.00054 0.00244 -0.00070
Ag5 0.00003 0.00058 -0.00104
Ag6 -0.00204 0.00027 0.00029
Au1 -0.00019 0.00024 -0.00060
Au2 0.00218 -0.00067 -0.00174
Au3 0.00255 -0.00169 -0.00197
Tl1 0.00279 0.00424 -0.00110
Tl2 -0.00011 -0.00427 0.00168

F11 moved by 0.00058 0.00371 -0.01452
F1 -0.00016 -0.00013 -0.00058
F2 0.00009 -0.00022 0.00437
F3 -0.00547 0.00824 -0.00564
F4 0.00155 -0.00058 -0.00234
F5 -0.00002 0.00012 -0.00152
F6 0.00205 -0.00417 0.00314
F7 -0.00238 0.00115 0.00051
F8 0.00310 0.00053 -0.00243
F9 -0.00155 -0.00094 -0.00351
F10 0.00058 0.00002 -0.00068
F11 -0.00038 -0.02555 0.04442
F12 0.00127 -0.00058 -0.00420
F13 -0.00003 0.00022 -0.00060
F14 0.00375 0.00110 0.00413
F15 -0.00420 -0.00198 0.00243
F16 0.00173 -0.00112 -0.00100
F17 -0.00043 0.00043 -0.00130
F18 -0.00001 0.00026 0.00139
F19 0.00025 -0.00447 -0.00546
F20 0.00354 -0.00258 -0.00211
F21 0.00006 0.00034 -0.00270
F22 -0.00609 -0.00423 -0.00271
F23 0.00103 0.00404 0.00273
F24 -0.00040 -0.00047 -0.00146
F25 0.00010 0.00031 -0.00224
F26 -0.00033 -0.00113 0.00723
F27 -0.00159 -0.00003 0.00349
F28 0.00138 -0.00050 -0.00127
F29 0.00026 0.00007 -0.00115
F30 -0.00131 0.00119 0.00144
F31 0.00625 0.00308 -0.01168
F32 0.00074 -0.00079 -0.00216
F33 0.00088 0.00141 -0.00500
F34 -0.00256 0.00909 -0.00497
F35 0.00158 0.00156 0.00306
F36 0.00043 0.00042 -0.00148
K1 0.00015 0.00044 0.00086
Zn1 -0.00110 -0.00024 0.00436
Zn2 -0.00070 0.00722 -0.00639
Zn3 0.00080 -0.00063 0.00419
Zn4 -0.00129 0.00066 -0.00419
Zn5 0.00012 0.00107 0.00428
Zn6 0.00784 0.00520 -0.00996
Zn7 -0.00023 0.00064 0.00168
Zn8 -0.00495 0.00574 -0.00543
Zn9 0.00004 -0.00076 0.00419
Zn10 -0.00024 -0.00137 -0.00529
Zn11 -0.00053 -0.00069 0.00397
Zn12 0.00098 -0.00347 -0.00267
Ag1 0.00089 -0.00133 0.00325
Ag2 -0.00180 0.00212 -0.00267
Ag3 0.00190 0.00016 -0.00212
Ag4 0.00019 0.00002 0.00260
Ag5 0.00030 -0.00091 -0.00106
Ag6 -0.00002 -0.00032 0.00070
Au1 0.00003 0.00005 0.00078
Au2 -0.00147 0.00059 0.00104
Au3 -0.00221 0.00118 0.00223
Tl1 0.00090 0.00169 -0.00047
Tl2 -0.00334 -0.00113 -0.00403

F12 moved by 0.01500 -0.00001 0.00004
F1 0.01284 0.00922 0.01249
F2 0.00019 -0.00045 0.00248
F3 -0.00178 -0.00020 0.00061
F4 0.00495 0.00222 -0.01643
F5 0.00394 -0.00038 -0.00036
F6 0.00029 -0.00078 -0.00012
F7 -0.00194 0.00065 0.00026
F8 0.01220 0.00284 0.01707
F9 0.01560 0.00812 -0.01079
F10 0.00026 -0.00025 -0.00159
F11 0.00014 0.00000 0.00001
F12 -0.14171 0.01354 0.00032
F13 0.00041 0.00004 0.00065
F14 -0.00117 0.00051 0.00269
F15 -0.00011 0.00001 0.00210
F16 -0.00083 -0.00198 -0.00335
F17 0.02455 -0.01522 -0.00338
F18 0.00010 -0.00005 -0.00002
F19 -0.00147 0.00081 -0.00044
F20 0.00056 -0.00376 0.00494
F21 0.00034 -0.00027 -0.00103
F22 0.00024 -0.00020 -0.00137
F23 0.00015 0.00035 0.00025
F24 -0.00113 0.00364 -0.00039
F25 -0.00268 -0.01073 0.00860
F26 -0.00123 0.00037 0.00376
F27 -0.00179 0.00006 0.00176
F28 0.00156 0.00008 0.00015
F29 0.00059 -0.00145 0.00015
F30 -0.00083 0.00066 -0.00007
F31 -0.00090 0.00027 -0.00009
F32 0.00095 -0.00052 -0.00097
F33 0.00135 -0.01185 -0.00993
F34 0.00015 -0.00026 -0.00159
F35 -0.00007 -0.00029 0.00113
F36 -0.00063 0.01001 0.00023
K1 0.00009 -0.00080 -0.00058
Zn1 0.04440 0.01749 -0.00422
Zn2 0.00005 0.00074 0.00003
Zn3 0.02860 -0.00999 0.00405
Zn4 -0.00050 -0.00031 0.00029
Zn5 0.01274 -0.01216 -0.00086
Zn6 -0.00015 -0.00036 -0.00225
Zn7 -0.01083 -0.00347 -0.00176
Zn8 0.00076 0.00132 0.00208
Zn9 -0.00186 -0.00255 0.00138
Zn10 0.00028 0.00023 -0.00250
Zn11 0.00303 0.00361 0.00102
Zn12 0.00051 -0.00095 0.00172
Ag1 0.00104 -0.00163 -0.00063
Ag2 -0.00161 0.00076 -0.00133
Ag3 0.00045 0.00073 -0.00289
Ag4 0.00251 0.00101 -0.00054
Ag5 -0.00021 0.00082 -0.00092
Ag6 -0.00344 -0.00019 0.00066
Au1 -0.00330 0.00158 0.00129
Au2 -0.00017 0.00032 0.00035
Au3 -0.00037 0.00006 -0.00006
Tl1 0.00333 0.00197 -0.00187
Tl2 0.00150 -0.00295 -0.00016

F12 moved by -0.01500 0.00001 -0.00004
F1 -0.01341 -0.00986 -0.01039
F2 0.00015 -0.00060 0.00238
F3 -0.00131 0.00018 0.00146
F4 -0.00230 -0.00359 0.01544
F5 -0.00390 0.00010 -0.00033
F6 0.00008 -0.00057 0.00004
F7 -0.00265 0.00082 -0.00071
F8 -0.00883 -0.00300 -0.01922
F9 -0.01613 -0.00917 0.00840
F10 0.00061 -0.00038 -0.00150
F11 -0.00002 0.00010 0.00126
F12 0.14222 -0.01854 0.00018
F13 -0.00042 0.00113 0.00181
F14 -0.00006 0.00078 0.00187
F15 -0.00056 0.00050 0.00236
F16 0.00340 0.00009 0.00465
F17 -0.02524 0.01582 0.00294
F18 -0.00013 -0.00011 0.00003
F19 -0.00214 0.00132 0.00002
F20 0.00355 0.00354 -0.00683
F21 -0.00031 0.00100 -0.00208
F22 0.00013 -0.00039 -0.00147
F23 0.00018 0.00019 0.00023
F24 0.00070 -0.00388 -0.00044
F25 0.00250 0.01093 -0.00823
F26 -0.00071 -0.00042 0.00387
F27 -0.00176 -0.00059 0.00163
F28 0.00119 -0.00051 0.00030
F29 -0.00018 0.00197 -0.00012
F30 -0.00090 0.00074 0.00017
F31 -0.00149 0.00064 -0.00023
F32 0.00055 -0.00105 -0.00111
F33 0.00084 0.01251 0.00435
F34 0.00044 -0.00035 -0.00098
F35 0.00008 -0.00027 0.00092
F36 0.00139 -0.00953 -0.00095
K1 -0.00030 0.00062 0.00077
Zn1 -0.04028 -0.01434 0.00540
Zn2 0.00018 0.00026 -0.00077
Zn3 -0.03260 0.01240 -0.00383
Zn4 -0.00049 -0.00029 0.00046
Zn5 -0.01182 0.01204 0.00258
Zn6 0.00037 -0.00026 -0.00236
Zn7 0.00983 0.00354 -0.00027
Zn8 0.00015 0.00155 0.00164
Zn9 0.00188 0.00082 0.00126
Zn10 0.00054 0.00023 -0.00230
Zn11 -0.00366 -0.00448 0.00099
Zn12 0.00033 -0.00084 0.00148
Ag1 -0.00135 -0.00086 -0.00047
Ag2 -0.00257 0.00180 -0.00194
Ag3 0.00387 -0.00144 -0.00067
Ag4 -0.00180 0.00145 0.00241
Ag5 0.00056 -0.00116 -0.00117
Ag6 0.00135 0.00013 0.00032
Au1 0.00315 -0.00128 -0.00110
Au2 0.00093 -0.00042 -0.00108
Au3 0.00070 -0.00056 0.00033
Tl1 0.00037 0.00396 0.00032
Tl2 -0.00500 -0.00240 -0.00175

F12 moved by -0.00600 0.01375 0.00005
F1 -0.00472 -0.00834 -0.00315
F2 0.00037 -0.00021 0.00253
F3 -0.00121 -0.00037 0.00146
F4 0.00352 -0.00278 -0.00191
F5 -0.00173 -0.00015 -0.00048
F6 0.00014 -0.00044 0.00011
F7 -0.00262 0.00065 -0.00015
F8 0.00135 -0.00302 -0.00212
F9 -0.00607 -0.00813 0.00250
F10 0.00066 -0.00048 -0.00094
F11 0.00004 0.00017 0.00095
F12 0.07262 -0.10696 -0.00004
F13 0.00027 0.00309 0.00182
F14 -0.00048 0.00055 0.00240
F15 -0.00055 0.00007 0.00242
F16 -0.00070 0.00357 0.01862
F17 -0.02494 0.00323 0.00251
F18 -0.00010 -0.00021 -0.00006
F19 -0.00208 0.00139 -0.00016
F20 -0.00063 0.00949 -0.02025
F21 0.00009 0.00256 -0.00189
F22 0.00016 -0.00008 -0.00148
F23 0.00022 0.00007 0.00014
F24 0.00855 0.00800 -0.00061
F25 -0.00172 0.01409 -0.01203
F26 -0.00071 -0.00066 0.00317
F27 -0.00229 0.00004 0.00142
F28 0.00165 0.00053 0.00032
F29 -0.00147 0.00394 -0.00001
F30 -0.00095 0.00068 0.00015
F31 -0.00161 0.00067 -0.00052
F32 0.00098 0.00081 -0.00095
F33 -0.00324 0.01532 0.00666
F34 0.00040 -0.00053 -0.00168
F35 0.00002 -0.00018 0.00121
F36 0.00442 0.00669 0.00010
K1 -0.00081 -0.00014 -0.00044
Zn1 -0.00440 0.00896 0.00124
Zn2 0.00023 0.00022 -0.00090
Zn3 -0.02371 0.01719 -0.00292
Zn4 -0.00063 -0.00063 0.00005
Zn5 -0.01280 0.04454 0.00576
Zn6 0.00028 -0.00022 -0.00218
Zn7 0.00280 0.00128 -0.00063
Zn8 0.00029 0.00169 0.00201
Zn9 -0.00120 -0.00664 0.00124
Zn10 0.00050 0.00026 -0.00227
Zn11 -0.00007 -0.01003 0.00128
Zn12 0.00039 -0.00066 0.00169
Ag1 -0.00109 -0.00204 0.00071
Ag2 -0.00354 0.00121 -0.00030
Ag3 0.00391 0.00032 -0.00053
Ag4 -0.00061 0.00354 0.00230
Ag5 0.00118 -0.00257 -0.00070
Ag6 -0.00009 0.00000 -0.00044
Au1 -0.00031 0.00053 0.00034
Au2 0.00364 -0.00163 -0.00248
Au3 0.00083 -0.00063 0.00056
Tl1 0.00098 0.00202 -0.00218
Tl2 -0.00347 0.00038 -0.00124

F12 moved by 0.00600 -0.01375 -0.00005
F1 0.00447 0.00791 0.00561
F2 -0.00003 -0.00085 0.00233
F3 -0.00189 0.00035 0.00062
F4 -0.00092 0.00132 0.00134
F5 0.00182 -0.00012 -0.00022
F6 0.00023 -0.00091 -0.00020
F7 -0.00197 0.00083 -0.00029
F8 0.00170 0.00277 -0.00059
F9 0.00600 0.00728 -0.00518
F10 0.00021 -0.00015 -0.00216
F11 0.00008 -0.00007 0.00033
F12 -0.07018 0.11097 0.00048
F13 -0.00027 -0.00190 0.00064
F14 -0.00074 0.00074 0.00214
F15 -0.00013 0.00045 0.00202
F16 0.00332 -0.00557 -0.01785
F17 0.02427 -0.00202 -0.00291
F18 0.00007 0.00005 0.00007
F19 -0.00153 0.00074 -0.00026
F20 0.00487 -0.01001 0.01898
F21 -0.00005 -0.00180 -0.00122
F22 0.00020 -0.00051 -0.00136
F23 0.00011 0.00046 0.00034
F24 -0.00929 -0.00841 -0.00021
F25 0.00139 -0.01368 0.01217
F26 -0.00123 0.00062 0.00448
F27 -0.00125 -0.00057 0.00197
F28 0.00110 -0.00097 0.00012
F29 0.00186 -0.00334 0.00005
F30 -0.00077 0.00071 -0.00004
F31 -0.00078 0.00023 0.00020
F32 0.00051 -0.00242 -0.00112
F33 0.00522 -0.01446 -0.01211
F34 0.00019 -0.00008 -0.00088
F35 -0.00001 -0.00039 0.00084
F36 -0.00354 -0.00634 -0.00084
K1 0.00062 -0.00006 0.00063
Zn1 0.00351 -0.00841 0.00060
Zn2 0.00000 0.00078 0.00016
Zn3 0.02101 -0.01599 0.00336
Zn4 -0.00036 0.00005 0.00070
Zn5 0.01543 -0.05039 -0.00477
Zn6 -0.00005 -0.00040 -0.00242
Zn7 -0.00378 -0.00135 -0.00140
Zn8 0.00061 0.00117 0.00172
Zn9 0.00123 0.00500 0.00141
Zn10 0.00032 0.00019 -0.00253
Zn11 -0.00060 0.00910 0.00074
Zn12 0.00045 -0.00113 0.00149
Ag1 0.00077 -0.00044 -0.00180
Ag2 -0.00061 0.00135 -0.00300
Ag3 0.00037 -0.00109 -0.00301
Ag4 0.00132 -0.00108 -0.00043
Ag5 -0.00085 0.00226 -0.00141
Ag6 -0.00196 -0.00003 0.00145
Au1 0.00020 -0.00026 -0.00019
Au2 -0.00296 0.00156 0.00178
Au3 -0.00050 0.00013 -0.00028
Tl1 0.00270 0.00395 0.00064
Tl2 -0.00001 -0.00576 -0.00069

F12 moved by -0.00058 -0.00371 0.01452
F1 0.00588 0.00366 0.00231
F2 0.00008 -0.00066 0.00356
F3 -0.00234 0.00199 0.00212
F4 -0.00592 -0.00318 0.01113
F5 0.00002 -0.00039 -0.00175
F6 -0.00005 -0.00046 0.00110
F7 -0.00229 0.00099 0.00127
F8 0.00577 0.00242 -0.00135
F9 -0.00473 -0.00078 -0.00323
F10 0.00047 0.00002 0.00027
F11 -0.00041 0.00038 0.00455
F12 0.00233 0.02641 -0.04452
F13 -0.00018 0.00016 0.00034
F14 0.00040 0.00133 0.00406
F15 -0.00289 -0.00027 0.00366
F16 -0.00088 0.00496 0.00595
F17 -0.00196 0.00423 -0.00360
F18 -0.00003 -0.00030 0.00123
F19 -0.00222 0.00122 0.00134
F20 0.00509 -0.00797 0.00582
F21 0.00008 0.00005 -0.00348
F22 0.00020 -0.00033 0.00032
F23 0.00003 -0.00006 0.00156
F24 -0.00192 -0.00197 -0.00243
F25 0.00280 -0.00956 0.00413
F26 -0.00039 -0.00131 0.00627
F27 -0.00172 -0.00054 0.00276
F28 0.00146 -0.00064 -0.00049
F29 0.00071 -0.00022 -0.00135
F30 -0.00084 0.00079 0.00120
F31 -0.00141 0.00034 0.00185
F32 0.00059 -0.00137 -0.00285
F33 0.00053 0.00140 -0.00623
F34 0.00007 -0.00055 0.00128
F35 0.00012 -0.00004 0.00190
F36 -0.00058 -0.00377 -0.00284
K1 -0.00034 -0.00063 -0.00063
Zn1 -0.00846 -0.00554 0.00872
Zn2 0.00037 -0.00053 -0.00354
Zn3 0.00532 -0.00428 0.00766
Zn4 -0.00060 -0.00087 -0.00218
Zn5 0.00145 -0.00765 0.00693
Zn6 0.00099 0.00014 -0.00610
Zn7 0.00040 -0.00081 0.00359
Zn8 -0.00046 0.00199 -0.00193
Zn9 0.00075 0.00091 0.00426
Zn10 0.00047 0.00036 -0.00526
Zn11 -0.00091 0.00227 0.00522
Zn12 0.00056 -0.00045 -0.00152
Ag1 0.00003 -0.00004 -0.00224
Ag2 -0.00126 0.00243 -0.00199
Ag3 0.00121 -0.00004 -0.00180
Ag4 -0.00070 0.00128 -0.00288
Ag5 -0.00024 0.00069 -0.00107
Ag6 -0.00080 -0.00069 0.00090
Au1 0.00230 -0.00125 -0.00203
Au2 0.00223 -0.00068 -0.00171
Au3 0.00008 -0.00018 -0.00059
Tl1 0.00154 0.00213 0.00012
Tl2 0.00015 -0.00451 0.00226

F12 moved by 0.00058 0.00371 -0.01452
F1 -0.00623 -0.00409 0.00021
F2 0.00026 -0.00039 0.00129
F3 -0.00079 -0.00195 -0.00005
F4 0.00882 0.00184 -0.01208
F5 0.00005 0.00015 0.00106
F6 0.00042 -0.00088 -0.00118
F7 -0.00230 0.00049 -0.00170
F8 -0.00253 -0.00263 -0.00128
F9 0.00458 -0.00001 0.00046
F10 0.00041 -0.00066 -0.00336
F11 0.00052 -0.00026 -0.00317
F12 -0.00112 -0.02768 0.04312
F13 0.00018 0.00105 0.00215
F14 -0.00160 -0.00003 0.00050
F15 0.00213 0.00076 0.00079
F16 0.00353 -0.00707 -0.00483
F17 0.00052 -0.00303 0.00331
F18 0.00001 0.00014 -0.00121
F19 -0.00140 0.00092 -0.00174
F20 -0.00082 0.00746 -0.00751
F21 -0.00005 0.00072 0.00033
F22 0.00017 -0.00025 -0.00314
F23 0.00029 0.00059 -0.00107
F24 0.00141 0.00175 0.00159
F25 -0.00317 0.00984 -0.00369
F26 -0.00152 0.00122 0.00139
F27 -0.00183 0.00000 0.00062
F28 0.00129 0.00021 0.00096
F29 -0.00029 0.00074 0.00139
F30 -0.00089 0.00061 -0.00109
F31 -0.00098 0.00057 -0.00215
F32 0.00092 -0.00023 0.00075
F33 0.00162 -0.00100 0.00046
F34 0.00052 -0.00006 -0.00383
F35 -0.00011 -0.00052 0.00015
F36 0.00136 0.00410 0.00211
K1 0.00015 0.00043 0.00079
Zn1 0.00777 0.00620 -0.00666
Zn2 -0.00013 0.00150 0.00277
Zn3 -0.00516 0.00455 -0.00666
Zn4 -0.00039 0.00026 0.00292
Zn5 -0.00054 0.00819 -0.00521
Zn6 -0.00073 -0.00075 0.00146
Zn7 -0.00132 0.00074 -0.00560
Zn8 0.00133 0.00089 0.00562
Zn9 -0.00071 -0.00261 -0.00162
Zn10 0.00035 0.00010 0.00045
Zn11 0.00027 -0.00314 -0.00323
Zn12 0.00028 -0.00132 0.00470
Ag1 -0.00034 -0.00246 0.00112
Ag2 -0.00289 0.00015 -0.00127
Ag3 0.00307 -0.00070 -0.00171
Ag4 0.00144 0.00118 0.00477
Ag5 0.00057 -0.00101 -0.00099
Ag6 -0.00125 0.00064 0.00015
Au1 -0.00246 0.00156 0.00219
Au2 -0.00151 0.00058 0.00098
Au3 0.00026 -0.00032 0.00084
Tl1 0.00215 0.00381 -0.00163
Tl2 -0.00362 -0.00088 -0.00373

F13 moved by 0.01500 -0.00001 0.00004
F1 0.00176 0.00632 0.00046
F2 0.00022 -0.00054 0.00248
F3 -0.00161 0.00008 0.00110
F4 0.00154 -0.00138 -0.00046
F5 0.00031 0.00009 -0.00018
F6 0.00038 -0.00043 0.00024
F7 -0.00294 0.00134 -0.00041
F8 0.00164 -0.00031 -0.00125
F9 -0.00037 0.00010 -0.00064
F10 0.00232 -0.00031 -0.00151
F11 -0.00012 0.00021 0.00072
F12 0.00107 -0.00007 -0.00043
F13 -0.06074 -0.02881 0.01953
F14 -0.00056 0.00067 0.00213
F15 -0.00039 0.00027 0.00233
F16 0.00493 -0.00214 -0.00084
F17 -0.00051 -0.00294 -0.00147
F18 0.00007 -0.00011 -0.00001
F19 -0.00497 0.00258 0.00185
F20 0.00295 -0.00023 -0.00055
F21 -0.00567 -0.00419 -0.00631
F22 0.00049 -0.00059 -0.00242
F23 0.00019 0.00027 0.00025
F24 0.01529 0.00144 0.00757
F25 0.00127 0.00736 0.00281
F26 -0.00094 -0.00010 0.00383
F27 -0.00188 -0.00023 0.00158
F28 0.00988 -0.00421 -0.00282
F29 0.01580 -0.00070 -0.00336
F30 -0.00107 0.00043 0.00037
F31 -0.00155 0.00068 0.00004
F32 0.00137 -0.00112 -0.00084
F33 0.00087 0.00062 -0.00309
F34 0.00023 -0.00054 -0.00137
F35 -0.00021 -0.00027 0.00094
F36 -0.00176 -0.00319 0.00203
K1 0.00619 0.00339 -0.00555
Zn1 -0.00066 0.00175 0.00102
Zn2 0.00053 0.00037 -0.00112
Zn3 -0.00120 -0.00299 0.00016
Zn4 -0.00113 -0.00053 0.00070
Zn5 -0.00534 0.00152 0.00231
Zn6 0.00013 -0.00051 -0.00244
Zn7 0.00801 0.00535 0.00071
Zn8 0.00052 0.00174 0.00220
Zn9 -0.00702 0.00210 -0.00088
Zn10 0.00067 0.00026 -0.00214
Zn11 0.01773 0.01906 -0.01742
Zn12 0.00016 -0.00058 0.00140
Ag1 0.00150 -0.00055 -0.00015
Ag2 -0.00196 0.00132 -0.00223
Ag3 0.00218 -0.00014 -0.00169
Ag4 -0.00012 0.00076 0.00091
Ag5 -0.00007 -0.00011 -0.00071
Ag6 -0.00113 -0.00013 0.00045
Au1 0.00041 0.00007 0.00034
Au2 0.00463 -0.00249 0.00237
Au3 -0.00186 0.00036 0.00148
Tl1 0.00224 0.00284 -0.00087
Tl2 -0.00179 -0.00289 -0.00113

F13 moved by -0.01500 0.00001 -0.00004
F1 -0.00211 -0.00674 0.00202
F2 0.00012 -0.00051 0.00236
F3 -0.00150 -0.00008 0.00096
F4 0.00111 -0.00003 -0.00029
F5 -0.00025 -0.00033 -0.00051
F6 0.00000 -0.00092 -0.00033
F7 -0.00165 0.00014 -0.00004
F8 0.00154 0.00006 -0.00129
F9 0.00025 -0.00092 -0.00206
F10 -0.00144 -0.00032 -0.00161
F11 0.00024 -0.00010 0.00058
F12 0.00024 -0.00103 -0.00034
F13 0.06058 0.03057 -0.01738
F14 -0.00066 0.00062 0.00241
F15 -0.00032 0.00023 0.00212
F16 -0.00233 0.00021 0.00198
F17 -0.00068 0.00409 0.00119
F18 -0.00009 -0.00005 0.00002
F19 0.00141 -0.00049 -0.00229
F20 0.00125 -0.00006 -0.00117
F21 0.00578 0.00497 0.00297
F22 -0.00013 -0.00001 -0.00042
F23 0.00014 0.00026 0.00023
F24 -0.01561 -0.00157 -0.00813
F25 -0.00151 -0.00728 -0.00234
F26 -0.00099 0.00004 0.00381
F27 -0.00167 -0.00030 0.00179
F28 -0.00694 0.00366 0.00318
F29 -0.01568 0.00115 0.00354
F30 -0.00066 0.00097 -0.00028
F31 -0.00082 0.00022 -0.00036
F32 0.00013 -0.00048 -0.00122
F33 0.00129 -0.00014 -0.00262
F34 0.00037 -0.00007 -0.00119
F35 0.00022 -0.00029 0.00110
F36 0.00244 0.00357 -0.00275
K1 -0.00611 -0.00337 0.00533
Zn1 -0.00001 -0.00104 0.00079
Zn2 -0.00031 0.00063 0.00038
Zn3 0.00121 0.00335 0.00065
Zn4 0.00015 -0.00006 0.00007
Zn5 0.00630 -0.00136 -0.00057
Zn6 0.00010 -0.00011 -0.00216
Zn7 -0.00910 -0.00543 -0.00280
Zn8 0.00038 0.00113 0.00152
Zn9 0.00707 -0.00373 0.00346
Zn10 0.00015 0.00020 -0.00264
Zn11 -0.01838 -0.02076 0.02019
Zn12 0.00068 -0.00121 0.00181
Ag1 -0.00182 -0.00190 -0.00092
Ag2 -0.00219 0.00124 -0.00105
Ag3 0.00210 -0.00059 -0.00183
Ag4 0.00085 0.00167 0.00097
Ag5 0.00039 -0.00022 -0.00136
Ag6 -0.00094 0.00009 0.00057
Au1 -0.00055 0.00022 -0.00018
Au2 -0.00405 0.00250 -0.00323
Au3 0.00216 -0.00085 -0.00119
Tl1 0.00146 0.00309 -0.00065
Tl2 -0.00167 -0.00250 -0.00079

F13 moved by -0.00600 0.01375 0.00005
F1 0.00597 0.01068 -0.00133
F2 0.00008 -0.00059 0.00218
F3 -0.00150 0.00005 0.00094
F4 -0.00045 0.00204 -0.00058
F5 -0.00070 0.00174 -0.00046
F6 0.00014 -0.00115 -0.00022
F7 -0.00207 0.00094 -0.00055
F8 0.00133 0.00117 -0.00134
F9 0.00047 0.00040 -0.00044
F10 -0.00035 0.00031 -0.00270
F11 0.00019 -0.00014 0.00096
F12 -0.00003 0.00152 -0.00023
F13 -0.00293 -0.07179 0.00279
F14 -0.00066 0.00070 0.00263
F15 -0.00029 0.00030 0.00250
F16 -0.00050 -0.00023 0.00076
F17 -0.01204 0.01148 0.00373
F18 -0.00003 0.00023 0.00014
F19 0.00146 -0.00242 -0.00141
F20 0.00179 -0.00037 0.00003
F21 -0.00209 -0.01083 0.00252
F22 -0.00062 -0.00125 0.00005
F23 0.00017 0.00055 0.00035
F24 0.00427 -0.00530 -0.00035
F25 0.00568 0.01104 0.00113
F26 -0.00100 0.00007 0.00414
F27 -0.00159 -0.00048 0.00187
F28 -0.00742 0.00132 0.00225
F29 0.00162 -0.00387 0.00014
F30 -0.00072 0.00080 -0.00020
F31 0.00047 0.00050 0.00062
F32 0.00040 -0.00129 -0.00178
F33 0.00158 0.00037 -0.00404
F34 0.00002 0.00044 -0.00065
F35 0.00007 -0.00048 0.00085
F36 -0.00901 0.01118 -0.00841
K1 0.00087 0.00224 -0.00007
Zn1 0.00185 -0.00791 0.00097
Zn2 -0.00022 0.00093 0.00007
Zn3 -0.00213 -0.00601 0.00090
Zn4 0.00004 0.00055 0.00053
Zn5 0.00354 0.00166 -0.00040
Zn6 -0.00010 -0.00024 -0.00324
Zn7 0.00255 0.02554 0.01357
Zn8 0.00067 0.00106 0.00078
Zn9 0.00484 0.00132 0.00383
Zn10 0.00029 0.00001 -0.00222
Zn11 0.00915 0.02384 -0.01332
Zn12 0.00041 -0.00169 0.00174
Ag1 -0.00052 0.00076 -0.00085
Ag2 -0.00217 0.00154 -0.00200
Ag3 0.00225 -0.00053 -0.00260
Ag4 -0.00015 -0.00135 0.00079
Ag5 0.00031 0.00026 -0.00103
Ag6 -0.00106 -0.00038 0.00058
Au1 0.00105 -0.00053 0.00004
Au2 -0.00437 0.00159 -0.00165
Au3 0.00131 -0.00048 -0.00161
Tl1 0.00162 0.00335 0.00063
Tl2 -0.00177 -0.00318 -0.00129

F13 moved by 0.00600 -0.01375 -0.00005
F1 -0.00619 -0.01100 0.00376
F2 0.00026 -0.00046 0.00267
F3 -0.00160 -0.00005 0.00113
F4 0.00313 -0.00349 -0.00019
F5 0.00078 -0.00196 -0.00023
F6 0.00024 -0.00019 0.00013
F7 -0.00251 0.00053 0.00011
F8 0.00185 -0.00141 -0.00116
F9 -0.00058 -0.00127 -0.00228
F10 0.00122 -0.00095 -0.00039
F11 -0.00007 0.00025 0.00034
F12 0.00131 -0.00264 -0.00053
F13 0.00299 0.07246 -0.00243
F14 -0.00056 0.00059 0.00192
F15 -0.00041 0.00020 0.00195
F16 0.00309 -0.00173 0.00038
F17 0.01054 -0.01010 -0.00390
F18 0.00000 -0.00040 -0.00014
F19 -0.00505 0.00456 0.00098
F20 0.00239 0.00006 -0.00177
F21 0.00214 0.01150 -0.00587
F22 0.00100 0.00067 -0.00291
F23 0.00016 -0.00002 0.00012
F24 -0.00493 0.00502 -0.00051
F25 -0.00604 -0.01103 -0.00063
F26 -0.00093 -0.00012 0.00350
F27 -0.00196 -0.00005 0.00150
F28 0.01035 -0.00177 -0.00181
F29 -0.00108 0.00433 -0.00011
F30 -0.00101 0.00059 0.00030
F31 -0.00286 0.00041 -0.00096
F32 0.00111 -0.00029 -0.00030
F33 0.00057 0.00014 -0.00166
F34 0.00056 -0.00104 -0.00191
F35 -0.00006 -0.00008 0.00120
F36 0.00993 -0.01102 0.00792
K1 -0.00111 -0.00248 0.00030
Zn1 -0.00253 0.00861 0.00082
Zn2 0.00045 0.00006 -0.00081
Zn3 0.00215 0.00637 -0.00012
Zn4 -0.00103 -0.00115 0.00022
Zn5 -0.00250 -0.00137 0.00215
Zn6 0.00033 -0.00037 -0.00135
Zn7 -0.00279 -0.02419 -0.01407
Zn8 0.00023 0.00181 0.00295
Zn9 -0.00485 -0.00309 -0.00122
Zn10 0.00053 0.00045 -0.00256
Zn11 -0.01054 -0.02515 0.01613
Zn12 0.00043 -0.00009 0.00146
Ag1 0.00024 -0.00347 -0.00048
Ag2 -0.00198 0.00102 -0.00126
Ag3 0.00204 -0.00020 -0.00093
Ag4 0.00088 0.00381 0.00111
Ag5 0.00002 -0.00059 -0.00104
Ag6 -0.00102 0.00033 0.00043
Au1 -0.00121 0.00083 0.00014
Au2 0.00498 -0.00168 0.00084
Au3 -0.00098 0.00000 0.00188
Tl1 0.00209 0.00257 -0.00217
Tl2 -0.00168 -0.00220 -0.00063

F13 moved by -0.00058 -0.00371 0.01452
F1 -0.00016 -0.00140 -0.00305
F2 0.00028 -0.00065 0.00484
F3 -0.00169 -0.00038 0.00327
F4 0.00177 -0.00046 -0.00377
F5 0.00082 -0.00076 -0.00188
F6 0.00051 -0.00016 0.00154
F7 -0.00242 0.00004 0.00097
F8 0.00171 -0.00047 -0.00060
F9 0.00048 0.00068 -0.00219
F10 0.00043 -0.00163 0.00163
F11 0.00001 0.00069 0.00253
F12 0.00021 -0.00081 -0.00126
F13 0.02881 0.03681 -0.11479
F14 -0.00054 0.00059 0.00464
F15 -0.00020 0.00054 0.00414
F16 0.00348 -0.00230 -0.00365
F17 -0.00418 0.00444 -0.00217
F18 -0.00009 0.00012 0.00119
F19 -0.00121 0.00060 0.00762
F20 0.00154 0.00057 -0.00017
F21 -0.00231 0.00588 0.03096
F22 -0.00095 0.00026 0.00142
F23 0.00033 0.00022 0.00171
F24 0.00838 0.00142 -0.00044
F25 -0.00125 -0.00630 -0.00741
F26 -0.00111 0.00007 0.00594
F27 -0.00154 -0.00043 0.00465
F28 -0.00188 0.00062 -0.00417
F29 -0.01100 0.00184 -0.00125
F30 -0.00101 -0.00009 0.00166
F31 -0.00057 0.00120 0.00110
F32 0.00084 -0.00112 0.00013
F33 0.00067 -0.00095 -0.00339
F34 0.00017 -0.00007 0.00004
F35 -0.00029 -0.00078 0.00319
F36 0.01113 -0.01130 0.00306
K1 -0.00743 -0.00407 0.00910
Zn1 -0.00090 0.00251 0.00455
Zn2 -0.00010 0.00089 -0.00658
Zn3 0.00056 0.00185 0.00333
Zn4 -0.00048 -0.00031 -0.00401
Zn5 0.00101 -0.00287 0.00541
Zn6 -0.00016 -0.00099 -0.00570
Zn7 0.00298 0.01510 0.02630
Zn8 0.00074 0.00059 -0.00176
Zn9 -0.00159 0.00057 0.00573
Zn10 0.00050 0.00085 -0.00633
Zn11 -0.02662 -0.03961 0.04825
Zn12 0.00043 -0.00010 -0.00204
Ag1 -0.00029 -0.00324 0.00119
Ag2 -0.00259 0.00099 -0.00363
Ag3 0.00244 -0.00174 -0.00391
Ag4 0.00012 0.00192 0.00221
Ag5 0.00128 0.00040 -0.00345
Ag6 -0.00117 0.00014 -0.00070
Au1 -0.00059 0.00048 0.00093
Au2 0.00211 -0.00083 0.00119
Au3 0.00059 -0.00050 0.00084
Tl1 0.00134 0.00430 -0.00433
Tl2 -0.00138 -0.00287 -0.00260

F13 moved by 0.00058 0.00371 -0.01452
F1 -0.00021 0.00089 0.00558
F2 0.00006 -0.00040 0.00001
F3 -0.00142 0.00037 -0.00121
F4 0.00088 -0.00096 0.00302
F5 -0.00074 0.00052 0.00118
F6 -0.00014 -0.00120 -0.00163
F7 -0.00217 0.00145 -0.00140
F8 0.00147 0.00021 -0.00195
F9 -0.00059 -0.00151 -0.00056
F10 0.00046 0.00101 -0.00475
F11 0.00012 -0.00059 -0.00125
F12 0.00109 -0.00031 0.00048
F13 -0.02701 -0.03323 0.11389
F14 -0.00068 0.00070 -0.00010
F15 -0.00050 -0.00004 0.00030
F16 -0.00088 0.00036 0.00480
F17 0.00300 -0.00338 0.00182
F18 0.00006 -0.00028 -0.00118
F19 -0.00244 0.00155 -0.00831
F20 0.00263 -0.00086 -0.00159
F21 0.00226 -0.00489 -0.03313
F22 0.00133 -0.00086 -0.00427
F23 0.00000 0.00031 -0.00123
F24 -0.00899 -0.00166 -0.00044
F25 0.00098 0.00641 0.00788
F26 -0.00082 -0.00013 0.00170
F27 -0.00200 -0.00011 -0.00126
F28 0.00459 -0.00103 0.00469
F29 0.01136 -0.00132 0.00126
F30 -0.00072 0.00149 -0.00156
F31 -0.00182 -0.00030 -0.00141
F32 0.00066 -0.00047 -0.00222
F33 0.00150 0.00147 -0.00240
F34 0.00042 -0.00054 -0.00258
F35 0.00030 0.00022 -0.00115
F36 -0.01018 0.01150 -0.00375
K1 0.00785 0.00419 -0.00948
Zn1 0.00022 -0.00175 -0.00273
Zn2 0.00034 0.00010 0.00589
Zn3 -0.00054 -0.00147 -0.00250
Zn4 -0.00051 -0.00029 0.00478
Zn5 -0.00004 0.00310 -0.00365
Zn6 0.00039 0.00038 0.00109
Zn7 -0.00365 -0.01410 -0.02787
Zn8 0.00016 0.00229 0.00549
Zn9 0.00163 -0.00231 -0.00307
Zn10 0.00032 -0.00040 0.00154
Zn11 0.02342 0.03501 -0.04331
Zn12 0.00041 -0.00170 0.00524
Ag1 0.00000 0.00067 -0.00239
Ag2 -0.00158 0.00157 0.00037
Ag3 0.00186 0.00098 0.00038
Ag4 0.00061 0.00052 -0.00035
Ag5 -0.00093 -0.00072 0.00137
Ag6 -0.00090 -0.00019 0.00173
Au1 0.00046 -0.00019 -0.00078
Au2 -0.00149 0.00077 -0.00193
Au3 -0.00024 0.00000 -0.00060
Tl1 0.00235 0.00166 0.00280
Tl2 -0.00207 -0.00251 0.00070

F14 moved by 0.01500 -0.00001 0.00004
F1 -0.00013 -0.00024 0.00127
F2 0.00163 0.00660 0.00147
F3 0.00089 0.00016 0.00160
F4 0.00122 -0.00067 -0.00035
F5 0.00013 -0.00009 -0.00060
F6 0.01403 -0.00040 0.00645
F7 -0.00225 0.00058 -0.00026
F8 -0.00115 -0.00065 -0.00358
F9 0.00169 -0.00058 -0.00109
F10 0.00009 0.00008 -0.00092
F11 0.01556 0.00007 -0.00310
F12 0.00010 -0.00066 0.00059
F13 0.00005 0.00056 0.00130
F14 -0.04408 -0.02130 0.00856
F15 0.00625 -0.00335 0.00094
F16 0.00123 -0.00092 0.00076
F17 -0.00065 0.00037 -0.00022
F18 -0.00165 -0.00315 0.00185
F19 -0.00115 0.00089 -0.00020
F20 0.00112 0.00059 -0.00057
F21 0.00037 -0.00011 -0.00132
F22 -0.00543 -0.00493 -0.00587
F23 0.00045 0.00054 0.00038
F24 -0.00030 0.00004 -0.00036
F25 -0.00006 0.00003 0.00023
F26 0.00059 0.00643 0.00567
F27 -0.00138 -0.00117 0.00160
F28 0.00128 -0.00019 0.00019
F29 0.00029 0.00034 0.00005
F30 -0.00045 0.00126 0.00008
F31 -0.00068 0.00029 -0.00022
F32 -0.00029 0.00044 -0.00162
F33 0.00189 -0.00012 -0.00283
F34 0.00028 0.00029 -0.00175
F35 0.00018 -0.00451 -0.00067
F36 0.00014 0.00044 -0.00007
K1 0.00002 0.00003 0.00006
Zn1 0.00034 0.00039 0.00171
Zn2 -0.00606 0.00233 0.00052
Zn3 -0.00070 0.00058 0.00026
Zn4 0.00955 0.00843 0.00661
Zn5 0.00077 -0.00016 0.00046
Zn6 -0.00682 0.00247 -0.00418
Zn7 -0.00062 0.00006 -0.00110
Zn8 0.01301 0.01263 -0.00816
Zn9 0.00026 -0.00116 0.00168
Zn10 -0.00003 0.00164 -0.00229
Zn11 -0.00047 -0.00045 0.00085
Zn12 -0.00069 -0.00416 0.00132
Ag1 -0.00033 -0.00123 -0.00010
Ag2 -0.00249 0.00103 -0.00119
Ag3 0.00296 -0.00001 -0.00158
Ag4 0.00027 0.00107 0.00090
Ag5 -0.00023 -0.00106 -0.00082
Ag6 0.00013 0.00067 0.00135
Au1 0.00001 0.00011 0.00007
Au2 0.00020 -0.00006 -0.00061
Au3 0.00022 -0.00018 -0.00003
Tl1 0.00348 0.00272 -0.00088
Tl2 -0.00264 -0.00265 -0.00223

F14 moved by -0.01500 0.00001 -0.00004
F1 -0.00018 -0.00018 0.00116
F2 -0.00132 -0.00764 0.00343
F3 -0.00395 -0.00013 0.00048
F4 0.00144 -0.00075 -0.00043
F5 -0.00007 -0.00014 -0.00011
F6 -0.01347 -0.00085 -0.00632
F7 -0.00234 0.00090 -0.00019
F8 0.00429 0.00038 0.00107
F9 -0.00183 -0.00025 -0.00165
F10 0.00077 -0.00073 -0.00218
F11 -0.01576 -0.00005 0.00458
F12 0.00122 -0.00045 -0.00139
F13 -0.00005 0.00063 0.00117
F14 0.04290 0.02291 -0.00446
F15 -0.00686 0.00374 0.00350
F16 0.00140 -0.00105 0.00035
F17 -0.00062 0.00077 -0.00010
F18 0.00151 0.00300 -0.00183
F19 -0.00245 0.00124 -0.00020
F20 0.00309 -0.00090 -0.00117
F21 -0.00034 0.00086 -0.00181
F22 0.00588 0.00435 0.00279
F23 -0.00012 -0.00003 0.00012
F24 -0.00025 -0.00031 -0.00047
F25 -0.00020 0.00008 0.00023
F26 -0.00249 -0.00648 0.00200
F27 -0.00217 0.00063 0.00180
F28 0.00146 -0.00024 0.00025
F29 0.00014 0.00016 -0.00003
F30 -0.00127 0.00014 0.00003
F31 -0.00171 0.00062 -0.00008
F32 0.00179 -0.00202 -0.00047
F33 0.00026 0.00061 -0.00288
F34 0.00033 -0.00089 -0.00081
F35 -0.00007 0.00396 0.00276
F36 0.00064 -0.00005 -0.00066
K1 -0.00022 -0.00021 0.00013
Zn1 -0.00101 0.00031 0.00012
Zn2 0.00626 -0.00140 -0.00131
Zn3 0.00072 -0.00023 0.00059
Zn4 -0.01069 -0.00889 -0.00581
Zn5 0.00021 0.00038 0.00133
Zn6 0.00708 -0.00301 -0.00050
Zn7 -0.00032 -0.00009 -0.00090
Zn8 -0.01207 -0.01023 0.01227
Zn9 -0.00023 -0.00053 0.00098
Zn10 0.00086 -0.00118 -0.00252
Zn11 -0.00016 -0.00042 0.00117
Zn12 0.00153 0.00237 0.00185
Ag1 0.00001 -0.00127 -0.00099
Ag2 -0.00167 0.00155 -0.00209
Ag3 0.00134 -0.00073 -0.00196
Ag4 0.00046 0.00138 0.00100
Ag5 0.00056 0.00073 -0.00127
Ag6 -0.00206 -0.00065 -0.00045
Au1 -0.00016 0.00018 0.00010
Au2 0.00052 -0.00003 -0.00010
Au3 0.00012 -0.00032 0.00030
Tl1 0.00021 0.00325 -0.00069
Tl2 -0.00092 -0.00276 0.00027

F14 moved by -0.00600 0.01375 0.00005
F1 -0.00023 -0.00012 0.00137
F2 0.00558 0.00942 -0.00012
F3 -0.00216 -0.00114 0.00052
F4 0.00137 -0.00080 -0.00058
F5 -0.00002 -0.00051 -0.00037
F6 0.00330 -0.00530 -0.00024
F7 -0.00265 0.00174 -0.00011
F8 0.00220 -0.00330 0.00062
F9 -0.00063 -0.00056 -0.00052
F10 0.00094 0.00038 -0.00071
F11 0.00182 -0.00415 0.00098
F12 0.00076 -0.00067 -0.00017
F13 0.00000 0.00068 0.00118
F14 -0.00355 -0.06527 -0.00578
F15 -0.00566 0.00097 0.00320
F16 0.00137 -0.00093 0.00067
F17 -0.00068 0.00077 0.00013
F18 -0.00943 0.01039 -0.00630
F19 -0.00220 0.00086 0.00052
F20 0.00340 0.00040 -0.00011
F21 -0.00087 0.00273 -0.00230
F22 -0.00187 -0.01174 0.00097
F23 -0.00046 0.00220 0.00035
F24 -0.00014 0.00026 -0.00044
F25 -0.00018 -0.00009 -0.00007
F26 0.00467 0.00998 0.00603
F27 -0.00357 0.00370 0.00201
F28 0.00152 -0.00029 0.00008
F29 0.00019 0.00048 -0.00007
F30 -0.00164 0.00249 0.00020
F31 -0.00137 0.00015 -0.00096
F32 0.00205 -0.00060 -0.00179
F33 0.00037 -0.00052 -0.00345
F34 0.00091 0.00005 -0.00240
F35 -0.01098 0.01120 0.00535
F36 0.00076 -0.00045 -0.00176
K1 -0.00003 -0.00018 -0.00063
Zn1 -0.00060 0.00127 0.00033
Zn2 0.00381 0.00236 -0.00142
Zn3 0.00012 0.00085 0.00036
Zn4 0.00433 0.02617 0.01756
Zn5 0.00022 -0.00028 0.00025
Zn6 0.00511 0.00111 -0.00003
Zn7 -0.00030 -0.00092 -0.00141
Zn8 0.00411 0.02147 -0.00816
Zn9 -0.00044 -0.00092 0.00214
Zn10 0.00260 -0.00805 -0.00297
Zn11 0.00024 -0.00060 0.00189
Zn12 -0.00155 -0.00652 0.00175
Ag1 -0.00006 -0.00081 -0.00023
Ag2 -0.00198 -0.00059 -0.00218
Ag3 0.00252 0.00006 -0.00333
Ag4 0.00032 0.00086 0.00106
Ag5 0.00002 -0.00183 -0.00123
Ag6 -0.00106 0.00184 0.00073
Au1 0.00008 -0.00005 0.00040
Au2 0.00048 -0.00015 -0.00068
Au3 -0.00007 0.00002 0.00058
Tl1 0.00167 0.00338 0.00104
Tl2 -0.00249 -0.00088 -0.00174

F14 moved by 0.00600 -0.01375 -0.00005
F1 -0.00008 -0.00029 0.00107
F2 -0.00515 -0.01038 0.00496
F3 -0.00096 0.00111 0.00156
F4 0.00129 -0.00062 -0.00020
F5 0.00009 0.00028 -0.00032
F6 -0.00303 0.00397 0.00013
F7 -0.00194 -0.00026 -0.00030
F8 0.00098 0.00309 -0.00311
F9 0.00055 -0.00024 -0.00218
F10 -0.00007 -0.00106 -0.00240
F11 -0.00159 0.00424 0.00032
F12 0.00055 -0.00045 -0.00060
F13 -0.00001 0.00051 0.00128
F14 0.00223 0.06609 0.00816
F15 0.00510 -0.00045 0.00125
F16 0.00125 -0.00104 0.00044
F17 -0.00059 0.00038 -0.00044
F18 0.00954 -0.01074 0.00650
F19 -0.00141 0.00126 -0.00093
F20 0.00076 -0.00068 -0.00164
F21 0.00089 -0.00194 -0.00086
F22 0.00228 0.01111 -0.00405
F23 0.00081 -0.00166 0.00015
F24 -0.00042 -0.00053 -0.00039
F25 -0.00009 0.00019 0.00053
F26 -0.00669 -0.01012 0.00163
F27 0.00003 -0.00424 0.00139
F28 0.00123 -0.00014 0.00035
F29 0.00023 0.00002 0.00010
F30 -0.00012 -0.00111 -0.00009
F31 -0.00101 0.00077 0.00064
F32 -0.00052 -0.00101 -0.00029
F33 0.00176 0.00097 -0.00226
F34 -0.00031 -0.00062 -0.00016
F35 0.01077 -0.01150 -0.00313
F36 0.00003 0.00083 0.00100
K1 -0.00017 0.00000 0.00082
Zn1 -0.00007 -0.00055 0.00148
Zn2 -0.00353 -0.00129 0.00065
Zn3 -0.00010 -0.00049 0.00045
Zn4 -0.00456 -0.02566 -0.01543
Zn5 0.00077 0.00048 0.00154
Zn6 -0.00494 -0.00180 -0.00461
Zn7 -0.00065 0.00087 -0.00060
Zn8 -0.00389 -0.01924 0.01274
Zn9 0.00046 -0.00077 0.00052
Zn10 -0.00178 0.00849 -0.00186
Zn11 -0.00087 -0.00027 0.00014
Zn12 0.00240 0.00473 0.00139
Ag1 -0.00025 -0.00169 -0.00085
Ag2 -0.00219 0.00313 -0.00110
Ag3 0.00178 -0.00093 -0.00027
Ag4 0.00041 0.00159 0.00083
Ag5 0.00033 0.00152 -0.00085
Ag6 -0.00102 -0.00188 0.00028
Au1 -0.00022 0.00034 -0.00024
Au2 0.00023 0.00007 -0.00002
Au3 0.00041 -0.00052 -0.00031
Tl1 0.00199 0.00269 -0.00263
Tl2 -0.00097 -0.00452 -0.00020

F14 moved by -0.00058 -0.00371 0.01452
F1 -0.00025 -0.00011 0.00350
F2 0.00016 -0.00135 -0.00264
F3 -0.00284 -0.00009 -0.00335
F4 0.00110 -0.00083 0.00185
F5 -0.00047 -0.00060 0.00152
F6 0.00870 0.00028 0.00017
F7 -0.00223 0.00057 0.00054
F8 0.00438 -0.00024 0.00885
F9 0.00000 0.00029 0.00108
F10 0.00101 0.00068 -0.00237
F11 -0.01164 0.00124 -0.00106
F12 0.00109 -0.00022 0.00128
F13 -0.00015 0.00089 0.00368
F14 0.01382 0.01855 -0.10087
F15 -0.00186 0.00214 -0.00371
F16 0.00105 -0.00076 0.00243
F17 -0.00060 0.00120 0.00155
F18 0.01057 -0.01073 0.00229
F19 -0.00277 0.00192 0.00083
F20 0.00228 0.00068 0.00002
F21 0.00061 -0.00056 0.00071
F22 -0.00394 0.00461 0.03175
F23 0.00063 -0.00032 -0.00177
F24 -0.00044 -0.00006 0.00087
F25 -0.00018 -0.00011 0.00274
F26 -0.00364 -0.00674 -0.00288
F27 -0.00094 -0.00118 -0.00281
F28 0.00130 -0.00011 0.00299
F29 0.00027 0.00027 0.00141
F30 -0.00120 0.00046 -0.00092
F31 -0.00114 0.00014 0.00089
F32 0.00003 -0.00209 0.00042
F33 0.00118 -0.00008 -0.00086
F34 -0.00033 -0.00208 -0.00142
F35 -0.00404 0.00434 -0.00137
F36 0.00033 -0.00030 0.00194
K1 0.00010 -0.00133 -0.00210
Zn1 -0.00070 0.00045 -0.00515
Zn2 0.00075 -0.00253 0.00392
Zn3 0.00027 0.00045 -0.00354
Zn4 0.00508 0.01528 0.02915
Zn5 0.00034 -0.00043 -0.00244
Zn6 -0.00160 0.00149 0.00280
Zn7 -0.00017 -0.00046 -0.00466
Zn8 -0.01499 -0.02735 0.03911
Zn9 0.00036 -0.00026 -0.00296
Zn10 -0.00038 0.00223 0.00168
Zn11 -0.00082 -0.00023 -0.00293
Zn12 0.00125 0.00100 0.00442
Ag1 0.00129 -0.00035 -0.00383
Ag2 -0.00142 0.00132 0.00003
Ag3 0.00229 -0.00174 -0.00036
Ag4 0.00044 0.00152 -0.00055
Ag5 -0.00003 0.00038 0.00040
Ag6 -0.00080 0.00021 0.00161
Au1 0.00038 0.00012 -0.00124
Au2 0.00117 -0.00056 -0.00180
Au3 -0.00013 -0.00011 -0.00204
Tl1 0.00054 0.00506 0.00121
Tl2 -0.00308 -0.00387 0.00198

F14 moved by 0.00058 0.00371 -0.01452
F1 -0.00006 -0.00030 -0.00106
F2 0.00014 0.00021 0.00760
F3 -0.00024 0.00009 0.00546
F4 0.00156 -0.00060 -0.00263
F5 0.00055 0.00038 -0.00223
F6 -0.00835 -0.00159 -0.00030
F7 -0.00236 0.00090 -0.00099
F8 -0.00125 -0.00003 -0.01180
F9 -0.00009 -0.00111 -0.00379
F10 -0.00014 -0.00134 -0.00077
F11 0.01169 -0.00110 0.00233
F12 0.00020 -0.00090 -0.00206
F13 0.00015 0.00031 -0.00122
F14 -0.01366 -0.01530 0.10199
F15 0.00114 -0.00164 0.00823
F16 0.00158 -0.00120 -0.00133
F17 -0.00067 -0.00008 -0.00187
F18 -0.01045 0.01041 -0.00225
F19 -0.00084 0.00022 -0.00127
F20 0.00190 -0.00097 -0.00175
F21 -0.00059 0.00134 -0.00385
F22 0.00419 -0.00498 -0.03359
F23 -0.00028 0.00084 0.00226
F24 -0.00012 -0.00021 -0.00170
F25 -0.00008 0.00021 -0.00228
F26 0.00172 0.00669 0.01052
F27 -0.00262 0.00067 0.00623
F28 0.00145 -0.00032 -0.00254
F29 0.00016 0.00023 -0.00138
F30 -0.00053 0.00093 0.00102
F31 -0.00124 0.00077 -0.00122
F32 0.00148 0.00052 -0.00250
F33 0.00096 0.00054 -0.00484
F34 0.00095 0.00150 -0.00122
F35 0.00414 -0.00499 0.00337
F36 0.00044 0.00070 -0.00269
K1 -0.00030 0.00113 0.00229
Zn1 0.00004 0.00026 0.00703
Zn2 -0.00055 0.00353 -0.00466
Zn3 -0.00026 -0.00009 0.00437
Zn4 -0.00567 -0.01469 -0.02782
Zn5 0.00065 0.00065 0.00422
Zn6 0.00184 -0.00216 -0.00740
Zn7 -0.00077 0.00042 0.00264
Zn8 0.01405 0.02700 -0.03279
Zn9 -0.00034 -0.00144 0.00561
Zn10 0.00119 -0.00172 -0.00649
Zn11 0.00020 -0.00065 0.00495
Zn12 -0.00041 -0.00277 -0.00122
Ag1 -0.00158 -0.00213 0.00273
Ag2 -0.00275 0.00123 -0.00333
Ag3 0.00201 0.00097 -0.00322
Ag4 0.00029 0.00093 0.00245
Ag5 0.00037 -0.00071 -0.00251
Ag6 -0.00112 -0.00020 -0.00072
Au1 -0.00053 0.00017 0.00142
Au2 -0.00046 0.00047 0.00110
Au3 0.00044 -0.00038 0.00231
Tl1 0.00316 0.00093 -0.00285
Tl2 -0.00040 -0.00153 -0.00398

F15 moved by 0.01500 -0.00001 0.00004
F1 -0.00038 -0.00025 0.00141
F2 0.00073 -0.00190 0.00255
F3 -0.00402 0.00128 0.00015
F4 0.00149 -0.00071 -0.00057
F5 0.00004 -0.00030 -0.00025
F6 -0.00179 -0.00185 -0.00132
F7 -0.00257 0.00087 -0.00036
F8 0.01153 -0.00211 0.00070
F9 -0.00302 -0.00065 0.00085
F10 0.00050 -0.00072 -0.00148
F11 0.00847 0.00433 0.00611
F12 0.00088 -0.00068 -0.00302
F13 -0.00004 0.00065 0.00140
F14 0.00590 -0.00230 0.00026
F15 -0.05638 -0.00756 -0.01425
F16 0.00143 -0.00108 0.00028
F17 0.00001 0.00057 0.00012
F18 0.00351 0.00319 -0.00630
F19 -0.00199 0.00129 0.00015
F20 0.00381 -0.00294 -0.00229
F21 -0.00052 0.00200 -0.00049
F22 0.00086 -0.00030 -0.00186
F23 -0.00077 -0.00594 0.00493
F24 -0.00069 -0.00020 -0.00071
F25 -0.00018 0.00017 0.00004
F26 0.00186 0.00024 0.00357
F27 -0.00557 0.01008 -0.00016
F28 0.00143 -0.00026 0.00009
F29 0.00038 0.00011 -0.00014
F30 -0.00038 0.00113 -0.00009
F31 -0.00179 0.00054 -0.00011
F32 0.00160 -0.00117 -0.00142
F33 0.00006 0.00120 -0.00341
F34 0.00089 -0.00039 -0.00117
F35 0.00019 0.00000 0.00093
F36 0.00047 0.00012 -0.00037
K1 -0.00008 -0.00009 0.00014
Zn1 -0.00169 0.00024 0.00089
Zn2 0.00133 -0.00203 -0.00107
Zn3 0.00154 0.00043 0.00049
Zn4 -0.00088 0.00163 0.00172
Zn5 -0.00020 0.00074 0.00198
Zn6 0.00646 -0.00089 0.01100
Zn7 0.00021 -0.00050 -0.00209
Zn8 -0.00539 0.00231 0.00290
Zn9 -0.00005 -0.00044 0.00162
Zn10 0.00277 -0.00196 -0.00057
Zn11 -0.00054 -0.00107 0.00091
Zn12 -0.00125 -0.00014 0.00132
Ag1 -0.00027 -0.00127 -0.00067
Ag2 0.00091 -0.00355 -0.00347
Ag3 0.01885 0.00687 0.00660
Ag4 0.00043 0.00125 0.00094
Ag5 -0.00109 -0.00064 -0.00169
Ag6 -0.00081 -0.00435 0.00162
Au1 -0.00016 0.00012 0.00029
Au2 0.00038 -0.00004 -0.00033
Au3 0.00033 -0.00028 0.00025
Tl1 0.00169 0.00225 -0.00139
Tl2 0.01153 0.00498 -0.00513

F15 moved by -0.01500 0.00001 -0.00004
F1 0.00006 -0.00017 0.00103
F2 -0.00038 0.00085 0.00233
F3 0.00086 -0.00130 0.00193
F4 0.00118 -0.00072 -0.00022
F5 0.00004 0.00008 -0.00045
F6 0.00222 0.00035 0.00116
F7 -0.00201 0.00061 -0.00009
F8 -0.00826 0.00198 -0.00330
F9 0.00295 -0.00015 -0.00350
F10 0.00037 0.00008 -0.00163
F11 -0.00834 -0.00417 -0.00463
F12 0.00042 -0.00044 0.00220
F13 0.00003 0.00055 0.00106
F14 -0.00721 0.00371 0.00440
F15 0.05607 0.00831 0.02035
F16 0.00120 -0.00089 0.00082
F17 -0.00128 0.00056 -0.00044
F18 -0.00341 -0.00334 0.00640
F19 -0.00162 0.00084 -0.00057
F20 0.00043 0.00264 0.00057
F21 0.00055 -0.00125 -0.00266
F22 -0.00048 -0.00029 -0.00097
F23 0.00099 0.00660 -0.00444
F24 0.00014 -0.00008 -0.00012
F25 -0.00009 -0.00007 0.00041
F26 -0.00382 -0.00031 0.00413
F27 0.00211 -0.01071 0.00363
F28 0.00132 -0.00017 0.00035
F29 0.00004 0.00039 0.00016
F30 -0.00135 0.00026 0.00020
F31 -0.00059 0.00037 -0.00022
F32 -0.00008 -0.00042 -0.00066
F33 0.00206 -0.00071 -0.00230
F34 -0.00031 -0.00022 -0.00139
F35 -0.00018 -0.00056 0.00113
F36 0.00031 0.00028 -0.00037
K1 -0.00011 -0.00010 0.00005
Zn1 0.00101 0.00047 0.00099
Zn2 -0.00104 0.00306 0.00033
Zn3 -0.00150 -0.00007 0.00034
Zn4 -0.00017 -0.00223 -0.00102
Zn5 0.00119 -0.00050 -0.00019
Zn6 -0.00646 0.00025 -0.01599
Zn7 -0.00117 0.00045 0.00008
Zn8 0.00629 0.00058 0.00075
Zn9 0.00007 -0.00126 0.00103
Zn10 -0.00198 0.00237 -0.00425
Zn11 -0.00008 0.00020 0.00111
Zn12 0.00214 -0.00164 0.00185
Ag1 -0.00003 -0.00122 -0.00042
Ag2 -0.00503 0.00583 0.00006
Ag3 -0.01589 -0.00814 -0.01102
Ag4 0.00030 0.00120 0.00097
Ag5 0.00144 0.00034 -0.00040
Ag6 -0.00124 0.00439 -0.00068
Au1 0.00001 0.00017 -0.00011
Au2 0.00033 -0.00004 -0.00038
Au3 -0.00001 -0.00021 0.00003
Tl1 0.00200 0.00365 -0.00018
Tl2 -0.01403 -0.00998 0.00273

F15 moved by -0.00600 0.01375 0.00005
F1 -0.00010 -0.00026 0.00098
F2 -0.00085 0.00308 0.00297
F3 0.00621 0.00459 0.00298
F4 0.00126 -0.00073 -0.00051
F5 0.00006 0.00007 -0.00079
F6 -0.00039 0.00452 0.00583
F7 -0.00182 0.00079 -0.00108
F8 -0.00460 0.00003 -0.00398
F9 0.00114 -0.00375 -0.00245
F10 0.00023 0.00113 -0.00169
F11 0.00033 -0.00275 0.00046
F12 0.00034 -0.00079 0.00010
F13 0.00003 0.00064 0.00146
F14 -0.00656 0.00112 0.00459
F15 0.01479 -0.03457 0.01686
F16 0.00124 -0.00094 0.00066
F17 -0.00076 0.00014 -0.00026
F18 0.00163 -0.00282 -0.00046
F19 -0.00166 0.00116 0.00023
F20 0.00056 -0.00089 0.00019
F21 0.00056 0.00065 -0.00068
F22 -0.00022 -0.00056 -0.00064
F23 -0.00412 0.01109 -0.01100
F24 -0.00031 -0.00004 0.00015
F25 -0.00004 0.00002 0.00002
F26 -0.00258 -0.00125 0.00344
F27 0.00626 0.00717 0.00118
F28 0.00134 -0.00015 0.00030
F29 0.00020 0.00051 0.00011
F30 -0.00054 0.00197 -0.00002
F31 -0.00089 -0.00023 -0.00044
F32 0.00006 -0.00054 -0.00096
F33 0.00265 0.00056 -0.00367
F34 -0.00020 -0.00088 -0.00190
F35 0.00019 0.00135 0.00101
F36 0.00023 0.00064 -0.00027
K1 -0.00010 -0.00027 0.00002
Zn1 0.00039 0.00042 0.00213
Zn2 -0.00283 -0.00108 -0.00260
Zn3 -0.00077 0.00060 0.00122
Zn4 0.00194 -0.00355 -0.00142
Zn5 0.00092 0.00031 0.00010
Zn6 -0.00286 0.00568 -0.00764
Zn7 -0.00078 0.00086 -0.00139
Zn8 0.00175 0.00413 0.00098
Zn9 0.00028 -0.00179 0.00130
Zn10 -0.00299 -0.00219 0.00090
Zn11 -0.00056 -0.00111 0.00091
Zn12 0.00363 -0.00338 0.00253
Ag1 -0.00011 -0.00105 -0.00055
Ag2 -0.00349 0.00613 -0.00085
Ag3 -0.00018 -0.00199 -0.00341
Ag4 0.00044 0.00123 0.00142
Ag5 -0.00038 -0.00252 -0.00105
Ag6 -0.00593 0.01359 -0.00496
Au1 -0.00032 0.00027 0.00039
Au2 0.00048 -0.00018 -0.00061
Au3 -0.00002 -0.00013 0.00009
Tl1 0.00241 -0.00009 -0.00108
Tl2 -0.00467 -0.00395 0.00087

F15 moved by 0.00600 -0.01375 -0.00005
F1 -0.00021 -0.00015 0.00146
F2 0.00119 -0.00411 0.00192
F3 -0.00916 -0.00448 -0.00082
F4 0.00140 -0.00069 -0.00027
F5 0.00000 -0.00030 0.00009
F6 0.00080 -0.00594 -0.00581
F7 -0.00278 0.00069 0.00065
F8 0.00767 -0.00036 0.00143
F9 -0.00126 0.00291 -0.00023
F10 0.00064 -0.00177 -0.00140
F11 -0.00039 0.00278 0.00081
F12 0.00097 -0.00032 -0.00086
F13 -0.00003 0.00056 0.00100
F14 0.00520 0.00014 0.00003
F15 -0.01539 0.03480 -0.01135
F16 0.00140 -0.00102 0.00045
F17 -0.00051 0.00100 -0.00005
F18 -0.00149 0.00275 0.00038
F19 -0.00195 0.00096 -0.00065
F20 0.00367 0.00062 -0.00196
F21 -0.00054 0.00012 -0.00245
F22 0.00058 -0.00004 -0.00219
F23 0.00449 -0.01068 0.01188
F24 -0.00024 -0.00023 -0.00099
F25 -0.00023 0.00008 0.00044
F26 0.00071 0.00123 0.00424
F27 -0.01004 -0.00782 0.00224
F28 0.00141 -0.00029 0.00014
F29 0.00023 -0.00001 -0.00008
F30 -0.00118 -0.00056 0.00013
F31 -0.00150 0.00114 0.00012
F32 0.00145 -0.00106 -0.00108
F33 -0.00049 -0.00008 -0.00207
F34 0.00080 0.00029 -0.00066
F35 -0.00018 -0.00192 0.00105
F36 0.00055 -0.00026 -0.00047
K1 -0.00009 0.00008 0.00016
Zn1 -0.00106 0.00030 -0.00030
Zn2 0.00305 0.00213 0.00180
Zn3 0.00078 -0.00022 -0.00038
Zn4 -0.00292 0.00297 0.00212
Zn5 0.00006 -0.00010 0.00169
Zn6 0.00303 -0.00622 0.00241
Zn7 -0.00015 -0.00091 -0.00062
Zn8 -0.00087 -0.00125 0.00272
Zn9 -0.00026 0.00010 0.00135
Zn10 0.00383 0.00258 -0.00573
Zn11 -0.00008 0.00023 0.00111
Zn12 -0.00282 0.00158 0.00062
Ag1 -0.00020 -0.00144 -0.00054
Ag2 -0.00026 -0.00424 -0.00280
Ag3 0.00464 0.00126 -0.00006
Ag4 0.00029 0.00121 0.00047
Ag5 0.00071 0.00217 -0.00102
Ag6 0.00350 -0.01253 0.00534
Au1 0.00018 0.00002 -0.00021
Au2 0.00023 0.00009 -0.00010
Au3 0.00034 -0.00036 0.00018
Tl1 0.00130 0.00606 -0.00045
Tl2 0.00113 -0.00143 -0.00280

F15 moved by -0.00058 -0.00371 0.01452
F1 -0.00034 -0.00029 0.00433
F2 0.00031 -0.00173 -0.00129
F3 -0.00471 -0.00173 -0.00494
F4 0.00103 -0.00067 0.00168
F5 0.00011 -0.00095 0.00135
F6 -0.00325 0.01408 0.00493
F7 -0.00270 0.00024 0.00176
F8 0.00271 -0.00284 0.00329
F9 -0.00181 -0.00022 0.01097
F10 0.00051 -0.00083 -0.00070
F11 0.01582 0.00739 0.00226
F12 0.00058 -0.00033 0.00136
F13 0.00009 0.00090 0.00316
F14 -0.00119 0.00147 -0.00395
F15 -0.01325 0.01884 -0.14314
F16 0.00085 -0.00076 0.00250
F17 -0.00018 0.00099 0.00153
F18 -0.01740 -0.00841 0.00917
F19 -0.00178 0.00155 0.00123
F20 0.00129 0.00115 -0.00018
F21 0.00024 0.00163 -0.00030
F22 0.00029 0.00064 -0.00072
F23 0.00940 -0.02209 0.00629
F24 -0.00074 0.00049 0.00073
F25 -0.00027 -0.00014 0.00258
F26 -0.00043 0.00020 -0.00062
F27 -0.00361 -0.00155 -0.00544
F28 0.00098 0.00000 0.00210
F29 0.00023 0.00038 0.00118
F30 -0.00108 0.00024 -0.00080
F31 -0.00173 0.00093 0.00160
F32 0.00047 -0.00090 -0.00082
F33 0.00021 -0.00106 -0.00133
F34 0.00035 -0.00089 -0.00002
F35 -0.00002 -0.00063 -0.00055
F36 0.00048 -0.00037 0.00061
K1 -0.00007 -0.00016 -0.00124
Zn1 -0.00072 0.00103 -0.00420
Zn2 -0.00198 -0.00458 0.00287
Zn3 0.00102 0.00209 -0.00424
Zn4 0.00243 -0.00187 0.00391
Zn5 0.00050 -0.00068 -0.00223
Zn6 0.00950 -0.00078 0.09086
Zn7 -0.00092 -0.00217 -0.00535
Zn8 0.00176 0.00035 0.00534
Zn9 0.00012 -0.00053 -0.00142
Zn10 0.00360 0.00782 -0.00034
Zn11 -0.00043 -0.00037 -0.00186
Zn12 -0.00363 0.00155 0.00376
Ag1 -0.00048 -0.00133 -0.00261
Ag2 -0.00293 0.00317 0.00364
Ag3 0.01298 0.00271 0.00559
Ag4 0.00015 0.00168 -0.00134
Ag5 0.00032 0.00003 0.00038
Ag6 0.00322 -0.00990 0.00760
Au1 0.00071 -0.00001 -0.00172
Au2 0.00102 -0.00049 -0.00187
Au3 0.00154 -0.00083 -0.00227
Tl1 0.00102 0.00461 0.00150
Tl2 -0.01021 -0.00604 0.00543

F15 moved by 0.00058 0.00371 -0.01452
F1 0.00003 -0.00013 -0.00190
F2 0.00004 0.00067 0.00611
F3 0.00163 0.00172 0.00702
F4 0.00163 -0.00075 -0.00245
F5 -0.00005 0.00073 -0.00204
F6 0.00357 -0.01520 -0.00495
F7 -0.00189 0.00124 -0.00218
F8 0.00044 0.00259 -0.00582
F9 0.00172 -0.00061 -0.01418
F10 0.00036 0.00018 -0.00239
F11 -0.01549 -0.00717 -0.00097
F12 0.00074 -0.00079 -0.00210
F13 -0.00009 0.00029 -0.00068
F14 0.00000 -0.00019 0.00846
F15 0.01129 -0.01882 0.13852
F16 0.00178 -0.00120 -0.00138
F17 -0.00111 0.00015 -0.00184
F18 0.01695 0.00806 -0.00893
F19 -0.00183 0.00058 -0.00164
F20 0.00289 -0.00144 -0.00154
F21 -0.00021 -0.00088 -0.00281
F22 0.00008 -0.00122 -0.00211
F23 -0.00884 0.02210 -0.00567
F24 0.00019 -0.00077 -0.00155
F25 0.00001 0.00024 -0.00211
F26 -0.00149 -0.00026 0.00822
F27 0.00009 0.00110 0.00875
F28 0.00177 -0.00043 -0.00164
F29 0.00020 0.00012 -0.00114
F30 -0.00065 0.00114 0.00089
F31 -0.00068 0.00000 -0.00206
F32 0.00104 -0.00071 -0.00123
F33 0.00196 0.00154 -0.00437
F34 0.00024 0.00028 -0.00253
F35 0.00003 0.00006 0.00259
F36 0.00030 0.00076 -0.00133
K1 -0.00012 -0.00002 0.00142
Zn1 0.00006 -0.00032 0.00599
Zn2 0.00221 0.00556 -0.00358
Zn3 -0.00103 -0.00176 0.00506
Zn4 -0.00340 0.00128 -0.00314
Zn5 0.00049 0.00090 0.00397
Zn6 -0.00793 0.00052 -0.08600
Zn7 0.00000 0.00218 0.00333
Zn8 -0.00083 0.00250 -0.00158
Zn9 -0.00009 -0.00117 0.00404
Zn10 -0.00276 -0.00731 -0.00440
Zn11 -0.00020 -0.00051 0.00384
Zn12 0.00443 -0.00332 -0.00055
Ag1 0.00017 -0.00116 0.00150
Ag2 -0.00121 -0.00065 -0.00691
Ag3 -0.00890 -0.00356 -0.00912
Ag4 0.00058 0.00077 0.00321
Ag5 0.00001 -0.00037 -0.00247
Ag6 -0.00551 0.01042 -0.00677
Au1 -0.00086 0.00031 0.00188
Au2 -0.00031 0.00041 0.00116
Au3 -0.00121 0.00034 0.00253
Tl1 0.00269 0.00131 -0.00304
Tl2 0.00703 0.00069 -0.00739

F16 moved by 0.01500 -0.00001 0.00004
F1 0.00893 -0.00354 -0.00235
F2 0.00010 -0.00051 0.00226
F3 -0.00149 -0.00007 0.00057
F4 -0.00340 0.00226 0.00177
F5 0.00067 -0.00039 0.00015
F6 -0.00004 -0.00068 -0.00076
F7 0.00301 -0.00072 -0.00166
F8 0.00140 -0.00004 -0.00120
F9 0.00057 -0.00060 -0.00235
F10 -0.00276 0.00182 -0.00058
F11 0.00040 -0.00010 0.00019
F12 -0.00142 -0.00369 -0.00357
F13 0.00362 0.00020 0.00356
F14 -0.00069 0.00068 0.00200
F15 -0.00023 0.00022 0.00174
F16 -0.12880 0.04178 0.04475
F17 0.00598 0.00312 0.00566
F18 -0.00016 -0.00007 -0.00062
F19 -0.01366 0.00415 0.00287
F20 0.00145 -0.00008 -0.00177
F21 0.00054 0.00048 -0.00142
F22 -0.00030 0.00066 -0.00109
F23 0.00042 0.00008 -0.00002
F24 0.00420 0.00455 -0.00665
F25 0.00006 -0.00201 0.00019
F26 -0.00105 0.00002 0.00347
F27 -0.00170 -0.00027 0.00128
F28 -0.00197 0.00311 0.00344
F29 -0.00102 -0.00176 0.00221
F30 -0.00079 0.00096 -0.00084
F31 0.00173 -0.00095 -0.00228
F32 0.00053 -0.00042 -0.00143
F33 0.00114 -0.00015 -0.00303
F34 -0.00053 -0.00078 -0.00090
F35 0.00033 -0.00040 0.00095
F36 0.00048 0.00033 -0.00011
K1 0.01146 0.00376 0.00539
Zn1 0.00152 -0.00039 -0.00060
Zn2 -0.00045 0.00059 0.00056
Zn3 -0.00138 0.00337 0.00214
Zn4 0.00010 -0.00075 0.00034
Zn5 0.00803 -0.00335 0.01902
Zn6 -0.00013 -0.00010 -0.00096
Zn7 -0.00624 -0.00058 0.00009
Zn8 0.00078 0.00124 0.00227
Zn9 0.00120 -0.00388 0.00093
Zn10 -0.00007 0.00050 -0.00152
Zn11 -0.00071 0.00046 0.00020
Zn12 0.00114 -0.00102 0.00164
Ag1 -0.00033 -0.00112 -0.00068
Ag2 -0.00221 0.00126 -0.00090
Ag3 0.00218 -0.00036 -0.00161
Ag4 0.00060 0.00213 -0.00022
Ag5 0.00030 -0.00025 -0.00076
Ag6 -0.00105 -0.00002 0.00079
Au1 0.00138 0.00284 -0.00070
Au2 0.10785 -0.04950 -0.06843
Au3 0.00054 -0.00250 -0.00093
Tl1 0.00173 0.00294 -0.00044
Tl2 -0.00179 -0.00247 -0.00004

F16 moved by -0.01500 0.00001 -0.00004
F1 -0.00952 0.00326 0.00493
F2 0.00025 -0.00054 0.00258
F3 -0.00161 0.00007 0.00149
F4 0.00604 -0.00368 -0.00252
F5 -0.00061 0.00017 -0.00084
F6 0.00040 -0.00067 0.00067
F7 -0.00762 0.00222 0.00121
F8 0.00177 -0.00021 -0.00134
F9 -0.00067 -0.00021 -0.00035
F10 0.00365 -0.00245 -0.00254
F11 -0.00028 0.00018 0.00108
F12 0.00281 0.00243 0.00271
F13 -0.00363 0.00098 -0.00101
F14 -0.00053 0.00061 0.00253
F15 -0.00047 0.00028 0.00271
F16 0.12771 -0.04026 -0.03833
F17 -0.00721 -0.00195 -0.00582
F18 0.00014 -0.00009 0.00063
F19 0.01006 -0.00225 -0.00369
F20 0.00274 -0.00021 0.00002
F21 -0.00051 0.00028 -0.00171
F22 0.00069 -0.00128 -0.00176
F23 -0.00009 0.00046 0.00050
F24 -0.00468 -0.00484 0.00594
F25 -0.00033 0.00212 0.00030
F26 -0.00088 -0.00007 0.00416
F27 -0.00184 -0.00026 0.00209
F28 0.00473 -0.00356 -0.00297
F29 0.00139 0.00236 -0.00220
F30 -0.00094 0.00045 0.00093
F31 -0.00413 0.00184 0.00198
F32 0.00098 -0.00117 -0.00066
F33 0.00101 0.00062 -0.00268
F34 0.00112 0.00017 -0.00165
F35 -0.00030 -0.00015 0.00108
F36 0.00031 0.00005 -0.00062
K1 -0.01255 -0.00432 -0.00577
Zn1 -0.00215 0.00114 0.00244
Zn2 0.00071 0.00039 -0.00122
Zn3 0.00136 -0.00303 -0.00137
Zn4 -0.00110 0.00015 0.00043
Zn5 -0.00733 0.00358 -0.01746
Zn6 0.00037 -0.00051 -0.00365
Zn7 0.00533 0.00055 -0.00217
Zn8 0.00011 0.00165 0.00146
Zn9 -0.00121 0.00217 0.00170
Zn10 0.00089 -0.00007 -0.00326
Zn11 0.00012 -0.00134 0.00179
Zn12 -0.00030 -0.00078 0.00156
Ag1 0.00002 -0.00133 -0.00044
Ag2 -0.00195 0.00130 -0.00237
Ag3 0.00212 -0.00038 -0.00191
Ag4 0.00013 0.00034 0.00207
Ag5 0.00004 -0.00008 -0.00130
Ag6 -0.00102 -0.00003 0.00024
Au1 -0.00149 -0.00257 0.00085
Au2 -0.10218 0.04637 0.06332
Au3 -0.00022 0.00203 0.00119
Tl1 0.00196 0.00300 -0.00108
Tl2 -0.00167 -0.00290 -0.00185

F16 moved by -0.00600 0.01375 0.00005
F1 -0.00903 0.00048 0.00543
F2 0.00022 -0.00057 0.00239
F3 -0.00161 0.00012 0.00137
F4 0.01120 0.00330 -0.00239
F5 -0.00019 0.00117 -0.00064
F6 0.00042 -0.00062 0.00077
F7 -0.00758 0.00170 0.00062
F8 0.00191 0.00001 -0.00077
F9 -0.00046 -0.00063 -0.00026
F10 0.00314 -0.00407 -0.00297
F11 -0.00030 0.00033 0.00101
F12 0.00054 0.00485 0.00771
F13 -0.00253 0.00104 -0.00091
F14 -0.00052 0.00071 0.00262
F15 -0.00048 0.00027 0.00263
F16 0.08840 -0.07137 -0.03621
F17 -0.00123 -0.00213 -0.00114
F18 0.00022 0.00012 0.00050
F19 0.00608 -0.00927 -0.00302
F20 0.00233 -0.00077 -0.00037
F21 -0.00028 0.00003 -0.00203
F22 0.00068 -0.00054 -0.00109
F23 -0.00014 0.00045 0.00026
F24 0.00133 -0.00250 -0.00071
F25 -0.00091 0.00373 0.00143
F26 -0.00087 -0.00014 0.00380
F27 -0.00184 -0.00029 0.00191
F28 0.00495 0.00011 -0.00180
F29 -0.00219 0.00706 -0.00495
F30 -0.00087 0.00028 0.00061
F31 -0.00420 0.00198 0.00201
F32 0.00096 -0.00075 -0.00144
F33 0.00089 0.00130 -0.00259
F34 0.00165 0.00075 -0.00293
F35 -0.00031 -0.00038 0.00121
F36 0.00065 0.00116 -0.00045
K1 0.00078 0.00128 0.00069
Zn1 -0.00346 -0.00133 -0.00055
Zn2 0.00054 0.00047 -0.00141
Zn3 0.00258 -0.00318 -0.00185
Zn4 -0.00080 0.00037 0.00011
Zn5 -0.00457 0.00743 -0.01662
Zn6 0.00046 -0.00078 -0.00354
Zn7 0.00156 0.00291 -0.00185
Zn8 -0.00016 0.00092 0.00170
Zn9 -0.00193 -0.00192 0.00345
Zn10 0.00081 0.00019 -0.00269
Zn11 0.00130 -0.00283 0.00163
Zn12 -0.00023 -0.00032 0.00233
Ag1 -0.00020 -0.00314 -0.00031
Ag2 -0.00205 0.00143 -0.00174
Ag3 0.00212 -0.00020 -0.00197
Ag4 -0.00237 0.00686 -0.00093
Ag5 0.00016 -0.00010 -0.00096
Ag6 -0.00105 -0.00021 0.00026
Au1 -0.00232 -0.00062 0.00193
Au2 -0.08297 0.05394 0.05564
Au3 0.00137 0.00194 0.00023
Tl1 0.00187 0.00277 -0.00096
Tl2 -0.00155 -0.00280 -0.00215

F16 moved by 0.00600 -0.01375 -0.00005
F1 0.00848 -0.00091 -0.00283
F2 0.00012 -0.00048 0.00245
F3 -0.00150 -0.00012 0.00069
F4 -0.00835 -0.00460 0.00166
F5 0.00025 -0.00139 -0.00005
F6 -0.00005 -0.00074 -0.00086
F7 0.00293 -0.00022 -0.00107
F8 0.00127 -0.00026 -0.00177
F9 0.00035 -0.00020 -0.00244
F10 -0.00225 0.00336 -0.00016
F11 0.00042 -0.00023 0.00028
F12 0.00081 -0.00601 -0.00831
F13 0.00254 0.00016 0.00342
F14 -0.00070 0.00058 0.00193
F15 -0.00022 0.00023 0.00182
F16 -0.08971 0.06981 0.04113
F17 -0.00019 0.00321 0.00078
F18 -0.00024 -0.00028 -0.00049
F19 -0.00942 0.01150 0.00224
F20 0.00185 0.00047 -0.00138
F21 0.00032 0.00074 -0.00111
F22 -0.00030 -0.00005 -0.00174
F23 0.00047 0.00008 0.00021
F24 -0.00173 0.00231 -0.00020
F25 0.00062 -0.00356 -0.00091
F26 -0.00106 0.00008 0.00382
F27 -0.00171 -0.00025 0.00146
F28 -0.00220 -0.00056 0.00225
F29 0.00264 -0.00663 0.00512
F30 -0.00087 0.00112 -0.00051
F31 0.00180 -0.00109 -0.00229
F32 0.00054 -0.00083 -0.00065
F33 0.00125 -0.00083 -0.00311
F34 -0.00103 -0.00133 0.00032
F35 0.00034 -0.00017 0.00082
F36 0.00015 -0.00076 -0.00027
K1 -0.00089 -0.00141 -0.00047
Zn1 0.00277 0.00209 0.00233
Zn2 -0.00029 0.00051 0.00072
Zn3 -0.00255 0.00353 0.00261
Zn4 -0.00019 -0.00095 0.00064
Zn5 0.00545 -0.00692 0.01830
Zn6 -0.00022 0.00017 -0.00108
Zn7 -0.00250 -0.00292 -0.00020
Zn8 0.00103 0.00194 0.00203
Zn9 0.00196 0.00015 -0.00080
Zn10 0.00002 0.00026 -0.00209
Zn11 -0.00193 0.00192 0.00036
Zn12 0.00107 -0.00146 0.00090
Ag1 -0.00012 0.00063 -0.00080
Ag2 -0.00212 0.00113 -0.00152
Ag3 0.00218 -0.00054 -0.00155
Ag4 0.00278 -0.00372 0.00235
Ag5 0.00018 -0.00023 -0.00111
Ag6 -0.00101 0.00016 0.00076
Au1 0.00214 0.00089 -0.00175
Au2 0.08769 -0.05555 -0.05959
Au3 -0.00103 -0.00244 0.00003
Tl1 0.00183 0.00316 -0.00057
Tl2 -0.00191 -0.00257 0.00024

F16 moved by -0.00058 -0.00371 0.01452
F1 -0.00137 0.00274 -0.00370
F2 0.00015 -0.00059 0.00517
F3 -0.00169 0.00021 0.00296
F4 0.00150 -0.00295 -0.00665
F5 -0.00004 -0.00027 -0.00178
F6 -0.00011 0.00005 0.00161
F7 -0.00293 0.00114 0.00218
F8 0.00197 0.00058 0.00028
F9 -0.00008 0.00061 -0.00031
F10 0.00215 0.00007 0.00634
F11 -0.00010 -0.00003 0.00216
F12 -0.00293 0.01615 0.00771
F13 -0.00122 0.00016 -0.00293
F14 -0.00043 0.00082 0.00417
F15 -0.00060 0.00024 0.00412
F16 0.03515 -0.00962 -0.13868
F17 0.01525 0.00633 0.00221
F18 0.00002 -0.00029 0.00120
F19 0.00086 0.00214 -0.01081
F20 0.00229 -0.00004 0.00098
F21 -0.00020 -0.00057 -0.00055
F22 0.00033 0.00007 -0.00050
F23 0.00034 -0.00018 0.00188
F24 -0.01636 -0.00895 0.00791
F25 0.00028 -0.00074 -0.00381
F26 -0.00098 -0.00025 0.00610
F27 -0.00171 -0.00034 0.00368
F28 0.00360 -0.00258 -0.00542
F29 0.00709 -0.01617 0.00217
F30 -0.00141 0.00046 0.00189
F31 -0.00312 0.00145 0.00165
F32 0.00059 -0.00174 0.00081
F33 0.00105 0.00023 -0.00222
F34 -0.00061 -0.00136 0.00068
F35 0.00044 0.00004 0.00244
F36 0.00019 -0.00003 -0.00108
K1 0.00623 0.00179 0.00574
Zn1 -0.00303 -0.00510 0.00433
Zn2 0.00095 -0.00019 -0.00400
Zn3 0.00300 -0.00251 0.00359
Zn4 -0.00134 -0.00195 -0.00361
Zn5 0.00637 -0.00784 0.05816
Zn6 0.00029 -0.00029 -0.00560
Zn7 0.00107 -0.00018 0.00148
Zn8 0.00035 0.00179 -0.00113
Zn9 0.00211 0.00596 0.00339
Zn10 0.00036 0.00051 -0.00619
Zn11 -0.00342 0.00164 0.00359
Zn12 0.00112 0.00059 -0.00287
Ag1 0.00006 -0.00060 0.00082
Ag2 -0.00150 0.00138 -0.00421
Ag3 0.00162 -0.00040 -0.00367
Ag4 0.00392 -0.00575 0.00701
Ag5 -0.00019 0.00041 -0.00301
Ag6 -0.00118 -0.00010 -0.00090
Au1 -0.00215 -0.00129 0.00178
Au2 -0.05250 0.02423 0.05865
Au3 -0.00073 0.00171 0.00200
Tl1 0.00216 0.00294 -0.00276
Tl2 -0.00098 -0.00352 -0.00445

F16 moved by 0.00058 0.00371 -0.01452
F1 0.00108 -0.00315 0.00607
F2 0.00020 -0.00046 -0.00031
F3 -0.00141 -0.00021 -0.00088
F4 0.00120 0.00149 0.00585
F5 0.00011 0.00003 0.00107
F6 0.00048 -0.00140 -0.00168
F7 -0.00171 0.00035 -0.00259
F8 0.00121 -0.00082 -0.00280
F9 -0.00002 -0.00142 -0.00239
F10 -0.00128 -0.00074 -0.00961
F11 0.00022 0.00013 -0.00085
F12 0.00417 -0.01691 -0.00835
F13 0.00119 0.00104 0.00533
F14 -0.00079 0.00047 0.00040
F15 -0.00011 0.00026 0.00035
F16 -0.03547 0.00950 0.13425
F17 -0.01623 -0.00506 -0.00251
F18 -0.00004 0.00012 -0.00118
F19 -0.00404 -0.00032 0.01037
F20 0.00190 -0.00023 -0.00284
F21 0.00023 0.00132 -0.00257
F22 0.00005 -0.00065 -0.00232
F23 -0.00002 0.00071 -0.00138
F24 0.01538 0.00846 -0.00853
F25 -0.00055 0.00083 0.00422
F26 -0.00094 0.00019 0.00156
F27 -0.00184 -0.00020 -0.00028
F28 -0.00082 0.00215 0.00581
F29 -0.00651 0.01626 -0.00205
F30 -0.00032 0.00095 -0.00177
F31 0.00071 -0.00055 -0.00192
F32 0.00091 0.00014 -0.00286
F33 0.00109 0.00024 -0.00347
F34 0.00121 0.00075 -0.00323
F35 -0.00043 -0.00060 -0.00039
F36 0.00059 0.00041 0.00034
K1 -0.00651 -0.00202 -0.00553
Zn1 0.00233 0.00577 -0.00245
Zn2 -0.00071 0.00118 0.00327
Zn3 -0.00295 0.00286 -0.00272
Zn4 0.00035 0.00137 0.00433
Zn5 -0.00436 0.00730 -0.04979
Zn6 -0.00006 -0.00032 0.00094
Zn7 -0.00199 0.00012 -0.00345
Zn8 0.00054 0.00109 0.00482
Zn9 -0.00205 -0.00757 -0.00071
Zn10 0.00046 -0.00007 0.00135
Zn11 0.00274 -0.00249 -0.00155
Zn12 -0.00028 -0.00238 0.00603
Ag1 -0.00037 -0.00188 -0.00193
Ag2 -0.00266 0.00118 0.00091
Ag3 0.00267 -0.00034 0.00012
Ag4 -0.00340 0.00863 -0.00528
Ag5 0.00052 -0.00074 0.00091
Ag6 -0.00089 0.00005 0.00190
Au1 0.00199 0.00155 -0.00160
Au2 0.05504 -0.02534 -0.06042
Au3 0.00106 -0.00217 -0.00172
Tl1 0.00154 0.00301 0.00121
Tl2 -0.00247 -0.00186 0.00250

F17 moved by 0.01500 -0.00001 0.00004
F1 0.01463 0.00876 -0.00743
F2 0.00030 -0.00036 0.00241
F3 -0.00134 -0.00032 0.00101
F4 0.00057 -0.00393 0.00599
F5 -0.00090 0.00351 -0.00034
F6 0.00018 -0.00057 0.00004
F7 -0.00231 0.00077 -0.00075
F8 -0.00129 -0.00153 -0.00569
F9 0.01331 0.00903 0.00975
F10 0.00063 -0.00027 -0.00119
F11 0.00014 0.00003 0.00044
F12 0.02526 -0.01626 -0.00469
F13 0.00007 -0.01174 -0.00566
F14 -0.00062 0.00059 0.00229
F15 0.00029 0.00039 0.00277
F16 0.00782 0.00122 0.01746
F17 -0.15321 0.02489 -0.00079
F18 -0.00007 0.00002 -0.00004
F19 -0.00205 0.00124 -0.00046
F20 0.00582 0.00375 -0.01580
F21 -0.00180 -0.01122 0.00679
F22 0.00027 -0.00032 -0.00154
F23 0.00038 0.00023 0.00021
F24 0.00347 -0.00032 -0.00041
F25 0.00007 -0.00056 0.00089
F26 -0.00111 -0.00017 0.00327
F27 -0.00192 -0.00052 0.00203
F28 0.00209 -0.00020 0.00022
F29 -0.00078 0.01084 0.00043
F30 -0.00106 0.00062 0.00004
F31 -0.00139 0.00060 -0.00009
F32 0.00123 -0.00019 -0.00107
F33 0.00147 -0.00038 -0.00326
F34 0.00002 -0.00034 -0.00126
F35 0.00004 -0.00036 0.00106
F36 0.00090 -0.00154 -0.00028
K1 -0.00167 0.00021 0.00123
Zn1 0.01172 -0.01147 -0.00024
Zn2 0.00022 0.00055 -0.00035
Zn3 -0.00963 -0.00384 -0.00066
Zn4 -0.00066 -0.00046 0.00026
Zn5 0.04063 0.01572 -0.00348
Zn6 -0.00006 -0.00040 -0.00248
Zn7 0.04386 -0.01761 0.00256
Zn8 0.00069 0.00155 0.00202
Zn9 -0.00228 -0.00254 0.00125
Zn10 0.00041 0.00029 -0.00227
Zn11 0.00392 0.00352 0.00096
Zn12 0.00041 -0.00088 0.00166
Ag1 -0.00045 -0.00015 -0.00005
Ag2 -0.00393 0.00143 -0.00161
Ag3 0.00465 -0.00048 -0.00245
Ag4 -0.00151 0.00181 0.00066
Ag5 0.00140 -0.00099 -0.00065
Ag6 -0.00064 -0.00080 0.00001
Au1 0.00228 -0.00062 -0.00047
Au2 0.00401 -0.00193 -0.00227
Au3 0.00011 -0.00041 0.00001
Tl1 0.00135 0.00394 -0.00097
Tl2 -0.00401 -0.00179 0.00101

F17 moved by -0.01500 0.00001 -0.00004
F1 -0.01459 -0.00897 0.00962
F2 0.00004 -0.00069 0.00245
F3 -0.00176 0.00032 0.00106
F4 0.00215 0.00248 -0.00665
F5 0.00084 -0.00377 -0.00035
F6 0.00019 -0.00078 -0.00012
F7 -0.00229 0.00071 0.00031
F8 0.00449 0.00120 0.00295
F9 -0.01316 -0.00964 -0.01213
F10 0.00025 -0.00037 -0.00191
F11 -0.00002 0.00008 0.00086
F12 -0.02453 0.01568 0.00407
F13 -0.00011 0.01276 0.00803
F14 -0.00059 0.00070 0.00225
F15 -0.00100 0.00011 0.00169
F16 -0.00532 -0.00324 -0.01673
F17 0.15195 -0.01920 -0.00074
F18 0.00004 -0.00018 0.00005
F19 -0.00157 0.00090 0.00006
F20 -0.00165 -0.00410 0.01428
F21 0.00176 0.01187 -0.00981
F22 0.00010 -0.00026 -0.00130
F23 -0.00005 0.00030 0.00028
F24 -0.00402 0.00010 -0.00041
F25 -0.00033 0.00068 -0.00043
F26 -0.00082 0.00011 0.00438
F27 -0.00163 -0.00001 0.00135
F28 0.00066 -0.00024 0.00023
F29 0.00123 -0.01044 -0.00041
F30 -0.00067 0.00077 0.00007
F31 -0.00101 0.00031 -0.00022
F32 0.00027 -0.00141 -0.00101
F33 0.00067 0.00087 -0.00243
F34 0.00057 -0.00027 -0.00130
F35 -0.00003 -0.00021 0.00099
F36 -0.00010 0.00190 -0.00045
K1 0.00147 -0.00039 -0.00103
Zn1 -0.01233 0.01251 0.00211
Zn2 0.00001 0.00044 -0.00040
Zn3 0.00970 0.00408 0.00148
Zn4 -0.00033 -0.00013 0.00049
Zn5 -0.04458 -0.01803 0.00587
Zn6 0.00029 -0.00022 -0.00213
Zn7 -0.03973 0.01495 -0.00402
Zn8 0.00020 0.00132 0.00169
Zn9 0.00231 0.00089 0.00139
Zn10 0.00042 0.00016 -0.00253
Zn11 -0.00456 -0.00440 0.00103
Zn12 0.00042 -0.00091 0.00153
Ag1 0.00014 -0.00233 -0.00104
Ag2 -0.00023 0.00113 -0.00167
Ag3 -0.00034 -0.00028 -0.00106
Ag4 0.00222 0.00062 0.00125
Ag5 -0.00107 0.00067 -0.00143
Ag6 -0.00141 0.00076 0.00100
Au1 -0.00240 0.00090 0.00063
Au2 -0.00334 0.00186 0.00158
Au3 0.00022 -0.00008 0.00025
Tl1 0.00233 0.00202 -0.00057
Tl2 0.00053 -0.00360 -0.00296

F17 moved by -0.00600 0.01375 0.00005
F1 -0.00663 -0.00772 0.00493
F2 0.00018 -0.00034 0.00247
F3 -0.00162 0.00029 0.00101
F4 -0.00113 0.00615 -0.01779
F5 0.00896 0.00846 -0.00044
F6 0.00028 -0.00046 0.00017
F7 -0.00214 0.00056 -0.00021
F8 0.00253 0.00565 0.01863
F9 -0.00520 -0.00827 -0.00599
F10 0.00059 -0.00072 -0.00129
F11 -0.00004 0.00026 0.00091
F12 -0.02383 0.00221 0.00334
F13 -0.00321 0.01471 0.00982
F14 -0.00079 0.00078 0.00291
F15 -0.00061 -0.00024 0.00231
F16 0.00106 -0.00355 -0.00113
F17 0.07961 -0.11507 -0.00369
F18 0.00009 -0.00013 -0.00013
F19 -0.00171 0.00104 0.00058
F20 0.00369 -0.00201 -0.00224
F21 -0.00234 0.01459 -0.01299
F22 0.00014 -0.00001 -0.00118
F23 0.00010 0.00013 0.00014
F24 -0.00186 -0.00029 -0.00059
F25 -0.00005 0.00220 -0.00009
F26 -0.00088 -0.00031 0.00357
F27 -0.00224 0.00029 0.00103
F28 0.00101 0.00084 0.00040
F29 0.00424 0.00689 0.00040
F30 -0.00085 0.00046 0.00001
F31 -0.00118 0.00063 -0.00028
F32 0.00095 0.00039 -0.00106
F33 0.00147 0.00256 -0.00239
F34 0.00023 -0.00031 -0.00202
F35 -0.00006 -0.00026 0.00107
F36 -0.00142 0.00390 -0.00022
K1 0.00076 0.00006 -0.00125
Zn1 -0.01475 0.05153 0.00555
Zn2 0.00015 0.00033 -0.00094
Zn3 0.00253 0.00184 0.00099
Zn4 -0.00054 -0.00060 0.00001
Zn5 -0.00286 0.00887 0.00096
Zn6 0.00015 -0.00035 -0.00235
Zn7 -0.03049 0.01968 -0.00350
Zn8 0.00038 0.00135 0.00193
Zn9 -0.00107 -0.00681 0.00141
Zn10 0.00041 0.00043 -0.00190
Zn11 -0.00046 -0.01021 0.00130
Zn12 0.00046 -0.00048 0.00183
Ag1 0.00068 -0.00366 -0.00082
Ag2 -0.00168 0.00130 -0.00078
Ag3 0.00116 0.00262 -0.00125
Ag4 0.00188 0.00173 0.00159
Ag5 -0.00062 -0.00079 -0.00003
Ag6 -0.00255 -0.00049 -0.00048
Au1 -0.00342 0.00170 0.00223
Au2 -0.00107 0.00098 -0.00047
Au3 0.00020 -0.00058 0.00011
Tl1 0.00328 0.00031 -0.00122
Tl2 0.00006 -0.00208 -0.00288

F17 moved by 0.00600 -0.01375 -0.00005
F1 0.00630 0.00732 -0.00249
F2 0.00016 -0.00070 0.00239
F3 -0.00149 -0.00030 0.00106
F4 0.00371 -0.00740 0.01660
F5 -0.00871 -0.00855 -0.00026
F6 0.00009 -0.00088 -0.00025
F7 -0.00245 0.00091 -0.00023
F8 0.00069 -0.00585 -0.02079
F9 0.00504 0.00746 0.00329
F10 0.00029 0.00008 -0.00180
F11 0.00016 -0.00016 0.00039
F12 0.02456 -0.00339 -0.00402
F13 0.00333 -0.01384 -0.00757
F14 -0.00043 0.00051 0.00165
F15 -0.00010 0.00074 0.00215
F16 0.00164 0.00158 0.00241
F17 -0.08267 0.11105 0.00218
F18 -0.00011 -0.00004 0.00015
F19 -0.00191 0.00110 -0.00099
F20 0.00055 0.00177 0.00033
F21 0.00245 -0.01413 0.01015
F22 0.00023 -0.00058 -0.00166
F23 0.00023 0.00040 0.00034
F24 0.00127 0.00006 -0.00024
F25 -0.00022 -0.00210 0.00055
F26 -0.00104 0.00025 0.00407
F27 -0.00131 -0.00082 0.00235
F28 0.00176 -0.00126 0.00004
F29 -0.00391 -0.00635 -0.00036
F30 -0.00088 0.00093 0.00009
F31 -0.00122 0.00028 -0.00003
F32 0.00056 -0.00196 -0.00101
F33 0.00067 -0.00209 -0.00330
F34 0.00036 -0.00030 -0.00055
F35 0.00007 -0.00030 0.00099
F36 0.00224 -0.00362 -0.00051
K1 -0.00097 -0.00026 0.00144
Zn1 0.01243 -0.04463 -0.00301
Zn2 0.00009 0.00066 0.00019
Zn3 -0.00249 -0.00145 -0.00017
Zn4 -0.00045 0.00000 0.00074
Zn5 0.00407 -0.00849 0.00078
Zn6 0.00008 -0.00026 -0.00226
Zn7 0.03299 -0.02072 0.00184
Zn8 0.00051 0.00152 0.00179
Zn9 0.00108 0.00506 0.00122
Zn10 0.00041 0.00003 -0.00291
Zn11 -0.00014 0.00939 0.00070
Zn12 0.00038 -0.00131 0.00136
Ag1 -0.00098 0.00117 -0.00025
Ag2 -0.00250 0.00125 -0.00249
Ag3 0.00315 -0.00336 -0.00226
Ag4 -0.00115 0.00074 0.00030
Ag5 0.00097 0.00045 -0.00206
Ag6 0.00046 0.00044 0.00149
Au1 0.00323 -0.00138 -0.00203
Au2 0.00182 -0.00109 -0.00026
Au3 0.00013 0.00009 0.00015
Tl1 0.00042 0.00563 -0.00035
Tl2 -0.00351 -0.00328 0.00096

F17 moved by -0.00058 -0.00371 0.01452
F1 -0.00380 -0.00094 0.00008
F2 0.00017 -0.00062 0.00379
F3 -0.00168 0.00015 0.00224
F4 0.00427 -0.00652 0.00561
F5 -0.00217 -0.00286 -0.00226
F6 0.00023 -0.00048 0.00107
F7 -0.00308 0.00091 0.00161
F8 0.00068 0.00649 0.00170
F9 0.00484 0.00276 -0.00114
F10 0.00066 -0.00030 -0.00006
F11 -0.00001 0.00016 0.00179
F12 0.00055 0.00255 -0.00394
F13 -0.00042 0.00205 -0.00124
F14 -0.00062 0.00089 0.00388
F15 -0.00011 0.00036 0.00382
F16 0.00593 0.00076 0.00150
F17 0.00003 0.02497 -0.03411
F18 -0.00011 -0.00027 0.00132
F19 -0.00249 0.00161 0.00141
F20 -0.00408 -0.00305 0.00744
F21 0.00305 -0.00819 0.00111
F22 0.00011 -0.00036 -0.00021
F23 0.00014 0.00019 0.00141
F24 -0.00037 -0.00017 -0.00194
F25 0.00008 -0.00045 -0.00137
F26 -0.00119 -0.00008 0.00580
F27 -0.00140 -0.00064 0.00353
F28 0.00180 -0.00075 -0.00123
F29 -0.00066 -0.00305 -0.00220
F30 -0.00090 0.00070 0.00124
F31 -0.00173 0.00062 0.00115
F32 0.00049 -0.00136 -0.00203
F33 0.00093 -0.00014 -0.00394
F34 0.00051 -0.00046 0.00056
F35 -0.00009 -0.00025 0.00208
F36 0.00086 -0.00049 -0.00182
K1 -0.00011 -0.00050 -0.00003
Zn1 -0.00003 -0.00434 0.00754
Zn2 0.00030 0.00038 -0.00316
Zn3 0.00103 -0.00021 0.00469
Zn4 -0.00072 -0.00051 -0.00204
Zn5 -0.01070 -0.00770 0.00888
Zn6 0.00016 -0.00037 -0.00508
Zn7 0.00828 -0.00596 0.00518
Zn8 0.00049 0.00163 -0.00094
Zn9 0.00056 0.00105 0.00419
Zn10 0.00057 0.00029 -0.00572
Zn11 -0.00081 0.00194 0.00512
Zn12 0.00032 -0.00070 -0.00116
Ag1 -0.00049 -0.00055 -0.00085
Ag2 -0.00165 0.00163 -0.00274
Ag3 0.00124 -0.00067 -0.00461
Ag4 -0.00030 0.00162 0.00027
Ag5 0.00023 0.00116 -0.00222
Ag6 -0.00156 -0.00064 -0.00005
Au1 0.00054 -0.00066 -0.00038
Au2 0.00085 0.00024 0.00000
Au3 0.00020 -0.00017 0.00018
Tl1 0.00185 0.00309 -0.00146
Tl2 -0.00074 -0.00374 -0.00218

F17 moved by 0.00058 0.00371 -0.01452
F1 0.00351 0.00049 0.00243
F2 0.00017 -0.00044 0.00106
F3 -0.00143 -0.00015 -0.00018
F4 -0.00172 0.00528 -0.00642
F5 0.00221 0.00260 0.00159
F6 0.00014 -0.00086 -0.00115
F7 -0.00149 0.00057 -0.00206
F8 0.00246 -0.00659 -0.00427
F9 -0.00492 -0.00357 -0.00162
F10 0.00021 -0.00034 -0.00303
F11 0.00013 -0.00005 -0.00049
F12 0.00090 -0.00373 0.00314
F13 0.00041 -0.00079 0.00377
F14 -0.00060 0.00041 0.00066
F15 -0.00059 0.00015 0.00063
F16 -0.00342 -0.00276 -0.00033
F17 -0.00104 -0.02375 0.03423
F18 0.00008 0.00011 -0.00131
F19 -0.00111 0.00051 -0.00183
F20 0.00808 0.00269 -0.00908
F21 -0.00291 0.00881 -0.00423
F22 0.00026 -0.00022 -0.00262
F23 0.00019 0.00034 -0.00092
F24 -0.00018 -0.00009 0.00111
F25 -0.00035 0.00055 0.00186
F26 -0.00074 0.00002 0.00184
F27 -0.00214 0.00010 -0.00015
F28 0.00094 0.00033 0.00170
F29 0.00109 0.00361 0.00222
F30 -0.00083 0.00069 -0.00114
F31 -0.00065 0.00029 -0.00146
F32 0.00101 -0.00024 -0.00006
F33 0.00122 0.00060 -0.00177
F34 0.00007 -0.00015 -0.00312
F35 0.00010 -0.00032 -0.00004
F36 -0.00007 0.00087 0.00109
K1 -0.00009 0.00031 0.00020
Zn1 -0.00055 0.00468 -0.00567
Zn2 -0.00007 0.00062 0.00241
Zn3 -0.00103 0.00059 -0.00389
Zn4 -0.00026 -0.00009 0.00279
Zn5 0.01175 0.00799 -0.00737
Zn6 0.00007 -0.00024 0.00047
Zn7 -0.00952 0.00609 -0.00743
Zn8 0.00041 0.00123 0.00466
Zn9 -0.00054 -0.00275 -0.00155
Zn10 0.00025 0.00017 0.00093
Zn11 0.00018 -0.00281 -0.00309
Zn12 0.00052 -0.00108 0.00436
Ag1 0.00019 -0.00195 -0.00026
Ag2 -0.00251 0.00093 -0.00053
Ag3 0.00305 -0.00008 0.00108
Ag4 0.00104 0.00083 0.00160
Ag5 0.00010 -0.00147 0.00014
Ag6 -0.00051 0.00060 0.00107
Au1 -0.00065 0.00097 0.00050
Au2 -0.00013 -0.00036 -0.00077
Au3 0.00013 -0.00033 0.00007
Tl1 0.00184 0.00286 -0.00007
Tl2 -0.00271 -0.00164 0.00028

F18 moved by 0.01500 -0.00001 0.00004
F1 -0.00043 -0.00030 0.00115
F2 0.00063 -0.00117 0.00199
F3 -0.00119 0.00039 0.00090
F4 0.00136 -0.00069 -0.00094
F5 -0.00012 -0.00015 -0.00040
F6 -0.00093 0.00962 0.00030
F7 -0.00316 -0.00286 0.00729
F8 0.00175 -0.00023 -0.00125
F9 0.00007 -0.00034 -0.00194
F10 0.00068 -0.00092 -0.00093
F11 0.00392 -0.00020 0.00075
F12 0.00077 -0.00060 -0.00041
F13 0.00008 0.00062 0.00117
F14 -0.00218 -0.01040 0.01020
F15 0.00312 0.00356 -0.01462
F16 0.00117 -0.00080 0.00064
F17 -0.00069 0.00065 -0.00023
F18 -0.15151 0.01969 0.00527
F19 -0.00116 0.00112 -0.00022
F20 0.00236 -0.00032 -0.00041
F21 -0.00006 0.00027 -0.00170
F22 0.00089 -0.01223 -0.00824
F23 0.02321 -0.01378 -0.00432
F24 -0.00018 -0.00017 -0.00047
F25 -0.00002 0.00005 0.00054
F26 0.01209 0.00917 0.01498
F27 -0.00427 -0.00212 -0.00322
F28 0.00108 -0.00020 -0.00006
F29 0.00017 0.00033 0.00009
F30 -0.00186 0.00455 0.00001
F31 0.00621 0.00344 0.01661
F32 0.00092 -0.00073 -0.00099
F33 0.00115 0.00026 -0.00279
F34 0.01493 0.00761 -0.01041
F35 0.00048 -0.00200 0.00117
F36 0.00045 0.00015 -0.00042
K1 -0.00023 0.00062 0.00042
Zn1 -0.00034 0.00041 0.00128
Zn2 -0.00205 -0.00116 -0.00045
Zn3 -0.00002 0.00017 0.00048
Zn4 0.00365 0.00376 0.00021
Zn5 0.00041 0.00007 0.00073
Zn6 0.04718 0.01918 -0.00893
Zn7 -0.00032 0.00004 -0.00076
Zn8 0.03718 -0.01327 0.00582
Zn9 0.00008 -0.00084 0.00136
Zn10 0.01300 -0.01450 -0.00445
Zn11 -0.00039 -0.00051 0.00096
Zn12 -0.00887 -0.00467 0.00064
Ag1 -0.00229 -0.00090 0.00065
Ag2 -0.00387 0.00210 -0.00010
Ag3 0.00463 -0.00041 -0.00222
Ag4 -0.00166 0.00160 0.00071
Ag5 0.00067 -0.00089 -0.00158
Ag6 -0.00012 -0.00091 0.00083
Au1 0.00262 -0.00069 -0.00074
Au2 0.00034 -0.00021 -0.00049
Au3 0.00357 -0.00174 -0.00158
Tl1 0.00145 0.00396 -0.00079
Tl2 -0.00439 -0.00244 -0.00107

F18 moved by -0.01500 0.00001 -0.00004
F1 0.00011 -0.00012 0.00130
F2 -0.00029 0.00009 0.00285
F3 -0.00191 -0.00038 0.00117
F4 0.00132 -0.00073 0.00018
F5 0.00018 -0.00008 -0.00029
F6 0.00128 -0.01088 -0.00038
F7 -0.00149 0.00436 -0.00782
F8 0.00142 -0.00001 -0.00128
F9 -0.00017 -0.00048 -0.00076
F10 0.00019 0.00026 -0.00215
F11 -0.00382 0.00026 0.00056
F12 0.00054 -0.00052 -0.00036
F13 -0.00008 0.00058 0.00131
F14 0.00103 0.01180 -0.00574
F15 -0.00384 -0.00302 0.01884
F16 0.00147 -0.00117 0.00048
F17 -0.00058 0.00049 -0.00008
F18 0.15137 -0.02439 -0.00369
F19 -0.00246 0.00103 -0.00020
F20 0.00183 0.00003 -0.00134
F21 0.00009 0.00050 -0.00142
F22 -0.00050 0.01183 0.00550
F23 -0.02236 0.01385 0.00466
F24 -0.00038 -0.00010 -0.00036
F25 -0.00025 0.00006 -0.00006
F26 -0.01426 -0.00943 -0.00765
F27 0.00067 0.00165 0.00678
F28 0.00168 -0.00023 0.00050
F29 0.00026 0.00017 -0.00006
F30 0.00027 -0.00312 0.00009
F31 -0.00845 -0.00244 -0.01655
F32 0.00058 -0.00087 -0.00109
F33 0.00100 0.00021 -0.00291
F34 -0.01471 -0.00841 0.00813
F35 -0.00049 0.00147 0.00088
F36 0.00034 0.00024 -0.00031
K1 0.00004 -0.00081 -0.00025
Zn1 -0.00034 0.00031 0.00054
Zn2 0.00228 0.00212 -0.00030
Zn3 0.00004 0.00020 0.00034
Zn4 -0.00464 -0.00435 0.00055
Zn5 0.00058 0.00014 0.00105
Zn6 -0.04200 -0.01720 0.00347
Zn7 -0.00062 -0.00008 -0.00126
Zn8 -0.04113 0.01871 -0.00275
Zn9 -0.00005 -0.00086 0.00129
Zn10 -0.01225 0.01452 -0.00042
Zn11 -0.00024 -0.00037 0.00104
Zn12 0.00966 0.00300 0.00254
Ag1 0.00198 -0.00160 -0.00178
Ag2 -0.00026 0.00047 -0.00315
Ag3 -0.00035 -0.00032 -0.00133
Ag4 0.00241 0.00087 0.00114
Ag5 -0.00036 0.00057 -0.00050
Ag6 -0.00195 0.00086 0.00019
Au1 -0.00280 0.00099 0.00091
Au2 0.00037 0.00012 -0.00023
Au3 -0.00320 0.00122 0.00182
Tl1 0.00227 0.00196 -0.00077
Tl2 0.00094 -0.00295 -0.00084

F18 moved by -0.00600 0.01375 0.00005
F1 -0.00028 -0.00006 0.00052
F2 0.00041 0.00175 0.00281
F3 -0.00115 0.00129 0.00106
F4 0.00158 -0.00097 -0.00035
F5 0.00003 -0.00033 -0.00037
F6 0.00426 0.00608 0.00017
F7 -0.00503 0.00748 -0.01872
F8 0.00118 0.00047 -0.00180
F9 -0.00017 -0.00067 -0.00164
F10 0.00052 0.00187 -0.00185
F11 -0.00171 -0.00003 0.00025
F12 0.00064 -0.00066 -0.00061
F13 -0.00006 0.00089 0.00153
F14 -0.00279 0.01457 -0.00876
F15 0.00121 -0.00254 0.00102
F16 0.00138 -0.00086 0.00039
F17 -0.00052 0.00053 -0.00030
F18 0.08149 -0.11221 -0.00241
F19 -0.00231 0.00221 -0.00002
F20 0.00231 -0.00045 -0.00087
F21 -0.00004 0.00052 -0.00085
F22 -0.00388 0.01380 0.00738
F23 -0.02120 0.00205 0.00389
F24 -0.00038 0.00001 -0.00031
F25 0.00004 -0.00032 0.00049
F26 -0.00595 -0.00793 -0.00088
F27 -0.00277 0.00456 0.02056
F28 0.00153 -0.00015 0.00097
F29 0.00030 0.00045 0.00022
F30 0.00900 0.01010 -0.00024
F31 -0.00139 -0.00188 -0.00152
F32 0.00055 -0.00062 -0.00089
F33 0.00114 0.00050 -0.00279
F34 -0.00635 -0.00763 0.00279
F35 -0.00185 0.00349 0.00113
F36 0.00031 0.00022 -0.00017
K1 0.00041 -0.00188 -0.00012
Zn1 -0.00037 0.00049 0.00132
Zn2 -0.00100 -0.00561 -0.00030
Zn3 0.00010 0.00054 0.00066
Zn4 -0.00064 -0.01022 0.00081
Zn5 0.00048 0.00007 0.00096
Zn6 -0.00338 0.00806 -0.00216
Zn7 -0.00047 -0.00008 -0.00098
Zn8 -0.03149 0.02208 -0.00181
Zn9 0.00008 -0.00095 0.00067
Zn10 -0.01421 0.04806 0.00332
Zn11 -0.00043 -0.00071 0.00053
Zn12 0.00242 0.00095 0.00208
Ag1 0.00095 -0.00090 -0.00210
Ag2 -0.00052 0.00171 -0.00324
Ag3 0.00103 0.00204 -0.00149
Ag4 0.00211 0.00204 0.00161
Ag5 -0.00116 -0.00043 -0.00187
Ag6 -0.00177 -0.00069 0.00146
Au1 -0.00384 0.00184 0.00246
Au2 0.00047 -0.00043 -0.00042
Au3 -0.00116 0.00070 0.00005
Tl1 0.00320 0.00036 -0.00154
Tl2 -0.00088 -0.00254 0.00027

F18 moved by 0.00600 -0.01375 -0.00005
F1 -0.00004 -0.00035 0.00194
F2 -0.00007 -0.00280 0.00204
F3 -0.00196 -0.00130 0.00101
F4 0.00108 -0.00045 -0.00042
F5 0.00003 0.00010 -0.00032
F6 -0.00378 -0.00745 -0.00026
F7 0.00054 -0.00618 0.01876
F8 0.00200 -0.00073 -0.00073
F9 0.00007 -0.00015 -0.00105
F10 0.00036 -0.00251 -0.00124
F11 0.00186 0.00009 0.00106
F12 0.00067 -0.00046 -0.00016
F13 0.00006 0.00030 0.00094
F14 0.00150 -0.01300 0.01304
F15 -0.00198 0.00300 0.00365
F16 0.00125 -0.00111 0.00072
F17 -0.00075 0.00061 -0.00001
F18 -0.07993 0.11739 0.00376
F19 -0.00131 -0.00009 -0.00039
F20 0.00187 0.00016 -0.00087
F21 0.00007 0.00025 -0.00228
F22 0.00411 -0.01405 -0.00999
F23 0.02202 -0.00144 -0.00350
F24 -0.00017 -0.00028 -0.00051
F25 -0.00031 0.00043 -0.00003
F26 0.00408 0.00787 0.00853
F27 -0.00078 -0.00513 -0.01753
F28 0.00123 -0.00029 -0.00052
F29 0.00012 0.00005 -0.00019
F30 -0.01094 -0.00887 0.00035
F31 -0.00107 0.00278 0.00104
F32 0.00096 -0.00097 -0.00119
F33 0.00101 -0.00004 -0.00291
F34 0.00695 0.00700 -0.00534
F35 0.00182 -0.00395 0.00091
F36 0.00047 0.00016 -0.00057
K1 -0.00060 0.00169 0.00028
Zn1 -0.00030 0.00023 0.00049
Zn2 0.00124 0.00666 -0.00044
Zn3 -0.00009 -0.00018 0.00016
Zn4 -0.00039 0.00957 -0.00005
Zn5 0.00050 0.00014 0.00081
Zn6 0.00337 -0.00886 -0.00242
Zn7 -0.00047 0.00004 -0.00105
Zn8 0.02898 -0.01816 0.00510
Zn9 -0.00005 -0.00074 0.00197
Zn10 0.01695 -0.05400 -0.00908
Zn11 -0.00020 -0.00016 0.00148
Zn12 -0.00160 -0.00277 0.00111
Ag1 -0.00123 -0.00158 0.00100
Ag2 -0.00364 0.00083 -0.00003
Ag3 0.00325 -0.00278 -0.00207
Ag4 -0.00139 0.00039 0.00027
Ag5 0.00151 0.00010 -0.00021
Ag6 -0.00031 0.00066 -0.00045
Au1 0.00375 -0.00157 -0.00232
Au2 0.00024 0.00034 -0.00030
Au3 0.00145 -0.00118 0.00023
Tl1 0.00049 0.00559 0.00002
Tl2 -0.00255 -0.00283 -0.00220

F18 moved by -0.00058 -0.00371 0.01452
F1 0.00019 -0.00047 0.00307
F2 0.00001 -0.00081 0.00148
F3 -0.00188 -0.00039 0.00015
F4 0.00045 -0.00051 0.00150
F5 -0.00001 -0.00013 0.00085
F6 -0.00076 -0.00442 -0.00217
F7 0.00140 -0.00595 0.00616
F8 0.00166 -0.00054 0.00064
F9 -0.00022 -0.00049 0.00067
F10 0.00055 -0.00087 -0.00312
F11 0.00000 -0.00007 -0.00068
F12 0.00061 -0.00061 0.00088
F13 -0.00001 0.00065 0.00238
F14 0.00194 -0.00738 0.00486
F15 -0.00736 -0.00261 0.01296
F16 0.00071 -0.00079 0.00182
F17 -0.00070 0.00039 0.00117
F18 0.00464 0.02644 -0.03874
F19 -0.00126 0.00061 -0.00175
F20 0.00232 0.00004 0.00059
F21 -0.00002 0.00062 0.00005
F22 -0.00014 0.00101 -0.00411
F23 -0.00045 0.00332 -0.00305
F24 -0.00033 -0.00003 0.00054
F25 0.00001 0.00006 0.00173
F26 0.00411 0.00324 0.00460
F27 -0.00303 0.00530 0.00521
F28 0.00059 0.00029 0.00189
F29 0.00027 0.00046 0.00115
F30 -0.00315 -0.00208 -0.00193
F31 0.00304 0.00205 -0.00038
F32 0.00063 -0.00080 0.00010
F33 0.00108 0.00010 -0.00147
F34 -0.00320 -0.00079 -0.00260
F35 0.00053 -0.00098 -0.00038
F36 0.00028 0.00022 0.00077
K1 -0.00031 0.00043 -0.00003
Zn1 -0.00017 0.00043 -0.00254
Zn2 0.00077 0.00237 0.00244
Zn3 -0.00012 0.00040 -0.00238
Zn4 -0.00107 0.00212 0.00431
Zn5 0.00056 0.00004 -0.00182
Zn6 -0.01327 -0.00921 0.00658
Zn7 -0.00043 0.00017 -0.00378
Zn8 0.00959 -0.00472 0.00852
Zn9 0.00021 -0.00100 -0.00144
Zn10 0.00053 -0.00315 0.00401
Zn11 -0.00057 -0.00065 -0.00143
Zn12 0.00156 -0.00146 0.00584
Ag1 -0.00025 -0.00172 -0.00066
Ag2 -0.00118 0.00037 -0.00244
Ag3 0.00109 -0.00060 -0.00490
Ag4 -0.00041 0.00141 0.00032
Ag5 -0.00029 -0.00073 -0.00159
Ag6 -0.00089 0.00134 -0.00063
Au1 0.00044 -0.00093 0.00003
Au2 0.00037 0.00005 -0.00025
Au3 0.00044 0.00037 0.00104
Tl1 0.00196 0.00298 -0.00161
Tl2 -0.00109 -0.00233 -0.00242

F18 moved by 0.00058 0.00371 -0.01452
F1 -0.00050 0.00006 -0.00061
F2 0.00033 -0.00022 0.00339
F3 -0.00123 0.00039 0.00194
F4 0.00219 -0.00091 -0.00224
F5 0.00007 -0.00009 -0.00154
F6 0.00114 0.00303 0.00210
F7 -0.00584 0.00720 -0.00654
F8 0.00152 0.00030 -0.00317
F9 0.00012 -0.00033 -0.00337
F10 0.00033 0.00024 0.00000
F11 0.00011 0.00017 0.00199
F12 0.00069 -0.00051 -0.00165
F13 0.00001 0.00054 0.00009
F14 -0.00324 0.00880 -0.00032
F15 0.00689 0.00320 -0.00868
F16 0.00191 -0.00117 -0.00071
F17 -0.00057 0.00074 -0.00147
F18 -0.00508 -0.02675 0.03826
F19 -0.00234 0.00151 0.00131
F20 0.00186 -0.00034 -0.00232
F21 0.00005 0.00014 -0.00317
F22 0.00052 -0.00165 0.00122
F23 0.00066 -0.00274 0.00357
F24 -0.00022 -0.00024 -0.00136
F25 -0.00027 0.00005 -0.00126
F26 -0.00607 -0.00330 0.00309
F27 -0.00048 -0.00596 -0.00179
F28 0.00215 -0.00071 -0.00143
F29 0.00016 0.00004 -0.00112
F30 0.00145 0.00351 0.00201
F31 -0.00533 -0.00111 -0.00001
F32 0.00087 -0.00079 -0.00217
F33 0.00107 0.00037 -0.00423
F34 0.00376 0.00021 -0.00001
F35 -0.00052 0.00042 0.00243
F36 0.00050 0.00017 -0.00150
K1 0.00012 -0.00061 0.00022
Zn1 -0.00050 0.00028 0.00434
Zn2 -0.00053 -0.00138 -0.00318
Zn3 0.00013 -0.00004 0.00319
Zn4 0.00008 -0.00271 -0.00357
Zn5 0.00043 0.00018 0.00358
Zn6 0.01356 0.00856 -0.01090
Zn7 -0.00052 -0.00020 0.00175
Zn8 -0.00844 0.00743 -0.00456
Zn9 -0.00018 -0.00070 0.00406
Zn10 0.00017 0.00404 -0.00879
Zn11 -0.00007 -0.00022 0.00342
Zn12 -0.00071 -0.00035 -0.00264
Ag1 -0.00006 -0.00078 -0.00043
Ag2 -0.00298 0.00219 -0.00085
Ag3 0.00320 -0.00013 0.00137
Ag4 0.00113 0.00104 0.00157
Ag5 0.00063 0.00041 -0.00050
Ag6 -0.00118 -0.00140 0.00164
Au1 -0.00063 0.00118 0.00021
Au2 0.00034 -0.00013 -0.00045
Au3 -0.00011 -0.00082 -0.00072
Tl1 0.00174 0.00296 0.00006
Tl2 -0.00237 -0.00305 0.00048

F19 moved by 0.01500 -0.00001 0.00004
F1 -0.00068 0.00077 0.00151
F2 0.00064 -0.00044 0.00258
F3 -0.00219 0.00006 0.00029
F4 0.00437 -0.00217 -0.00259
F5 -0.00011 -0.00012 -0.00095
F6 0.00672 0.00200 0.00525
F7 -0.00568 0.00419 0.00300
F8 0.00167 -0.00020 -0.00173
F9 -0.00013 -0.00038 -0.00161
F10 0.00402 -0.00064 0.00072
F11 -0.00203 -0.00278 -0.00226
F12 0.00099 -0.00070 -0.00082
F13 -0.00320 0.00274 0.00233
F14 0.00004 0.00051 0.00127
F15 -0.00053 0.00033 0.00228
F16 -0.01055 0.00241 0.00363
F17 -0.00087 0.00058 -0.00087
F18 0.00064 -0.00035 0.00051
F19 -0.12735 0.04064 0.03691
F20 0.00218 -0.00021 -0.00130
F21 -0.00008 0.00045 -0.00172
F22 0.00989 -0.00396 -0.00538
F23 0.00024 0.00039 0.00051
F24 0.00005 -0.00024 -0.00043
F25 -0.00095 -0.00046 0.00061
F26 -0.00090 -0.00039 0.00366
F27 -0.00194 0.00001 0.00136
F28 0.00651 -0.00169 -0.00122
F29 0.00029 0.00052 -0.00090
F30 -0.00202 -0.00129 0.00205
F31 -0.00576 0.00315 0.00189
F32 0.00090 -0.00079 -0.00144
F33 0.00097 0.00026 -0.00318
F34 0.00049 -0.00233 -0.00131
F35 0.00410 0.00422 -0.00533
F36 0.00067 -0.00003 -0.00072
K1 0.01160 0.00369 0.00559
Zn1 -0.00057 0.00059 0.00229
Zn2 0.00821 -0.00291 0.02008
Zn3 0.00032 0.00000 0.00081
Zn4 -0.00623 -0.00096 0.00159
Zn5 -0.00009 0.00018 0.00173
Zn6 0.00190 -0.00109 -0.00374
Zn7 0.00010 -0.00050 -0.00107
Zn8 -0.00086 0.00462 0.00365
Zn9 -0.00049 -0.00057 0.00218
Zn10 0.00151 -0.00273 -0.00277
Zn11 0.00044 -0.00053 0.00103
Zn12 0.00002 -0.00002 0.00080
Ag1 0.00001 -0.00027 -0.00170
Ag2 -0.00216 0.00126 -0.00145
Ag3 0.00214 -0.00038 -0.00150
Ag4 0.00017 0.00135 0.00083
Ag5 0.00027 -0.00023 -0.00083
Ag6 -0.00103 -0.00001 0.00067
Au1 0.00030 -0.00219 -0.00099
Au2 0.10257 -0.04631 -0.06331
Au3 0.00159 0.00249 -0.00060
Tl1 0.00161 0.00296 0.00028
Tl2 -0.00176 -0.00251 -0.00015

F19 moved by -0.01500 0.00001 -0.00004
F1 0.00035 -0.00116 0.00096
F2 -0.00030 -0.00061 0.00228
F3 -0.00092 -0.00006 0.00179
F4 -0.00170 0.00076 0.00181
F5 0.00018 -0.00011 0.00025
F6 -0.00638 -0.00338 -0.00548
F7 0.00108 -0.00269 -0.00346
F8 0.00151 -0.00005 -0.00079
F9 0.00003 -0.00043 -0.00108
F10 -0.00314 0.00002 -0.00388
F11 0.00207 0.00304 0.00365
F12 0.00032 -0.00040 0.00007
F13 0.00318 -0.00156 0.00017
F14 -0.00126 0.00078 0.00328
F15 -0.00016 0.00017 0.00219
F16 0.01316 -0.00414 -0.00210
F17 -0.00039 0.00056 0.00056
F18 -0.00065 0.00018 -0.00051
F19 0.12742 -0.04193 -0.04260
F20 0.00200 -0.00008 -0.00042
F21 0.00011 0.00031 -0.00139
F22 -0.00920 0.00321 0.00240
F23 0.00009 0.00015 -0.00002
F24 -0.00062 -0.00004 -0.00037
F25 0.00068 0.00057 -0.00015
F26 -0.00103 0.00033 0.00400
F27 -0.00162 -0.00055 0.00203
F28 -0.00373 0.00123 0.00168
F29 0.00014 -0.00004 0.00094
F30 0.00035 0.00258 -0.00192
F31 0.00339 -0.00224 -0.00222
F32 0.00060 -0.00080 -0.00062
F33 0.00118 0.00021 -0.00251
F34 0.00010 0.00172 -0.00127
F35 -0.00417 -0.00476 0.00728
F36 0.00012 0.00041 -0.00001
K1 -0.01093 -0.00353 -0.00487
Zn1 -0.00011 0.00011 -0.00048
Zn2 -0.00766 0.00390 -0.02063
Zn3 -0.00030 0.00034 -0.00001
Zn4 0.00520 0.00035 -0.00079
Zn5 0.00105 0.00004 -0.00005
Zn6 -0.00171 0.00043 -0.00089
Zn7 -0.00103 0.00046 -0.00098
Zn8 0.00179 -0.00172 0.00010
Zn9 0.00051 -0.00111 0.00044
Zn10 -0.00066 0.00320 -0.00202
Zn11 -0.00107 -0.00033 0.00097
Zn12 0.00078 -0.00176 0.00240
Ag1 -0.00031 -0.00224 0.00064
Ag2 -0.00200 0.00130 -0.00183
Ag3 0.00215 -0.00036 -0.00204
Ag4 0.00057 0.00105 0.00108
Ag5 0.00006 -0.00009 -0.00127
Ag6 -0.00105 -0.00004 0.00033
Au1 -0.00044 0.00245 0.00116
Au2 -0.10675 0.04923 0.06696
Au3 -0.00130 -0.00297 0.00089
Tl1 0.00210 0.00298 -0.00184
Tl2 -0.00169 -0.00288 -0.00180

F19 moved by -0.00600 0.01375 0.00005
F1 0.00035 -0.00047 0.00159
F2 -0.00012 -0.00087 0.00199
F3 -0.00129 -0.00069 0.00160
F4 -0.00178 0.00094 0.00182
F5 0.00026 0.00008 0.00013
F6 -0.00006 -0.00319 -0.00083
F7 0.00142 0.00112 -0.00233
F8 0.00153 -0.00013 -0.00086
F9 0.00007 -0.00034 -0.00097
F10 -0.00209 0.00001 -0.00378
F11 -0.00011 0.00537 0.00810
F12 0.00029 -0.00027 -0.00001
F13 0.00268 -0.00310 -0.00027
F14 -0.00103 0.00044 0.00341
F15 -0.00007 0.00041 0.00274
F16 0.00886 -0.01145 -0.00150
F17 -0.00038 0.00061 0.00068
F18 -0.00023 0.00119 -0.00033
F19 0.08907 -0.06863 -0.03997
F20 0.00197 -0.00001 -0.00050
F21 0.00007 0.00032 -0.00158
F22 -0.00876 0.00051 0.00287
F23 0.00041 0.00119 0.00012
F24 -0.00064 -0.00025 -0.00021
F25 0.00118 0.00111 -0.00136
F26 -0.00115 0.00100 0.00407
F27 -0.00156 -0.00017 0.00135
F28 -0.00363 0.00075 0.00110
F29 0.00021 -0.00019 0.00060
F30 -0.00308 0.00719 -0.00475
F31 0.00804 0.00423 -0.00212
F32 0.00069 -0.00082 -0.00080
F33 0.00115 0.00014 -0.00286
F34 -0.00045 0.00321 -0.00025
F35 0.00136 -0.00271 0.00088
F36 0.00008 0.00040 -0.00033
K1 0.00060 0.00123 0.00062
Zn1 -0.00002 -0.00013 -0.00037
Zn2 -0.00510 0.00704 -0.01865
Zn3 -0.00057 -0.00033 0.00021
Zn4 0.00155 0.00267 -0.00049
Zn5 0.00088 0.00012 -0.00025
Zn6 -0.00286 -0.00204 -0.00367
Zn7 -0.00076 0.00065 -0.00129
Zn8 0.00294 -0.00193 -0.00032
Zn9 0.00040 -0.00087 0.00101
Zn10 -0.00146 -0.00074 -0.00025
Zn11 -0.00097 0.00010 0.00171
Zn12 0.00197 -0.00314 0.00225
Ag1 -0.00247 0.00363 -0.00184
Ag2 -0.00206 0.00113 -0.00178
Ag3 0.00213 -0.00052 -0.00202
Ag4 0.00034 -0.00067 0.00121
Ag5 0.00016 -0.00011 -0.00097
Ag6 -0.00107 0.00012 0.00026
Au1 0.00111 0.00235 0.00022
Au2 -0.08645 0.05525 0.05817
Au3 -0.00196 -0.00102 0.00192
Tl1 0.00190 0.00318 -0.00098
Tl2 -0.00156 -0.00285 -0.00214

F19 moved by 0.00600 -0.01375 -0.00005
F1 -0.00067 0.00006 0.00085
F2 0.00046 -0.00019 0.00287
F3 -0.00181 0.00070 0.00048
F4 0.00446 -0.00234 -0.00262
F5 -0.00020 -0.00031 -0.00082
F6 0.00059 0.00191 0.00079
F7 -0.00601 0.00037 0.00189
F8 0.00165 -0.00011 -0.00166
F9 -0.00017 -0.00047 -0.00172
F10 0.00295 -0.00065 0.00065
F11 0.00018 -0.00521 -0.00696
F12 0.00103 -0.00083 -0.00075
F13 -0.00270 0.00437 0.00278
F14 -0.00018 0.00086 0.00114
F15 -0.00063 0.00010 0.00173
F16 -0.00651 0.00938 0.00298
F17 -0.00088 0.00054 -0.00098
F18 0.00021 -0.00136 0.00034
F19 -0.08883 0.07038 0.03572
F20 0.00221 -0.00028 -0.00122
F21 -0.00004 0.00044 -0.00153
F22 0.00940 -0.00109 -0.00585
F23 -0.00009 -0.00067 0.00036
F24 0.00007 -0.00003 -0.00060
F25 -0.00147 -0.00104 0.00188
F26 -0.00078 -0.00106 0.00357
F27 -0.00199 -0.00038 0.00205
F28 0.00643 -0.00119 -0.00063
F29 0.00022 0.00069 -0.00057
F30 0.00133 -0.00574 0.00472
F31 -0.01060 -0.00345 0.00175
F32 0.00081 -0.00077 -0.00126
F33 0.00099 0.00034 -0.00282
F34 0.00106 -0.00389 -0.00236
F35 -0.00150 0.00207 0.00127
F36 0.00071 -0.00002 -0.00039
K1 -0.00087 -0.00148 -0.00047
Zn1 -0.00066 0.00084 0.00218
Zn2 0.00544 -0.00636 0.01804
Zn3 0.00060 0.00070 0.00059
Zn4 -0.00255 -0.00330 0.00127
Zn5 0.00009 0.00011 0.00197
Zn6 0.00310 0.00138 -0.00091
Zn7 -0.00018 -0.00070 -0.00075
Zn8 -0.00206 0.00481 0.00409
Zn9 -0.00038 -0.00081 0.00161
Zn10 0.00228 0.00126 -0.00456
Zn11 0.00034 -0.00098 0.00026
Zn12 -0.00114 0.00140 0.00095
Ag1 0.00248 -0.00681 0.00119
Ag2 -0.00210 0.00143 -0.00150
Ag3 0.00216 -0.00022 -0.00152
Ag4 0.00040 0.00313 0.00069
Ag5 0.00017 -0.00021 -0.00113
Ag6 -0.00101 -0.00017 0.00074
Au1 -0.00128 -0.00206 -0.00005
Au2 0.08322 -0.05384 -0.05568
Au3 0.00233 0.00055 -0.00168
Tl1 0.00180 0.00276 -0.00059
Tl2 -0.00189 -0.00254 0.00021

F19 moved by -0.00058 -0.00371 0.01452
F1 -0.00001 0.00016 0.00215
F2 0.00008 -0.00132 0.00335
F3 -0.00151 0.00000 0.00262
F4 -0.00069 0.00035 0.00149
F5 0.00007 -0.00030 0.00084
F6 0.01552 0.00517 0.00214
F7 -0.00002 -0.00166 -0.00588
F8 0.00144 0.00002 0.00057
F9 0.00017 -0.00015 0.00051
F10 -0.00079 -0.00073 -0.00561
F11 -0.00356 0.01605 0.00847
F12 0.00048 -0.00066 0.00109
F13 0.00173 0.00088 0.00952
F14 -0.00059 0.00148 0.00336
F15 -0.00006 0.00080 0.00369
F16 0.00397 0.00016 -0.01007
F17 -0.00092 0.00127 0.00152
F18 -0.00005 -0.00019 -0.00145
F19 0.03325 -0.00960 -0.13756
F20 0.00190 0.00010 0.00102
F21 -0.00009 0.00019 0.00122
F22 -0.00109 0.00271 -0.00624
F23 0.00002 0.00007 -0.00063
F24 0.00023 0.00014 0.00082
F25 -0.00106 -0.00100 0.00217
F26 -0.00102 -0.00008 0.00445
F27 -0.00194 -0.00096 0.00338
F28 0.00074 0.00016 0.00253
F29 -0.00039 -0.00004 0.00188
F30 0.00542 -0.01523 0.00239
F31 -0.00097 -0.00157 -0.00629
F32 0.00057 -0.00098 0.00099
F33 0.00108 0.00006 -0.00060
F34 0.00068 -0.00102 -0.00522
F35 -0.01542 -0.00877 0.00975
F36 0.00057 -0.00021 0.00154
K1 0.00608 0.00167 0.00558
Zn1 -0.00020 0.00033 -0.00235
Zn2 0.00691 -0.00661 0.05526
Zn3 -0.00007 0.00049 -0.00254
Zn4 0.00086 -0.00030 0.00280
Zn5 0.00131 -0.00055 -0.00269
Zn6 -0.00245 -0.00565 0.00078
Zn7 -0.00125 -0.00167 -0.00497
Zn8 0.00336 -0.00117 0.00492
Zn9 0.00000 -0.00053 -0.00246
Zn10 0.00257 0.00679 -0.00027
Zn11 0.00035 0.00111 -0.00349
Zn12 -0.00261 0.00107 0.00422
Ag1 0.00345 -0.00846 0.00552
Ag2 -0.00186 0.00125 -0.00293
Ag3 0.00200 -0.00036 -0.00316
Ag4 0.00060 0.00182 0.00232
Ag5 -0.00012 0.00044 -0.00296
Ag6 -0.00154 -0.00016 -0.00137
Au1 -0.00092 0.00210 0.00194
Au2 -0.05401 0.02522 0.05869
Au3 -0.00193 -0.00171 0.00187
Tl1 0.00275 0.00304 -0.00432
Tl2 -0.00109 -0.00348 -0.00430

F19 moved by 0.00058 0.00371 -0.01452
F1 -0.00032 -0.00057 0.00028
F2 0.00026 0.00028 0.00150
F3 -0.00158 -0.00002 -0.00041
F4 0.00338 -0.00177 -0.00230
F5 -0.00001 0.00007 -0.00155
F6 -0.01542 -0.00665 -0.00223
F7 -0.00460 0.00315 0.00550
F8 0.00174 -0.00027 -0.00312
F9 -0.00027 -0.00067 -0.00323
F10 0.00169 0.00009 0.00259
F11 0.00375 -0.01628 -0.00729
F12 0.00083 -0.00045 -0.00187
F13 -0.00172 0.00035 -0.00687
F14 -0.00063 -0.00020 0.00119
F15 -0.00065 -0.00030 0.00076
F16 -0.00177 -0.00181 0.01120
F17 -0.00035 -0.00013 -0.00184
F18 0.00003 0.00003 0.00148
F19 -0.03372 0.00992 0.14307
F20 0.00228 -0.00040 -0.00277
F21 0.00012 0.00057 -0.00436
F22 0.00144 -0.00330 0.00348
F23 0.00031 0.00047 0.00113
F24 -0.00079 -0.00042 -0.00165
F25 0.00077 0.00109 -0.00171
F26 -0.00091 0.00002 0.00319
F27 -0.00161 0.00043 -0.00002
F28 0.00206 -0.00060 -0.00211
F29 0.00082 0.00053 -0.00186
F30 -0.00729 0.01703 -0.00237
F31 -0.00145 0.00251 0.00602
F32 0.00094 -0.00062 -0.00308
F33 0.00106 0.00041 -0.00512
F34 -0.00009 0.00042 0.00272
F35 0.01585 0.00842 -0.00792
F36 0.00022 0.00059 -0.00228
K1 -0.00618 -0.00182 -0.00543
Zn1 -0.00048 0.00038 0.00420
Zn2 -0.00794 0.00830 -0.06305
Zn3 0.00009 -0.00013 0.00338
Zn4 -0.00187 -0.00028 -0.00211
Zn5 -0.00033 0.00078 0.00444
Zn6 0.00270 0.00507 -0.00546
Zn7 0.00030 0.00162 0.00297
Zn8 -0.00250 0.00405 -0.00125
Zn9 0.00002 -0.00115 0.00514
Zn10 -0.00178 -0.00641 -0.00458
Zn11 -0.00097 -0.00197 0.00552
Zn12 0.00350 -0.00288 -0.00107
Ag1 -0.00356 0.00556 -0.00648
Ag2 -0.00230 0.00131 -0.00034
Ag3 0.00229 -0.00038 -0.00036
Ag4 0.00014 0.00061 -0.00043
Ag5 0.00045 -0.00077 0.00089
Ag6 -0.00053 0.00012 0.00240
Au1 0.00077 -0.00184 -0.00179
Au2 0.05290 -0.02430 -0.05832
Au3 0.00227 0.00124 -0.00162
Tl1 0.00094 0.00290 0.00281
Tl2 -0.00236 -0.00190 0.00240

F20 moved by 0.01500 -0.00001 0.00004
F1 0.00039 -0.00053 0.00139
F2 -0.00065 -0.00019 0.00186
F3 -0.00010 -0.00220 -0.00081
F4 0.00115 -0.00055 -0.00056
F5 0.00046 0.00050 -0.00031
F6 0.00044 -0.00067 -0.00026
F7 -0.00221 0.00071 -0.00019
F8 -0.00062 0.00727 -0.00307
F9 0.00253 -0.00059 -0.00154
F10 0.00038 -0.00038 -0.00168
F11 0.00002 0.00035 -0.00076
F12 -0.00079 -0.00435 0.00169
F13 0.00085 0.00065 0.00071
F14 -0.00160 0.00166 0.00270
F15 0.00131 -0.00067 0.00123
F16 0.00066 -0.00101 0.00073
F17 0.00303 0.00391 -0.00545
F18 0.00026 0.00028 0.00035
F19 -0.00172 0.00097 -0.00042
F20 -0.03964 0.00681 -0.01646
F21 0.00612 -0.00272 -0.00472
F22 0.00013 -0.00025 -0.00138
F23 0.00082 0.00056 -0.00018
F24 0.00937 0.00427 0.00918
F25 -0.00010 -0.00024 0.00030
F26 -0.00476 0.00002 0.00576
F27 0.00326 -0.00366 0.00553
F28 0.00114 0.00012 0.00076
F29 -0.00219 -0.00180 -0.00190
F30 -0.00104 0.00015 0.00024
F31 -0.00110 0.00047 -0.00035
F32 -0.00290 0.00710 -0.00086
F33 0.00149 -0.00167 -0.00238
F34 0.00018 -0.00017 -0.00107
F35 0.00001 -0.00083 0.00096
F36 0.00091 0.00064 -0.00037
K1 -0.00022 -0.00004 -0.00020
Zn1 0.00146 -0.00199 0.00233
Zn2 0.00006 0.00134 0.00078
Zn3 -0.00102 0.00080 -0.00002
Zn4 -0.00071 -0.00053 0.00050
Zn5 0.00673 -0.00037 0.00696
Zn6 -0.00084 -0.00074 -0.00160
Zn7 -0.00708 0.00085 0.00024
Zn8 0.00142 0.00051 0.00132
Zn9 0.00136 -0.00396 -0.00070
Zn10 -0.00035 0.00059 -0.00398
Zn11 -0.00087 0.00178 0.00255
Zn12 0.00139 -0.00053 0.00160
Ag1 -0.00017 -0.00129 -0.00050
Ag2 0.00469 0.00357 -0.00357
Ag3 0.01488 0.00457 0.00391
Ag4 0.00041 0.00126 0.00088
Ag5 0.00428 -0.01108 0.00498
Ag6 -0.00237 -0.00102 0.00001
Au1 -0.00012 0.00011 0.00018
Au2 0.00048 -0.00008 -0.00022
Au3 0.00031 -0.00029 0.00009
Tl1 0.00071 0.00282 -0.00093
Tl2 0.00002 -0.01028 -0.00330

F20 moved by -0.01500 0.00001 -0.00004
F1 -0.00070 0.00012 0.00105
F2 0.00101 -0.00088 0.00301
F3 -0.00302 0.00219 0.00287
F4 0.00151 -0.00088 -0.00021
F5 -0.00039 -0.00072 -0.00040
F6 -0.00006 -0.00067 0.00018
F7 -0.00238 0.00076 -0.00023
F8 0.00377 -0.00740 0.00045
F9 -0.00262 -0.00018 -0.00121
F10 0.00049 -0.00026 -0.00141
F11 0.00009 -0.00024 0.00206
F12 0.00218 0.00309 -0.00245
F13 -0.00086 0.00055 0.00175
F14 0.00038 -0.00036 0.00188
F15 -0.00207 0.00122 0.00323
F16 0.00196 -0.00096 0.00039
F17 -0.00440 -0.00278 0.00506
F18 -0.00028 -0.00044 -0.00033
F19 -0.00189 0.00116 0.00001
F20 0.04354 -0.00703 0.01330
F21 -0.00600 0.00338 0.00151
F22 0.00024 -0.00034 -0.00144
F23 -0.00049 -0.00003 0.00068
F24 -0.00996 -0.00460 -0.01029
F25 -0.00017 0.00034 0.00018
F26 0.00283 -0.00010 0.00187
F27 -0.00675 0.00308 -0.00212
F28 0.00162 -0.00055 -0.00031
F29 0.00255 0.00246 0.00200
F30 -0.00069 0.00124 -0.00013
F31 -0.00129 0.00044 0.00005
F32 0.00450 -0.00878 -0.00127
F33 0.00065 0.00214 -0.00334
F34 0.00041 -0.00044 -0.00148
F35 0.00000 0.00026 0.00109
F36 -0.00013 -0.00026 -0.00037
K1 0.00002 -0.00015 0.00038
Zn1 -0.00209 0.00274 -0.00048
Zn2 0.00017 -0.00035 -0.00153
Zn3 0.00099 -0.00045 0.00086
Zn4 -0.00028 -0.00007 0.00022
Zn5 -0.00565 0.00055 -0.00465
Zn6 0.00107 0.00011 -0.00304
Zn7 0.00615 -0.00091 -0.00219
Zn8 -0.00051 0.00236 0.00237
Zn9 -0.00140 0.00223 0.00335
Zn10 0.00117 -0.00013 -0.00084
Zn11 0.00029 -0.00264 -0.00051
Zn12 -0.00056 -0.00125 0.00156
Ag1 -0.00014 -0.00120 -0.00061
Ag2 -0.00965 -0.00122 0.00078
Ag3 -0.00962 -0.00486 -0.00688
Ag4 0.00031 0.00119 0.00100
Ag5 -0.00402 0.01049 -0.00690
Ag6 0.00028 0.00095 0.00100
Au1 -0.00002 0.00018 -0.00002
Au2 0.00025 -0.00001 -0.00051
Au3 0.00002 -0.00021 0.00016
Tl1 0.00300 0.00313 -0.00061
Tl2 -0.00344 0.00502 0.00147

F20 moved by -0.00600 0.01375 0.00005
F1 -0.00053 -0.00052 0.00073
F2 0.00168 0.00065 0.00098
F3 -0.00400 0.00479 0.00376
F4 0.00163 -0.00059 -0.00095
F5 0.00003 0.00116 -0.00020
F6 -0.00029 -0.00035 0.00028
F7 -0.00233 0.00073 -0.00030
F8 0.00350 0.00172 -0.00091
F9 -0.00138 -0.00122 -0.00193
F10 0.00052 -0.00027 -0.00179
F11 0.00005 -0.00035 0.00346
F12 -0.00205 0.00920 -0.00662
F13 -0.00042 0.00034 0.00206
F14 0.00048 0.00107 0.00314
F15 -0.00360 -0.00126 0.00327
F16 0.00163 -0.00157 0.00044
F17 0.00135 -0.00115 -0.00064
F18 -0.00028 -0.00060 -0.00005
F19 -0.00191 0.00121 0.00016
F20 0.02483 -0.05629 0.01243
F21 -0.00540 0.00022 0.00100
F22 0.00030 -0.00024 -0.00107
F23 0.00005 -0.00046 0.00016
F24 -0.00119 -0.00414 -0.00132
F25 -0.00028 0.00122 0.00019
F26 0.00028 -0.00346 0.00147
F27 -0.00683 0.00036 -0.00088
F28 0.00153 -0.00011 0.00070
F29 -0.00051 0.00482 0.00675
F30 -0.00101 0.00135 -0.00024
F31 -0.00133 0.00043 0.00017
F32 0.01201 0.00836 0.00097
F33 0.00005 0.00472 -0.00297
F34 0.00037 -0.00055 -0.00156
F35 0.00030 0.00037 0.00094
F36 0.00078 0.00143 -0.00018
K1 -0.00008 0.00001 0.00003
Zn1 -0.00318 -0.00177 0.00235
Zn2 0.00029 -0.00112 -0.00210
Zn3 0.00262 -0.00200 0.00134
Zn4 -0.00068 -0.00138 0.00046
Zn5 -0.00223 0.00591 -0.00990
Zn6 0.00110 0.00066 -0.00367
Zn7 0.00090 0.00249 -0.00190
Zn8 -0.00035 0.00303 0.00157
Zn9 -0.00299 -0.00219 -0.00199
Zn10 0.00085 0.00015 -0.00102
Zn11 0.00190 -0.00343 -0.00087
Zn12 -0.00018 -0.00067 0.00299
Ag1 -0.00021 -0.00138 -0.00080
Ag2 -0.00530 0.00115 0.00006
Ag3 0.00197 -0.00151 -0.00175
Ag4 0.00040 0.00121 0.00126
Ag5 -0.00926 0.01947 -0.01132
Ag6 0.00016 -0.00256 0.00143
Au1 -0.00021 0.00021 0.00026
Au2 0.00027 0.00004 -0.00050
Au3 0.00033 -0.00038 -0.00025
Tl1 0.00119 0.00035 0.00024
Tl2 -0.00539 0.01272 0.00262

F20 moved by 0.00600 -0.01375 -0.00005
F1 0.00021 0.00009 0.00173
F2 -0.00136 -0.00170 0.00391
F3 0.00083 -0.00459 -0.00168
F4 0.00103 -0.00084 0.00019
F5 0.00002 -0.00140 -0.00050
F6 0.00066 -0.00099 -0.00035
F7 -0.00226 0.00075 -0.00012
F8 -0.00030 -0.00201 -0.00162
F9 0.00126 0.00038 -0.00079
F10 0.00035 -0.00036 -0.00129
F11 0.00006 0.00045 -0.00211
F12 0.00335 -0.01023 0.00562
F13 0.00043 0.00087 0.00042
F14 -0.00168 0.00020 0.00142
F15 0.00288 0.00173 0.00118
F16 0.00099 -0.00040 0.00069
F17 -0.00275 0.00221 0.00041
F18 0.00025 0.00043 0.00006
F19 -0.00171 0.00092 -0.00056
F20 -0.02088 0.05673 -0.01591
F21 0.00555 0.00059 -0.00421
F22 0.00007 -0.00035 -0.00175
F23 0.00029 0.00099 0.00033
F24 0.00084 0.00394 0.00059
F25 0.00002 -0.00112 0.00027
F26 -0.00222 0.00345 0.00613
F27 0.00333 -0.00084 0.00429
F28 0.00122 -0.00031 -0.00024
F29 0.00089 -0.00423 -0.00684
F30 -0.00072 0.00005 0.00035
F31 -0.00106 0.00048 -0.00047
F32 -0.01077 -0.01010 -0.00313
F33 0.00210 -0.00427 -0.00281
F34 0.00022 -0.00006 -0.00099
F35 -0.00028 -0.00093 0.00112
F36 0.00001 -0.00105 -0.00056
K1 -0.00011 -0.00020 0.00013
Zn1 0.00250 0.00255 -0.00053
Zn2 -0.00006 0.00210 0.00130
Zn3 -0.00260 0.00240 -0.00050
Zn4 -0.00030 0.00079 0.00026
Zn5 0.00330 -0.00590 0.01206
Zn6 -0.00085 -0.00126 -0.00097
Zn7 -0.00185 -0.00254 -0.00011
Zn8 0.00123 -0.00014 0.00214
Zn9 0.00302 0.00042 0.00467
Zn10 -0.00003 0.00030 -0.00380
Zn11 -0.00254 0.00254 0.00293
Zn12 0.00103 -0.00114 0.00018
Ag1 -0.00010 -0.00111 -0.00031
Ag2 0.00113 0.00133 -0.00329
Ag3 0.00225 0.00075 -0.00180
Ag4 0.00033 0.00124 0.00061
Ag5 0.01034 -0.02135 0.01033
Ag6 -0.00219 0.00254 -0.00041
Au1 0.00006 0.00008 -0.00011
Au2 0.00046 -0.00014 -0.00024
Au3 0.00001 -0.00011 0.00050
Tl1 0.00247 0.00556 -0.00177
Tl2 0.00157 -0.01716 -0.00406

F20 moved by -0.00058 -0.00371 0.01452
F1 -0.00005 -0.00121 0.00235
F2 -0.00099 -0.00238 0.00483
F3 -0.00215 0.00173 0.00177
F4 0.00105 -0.00129 0.00138
F5 -0.00009 -0.00058 -0.00137
F6 0.00025 -0.00076 0.00113
F7 -0.00269 0.00088 0.00182
F8 0.00079 -0.00047 -0.00662
F9 -0.00007 -0.00105 -0.00549
F10 0.00046 -0.00043 0.00081
F11 -0.00034 0.00050 0.00141
F12 0.00721 -0.02069 0.00315
F13 0.00029 0.00173 0.00209
F14 -0.00047 0.00131 0.00311
F15 -0.00111 0.00134 0.00285
F16 0.00046 -0.00069 0.00255
F17 -0.01616 -0.00714 0.00638
F18 0.00047 0.00020 0.00149
F19 -0.00222 0.00123 0.00166
F20 -0.01185 0.02345 -0.13385
F21 0.00058 0.00207 -0.00742
F22 0.00017 -0.00024 0.00041
F23 -0.00044 0.00057 0.00211
F24 0.01806 0.00815 0.00359
F25 -0.00015 -0.00031 0.00097
F26 -0.00090 0.00289 0.01604
F27 0.00245 -0.00094 0.00418
F28 0.00149 0.00044 0.00170
F29 -0.00390 0.01674 0.00637
F30 -0.00049 0.00008 0.00182
F31 -0.00159 0.00069 0.00172
F32 -0.00324 -0.00588 -0.00961
F33 0.00121 -0.00044 -0.00739
F34 0.00000 -0.00017 0.00191
F35 -0.00004 -0.00065 0.00206
F36 0.00025 -0.00020 -0.00224
K1 -0.00036 -0.00017 -0.00180
Zn1 0.00277 0.00734 0.00307
Zn2 0.00009 0.00104 -0.00355
Zn3 -0.00358 0.00301 0.00296
Zn4 -0.00038 0.00031 -0.00261
Zn5 0.00316 -0.00869 0.08203
Zn6 0.00017 -0.00107 -0.00525
Zn7 -0.00010 -0.00051 0.00234
Zn8 -0.00004 -0.00080 -0.00225
Zn9 -0.00232 -0.00704 0.00596
Zn10 0.00026 0.00060 -0.00648
Zn11 0.00276 -0.00282 0.00487
Zn12 0.00123 0.00059 -0.00365
Ag1 -0.00017 -0.00137 -0.00218
Ag2 -0.00817 -0.00070 0.00393
Ag3 0.00869 0.00231 0.00376
Ag4 0.00019 0.00172 -0.00128
Ag5 0.00904 -0.01853 0.01055
Ag6 -0.00063 0.00115 0.00167
Au1 0.00065 -0.00002 -0.00159
Au2 0.00174 -0.00077 -0.00285
Au3 0.00085 -0.00063 -0.00137
Tl1 0.00141 0.00436 0.00135
Tl2 -0.00356 0.00223 0.00468

F20 moved by 0.00058 0.00371 -0.01452
F1 -0.00026 0.00080 0.00010
F2 0.00131 0.00131 0.00003
F3 -0.00093 -0.00175 0.00024
F4 0.00162 -0.00014 -0.00216
F5 0.00015 0.00035 0.00069
F6 0.00013 -0.00058 -0.00122
F7 -0.00190 0.00059 -0.00227
F8 0.00240 0.00018 0.00414
F9 -0.00005 0.00023 0.00283
F10 0.00041 -0.00021 -0.00392
F11 0.00045 -0.00038 -0.00015
F12 -0.00606 0.02002 -0.00401
F13 -0.00029 -0.00055 0.00038
F14 -0.00076 -0.00002 0.00142
F15 0.00042 -0.00080 0.00159
F16 0.00218 -0.00130 -0.00129
F17 0.01525 0.00844 -0.00684
F18 -0.00049 -0.00036 -0.00149
F19 -0.00139 0.00090 -0.00208
F20 0.01650 -0.02382 0.14127
F21 -0.00057 -0.00129 0.00434
F22 0.00020 -0.00034 -0.00326
F23 0.00075 -0.00004 -0.00162
F24 -0.01892 -0.00857 -0.00442
F25 -0.00012 0.00042 -0.00051
F26 -0.00098 -0.00287 -0.00794
F27 -0.00596 0.00043 -0.00082
F28 0.00126 -0.00087 -0.00125
F29 0.00440 -0.01652 -0.00642
F30 -0.00122 0.00130 -0.00171
F31 -0.00080 0.00022 -0.00204
F32 0.00474 0.00433 0.00750
F33 0.00093 0.00091 0.00173
F34 0.00058 -0.00043 -0.00446
F35 0.00005 0.00008 -0.00002
F36 0.00054 0.00059 0.00152
K1 0.00016 -0.00002 0.00198
Zn1 -0.00347 -0.00668 -0.00130
Zn2 0.00014 -0.00003 0.00285
Zn3 0.00364 -0.00267 -0.00217
Zn4 -0.00060 -0.00090 0.00337
Zn5 -0.00285 0.00963 -0.08998
Zn6 0.00006 0.00044 0.00066
Zn7 -0.00086 0.00048 -0.00441
Zn8 0.00093 0.00362 0.00597
Zn9 0.00236 0.00536 -0.00337
Zn10 0.00056 -0.00014 0.00171
Zn11 -0.00341 0.00194 -0.00290
Zn12 -0.00037 -0.00234 0.00682
Ag1 -0.00014 -0.00113 0.00108
Ag2 0.00364 0.00319 -0.00704
Ag3 -0.00431 -0.00298 -0.00732
Ag4 0.00054 0.00073 0.00317
Ag5 -0.00825 0.01733 -0.01229
Ag6 -0.00144 -0.00118 -0.00066
Au1 -0.00080 0.00031 0.00176
Au2 -0.00102 0.00068 0.00214
Au3 -0.00051 0.00014 0.00164
Tl1 0.00230 0.00160 -0.00290
Tl2 0.00008 -0.00762 -0.00664

F21 moved by 0.01500 -0.00001 0.00004
F1 -0.00021 0.00053 0.00062
F2 0.00106 -0.00021 0.00231
F3 -0.00259 0.00114 0.00016
F4 0.00139 -0.00089 -0.00050
F5 0.00044 0.00043 -0.00034
F6 0.00031 -0.00058 -0.00007
F7 -0.00236 0.00080 -0.00026
F8 0.00207 -0.00149 -0.00141
F9 0.00158 0.00691 0.00031
F10 0.00053 -0.00028 -0.00163
F11 0.00004 0.00011 0.00063
F12 0.00099 -0.00033 -0.00026
F13 -0.00577 -0.00417 -0.00237
F14 -0.00025 -0.00016 0.00271
F15 -0.00089 0.00063 0.00254
F16 0.00184 -0.00107 0.00033
F17 -0.00234 -0.00287 0.00198
F18 -0.00009 -0.00017 -0.00005
F19 -0.00190 0.00109 -0.00030
F20 0.00809 -0.00342 -0.00089
F21 -0.04018 -0.01937 0.00843
F22 0.00022 -0.00037 -0.00141
F23 0.00008 0.00022 0.00038
F24 0.01545 -0.00021 -0.00544
F25 -0.00049 0.00038 0.00090
F26 -0.00025 -0.00058 0.00309
F27 -0.00532 -0.00043 0.00113
F28 0.00200 -0.00043 0.00000
F29 0.01222 0.00023 0.00549
F30 -0.00098 0.00073 -0.00019
F31 -0.00124 0.00048 -0.00010
F32 0.00351 -0.00117 -0.00033
F33 0.00270 0.00740 -0.00373
F34 0.00032 -0.00033 -0.00146
F35 -0.00025 -0.00010 0.00157
F36 0.00058 -0.00444 -0.00223
K1 -0.00023 -0.00009 0.00069
Zn1 -0.00081 0.00194 0.00114
Zn2 0.00050 0.00031 0.00005
Zn3 -0.00119 -0.00323 0.00019
Zn4 -0.00088 -0.00037 0.00013
Zn5 -0.00634 0.00246 -0.00131
Zn6 0.00019 -0.00038 -0.00252
Zn7 0.01224 0.01172 -0.01106
Zn8 0.00051 0.00192 0.00204
Zn9 -0.00608 0.00133 0.00239
Zn10 0.00082 0.00005 -0.00204
Zn11 0.01000 0.00735 0.00665
Zn12 -0.00014 -0.00090 0.00200
Ag1 -0.00004 -0.00101 -0.00044
Ag2 -0.00398 0.00158 -0.00378
Ag3 0.00359 -0.00121 -0.00233
Ag4 0.00027 0.00106 0.00100
Ag5 0.00136 0.00092 -0.00112
Ag6 -0.00162 -0.00082 0.00056
Au1 0.00000 0.00011 0.00016
Au2 0.00035 0.00006 -0.00046
Au3 -0.00009 -0.00023 -0.00001
Tl1 0.00356 0.00232 -0.00084
Tl2 -0.00240 -0.00284 -0.00070

F21 moved by -0.01500 0.00001 -0.00004
F1 -0.00012 -0.00096 0.00183
F2 -0.00073 -0.00084 0.00255
F3 -0.00052 -0.00116 0.00193
F4 0.00127 -0.00054 -0.00026
F5 -0.00038 -0.00067 -0.00036
F6 0.00007 -0.00076 -0.00001
F7 -0.00223 0.00068 -0.00017
F8 0.00111 0.00124 -0.00113
F9 -0.00172 -0.00771 -0.00304
F10 0.00034 -0.00036 -0.00145
F11 0.00007 -0.00001 0.00068
F12 0.00033 -0.00077 -0.00052
F13 0.00569 0.00537 0.00510
F14 -0.00097 0.00145 0.00184
F15 0.00017 -0.00011 0.00192
F16 0.00079 -0.00088 0.00077
F17 0.00118 0.00399 -0.00230
F18 0.00006 0.00001 0.00006
F19 -0.00171 0.00104 -0.00010
F20 -0.00401 0.00323 -0.00083
F21 0.04026 0.01988 -0.01105
F22 0.00014 -0.00021 -0.00141
F23 0.00024 0.00031 0.00011
F24 -0.01572 0.00001 0.00442
F25 0.00024 -0.00026 -0.00043
F26 -0.00167 0.00053 0.00457
F27 0.00177 -0.00009 0.00224
F28 0.00074 -0.00001 0.00044
F29 -0.01194 0.00020 -0.00563
F30 -0.00074 0.00066 0.00030
F31 -0.00115 0.00043 -0.00020
F32 -0.00202 -0.00046 -0.00176
F33 -0.00052 -0.00693 -0.00203
F34 0.00027 -0.00028 -0.00109
F35 0.00027 -0.00047 0.00049
F36 0.00012 0.00479 0.00146
K1 0.00005 -0.00009 -0.00052
Zn1 0.00013 -0.00122 0.00069
Zn2 -0.00027 0.00068 -0.00082
Zn3 0.00120 0.00359 0.00064
Zn4 -0.00010 -0.00023 0.00060
Zn5 0.00730 -0.00232 0.00314
Zn6 0.00004 -0.00024 -0.00212
Zn7 -0.01324 -0.01129 0.00866
Zn8 0.00037 0.00095 0.00166
Zn9 0.00612 -0.00295 0.00029
Zn10 0.00000 0.00040 -0.00278
Zn11 -0.01049 -0.00837 -0.00472
Zn12 0.00098 -0.00088 0.00116
Ag1 -0.00026 -0.00149 -0.00068
Ag2 -0.00015 0.00099 0.00047
Ag3 0.00072 0.00048 -0.00119
Ag4 0.00046 0.00139 0.00087
Ag5 -0.00116 -0.00133 -0.00084
Ag6 -0.00044 0.00079 0.00046
Au1 -0.00014 0.00018 0.00000
Au2 0.00035 -0.00014 -0.00026
Au3 0.00042 -0.00026 0.00027
Tl1 0.00014 0.00360 -0.00068
Tl2 -0.00105 -0.00255 -0.00123

F21 moved by -0.00600 0.01375 0.00005
F1 0.00045 0.00027 0.00014
F2 -0.00094 -0.00121 0.00145
F3 -0.00072 0.00079 0.00046
F4 0.00097 0.00023 -0.00032
F5 -0.00060 0.00170 -0.00017
F6 0.00011 -0.00033 -0.00008
F7 -0.00224 0.00065 -0.00044
F8 0.00017 0.00464 -0.00117
F9 0.00589 0.00964 0.00042
F10 0.00036 -0.00047 -0.00189
F11 0.00021 0.00043 0.00082
F12 -0.00006 0.00128 -0.00030
F13 -0.00196 -0.01045 0.00461
F14 -0.00119 0.00309 0.00176
F15 0.00136 0.00102 0.00361
F16 0.00120 -0.00126 -0.00032
F17 -0.01052 0.01178 -0.00709
F18 -0.00009 0.00004 0.00029
F19 -0.00171 0.00102 -0.00033
F20 -0.00319 -0.00024 0.00023
F21 -0.00191 -0.06695 -0.00529
F22 0.00022 -0.00017 -0.00146
F23 0.00037 -0.00002 0.00035
F24 0.00146 -0.00429 -0.00015
F25 0.00027 0.00089 0.00127
F26 -0.00180 -0.00028 0.00470
F27 -0.00010 -0.00382 0.00387
F28 0.00097 -0.00030 0.00099
F29 0.00311 -0.00385 0.00003
F30 -0.00094 0.00034 0.00001
F31 -0.00112 0.00049 -0.00005
F32 -0.00024 -0.00170 -0.00132
F33 0.00650 0.01025 -0.00540
F34 0.00020 -0.00024 -0.00109
F35 0.00044 -0.00083 -0.00040
F36 -0.01032 0.01181 0.00358
K1 -0.00009 0.00025 0.00046
Zn1 0.00188 -0.00799 0.00055
Zn2 -0.00036 0.00022 0.00029
Zn3 -0.00187 -0.00554 0.00065
Zn4 0.00011 -0.00076 0.00144
Zn5 0.00532 0.00171 0.00303
Zn6 -0.00016 -0.00059 -0.00319
Zn7 0.00473 0.02151 -0.01324
Zn8 0.00058 0.00065 0.00135
Zn9 0.00364 0.00085 0.00007
Zn10 0.00012 0.00125 -0.00288
Zn11 0.00295 0.02161 0.01418
Zn12 0.00064 -0.00007 0.00171
Ag1 -0.00008 -0.00135 -0.00121
Ag2 -0.00257 0.00263 -0.00209
Ag3 0.00111 0.00227 -0.00199
Ag4 0.00033 0.00082 0.00104
Ag5 0.00000 0.00121 -0.00060
Ag6 -0.00118 -0.00199 0.00036
Au1 0.00008 -0.00003 0.00038
Au2 0.00005 0.00027 0.00006
Au3 0.00032 -0.00036 -0.00020
Tl1 0.00130 0.00447 0.00035
Tl2 -0.00147 -0.00494 -0.00179

F21 moved by 0.00600 -0.01375 -0.00005
F1 -0.00077 -0.00072 0.00232
F2 0.00131 0.00018 0.00342
F3 -0.00240 -0.00077 0.00160
F4 0.00169 -0.00165 -0.00047
F5 0.00068 -0.00191 -0.00054
F6 0.00027 -0.00101 0.00000
F7 -0.00235 0.00083 0.00002
F8 0.00300 -0.00486 -0.00138
F9 -0.00590 -0.01038 -0.00314
F10 0.00051 -0.00017 -0.00119
F11 -0.00009 -0.00032 0.00049
F12 0.00136 -0.00240 -0.00048
F13 0.00192 0.01171 -0.00189
F14 -0.00002 -0.00183 0.00282
F15 -0.00205 -0.00051 0.00087
F16 0.00143 -0.00071 0.00144
F17 0.00911 -0.01043 0.00656
F18 0.00007 -0.00021 -0.00027
F19 -0.00191 0.00111 -0.00007
F20 0.00728 -0.00009 -0.00198
F21 0.00192 0.06800 0.00408
F22 0.00015 -0.00041 -0.00135
F23 -0.00004 0.00055 0.00014
F24 -0.00213 0.00404 -0.00067
F25 -0.00053 -0.00074 -0.00080
F26 -0.00014 0.00022 0.00296
F27 -0.00344 0.00324 -0.00054
F28 0.00178 -0.00012 -0.00054
F29 -0.00258 0.00434 0.00003
F30 -0.00079 0.00105 0.00010
F31 -0.00126 0.00042 -0.00026
F32 0.00176 0.00013 -0.00077
F33 -0.00444 -0.00986 -0.00030
F34 0.00039 -0.00037 -0.00146
F35 -0.00044 0.00027 0.00248
F36 0.01133 -0.01172 -0.00449
K1 -0.00009 -0.00043 -0.00030
Zn1 -0.00255 0.00871 0.00129
Zn2 0.00060 0.00077 -0.00106
Zn3 0.00188 0.00590 0.00021
Zn4 -0.00111 0.00016 -0.00073
Zn5 -0.00428 -0.00142 -0.00123
Zn6 0.00039 -0.00002 -0.00144
Zn7 -0.00497 -0.02089 0.01030
Zn8 0.00032 0.00223 0.00234
Zn9 -0.00366 -0.00262 0.00260
Zn10 0.00070 -0.00080 -0.00192
Zn11 -0.00426 -0.02347 -0.01341
Zn12 0.00020 -0.00171 0.00147
Ag1 -0.00022 -0.00116 0.00009
Ag2 -0.00157 -0.00006 -0.00116
Ag3 0.00311 -0.00277 -0.00136
Ag4 0.00041 0.00163 0.00084
Ag5 0.00033 -0.00153 -0.00148
Ag6 -0.00090 0.00193 0.00065
Au1 -0.00023 0.00032 -0.00021
Au2 0.00065 -0.00035 -0.00079
Au3 0.00002 -0.00014 0.00045
Tl1 0.00248 0.00130 -0.00178
Tl2 -0.00197 -0.00043 -0.00013

F21 moved by -0.00058 -0.00371 0.01452
F1 -0.00076 -0.00191 0.00121
F2 0.00063 -0.00056 0.00455
F3 -0.00214 -0.00212 0.00288
F4 0.00132 -0.00080 0.00033
F5 -0.00022 -0.00031 -0.00137
F6 0.00025 -0.00071 0.00138
F7 -0.00267 0.00085 0.00203
F8 0.00201 -0.00124 -0.00572
F9 -0.00283 -0.00703 -0.00817
F10 0.00053 -0.00046 0.00094
F11 0.00005 0.00004 0.00178
F12 0.00131 -0.00121 -0.00235
F13 -0.00317 0.00648 0.03292
F14 -0.00027 -0.00058 0.00449
F15 0.00032 0.00138 0.00347
F16 0.00140 -0.00133 0.00174
F17 0.01023 -0.01058 0.00212
F18 -0.00012 0.00059 0.00172
F19 -0.00199 0.00097 0.00260
F20 -0.00038 0.00184 -0.00682
F21 0.01546 0.02017 -0.10126
F22 -0.00013 -0.00039 0.00105
F23 0.00082 0.00076 0.00195
F24 -0.01237 0.00123 -0.00126
F25 0.00060 0.00133 -0.00048
F26 -0.00153 0.00074 0.00586
F27 0.00045 -0.00095 0.01316
F28 0.00040 0.00050 0.00122
F29 0.00794 0.00111 0.00033
F30 -0.00141 0.00030 0.00194
F31 -0.00126 0.00072 0.00180
F32 0.00026 -0.00089 -0.00572
F33 0.00135 -0.00023 -0.00827
F34 0.00015 -0.00007 0.00104
F35 -0.00012 -0.00087 0.00347
F36 -0.00370 0.00478 -0.00309
K1 0.00087 0.00048 -0.00255
Zn1 -0.00087 0.00261 0.00492
Zn2 0.00052 0.00135 -0.00485
Zn3 0.00063 0.00198 0.00324
Zn4 -0.00113 0.00018 -0.00368
Zn5 -0.00122 0.00176 0.00578
Zn6 -0.00018 -0.00096 -0.00583
Zn7 -0.01430 -0.02596 0.03415
Zn8 0.00092 0.00113 -0.00171
Zn9 0.00068 -0.00400 0.00607
Zn10 0.00027 0.00014 -0.00879
Zn11 0.00441 0.01138 0.02704
Zn12 0.00052 -0.00097 -0.00231
Ag1 0.00018 -0.00302 -0.00343
Ag2 -0.00371 0.00071 -0.00082
Ag3 0.00193 -0.00042 0.00036
Ag4 0.00036 0.00132 -0.00060
Ag5 -0.00001 -0.00103 0.00110
Ag6 -0.00127 0.00071 0.00194
Au1 0.00048 0.00006 -0.00131
Au2 -0.00001 0.00004 -0.00261
Au3 0.00095 -0.00065 -0.00129
Tl1 0.00058 0.00411 0.00266
Tl2 -0.00103 -0.00248 0.00105

F21 moved by 0.00058 0.00371 -0.01452
F1 0.00041 0.00144 0.00131
F2 -0.00028 -0.00049 0.00031
F3 -0.00096 0.00209 -0.00080
F4 0.00134 -0.00062 -0.00108
F5 0.00028 0.00008 0.00068
F6 0.00013 -0.00064 -0.00146
F7 -0.00193 0.00063 -0.00245
F8 0.00118 0.00097 0.00316
F9 0.00272 0.00620 0.00548
F10 0.00035 -0.00017 -0.00403
F11 0.00007 0.00006 -0.00048
F12 -0.00001 0.00010 0.00158
F13 0.00326 -0.00554 -0.03141
F14 -0.00094 0.00185 0.00007
F15 -0.00102 -0.00087 0.00099
F16 0.00122 -0.00064 -0.00061
F17 -0.01167 0.01188 -0.00246
F18 0.00010 -0.00074 -0.00170
F19 -0.00163 0.00117 -0.00302
F20 0.00458 -0.00212 0.00503
F21 -0.01679 -0.02148 0.10147
F22 0.00051 -0.00020 -0.00387
F23 -0.00047 -0.00022 -0.00146
F24 0.01190 -0.00153 0.00047
F25 -0.00087 -0.00121 0.00100
F26 -0.00041 -0.00079 0.00179
F27 -0.00394 0.00044 -0.00933
F28 0.00236 -0.00093 -0.00075
F29 -0.00748 -0.00064 -0.00026
F30 -0.00033 0.00109 -0.00183
F31 -0.00113 0.00019 -0.00211
F32 0.00124 -0.00070 0.00360
F33 0.00085 0.00078 0.00247
F34 0.00044 -0.00054 -0.00359
F35 0.00014 0.00030 -0.00141
F36 0.00439 -0.00431 0.00240
K1 -0.00107 -0.00067 0.00272
Zn1 0.00021 -0.00194 -0.00311
Zn2 -0.00028 -0.00034 0.00409
Zn3 -0.00062 -0.00163 -0.00244
Zn4 0.00013 -0.00077 0.00441
Zn5 0.00220 -0.00151 -0.00403
Zn6 0.00041 0.00033 0.00121
Zn7 0.01519 0.02920 -0.03880
Zn8 -0.00002 0.00174 0.00542
Zn9 -0.00063 0.00230 -0.00344
Zn10 0.00054 0.00031 0.00393
Zn11 -0.00543 -0.01337 -0.02564
Zn12 0.00032 -0.00082 0.00549
Ag1 -0.00049 0.00056 0.00233
Ag2 -0.00045 0.00185 -0.00241
Ag3 0.00235 -0.00024 -0.00383
Ag4 0.00037 0.00113 0.00247
Ag5 0.00016 0.00063 -0.00303
Ag6 -0.00080 -0.00074 -0.00090
Au1 -0.00063 0.00022 0.00147
Au2 0.00074 -0.00013 0.00189
Au3 -0.00061 0.00015 0.00154
Tl1 0.00315 0.00174 -0.00406
Tl2 -0.00241 -0.00289 -0.00295

F22 moved by 0.01500 -0.00001 0.00004
F1 -0.00019 -0.00054 0.00105
F2 0.00011 0.00012 0.00196
F3 -0.00094 -0.00016 0.00104
F4 0.00052 0.00020 -0.00091
F5 -0.00022 -0.00034 -0.00010
F6 0.01521 -0.00157 -0.00347
F7 -0.00213 0.00034 -0.00022
F8 0.00140 -0.00015 -0.00149
F9 0.00000 -0.00048 -0.00144
F10 0.00256 0.00743 0.00052
F11 0.01328 0.00099 0.00782
F12 0.00071 -0.00055 -0.00036
F13 0.00031 -0.00014 -0.00010
F14 -0.00631 -0.00406 -0.00316
F15 0.00031 0.00010 0.00232
F16 0.00081 -0.00066 0.00077
F17 -0.00055 0.00056 -0.00023
F18 0.00063 -0.00413 -0.00137
F19 0.00761 -0.00458 -0.00257
F20 0.00203 -0.00005 -0.00086
F21 0.00006 0.00044 -0.00187
F22 -0.04931 -0.02076 0.00533
F23 0.00064 0.00080 0.00028
F24 -0.00047 -0.00001 -0.00047
F25 0.00136 -0.00023 0.00058
F26 -0.00135 0.00027 0.00462
F27 -0.00173 -0.00044 0.00166
F28 -0.00339 0.00040 0.00171
F29 0.00032 0.00050 0.00024
F30 -0.00066 0.00084 0.00028
F31 0.00347 -0.00046 -0.00107
F32 0.00071 -0.00072 -0.00110
F33 0.00114 0.00020 -0.00287
F34 0.00211 0.00716 -0.00114
F35 -0.00256 -0.00368 0.00350
F36 0.00022 0.00019 -0.00053
K1 0.00142 -0.00084 -0.00141
Zn1 -0.00003 0.00040 0.00143
Zn2 -0.00664 0.00315 -0.00290
Zn3 -0.00026 0.00057 0.00028
Zn4 0.01433 0.01321 -0.01175
Zn5 0.00053 -0.00010 0.00088
Zn6 -0.00549 0.00135 -0.00117
Zn7 -0.00038 0.00034 -0.00052
Zn8 0.00878 0.01071 0.00710
Zn9 0.00042 -0.00105 0.00095
Zn10 0.00008 0.00165 -0.00235
Zn11 -0.00101 -0.00079 0.00148
Zn12 -0.00092 -0.00442 0.00117
Ag1 0.00126 -0.00081 -0.00063
Ag2 -0.00213 0.00114 -0.00164
Ag3 0.00221 -0.00014 -0.00159
Ag4 -0.00051 0.00041 0.00111
Ag5 0.00009 -0.00030 -0.00102
Ag6 -0.00129 -0.00001 0.00101
Au1 0.00060 0.00004 0.00014
Au2 -0.00178 0.00098 0.00106
Au3 0.00427 -0.00248 0.00254
Tl1 0.00220 0.00282 -0.00063
Tl2 -0.00150 -0.00263 -0.00186

F22 moved by -0.01500 0.00001 -0.00004
F1 -0.00013 0.00012 0.00140
F2 0.00021 -0.00119 0.00291
F3 -0.00216 0.00017 0.00102
F4 0.00214 -0.00163 0.00015
F5 0.00028 0.00011 -0.00059
F6 -0.01455 0.00027 0.00325
F7 -0.00245 0.00112 -0.00023
F8 0.00178 -0.00010 -0.00102
F9 -0.00010 -0.00033 -0.00125
F10 -0.00171 -0.00806 -0.00363
F11 -0.01334 -0.00099 -0.00675
F12 0.00060 -0.00056 -0.00041
F13 -0.00031 0.00134 0.00260
F14 0.00500 0.00533 0.00793
F15 -0.00102 0.00039 0.00212
F16 0.00181 -0.00130 0.00036
F17 -0.00072 0.00058 -0.00007
F18 -0.00075 0.00395 0.00134
F19 -0.01146 0.00687 0.00224
F20 0.00215 -0.00024 -0.00087
F21 -0.00003 0.00032 -0.00125
F22 0.04957 0.01956 -0.00780
F23 -0.00031 -0.00028 0.00020
F24 -0.00009 -0.00025 -0.00035
F25 -0.00161 0.00033 -0.00010
F26 -0.00057 -0.00032 0.00303
F27 -0.00182 -0.00010 0.00173
F28 0.00610 -0.00080 -0.00122
F29 0.00011 0.00000 -0.00020
F30 -0.00106 0.00056 -0.00018
F31 -0.00583 0.00133 0.00072
F32 0.00080 -0.00087 -0.00097
F33 0.00101 0.00027 -0.00283
F34 -0.00148 -0.00777 -0.00148
F35 0.00267 0.00310 -0.00146
F36 0.00056 0.00019 -0.00019
K1 -0.00159 0.00060 0.00156
Zn1 -0.00065 0.00031 0.00036
Zn2 0.00684 -0.00222 0.00221
Zn3 0.00027 -0.00020 0.00052
Zn4 -0.01520 -0.01309 0.01184
Zn5 0.00046 0.00032 0.00088
Zn6 0.00574 -0.00191 -0.00341
Zn7 -0.00056 -0.00038 -0.00152
Zn8 -0.00767 -0.00776 -0.00326
Zn9 -0.00039 -0.00065 0.00167
Zn10 0.00074 -0.00118 -0.00244
Zn11 0.00037 -0.00008 0.00051
Zn12 0.00176 0.00263 0.00203
Ag1 -0.00169 -0.00178 -0.00030
Ag2 -0.00203 0.00142 -0.00164
Ag3 0.00209 -0.00060 -0.00196
Ag4 0.00124 0.00206 0.00078
Ag5 0.00025 -0.00002 -0.00106
Ag6 -0.00077 -0.00003 0.00000
Au1 -0.00076 0.00026 0.00003
Au2 0.00253 -0.00108 -0.00180
Au3 -0.00382 0.00190 -0.00215
Tl1 0.00149 0.00313 -0.00093
Tl2 -0.00197 -0.00275 -0.00006

F22 moved by -0.00600 0.01375 0.00005
F1 -0.00046 0.00112 0.00216
F2 0.00077 0.00001 0.00123
F3 -0.00202 -0.00039 0.00009
F4 0.00124 -0.00026 -0.00090
F5 0.00006 0.00006 -0.00067
F6 0.00209 -0.00450 -0.00006
F7 -0.00348 0.00271 0.00015
F8 0.00168 -0.00028 -0.00124
F9 -0.00005 -0.00033 -0.00114
F10 0.00590 0.01030 0.00023
F11 0.00375 -0.00461 0.00076
F12 0.00072 -0.00031 -0.00036
F13 -0.00040 -0.00019 0.00204
F14 -0.00264 -0.01073 0.00572
F15 -0.00062 0.00005 0.00300
F16 0.00241 -0.00096 0.00090
F17 -0.00070 0.00085 -0.00011
F18 -0.01123 0.01053 0.00361
F19 -0.00898 0.00273 0.00330
F20 0.00216 -0.00011 -0.00079
F21 -0.00007 0.00045 -0.00150
F22 0.00166 -0.08458 -0.02017
F23 -0.00040 0.00214 0.00051
F24 -0.00011 -0.00038 -0.00025
F25 -0.00086 0.00047 -0.00072
F26 -0.00056 0.00052 0.00470
F27 -0.00206 0.00091 0.00152
F28 0.00313 -0.00173 -0.00159
F29 0.00014 -0.00020 -0.00025
F30 -0.00166 0.00259 0.00010
F31 -0.00269 0.00076 0.00028
F32 0.00088 -0.00079 -0.00132
F33 0.00103 0.00013 -0.00320
F34 0.00656 0.01032 -0.00408
F35 -0.01010 0.01243 -0.00778
F36 0.00051 0.00002 -0.00076
K1 -0.00148 0.00799 0.00590
Zn1 -0.00042 0.00014 0.00139
Zn2 0.00552 0.00219 0.00187
Zn3 -0.00005 -0.00058 0.00063
Zn4 0.00399 0.01812 -0.00684
Zn5 0.00028 0.00017 0.00036
Zn6 0.00307 0.00152 -0.00372
Zn7 -0.00018 -0.00022 -0.00179
Zn8 0.00577 0.03529 0.02470
Zn9 -0.00024 -0.00041 0.00221
Zn10 0.00265 -0.00827 -0.00280
Zn11 0.00011 0.00024 0.00138
Zn12 -0.00159 -0.00685 0.00177
Ag1 0.00027 0.00133 -0.00097
Ag2 -0.00210 0.00091 -0.00173
Ag3 0.00223 -0.00050 -0.00232
Ag4 -0.00021 -0.00082 0.00109
Ag5 0.00017 -0.00055 -0.00087
Ag6 -0.00091 0.00042 0.00071
Au1 0.00089 -0.00038 0.00011
Au2 0.00118 -0.00053 -0.00212
Au3 -0.00431 0.00118 -0.00178
Tl1 0.00163 0.00320 0.00077
Tl2 -0.00189 -0.00231 -0.00133

F22 moved by 0.00600 -0.01375 -0.00005
F1 0.00015 -0.00152 0.00031
F2 -0.00043 -0.00109 0.00363
F3 -0.00109 0.00038 0.00198
F4 0.00142 -0.00115 0.00014
F5 0.00000 -0.00029 -0.00002
F6 -0.00181 0.00318 -0.00002
F7 -0.00112 -0.00123 -0.00058
F8 0.00151 0.00004 -0.00127
F9 -0.00005 -0.00049 -0.00155
F10 -0.00496 -0.01087 -0.00333
F11 -0.00355 0.00472 0.00058
F12 0.00059 -0.00081 -0.00041
F13 0.00039 0.00137 0.00044
F14 0.00140 0.01208 -0.00096
F15 -0.00007 0.00046 0.00145
F16 0.00023 -0.00100 0.00023
F17 -0.00057 0.00029 -0.00020
F18 0.01145 -0.01095 -0.00374
F19 0.00526 -0.00059 -0.00367
F20 0.00202 -0.00018 -0.00094
F21 0.00010 0.00031 -0.00163
F22 -0.00091 0.08465 0.01936
F23 0.00075 -0.00160 -0.00003
F24 -0.00044 0.00010 -0.00057
F25 0.00059 -0.00036 0.00119
F26 -0.00135 -0.00053 0.00296
F27 -0.00149 -0.00144 0.00184
F28 -0.00043 0.00131 0.00204
F29 0.00029 0.00070 0.00029
F30 -0.00008 -0.00121 0.00000
F31 0.00034 0.00015 -0.00061
F32 0.00062 -0.00081 -0.00075
F33 0.00112 0.00034 -0.00250
F34 -0.00608 -0.01104 0.00156
F35 0.00995 -0.01272 0.00957
F36 0.00027 0.00036 0.00003
K1 0.00123 -0.00776 -0.00521
Zn1 -0.00025 0.00057 0.00041
Zn2 -0.00524 -0.00114 -0.00260
Zn3 0.00006 0.00094 0.00018
Zn4 -0.00438 -0.01832 0.00695
Zn5 0.00071 0.00005 0.00140
Zn6 -0.00289 -0.00220 -0.00088
Zn7 -0.00076 0.00019 -0.00025
Zn8 -0.00577 -0.03400 -0.02290
Zn9 0.00026 -0.00128 0.00043
Zn10 -0.00183 0.00872 -0.00198
Zn11 -0.00074 -0.00111 0.00062
Zn12 0.00243 0.00507 0.00146
Ag1 -0.00055 -0.00380 -0.00016
Ag2 -0.00206 0.00165 -0.00154
Ag3 0.00207 -0.00025 -0.00122
Ag4 0.00094 0.00325 0.00078
Ag5 0.00016 0.00023 -0.00122
Ag6 -0.00115 -0.00046 0.00029
Au1 -0.00102 0.00066 0.00005
Au2 -0.00047 0.00044 0.00140
Au3 0.00474 -0.00168 0.00213
Tl1 0.00206 0.00276 -0.00230
Tl2 -0.00157 -0.00307 -0.00061

F22 moved by -0.00058 -0.00371 0.01452
F1 -0.00027 0.00041 0.00300
F2 -0.00042 -0.00206 0.00248
F3 -0.00156 -0.00038 0.00229
F4 0.00159 -0.00229 0.00135
F5 0.00001 -0.00091 0.00133
F6 -0.01072 0.00090 -0.00106
F7 -0.00148 0.00036 -0.00388
F8 0.00190 -0.00029 0.00171
F9 0.00003 -0.00021 0.00092
F10 -0.00219 -0.00742 -0.00741
F11 0.00865 0.00145 0.00138
F12 0.00067 -0.00068 0.00132
F13 -0.00092 0.00206 0.00433
F14 -0.00346 0.00497 0.03442
F15 -0.00080 0.00096 0.00286
F16 0.00141 -0.00055 0.00148
F17 -0.00075 0.00069 0.00110
F18 -0.00375 0.00394 -0.00210
F19 -0.00502 0.00446 -0.00509
F20 0.00211 0.00019 0.00105
F21 0.00003 0.00028 0.00092
F22 0.01293 0.00709 -0.10697
F23 -0.00028 -0.00012 -0.00085
F24 -0.00024 0.00051 0.00122
F25 0.00033 -0.00074 0.00274
F26 -0.00048 0.00086 0.00276
F27 -0.00164 -0.00056 0.00239
F28 0.00344 -0.00002 0.00818
F29 0.00058 0.00083 0.00158
F30 0.00003 0.00002 -0.00154
F31 -0.00037 -0.00088 -0.00461
F32 0.00054 -0.00106 0.00121
F33 0.00108 0.00002 -0.00042
F34 0.00075 -0.00305 -0.00780
F35 0.01077 -0.01212 0.00440
F36 0.00004 -0.00023 0.00203
K1 -0.00165 0.00412 0.00716
Zn1 -0.00030 0.00110 -0.00338
Zn2 -0.00171 0.00178 0.00438
Zn3 -0.00010 0.00088 -0.00333
Zn4 -0.01719 -0.02541 0.03419
Zn5 0.00027 -0.00053 -0.00239
Zn6 0.00092 -0.00323 0.00254
Zn7 -0.00019 -0.00088 -0.00474
Zn8 0.00477 0.02087 0.03312
Zn9 -0.00032 -0.00073 -0.00500
Zn10 -0.00023 0.00262 0.00103
Zn11 -0.00011 -0.00037 -0.00348
Zn12 0.00137 0.00155 0.00462
Ag1 -0.00051 -0.00149 0.00198
Ag2 -0.00180 0.00119 -0.00270
Ag3 0.00235 -0.00152 -0.00381
Ag4 0.00055 0.00276 0.00216
Ag5 0.00005 0.00008 -0.00225
Ag6 0.00004 0.00057 -0.00203
Au1 -0.00101 0.00053 0.00134
Au2 0.00104 -0.00043 0.00015
Au3 0.00219 -0.00071 0.00188
Tl1 0.00154 0.00421 -0.00431
Tl2 -0.00255 -0.00337 -0.00384

F22 moved by 0.00058 0.00371 -0.01452
F1 -0.00004 -0.00082 -0.00054
F2 0.00075 0.00097 0.00245
F3 -0.00155 0.00037 -0.00020
F4 0.00109 0.00083 -0.00211
F5 0.00006 0.00067 -0.00202
F6 0.01115 -0.00227 0.00100
F7 -0.00310 0.00111 0.00341
F8 0.00128 0.00004 -0.00425
F9 -0.00013 -0.00060 -0.00362
F10 0.00305 0.00676 0.00431
F11 -0.00849 -0.00138 -0.00003
F12 0.00063 -0.00044 -0.00209
F13 0.00091 -0.00084 -0.00183
F14 0.00235 -0.00390 -0.03083
F15 0.00011 -0.00046 0.00163
F16 0.00122 -0.00141 -0.00038
F17 -0.00052 0.00044 -0.00141
F18 0.00363 -0.00402 0.00214
F19 0.00145 -0.00230 0.00459
F20 0.00207 -0.00049 -0.00278
F21 0.00000 0.00048 -0.00403
F22 -0.01417 -0.00950 0.10729
F23 0.00061 0.00065 0.00133
F24 -0.00032 -0.00077 -0.00203
F25 -0.00058 0.00084 -0.00228
F26 -0.00145 -0.00090 0.00492
F27 -0.00191 0.00004 0.00101
F28 -0.00060 -0.00041 -0.00746
F29 -0.00014 -0.00032 -0.00155
F30 -0.00177 0.00138 0.00164
F31 -0.00201 0.00177 0.00426
F32 0.00097 -0.00053 -0.00327
F33 0.00106 0.00045 -0.00527
F34 -0.00009 0.00249 0.00511
F35 -0.01091 0.01174 -0.00238
F36 0.00073 0.00061 -0.00274
K1 0.00141 -0.00406 -0.00679
Zn1 -0.00037 -0.00038 0.00518
Zn2 0.00191 -0.00074 -0.00515
Zn3 0.00011 -0.00051 0.00414
Zn4 0.01828 0.02784 -0.03588
Zn5 0.00072 0.00074 0.00415
Zn6 -0.00067 0.00260 -0.00715
Zn7 -0.00075 0.00083 0.00270
Zn8 -0.00421 -0.01930 -0.02990
Zn9 0.00034 -0.00097 0.00758
Zn10 0.00106 -0.00221 -0.00583
Zn11 -0.00052 -0.00049 0.00546
Zn12 -0.00053 -0.00334 -0.00145
Ag1 -0.00007 -0.00116 -0.00278
Ag2 -0.00236 0.00137 -0.00059
Ag3 0.00194 0.00080 0.00027
Ag4 0.00018 -0.00030 -0.00025
Ag5 0.00029 -0.00041 0.00015
Ag6 -0.00213 -0.00063 0.00304
Au1 0.00085 -0.00023 -0.00115
Au2 -0.00034 0.00034 -0.00084
Au3 -0.00178 0.00019 -0.00159
Tl1 0.00216 0.00172 0.00275
Tl2 -0.00089 -0.00201 0.00189

F23 moved by 0.01500 -0.00001 0.00004
F1 -0.00033 -0.00017 0.00093
F2 0.00014 -0.01357 -0.00499
F3 -0.00122 0.00038 0.00122
F4 0.00176 -0.00088 0.00009
F5 0.00008 -0.00021 -0.00046
F6 0.00072 -0.00254 0.00001
F7 0.00165 0.00283 -0.01584
F8 0.00156 0.00016 -0.00113
F9 -0.00033 -0.00052 -0.00114
F10 -0.00191 -0.01143 0.00653
F11 -0.00124 0.00369 0.00065
F12 0.00064 -0.00051 -0.00050
F13 0.00002 0.00061 0.00141
F14 -0.00032 0.00008 0.00260
F15 -0.00118 -0.00494 0.01038
F16 0.00157 -0.00121 0.00070
F17 -0.00042 0.00059 -0.00016
F18 0.02251 -0.01347 -0.00309
F19 -0.00173 0.00137 -0.00028
F20 0.00274 0.00001 -0.00142
F21 -0.00006 0.00057 -0.00085
F22 0.00066 -0.00070 -0.00197
F23 -0.14696 0.02280 -0.00676
F24 -0.00044 -0.00010 -0.00052
F25 -0.00035 0.00011 0.00026
F26 0.01650 0.00917 -0.00620
F27 0.00941 0.00347 0.02288
F28 0.00180 -0.00029 0.00005
F29 0.00031 0.00016 -0.00008
F30 0.00315 0.00066 0.00013
F31 -0.00342 -0.00073 -0.00437
F32 0.00038 -0.00112 -0.00167
F33 0.00105 0.00039 -0.00299
F34 0.01289 0.00989 0.01133
F35 -0.00083 0.00889 0.00134
F36 0.00033 0.00021 -0.00025
K1 0.00062 -0.00039 0.00007
Zn1 -0.00053 0.00036 0.00079
Zn2 -0.00174 -0.00095 -0.00048
Zn3 0.00025 0.00032 0.00053
Zn4 0.00294 0.00391 0.00045
Zn5 0.00038 0.00012 0.00107
Zn6 0.01292 -0.01364 -0.00429
Zn7 -0.00034 -0.00008 -0.00111
Zn8 -0.00940 -0.00222 0.00084
Zn9 0.00005 -0.00073 0.00175
Zn10 0.03947 0.01498 -0.00721
Zn11 -0.00040 -0.00063 0.00087
Zn12 0.03696 -0.01584 0.00685
Ag1 0.00031 -0.00225 -0.00152
Ag2 0.00157 0.00063 -0.00079
Ag3 0.00002 0.00054 -0.00270
Ag4 0.00265 0.00108 -0.00051
Ag5 -0.00226 -0.00018 -0.00057
Ag6 -0.00137 0.00128 0.00068
Au1 -0.00343 0.00153 0.00138
Au2 -0.00018 0.00028 -0.00065
Au3 -0.00036 0.00007 0.00082
Tl1 0.00357 0.00186 -0.00182
Tl2 -0.00085 -0.00368 -0.00027

F23 moved by -0.01500 0.00001 -0.00004
F1 0.00002 -0.00024 0.00153
F2 0.00014 0.01235 0.00973
F3 -0.00189 -0.00039 0.00086
F4 0.00090 -0.00054 -0.00085
F5 -0.00001 -0.00002 -0.00023
F6 -0.00032 0.00117 -0.00010
F7 -0.00623 -0.00140 0.01563
F8 0.00161 -0.00041 -0.00139
F9 0.00023 -0.00030 -0.00155
F10 0.00270 0.01069 -0.00954
F11 0.00123 -0.00362 0.00066
F12 0.00067 -0.00061 -0.00027
F13 -0.00003 0.00058 0.00106
F14 -0.00089 0.00123 0.00194
F15 0.00059 0.00537 -0.00581
F16 0.00106 -0.00076 0.00041
F17 -0.00085 0.00055 -0.00015
F18 -0.02305 0.01377 0.00322
F19 -0.00188 0.00076 -0.00014
F20 0.00143 -0.00030 -0.00033
F21 0.00010 0.00020 -0.00228
F22 -0.00029 0.00014 -0.00086
F23 0.14775 -0.01832 0.00600
F24 -0.00012 -0.00017 -0.00030
F25 0.00008 0.00000 0.00021
F26 -0.01797 -0.00899 0.01351
F27 -0.01314 -0.00411 -0.01998
F28 0.00095 -0.00013 0.00040
F29 0.00012 0.00034 0.00012
F30 -0.00487 0.00078 -0.00003
F31 0.00107 0.00158 0.00389
F32 0.00112 -0.00047 -0.00040
F33 0.00110 0.00008 -0.00271
F34 -0.01206 -0.01027 -0.01354
F35 0.00086 -0.00955 0.00070
F36 0.00046 0.00017 -0.00047
K1 -0.00082 0.00020 0.00011
Zn1 -0.00014 0.00035 0.00102
Zn2 0.00198 0.00198 -0.00027
Zn3 -0.00023 0.00005 0.00028
Zn4 -0.00393 -0.00452 0.00030
Zn5 0.00061 0.00010 0.00070
Zn6 -0.01266 0.01349 -0.00025
Zn7 -0.00061 0.00004 -0.00092
Zn8 0.01035 0.00498 0.00288
Zn9 -0.00002 -0.00096 0.00089
Zn10 -0.04333 -0.01691 0.00307
Zn11 -0.00023 -0.00024 0.00113
Zn12 -0.03192 0.01182 -0.00296
Ag1 -0.00060 -0.00025 0.00041
Ag2 -0.00571 0.00191 -0.00253
Ag3 0.00424 -0.00130 -0.00082
Ag4 -0.00190 0.00136 0.00240
Ag5 0.00260 -0.00013 -0.00149
Ag6 -0.00070 -0.00131 0.00033
Au1 0.00329 -0.00124 -0.00122
Au2 0.00089 -0.00036 -0.00007
Au3 0.00065 -0.00056 -0.00054
Tl1 0.00012 0.00408 0.00029
Tl2 -0.00257 -0.00170 -0.00166

F23 moved by -0.00600 0.01375 0.00005
F1 -0.00009 -0.00037 0.00085
F2 -0.00433 0.01590 0.01225
F3 -0.00144 0.00148 0.00087
F4 0.00108 -0.00077 -0.00031
F5 -0.00007 0.00002 -0.00025
F6 -0.00160 0.00309 0.00006
F7 -0.00022 -0.00131 -0.00181
F8 0.00148 0.00057 -0.00172
F9 0.00010 -0.00053 -0.00234
F10 -0.00144 0.01373 -0.01310
F11 0.00935 0.00897 0.00007
F12 0.00074 -0.00074 -0.00068
F13 -0.00001 0.00088 0.00121
F14 -0.00046 0.00292 0.00211
F15 -0.00574 0.01085 -0.02025
F16 0.00104 -0.00078 0.00011
F17 -0.00075 0.00041 -0.00026
F18 -0.02206 0.00154 0.00269
F19 -0.00173 0.00193 -0.00011
F20 0.00210 -0.00082 -0.00049
F21 0.00000 0.00000 -0.00145
F22 0.00049 0.00196 -0.00101
F23 0.07722 -0.11394 0.00456
F24 -0.00017 -0.00024 -0.00034
F25 0.00004 -0.00008 0.00079
F26 -0.00770 -0.00813 0.00796
F27 -0.00139 -0.00400 0.00089
F28 0.00114 -0.00009 0.00025
F29 0.00014 0.00042 0.00020
F30 -0.00274 0.00060 -0.00019
F31 -0.00229 0.00523 0.01728
F32 0.00081 -0.00049 -0.00007
F33 0.00126 0.00066 -0.00256
F34 -0.00368 -0.00856 -0.00601
F35 0.00373 0.00553 0.00128
F36 0.00041 0.00037 -0.00002
K1 -0.00073 -0.00075 0.00110
Zn1 -0.00028 0.00023 0.00115
Zn2 -0.00090 -0.00536 -0.00035
Zn3 -0.00004 0.00011 0.00055
Zn4 -0.00053 -0.01018 0.00056
Zn5 0.00058 0.00033 0.00103
Zn6 -0.01632 0.04939 0.00317
Zn7 -0.00051 0.00038 -0.00073
Zn8 0.00336 0.00288 0.00229
Zn9 0.00008 -0.00106 0.00050
Zn10 -0.00330 0.00876 -0.00191
Zn11 -0.00042 -0.00067 0.00058
Zn12 -0.02447 0.01737 -0.00215
Ag1 -0.00122 -0.00106 -0.00097
Ag2 -0.00412 0.00429 -0.00237
Ag3 0.00407 0.00057 -0.00067
Ag4 -0.00061 0.00343 0.00209
Ag5 0.00121 -0.00004 -0.00211
Ag6 -0.00023 -0.00288 0.00065
Au1 -0.00032 0.00052 0.00028
Au2 0.00115 -0.00048 0.00011
Au3 0.00324 -0.00145 -0.00188
Tl1 0.00095 0.00210 -0.00234
Tl2 -0.00387 -0.00262 0.00101

F23 moved by 0.00600 -0.01375 -0.00005
F1 -0.00023 -0.00005 0.00159
F2 0.00485 -0.01739 -0.00769
F3 -0.00165 -0.00147 0.00119
F4 0.00159 -0.00066 -0.00046
F5 0.00013 -0.00025 -0.00045
F6 0.00201 -0.00454 -0.00015
F7 -0.00429 0.00281 0.00117
F8 0.00169 -0.00081 -0.00081
F9 -0.00020 -0.00030 -0.00038
F10 0.00239 -0.01468 0.01032
F11 -0.00902 -0.00870 0.00121
F12 0.00057 -0.00038 -0.00009
F13 0.00001 0.00032 0.00127
F14 -0.00076 -0.00163 0.00243
F15 0.00491 -0.01012 0.02414
F16 0.00159 -0.00118 0.00101
F17 -0.00052 0.00072 -0.00005
F18 0.02152 -0.00180 -0.00260
F19 -0.00188 0.00021 -0.00029
F20 0.00208 0.00052 -0.00123
F21 0.00003 0.00076 -0.00167
F22 -0.00012 -0.00255 -0.00182
F23 -0.07811 0.10955 -0.00512
F24 -0.00038 -0.00003 -0.00048
F25 -0.00030 0.00018 -0.00032
F26 0.00573 0.00810 -0.00034
F27 -0.00200 0.00349 0.00271
F28 0.00161 -0.00034 0.00020
F29 0.00028 0.00008 -0.00017
F30 0.00099 0.00083 0.00029
F31 -0.00009 -0.00427 -0.01726
F32 0.00069 -0.00109 -0.00201
F33 0.00089 -0.00019 -0.00314
F34 0.00420 0.00795 0.00344
F35 -0.00380 -0.00606 0.00077
F36 0.00037 0.00001 -0.00071
K1 0.00054 0.00056 -0.00092
Zn1 -0.00039 0.00048 0.00068
Zn2 0.00112 0.00630 -0.00041
Zn3 0.00006 0.00025 0.00027
Zn4 -0.00042 0.00963 0.00018
Zn5 0.00041 -0.00012 0.00074
Zn6 0.01467 -0.04402 -0.00703
Zn7 -0.00043 -0.00042 -0.00130
Zn8 -0.00244 0.00002 0.00143
Zn9 -0.00005 -0.00064 0.00214
Zn10 0.00432 -0.00814 -0.00291
Zn11 -0.00021 -0.00021 0.00142
Zn12 0.02829 -0.02010 0.00581
Ag1 0.00091 -0.00143 -0.00013
Ag2 -0.00002 -0.00173 -0.00093
Ag3 0.00023 -0.00127 -0.00286
Ag4 0.00135 -0.00098 -0.00018
Ag5 -0.00090 -0.00031 0.00002
Ag6 -0.00184 0.00283 0.00039
Au1 0.00014 -0.00020 -0.00009
Au2 -0.00044 0.00040 -0.00083
Au3 -0.00287 0.00094 0.00213
Tl1 0.00277 0.00381 0.00079
Tl2 0.00040 -0.00274 -0.00291

F23 moved by -0.00058 -0.00371 0.01452
F1 -0.00029 -0.00048 0.00340
F2 -0.00110 0.00214 -0.00157
F3 -0.00176 -0.00035 -0.00077
F4 0.00136 -0.00052 0.00097
F5 -0.00002 -0.00005 0.00075
F6 0.00068 -0.00126 -0.00163
F7 -0.01029 -0.00140 0.01139
F8 0.00135 -0.00022 0.00027
F9 -0.00005 -0.00066 0.00068
F10 0.00358 -0.01035 0.00186
F11 -0.00172 -0.00221 -0.00147
F12 0.00064 -0.00062 0.00099
F13 0.00000 0.00063 0.00272
F14 -0.00056 0.00029 0.00031
F15 0.00564 -0.01177 0.01056
F16 0.00110 -0.00110 0.00226
F17 -0.00067 0.00048 0.00101
F18 -0.00174 0.00347 -0.00323
F19 -0.00158 0.00077 -0.00111
F20 0.00157 -0.00027 0.00088
F21 0.00016 0.00061 0.00005
F22 0.00007 -0.00054 -0.00246
F23 -0.00513 0.03010 -0.04069
F24 -0.00033 -0.00013 0.00082
F25 -0.00026 0.00035 0.00209
F26 -0.00692 -0.00079 0.00144
F27 0.00753 0.00378 0.00269
F28 0.00104 -0.00009 0.00151
F29 0.00014 0.00032 0.00108
F30 -0.00096 0.00048 -0.00157
F31 -0.00275 0.00547 0.00395
F32 0.00047 -0.00025 0.00036
F33 0.00112 0.00009 -0.00141
F34 0.00659 0.00385 -0.00002
F35 -0.00103 -0.00415 -0.00129
F36 0.00041 0.00026 0.00076
K1 0.00010 0.00083 -0.00100
Zn1 -0.00031 0.00041 -0.00219
Zn2 0.00088 0.00223 0.00280
Zn3 0.00007 0.00034 -0.00260
Zn4 -0.00118 0.00232 0.00515
Zn5 0.00063 0.00024 -0.00237
Zn6 0.00135 -0.00797 0.00487
Zn7 -0.00058 0.00019 -0.00403
Zn8 0.00138 0.00076 0.00692
Zn9 0.00009 -0.00108 -0.00153
Zn10 -0.00791 -0.00582 0.00672
Zn11 -0.00041 -0.00070 -0.00161
Zn12 0.00770 -0.00614 0.00947
Ag1 -0.00047 -0.00191 -0.00140
Ag2 -0.00225 0.00059 -0.00172
Ag3 0.00099 -0.00008 -0.00272
Ag4 -0.00074 0.00111 -0.00267
Ag5 0.00001 -0.00077 -0.00122
Ag6 -0.00133 0.00100 0.00012
Au1 0.00245 -0.00131 -0.00190
Au2 0.00012 0.00009 -0.00092
Au3 0.00171 -0.00064 -0.00099
Tl1 0.00173 0.00194 -0.00072
Tl2 -0.00041 -0.00149 -0.00202

F23 moved by 0.00058 0.00371 -0.01452
F1 -0.00003 0.00006 -0.00096
F2 0.00144 -0.00315 0.00651
F3 -0.00134 0.00035 0.00286
F4 0.00130 -0.00090 -0.00175
F5 0.00008 -0.00018 -0.00145
F6 -0.00030 -0.00010 0.00155
F7 0.00546 0.00279 -0.01163
F8 0.00183 -0.00002 -0.00280
F9 -0.00005 -0.00015 -0.00339
F10 -0.00260 0.00954 -0.00492
F11 0.00179 0.00227 0.00280
F12 0.00067 -0.00049 -0.00177
F13 0.00000 0.00056 -0.00025
F14 -0.00066 0.00100 0.00426
F15 -0.00655 0.01266 -0.00621
F16 0.00153 -0.00087 -0.00114
F17 -0.00060 0.00065 -0.00132
F18 0.00187 -0.00368 0.00322
F19 -0.00203 0.00135 0.00068
F20 0.00262 -0.00002 -0.00264
F21 -0.00013 0.00014 -0.00318
F22 0.00029 -0.00006 -0.00038
F23 0.00573 -0.02947 0.04175
F24 -0.00023 -0.00014 -0.00165
F25 -0.00001 -0.00024 -0.00163
F26 0.00507 0.00072 0.00630
F27 -0.01127 -0.00440 0.00079
F28 0.00171 -0.00034 -0.00107
F29 0.00029 0.00018 -0.00106
F30 -0.00077 0.00092 0.00166
F31 0.00034 -0.00445 -0.00429
F32 0.00104 -0.00135 -0.00244
F33 0.00102 0.00038 -0.00430
F34 -0.00595 -0.00445 -0.00259
F35 0.00104 0.00364 0.00333
F36 0.00037 0.00013 -0.00149
K1 -0.00029 -0.00101 0.00118
Zn1 -0.00036 0.00030 0.00402
Zn2 -0.00066 -0.00123 -0.00355
Zn3 -0.00006 0.00001 0.00343
Zn4 0.00021 -0.00292 -0.00439
Zn5 0.00036 -0.00003 0.00416
Zn6 -0.00103 0.00704 -0.00946
Zn7 -0.00036 -0.00023 0.00202
Zn8 -0.00051 0.00213 -0.00323
Zn9 -0.00006 -0.00061 0.00419
Zn10 0.00873 0.00632 -0.01177
Zn11 -0.00022 -0.00017 0.00363
Zn12 -0.00700 0.00446 -0.00652
Ag1 0.00016 -0.00058 0.00031
Ag2 -0.00182 0.00193 -0.00194
Ag3 0.00331 -0.00066 -0.00082
Ag4 0.00146 0.00134 0.00455
Ag5 0.00031 0.00045 -0.00087
Ag6 -0.00074 -0.00106 0.00089
Au1 -0.00258 0.00158 0.00206
Au2 0.00059 -0.00017 0.00021
Au3 -0.00139 0.00016 0.00126
Tl1 0.00197 0.00401 -0.00084
Tl2 -0.00305 -0.00390 0.00008

F24 moved by 0.01500 -0.00001 0.00004
F1 -0.00272 -0.01277 0.00947
F2 -0.00007 -0.00066 0.00265
F3 -0.00160 0.00027 0.00116
F4 0.00146 -0.00034 -0.00043
F5 0.00053 -0.00196 -0.00028
F6 0.00022 -0.00077 -0.00012
F7 -0.00204 0.00060 -0.00007
F8 0.00195 0.00021 -0.00114
F9 -0.00025 -0.01311 -0.00886
F10 0.00021 -0.00037 -0.00176
F11 -0.00001 0.00008 0.00078
F12 -0.00026 0.00881 0.00025
F13 0.01529 0.01217 0.01363
F14 -0.00063 0.00079 0.00215
F15 -0.00076 0.00004 0.00168
F16 0.00577 0.00272 -0.01480
F17 0.00311 0.00047 -0.00012
F18 0.00009 -0.00015 -0.00006
F19 -0.00147 0.00083 0.00027
F20 0.01179 0.00291 0.01960
F21 0.01543 0.00908 -0.01108
F22 0.00000 -0.00019 -0.00135
F23 0.00000 0.00031 0.00020
F24 -0.15813 0.01956 -0.00656
F25 0.00033 -0.00037 -0.00033
F26 -0.00100 0.00014 0.00452
F27 -0.00131 -0.00017 0.00130
F28 -0.00106 -0.00157 -0.00351
F29 0.02574 -0.01544 -0.00320
F30 -0.00067 0.00072 0.00004
F31 -0.00078 0.00028 -0.00023
F32 -0.00033 -0.00521 0.00621
F33 0.00136 -0.00041 -0.00250
F34 0.00038 -0.00022 -0.00117
F35 -0.00001 -0.00025 0.00095
F36 -0.00067 0.00387 -0.00054
K1 0.00174 -0.00014 -0.00181
Zn1 -0.00224 -0.00118 0.00082
Zn2 -0.00007 0.00052 -0.00051
Zn3 0.00348 0.00454 0.00073
Zn4 -0.00027 -0.00016 0.00044
Zn5 0.04899 0.01942 -0.00275
Zn6 0.00015 -0.00023 -0.00201
Zn7 0.03695 -0.01469 0.00178
Zn8 0.00035 0.00121 0.00170
Zn9 0.01313 -0.01559 -0.00018
Zn10 0.00031 0.00024 -0.00231
Zn11 -0.01087 -0.00407 0.00058
Zn12 0.00054 -0.00092 0.00147
Ag1 0.00029 -0.00229 -0.00151
Ag2 0.00074 0.00087 -0.00124
Ag3 -0.00024 -0.00037 -0.00117
Ag4 0.00152 0.00069 0.00082
Ag5 -0.00189 0.00074 -0.00188
Ag6 -0.00133 0.00118 0.00072
Au1 -0.00065 0.00045 -0.00024
Au2 -0.00296 0.00166 0.00091
Au3 -0.00030 0.00009 0.00081
Tl1 0.00267 0.00196 0.00007
Tl2 -0.00001 -0.00384 -0.00196

F24 moved by -0.01500 0.00001 -0.00004
F1 0.00251 0.01246 -0.00711
F2 0.00042 -0.00039 0.00220
F3 -0.00151 -0.00027 0.00090
F4 0.00121 -0.00108 -0.00034
F5 -0.00049 0.00176 -0.00041
F6 0.00015 -0.00058 0.00004
F7 -0.00255 0.00088 -0.00037
F8 0.00123 -0.00045 -0.00140
F9 0.00020 0.01246 0.00627
F10 0.00066 -0.00027 -0.00134
F11 0.00012 0.00003 0.00052
F12 0.00156 -0.00984 -0.00101
F13 -0.01560 -0.01124 -0.01154
F14 -0.00059 0.00050 0.00240
F15 0.00007 0.00046 0.00278
F16 -0.00315 -0.00462 0.01569
F17 -0.00438 0.00062 -0.00018
F18 -0.00011 -0.00001 0.00007
F19 -0.00214 0.00131 -0.00069
F20 -0.00748 -0.00313 -0.02092
F21 -0.01577 -0.00853 0.00825
F22 0.00037 -0.00039 -0.00148
F23 0.00033 0.00022 0.00029
F24 0.15723 -0.02425 0.00654
F25 -0.00060 0.00045 0.00079
F26 -0.00093 -0.00020 0.00313
F27 -0.00222 -0.00037 0.00209
F28 0.00376 0.00122 0.00414
F29 -0.02471 0.01541 0.00310
F30 -0.00105 0.00068 0.00006
F31 -0.00161 0.00063 -0.00009
F32 0.00173 0.00368 -0.00842
F33 0.00079 0.00086 -0.00319
F34 0.00021 -0.00038 -0.00139
F35 0.00002 -0.00032 0.00110
F36 0.00158 -0.00345 -0.00020
K1 -0.00196 -0.00004 0.00196
Zn1 0.00156 0.00186 0.00100
Zn2 0.00030 0.00047 -0.00023
Zn3 -0.00345 -0.00417 0.00008
Zn4 -0.00072 -0.00044 0.00030
Zn5 -0.04292 -0.01657 0.00412
Zn6 0.00008 -0.00039 -0.00260
Zn7 -0.04267 0.01717 -0.00422
Zn8 0.00054 0.00165 0.00201
Zn9 -0.01317 0.01345 0.00277
Zn10 0.00051 0.00022 -0.00249
Zn11 0.01018 0.00331 0.00141
Zn12 0.00030 -0.00086 0.00173
Ag1 -0.00062 -0.00019 0.00042
Ag2 -0.00492 0.00170 -0.00198
Ag3 0.00453 -0.00039 -0.00238
Ag4 -0.00080 0.00176 0.00107
Ag5 0.00225 -0.00105 -0.00022
Ag6 -0.00073 -0.00124 0.00030
Au1 0.00050 -0.00016 0.00040
Au2 0.00367 -0.00175 -0.00161
Au3 0.00068 -0.00060 -0.00057
Tl1 0.00099 0.00399 -0.00160
Tl2 -0.00344 -0.00154 0.00003

F24 moved by -0.00600 0.01375 0.00005
F1 -0.00238 0.01674 -0.01105
F2 0.00030 -0.00061 0.00145
F3 -0.00161 0.00064 0.00056
F4 0.00157 0.00012 -0.00035
F5 -0.00181 0.00376 -0.00030
F6 0.00010 -0.00056 0.00004
F7 -0.00267 0.00086 -0.00067
F8 0.00169 0.00133 -0.00135
F9 -0.00398 0.01555 0.00882
F10 0.00053 -0.00051 -0.00204
F11 0.00008 0.00022 0.00096
F12 0.00451 0.00539 0.00021
F13 -0.00472 -0.00863 -0.00343
F14 -0.00044 0.00106 0.00253
F15 -0.00024 0.00041 0.00307
F16 0.00378 -0.00298 -0.00141
F17 -0.00231 0.00031 -0.00028
F18 -0.00008 0.00008 0.00017
F19 -0.00203 0.00101 -0.00017
F20 0.00226 -0.00365 -0.00157
F21 -0.00633 -0.00737 0.00252
F22 0.00037 -0.00052 -0.00088
F23 0.00026 0.00015 0.00024
F24 0.08348 -0.11631 0.00412
F25 0.00016 0.00245 0.00072
F26 -0.00100 -0.00039 0.00388
F27 -0.00169 -0.00089 0.00197
F28 -0.00002 0.00601 0.01768
F29 -0.02354 0.00252 0.00255
F30 -0.00096 0.00055 -0.00006
F31 -0.00151 0.00066 -0.00021
F32 -0.00386 0.00823 -0.02217
F33 0.00121 0.00254 -0.00301
F34 0.00026 -0.00004 -0.00130
F35 0.00007 -0.00045 0.00075
F36 0.00934 0.00873 -0.00112
K1 -0.00085 0.00186 0.00168
Zn1 -0.00139 -0.00545 0.00099
Zn2 0.00017 0.00038 -0.00010
Zn3 -0.00004 -0.00999 0.00023
Zn4 -0.00053 -0.00032 0.00056
Zn5 -0.00331 0.00870 0.00135
Zn6 0.00019 -0.00049 -0.00300
Zn7 -0.03267 0.02094 -0.00354
Zn8 0.00034 0.00122 0.00148
Zn9 -0.01536 0.04745 0.00457
Zn10 0.00049 0.00043 -0.00216
Zn11 0.00300 0.00086 0.00122
Zn12 0.00037 -0.00056 0.00197
Ag1 -0.00135 -0.00128 -0.00101
Ag2 -0.00360 0.00376 -0.00191
Ag3 0.00322 -0.00021 -0.00289
Ag4 -0.00059 0.00031 0.00221
Ag5 0.00203 0.00067 0.00000
Ag6 -0.00027 -0.00272 0.00061
Au1 0.00073 -0.00033 0.00063
Au2 0.00003 0.00048 -0.00004
Au3 0.00357 -0.00148 -0.00207
Tl1 -0.00027 0.00289 0.00111
Tl2 -0.00273 -0.00355 -0.00277

F24 moved by 0.00600 -0.01375 -0.00005
F1 0.00199 -0.01679 0.01316
F2 0.00004 -0.00044 0.00341
F3 -0.00149 -0.00065 0.00152
F4 0.00109 -0.00156 -0.00043
F5 0.00183 -0.00388 -0.00039
F6 0.00028 -0.00079 -0.00012
F7 -0.00192 0.00061 0.00022
F8 0.00147 -0.00159 -0.00118
F9 0.00373 -0.01599 -0.01125
F10 0.00035 -0.00013 -0.00105
F11 0.00004 -0.00012 0.00034
F12 -0.00312 -0.00655 -0.00098
F13 0.00481 0.00982 0.00592
F14 -0.00078 0.00023 0.00202
F15 -0.00046 0.00009 0.00139
F16 -0.00123 0.00096 0.00271
F17 0.00108 0.00078 -0.00002
F18 0.00006 -0.00024 -0.00016
F19 -0.00158 0.00112 -0.00024
F20 0.00179 0.00334 -0.00039
F21 0.00640 0.00811 -0.00563
F22 0.00000 -0.00006 -0.00196
F23 0.00007 0.00037 0.00024
F24 -0.08256 0.12137 -0.00422
F25 -0.00043 -0.00235 -0.00025
F26 -0.00093 0.00034 0.00375
F27 -0.00186 0.00036 0.00141
F28 0.00275 -0.00652 -0.01758
F29 0.02455 -0.00193 -0.00259
F30 -0.00077 0.00084 0.00016
F31 -0.00088 0.00025 -0.00010
F32 0.00547 -0.00999 0.02061
F33 0.00094 -0.00207 -0.00269
F34 0.00033 -0.00058 -0.00126
F35 -0.00006 -0.00011 0.00130
F36 -0.00875 -0.00850 0.00041
K1 0.00064 -0.00204 -0.00153
Zn1 0.00072 0.00622 0.00083
Zn2 0.00006 0.00061 -0.00065
Zn3 0.00002 0.01030 0.00059
Zn4 -0.00045 -0.00028 0.00018
Zn5 0.00406 -0.00867 0.00043
Zn6 0.00004 -0.00013 -0.00161
Zn7 0.02838 -0.01995 0.00124
Zn8 0.00056 0.00166 0.00224
Zn9 0.01731 -0.05564 -0.00243
Zn10 0.00033 0.00003 -0.00263
Zn11 -0.00367 -0.00177 0.00079
Zn12 0.00047 -0.00122 0.00122
Ag1 0.00105 -0.00122 -0.00009
Ag2 -0.00057 -0.00121 -0.00133
Ag3 0.00110 -0.00051 -0.00064
Ag4 0.00130 0.00216 -0.00032
Ag5 -0.00170 -0.00103 -0.00209
Ag6 -0.00180 0.00269 0.00038
Au1 -0.00086 0.00062 -0.00045
Au2 0.00072 -0.00059 -0.00070
Au3 -0.00327 0.00099 0.00235
Tl1 0.00398 0.00304 -0.00267
Tl2 -0.00075 -0.00180 0.00085

F24 moved by -0.00058 -0.00371 0.01452
F1 0.00323 -0.01070 0.00421
F2 0.00015 -0.00080 0.00433
F3 -0.00167 -0.00016 0.00247
F4 0.00146 -0.00109 -0.00134
F5 0.00055 -0.00075 -0.00183
F6 0.00016 -0.00064 0.00093
F7 -0.00248 0.00069 0.00130
F8 0.00131 -0.00046 -0.00271
F9 -0.00110 0.00231 -0.00412
F10 0.00035 -0.00037 0.00039
F11 0.00007 0.00010 0.00161
F12 -0.00021 -0.00375 -0.00270
F13 0.00661 0.00477 0.00186
F14 -0.00060 0.00050 0.00351
F15 -0.00061 0.00072 0.00334
F16 -0.00604 -0.00391 0.01050
F17 -0.00073 0.00046 -0.00169
F18 -0.00006 -0.00004 0.00094
F19 -0.00182 0.00130 0.00100
F20 0.01012 0.00348 0.00147
F21 -0.00537 -0.00061 -0.00279
F22 0.00010 -0.00011 0.00009
F23 0.00005 0.00031 0.00149
F24 -0.00597 0.03057 -0.03444
F25 -0.00024 -0.00035 -0.00086
F26 -0.00081 0.00024 0.00535
F27 -0.00218 -0.00033 0.00313
F28 -0.00003 0.00498 0.00361
F29 -0.00084 0.00373 -0.00347
F30 -0.00089 0.00064 0.00110
F31 -0.00145 0.00050 0.00096
F32 0.00601 -0.01153 0.00848
F33 0.00113 -0.00017 -0.00458
F34 0.00020 -0.00033 0.00015
F35 0.00000 -0.00033 0.00219
F36 -0.00171 -0.00244 -0.00224
K1 -0.00115 -0.00010 -0.00403
Zn1 0.00028 0.00212 0.00383
Zn2 0.00013 0.00056 -0.00315
Zn3 -0.00055 0.00264 0.00498
Zn4 -0.00043 -0.00016 -0.00228
Zn5 -0.00754 -0.00573 0.00891
Zn6 0.00019 -0.00050 -0.00480
Zn7 0.00567 -0.00481 0.00610
Zn8 0.00039 0.00125 -0.00046
Zn9 0.00148 -0.01015 0.00790
Zn10 0.00053 0.00031 -0.00529
Zn11 0.00066 -0.00101 0.00579
Zn12 0.00031 -0.00074 -0.00122
Ag1 -0.00042 -0.00174 -0.00122
Ag2 -0.00156 0.00045 -0.00592
Ag3 0.00187 -0.00092 -0.00200
Ag4 0.00051 0.00237 -0.00029
Ag5 -0.00094 0.00011 -0.00203
Ag6 -0.00133 0.00101 0.00003
Au1 -0.00029 0.00032 -0.00043
Au2 0.00252 -0.00156 -0.00221
Au3 0.00154 -0.00059 -0.00087
Tl1 0.00317 0.00408 -0.00196
Tl2 -0.00174 -0.00358 -0.00098

F24 moved by 0.00058 0.00371 -0.01452
F1 -0.00366 0.01047 -0.00179
F2 0.00019 -0.00025 0.00053
F3 -0.00143 0.00016 -0.00039
F4 0.00120 -0.00033 0.00058
F5 -0.00048 0.00053 0.00114
F6 0.00022 -0.00071 -0.00101
F7 -0.00212 0.00079 -0.00174
F8 0.00186 0.00021 0.00017
F9 0.00099 -0.00318 0.00135
F10 0.00053 -0.00027 -0.00348
F11 0.00005 0.00001 -0.00031
F12 0.00152 0.00259 0.00193
F13 -0.00665 -0.00358 0.00068
F14 -0.00062 0.00079 0.00104
F15 -0.00009 -0.00020 0.00112
F16 0.00888 0.00204 -0.00955
F17 -0.00055 0.00067 0.00139
F18 0.00004 -0.00012 -0.00093
F19 -0.00179 0.00083 -0.00141
F20 -0.00576 -0.00369 -0.00326
F21 0.00533 0.00140 -0.00040
F22 0.00027 -0.00048 -0.00292
F23 0.00027 0.00022 -0.00100
F24 0.00513 -0.03080 0.03342
F25 -0.00002 0.00047 0.00134
F26 -0.00112 -0.00029 0.00230
F27 -0.00138 -0.00020 0.00026
F28 0.00279 -0.00551 -0.00313
F29 0.00112 -0.00317 0.00353
F30 -0.00084 0.00075 -0.00100
F31 -0.00094 0.00041 -0.00127
F32 -0.00434 0.00960 -0.01042
F33 0.00102 0.00064 -0.00115
F34 0.00039 -0.00028 -0.00270
F35 0.00002 -0.00024 -0.00014
F36 0.00253 0.00286 0.00149
K1 0.00097 -0.00008 0.00421
Zn1 -0.00094 -0.00141 -0.00201
Zn2 0.00010 0.00043 0.00239
Zn3 0.00056 -0.00228 -0.00417
Zn4 -0.00055 -0.00043 0.00302
Zn5 0.00833 0.00581 -0.00691
Zn6 0.00004 -0.00012 0.00017
Zn7 -0.00625 0.00458 -0.00794
Zn8 0.00051 0.00162 0.00417
Zn9 -0.00153 0.00878 -0.00536
Zn10 0.00030 0.00015 0.00048
Zn11 -0.00127 0.00012 -0.00376
Zn12 0.00053 -0.00105 0.00440
Ag1 0.00012 -0.00075 0.00011
Ag2 -0.00262 0.00211 0.00264
Ag3 0.00242 0.00017 -0.00152
Ag4 0.00022 0.00007 0.00217
Ag5 0.00126 -0.00044 -0.00005
Ag6 -0.00075 -0.00104 0.00099
Au1 0.00015 -0.00003 0.00060
Au2 -0.00182 0.00149 0.00150
Au3 -0.00120 0.00009 0.00112
Tl1 0.00054 0.00187 0.00042
Tl2 -0.00172 -0.00180 -0.00093

F25 moved by 0.01500 -0.00001 0.00004
F1 0.00183 0.00754 0.00369
F2 0.00021 -0.00062 0.00226
F3 -0.00175 -0.00001 0.00075
F4 0.01074 -0.00620 -0.00255
F5 0.01414 -0.00105 -0.00348
F6 -0.00010 -0.00088 0.00016
F7 -0.00269 0.00094 0.00002
F8 0.00217 -0.00026 -0.00129
F9 -0.00006 0.00027 -0.00187
F10 0.00037 -0.00064 -0.00176
F11 -0.00009 0.00009 0.00042
F12 -0.00196 -0.00342 0.00188
F13 0.00137 0.00759 0.00194
F14 -0.00054 0.00063 0.00222
F15 -0.00040 0.00034 0.00210
F16 0.00150 -0.00172 0.00080
F17 -0.00043 0.00074 0.00012
F18 0.00010 0.00016 0.00022
F19 -0.00261 0.00216 -0.00091
F20 0.00213 -0.00030 -0.00092
F21 -0.00035 0.00065 -0.00075
F22 0.00166 -0.00044 -0.00092
F23 -0.00005 0.00035 0.00013
F24 0.00019 0.00040 -0.00037
F25 -0.05120 -0.02165 0.01206
F26 -0.00092 0.00001 0.00338
F27 -0.00183 -0.00018 0.00165
F28 0.00631 -0.00099 -0.00051
F29 0.00099 -0.00359 -0.00114
F30 -0.00074 0.00067 -0.00005
F31 -0.00601 0.00154 0.00106
F32 0.00140 -0.00095 -0.00096
F33 -0.00417 -0.00443 -0.00879
F34 0.00102 -0.00090 -0.00330
F35 0.00008 -0.00028 0.00100
F36 0.01302 0.00138 0.00690
K1 -0.00069 -0.00063 0.00011
Zn1 -0.00659 0.00273 -0.00161
Zn2 0.00040 0.00050 0.00028
Zn3 0.01452 0.01389 -0.01284
Zn4 -0.00071 0.00012 0.00030
Zn5 0.00024 0.00140 0.00076
Zn6 0.00057 -0.00050 -0.00251
Zn7 -0.00185 -0.00349 -0.00146
Zn8 -0.00034 0.00092 0.00245
Zn9 -0.00530 0.00074 0.00230
Zn10 0.00044 0.00004 -0.00236
Zn11 0.00735 0.00798 0.00532
Zn12 0.00053 -0.00039 0.00229
Ag1 0.00384 0.00145 -0.00390
Ag2 -0.00212 0.00119 -0.00156
Ag3 0.00206 -0.00052 -0.00171
Ag4 0.00139 -0.00064 -0.00072
Ag5 0.00022 0.00010 -0.00079
Ag6 -0.00130 -0.00002 0.00106
Au1 -0.00229 0.00096 0.00149
Au2 0.00098 -0.00022 -0.00030
Au3 0.00449 -0.00271 0.00255
Tl1 0.00212 0.00305 -0.00158
Tl2 -0.00135 -0.00287 -0.00073

F25 moved by -0.01500 0.00001 -0.00004
F1 -0.00212 -0.00799 -0.00124
F2 0.00013 -0.00043 0.00259
F3 -0.00136 0.00001 0.00131
F4 -0.00782 0.00459 0.00169
F5 -0.01435 0.00079 0.00293
F6 0.00048 -0.00047 -0.00025
F7 -0.00188 0.00054 -0.00046
F8 0.00101 0.00001 -0.00122
F9 -0.00003 -0.00106 -0.00084
F10 0.00051 0.00000 -0.00134
F11 0.00021 0.00002 0.00087
F12 0.00318 0.00232 -0.00265
F13 -0.00142 -0.00639 0.00059
F14 -0.00068 0.00067 0.00232
F15 -0.00030 0.00017 0.00234
F16 0.00111 -0.00023 0.00033
F17 -0.00084 0.00038 -0.00042
F18 -0.00013 -0.00033 -0.00022
F19 -0.00099 -0.00002 0.00048
F20 0.00206 0.00000 -0.00082
F21 0.00037 0.00010 -0.00238
F22 -0.00131 -0.00014 -0.00192
F23 0.00038 0.00017 0.00035
F24 -0.00074 -0.00065 -0.00044
F25 0.05100 0.02235 -0.01186
F26 -0.00101 -0.00007 0.00426
F27 -0.00172 -0.00035 0.00172
F28 -0.00359 0.00060 0.00100
F29 -0.00048 0.00411 0.00121
F30 -0.00099 0.00072 0.00015
F31 0.00366 -0.00066 -0.00143
F32 0.00011 -0.00064 -0.00110
F33 0.00640 0.00493 0.00288
F34 -0.00043 0.00028 0.00072
F35 -0.00007 -0.00029 0.00105
F36 -0.01207 -0.00089 -0.00740
K1 0.00050 0.00043 0.00007
Zn1 0.00595 -0.00195 0.00337
Zn2 -0.00017 0.00049 -0.00101
Zn3 -0.01458 -0.01424 0.01431
Zn4 -0.00028 -0.00073 0.00046
Zn5 0.00075 -0.00119 0.00099
Zn6 -0.00035 -0.00011 -0.00208
Zn7 0.00091 0.00345 -0.00057
Zn8 0.00123 0.00195 0.00129
Zn9 0.00530 -0.00249 0.00031
Zn10 0.00038 0.00042 -0.00243
Zn11 -0.00818 -0.00894 -0.00344
Zn12 0.00032 -0.00139 0.00091
Ag1 -0.00397 -0.00380 0.00251
Ag2 -0.00204 0.00137 -0.00171
Ag3 0.00223 -0.00022 -0.00182
Ag4 -0.00070 0.00314 0.00265
Ag5 0.00011 -0.00042 -0.00128
Ag6 -0.00078 -0.00003 -0.00004
Au1 0.00210 -0.00065 -0.00130
Au2 -0.00026 0.00012 -0.00042
Au3 -0.00429 0.00230 -0.00242
Tl1 0.00159 0.00289 0.00004
Tl2 -0.00209 -0.00252 -0.00118

F25 moved by -0.00600 0.01375 0.00005
F1 0.00595 0.01006 0.00138
F2 0.00019 -0.00041 0.00277
F3 -0.00145 -0.00018 0.00127
F4 -0.00730 0.00045 0.00183
F5 0.00133 -0.00385 -0.00036
F6 0.00029 -0.00063 -0.00026
F7 -0.00043 0.00089 0.00068
F8 0.00115 -0.00056 -0.00201
F9 0.00048 -0.00006 -0.00268
F10 0.00026 0.00047 -0.00107
F11 0.00015 -0.00020 0.00045
F12 -0.00811 0.01003 -0.00829
F13 0.00623 0.01185 -0.00125
F14 -0.00066 0.00050 0.00212
F15 -0.00022 0.00024 0.00212
F16 -0.00065 0.00213 0.00034
F17 -0.00127 0.00241 -0.00028
F18 -0.00006 -0.00056 -0.00017
F19 -0.00194 0.00149 -0.00071
F20 0.00182 0.00097 -0.00091
F21 0.00045 0.00119 -0.00045
F22 -0.00066 0.00007 -0.00228
F23 0.00030 0.00012 0.00054
F24 -0.00085 0.00189 -0.00026
F25 0.00005 -0.07554 -0.01197
F26 -0.00105 0.00005 0.00420
F27 -0.00171 -0.00020 0.00195
F28 -0.00024 0.00005 0.00039
F29 -0.01076 0.01089 0.00329
F30 -0.00089 0.00107 0.00019
F31 0.00175 -0.00270 -0.00124
F32 0.00048 -0.00092 -0.00018
F33 -0.00118 -0.01095 0.00195
F34 -0.00054 -0.00092 0.00052
F35 0.00003 0.00003 0.00119
F36 0.00443 -0.00443 -0.00014
K1 -0.00059 -0.00208 0.00015
Zn1 0.00426 0.00227 0.00332
Zn2 0.00002 0.00031 -0.00015
Zn3 0.00684 0.02039 -0.00996
Zn4 -0.00051 -0.00096 0.00044
Zn5 0.00257 -0.00783 0.00085
Zn6 -0.00021 0.00015 -0.00195
Zn7 -0.00261 -0.00637 -0.00068
Zn8 0.00100 0.00231 0.00188
Zn9 0.00285 0.00067 0.00004
Zn10 0.00017 0.00022 -0.00337
Zn11 0.00409 0.02958 0.02094
Zn12 0.00062 -0.00142 0.00049
Ag1 -0.00068 -0.00021 0.00024
Ag2 -0.00207 0.00096 -0.00187
Ag3 0.00214 -0.00076 -0.00172
Ag4 -0.00020 0.00677 0.00428
Ag5 0.00027 -0.00036 -0.00178
Ag6 -0.00087 0.00045 0.00051
Au1 0.00085 -0.00008 -0.00156
Au2 0.00165 -0.00073 -0.00050
Au3 -0.00471 0.00104 -0.00121
Tl1 0.00164 0.00334 -0.00144
Tl2 -0.00194 -0.00237 0.00039

F25 moved by 0.00600 -0.01375 -0.00005
F1 -0.00636 -0.01056 0.00111
F2 0.00015 -0.00064 0.00208
F3 -0.00166 0.00018 0.00079
F4 0.01017 -0.00189 -0.00263
F5 -0.00117 0.00359 -0.00033
F6 0.00009 -0.00071 0.00017
F7 -0.00417 0.00058 -0.00114
F8 0.00203 0.00033 -0.00053
F9 -0.00058 -0.00072 -0.00002
F10 0.00061 -0.00110 -0.00203
F11 -0.00003 0.00031 0.00085
F12 0.00955 -0.01136 0.00776
F13 -0.00612 -0.01053 0.00370
F14 -0.00056 0.00079 0.00243
F15 -0.00048 0.00027 0.00234
F16 0.00330 -0.00412 0.00077
F17 0.00002 -0.00126 -0.00003
F18 0.00004 0.00039 0.00017
F19 -0.00166 0.00063 0.00029
F20 0.00237 -0.00126 -0.00079
F21 -0.00043 -0.00047 -0.00270
F22 0.00103 -0.00065 -0.00055
F23 0.00003 0.00041 -0.00006
F24 0.00028 -0.00216 -0.00056
F25 -0.00050 0.07486 0.01040
F26 -0.00088 -0.00011 0.00344
F27 -0.00184 -0.00034 0.00143
F28 0.00294 -0.00048 0.00007
F29 0.01095 -0.01014 -0.00313
F30 -0.00084 0.00032 -0.00009
F31 -0.00411 0.00362 0.00090
F32 0.00102 -0.00068 -0.00190
F33 0.00334 0.01133 -0.00786
F34 0.00113 0.00032 -0.00309
F35 -0.00002 -0.00060 0.00085
F36 -0.00374 0.00480 -0.00063
K1 0.00040 0.00191 0.00004
Zn1 -0.00497 -0.00162 -0.00153
Zn2 0.00021 0.00068 -0.00059
Zn3 -0.00745 -0.02040 0.01143
Zn4 -0.00048 0.00036 0.00032
Zn5 -0.00158 0.00804 0.00090
Zn6 0.00044 -0.00077 -0.00266
Zn7 0.00167 0.00633 -0.00139
Zn8 -0.00010 0.00056 0.00184
Zn9 -0.00277 -0.00230 0.00257
Zn10 0.00065 0.00024 -0.00141
Zn11 -0.00395 -0.02890 -0.01717
Zn12 0.00022 -0.00037 0.00270
Ag1 0.00031 -0.00231 -0.00128
Ag2 -0.00209 0.00160 -0.00140
Ag3 0.00215 0.00002 -0.00181
Ag4 0.00096 -0.00461 -0.00278
Ag5 0.00005 0.00005 -0.00030
Ag6 -0.00121 -0.00051 0.00052
Au1 -0.00100 0.00038 0.00174
Au2 -0.00094 0.00066 -0.00020
Au3 0.00497 -0.00155 0.00139
Tl1 0.00207 0.00261 -0.00009
Tl2 -0.00151 -0.00303 -0.00231

F25 moved by -0.00058 -0.00371 0.01452
F1 -0.00210 -0.00710 -0.00628
F2 0.00026 -0.00034 0.00477
F3 -0.00123 -0.00020 0.00408
F4 -0.00285 0.00207 -0.00617
F5 -0.01117 0.00141 -0.00133
F6 0.00021 -0.00148 0.00162
F7 -0.00142 0.00149 0.00116
F8 0.00158 -0.00051 0.00005
F9 -0.00067 -0.00198 -0.00135
F10 0.00041 0.00014 -0.00016
F11 -0.00022 -0.00043 0.00306
F12 0.01165 -0.01238 0.00335
F13 0.00061 -0.00143 -0.00516
F14 -0.00061 0.00036 0.00475
F15 -0.00056 -0.00007 0.00453
F16 0.00177 -0.00048 -0.00312
F17 0.00016 -0.00001 -0.00177
F18 0.00026 0.00040 0.00163
F19 -0.00129 -0.00075 0.00158
F20 0.00222 -0.00045 -0.00012
F21 0.00059 0.00148 -0.00237
F22 0.00052 -0.00125 0.00105
F23 0.00018 0.00088 0.00219
F24 -0.00073 -0.00048 -0.00151
F25 0.01995 0.01840 -0.10638
F26 -0.00092 -0.00004 0.00658
F27 -0.00172 0.00013 0.00372
F28 0.00201 -0.00159 -0.00427
F29 -0.00353 0.00432 -0.00210
F30 -0.00095 0.00092 0.00135
F31 0.00107 -0.00002 0.00697
F32 0.00029 -0.00007 -0.00033
F33 -0.00179 0.00556 0.03007
F34 -0.00153 0.00099 0.00317
F35 -0.00001 -0.00034 0.00272
F36 0.00913 0.00159 0.00045
K1 -0.00007 0.00081 0.00112
Zn1 -0.00217 0.00195 0.00589
Zn2 0.00013 0.00122 -0.00473
Zn3 -0.01976 -0.02843 0.03794
Zn4 -0.00055 0.00042 -0.00334
Zn5 -0.00018 0.00222 0.00462
Zn6 -0.00021 -0.00002 -0.00861
Zn7 0.00045 0.00207 0.00192
Zn8 0.00078 0.00185 -0.00288
Zn9 0.00087 -0.00377 0.00623
Zn10 0.00020 -0.00046 -0.00604
Zn11 0.00267 0.01529 0.02757
Zn12 0.00056 -0.00214 -0.00248
Ag1 -0.00489 -0.00467 0.00556
Ag2 -0.00182 0.00113 -0.00310
Ag3 0.00202 -0.00013 -0.00304
Ag4 -0.00026 0.00512 0.00665
Ag5 0.00039 -0.00139 -0.00326
Ag6 0.00004 0.00058 -0.00212
Au1 0.00068 -0.00025 0.00080
Au2 -0.00046 0.00035 0.00089
Au3 0.00301 -0.00128 0.00245
Tl1 0.00099 0.00229 -0.00372
Tl2 -0.00201 -0.00147 -0.00470

F25 moved by 0.00058 0.00371 -0.01452
F1 0.00178 0.00670 0.00873
F2 0.00008 -0.00071 0.00008
F3 -0.00187 0.00020 -0.00200
F4 0.00549 -0.00351 0.00549
F5 0.01117 -0.00161 0.00061
F6 0.00016 0.00014 -0.00170
F7 -0.00318 -0.00002 -0.00160
F8 0.00160 0.00027 -0.00260
F9 0.00059 0.00121 -0.00142
F10 0.00047 -0.00077 -0.00292
F11 0.00034 0.00054 -0.00177
F12 -0.01017 0.01107 -0.00408
F13 -0.00068 0.00256 0.00776
F14 -0.00061 0.00093 -0.00021
F15 -0.00014 0.00057 -0.00009
F16 0.00085 -0.00148 0.00425
F17 -0.00142 0.00113 0.00146
F18 -0.00030 -0.00057 -0.00162
F19 -0.00234 0.00293 -0.00200
F20 0.00196 0.00015 -0.00164
F21 -0.00056 -0.00074 -0.00080
F22 -0.00015 0.00066 -0.00387
F23 0.00015 -0.00036 -0.00171
F24 0.00017 0.00020 0.00068
F25 -0.01865 -0.01631 0.10379
F26 -0.00101 -0.00002 0.00106
F27 -0.00183 -0.00066 -0.00034
F28 0.00074 0.00118 0.00475
F29 0.00405 -0.00390 0.00210
F30 -0.00078 0.00047 -0.00124
F31 -0.00354 0.00094 -0.00755
F32 0.00121 -0.00151 -0.00177
F33 0.00384 -0.00485 -0.03483
F34 0.00214 -0.00162 -0.00577
F35 0.00003 -0.00022 -0.00067
F36 -0.00837 -0.00117 -0.00123
K1 -0.00013 -0.00101 -0.00095
Zn1 0.00151 -0.00128 -0.00406
Zn2 0.00010 -0.00024 0.00399
Zn3 0.01760 0.02564 -0.03455
Zn4 -0.00044 -0.00102 0.00409
Zn5 0.00116 -0.00196 -0.00284
Zn6 0.00045 -0.00060 0.00405
Zn7 -0.00140 -0.00210 -0.00392
Zn8 0.00010 0.00101 0.00661
Zn9 -0.00086 0.00208 -0.00360
Zn10 0.00063 0.00093 0.00125
Zn11 -0.00303 -0.01504 -0.02511
Zn12 0.00028 0.00037 0.00568
Ag1 0.00509 0.00246 -0.00713
Ag2 -0.00234 0.00143 -0.00016
Ag3 0.00227 -0.00061 -0.00048
Ag4 0.00102 -0.00295 -0.00495
Ag5 -0.00005 0.00105 0.00118
Ag6 -0.00209 -0.00062 0.00313
Au1 -0.00082 0.00054 -0.00066
Au2 0.00119 -0.00044 -0.00163
Au3 -0.00278 0.00081 -0.00222
Tl1 0.00269 0.00365 0.00220
Tl2 -0.00145 -0.00390 0.00279

F26 moved by 0.01500 -0.00001 0.00004
F1 -0.00006 -0.00016 0.00118
F2 0.00174 0.00660 0.00393
F3 -0.00109 -0.00133 0.00084
F4 0.00123 -0.00068 -0.00042
F5 0.00014 0.00000 -0.00034
F6 0.00057 -0.00007 -0.00006
F7 -0.00171 0.00059 -0.00040
F8 0.00060 0.00108 -0.00211
F9 0.00084 -0.00009 -0.00143
F10 0.00025 0.00021 -0.00209
F11 0.00020 -0.00430 -0.00111
F12 0.00039 -0.00039 0.00024
F13 0.00002 0.00057 0.00109
F14 0.00092 0.00752 0.00134
F15 0.00250 -0.00028 0.00275
F16 0.00123 -0.00091 0.00055
F17 -0.00078 0.00059 -0.00039
F18 0.01325 0.00022 0.00595
F19 -0.00174 0.00089 -0.00030
F20 -0.00169 -0.00045 -0.00102
F21 0.00072 -0.00022 -0.00227
F22 -0.00021 -0.00004 -0.00087
F23 0.01720 0.00044 -0.00509
F24 -0.00031 -0.00019 -0.00027
F25 -0.00009 -0.00003 0.00026
F26 -0.04369 -0.01976 0.01336
F27 0.00481 -0.00366 0.00159
F28 0.00131 -0.00019 0.00032
F29 0.00012 0.00018 0.00001
F30 -0.00242 -0.00271 0.00215
F31 -0.00055 0.00028 -0.00028
F32 0.00016 -0.00023 -0.00056
F33 0.00140 -0.00051 -0.00244
F34 -0.00500 -0.00493 -0.00510
F35 0.00037 -0.00003 0.00110
F36 0.00040 0.00026 -0.00036
K1 -0.00018 -0.00022 0.00013
Zn1 0.00006 0.00017 0.00129
Zn2 -0.00034 0.00204 -0.00007
Zn3 -0.00037 0.00012 0.00015
Zn4 -0.00168 -0.00368 0.00025
Zn5 0.00091 -0.00004 0.00110
Zn6 -0.00599 0.00175 -0.00115
Zn7 -0.00106 -0.00002 -0.00063
Zn8 0.01010 0.00874 0.00702
Zn9 0.00008 -0.00094 0.00097
Zn10 -0.00680 0.00273 -0.00439
Zn11 -0.00025 0.00002 0.00114
Zn12 0.01316 0.01093 -0.00902
Ag1 -0.00005 -0.00099 -0.00045
Ag2 -0.00281 0.00196 -0.00357
Ag3 0.00292 0.00050 -0.00156
Ag4 0.00023 0.00127 0.00142
Ag5 0.00135 -0.00055 -0.00118
Ag6 -0.00157 -0.00084 0.00057
Au1 -0.00007 0.00025 -0.00007
Au2 0.00044 -0.00008 -0.00031
Au3 -0.00006 -0.00025 -0.00006
Tl1 0.00103 0.00260 -0.00049
Tl2 -0.00009 -0.00371 -0.00079

F26 moved by -0.01500 0.00001 -0.00004
F1 -0.00026 -0.00025 0.00127
F2 -0.00136 -0.00766 0.00095
F3 -0.00202 0.00133 0.00125
F4 0.00143 -0.00074 -0.00036
F5 -0.00007 -0.00023 -0.00036
F6 -0.00019 -0.00126 -0.00002
F7 -0.00288 0.00089 -0.00001
F8 0.00258 -0.00131 -0.00044
F9 -0.00093 -0.00072 -0.00128
F10 0.00064 -0.00083 -0.00100
F11 0.00001 0.00444 0.00245
F12 0.00092 -0.00072 -0.00101
F13 -0.00003 0.00062 0.00138
F14 -0.00217 -0.00623 0.00326
F15 -0.00318 0.00083 0.00172
F16 0.00140 -0.00105 0.00055
F17 -0.00049 0.00054 0.00007
F18 -0.01311 -0.00029 -0.00575
F19 -0.00187 0.00124 -0.00011
F20 0.00588 0.00014 -0.00071
F21 -0.00069 0.00097 -0.00088
F22 0.00057 -0.00056 -0.00196
F23 -0.01724 0.00000 0.00581
F24 -0.00024 -0.00008 -0.00057
F25 -0.00017 0.00013 0.00019
F26 0.04184 0.02000 -0.00620
F27 -0.00824 0.00302 0.00176
F28 0.00144 -0.00024 0.00012
F29 0.00031 0.00032 0.00002
F30 0.00058 0.00411 -0.00203
F31 -0.00182 0.00063 -0.00001
F32 0.00136 -0.00138 -0.00153
F33 0.00075 0.00098 -0.00326
F34 0.00568 0.00431 0.00229
F35 -0.00037 -0.00055 0.00096
F36 0.00039 0.00012 -0.00038
K1 -0.00002 0.00003 0.00006
Zn1 -0.00073 0.00054 0.00055
Zn2 0.00058 -0.00105 -0.00069
Zn3 0.00038 0.00024 0.00068
Zn4 0.00069 0.00308 0.00048
Zn5 0.00008 0.00026 0.00069
Zn6 0.00620 -0.00243 -0.00351
Zn7 0.00012 -0.00002 -0.00137
Zn8 -0.00934 -0.00574 -0.00325
Zn9 -0.00005 -0.00075 0.00169
Zn10 0.00766 -0.00219 -0.00048
Zn11 -0.00038 -0.00088 0.00088
Zn12 -0.01226 -0.01316 0.01257
Ag1 -0.00026 -0.00148 -0.00063
Ag2 -0.00146 0.00056 0.00026
Ag3 0.00148 -0.00118 -0.00207
Ag4 0.00048 0.00117 0.00048
Ag5 -0.00103 0.00022 -0.00092
Ag6 -0.00050 0.00078 0.00044
Au1 -0.00006 0.00004 0.00025
Au2 0.00027 -0.00001 -0.00039
Au3 0.00040 -0.00025 0.00032
Tl1 0.00267 0.00337 -0.00105
Tl2 -0.00337 -0.00164 -0.00117

F26 moved by -0.00600 0.01375 0.00005
F1 -0.00021 -0.00031 0.00090
F2 0.00620 0.00944 0.00447
F3 -0.00291 0.00454 0.00094
F4 0.00146 -0.00074 -0.00049
F5 -0.00004 0.00021 -0.00037
F6 -0.00047 0.00112 0.00014
F7 -0.00246 0.00036 -0.00096
F8 0.00232 0.00066 -0.00179
F9 -0.00118 -0.00109 -0.00233
F10 0.00089 -0.00016 -0.00255
F11 -0.01128 0.01199 0.00463
F12 0.00113 -0.00111 -0.00195
F13 -0.00008 0.00067 0.00141
F14 0.00475 0.01060 -0.00025
F15 -0.00124 -0.00067 0.00195
F16 0.00139 -0.00110 0.00033
F17 -0.00071 0.00022 -0.00019
F18 0.00323 -0.00437 0.00002
F19 -0.00216 0.00202 0.00002
F20 0.00366 -0.00346 0.00112
F21 -0.00078 0.00015 -0.00069
F22 0.00061 0.00023 -0.00064
F23 0.00162 -0.00431 0.00088
F24 -0.00010 -0.00041 -0.00028
F25 -0.00011 0.00018 0.00024
F26 -0.00212 -0.06694 -0.00274
F27 -0.00704 -0.00025 0.00273
F28 0.00144 -0.00017 0.00035
F29 0.00015 0.00036 0.00028
F30 -0.01044 0.01109 -0.00652
F31 -0.00154 0.00032 0.00063
F32 0.00234 -0.00008 0.00025
F33 0.00056 0.00255 -0.00325
F34 -0.00179 -0.01127 0.00186
F35 -0.00075 0.00154 0.00110
F36 0.00052 0.00056 -0.00019
K1 -0.00013 -0.00038 0.00018
Zn1 -0.00082 0.00008 0.00151
Zn2 0.00224 -0.00777 -0.00081
Zn3 0.00058 -0.00029 0.00140
Zn4 -0.00238 -0.00602 0.00060
Zn5 0.00023 0.00112 0.00042
Zn6 0.00371 0.00143 -0.00340
Zn7 -0.00025 0.00082 -0.00092
Zn8 0.00454 0.02577 0.01698
Zn9 -0.00024 -0.00113 0.00045
Zn10 0.00521 0.00191 -0.00028
Zn11 -0.00019 -0.00118 0.00047
Zn12 0.00441 0.01967 -0.00972
Ag1 -0.00008 -0.00128 -0.00119
Ag2 -0.00290 0.00248 -0.00233
Ag3 0.00195 0.00101 -0.00142
Ag4 0.00050 0.00168 0.00118
Ag5 -0.00080 0.00192 -0.00163
Ag6 -0.00121 -0.00194 0.00038
Au1 -0.00031 0.00041 0.00048
Au2 0.00054 -0.00023 -0.00008
Au3 0.00030 -0.00035 -0.00021
Tl1 0.00226 0.00079 -0.00144
Tl2 -0.00209 -0.00089 0.00035

F26 moved by 0.00600 -0.01375 -0.00005
F1 -0.00010 -0.00011 0.00153
F2 -0.00595 -0.01057 0.00040
F3 -0.00019 -0.00456 0.00114
F4 0.00120 -0.00068 -0.00029
F5 0.00010 -0.00045 -0.00033
F6 0.00082 -0.00248 -0.00021
F7 -0.00213 0.00113 0.00052
F8 0.00087 -0.00093 -0.00074
F9 0.00105 0.00026 -0.00038
F10 0.00000 -0.00043 -0.00055
F11 0.01116 -0.01159 -0.00316
F12 0.00019 -0.00001 0.00115
F13 0.00007 0.00052 0.00106
F14 -0.00589 -0.00923 0.00479
F15 0.00053 0.00115 0.00252
F16 0.00124 -0.00086 0.00077
F17 -0.00056 0.00091 -0.00012
F18 -0.00336 0.00422 -0.00004
F19 -0.00145 0.00011 -0.00040
F20 0.00051 0.00320 -0.00280
F21 0.00082 0.00062 -0.00244
F22 -0.00025 -0.00086 -0.00221
F23 -0.00117 0.00482 -0.00040
F24 -0.00045 0.00014 -0.00054
F25 -0.00015 -0.00007 0.00021
F26 0.00015 0.06646 0.00837
F27 0.00360 -0.00025 0.00066
F28 0.00131 -0.00026 0.00009
F29 0.00027 0.00015 -0.00026
F30 0.00886 -0.00989 0.00683
F31 -0.00084 0.00057 -0.00094
F32 -0.00085 -0.00151 -0.00235
F33 0.00158 -0.00206 -0.00248
F34 0.00242 0.01059 -0.00466
F35 0.00078 -0.00210 0.00096
F36 0.00026 -0.00018 -0.00055
K1 -0.00007 0.00019 0.00000
Zn1 0.00014 0.00063 0.00032
Zn2 -0.00201 0.00875 0.00003
Zn3 -0.00056 0.00065 -0.00055
Zn4 0.00140 0.00542 0.00010
Zn5 0.00075 -0.00090 0.00135
Zn6 -0.00343 -0.00197 -0.00123
Zn7 -0.00068 -0.00086 -0.00110
Zn8 -0.00293 -0.02181 -0.01195
Zn9 0.00027 -0.00057 0.00221
Zn10 -0.00444 -0.00153 -0.00454
Zn11 -0.00044 0.00030 0.00156
Zn12 -0.00423 -0.02208 0.01380
Ag1 -0.00023 -0.00119 0.00011
Ag2 -0.00128 0.00006 -0.00098
Ag3 0.00235 -0.00175 -0.00211
Ag4 0.00021 0.00076 0.00072
Ag5 0.00120 -0.00245 -0.00061
Ag6 -0.00085 0.00191 0.00064
Au1 0.00017 -0.00012 -0.00031
Au2 0.00018 0.00014 -0.00064
Au3 0.00003 -0.00014 0.00047
Tl1 0.00142 0.00514 -0.00009
Tl2 -0.00143 -0.00434 -0.00235

F26 moved by -0.00058 -0.00371 0.01452
F1 -0.00014 -0.00056 0.00366
F2 -0.00283 -0.00693 -0.00481
F3 -0.00123 -0.00087 -0.00336
F4 0.00139 -0.00084 0.00235
F5 0.00007 -0.00013 0.00108
F6 -0.00005 -0.00085 -0.00109
F7 -0.00232 0.00052 0.00082
F8 0.00105 -0.00220 0.00052
F9 0.00038 -0.00043 0.00077
F10 0.00010 -0.00178 -0.00208
F11 -0.00387 0.00436 -0.00205
F12 0.00050 -0.00116 0.00219
F13 0.00002 0.00091 0.00341
F14 -0.00050 0.00005 -0.00269
F15 -0.00078 0.00006 -0.00232
F16 0.00097 -0.00113 0.00282
F17 -0.00113 0.00015 0.00171
F18 0.00811 0.00086 0.00026
F19 -0.00188 0.00102 0.00041
F20 0.00405 -0.00092 0.01005
F21 -0.00059 0.00112 0.00047
F22 0.00090 0.00078 -0.00246
F23 -0.01232 0.00172 -0.00191
F24 0.00034 0.00030 0.00117
F25 -0.00058 0.00023 0.00302
F26 0.01607 0.02078 -0.09700
F27 -0.00432 0.00160 -0.00415
F28 0.00129 0.00016 0.00218
F29 0.00008 0.00091 0.00175
F30 0.01001 -0.01017 0.00258
F31 -0.00220 0.00121 0.00059
F32 0.00138 0.00045 0.00035
F33 0.00134 -0.00081 -0.00061
F34 -0.00388 0.00584 0.03138
F35 0.00070 -0.00093 -0.00083
F36 0.00041 0.00021 0.00081
K1 -0.00008 0.00005 -0.00111
Zn1 -0.00001 0.00117 -0.00356
Zn2 -0.00040 0.00279 0.00363
Zn3 -0.00050 0.00072 -0.00374
Zn4 0.00013 0.00150 0.00330
Zn5 0.00039 0.00016 -0.00551
Zn6 0.00057 -0.00317 0.00243
Zn7 -0.00034 -0.00005 -0.00481
Zn8 0.00549 0.01503 0.02777
Zn9 -0.00027 -0.00152 -0.00225
Zn10 -0.00148 0.00167 0.00249
Zn11 0.00007 -0.00091 -0.00263
Zn12 -0.01481 -0.03055 0.03986
Ag1 0.00023 -0.00304 -0.00350
Ag2 -0.00329 0.00076 0.00053
Ag3 0.00263 -0.00099 -0.00009
Ag4 0.00179 0.00199 -0.00234
Ag5 -0.00014 -0.00036 0.00090
Ag6 -0.00123 0.00064 0.00189
Au1 -0.00033 0.00024 -0.00201
Au2 0.00081 -0.00017 -0.00171
Au3 0.00098 -0.00067 -0.00124
Tl1 0.00237 0.00294 0.00091
Tl2 -0.00314 -0.00175 0.00181

F26 moved by 0.00058 0.00371 -0.01452
F1 -0.00017 0.00014 -0.00122
F2 0.00317 0.00589 0.00965
F3 -0.00189 0.00090 0.00546
F4 0.00128 -0.00059 -0.00312
F5 0.00000 -0.00010 -0.00178
F6 0.00042 -0.00050 0.00100
F7 -0.00226 0.00096 -0.00127
F8 0.00213 0.00199 -0.00305
F9 -0.00049 -0.00039 -0.00347
F10 0.00081 0.00119 -0.00110
F11 0.00408 -0.00434 0.00331
F12 0.00080 0.00005 -0.00297
F13 -0.00002 0.00028 -0.00094
F14 -0.00077 0.00116 0.00733
F15 0.00009 0.00044 0.00681
F16 0.00166 -0.00084 -0.00172
F17 -0.00013 0.00099 -0.00203
F18 -0.00817 -0.00099 -0.00029
F19 -0.00172 0.00110 -0.00084
F20 0.00007 0.00060 -0.01223
F21 0.00063 -0.00037 -0.00360
F22 -0.00053 -0.00137 -0.00042
F23 0.01257 -0.00115 0.00235
F24 -0.00091 -0.00058 -0.00200
F25 0.00031 -0.00012 -0.00256
F26 -0.01658 -0.01871 0.10133
F27 0.00076 -0.00214 0.00758
F28 0.00146 -0.00059 -0.00174
F29 0.00035 -0.00043 -0.00173
F30 -0.01158 0.01140 -0.00244
F31 -0.00020 -0.00030 -0.00092
F32 0.00012 -0.00205 -0.00242
F33 0.00080 0.00130 -0.00510
F34 0.00436 -0.00620 -0.03300
F35 -0.00067 0.00035 0.00288
F36 0.00037 0.00018 -0.00154
K1 -0.00011 -0.00024 0.00130
Zn1 -0.00067 -0.00047 0.00539
Zn2 0.00062 -0.00175 -0.00438
Zn3 0.00052 -0.00037 0.00457
Zn4 -0.00111 -0.00208 -0.00253
Zn5 0.00060 0.00005 0.00734
Zn6 -0.00036 0.00256 -0.00704
Zn7 -0.00060 0.00001 0.00279
Zn8 -0.00424 -0.01109 -0.02352
Zn9 0.00030 -0.00017 0.00489
Zn10 0.00231 -0.00126 -0.00727
Zn11 -0.00071 0.00004 0.00463
Zn12 0.01381 0.02549 -0.03396
Ag1 -0.00053 0.00052 0.00240
Ag2 -0.00090 0.00178 -0.00387
Ag3 0.00181 0.00032 -0.00358
Ag4 -0.00104 0.00047 0.00422
Ag5 0.00048 -0.00004 -0.00305
Ag6 -0.00083 -0.00069 -0.00090
Au1 0.00017 0.00006 0.00218
Au2 -0.00011 0.00009 0.00100
Au3 -0.00065 0.00018 0.00151
Tl1 0.00133 0.00299 -0.00248
Tl2 -0.00033 -0.00357 -0.00385

F27 moved by 0.01500 -0.00001 0.00004
F1 -0.00022 -0.00028 0.00117
F2 0.00278 -0.00120 0.00244
F3 -0.00368 0.00735 -0.00081
F4 0.00141 -0.00081 -0.00055
F5 0.00030 -0.00015 -0.00055
F6 0.00064 -0.00013 -0.00001
F7 -0.00302 0.00072 0.00010
F8 0.00316 -0.00239 -0.00300
F9 -0.00086 -0.00034 -0.00176
F10 0.00098 -0.00069 -0.00128
F11 0.00059 0.00063 0.00064
F12 0.00064 -0.00113 -0.00048
F13 -0.00011 0.00075 0.00152
F14 -0.00021 -0.00115 0.00270
F15 -0.00425 0.00749 0.00201
F16 0.00138 -0.00102 0.00062
F17 -0.00078 -0.00001 0.00008
F18 -0.00246 -0.00228 -0.00199
F19 -0.00196 0.00123 -0.00034
F20 0.00707 -0.00350 0.00281
F21 -0.00353 0.00067 0.00066
F22 0.00023 -0.00059 -0.00135
F23 0.01151 0.00553 0.01193
F24 0.00018 0.00016 -0.00074
F25 -0.00019 0.00010 0.00030
F26 0.00552 -0.00291 0.00073
F27 -0.04482 0.00660 -0.01590
F28 0.00148 -0.00021 0.00006
F29 0.00051 0.00061 0.00036
F30 0.00261 0.00387 -0.00500
F31 -0.00145 0.00077 0.00046
F32 0.00240 -0.00178 -0.00216
F33 0.00003 0.00127 -0.00246
F34 0.00117 -0.00020 -0.00170
F35 -0.00142 -0.00391 0.00297
F36 0.00036 0.00051 -0.00184
K1 -0.00005 -0.00005 -0.00002
Zn1 -0.00043 0.00126 0.00201
Zn2 0.00180 -0.00181 0.00109
Zn3 -0.00016 0.00002 0.00047
Zn4 -0.00142 0.00042 -0.00004
Zn5 -0.00022 0.00050 -0.00070
Zn6 0.00172 -0.00366 -0.00426
Zn7 0.00050 0.00041 -0.00122
Zn8 -0.00023 0.00355 0.00336
Zn9 -0.00089 -0.00133 0.00203
Zn10 0.00670 -0.00011 0.00480
Zn11 0.00060 -0.00147 0.00040
Zn12 -0.00632 0.00015 0.00253
Ag1 -0.00017 -0.00131 -0.00053
Ag2 0.00474 0.00411 -0.00413
Ag3 0.00611 -0.01072 0.00402
Ag4 0.00024 0.00128 0.00064
Ag5 0.01235 0.00448 0.00447
Ag6 -0.00238 -0.00096 0.00005
Au1 0.00010 0.00010 0.00017
Au2 0.00031 -0.00008 -0.00029
Au3 0.00033 -0.00029 0.00007
Tl1 0.00352 -0.00505 -0.00365
Tl2 -0.00277 -0.00304 -0.00088

F27 moved by -0.01500 0.00001 -0.00004
F1 -0.00010 -0.00014 0.00127
F2 -0.00245 0.00009 0.00248
F3 0.00060 -0.00747 0.00297
F4 0.00125 -0.00062 -0.00022
F5 -0.00024 -0.00009 -0.00015
F6 -0.00026 -0.00123 -0.00006
F7 -0.00157 0.00075 -0.00054
F8 0.00003 0.00216 0.00049
F9 0.00074 -0.00047 -0.00095
F10 -0.00011 0.00004 -0.00181
F11 -0.00047 -0.00051 0.00068
F12 0.00067 0.00002 -0.00031
F13 0.00011 0.00044 0.00095
F14 -0.00100 0.00244 0.00187
F15 0.00344 -0.00692 0.00249
F16 0.00125 -0.00094 0.00048
F17 -0.00049 0.00115 -0.00039
F18 0.00250 0.00195 0.00192
F19 -0.00164 0.00090 -0.00008
F20 -0.00295 0.00326 -0.00457
F21 0.00358 0.00012 -0.00377
F22 0.00014 0.00001 -0.00149
F23 -0.01110 -0.00490 -0.01107
F24 -0.00073 -0.00043 -0.00010
F25 -0.00007 0.00000 0.00016
F26 -0.00755 0.00296 0.00700
F27 0.04142 -0.00716 0.02060
F28 0.00128 -0.00023 0.00038
F29 -0.00008 -0.00011 -0.00034
F30 -0.00423 -0.00246 0.00518
F31 -0.00095 0.00014 -0.00077
F32 -0.00083 0.00014 0.00008
F33 0.00211 -0.00081 -0.00327
F34 -0.00057 -0.00040 -0.00085
F35 0.00135 0.00349 -0.00094
F36 0.00042 -0.00012 0.00111
K1 -0.00014 -0.00014 0.00021
Zn1 -0.00025 -0.00055 -0.00019
Zn2 -0.00162 0.00277 -0.00188
Zn3 0.00018 0.00034 0.00036
Zn4 0.00048 -0.00101 0.00077
Zn5 0.00120 -0.00029 0.00250
Zn6 -0.00142 0.00307 -0.00037
Zn7 -0.00143 -0.00045 -0.00079
Zn8 0.00106 -0.00069 0.00032
Zn9 0.00092 -0.00036 0.00063
Zn10 -0.00601 0.00060 -0.01013
Zn11 -0.00124 0.00059 0.00163
Zn12 0.00714 -0.00192 0.00058
Ag1 -0.00013 -0.00118 -0.00056
Ag2 -0.00799 -0.00134 0.00040
Ag3 -0.00175 0.01022 -0.00770
Ag4 0.00049 0.00117 0.00125
Ag5 -0.01299 -0.00527 -0.00716
Ag6 0.00034 0.00094 0.00097
Au1 -0.00025 0.00019 0.00001
Au2 0.00039 -0.00001 -0.00042
Au3 0.00000 -0.00020 0.00020
Tl1 0.00013 0.01085 0.00201
Tl2 -0.00070 -0.00236 -0.00104

F27 moved by -0.00600 0.01375 0.00005
F1 -0.00006 -0.00013 0.00097
F2 -0.00105 -0.00122 0.00181
F3 0.00043 0.00204 0.00138
F4 0.00126 -0.00057 -0.00004
F5 -0.00044 0.00021 -0.00002
F6 0.00022 0.00061 0.00010
F7 -0.00199 0.00017 -0.00020
F8 -0.00100 0.00464 0.00134
F9 0.00150 0.00081 -0.00279
F10 0.00006 -0.00068 -0.00205
F11 0.00042 0.00124 0.00082
F12 0.00096 0.00010 -0.00048
F13 0.00007 0.00034 0.00094
F14 -0.00159 0.00499 0.00214
F15 0.01083 0.00908 0.00444
F16 0.00128 -0.00099 0.00046
F17 -0.00081 0.00125 -0.00049
F18 -0.00076 0.00487 0.00719
F19 -0.00149 0.00122 -0.00074
F20 -0.00300 0.00043 -0.00331
F21 0.00128 -0.00333 -0.00395
F22 0.00001 0.00094 -0.00144
F23 -0.00090 -0.00407 -0.00094
F24 -0.00037 -0.00084 -0.00049
F25 -0.00003 0.00014 0.00061
F26 -0.00670 -0.00022 0.00639
F27 0.02175 -0.05607 0.01556
F28 0.00122 -0.00023 0.00057
F29 -0.00005 -0.00026 -0.00003
F30 0.00119 -0.00093 -0.00054
F31 -0.00101 0.00051 0.00032
F32 -0.00250 -0.00226 0.00006
F33 0.00219 0.00066 -0.00192
F34 -0.00017 -0.00058 -0.00043
F35 -0.00258 0.00862 -0.00473
F36 0.00036 -0.00019 0.00254
K1 -0.00005 -0.00010 0.00044
Zn1 -0.00013 -0.00134 -0.00081
Zn2 -0.00261 -0.00167 0.00109
Zn3 -0.00018 -0.00092 0.00049
Zn4 0.00202 -0.00248 0.00120
Zn5 0.00095 0.00002 0.00228
Zn6 -0.00306 -0.00158 -0.00554
Zn7 -0.00114 0.00023 0.00048
Zn8 0.00280 -0.00158 -0.00003
Zn9 0.00100 0.00011 -0.00005
Zn10 -0.00252 0.00594 -0.01362
Zn11 -0.00109 0.00118 0.00071
Zn12 0.00178 0.00153 0.00071
Ag1 -0.00019 -0.00137 -0.00081
Ag2 -0.00581 0.00132 -0.00011
Ag3 -0.00758 0.02040 -0.01310
Ag4 0.00038 0.00135 0.00087
Ag5 0.00031 -0.00123 -0.00098
Ag6 0.00010 -0.00253 0.00139
Au1 -0.00012 0.00022 -0.00007
Au2 0.00023 0.00004 -0.00016
Au3 0.00032 -0.00039 -0.00025
Tl1 -0.00153 0.01770 0.00302
Tl2 -0.00243 -0.00508 -0.00016

F27 moved by 0.00600 -0.01375 -0.00005
F1 -0.00026 -0.00029 0.00146
F2 0.00141 0.00020 0.00306
F3 -0.00356 -0.00199 0.00069
F4 0.00141 -0.00086 -0.00075
F5 0.00051 -0.00044 -0.00068
F6 0.00016 -0.00195 -0.00017
F7 -0.00259 0.00131 -0.00025
F8 0.00425 -0.00509 -0.00389
F9 -0.00159 -0.00162 0.00005
F10 0.00082 0.00006 -0.00106
F11 -0.00030 -0.00113 0.00049
F12 0.00035 -0.00122 -0.00030
F13 -0.00007 0.00086 0.00153
F14 0.00036 -0.00367 0.00248
F15 -0.01129 -0.00843 0.00011
F16 0.00135 -0.00098 0.00064
F17 -0.00046 -0.00012 0.00017
F18 0.00078 -0.00511 -0.00704
F19 -0.00213 0.00092 0.00032
F20 0.00714 -0.00078 0.00155
F21 -0.00124 0.00405 0.00087
F22 0.00036 -0.00152 -0.00138
F23 0.00101 0.00452 0.00134
F24 -0.00019 0.00057 -0.00034
F25 -0.00023 -0.00003 -0.00016
F26 0.00466 0.00011 0.00133
F27 -0.02509 0.05480 -0.01036
F28 0.00153 -0.00020 -0.00013
F29 0.00048 0.00076 0.00006
F30 -0.00279 0.00240 0.00056
F31 -0.00138 0.00039 -0.00065
F32 0.00403 0.00070 -0.00213
F33 -0.00006 -0.00017 -0.00379
F34 0.00075 -0.00004 -0.00213
F35 0.00260 -0.00925 0.00698
F36 0.00042 0.00059 -0.00333
K1 -0.00014 -0.00009 -0.00025
Zn1 -0.00055 0.00207 0.00267
Zn2 0.00285 0.00260 -0.00185
Zn3 0.00019 0.00127 0.00036
Zn4 -0.00301 0.00185 -0.00048
Zn5 0.00004 0.00020 -0.00048
Zn6 0.00328 0.00104 0.00088
Zn7 0.00019 -0.00025 -0.00249
Zn8 -0.00190 0.00447 0.00369
Zn9 -0.00099 -0.00182 0.00271
Zn10 0.00326 -0.00528 0.00839
Zn11 0.00048 -0.00207 0.00131
Zn12 -0.00094 -0.00330 0.00247
Ag1 -0.00011 -0.00112 -0.00028
Ag2 0.00168 0.00133 -0.00321
Ag3 0.01116 -0.01962 0.00848
Ag4 0.00036 0.00111 0.00104
Ag5 0.00009 0.00093 -0.00109
Ag6 -0.00220 0.00246 -0.00038
Au1 -0.00004 0.00008 0.00026
Au2 0.00048 -0.00013 -0.00054
Au3 0.00000 -0.00010 0.00052
Tl1 0.00558 -0.01269 -0.00507
Tl2 -0.00098 -0.00027 -0.00178

F27 moved by -0.00058 -0.00371 0.01452
F1 -0.00024 -0.00055 0.00355
F2 0.00015 -0.00089 -0.00177
F3 -0.00253 -0.00025 -0.00452
F4 0.00100 -0.00059 0.00144
F5 0.00006 -0.00019 0.00082
F6 0.00005 -0.00109 -0.00106
F7 -0.00310 0.00123 0.00147
F8 0.00090 0.00182 -0.00048
F9 -0.00130 -0.00202 0.00085
F10 0.00062 -0.00104 -0.00049
F11 -0.00009 -0.00032 -0.00118
F12 0.00064 -0.00092 0.00067
F13 -0.00011 0.00078 0.00425
F14 -0.00049 0.00005 -0.00221
F15 -0.00458 -0.00451 -0.00582
F16 0.00091 -0.00092 0.00256
F17 -0.00025 -0.00009 0.00161
F18 -0.00433 0.01703 0.00632
F19 -0.00220 0.00048 0.00152
F20 0.00641 -0.00095 0.00162
F21 -0.00039 0.00333 0.01029
F22 0.00019 -0.00077 -0.00077
F23 0.01968 0.00881 0.00270
F24 -0.00070 0.00013 0.00111
F25 -0.00019 0.00027 0.00222
F26 -0.00045 0.00152 -0.00202
F27 -0.01940 0.02036 -0.14252
F28 0.00092 0.00008 0.00209
F29 0.00069 0.00053 0.00153
F30 -0.01632 -0.00718 0.00712
F31 -0.00101 0.00096 0.00125
F32 0.00007 0.00019 -0.00036
F33 0.00125 0.00102 -0.00190
F34 0.00038 0.00069 -0.00034
F35 0.00655 -0.01998 0.00506
F36 -0.00002 0.00063 0.00047
K1 -0.00024 0.00028 -0.00183
Zn1 -0.00039 0.00088 -0.00229
Zn2 0.00328 0.00751 0.00188
Zn3 0.00013 0.00073 -0.00262
Zn4 -0.00420 0.00242 0.00316
Zn5 0.00024 0.00053 -0.00323
Zn6 -0.00229 -0.00618 0.00220
Zn7 0.00052 0.00153 -0.00605
Zn8 0.00357 -0.00077 0.00568
Zn9 0.00005 -0.00154 -0.00157
Zn10 0.00503 -0.00856 0.09133
Zn11 -0.00086 -0.00270 -0.00316
Zn12 0.00119 -0.00147 0.00469
Ag1 -0.00016 -0.00137 -0.00216
Ag2 -0.00625 -0.00062 0.00438
Ag3 0.01012 -0.01757 0.00957
Ag4 0.00001 0.00112 -0.00112
Ag5 0.00696 0.00248 0.00470
Ag6 -0.00062 0.00104 0.00168
Au1 0.00133 -0.00042 -0.00235
Au2 0.00100 -0.00028 -0.00205
Au3 0.00083 -0.00063 -0.00135
Tl1 0.00022 0.00740 0.00444
Tl2 -0.00228 -0.00144 0.00101

F27 moved by 0.00058 0.00371 -0.01452
F1 -0.00007 0.00014 -0.00110
F2 0.00021 -0.00016 0.00658
F3 -0.00059 0.00029 0.00653
F4 0.00166 -0.00084 -0.00220
F5 -0.00001 -0.00004 -0.00150
F6 0.00033 -0.00026 0.00096
F7 -0.00152 0.00026 -0.00206
F8 0.00227 -0.00205 -0.00199
F9 0.00122 0.00123 -0.00356
F10 0.00025 0.00040 -0.00260
F11 0.00021 0.00042 0.00246
F12 0.00068 -0.00019 -0.00143
F13 0.00011 0.00041 -0.00180
F14 -0.00073 0.00124 0.00672
F15 0.00390 0.00498 0.01031
F16 0.00172 -0.00104 -0.00144
F17 -0.00104 0.00124 -0.00192
F18 0.00423 -0.01689 -0.00623
F19 -0.00141 0.00165 -0.00192
F20 -0.00226 0.00064 -0.00334
F21 0.00038 -0.00265 -0.01388
F22 0.00018 0.00018 -0.00205
F23 -0.01905 -0.00814 -0.00224
F24 0.00016 -0.00040 -0.00193
F25 -0.00008 -0.00017 -0.00174
F26 -0.00146 -0.00160 0.00962
F27 0.01534 -0.02097 0.13659
F28 0.00183 -0.00051 -0.00163
F29 -0.00028 -0.00003 -0.00149
F30 0.01423 0.00841 -0.00686
F31 -0.00137 -0.00005 -0.00156
F32 0.00142 -0.00182 -0.00169
F33 0.00090 -0.00055 -0.00378
F34 0.00021 -0.00129 -0.00221
F35 -0.00639 0.01898 -0.00291
F36 0.00081 -0.00027 -0.00116
K1 0.00004 -0.00047 0.00200
Zn1 -0.00028 -0.00018 0.00406
Zn2 -0.00302 -0.00646 -0.00258
Zn3 -0.00012 -0.00038 0.00342
Zn4 0.00317 -0.00301 -0.00238
Zn5 0.00075 -0.00032 0.00498
Zn6 0.00251 0.00555 -0.00677
Zn7 -0.00149 -0.00160 0.00405
Zn8 -0.00265 0.00364 -0.00194
Zn9 -0.00002 -0.00014 0.00418
Zn10 -0.00336 0.00845 -0.08628
Zn11 0.00024 0.00188 0.00516
Zn12 -0.00033 -0.00033 -0.00146
Ag1 -0.00014 -0.00111 0.00105
Ag2 0.00232 0.00322 -0.00773
Ag3 -0.00628 0.01773 -0.01348
Ag4 0.00072 0.00133 0.00300
Ag5 -0.00672 -0.00288 -0.00677
Ag6 -0.00144 -0.00110 -0.00066
Au1 -0.00148 0.00071 0.00252
Au2 -0.00028 0.00020 0.00133
Au3 -0.00050 0.00013 0.00161
Tl1 0.00349 -0.00144 -0.00594
Tl2 -0.00118 -0.00395 -0.00293

F28 moved by 0.01500 -0.00001 0.00004
F1 0.00004 -0.00144 0.00177
F2 0.00005 -0.00054 0.00204
F3 -0.00144 0.00003 0.00064
F4 -0.00357 0.00718 0.00223
F5 -0.00090 -0.00339 0.00245
F6 0.00017 -0.00044 -0.00089
F7 0.00141 -0.00137 -0.00267
F8 0.00136 0.00016 -0.00158
F9 0.00000 -0.00080 -0.00140
F10 -0.00019 -0.00040 -0.00170
F11 0.00047 -0.00011 0.00061
F12 0.00084 -0.00019 -0.00020
F13 0.00828 -0.00530 -0.00323
F14 -0.00070 0.00077 0.00222
F15 -0.00029 0.00024 0.00181
F16 -0.00204 0.00143 0.00332
F17 0.00007 0.00047 0.00030
F18 -0.00032 -0.00005 -0.00080
F19 0.00329 -0.00215 -0.00152
F20 0.00185 -0.00009 -0.00075
F21 0.00065 0.00022 -0.00258
F22 -0.00453 -0.00041 0.00044
F23 0.00059 0.00019 -0.00011
F24 -0.00266 -0.00274 -0.00265
F25 0.00479 0.00045 0.00123
F26 -0.00103 0.00002 0.00374
F27 -0.00167 -0.00039 0.00120
F28 -0.12580 0.04195 0.04725
F29 0.00679 0.00318 0.00516
F30 -0.00106 0.00070 -0.00063
F31 -0.01491 0.00304 0.00328
F32 0.00015 -0.00075 -0.00177
F33 0.00159 0.00029 -0.00286
F34 -0.00009 0.00150 0.00003
F35 0.00030 -0.00060 0.00066
F36 0.00448 0.00432 -0.00763
K1 0.00191 -0.00298 0.00125
Zn1 0.00112 -0.00272 0.00125
Zn2 -0.00042 0.00081 0.00049
Zn3 -0.00084 0.00059 -0.00021
Zn4 0.00032 -0.00006 0.00056
Zn5 0.00216 -0.00088 -0.00087
Zn6 -0.00051 -0.00027 -0.00146
Zn7 -0.00138 0.00323 0.00054
Zn8 0.00128 0.00097 0.00129
Zn9 0.00894 -0.00205 0.02072
Zn10 0.00020 0.00046 -0.00084
Zn11 -0.00622 -0.00067 0.00260
Zn12 0.00061 -0.00148 0.00190
Ag1 0.00366 -0.00032 0.00041
Ag2 -0.00208 0.00139 -0.00117
Ag3 0.00215 -0.00036 -0.00153
Ag4 -0.00062 0.00040 0.00069
Ag5 0.00015 -0.00016 -0.00088
Ag6 -0.00092 -0.00008 0.00070
Au1 0.00096 -0.00335 -0.00171
Au2 0.00114 0.00301 -0.00072
Au3 0.11256 -0.04072 -0.07015
Tl1 0.00162 0.00301 0.00042
Tl2 -0.00184 -0.00272 -0.00069

F28 moved by -0.01500 0.00001 -0.00004
F1 -0.00036 0.00102 0.00069
F2 0.00029 -0.00051 0.00280
F3 -0.00167 -0.00003 0.00142
F4 0.00628 -0.00870 -0.00294
F5 0.00089 0.00327 -0.00317
F6 0.00020 -0.00089 0.00079
F7 -0.00601 0.00284 0.00223
F8 0.00182 -0.00041 -0.00096
F9 -0.00010 -0.00001 -0.00132
F10 0.00107 -0.00024 -0.00139
F11 -0.00034 0.00023 0.00067
F12 0.00047 -0.00095 -0.00057
F13 -0.00854 0.00671 0.00587
F14 -0.00052 0.00053 0.00231
F15 -0.00041 0.00027 0.00263
F16 0.00466 -0.00341 -0.00219
F17 -0.00136 0.00067 -0.00060
F18 0.00029 -0.00012 0.00081
F19 -0.00694 0.00434 0.00109
F20 0.00233 -0.00021 -0.00100
F21 -0.00062 0.00054 -0.00053
F22 0.00496 -0.00013 -0.00333
F23 -0.00026 0.00032 0.00057
F24 0.00218 0.00230 0.00174
F25 -0.00510 -0.00039 -0.00066
F26 -0.00090 -0.00007 0.00389
F27 -0.00187 -0.00014 0.00218
F28 0.12379 -0.03947 -0.04143
F29 -0.00635 -0.00264 -0.00501
F30 -0.00067 0.00070 0.00073
F31 0.01261 -0.00231 -0.00400
F32 0.00135 -0.00083 -0.00033
F33 0.00055 0.00019 -0.00284
F34 0.00069 -0.00215 -0.00263
F35 -0.00029 0.00004 0.00138
F36 -0.00360 -0.00395 0.00702
K1 -0.00210 0.00285 -0.00113
Zn1 -0.00184 0.00341 0.00055
Zn2 0.00065 0.00017 -0.00122
Zn3 0.00091 -0.00023 0.00101
Zn4 -0.00131 -0.00055 0.00020
Zn5 -0.00112 0.00114 0.00266
Zn6 0.00077 -0.00036 -0.00308
Zn7 0.00038 -0.00330 -0.00261
Zn8 -0.00040 0.00190 0.00247
Zn9 -0.00922 0.00032 -0.01809
Zn10 0.00063 0.00001 -0.00395
Zn11 0.00564 -0.00020 -0.00067
Zn12 0.00023 -0.00028 0.00131
Ag1 -0.00463 -0.00240 -0.00194
Ag2 -0.00209 0.00118 -0.00208
Ag3 0.00214 -0.00038 -0.00200
Ag4 0.00135 0.00210 0.00118
Ag5 0.00019 -0.00017 -0.00119
Ag6 -0.00114 0.00003 0.00033
Au1 -0.00112 0.00369 0.00188
Au2 -0.00040 -0.00312 -0.00002
Au3 -0.10655 0.03757 0.06564
Tl1 0.00207 0.00293 -0.00194
Tl2 -0.00162 -0.00265 -0.00121

F28 moved by -0.00600 0.01375 0.00005
F1 -0.00061 0.00212 0.00107
F2 0.00024 -0.00054 0.00266
F3 -0.00163 -0.00003 0.00137
F4 0.00588 0.00035 -0.00216
F5 -0.00275 0.00632 -0.00647
F6 0.00021 -0.00095 0.00043
F7 -0.00572 0.00348 0.00153
F8 0.00180 -0.00008 -0.00158
F9 -0.00023 0.00072 -0.00123
F10 0.00124 0.00016 -0.00203
F11 -0.00020 -0.00001 0.00090
F12 0.00086 0.00017 -0.00063
F13 -0.00708 0.00300 0.00371
F14 -0.00055 0.00053 0.00238
F15 -0.00042 0.00031 0.00261
F16 0.00575 -0.00026 -0.00226
F17 -0.00091 0.00167 -0.00058
F18 0.00011 -0.00002 0.00083
F19 -0.00521 0.00275 0.00073
F20 0.00250 0.00006 -0.00022
F21 -0.00043 0.00026 -0.00053
F22 0.00264 -0.00154 -0.00225
F23 -0.00008 0.00038 0.00051
F24 -0.00060 0.00663 0.00695
F25 -0.00283 -0.00016 -0.00150
F26 -0.00092 0.00001 0.00423
F27 -0.00181 -0.00023 0.00217
F28 0.08730 -0.06998 -0.03108
F29 0.00120 -0.00154 -0.00059
F30 -0.00074 0.00090 0.00060
F31 0.00622 -0.00887 -0.00293
F32 0.00105 -0.00146 -0.00025
F33 0.00072 -0.00023 -0.00317
F34 0.00062 -0.00081 -0.00104
F35 -0.00023 -0.00007 0.00115
F36 0.00070 -0.00273 0.00025
K1 -0.00568 0.01338 -0.00601
Zn1 -0.00222 -0.00007 0.00319
Zn2 0.00048 0.00041 -0.00084
Zn3 0.00158 -0.00145 0.00121
Zn4 -0.00104 -0.00007 0.00056
Zn5 -0.00268 -0.00217 0.00034
Zn6 0.00050 -0.00028 -0.00315
Zn7 0.00221 -0.00358 -0.00249
Zn8 0.00008 0.00201 0.00161
Zn9 -0.00535 0.00430 -0.01300
Zn10 0.00071 -0.00020 -0.00365
Zn11 0.00176 0.00202 0.00023
Zn12 0.00002 -0.00111 0.00113
Ag1 0.00261 0.00047 0.00110
Ag2 -0.00198 0.00119 -0.00247
Ag3 0.00211 -0.00056 -0.00206
Ag4 0.00040 0.00044 0.00095
Ag5 0.00009 -0.00004 -0.00142
Ag6 -0.00105 0.00009 0.00051
Au1 0.00121 0.00303 0.00023
Au2 -0.00083 -0.00119 0.00076
Au3 -0.07935 0.04280 0.05224
Tl1 0.00199 0.00319 -0.00128
Tl2 -0.00168 -0.00289 -0.00126

F28 moved by 0.00600 -0.01375 -0.00005
F1 0.00029 -0.00250 0.00141
F2 0.00010 -0.00051 0.00218
F3 -0.00148 0.00003 0.00069
F4 -0.00325 -0.00183 0.00138
F5 0.00286 -0.00664 0.00597
F6 0.00016 -0.00039 -0.00052
F7 0.00108 -0.00196 -0.00196
F8 0.00138 -0.00016 -0.00096
F9 0.00012 -0.00153 -0.00147
F10 -0.00034 -0.00079 -0.00109
F11 0.00033 0.00012 0.00039
F12 0.00046 -0.00127 -0.00014
F13 0.00688 -0.00176 -0.00116
F14 -0.00066 0.00076 0.00216
F15 -0.00029 0.00019 0.00184
F16 -0.00308 -0.00166 0.00338
F17 -0.00037 -0.00053 0.00027
F18 -0.00015 -0.00014 -0.00082
F19 0.00157 -0.00062 -0.00114
F20 0.00169 -0.00036 -0.00152
F21 0.00046 0.00049 -0.00260
F22 -0.00227 0.00092 -0.00058
F23 0.00041 0.00015 -0.00004
F24 0.00008 -0.00689 -0.00760
F25 0.00258 0.00027 0.00200
F26 -0.00101 -0.00006 0.00342
F27 -0.00174 -0.00031 0.00121
F28 -0.08745 0.06901 0.03507
F29 -0.00089 0.00198 0.00059
F30 -0.00099 0.00050 -0.00049
F31 -0.00834 0.00989 0.00229
F32 0.00045 -0.00014 -0.00183
F33 0.00143 0.00072 -0.00254
F34 -0.00002 0.00021 -0.00150
F35 0.00024 -0.00050 0.00088
F36 0.00022 0.00317 -0.00108
K1 0.00509 -0.01258 0.00557
Zn1 0.00155 0.00073 -0.00137
Zn2 -0.00024 0.00058 0.00010
Zn3 -0.00156 0.00179 -0.00040
Zn4 0.00005 -0.00052 0.00021
Zn5 0.00364 0.00241 0.00140
Zn6 -0.00025 -0.00034 -0.00141
Zn7 -0.00313 0.00352 0.00042
Zn8 0.00081 0.00087 0.00210
Zn9 0.00525 -0.00577 0.01528
Zn10 0.00012 0.00065 -0.00114
Zn11 -0.00238 -0.00286 0.00176
Zn12 0.00081 -0.00068 0.00207
Ag1 -0.00284 -0.00290 -0.00217
Ag2 -0.00218 0.00138 -0.00080
Ag3 0.00219 -0.00019 -0.00147
Ag4 0.00031 0.00201 0.00092
Ag5 0.00025 -0.00029 -0.00066
Ag6 -0.00101 -0.00014 0.00051
Au1 -0.00133 -0.00275 -0.00009
Au2 0.00152 0.00108 -0.00147
Au3 0.08287 -0.04403 -0.05454
Tl1 0.00170 0.00275 -0.00024
Tl2 -0.00178 -0.00250 -0.00065

F28 moved by -0.00058 -0.00371 0.01452
F1 -0.00009 -0.00022 -0.00241
F2 0.00027 -0.00066 0.00458
F3 -0.00167 -0.00019 0.00308
F4 0.00307 -0.00311 -0.00684
F5 0.00815 -0.01835 0.00373
F6 -0.00038 -0.00093 0.00178
F7 -0.00436 0.00118 0.00221
F8 0.00137 -0.00100 0.00060
F9 -0.00002 -0.00042 -0.00056
F10 0.00014 -0.00083 -0.00034
F11 0.00051 0.00034 0.00216
F12 0.00050 -0.00073 -0.00107
F13 -0.00223 0.00173 -0.00311
F14 -0.00065 0.00049 0.00498
F15 -0.00047 0.00026 0.00406
F16 0.00374 -0.00230 -0.00480
F17 -0.00067 0.00048 -0.00153
F18 -0.00028 0.00056 0.00173
F19 -0.00306 0.00139 0.00209
F20 0.00254 0.00051 0.00062
F21 -0.00017 0.00115 -0.00053
F22 0.00162 -0.00127 0.00600
F23 -0.00001 0.00018 0.00149
F24 -0.00357 0.01556 0.00555
F25 -0.00085 -0.00007 -0.00405
F26 -0.00088 0.00012 0.00574
F27 -0.00194 0.00003 0.00357
F28 0.03764 -0.00247 -0.13932
F29 0.01411 0.00581 0.00093
F30 -0.00075 0.00060 0.00130
F31 0.00164 0.00111 -0.01127
F32 0.00081 -0.00079 0.00071
F33 0.00105 -0.00046 -0.00194
F34 0.00047 0.00058 0.00009
F35 0.00010 -0.00064 0.00281
F36 -0.01590 -0.00825 0.00980
K1 0.00443 -0.01104 0.00785
Zn1 0.00226 0.00730 0.00317
Zn2 0.00010 0.00083 -0.00417
Zn3 -0.00359 0.00198 0.00302
Zn4 0.00005 0.00135 -0.00385
Zn5 -0.00220 -0.00481 0.00382
Zn6 0.00096 -0.00091 -0.00572
Zn7 0.00277 -0.00245 0.00154
Zn8 -0.00025 0.00001 -0.00218
Zn9 0.00781 -0.00255 0.05550
Zn10 0.00059 0.00011 -0.00590
Zn11 0.00125 -0.00039 0.00388
Zn12 0.00022 -0.00089 -0.00128
Ag1 0.00471 -0.00040 0.00435
Ag2 -0.00169 0.00078 -0.00386
Ag3 0.00199 -0.00033 -0.00314
Ag4 0.00052 0.00132 0.00239
Ag5 -0.00032 -0.00021 -0.00286
Ag6 -0.00134 0.00048 -0.00148
Au1 -0.00085 0.00279 0.00209
Au2 -0.00166 -0.00144 0.00158
Au3 -0.05698 0.01896 0.06094
Tl1 0.00287 0.00294 -0.00456
Tl2 -0.00144 -0.00278 -0.00297

F28 moved by 0.00058 0.00371 -0.01452
F1 -0.00022 -0.00020 0.00482
F2 0.00008 -0.00039 0.00029
F3 -0.00144 0.00019 -0.00100
F4 -0.00038 0.00170 0.00600
F5 -0.00789 0.01765 -0.00429
F6 0.00076 -0.00041 -0.00185
F7 -0.00027 0.00031 -0.00262
F8 0.00181 0.00075 -0.00312
F9 -0.00008 -0.00040 -0.00213
F10 0.00074 0.00019 -0.00273
F11 -0.00039 -0.00023 -0.00085
F12 0.00081 -0.00039 0.00028
F13 0.00225 -0.00055 0.00550
F14 -0.00057 0.00080 -0.00042
F15 -0.00023 0.00024 0.00040
F16 -0.00109 0.00031 0.00587
F17 -0.00060 0.00065 0.00120
F18 0.00025 -0.00073 -0.00171
F19 -0.00057 0.00076 -0.00247
F20 0.00165 -0.00080 -0.00235
F21 0.00020 -0.00038 -0.00259
F22 -0.00125 0.00069 -0.00898
F23 0.00034 0.00034 -0.00100
F24 0.00296 -0.01553 -0.00631
F25 0.00058 0.00019 0.00444
F26 -0.00105 -0.00018 0.00192
F27 -0.00161 -0.00056 -0.00018
F28 -0.03829 0.00301 0.13494
F29 -0.01345 -0.00519 -0.00091
F30 -0.00098 0.00079 -0.00118
F31 -0.00357 -0.00046 0.01094
F32 0.00069 -0.00080 -0.00291
F33 0.00109 0.00093 -0.00375
F34 0.00013 -0.00120 -0.00263
F35 -0.00009 0.00008 -0.00075
F36 0.01623 0.00842 -0.01024
K1 -0.00486 0.01136 -0.00781
Zn1 -0.00289 -0.00650 -0.00129
Zn2 0.00013 0.00016 0.00337
Zn3 0.00354 -0.00160 -0.00217
Zn4 -0.00105 -0.00195 0.00457
Zn5 0.00317 0.00500 -0.00200
Zn6 -0.00072 0.00029 0.00112
Zn7 -0.00368 0.00241 -0.00352
Zn8 0.00115 0.00287 0.00587
Zn9 -0.00657 0.00087 -0.04676
Zn10 0.00024 0.00035 0.00106
Zn11 -0.00186 -0.00050 -0.00182
Zn12 0.00062 -0.00089 0.00444
Ag1 -0.00513 -0.00215 -0.00547
Ag2 -0.00247 0.00177 0.00058
Ag3 0.00230 -0.00041 -0.00040
Ag4 0.00020 0.00114 -0.00052
Ag5 0.00065 -0.00011 0.00077
Ag6 -0.00073 -0.00052 0.00248
Au1 0.00073 -0.00246 -0.00191
Au2 0.00236 0.00133 -0.00228
Au3 0.05947 -0.02046 -0.06195
Tl1 0.00084 0.00299 0.00298
Tl2 -0.00201 -0.00260 0.00103

F29 moved by 0.01500 -0.00001 0.00004
F1 0.00006 -0.00095 0.00194
F2 0.00027 -0.00044 0.00184
F3 -0.00139 -0.00011 0.00103
F4 0.00203 -0.00067 -0.00034
F5 -0.00096 0.01008 -0.00018
F6 0.00003 -0.00072 -0.00010
F7 -0.00248 0.00079 -0.00009
F8 0.00194 0.00027 -0.00144
F9 0.00041 -0.00107 -0.00189
F10 0.00023 -0.00025 -0.00169
F11 0.00012 0.00000 0.00059
F12 0.00105 -0.00222 -0.00028
F13 0.01596 0.00908 -0.00768
F14 -0.00054 0.00066 0.00234
F15 -0.00018 0.00031 0.00227
F16 0.00012 -0.00420 0.00678
F17 -0.00171 0.00455 -0.00008
F18 -0.00005 0.00000 0.00009
F19 -0.00174 0.00110 -0.00081
F20 -0.00025 -0.00194 -0.00579
F21 0.01220 0.00880 0.00916
F22 0.00029 -0.00033 -0.00105
F23 0.00026 0.00023 0.00016
F24 0.02465 -0.01509 -0.00425
F25 0.00060 -0.01152 -0.00665
F26 -0.00106 -0.00014 0.00365
F27 -0.00148 -0.00043 0.00217
F28 0.00786 0.00367 0.01555
F29 -0.14911 0.02315 0.00506
F30 -0.00089 0.00079 -0.00004
F31 -0.00154 0.00057 -0.00043
F32 0.00410 0.00220 -0.01727
F33 -0.00055 -0.01095 0.00530
F34 0.00042 -0.00028 -0.00138
F35 0.00012 -0.00032 0.00101
F36 0.00442 -0.00008 -0.00030
K1 -0.00146 0.00024 -0.00042
Zn1 -0.00242 -0.00138 0.00089
Zn2 0.00011 0.00055 0.00002
Zn3 0.00394 0.00403 0.00046
Zn4 -0.00051 -0.00027 0.00045
Zn5 0.01320 -0.01290 -0.00102
Zn6 0.00018 -0.00029 -0.00227
Zn7 -0.01038 -0.00389 -0.00215
Zn8 0.00036 0.00135 0.00182
Zn9 0.04022 0.01505 -0.00421
Zn10 0.00031 0.00017 -0.00258
Zn11 0.03971 -0.01668 0.00583
Zn12 0.00057 -0.00086 0.00188
Ag1 -0.00226 -0.00081 0.00061
Ag2 -0.00344 0.00208 -0.00026
Ag3 0.00269 -0.00114 -0.00233
Ag4 0.00005 0.00233 0.00147
Ag5 0.00264 -0.00026 -0.00157
Ag6 -0.00015 -0.00085 0.00084
Au1 -0.00011 -0.00004 -0.00006
Au2 0.00284 -0.00096 -0.00102
Au3 0.00361 -0.00168 -0.00170
Tl1 -0.00081 0.00334 -0.00094
Tl2 -0.00212 -0.00167 -0.00092

F29 moved by -0.01500 0.00001 -0.00004
F1 -0.00037 0.00056 0.00050
F2 0.00008 -0.00061 0.00302
F3 -0.00172 0.00011 0.00105
F4 0.00064 -0.00077 -0.00043
F5 0.00104 -0.01040 -0.00052
F6 0.00035 -0.00063 0.00002
F7 -0.00211 0.00069 -0.00034
F8 0.00124 -0.00052 -0.00110
F9 -0.00051 0.00028 -0.00080
F10 0.00065 -0.00038 -0.00140
F11 0.00000 0.00010 0.00071
F12 0.00028 0.00108 -0.00049
F13 -0.01556 -0.00769 0.00988
F14 -0.00068 0.00063 0.00221
F15 -0.00052 0.00020 0.00219
F16 0.00255 0.00220 -0.00557
F17 0.00030 -0.00344 -0.00023
F18 0.00003 -0.00016 -0.00007
F19 -0.00189 0.00103 0.00040
F20 0.00448 0.00159 0.00387
F21 -0.01195 -0.00787 -0.01199
F22 0.00008 -0.00025 -0.00179
F23 0.00007 0.00030 0.00033
F24 -0.02580 0.01533 0.00356
F25 -0.00088 0.01145 0.00702
F26 -0.00087 0.00008 0.00399
F27 -0.00207 -0.00010 0.00122
F28 -0.00524 -0.00420 -0.01545
F29 0.14968 -0.01826 -0.00663
F30 -0.00084 0.00060 0.00015
F31 -0.00085 0.00034 0.00012
F32 -0.00259 -0.00382 0.01542
F33 0.00263 0.01131 -0.01091
F34 0.00017 -0.00034 -0.00118
F35 -0.00011 -0.00024 0.00104
F36 -0.00362 0.00050 -0.00044
K1 0.00125 -0.00044 0.00062
Zn1 0.00175 0.00213 0.00092
Zn2 0.00013 0.00044 -0.00077
Zn3 -0.00392 -0.00367 0.00035
Zn4 -0.00048 -0.00032 0.00029
Zn5 -0.01215 0.01351 0.00286
Zn6 0.00005 -0.00033 -0.00235
Zn7 0.00950 0.00372 0.00012
Zn8 0.00053 0.00152 0.00190
Zn9 -0.04496 -0.01928 0.00769
Zn10 0.00051 0.00028 -0.00222
Zn11 -0.03564 0.01331 -0.00315
Zn12 0.00027 -0.00092 0.00130
Ag1 0.00197 -0.00166 -0.00168
Ag2 -0.00074 0.00047 -0.00302
Ag3 0.00163 0.00040 -0.00121
Ag4 0.00067 0.00014 0.00042
Ag5 -0.00229 -0.00008 -0.00049
Ag6 -0.00192 0.00080 0.00017
Au1 -0.00003 0.00033 0.00023
Au2 -0.00210 0.00085 0.00030
Au3 -0.00332 0.00120 0.00199
Tl1 0.00451 0.00262 -0.00062
Tl2 -0.00134 -0.00369 -0.00099

F29 moved by -0.00600 0.01375 0.00005
F1 -0.00006 0.00206 0.00075
F2 0.00007 -0.00079 0.00216
F3 -0.00193 0.00058 0.00053
F4 0.00093 0.00045 -0.00036
F5 0.00387 0.00672 -0.00022
F6 0.00018 -0.00091 -0.00006
F7 -0.00222 0.00092 -0.00034
F8 0.00199 0.00118 -0.00120
F9 0.00021 0.00192 -0.00083
F10 0.00026 -0.00036 -0.00228
F11 -0.00001 0.00006 0.00085
F12 -0.00104 0.00300 -0.00020
F13 -0.00717 -0.00722 0.00505
F14 -0.00055 0.00091 0.00235
F15 -0.00055 0.00043 0.00239
F16 -0.00007 0.00647 -0.01597
F17 0.00963 0.00992 -0.00018
F18 0.00008 0.00012 0.00024
F19 -0.00158 0.00073 -0.00029
F20 0.00103 0.00419 0.01785
F21 -0.00480 -0.00702 -0.00600
F22 0.00037 -0.00063 -0.00109
F23 0.00004 0.00041 0.00037
F24 -0.02480 0.00196 0.00286
F25 -0.00390 0.01344 0.00889
F26 -0.00099 0.00009 0.00455
F27 -0.00156 -0.00057 0.00170
F28 0.00147 -0.00239 -0.00073
F29 0.07813 -0.11366 -0.00542
F30 -0.00074 0.00069 -0.00011
F31 -0.00105 0.00043 0.00063
F32 0.00228 -0.00350 -0.00239
F33 -0.00100 0.01382 -0.01378
F34 0.00022 0.00004 -0.00095
F35 -0.00001 -0.00037 0.00083
F36 -0.00136 0.00023 -0.00077
K1 0.00103 0.00047 0.00088
Zn1 -0.00155 -0.00581 0.00100
Zn2 0.00007 0.00063 0.00007
Zn3 0.00014 -0.00936 0.00060
Zn4 -0.00038 0.00009 0.00059
Zn5 -0.01522 0.05201 0.00781
Zn6 0.00019 -0.00039 -0.00301
Zn7 0.00214 0.00179 -0.00052
Zn8 0.00032 0.00116 0.00135
Zn9 -0.00325 0.00823 0.00139
Zn10 0.00040 0.00017 -0.00236
Zn11 -0.02736 0.01839 -0.00242
Zn12 0.00041 -0.00099 0.00162
Ag1 0.00084 -0.00117 -0.00210
Ag2 -0.00076 0.00181 -0.00302
Ag3 0.00082 -0.00058 -0.00260
Ag4 0.00125 -0.00137 0.00066
Ag5 -0.00095 0.00225 -0.00064
Ag6 -0.00174 -0.00069 0.00143
Au1 -0.00006 -0.00026 0.00011
Au2 -0.00305 0.00184 0.00173
Au3 -0.00098 0.00063 0.00001
Tl1 0.00271 0.00305 0.00047
Tl2 -0.00042 -0.00524 -0.00183

F29 moved by 0.00600 -0.01375 -0.00005
F1 -0.00026 -0.00247 0.00170
F2 0.00027 -0.00026 0.00268
F3 -0.00117 -0.00057 0.00154
F4 0.00175 -0.00187 -0.00042
F5 -0.00391 -0.00692 -0.00047
F6 0.00020 -0.00044 -0.00002
F7 -0.00238 0.00056 -0.00009
F8 0.00119 -0.00141 -0.00132
F9 -0.00031 -0.00273 -0.00186
F10 0.00062 -0.00028 -0.00083
F11 0.00013 0.00004 0.00045
F12 0.00239 -0.00422 -0.00058
F13 0.00716 0.00844 -0.00259
F14 -0.00066 0.00039 0.00220
F15 -0.00015 0.00008 0.00207
F16 0.00264 -0.00824 0.01668
F17 -0.01069 -0.00863 -0.00013
F18 -0.00010 -0.00028 -0.00023
F19 -0.00203 0.00140 -0.00011
F20 0.00315 -0.00446 -0.01925
F21 0.00478 0.00779 0.00288
F22 0.00000 0.00005 -0.00173
F23 0.00029 0.00012 0.00011
F24 0.02368 -0.00232 -0.00360
F25 0.00377 -0.01366 -0.00864
F26 -0.00094 -0.00015 0.00310
F27 -0.00199 0.00003 0.00168
F28 0.00135 0.00199 0.00134
F29 -0.07923 0.10895 0.00395
F30 -0.00099 0.00070 0.00021
F31 -0.00135 0.00048 -0.00095
F32 -0.00071 0.00194 0.00011
F33 0.00321 -0.01362 0.00835
F34 0.00037 -0.00065 -0.00161
F35 0.00002 -0.00019 0.00122
F36 0.00212 0.00019 0.00004
K1 -0.00122 -0.00065 -0.00070
Zn1 0.00087 0.00646 0.00081
Zn2 0.00016 0.00036 -0.00082
Zn3 -0.00009 0.00977 0.00020
Zn4 -0.00060 -0.00068 0.00016
Zn5 0.01441 -0.04556 -0.00501
Zn6 0.00004 -0.00023 -0.00161
Zn7 -0.00306 -0.00180 -0.00151
Zn8 0.00057 0.00171 0.00236
Zn9 0.00349 -0.00975 0.00122
Zn10 0.00042 0.00029 -0.00244
Zn11 0.03004 -0.02029 0.00486
Zn12 0.00043 -0.00079 0.00157
Ag1 -0.00116 -0.00134 0.00100
Ag2 -0.00340 0.00077 -0.00025
Ag3 0.00346 -0.00016 -0.00094
Ag4 -0.00051 0.00381 0.00126
Ag5 0.00130 -0.00257 -0.00142
Ag6 -0.00032 0.00063 -0.00042
Au1 -0.00009 0.00056 0.00007
Au2 0.00370 -0.00190 -0.00241
Au3 0.00136 -0.00114 0.00023
Tl1 0.00096 0.00288 -0.00200
Tl2 -0.00303 -0.00014 -0.00011

F29 moved by -0.00058 -0.00371 0.01452
F1 0.00000 -0.00053 -0.00031
F2 0.00002 -0.00065 0.00445
F3 -0.00148 -0.00041 0.00298
F4 0.00182 -0.00122 -0.00197
F5 -0.00096 -0.00391 -0.00245
F6 0.00017 -0.00068 0.00114
F7 -0.00298 0.00097 0.00109
F8 0.00127 -0.00053 -0.00212
F9 -0.00021 -0.00078 -0.00229
F10 0.00084 -0.00043 0.00025
F11 -0.00005 0.00009 0.00177
F12 0.00119 -0.00126 -0.00181
F13 -0.00370 0.00015 -0.00020
F14 -0.00060 0.00049 0.00362
F15 -0.00047 0.00023 0.00334
F16 0.00393 -0.00681 0.00513
F17 -0.00284 -0.00196 -0.00220
F18 0.00004 0.00010 0.00113
F19 -0.00276 0.00137 0.00179
F20 0.00080 0.00533 0.00276
F21 0.00495 0.00351 -0.00083
F22 0.00033 -0.00040 -0.00003
F23 0.00008 0.00038 0.00132
F24 -0.00040 0.00289 -0.00399
F25 -0.00034 0.00101 -0.00251
F26 -0.00095 0.00023 0.00546
F27 -0.00154 -0.00007 0.00316
F28 0.00527 0.00130 -0.00023
F29 0.00680 0.02509 -0.03697
F30 -0.00096 0.00050 0.00144
F31 -0.00197 0.00100 0.00145
F32 -0.00620 -0.00349 0.00960
F33 0.00369 -0.00796 -0.00007
F34 0.00020 -0.00032 -0.00005
F35 -0.00005 -0.00033 0.00222
F36 0.00035 0.00006 -0.00171
K1 -0.00061 0.00011 -0.00031
Zn1 0.00036 0.00222 0.00374
Zn2 0.00030 0.00055 -0.00387
Zn3 -0.00058 0.00262 0.00435
Zn4 -0.00064 -0.00010 -0.00234
Zn5 0.00051 -0.00283 0.00754
Zn6 0.00031 -0.00046 -0.00503
Zn7 0.00048 -0.00057 0.00311
Zn8 0.00023 0.00128 -0.00055
Zn9 -0.01315 -0.00976 0.01024
Zn10 0.00052 0.00015 -0.00513
Zn11 0.00848 -0.00635 0.00773
Zn12 0.00038 -0.00070 -0.00123
Ag1 -0.00025 -0.00168 -0.00063
Ag2 -0.00123 0.00043 -0.00288
Ag3 0.00167 -0.00095 -0.00229
Ag4 0.00002 0.00195 0.00073
Ag5 -0.00089 -0.00038 -0.00420
Ag6 -0.00089 0.00131 -0.00064
Au1 0.00003 0.00025 0.00018
Au2 0.00041 -0.00116 0.00005
Au3 0.00034 0.00040 0.00097
Tl1 0.00243 0.00337 -0.00215
Tl2 -0.00160 -0.00268 -0.00172

F29 moved by 0.00058 0.00371 -0.01452
F1 -0.00032 0.00011 0.00278
F2 0.00031 -0.00040 0.00041
F3 -0.00162 0.00040 -0.00091
F4 0.00083 -0.00019 0.00123
F5 0.00103 0.00373 0.00175
F6 0.00020 -0.00067 -0.00123
F7 -0.00160 0.00050 -0.00154
F8 0.00191 0.00028 -0.00043
F9 0.00010 -0.00005 -0.00043
F10 0.00002 -0.00021 -0.00336
F11 0.00017 0.00001 -0.00047
F12 0.00012 0.00014 0.00104
F13 0.00373 0.00101 0.00274
F14 -0.00062 0.00080 0.00093
F15 -0.00023 0.00027 0.00111
F16 -0.00142 0.00503 -0.00403
F17 0.00153 0.00305 0.00191
F18 -0.00006 -0.00026 -0.00112
F19 -0.00083 0.00076 -0.00222
F20 0.00335 -0.00550 -0.00453
F21 -0.00488 -0.00274 -0.00234
F22 0.00004 -0.00019 -0.00280
F23 0.00025 0.00015 -0.00084
F24 -0.00001 -0.00322 0.00315
F25 0.00007 -0.00085 0.00303
F26 -0.00097 -0.00028 0.00218
F27 -0.00201 -0.00046 0.00021
F28 -0.00262 -0.00175 0.00075
F29 -0.00605 -0.02435 0.03747
F30 -0.00076 0.00090 -0.00135
F31 -0.00040 -0.00010 -0.00177
F32 0.00749 0.00182 -0.01151
F33 -0.00146 0.00831 -0.00562
F34 0.00039 -0.00029 -0.00251
F35 0.00007 -0.00023 -0.00018
F36 0.00043 0.00033 0.00097
K1 0.00042 -0.00029 0.00047
Zn1 -0.00105 -0.00151 -0.00193
Zn2 -0.00007 0.00045 0.00314
Zn3 0.00060 -0.00226 -0.00352
Zn4 -0.00034 -0.00050 0.00309
Zn5 0.00060 0.00261 -0.00580
Zn6 -0.00008 -0.00016 0.00042
Zn7 -0.00144 0.00055 -0.00515
Zn8 0.00066 0.00159 0.00427
Zn9 0.01308 0.00809 -0.00789
Zn10 0.00029 0.00030 0.00034
Zn11 -0.00934 0.00562 -0.00597
Zn12 0.00046 -0.00109 0.00443
Ag1 -0.00005 -0.00081 -0.00048
Ag2 -0.00293 0.00212 -0.00038
Ag3 0.00262 0.00021 -0.00123
Ag4 0.00072 0.00049 0.00115
Ag5 0.00122 0.00004 0.00211
Ag6 -0.00118 -0.00135 0.00165
Au1 -0.00018 0.00004 -0.00002
Au2 0.00036 0.00111 -0.00085
Au3 0.00000 -0.00095 -0.00076
Tl1 0.00127 0.00257 0.00063
Tl2 -0.00186 -0.00270 -0.00019

F30 moved by 0.01500 -0.00001 0.00004
F1 -0.00005 -0.00025 0.00160
F2 0.01234 0.00785 0.01261
F3 -0.00444 -0.00120 -0.00296
F4 0.00100 -0.00061 -0.00068
F5 0.00002 -0.00003 -0.00027
F6 -0.00049 0.00303 0.00001
F7 0.00420 0.00446 0.01530
F8 0.00180 -0.00044 -0.00131
F9 0.00008 -0.00027 -0.00137
F10 0.01528 0.00786 -0.00990
F11 0.00048 -0.00158 0.00070
F12 0.00069 -0.00064 -0.00037
F13 -0.00021 0.00067 0.00110
F14 -0.00020 -0.00002 0.00178
F15 0.00013 0.00082 0.00217
F16 0.00139 -0.00095 0.00001
F17 -0.00083 0.00050 -0.00021
F18 -0.00109 0.01037 0.00025
F19 -0.00302 -0.00188 0.00552
F20 0.00191 -0.00039 -0.00056
F21 -0.00011 0.00025 -0.00216
F22 0.00038 -0.00109 -0.00067
F23 0.00417 -0.00004 0.00023
F24 -0.00009 -0.00016 -0.00043
F25 -0.00001 0.00008 0.00016
F26 -0.00245 -0.01122 0.01200
F27 0.00167 0.00349 -0.01307
F28 0.00118 -0.00016 0.00035
F29 0.00019 0.00037 -0.00005
F30 -0.15077 0.01896 0.00419
F31 -0.00047 0.00052 -0.00011
F32 0.00134 -0.00064 -0.00056
F33 0.00104 0.00018 -0.00285
F34 0.00103 -0.01202 -0.00830
F35 0.02678 -0.01745 -0.00352
F36 0.00046 0.00016 -0.00060
K1 -0.00138 0.00026 -0.00040
Zn1 -0.00022 0.00044 0.00100
Zn2 0.01221 -0.01106 -0.00158
Zn3 -0.00016 0.00004 0.00031
Zn4 -0.01040 -0.00401 -0.00080
Zn5 0.00047 0.00016 0.00108
Zn6 -0.00214 -0.00210 -0.00234
Zn7 -0.00047 0.00002 -0.00088
Zn8 0.00452 0.00534 0.00195
Zn9 -0.00016 -0.00095 0.00115
Zn10 0.04462 0.01809 -0.00834
Zn11 -0.00009 -0.00038 0.00122
Zn12 0.03729 -0.01466 0.00530
Ag1 -0.00045 -0.00017 -0.00001
Ag2 -0.00424 0.00164 -0.00205
Ag3 0.00331 -0.00119 -0.00132
Ag4 -0.00177 0.00158 0.00202
Ag5 0.00248 -0.00020 -0.00168
Ag6 -0.00069 -0.00079 0.00004
Au1 0.00339 -0.00131 -0.00172
Au2 0.00265 -0.00088 -0.00102
Au3 0.00012 -0.00042 -0.00003
Tl1 -0.00017 0.00389 0.00118
Tl2 -0.00213 -0.00184 -0.00108

F30 moved by -0.01500 0.00001 -0.00004
F1 -0.00027 -0.00017 0.00085
F2 -0.01222 -0.00908 -0.00805
F3 0.00132 0.00128 0.00523
F4 0.00167 -0.00082 -0.00010
F5 0.00005 -0.00020 -0.00042
F6 0.00099 -0.00435 -0.00010
F7 -0.00867 -0.00290 -0.01540
F8 0.00137 0.00020 -0.00122
F9 -0.00019 -0.00055 -0.00133
F10 -0.01477 -0.00869 0.00706
F11 -0.00039 0.00171 0.00060
F12 0.00062 -0.00048 -0.00040
F13 0.00020 0.00053 0.00137
F14 -0.00102 0.00128 0.00276
F15 -0.00083 -0.00030 0.00229
F16 0.00125 -0.00102 0.00111
F17 -0.00044 0.00064 -0.00010
F18 0.00104 -0.01044 -0.00023
F19 -0.00063 0.00405 -0.00603
F20 0.00227 0.00010 -0.00118
F21 0.00013 0.00051 -0.00098
F22 -0.00001 0.00048 -0.00215
F23 -0.00385 0.00053 0.00027
F24 -0.00047 -0.00011 -0.00039
F25 -0.00026 0.00003 0.00031
F26 0.00060 0.01128 -0.00446
F27 -0.00521 -0.00397 0.01626
F28 0.00157 -0.00027 0.00010
F29 0.00024 0.00013 0.00008
F30 0.14897 -0.02204 -0.00266
F31 -0.00193 0.00040 -0.00021
F32 0.00017 -0.00095 -0.00152
F33 0.00110 0.00030 -0.00285
F34 -0.00042 0.01159 0.00585
F35 -0.02613 0.01631 0.00541
F36 0.00033 0.00022 -0.00014
K1 0.00120 -0.00043 0.00057
Zn1 -0.00045 0.00028 0.00082
Zn2 -0.01205 0.01175 0.00078
Zn3 0.00017 0.00032 0.00050
Zn4 0.00936 0.00354 0.00155
Zn5 0.00051 0.00006 0.00070
Zn6 0.00236 0.00145 -0.00228
Zn7 -0.00047 -0.00006 -0.00114
Zn8 -0.00363 -0.00246 0.00177
Zn9 0.00018 -0.00074 0.00150
Zn10 -0.03901 -0.01510 0.00278
Zn11 -0.00053 -0.00049 0.00078
Zn12 -0.04133 0.01539 -0.00273
Ag1 0.00016 -0.00234 -0.00110
Ag2 0.00008 0.00091 -0.00122
Ag3 0.00098 0.00045 -0.00221
Ag4 0.00249 0.00085 -0.00017
Ag5 -0.00216 -0.00010 -0.00042
Ag6 -0.00140 0.00074 0.00098
Au1 -0.00350 0.00159 0.00186
Au2 -0.00197 0.00081 0.00031
Au3 0.00021 -0.00008 0.00029
Tl1 0.00390 0.00206 -0.00270
Tl2 -0.00130 -0.00356 -0.00085

F30 moved by -0.00600 0.01375 0.00005
F1 0.00003 -0.00055 0.00155
F2 -0.00467 -0.00788 -0.00197
F3 -0.00054 0.00538 0.02045
F4 0.00151 -0.00076 0.00038
F5 0.00011 0.00010 -0.00011
F6 0.00896 0.00754 -0.00001
F7 -0.00240 -0.00143 -0.00140
F8 0.00152 0.00017 -0.00126
F9 -0.00004 -0.00024 -0.00127
F10 -0.00630 -0.00783 0.00207
F11 -0.00170 0.00383 0.00087
F12 0.00060 -0.00056 -0.00031
F13 -0.00017 0.00057 0.00055
F14 -0.00026 0.00293 0.00278
F15 -0.00015 0.00146 0.00220
F16 0.00151 -0.00132 0.00048
F17 -0.00063 0.00033 -0.00019
F18 0.00398 0.00676 0.00021
F19 -0.00302 0.00790 -0.01618
F20 0.00167 0.00038 -0.00147
F21 0.00009 0.00010 -0.00177
F22 0.00024 0.00197 -0.00185
F23 -0.00148 0.00022 0.00000
F24 -0.00034 -0.00026 -0.00049
F25 -0.00020 0.00040 0.00058
F26 -0.00348 0.01375 -0.00759
F27 -0.00028 -0.00216 0.00032
F28 0.00145 -0.00004 0.00014
F29 0.00031 0.00023 -0.00013
F30 0.07864 -0.10831 -0.00367
F31 -0.00162 0.00158 -0.00006
F32 0.00053 -0.00128 -0.00093
F33 0.00090 0.00036 -0.00221
F34 -0.00367 0.01353 0.00778
F35 -0.02532 0.00265 0.00478
F36 0.00030 0.00041 -0.00008
K1 0.00098 0.00042 0.00083
Zn1 -0.00030 0.00020 0.00029
Zn2 -0.01240 0.04466 0.00378
Zn3 -0.00003 -0.00010 -0.00005
Zn4 0.00225 0.00126 0.00094
Zn5 0.00047 0.00031 0.00137
Zn6 -0.00113 -0.00619 -0.00223
Zn7 -0.00041 0.00040 -0.00084
Zn8 0.00057 -0.00812 0.00205
Zn9 0.00004 -0.00092 0.00122
Zn10 -0.00280 0.00925 -0.00241
Zn11 -0.00038 -0.00057 0.00101
Zn12 -0.03089 0.01867 -0.00188
Ag1 0.00070 -0.00379 -0.00091
Ag2 -0.00141 0.00133 -0.00049
Ag3 0.00142 -0.00096 -0.00082
Ag4 0.00138 0.00135 -0.00058
Ag5 -0.00073 0.00265 -0.00064
Ag6 -0.00250 -0.00046 -0.00049
Au1 -0.00131 0.00108 0.00002
Au2 -0.00297 0.00175 0.00172
Au3 0.00021 -0.00065 0.00011
Tl1 0.00352 0.00361 -0.00263
Tl2 -0.00044 -0.00511 -0.00154

F30 moved by 0.00600 -0.01375 -0.00005
F1 -0.00035 0.00014 0.00090
F2 0.00506 0.00682 0.00682
F3 -0.00261 -0.00542 -0.01874
F4 0.00116 -0.00067 -0.00114
F5 -0.00005 -0.00034 -0.00059
F6 -0.00876 -0.00902 -0.00007
F7 -0.00226 0.00288 0.00080
F8 0.00165 -0.00041 -0.00127
F9 -0.00007 -0.00058 -0.00144
F10 0.00719 0.00717 -0.00515
F11 0.00178 -0.00362 0.00043
F12 0.00071 -0.00056 -0.00046
F13 0.00016 0.00063 0.00194
F14 -0.00096 -0.00164 0.00176
F15 -0.00056 -0.00097 0.00225
F16 0.00112 -0.00065 0.00063
F17 -0.00064 0.00080 -0.00012
F18 -0.00391 -0.00695 -0.00021
F19 -0.00053 -0.00595 0.01616
F20 0.00252 -0.00069 -0.00027
F21 -0.00006 0.00067 -0.00135
F22 0.00014 -0.00256 -0.00098
F23 0.00183 0.00027 0.00049
F24 -0.00022 -0.00001 -0.00034
F25 -0.00007 -0.00030 -0.00011
F26 0.00148 -0.01353 0.01496
F27 -0.00332 0.00158 0.00324
F28 0.00130 -0.00039 0.00031
F29 0.00011 0.00027 0.00016
F30 -0.07868 0.11487 0.00507
F31 -0.00079 -0.00068 -0.00024
F32 0.00097 -0.00030 -0.00114
F33 0.00125 0.00011 -0.00350
F34 0.00412 -0.01382 -0.01011
F35 0.02596 -0.00315 -0.00284
F36 0.00049 -0.00002 -0.00065
K1 -0.00118 -0.00063 -0.00066
Zn1 -0.00037 0.00051 0.00153
Zn2 0.01421 -0.04979 -0.00533
Zn3 0.00005 0.00047 0.00087
Zn4 -0.00326 -0.00188 -0.00020
Zn5 0.00051 -0.00010 0.00041
Zn6 0.00137 0.00563 -0.00238
Zn7 -0.00053 -0.00044 -0.00119
Zn8 0.00029 0.01094 0.00168
Zn9 -0.00002 -0.00078 0.00142
Zn10 0.00342 -0.00897 -0.00235
Zn11 -0.00026 -0.00030 0.00099
Zn12 0.02843 -0.01950 0.00467
Ag1 -0.00101 0.00130 -0.00022
Ag2 -0.00273 0.00124 -0.00279
Ag3 0.00285 0.00023 -0.00271
Ag4 -0.00062 0.00111 0.00246
Ag5 0.00104 -0.00298 -0.00146
Ag6 0.00045 0.00041 0.00151
Au1 0.00112 -0.00077 0.00016
Au2 0.00373 -0.00186 -0.00247
Au3 0.00013 0.00015 0.00014
Tl1 0.00018 0.00231 0.00109
Tl2 -0.00302 -0.00027 -0.00036

F30 moved by -0.00058 -0.00371 0.01452
F1 0.00001 -0.00032 0.00263
F2 0.00480 0.00251 0.00286
F3 -0.00234 0.00626 0.00435
F4 0.00053 -0.00014 0.00125
F5 0.00007 0.00007 0.00078
F6 -0.00196 -0.00321 -0.00203
F7 0.00160 0.00220 -0.00071
F8 0.00145 0.00006 -0.00005
F9 -0.00006 -0.00045 0.00000
F10 -0.00315 -0.00084 -0.00295
F11 0.00054 -0.00065 -0.00079
F12 0.00054 -0.00050 0.00074
F13 0.00038 0.00046 0.00304
F14 -0.00074 0.00030 0.00129
F15 -0.00062 -0.00029 0.00136
F16 0.00038 -0.00069 0.00252
F17 -0.00063 0.00059 0.00105
F18 -0.00096 -0.00380 -0.00214
F19 0.00067 -0.00464 0.00472
F20 0.00240 -0.00050 0.00096
F21 -0.00023 0.00031 0.00042
F22 0.00037 -0.00063 -0.00296
F23 0.00010 0.00010 -0.00135
F24 -0.00030 -0.00022 0.00063
F25 -0.00023 0.00005 0.00147
F26 0.00190 -0.00818 0.00667
F27 -0.00756 -0.00304 0.01028
F28 0.00072 0.00001 0.00152
F29 0.00009 0.00002 0.00140
F30 0.00316 0.02475 -0.03443
F31 -0.00073 -0.00004 -0.00174
F32 0.00092 -0.00069 0.00058
F33 0.00107 0.00046 -0.00121
F34 0.00004 0.00079 -0.00401
F35 -0.00029 0.00314 -0.00270
F36 0.00032 0.00029 0.00081
K1 -0.00060 0.00011 -0.00033
Zn1 -0.00017 0.00020 -0.00190
Zn2 0.00024 -0.00331 0.00641
Zn3 -0.00020 0.00000 -0.00202
Zn4 0.00051 -0.00077 0.00450
Zn5 0.00069 0.00017 -0.00253
Zn6 0.00078 0.00165 0.00060
Zn7 -0.00057 0.00016 -0.00371
Zn8 -0.00015 0.00388 0.00583
Zn9 0.00011 -0.00089 -0.00146
Zn10 -0.01167 -0.00826 0.00629
Zn11 -0.00035 -0.00021 -0.00183
Zn12 0.00906 -0.00672 0.00829
Ag1 -0.00050 -0.00053 -0.00077
Ag2 -0.00169 0.00157 -0.00247
Ag3 0.00217 0.00091 -0.00302
Ag4 0.00027 0.00078 0.00086
Ag5 -0.00075 -0.00040 -0.00411
Ag6 -0.00155 -0.00062 -0.00011
Au1 0.00004 0.00081 0.00106
Au2 0.00055 -0.00116 -0.00010
Au3 0.00026 -0.00016 0.00024
Tl1 0.00287 0.00190 -0.00216
Tl2 -0.00170 -0.00264 -0.00179

F30 moved by 0.00058 0.00371 -0.01452
F1 -0.00033 -0.00010 -0.00018
F2 -0.00448 -0.00356 0.00205
F3 -0.00073 -0.00640 -0.00224
F4 0.00212 -0.00127 -0.00201
F5 -0.00001 -0.00030 -0.00147
F6 0.00236 0.00190 0.00193
F7 -0.00609 -0.00071 0.00020
F8 0.00173 -0.00030 -0.00247
F9 -0.00005 -0.00037 -0.00270
F10 0.00400 0.00024 -0.00021
F11 -0.00043 0.00077 0.00209
F12 0.00077 -0.00061 -0.00151
F13 -0.00038 0.00074 -0.00056
F14 -0.00048 0.00101 0.00328
F15 -0.00008 0.00080 0.00311
F16 0.00223 -0.00127 -0.00139
F17 -0.00064 0.00055 -0.00135
F18 0.00093 0.00359 0.00216
F19 -0.00419 0.00659 -0.00511
F20 0.00177 0.00021 -0.00270
F21 0.00026 0.00044 -0.00355
F22 0.00000 0.00005 0.00011
F23 0.00022 0.00042 0.00185
F24 -0.00026 -0.00005 -0.00145
F25 -0.00004 0.00005 -0.00100
F26 -0.00392 0.00825 0.00096
F27 0.00418 0.00258 -0.00700
F28 0.00202 -0.00044 -0.00107
F29 0.00033 0.00048 -0.00136
F30 -0.00514 -0.02351 0.03408
F31 -0.00164 0.00094 0.00141
F32 0.00058 -0.00091 -0.00265
F33 0.00108 0.00000 -0.00449
F34 0.00056 -0.00147 0.00139
F35 0.00015 -0.00364 0.00478
F36 0.00046 0.00009 -0.00153
K1 0.00040 -0.00030 0.00052
Zn1 -0.00050 0.00051 0.00371
Zn2 -0.00010 0.00468 -0.00718
Zn3 0.00021 0.00036 0.00283
Zn4 -0.00147 0.00015 -0.00374
Zn5 0.00030 0.00004 0.00429
Zn6 -0.00054 -0.00227 -0.00521
Zn7 -0.00038 -0.00020 0.00168
Zn8 0.00104 -0.00101 -0.00213
Zn9 -0.00007 -0.00081 0.00409
Zn10 0.01252 0.00867 -0.01081
Zn11 -0.00029 -0.00065 0.00383
Zn12 -0.00797 0.00479 -0.00487
Ag1 0.00019 -0.00194 -0.00032
Ag2 -0.00248 0.00099 -0.00081
Ag3 0.00212 -0.00166 -0.00052
Ag4 0.00046 0.00167 0.00104
Ag5 0.00109 0.00009 0.00203
Ag6 -0.00052 0.00057 0.00111
Au1 -0.00020 -0.00047 -0.00083
Au2 0.00012 0.00104 -0.00054
Au3 0.00007 -0.00034 0.00003
Tl1 0.00083 0.00405 0.00060
Tl2 -0.00175 -0.00275 -0.00015

F31 moved by 0.01500 -0.00001 0.00004
F1 -0.00098 -0.00063 0.00131
F2 0.00023 -0.00094 0.00235
F3 -0.00179 0.00024 0.00084
F4 0.00778 -0.00352 -0.00131
F5 0.00004 0.00018 -0.00111
F6 -0.00044 -0.00423 0.00268
F7 -0.00724 0.00350 0.00195
F8 0.00170 -0.00011 -0.00155
F9 -0.00018 -0.00044 -0.00160
F10 0.00063 -0.00216 -0.00159
F11 0.00359 0.00414 -0.00600
F12 0.00095 -0.00089 -0.00067
F13 -0.00037 0.00227 0.00231
F14 -0.00009 0.00067 0.00235
F15 -0.00095 0.00032 0.00170
F16 0.00425 -0.00296 -0.00181
F17 -0.00083 0.00051 -0.00073
F18 0.00733 0.00291 0.00532
F19 -0.00641 0.00928 0.00190
F20 0.00219 -0.00025 -0.00129
F21 -0.00003 0.00044 -0.00160
F22 0.00485 0.00010 -0.00034
F23 -0.00212 -0.00178 -0.00194
F24 0.00014 -0.00029 -0.00069
F25 -0.00499 0.00111 0.00274
F26 -0.00033 -0.00012 0.00279
F27 -0.00202 -0.00017 0.00190
F28 -0.01244 0.00181 0.00304
F29 -0.00013 0.00027 -0.00080
F30 -0.00013 0.00056 0.00051
F31 -0.12310 0.03527 0.03921
F32 0.00081 -0.00082 -0.00140
F33 0.00098 0.00034 -0.00274
F34 0.00979 -0.00582 -0.00667
F35 0.00013 0.00005 0.00121
F36 0.00084 0.00011 -0.00034
K1 -0.00058 -0.00045 -0.00005
Zn1 -0.00088 0.00067 0.00150
Zn2 0.00164 -0.00204 -0.00022
Zn3 0.00091 0.00043 0.00022
Zn4 -0.00141 0.00046 -0.00015
Zn5 0.00026 0.00037 0.00230
Zn6 0.00833 -0.00235 0.01558
Zn7 -0.00028 -0.00043 -0.00080
Zn8 -0.00537 0.00093 0.00353
Zn9 -0.00058 -0.00086 0.00221
Zn10 0.00189 -0.00110 -0.00413
Zn11 0.00045 -0.00110 0.00037
Zn12 -0.00044 0.00232 0.00351
Ag1 0.00889 0.00246 0.00323
Ag2 -0.00204 0.00137 -0.00117
Ag3 0.00211 -0.00037 -0.00170
Ag4 0.00107 -0.00246 0.00151
Ag5 0.00016 -0.00016 -0.00086
Ag6 -0.00094 -0.00004 0.00060
Au1 0.00108 0.00339 -0.00019
Au2 0.00154 -0.00316 -0.00201
Au3 0.10258 -0.03709 -0.06263
Tl1 0.00176 0.00294 -0.00060
Tl2 -0.00189 -0.00265 -0.00001

F31 moved by -0.01500 0.00001 -0.00004
F1 0.00067 0.00022 0.00113
F2 0.00011 -0.00010 0.00252
F3 -0.00132 -0.00024 0.00124
F4 -0.00508 0.00205 0.00056
F5 0.00003 -0.00042 0.00043
F6 0.00088 0.00277 -0.00275
F7 0.00268 -0.00203 -0.00241
F8 0.00148 -0.00014 -0.00097
F9 0.00007 -0.00037 -0.00109
F10 0.00024 0.00152 -0.00153
F11 -0.00358 -0.00403 0.00719
F12 0.00036 -0.00023 -0.00009
F13 0.00036 -0.00103 0.00020
F14 -0.00112 0.00062 0.00220
F15 0.00025 0.00018 0.00278
F16 -0.00161 0.00100 0.00291
F17 -0.00045 0.00062 0.00042
F18 -0.00739 -0.00311 -0.00545
F19 0.00274 -0.00704 -0.00237
F20 0.00199 -0.00004 -0.00044
F21 0.00006 0.00032 -0.00151
F22 -0.00444 -0.00064 -0.00258
F23 0.00237 0.00248 0.00251
F24 -0.00069 0.00004 -0.00012
F25 0.00467 -0.00104 -0.00222
F26 -0.00160 0.00007 0.00485
F27 -0.00152 -0.00035 0.00150
F28 0.01508 -0.00205 -0.00216
F29 0.00056 0.00024 0.00083
F30 -0.00159 0.00083 -0.00041
F31 0.12496 -0.03718 -0.04485
F32 0.00070 -0.00077 -0.00066
F33 0.00117 0.00013 -0.00294
F34 -0.00891 0.00498 0.00393
F35 -0.00012 -0.00060 0.00084
F36 -0.00007 0.00026 -0.00037
K1 0.00038 0.00022 0.00025
Zn1 0.00020 0.00006 0.00029
Zn2 -0.00137 0.00307 -0.00052
Zn3 -0.00089 -0.00005 0.00057
Zn4 0.00037 -0.00106 0.00091
Zn5 0.00072 -0.00017 -0.00054
Zn6 -0.00781 0.00176 -0.02015
Zn7 -0.00065 0.00036 -0.00124
Zn8 0.00622 0.00193 0.00026
Zn9 0.00058 -0.00083 0.00035
Zn10 -0.00112 0.00151 -0.00069
Zn11 -0.00107 0.00022 0.00160
Zn12 0.00133 -0.00407 -0.00027
Ag1 -0.00842 -0.00467 -0.00381
Ag2 -0.00211 0.00118 -0.00213
Ag3 0.00218 -0.00037 -0.00185
Ag4 -0.00035 0.00481 0.00045
Ag5 0.00018 -0.00017 -0.00124
Ag6 -0.00113 0.00000 0.00040
Au1 -0.00126 -0.00306 0.00038
Au2 -0.00082 0.00304 0.00129
Au3 -0.10752 0.03916 0.06747
Tl1 0.00194 0.00300 -0.00096
Tl2 -0.00156 -0.00272 -0.00193

F31 moved by -0.00600 0.01375 0.00005
F1 0.00099 0.00072 0.00002
F2 -0.00001 0.00057 0.00258
F3 -0.00133 0.00012 0.00058
F4 -0.00382 0.00108 0.00016
F5 0.00005 -0.00050 0.00009
F6 -0.00289 0.00671 -0.00601
F7 0.00698 0.00387 -0.00203
F8 0.00152 -0.00013 -0.00107
F9 0.00001 -0.00042 -0.00136
F10 -0.00023 0.00290 -0.00070
F11 0.00121 -0.00251 0.00074
F12 0.00037 -0.00028 -0.00033
F13 0.00035 0.00007 0.00156
F14 -0.00097 0.00026 0.00186
F15 -0.00004 -0.00043 0.00274
F16 -0.00114 0.00080 0.00264
F17 -0.00043 0.00082 0.00030
F18 -0.00012 -0.00239 -0.00082
F19 0.00253 0.00275 -0.00166
F20 0.00206 -0.00013 -0.00047
F21 0.00005 0.00040 -0.00127
F22 -0.00250 -0.00049 -0.00320
F23 -0.00004 0.00547 0.00684
F24 -0.00060 0.00007 -0.00022
F25 0.00281 -0.00305 -0.00181
F26 -0.00138 -0.00018 0.00489
F27 -0.00138 -0.00011 0.00216
F28 0.00920 -0.00936 -0.00198
F29 0.00046 0.00027 0.00088
F30 -0.00110 0.00190 -0.00031
F31 0.08323 -0.06163 -0.03447
F32 0.00069 -0.00073 -0.00071
F33 0.00115 0.00016 -0.00298
F34 -0.00827 0.00086 0.00290
F35 0.00028 0.00057 0.00087
F36 0.00004 0.00007 -0.00020
K1 -0.00015 -0.00134 0.00017
Zn1 0.00003 0.00025 0.00072
Zn2 -0.00193 -0.00057 0.00200
Zn3 -0.00065 0.00043 0.00110
Zn4 0.00125 -0.00239 0.00096
Zn5 0.00079 -0.00035 -0.00037
Zn6 -0.00478 0.00461 -0.01550
Zn7 -0.00091 -0.00042 -0.00122
Zn8 0.00254 0.00417 0.00089
Zn9 0.00041 -0.00077 0.00037
Zn10 -0.00234 -0.00134 -0.00346
Zn11 -0.00065 0.00040 0.00098
Zn12 0.00269 -0.00420 -0.00036
Ag1 -0.00072 -0.00186 -0.00036
Ag2 -0.00200 0.00121 -0.00254
Ag3 0.00210 -0.00024 -0.00201
Ag4 -0.00333 0.01092 -0.00255
Ag5 0.00014 -0.00034 -0.00126
Ag6 -0.00103 0.00004 0.00064
Au1 -0.00209 -0.00080 0.00158
Au2 0.00160 0.00244 -0.00035
Au3 -0.07899 0.04178 0.05250
Tl1 0.00187 0.00277 -0.00095
Tl2 -0.00166 -0.00247 -0.00119

F31 moved by 0.00600 -0.01375 -0.00005
F1 -0.00133 -0.00116 0.00247
F2 0.00035 -0.00162 0.00227
F3 -0.00178 -0.00013 0.00151
F4 0.00653 -0.00252 -0.00092
F5 0.00001 0.00027 -0.00078
F6 0.00322 -0.00796 0.00575
F7 -0.01176 -0.00251 0.00155
F8 0.00166 -0.00011 -0.00146
F9 -0.00012 -0.00039 -0.00133
F10 0.00112 -0.00360 -0.00244
F11 -0.00125 0.00255 0.00066
F12 0.00094 -0.00084 -0.00043
F13 -0.00036 0.00112 0.00090
F14 -0.00026 0.00102 0.00271
F15 -0.00067 0.00093 0.00173
F16 0.00378 -0.00274 -0.00156
F17 -0.00085 0.00031 -0.00061
F18 0.00024 0.00229 0.00086
F19 -0.00609 -0.00055 0.00126
F20 0.00212 -0.00016 -0.00126
F21 -0.00002 0.00037 -0.00185
F22 0.00286 -0.00010 0.00034
F23 0.00033 -0.00491 -0.00650
F24 0.00005 -0.00033 -0.00060
F25 -0.00308 0.00324 0.00232
F26 -0.00054 0.00013 0.00275
F27 -0.00217 -0.00041 0.00123
F28 -0.00673 0.00881 0.00277
F29 -0.00002 0.00024 -0.00085
F30 -0.00063 -0.00052 0.00041
F31 -0.08269 0.06276 0.03078
F32 0.00082 -0.00086 -0.00135
F33 0.00099 0.00030 -0.00271
F34 0.00913 -0.00146 -0.00560
F35 -0.00028 -0.00115 0.00118
F36 0.00073 0.00030 -0.00052
K1 -0.00003 0.00117 0.00002
Zn1 -0.00070 0.00047 0.00108
Zn2 0.00216 0.00162 -0.00276
Zn3 0.00067 -0.00007 -0.00032
Zn4 -0.00224 0.00183 -0.00021
Zn5 0.00019 0.00056 0.00214
Zn6 0.00512 -0.00547 0.01114
Zn7 -0.00001 0.00039 -0.00082
Zn8 -0.00166 -0.00134 0.00286
Zn9 -0.00041 -0.00093 0.00222
Zn10 0.00318 0.00176 -0.00130
Zn11 0.00002 -0.00128 0.00102
Zn12 -0.00186 0.00243 0.00361
Ag1 0.00035 -0.00065 -0.00075
Ag2 -0.00216 0.00134 -0.00074
Ag3 0.00218 -0.00050 -0.00154
Ag4 0.00441 -0.00925 0.00497
Ag5 0.00019 0.00002 -0.00083
Ag6 -0.00104 -0.00008 0.00036
Au1 0.00198 0.00111 -0.00143
Au2 -0.00090 -0.00253 -0.00036
Au3 0.07618 -0.04144 -0.04966
Tl1 0.00183 0.00317 -0.00061
Tl2 -0.00178 -0.00291 -0.00076

F31 moved by -0.00058 -0.00371 0.01452
F1 -0.00085 -0.00115 0.00303
F2 0.00014 -0.00051 0.00309
F3 -0.00175 -0.00091 0.00286
F4 0.00088 -0.00067 0.00241
F5 -0.00049 -0.00028 0.00142
F6 0.00777 -0.01797 0.00311
F7 -0.00167 -0.00126 -0.00655
F8 0.00148 -0.00029 0.00076
F9 0.00005 -0.00047 0.00088
F10 0.00055 -0.00121 -0.00521
F11 -0.01604 -0.00843 0.01027
F12 0.00075 -0.00095 0.00155
F13 0.00014 0.00141 0.00248
F14 -0.00066 -0.00013 0.00320
F15 -0.00030 0.00014 0.00400
F16 -0.00051 0.00020 0.00237
F17 -0.00060 0.00040 0.00108
F18 0.01490 0.00569 0.00135
F19 -0.00031 -0.00173 -0.00647
F20 0.00189 0.00011 0.00102
F21 0.00006 0.00049 0.00035
F22 -0.00062 -0.00019 -0.00551
F23 -0.00343 0.01550 0.00689
F24 -0.00032 -0.00026 0.00067
F25 0.00097 0.00011 0.00767
F26 -0.00108 0.00079 0.00463
F27 -0.00125 0.00044 0.00316
F28 0.00458 0.00092 -0.01079
F29 -0.00007 0.00096 0.00168
F30 -0.00086 0.00052 -0.00145
F31 0.03732 -0.00476 -0.13577
F32 0.00062 -0.00074 0.00083
F33 0.00103 0.00009 -0.00013
F34 -0.00075 0.00170 -0.00719
F35 -0.00018 -0.00057 0.00027
F36 0.00083 0.00049 0.00116
K1 -0.00008 0.00034 0.00118
Zn1 -0.00037 0.00066 -0.00302
Zn2 0.00253 0.00739 0.00187
Zn3 0.00058 0.00161 -0.00395
Zn4 -0.00388 0.00169 0.00290
Zn5 0.00067 0.00008 -0.00237
Zn6 0.00682 -0.00363 0.04663
Zn7 -0.00054 0.00014 -0.00396
Zn8 0.00173 0.00119 0.00488
Zn9 0.00077 -0.00143 -0.00203
Zn10 -0.00214 -0.00497 0.00089
Zn11 -0.00098 -0.00190 -0.00299
Zn12 0.00345 -0.00310 0.00490
Ag1 0.00834 0.00148 0.00570
Ag2 -0.00158 0.00072 -0.00406
Ag3 0.00164 -0.00042 -0.00362
Ag4 0.00550 -0.01079 0.00877
Ag5 0.00002 -0.00013 -0.00240
Ag6 -0.00134 0.00049 -0.00146
Au1 -0.00243 -0.00155 0.00187
Au2 -0.00060 0.00244 0.00158
Au3 -0.06175 0.02207 0.06317
Tl1 0.00212 0.00288 -0.00278
Tl2 -0.00072 -0.00272 -0.00478

F31 moved by 0.00058 0.00371 -0.01452
F1 0.00053 0.00073 -0.00060
F2 0.00020 -0.00054 0.00176
F3 -0.00135 0.00092 -0.00081
F4 0.00182 -0.00077 -0.00321
F5 0.00055 0.00004 -0.00212
F6 -0.00758 0.01707 -0.00329
F7 -0.00296 0.00276 0.00615
F8 0.00170 0.00004 -0.00330
F9 -0.00015 -0.00034 -0.00360
F10 0.00033 0.00059 0.00217
F11 0.01662 0.00876 -0.00924
F12 0.00057 -0.00017 -0.00234
F13 -0.00016 -0.00021 -0.00003
F14 -0.00056 0.00143 0.00134
F15 -0.00040 0.00036 0.00058
F16 0.00316 -0.00215 -0.00129
F17 -0.00067 0.00074 -0.00141
F18 -0.01518 -0.00599 -0.00133
F19 -0.00333 0.00385 0.00613
F20 0.00230 -0.00040 -0.00277
F21 -0.00002 0.00027 -0.00349
F22 0.00100 -0.00041 0.00276
F23 0.00383 -0.01528 -0.00651
F24 -0.00023 -0.00001 -0.00150
F25 -0.00123 0.00001 -0.00703
F26 -0.00085 -0.00086 0.00301
F27 -0.00230 -0.00098 0.00021
F28 -0.00228 -0.00110 0.01124
F29 0.00050 -0.00045 -0.00166
F30 -0.00087 0.00088 0.00158
F31 -0.03630 0.00434 0.14040
F32 0.00089 -0.00085 -0.00292
F33 0.00112 0.00038 -0.00559
F34 0.00132 -0.00230 0.00472
F35 0.00019 0.00001 0.00179
F36 -0.00005 -0.00012 -0.00190
K1 -0.00011 -0.00054 -0.00100
Zn1 -0.00030 0.00006 0.00488
Zn2 -0.00233 -0.00648 -0.00268
Zn3 -0.00056 -0.00124 0.00479
Zn4 0.00296 -0.00231 -0.00219
Zn5 0.00031 0.00013 0.00419
Zn6 -0.00785 0.00326 -0.05757
Zn7 -0.00039 -0.00018 0.00197
Zn8 -0.00087 0.00170 -0.00123
Zn9 -0.00075 -0.00026 0.00466
Zn10 0.00298 0.00546 -0.00575
Zn11 0.00035 0.00102 0.00502
Zn12 -0.00265 0.00133 -0.00176
Ag1 -0.00846 -0.00388 -0.00679
Ag2 -0.00258 0.00185 0.00080
Ag3 0.00265 -0.00032 0.00010
Ag4 -0.00451 0.01272 -0.00671
Ag5 0.00032 -0.00020 0.00033
Ag6 -0.00073 -0.00054 0.00249
Au1 0.00230 0.00187 -0.00171
Au2 0.00130 -0.00256 -0.00231
Au3 0.05988 -0.02152 -0.06156
Tl1 0.00157 0.00306 0.00125
Tl2 -0.00274 -0.00265 0.00290

F32 moved by 0.01500 -0.00001 0.00004
F1 -0.00009 -0.00059 0.00127
F2 -0.00272 -0.00051 0.00448
F3 0.00830 -0.00186 0.00299
F4 0.00118 -0.00049 -0.00003
F5 -0.00201 -0.00120 -0.00159
F6 0.00019 -0.00084 0.00004
F7 -0.00220 0.00064 -0.00049
F8 -0.00090 0.00114 -0.00216
F9 0.00047 -0.00162 -0.00125
F10 0.00024 -0.00034 -0.00139
F11 0.00013 -0.00006 0.00065
F12 0.00086 -0.00022 -0.00047
F13 0.00062 0.00048 0.00133
F14 -0.00164 0.00159 0.00173
F15 0.00048 -0.00014 0.00187
F16 0.00109 -0.00085 0.00042
F17 -0.00016 0.00099 -0.00030
F18 0.00016 -0.00023 -0.00015
F19 -0.00166 0.00107 -0.00038
F20 -0.00165 0.01072 -0.00244
F21 0.00281 0.00051 -0.00196
F22 0.00014 -0.00017 -0.00160
F23 -0.00020 0.00017 -0.00009
F24 -0.00125 -0.00581 0.00350
F25 0.00051 0.00004 -0.00022
F26 -0.00156 0.00145 0.00484
F27 -0.00019 -0.00311 0.00032
F28 0.00077 -0.00014 0.00029
F29 0.00348 0.00334 -0.00614
F30 -0.00028 0.00072 0.00026
F31 -0.00114 0.00041 -0.00029
F32 -0.05421 -0.00939 -0.01727
F33 0.00763 -0.00279 -0.00496
F34 0.00026 -0.00026 -0.00114
F35 0.00022 -0.00034 -0.00115
F36 0.00868 0.00457 0.00500
K1 -0.00005 -0.00006 0.00005
Zn1 0.00087 -0.00226 0.00024
Zn2 -0.00111 0.00037 -0.00038
Zn3 -0.00036 0.00200 0.00177
Zn4 0.00094 -0.00006 0.00046
Zn5 0.00269 -0.00205 0.00282
Zn6 0.00004 0.00011 -0.00201
Zn7 -0.00207 0.00077 -0.00117
Zn8 0.00023 0.00084 0.00179
Zn9 0.00661 -0.00122 0.01388
Zn10 -0.00024 0.00080 -0.00130
Zn11 -0.00606 0.00047 0.00208
Zn12 0.00107 -0.00135 0.00069
Ag1 -0.00027 -0.00126 -0.00068
Ag2 0.00088 -0.00330 -0.00356
Ag3 0.00088 -0.00084 -0.00246
Ag4 0.00038 0.00122 0.00100
Ag5 0.01768 0.00686 0.00756
Ag6 -0.00070 -0.00444 0.00163
Au1 -0.00005 0.00015 0.00012
Au2 0.00028 -0.00006 -0.00016
Au3 0.00033 -0.00029 0.00024
Tl1 0.01362 0.01013 -0.00431
Tl2 -0.00198 -0.00337 -0.00179

F32 moved by -0.01500 0.00001 -0.00004
F1 -0.00022 0.00017 0.00119
F2 0.00303 -0.00056 0.00033
F3 -0.01150 0.00176 -0.00084
F4 0.00148 -0.00093 -0.00073
F5 0.00202 0.00113 0.00097
F6 0.00018 -0.00051 -0.00011
F7 -0.00239 0.00084 0.00007
F8 0.00414 -0.00136 -0.00038
F9 -0.00058 0.00080 -0.00147
F10 0.00064 -0.00029 -0.00169
F11 -0.00001 0.00015 0.00067
F12 0.00046 -0.00090 -0.00032
F13 -0.00061 0.00072 0.00115
F14 0.00044 -0.00031 0.00282
F15 -0.00120 0.00064 0.00259
F16 0.00154 -0.00112 0.00070
F17 -0.00111 0.00016 -0.00001
F18 -0.00018 0.00007 0.00016
F19 -0.00196 0.00107 -0.00002
F20 0.00574 -0.01091 0.00061
F21 -0.00274 0.00027 -0.00121
F22 0.00023 -0.00042 -0.00122
F23 0.00054 0.00036 0.00057
F24 0.00079 0.00541 -0.00430
F25 -0.00078 0.00007 0.00068
F26 -0.00036 -0.00150 0.00283
F27 -0.00342 0.00258 0.00304
F28 0.00197 -0.00028 0.00017
F29 -0.00317 -0.00285 0.00609
F30 -0.00146 0.00068 -0.00014
F31 -0.00125 0.00050 -0.00001
F32 0.05530 0.00764 0.01356
F33 -0.00539 0.00315 -0.00085
F34 0.00033 -0.00035 -0.00140
F35 -0.00020 -0.00021 0.00324
F36 -0.00791 -0.00425 -0.00591
K1 -0.00014 -0.00013 0.00011
Zn1 -0.00160 0.00293 0.00157
Zn2 0.00135 0.00063 -0.00043
Zn3 0.00043 -0.00163 -0.00092
Zn4 -0.00195 -0.00053 0.00027
Zn5 -0.00166 0.00232 -0.00103
Zn6 0.00020 -0.00072 -0.00262
Zn7 0.00108 -0.00081 -0.00083
Zn8 0.00065 0.00203 0.00190
Zn9 -0.00636 -0.00046 -0.01087
Zn10 0.00106 -0.00036 -0.00352
Zn11 0.00542 -0.00136 0.00000
Zn12 -0.00022 -0.00043 0.00247
Ag1 -0.00004 -0.00123 -0.00043
Ag2 -0.00504 0.00608 0.00041
Ag3 0.00340 0.00008 -0.00107
Ag4 0.00035 0.00123 0.00087
Ag5 -0.01604 -0.00671 -0.00878
Ag6 -0.00139 0.00430 -0.00055
Au1 -0.00009 0.00014 0.00004
Au2 0.00044 -0.00003 -0.00057
Au3 0.00001 -0.00021 0.00001
Tl1 -0.01085 -0.00457 0.00323
Tl2 -0.00146 -0.00197 -0.00010

F32 moved by -0.00600 0.01375 0.00005
F1 -0.00036 0.00121 0.00113
F2 0.00153 -0.00421 0.00149
F3 -0.00743 0.00040 -0.00166
F4 0.00151 -0.00060 0.00005
F5 -0.00060 0.00538 0.00548
F6 0.00025 -0.00051 -0.00044
F7 -0.00238 0.00078 -0.00006
F8 0.00918 0.00439 0.00046
F9 -0.00097 0.00284 -0.00091
F10 0.00049 -0.00039 -0.00172
F11 -0.00010 0.00054 0.00077
F12 0.00082 0.00103 -0.00046
F13 -0.00055 0.00000 0.00073
F14 0.00092 0.00096 0.00150
F15 -0.00103 0.00053 0.00229
F16 0.00175 -0.00084 -0.00021
F17 -0.00026 0.00182 -0.00025
F18 -0.00002 0.00018 0.00013
F19 -0.00186 0.00104 -0.00030
F20 0.01098 0.00802 -0.00168
F21 -0.00143 -0.00074 -0.00182
F22 0.00027 -0.00030 -0.00156
F23 0.00000 0.00048 0.00094
F24 -0.00389 0.00942 -0.01038
F25 -0.00053 -0.00012 0.00105
F26 -0.00019 0.00032 0.00487
F27 -0.00333 -0.00100 0.00269
F28 0.00165 -0.00088 0.00005
F29 0.00150 -0.00257 -0.00024
F30 -0.00096 0.00026 -0.00002
F31 -0.00124 0.00053 -0.00002
F32 0.01465 -0.03493 0.00923
F33 -0.00461 0.00074 -0.00072
F34 0.00031 -0.00026 -0.00097
F35 -0.00029 -0.00056 0.00139
F36 0.00106 -0.00244 -0.00052
K1 -0.00002 -0.00010 0.00055
Zn1 -0.00334 -0.00137 -0.00120
Zn2 0.00078 0.00055 0.00077
Zn3 0.00248 -0.00295 -0.00126
Zn4 -0.00119 0.00017 0.00107
Zn5 -0.00275 -0.00220 0.00423
Zn6 0.00042 -0.00131 -0.00239
Zn7 0.00256 -0.00243 -0.00028
Zn8 0.00020 0.00069 0.00166
Zn9 -0.00288 0.00500 -0.00215
Zn10 0.00089 0.00047 -0.00327
Zn11 0.00099 0.00210 0.00014
Zn12 0.00003 -0.00001 0.00100
Ag1 -0.00012 -0.00109 -0.00061
Ag2 -0.00493 0.00770 -0.00044
Ag3 0.00155 -0.00265 -0.00174
Ag4 0.00036 0.00102 0.00083
Ag5 -0.00270 -0.00181 -0.00282
Ag6 -0.00554 0.01154 -0.00386
Au1 0.00005 0.00002 -0.00019
Au2 0.00015 0.00009 -0.00009
Au3 0.00005 -0.00016 0.00002
Tl1 -0.00082 0.00200 0.00087
Tl2 -0.00108 -0.00576 -0.00115

F32 moved by 0.00600 -0.01375 -0.00005
F1 0.00005 -0.00162 0.00131
F2 -0.00118 0.00318 0.00336
F3 0.00444 -0.00033 0.00374
F4 0.00115 -0.00083 -0.00082
F5 0.00063 -0.00554 -0.00629
F6 0.00014 -0.00083 0.00036
F7 -0.00221 0.00070 -0.00038
F8 -0.00615 -0.00474 -0.00307
F9 0.00087 -0.00367 -0.00183
F10 0.00039 -0.00025 -0.00137
F11 0.00021 -0.00043 0.00054
F12 0.00049 -0.00214 -0.00033
F13 0.00053 0.00118 0.00175
F14 -0.00216 0.00033 0.00308
F15 0.00033 -0.00001 0.00215
F16 0.00088 -0.00112 0.00132
F17 -0.00101 -0.00069 -0.00007
F18 -0.00001 -0.00035 -0.00011
F19 -0.00175 0.00109 -0.00011
F20 -0.00655 -0.00818 -0.00009
F21 0.00142 0.00147 -0.00133
F22 0.00010 -0.00028 -0.00126
F23 0.00032 0.00006 -0.00044
F24 0.00331 -0.00963 0.00925
F25 0.00027 0.00023 -0.00058
F26 -0.00172 -0.00039 0.00278
F27 -0.00027 0.00045 0.00072
F28 0.00110 0.00045 0.00040
F29 -0.00122 0.00299 0.00037
F30 -0.00077 0.00113 0.00013
F31 -0.00115 0.00038 -0.00029
F32 -0.01333 0.03355 -0.01247
F33 0.00689 -0.00023 -0.00505
F34 0.00028 -0.00035 -0.00158
F35 0.00031 -0.00001 0.00064
F36 -0.00011 0.00291 -0.00018
K1 -0.00017 -0.00009 -0.00038
Zn1 0.00268 0.00203 0.00306
Zn2 -0.00056 0.00044 -0.00153
Zn3 -0.00247 0.00330 0.00212
Zn4 0.00021 -0.00077 -0.00035
Zn5 0.00371 0.00248 -0.00243
Zn6 -0.00018 0.00069 -0.00224
Zn7 -0.00349 0.00241 -0.00171
Zn8 0.00070 0.00218 0.00203
Zn9 0.00296 -0.00675 0.00539
Zn10 -0.00006 0.00000 -0.00155
Zn11 -0.00161 -0.00298 0.00188
Zn12 0.00080 -0.00177 0.00217
Ag1 -0.00019 -0.00140 -0.00050
Ag2 0.00039 -0.00450 -0.00240
Ag3 0.00275 0.00193 -0.00181
Ag4 0.00037 0.00143 0.00105
Ag5 0.00286 0.00149 0.00069
Ag6 0.00382 -0.01261 0.00548
Au1 -0.00019 0.00027 0.00035
Au2 0.00056 -0.00017 -0.00063
Au3 0.00029 -0.00034 0.00022
Tl1 0.00461 0.00394 -0.00241
Tl2 -0.00237 0.00036 -0.00078

F32 moved by -0.00058 -0.00371 0.01452
F1 -0.00012 -0.00092 0.00209
F2 -0.00136 -0.00047 0.01467
F3 -0.00057 -0.00262 0.00569
F4 0.00148 -0.00026 0.00101
F5 -0.00343 0.01467 0.00444
F6 0.00027 -0.00151 0.00165
F7 -0.00277 0.00103 0.00176
F8 -0.00148 -0.00194 -0.00722
F9 -0.00001 -0.00154 -0.00510
F10 0.00037 -0.00012 0.00154
F11 0.00013 -0.00050 0.00163
F12 0.00065 -0.00091 -0.00212
F13 0.00024 0.00007 0.00236
F14 -0.00145 -0.00063 0.00374
F15 -0.00066 0.00015 0.00242
F16 0.00086 -0.00162 0.00245
F17 -0.00083 0.00014 -0.00110
F18 0.00001 0.00004 0.00118
F19 -0.00221 0.00113 0.00188
F20 0.00047 -0.00167 -0.00836
F21 0.00069 0.00070 -0.00605
F22 0.00010 -0.00065 0.00080
F23 -0.00036 0.00097 0.00167
F24 0.00780 -0.02119 0.00634
F25 -0.00005 0.00103 0.00104
F26 -0.00061 0.00124 0.00519
F27 -0.00269 0.00102 0.00241
F28 0.00070 0.00048 0.00225
F29 -0.01631 -0.00764 0.00870
F30 -0.00046 0.00112 0.00175
F31 -0.00155 0.00061 0.00173
F32 -0.00903 0.01562 -0.13365
F33 0.00037 0.00102 -0.00918
F34 0.00025 -0.00005 0.00082
F35 -0.00009 -0.00007 0.00265
F36 0.01596 0.00768 0.00112
K1 -0.00027 0.00029 -0.00197
Zn1 -0.00250 -0.00482 0.00424
Zn2 -0.00023 0.00117 -0.00544
Zn3 0.00300 -0.00133 0.00388
Zn4 0.00048 0.00159 -0.00417
Zn5 0.00399 0.00782 0.00316
Zn6 0.00025 -0.00004 -0.00510
Zn7 -0.00479 0.00262 0.00155
Zn8 0.00035 0.00157 -0.00102
Zn9 0.00741 -0.00117 0.08146
Zn10 0.00048 -0.00056 -0.00559
Zn11 0.00087 -0.00157 0.00450
Zn12 -0.00012 -0.00297 -0.00286
Ag1 -0.00051 -0.00138 -0.00264
Ag2 -0.00350 0.00409 0.00325
Ag3 0.00229 -0.00021 -0.00028
Ag4 0.00035 0.00115 -0.00074
Ag5 0.01137 0.00275 0.00626
Ag6 0.00346 -0.00996 0.00769
Au1 0.00060 -0.00022 -0.00142
Au2 0.00106 -0.00029 -0.00217
Au3 0.00164 -0.00085 -0.00235
Tl1 -0.00746 -0.00077 0.00601
Tl2 -0.00255 -0.00125 0.00155

F32 moved by 0.00058 0.00371 -0.01452
F1 -0.00019 0.00052 0.00035
F2 0.00170 -0.00056 -0.00934
F3 -0.00250 0.00263 -0.00362
F4 0.00118 -0.00117 -0.00178
F5 0.00354 -0.01513 -0.00518
F6 0.00012 0.00015 -0.00173
F7 -0.00182 0.00045 -0.00220
F8 0.00465 0.00171 0.00469
F9 -0.00009 0.00073 0.00243
F10 0.00050 -0.00051 -0.00462
F11 -0.00002 0.00061 -0.00034
F12 0.00066 -0.00021 0.00136
F13 -0.00024 0.00113 0.00010
F14 0.00021 0.00191 0.00081
F15 -0.00005 0.00037 0.00202
F16 0.00178 -0.00033 -0.00135
F17 -0.00044 0.00100 0.00080
F18 -0.00003 -0.00020 -0.00117
F19 -0.00140 0.00100 -0.00230
F20 0.00368 0.00129 0.00670
F21 -0.00067 0.00006 0.00296
F22 0.00027 0.00007 -0.00364
F23 0.00068 -0.00043 -0.00119
F24 -0.00857 0.02142 -0.00731
F25 -0.00022 -0.00094 -0.00058
F26 -0.00131 -0.00129 0.00244
F27 -0.00086 -0.00156 0.00095
F28 0.00207 -0.00092 -0.00167
F29 0.01714 0.00832 -0.00889
F30 -0.00126 0.00028 -0.00165
F31 -0.00083 0.00030 -0.00205
F32 0.01171 -0.01664 0.14040
F33 0.00174 -0.00054 0.00351
F34 0.00034 -0.00056 -0.00338
F35 0.00009 -0.00049 -0.00062
F36 -0.01538 -0.00741 -0.00184
K1 0.00008 -0.00048 0.00216
Zn1 0.00184 0.00555 -0.00246
Zn2 0.00045 -0.00017 0.00471
Zn3 -0.00300 0.00169 -0.00310
Zn4 -0.00144 -0.00215 0.00491
Zn5 -0.00303 -0.00766 -0.00145
Zn6 -0.00002 -0.00058 0.00051
Zn7 0.00389 -0.00268 -0.00361
Zn8 0.00055 0.00131 0.00476
Zn9 -0.00862 -0.00099 -0.08806
Zn10 0.00034 0.00102 0.00082
Zn11 -0.00154 0.00072 -0.00253
Zn12 0.00094 0.00115 0.00604
Ag1 0.00020 -0.00111 0.00154
Ag2 -0.00070 -0.00144 -0.00650
Ag3 0.00201 -0.00052 -0.00326
Ag4 0.00038 0.00130 0.00263
Ag5 -0.01083 -0.00297 -0.00834
Ag6 -0.00530 0.00936 -0.00649
Au1 -0.00075 0.00051 0.00159
Au2 -0.00036 0.00021 0.00146
Au3 -0.00130 0.00035 0.00261
Tl1 0.01087 0.00666 -0.00752
Tl2 -0.00090 -0.00411 -0.00348

F33 moved by 0.01500 -0.00001 0.00004
F1 -0.00058 0.00004 0.00184
F2 0.00191 -0.00073 0.00266
F3 -0.00415 -0.00042 -0.00128
F4 0.00196 -0.00086 -0.00038
F5 0.01402 0.00027 0.00602
F6 0.00030 -0.00065 -0.00028
F7 -0.00240 0.00079 -0.00003
F8 0.00396 0.00004 -0.00076
F9 0.00136 0.00649 -0.00230
F10 0.00047 -0.00033 -0.00148
F11 -0.00019 0.00031 0.00091
F12 0.00086 -0.00505 -0.00212
F13 -0.00022 0.00105 0.00092
F14 0.00021 0.00023 0.00233
F15 -0.00135 0.00152 0.00162
F16 0.00138 -0.00115 0.00050
F17 -0.00024 0.00117 -0.00014
F18 0.00006 0.00002 0.00005
F19 -0.00191 0.00111 -0.00018
F20 0.00252 -0.00108 -0.00096
F21 0.00161 0.00703 0.00043
F22 0.00025 -0.00031 -0.00140
F23 0.00014 0.00046 0.00035
F24 0.00001 0.00015 -0.00028
F25 -0.00547 -0.00468 -0.00390
F26 -0.00064 -0.00044 0.00402
F27 -0.00283 0.00051 0.00203
F28 0.00190 -0.00038 0.00017
F29 -0.00130 -0.00279 0.00184
F30 -0.00089 0.00050 0.00000
F31 -0.00129 0.00050 -0.00018
F32 0.00721 -0.00416 -0.00237
F33 -0.04323 -0.02172 0.00517
F34 0.00036 -0.00034 -0.00124
F35 -0.00050 -0.00040 0.00191
F36 0.01636 0.00011 -0.00430
K1 -0.00017 -0.00021 0.00004
Zn1 -0.00645 0.00217 0.00174
Zn2 0.00078 0.00054 0.00042
Zn3 0.00985 0.00800 0.00585
Zn4 -0.00122 0.00011 0.00020
Zn5 0.00005 0.00154 0.00102
Zn6 0.00035 -0.00065 -0.00195
Zn7 -0.00162 -0.00333 -0.00125
Zn8 0.00031 0.00142 0.00170
Zn9 -0.00693 0.00182 -0.00046
Zn10 0.00070 -0.00004 -0.00286
Zn11 0.01247 0.01190 -0.01031
Zn12 0.00026 -0.00081 0.00150
Ag1 -0.00031 -0.00121 -0.00012
Ag2 -0.00253 0.00114 -0.00122
Ag3 0.00179 -0.00128 -0.00156
Ag4 0.00045 0.00147 0.00099
Ag5 0.00092 -0.00001 -0.00100
Ag6 -0.00008 0.00062 0.00145
Au1 -0.00024 0.00013 -0.00017
Au2 0.00043 -0.00008 -0.00036
Au3 0.00021 -0.00016 -0.00007
Tl1 0.00128 0.00318 -0.00178
Tl2 -0.00002 -0.00304 -0.00098

F33 moved by -0.01500 0.00001 -0.00004
F1 0.00028 -0.00044 0.00060
F2 -0.00154 -0.00030 0.00223
F3 0.00108 0.00044 0.00334
F4 0.00069 -0.00056 -0.00041
F5 -0.01415 -0.00060 -0.00693
F6 0.00008 -0.00070 0.00021
F7 -0.00219 0.00069 -0.00040
F8 -0.00082 -0.00031 -0.00178
F9 -0.00143 -0.00730 -0.00045
F10 0.00041 -0.00031 -0.00160
F11 0.00030 -0.00020 0.00039
F12 0.00036 0.00391 0.00130
F13 0.00020 0.00013 0.00156
F14 -0.00143 0.00104 0.00223
F15 0.00065 -0.00103 0.00285
F16 0.00125 -0.00081 0.00062
F17 -0.00103 -0.00004 -0.00017
F18 -0.00009 -0.00018 -0.00003
F19 -0.00170 0.00102 -0.00023
F20 0.00167 0.00079 -0.00079
F21 -0.00161 -0.00627 -0.00358
F22 0.00012 -0.00027 -0.00143
F23 0.00019 0.00008 0.00014
F24 -0.00056 -0.00040 -0.00055
F25 0.00512 0.00479 0.00462
F26 -0.00129 0.00039 0.00363
F27 -0.00075 -0.00103 0.00136
F28 0.00085 -0.00005 0.00026
F29 0.00184 0.00327 -0.00182
F30 -0.00084 0.00090 0.00011
F31 -0.00110 0.00041 -0.00012
F32 -0.00580 0.00268 0.00031
F33 0.04533 0.02185 -0.01040
F34 0.00023 -0.00027 -0.00131
F35 0.00051 -0.00017 0.00016
F36 -0.01525 0.00035 0.00339
K1 -0.00003 0.00002 0.00013
Zn1 0.00581 -0.00140 0.00011
Zn2 -0.00054 0.00046 -0.00118
Zn3 -0.00969 -0.00775 -0.00507
Zn4 0.00023 -0.00069 0.00052
Zn5 0.00093 -0.00132 0.00076
Zn6 -0.00012 0.00004 -0.00269
Zn7 0.00068 0.00329 -0.00076
Zn8 0.00059 0.00146 0.00200
Zn9 0.00693 -0.00359 0.00316
Zn10 0.00013 0.00048 -0.00196
Zn11 -0.01316 -0.01229 0.01190
Zn12 0.00058 -0.00099 0.00167
Ag1 0.00002 -0.00128 -0.00100
Ag2 -0.00163 0.00139 -0.00205
Ag3 0.00251 0.00056 -0.00197
Ag4 0.00029 0.00096 0.00087
Ag5 -0.00060 -0.00032 -0.00107
Ag6 -0.00212 -0.00073 -0.00033
Au1 0.00009 0.00016 0.00033
Au2 0.00028 -0.00001 -0.00036
Au3 0.00011 -0.00033 0.00033
Tl1 0.00253 0.00279 0.00027
Tl2 -0.00343 -0.00237 -0.00091

F33 moved by -0.00600 0.01375 0.00005
F1 0.00026 0.00027 0.00197
F2 -0.00046 -0.00069 0.00325
F3 -0.00095 -0.00317 0.00291
F4 0.00097 -0.00084 0.00039
F5 0.00349 -0.00485 -0.00051
F6 0.00012 -0.00106 -0.00006
F7 -0.00221 0.00079 -0.00011
F8 0.00103 -0.00126 -0.00184
F9 0.00521 0.00943 -0.00390
F10 0.00037 -0.00020 -0.00138
F11 0.00040 -0.00057 -0.00066
F12 -0.01052 0.01113 0.00345
F13 0.00043 0.00066 0.00030
F14 -0.00126 -0.00008 0.00173
F15 0.00092 0.00046 0.00147
F16 0.00094 0.00000 0.00078
F17 -0.00135 0.00240 -0.00001
F18 -0.00002 0.00016 -0.00006
F19 -0.00174 0.00096 -0.00039
F20 0.00018 0.00397 -0.00061
F21 0.00598 0.01065 0.00068
F22 0.00013 -0.00040 -0.00165
F23 0.00032 0.00067 0.00020
F24 -0.00098 0.00180 -0.00036
F25 -0.00237 -0.01103 0.00363
F26 -0.00177 0.00213 0.00326
F27 -0.00040 0.00025 0.00256
F28 0.00121 -0.00061 -0.00053
F29 -0.00936 0.01082 -0.00654
F30 -0.00091 0.00088 0.00033
F31 -0.00106 0.00041 -0.00026
F32 -0.00465 -0.00014 -0.00008
F33 -0.00117 -0.06605 -0.00851
F34 0.00030 -0.00022 -0.00130
F35 0.00013 -0.00040 0.00121
F36 0.00186 -0.00409 0.00004
K1 -0.00012 -0.00040 0.00017
Zn1 0.00326 0.00205 -0.00011
Zn2 -0.00014 0.00138 -0.00097
Zn3 0.00371 0.02495 0.01555
Zn4 -0.00037 0.00036 0.00031
Zn5 0.00265 -0.00818 0.00018
Zn6 -0.00033 -0.00039 -0.00155
Zn7 -0.00249 -0.00584 -0.00081
Zn8 0.00098 0.00124 0.00265
Zn9 0.00499 0.00080 0.00361
Zn10 0.00011 -0.00015 -0.00309
Zn11 0.00443 0.02075 -0.01069
Zn12 0.00062 -0.00172 0.00116
Ag1 0.00001 -0.00077 -0.00034
Ag2 -0.00181 -0.00043 -0.00218
Ag3 0.00196 -0.00212 -0.00197
Ag4 0.00045 0.00117 0.00030
Ag5 0.00040 0.00098 -0.00213
Ag6 -0.00111 0.00168 0.00079
Au1 0.00005 0.00005 -0.00025
Au2 0.00056 -0.00026 -0.00006
Au3 -0.00009 0.00002 0.00054
Tl1 0.00101 0.00497 -0.00157
Tl2 -0.00183 -0.00233 0.00104

F33 moved by 0.00600 -0.01375 -0.00005
F1 -0.00056 -0.00063 0.00049
F2 0.00079 -0.00038 0.00160
F3 -0.00217 0.00313 -0.00088
F4 0.00169 -0.00058 -0.00116
F5 -0.00333 0.00461 -0.00015
F6 0.00025 -0.00028 -0.00002
F7 -0.00238 0.00069 -0.00032
F8 0.00217 0.00104 -0.00070
F9 -0.00540 -0.01034 0.00121
F10 0.00050 -0.00043 -0.00172
F11 -0.00029 0.00069 0.00199
F12 0.01207 -0.01254 -0.00439
F13 -0.00044 0.00050 0.00217
F14 0.00006 0.00139 0.00282
F15 -0.00164 0.00006 0.00299
F16 0.00169 -0.00196 0.00030
F17 0.00011 -0.00126 -0.00031
F18 0.00000 -0.00032 0.00007
F19 -0.00187 0.00117 -0.00001
F20 0.00400 -0.00425 -0.00114
F21 -0.00586 -0.00981 -0.00382
F22 0.00024 -0.00018 -0.00118
F23 0.00001 -0.00015 0.00029
F24 0.00041 -0.00208 -0.00047
F25 0.00206 0.01120 -0.00292
F26 -0.00015 -0.00222 0.00442
F27 -0.00313 -0.00079 0.00084
F28 0.00153 0.00017 0.00098
F29 0.00966 -0.01013 0.00638
F30 -0.00082 0.00051 -0.00022
F31 -0.00133 0.00050 -0.00003
F32 0.00602 -0.00147 -0.00199
F33 0.00338 0.06703 0.00496
F34 0.00028 -0.00039 -0.00124
F35 -0.00011 -0.00017 0.00083
F36 -0.00119 0.00449 -0.00077
K1 -0.00007 0.00021 0.00001
Zn1 -0.00399 -0.00142 0.00195
Zn2 0.00037 -0.00040 0.00022
Zn3 -0.00443 -0.02574 -0.01611
Zn4 -0.00061 -0.00096 0.00044
Zn5 -0.00166 0.00840 0.00161
Zn6 0.00056 -0.00023 -0.00309
Zn7 0.00155 0.00580 -0.00117
Zn8 -0.00010 0.00162 0.00103
Zn9 -0.00492 -0.00242 -0.00094
Zn10 0.00070 0.00061 -0.00173
Zn11 -0.00440 -0.02100 0.01182
Zn12 0.00023 -0.00006 0.00201
Ag1 -0.00030 -0.00172 -0.00078
Ag2 -0.00233 0.00301 -0.00110
Ag3 0.00232 0.00137 -0.00157
Ag4 0.00029 0.00126 0.00157
Ag5 -0.00009 -0.00115 0.00014
Ag6 -0.00095 -0.00173 0.00023
Au1 -0.00019 0.00024 0.00041
Au2 0.00015 0.00018 -0.00065
Au3 0.00042 -0.00051 -0.00028
Tl1 0.00270 0.00099 0.00004
Tl2 -0.00158 -0.00317 -0.00292

F33 moved by -0.00058 -0.00371 0.01452
F1 0.00054 0.00083 0.00016
F2 0.00018 0.00017 0.00495
F3 0.00134 -0.00026 0.01066
F4 0.00030 0.00005 0.00040
F5 0.00849 0.00089 -0.00017
F6 -0.00029 -0.00117 0.00184
F7 -0.00239 0.00110 0.00178
F8 0.00024 -0.00033 -0.00564
F9 -0.00002 -0.00123 -0.00646
F10 0.00044 -0.00003 0.00072
F11 0.00000 -0.00049 0.00295
F12 -0.00329 0.00387 -0.00303
F13 -0.00033 -0.00087 0.00073
F14 -0.00053 0.00028 0.00425
F15 -0.00109 -0.00109 0.00375
F16 0.00124 -0.00102 0.00118
F17 -0.00089 0.00030 -0.00122
F18 0.00003 -0.00008 0.00143
F19 -0.00214 0.00092 0.00206
F20 0.00303 -0.00099 -0.00545
F21 -0.00263 -0.00639 -0.00865
F22 0.00016 -0.00065 0.00098
F23 -0.00001 0.00037 0.00174
F24 0.00020 -0.00071 -0.00216
F25 -0.00443 0.00618 0.03242
F26 -0.00040 -0.00081 0.00615
F27 -0.00160 0.00063 0.00266
F28 0.00133 -0.00043 0.00126
F29 0.01079 -0.01034 0.00245
F30 -0.00085 0.00136 0.00181
F31 -0.00113 0.00035 0.00259
F32 -0.00073 0.00098 -0.00719
F33 0.01527 0.01708 -0.09978
F34 -0.00014 -0.00008 0.00155
F35 0.00041 0.00007 0.00268
F36 -0.01134 0.00153 -0.00211
K1 -0.00007 0.00007 -0.00110
Zn1 0.00018 -0.00267 0.00533
Zn2 -0.00020 0.00064 -0.00645
Zn3 0.00482 0.01399 0.02702
Zn4 -0.00027 -0.00002 -0.00358
Zn5 -0.00023 0.00221 0.00514
Zn6 0.00046 0.00032 -0.00672
Zn7 0.00028 0.00191 0.00187
Zn8 0.00000 0.00181 -0.00216
Zn9 -0.00168 0.00088 0.00650
Zn10 0.00028 -0.00038 -0.00589
Zn11 -0.01461 -0.02713 0.03658
Zn12 0.00065 -0.00148 -0.00229
Ag1 0.00127 -0.00047 -0.00387
Ag2 -0.00155 0.00126 -0.00075
Ag3 0.00189 0.00018 -0.00026
Ag4 0.00073 -0.00058 -0.00206
Ag5 0.00008 -0.00100 0.00065
Ag6 -0.00111 0.00014 0.00174
Au1 0.00075 -0.00028 -0.00130
Au2 0.00081 -0.00015 -0.00172
Au3 -0.00003 -0.00018 -0.00198
Tl1 0.00068 0.00181 0.00262
Tl2 -0.00293 -0.00084 0.00143

F33 moved by 0.00058 0.00371 -0.01452
F1 -0.00086 -0.00123 0.00233
F2 0.00016 -0.00121 -0.00009
F3 -0.00439 0.00028 -0.00822
F4 0.00237 -0.00148 -0.00114
F5 -0.00839 -0.00115 -0.00048
F6 0.00065 -0.00018 -0.00191
F7 -0.00221 0.00038 -0.00221
F8 0.00292 0.00008 0.00307
F9 -0.00003 0.00050 0.00366
F10 0.00043 -0.00061 -0.00381
F11 0.00012 0.00058 -0.00164
F12 0.00450 -0.00489 0.00230
F13 0.00029 0.00202 0.00183
F14 -0.00069 0.00102 0.00030
F15 0.00039 0.00157 0.00071
F16 0.00139 -0.00094 -0.00005
F17 -0.00037 0.00084 0.00091
F18 -0.00006 -0.00008 -0.00141
F19 -0.00148 0.00122 -0.00246
F20 0.00117 0.00067 0.00368
F21 0.00266 0.00714 0.00553
F22 0.00021 0.00006 -0.00380
F23 0.00034 0.00016 -0.00126
F24 -0.00077 0.00045 0.00133
F25 0.00429 -0.00633 -0.03289
F26 -0.00152 0.00073 0.00150
F27 -0.00194 -0.00117 0.00072
F28 0.00142 0.00000 -0.00079
F29 -0.01052 0.01099 -0.00245
F30 -0.00088 0.00005 -0.00169
F31 -0.00127 0.00056 -0.00290
F32 0.00225 -0.00257 0.00505
F33 -0.01457 -0.01870 0.09752
F34 0.00073 -0.00053 -0.00410
F35 -0.00039 -0.00063 -0.00063
F36 0.01219 -0.00118 0.00142
K1 -0.00012 -0.00026 0.00127
Zn1 -0.00083 0.00337 -0.00352
Zn2 0.00042 0.00035 0.00565
Zn3 -0.00516 -0.01475 -0.02674
Zn4 -0.00071 -0.00057 0.00432
Zn5 0.00122 -0.00205 -0.00337
Zn6 -0.00022 -0.00093 0.00209
Zn7 -0.00122 -0.00196 -0.00391
Zn8 0.00088 0.00106 0.00586
Zn9 0.00170 -0.00253 -0.00388
Zn10 0.00054 0.00083 0.00109
Zn11 0.01587 0.02955 -0.03729
Zn12 0.00019 -0.00030 0.00547
Ag1 -0.00160 -0.00203 0.00277
Ag2 -0.00260 0.00131 -0.00251
Ag3 0.00239 -0.00092 -0.00325
Ag4 -0.00001 0.00306 0.00395
Ag5 0.00024 0.00073 -0.00267
Ag6 -0.00112 -0.00024 -0.00060
Au1 -0.00089 0.00057 0.00146
Au2 -0.00009 0.00006 0.00099
Au3 0.00038 -0.00032 0.00223
Tl1 0.00304 0.00415 -0.00408
Tl2 -0.00052 -0.00460 -0.00325

F34 moved by 0.01500 -0.00001 0.00004
F1 0.00138 -0.00035 0.00176
F2 -0.00017 -0.00018 0.00324
F3 -0.00151 -0.00017 0.00095
F4 -0.00357 0.00042 0.00094
F5 0.00015 0.00011 -0.00014
F6 0.00042 -0.00043 0.00024
F7 0.00269 -0.00007 -0.00092
F8 0.00153 -0.00002 -0.00137
F9 -0.00001 -0.00040 -0.00140
F10 0.00189 0.00653 -0.00095
F11 -0.00239 -0.00278 0.00285
F12 0.00051 -0.00051 -0.00060
F13 -0.00007 0.00027 0.00103
F14 -0.00064 0.00129 0.00179
F15 0.00025 -0.00003 0.00223
F16 0.00049 0.00012 -0.00012
F17 -0.00091 0.00037 0.00002
F18 0.01493 -0.00083 -0.00327
F19 -0.00160 0.00033 0.00000
F20 0.00198 -0.00012 -0.00115
F21 0.00004 0.00028 -0.00172
F22 0.00196 0.00737 0.00103
F23 0.01256 0.00132 0.00739
F24 -0.00019 -0.00014 -0.00050
F25 0.00060 -0.00053 -0.00176
F26 -0.00634 -0.00462 -0.00163
F27 -0.00092 -0.00039 0.00178
F28 0.00097 -0.00003 0.00043
F29 0.00034 0.00022 -0.00007
F30 -0.00020 -0.00323 -0.00122
F31 0.00802 -0.00485 -0.00220
F32 0.00072 -0.00079 -0.00108
F33 0.00114 0.00028 -0.00327
F34 -0.05132 -0.02282 0.01018
F35 0.00048 0.00020 0.00103
F36 0.00017 0.00028 -0.00046
K1 -0.00068 -0.00060 0.00012
Zn1 0.00013 0.00017 0.00065
Zn2 -0.00013 0.00181 -0.00047
Zn3 -0.00078 -0.00035 0.00098
Zn4 -0.00189 -0.00377 -0.00005
Zn5 0.00073 0.00009 0.00152
Zn6 -0.00620 0.00193 -0.00462
Zn7 -0.00064 0.00038 -0.00108
Zn8 0.01496 0.01588 -0.01210
Zn9 0.00004 -0.00100 0.00137
Zn10 -0.00494 0.00194 -0.00131
Zn11 -0.00022 0.00008 0.00168
Zn12 0.00827 0.00784 0.00628
Ag1 0.00099 -0.00310 -0.00222
Ag2 -0.00187 0.00136 -0.00234
Ag3 0.00190 -0.00034 -0.00130
Ag4 0.00411 0.00367 -0.00202
Ag5 0.00021 0.00011 -0.00081
Ag6 -0.00113 -0.00016 0.00056
Au1 0.00429 -0.00233 0.00248
Au2 0.00097 -0.00021 -0.00029
Au3 -0.00200 0.00057 0.00152
Tl1 0.00178 0.00281 -0.00075
Tl2 -0.00136 -0.00283 -0.00080

F34 moved by -0.01500 0.00001 -0.00004
F1 -0.00167 -0.00007 0.00070
F2 0.00052 -0.00086 0.00161
F3 -0.00159 0.00017 0.00113
F4 0.00619 -0.00180 -0.00166
F5 -0.00008 -0.00034 -0.00054
F6 -0.00004 -0.00090 -0.00033
F7 -0.00726 0.00151 0.00045
F8 0.00164 -0.00023 -0.00115
F9 -0.00010 -0.00041 -0.00130
F10 -0.00097 -0.00717 -0.00220
F11 0.00261 0.00287 -0.00155
F12 0.00080 -0.00061 -0.00016
F13 0.00007 0.00092 0.00145
F14 -0.00060 -0.00002 0.00277
F15 -0.00095 0.00054 0.00221
F16 0.00213 -0.00208 0.00125
F17 -0.00036 0.00076 -0.00032
F18 -0.01467 0.00071 0.00314
F19 -0.00200 0.00179 -0.00043
F20 0.00220 -0.00018 -0.00057
F21 -0.00001 0.00047 -0.00140
F22 -0.00162 -0.00793 -0.00386
F23 -0.01240 -0.00090 -0.00713
F24 -0.00036 -0.00013 -0.00032
F25 -0.00086 0.00064 0.00225
F26 0.00433 0.00455 0.00949
F27 -0.00264 -0.00015 0.00159
F28 0.00175 -0.00040 0.00002
F29 0.00009 0.00028 0.00011
F30 -0.00162 0.00460 0.00129
F31 -0.01066 0.00594 0.00198
F32 0.00079 -0.00080 -0.00099
F33 0.00101 0.00019 -0.00242
F34 0.05183 0.02163 -0.01247
F35 -0.00047 -0.00078 0.00101
F36 0.00062 0.00011 -0.00026
K1 0.00049 0.00042 0.00007
Zn1 -0.00080 0.00054 0.00114
Zn2 0.00035 -0.00081 -0.00027
Zn3 0.00080 0.00072 -0.00018
Zn4 0.00090 0.00317 0.00081
Zn5 0.00026 0.00012 0.00023
Zn6 0.00640 -0.00261 0.00006
Zn7 -0.00030 -0.00042 -0.00096
Zn8 -0.01401 -0.01231 0.01516
Zn9 -0.00001 -0.00069 0.00126
Zn10 0.00578 -0.00143 -0.00346
Zn11 -0.00042 -0.00095 0.00031
Zn12 -0.00723 -0.00955 -0.00298
Ag1 -0.00126 0.00056 0.00108
Ag2 -0.00231 0.00120 -0.00093
Ag3 0.00240 -0.00040 -0.00224
Ag4 -0.00355 -0.00136 0.00418
Ag5 0.00013 -0.00044 -0.00129
Ag6 -0.00094 0.00011 0.00045
Au1 -0.00431 0.00254 -0.00218
Au2 -0.00026 0.00013 -0.00042
Au3 0.00237 -0.00107 -0.00129
Tl1 0.00192 0.00314 -0.00080
Tl2 -0.00210 -0.00254 -0.00113

F34 moved by -0.00600 0.01375 0.00005
F1 -0.00102 0.00018 0.00031
F2 0.00067 0.00031 0.00352
F3 -0.00181 0.00124 0.00095
F4 0.00425 -0.00385 -0.00151
F5 -0.00003 -0.00057 -0.00049
F6 -0.00044 0.00112 -0.00014
F7 -0.00387 0.00100 -0.00009
F8 0.00163 -0.00008 -0.00134
F9 -0.00014 -0.00048 -0.00155
F10 0.00651 0.01061 -0.00394
F11 -0.00892 0.01067 -0.00730
F12 0.00075 -0.00079 -0.00057
F13 -0.00019 0.00137 0.00171
F14 -0.00006 0.00094 0.00094
F15 -0.00067 -0.00025 0.00152
F16 0.00121 -0.00057 0.00004
F17 -0.00055 0.00062 -0.00036
F18 0.00131 -0.00387 0.00005
F19 -0.00375 0.00412 -0.00036
F20 0.00226 -0.00035 -0.00065
F21 -0.00002 0.00048 -0.00125
F22 0.00637 0.01034 -0.00130
F23 0.00450 -0.00441 0.00059
F24 -0.00024 0.00017 -0.00031
F25 -0.00098 -0.00058 0.00205
F26 -0.00310 -0.01093 0.00856
F27 -0.00203 -0.00044 0.00254
F28 0.00321 -0.00006 0.00112
F29 0.00019 0.00062 0.00014
F30 -0.01189 0.01111 0.00340
F31 -0.01001 0.00162 0.00211
F32 0.00081 -0.00073 -0.00075
F33 0.00102 0.00029 -0.00244
F34 0.00064 -0.07509 -0.01102
F35 -0.00065 0.00180 0.00117
F36 0.00052 0.00002 -0.00002
K1 -0.00059 -0.00208 0.00012
Zn1 -0.00065 0.00081 0.00126
Zn2 0.00220 -0.00747 -0.00033
Zn3 0.00054 0.00104 0.00043
Zn4 -0.00271 -0.00671 0.00082
Zn5 0.00038 -0.00009 0.00113
Zn6 0.00464 0.00174 0.00016
Zn7 -0.00046 -0.00068 -0.00092
Zn8 0.00796 0.02227 -0.00949
Zn9 -0.00022 -0.00085 0.00034
Zn10 0.00321 0.00179 -0.00360
Zn11 -0.00012 -0.00093 -0.00010
Zn12 0.00415 0.02766 0.01962
Ag1 -0.00077 0.00432 0.00283
Ag2 -0.00227 0.00158 -0.00219
Ag3 0.00230 0.00005 -0.00179
Ag4 -0.00015 0.00230 0.00166
Ag5 0.00027 -0.00035 -0.00183
Ag6 -0.00105 -0.00038 0.00056
Au1 -0.00480 0.00146 -0.00113
Au2 0.00160 -0.00069 -0.00055
Au3 0.00111 -0.00052 -0.00152
Tl1 0.00182 0.00249 -0.00109
Tl2 -0.00194 -0.00230 0.00033

F34 moved by 0.00600 -0.01375 -0.00005
F1 0.00071 -0.00060 0.00215
F2 -0.00032 -0.00131 0.00136
F3 -0.00130 -0.00124 0.00109
F4 -0.00162 0.00241 0.00076
F5 0.00009 0.00034 -0.00019
F6 0.00081 -0.00247 0.00005
F7 -0.00068 0.00048 -0.00036
F8 0.00155 -0.00017 -0.00119
F9 0.00004 -0.00033 -0.00115
F10 -0.00575 -0.01137 0.00088
F11 0.00891 -0.01035 0.00836
F12 0.00056 -0.00033 -0.00020
F13 0.00019 -0.00019 0.00076
F14 -0.00116 0.00032 0.00360
F15 -0.00004 0.00075 0.00294
F16 0.00142 -0.00138 0.00107
F17 -0.00072 0.00051 0.00006
F18 -0.00144 0.00373 -0.00004
F19 0.00012 -0.00196 -0.00005
F20 0.00193 0.00006 -0.00107
F21 0.00005 0.00028 -0.00187
F22 -0.00590 -0.01083 -0.00157
F23 -0.00408 0.00495 -0.00006
F24 -0.00032 -0.00044 -0.00051
F25 0.00071 0.00067 -0.00158
F26 0.00116 0.01096 -0.00071
F27 -0.00151 -0.00008 0.00084
F28 -0.00045 -0.00036 -0.00065
F29 0.00024 -0.00012 -0.00011
F30 0.01039 -0.00996 -0.00344
F31 0.00742 -0.00070 -0.00238
F32 0.00070 -0.00086 -0.00132
F33 0.00113 0.00018 -0.00326
F34 0.00013 0.07524 0.01053
F35 0.00069 -0.00235 0.00086
F36 0.00026 0.00037 -0.00070
K1 0.00039 0.00187 0.00005
Zn1 -0.00002 -0.00009 0.00055
Zn2 -0.00196 0.00847 -0.00040
Zn3 -0.00053 -0.00067 0.00038
Zn4 0.00172 0.00611 -0.00003
Zn5 0.00060 0.00030 0.00063
Zn6 -0.00437 -0.00229 -0.00475
Zn7 -0.00048 0.00064 -0.00112
Zn8 -0.00643 -0.01902 0.01253
Zn9 0.00024 -0.00085 0.00228
Zn10 -0.00244 -0.00140 -0.00118
Zn11 -0.00052 0.00005 0.00210
Zn12 -0.00410 -0.03099 -0.01817
Ag1 0.00043 -0.00652 -0.00356
Ag2 -0.00190 0.00098 -0.00110
Ag3 0.00199 -0.00078 -0.00175
Ag4 0.00094 0.00019 0.00017
Ag5 0.00006 0.00000 -0.00026
Ag6 -0.00101 0.00034 0.00045
Au1 0.00473 -0.00116 0.00138
Au2 -0.00088 0.00059 -0.00018
Au3 -0.00077 0.00002 0.00177
Tl1 0.00188 0.00345 -0.00045
Tl2 -0.00152 -0.00306 -0.00225

F34 moved by -0.00058 -0.00371 0.01452
F1 0.00017 -0.00116 0.00374
F2 0.00078 0.00081 0.00157
F3 -0.00143 -0.00034 0.00181
F4 0.00371 -0.00122 0.00726
F5 0.00031 0.00036 0.00128
F6 0.00092 -0.00129 -0.00172
F7 -0.00172 -0.00062 -0.00472
F8 0.00146 -0.00049 0.00111
F9 0.00005 -0.00051 0.00114
F10 0.00105 -0.00230 -0.00791
F11 0.01087 -0.01135 0.00414
F12 0.00034 -0.00107 0.00211
F13 -0.00003 0.00105 0.00260
F14 -0.00122 -0.00094 0.00227
F15 -0.00025 -0.00019 0.00353
F16 0.00183 -0.00284 0.00237
F17 -0.00060 -0.00020 0.00152
F18 -0.01151 0.00143 -0.00108
F19 -0.00132 0.00148 -0.00389
F20 0.00225 -0.00033 0.00225
F21 -0.00016 0.00047 0.00072
F22 -0.00155 -0.00715 -0.00900
F23 0.00923 0.00160 0.00095
F24 -0.00020 -0.00020 0.00101
F25 -0.00198 0.00135 0.00472
F26 -0.00323 0.00521 0.03545
F27 -0.00224 0.00052 0.00256
F28 0.00223 0.00052 0.00157
F29 0.00010 0.00046 0.00130
F30 -0.00486 0.00494 -0.00199
F31 -0.00531 0.00323 -0.00609
F32 0.00086 -0.00045 0.00110
F33 0.00110 0.00019 -0.00007
F34 0.01827 0.01623 -0.10462
F35 -0.00049 -0.00058 0.00011
F36 0.00042 0.00082 0.00168
K1 -0.00006 0.00080 0.00108
Zn1 -0.00070 0.00071 -0.00553
Zn2 -0.00055 0.00251 0.00349
Zn3 0.00034 0.00060 -0.00436
Zn4 0.00038 0.00177 0.00332
Zn5 0.00053 0.00077 -0.00356
Zn6 -0.00174 0.00139 0.00251
Zn7 -0.00045 0.00059 -0.00466
Zn8 -0.01719 -0.02454 0.03737
Zn9 -0.00024 -0.00150 -0.00233
Zn10 0.00123 -0.00275 0.00256
Zn11 -0.00017 -0.00165 -0.00307
Zn12 0.00340 0.01391 0.02778
Ag1 -0.00082 0.00256 0.00515
Ag2 -0.00285 0.00083 -0.00391
Ag3 0.00320 0.00018 -0.00431
Ag4 -0.00460 -0.00233 0.00725
Ag5 0.00042 -0.00149 -0.00333
Ag6 -0.00115 0.00016 -0.00083
Au1 0.00272 -0.00086 0.00229
Au2 -0.00049 0.00035 0.00087
Au3 0.00091 -0.00059 0.00090
Tl1 0.00218 0.00273 -0.00267
Tl2 -0.00217 -0.00153 -0.00478

F34 moved by 0.00058 0.00371 -0.01452
F1 -0.00048 0.00075 -0.00130
F2 -0.00043 -0.00184 0.00333
F3 -0.00168 0.00035 0.00028
F4 -0.00095 -0.00021 -0.00776
F5 -0.00024 -0.00058 -0.00197
F6 -0.00056 -0.00004 0.00163
F7 -0.00287 0.00208 0.00426
F8 0.00172 0.00024 -0.00363
F9 -0.00016 -0.00031 -0.00384
F10 -0.00011 0.00173 0.00469
F11 -0.01092 0.01165 -0.00288
F12 0.00096 -0.00005 -0.00287
F13 0.00003 0.00014 -0.00014
F14 -0.00002 0.00219 0.00235
F15 -0.00045 0.00069 0.00094
F16 0.00081 0.00084 -0.00125
F17 -0.00066 0.00133 -0.00183
F18 0.01155 -0.00162 0.00112
F19 -0.00228 0.00065 0.00346
F20 0.00193 0.00004 -0.00399
F21 0.00019 0.00029 -0.00384
F22 0.00192 0.00656 0.00617
F23 -0.00888 -0.00111 -0.00041
F24 -0.00036 -0.00007 -0.00183
F25 0.00169 -0.00122 -0.00421
F26 0.00138 -0.00550 -0.02874
F27 -0.00130 -0.00105 0.00085
F28 0.00053 -0.00094 -0.00112
F29 0.00033 0.00004 -0.00127
F30 0.00304 -0.00347 0.00213
F31 0.00296 -0.00230 0.00568
F32 0.00064 -0.00114 -0.00316
F33 0.00104 0.00029 -0.00562
F34 -0.01925 -0.01886 0.10514
F35 0.00051 0.00002 0.00194
F36 0.00036 -0.00043 -0.00240
K1 -0.00013 -0.00098 -0.00088
Zn1 0.00002 0.00000 0.00729
Zn2 0.00079 -0.00156 -0.00425
Zn3 -0.00031 -0.00023 0.00517
Zn4 -0.00136 -0.00238 -0.00259
Zn5 0.00046 -0.00055 0.00532
Zn6 0.00196 -0.00196 -0.00714
Zn7 -0.00049 -0.00063 0.00263
Zn8 0.02027 0.03060 -0.03628
Zn9 0.00027 -0.00020 0.00497
Zn10 -0.00039 0.00321 -0.00736
Zn11 -0.00046 0.00076 0.00507
Zn12 -0.00284 -0.01681 -0.02504
Ag1 0.00048 -0.00478 -0.00607
Ag2 -0.00129 0.00174 0.00062
Ag3 0.00108 -0.00092 0.00078
Ag4 0.00483 0.00451 -0.00492
Ag5 -0.00009 0.00118 0.00125
Ag6 -0.00092 -0.00021 0.00183
Au1 -0.00276 0.00113 -0.00209
Au2 0.00119 -0.00043 -0.00156
Au3 -0.00059 0.00010 -0.00062
Tl1 0.00152 0.00321 0.00111
Tl2 -0.00127 -0.00386 0.00285

F35 moved by 0.01500 -0.00001 0.00004
F1 -0.00034 -0.00011 0.00126
F2 0.01529 0.00803 -0.00729
F3 0.00829 0.00262 0.01850
F4 0.00176 -0.00091 -0.00054
F5 0.00013 -0.00019 -0.00042
F6 0.00409 -0.00075 -0.00005
F7 -0.00479 -0.00044 -0.00366
F8 0.00134 -0.00026 -0.00172
F9 -0.00004 -0.00035 -0.00131
F10 0.01502 0.01074 0.01020
F11 -0.00098 0.00947 0.00137
F12 0.00058 -0.00057 -0.00027
F13 -0.00022 0.00058 0.00093
F14 -0.00050 -0.01121 -0.00502
F15 -0.00017 0.00053 0.00228
F16 0.00162 -0.00120 0.00097
F17 -0.00060 0.00051 -0.00026
F18 0.00049 -0.00189 0.00011
F19 0.00235 0.00447 -0.01518
F20 0.00209 0.00017 -0.00083
F21 -0.00024 0.00074 -0.00160
F22 -0.00250 -0.01249 0.00663
F23 -0.00075 0.00399 0.00010
F24 -0.00029 -0.00007 -0.00040
F25 -0.00006 0.00011 0.00024
F26 -0.00059 -0.00069 0.00436
F27 -0.00313 -0.00377 0.00752
F28 0.00167 -0.00035 0.00031
F29 0.00033 0.00029 -0.00003
F30 0.02527 -0.01543 -0.00326
F31 -0.00107 0.00081 -0.00025
F32 0.00094 -0.00103 -0.00118
F33 0.00057 0.00015 -0.00248
F34 0.00077 -0.00082 -0.00191
F35 -0.14269 0.01937 -0.00049
F36 0.00044 0.00017 -0.00088
K1 0.00160 -0.00015 -0.00168
Zn1 -0.00038 0.00056 0.00125
Zn2 0.03891 0.01483 -0.00414
Zn3 0.00000 0.00013 0.00031
Zn4 0.03303 -0.01322 0.00395
Zn5 0.00037 0.00013 0.00083
Zn6 -0.00173 -0.00194 -0.00233
Zn7 -0.00037 -0.00002 -0.00091
Zn8 0.00384 0.00565 0.00216
Zn9 -0.00022 -0.00090 0.00137
Zn10 0.01297 -0.01173 -0.00378
Zn11 -0.00005 -0.00055 0.00119
Zn12 -0.01017 -0.00427 0.00112
Ag1 0.00100 -0.00174 -0.00063
Ag2 -0.00152 0.00053 -0.00097
Ag3 0.00177 0.00061 -0.00168
Ag4 0.00078 0.00024 0.00009
Ag5 -0.00144 0.00085 -0.00214
Ag6 -0.00337 -0.00016 0.00073
Au1 -0.00050 0.00049 0.00078
Au2 -0.00286 0.00160 0.00096
Au3 -0.00040 0.00005 -0.00011
Tl1 0.00497 0.00253 -0.00008
Tl2 -0.00037 -0.00366 -0.00200

F35 moved by -0.01500 0.00001 -0.00004
F1 0.00003 -0.00030 0.00118
F2 -0.01456 -0.00886 0.01184
F3 -0.01156 -0.00269 -0.01678
F4 0.00091 -0.00051 -0.00022
F5 -0.00007 -0.00004 -0.00027
F6 -0.00371 -0.00055 -0.00005
F7 0.00024 0.00184 0.00304
F8 0.00183 0.00003 -0.00081
F9 -0.00006 -0.00047 -0.00139
F10 -0.01386 -0.01112 -0.01293
F11 0.00111 -0.00945 -0.00008
F12 0.00073 -0.00054 -0.00050
F13 0.00022 0.00062 0.00156
F14 -0.00077 0.01233 0.00946
F15 -0.00054 -0.00004 0.00218
F16 0.00100 -0.00076 0.00015
F17 -0.00067 0.00063 -0.00004
F18 -0.00049 0.00170 -0.00010
F19 -0.00596 -0.00240 0.01497
F20 0.00209 -0.00046 -0.00091
F21 0.00028 0.00001 -0.00151
F22 0.00277 0.01181 -0.00937
F23 0.00095 -0.00348 0.00040
F24 -0.00027 -0.00020 -0.00042
F25 -0.00021 -0.00001 0.00024
F26 -0.00133 0.00066 0.00327
F27 -0.00035 0.00318 -0.00400
F28 0.00108 -0.00008 0.00014
F29 0.00010 0.00021 0.00006
F30 -0.02764 0.01740 0.00350
F31 -0.00132 0.00009 -0.00006
F32 0.00053 -0.00056 -0.00090
F33 0.00158 0.00033 -0.00323
F34 -0.00018 0.00023 -0.00064
F35 0.14340 -0.01602 0.00150
F36 0.00034 0.00022 0.00017
K1 -0.00177 -0.00005 0.00189
Zn1 -0.00029 0.00014 0.00056
Zn2 -0.04339 -0.01629 0.00390
Zn3 0.00002 0.00023 0.00051
Zn4 -0.02990 0.01049 -0.00275
Zn5 0.00062 0.00008 0.00094
Zn6 0.00197 0.00136 -0.00229
Zn7 -0.00058 -0.00002 -0.00112
Zn8 -0.00295 -0.00278 0.00155
Zn9 0.00025 -0.00079 0.00127
Zn10 -0.01208 0.01254 -0.00098
Zn11 -0.00059 -0.00032 0.00080
Zn12 0.01107 0.00237 0.00208
Ag1 -0.00130 -0.00074 -0.00048
Ag2 -0.00261 0.00203 -0.00230
Ag3 0.00251 -0.00133 -0.00186
Ag4 -0.00003 0.00220 0.00179
Ag5 0.00175 -0.00120 0.00008
Ag6 0.00132 0.00013 0.00031
Au1 0.00030 -0.00019 -0.00059
Au2 0.00357 -0.00169 -0.00169
Au3 0.00073 -0.00055 0.00037
Tl1 -0.00123 0.00338 -0.00148
Tl2 -0.00309 -0.00172 0.00008

F35 moved by -0.00600 0.01375 0.00005
F1 0.00002 -0.00047 0.00180
F2 -0.00574 -0.00809 0.00635
F3 -0.00159 -0.00280 0.00055
F4 0.00104 -0.00050 -0.00042
F5 -0.00002 0.00009 -0.00019
F6 -0.00157 -0.00072 -0.00015
F7 -0.00336 0.00677 0.01745
F8 0.00194 -0.00046 -0.00079
F9 0.00016 -0.00009 -0.00122
F10 -0.00437 -0.00916 -0.00595
F11 0.00392 0.00632 0.00129
F12 0.00068 -0.00045 -0.00017
F13 0.00009 0.00041 0.00085
F14 -0.00448 0.01481 0.01176
F15 -0.00017 0.00189 0.00233
F16 0.00108 -0.00105 0.00066
F17 -0.00072 0.00058 -0.00008
F18 -0.00177 0.00361 0.00000
F19 0.00067 -0.00086 -0.00235
F20 0.00158 0.00016 -0.00113
F21 0.00029 -0.00025 -0.00221
F22 -0.00179 0.01562 -0.01298
F23 0.00906 0.00833 -0.00064
F24 -0.00024 -0.00032 -0.00049
F25 -0.00016 0.00035 0.00027
F26 -0.00088 0.00217 0.00349
F27 -0.00458 0.00874 -0.01746
F28 0.00096 -0.00007 -0.00013
F29 0.00013 0.00013 -0.00003
F30 -0.02725 0.00338 0.00304
F31 -0.00094 0.00130 -0.00013
F32 0.00059 -0.00101 -0.00085
F33 0.00118 0.00012 -0.00270
F34 0.00055 0.00217 -0.00071
F35 0.07276 -0.11502 0.00147
F36 0.00039 0.00028 -0.00010
K1 -0.00075 0.00176 0.00162
Zn1 -0.00023 0.00010 0.00040
Zn2 -0.00353 0.00972 -0.00004
Zn3 -0.00010 -0.00012 0.00005
Zn4 -0.02233 0.01674 -0.00220
Zn5 0.00058 0.00012 0.00100
Zn6 -0.00107 -0.00611 -0.00245
Zn7 -0.00051 0.00017 -0.00091
Zn8 0.00060 -0.00847 0.00162
Zn9 0.00017 -0.00075 0.00144
Zn10 -0.01497 0.05158 0.00189
Zn11 -0.00047 -0.00020 0.00115
Zn12 0.00405 0.00025 0.00181
Ag1 -0.00109 -0.00220 0.00067
Ag2 -0.00368 0.00135 -0.00023
Ag3 0.00312 -0.00274 -0.00135
Ag4 -0.00083 0.00116 0.00043
Ag5 0.00186 0.00060 0.00016
Ag6 -0.00011 0.00000 -0.00048
Au1 0.00329 -0.00111 -0.00212
Au2 -0.00002 0.00047 -0.00002
Au3 0.00094 -0.00069 0.00058
Tl1 0.00015 0.00612 -0.00109
Tl2 -0.00255 -0.00363 -0.00235

F35 moved by 0.00600 -0.01375 -0.00005
F1 -0.00033 0.00005 0.00066
F2 0.00606 0.00707 -0.00152
F3 -0.00140 0.00281 0.00170
F4 0.00162 -0.00093 -0.00034
F5 0.00009 -0.00032 -0.00050
F6 0.00192 -0.00058 0.00007
F7 -0.00121 -0.00523 -0.01755
F8 0.00123 0.00023 -0.00175
F9 -0.00027 -0.00072 -0.00149
F10 0.00516 0.00853 0.00285
F11 -0.00389 -0.00618 0.00002
F12 0.00063 -0.00066 -0.00060
F13 -0.00010 0.00078 0.00162
F14 0.00342 -0.01389 -0.00746
F15 -0.00052 -0.00137 0.00212
F16 0.00155 -0.00092 0.00046
F17 -0.00055 0.00055 -0.00023
F18 0.00179 -0.00388 0.00000
F19 -0.00421 0.00304 0.00175
F20 0.00259 -0.00045 -0.00061
F21 -0.00026 0.00099 -0.00093
F22 0.00224 -0.01655 0.01048
F23 -0.00855 -0.00766 0.00111
F24 -0.00032 0.00004 -0.00033
F25 -0.00011 -0.00024 0.00020
F26 -0.00106 -0.00222 0.00415
F27 0.00097 -0.00907 0.02040
F28 0.00178 -0.00035 0.00059
F29 0.00030 0.00037 0.00007
F30 0.02488 -0.00206 -0.00284
F31 -0.00144 -0.00038 -0.00018
F32 0.00090 -0.00059 -0.00122
F33 0.00097 0.00036 -0.00299
F34 0.00004 -0.00278 -0.00184
F35 -0.07392 0.10927 -0.00037
F36 0.00039 0.00011 -0.00061
K1 0.00057 -0.00195 -0.00141
Zn1 -0.00043 0.00061 0.00140
Zn2 0.00395 -0.00856 -0.00073
Zn3 0.00011 0.00048 0.00076
Zn4 0.02419 -0.01824 0.00324
Zn5 0.00041 0.00010 0.00078
Zn6 0.00130 0.00544 -0.00218
Zn7 -0.00043 -0.00020 -0.00111
Zn8 0.00033 0.01140 0.00209
Zn9 -0.00014 -0.00094 0.00119
Zn10 0.01412 -0.04491 -0.00612
Zn11 -0.00017 -0.00067 0.00085
Zn12 -0.00318 -0.00201 0.00138
Ag1 0.00080 -0.00030 -0.00178
Ag2 -0.00050 0.00122 -0.00303
Ag3 0.00117 0.00199 -0.00216
Ag4 0.00155 0.00129 0.00145
Ag5 -0.00151 -0.00090 -0.00224
Ag6 -0.00198 -0.00007 0.00150
Au1 -0.00340 0.00140 0.00228
Au2 0.00070 -0.00053 -0.00067
Au3 -0.00061 0.00019 -0.00033
Tl1 0.00358 -0.00018 -0.00046
Tl2 -0.00089 -0.00177 0.00043

F35 moved by -0.00058 -0.00371 0.01452
F1 -0.00023 -0.00003 0.00287
F2 -0.00435 -0.00103 0.00092
F3 0.00245 0.00242 0.00126
F4 0.00102 -0.00058 0.00103
F5 -0.00018 0.00007 0.00072
F6 0.00014 -0.00092 -0.00145
F7 -0.00368 0.00622 0.00368
F8 0.00087 0.00162 -0.00024
F9 -0.00015 -0.00049 -0.00028
F10 0.00688 0.00384 -0.00074
F11 -0.00086 -0.00348 -0.00178
F12 0.00075 -0.00035 0.00048
F13 -0.00008 0.00042 0.00349
F14 -0.00122 0.00230 -0.00070
F15 -0.00052 -0.00029 0.00062
F16 0.00127 -0.00076 0.00192
F17 -0.00059 0.00062 0.00091
F18 0.00054 -0.00065 -0.00136
F19 -0.00932 -0.00187 0.01050
F20 0.00216 -0.00040 0.00020
F21 0.00049 -0.00080 0.00074
F22 0.00357 -0.01108 0.00200
F23 -0.00179 -0.00205 -0.00168
F24 -0.00036 -0.00042 0.00069
F25 -0.00017 0.00012 0.00196
F26 -0.00097 -0.00041 0.00202
F27 0.00103 -0.00744 0.00862
F28 0.00109 -0.00026 0.00206
F29 0.00020 0.00006 0.00118
F30 -0.00194 0.00450 -0.00362
F31 -0.00110 0.00009 -0.00093
F32 -0.00135 -0.00124 0.00035
F33 0.00196 0.00084 -0.00112
F34 0.00016 -0.00073 -0.00222
F35 0.00037 0.02821 -0.03693
F36 -0.00003 0.00048 0.00307
K1 -0.00115 -0.00007 -0.00424
Zn1 -0.00014 -0.00054 -0.00204
Zn2 -0.00684 -0.00492 0.00707
Zn3 -0.00005 -0.00030 -0.00205
Zn4 0.00347 -0.00426 0.00756
Zn5 0.00052 0.00026 -0.00184
Zn6 0.00075 0.00156 0.00062
Zn7 -0.00029 0.00042 -0.00386
Zn8 -0.00009 0.00416 0.00627
Zn9 0.00074 -0.00046 -0.00216
Zn10 0.00176 -0.00944 0.00363
Zn11 -0.00110 -0.00002 -0.00252
Zn12 0.00135 -0.00170 0.00621
Ag1 -0.00001 -0.00005 -0.00212
Ag2 -0.00114 0.00227 -0.00170
Ag3 0.00178 0.00048 -0.00194
Ag4 0.00006 0.00069 0.00006
Ag5 -0.00074 0.00011 -0.00126
Ag6 -0.00088 -0.00064 0.00075
Au1 0.00148 -0.00029 -0.00111
Au2 0.00264 -0.00162 -0.00250
Au3 0.00007 -0.00013 -0.00057
Tl1 0.00371 0.00141 -0.00013
Tl2 -0.00202 -0.00344 -0.00038

F35 moved by 0.00058 0.00371 -0.01452
F1 -0.00008 -0.00038 -0.00043
F2 0.00474 -0.00005 0.00400
F3 -0.00561 -0.00246 0.00090
F4 0.00164 -0.00085 -0.00181
F5 0.00024 -0.00030 -0.00142
F6 0.00024 -0.00041 0.00136
F7 -0.00092 -0.00465 -0.00416
F8 0.00232 -0.00190 -0.00229
F9 0.00005 -0.00033 -0.00242
F10 -0.00598 -0.00448 -0.00242
F11 0.00099 0.00364 0.00308
F12 0.00055 -0.00077 -0.00125
F13 0.00007 0.00078 -0.00103
F14 0.00000 -0.00094 0.00532
F15 -0.00018 0.00079 0.00386
F16 0.00137 -0.00120 -0.00082
F17 -0.00068 0.00051 -0.00123
F18 -0.00057 0.00048 0.00137
F19 0.00550 0.00392 -0.01075
F20 0.00202 0.00011 -0.00194
F21 -0.00047 0.00158 -0.00389
F22 -0.00309 0.01031 -0.00481
F23 0.00209 0.00254 0.00219
F24 -0.00019 0.00016 -0.00152
F25 -0.00010 -0.00003 -0.00150
F26 -0.00096 0.00035 0.00566
F27 -0.00466 0.00711 -0.00530
F28 0.00167 -0.00018 -0.00163
F29 0.00023 0.00044 -0.00115
F30 0.00037 -0.00317 0.00370
F31 -0.00128 0.00082 0.00060
F32 0.00289 -0.00035 -0.00242
F33 0.00017 -0.00038 -0.00459
F34 0.00042 0.00011 -0.00035
F35 -0.00026 -0.02865 0.03945
F36 0.00082 -0.00011 -0.00386
K1 0.00094 -0.00013 0.00442
Zn1 -0.00054 0.00128 0.00388
Zn2 0.00716 0.00599 -0.00804
Zn3 0.00006 0.00067 0.00288
Zn4 -0.00468 0.00378 -0.00697
Zn5 0.00046 -0.00005 0.00362
Zn6 -0.00053 -0.00218 -0.00524
Zn7 -0.00065 -0.00047 0.00184
Zn8 0.00099 -0.00130 -0.00254
Zn9 -0.00073 -0.00124 0.00482
Zn10 -0.00087 0.00960 -0.00833
Zn11 0.00049 -0.00085 0.00455
Zn12 -0.00053 -0.00006 -0.00304
Ag1 -0.00030 -0.00243 0.00103
Ag2 -0.00303 0.00028 -0.00160
Ag3 0.00252 -0.00123 -0.00160
Ag4 0.00067 0.00177 0.00185
Ag5 0.00108 -0.00044 -0.00085
Ag6 -0.00120 0.00060 0.00024
Au1 -0.00163 0.00059 0.00129
Au2 -0.00192 0.00151 0.00179
Au3 0.00026 -0.00036 0.00085
Tl1 -0.00001 0.00454 -0.00172
Tl2 -0.00143 -0.00193 -0.00157

F36 moved by 0.01500 -0.00001 0.00004
F1 0.00035 -0.00074 0.00054
F2 -0.00043 -0.00071 0.00280
F3 -0.00155 -0.00013 0.00102
F4 -0.00104 -0.00172 -0.00427
F5 0.02537 -0.01571 -0.00384
F6 0.00031 -0.00065 -0.00007
F7 -0.00186 0.00064 -0.00045
F8 0.00133 -0.00476 0.00569
F9 0.00025 -0.00101 -0.00084
F10 0.00046 -0.00031 -0.00146
F11 0.00004 0.00008 0.00062
F12 -0.00029 0.00335 -0.00044
F13 -0.00208 -0.01066 0.00923
F14 -0.00086 0.00093 0.00228
F15 -0.00027 0.00011 0.00229
F16 0.00140 -0.00067 0.00044
F17 -0.00015 -0.00120 -0.00011
F18 0.00004 -0.00014 -0.00012
F19 -0.00153 0.00084 -0.00007
F20 0.00261 0.00051 -0.00084
F21 0.00028 -0.01121 -0.00867
F22 0.00002 -0.00024 -0.00176
F23 0.00010 0.00026 0.00026
F24 -0.00141 0.00928 -0.00025
F25 0.01228 0.00982 0.01213
F26 -0.00096 0.00011 0.00388
F27 -0.00180 -0.00032 0.00125
F28 0.00543 0.00191 -0.01575
F29 0.00423 0.00009 0.00010
F30 -0.00080 0.00062 -0.00003
F31 -0.00074 0.00028 0.00027
F32 0.00909 0.00343 0.01672
F33 0.01668 0.00873 -0.01202
F34 0.00007 -0.00026 -0.00124
F35 0.00006 -0.00026 0.00059
F36 -0.13772 0.01471 -0.00059
K1 0.00065 -0.00037 0.00013
Zn1 0.01262 -0.01279 -0.00104
Zn2 -0.00009 0.00047 -0.00041
Zn3 -0.01025 -0.00301 -0.00043
Zn4 -0.00026 -0.00047 0.00056
Zn5 -0.00140 -0.00158 0.00100
Zn6 -0.00004 -0.00026 -0.00235
Zn7 0.00300 0.00413 -0.00077
Zn8 0.00059 0.00146 0.00196
Zn9 0.04328 0.01624 -0.00307
Zn10 0.00033 0.00041 -0.00198
Zn11 0.02522 -0.00970 0.00426
Zn12 0.00044 -0.00093 0.00149
Ag1 0.00207 -0.00139 -0.00212
Ag2 -0.00103 0.00042 -0.00254
Ag3 0.00168 0.00090 -0.00168
Ag4 0.00078 0.00022 0.00001
Ag5 -0.00207 -0.00012 -0.00083
Ag6 -0.00277 0.00063 -0.00048
Au1 -0.00052 0.00045 0.00076
Au2 -0.00021 0.00029 -0.00063
Au3 -0.00321 0.00114 0.00152
Tl1 0.00541 0.00260 -0.00025
Tl2 -0.00117 -0.00371 -0.00038

F36 moved by -0.01500 0.00001 -0.00004
F1 -0.00066 0.00030 0.00189
F2 0.00075 -0.00034 0.00206
F3 -0.00153 0.00013 0.00106
F4 0.00366 0.00036 0.00367
F5 -0.02471 0.01495 0.00300
F6 0.00007 -0.00069 -0.00001
F7 -0.00274 0.00083 0.00000
F8 0.00176 0.00456 -0.00834
F9 -0.00036 0.00017 -0.00184
F10 0.00041 -0.00033 -0.00164
F11 0.00008 0.00003 0.00068
F12 0.00173 -0.00444 -0.00034
F13 0.00216 0.01197 -0.00685
F14 -0.00036 0.00037 0.00226
F15 -0.00043 0.00039 0.00216
F16 0.00123 -0.00129 0.00068
F17 -0.00115 0.00236 -0.00020
F18 -0.00007 -0.00002 0.00013
F19 -0.00208 0.00129 -0.00034
F20 0.00157 -0.00079 -0.00090
F21 -0.00020 0.01215 0.00566
F22 0.00035 -0.00035 -0.00108
F23 0.00023 0.00027 0.00022
F24 0.00084 -0.00946 -0.00057
F25 -0.01279 -0.00995 -0.01202
F26 -0.00097 -0.00017 0.00376
F27 -0.00173 -0.00024 0.00213
F28 -0.00269 -0.00230 0.01598
F29 -0.00382 0.00037 -0.00006
F30 -0.00093 0.00077 0.00014
F31 -0.00165 0.00063 -0.00059
F32 -0.00745 -0.00491 -0.01845
F33 -0.01496 -0.00848 0.00662
F34 0.00052 -0.00035 -0.00132
F35 -0.00004 -0.00030 0.00143
F36 0.13761 -0.01803 0.00110
K1 -0.00084 0.00019 0.00005
Zn1 -0.01333 0.01306 0.00279
Zn2 0.00031 0.00052 -0.00033
Zn3 0.01021 0.00349 0.00124
Zn4 -0.00071 -0.00013 0.00020
Zn5 0.00238 0.00176 0.00078
Zn6 0.00027 -0.00035 -0.00225
Zn7 -0.00393 -0.00417 -0.00126
Zn8 0.00030 0.00141 0.00176
Zn9 -0.03863 -0.01548 0.00515
Zn10 0.00049 0.00005 -0.00281
Zn11 -0.02960 0.01079 -0.00282
Zn12 0.00040 -0.00086 0.00169
Ag1 -0.00240 -0.00110 0.00101
Ag2 -0.00312 0.00214 -0.00075
Ag3 0.00262 -0.00166 -0.00185
Ag4 -0.00007 0.00224 0.00188
Ag5 0.00239 -0.00022 -0.00128
Ag6 0.00073 -0.00065 0.00146
Au1 0.00042 -0.00017 -0.00060
Au2 0.00093 -0.00038 -0.00008
Au3 0.00354 -0.00163 -0.00125
Tl1 -0.00175 0.00337 -0.00128
Tl2 -0.00231 -0.00167 -0.00155

F36 moved by -0.00600 0.01375 0.00005
F1 0.00010 0.00213 0.00169
F2 0.00043 -0.00057 0.00268
F3 -0.00174 -0.00046 0.00132
F4 0.00028 0.00405 0.01694
F5 -0.02337 0.00192 0.00221
F6 0.00011 -0.00085 -0.00011
F7 -0.00249 0.00087 -0.00020
F8 -0.00379 0.00960 -0.02077
F9 -0.00002 0.00181 -0.00155
F10 0.00045 0.00001 -0.00153
F11 0.00010 -0.00018 0.00040
F12 0.00992 0.00823 -0.00107
F13 -0.00225 0.01504 -0.01054
F14 -0.00028 -0.00001 0.00168
F15 -0.00045 0.00072 0.00178
F16 0.00141 -0.00009 0.00066
F17 -0.00242 0.00440 -0.00009
F18 -0.00008 -0.00005 0.00009
F19 -0.00212 0.00128 -0.00061
F20 0.00229 0.00101 -0.00088
F21 -0.00441 0.01515 0.00809
F22 0.00025 -0.00048 -0.00170
F23 0.00021 0.00045 0.00035
F24 0.00358 0.00618 -0.00028
F25 -0.00404 -0.00805 -0.00429
F26 -0.00091 0.00031 0.00393
F27 -0.00147 -0.00052 0.00224
F28 0.00349 -0.00233 -0.00135
F29 -0.00165 0.00019 -0.00018
F30 -0.00092 0.00093 0.00023
F31 -0.00144 0.00038 -0.00008
F32 0.00144 -0.00342 -0.00109
F33 -0.00537 -0.00756 0.00105
F34 0.00046 -0.00047 -0.00073
F35 -0.00004 -0.00022 0.00149
F36 0.07081 -0.10578 0.00034
K1 -0.00075 -0.00079 0.00109
Zn1 -0.01440 0.04356 0.00586
Zn2 0.00032 0.00071 -0.00030
Zn3 0.00312 0.00140 0.00074
Zn4 -0.00072 0.00007 0.00037
Zn5 -0.00076 -0.00574 0.00079
Zn6 0.00017 -0.00029 -0.00205
Zn7 -0.00024 -0.00986 -0.00110
Zn8 0.00044 0.00161 0.00194
Zn9 -0.00340 0.00819 0.00165
Zn10 0.00050 -0.00016 -0.00302
Zn11 -0.02206 0.01630 -0.00198
Zn12 0.00034 -0.00130 0.00122
Ag1 -0.00112 0.00100 0.00063
Ag2 -0.00247 0.00075 -0.00250
Ag3 0.00295 -0.00326 -0.00154
Ag4 -0.00071 0.00140 0.00050
Ag5 0.00106 -0.00022 -0.00205
Ag6 0.00084 0.00106 0.00181
Au1 0.00301 -0.00105 -0.00195
Au2 0.00120 -0.00051 0.00010
Au3 -0.00010 0.00011 0.00031
Tl1 0.00011 0.00618 -0.00140
Tl2 -0.00340 -0.00274 0.00078

F36 moved by 0.00600 -0.01375 -0.00005
F1 -0.00041 -0.00255 0.00075
F2 -0.00010 -0.00048 0.00216
F3 -0.00135 0.00047 0.00074
F4 0.00237 -0.00552 -0.01804
F5 0.02400 -0.00206 -0.00299
F6 0.00026 -0.00049 0.00003
F7 -0.00209 0.00061 -0.00025
F8 0.00710 -0.01007 0.01872
F9 -0.00007 -0.00263 -0.00115
F10 0.00043 -0.00065 -0.00157
F11 0.00002 0.00029 0.00091
F12 -0.00882 -0.00951 0.00031
F13 0.00217 -0.01352 0.01269
F14 -0.00094 0.00131 0.00288
F15 -0.00024 -0.00022 0.00268
F16 0.00122 -0.00188 0.00045
F17 0.00111 -0.00317 -0.00021
F18 0.00005 -0.00012 -0.00008
F19 -0.00149 0.00085 0.00019
F20 0.00188 -0.00132 -0.00085
F21 0.00428 -0.01400 -0.01095
F22 0.00012 -0.00010 -0.00112
F23 0.00012 0.00007 0.00013
F24 -0.00404 -0.00648 -0.00055
F25 0.00384 0.00815 0.00477
F26 -0.00103 -0.00037 0.00372
F27 -0.00206 -0.00004 0.00114
F28 -0.00081 0.00188 0.00200
F29 0.00210 0.00027 0.00022
F30 -0.00081 0.00046 -0.00013
F31 -0.00095 0.00053 -0.00024
F32 -0.00004 0.00179 -0.00117
F33 0.00754 0.00800 -0.00672
F34 0.00013 -0.00014 -0.00183
F35 0.00005 -0.00035 0.00053
F36 -0.06916 0.11121 0.00006
K1 0.00055 0.00061 -0.00091
Zn1 0.01552 -0.04884 -0.00483
Zn2 -0.00010 0.00028 -0.00043
Zn3 -0.00313 -0.00107 0.00008
Zn4 -0.00026 -0.00067 0.00039
Zn5 0.00176 0.00602 0.00098
Zn6 0.00006 -0.00033 -0.00257
Zn7 -0.00073 0.00977 -0.00092
Zn8 0.00045 0.00125 0.00178
Zn9 0.00324 -0.01005 0.00101
Zn10 0.00032 0.00063 -0.00177
Zn11 0.01880 -0.01631 0.00361
Zn12 0.00050 -0.00048 0.00197
Ag1 0.00080 -0.00349 -0.00175
Ag2 -0.00170 0.00184 -0.00077
Ag3 0.00134 0.00254 -0.00202
Ag4 0.00144 0.00104 0.00140
Ag5 -0.00071 -0.00009 -0.00004
Ag6 -0.00293 -0.00114 -0.00081
Au1 -0.00318 0.00135 0.00213
Au2 -0.00048 0.00043 -0.00080
Au3 0.00047 -0.00062 -0.00007
Tl1 0.00355 -0.00023 -0.00015
Tl2 -0.00003 -0.00265 -0.00273

F36 moved by -0.00058 -0.00371 0.01452
F1 -0.00026 -0.00044 0.00038
F2 0.00162 -0.00005 0.00455
F3 -0.00316 -0.00069 0.00226
F4 -0.00022 0.00428 0.00411
F5 -0.00173 0.00349 -0.00364
F6 0.00024 -0.00092 0.00116
F7 -0.00268 0.00096 0.00137
F8 0.00548 -0.00810 0.00545
F9 0.00001 -0.00077 -0.00329
F10 0.00053 -0.00019 0.00024
F11 0.00001 -0.00018 0.00176
F12 -0.00113 -0.00274 -0.00247
F13 0.00316 -0.00915 0.00473
F14 -0.00038 -0.00057 0.00443
F15 -0.00033 0.00025 0.00334
F16 0.00152 -0.00125 -0.00014
F17 -0.00015 0.00001 -0.00158
F18 -0.00006 0.00010 0.00119
F19 -0.00211 0.00092 0.00175
F20 0.00197 -0.00035 -0.00271
F21 -0.00062 0.00162 -0.00505
F22 0.00002 -0.00075 0.00097
F23 0.00027 0.00062 0.00145
F24 -0.00130 -0.00411 -0.00257
F25 0.00600 0.00406 0.00167
F26 -0.00098 0.00005 0.00501
F27 -0.00329 0.00231 0.00300
F28 -0.00680 -0.00235 0.01202
F29 0.00020 -0.00012 -0.00138
F30 -0.00109 0.00084 0.00123
F31 -0.00118 0.00067 0.00134
F32 0.00464 0.00143 -0.00145
F33 -0.00324 -0.00010 -0.00479
F34 0.00018 0.00004 0.00069
F35 -0.00051 -0.00027 0.00444
F36 0.00092 0.02699 -0.04400
K1 0.00009 0.00087 -0.00123
Zn1 0.00079 -0.00723 0.00686
Zn2 0.00087 0.00112 -0.00387
Zn3 0.00084 -0.00076 0.00495
Zn4 -0.00132 0.00049 -0.00335
Zn5 0.00123 0.00184 0.00386
Zn6 0.00009 -0.00039 -0.00525
Zn7 -0.00111 0.00268 0.00340
Zn8 0.00070 0.00178 -0.00115
Zn9 -0.00743 -0.00646 0.00932
Zn10 0.00077 -0.00076 -0.00587
Zn11 0.00462 -0.00465 0.00846
Zn12 0.00016 -0.00157 -0.00121
Ag1 -0.00125 -0.00130 -0.00440
Ag2 -0.00251 0.00042 -0.00122
Ag3 0.00198 0.00038 -0.00166
Ag4 0.00002 0.00051 -0.00013
Ag5 0.00044 -0.00069 -0.00062
Ag6 -0.00206 0.00026 0.00034
Au1 0.00161 -0.00033 -0.00124
Au2 0.00020 0.00005 -0.00109
Au3 0.00276 -0.00173 -0.00205
Tl1 0.00366 0.00142 0.00277
Tl2 -0.00073 -0.00144 -0.00112

F36 moved by 0.00058 0.00371 -0.01452
F1 -0.00005 0.00004 0.00209
F2 -0.00124 -0.00099 0.00032
F3 0.00003 0.00068 -0.00020
F4 0.00290 -0.00582 -0.00484
F5 0.00163 -0.00365 0.00298
F6 0.00014 -0.00043 -0.00123
F7 -0.00191 0.00052 -0.00180
F8 -0.00220 0.00764 -0.00793
F9 -0.00011 -0.00003 0.00056
F10 0.00035 -0.00044 -0.00332
F11 0.00010 0.00028 -0.00046
F12 0.00248 0.00168 0.00167
F13 -0.00328 0.01051 -0.00228
F14 -0.00084 0.00184 0.00013
F15 -0.00037 0.00026 0.00112
F16 0.00110 -0.00071 0.00128
F17 -0.00113 0.00114 0.00127
F18 0.00003 -0.00027 -0.00117
F19 -0.00150 0.00122 -0.00215
F20 0.00222 0.00005 0.00095
F21 0.00066 -0.00093 0.00185
F22 0.00035 0.00016 -0.00380
F23 0.00006 -0.00009 -0.00096
F24 0.00075 0.00380 0.00175
F25 -0.00631 -0.00397 -0.00114
F26 -0.00095 -0.00010 0.00263
F27 -0.00029 -0.00279 0.00038
F28 0.00981 0.00201 -0.01178
F29 0.00023 0.00061 0.00142
F30 -0.00064 0.00056 -0.00112
F31 -0.00121 0.00024 -0.00164
F32 -0.00309 -0.00299 -0.00073
F33 0.00535 0.00060 -0.00098
F34 0.00041 -0.00065 -0.00324
F35 0.00051 -0.00029 -0.00233
F36 -0.00025 -0.02683 0.04266
K1 -0.00029 -0.00107 0.00139
Zn1 -0.00155 0.00825 -0.00509
Zn2 -0.00062 -0.00011 0.00310
Zn3 -0.00081 0.00109 -0.00413
Zn4 0.00031 -0.00107 0.00407
Zn5 -0.00023 -0.00163 -0.00208
Zn6 0.00014 -0.00022 0.00062
Zn7 0.00016 -0.00271 -0.00544
Zn8 0.00020 0.00110 0.00486
Zn9 0.00743 0.00472 -0.00645
Zn10 0.00006 0.00120 0.00104
Zn11 -0.00514 0.00370 -0.00628
Zn12 0.00067 -0.00022 0.00438
Ag1 0.00096 -0.00118 0.00330
Ag2 -0.00166 0.00213 -0.00203
Ag3 0.00232 -0.00112 -0.00186
Ag4 0.00071 0.00194 0.00199
Ag5 -0.00009 0.00036 -0.00144
Ag6 -0.00002 -0.00030 0.00070
Au1 -0.00175 0.00061 0.00140
Au2 0.00052 -0.00014 0.00036
Au3 -0.00245 0.00125 0.00231
Tl1 0.00004 0.00454 -0.00385
Tl2 -0.00272 -0.00392 -0.00077

K1 moved by 0.01500 -0.00001 0.00004
F1 0.00141 -0.00124 -0.00067
F2 0.00008 -0.00060 0.00341
F3 -0.00169 -0.00003 0.00076
F4 0.00089 -0.00101 -0.00049
F5 -0.00011 0.00039 -0.00046
F6 -0.00133 -0.00041 -0.00003
F7 -0.00039 -0.00402 0.00336
F8 0.00159 -0.00013 -0.00125
F9 0.00008 -0.00028 -0.00109
F10 0.00622 0.00327 -0.00792
F11 0.00024 -0.00063 0.00023
F12 0.00085 -0.00125 -0.00081
F13 0.00600 0.00427 -0.00519
F14 -0.00049 0.00077 0.00251
F15 -0.00033 0.00025 0.00226
F16 0.01380 0.00533 0.00949
F17 -0.00221 0.00082 -0.00017
F18 -0.00014 0.00041 -0.00010
F19 0.00898 0.00656 0.00776
F20 0.00197 -0.00018 -0.00116
F21 -0.00012 0.00032 -0.00059
F22 0.00167 -0.00109 -0.00312
F23 0.00088 -0.00011 0.00038
F24 0.00158 -0.00013 -0.00143
F25 -0.00073 -0.00075 0.00004
F26 -0.00104 -0.00009 0.00382
F27 -0.00173 -0.00020 0.00156
F28 0.00337 -0.00532 0.00385
F29 -0.00114 0.00089 -0.00041
F30 -0.00216 0.00131 -0.00035
F31 -0.00168 0.00019 -0.00022
F32 0.00080 -0.00070 -0.00119
F33 0.00100 0.00018 -0.00285
F34 -0.00029 -0.00109 -0.00146
F35 0.00168 -0.00026 0.00000
F36 0.00114 -0.00019 -0.00024
K1 -0.06152 -0.01156 0.00063
Zn1 -0.00001 0.00048 0.00100
Zn2 0.00209 0.00082 0.00368
Zn3 -0.00043 -0.00011 0.00018
Zn4 -0.00156 -0.00214 -0.00502
Zn5 0.00243 0.00044 0.00507
Zn6 0.00041 -0.00021 -0.00226
Zn7 -0.00144 -0.00183 -0.00653
Zn8 0.00005 0.00120 0.00168
Zn9 -0.00041 -0.00206 0.00324
Zn10 0.00001 -0.00095 -0.00055
Zn11 0.00146 0.00126 -0.00079
Zn12 0.00212 0.00078 -0.00017
Ag1 -0.00033 0.00665 -0.00054
Ag2 -0.00224 0.00134 -0.00161
Ag3 0.00225 -0.00045 -0.00184
Ag4 0.00008 0.00902 0.00084
Ag5 0.00039 -0.00019 -0.00102
Ag6 -0.00094 -0.00010 0.00045
Au1 0.00249 -0.00218 -0.00035
Au2 0.01391 -0.00333 -0.00239
Au3 0.00273 -0.00257 -0.00039
Tl1 0.00159 0.00305 -0.00072
Tl2 -0.00183 -0.00257 -0.00076

K1 moved by -0.01500 0.00001 -0.00004
F1 -0.00169 0.00080 0.00310
F2 0.00027 -0.00045 0.00145
F3 -0.00142 0.00003 0.00132
F4 0.00179 -0.00043 -0.00030
F5 0.00017 -0.00062 -0.00024
F6 0.00172 -0.00093 -0.00004
F7 -0.00420 0.00561 -0.00383
F8 0.00159 -0.00012 -0.00128
F9 -0.00019 -0.00054 -0.00160
F10 -0.00506 -0.00369 0.00441
F11 -0.00013 0.00074 0.00107
F12 0.00047 0.00013 0.00004
F13 -0.00631 -0.00331 0.00811
F14 -0.00073 0.00052 0.00203
F15 -0.00037 0.00025 0.00220
F16 -0.01019 -0.00689 -0.00779
F17 0.00093 0.00031 -0.00015
F18 0.00012 -0.00057 0.00011
F19 -0.01354 -0.00479 -0.00875
F20 0.00221 -0.00011 -0.00058
F21 0.00015 0.00045 -0.00254
F22 -0.00133 0.00053 0.00031
F23 -0.00055 0.00064 0.00011
F24 -0.00211 -0.00014 0.00062
F25 0.00046 0.00086 0.00043
F26 -0.00088 0.00004 0.00383
F27 -0.00182 -0.00033 0.00182
F28 -0.00062 0.00477 -0.00337
F29 0.00157 -0.00038 0.00043
F30 0.00043 0.00007 0.00047
F31 -0.00072 0.00073 -0.00008
F32 0.00071 -0.00090 -0.00088
F33 0.00114 0.00030 -0.00286
F34 0.00088 0.00048 -0.00109
F35 -0.00169 -0.00030 0.00204
F36 -0.00036 0.00057 -0.00049
K1 0.06131 0.01136 -0.00050
Zn1 -0.00066 0.00024 0.00083
Zn2 -0.00185 0.00017 -0.00448
Zn3 0.00043 0.00045 0.00062
Zn4 0.00050 0.00153 0.00578
Zn5 -0.00145 -0.00022 -0.00324
Zn6 -0.00018 -0.00041 -0.00237
Zn7 0.00056 0.00179 0.00450
Zn8 0.00085 0.00169 0.00205
Zn9 0.00042 0.00037 -0.00061
Zn10 0.00083 0.00140 -0.00424
Zn11 -0.00208 -0.00214 0.00281
Zn12 -0.00129 -0.00256 0.00335
Ag1 0.00009 -0.00918 -0.00056
Ag2 -0.00192 0.00122 -0.00166
Ag3 0.00204 -0.00029 -0.00170
Ag4 0.00058 -0.00653 0.00104
Ag5 -0.00005 -0.00013 -0.00106
Ag6 -0.00113 0.00006 0.00057
Au1 -0.00262 0.00251 0.00051
Au2 -0.01319 0.00324 0.00168
Au3 -0.00241 0.00204 0.00066
Tl1 0.00211 0.00289 -0.00082
Tl2 -0.00162 -0.00281 -0.00116

K1 moved by -0.00600 0.01375 0.00005
F1 -0.00167 0.00824 0.00822
F2 0.00024 -0.00016 0.00265
F3 -0.00149 0.00014 0.00109
F4 0.00119 -0.00198 -0.00026
F5 0.00075 -0.00183 -0.00018
F6 0.00109 -0.00052 -0.00034
F7 -0.00572 0.01466 -0.00962
F8 0.00156 -0.00026 -0.00138
F9 -0.00003 -0.00048 -0.00265
F10 0.00097 0.00187 -0.00160
F11 -0.00067 0.00000 0.00020
F12 -0.00007 -0.00060 -0.00083
F13 0.00064 0.00281 0.00108
F14 -0.00054 0.00055 0.00100
F15 -0.00035 0.00008 0.00210
F16 0.00021 -0.00048 -0.00019
F17 0.00027 0.00076 -0.00045
F18 0.00070 -0.00178 0.00018
F19 -0.00295 0.00161 -0.00095
F20 0.00219 0.00000 -0.00080
F21 0.00007 0.00075 -0.00133
F22 -0.00106 0.00738 0.00481
F23 -0.00040 -0.00035 0.00085
F24 -0.00106 0.00179 0.00047
F25 -0.00038 -0.00184 0.00058
F26 -0.00105 -0.00034 0.00387
F27 -0.00175 -0.00028 0.00209
F28 -0.00185 0.01308 -0.00854
F29 0.00106 0.00069 0.00056
F30 -0.00003 0.00112 0.00060
F31 -0.00131 -0.00083 -0.00007
F32 0.00076 -0.00083 -0.00062
F33 0.00099 -0.00009 -0.00280
F34 0.00006 -0.00217 -0.00092
F35 -0.00073 0.00155 0.00190
F36 -0.00016 -0.00047 0.00027
K1 0.01392 -0.07081 -0.00078
Zn1 -0.00036 0.00165 0.00120
Zn2 -0.00031 -0.00128 -0.00076
Zn3 0.00040 0.00343 0.00273
Zn4 -0.00173 -0.00410 0.00492
Zn5 0.00005 -0.00172 0.00049
Zn6 0.00011 0.00096 -0.00201
Zn7 -0.00165 -0.00392 0.00356
Zn8 0.00079 0.00462 0.00412
Zn9 -0.00095 0.00050 -0.00352
Zn10 -0.00052 0.00156 -0.00718
Zn11 0.00000 -0.00008 0.00023
Zn12 0.00072 -0.00059 0.00084
Ag1 0.00711 0.00857 -0.00037
Ag2 -0.00196 0.00120 -0.00188
Ag3 0.00202 -0.00029 -0.00164
Ag4 0.00767 0.01113 0.00100
Ag5 0.00006 -0.00020 -0.00123
Ag6 -0.00115 0.00007 0.00065
Au1 -0.00613 0.00437 0.00132
Au2 -0.00227 -0.00084 -0.00057
Au3 -0.00580 0.00380 0.00157
Tl1 0.00204 0.00283 -0.00109
Tl2 -0.00159 -0.00262 -0.00060

K1 moved by 0.00600 -0.01375 -0.00005
F1 0.00129 -0.00816 -0.00519
F2 0.00010 -0.00089 0.00219
F3 -0.00162 -0.00014 0.00098
F4 0.00148 0.00056 -0.00052
F5 -0.00069 0.00160 -0.00052
F6 -0.00072 -0.00083 0.00026
F7 0.00070 -0.01213 0.00851
F8 0.00162 0.00002 -0.00115
F9 -0.00007 -0.00033 -0.00005
F10 -0.00013 -0.00254 -0.00146
F11 0.00078 0.00010 0.00111
F12 0.00139 -0.00050 0.00006
F13 -0.00060 -0.00159 0.00135
F14 -0.00068 0.00073 0.00355
F15 -0.00035 0.00042 0.00236
F16 0.00236 -0.00151 0.00124
F17 -0.00154 0.00039 0.00014
F18 -0.00072 0.00161 -0.00016
F19 -0.00060 0.00055 0.00060
F20 0.00199 -0.00029 -0.00094
F21 -0.00004 0.00001 -0.00179
F22 0.00149 -0.00844 -0.00821
F23 0.00072 0.00089 -0.00036
F24 0.00052 -0.00208 -0.00128
F25 0.00012 0.00194 -0.00014
F26 -0.00088 0.00028 0.00378
F27 -0.00179 -0.00025 0.00129
F28 0.00504 -0.01461 0.00965
F29 -0.00064 -0.00020 -0.00053
F30 -0.00169 0.00029 -0.00049
F31 -0.00108 0.00173 -0.00024
F32 0.00074 -0.00076 -0.00146
F33 0.00115 0.00056 -0.00291
F34 0.00053 0.00156 -0.00161
F35 0.00073 -0.00211 0.00013
F36 0.00095 0.00084 -0.00101
K1 -0.01411 0.07063 0.00095
Zn1 -0.00032 -0.00094 0.00064
Zn2 0.00056 0.00227 0.00003
Zn3 -0.00038 -0.00308 -0.00190
Zn4 0.00072 0.00356 -0.00413
Zn5 0.00091 0.00193 0.00125
Zn6 0.00012 -0.00157 -0.00263
Zn7 0.00073 0.00383 -0.00562
Zn8 0.00010 -0.00174 -0.00042
Zn9 0.00098 -0.00218 0.00620
Zn10 0.00134 -0.00112 0.00234
Zn11 -0.00062 -0.00075 0.00177
Zn12 0.00011 -0.00123 0.00235
Ag1 -0.00758 -0.01119 -0.00074
Ag2 -0.00220 0.00136 -0.00140
Ag3 0.00227 -0.00045 -0.00190
Ag4 -0.00678 -0.00856 0.00088
Ag5 0.00027 -0.00012 -0.00085
Ag6 -0.00092 -0.00012 0.00037
Au1 0.00590 -0.00399 -0.00117
Au2 0.00298 0.00076 -0.00015
Au3 0.00622 -0.00439 -0.00129
Tl1 0.00166 0.00311 -0.00044
Tl2 -0.00186 -0.00276 -0.00132

K1 moved by -0.00058 -0.00371 0.01452
F1 -0.00159 0.00316 0.00809
F2 0.00060 -0.00008 -0.00022
F3 -0.00175 -0.00016 -0.00081
F4 0.00131 -0.00033 0.00070
F5 0.00019 0.00021 -0.00051
F6 0.00129 -0.00172 -0.00028
F7 -0.00073 -0.00759 0.00811
F8 0.00163 -0.00027 -0.00254
F9 -0.00014 -0.00136 -0.00339
F10 -0.00504 -0.00356 0.00712
F11 -0.00042 -0.00065 -0.00017
F12 0.00017 -0.00129 -0.00115
F13 -0.00667 -0.00325 0.01099
F14 -0.00067 -0.00012 0.00019
F15 -0.00031 0.00025 0.00091
F16 0.00528 0.00094 0.00609
F17 0.00045 -0.00047 -0.00038
F18 0.00014 0.00023 -0.00016
F19 0.00187 0.00283 0.00521
F20 0.00180 -0.00035 -0.00279
F21 0.00062 0.00097 -0.00422
F22 -0.00112 0.00276 0.00523
F23 0.00019 0.00154 -0.00077
F24 -0.00217 0.00026 -0.00447
F25 0.00004 0.00074 0.00123
F26 -0.00089 0.00018 0.00263
F27 -0.00189 0.00005 -0.00023
F28 0.00325 -0.00912 0.00869
F29 -0.00033 0.00066 -0.00031
F30 -0.00136 0.00108 -0.00034
F31 -0.00124 0.00085 0.00091
F32 0.00072 -0.00031 -0.00307
F33 0.00107 0.00041 -0.00403
F34 0.00047 0.00035 -0.00036
F35 -0.00175 0.00009 -0.00323
F36 0.00048 0.00151 -0.00159
K1 0.00586 0.02032 -0.05971
Zn1 -0.00034 0.00041 0.00112
Zn2 0.00335 0.00203 0.00221
Zn3 0.00048 0.00234 0.00202
Zn4 -0.00581 0.00361 0.01120
Zn5 0.00402 0.00178 0.00349
Zn6 0.00010 -0.00027 -0.00196
Zn7 -0.00615 0.00404 0.00985
Zn8 0.00089 0.00354 0.00360
Zn9 0.00202 -0.00513 0.00543
Zn10 0.00227 -0.00376 0.00166
Zn11 -0.00209 -0.00342 0.00373
Zn12 -0.00137 -0.00379 0.00433
Ag1 -0.00206 -0.00483 -0.00630
Ag2 -0.00229 0.00120 0.00041
Ag3 0.00220 -0.00031 -0.00030
Ag4 -0.00165 -0.00256 -0.00464
Ag5 0.00028 -0.00047 0.00054
Ag6 -0.00100 0.00009 0.00197
Au1 0.00297 -0.00141 -0.00363
Au2 0.00196 -0.00071 -0.00572
Au3 0.00318 -0.00174 -0.00364
Tl1 0.00151 0.00289 0.00216
Tl2 -0.00185 -0.00227 0.00110

K1 moved by 0.00058 0.00371 -0.01452
F1 0.00122 -0.00332 -0.00545
F2 -0.00027 -0.00097 0.00507
F3 -0.00135 0.00016 0.00288
F4 0.00135 -0.00109 -0.00145
F5 -0.00013 -0.00043 -0.00017
F6 -0.00092 0.00038 0.00019
F7 -0.00407 0.00958 -0.00876
F8 0.00155 0.00003 0.00002
F9 0.00003 0.00053 0.00069
F10 0.00649 0.00324 -0.01079
F11 0.00054 0.00076 0.00146
F12 0.00114 0.00017 0.00039
F13 0.00606 0.00412 -0.00793
F14 -0.00054 0.00142 0.00436
F15 -0.00040 0.00025 0.00354
F16 -0.00256 -0.00287 -0.00498
F17 -0.00171 0.00159 0.00008
F18 -0.00016 -0.00040 0.00016
F19 -0.00557 -0.00074 -0.00562
F20 0.00238 0.00005 0.00105
F21 -0.00058 -0.00020 0.00109
F22 0.00154 -0.00361 -0.00827
F23 0.00013 -0.00103 0.00125
F24 0.00158 -0.00053 0.00364
F25 -0.00030 -0.00063 -0.00074
F26 -0.00104 -0.00024 0.00501
F27 -0.00165 -0.00059 0.00362
F28 -0.00029 0.00818 -0.00805
F29 0.00074 -0.00015 0.00036
F30 -0.00035 0.00031 0.00043
F31 -0.00115 0.00006 -0.00124
F32 0.00078 -0.00128 0.00099
F33 0.00108 0.00007 -0.00167
F34 0.00012 -0.00097 -0.00222
F35 0.00179 -0.00066 0.00531
F36 0.00031 -0.00111 0.00086
K1 -0.00602 -0.02051 0.05989
Zn1 -0.00033 0.00029 0.00067
Zn2 -0.00317 -0.00107 -0.00293
Zn3 -0.00046 -0.00198 -0.00124
Zn4 0.00494 -0.00430 -0.01059
Zn5 -0.00298 -0.00154 -0.00175
Zn6 0.00013 -0.00034 -0.00263
Zn7 0.00509 -0.00399 -0.01174
Zn8 0.00000 -0.00068 0.00015
Zn9 -0.00195 0.00336 -0.00278
Zn10 -0.00149 0.00429 -0.00647
Zn11 0.00143 0.00253 -0.00174
Zn12 0.00223 0.00203 -0.00113
Ag1 0.00178 0.00240 0.00515
Ag2 -0.00187 0.00136 -0.00368
Ag3 0.00209 -0.00043 -0.00323
Ag4 0.00236 0.00496 0.00658
Ag5 0.00005 0.00014 -0.00262
Ag6 -0.00107 -0.00014 -0.00096
Au1 -0.00310 0.00169 0.00381
Au2 -0.00125 0.00063 0.00500
Au3 -0.00286 0.00126 0.00389
Tl1 0.00219 0.00305 -0.00371
Tl2 -0.00160 -0.00311 -0.00302

Zn1 moved by 0.01500 -0.00001 0.00004
F1 -0.00582 0.00076 0.00218
F2 0.00042 -0.00077 0.00219
F3 -0.00224 0.00050 0.00090
F4 0.00926 -0.00277 0.00861
F5 0.04613 0.01729 -0.00718
F6 0.00004 -0.00070 -0.00003
F7 -0.00297 0.00087 0.00064
F8 0.00790 -0.00066 0.01056
F9 -0.00695 0.00188 -0.00269
F10 0.00044 -0.00056 -0.00190
F11 -0.00014 0.00020 0.00144
F12 0.04066 0.01245 -0.00316
F13 -0.00033 0.00285 0.00123
F14 0.00006 0.00065 0.00191
F15 -0.00169 0.00046 0.00181
F16 0.00313 -0.00356 -0.00277
F17 0.01128 -0.00908 -0.00182
F18 -0.00001 -0.00012 0.00015
F19 -0.00203 0.00131 -0.00001
F20 0.00384 -0.00248 0.00182
F21 -0.00046 0.00259 -0.00156
F22 0.00050 -0.00025 -0.00137
F23 -0.00003 0.00024 0.00025
F24 -0.00217 -0.00209 -0.00036
F25 -0.00639 0.00232 -0.00127
F26 -0.00058 -0.00038 0.00408
F27 -0.00186 -0.00008 0.00167
F28 0.00286 -0.00163 0.00259
F29 -0.00188 -0.00200 0.00010
F30 -0.00075 0.00078 0.00024
F31 -0.00173 0.00062 -0.00018
F32 0.00201 -0.00353 -0.00393
F33 -0.00505 0.00147 -0.00226
F34 0.00076 -0.00044 -0.00169
F35 -0.00004 -0.00020 0.00124
F36 0.01346 -0.01032 -0.00133
K1 0.00022 0.00002 0.00012
Zn1 -0.13708 -0.02642 -0.00864
Zn2 0.00041 0.00017 -0.00049
Zn3 0.04193 -0.00958 0.00219
Zn4 -0.00070 -0.00003 0.00056
Zn5 -0.00902 0.02279 0.00259
Zn6 0.00072 -0.00033 -0.00231
Zn7 0.00677 -0.00810 -0.00135
Zn8 -0.00028 0.00135 0.00174
Zn9 -0.01065 0.02205 0.00345
Zn10 0.00065 0.00007 -0.00278
Zn11 0.00698 -0.00781 0.00073
Zn12 0.00027 -0.00060 0.00173
Ag1 -0.00056 -0.00269 0.00112
Ag2 -0.00167 0.00167 -0.00160
Ag3 0.00149 -0.00238 0.00024
Ag4 0.00238 0.00155 0.00409
Ag5 0.00049 0.00025 -0.00092
Ag6 0.00115 0.00067 0.00474
Au1 -0.00410 0.00130 -0.00201
Au2 -0.00111 0.00043 0.00017
Au3 0.00123 0.00005 -0.00149
Tl1 0.00020 0.00241 -0.00314
Tl2 0.00061 -0.00249 -0.00885

Zn1 moved by -0.01500 0.00001 -0.00004
F1 0.00551 -0.00111 0.00033
F2 -0.00008 -0.00028 0.00267
F3 -0.00087 -0.00051 0.00116
F4 -0.00634 0.00132 -0.00930
F5 -0.04136 -0.01500 0.00583
F6 0.00034 -0.00065 -0.00006
F7 -0.00161 0.00060 -0.00107
F8 -0.00500 0.00043 -0.01347
F9 0.00683 -0.00261 -0.00008
F10 0.00043 -0.00008 -0.00119
F11 0.00026 -0.00010 -0.00015
F12 -0.04400 -0.01588 0.00297
F13 0.00033 -0.00166 0.00124
F14 -0.00129 0.00064 0.00266
F15 0.00100 0.00004 0.00265
F16 -0.00054 0.00161 0.00392
F17 -0.01277 0.01005 0.00152
F18 -0.00001 -0.00004 -0.00014
F19 -0.00157 0.00082 -0.00040
F20 0.00030 0.00219 -0.00358
F21 0.00049 -0.00183 -0.00156
F22 -0.00012 -0.00033 -0.00146
F23 0.00036 0.00029 0.00024
F24 0.00163 0.00186 -0.00047
F25 0.00614 -0.00231 0.00182
F26 -0.00136 0.00032 0.00356
F27 -0.00169 -0.00045 0.00172
F28 -0.00009 0.00120 -0.00213
F29 0.00229 0.00246 -0.00006
F30 -0.00098 0.00061 -0.00014
F31 -0.00066 0.00029 -0.00013
F32 -0.00048 0.00193 0.00183
F33 0.00720 -0.00108 -0.00349
F34 -0.00017 -0.00017 -0.00088
F35 0.00005 -0.00037 0.00081
F36 -0.01248 0.01098 0.00062
K1 -0.00042 -0.00022 0.00005
Zn1 0.13647 0.02682 0.01069
Zn2 -0.00017 0.00082 -0.00026
Zn3 -0.04190 0.00994 -0.00138
Zn4 -0.00029 -0.00057 0.00018
Zn5 0.01023 -0.02273 -0.00084
Zn6 -0.00050 -0.00028 -0.00231
Zn7 -0.00783 0.00796 -0.00068
Zn8 0.00118 0.00152 0.00198
Zn9 0.01047 -0.02362 -0.00080
Zn10 0.00017 0.00038 -0.00203
Zn11 -0.00751 0.00705 0.00129
Zn12 0.00057 -0.00119 0.00146
Ag1 0.00030 0.00017 -0.00221
Ag2 -0.00249 0.00088 -0.00167
Ag3 0.00277 0.00169 -0.00381
Ag4 -0.00161 0.00090 -0.00225
Ag5 -0.00015 -0.00056 -0.00115
Ag6 -0.00327 -0.00073 -0.00370
Au1 0.00381 -0.00096 0.00229
Au2 0.00183 -0.00052 -0.00088
Au3 -0.00091 -0.00054 0.00174
Tl1 0.00354 0.00348 0.00154
Tl2 -0.00402 -0.00289 0.00700

Zn1 moved by -0.00600 0.01375 0.00005
F1 0.00365 0.00203 -0.00119
F2 -0.00041 -0.00071 0.00167
F3 -0.00109 0.00073 0.00058
F4 -0.00368 0.00388 -0.00690
F5 -0.00091 0.00983 -0.00074
F6 0.00015 -0.00067 -0.00010
F7 -0.00195 0.00070 -0.00117
F8 -0.00145 0.00582 -0.01066
F9 0.00496 0.00127 0.00133
F10 0.00021 -0.00028 -0.00214
F11 0.00012 0.00019 0.00093
F12 -0.00154 0.00888 -0.00028
F13 0.00140 -0.00801 0.00137
F14 -0.00084 0.00157 0.00273
F15 0.00008 0.00018 0.00301
F16 -0.00011 -0.00196 -0.00375
F17 -0.01559 0.04463 0.00651
F18 0.00003 0.00009 0.00004
F19 -0.00149 0.00057 -0.00041
F20 -0.00078 -0.00234 0.00379
F21 0.00165 -0.00822 -0.00133
F22 0.00010 -0.00051 -0.00080
F23 0.00025 0.00015 0.00025
F24 -0.00093 -0.00581 -0.00046
F25 0.00454 0.00203 0.00325
F26 -0.00129 -0.00024 0.00437
F27 -0.00091 -0.00170 0.00187
F28 -0.00206 -0.00128 0.00532
F29 -0.00056 -0.00568 -0.00005
F30 -0.00084 0.00054 -0.00022
F31 -0.00070 0.00040 0.00013
F32 -0.00213 -0.00241 -0.00559
F33 0.00521 0.00221 -0.00525
F34 -0.00007 0.00012 -0.00073
F35 0.00022 -0.00049 0.00002
F36 -0.01759 0.04842 0.00311
K1 -0.00012 0.00120 0.00047
Zn1 0.02995 -0.15389 0.00731
Zn2 -0.00029 0.00043 0.00025
Zn3 -0.00718 -0.00972 0.00161
Zn4 -0.00004 -0.00047 0.00076
Zn5 0.02545 0.01873 -0.00061
Zn6 -0.00011 -0.00038 -0.00314
Zn7 -0.02046 0.01576 -0.00202
Zn8 0.00068 0.00105 0.00114
Zn9 0.02475 0.01878 0.00029
Zn10 0.00015 0.00078 -0.00180
Zn11 -0.01866 0.01456 -0.00039
Zn12 0.00060 -0.00073 0.00177
Ag1 -0.00115 -0.00002 -0.00451
Ag2 -0.00195 0.00281 -0.00182
Ag3 0.00112 0.00154 -0.00685
Ag4 -0.00026 -0.00094 0.00048
Ag5 0.00031 0.00152 -0.00095
Ag6 -0.00179 -0.00255 0.00008
Au1 0.00273 -0.00207 0.00194
Au2 -0.00069 0.00133 0.00216
Au3 0.00177 -0.00095 -0.00165
Tl1 0.00027 0.00449 0.00893
Tl2 -0.00082 -0.00518 -0.00198

Zn1 moved by 0.00600 -0.01375 -0.00005
F1 -0.00403 -0.00250 0.00366
F2 0.00074 -0.00034 0.00318
F3 -0.00201 -0.00072 0.00148
F4 0.00649 -0.00548 0.00632
F5 0.00064 -0.01021 0.00011
F6 0.00023 -0.00067 0.00002
F7 -0.00264 0.00077 0.00073
F8 0.00450 -0.00587 0.00765
F9 -0.00515 -0.00215 -0.00407
F10 0.00066 -0.00037 -0.00096
F11 0.00000 -0.00008 0.00038
F12 0.00318 -0.00988 -0.00053
F13 -0.00140 0.00920 0.00114
F14 -0.00038 -0.00027 0.00184
F15 -0.00079 0.00031 0.00145
F16 0.00276 -0.00002 0.00491
F17 0.01603 -0.04957 -0.00759
F18 -0.00006 -0.00025 -0.00003
F19 -0.00212 0.00155 0.00000
F20 0.00499 0.00204 -0.00558
F21 -0.00162 0.00899 -0.00184
F22 0.00027 -0.00007 -0.00203
F23 0.00008 0.00038 0.00024
F24 0.00035 0.00549 -0.00037
F25 -0.00473 -0.00186 -0.00274
F26 -0.00064 0.00018 0.00327
F27 -0.00264 0.00116 0.00150
F28 0.00476 0.00086 -0.00480
F29 0.00100 0.00622 0.00009
F30 -0.00089 0.00085 0.00031
F31 -0.00169 0.00051 -0.00045
F32 0.00360 0.00084 0.00347
F33 -0.00299 -0.00168 -0.00047
F34 0.00066 -0.00073 -0.00184
F35 -0.00021 -0.00008 0.00202
F36 0.01651 -0.04217 -0.00310
K1 -0.00007 -0.00138 -0.00031
Zn1 -0.03043 0.15480 -0.00532
Zn2 0.00052 0.00056 -0.00100
Zn3 0.00718 0.01008 -0.00079
Zn4 -0.00094 -0.00013 -0.00002
Zn5 -0.02484 -0.01858 0.00240
Zn6 0.00034 -0.00023 -0.00149
Zn7 0.01976 -0.01592 0.00000
Zn8 0.00021 0.00181 0.00257
Zn9 -0.02433 -0.02039 0.00233
Zn10 0.00067 -0.00031 -0.00298
Zn11 0.01779 -0.01533 0.00238
Zn12 0.00024 -0.00104 0.00143
Ag1 0.00086 -0.00250 0.00337
Ag2 -0.00221 -0.00023 -0.00144
Ag3 0.00316 -0.00222 0.00334
Ag4 0.00103 0.00340 0.00143
Ag5 0.00002 -0.00185 -0.00112
Ag6 -0.00033 0.00248 0.00089
Au1 -0.00300 0.00243 -0.00165
Au2 0.00141 -0.00142 -0.00290
Au3 -0.00142 0.00044 0.00190
Tl1 0.00344 0.00141 -0.01040
Tl2 -0.00257 -0.00019 -0.00001

Zn1 moved by -0.00058 -0.00371 0.01452
F1 0.00076 -0.00200 0.00659
F2 -0.00012 -0.00123 -0.00103
F3 -0.00119 -0.00074 -0.00175
F4 0.01937 -0.00916 0.05345
F5 -0.01031 -0.00705 0.00836
F6 0.00006 -0.00075 -0.00280
F7 -0.00157 0.00024 -0.00363
F8 0.01520 -0.00755 0.09493
F9 -0.00250 0.00029 0.00352
F10 0.00034 -0.00131 -0.00500
F11 0.00006 0.00009 -0.00296
F12 -0.00964 -0.00689 0.00697
F13 -0.00023 0.00270 0.00486
F14 0.00014 0.00015 -0.00391
F15 -0.00030 0.00153 -0.00270
F16 -0.00005 -0.00252 0.00496
F17 0.00069 -0.00663 0.00572
F18 0.00034 0.00049 -0.00329
F19 -0.00051 0.00041 -0.00360
F20 0.00397 0.00290 0.00028
F21 -0.00015 0.00207 0.00235
F22 0.00069 0.00052 -0.00566
F23 0.00007 0.00052 -0.00282
F24 0.00008 0.00172 0.00252
F25 -0.00287 0.00068 0.00487
F26 -0.00056 0.00089 -0.00062
F27 -0.00092 -0.00127 -0.00184
F28 0.00240 0.00281 0.00137
F29 0.00071 0.00226 0.00287
F30 -0.00079 0.00012 -0.00286
F31 -0.00066 0.00053 -0.00414
F32 0.00069 -0.00251 0.00333
F33 0.00164 -0.00123 0.00201
F34 0.00011 -0.00010 -0.00771
F35 0.00030 -0.00061 -0.00178
F36 0.00124 -0.00577 0.00612
K1 -0.00006 -0.00013 0.00030
Zn1 0.00248 0.04952 -0.19708
Zn2 0.00000 0.00106 0.00626
Zn3 -0.00594 0.00664 -0.01124
Zn4 -0.00032 0.00050 0.00717
Zn5 -0.00293 -0.00875 -0.01216
Zn6 0.00011 -0.00085 0.00608
Zn7 0.00222 -0.00286 -0.00948
Zn8 -0.00010 -0.00028 0.01013
Zn9 -0.00310 -0.01023 -0.01190
Zn10 -0.00008 0.00036 0.00555
Zn11 0.00180 -0.00357 -0.00703
Zn12 0.00097 -0.00017 0.00871
Ag1 0.00309 -0.00695 0.00418
Ag2 -0.00191 0.00044 -0.00076
Ag3 0.00509 -0.00904 0.00461
Ag4 0.00574 0.00291 0.00451
Ag5 0.00025 -0.00083 -0.00053
Ag6 0.00634 0.00412 0.00569
Au1 -0.01548 0.00702 0.01636
Au2 -0.00020 0.00048 0.00009
Au3 -0.00122 -0.00021 0.00202
Tl1 -0.00255 0.01108 0.00411
Tl2 -0.01077 -0.00382 0.00746

Zn1 moved by 0.00058 0.00371 -0.01452
F1 -0.00107 0.00158 -0.00422
F2 0.00046 0.00018 0.00590
F3 -0.00192 0.00073 0.00384
F4 -0.01823 0.00806 -0.06105
F5 0.01047 0.00680 -0.00880
F6 0.00031 -0.00059 0.00272
F7 -0.00298 0.00123 0.00319
F8 -0.01034 0.00704 -0.08778
F9 0.00237 -0.00112 -0.00614
F10 0.00053 0.00067 0.00191
F11 0.00006 0.00002 0.00426
F12 0.01085 0.00579 -0.00799
F13 0.00023 -0.00151 -0.00244
F14 -0.00135 0.00113 0.00847
F15 -0.00039 -0.00102 0.00715
F16 0.00269 0.00056 -0.00392
F17 -0.00200 0.00800 -0.00614
F18 -0.00036 -0.00065 0.00331
F19 -0.00310 0.00172 0.00318
F20 0.00023 -0.00317 -0.00195
F21 0.00018 -0.00130 -0.00542
F22 -0.00032 -0.00111 0.00283
F23 0.00026 0.00002 0.00331
F24 -0.00064 -0.00199 -0.00334
F25 0.00264 -0.00057 -0.00450
F26 -0.00136 -0.00094 0.00828
F27 -0.00262 0.00073 0.00523
F28 0.00033 -0.00327 -0.00099
F29 -0.00028 -0.00177 -0.00285
F30 -0.00094 0.00127 0.00297
F31 -0.00174 0.00038 0.00383
F32 0.00082 0.00092 -0.00533
F33 0.00049 0.00172 -0.00765
F34 0.00049 -0.00051 0.00517
F35 -0.00029 0.00004 0.00383
F36 -0.00040 0.00594 -0.00677
K1 -0.00013 -0.00006 -0.00010
Zn1 -0.00341 -0.04879 0.19625
Zn2 0.00023 -0.00007 -0.00702
Zn3 0.00594 -0.00628 0.01207
Zn4 -0.00067 -0.00109 -0.00643
Zn5 0.00400 0.00916 0.01388
Zn6 0.00012 0.00023 -0.01069
Zn7 -0.00327 0.00288 0.00743
Zn8 0.00099 0.00316 -0.00643
Zn9 0.00304 0.00834 0.01462
Zn10 0.00090 0.00009 -0.01037
Zn11 -0.00234 0.00265 0.00908
Zn12 -0.00014 -0.00163 -0.00554
Ag1 -0.00344 0.00452 -0.00531
Ag2 -0.00224 0.00211 -0.00254
Ag3 -0.00076 0.00821 -0.00808
Ag4 -0.00506 -0.00048 -0.00262
Ag5 0.00008 0.00050 -0.00158
Ag6 -0.00835 -0.00413 -0.00465
Au1 0.01549 -0.00682 -0.01646
Au2 0.00090 -0.00055 -0.00078
Au3 0.00155 -0.00029 -0.00174
Tl1 0.00623 -0.00508 -0.00568
Tl2 0.00722 -0.00158 -0.00936

Zn2 moved by 0.01500 -0.00001 0.00004
F1 -0.00013 -0.00043 0.00094
F2 -0.00650 0.00175 0.00114
F3 0.00514 -0.00066 0.01324
F4 0.00109 -0.00046 -0.00013
F5 -0.00011 -0.00013 -0.00032
F6 0.04014 0.01343 -0.00594
F7 -0.00081 -0.00201 -0.00362
F8 0.00092 0.00036 -0.00134
F9 0.00020 -0.00063 -0.00154
F10 -0.00522 0.00061 -0.00090
F11 0.01265 -0.01005 -0.00050
F12 0.00059 -0.00046 -0.00012
F13 0.00042 0.00042 0.00097
F14 -0.00677 0.00200 0.00308
F15 0.00083 -0.00243 -0.00055
F16 0.00073 -0.00079 0.00143
F17 -0.00053 0.00065 0.00005
F18 -0.00217 -0.00222 0.00005
F19 0.00603 -0.00127 0.00724
F20 0.00204 0.00001 -0.00086
F21 0.00041 0.00002 -0.00124
F22 -0.00656 0.00271 -0.00283
F23 -0.00170 -0.00167 0.00048
F24 -0.00046 -0.00015 -0.00042
F25 0.00015 0.00007 0.00025
F26 -0.00142 0.00210 0.00383
F27 -0.00005 -0.00251 0.00445
F28 0.00084 -0.00006 0.00022
F29 0.00020 0.00020 0.00019
F30 0.01139 -0.00845 -0.00162
F31 0.00029 -0.00112 0.00200
F32 -0.00048 -0.00059 -0.00140
F33 0.00174 0.00024 -0.00317
F34 0.00006 0.00187 -0.00141
F35 0.04342 0.01476 -0.00125
F36 0.00019 0.00033 0.00043
K1 0.00187 0.00028 0.00367
Zn1 -0.00005 0.00004 0.00073
Zn2 -0.13407 -0.02587 -0.01046
Zn3 -0.00020 0.00042 0.00054
Zn4 0.04180 -0.01028 0.00180
Zn5 0.00074 -0.00003 0.00046
Zn6 -0.01004 0.02253 0.00011
Zn7 -0.00060 0.00025 -0.00097
Zn8 0.00762 -0.00633 0.00145
Zn9 0.00059 -0.00087 0.00129
Zn10 -0.00929 0.02298 -0.00095
Zn11 -0.00100 -0.00048 0.00083
Zn12 0.00759 -0.00874 0.00129
Ag1 -0.00062 -0.00258 0.00099
Ag2 -0.00157 0.00154 -0.00173
Ag3 0.00247 0.00004 -0.00171
Ag4 0.00068 0.00136 0.00101
Ag5 -0.00045 -0.00213 0.00084
Ag6 0.00117 0.00063 0.00458
Au1 -0.00149 0.00049 0.00059
Au2 -0.00322 0.00126 -0.00277
Au3 0.00111 0.00004 -0.00131
Tl1 0.00376 0.00320 -0.00793
Tl2 -0.00343 -0.00314 -0.00316

Zn2 moved by -0.01500 0.00001 -0.00004
F1 -0.00018 0.00001 0.00151
F2 0.00685 -0.00289 0.00379
F3 -0.00797 0.00064 -0.01080
F4 0.00157 -0.00096 -0.00064
F5 0.00018 -0.00010 -0.00038
F6 -0.04439 -0.01721 0.00645
F7 -0.00375 0.00347 0.00314
F8 0.00227 -0.00059 -0.00118
F9 -0.00031 -0.00019 -0.00116
F10 0.00608 -0.00133 -0.00225
F11 -0.01274 0.00993 0.00178
F12 0.00072 -0.00065 -0.00066
F13 -0.00042 0.00078 0.00152
F14 0.00555 -0.00063 0.00153
F15 -0.00155 0.00294 0.00503
F16 0.00189 -0.00117 -0.00032
F17 -0.00074 0.00049 -0.00036
F18 0.00216 0.00210 -0.00004
F19 -0.00990 0.00345 -0.00778
F20 0.00215 -0.00032 -0.00088
F21 -0.00037 0.00074 -0.00188
F22 0.00692 -0.00318 -0.00007
F23 0.00202 0.00216 0.00000
F24 -0.00010 -0.00012 -0.00041
F25 -0.00042 0.00003 0.00022
F26 -0.00051 -0.00216 0.00381
F27 -0.00346 0.00197 -0.00104
F28 0.00190 -0.00037 0.00023
F29 0.00022 0.00030 -0.00015
F30 -0.01289 0.00998 0.00172
F31 -0.00271 0.00203 -0.00234
F32 0.00197 -0.00100 -0.00067
F33 0.00041 0.00023 -0.00255
F34 0.00053 -0.00248 -0.00114
F35 -0.03886 -0.01300 0.00282
F36 0.00059 0.00006 -0.00114
K1 -0.00208 -0.00047 -0.00344
Zn1 -0.00063 0.00066 0.00108
Zn2 0.13426 0.02706 0.00945
Zn3 0.00022 -0.00005 0.00028
Zn4 -0.04280 0.00969 -0.00106
Zn5 0.00025 0.00025 0.00131
Zn6 0.01048 -0.02328 -0.00474
Zn7 -0.00034 -0.00029 -0.00106
Zn8 -0.00683 0.00908 0.00225
Zn9 -0.00056 -0.00082 0.00135
Zn10 0.00989 -0.02238 -0.00384
Zn11 0.00036 -0.00039 0.00117
Zn12 -0.00663 0.00706 0.00191
Ag1 0.00027 0.00011 -0.00210
Ag2 -0.00259 0.00103 -0.00156
Ag3 0.00181 -0.00079 -0.00183
Ag4 0.00005 0.00111 0.00089
Ag5 0.00081 0.00176 -0.00289
Ag6 -0.00318 -0.00067 -0.00358
Au1 0.00133 -0.00020 -0.00042
Au2 0.00408 -0.00141 0.00194
Au3 -0.00077 -0.00054 0.00159
Tl1 -0.00011 0.00275 0.00633
Tl2 -0.00007 -0.00220 0.00130

Zn2 moved by -0.00600 0.01375 0.00005
F1 -0.00037 -0.00012 0.00068
F2 0.00511 0.00097 0.00520
F3 -0.00464 0.00592 -0.00860
F4 0.00166 -0.00114 -0.00054
F5 -0.00001 -0.00011 -0.00040
F6 -0.00055 0.00932 -0.00042
F7 -0.00383 -0.00080 -0.00414
F8 0.00200 0.00060 -0.00169
F9 -0.00065 -0.00060 -0.00211
F10 0.00413 0.00152 -0.00396
F11 -0.01568 0.04199 0.00417
F12 0.00090 -0.00077 -0.00150
F13 -0.00029 0.00105 0.00179
F14 0.00353 0.00267 -0.00015
F15 -0.00313 -0.00129 -0.00218
F16 0.00165 -0.00103 -0.00045
F17 -0.00063 0.00040 -0.00040
F18 -0.00067 -0.00603 -0.00002
F19 -0.00809 0.00743 -0.00879
F20 0.00289 -0.00149 -0.00067
F21 -0.00031 0.00018 -0.00101
F22 0.00528 0.00123 0.00113
F23 -0.00043 -0.00536 0.00011
F24 -0.00018 -0.00023 -0.00038
F25 -0.00024 -0.00014 0.00084
F26 0.00063 -0.00853 0.00411
F27 -0.00458 -0.00244 0.00637
F28 0.00188 -0.00024 0.00055
F29 0.00027 0.00043 0.00003
F30 -0.01700 0.05003 0.00788
F31 -0.00413 -0.00105 0.00488
F32 0.00113 -0.00086 -0.00029
F33 0.00085 0.00113 -0.00240
F34 0.00159 -0.00862 -0.00116
F35 -0.00237 0.00947 0.00121
F36 0.00045 0.00033 -0.00007
K1 -0.00058 -0.00189 -0.00027
Zn1 -0.00075 0.00029 0.00148
Zn2 0.02931 -0.15361 0.00716
Zn3 0.00046 0.00000 0.00078
Zn4 -0.00768 -0.01035 0.00162
Zn5 0.00022 0.00066 0.00147
Zn6 0.02457 0.01890 -0.00301
Zn7 -0.00029 0.00017 -0.00086
Zn8 -0.01791 0.01649 0.00074
Zn9 -0.00021 -0.00095 0.00049
Zn10 0.02524 0.01890 -0.00429
Zn11 -0.00007 -0.00082 0.00028
Zn12 -0.01976 0.01501 0.00048
Ag1 -0.00111 0.00040 -0.00434
Ag2 -0.00206 0.00295 -0.00186
Ag3 0.00229 0.00129 -0.00170
Ag4 0.00049 0.00286 0.00131
Ag5 -0.00082 0.00159 -0.00586
Ag6 -0.00180 -0.00252 0.00007
Au1 -0.00092 0.00134 0.00251
Au2 0.00385 -0.00288 0.00123
Au3 0.00152 -0.00085 -0.00157
Tl1 0.00287 0.00052 -0.00176
Tl2 -0.00308 -0.00129 0.00829

Zn2 moved by 0.00600 -0.01375 -0.00005
F1 0.00006 -0.00028 0.00177
F2 -0.00469 -0.00195 -0.00031
F3 0.00167 -0.00613 0.01112
F4 0.00100 -0.00028 -0.00024
F5 0.00007 -0.00013 -0.00030
F6 0.00126 -0.01052 0.00028
F7 -0.00077 0.00229 0.00366
F8 0.00118 -0.00086 -0.00083
F9 0.00055 -0.00021 -0.00058
F10 -0.00319 -0.00210 0.00085
F11 0.01759 -0.04769 -0.00371
F12 0.00040 -0.00034 0.00074
F13 0.00029 0.00014 0.00070
F14 -0.00483 -0.00143 0.00471
F15 0.00246 0.00177 0.00668
F16 0.00098 -0.00093 0.00156
F17 -0.00064 0.00074 0.00009
F18 0.00062 0.00583 0.00003
F19 0.00431 -0.00509 0.00827
F20 0.00129 0.00120 -0.00105
F21 0.00034 0.00058 -0.00212
F22 -0.00500 -0.00188 -0.00399
F23 0.00078 0.00594 0.00038
F24 -0.00037 -0.00003 -0.00044
F25 -0.00003 0.00024 -0.00038
F26 -0.00256 0.00846 0.00358
F27 0.00100 0.00192 -0.00293
F28 0.00086 -0.00020 -0.00010
F29 0.00016 0.00007 0.00001
F30 0.01364 -0.04263 -0.00692
F31 0.00178 0.00195 -0.00526
F32 0.00038 -0.00071 -0.00179
F33 0.00130 -0.00067 -0.00333
F34 -0.00099 0.00802 -0.00144
F35 0.00206 -0.01015 0.00087
F36 0.00034 0.00004 -0.00067
K1 0.00036 0.00170 0.00042
Zn1 0.00008 0.00043 0.00034
Zn2 -0.02927 0.15441 -0.00813
Zn3 -0.00045 0.00038 0.00004
Zn4 0.00671 0.00975 -0.00087
Zn5 0.00076 -0.00045 0.00028
Zn6 -0.02473 -0.01959 -0.00159
Zn7 -0.00066 -0.00023 -0.00117
Zn8 0.01904 -0.01373 0.00299
Zn9 0.00024 -0.00075 0.00215
Zn10 -0.02406 -0.01838 -0.00054
Zn11 -0.00055 -0.00005 0.00173
Zn12 0.02035 -0.01668 0.00270
Ag1 0.00079 -0.00285 0.00327
Ag2 -0.00210 -0.00040 -0.00143
Ag3 0.00201 -0.00202 -0.00185
Ag4 0.00023 -0.00041 0.00060
Ag5 0.00116 -0.00197 0.00376
Ag6 -0.00021 0.00250 0.00099
Au1 0.00078 -0.00105 -0.00232
Au2 -0.00301 0.00271 -0.00207
Au3 -0.00121 0.00037 0.00184
Tl1 0.00077 0.00540 0.00028
Tl2 -0.00038 -0.00405 -0.01028

Zn2 moved by -0.00058 -0.00371 0.01452
F1 -0.00012 -0.00071 -0.00200
F2 -0.00236 0.00018 0.00718
F3 0.01027 -0.00780 0.08696
F4 0.00273 -0.00140 -0.00380
F5 -0.00009 -0.00020 -0.00308
F6 -0.00957 -0.00718 0.00849
F7 -0.00391 0.00028 0.00416
F8 0.00197 -0.00092 -0.00401
F9 -0.00036 -0.00120 -0.00474
F10 0.00165 -0.00174 0.00369
F11 0.00063 -0.00508 0.00706
F12 0.00099 -0.00089 -0.00337
F13 -0.00070 0.00068 -0.00511
F14 0.00004 -0.00084 0.00693
F15 -0.00046 -0.00158 0.00632
F16 0.00216 -0.00172 -0.00309
F17 -0.00062 0.00003 -0.00305
F18 0.00040 0.00187 0.00283
F19 0.01901 -0.01174 0.06168
F20 0.00301 -0.00110 -0.00441
F21 0.00048 0.00140 -0.00599
F22 -0.00272 0.00010 0.00313
F23 0.00049 0.00204 0.00341
F24 -0.00041 0.00014 -0.00313
F25 0.00049 0.00063 -0.00414
F26 -0.00103 0.00162 0.00766
F27 0.00015 0.00281 0.00284
F28 0.00216 -0.00035 -0.00364
F29 0.00059 0.00086 -0.00334
F30 0.00035 -0.00630 0.00619
F31 -0.00047 0.00368 0.00112
F32 0.00086 0.00044 -0.00595
F33 0.00182 -0.00026 -0.00903
F34 -0.00013 0.00160 0.00260
F35 -0.00932 -0.00636 0.00845
F36 0.00038 0.00021 -0.00403
K1 0.00371 0.00164 0.00272
Zn1 -0.00039 0.00100 0.00757
Zn2 0.00288 0.05098 -0.19587
Zn3 0.00008 0.00088 0.00720
Zn4 -0.00620 0.00601 -0.01101
Zn5 -0.00003 0.00015 0.00895
Zn6 -0.00270 -0.00900 -0.01577
Zn7 0.00008 0.00067 0.00589
Zn8 0.00239 -0.00141 -0.00634
Zn9 -0.00003 -0.00139 0.00959
Zn10 -0.00292 -0.00871 -0.01483
Zn11 -0.00078 -0.00208 0.00931
Zn12 0.00288 -0.00370 -0.00698
Ag1 0.00303 -0.00754 0.00403
Ag2 -0.00207 0.00043 -0.00171
Ag3 0.00222 -0.00100 -0.00113
Ag4 0.00035 0.00094 0.00125
Ag5 0.00288 -0.00848 0.00544
Ag6 0.00621 0.00395 0.00569
Au1 -0.00029 0.00054 0.00027
Au2 -0.01587 0.00848 0.01696
Au3 -0.00121 -0.00034 0.00189
Tl1 -0.00684 0.00183 0.00770
Tl2 -0.00581 0.00498 0.00440

Zn2 moved by 0.00058 0.00371 -0.01452
F1 -0.00019 0.00029 0.00445
F2 0.00272 -0.00122 -0.00241
F3 -0.01507 0.00818 -0.09459
F4 -0.00006 -0.00002 0.00303
F5 0.00015 -0.00002 0.00238
F6 0.00986 0.00586 -0.00881
F7 -0.00069 0.00120 -0.00451
F8 0.00121 0.00069 0.00147
F9 0.00025 0.00038 0.00203
F10 -0.00078 0.00112 -0.00671
F11 -0.00056 0.00541 -0.00582
F12 0.00032 -0.00023 0.00259
F13 0.00069 0.00052 0.00756
F14 -0.00125 0.00211 -0.00244
F15 -0.00025 0.00208 -0.00194
F16 0.00043 -0.00023 0.00421
F17 -0.00065 0.00110 0.00274
F18 -0.00043 -0.00203 -0.00281
F19 -0.02122 0.01315 -0.05509
F20 0.00117 0.00081 0.00267
F21 -0.00045 -0.00065 0.00285
F22 0.00305 -0.00070 -0.00587
F23 -0.00016 -0.00152 -0.00293
F24 -0.00015 -0.00041 0.00231
F25 -0.00075 -0.00052 0.00461
F26 -0.00089 -0.00168 -0.00007
F27 -0.00372 -0.00336 0.00048
F28 0.00060 -0.00008 0.00408
F29 -0.00016 -0.00036 0.00337
F30 -0.00203 0.00745 -0.00600
F31 -0.00191 -0.00274 -0.00137
F32 0.00063 -0.00204 0.00387
F33 0.00032 0.00074 0.00332
F34 0.00071 -0.00220 -0.00509
F35 0.00937 0.00575 -0.00617
F36 0.00041 0.00018 0.00330
K1 -0.00386 -0.00181 -0.00255
Zn1 -0.00028 -0.00029 -0.00575
Zn2 -0.00219 -0.04971 0.19762
Zn3 -0.00006 -0.00052 -0.00638
Zn4 0.00522 -0.00661 0.01175
Zn5 0.00101 0.00007 -0.00716
Zn6 0.00301 0.00859 0.01108
Zn7 -0.00102 -0.00070 -0.00790
Zn8 -0.00159 0.00434 0.01002
Zn9 0.00005 -0.00030 -0.00695
Zn10 0.00365 0.00898 0.01009
Zn11 0.00014 0.00120 -0.00729
Zn12 -0.00194 0.00185 0.01019
Ag1 -0.00329 0.00498 -0.00510
Ag2 -0.00210 0.00213 -0.00153
Ag3 0.00208 0.00027 -0.00238
Ag4 0.00038 0.00150 0.00061
Ag5 -0.00258 0.00824 -0.00758
Ag6 -0.00833 -0.00404 -0.00470
Au1 0.00015 -0.00026 -0.00013
Au2 0.01642 -0.00848 -0.01739
Au3 0.00154 -0.00015 -0.00164
Tl1 0.01063 0.00412 -0.00928
Tl2 0.00238 -0.01041 -0.00629

Zn3 moved by 0.01500 -0.00001 0.00004
F1 0.00855 0.01085 0.01000
F2 0.00007 -0.00023 0.00271
F3 -0.00093 -0.00028 0.00086
F4 -0.00435 -0.00093 0.00069
F5 0.03714 -0.01529 0.00546
F6 0.00040 -0.00066 -0.00001
F7 -0.00144 0.00073 -0.00094
F8 -0.00440 -0.00165 -0.00050
F9 0.01196 0.00862 -0.01175
F10 0.00053 -0.00003 -0.00123
F11 0.00029 -0.00012 -0.00020
F12 0.03323 -0.01268 0.00375
F13 -0.00121 -0.00226 0.00104
F14 -0.00132 0.00045 0.00246
F15 0.00117 0.00007 0.00329
F16 -0.00006 0.00121 0.00417
F17 -0.01032 -0.00086 0.00015
F18 -0.00004 0.00001 -0.00011
F19 -0.00149 0.00057 -0.00041
F20 0.00110 0.00229 -0.00403
F21 -0.00118 -0.00218 -0.00161
F22 -0.00008 -0.00047 -0.00159
F23 0.00041 0.00032 0.00032
F24 0.00322 0.00133 -0.00046
F25 0.01446 0.01460 -0.01511
F26 -0.00134 0.00044 0.00339
F27 -0.00195 -0.00055 0.00173
F28 0.00051 0.00113 -0.00313
F29 0.00411 0.00211 0.00004
F30 -0.00103 0.00058 -0.00020
F31 -0.00030 0.00013 0.00037
F32 0.00035 0.00170 0.00267
F33 0.01075 0.00901 0.00504
F34 -0.00049 -0.00007 -0.00092
F35 -0.00001 -0.00041 0.00093
F36 -0.00983 -0.00091 -0.00019
K1 -0.00053 0.00015 0.00063
Zn1 0.04160 0.01084 -0.00090
Zn2 -0.00010 0.00090 -0.00019
Zn3 -0.15061 -0.02381 -0.00069
Zn4 -0.00035 -0.00047 0.00018
Zn5 0.00732 -0.01729 -0.00081
Zn6 -0.00062 -0.00030 -0.00279
Zn7 0.00229 0.01708 0.00055
Zn8 0.00125 0.00156 0.00209
Zn9 0.00752 -0.01922 -0.00071
Zn10 0.00024 0.00030 -0.00196
Zn11 0.00167 0.01707 0.00319
Zn12 0.00050 -0.00130 0.00147
Ag1 0.00224 0.00002 -0.00251
Ag2 -0.00302 0.00131 -0.00232
Ag3 0.00408 0.00083 -0.00303
Ag4 -0.00065 -0.00114 -0.00433
Ag5 -0.00045 -0.00007 -0.00045
Ag6 -0.00168 -0.00160 -0.00406
Au1 0.00226 -0.00042 0.00182
Au2 0.00154 -0.00046 -0.00105
Au3 -0.00177 -0.00007 0.00136
Tl1 0.00409 0.00357 -0.00013
Tl2 -0.00337 -0.00407 0.00795

Zn3 moved by -0.01500 0.00001 -0.00004
F1 -0.00856 -0.01129 -0.00753
F2 0.00028 -0.00082 0.00214
F3 -0.00217 0.00027 0.00122
F4 0.00699 -0.00050 -0.00136
F5 -0.04182 0.01766 -0.00672
F6 -0.00003 -0.00069 -0.00007
F7 -0.00316 0.00075 0.00050
F8 0.00758 0.00142 -0.00214
F9 -0.01195 -0.00987 0.00947
F10 0.00035 -0.00061 -0.00187
F11 -0.00017 0.00022 0.00149
F12 -0.02797 0.00953 -0.00392
F13 0.00120 0.00345 0.00144
F14 0.00010 0.00084 0.00209
F15 -0.00186 0.00044 0.00118
F16 0.00269 -0.00316 -0.00301
F17 0.00901 0.00209 -0.00046
F18 0.00002 -0.00017 0.00012
F19 -0.00212 0.00157 0.00000
F20 0.00308 -0.00256 0.00225
F21 0.00121 0.00294 -0.00151
F22 0.00045 -0.00012 -0.00125
F23 -0.00008 0.00021 0.00016
F24 -0.00371 -0.00163 -0.00036
F25 -0.01465 -0.01372 0.01480
F26 -0.00059 -0.00049 0.00425
F27 -0.00160 0.00001 0.00165
F28 0.00224 -0.00157 0.00360
F29 -0.00374 -0.00159 -0.00001
F30 -0.00070 0.00082 0.00031
F31 -0.00209 0.00079 -0.00069
F32 0.00115 -0.00332 -0.00479
F33 -0.00878 -0.00835 -0.01060
F34 0.00109 -0.00054 -0.00163
F35 0.00002 -0.00016 0.00112
F36 0.01063 0.00120 -0.00055
K1 0.00033 -0.00032 -0.00043
Zn1 -0.04227 -0.01012 0.00272
Zn2 0.00033 0.00009 -0.00056
Zn3 0.15117 0.02310 0.00160
Zn4 -0.00064 -0.00012 0.00057
Zn5 -0.00632 0.01728 0.00257
Zn6 0.00084 -0.00032 -0.00182
Zn7 -0.00305 -0.01706 -0.00259
Zn8 -0.00036 0.00131 0.00162
Zn9 -0.00751 0.01773 0.00336
Zn10 0.00059 0.00015 -0.00284
Zn11 -0.00246 -0.01798 -0.00117
Zn12 0.00033 -0.00049 0.00172
Ag1 -0.00258 -0.00250 0.00142
Ag2 -0.00116 0.00126 -0.00096
Ag3 0.00024 -0.00159 -0.00050
Ag4 0.00130 0.00359 0.00625
Ag5 0.00080 -0.00028 -0.00164
Ag6 -0.00032 0.00155 0.00506
Au1 -0.00236 0.00069 -0.00166
Au2 -0.00081 0.00037 0.00032
Au3 0.00213 -0.00044 -0.00109
Tl1 -0.00043 0.00239 -0.00139
Tl2 -0.00017 -0.00130 -0.00983

Zn3 moved by -0.00600 0.01375 0.00005
F1 0.00561 0.03458 0.02749
F2 0.00016 -0.00101 0.00142
F3 -0.00256 0.00132 -0.00054
F4 0.00307 0.00189 -0.00039
F5 -0.03262 0.02125 -0.00536
F6 0.00014 -0.00063 0.00013
F7 -0.00299 0.00110 -0.00132
F8 0.00505 0.00378 -0.00192
F9 0.00465 0.02052 -0.01458
F10 0.00067 -0.00070 -0.00264
F11 -0.00016 0.00042 0.00180
F12 -0.02044 0.01560 -0.00318
F13 -0.00243 -0.00571 0.00089
F14 0.00004 0.00155 0.00267
F15 -0.00072 0.00083 0.00375
F16 0.00480 -0.00392 -0.00378
F17 -0.00042 0.00121 -0.00076
F18 -0.00002 0.00024 0.00034
F19 -0.00209 0.00068 0.00000
F20 0.00305 -0.00307 0.00259
F21 -0.00264 -0.00568 -0.00177
F22 0.00064 -0.00083 -0.00085
F23 0.00019 0.00023 0.00035
F24 0.00234 -0.00910 -0.00004
F25 0.00729 0.02058 -0.01237
F26 -0.00087 -0.00071 0.00436
F27 -0.00185 -0.00132 0.00188
F28 0.00209 -0.00221 0.00293
F29 0.00216 -0.00854 0.00043
F30 -0.00093 0.00040 -0.00012
F31 -0.00134 0.00093 0.00105
F32 0.00259 -0.00420 -0.00452
F33 0.00479 0.02579 0.01608
F34 0.00012 0.00024 -0.00091
F35 -0.00004 -0.00055 0.00051
F36 0.00151 0.00056 -0.00142
K1 -0.00019 0.00295 0.00271
Zn1 -0.02605 -0.01763 0.00380
Zn2 0.00042 0.00024 0.00023
Zn3 0.03914 -0.17438 -0.00853
Zn4 -0.00068 -0.00006 0.00086
Zn5 -0.00939 0.01914 0.00164
Zn6 0.00040 -0.00068 -0.00405
Zn7 0.01515 0.02497 -0.00273
Zn8 0.00011 0.00117 0.00087
Zn9 -0.01034 0.01931 0.00258
Zn10 0.00067 0.00048 -0.00184
Zn11 0.01430 0.02375 -0.00071
Zn12 0.00016 -0.00052 0.00203
Ag1 0.00122 -0.00057 -0.00318
Ag2 -0.00268 0.00366 -0.00300
Ag3 0.00339 0.00019 -0.00376
Ag4 -0.00143 -0.00379 0.00482
Ag5 0.00001 0.00301 0.00110
Ag6 -0.00259 -0.00396 0.00440
Au1 0.00150 -0.00117 0.00060
Au2 -0.00159 0.00121 0.00113
Au3 -0.00045 0.00043 -0.00338
Tl1 0.00286 0.00332 0.00183
Tl2 -0.00282 -0.00660 -0.00959

Zn3 moved by 0.00600 -0.01375 -0.00005
F1 -0.00692 -0.03659 -0.02708
F2 0.00019 -0.00004 0.00344
F3 -0.00054 -0.00133 0.00261
F4 -0.00040 -0.00333 -0.00036
F5 0.02926 -0.02043 0.00430
F6 0.00023 -0.00071 -0.00021
F7 -0.00161 0.00037 0.00087
F8 -0.00187 -0.00402 -0.00063
F9 -0.00546 -0.02196 0.01288
F10 0.00021 0.00006 -0.00045
F11 0.00028 -0.00031 -0.00051
F12 0.02445 -0.01750 0.00280
F13 0.00243 0.00692 0.00160
F14 -0.00126 -0.00026 0.00189
F15 0.00003 -0.00033 0.00072
F16 -0.00220 0.00196 0.00496
F17 -0.00088 -0.00009 0.00045
F18 -0.00001 -0.00040 -0.00033
F19 -0.00153 0.00145 -0.00041
F20 0.00112 0.00278 -0.00437
F21 0.00267 0.00644 -0.00137
F22 -0.00027 0.00024 -0.00198
F23 0.00014 0.00030 0.00013
F24 -0.00287 0.00889 -0.00079
F25 -0.00685 -0.02015 0.01209
F26 -0.00106 0.00065 0.00328
F27 -0.00170 0.00078 0.00150
F28 0.00066 0.00179 -0.00246
F29 -0.00175 0.00899 -0.00039
F30 -0.00081 0.00099 0.00023
F31 -0.00106 -0.00002 -0.00137
F32 -0.00107 0.00260 0.00239
F33 -0.00184 -0.02422 -0.02029
F34 0.00047 -0.00085 -0.00166
F35 0.00005 -0.00001 0.00154
F36 -0.00070 -0.00016 0.00070
K1 -0.00001 -0.00313 -0.00255
Zn1 0.02539 0.01835 -0.00199
Zn2 -0.00019 0.00076 -0.00098
Zn3 -0.03815 0.17525 0.00959
Zn4 -0.00031 -0.00054 -0.00011
Zn5 0.01054 -0.01901 0.00014
Zn6 -0.00017 0.00006 -0.00057
Zn7 -0.01631 -0.02509 0.00071
Zn8 0.00078 0.00170 0.00285
Zn9 0.01020 -0.02093 0.00006
Zn10 0.00015 -0.00002 -0.00296
Zn11 -0.01472 -0.02456 0.00269
Zn12 0.00068 -0.00126 0.00117
Ag1 -0.00155 -0.00194 0.00210
Ag2 -0.00149 -0.00109 -0.00027
Ag3 0.00092 -0.00092 0.00022
Ag4 0.00213 0.00629 -0.00288
Ag5 0.00034 -0.00335 -0.00317
Ag6 0.00054 0.00388 -0.00340
Au1 -0.00163 0.00145 -0.00041
Au2 0.00232 -0.00130 -0.00186
Au3 0.00080 -0.00094 0.00364
Tl1 0.00081 0.00262 -0.00337
Tl2 -0.00067 0.00126 0.00768

Zn3 moved by -0.00058 -0.00371 0.01452
F1 0.00284 0.01661 0.03211
F2 0.00016 -0.00101 -0.00093
F3 -0.00252 -0.00101 -0.00278
F4 0.00324 -0.00175 0.00250
F5 0.00607 -0.00481 0.00615
F6 0.00040 -0.00054 -0.00282
F7 -0.00278 0.00016 -0.00404
F8 0.00330 -0.00175 0.00218
F9 -0.01323 -0.02476 0.03616
F10 0.00069 -0.00122 -0.00512
F11 0.00027 0.00012 -0.00327
F12 0.00602 -0.00508 0.00666
F13 0.00058 0.00313 0.00437
F14 -0.00083 0.00033 -0.00185
F15 -0.00039 0.00103 -0.00276
F16 0.00227 -0.00214 0.00399
F17 -0.00031 0.00073 0.00426
F18 0.00007 0.00013 -0.00277
F19 -0.00137 0.00123 -0.00319
F20 0.00154 0.00106 0.00143
F21 0.00069 0.00253 0.00137
F22 0.00000 0.00008 -0.00524
F23 0.00025 0.00049 -0.00276
F24 -0.00119 0.00200 0.00408
F25 -0.01640 -0.02325 0.03589
F26 -0.00119 0.00103 -0.00019
F27 -0.00166 0.00017 -0.00135
F28 0.00072 0.00071 0.00269
F29 -0.00084 0.00257 0.00389
F30 -0.00091 0.00028 -0.00243
F31 -0.00144 0.00106 -0.00477
F32 0.00161 -0.00148 0.00260
F33 0.00417 0.01164 0.02323
F34 0.00102 -0.00020 -0.00610
F35 -0.00007 -0.00059 -0.00140
F36 0.00076 0.00024 0.00440
K1 -0.00023 0.00139 0.00154
Zn1 0.00222 0.00576 -0.01068
Zn2 0.00018 0.00093 0.00635
Zn3 0.01063 0.04174 -0.13257
Zn4 -0.00061 0.00009 0.00666
Zn5 0.00201 -0.00378 -0.00776
Zn6 -0.00009 -0.00090 0.00639
Zn7 -0.00320 -0.00934 -0.02620
Zn8 0.00070 0.00061 0.00902
Zn9 0.00129 -0.00474 -0.00715
Zn10 0.00042 0.00034 0.00454
Zn11 -0.00247 -0.01042 -0.02343
Zn12 0.00032 -0.00058 0.00820
Ag1 -0.00350 -0.00360 0.00390
Ag2 -0.00122 -0.00084 0.00057
Ag3 -0.00032 -0.00217 0.00094
Ag4 -0.00458 0.00528 0.01188
Ag5 -0.00020 0.00106 0.00041
Ag6 -0.00487 0.00332 0.00723
Au1 0.00084 0.00000 0.00252
Au2 0.00002 0.00006 0.00015
Au3 0.00266 -0.00159 0.00304
Tl1 0.00301 0.00430 0.00014
Tl2 0.00542 -0.00463 0.01017

Zn3 moved by 0.00058 0.00371 -0.01452
F1 -0.00353 -0.01828 -0.02998
F2 0.00018 -0.00005 0.00579
F3 -0.00060 0.00099 0.00486
F4 -0.00060 0.00033 -0.00335
F5 -0.00585 0.00447 -0.00664
F6 -0.00002 -0.00082 0.00274
F7 -0.00179 0.00132 0.00360
F8 -0.00010 0.00150 -0.00461
F9 0.01147 0.02085 -0.03641
F10 0.00018 0.00059 0.00203
F11 -0.00015 -0.00002 0.00456
F12 -0.00471 0.00400 -0.00760
F13 -0.00059 -0.00196 -0.00192
F14 -0.00039 0.00095 0.00640
F15 -0.00031 -0.00051 0.00722
F16 0.00037 0.00018 -0.00294
F17 -0.00093 0.00037 -0.00456
F18 -0.00009 -0.00029 0.00279
F19 -0.00224 0.00090 0.00277
F20 0.00264 -0.00135 -0.00311
F21 -0.00064 -0.00174 -0.00448
F22 0.00038 -0.00067 0.00240
F23 0.00008 0.00005 0.00324
F24 0.00063 -0.00228 -0.00488
F25 0.01824 0.02642 -0.03783
F26 -0.00074 -0.00107 0.00783
F27 -0.00188 -0.00070 0.00475
F28 0.00204 -0.00114 -0.00230
F29 0.00128 -0.00206 -0.00388
F30 -0.00082 0.00112 0.00253
F31 -0.00094 -0.00016 0.00446
F32 -0.00011 -0.00011 -0.00462
F33 -0.00164 -0.01008 -0.02857
F34 -0.00044 -0.00041 0.00355
F35 0.00008 0.00003 0.00345
F36 -0.00001 0.00018 -0.00513
K1 0.00003 -0.00158 -0.00133
Zn1 -0.00288 -0.00504 0.01249
Zn2 0.00005 0.00008 -0.00709
Zn3 -0.01134 -0.04105 0.13330
Zn4 -0.00038 -0.00067 -0.00591
Zn5 -0.00106 0.00411 0.00953
Zn6 0.00032 0.00028 -0.01101
Zn7 0.00228 0.00937 0.02402
Zn8 0.00020 0.00225 -0.00530
Zn9 -0.00122 0.00292 0.00980
Zn10 0.00039 0.00011 -0.00935
Zn11 0.00181 0.00948 0.02557
Zn12 0.00052 -0.00121 -0.00502
Ag1 0.00321 0.00113 -0.00499
Ag2 -0.00293 0.00339 -0.00386
Ag3 0.00459 0.00142 -0.00449
Ag4 0.00537 -0.00290 -0.01008
Ag5 0.00053 -0.00139 -0.00252
Ag6 0.00276 -0.00332 -0.00619
Au1 -0.00098 0.00030 -0.00232
Au2 0.00069 -0.00014 -0.00084
Au3 -0.00236 0.00110 -0.00276
Tl1 0.00068 0.00164 -0.00173
Tl2 -0.00876 -0.00077 -0.01204

Zn4 moved by 0.01500 -0.00001 0.00004
F1 -0.00006 0.00016 0.00152
F2 0.01228 0.00885 -0.00810
F3 -0.00759 -0.00153 0.00183
F4 0.00157 -0.00118 -0.00068
F5 0.00023 -0.00010 -0.00033
F6 0.04455 -0.01935 0.00719
F7 -0.00308 0.00319 0.00358
F8 0.00222 -0.00037 -0.00156
F9 -0.00017 -0.00013 -0.00113
F10 0.00897 0.00751 0.00489
F11 -0.01028 -0.00092 0.00081
F12 0.00065 -0.00071 -0.00054
F13 -0.00064 0.00090 0.00129
F14 0.00960 0.00980 0.01058
F15 -0.00071 0.00274 0.00589
F16 0.00192 -0.00105 -0.00031
F17 -0.00080 0.00045 -0.00044
F18 0.00416 0.00159 0.00002
F19 -0.00750 0.00080 0.00087
F20 0.00187 -0.00044 -0.00085
F21 -0.00037 0.00087 -0.00211
F22 0.01490 0.01036 -0.01581
F23 0.00357 0.00173 0.00004
F24 -0.00005 -0.00008 -0.00033
F25 -0.00035 -0.00005 0.00013
F26 -0.00215 -0.00260 0.00376
F27 -0.00271 0.00207 -0.00153
F28 0.00220 -0.00045 0.00076
F29 0.00020 0.00037 -0.00012
F30 -0.01073 -0.00066 0.00035
F31 -0.00208 0.00200 -0.00334
F32 0.00219 -0.00094 -0.00004
F33 0.00035 0.00005 -0.00271
F34 -0.00110 -0.00332 -0.00120
F35 0.02944 -0.01092 0.00331
F36 0.00062 0.00004 -0.00124
K1 -0.00109 -0.00185 -0.00593
Zn1 -0.00054 0.00076 0.00120
Zn2 0.04244 0.01112 -0.00189
Zn3 0.00015 0.00004 0.00027
Zn4 -0.15622 -0.01815 0.00153
Zn5 0.00032 0.00016 0.00142
Zn6 0.00757 -0.01900 -0.00456
Zn7 -0.00041 -0.00037 -0.00098
Zn8 0.00299 0.01981 0.00435
Zn9 -0.00068 -0.00087 0.00087
Zn10 0.00717 -0.01740 -0.00375
Zn11 0.00043 -0.00039 0.00133
Zn12 0.00313 0.01598 0.00321
Ag1 0.00219 0.00010 -0.00242
Ag2 -0.00323 0.00171 -0.00247
Ag3 0.00150 -0.00026 -0.00113
Ag4 -0.00008 0.00193 0.00179
Ag5 0.00200 0.00103 -0.00222
Ag6 -0.00181 -0.00166 -0.00403
Au1 0.00106 -0.00014 -0.00060
Au2 0.00248 -0.00068 0.00126
Au3 -0.00173 -0.00001 0.00113
Tl1 0.00062 0.00156 0.00744
Tl2 0.00059 -0.00208 -0.00026

Zn4 moved by -0.01500 0.00001 -0.00004
F1 -0.00025 -0.00058 0.00094
F2 -0.01204 -0.00944 0.01252
F3 0.00448 0.00152 0.00035
F4 0.00110 -0.00025 -0.00009
F5 -0.00017 -0.00013 -0.00037
F6 -0.03925 0.01530 -0.00664
F7 -0.00152 -0.00174 -0.00406
F8 0.00095 0.00013 -0.00099
F9 0.00007 -0.00068 -0.00157
F10 -0.00832 -0.00805 -0.00797
F11 0.01038 0.00112 0.00051
F12 0.00066 -0.00041 -0.00024
F13 0.00063 0.00029 0.00118
F14 -0.01063 -0.00869 -0.00618
F15 0.00001 -0.00222 -0.00139
F16 0.00072 -0.00092 0.00143
F17 -0.00047 0.00069 0.00012
F18 -0.00413 -0.00178 0.00000
F19 0.00393 0.00134 -0.00137
F20 0.00231 0.00016 -0.00089
F21 0.00041 -0.00012 -0.00101
F22 -0.01464 -0.01171 0.01373
F23 -0.00330 -0.00117 0.00044
F24 -0.00051 -0.00019 -0.00049
F25 0.00008 0.00016 0.00034
F26 0.00022 0.00255 0.00388
F27 -0.00084 -0.00263 0.00495
F28 0.00056 0.00002 -0.00030
F29 0.00023 0.00014 0.00015
F30 0.00903 0.00195 -0.00025
F31 -0.00031 -0.00107 0.00300
F32 -0.00070 -0.00066 -0.00204
F33 0.00179 0.00042 -0.00299
F34 0.00169 0.00272 -0.00136
F35 -0.03349 0.01249 -0.00171
F36 0.00016 0.00034 0.00052
K1 0.00097 0.00165 0.00610
Zn1 -0.00013 -0.00005 0.00062
Zn2 -0.04221 -0.01014 0.00114
Zn3 -0.00014 0.00032 0.00054
Zn4 0.15454 0.01858 -0.00111
Zn5 0.00066 0.00006 0.00035
Zn6 -0.00732 0.01818 -0.00007
Zn7 -0.00053 0.00033 -0.00104
Zn8 -0.00194 -0.01691 -0.00064
Zn9 0.00071 -0.00083 0.00177
Zn10 -0.00637 0.01807 -0.00104
Zn11 -0.00106 -0.00048 0.00067
Zn12 -0.00247 -0.01781 -0.00001
Ag1 -0.00246 -0.00260 0.00131
Ag2 -0.00091 0.00083 -0.00079
Ag3 0.00278 -0.00046 -0.00239
Ag4 0.00082 0.00049 0.00007
Ag5 -0.00170 -0.00134 0.00013
Ag6 -0.00033 0.00162 0.00506
Au1 -0.00122 0.00044 0.00078
Au2 -0.00181 0.00062 -0.00196
Au3 0.00204 -0.00047 -0.00088
Tl1 0.00316 0.00436 -0.00903
Tl2 -0.00401 -0.00332 -0.00168

Zn4 moved by -0.00600 0.01375 0.00005
F1 0.00014 -0.00039 0.00026
F2 0.00564 0.02038 -0.01099
F3 0.00189 0.00387 0.00036
F4 0.00084 -0.00108 -0.00020
F5 -0.00003 -0.00008 -0.00018
F6 -0.03077 0.02027 -0.00531
F7 0.00116 -0.00255 -0.00453
F8 0.00055 0.00118 -0.00291
F9 -0.00009 -0.00089 -0.00236
F10 0.00318 0.02726 0.02037
F11 0.00094 0.00036 -0.00044
F12 0.00064 -0.00084 -0.00096
F13 0.00004 0.00123 0.00137
F14 0.00287 0.02578 0.02033
F15 0.00157 -0.00322 -0.00124
F16 0.00067 -0.00047 -0.00057
F17 -0.00072 0.00025 -0.00035
F18 0.00205 -0.00900 0.00033
F19 -0.00011 0.00389 0.00001
F20 0.00197 -0.00120 -0.00063
F21 0.00010 -0.00030 -0.00104
F22 0.00598 0.01861 -0.01365
F23 0.00264 -0.00857 0.00088
F24 -0.00024 -0.00013 -0.00032
F25 0.00034 -0.00040 0.00083
F26 -0.00359 -0.00607 0.00363
F27 -0.00074 -0.00309 0.00513
F28 0.00128 0.00020 0.00165
F29 0.00024 0.00060 0.00035
F30 -0.00036 0.00129 -0.00061
F31 -0.00015 -0.00197 0.00257
F32 0.00038 -0.00018 0.00046
F33 0.00173 0.00112 -0.00245
F34 -0.00233 -0.00690 -0.00146
F35 -0.02480 0.01757 -0.00107
F36 0.00014 0.00055 0.00078
K1 -0.00138 -0.00398 0.00504
Zn1 -0.00001 0.00013 0.00157
Zn2 -0.02597 -0.01780 0.00219
Zn3 -0.00021 0.00040 0.00089
Zn4 0.04423 -0.17049 -0.00651
Zn5 0.00073 0.00033 0.00146
Zn6 -0.01027 0.01989 -0.00081
Zn7 -0.00068 0.00043 -0.00059
Zn8 0.01526 0.02622 0.00086
Zn9 0.00027 -0.00127 -0.00048
Zn10 -0.00956 0.01991 -0.00195
Zn11 -0.00064 -0.00075 0.00005
Zn12 0.01619 0.02398 -0.00015
Ag1 0.00136 0.00001 -0.00304
Ag2 -0.00281 0.00418 -0.00379
Ag3 0.00200 0.00274 0.00023
Ag4 0.00015 0.00528 0.00408
Ag5 0.00130 0.00032 -0.00298
Ag6 -0.00262 -0.00401 0.00438
Au1 -0.00198 0.00121 0.00151
Au2 0.00207 -0.00134 0.00002
Au3 -0.00076 0.00056 -0.00320
Tl1 0.00101 -0.00084 -0.00843
Tl2 -0.00076 -0.00220 0.00164

Zn4 moved by 0.00600 -0.01375 -0.00005
F1 -0.00046 -0.00003 0.00219
F2 -0.00460 -0.02081 0.01488
F3 -0.00498 -0.00388 0.00173
F4 0.00183 -0.00035 -0.00056
F5 0.00009 -0.00015 -0.00052
F6 0.03470 -0.02268 0.00564
F7 -0.00572 0.00401 0.00403
F8 0.00263 -0.00142 0.00037
F9 -0.00001 0.00007 -0.00033
F10 -0.00147 -0.02642 -0.02170
F11 -0.00085 -0.00027 0.00174
F12 0.00067 -0.00027 0.00019
F13 -0.00004 -0.00004 0.00111
F14 -0.00491 -0.02554 -0.01727
F15 -0.00228 0.00373 0.00575
F16 0.00196 -0.00150 0.00170
F17 -0.00055 0.00088 0.00004
F18 -0.00205 0.00890 -0.00032
F19 -0.00350 -0.00175 -0.00044
F20 0.00221 0.00091 -0.00111
F21 -0.00007 0.00106 -0.00209
F22 -0.00633 -0.01959 0.01155
F23 -0.00233 0.00904 -0.00038
F24 -0.00032 -0.00014 -0.00050
F25 -0.00061 0.00050 -0.00036
F26 0.00166 0.00601 0.00403
F27 -0.00279 0.00256 -0.00171
F28 0.00148 -0.00063 -0.00119
F29 0.00018 -0.00010 -0.00032
F30 -0.00134 0.00011 0.00071
F31 -0.00224 0.00287 -0.00291
F32 0.00111 -0.00141 -0.00254
F33 0.00042 -0.00065 -0.00326
F34 0.00292 0.00628 -0.00112
F35 0.02199 -0.01728 0.00282
F36 0.00064 -0.00017 -0.00151
K1 0.00122 0.00375 -0.00489
Zn1 -0.00066 0.00058 0.00025
Zn2 0.02619 0.01878 -0.00294
Zn3 0.00023 -0.00004 -0.00007
Zn4 -0.04600 0.16948 0.00711
Zn5 0.00026 -0.00012 0.00030
Zn6 0.01066 -0.02058 -0.00380
Zn7 -0.00026 -0.00048 -0.00144
Zn8 -0.01457 -0.02341 0.00288
Zn9 -0.00025 -0.00042 0.00313
Zn10 0.01023 -0.01937 -0.00286
Zn11 0.00001 -0.00012 0.00195
Zn12 -0.01514 -0.02568 0.00333
Ag1 -0.00164 -0.00249 0.00192
Ag2 -0.00133 -0.00164 0.00049
Ag3 0.00227 -0.00346 -0.00378
Ag4 0.00060 -0.00285 -0.00219
Ag5 -0.00098 -0.00065 0.00090
Ag6 0.00053 0.00400 -0.00335
Au1 0.00182 -0.00091 -0.00132
Au2 -0.00138 0.00126 -0.00075
Au3 0.00107 -0.00104 0.00347
Tl1 0.00272 0.00673 0.00689
Tl2 -0.00267 -0.00317 -0.00356

Zn4 moved by -0.00058 -0.00371 0.01452
F1 0.00022 -0.00081 -0.00238
F2 -0.01142 -0.02104 0.03638
F3 0.00023 -0.00160 0.00473
F4 0.00167 -0.00067 -0.00342
F5 0.00024 -0.00001 -0.00310
F6 0.00636 -0.00538 0.00635
F7 -0.00153 0.00031 0.00282
F8 0.00063 -0.00116 -0.00503
F9 -0.00007 -0.00096 -0.00459
F10 0.00101 0.00963 0.02479
F11 0.00066 0.00013 0.00546
F12 0.00058 -0.00082 -0.00286
F13 0.00040 0.00070 -0.00312
F14 0.00260 0.01168 0.02962
F15 0.00050 -0.00048 0.00586
F16 0.00137 -0.00139 -0.00306
F17 -0.00069 0.00025 -0.00259
F18 -0.00135 0.00245 0.00395
F19 -0.00027 -0.00009 0.00200
F20 0.00230 0.00036 -0.00388
F21 -0.00017 0.00155 -0.00541
F22 -0.01618 -0.02097 0.03674
F23 -0.00094 0.00264 0.00492
F24 -0.00025 0.00010 -0.00303
F25 -0.00030 0.00024 -0.00362
F26 -0.00021 0.00217 0.00684
F27 -0.00231 0.00085 0.00415
F28 0.00147 -0.00001 -0.00438
F29 0.00029 0.00041 -0.00270
F30 -0.00071 0.00083 0.00429
F31 -0.00187 0.00126 0.00222
F32 0.00074 -0.00013 -0.00592
F33 0.00086 -0.00009 -0.00697
F34 0.00079 0.00218 0.00177
F35 0.00496 -0.00481 0.00828
F36 0.00061 0.00020 -0.00423
K1 -0.00490 0.00369 0.01102
Zn1 -0.00023 0.00081 0.00762
Zn2 0.00236 0.00586 -0.01168
Zn3 -0.00015 0.00054 0.00668
Zn4 0.01211 0.04237 -0.12735
Zn5 0.00050 0.00008 0.00759
Zn6 0.00148 -0.00435 -0.01090
Zn7 -0.00062 0.00010 0.00518
Zn8 -0.00192 -0.00886 -0.02366
Zn9 -0.00019 -0.00134 0.00979
Zn10 0.00195 -0.00338 -0.01073
Zn11 0.00000 -0.00105 0.00797
Zn12 -0.00209 -0.00977 -0.02325
Ag1 -0.00331 -0.00357 0.00374
Ag2 -0.00097 -0.00163 0.00028
Ag3 0.00175 0.00085 -0.00040
Ag4 -0.00006 0.00289 0.00312
Ag5 -0.00217 -0.00187 0.00155
Ag6 -0.00495 0.00333 0.00729
Au1 -0.00031 0.00015 0.00055
Au2 0.00111 -0.00014 0.00214
Au3 0.00259 -0.00157 0.00315
Tl1 0.00836 0.00089 0.00935
Tl2 -0.00059 -0.00150 0.00007

Zn4 moved by 0.00058 0.00371 -0.01452
F1 -0.00053 0.00038 0.00483
F2 0.01341 0.02304 -0.03392
F3 -0.00336 0.00161 -0.00275
F4 0.00100 -0.00075 0.00266
F5 -0.00018 -0.00021 0.00241
F6 -0.00614 0.00415 -0.00664
F7 -0.00307 0.00118 -0.00321
F8 0.00257 0.00094 0.00250
F9 -0.00004 0.00015 0.00188
F10 0.00014 -0.00930 -0.02762
F11 -0.00051 -0.00006 -0.00417
F12 0.00073 -0.00029 0.00208
F13 -0.00040 0.00050 0.00559
F14 -0.00424 -0.01154 -0.02547
F15 -0.00120 0.00099 -0.00146
F16 0.00126 -0.00058 0.00418
F17 -0.00058 0.00088 0.00228
F18 0.00132 -0.00262 -0.00393
F19 -0.00333 0.00223 -0.00234
F20 0.00188 -0.00066 0.00214
F21 0.00020 -0.00081 0.00228
F22 0.01457 0.01755 -0.03729
F23 0.00129 -0.00210 -0.00446
F24 -0.00031 -0.00037 0.00221
F25 0.00003 -0.00013 0.00409
F26 -0.00173 -0.00225 0.00079
F27 -0.00123 -0.00139 -0.00083
F28 0.00128 -0.00042 0.00482
F29 0.00014 0.00009 0.00273
F30 -0.00105 0.00060 -0.00419
F31 -0.00053 -0.00036 -0.00248
F32 0.00076 -0.00147 0.00385
F33 0.00129 0.00057 0.00127
F34 -0.00019 -0.00277 -0.00431
F35 -0.00487 0.00418 -0.00607
F36 0.00017 0.00019 0.00351
K1 0.00462 -0.00381 -0.01072
Zn1 -0.00044 -0.00011 -0.00581
Zn2 -0.00214 -0.00486 0.01094
Zn3 0.00017 -0.00018 -0.00587
Zn4 -0.01243 -0.04308 0.12838
Zn5 0.00049 0.00014 -0.00582
Zn6 -0.00129 0.00387 0.00629
Zn7 -0.00032 -0.00013 -0.00721
Zn8 0.00284 0.01179 0.02723
Zn9 0.00022 -0.00036 -0.00715
Zn10 -0.00110 0.00371 0.00594
Zn11 -0.00064 0.00018 -0.00597
Zn12 0.00291 0.00792 0.02658
Ag1 0.00299 0.00107 -0.00485
Ag2 -0.00320 0.00421 -0.00354
Ag3 0.00254 -0.00158 -0.00310
Ag4 0.00080 -0.00045 -0.00127
Ag5 0.00251 0.00156 -0.00362
Ag6 0.00292 -0.00343 -0.00630
Au1 0.00018 0.00014 -0.00040
Au2 -0.00040 0.00004 -0.00289
Au3 -0.00223 0.00107 -0.00291
Tl1 -0.00476 0.00507 -0.01094
Tl2 -0.00285 -0.00388 -0.00195

Zn5 moved by 0.01500 -0.00001 0.00004
F1 -0.00677 0.00276 -0.00021
F2 0.00030 -0.00064 0.00265
F3 -0.00171 0.00027 0.00123
F4 0.00271 -0.00224 0.00180
F5 -0.00204 -0.00209 -0.00041
F6 0.00025 -0.00058 0.00017
F7 -0.00278 0.00091 -0.00029
F8 0.00240 -0.00303 -0.00454
F9 -0.00621 0.00137 -0.00043
F10 0.00087 -0.00046 -0.00182
F11 -0.00004 0.00013 0.00105
F12 0.01304 -0.01051 -0.00141
F13 -0.00581 0.00139 0.00178
F14 -0.00033 0.00046 0.00207
F15 -0.00105 0.00041 0.00223
F16 0.00913 -0.00318 0.00605
F17 0.04436 0.01661 -0.00655
F18 -0.00010 -0.00013 0.00005
F19 -0.00237 0.00124 0.00066
F20 0.00822 -0.00048 0.00232
F21 -0.00681 0.00270 -0.00304
F22 0.00022 -0.00051 -0.00171
F23 0.00005 0.00031 0.00038
F24 0.04320 0.01465 -0.00248
F25 -0.00038 0.00222 0.00009
F26 -0.00055 -0.00013 0.00370
F27 -0.00248 -0.00008 0.00143
F28 0.00300 -0.00292 -0.00315
F29 0.01278 -0.01049 -0.00222
F30 -0.00088 0.00067 0.00023
F31 -0.00142 0.00067 0.00006
F32 0.00290 -0.00338 0.00200
F33 0.00064 0.00240 -0.00305
F34 0.00053 -0.00032 -0.00125
F35 -0.00012 -0.00024 0.00105
F36 -0.00149 -0.00198 -0.00025
K1 0.00185 0.00026 0.00385
Zn1 -0.01007 0.02364 0.00286
Zn2 0.00036 0.00031 -0.00093
Zn3 0.00688 -0.00767 0.00023
Zn4 -0.00066 -0.00011 0.00044
Zn5 -0.13763 -0.02725 0.00223
Zn6 0.00040 -0.00040 -0.00249
Zn7 0.04251 -0.01017 0.00050
Zn8 0.00017 0.00167 0.00191
Zn9 -0.01046 0.02244 0.00309
Zn10 0.00077 0.00012 -0.00237
Zn11 0.00720 -0.00831 0.00078
Zn12 0.00000 -0.00093 0.00147
Ag1 0.00017 -0.00110 -0.00047
Ag2 -0.00149 0.00128 -0.00613
Ag3 0.00390 0.00002 0.00233
Ag4 -0.00009 -0.00002 0.00243
Ag5 -0.00066 -0.00138 0.00034
Ag6 -0.00046 0.00051 0.00057
Au1 0.00088 0.00037 -0.00117
Au2 -0.00312 0.00127 -0.00312
Au3 -0.00127 0.00006 0.00061
Tl1 0.00260 0.00342 -0.00110
Tl2 -0.00310 -0.00379 -0.00406

Zn5 moved by -0.01500 0.00001 -0.00004
F1 0.00647 -0.00329 0.00272
F2 0.00004 -0.00041 0.00220
F3 -0.00140 -0.00026 0.00084
F4 -0.00002 0.00081 -0.00255
F5 0.00209 0.00182 -0.00029
F6 0.00013 -0.00076 -0.00025
F7 -0.00181 0.00057 -0.00014
F8 0.00080 0.00277 0.00197
F9 0.00611 -0.00227 -0.00233
F10 0.00000 -0.00018 -0.00130
F11 0.00015 -0.00002 0.00026
F12 -0.01152 0.00956 0.00065
F13 0.00583 -0.00011 0.00075
F14 -0.00088 0.00083 0.00247
F15 0.00034 0.00009 0.00221
F16 -0.00628 0.00117 -0.00478
F17 -0.04085 -0.01306 0.00563
F18 0.00007 -0.00003 -0.00004
F19 -0.00123 0.00089 -0.00106
F20 -0.00418 0.00024 -0.00462
F21 0.00683 -0.00185 -0.00015
F22 0.00015 -0.00007 -0.00112
F23 0.00027 0.00022 0.00010
F24 -0.04870 -0.01743 0.00203
F25 0.00012 -0.00211 0.00037
F26 -0.00138 0.00008 0.00397
F27 -0.00105 -0.00045 0.00194
F28 -0.00028 0.00252 0.00364
F29 -0.01257 0.01074 0.00225
F30 -0.00084 0.00073 -0.00013
F31 -0.00097 0.00023 -0.00038
F32 -0.00144 0.00178 -0.00411
F33 0.00151 -0.00193 -0.00265
F34 0.00006 -0.00029 -0.00131
F35 0.00013 -0.00032 0.00099
F36 0.00229 0.00241 -0.00049
K1 -0.00203 -0.00045 -0.00373
Zn1 0.00918 -0.02278 -0.00103
Zn2 -0.00013 0.00068 0.00018
Zn3 -0.00676 0.00815 0.00060
Zn4 -0.00032 -0.00048 0.00031
Zn5 0.13876 0.02764 0.00016
Zn6 -0.00016 -0.00022 -0.00213
Zn7 -0.04346 0.01013 -0.00252
Zn8 0.00071 0.00119 0.00180
Zn9 0.01071 -0.02428 -0.00046
Zn10 0.00005 0.00033 -0.00243
Zn11 -0.00795 0.00733 0.00121
Zn12 0.00084 -0.00086 0.00172
Ag1 -0.00048 -0.00140 -0.00065
Ag2 -0.00262 0.00128 0.00288
Ag3 0.00034 -0.00077 -0.00583
Ag4 0.00086 0.00244 -0.00053
Ag5 0.00095 0.00109 -0.00245
Ag6 -0.00160 -0.00055 0.00046
Au1 -0.00103 -0.00007 0.00133
Au2 0.00369 -0.00130 0.00251
Au3 0.00161 -0.00055 -0.00035
Tl1 0.00109 0.00250 -0.00043
Tl2 -0.00030 -0.00164 0.00208

Zn5 moved by -0.00600 0.01375 0.00005
F1 0.00502 0.00136 0.00380
F2 -0.00009 -0.00072 0.00308
F3 -0.00123 -0.00122 0.00144
F4 -0.00158 -0.00210 0.00458
F5 -0.00053 -0.00614 -0.00039
F6 0.00021 -0.00090 -0.00028
F7 -0.00176 0.00072 0.00007
F8 -0.00166 -0.00154 -0.00573
F9 0.00424 0.00147 -0.00370
F10 0.00016 0.00015 -0.00101
F11 0.00026 -0.00030 -0.00051
F12 -0.01620 0.04907 0.00338
F13 0.00362 0.00236 -0.00118
F14 -0.00097 0.00023 0.00170
F15 0.00051 0.00065 0.00160
F16 -0.00477 0.00556 -0.00712
F17 -0.00238 0.01001 -0.00052
F18 -0.00001 -0.00011 -0.00011
F19 -0.00151 0.00103 -0.00119
F20 -0.00080 0.00581 -0.00929
F21 0.00488 0.00195 0.00130
F22 -0.00002 -0.00023 -0.00193
F23 0.00022 0.00048 0.00036
F24 -0.00200 0.00941 -0.00024
F25 0.00114 -0.00824 0.00045
F26 -0.00127 0.00097 0.00414
F27 -0.00113 -0.00027 0.00221
F28 -0.00020 -0.00181 -0.00375
F29 -0.01605 0.04493 0.00846
F30 -0.00081 0.00093 0.00008
F31 -0.00085 0.00001 -0.00036
F32 -0.00211 -0.00300 0.00414
F33 0.00255 -0.00835 -0.00268
F34 0.00019 -0.00050 -0.00073
F35 0.00008 -0.00028 0.00115
F36 -0.00040 -0.00550 -0.00049
K1 -0.00054 -0.00193 -0.00025
Zn1 0.02459 0.01886 -0.00049
Zn2 -0.00012 0.00107 0.00005
Zn3 -0.01867 0.01557 -0.00082
Zn4 -0.00037 -0.00012 0.00043
Zn5 0.03047 -0.15727 0.00435
Zn6 -0.00032 -0.00028 -0.00152
Zn7 -0.00789 -0.00993 0.00000
Zn8 0.00093 0.00138 0.00226
Zn9 0.02522 0.01893 -0.00041
Zn10 0.00016 0.00003 -0.00307
Zn11 -0.02010 0.01523 -0.00016
Zn12 0.00068 -0.00140 0.00094
Ag1 0.00000 0.00035 -0.00017
Ag2 -0.00095 -0.00039 -0.00264
Ag3 0.00149 -0.00294 -0.00212
Ag4 -0.00055 0.00279 -0.00276
Ag5 -0.00097 0.00115 -0.00563
Ag6 -0.00081 0.00193 0.00068
Au1 0.00120 -0.00043 -0.00154
Au2 0.00379 -0.00295 0.00159
Au3 -0.00076 0.00094 0.00261
Tl1 0.00210 0.00510 -0.00115
Tl2 -0.00337 -0.00153 0.00912

Zn5 moved by 0.00600 -0.01375 -0.00005
F1 -0.00525 -0.00171 -0.00132
F2 0.00043 -0.00034 0.00177
F3 -0.00188 0.00123 0.00063
F4 0.00420 0.00069 -0.00528
F5 0.00062 0.00595 -0.00030
F6 0.00017 -0.00045 0.00020
F7 -0.00283 0.00076 -0.00051
F8 0.00480 0.00132 0.00315
F9 -0.00427 -0.00222 0.00099
F10 0.00071 -0.00078 -0.00211
F11 -0.00014 0.00040 0.00180
F12 0.01581 -0.04423 -0.00341
F13 -0.00369 -0.00123 0.00366
F14 -0.00026 0.00106 0.00285
F15 -0.00120 -0.00014 0.00285
F16 0.00755 -0.00772 0.00830
F17 0.00079 -0.00899 0.00027
F18 -0.00001 -0.00005 0.00012
F19 -0.00210 0.00110 0.00077
F20 0.00490 -0.00590 0.00710
F21 -0.00493 -0.00125 -0.00446
F22 0.00039 -0.00036 -0.00090
F23 0.00011 0.00005 0.00013
F24 0.00179 -0.00953 -0.00062
F25 -0.00141 0.00833 0.00006
F26 -0.00066 -0.00101 0.00352
F27 -0.00241 -0.00027 0.00118
F28 0.00296 0.00137 0.00423
F29 0.01834 -0.05055 -0.00950
F30 -0.00092 0.00046 0.00002
F31 -0.00153 0.00089 0.00005
F32 0.00365 0.00138 -0.00628
F33 -0.00041 0.00883 -0.00307
F34 0.00040 -0.00011 -0.00182
F35 -0.00007 -0.00029 0.00090
F36 0.00116 0.00584 -0.00024
K1 0.00038 0.00175 0.00046
Zn1 -0.02488 -0.01809 0.00228
Zn2 0.00035 -0.00007 -0.00079
Zn3 0.01845 -0.01509 0.00163
Zn4 -0.00061 -0.00047 0.00033
Zn5 -0.02965 0.15760 -0.00199
Zn6 0.00054 -0.00034 -0.00310
Zn7 0.00694 0.00989 -0.00203
Zn8 -0.00003 0.00148 0.00145
Zn9 -0.02559 -0.02070 0.00308
Zn10 0.00067 0.00043 -0.00173
Zn11 0.01971 -0.01622 0.00217
Zn12 0.00016 -0.00038 0.00225
Ag1 -0.00030 -0.00284 -0.00095
Ag2 -0.00316 0.00296 -0.00069
Ag3 0.00275 0.00218 -0.00145
Ag4 0.00129 -0.00038 0.00462
Ag5 0.00129 -0.00142 0.00356
Ag6 -0.00126 -0.00198 0.00035
Au1 -0.00133 0.00070 0.00170
Au2 -0.00320 0.00294 -0.00219
Au3 0.00109 -0.00144 -0.00237
Tl1 0.00160 0.00085 -0.00037
Tl2 -0.00006 -0.00390 -0.01097

Zn5 moved by -0.00058 -0.00371 0.01452
F1 -0.00300 0.00021 0.00560
F2 0.00067 0.00050 -0.00202
F3 -0.00092 -0.00117 -0.00260
F4 0.00205 0.00241 0.00077
F5 0.00039 0.00176 0.00256
F6 0.00026 -0.00124 -0.00292
F7 -0.00154 0.00062 -0.00407
F8 0.00146 -0.00236 0.00344
F9 0.00102 -0.00188 0.00355
F10 -0.00026 -0.00031 -0.00781
F11 0.00042 -0.00034 -0.00258
F12 0.00150 -0.00698 0.00613
F13 0.00124 -0.00076 0.00618
F14 -0.00097 -0.00007 -0.00110
F15 0.00058 -0.00025 -0.00076
F16 0.01882 -0.01310 0.05049
F17 -0.01096 -0.00610 0.00842
F18 -0.00015 -0.00004 -0.00267
F19 -0.00091 0.00026 -0.00380
F20 0.00773 -0.01162 0.08953
F21 -0.00249 0.00088 0.00307
F22 0.00024 -0.00081 -0.00465
F23 0.00035 0.00045 -0.00301
F24 -0.00983 -0.00601 0.00729
F25 -0.00056 0.00188 0.00388
F26 -0.00073 -0.00066 -0.00276
F27 -0.00339 0.00051 -0.00238
F28 -0.00015 -0.00071 0.00427
F29 0.00106 -0.00501 0.00601
F30 -0.00069 0.00124 -0.00323
F31 0.00013 -0.00017 -0.00355
F32 0.00309 0.00452 0.00062
F33 0.00085 0.00152 0.00124
F34 0.00092 0.00030 -0.00571
F35 -0.00004 -0.00018 -0.00172
F36 0.00098 0.00198 0.00262
K1 0.00374 0.00168 0.00276
Zn1 -0.00396 -0.00894 -0.01214
Zn2 -0.00029 0.00078 0.00774
Zn3 0.00245 -0.00271 -0.00791
Zn4 0.00000 0.00043 0.00728
Zn5 0.01421 0.05129 -0.18657
Zn6 -0.00014 0.00020 0.00451
Zn7 -0.00642 0.00578 -0.01213
Zn8 0.00075 0.00213 0.00879
Zn9 -0.00319 -0.00975 -0.01230
Zn10 0.00035 -0.00039 0.00533
Zn11 0.00164 -0.00274 -0.00735
Zn12 -0.00008 -0.00259 0.01001
Ag1 -0.00017 -0.00152 -0.00012
Ag2 -0.00944 0.00009 0.00560
Ag3 0.00925 0.00296 0.00234
Ag4 0.00344 -0.00495 0.00553
Ag5 0.00427 -0.00762 0.00549
Ag6 -0.00102 -0.00071 0.00099
Au1 -0.00139 0.00002 0.00183
Au2 -0.01570 0.00842 0.01622
Au3 -0.00008 0.00014 0.00048
Tl1 0.00140 0.00189 -0.00018
Tl2 -0.00685 0.00685 0.00551

Zn5 moved by 0.00058 0.00371 -0.01452
F1 0.00272 -0.00061 -0.00324
F2 -0.00032 -0.00155 0.00689
F3 -0.00218 0.00116 0.00467
F4 0.00060 -0.00387 -0.00160
F5 -0.00033 -0.00199 -0.00326
F6 0.00012 -0.00010 0.00284
F7 -0.00306 0.00086 0.00364
F8 0.00173 0.00211 -0.00589
F9 -0.00112 0.00108 -0.00618
F10 0.00114 -0.00033 0.00474
F11 -0.00030 0.00045 0.00389
F12 -0.00016 0.00566 -0.00681
F13 -0.00125 0.00194 -0.00378
F14 -0.00025 0.00136 0.00566
F15 -0.00128 0.00075 0.00522
F16 -0.01738 0.01191 -0.05596
F17 0.00976 0.00721 -0.00850
F18 0.00012 -0.00013 0.00269
F19 -0.00266 0.00185 0.00339
F20 -0.00286 0.01062 -0.08166
F21 0.00250 -0.00014 -0.00611
F22 0.00013 0.00023 0.00181
F23 -0.00002 0.00008 0.00350
F24 0.00931 0.00581 -0.00832
F25 0.00030 -0.00179 -0.00347
F26 -0.00119 0.00059 0.01041
F27 -0.00017 -0.00104 0.00577
F28 0.00291 0.00027 -0.00390
F29 -0.00070 0.00581 -0.00602
F30 -0.00105 0.00015 0.00334
F31 -0.00252 0.00108 0.00323
F32 -0.00155 -0.00606 -0.00263
F33 0.00129 -0.00104 -0.00688
F34 -0.00033 -0.00092 0.00315
F35 0.00005 -0.00038 0.00378
F36 -0.00020 -0.00159 -0.00334
K1 -0.00398 -0.00189 -0.00257
Zn1 0.00320 0.00946 0.01404
Zn2 0.00052 0.00021 -0.00850
Zn3 -0.00234 0.00301 0.00876
Zn4 -0.00099 -0.00103 -0.00655
Zn5 -0.01292 -0.05126 0.18541
Zn6 0.00037 -0.00082 -0.00913
Zn7 0.00547 -0.00582 0.01011
Zn8 0.00015 0.00074 -0.00508
Zn9 0.00330 0.00827 0.01485
Zn10 0.00047 0.00085 -0.01013
Zn11 -0.00237 0.00194 0.00934
Zn12 0.00092 0.00081 -0.00684
Ag1 -0.00014 -0.00097 -0.00095
Ag2 0.00520 0.00246 -0.00883
Ag3 -0.00489 -0.00367 -0.00586
Ag4 -0.00275 0.00747 -0.00367
Ag5 -0.00389 0.00722 -0.00752
Ag6 -0.00106 0.00065 -0.00001
Au1 0.00125 0.00027 -0.00164
Au2 0.01659 -0.00861 -0.01721
Au3 0.00040 -0.00062 -0.00018
Tl1 0.00230 0.00404 -0.00140
Tl2 0.00336 -0.01215 -0.00744

Zn6 moved by 0.01500 -0.00001 0.00004
F1 0.00016 -0.00017 0.00133
F2 -0.00030 0.00194 0.00223
F3 0.00072 -0.00236 0.00353
F4 0.00078 -0.00055 -0.00039
F5 0.00006 -0.00013 -0.00020
F6 0.01255 -0.01110 -0.00212
F7 -0.00078 -0.00069 0.00209
F8 0.00063 -0.00008 -0.00181
F9 0.00074 -0.00022 -0.00157
F10 0.00011 0.00203 -0.00161
F11 0.04467 0.01601 -0.00207
F12 0.00039 -0.00050 0.00050
F13 0.00001 0.00036 0.00089
F14 -0.00755 0.00306 0.00089
F15 0.00624 -0.00020 0.01180
F16 0.00106 -0.00072 0.00079
F17 -0.00081 0.00053 -0.00013
F18 0.04218 0.01448 -0.00760
F19 0.00002 -0.00139 -0.00343
F20 0.00114 0.00050 -0.00069
F21 0.00009 0.00011 -0.00194
F22 -0.00543 0.00047 -0.00063
F23 0.01286 -0.01121 -0.00090
F24 -0.00024 -0.00004 -0.00032
F25 0.00033 -0.00009 -0.00014
F26 -0.00706 0.00124 0.00442
F27 -0.00022 -0.00304 -0.00140
F28 0.00073 -0.00009 0.00109
F29 0.00028 0.00036 0.00024
F30 -0.00311 -0.00163 0.00005
F31 0.00679 -0.00147 0.00733
F32 0.00067 -0.00050 -0.00083
F33 0.00131 -0.00015 -0.00260
F34 -0.00601 0.00192 -0.00291
F35 -0.00185 -0.00240 0.00108
F36 0.00024 0.00018 -0.00040
K1 0.00020 0.00003 0.00013
Zn1 0.00028 0.00037 0.00096
Zn2 -0.01025 0.02295 0.00197
Zn3 -0.00073 0.00017 0.00018
Zn4 0.00701 -0.00842 0.00000
Zn5 0.00077 -0.00024 0.00056
Zn6 -0.13778 -0.02622 -0.00521
Zn7 -0.00068 0.00013 -0.00083
Zn8 0.04245 -0.00818 0.00385
Zn9 0.00018 -0.00100 0.00086
Zn10 -0.01023 0.02364 -0.00030
Zn11 -0.00040 -0.00012 0.00115
Zn12 0.00785 -0.00851 0.00164
Ag1 0.00173 -0.00092 0.00254
Ag2 -0.00353 0.00101 -0.00381
Ag3 0.00423 0.00011 0.00205
Ag4 -0.00008 -0.00016 0.00258
Ag5 0.00074 0.00026 -0.00097
Ag6 -0.00186 -0.00177 0.00226
Au1 0.00095 0.00050 -0.00156
Au2 -0.00102 0.00038 0.00013
Au3 -0.00374 0.00087 -0.00229
Tl1 0.00227 0.00334 -0.00081
Tl2 0.00016 -0.00268 -0.00962

Zn6 moved by -0.01500 0.00001 -0.00004
F1 -0.00048 -0.00025 0.00112
F2 0.00064 -0.00299 0.00261
F3 -0.00379 0.00236 -0.00143
F4 0.00188 -0.00087 -0.00037
F5 0.00000 -0.00010 -0.00050
F6 -0.01195 0.01000 0.00204
F7 -0.00384 0.00216 -0.00255
F8 0.00254 -0.00017 -0.00072
F9 -0.00083 -0.00059 -0.00115
F10 0.00076 -0.00266 -0.00147
F11 -0.03994 -0.01354 0.00287
F12 0.00092 -0.00062 -0.00126
F13 -0.00001 0.00083 0.00159
F14 0.00635 -0.00187 0.00373
F15 -0.00670 0.00070 -0.00688
F16 0.00156 -0.00123 0.00033
F17 -0.00046 0.00060 -0.00018
F18 -0.04700 -0.01713 0.00846
F19 -0.00360 0.00351 0.00298
F20 0.00304 -0.00079 -0.00104
F21 -0.00006 0.00064 -0.00119
F22 0.00579 -0.00112 -0.00226
F23 -0.01271 0.01142 0.00136
F24 -0.00032 -0.00023 -0.00051
F25 -0.00059 0.00020 0.00062
F26 0.00513 -0.00122 0.00328
F27 -0.00336 0.00250 0.00482
F28 0.00201 -0.00034 -0.00065
F29 0.00014 0.00014 -0.00021
F30 0.00139 0.00306 0.00005
F31 -0.00941 0.00240 -0.00770
F32 0.00083 -0.00109 -0.00124
F33 0.00084 0.00062 -0.00310
F34 0.00659 -0.00244 0.00028
F35 0.00185 0.00179 0.00097
F36 0.00055 0.00020 -0.00033
K1 -0.00039 -0.00021 0.00006
Zn1 -0.00094 0.00034 0.00086
Zn2 0.01027 -0.02182 -0.00271
Zn3 0.00074 0.00019 0.00063
Zn4 -0.00788 0.00793 0.00076
Zn5 0.00021 0.00045 0.00121
Zn6 0.13810 0.02580 -0.00006
Zn7 -0.00026 -0.00016 -0.00119
Zn8 -0.04158 0.01105 -0.00013
Zn9 -0.00015 -0.00069 0.00178
Zn10 0.01127 -0.02331 -0.00452
Zn11 -0.00023 -0.00076 0.00085
Zn12 -0.00711 0.00662 0.00153
Ag1 -0.00208 -0.00157 -0.00360
Ag2 -0.00067 0.00159 0.00058
Ag3 0.00012 -0.00085 -0.00560
Ag4 0.00078 0.00263 -0.00070
Ag5 -0.00040 -0.00060 -0.00112
Ag6 -0.00018 0.00168 -0.00122
Au1 -0.00109 -0.00021 0.00175
Au2 0.00172 -0.00047 -0.00085
Au3 0.00421 -0.00141 0.00244
Tl1 0.00144 0.00261 -0.00074
Tl2 -0.00368 -0.00271 0.00763

Zn6 moved by -0.00600 0.01375 0.00005
F1 -0.00024 -0.00047 0.00180
F2 0.00187 -0.00949 0.00282
F3 -0.00435 -0.00277 0.00652
F4 0.00186 -0.00078 -0.00016
F5 0.00010 0.00008 -0.00034
F6 -0.01755 0.05011 0.00906
F7 -0.00561 -0.00028 0.00483
F8 0.00226 -0.00028 -0.00084
F9 -0.00013 0.00006 -0.00104
F10 0.00176 -0.00896 -0.00135
F11 -0.00224 0.00939 0.00100
F12 0.00071 -0.00052 -0.00033
F13 -0.00019 0.00068 0.00070
F14 0.00471 0.00224 0.00536
F15 -0.00333 0.00610 0.00004
F16 0.00160 -0.00148 0.00037
F17 -0.00065 0.00050 -0.00027
F18 -0.00103 0.00941 -0.00051
F19 -0.00323 0.00006 -0.00454
F20 0.00209 0.00037 -0.00148
F21 -0.00008 0.00016 -0.00212
F22 0.00397 0.00194 -0.00379
F23 -0.01642 0.04314 0.00332
F24 -0.00022 -0.00032 -0.00068
F25 -0.00050 0.00049 0.00073
F26 0.00336 0.00199 0.00164
F27 -0.00546 -0.00182 -0.00337
F28 0.00168 -0.00021 -0.00069
F29 0.00020 0.00013 -0.00025
F30 -0.00161 -0.00501 0.00016
F31 -0.00630 0.00550 -0.00526
F32 0.00117 -0.00175 -0.00107
F33 0.00066 0.00018 -0.00245
F34 0.00484 0.00171 0.00178
F35 -0.00076 -0.00586 0.00108
F36 0.00050 0.00024 -0.00043
K1 -0.00013 0.00116 0.00046
Zn1 -0.00060 0.00026 0.00040
Zn2 0.02543 0.01999 -0.00160
Zn3 0.00031 -0.00019 -0.00011
Zn4 -0.02063 0.01585 -0.00081
Zn5 0.00030 0.00024 0.00153
Zn6 0.03132 -0.15600 -0.00733
Zn7 -0.00026 0.00005 -0.00073
Zn8 -0.00689 -0.00849 0.00286
Zn9 -0.00018 -0.00059 0.00184
Zn10 0.02525 0.02002 -0.00427
Zn11 -0.00017 -0.00046 0.00120
Zn12 -0.01779 0.01396 -0.00029
Ag1 -0.00079 -0.00338 -0.00099
Ag2 -0.00327 0.00227 0.00659
Ag3 0.00204 -0.00250 -0.00161
Ag4 -0.00059 0.00241 -0.00288
Ag5 0.00041 0.00181 -0.00086
Ag6 -0.00198 0.00117 -0.00418
Au1 0.00146 -0.00053 -0.00162
Au2 -0.00069 0.00126 0.00206
Au3 0.00308 -0.00252 0.00213
Tl1 0.00192 0.00537 -0.00070
Tl2 -0.00106 -0.00558 -0.00134

Zn6 moved by 0.00600 -0.01375 -0.00005
F1 -0.00008 0.00005 0.00064
F2 -0.00153 0.00844 0.00207
F3 0.00121 0.00278 -0.00439
F4 0.00080 -0.00065 -0.00060
F5 -0.00004 -0.00031 -0.00036
F6 0.01607 -0.04530 -0.00812
F7 0.00107 0.00174 -0.00534
F8 0.00093 0.00005 -0.00170
F9 0.00003 -0.00088 -0.00168
F10 -0.00089 0.00833 -0.00179
F11 0.00205 -0.00941 0.00033
F12 0.00060 -0.00060 -0.00045
F13 0.00019 0.00052 0.00177
F14 -0.00584 -0.00088 -0.00078
F15 0.00276 -0.00570 0.00504
F16 0.00102 -0.00048 0.00074
F17 -0.00063 0.00063 -0.00005
F18 0.00134 -0.00943 0.00044
F19 -0.00040 0.00209 0.00408
F20 0.00209 -0.00068 -0.00025
F21 0.00011 0.00059 -0.00100
F22 -0.00353 -0.00246 0.00094
F23 0.01870 -0.04849 -0.00355
F24 -0.00034 0.00005 -0.00014
F25 0.00023 -0.00039 -0.00024
F26 -0.00537 -0.00210 0.00602
F27 0.00195 0.00126 0.00681
F28 0.00107 -0.00021 0.00114
F29 0.00022 0.00038 0.00028
F30 -0.00014 0.00636 -0.00007
F31 0.00377 -0.00444 0.00477
F32 0.00034 0.00015 -0.00099
F33 0.00148 0.00030 -0.00325
F34 -0.00433 -0.00239 -0.00437
F35 0.00079 0.00534 0.00097
F36 0.00029 0.00015 -0.00030
K1 -0.00007 -0.00135 -0.00026
Zn1 -0.00007 0.00045 0.00142
Zn2 -0.02481 -0.01892 0.00083
Zn3 -0.00029 0.00054 0.00093
Zn4 0.01939 -0.01632 0.00155
Zn5 0.00069 -0.00002 0.00025
Zn6 -0.03123 0.15509 0.00207
Zn7 -0.00068 -0.00008 -0.00129
Zn8 0.00780 0.01135 0.00086
Zn9 0.00020 -0.00110 0.00078
Zn10 -0.02484 -0.01964 -0.00051
Zn11 -0.00047 -0.00042 0.00079
Zn12 0.01887 -0.01586 0.00349
Ag1 0.00044 0.00088 -0.00013
Ag2 -0.00091 0.00033 -0.00994
Ag3 0.00231 0.00179 -0.00188
Ag4 0.00131 0.00008 0.00480
Ag5 -0.00008 -0.00212 -0.00124
Ag6 -0.00008 -0.00127 0.00516
Au1 -0.00162 0.00084 0.00180
Au2 0.00141 -0.00134 -0.00275
Au3 -0.00263 0.00195 -0.00198
Tl1 0.00178 0.00056 -0.00087
Tl2 -0.00247 0.00019 -0.00050

Zn6 moved by -0.00058 -0.00371 0.01452
F1 0.00030 0.00058 -0.00309
F2 -0.00002 0.00099 0.00599
F3 0.00049 0.00394 0.00236
F4 0.00189 -0.00060 -0.00434
F5 0.00028 0.00060 -0.00355
F6 0.00094 -0.00563 0.00562
F7 -0.00130 0.00375 0.00087
F8 0.00152 0.00152 -0.00615
F9 0.00031 -0.00043 -0.00794
F10 0.00022 0.00163 0.00192
F11 -0.00945 -0.00607 0.00807
F12 0.00074 -0.00040 -0.00427
F13 -0.00008 -0.00043 -0.00224
F14 -0.00280 0.00149 0.00706
F15 0.01173 -0.00152 0.08590
F16 0.00259 -0.00160 -0.00283
F17 -0.00077 0.00049 -0.00295
F18 -0.01235 -0.00747 0.00904
F19 -0.00308 -0.00038 0.00401
F20 0.00293 -0.00148 -0.00395
F21 -0.00015 -0.00052 -0.00515
F22 0.00107 -0.00205 0.00376
F23 0.00102 -0.00583 0.00767
F24 -0.00001 -0.00070 -0.00299
F25 -0.00030 0.00027 -0.00612
F26 -0.00011 -0.00144 0.00891
F27 -0.00290 -0.00367 0.00681
F28 0.00216 -0.00079 -0.00319
F29 0.00025 -0.00044 -0.00286
F30 -0.00038 0.00263 0.00295
F31 0.01689 -0.00753 0.05438
F32 0.00095 -0.00052 -0.00384
F33 0.00151 0.00130 -0.00715
F34 -0.00232 0.00039 0.00332
F35 0.00046 0.00137 0.00389
F36 0.00035 0.00045 -0.00322
K1 -0.00008 -0.00010 0.00041
Zn1 -0.00037 -0.00053 0.00920
Zn2 -0.00283 -0.00781 -0.01362
Zn3 -0.00046 -0.00180 0.00874
Zn4 0.00172 -0.00280 -0.00776
Zn5 0.00031 0.00084 0.00777
Zn6 0.00987 0.04078 -0.18831
Zn7 -0.00029 0.00094 0.00599
Zn8 -0.00589 0.00776 -0.00987
Zn9 -0.00036 -0.00054 0.00880
Zn10 -0.00260 -0.00951 -0.01654
Zn11 0.00015 0.00041 0.00805
Zn12 0.00238 -0.00371 -0.00647
Ag1 0.00510 0.00046 0.00300
Ag2 -0.00635 0.00831 0.00133
Ag3 0.00898 0.00276 0.00314
Ag4 0.00359 -0.00444 0.00574
Ag5 0.00056 -0.00052 -0.00057
Ag6 0.00176 -0.00769 0.00627
Au1 -0.00147 0.00011 0.00198
Au2 -0.00016 0.00046 0.00022
Au3 -0.01504 0.00666 0.01648
Tl1 0.00167 0.00225 0.00003
Tl2 -0.01283 -0.00414 0.00928

Zn6 moved by 0.00058 0.00371 -0.01452
F1 -0.00061 -0.00099 0.00554
F2 0.00037 -0.00206 -0.00119
F3 -0.00363 -0.00397 -0.00036
F4 0.00078 -0.00083 0.00357
F5 -0.00022 -0.00083 0.00285
F6 -0.00048 0.00397 -0.00563
F7 -0.00328 -0.00224 -0.00124
F8 0.00165 -0.00178 0.00362
F9 -0.00041 -0.00038 0.00523
F10 0.00065 -0.00225 -0.00496
F11 0.00963 0.00614 -0.00652
F12 0.00057 -0.00071 0.00350
F13 0.00008 0.00162 0.00472
F14 0.00160 -0.00018 -0.00260
F15 -0.01381 0.00162 -0.09081
F16 0.00004 -0.00037 0.00394
F17 -0.00050 0.00065 0.00263
F18 0.01212 0.00728 -0.00929
F19 -0.00054 0.00251 -0.00434
F20 0.00124 0.00121 0.00220
F21 0.00019 0.00128 0.00201
F22 -0.00070 0.00148 -0.00652
F23 -0.00074 0.00658 -0.00730
F24 -0.00055 0.00043 0.00216
F25 0.00002 -0.00017 0.00657
F26 -0.00181 0.00137 -0.00133
F27 -0.00065 0.00315 -0.00351
F28 0.00055 0.00037 0.00364
F29 0.00017 0.00094 0.00288
F30 -0.00136 -0.00123 -0.00284
F31 -0.01788 0.00817 -0.04838
F32 0.00055 -0.00107 0.00175
F33 0.00063 -0.00083 0.00143
F34 0.00287 -0.00101 -0.00578
F35 -0.00045 -0.00194 -0.00185
F36 0.00044 -0.00007 0.00248
K1 -0.00012 -0.00009 -0.00025
Zn1 -0.00030 0.00125 -0.00739
Zn2 0.00297 0.00859 0.01292
Zn3 0.00047 0.00216 -0.00792
Zn4 -0.00260 0.00214 0.00853
Zn5 0.00067 -0.00063 -0.00599
Zn6 -0.00950 -0.04061 0.18666
Zn7 -0.00066 -0.00099 -0.00801
Zn8 0.00679 -0.00489 0.01357
Zn9 0.00038 -0.00115 -0.00614
Zn10 0.00350 0.01016 0.01165
Zn11 -0.00078 -0.00127 -0.00603
Zn12 -0.00164 0.00197 0.00962
Ag1 -0.00535 -0.00293 -0.00410
Ag2 0.00222 -0.00581 -0.00458
Ag3 -0.00474 -0.00353 -0.00668
Ag4 -0.00282 0.00682 -0.00382
Ag5 -0.00022 0.00020 -0.00149
Ag6 -0.00386 0.00773 -0.00530
Au1 0.00132 0.00018 -0.00182
Au2 0.00088 -0.00056 -0.00097
Au3 0.01523 -0.00706 -0.01595
Tl1 0.00202 0.00370 -0.00154
Tl2 0.00951 -0.00123 -0.01125

Zn7 moved by 0.01500 -0.00001 0.00004
F1 0.01380 0.01027 -0.01266
F2 0.00017 -0.00033 0.00218
F3 -0.00165 -0.00044 0.00076
F4 0.00058 0.00072 -0.00342
F5 0.00401 0.00143 -0.00029
F6 0.00011 -0.00083 -0.00028
F7 -0.00160 0.00052 0.00045
F8 0.00155 0.00253 0.00255
F9 0.01013 0.00924 0.00804
F10 -0.00019 -0.00006 -0.00138
F11 0.00008 -0.00005 0.00037
F12 -0.00967 -0.00152 -0.00014
F13 0.00865 0.00718 0.00674
F14 -0.00076 0.00076 0.00260
F15 0.00034 0.00021 0.00177
F16 -0.00449 -0.00130 0.00187
F17 0.03865 -0.01461 0.00623
F18 0.00014 -0.00002 0.00007
F19 -0.00124 0.00100 -0.00101
F20 -0.00452 -0.00153 -0.00114
F21 0.01281 0.01096 -0.01312
F22 0.00028 0.00006 -0.00104
F23 0.00030 0.00028 0.00013
F24 0.04189 -0.01740 0.00349
F25 -0.00152 -0.00288 0.00039
F26 -0.00155 -0.00005 0.00392
F27 -0.00081 -0.00057 0.00268
F28 0.00049 0.00231 0.00419
F29 -0.00974 -0.00120 0.00024
F30 -0.00087 0.00077 -0.00003
F31 -0.00101 0.00005 -0.00034
F32 -0.00082 0.00185 -0.00492
F33 -0.00007 -0.00246 -0.00281
F34 0.00012 -0.00037 -0.00129
F35 0.00011 -0.00028 0.00121
F36 0.00388 0.00197 -0.00041
K1 -0.00113 -0.00179 -0.00617
Zn1 0.00695 -0.01830 -0.00078
Zn2 -0.00002 0.00064 0.00024
Zn3 0.00260 0.01846 0.00231
Zn4 -0.00043 -0.00050 0.00018
Zn5 0.04351 0.01079 -0.00083
Zn6 -0.00009 -0.00017 -0.00207
Zn7 -0.16507 -0.01578 0.00271
Zn8 0.00069 0.00127 0.00166
Zn9 0.00757 -0.01906 -0.00001
Zn10 -0.00003 0.00028 -0.00307
Zn11 0.00234 0.01667 0.00279
Zn12 0.00089 -0.00088 0.00169
Ag1 -0.00064 -0.00053 0.00024
Ag2 -0.00241 0.00066 0.00325
Ag3 0.00169 -0.00211 -0.00679
Ag4 0.00252 0.00248 -0.00087
Ag5 0.00228 0.00080 -0.00200
Ag6 -0.00201 0.00007 0.00127
Au1 -0.00189 0.00041 0.00081
Au2 0.00260 -0.00070 0.00130
Au3 0.00139 -0.00056 -0.00064
Tl1 0.00022 0.00343 -0.00136
Tl2 0.00084 -0.00174 0.00054

Zn7 moved by -0.01500 0.00001 -0.00004
F1 -0.01404 -0.00998 0.01443
F2 0.00018 -0.00072 0.00268
F3 -0.00146 0.00044 0.00131
F4 0.00209 -0.00216 0.00268
F5 -0.00400 -0.00163 -0.00041
F6 0.00027 -0.00052 0.00020
F7 -0.00300 0.00096 -0.00090
F8 0.00162 -0.00281 -0.00513
F9 -0.01042 -0.00981 -0.01053
F10 0.00107 -0.00058 -0.00172
F11 0.00004 0.00016 0.00093
F12 0.01099 0.00031 -0.00064
F13 -0.00845 -0.00607 -0.00429
F14 -0.00046 0.00053 0.00195
F15 -0.00104 0.00029 0.00270
F16 0.00708 -0.00067 -0.00067
F17 -0.04492 0.01835 -0.00715
F18 -0.00016 -0.00014 -0.00006
F19 -0.00238 0.00114 0.00059
F20 0.00870 0.00124 -0.00071
F21 -0.01268 -0.01073 0.01049
F22 0.00010 -0.00064 -0.00179
F23 0.00003 0.00025 0.00035
F24 -0.03772 0.01460 -0.00390
F25 0.00125 0.00298 0.00008
F26 -0.00038 -0.00001 0.00372
F27 -0.00274 0.00004 0.00071
F28 0.00227 -0.00271 -0.00370
F29 0.01015 0.00180 -0.00020
F30 -0.00087 0.00063 0.00014
F31 -0.00139 0.00087 0.00003
F32 0.00232 -0.00341 0.00281
F33 0.00222 0.00294 -0.00289
F34 0.00047 -0.00024 -0.00127
F35 -0.00010 -0.00028 0.00084
F36 -0.00304 -0.00161 -0.00031
K1 0.00087 0.00160 0.00635
Zn1 -0.00764 0.01922 0.00260
Zn2 0.00025 0.00035 -0.00099
Zn3 -0.00274 -0.01813 -0.00149
Zn4 -0.00056 -0.00010 0.00056
Zn5 -0.04251 -0.01057 0.00260
Zn6 0.00032 -0.00045 -0.00255
Zn7 0.16425 0.01528 -0.00455
Zn8 0.00021 0.00161 0.00205
Zn9 -0.00752 0.01715 0.00264
Zn10 0.00085 0.00017 -0.00174
Zn11 -0.00279 -0.01749 -0.00080
Zn12 -0.00005 -0.00090 0.00150
Ag1 0.00032 -0.00193 -0.00131
Ag2 -0.00180 0.00191 -0.00650
Ag3 0.00267 0.00137 0.00325
Ag4 -0.00183 -0.00002 0.00276
Ag5 -0.00192 -0.00114 -0.00008
Ag6 -0.00004 -0.00014 -0.00027
Au1 0.00177 -0.00013 -0.00063
Au2 -0.00184 0.00059 -0.00203
Au3 -0.00105 0.00006 0.00090
Tl1 0.00346 0.00253 -0.00019
Tl2 -0.00433 -0.00362 -0.00244

Zn7 moved by -0.00600 0.01375 0.00005
F1 0.00533 0.01826 -0.01107
F2 0.00032 -0.00083 0.00302
F3 -0.00203 -0.00109 0.00129
F4 0.00230 -0.00301 0.00226
F5 0.00211 -0.00897 -0.00017
F6 0.00013 -0.00102 -0.00024
F7 -0.00235 0.00116 0.00109
F8 0.00341 -0.00390 -0.00518
F9 0.00458 0.02519 0.01762
F10 0.00049 0.00036 -0.00147
F11 0.00002 -0.00034 0.00002
F12 0.00159 -0.00027 -0.00135
F13 0.00113 0.02425 0.01926
F14 -0.00048 -0.00026 0.00149
F15 -0.00106 0.00097 0.00050
F16 0.00312 0.00183 0.00059
F17 -0.03390 0.02132 -0.00578
F18 -0.00001 -0.00014 0.00013
F19 -0.00247 0.00159 -0.00136
F20 0.00554 0.00328 -0.00048
F21 0.00511 0.02156 -0.01522
F22 0.00049 -0.00049 -0.00240
F23 0.00005 0.00064 0.00056
F24 -0.02908 0.01985 -0.00315
F25 -0.00277 -0.00650 0.00006
F26 -0.00073 0.00082 0.00395
F27 -0.00177 0.00026 0.00288
F28 0.00472 -0.00345 -0.00407
F29 0.00069 0.00112 -0.00066
F30 -0.00083 0.00111 0.00036
F31 -0.00163 0.00005 -0.00010
F32 0.00208 -0.00396 0.00250
F33 -0.00151 -0.00583 -0.00298
F34 0.00073 -0.00078 -0.00082
F35 -0.00004 -0.00010 0.00140
F36 0.00281 -0.00865 0.00029
K1 -0.00141 -0.00399 0.00521
Zn1 -0.01069 0.02052 0.00176
Zn2 0.00042 0.00075 0.00015
Zn3 0.01472 0.02475 -0.00056
Zn4 -0.00084 0.00010 0.00066
Zn5 -0.02600 -0.01813 0.00306
Zn6 0.00033 -0.00024 -0.00142
Zn7 0.05100 -0.16911 -0.00609
Zn8 0.00031 0.00188 0.00244
Zn9 -0.01021 0.01888 0.00188
Zn10 0.00050 -0.00038 -0.00395
Zn11 0.01525 0.02436 -0.00054
Zn12 0.00028 -0.00146 0.00089
Ag1 -0.00038 0.00278 0.00265
Ag2 -0.00237 -0.00092 -0.00581
Ag3 0.00058 -0.00458 0.00211
Ag4 0.00185 0.00243 -0.00138
Ag5 0.00133 0.00018 -0.00330
Ag6 -0.00106 0.00345 0.00273
Au1 -0.00106 0.00095 -0.00306
Au2 0.00204 -0.00137 0.00006
Au3 -0.00176 0.00076 0.00161
Tl1 0.00109 0.00697 -0.00379
Tl2 -0.00011 -0.00255 0.00192

Zn7 moved by 0.00600 -0.01375 -0.00005
F1 -0.00495 -0.01825 0.01277
F2 0.00002 -0.00022 0.00183
F3 -0.00108 0.00109 0.00078
F4 0.00037 0.00159 -0.00300
F5 -0.00207 0.00869 -0.00052
F6 0.00025 -0.00032 0.00016
F7 -0.00224 0.00032 -0.00153
F8 -0.00022 0.00365 0.00258
F9 -0.00384 -0.02502 -0.01891
F10 0.00038 -0.00100 -0.00163
F11 0.00010 0.00045 0.00128
F12 -0.00025 -0.00083 0.00058
F13 -0.00189 -0.02443 -0.01844
F14 -0.00074 0.00156 0.00306
F15 0.00036 -0.00046 0.00397
F16 -0.00049 -0.00380 0.00053
F17 0.02923 -0.01925 0.00509
F18 -0.00001 -0.00002 -0.00012
F19 -0.00114 0.00055 0.00094
F20 -0.00137 -0.00357 -0.00127
F21 -0.00583 -0.02140 0.01308
F22 -0.00011 -0.00010 -0.00043
F23 0.00028 -0.00011 -0.00008
F24 0.03184 -0.02110 0.00260
F25 0.00250 0.00662 0.00042
F26 -0.00120 -0.00087 0.00369
F27 -0.00177 -0.00080 0.00052
F28 -0.00200 0.00304 0.00457
F29 -0.00029 -0.00063 0.00068
F30 -0.00090 0.00029 -0.00025
F31 -0.00076 0.00086 -0.00021
F32 -0.00060 0.00237 -0.00462
F33 0.00365 0.00630 -0.00274
F34 -0.00014 0.00017 -0.00173
F35 0.00005 -0.00047 0.00064
F36 -0.00201 0.00910 -0.00103
K1 0.00118 0.00385 -0.00500
Zn1 0.00985 -0.01973 0.00005
Zn2 -0.00019 0.00025 -0.00090
Zn3 -0.01449 -0.02433 0.00136
Zn4 -0.00015 -0.00069 0.00009
Zn5 0.02700 0.01835 -0.00129
Zn6 -0.00010 -0.00038 -0.00320
Zn7 -0.05185 0.16967 0.00418
Zn8 0.00058 0.00100 0.00127
Zn9 0.01040 -0.02066 0.00077
Zn10 0.00032 0.00084 -0.00086
Zn11 -0.01610 -0.02533 0.00255
Zn12 0.00055 -0.00033 0.00230
Ag1 0.00006 -0.00526 -0.00376
Ag2 -0.00181 0.00350 0.00253
Ag3 0.00374 0.00380 -0.00567
Ag4 -0.00115 0.00001 0.00328
Ag5 -0.00097 -0.00050 0.00121
Ag6 -0.00100 -0.00351 -0.00170
Au1 0.00093 -0.00067 0.00323
Au2 -0.00131 0.00127 -0.00076
Au3 0.00211 -0.00126 -0.00136
Tl1 0.00258 -0.00101 0.00228
Tl2 -0.00337 -0.00284 -0.00385

Zn7 moved by -0.00058 -0.00371 0.01452
F1 -0.01286 -0.01666 0.03602
F2 -0.00002 -0.00023 -0.00097
F3 -0.00147 0.00033 -0.00192
F4 0.00064 0.00007 0.00194
F5 -0.00133 0.00234 0.00362
F6 0.00018 -0.00106 -0.00244
F7 -0.00219 0.00093 -0.00478
F8 0.00278 -0.00122 0.00307
F9 0.00437 0.01110 0.02633
F10 0.00078 -0.00027 -0.00576
F11 0.00001 -0.00021 -0.00193
F12 0.00118 -0.00041 0.00443
F13 -0.00015 0.00778 0.02626
F14 -0.00071 0.00042 -0.00133
F15 -0.00131 -0.00079 -0.00184
F16 0.00276 -0.00210 0.00273
F17 0.00500 -0.00402 0.00649
F18 0.00021 0.00008 -0.00276
F19 -0.00174 0.00066 -0.00383
F20 0.00331 -0.00132 0.00242
F21 -0.01389 -0.02543 0.03708
F22 0.00058 -0.00087 -0.00506
F23 0.00009 0.00044 -0.00279
F24 0.00490 -0.00456 0.00655
F25 0.00034 0.00242 0.00321
F26 -0.00057 0.00002 0.00005
F27 -0.00211 0.00115 -0.00346
F28 0.00212 -0.00060 0.00315
F29 0.00045 0.00023 0.00426
F30 -0.00074 0.00083 -0.00265
F31 -0.00089 0.00052 -0.00314
F32 0.00045 0.00034 0.00134
F33 0.00170 0.00236 0.00009
F34 0.00015 -0.00007 -0.00503
F35 0.00011 -0.00016 -0.00191
F36 -0.00055 0.00231 0.00391
K1 -0.00493 0.00365 0.01079
Zn1 0.00108 -0.00356 -0.00785
Zn2 0.00008 0.00055 0.00633
Zn3 -0.00276 -0.01019 -0.02488
Zn4 -0.00039 0.00005 0.00664
Zn5 0.00284 0.00524 -0.01008
Zn6 0.00025 0.00000 0.00453
Zn7 0.01353 0.04498 -0.12665
Zn8 0.00022 0.00152 0.00818
Zn9 0.00145 -0.00431 -0.00683
Zn10 0.00033 -0.00025 0.00606
Zn11 -0.00254 -0.00933 -0.02414
Zn12 0.00051 -0.00142 0.00813
Ag1 -0.00061 0.00044 0.00170
Ag2 0.00153 0.00007 0.00395
Ag3 -0.00227 0.00338 0.00553
Ag4 -0.00268 -0.00099 0.00504
Ag5 -0.00263 -0.00184 0.00195
Ag6 -0.00133 0.00156 0.00183
Au1 0.00240 -0.00124 0.00317
Au2 0.00117 -0.00012 0.00210
Au3 -0.00006 -0.00023 0.00063
Tl1 0.00339 -0.00105 0.00218
Tl2 -0.00021 -0.00123 0.00037

Zn7 moved by 0.00058 0.00371 -0.01452
F1 0.01441 0.01900 -0.03583
F2 0.00036 -0.00081 0.00583
F3 -0.00163 -0.00032 0.00400
F4 0.00204 -0.00149 -0.00276
F5 0.00141 -0.00256 -0.00433
F6 0.00020 -0.00029 0.00236
F7 -0.00241 0.00054 0.00435
F8 0.00040 0.00098 -0.00554
F9 -0.00404 -0.01080 -0.02866
F10 0.00008 -0.00037 0.00266
F11 0.00011 0.00032 0.00323
F12 0.00010 -0.00066 -0.00520
F13 -0.00011 -0.00751 -0.02409
F14 -0.00051 0.00087 0.00589
F15 0.00059 0.00127 0.00629
F16 -0.00015 0.00014 -0.00169
F17 -0.00611 0.00504 -0.00661
F18 -0.00024 -0.00025 0.00277
F19 -0.00187 0.00148 0.00341
F20 0.00089 0.00102 -0.00406
F21 0.01215 0.02300 -0.03773
F22 -0.00021 0.00029 0.00223
F23 0.00024 0.00009 0.00327
F24 -0.00563 0.00440 -0.00755
F25 -0.00062 -0.00234 -0.00275
F26 -0.00135 -0.00008 0.00759
F27 -0.00143 -0.00166 0.00683
F28 0.00064 0.00016 -0.00275
F29 0.00001 0.00023 -0.00423
F30 -0.00098 0.00057 0.00275
F31 -0.00150 0.00039 0.00282
F32 0.00105 -0.00194 -0.00336
F33 0.00046 -0.00187 -0.00577
F34 0.00044 -0.00055 0.00247
F35 -0.00010 -0.00039 0.00396
F36 0.00132 -0.00193 -0.00462
K1 0.00482 -0.00391 -0.01073
Zn1 -0.00172 0.00414 0.00967
Zn2 0.00015 0.00044 -0.00708
Zn3 0.00275 0.01050 0.02585
Zn4 -0.00059 -0.00065 -0.00589
Zn5 -0.00185 -0.00503 0.01184
Zn6 -0.00002 -0.00061 -0.00913
Zn7 -0.01479 -0.04478 0.12436
Zn8 0.00066 0.00136 -0.00446
Zn9 -0.00145 0.00274 0.00946
Zn10 0.00049 0.00070 -0.01086
Zn11 0.00192 0.00853 0.02601
Zn12 0.00033 -0.00036 -0.00494
Ag1 0.00030 -0.00291 -0.00277
Ag2 -0.00564 0.00248 -0.00722
Ag3 0.00651 -0.00406 -0.00903
Ag4 0.00342 0.00345 -0.00314
Ag5 0.00294 0.00150 -0.00404
Ag6 -0.00074 -0.00161 -0.00085
Au1 -0.00258 0.00154 -0.00300
Au2 -0.00045 0.00004 -0.00278
Au3 0.00037 -0.00026 -0.00035
Tl1 0.00032 0.00696 -0.00374
Tl2 -0.00325 -0.00415 -0.00233

Zn8 moved by 0.01500 -0.00001 0.00004
F1 -0.00043 -0.00036 0.00101
F2 -0.00099 -0.00321 0.00255
F3 -0.00311 0.00246 -0.00212
F4 0.00223 -0.00103 0.00017
F5 -0.00003 -0.00004 -0.00045
F6 -0.00949 -0.00242 0.00017
F7 -0.00322 0.00215 -0.00356
F8 0.00271 -0.00021 -0.00012
F9 -0.00099 -0.00068 -0.00137
F10 -0.00075 -0.00312 -0.00170
F11 0.02785 -0.01007 0.00424
F12 0.00096 -0.00060 -0.00131
F13 0.00007 0.00086 0.00160
F14 0.01189 0.01074 -0.00982
F15 -0.00620 -0.00088 0.00311
F16 0.00165 -0.00149 0.00034
F17 -0.00039 0.00060 -0.00010
F18 0.04151 -0.01736 0.00717
F19 -0.00314 0.00319 0.00330
F20 0.00305 -0.00058 -0.00146
F21 0.00008 0.00055 -0.00104
F22 0.00826 0.00957 0.00611
F23 -0.00973 -0.00084 0.00055
F24 -0.00038 -0.00030 -0.00052
F25 -0.00092 0.00031 0.00060
F26 0.00883 0.00817 0.01133
F27 -0.00242 0.00201 0.00549
F28 0.00222 -0.00025 -0.00048
F29 0.00013 0.00007 -0.00026
F30 0.00324 0.00262 0.00010
F31 -0.00698 0.00022 0.00085
F32 0.00054 -0.00116 -0.00125
F33 0.00093 0.00077 -0.00318
F34 0.01475 0.01349 -0.01589
F35 0.00337 0.00136 0.00103
F36 0.00054 0.00025 -0.00010
K1 -0.00049 0.00010 0.00058
Zn1 -0.00107 0.00029 0.00032
Zn2 0.00733 -0.01641 -0.00240
Zn3 0.00081 0.00016 0.00071
Zn4 0.00188 0.01699 0.00240
Zn5 0.00022 0.00051 0.00130
Zn6 0.04216 0.01003 -0.00457
Zn7 -0.00023 -0.00006 -0.00123
Zn8 -0.15023 -0.02181 0.00229
Zn9 -0.00007 -0.00069 0.00183
Zn10 0.00826 -0.01831 -0.00451
Zn11 -0.00033 -0.00083 0.00075
Zn12 0.00246 0.01660 0.00360
Ag1 -0.00105 -0.00357 -0.00584
Ag2 -0.00021 0.00172 -0.00105
Ag3 0.00131 -0.00176 -0.00588
Ag4 0.00278 0.00245 -0.00100
Ag5 -0.00075 -0.00001 -0.00033
Ag6 0.00104 0.00116 -0.00072
Au1 -0.00201 0.00026 0.00134
Au2 0.00147 -0.00043 -0.00103
Au3 0.00243 -0.00073 0.00193
Tl1 0.00079 0.00331 -0.00161
Tl2 -0.00224 -0.00375 0.00815

Zn8 moved by -0.01500 0.00001 -0.00004
F1 0.00012 -0.00005 0.00144
F2 0.00133 0.00216 0.00230
F3 0.00001 -0.00248 0.00423
F4 0.00044 -0.00040 -0.00093
F5 0.00010 -0.00019 -0.00025
F6 0.00990 0.00098 -0.00025
F7 -0.00137 -0.00066 0.00310
F8 0.00045 -0.00004 -0.00242
F9 0.00089 -0.00014 -0.00133
F10 0.00163 0.00249 -0.00140
F11 -0.03164 0.01221 -0.00353
F12 0.00034 -0.00052 0.00055
F13 -0.00007 0.00033 0.00088
F14 -0.01319 -0.00893 0.01388
F15 0.00549 0.00138 0.00146
F16 0.00098 -0.00048 0.00078
F17 -0.00088 0.00053 -0.00021
F18 -0.03677 0.01463 -0.00649
F19 -0.00048 -0.00107 -0.00376
F20 0.00112 0.00030 -0.00029
F21 -0.00005 0.00021 -0.00208
F22 -0.00817 -0.01018 -0.00900
F23 0.01004 0.00146 -0.00005
F24 -0.00018 0.00003 -0.00030
F25 0.00065 -0.00020 -0.00014
F26 -0.01060 -0.00842 -0.00384
F27 -0.00112 -0.00252 -0.00206
F28 0.00054 -0.00018 0.00093
F29 0.00030 0.00043 0.00029
F30 -0.00491 -0.00125 0.00000
F31 0.00461 0.00070 -0.00126
F32 0.00096 -0.00043 -0.00083
F33 0.00121 -0.00030 -0.00252
F34 -0.01422 -0.01487 0.01411
F35 -0.00342 -0.00190 0.00102
F36 0.00024 0.00013 -0.00064
K1 0.00031 -0.00031 -0.00042
Zn1 0.00040 0.00042 0.00149
Zn2 -0.00712 0.01762 0.00166
Zn3 -0.00080 0.00020 0.00010
Zn4 -0.00306 -0.01765 -0.00164
Zn5 0.00076 -0.00030 0.00047
Zn6 -0.04192 -0.01066 -0.00006
Zn7 -0.00071 0.00001 -0.00080
Zn8 0.15046 0.02570 0.00134
Zn9 0.00009 -0.00100 0.00081
Zn10 -0.00741 0.01856 -0.00030
Zn11 -0.00030 -0.00004 0.00126
Zn12 -0.00147 -0.01835 -0.00043
Ag1 0.00082 0.00108 0.00470
Ag2 -0.00392 0.00083 -0.00224
Ag3 0.00292 0.00103 0.00236
Ag4 -0.00202 0.00000 0.00287
Ag5 0.00107 -0.00029 -0.00174
Ag6 -0.00314 -0.00120 0.00174
Au1 0.00183 0.00004 -0.00118
Au2 -0.00077 0.00035 0.00032
Au3 -0.00214 0.00026 -0.00165
Tl1 0.00292 0.00261 0.00008
Tl2 -0.00113 -0.00165 -0.01013

Zn8 moved by -0.00600 0.01375 0.00005
F1 0.00030 -0.00079 0.00185
F2 -0.00233 -0.00661 0.00240
F3 -0.00056 -0.00299 0.00448
F4 0.00121 -0.00024 0.00082
F5 0.00007 0.00020 -0.00003
F6 0.00032 0.00029 -0.00070
F7 -0.00159 -0.00128 0.00247
F8 0.00173 0.00029 -0.00027
F9 0.00070 0.00020 -0.00082
F10 -0.00204 -0.00666 -0.00187
F11 -0.02308 0.01711 -0.00236
F12 0.00043 -0.00033 0.00054
F13 0.00025 0.00024 0.00022
F14 0.00523 0.02196 -0.01220
F15 0.00279 0.00373 0.00171
F16 0.00100 -0.00137 0.00080
F17 -0.00063 0.00052 -0.00001
F18 -0.02857 0.01955 -0.00530
F19 0.00166 -0.00188 -0.00452
F20 0.00086 0.00125 -0.00247
F21 0.00043 -0.00028 -0.00221
F22 0.00582 0.03488 0.02589
F23 0.00080 0.00071 -0.00064
F24 -0.00044 -0.00038 -0.00064
F25 -0.00029 0.00062 0.00061
F26 0.00140 0.02281 0.01966
F27 0.00043 -0.00334 -0.00233
F28 0.00062 0.00019 -0.00078
F29 0.00017 0.00001 -0.00012
F30 0.00108 -0.00802 0.00047
F31 0.00067 0.00311 -0.00018
F32 0.00029 -0.00163 -0.00112
F33 0.00111 -0.00018 -0.00243
F34 0.00706 0.02014 -0.01354
F35 0.00249 -0.00922 0.00168
F36 0.00035 0.00036 -0.00012
K1 -0.00016 0.00290 0.00268
Zn1 -0.00012 -0.00003 -0.00055
Zn2 -0.00991 0.01936 0.00047
Zn3 -0.00020 -0.00003 -0.00051
Zn4 0.01549 0.02498 -0.00143
Zn5 0.00082 -0.00001 0.00143
Zn6 -0.02551 -0.01821 0.00065
Zn7 -0.00072 0.00037 -0.00073
Zn8 0.03815 -0.17132 -0.00413
Zn9 0.00034 -0.00074 0.00185
Zn10 -0.00978 0.02002 -0.00102
Zn11 -0.00067 -0.00027 0.00132
Zn12 0.01471 0.02300 0.00000
Ag1 -0.00201 -0.00636 0.00340
Ag2 -0.00096 0.00138 0.00076
Ag3 0.00065 -0.00368 0.00196
Ag4 0.00177 0.00191 -0.00171
Ag5 -0.00001 0.00315 0.00135
Ag6 0.00013 0.00053 -0.00160
Au1 -0.00079 0.00092 -0.00347
Au2 -0.00156 0.00116 0.00114
Au3 0.00166 -0.00154 0.00043
Tl1 0.00118 0.00659 -0.00292
Tl2 -0.00229 -0.00698 -0.00832

Zn8 moved by 0.00600 -0.01375 -0.00005
F1 -0.00062 0.00038 0.00059
F2 0.00267 0.00557 0.00247
F3 -0.00253 0.00300 -0.00237
F4 0.00147 -0.00119 -0.00158
F5 0.00000 -0.00043 -0.00066
F6 0.00009 -0.00162 0.00062
F7 -0.00301 0.00275 -0.00293
F8 0.00144 -0.00053 -0.00227
F9 -0.00080 -0.00102 -0.00188
F10 0.00291 0.00601 -0.00125
F11 0.02051 -0.01621 0.00328
F12 0.00088 -0.00079 -0.00131
F13 -0.00026 0.00096 0.00225
F14 -0.00572 -0.02006 0.01577
F15 -0.00349 -0.00324 0.00276
F16 0.00163 -0.00059 0.00031
F17 -0.00064 0.00062 -0.00031
F18 0.03191 -0.02070 0.00574
F19 -0.00524 0.00401 0.00405
F20 0.00332 -0.00154 0.00073
F21 -0.00040 0.00104 -0.00092
F22 -0.00452 -0.03386 -0.02668
F23 -0.00050 -0.00019 0.00112
F24 -0.00012 0.00011 -0.00019
F25 0.00003 -0.00051 -0.00014
F26 -0.00410 -0.02390 -0.01343
F27 -0.00400 0.00282 0.00577
F28 0.00214 -0.00062 0.00123
F29 0.00026 0.00049 0.00015
F30 -0.00279 0.00947 -0.00037
F31 -0.00306 -0.00219 -0.00015
F32 0.00121 0.00004 -0.00096
F33 0.00104 0.00065 -0.00327
F34 -0.00719 -0.02110 0.01176
F35 -0.00250 0.00860 0.00038
F36 0.00043 0.00003 -0.00061
K1 -0.00002 -0.00309 -0.00249
Zn1 -0.00055 0.00074 0.00237
Zn2 0.00998 -0.01829 -0.00123
Zn3 0.00021 0.00039 0.00132
Zn4 -0.01626 -0.02549 0.00217
Zn5 0.00016 0.00023 0.00034
Zn6 0.02573 0.01759 -0.00527
Zn7 -0.00022 -0.00041 -0.00129
Zn8 -0.03816 0.17357 0.00739
Zn9 -0.00031 -0.00095 0.00078
Zn10 0.01077 -0.01963 -0.00378
Zn11 0.00004 -0.00060 0.00068
Zn12 -0.01408 -0.02485 0.00321
Ag1 0.00174 0.00382 -0.00455
Ag2 -0.00318 0.00118 -0.00403
Ag3 0.00362 0.00297 -0.00547
Ag4 -0.00101 0.00056 0.00358
Ag5 0.00032 -0.00347 -0.00344
Ag6 -0.00222 -0.00059 0.00262
Au1 0.00063 -0.00062 0.00364
Au2 0.00226 -0.00124 -0.00183
Au3 -0.00135 0.00105 -0.00018
Tl1 0.00254 -0.00066 0.00136
Tl2 -0.00112 0.00155 0.00640

Zn8 moved by -0.00058 -0.00371 0.01452
F1 -0.00036 0.00020 -0.00266
F2 0.00074 0.00148 0.00529
F3 -0.00135 0.00112 0.00329
F4 0.00107 -0.00008 -0.00500
F5 0.00008 0.00013 -0.00310
F6 0.00059 -0.00057 0.00445
F7 -0.00295 0.00165 0.00223
F8 0.00104 0.00119 -0.00610
F9 -0.00057 -0.00071 -0.00563
F10 0.00099 0.00212 0.00154
F11 0.00516 -0.00431 0.00790
F12 0.00089 -0.00035 -0.00420
F13 0.00026 -0.00033 -0.00241
F14 -0.01307 -0.02049 0.03819
F15 0.00068 -0.00100 0.00559
F16 0.00176 -0.00079 -0.00243
F17 -0.00051 0.00073 -0.00296
F18 0.00649 -0.00500 0.00662
F19 -0.00083 -0.00005 0.00322
F20 0.00178 -0.00095 -0.00462
F21 0.00008 0.00012 -0.00514
F22 0.00271 0.01675 0.02924
F23 0.00045 0.00029 0.00547
F24 -0.00037 -0.00050 -0.00278
F25 0.00060 0.00015 -0.00457
F26 0.00161 0.00924 0.02837
F27 -0.00081 -0.00111 0.00573
F28 0.00089 -0.00081 -0.00357
F29 0.00020 -0.00020 -0.00246
F30 -0.00192 0.00298 0.00398
F31 0.00074 -0.00059 0.00276
F32 0.00086 -0.00072 -0.00394
F33 0.00095 0.00107 -0.00673
F34 -0.01815 -0.02713 0.03742
F35 -0.00087 0.00175 0.00523
F36 0.00048 0.00028 -0.00344
K1 -0.00020 0.00137 0.00162
Zn1 -0.00042 -0.00038 0.00946
Zn2 0.00139 -0.00347 -0.00885
Zn3 0.00015 -0.00074 0.00754
Zn4 -0.00268 -0.00959 -0.02471
Zn5 0.00048 0.00050 0.00772
Zn6 0.00282 0.00496 -0.01393
Zn7 -0.00064 0.00038 0.00539
Zn8 0.01335 0.04624 -0.13056
Zn9 0.00007 -0.00060 0.00821
Zn10 0.00190 -0.00344 -0.01108
Zn11 -0.00038 0.00002 0.00767
Zn12 -0.00201 -0.01080 -0.02299
Ag1 -0.00519 0.00283 0.01052
Ag2 -0.00109 0.00228 -0.00116
Ag3 -0.00150 0.00262 0.00450
Ag4 -0.00300 -0.00113 0.00536
Ag5 -0.00021 0.00140 0.00036
Ag6 -0.00356 -0.00189 0.00344
Au1 0.00252 -0.00129 0.00303
Au2 0.00003 0.00006 0.00021
Au3 0.00099 -0.00034 0.00249
Tl1 0.00291 -0.00035 0.00198
Tl2 0.00485 -0.00421 0.00905

Zn8 moved by 0.00058 0.00371 -0.01452
F1 0.00004 -0.00061 0.00512
F2 -0.00040 -0.00255 -0.00045
F3 -0.00176 -0.00112 -0.00127
F4 0.00159 -0.00133 0.00422
F5 -0.00002 -0.00036 0.00241
F6 -0.00024 -0.00073 -0.00453
F7 -0.00165 -0.00018 -0.00261
F8 0.00214 -0.00146 0.00358
F9 0.00048 -0.00011 0.00294
F10 -0.00010 -0.00274 -0.00462
F11 -0.00504 0.00438 -0.00642
F12 0.00041 -0.00077 0.00344
F13 -0.00026 0.00152 0.00489
F14 0.01361 0.02490 -0.03610
F15 -0.00140 0.00151 -0.00122
F16 0.00088 -0.00117 0.00356
F17 -0.00076 0.00041 0.00266
F18 -0.00662 0.00493 -0.00682
F19 -0.00279 0.00218 -0.00357
F20 0.00240 0.00068 0.00287
F21 -0.00005 0.00065 0.00201
F22 -0.00199 -0.01610 -0.03173
F23 -0.00009 0.00021 -0.00499
F24 -0.00019 0.00023 0.00195
F25 -0.00086 -0.00005 0.00504
F26 -0.00390 -0.01034 -0.02108
F27 -0.00274 0.00057 -0.00241
F28 0.00185 0.00037 0.00403
F29 0.00022 0.00070 0.00249
F30 0.00017 -0.00160 -0.00386
F31 -0.00310 0.00150 -0.00299
F32 0.00064 -0.00087 0.00185
F33 0.00120 -0.00062 0.00102
F34 0.01662 0.02340 -0.03752
F35 0.00090 -0.00230 -0.00320
F36 0.00030 0.00010 0.00271
K1 0.00001 -0.00157 -0.00147
Zn1 -0.00025 0.00109 -0.00764
Zn2 -0.00112 0.00434 0.00810
Zn3 -0.00014 0.00110 -0.00673
Zn4 0.00167 0.00892 0.02561
Zn5 0.00050 -0.00029 -0.00596
Zn6 -0.00260 -0.00558 0.00933
Zn7 -0.00030 -0.00043 -0.00742
Zn8 -0.01185 -0.04368 0.13430
Zn9 -0.00004 -0.00109 -0.00556
Zn10 -0.00112 0.00403 0.00628
Zn11 -0.00025 -0.00089 -0.00566
Zn12 0.00287 0.00908 0.02604
Ag1 0.00481 -0.00524 -0.01153
Ag2 -0.00307 0.00028 -0.00207
Ag3 0.00583 -0.00341 -0.00805
Ag4 0.00371 0.00356 -0.00349
Ag5 0.00054 -0.00172 -0.00241
Ag6 0.00151 0.00186 -0.00241
Au1 -0.00264 0.00157 -0.00288
Au2 0.00069 -0.00016 -0.00095
Au3 -0.00066 -0.00016 -0.00227
Tl1 0.00078 0.00631 -0.00350
Tl2 -0.00841 -0.00116 -0.01101

Zn9 moved by 0.01500 -0.00001 0.00004
F1 -0.00052 0.00221 0.00111
F2 0.00090 -0.00035 0.00223
F3 -0.00250 0.00001 0.00053
F4 0.00276 -0.00300 -0.00351
F5 0.01246 -0.01115 -0.00227
F6 0.00023 -0.00069 0.00009
F7 -0.00252 0.00099 0.00001
F8 0.00380 -0.00237 0.00112
F9 -0.00049 0.00198 -0.00147
F10 0.00074 -0.00029 -0.00145
F11 -0.00009 0.00005 0.00061
F12 -0.00121 -0.00267 -0.00025
F13 -0.00704 0.00278 -0.00010
F14 -0.00037 0.00026 0.00254
F15 -0.00041 0.00052 0.00239
F16 0.00252 -0.00258 0.00235
F17 -0.00294 -0.00162 -0.00023
F18 0.00005 0.00001 0.00022
F19 -0.00230 0.00127 -0.00019
F20 0.00349 -0.00282 -0.00391
F21 -0.00608 0.00166 -0.00081
F22 0.00059 -0.00039 -0.00179
F23 0.00020 0.00035 0.00034
F24 0.01298 -0.01207 -0.00139
F25 -0.00543 0.00083 0.00115
F26 -0.00090 -0.00027 0.00346
F27 -0.00268 0.00041 0.00186
F28 0.01060 -0.00212 0.00766
F29 0.04512 0.01640 -0.00842
F30 -0.00103 0.00065 0.00012
F31 -0.00177 0.00064 0.00065
F32 0.00713 -0.00120 0.00736
F33 -0.00586 0.00268 -0.00429
F34 0.00032 -0.00054 -0.00161
F35 -0.00023 -0.00022 0.00178
F36 0.03910 0.01328 -0.00250
K1 -0.00050 -0.00135 0.00182
Zn1 -0.01078 0.02243 0.00294
Zn2 0.00068 0.00049 -0.00037
Zn3 0.00747 -0.00780 -0.00005
Zn4 -0.00119 -0.00032 0.00015
Zn5 -0.01020 0.02324 0.00299
Zn6 0.00028 -0.00044 -0.00270
Zn7 0.00713 -0.00792 -0.00126
Zn8 0.00037 0.00176 0.00201
Zn9 -0.13479 -0.02492 -0.00086
Zn10 0.00068 -0.00010 -0.00274
Zn11 0.04132 -0.00994 0.00293
Zn12 0.00022 -0.00075 0.00175
Ag1 0.00180 -0.00078 0.00247
Ag2 -0.00348 0.00133 -0.00259
Ag3 0.00270 0.00002 -0.00170
Ag4 0.00072 0.00144 0.00096
Ag5 0.00221 0.00029 0.00271
Ag6 -0.00188 -0.00162 0.00221
Au1 -0.00136 0.00044 0.00054
Au2 0.00122 0.00027 -0.00185
Au3 -0.00404 0.00086 -0.00217
Tl1 0.00402 0.00306 -0.00956
Tl2 -0.00126 -0.00228 -0.00102

Zn9 moved by -0.01500 0.00001 -0.00004
F1 0.00021 -0.00262 0.00133
F2 -0.00057 -0.00071 0.00264
F3 -0.00060 -0.00001 0.00154
F4 -0.00013 0.00159 0.00278
F5 -0.01262 0.01066 0.00158
F6 0.00015 -0.00066 -0.00017
F7 -0.00206 0.00048 -0.00046
F8 -0.00066 0.00213 -0.00367
F9 0.00039 -0.00279 -0.00122
F10 0.00014 -0.00034 -0.00164
F11 0.00020 0.00006 0.00069
F12 0.00253 0.00160 -0.00053
F13 0.00706 -0.00167 0.00264
F14 -0.00085 0.00103 0.00201
F15 -0.00029 -0.00002 0.00206
F16 0.00013 0.00062 -0.00123
F17 0.00166 0.00272 -0.00008
F18 -0.00007 -0.00018 -0.00022
F19 -0.00130 0.00086 -0.00022
F20 0.00073 0.00252 0.00214
F21 0.00612 -0.00097 -0.00237
F22 -0.00022 -0.00020 -0.00106
F23 0.00013 0.00018 0.00015
F24 -0.01332 0.01208 0.00058
F25 0.00517 -0.00066 -0.00063
F26 -0.00103 0.00022 0.00419
F27 -0.00087 -0.00095 0.00152
F28 -0.00762 0.00165 -0.00717
F29 -0.04007 -0.01348 0.00761
F30 -0.00069 0.00074 -0.00002
F31 -0.00061 0.00026 -0.00095
F32 -0.00586 -0.00040 -0.00989
F33 0.00799 -0.00211 -0.00149
F34 0.00027 -0.00007 -0.00095
F35 0.00024 -0.00034 0.00026
F36 -0.04279 -0.01523 0.00228
K1 0.00033 0.00115 -0.00164
Zn1 0.01033 -0.02185 -0.00114
Zn2 -0.00046 0.00050 -0.00038
Zn3 -0.00757 0.00806 0.00085
Zn4 0.00020 -0.00028 0.00059
Zn5 0.01097 -0.02290 -0.00120
Zn6 -0.00005 -0.00017 -0.00192
Zn7 -0.00796 0.00800 -0.00075
Zn8 0.00053 0.00112 0.00171
Zn9 0.13471 0.02313 0.00415
Zn10 0.00014 0.00056 -0.00205
Zn11 -0.04194 0.00906 -0.00093
Zn12 0.00062 -0.00104 0.00143
Ag1 -0.00206 -0.00171 -0.00360
Ag2 -0.00064 0.00118 -0.00073
Ag3 0.00159 -0.00075 -0.00182
Ag4 0.00001 0.00100 0.00091
Ag5 -0.00193 -0.00062 -0.00478
Ag6 -0.00022 0.00162 -0.00122
Au1 0.00123 -0.00015 -0.00037
Au2 -0.00052 -0.00036 0.00112
Au3 0.00423 -0.00131 0.00254
Tl1 -0.00026 0.00288 0.00808
Tl2 -0.00220 -0.00311 -0.00089

Zn9 moved by -0.00600 0.01375 0.00005
F1 0.00128 -0.00928 0.00167
F2 0.00011 -0.00004 0.00267
F3 -0.00095 -0.00013 0.00140
F4 -0.00033 -0.00186 -0.00449
F5 -0.01658 0.04558 0.00705
F6 0.00027 -0.00045 -0.00004
F7 -0.00205 0.00031 -0.00038
F8 -0.00111 -0.00283 0.00403
F9 0.00154 -0.00923 -0.00137
F10 0.00036 -0.00055 -0.00099
F11 0.00015 0.00010 0.00058
F12 -0.00015 -0.00621 -0.00049
F13 0.00552 0.00312 0.00416
F14 -0.00099 0.00060 0.00264
F15 0.00005 -0.00064 0.00226
F16 -0.00198 -0.00260 0.00560
F17 -0.00128 -0.00517 -0.00007
F18 -0.00003 -0.00023 -0.00027
F19 -0.00135 0.00106 0.00009
F20 -0.00132 -0.00160 -0.00630
F21 0.00447 0.00248 -0.00410
F22 -0.00016 0.00011 -0.00111
F23 0.00026 0.00007 -0.00007
F24 -0.01985 0.05363 0.00244
F25 0.00345 0.00186 -0.00225
F26 -0.00108 -0.00025 0.00322
F27 -0.00185 0.00024 0.00113
F28 -0.00319 0.00501 -0.00289
F29 -0.00127 0.01008 -0.00047
F30 -0.00090 0.00060 -0.00006
F31 -0.00097 0.00045 -0.00103
F32 -0.00219 0.00512 -0.00303
F33 0.00626 0.00193 0.00012
F34 0.00014 -0.00028 -0.00180
F35 0.00005 -0.00023 0.00109
F36 -0.00131 0.01002 -0.00016
K1 -0.00103 0.00125 -0.00446
Zn1 0.02465 0.02018 -0.00057
Zn2 -0.00013 0.00039 -0.00088
Zn3 -0.01980 0.01604 -0.00050
Zn4 -0.00024 -0.00073 -0.00008
Zn5 0.02636 0.02008 -0.00024
Zn6 -0.00010 -0.00006 -0.00178
Zn7 -0.02019 0.01576 -0.00174
Zn8 0.00062 0.00148 0.00212
Zn9 0.03189 -0.16351 -0.00225
Zn10 0.00022 0.00039 -0.00178
Zn11 -0.00758 -0.01054 0.00234
Zn12 0.00063 -0.00080 0.00190
Ag1 -0.00056 -0.00323 -0.00083
Ag2 -0.00275 0.00148 0.00392
Ag3 0.00242 0.00159 -0.00147
Ag4 0.00042 0.00270 0.00122
Ag5 0.00007 -0.00229 -0.00085
Ag6 -0.00195 0.00102 -0.00401
Au1 -0.00093 0.00133 0.00230
Au2 0.00166 -0.00078 -0.00210
Au3 0.00246 -0.00211 0.00267
Tl1 0.00250 0.00000 -0.00102
Tl2 -0.00173 -0.00041 -0.00072

Zn9 moved by 0.00600 -0.01375 -0.00005
F1 -0.00159 0.00884 0.00082
F2 0.00023 -0.00101 0.00221
F3 -0.00216 0.00012 0.00068
F4 0.00301 0.00042 0.00376
F5 0.01855 -0.05207 -0.00867
F6 0.00011 -0.00090 -0.00004
F7 -0.00253 0.00116 -0.00006
F8 0.00432 0.00258 -0.00663
F9 -0.00165 0.00842 -0.00137
F10 0.00051 -0.00008 -0.00210
F11 -0.00003 0.00000 0.00072
F12 0.00144 0.00505 -0.00030
F13 -0.00543 -0.00185 -0.00165
F14 -0.00023 0.00069 0.00190
F15 -0.00075 0.00114 0.00219
F16 0.00456 0.00064 -0.00442
F17 0.00003 0.00635 -0.00024
F18 0.00000 0.00006 0.00027
F19 -0.00225 0.00107 -0.00051
F20 0.00546 0.00134 0.00450
F21 -0.00436 -0.00166 0.00095
F22 0.00053 -0.00069 -0.00174
F23 0.00007 0.00046 0.00055
F24 0.01730 -0.04752 -0.00279
F25 -0.00377 -0.00182 0.00274
F26 -0.00085 0.00020 0.00442
F27 -0.00170 -0.00076 0.00225
F28 0.00608 -0.00556 0.00356
F29 0.00137 -0.00971 0.00058
F30 -0.00083 0.00080 0.00016
F31 -0.00141 0.00046 0.00072
F32 0.00359 -0.00664 0.00035
F33 -0.00421 -0.00153 -0.00586
F34 0.00045 -0.00034 -0.00075
F35 -0.00004 -0.00033 0.00097
F36 0.00240 -0.00950 -0.00061
K1 0.00083 -0.00146 0.00458
Zn1 -0.02571 -0.01955 0.00240
Zn2 0.00036 0.00061 0.00013
Zn3 0.02006 -0.01579 0.00131
Zn4 -0.00075 0.00013 0.00082
Zn5 -0.02497 -0.01978 0.00199
Zn6 0.00033 -0.00055 -0.00283
Zn7 0.01900 -0.01568 -0.00028
Zn8 0.00027 0.00140 0.00161
Zn9 -0.03175 0.16170 0.00567
Zn10 0.00060 0.00006 -0.00302
Zn11 0.00693 0.00967 -0.00034
Zn12 0.00021 -0.00100 0.00128
Ag1 0.00030 0.00075 -0.00025
Ag2 -0.00140 0.00103 -0.00717
Ag3 0.00187 -0.00235 -0.00204
Ag4 0.00031 -0.00024 0.00064
Ag5 0.00022 0.00194 -0.00127
Ag6 -0.00013 -0.00102 0.00506
Au1 0.00078 -0.00104 -0.00216
Au2 -0.00093 0.00068 0.00137
Au3 -0.00226 0.00169 -0.00230
Tl1 0.00127 0.00595 -0.00061
Tl2 -0.00172 -0.00496 -0.00117

Zn9 moved by -0.00058 -0.00371 0.01452
F1 -0.00044 0.00148 0.00434
F2 0.00048 -0.00040 -0.00408
F3 -0.00155 0.00164 -0.00393
F4 -0.00007 -0.00187 0.00386
F5 0.00103 -0.00572 0.00531
F6 0.00043 0.00007 -0.00321
F7 -0.00083 0.00014 -0.00383
F8 0.00362 0.00389 0.00004
F9 -0.00029 0.00145 0.00227
F10 0.00064 -0.00003 -0.00558
F11 0.00001 0.00032 -0.00212
F12 0.00119 0.00120 0.00255
F13 -0.00254 0.00134 0.00537
F14 -0.00019 0.00174 -0.00188
F15 -0.00016 0.00057 -0.00049
F16 0.00164 0.00176 0.00148
F17 -0.00019 0.00250 0.00271
F18 0.00002 -0.00071 -0.00287
F19 -0.00100 0.00111 -0.00404
F20 0.00083 -0.00377 0.00454
F21 0.00072 -0.00129 0.00360
F22 -0.00011 0.00044 -0.00754
F23 0.00056 -0.00036 -0.00270
F24 0.00137 -0.00905 0.00647
F25 0.00062 -0.00150 0.00546
F26 -0.00129 -0.00100 0.00018
F27 -0.00093 -0.00166 -0.00132
F28 0.01931 -0.00836 0.04713
F29 -0.01135 -0.00706 0.00967
F30 -0.00099 0.00056 -0.00275
F31 -0.00024 -0.00014 -0.00350
F32 0.01303 -0.00125 0.08827
F33 -0.00110 0.00103 0.00213
F34 0.00040 -0.00126 -0.00499
F35 0.00009 -0.00014 -0.00255
F36 -0.00914 -0.00595 0.00717
K1 0.00205 -0.00459 0.00412
Zn1 -0.00345 -0.00827 -0.01224
Zn2 0.00005 -0.00040 0.00781
Zn3 0.00229 -0.00241 -0.00772
Zn4 -0.00091 -0.00231 0.00844
Zn5 -0.00318 -0.00979 -0.01287
Zn6 -0.00031 -0.00003 0.00515
Zn7 0.00250 -0.00306 -0.00895
Zn8 0.00088 0.00212 0.00886
Zn9 0.00911 0.04192 -0.18321
Zn10 0.00017 0.00104 0.00455
Zn11 -0.00677 0.00599 -0.01085
Zn12 0.00077 0.00014 0.00866
Ag1 0.00528 0.00089 0.00297
Ag2 -0.00551 0.00782 0.00317
Ag3 0.00262 -0.00075 -0.00145
Ag4 0.00047 0.00140 0.00143
Ag5 0.00701 0.00286 0.00367
Ag6 0.00175 -0.00757 0.00625
Au1 -0.00061 0.00072 0.00065
Au2 -0.00066 -0.00002 0.00130
Au3 -0.01576 0.00661 0.01643
Tl1 -0.00944 0.00140 0.00924
Tl2 -0.00198 -0.00339 -0.00053

Zn9 moved by 0.00058 0.00371 -0.01452
F1 0.00013 -0.00190 -0.00195
F2 -0.00013 -0.00065 0.00894
F3 -0.00155 -0.00163 0.00600
F4 0.00275 0.00045 -0.00471
F5 -0.00104 0.00579 -0.00610
F6 -0.00006 -0.00142 0.00313
F7 -0.00377 0.00133 0.00339
F8 -0.00041 -0.00410 -0.00250
F9 0.00018 -0.00226 -0.00492
F10 0.00023 -0.00062 0.00249
F11 0.00011 -0.00021 0.00343
F12 0.00011 -0.00231 -0.00331
F13 0.00257 -0.00013 -0.00299
F14 -0.00103 -0.00044 0.00644
F15 -0.00055 -0.00006 0.00496
F16 0.00099 -0.00374 -0.00043
F17 -0.00108 -0.00137 -0.00303
F18 -0.00005 0.00056 0.00288
F19 -0.00261 0.00103 0.00363
F20 0.00335 0.00346 -0.00620
F21 -0.00070 0.00206 -0.00667
F22 0.00049 -0.00102 0.00472
F23 -0.00023 0.00089 0.00319
F24 -0.00190 0.00862 -0.00712
F25 -0.00089 0.00159 -0.00507
F26 -0.00064 0.00094 0.00748
F27 -0.00261 0.00111 0.00471
F28 -0.01794 0.00795 -0.05276
F29 0.01199 0.00759 -0.00939
F30 -0.00073 0.00082 0.00285
F31 -0.00211 0.00104 0.00318
F32 -0.01024 0.00016 -0.08123
F33 0.00323 -0.00056 -0.00774
F34 0.00020 0.00066 0.00243
F35 -0.00007 -0.00043 0.00460
F36 0.00984 0.00636 -0.00815
K1 -0.00228 0.00446 -0.00396
Zn1 0.00287 0.00919 0.01400
Zn2 0.00018 0.00140 -0.00856
Zn3 -0.00238 0.00283 0.00852
Zn4 -0.00007 0.00172 -0.00770
Zn5 0.00408 0.00981 0.01472
Zn6 0.00055 -0.00059 -0.00978
Zn7 -0.00335 0.00296 0.00696
Zn8 0.00001 0.00074 -0.00516
Zn9 -0.00915 -0.04424 0.18284
Zn10 0.00065 -0.00058 -0.00935
Zn11 0.00613 -0.00686 0.01286
Zn12 0.00007 -0.00192 -0.00548
Ag1 -0.00565 -0.00340 -0.00407
Ag2 0.00133 -0.00521 -0.00644
Ag3 0.00167 0.00000 -0.00211
Ag4 0.00026 0.00105 0.00048
Ag5 -0.00663 -0.00315 -0.00574
Ag6 -0.00379 0.00744 -0.00520
Au1 0.00046 -0.00041 -0.00045
Au2 0.00137 -0.00007 -0.00200
Au3 0.01625 -0.00720 -0.01643
Tl1 0.01300 0.00453 -0.01073
Tl2 -0.00146 -0.00200 -0.00143

Zn10 moved by 0.01500 -0.00001 0.00004
F1 0.00028 -0.00026 0.00086
F2 -0.00576 0.00137 0.00324
F3 -0.00082 -0.00287 -0.00234
F4 0.00070 -0.00050 0.00048
F5 0.00009 -0.00003 -0.00013
F6 -0.00183 -0.00249 -0.00016
F7 0.00652 -0.00138 0.00769
F8 0.00142 0.00012 -0.00109
F9 0.00010 -0.00051 -0.00115
F10 -0.00645 0.00206 -0.00296
F11 -0.00181 -0.00218 0.00069
F12 0.00053 -0.00052 -0.00032
F13 0.00026 0.00058 0.00132
F14 -0.00105 0.00285 0.00201
F15 0.00204 -0.00243 0.00494
F16 0.00084 -0.00076 0.00053
F17 -0.00064 0.00057 0.00000
F18 0.01273 -0.01141 -0.00222
F19 -0.00073 -0.00050 0.00168
F20 0.00132 0.00000 -0.00102
F21 0.00043 0.00024 -0.00175
F22 -0.00014 0.00201 -0.00149
F23 0.04383 0.01531 -0.00344
F24 -0.00037 -0.00009 -0.00029
F25 -0.00010 -0.00019 -0.00006
F26 -0.00819 0.00205 0.00216
F27 0.00468 -0.00072 0.00666
F28 0.00116 0.00001 0.00044
F29 0.00011 0.00020 0.00011
F30 0.03863 0.01436 -0.00659
F31 0.00033 -0.00190 -0.00335
F32 0.00011 -0.00056 -0.00094
F33 0.00135 0.00003 -0.00303
F34 -0.00507 0.00039 -0.00049
F35 0.01242 -0.01077 0.00024
F36 0.00031 0.00025 0.00000
K1 -0.00052 -0.00130 0.00171
Zn1 -0.00009 0.00018 0.00039
Zn2 -0.00938 0.02311 0.00162
Zn3 -0.00017 0.00039 0.00048
Zn4 0.00623 -0.00821 0.00018
Zn5 0.00085 -0.00002 0.00082
Zn6 -0.01076 0.02236 -0.00013
Zn7 -0.00091 -0.00012 -0.00111
Zn8 0.00834 -0.00631 0.00173
Zn9 0.00028 -0.00094 0.00107
Zn10 -0.13267 -0.02345 -0.00187
Zn11 -0.00056 -0.00015 0.00104
Zn12 0.04221 -0.01054 0.00385
Ag1 0.00022 -0.00100 -0.00052
Ag2 -0.00071 0.00136 -0.00866
Ag3 0.00144 -0.00168 -0.00026
Ag4 0.00233 0.00170 0.00405
Ag5 0.00201 0.00023 0.00287
Ag6 -0.00048 0.00045 0.00059
Au1 -0.00427 0.00130 -0.00243
Au2 0.00125 0.00018 -0.00170
Au3 -0.00121 0.00004 0.00056
Tl1 0.00029 0.00215 -0.00326
Tl2 -0.00097 -0.00206 -0.00126

Zn10 moved by -0.01500 0.00001 -0.00004
F1 -0.00059 -0.00015 0.00160
F2 0.00610 -0.00234 0.00168
F3 -0.00231 0.00289 0.00444
F4 0.00195 -0.00092 -0.00126
F5 -0.00002 -0.00019 -0.00056
F6 0.00222 0.00118 0.00007
F7 -0.01136 0.00290 -0.00819
F8 0.00177 -0.00038 -0.00144
F9 -0.00020 -0.00030 -0.00155
F10 0.00730 -0.00261 -0.00021
F11 0.00191 0.00225 0.00062
F12 0.00078 -0.00060 -0.00045
F13 -0.00027 0.00061 0.00115
F14 -0.00017 -0.00156 0.00253
F15 -0.00270 0.00294 -0.00045
F16 0.00179 -0.00120 0.00058
F17 -0.00063 0.00057 -0.00031
F18 -0.01253 0.01154 0.00223
F19 -0.00290 0.00263 -0.00210
F20 0.00285 -0.00030 -0.00071
F21 -0.00040 0.00051 -0.00140
F22 0.00051 -0.00260 -0.00133
F23 -0.03896 -0.01252 0.00331
F24 -0.00018 -0.00018 -0.00053
F25 -0.00017 0.00030 0.00052
F26 0.00627 -0.00220 0.00555
F27 -0.00805 0.00014 -0.00271
F28 0.00159 -0.00044 0.00001
F29 0.00031 0.00031 -0.00008
F30 -0.04500 -0.01540 0.00743
F31 -0.00268 0.00279 0.00299
F32 0.00141 -0.00102 -0.00113
F33 0.00079 0.00043 -0.00267
F34 0.00565 -0.00108 -0.00213
F35 -0.01263 0.01003 0.00180
F36 0.00048 0.00013 -0.00074
K1 0.00030 0.00113 -0.00154
Zn1 -0.00058 0.00053 0.00143
Zn2 0.00981 -0.02225 -0.00238
Zn3 0.00018 -0.00003 0.00033
Zn4 -0.00732 0.00750 0.00055
Zn5 0.00014 0.00023 0.00095
Zn6 0.01075 -0.02285 -0.00447
Zn7 -0.00003 0.00008 -0.00091
Zn8 -0.00734 0.00929 0.00201
Zn9 -0.00025 -0.00076 0.00156
Zn10 0.13363 0.02398 -0.00348
Zn11 -0.00006 -0.00072 0.00097
Zn12 -0.04137 0.00875 -0.00066
Ag1 -0.00052 -0.00148 -0.00057
Ag2 -0.00351 0.00120 0.00532
Ag3 0.00289 0.00090 -0.00325
Ag4 -0.00164 0.00075 -0.00213
Ag5 -0.00163 -0.00055 -0.00499
Ag6 -0.00160 -0.00051 0.00041
Au1 0.00427 -0.00106 0.00249
Au2 -0.00053 -0.00028 0.00100
Au3 0.00153 -0.00054 -0.00030
Tl1 0.00335 0.00384 0.00178
Tl2 -0.00248 -0.00331 -0.00068

Zn10 moved by -0.00600 0.01375 0.00005
F1 -0.00051 0.00018 0.00159
F2 0.00421 0.00137 -0.00010
F3 -0.00477 -0.00147 -0.00354
F4 0.00159 -0.00074 -0.00134
F5 0.00006 -0.00035 -0.00063
F6 -0.00047 -0.00679 -0.00013
F7 -0.00734 0.00611 -0.00499
F8 0.00193 -0.00136 -0.00093
F9 -0.00031 -0.00058 -0.00079
F10 0.00583 0.00183 0.00122
F11 -0.00074 -0.00548 0.00046
F12 0.00070 -0.00054 -0.00029
F13 -0.00008 0.00039 0.00172
F14 0.00086 -0.00795 0.00237
F15 -0.00331 -0.00192 0.00744
F16 0.00177 -0.00099 0.00085
F17 -0.00057 0.00080 -0.00011
F18 -0.01937 0.05287 0.00905
F19 -0.00495 -0.00052 0.00459
F20 0.00271 -0.00013 -0.00045
F21 -0.00031 0.00138 -0.00138
F22 0.00160 -0.00914 -0.00108
F23 -0.00195 0.00946 0.00027
F24 -0.00023 0.00005 -0.00034
F25 -0.00032 0.00006 -0.00035
F26 0.00421 0.00185 0.00670
F27 -0.00454 0.00527 -0.00618
F28 0.00167 -0.00064 -0.00007
F29 0.00020 0.00019 -0.00013
F30 -0.00223 0.01056 -0.00053
F31 -0.00299 -0.00066 -0.00441
F32 0.00154 -0.00043 -0.00170
F33 0.00072 -0.00017 -0.00350
F34 0.00403 0.00170 -0.00377
F35 -0.01527 0.04423 0.00272
F36 0.00060 -0.00015 -0.00153
K1 -0.00099 0.00127 -0.00415
Zn1 -0.00058 0.00091 0.00140
Zn2 0.02457 0.01909 -0.00168
Zn3 0.00015 0.00038 0.00058
Zn4 -0.01933 0.01533 -0.00038
Zn5 0.00025 -0.00009 0.00030
Zn6 0.02616 0.01991 -0.00423
Zn7 -0.00024 -0.00058 -0.00153
Zn8 -0.01970 0.01707 0.00084
Zn9 -0.00040 -0.00077 0.00221
Zn10 0.03199 -0.15972 -0.00029
Zn11 0.00014 -0.00045 0.00150
Zn12 -0.00693 -0.01074 0.00291
Ag1 -0.00008 0.00019 -0.00016
Ag2 -0.00117 -0.00080 -0.00208
Ag3 0.00106 0.00077 -0.00628
Ag4 -0.00017 -0.00081 0.00061
Ag5 -0.00038 -0.00263 -0.00122
Ag6 -0.00079 0.00195 0.00074
Au1 0.00260 -0.00208 0.00248
Au2 0.00159 -0.00073 -0.00204
Au3 -0.00068 0.00100 0.00259
Tl1 0.00033 0.00401 0.00838
Tl2 -0.00144 -0.00077 -0.00125

Zn10 moved by 0.00600 -0.01375 -0.00005
F1 0.00020 -0.00060 0.00088
F2 -0.00394 -0.00247 0.00497
F3 0.00170 0.00144 0.00566
F4 0.00107 -0.00068 0.00057
F5 0.00000 0.00012 -0.00006
F6 0.00082 0.00540 0.00004
F7 0.00259 -0.00447 0.00433
F8 0.00125 0.00110 -0.00160
F9 0.00021 -0.00023 -0.00191
F10 -0.00505 -0.00254 -0.00435
F11 0.00088 0.00563 0.00085
F12 0.00061 -0.00057 -0.00048
F13 0.00008 0.00080 0.00075
F14 -0.00207 0.00923 0.00223
F15 0.00257 0.00245 -0.00291
F16 0.00086 -0.00097 0.00026
F17 -0.00070 0.00034 -0.00019
F18 0.01736 -0.04675 -0.00804
F19 0.00139 0.00264 -0.00507
F20 0.00146 -0.00016 -0.00130
F21 0.00034 -0.00063 -0.00177
F22 -0.00123 0.00857 -0.00179
F23 0.00196 -0.00906 0.00025
F24 -0.00033 -0.00033 -0.00048
F25 0.00006 0.00005 0.00082
F26 -0.00606 -0.00185 0.00097
F27 0.00109 -0.00599 0.01004
F28 0.00107 0.00021 0.00052
F29 0.00022 0.00031 0.00016
F30 0.00082 -0.00904 0.00056
F31 0.00059 0.00158 0.00405
F32 -0.00005 -0.00117 -0.00037
F33 0.00142 0.00064 -0.00220
F34 -0.00338 -0.00226 0.00119
F35 0.01700 -0.05089 -0.00121
F36 0.00019 0.00054 0.00081
K1 0.00080 -0.00144 0.00437
Zn1 -0.00009 -0.00020 0.00041
Zn2 -0.02471 -0.01817 0.00094
Zn3 -0.00013 -0.00002 0.00022
Zn4 0.01858 -0.01605 0.00113
Zn5 0.00073 0.00030 0.00148
Zn6 -0.02553 -0.02044 -0.00042
Zn7 -0.00070 0.00054 -0.00049
Zn8 0.02035 -0.01409 0.00287
Zn9 0.00043 -0.00092 0.00043
Zn10 -0.03092 0.16006 -0.00516
Zn11 -0.00077 -0.00042 0.00051
Zn12 0.00779 0.00896 0.00027
Ag1 -0.00023 -0.00269 -0.00092
Ag2 -0.00305 0.00335 -0.00113
Ag3 0.00325 -0.00156 0.00273
Ag4 0.00086 0.00325 0.00125
Ag5 0.00076 0.00233 -0.00083
Ag6 -0.00127 -0.00198 0.00025
Au1 -0.00262 0.00230 -0.00243
Au2 -0.00090 0.00066 0.00133
Au3 0.00102 -0.00150 -0.00231
Tl1 0.00335 0.00199 -0.00998
Tl2 -0.00202 -0.00462 -0.00070

Zn10 moved by -0.00058 -0.00371 0.01452
F1 -0.00052 0.00046 -0.00500
F2 0.00117 -0.00237 0.00743
F3 -0.00165 -0.00228 0.00595
F4 0.00215 -0.00127 -0.00365
F5 0.00016 -0.00066 -0.00324
F6 0.00058 0.00127 0.00291
F7 0.01826 -0.00886 0.05733
F8 0.00228 -0.00134 -0.00482
F9 0.00049 0.00043 -0.00569
F10 -0.00228 0.00044 0.00287
F11 0.00070 0.00201 0.00362
F12 0.00057 -0.00046 -0.00326
F13 0.00024 0.00096 -0.00276
F14 -0.00084 0.00208 0.00622
F15 0.00186 0.00548 0.00360
F16 0.00212 -0.00094 -0.00325
F17 -0.00052 0.00111 -0.00336
F18 0.00116 -0.00632 0.00584
F19 -0.00147 0.00385 0.00093
F20 0.00053 0.00065 -0.00491
F21 0.00042 -0.00019 -0.00803
F22 -0.00012 0.00133 0.00186
F23 -0.01031 -0.00596 0.00946
F24 -0.00018 0.00011 -0.00326
F25 -0.00005 -0.00092 -0.00347
F26 -0.00318 0.00057 0.00842
F27 0.00466 -0.01037 0.08524
F28 0.00285 -0.00078 -0.00332
F29 0.00007 0.00026 -0.00271
F30 -0.01205 -0.00655 0.00883
F31 -0.00261 -0.00078 0.00426
F32 0.00171 -0.00136 -0.00415
F33 0.00070 -0.00052 -0.00639
F34 0.00111 -0.00179 0.00410
F35 0.00113 -0.00790 0.00740
F36 0.00075 -0.00020 -0.00367
K1 0.00200 -0.00458 0.00406
Zn1 -0.00069 0.00066 0.00892
Zn2 -0.00366 -0.00909 -0.01311
Zn3 0.00041 0.00085 0.00751
Zn4 0.00230 -0.00340 -0.00782
Zn5 0.00052 -0.00056 0.00861
Zn6 -0.00326 -0.01020 -0.01636
Zn7 -0.00113 -0.00182 0.00709
Zn8 0.00274 -0.00105 -0.00645
Zn9 -0.00026 -0.00038 0.00818
Zn10 0.01235 0.05059 -0.19210
Zn11 0.00014 0.00048 0.00798
Zn12 -0.00626 0.00545 -0.01022
Ag1 -0.00003 -0.00108 -0.00014
Ag2 -0.01060 0.00053 0.00459
Ag3 0.00607 -0.00771 0.00492
Ag4 0.00605 0.00351 0.00453
Ag5 0.00703 0.00326 0.00325
Ag6 -0.00102 -0.00069 0.00098
Au1 -0.01636 0.00724 0.01679
Au2 -0.00057 -0.00001 0.00124
Au3 -0.00039 0.00026 0.00061
Tl1 -0.00317 0.01234 0.00570
Tl2 -0.00216 -0.00381 -0.00008

Zn10 moved by 0.00058 0.00371 -0.01452
F1 0.00020 -0.00088 0.00743
F2 -0.00083 0.00131 -0.00264
F3 -0.00147 0.00229 -0.00396
F4 0.00048 -0.00015 0.00289
F5 -0.00010 0.00042 0.00254
F6 -0.00020 -0.00261 -0.00298
F7 -0.02136 0.01018 -0.05130
F8 0.00089 0.00110 0.00228
F9 -0.00060 -0.00126 0.00298
F10 0.00312 -0.00109 -0.00588
F11 -0.00058 -0.00190 -0.00233
F12 0.00074 -0.00066 0.00248
F13 -0.00024 0.00024 0.00523
F14 -0.00038 -0.00079 -0.00172
F15 -0.00259 -0.00503 0.00080
F16 0.00052 -0.00102 0.00436
F17 -0.00075 0.00003 0.00305
F18 -0.00111 0.00587 -0.00575
F19 -0.00213 -0.00169 -0.00128
F20 0.00366 -0.00095 0.00317
F21 -0.00039 0.00096 0.00489
F22 0.00048 -0.00192 -0.00463
F23 0.01076 0.00649 -0.00877
F24 -0.00037 -0.00038 0.00243
F25 -0.00022 0.00102 0.00394
F26 0.00128 -0.00061 -0.00086
F27 -0.00907 0.01040 -0.09161
F28 -0.00009 0.00035 0.00377
F29 0.00036 0.00025 0.00274
F30 0.01018 0.00794 -0.00897
F31 0.00021 0.00169 -0.00450
F32 -0.00021 -0.00023 0.00207
F33 0.00145 0.00099 0.00068
F34 -0.00052 0.00119 -0.00658
F35 -0.00115 0.00750 -0.00548
F36 0.00003 0.00058 0.00294
K1 -0.00216 0.00433 -0.00386
Zn1 0.00002 0.00006 -0.00710
Zn2 0.00398 0.01026 0.01228
Zn3 -0.00039 -0.00047 -0.00668
Zn4 -0.00338 0.00286 0.00853
Zn5 0.00047 0.00077 -0.00683
Zn6 0.00340 0.00939 0.01183
Zn7 0.00019 0.00177 -0.00911
Zn8 -0.00174 0.00386 0.01019
Zn9 0.00029 -0.00132 -0.00554
Zn10 -0.01210 -0.05045 0.19054
Zn11 -0.00077 -0.00135 -0.00597
Zn12 0.00711 -0.00724 0.01339
Ag1 -0.00028 -0.00141 -0.00099
Ag2 0.00655 0.00204 -0.00790
Ag3 -0.00183 0.00704 -0.00851
Ag4 -0.00526 -0.00103 -0.00264
Ag5 -0.00676 -0.00362 -0.00534
Ag6 -0.00105 0.00065 0.00006
Au1 0.01605 -0.00685 -0.01635
Au2 0.00129 -0.00008 -0.00198
Au3 0.00072 -0.00077 -0.00038
Tl1 0.00690 -0.00647 -0.00723
Tl2 -0.00129 -0.00156 -0.00181

Zn11 moved by 0.01500 -0.00001 0.00004
F1 -0.00146 -0.00295 0.00139
F2 -0.00072 -0.00077 0.00240
F3 -0.00039 -0.00006 0.00208
F4 0.00047 0.00136 0.00323
F5 -0.00961 -0.00180 -0.00009
F6 0.00012 -0.00060 -0.00015
F7 -0.00208 0.00035 -0.00059
F8 0.00005 0.00224 -0.00439
F9 -0.00120 -0.00308 -0.00119
F10 0.00015 -0.00048 -0.00166
F11 0.00019 0.00011 0.00088
F12 0.00402 0.00119 -0.00041
F13 0.01807 0.01969 -0.01939
F14 -0.00076 0.00119 0.00187
F15 -0.00058 -0.00011 0.00200
F16 0.00091 0.00061 -0.00221
F17 0.00358 0.00227 -0.00006
F18 -0.00008 -0.00023 -0.00030
F19 -0.00106 0.00068 0.00039
F20 0.00150 0.00199 0.00283
F21 0.01018 0.00886 0.00621
F22 -0.00050 -0.00013 -0.00120
F23 0.00008 0.00011 0.00009
F24 -0.01079 -0.00114 -0.00007
F25 0.00775 0.00782 0.00554
F26 -0.00090 0.00013 0.00426
F27 -0.00085 -0.00073 0.00104
F28 -0.00457 -0.00055 0.00156
F29 0.03557 -0.01347 0.00659
F30 -0.00064 0.00073 0.00003
F31 -0.00044 0.00042 -0.00084
F32 -0.00499 -0.00188 -0.00035
F33 0.01393 0.01037 -0.01502
F34 0.00040 -0.00005 -0.00107
F35 0.00028 -0.00033 0.00019
F36 0.02965 -0.01118 0.00344
K1 0.00166 0.00103 -0.00136
Zn1 0.00692 -0.01649 -0.00097
Zn2 -0.00056 0.00046 -0.00086
Zn3 0.00216 0.01690 0.00249
Zn4 0.00025 -0.00033 0.00074
Zn5 0.00805 -0.01821 -0.00146
Zn6 0.00003 -0.00018 -0.00178
Zn7 0.00201 0.01814 0.00138
Zn8 0.00043 0.00104 0.00171
Zn9 0.04167 0.00944 -0.00108
Zn10 0.00016 0.00062 -0.00182
Zn11 -0.14869 -0.02963 0.00768
Zn12 0.00066 -0.00091 0.00147
Ag1 -0.00120 -0.00368 -0.00561
Ag2 -0.00050 0.00157 -0.00141
Ag3 0.00121 -0.00013 -0.00099
Ag4 -0.00022 0.00168 0.00189
Ag5 -0.00069 -0.00167 -0.00524
Ag6 0.00103 0.00111 -0.00070
Au1 0.00102 -0.00014 -0.00059
Au2 -0.00156 0.00018 0.00070
Au3 0.00247 -0.00073 0.00183
Tl1 0.00118 0.00170 0.00871
Tl2 -0.00283 -0.00236 -0.00177

Zn11 moved by -0.01500 0.00001 -0.00004
F1 0.00114 0.00252 0.00106
F2 0.00106 -0.00028 0.00245
F3 -0.00270 0.00006 -0.00001
F4 0.00221 -0.00277 -0.00396
F5 0.00964 0.00167 -0.00060
F6 0.00025 -0.00075 0.00006
F7 -0.00252 0.00113 0.00016
F8 0.00312 -0.00246 0.00182
F9 0.00110 0.00227 -0.00151
F10 0.00073 -0.00016 -0.00144
F11 -0.00007 0.00000 0.00042
F12 -0.00266 -0.00233 -0.00036
F13 -0.01804 -0.01759 0.02098
F14 -0.00045 0.00011 0.00268
F15 -0.00012 0.00061 0.00246
F16 0.00172 -0.00259 0.00335
F17 -0.00490 -0.00110 -0.00026
F18 0.00006 0.00007 0.00031
F19 -0.00256 0.00146 -0.00081
F20 0.00267 -0.00231 -0.00462
F21 -0.01031 -0.00790 -0.00916
F22 0.00088 -0.00046 -0.00163
F23 0.00025 0.00042 0.00039
F24 0.01026 0.00077 -0.00076
F25 -0.00777 -0.00771 -0.00504
F26 -0.00103 -0.00019 0.00338
F27 -0.00269 0.00018 0.00235
F28 0.00729 0.00012 -0.00102
F29 -0.03976 0.01646 -0.00726
F30 -0.00109 0.00066 0.00008
F31 -0.00196 0.00049 0.00051
F32 0.00650 0.00030 -0.00184
F33 -0.01170 -0.01044 0.00983
F34 0.00019 -0.00057 -0.00149
F35 -0.00026 -0.00024 0.00185
F36 -0.02517 0.00960 -0.00360
K1 -0.00187 -0.00121 0.00154
Zn1 -0.00757 0.01698 0.00277
Zn2 0.00079 0.00053 0.00011
Zn3 -0.00197 -0.01649 -0.00169
Zn4 -0.00124 -0.00026 0.00001
Zn5 -0.00709 0.01863 0.00325
Zn6 0.00020 -0.00043 -0.00284
Zn7 -0.00311 -0.01822 -0.00341
Zn8 0.00046 0.00182 0.00201
Zn9 -0.04165 -0.01112 0.00373
Zn10 0.00066 -0.00016 -0.00298
Zn11 0.14883 0.02761 -0.00545
Zn12 0.00018 -0.00087 0.00173
Ag1 0.00082 0.00120 0.00455
Ag2 -0.00368 0.00101 -0.00185
Ag3 0.00309 -0.00064 -0.00256
Ag4 0.00093 0.00081 0.00002
Ag5 0.00108 0.00133 0.00314
Ag6 -0.00307 -0.00117 0.00172
Au1 -0.00115 0.00042 0.00075
Au2 0.00230 -0.00029 -0.00140
Au3 -0.00209 0.00021 -0.00159
Tl1 0.00243 0.00426 -0.01019
Tl2 -0.00065 -0.00300 -0.00016

Zn11 moved by -0.00600 0.01375 0.00005
F1 -0.00288 -0.00646 0.00153
F2 0.00086 0.00006 0.00285
F3 -0.00143 0.00037 0.00190
F4 0.00461 -0.00355 -0.00421
F5 0.00035 0.00083 -0.00101
F6 0.00024 -0.00032 0.00024
F7 -0.00300 0.00045 -0.00014
F8 0.00252 -0.00303 0.00195
F9 -0.00255 -0.00641 -0.00139
F10 0.00085 -0.00094 -0.00083
F11 0.00000 0.00026 0.00084
F12 0.00303 -0.00918 0.00031
F13 0.01145 0.02581 -0.01715
F14 -0.00056 0.00026 0.00257
F15 -0.00084 -0.00053 0.00211
F16 0.00229 -0.00364 0.00317
F17 0.00128 -0.00835 0.00012
F18 -0.00005 -0.00033 -0.00017
F19 -0.00221 0.00172 0.00111
F20 0.00437 -0.00310 -0.00507
F21 0.00349 0.02315 0.01471
F22 0.00013 0.00018 -0.00135
F23 0.00002 0.00002 -0.00005
F24 0.00057 0.00010 -0.00123
F25 0.00411 0.02878 0.02031
F26 -0.00058 -0.00065 0.00305
F27 -0.00308 0.00113 0.00005
F28 0.00354 0.00226 0.00038
F29 -0.03015 0.02006 -0.00574
F30 -0.00090 0.00057 0.00023
F31 -0.00210 0.00105 -0.00117
F32 0.00389 0.00255 -0.00164
F33 0.00668 0.02151 -0.01698
F34 0.00073 -0.00069 -0.00257
F35 -0.00021 -0.00008 0.00178
F36 -0.01861 0.01615 -0.00275
K1 0.00075 0.00048 -0.00181
Zn1 -0.00995 0.01898 0.00147
Zn2 0.00035 0.00011 -0.00180
Zn3 0.01517 0.02462 -0.00133
Zn4 -0.00075 -0.00058 -0.00039
Zn5 -0.00978 0.02010 0.00251
Zn6 0.00044 -0.00026 -0.00165
Zn7 0.01429 0.02440 -0.00182
Zn8 0.00009 0.00160 0.00237
Zn9 -0.02534 -0.01885 0.00440
Zn10 0.00077 0.00017 -0.00170
Zn11 0.03310 -0.17042 0.00451
Zn12 0.00016 -0.00036 0.00200
Ag1 -0.00229 -0.00602 0.00403
Ag2 -0.00159 0.00116 0.00029
Ag3 0.00194 0.00299 0.00079
Ag4 -0.00010 0.00519 0.00442
Ag5 -0.00136 -0.00358 0.00276
Ag6 0.00011 0.00050 -0.00150
Au1 -0.00176 0.00113 0.00136
Au2 -0.00065 0.00084 -0.00400
Au3 0.00154 -0.00141 0.00038
Tl1 0.00135 -0.00151 -0.00803
Tl2 -0.00239 0.00076 -0.00299

Zn11 moved by 0.00600 -0.01375 -0.00005
F1 0.00257 0.00606 0.00094
F2 -0.00052 -0.00111 0.00200
F3 -0.00167 -0.00037 0.00019
F4 -0.00196 0.00214 0.00350
F5 -0.00031 -0.00107 0.00031
F6 0.00013 -0.00103 -0.00033
F7 -0.00160 0.00103 -0.00030
F8 0.00065 0.00278 -0.00452
F9 0.00244 0.00559 -0.00132
F10 0.00003 0.00030 -0.00227
F11 0.00012 -0.00015 0.00046
F12 -0.00170 0.00813 -0.00110
F13 -0.01061 -0.02424 0.01875
F14 -0.00066 0.00103 0.00197
F15 0.00014 0.00103 0.00234
F16 0.00034 0.00168 -0.00203
F17 -0.00258 0.00943 -0.00042
F18 0.00002 0.00016 0.00018
F19 -0.00141 0.00042 -0.00153
F20 -0.00017 0.00280 0.00328
F21 -0.00274 -0.02148 -0.01652
F22 0.00024 -0.00076 -0.00149
F23 0.00031 0.00051 0.00054
F24 -0.00109 -0.00035 0.00042
F25 -0.00519 -0.03023 -0.02173
F26 -0.00135 0.00060 0.00459
F27 -0.00046 -0.00167 0.00334
F28 -0.00078 -0.00270 0.00009
F29 0.02732 -0.01860 0.00533
F30 -0.00083 0.00082 -0.00012
F31 -0.00029 -0.00014 0.00085
F32 -0.00239 -0.00414 -0.00046
F33 -0.00527 -0.02163 0.01226
F34 -0.00014 0.00008 0.00002
F35 0.00022 -0.00049 0.00027
F36 0.02199 -0.01657 0.00239
K1 -0.00096 -0.00068 0.00200
Zn1 0.00943 -0.01835 0.00036
Zn2 -0.00012 0.00088 0.00104
Zn3 -0.01537 -0.02436 0.00217
Zn4 -0.00024 -0.00002 0.00114
Zn5 0.01060 -0.01981 -0.00074
Zn6 -0.00021 -0.00036 -0.00296
Zn7 -0.01502 -0.02440 -0.00023
Zn8 0.00081 0.00128 0.00135
Zn9 0.02538 0.01717 -0.00177
Zn10 0.00005 0.00029 -0.00310
Zn11 -0.03304 0.17025 -0.00199
Zn12 0.00068 -0.00142 0.00118
Ag1 0.00195 0.00359 -0.00509
Ag2 -0.00259 0.00139 -0.00357
Ag3 0.00237 -0.00375 -0.00432
Ag4 0.00081 -0.00272 -0.00254
Ag5 0.00172 0.00322 -0.00486
Ag6 -0.00216 -0.00053 0.00250
Au1 0.00163 -0.00084 -0.00121
Au2 0.00139 -0.00094 0.00329
Au3 -0.00119 0.00091 -0.00010
Tl1 0.00230 0.00750 0.00648
Tl2 -0.00109 -0.00613 0.00110

Zn11 moved by -0.00058 -0.00371 0.01452
F1 0.00029 0.00182 0.00413
F2 -0.00031 -0.00075 -0.00183
F3 -0.00209 0.00136 -0.00379
F4 0.00240 -0.00157 0.00312
F5 0.00073 -0.00006 0.00408
F6 0.00019 -0.00043 -0.00278
F7 -0.00184 0.00049 -0.00322
F8 0.00181 0.00105 0.00101
F9 0.00051 0.00171 0.00150
F10 0.00017 -0.00010 -0.00546
F11 0.00017 0.00016 -0.00236
F12 -0.00047 0.00179 0.00374
F13 -0.02275 -0.03084 0.04669
F14 -0.00075 0.00155 -0.00147
F15 -0.00027 0.00038 -0.00059
F16 0.00034 -0.00018 0.00286
F17 -0.00182 0.00301 0.00393
F18 -0.00002 -0.00050 -0.00246
F19 -0.00176 0.00174 -0.00495
F20 0.00304 -0.00105 0.00334
F21 0.00333 0.01050 0.02420
F22 0.00078 0.00019 -0.00576
F23 0.00010 -0.00014 -0.00241
F24 0.00061 -0.00001 0.00453
F25 0.00151 0.01224 0.02576
F26 -0.00094 -0.00039 0.00021
F27 -0.00214 -0.00114 -0.00210
F28 0.00322 -0.00097 0.00284
F29 0.00681 -0.00481 0.00712
F30 -0.00067 0.00084 -0.00278
F31 -0.00164 0.00004 -0.00389
F32 0.00175 -0.00204 0.00249
F33 -0.01422 -0.02553 0.03646
F34 0.00083 -0.00109 -0.00523
F35 0.00023 -0.00008 -0.00253
F36 0.00526 -0.00419 0.00687
K1 -0.00233 -0.00200 0.00308
Zn1 0.00095 -0.00371 -0.00744
Zn2 -0.00004 -0.00027 0.00816
Zn3 -0.00224 -0.00961 -0.02414
Zn4 -0.00023 -0.00112 0.00729
Zn5 0.00197 -0.00393 -0.00790
Zn6 0.00017 -0.00009 0.00455
Zn7 -0.00303 -0.01008 -0.02632
Zn8 0.00028 0.00164 0.00845
Zn9 0.00265 0.00480 -0.01038
Zn10 0.00036 0.00070 0.00444
Zn11 0.01887 0.05664 -0.13786
Zn12 0.00036 -0.00042 0.00817
Ag1 -0.00498 0.00315 0.01010
Ag2 -0.00143 0.00216 -0.00051
Ag3 0.00173 0.00131 -0.00042
Ag4 0.00002 0.00338 0.00338
Ag5 -0.00370 0.00304 0.00566
Ag6 -0.00353 -0.00191 0.00344
Au1 -0.00053 0.00025 0.00068
Au2 0.00316 -0.00163 0.00283
Au3 0.00098 -0.00033 0.00251
Tl1 0.00881 0.00107 0.00941
Tl2 -0.00073 -0.00602 0.00154

Zn11 moved by 0.00058 0.00371 -0.01452
F1 -0.00061 -0.00225 -0.00170
F2 0.00064 -0.00030 0.00668
F3 -0.00102 -0.00134 0.00586
F4 0.00027 0.00015 -0.00394
F5 -0.00064 -0.00020 -0.00477
F6 0.00018 -0.00091 0.00270
F7 -0.00276 0.00099 0.00277
F8 0.00137 -0.00130 -0.00348
F9 -0.00060 -0.00251 -0.00418
F10 0.00071 -0.00054 0.00235
F11 -0.00005 -0.00005 0.00366
F12 0.00177 -0.00291 -0.00449
F13 0.02526 0.03570 -0.04703
F14 -0.00047 -0.00025 0.00602
F15 -0.00042 0.00012 0.00506
F16 0.00230 -0.00178 -0.00180
F17 0.00056 -0.00186 -0.00426
F18 0.00000 0.00034 0.00247
F19 -0.00184 0.00038 0.00454
F20 0.00114 0.00075 -0.00501
F21 -0.00290 -0.00866 -0.02690
F22 -0.00042 -0.00078 0.00293
F23 0.00023 0.00066 0.00290
F24 -0.00120 -0.00023 -0.00535
F25 -0.00208 -0.01321 -0.02558
F26 -0.00099 0.00032 0.00744
F27 -0.00141 0.00059 0.00549
F28 -0.00050 0.00054 -0.00247
F29 -0.00630 0.00522 -0.00688
F30 -0.00106 0.00054 0.00289
F31 -0.00073 0.00087 0.00357
F32 -0.00024 0.00044 -0.00448
F33 0.01453 0.02279 -0.03961
F34 -0.00024 0.00049 0.00267
F35 -0.00021 -0.00049 0.00457
F36 -0.00446 0.00460 -0.00776
K1 0.00215 0.00182 -0.00289
Zn1 -0.00166 0.00454 0.00925
Zn2 0.00026 0.00126 -0.00891
Zn3 0.00227 0.01004 0.02481
Zn4 -0.00075 0.00052 -0.00654
Zn5 -0.00094 0.00401 0.00967
Zn6 0.00006 -0.00053 -0.00918
Zn7 0.00205 0.00995 0.02441
Zn8 0.00061 0.00122 -0.00474
Zn9 -0.00262 -0.00649 0.01300
Zn10 0.00046 -0.00023 -0.00924
Zn11 -0.02048 -0.05784 0.13992
Zn12 0.00048 -0.00135 -0.00498
Ag1 0.00474 -0.00572 -0.01127
Ag2 -0.00273 0.00041 -0.00279
Ag3 0.00256 -0.00205 -0.00315
Ag4 0.00070 -0.00092 -0.00145
Ag5 0.00399 -0.00332 -0.00772
Ag6 0.00145 0.00185 -0.00244
Au1 0.00038 0.00005 -0.00049
Au2 -0.00248 0.00155 -0.00353
Au3 -0.00065 -0.00016 -0.00221
Tl1 -0.00500 0.00486 -0.01091
Tl2 -0.00272 0.00062 -0.00348

Zn12 moved by 0.01500 -0.00001 0.00004
F1 -0.00086 -0.00008 0.00146
F2 0.01036 0.00844 0.01096
F3 -0.00157 0.00261 0.00510
F4 0.00212 -0.00076 -0.00106
F5 -0.00003 -0.00025 -0.00062
F6 0.00422 0.00073 0.00010
F7 -0.00824 0.00044 0.00112
F8 0.00152 -0.00055 -0.00156
F9 -0.00006 -0.00022 -0.00160
F10 0.01794 0.01709 -0.02037
F11 0.00332 0.00192 0.00069
F12 0.00075 -0.00056 -0.00024
F13 -0.00026 0.00048 0.00120
F14 -0.00172 -0.00199 0.00242
F15 -0.00203 0.00304 -0.00126
F16 0.00203 -0.00138 0.00120
F17 -0.00064 0.00061 -0.00026
F18 -0.00927 -0.00198 0.00034
F19 -0.00218 0.00262 -0.00299
F20 0.00307 -0.00038 -0.00009
F21 -0.00055 0.00038 -0.00149
F22 -0.00116 -0.00306 -0.00120
F23 0.03253 -0.01244 0.00537
F24 -0.00016 -0.00014 -0.00053
F25 -0.00003 0.00032 0.00044
F26 0.01169 0.01047 -0.00793
F27 -0.00850 -0.00173 0.00189
F28 0.00157 -0.00056 -0.00007
F29 0.00037 0.00030 -0.00001
F30 0.04084 -0.01584 0.00688
F31 -0.00209 0.00252 0.00348
F32 0.00139 -0.00093 -0.00161
F33 0.00091 0.00038 -0.00260
F34 0.00791 0.00756 0.00431
F35 -0.01063 -0.00092 0.00141
F36 0.00041 0.00011 -0.00065
K1 0.00162 0.00098 -0.00141
Zn1 -0.00049 0.00049 0.00153
Zn2 0.00723 -0.01839 -0.00243
Zn3 0.00010 -0.00006 0.00026
Zn4 0.00238 0.01800 0.00252
Zn5 0.00007 0.00021 0.00040
Zn6 0.00758 -0.01695 -0.00423
Zn7 0.00000 0.00004 -0.00087
Zn8 0.00232 0.01794 0.00360
Zn9 -0.00019 -0.00071 0.00173
Zn10 0.04223 0.01046 -0.00505
Zn11 -0.00007 -0.00061 0.00092
Zn12 -0.15662 -0.02532 0.00508
Ag1 -0.00073 -0.00082 0.00032
Ag2 -0.00260 0.00015 0.00610
Ag3 0.00412 0.00055 -0.00271
Ag4 -0.00063 -0.00118 -0.00411
Ag5 -0.00040 -0.00169 -0.00566
Ag6 -0.00201 0.00013 0.00124
Au1 0.00228 -0.00035 0.00177
Au2 -0.00153 0.00026 0.00052
Au3 0.00129 -0.00054 -0.00058
Tl1 0.00429 0.00379 0.00037
Tl2 -0.00326 -0.00259 -0.00151

Zn12 moved by -0.01500 0.00001 -0.00004
F1 0.00054 -0.00033 0.00098
F2 -0.00986 -0.00972 -0.00633
F3 -0.00152 -0.00259 -0.00298
F4 0.00056 -0.00067 0.00030
F5 0.00009 0.00001 -0.00007
F6 -0.00379 -0.00210 -0.00018
F7 0.00368 0.00103 -0.00165
F8 0.00165 0.00031 -0.00097
F9 -0.00004 -0.00059 -0.00110
F10 -0.01710 -0.01861 0.01814
F11 -0.00326 -0.00179 0.00060
F12 0.00056 -0.00056 -0.00053
F13 0.00026 0.00072 0.00128
F14 0.00050 0.00328 0.00213
F15 0.00134 -0.00257 0.00576
F16 0.00060 -0.00059 -0.00008
F17 -0.00063 0.00052 -0.00005
F18 0.00927 0.00172 -0.00033
F19 -0.00143 -0.00047 0.00255
F20 0.00112 0.00009 -0.00166
F21 0.00058 0.00039 -0.00163
F22 0.00153 0.00248 -0.00164
F23 -0.03635 0.01522 -0.00559
F24 -0.00040 -0.00013 -0.00029
F25 -0.00024 -0.00021 0.00003
F26 -0.01373 -0.01003 0.01510
F27 0.00496 0.00119 0.00160
F28 0.00119 0.00013 0.00052
F29 0.00006 0.00020 0.00004
F30 -0.03776 0.01475 -0.00612
F31 -0.00031 -0.00163 -0.00384
F32 0.00010 -0.00066 -0.00048
F33 0.00123 0.00010 -0.00311
F34 -0.00757 -0.00817 -0.00689
F35 0.01061 0.00045 0.00065
F36 0.00037 0.00027 -0.00008
K1 -0.00179 -0.00118 0.00159
Zn1 -0.00019 0.00022 0.00029
Zn2 -0.00698 0.01918 0.00167
Zn3 -0.00008 0.00043 0.00056
Zn4 -0.00321 -0.01856 -0.00178
Zn5 0.00091 0.00000 0.00137
Zn6 -0.00737 0.01654 -0.00038
Zn7 -0.00094 -0.00008 -0.00116
Zn8 -0.00161 -0.01512 0.00013
Zn9 0.00022 -0.00098 0.00092
Zn10 -0.04140 -0.01000 0.00024
Zn11 -0.00056 -0.00026 0.00108
Zn12 0.15698 0.02446 -0.00190
Ag1 0.00044 -0.00171 -0.00145
Ag2 -0.00150 0.00239 -0.00942
Ag3 0.00014 -0.00127 -0.00083
Ag4 0.00144 0.00362 0.00595
Ag5 0.00068 0.00137 0.00359
Ag6 -0.00007 -0.00015 -0.00021
Au1 -0.00248 0.00066 -0.00158
Au2 0.00221 -0.00034 -0.00124
Au3 -0.00097 0.00005 0.00085
Tl1 -0.00056 0.00213 -0.00193
Tl2 -0.00017 -0.00281 -0.00040

Zn12 moved by -0.00600 0.01375 0.00005
F1 -0.00019 0.00030 0.00129
F2 0.00281 0.02193 0.01749
F3 0.00026 -0.00363 -0.00303
F4 0.00041 -0.00012 -0.00143
F5 0.00000 -0.00043 -0.00054
F6 0.00211 -0.00938 0.00007
F7 -0.00016 0.00320 -0.00020
F8 0.00111 -0.00117 -0.00110
F9 0.00011 -0.00068 -0.00083
F10 0.01025 0.02327 -0.01807
F11 0.00243 -0.00861 0.00123
F12 0.00057 -0.00035 0.00001
F13 0.00038 -0.00003 0.00183
F14 -0.00316 -0.00523 0.00213
F15 0.00101 -0.00305 0.00543
F16 0.00092 -0.00031 0.00182
F17 -0.00062 0.00097 0.00016
F18 0.00019 0.00099 -0.00069
F19 -0.00086 -0.00148 0.00231
F20 0.00203 0.00033 0.00028
F21 0.00023 0.00120 -0.00147
F22 -0.00252 -0.00656 -0.00120
F23 -0.02769 0.01944 -0.00428
F24 -0.00036 0.00018 -0.00015
F25 0.00029 -0.00037 -0.00112
F26 0.00538 0.02187 -0.01136
F27 0.00188 0.00314 0.00188
F28 0.00075 -0.00053 0.00019
F29 0.00018 0.00014 0.00017
F30 -0.02866 0.01945 -0.00496
F31 0.00211 -0.00241 -0.00413
F32 0.00007 -0.00004 -0.00262
F33 0.00122 -0.00061 -0.00373
F34 0.00558 0.03011 0.02080
F35 0.00120 -0.00021 -0.00005
F36 0.00035 -0.00020 -0.00101
K1 0.00076 0.00047 -0.00174
Zn1 -0.00001 0.00057 0.00146
Zn2 -0.00988 0.02064 0.00073
Zn3 -0.00040 0.00049 0.00083
Zn4 0.01380 0.02395 -0.00027
Zn5 0.00063 -0.00045 -0.00062
Zn6 -0.00987 0.01830 -0.00151
Zn7 -0.00065 -0.00060 -0.00169
Zn8 0.01582 0.02578 0.00018
Zn9 0.00023 -0.00074 0.00221
Zn10 -0.02516 -0.01757 0.00075
Zn11 -0.00043 0.00015 0.00164
Zn12 0.03994 -0.17278 0.00432
Ag1 -0.00058 0.00266 0.00295
Ag2 -0.00268 -0.00185 -0.00803
Ag3 0.00316 -0.00005 -0.00382
Ag4 -0.00174 -0.00355 0.00552
Ag5 -0.00128 -0.00407 0.00266
Ag6 -0.00106 0.00338 0.00283
Au1 0.00127 -0.00104 0.00041
Au2 -0.00062 0.00076 -0.00375
Au3 -0.00161 0.00076 0.00149
Tl1 0.00307 0.00286 0.00192
Tl2 -0.00238 0.00084 -0.00356

Zn12 moved by 0.00600 -0.01375 -0.00005
F1 -0.00013 -0.00071 0.00117
F2 -0.00322 -0.02384 -0.01393
F3 -0.00338 0.00364 0.00516
F4 0.00225 -0.00130 0.00067
F5 0.00007 0.00021 -0.00015
F6 -0.00171 0.00809 -0.00016
F7 -0.00443 -0.00171 -0.00025
F8 0.00206 0.00093 -0.00143
F9 -0.00021 -0.00013 -0.00187
F10 -0.01019 -0.02427 0.01581
F11 -0.00233 0.00866 0.00009
F12 0.00074 -0.00076 -0.00077
F13 -0.00039 0.00123 0.00064
F14 0.00194 0.00652 0.00243
F15 -0.00170 0.00356 -0.00094
F16 0.00172 -0.00166 -0.00070
F17 -0.00065 0.00017 -0.00047
F18 -0.00018 -0.00114 0.00071
F19 -0.00275 0.00361 -0.00275
F20 0.00215 -0.00062 -0.00203
F21 -0.00020 -0.00044 -0.00166
F22 0.00289 0.00597 -0.00165
F23 0.02507 -0.01802 0.00431
F24 -0.00020 -0.00046 -0.00067
F25 -0.00056 0.00048 0.00159
F26 -0.00658 -0.02134 0.01801
F27 -0.00541 -0.00367 0.00152
F28 0.00200 0.00010 0.00026
F29 0.00025 0.00036 -0.00015
F30 0.03018 -0.01895 0.00547
F31 -0.00448 0.00331 0.00376
F32 0.00143 -0.00156 0.00054
F33 0.00092 0.00108 -0.00198
F34 -0.00416 -0.02917 -0.02148
F35 -0.00122 -0.00037 0.00210
F36 0.00043 0.00058 0.00028
K1 -0.00094 -0.00065 0.00191
Zn1 -0.00067 0.00014 0.00035
Zn2 0.01027 -0.01973 -0.00147
Zn3 0.00041 -0.00013 -0.00002
Zn4 -0.01499 -0.02459 0.00104
Zn5 0.00035 0.00067 0.00240
Zn6 0.00995 -0.01884 -0.00312
Zn7 -0.00029 0.00056 -0.00034
Zn8 -0.01471 -0.02282 0.00351
Zn9 -0.00020 -0.00095 0.00043
Zn10 0.02597 0.01802 -0.00555
Zn11 -0.00020 -0.00103 0.00037
Zn12 -0.03943 0.17010 -0.00148
Ag1 0.00029 -0.00517 -0.00405
Ag2 -0.00145 0.00438 0.00475
Ag3 0.00110 -0.00070 0.00029
Ag4 0.00250 0.00595 -0.00367
Ag5 0.00158 0.00378 -0.00472
Ag6 -0.00103 -0.00342 -0.00182
Au1 -0.00144 0.00134 -0.00026
Au2 0.00131 -0.00083 0.00304
Au3 0.00192 -0.00125 -0.00121
Tl1 0.00065 0.00308 -0.00346
Tl2 -0.00105 -0.00624 0.00161

Zn12 moved by -0.00058 -0.00371 0.01452
F1 0.00038 0.00022 -0.00303
F2 0.00350 0.00897 0.02866
F3 -0.00035 -0.00109 0.00534
F4 0.00087 -0.00112 -0.00408
F5 0.00003 -0.00055 -0.00279
F6 -0.00117 0.00184 0.00402
F7 -0.00036 -0.00004 0.00260
F8 0.00168 0.00014 -0.00428
F9 -0.00025 -0.00022 -0.00485
F10 -0.02329 -0.03321 0.04496
F11 -0.00097 0.00240 0.00483
F12 0.00079 -0.00045 -0.00358
F13 -0.00026 0.00087 -0.00255
F14 -0.00003 0.00267 0.00512
F15 -0.00073 0.00162 0.00423
F16 0.00136 -0.00031 -0.00413
F17 -0.00057 0.00074 -0.00291
F18 0.00035 0.00001 0.00437
F19 -0.00280 0.00186 0.00225
F20 0.00200 0.00127 -0.00614
F21 0.00046 0.00049 -0.00540
F22 0.00069 0.00178 0.00152
F23 0.00694 -0.00496 0.00834
F24 -0.00039 0.00014 -0.00319
F25 0.00042 -0.00073 -0.00371
F26 -0.01412 -0.02297 0.04035
F27 -0.00085 -0.00151 0.00456
F28 0.00181 -0.00044 -0.00266
F29 0.00049 0.00044 -0.00280
F30 0.00512 -0.00399 0.00669
F31 -0.00014 -0.00039 0.00347
F32 -0.00001 -0.00194 -0.00527
F33 0.00098 -0.00002 -0.00666
F34 0.00242 0.01284 0.02452
F35 0.00078 -0.00022 0.00587
F36 0.00031 -0.00012 -0.00306
K1 -0.00229 -0.00197 0.00307
Zn1 -0.00029 0.00049 0.00786
Zn2 0.00149 -0.00339 -0.00930
Zn3 -0.00003 0.00050 0.00703
Zn4 -0.00316 -0.01054 -0.02498
Zn5 0.00038 -0.00054 0.00959
Zn6 0.00178 -0.00486 -0.01079
Zn7 -0.00042 -0.00061 0.00551
Zn8 -0.00196 -0.00831 -0.02253
Zn9 0.00012 -0.00054 0.00819
Zn10 0.00339 0.00594 -0.01398
Zn11 -0.00046 -0.00023 0.00751
Zn12 0.01699 0.05453 -0.13491
Ag1 -0.00051 0.00086 0.00177
Ag2 0.00332 -0.00037 0.00634
Ag3 -0.00043 -0.00200 0.00129
Ag4 -0.00447 0.00568 0.01142
Ag5 -0.00372 0.00324 0.00588
Ag6 -0.00134 0.00158 0.00195
Au1 0.00079 0.00006 0.00233
Au2 0.00314 -0.00156 0.00269
Au3 -0.00026 -0.00016 0.00064
Tl1 0.00322 0.00456 0.00077
Tl2 -0.00043 -0.00634 0.00208

Zn12 moved by 0.00058 0.00371 -0.01452
F1 -0.00068 -0.00063 0.00548
F2 -0.00359 -0.01113 -0.02422
F3 -0.00275 0.00109 -0.00334
F4 0.00178 -0.00031 0.00332
F5 0.00003 0.00032 0.00210
F6 0.00154 -0.00320 -0.00409
F7 -0.00421 0.00152 -0.00296
F8 0.00149 -0.00039 0.00174
F9 0.00015 -0.00060 0.00214
F10 0.02175 0.02907 -0.04535
F11 0.00110 -0.00229 -0.00355
F12 0.00052 -0.00068 0.00281
F13 0.00025 0.00033 0.00502
F14 -0.00120 -0.00140 -0.00058
F15 0.00003 -0.00111 0.00018
F16 0.00126 -0.00164 0.00524
F17 -0.00070 0.00039 0.00260
F18 -0.00040 -0.00014 -0.00437
F19 -0.00083 0.00027 -0.00261
F20 0.00218 -0.00158 0.00442
F21 -0.00043 0.00028 0.00228
F22 -0.00031 -0.00235 -0.00433
F23 -0.00664 0.00546 -0.00765
F24 -0.00016 -0.00040 0.00237
F25 -0.00068 0.00082 0.00418
F26 0.01400 0.02613 -0.03526
F27 -0.00273 0.00098 -0.00127
F28 0.00095 0.00001 0.00312
F29 -0.00006 0.00007 0.00284
F30 -0.00697 0.00549 -0.00679
F31 -0.00226 0.00130 -0.00373
F32 0.00152 0.00038 0.00319
F33 0.00116 0.00050 0.00096
F34 -0.00154 -0.01238 -0.02680
F35 -0.00073 -0.00038 -0.00382
F36 0.00048 0.00050 0.00233
K1 0.00208 0.00176 -0.00290
Zn1 -0.00038 0.00023 -0.00604
Zn2 -0.00130 0.00452 0.00855
Zn3 0.00004 -0.00014 -0.00621
Zn4 0.00220 0.01002 0.02560
Zn5 0.00061 0.00076 -0.00782
Zn6 -0.00152 0.00413 0.00618
Zn7 -0.00052 0.00057 -0.00753
Zn8 0.00284 0.01112 0.02639
Zn9 -0.00010 -0.00117 -0.00556
Zn10 -0.00258 -0.00549 0.00918
Zn11 -0.00017 -0.00065 -0.00551
Zn12 -0.01518 -0.05609 0.13810
Ag1 0.00021 -0.00336 -0.00291
Ag2 -0.00757 0.00294 -0.00965
Ag3 0.00474 0.00127 -0.00481
Ag4 0.00514 -0.00316 -0.00946
Ag5 0.00410 -0.00362 -0.00799
Ag6 -0.00073 -0.00162 -0.00090
Au1 -0.00094 0.00023 -0.00220
Au2 -0.00239 0.00147 -0.00343
Au3 0.00060 -0.00034 -0.00039
Tl1 0.00049 0.00137 -0.00227
Tl2 -0.00303 0.00099 -0.00398

Ag1 moved by 0.01500 -0.00001 0.00004
F1 -0.00103 -0.00120 0.00109
F2 0.00009 -0.00063 0.00241
F3 -0.00151 0.00009 0.00084
F4 0.00197 -0.00465 0.00375
F5 -0.00195 0.00090 -0.00097
F6 -0.00173 0.00019 -0.00058
F7 -0.00325 0.00034 -0.00023
F8 0.00164 -0.00003 -0.00146
F9 -0.00015 -0.00051 -0.00130
F10 -0.00008 -0.00114 -0.00201
F11 0.00222 -0.00004 -0.00038
F12 0.00185 -0.00105 -0.00028
F13 0.00167 0.00093 0.00128
F14 -0.00078 0.00067 0.00375
F15 -0.00047 0.00025 0.00189
F16 0.00114 -0.00112 0.00074
F17 -0.00093 0.00135 -0.00032
F18 -0.00213 0.00018 -0.00010
F19 -0.00168 -0.00148 0.00270
F20 0.00207 -0.00021 -0.00090
F21 0.00013 0.00051 -0.00118
F22 0.00177 0.00089 -0.00144
F23 0.00061 -0.00069 -0.00031
F24 0.00018 -0.00126 -0.00096
F25 0.00364 0.00113 -0.00423
F26 -0.00086 0.00010 0.00423
F27 -0.00179 -0.00032 0.00166
F28 0.00593 0.00471 0.00700
F29 -0.00191 0.00041 -0.00013
F30 -0.00116 0.00150 -0.00011
F31 0.00698 0.00345 0.00934
F32 0.00064 -0.00081 -0.00142
F33 0.00090 0.00032 -0.00137
F34 0.00139 -0.00048 -0.00196
F35 0.00116 -0.00081 0.00108
F36 0.00264 0.00013 -0.00144
K1 -0.00034 0.00784 0.00011
Zn1 -0.00078 -0.00096 0.00394
Zn2 -0.00032 -0.00076 0.00257
Zn3 0.00243 0.00274 -0.00229
Zn4 0.00183 0.00237 -0.00210
Zn5 0.00082 0.00042 0.00097
Zn6 0.00201 -0.00018 0.00316
Zn7 -0.00096 -0.00047 -0.00163
Zn8 -0.00052 -0.00101 -0.00393
Zn9 0.00193 -0.00050 0.00719
Zn10 0.00078 0.00047 -0.00220
Zn11 -0.00129 -0.00313 -0.00474
Zn12 -0.00015 -0.00159 0.00104
Ag1 -0.04266 -0.01099 -0.00678
Ag2 -0.00218 0.00139 -0.00145
Ag3 0.00229 -0.00049 -0.00182
Ag4 -0.00094 0.01192 0.00087
Ag5 0.00031 -0.00028 -0.00109
Ag6 -0.00073 -0.00004 0.00052
Au1 0.00339 -0.00195 -0.00161
Au2 0.00341 -0.00213 -0.00201
Au3 0.01494 -0.00481 -0.00584
Tl1 0.00151 0.00309 -0.00066
Tl2 -0.00205 -0.00258 -0.00089

Ag1 moved by -0.01500 0.00001 -0.00004
F1 0.00072 0.00080 0.00135
F2 0.00025 -0.00043 0.00244
F3 -0.00160 -0.00009 0.00123
F4 0.00071 0.00301 -0.00439
F5 0.00201 -0.00111 0.00026
F6 0.00211 -0.00156 0.00051
F7 -0.00135 0.00116 -0.00019
F8 0.00154 -0.00022 -0.00107
F9 0.00004 -0.00030 -0.00140
F10 0.00094 0.00049 -0.00108
F11 -0.00213 0.00014 0.00168
F12 -0.00054 -0.00007 -0.00049
F13 -0.00165 0.00032 0.00128
F14 -0.00044 0.00062 0.00081
F15 -0.00023 0.00025 0.00258
F16 0.00150 -0.00087 0.00037
F17 -0.00034 -0.00021 0.00001
F18 0.00213 -0.00033 0.00013
F19 -0.00197 0.00382 -0.00324
F20 0.00211 -0.00008 -0.00084
F21 -0.00010 0.00025 -0.00193
F22 -0.00118 -0.00129 -0.00167
F23 -0.00030 0.00123 0.00080
F24 -0.00072 0.00097 0.00013
F25 -0.00418 -0.00124 0.00512
F26 -0.00106 -0.00015 0.00339
F27 -0.00175 -0.00021 0.00172
F28 -0.00234 -0.00480 -0.00596
F29 0.00232 0.00008 0.00015
F30 -0.00056 -0.00011 0.00021
F31 -0.01030 -0.00285 -0.01036
F32 0.00087 -0.00078 -0.00066
F33 0.00124 0.00015 -0.00434
F34 -0.00086 -0.00017 -0.00065
F35 -0.00114 0.00025 0.00097
F36 -0.00183 0.00026 0.00072
K1 0.00007 -0.00799 0.00007
Zn1 0.00009 0.00166 -0.00214
Zn2 0.00057 0.00176 -0.00330
Zn3 -0.00240 -0.00239 0.00312
Zn4 -0.00282 -0.00295 0.00284
Zn5 0.00017 -0.00019 0.00081
Zn6 -0.00178 -0.00044 -0.00787
Zn7 -0.00001 0.00040 -0.00043
Zn8 0.00135 0.00383 0.00766
Zn9 -0.00191 -0.00119 -0.00445
Zn10 0.00003 -0.00003 -0.00262
Zn11 0.00072 0.00230 0.00673
Zn12 0.00101 -0.00015 0.00218
Ag1 0.04256 0.00865 0.00562
Ag2 -0.00198 0.00117 -0.00183
Ag3 0.00200 -0.00025 -0.00172
Ag4 0.00176 -0.00967 0.00102
Ag5 0.00003 -0.00004 -0.00099
Ag6 -0.00134 0.00000 0.00050
Au1 -0.00357 0.00224 0.00179
Au2 -0.00267 0.00204 0.00129
Au3 -0.01461 0.00431 0.00609
Tl1 0.00218 0.00285 -0.00088
Tl2 -0.00140 -0.00280 -0.00103

Ag1 moved by -0.00600 0.01375 0.00005
F1 -0.00055 -0.00217 0.00207
F2 0.00007 -0.00098 0.00241
F3 -0.00152 -0.00006 0.00156
F4 -0.00194 0.00891 -0.01041
F5 0.00113 0.00042 0.00034
F6 0.00146 -0.00022 0.00073
F7 -0.00278 -0.00020 -0.00039
F8 0.00163 -0.00015 -0.00077
F9 -0.00016 -0.00083 -0.00122
F10 0.00021 -0.00272 -0.00140
F11 -0.00099 0.00231 0.00167
F12 -0.00017 -0.00132 0.00044
F13 -0.00006 0.00303 0.00020
F14 -0.00052 0.00108 0.00262
F15 -0.00032 0.00044 0.00232
F16 0.00148 -0.00277 0.00062
F17 0.00048 -0.00172 0.00010
F18 0.00116 0.00028 -0.00026
F19 -0.00113 0.00820 -0.00683
F20 0.00206 -0.00027 -0.00102
F21 0.00019 0.00033 -0.00342
F22 0.00005 0.00204 -0.00092
F23 -0.00094 0.00042 -0.00026
F24 -0.00143 -0.00013 -0.00082
F25 0.00070 0.00168 -0.00058
F26 -0.00078 -0.00002 0.00198
F27 -0.00183 -0.00040 0.00153
F28 0.00071 -0.00001 -0.00093
F29 0.00146 0.00045 -0.00026
F30 0.00025 -0.00174 0.00029
F31 -0.00138 0.00001 -0.00118
F32 0.00078 -0.00064 -0.00099
F33 0.00117 0.00069 -0.00259
F34 -0.00181 0.00424 0.00335
F35 -0.00093 -0.00121 0.00181
F36 -0.00064 0.00240 0.00055
K1 0.00733 0.00985 0.00026
Zn1 -0.00145 0.00156 -0.00554
Zn2 -0.00092 0.00209 -0.00727
Zn3 0.00020 0.00036 -0.00040
Zn4 -0.00020 0.00040 -0.00029
Zn5 0.00050 0.00164 0.00103
Zn6 -0.00033 -0.00236 -0.00337
Zn7 0.00037 0.00446 0.00196
Zn8 -0.00134 -0.00358 0.00644
Zn9 -0.00032 -0.00279 0.00057
Zn10 0.00048 0.00167 -0.00194
Zn11 -0.00219 -0.00518 0.00596
Zn12 0.00105 0.00349 0.00488
Ag1 0.00782 -0.05302 0.00471
Ag2 -0.00194 0.00131 -0.00131
Ag3 0.00198 -0.00022 -0.00160
Ag4 0.01058 0.01265 0.00122
Ag5 -0.00001 -0.00001 -0.00086
Ag6 -0.00118 -0.00007 0.00024
Au1 -0.00700 0.00406 0.00297
Au2 -0.00702 0.00456 0.00316
Au3 -0.00221 -0.00011 0.00130
Tl1 0.00210 0.00279 -0.00110
Tl2 -0.00149 -0.00288 -0.00136

Ag1 moved by 0.00600 -0.01375 -0.00005
F1 0.00022 0.00174 0.00036
F2 0.00028 -0.00006 0.00245
F3 -0.00159 0.00006 0.00052
F4 0.00508 -0.01130 0.01040
F5 -0.00109 -0.00067 -0.00103
F6 -0.00106 -0.00110 -0.00080
F7 -0.00182 0.00167 -0.00004
F8 0.00155 -0.00010 -0.00177
F9 0.00005 0.00001 -0.00148
F10 0.00067 0.00209 -0.00167
F11 0.00110 -0.00218 -0.00037
F12 0.00150 0.00019 -0.00122
F13 0.00001 -0.00151 0.00260
F14 -0.00070 0.00021 0.00191
F15 -0.00038 0.00006 0.00213
F16 0.00115 0.00081 0.00049
F17 -0.00175 0.00286 -0.00043
F18 -0.00120 -0.00047 0.00027
F19 -0.00283 -0.00518 0.00581
F20 0.00213 -0.00002 -0.00072
F21 -0.00016 0.00043 0.00028
F22 0.00034 -0.00260 -0.00199
F23 0.00127 0.00009 0.00075
F24 0.00087 -0.00013 -0.00001
F25 -0.00096 -0.00159 0.00110
F26 -0.00115 -0.00004 0.00567
F27 -0.00172 -0.00014 0.00185
F28 0.00210 -0.00042 0.00139
F29 -0.00102 0.00008 0.00029
F30 -0.00198 0.00313 -0.00017
F31 -0.00103 0.00089 0.00088
F32 0.00072 -0.00095 -0.00109
F33 0.00097 -0.00021 -0.00309
F34 0.00248 -0.00524 -0.00645
F35 0.00092 0.00065 0.00025
F36 0.00143 -0.00203 -0.00128
K1 -0.00735 -0.00991 -0.00008
Zn1 0.00079 -0.00084 0.00745
Zn2 0.00114 -0.00110 0.00642
Zn3 -0.00016 0.00005 0.00118
Zn4 -0.00081 -0.00105 0.00106
Zn5 0.00048 -0.00143 0.00076
Zn6 0.00057 0.00174 -0.00120
Zn7 -0.00129 -0.00449 -0.00396
Zn8 0.00224 0.00653 -0.00269
Zn9 0.00034 0.00110 0.00202
Zn10 0.00035 -0.00120 -0.00288
Zn11 0.00154 0.00421 -0.00398
Zn12 -0.00023 -0.00528 -0.00172
Ag1 -0.00812 0.05092 -0.00571
Ag2 -0.00222 0.00125 -0.00196
Ag3 0.00231 -0.00052 -0.00193
Ag4 -0.01026 -0.01058 0.00065
Ag5 0.00034 -0.00032 -0.00123
Ag6 -0.00089 0.00003 0.00077
Au1 0.00699 -0.00386 -0.00283
Au2 0.00761 -0.00455 -0.00384
Au3 0.00254 -0.00039 -0.00103
Tl1 0.00160 0.00315 -0.00045
Tl2 -0.00196 -0.00250 -0.00056

Ag1 moved by -0.00058 -0.00371 0.01452
F1 0.00026 0.00069 0.00230
F2 0.00011 -0.00038 0.00093
F3 -0.00161 0.00042 -0.00121
F4 0.00276 -0.00682 0.00850
F5 -0.00020 0.00022 -0.00094
F6 -0.00010 -0.00034 -0.00066
F7 -0.00224 0.00091 0.00123
F8 0.00153 0.00027 -0.00350
F9 -0.00010 -0.00028 -0.00288
F10 0.00057 0.00032 -0.00030
F11 -0.00146 0.00026 -0.00314
F12 0.00063 0.00102 -0.00198
F13 0.00011 0.00001 0.00344
F14 -0.00017 0.00106 -0.00116
F15 -0.00046 0.00016 0.00018
F16 0.00117 -0.00027 0.00195
F17 -0.00042 0.00099 -0.00049
F18 0.00115 -0.00134 -0.00027
F19 -0.00331 -0.00224 0.00639
F20 0.00216 -0.00032 -0.00251
F21 0.00007 -0.00026 -0.00415
F22 0.00005 -0.00146 0.00048
F23 -0.00054 -0.00048 -0.00066
F24 -0.00096 -0.00086 -0.00115
F25 -0.00436 -0.00130 0.00750
F26 -0.00093 -0.00067 0.00114
F27 -0.00174 -0.00049 0.00006
F28 0.00218 0.00126 0.00512
F29 0.00131 -0.00098 -0.00021
F30 -0.00059 0.00110 -0.00023
F31 0.00087 0.00174 0.00549
F32 0.00064 -0.00094 -0.00312
F33 0.00151 0.00054 -0.00633
F34 -0.00087 0.00091 0.00361
F35 0.00002 0.00131 -0.00045
F36 -0.00117 0.00021 -0.00420
K1 -0.00204 -0.00373 -0.00560
Zn1 0.00166 -0.00329 0.00615
Zn2 0.00193 -0.00311 0.00480
Zn3 -0.00232 -0.00389 0.00446
Zn4 -0.00272 -0.00430 0.00427
Zn5 0.00053 0.00009 0.00136
Zn6 0.00291 0.00104 0.00108
Zn7 0.00012 0.00253 0.00148
Zn8 -0.00403 0.00503 0.01274
Zn9 0.00277 0.00059 0.00452
Zn10 0.00036 0.00022 -0.00201
Zn11 -0.00465 0.00390 0.01173
Zn12 0.00119 0.00209 0.00422
Ag1 -0.00187 0.01746 -0.04040
Ag2 -0.00219 0.00156 0.00009
Ag3 0.00217 -0.00031 -0.00002
Ag4 -0.00233 -0.00321 -0.00792
Ag5 0.00019 -0.00010 0.00071
Ag6 -0.00096 -0.00027 0.00241
Au1 0.00443 -0.00216 -0.00517
Au2 0.00483 -0.00270 -0.00563
Au3 0.00466 -0.00163 -0.00702
Tl1 0.00151 0.00296 0.00257
Tl2 -0.00206 -0.00269 0.00241

Ag1 moved by 0.00058 0.00371 -0.01452
F1 -0.00057 -0.00109 0.00017
F2 0.00023 -0.00067 0.00392
F3 -0.00149 -0.00042 0.00328
F4 0.00016 0.00487 -0.00905
F5 0.00026 -0.00045 0.00026
F6 0.00048 -0.00101 0.00056
F7 -0.00234 0.00056 -0.00169
F8 0.00165 -0.00051 0.00097
F9 0.00000 -0.00053 0.00018
F10 0.00030 -0.00098 -0.00282
F11 0.00160 -0.00014 0.00444
F12 0.00068 -0.00212 0.00121
F13 -0.00016 0.00142 -0.00080
F14 -0.00106 0.00023 0.00573
F15 -0.00024 0.00035 0.00428
F16 0.00145 -0.00168 -0.00081
F17 -0.00086 0.00016 0.00019
F18 -0.00119 0.00119 0.00027
F19 -0.00051 0.00484 -0.00699
F20 0.00202 0.00003 0.00077
F21 -0.00004 0.00100 0.00104
F22 0.00074 0.00114 -0.00369
F23 0.00087 0.00102 0.00113
F24 0.00041 0.00059 0.00034
F25 0.00349 0.00110 -0.00648
F26 -0.00099 0.00063 0.00649
F27 -0.00181 -0.00005 0.00331
F28 0.00077 -0.00164 -0.00465
F29 -0.00086 0.00148 0.00025
F30 -0.00114 0.00029 0.00032
F31 -0.00347 -0.00090 -0.00582
F32 0.00086 -0.00065 0.00104
F33 0.00064 -0.00007 0.00062
F34 0.00153 -0.00186 -0.00639
F35 -0.00001 -0.00190 0.00250
F36 0.00194 0.00016 0.00348
K1 0.00182 0.00347 0.00584
Zn1 -0.00229 0.00394 -0.00432
Zn2 -0.00174 0.00416 -0.00556
Zn3 0.00231 0.00422 -0.00364
Zn4 0.00177 0.00374 -0.00352
Zn5 0.00046 0.00012 0.00039
Zn6 -0.00271 -0.00168 -0.00565
Zn7 -0.00107 -0.00258 -0.00353
Zn8 0.00499 -0.00225 -0.00914
Zn9 -0.00271 -0.00226 -0.00193
Zn10 0.00046 0.00025 -0.00276
Zn11 0.00395 -0.00467 -0.00961
Zn12 -0.00035 -0.00387 -0.00100
Ag1 0.00171 -0.01969 0.03920
Ag2 -0.00197 0.00100 -0.00337
Ag3 0.00212 -0.00043 -0.00351
Ag4 0.00306 0.00569 0.00970
Ag5 0.00014 -0.00023 -0.00279
Ag6 -0.00111 0.00022 -0.00140
Au1 -0.00457 0.00244 0.00532
Au2 -0.00412 0.00262 0.00492
Au3 -0.00433 0.00114 0.00728
Tl1 0.00218 0.00298 -0.00411
Tl2 -0.00139 -0.00270 -0.00434

Ag2 moved by 0.01500 -0.00001 0.00004
F1 0.00005 -0.00027 0.00090
F2 0.00119 0.00056 0.00105
F3 -0.00172 -0.00053 0.00009
F4 0.00126 -0.00073 -0.00021
F5 -0.00021 0.00092 -0.00010
F6 -0.00016 0.00056 0.00027
F7 -0.00242 0.00076 0.00049
F8 0.00175 -0.00093 -0.00231
F9 0.00066 0.00119 -0.00321
F10 0.00072 -0.00039 -0.00197
F11 0.00139 -0.00002 0.00041
F12 0.00114 -0.00196 0.00012
F13 0.00011 0.00055 0.00071
F14 -0.00102 0.00057 0.00294
F15 0.00258 -0.00007 0.00141
F16 0.00119 -0.00100 0.00114
F17 -0.00249 0.00021 0.00012
F18 -0.00183 0.00081 0.00108
F19 -0.00188 0.00106 0.00001
F20 0.00974 -0.00036 -0.00707
F21 -0.00194 -0.00099 -0.00367
F22 0.00013 -0.00034 -0.00115
F23 0.00379 -0.00039 0.00002
F24 0.00256 -0.00055 0.00012
F25 -0.00017 0.00005 0.00049
F26 -0.00155 -0.00118 0.00232
F27 0.00407 -0.00167 -0.00255
F28 0.00138 -0.00011 0.00065
F29 -0.00113 0.00110 0.00106
F30 -0.00302 0.00048 0.00031
F31 -0.00116 0.00055 0.00038
F32 0.00373 -0.00252 -0.00284
F33 0.00062 0.00033 -0.00231
F34 0.00052 -0.00041 -0.00211
F35 0.00054 -0.00177 0.00164
F36 0.00143 0.00022 -0.00076
K1 -0.00026 -0.00004 -0.00011
Zn1 0.00007 0.00068 0.00118
Zn2 0.00062 0.00072 -0.00028
Zn3 -0.00093 -0.00088 0.00099
Zn4 -0.00165 -0.00162 0.00114
Zn5 0.00105 0.00159 -0.00630
Zn6 -0.00129 -0.00218 -0.00728
Zn7 -0.00075 -0.00047 0.00257
Zn8 0.00230 0.00348 0.00349
Zn9 -0.00141 -0.00217 -0.00257
Zn10 0.00184 0.00190 -0.01069
Zn11 0.00127 0.00078 0.00205
Zn12 -0.00016 -0.00185 0.00699
Ag1 -0.00025 -0.00114 -0.00064
Ag2 -0.03636 -0.00725 0.01402
Ag3 0.01076 -0.00268 0.00145
Ag4 0.00010 0.00131 0.00075
Ag5 0.00969 -0.00337 0.00173
Ag6 -0.00068 -0.00343 0.00150
Au1 0.00026 0.00003 -0.00021
Au2 0.00065 -0.00018 -0.00064
Au3 0.00040 -0.00037 -0.00026
Tl1 -0.00004 0.01492 0.00241
Tl2 -0.00514 0.00851 0.00126

Ag2 moved by -0.01500 0.00001 -0.00004
F1 -0.00036 -0.00014 0.00154
F2 -0.00083 -0.00167 0.00387
F3 -0.00140 0.00055 0.00199
F4 0.00141 -0.00069 -0.00056
F5 0.00028 -0.00116 -0.00060
F6 0.00054 -0.00191 -0.00035
F7 -0.00218 0.00071 -0.00092
F8 0.00145 0.00066 -0.00023
F9 -0.00078 -0.00197 0.00048
F10 0.00015 -0.00025 -0.00112
F11 -0.00125 0.00012 0.00090
F12 0.00018 0.00082 -0.00089
F13 -0.00012 0.00065 0.00178
F14 -0.00019 0.00070 0.00162
F15 -0.00336 0.00085 0.00317
F16 0.00144 -0.00096 -0.00002
F17 0.00121 0.00092 -0.00042
F18 0.00179 -0.00099 -0.00108
F19 -0.00173 0.00108 -0.00042
F20 -0.00462 0.00034 0.00471
F21 0.00189 0.00175 0.00054
F22 0.00024 -0.00025 -0.00169
F23 -0.00349 0.00091 0.00051
F24 -0.00310 0.00030 -0.00096
F25 -0.00010 0.00006 -0.00003
F26 -0.00019 0.00118 0.00543
F27 -0.00866 0.00091 0.00644
F28 0.00137 -0.00033 -0.00021
F29 0.00157 -0.00059 -0.00102
F30 0.00130 0.00093 -0.00021
F31 -0.00123 0.00036 -0.00069
F32 -0.00219 0.00068 0.00061
F33 0.00152 0.00016 -0.00340
F34 0.00008 -0.00020 -0.00046
F35 -0.00054 0.00122 0.00041
F36 -0.00066 0.00016 0.00002
K1 0.00007 -0.00015 0.00029
Zn1 -0.00074 0.00005 0.00064
Zn2 -0.00040 0.00025 -0.00048
Zn3 0.00094 0.00124 -0.00017
Zn4 0.00068 0.00104 -0.00041
Zn5 -0.00009 -0.00136 0.00798
Zn6 0.00155 0.00155 0.00264
Zn7 -0.00014 0.00045 -0.00461
Zn8 -0.00141 -0.00056 0.00026
Zn9 0.00142 0.00048 0.00526
Zn10 -0.00097 -0.00145 0.00602
Zn11 -0.00190 -0.00169 -0.00006
Zn12 0.00092 0.00003 -0.00378
Ag1 -0.00005 -0.00136 -0.00046
Ag2 0.03220 0.00981 -0.01730
Ag3 -0.00652 0.00207 -0.00502
Ag4 0.00062 0.00114 0.00113
Ag5 -0.00926 0.00288 -0.00380
Ag6 -0.00139 0.00339 -0.00049
Au1 -0.00040 0.00026 0.00038
Au2 0.00007 0.00009 -0.00008
Au3 -0.00007 -0.00012 0.00052
Tl1 0.00386 -0.00919 -0.00400
Tl2 0.00156 -0.01373 -0.00315

Ag2 moved by -0.00600 0.01375 0.00005
F1 -0.00031 -0.00007 0.00212
F2 -0.00085 -0.00081 0.00443
F3 -0.00195 -0.00244 0.00210
F4 0.00133 -0.00084 -0.00052
F5 0.00065 -0.00217 -0.00086
F6 0.00100 -0.00301 -0.00053
F7 -0.00224 0.00090 -0.00046
F8 0.00090 -0.00240 -0.00017
F9 -0.00031 -0.00189 0.00143
F10 0.00023 -0.00004 -0.00032
F11 -0.00126 -0.00095 -0.00034
F12 -0.00002 -0.00027 0.00040
F13 -0.00001 0.00089 0.00123
F14 -0.00067 -0.00129 0.00155
F15 -0.00610 0.00412 0.00530
F16 0.00135 -0.00083 0.00044
F17 0.00025 0.00080 0.00008
F18 0.00147 0.00034 -0.00107
F19 -0.00179 0.00091 -0.00037
F20 0.00143 0.00090 -0.00003
F21 0.00103 0.00238 -0.00088
F22 0.00008 -0.00070 -0.00173
F23 -0.00188 0.00329 0.00040
F24 -0.00179 0.00234 -0.00087
F25 -0.00020 -0.00030 -0.00011
F26 -0.00005 0.00193 0.00439
F27 -0.00186 0.00131 0.00208
F28 0.00147 -0.00032 -0.00044
F29 0.00149 0.00074 -0.00096
F30 0.00032 0.00097 0.00028
F31 -0.00112 0.00039 -0.00092
F32 -0.00454 0.00367 0.00292
F33 0.00113 -0.00156 -0.00355
F34 0.00028 0.00006 -0.00130
F35 -0.00089 0.00008 0.00163
F36 -0.00081 -0.00071 -0.00127
K1 0.00002 -0.00018 0.00009
Zn1 -0.00014 0.00190 0.00046
Zn2 0.00016 0.00219 -0.00075
Zn3 0.00042 0.00300 -0.00122
Zn4 0.00036 0.00331 -0.00187
Zn5 0.00024 -0.00217 0.00225
Zn6 0.00040 0.00128 0.00665
Zn7 -0.00089 -0.00232 -0.00422
Zn8 0.00011 0.00090 0.00224
Zn9 0.00062 -0.00006 0.00909
Zn10 -0.00009 -0.00249 -0.00030
Zn11 -0.00069 -0.00092 0.00143
Zn12 -0.00036 -0.00404 -0.00304
Ag1 -0.00001 -0.00121 -0.00022
Ag2 0.00385 -0.03627 -0.01310
Ag3 -0.00420 -0.00068 -0.00405
Ag4 0.00054 0.00108 0.00097
Ag5 -0.00712 -0.00044 -0.00281
Ag6 -0.00258 0.00620 -0.00095
Au1 -0.00023 0.00019 0.00021
Au2 0.00022 0.00001 -0.00027
Au3 -0.00024 -0.00004 0.00066
Tl1 0.01375 0.01448 -0.00173
Tl2 0.01002 0.01089 -0.00362

Ag2 moved by 0.00600 -0.01375 -0.00005
F1 0.00000 -0.00034 0.00034
F2 0.00129 -0.00044 0.00056
F3 -0.00119 0.00245 -0.00003
F4 0.00133 -0.00059 -0.00025
F5 -0.00058 0.00195 0.00018
F6 -0.00063 0.00166 0.00043
F7 -0.00235 0.00058 0.00003
F8 0.00232 0.00214 -0.00236
F9 0.00016 0.00114 -0.00415
F10 0.00065 -0.00060 -0.00279
F11 0.00135 0.00106 0.00164
F12 0.00132 -0.00083 -0.00118
F13 0.00001 0.00030 0.00123
F14 -0.00052 0.00258 0.00300
F15 0.00490 -0.00285 -0.00041
F16 0.00128 -0.00113 0.00067
F17 -0.00150 0.00034 -0.00040
F18 -0.00148 -0.00047 0.00108
F19 -0.00182 0.00122 -0.00005
F20 0.00279 -0.00114 -0.00173
F21 -0.00102 -0.00163 -0.00227
F22 0.00030 0.00011 -0.00111
F23 0.00220 -0.00274 0.00012
F24 0.00123 -0.00264 0.00002
F25 -0.00007 0.00040 0.00058
F26 -0.00186 -0.00197 0.00328
F27 -0.00175 -0.00190 0.00132
F28 0.00128 -0.00012 0.00088
F29 -0.00108 -0.00026 0.00100
F30 -0.00207 0.00041 -0.00018
F31 -0.00127 0.00052 0.00061
F32 0.00647 -0.00603 -0.00556
F33 0.00099 0.00204 -0.00216
F34 0.00032 -0.00067 -0.00125
F35 0.00092 -0.00066 0.00042
F36 0.00161 0.00110 0.00054
K1 -0.00022 -0.00001 0.00009
Zn1 -0.00055 -0.00120 0.00135
Zn2 0.00009 -0.00118 0.00001
Zn3 -0.00038 -0.00262 0.00201
Zn4 -0.00138 -0.00392 0.00265
Zn5 0.00073 0.00238 -0.00041
Zn6 -0.00015 -0.00193 -0.01113
Zn7 -0.00005 0.00223 0.00219
Zn8 0.00077 0.00194 0.00146
Zn9 -0.00061 -0.00161 -0.00656
Zn10 0.00094 0.00296 -0.00456
Zn11 0.00007 0.00007 0.00058
Zn12 0.00119 0.00234 0.00624
Ag1 -0.00029 -0.00128 -0.00088
Ag2 -0.00804 0.03888 0.00987
Ag3 0.00836 -0.00010 0.00049
Ag4 0.00019 0.00137 0.00091
Ag5 0.00761 0.00015 0.00074
Ag6 0.00051 -0.00625 0.00196
Au1 0.00008 0.00010 -0.00004
Au2 0.00049 -0.00009 -0.00044
Au3 0.00057 -0.00045 -0.00040
Tl1 -0.01049 -0.00891 0.00021
Tl2 -0.01302 -0.01582 0.00161

Ag2 moved by -0.00058 -0.00371 0.01452
F1 -0.00007 0.00082 -0.00123
F2 0.00017 0.00195 0.00395
F3 -0.00229 0.00125 0.00305
F4 0.00145 -0.00072 -0.00187
F5 -0.00020 -0.00031 -0.00109
F6 -0.00024 -0.00056 -0.00041
F7 -0.00134 0.00075 -0.00302
F8 0.00122 0.00097 -0.00009
F9 -0.00066 0.00268 -0.00160
F10 0.00041 0.00088 -0.00420
F11 -0.00058 -0.00137 0.00151
F12 0.00106 0.00112 -0.00063
F13 -0.00058 -0.00010 -0.00087
F14 -0.00010 0.00079 0.00399
F15 -0.00103 -0.00033 0.00689
F16 0.00204 -0.00082 -0.00197
F17 -0.00056 0.00147 -0.00114
F18 0.00135 -0.00137 -0.00086
F19 -0.00161 0.00105 -0.00150
F20 -0.00068 0.00050 0.00528
F21 -0.00204 -0.00135 -0.00110
F22 0.00022 -0.00027 -0.00245
F23 0.00099 -0.00084 0.00057
F24 0.00008 -0.00087 -0.00471
F25 -0.00003 -0.00006 -0.00124
F26 -0.00295 -0.00191 0.00568
F27 -0.00506 0.00012 0.00845
F28 0.00179 -0.00088 -0.00204
F29 0.00140 -0.00088 -0.00130
F30 -0.00128 0.00170 -0.00062
F31 -0.00075 -0.00029 -0.00264
F32 -0.00011 -0.00176 0.00289
F33 0.00152 0.00031 -0.00197
F34 -0.00042 -0.00126 -0.00367
F35 0.00082 0.00161 0.00121
F36 -0.00030 -0.00085 -0.00003
K1 -0.00009 -0.00034 0.00210
Zn1 -0.00042 -0.00029 0.00186
Zn2 -0.00005 -0.00026 -0.00047
Zn3 -0.00062 -0.00214 0.00251
Zn4 -0.00138 -0.00373 0.00207
Zn5 -0.00385 -0.00245 0.00786
Zn6 -0.00191 0.00738 0.00086
Zn7 0.00434 -0.00170 0.00447
Zn8 0.00084 0.00407 0.00269
Zn9 -0.00084 0.00453 0.00597
Zn10 -0.00652 -0.00279 0.00334
Zn11 -0.00024 0.00163 0.00244
Zn12 0.00830 -0.00343 0.00951
Ag1 0.00001 -0.00085 0.00122
Ag2 0.01646 0.00726 -0.02229
Ag3 0.00031 0.00035 -0.00670
Ag4 0.00045 0.00103 0.00345
Ag5 -0.00231 0.00122 -0.00676
Ag6 -0.00114 0.00018 -0.00259
Au1 -0.00092 0.00048 0.00177
Au2 -0.00028 0.00030 0.00126
Au3 -0.00105 0.00025 0.00182
Tl1 0.00186 -0.00150 -0.00897
Tl2 -0.00260 -0.01035 -0.00862

Ag2 moved by 0.00058 0.00371 -0.01452
F1 -0.00024 -0.00125 0.00369
F2 0.00025 -0.00312 0.00104
F3 -0.00083 -0.00125 -0.00095
F4 0.00121 -0.00070 0.00110
F5 0.00027 0.00007 0.00038
F6 0.00061 -0.00078 0.00035
F7 -0.00324 0.00073 0.00257
F8 0.00198 -0.00123 -0.00247
F9 0.00054 -0.00350 -0.00115
F10 0.00046 -0.00150 0.00110
F11 0.00069 0.00147 -0.00019
F12 0.00024 -0.00225 -0.00016
F13 0.00059 0.00131 0.00335
F14 -0.00112 0.00050 0.00059
F15 0.00031 0.00091 -0.00238
F16 0.00059 -0.00115 0.00309
F17 -0.00070 -0.00034 0.00081
F18 -0.00135 0.00120 0.00089
F19 -0.00200 0.00108 0.00109
F20 0.00529 -0.00071 -0.00723
F21 0.00208 0.00212 -0.00207
F22 0.00015 -0.00032 -0.00037
F23 -0.00072 0.00139 0.00049
F24 -0.00064 0.00062 0.00382
F25 -0.00023 0.00016 0.00170
F26 0.00106 0.00186 0.00205
F27 0.00119 -0.00071 -0.00494
F28 0.00096 0.00046 0.00249
F29 -0.00098 0.00139 0.00132
F30 -0.00047 -0.00030 0.00074
F31 -0.00164 0.00119 0.00231
F32 0.00165 0.00005 -0.00503
F33 0.00062 0.00016 -0.00377
F34 0.00099 0.00063 0.00111
F35 -0.00079 -0.00215 0.00086
F36 0.00108 0.00125 -0.00072
K1 -0.00011 0.00015 -0.00193
Zn1 -0.00025 0.00102 0.00000
Zn2 0.00028 0.00125 -0.00032
Zn3 0.00064 0.00254 -0.00168
Zn4 0.00039 0.00308 -0.00134
Zn5 0.00495 0.00270 -0.00610
Zn6 0.00210 -0.00788 -0.00552
Zn7 -0.00539 0.00169 -0.00655
Zn8 0.00006 -0.00118 0.00099
Zn9 0.00090 -0.00632 -0.00329
Zn10 0.00720 0.00321 -0.00814
Zn11 -0.00040 -0.00253 -0.00041
Zn12 -0.00729 0.00161 -0.00623
Ag1 -0.00031 -0.00164 -0.00232
Ag2 -0.02082 -0.00470 0.01838
Ag3 0.00401 -0.00110 0.00320
Ag4 0.00028 0.00143 -0.00156
Ag5 0.00262 -0.00153 0.00467
Ag6 -0.00093 -0.00023 0.00361
Au1 0.00076 -0.00019 -0.00160
Au2 0.00100 -0.00039 -0.00198
Au3 0.00139 -0.00074 -0.00156
Tl1 0.00189 0.00754 0.00738
Tl2 -0.00087 0.00494 0.00680

Ag3 moved by 0.01500 -0.00001 0.00004
F1 -0.00039 -0.00019 0.00229
F2 -0.00039 -0.00110 0.00247
F3 -0.00265 0.00025 0.00144
F4 0.00142 -0.00067 -0.00070
F5 0.00102 -0.00054 -0.00041
F6 0.00061 -0.00198 -0.00074
F7 -0.00218 0.00076 -0.00059
F8 0.00181 -0.00800 0.00376
F9 0.00133 -0.00029 -0.00135
F10 0.00032 -0.00033 -0.00166
F11 -0.00215 0.00001 0.00080
F12 -0.00107 0.00061 -0.00111
F13 0.00004 0.00073 0.00156
F14 0.00020 0.00141 0.00267
F15 0.01770 0.00545 0.01602
F16 0.00134 -0.00100 0.00001
F17 0.00185 0.00056 -0.00100
F18 0.00248 -0.00019 -0.00102
F19 -0.00181 0.00105 -0.00036
F20 0.01382 0.00475 0.00736
F21 0.00144 -0.00011 -0.00187
F22 0.00024 -0.00018 -0.00117
F23 -0.00194 0.00146 -0.00075
F24 -0.00265 -0.00002 -0.00076
F25 -0.00022 0.00001 0.00009
F26 -0.00034 0.00003 0.00438
F27 0.00214 -0.00906 0.00831
F28 0.00138 -0.00026 0.00005
F29 0.00074 -0.00095 -0.00076
F30 0.00029 0.00043 0.00006
F31 -0.00123 0.00040 -0.00070
F32 -0.00050 -0.00198 -0.00125
F33 0.00071 -0.00013 -0.00321
F34 0.00004 -0.00025 -0.00019
F35 -0.00037 0.00061 0.00086
F36 -0.00008 0.00087 -0.00039
K1 0.00001 -0.00018 0.00013
Zn1 -0.00096 -0.00106 0.00360
Zn2 0.00045 0.00080 -0.00021
Zn3 0.00193 0.00238 -0.00150
Zn4 -0.00114 -0.00072 -0.00017
Zn5 0.00227 0.00016 0.00823
Zn6 0.00216 0.00041 0.00509
Zn7 -0.00099 -0.00195 -0.00605
Zn8 -0.00034 -0.00049 -0.00243
Zn9 0.00056 -0.00032 0.00197
Zn10 -0.00034 -0.00132 0.00124
Zn11 -0.00124 -0.00107 0.00039
Zn12 0.00241 0.00109 -0.00047
Ag1 -0.00001 -0.00136 -0.00054
Ag2 0.00657 -0.00184 -0.00401
Ag3 -0.05372 0.00342 -0.02863
Ag4 0.00067 0.00120 0.00105
Ag5 -0.00210 0.00851 -0.00304
Ag6 -0.00279 0.00686 -0.00095
Au1 -0.00041 0.00025 0.00028
Au2 0.00015 0.00008 -0.00009
Au3 -0.00004 -0.00014 0.00042
Tl1 0.00288 0.00028 -0.00192
Tl2 0.01097 -0.00712 -0.00453

Ag3 moved by -0.01500 0.00001 -0.00004
F1 0.00008 -0.00023 0.00017
F2 0.00074 0.00007 0.00238
F3 -0.00046 -0.00030 0.00062
F4 0.00124 -0.00075 -0.00007
F5 -0.00094 0.00032 -0.00030
F6 -0.00022 0.00062 0.00065
F7 -0.00241 0.00072 0.00016
F8 0.00148 0.00802 -0.00641
F9 -0.00121 -0.00040 -0.00156
F10 0.00055 -0.00030 -0.00144
F11 0.00227 0.00009 0.00049
F12 0.00236 -0.00176 0.00035
F13 -0.00004 0.00047 0.00091
F14 -0.00142 -0.00010 0.00192
F15 -0.01702 -0.00433 -0.01052
F16 0.00128 -0.00097 0.00111
F17 -0.00314 0.00055 0.00068
F18 -0.00250 0.00005 0.00104
F19 -0.00181 0.00108 -0.00005
F20 -0.01066 -0.00555 -0.00973
F21 -0.00144 0.00082 -0.00133
F22 0.00012 -0.00041 -0.00166
F23 0.00229 -0.00091 0.00122
F24 0.00211 -0.00024 -0.00005
F25 -0.00005 0.00009 0.00038
F26 -0.00177 -0.00016 0.00342
F27 -0.00571 0.00808 -0.00464
F28 0.00137 -0.00017 0.00040
F29 -0.00032 0.00147 0.00080
F30 -0.00204 0.00096 0.00005
F31 -0.00116 0.00051 0.00038
F32 0.00202 0.00042 -0.00082
F33 0.00143 0.00058 -0.00249
F34 0.00055 -0.00036 -0.00238
F35 0.00038 -0.00119 0.00120
F36 0.00086 -0.00047 -0.00035
K1 -0.00020 -0.00001 0.00005
Zn1 0.00032 0.00178 -0.00171
Zn2 -0.00021 0.00021 -0.00054
Zn3 -0.00191 -0.00199 0.00229
Zn4 0.00013 0.00012 0.00091
Zn5 -0.00128 0.00006 -0.00657
Zn6 -0.00193 -0.00102 -0.00962
Zn7 0.00000 0.00187 0.00400
Zn8 0.00127 0.00340 0.00617
Zn9 -0.00055 -0.00140 0.00067
Zn10 0.00113 0.00177 -0.00612
Zn11 0.00063 0.00021 0.00164
Zn12 -0.00157 -0.00290 0.00368
Ag1 -0.00030 -0.00113 -0.00056
Ag2 -0.01073 0.00431 0.00072
Ag3 0.05762 -0.00409 0.02461
Ag4 0.00006 0.00125 0.00084
Ag5 0.00253 -0.00899 0.00100
Ag6 0.00063 -0.00683 0.00192
Au1 0.00026 0.00004 -0.00011
Au2 0.00057 -0.00016 -0.00063
Au3 0.00037 -0.00035 -0.00015
Tl1 0.00081 0.00567 0.00037
Tl2 -0.01453 0.00190 0.00262

Ag3 moved by -0.00600 0.01375 0.00005
F1 -0.00004 0.00023 0.00151
F2 -0.00018 -0.00222 0.00261
F3 -0.00172 -0.00249 0.00105
F4 0.00127 -0.00070 0.00032
F5 -0.00137 -0.00121 0.00082
F6 -0.00064 -0.00071 -0.00038
F7 -0.00241 0.00081 0.00046
F8 -0.00677 0.02346 -0.01714
F9 0.00015 0.00164 -0.00094
F10 0.00039 -0.00067 -0.00136
F11 0.00097 0.00003 0.00009
F12 0.00234 0.00012 0.00054
F13 0.00019 0.00047 -0.00020
F14 -0.00063 0.00109 0.00111
F15 -0.00037 -0.00032 0.00057
F16 0.00131 -0.00080 0.00078
F17 -0.00172 0.00353 0.00064
F18 -0.00105 0.00234 0.00079
F19 -0.00181 0.00092 -0.00018
F20 0.00151 -0.00148 -0.00141
F21 -0.00127 0.00258 -0.00116
F22 0.00038 -0.00036 -0.00262
F23 0.00183 0.00106 0.00127
F24 0.00068 -0.00003 -0.00075
F25 -0.00024 -0.00038 0.00040
F26 -0.00048 0.00165 0.00351
F27 -0.01248 0.01822 -0.01326
F28 0.00138 -0.00038 0.00028
F29 -0.00070 0.00021 -0.00038
F30 -0.00207 -0.00012 0.00099
F31 -0.00118 0.00060 0.00004
F32 0.00082 -0.00281 -0.00145
F33 0.00037 -0.00173 -0.00275
F34 0.00042 0.00010 -0.00109
F35 0.00104 -0.00261 0.00142
F36 0.00175 -0.00247 -0.00020
K1 -0.00021 -0.00002 0.00015
Zn1 -0.00193 0.00200 -0.00815
Zn2 0.00036 0.00219 -0.00055
Zn3 0.00035 0.00032 -0.00020
Zn4 -0.00014 0.00302 0.00256
Zn5 0.00016 -0.00233 0.00053
Zn6 -0.00026 -0.00255 -0.00278
Zn7 -0.00189 -0.00411 0.00324
Zn8 -0.00055 -0.00170 0.00542
Zn9 0.00015 0.00107 0.00126
Zn10 -0.00045 0.00151 -0.01064
Zn11 0.00028 0.00328 0.00373
Zn12 0.00046 -0.00099 0.00109
Ag1 -0.00032 -0.00110 -0.00047
Ag2 -0.00765 0.00129 -0.00045
Ag3 0.02763 -0.06522 0.02584
Ag4 0.00020 0.00119 0.00059
Ag5 0.00903 0.00912 -0.00001
Ag6 0.00675 0.00759 0.00279
Au1 0.00034 -0.00005 -0.00046
Au2 0.00049 -0.00010 -0.00042
Au3 0.00028 -0.00028 0.00005
Tl1 -0.00260 0.01080 0.00170
Tl2 -0.01019 -0.00250 0.00128

Ag3 moved by 0.00600 -0.01375 -0.00005
F1 -0.00027 -0.00064 0.00093
F2 0.00052 0.00116 0.00223
F3 -0.00137 0.00253 0.00102
F4 0.00139 -0.00072 -0.00108
F5 0.00141 0.00098 -0.00150
F6 0.00100 -0.00061 0.00030
F7 -0.00218 0.00066 -0.00090
F8 0.00933 -0.02181 0.01336
F9 -0.00025 -0.00242 -0.00181
F10 0.00048 0.00003 -0.00174
F11 -0.00083 0.00009 0.00122
F12 -0.00100 -0.00121 -0.00132
F13 -0.00020 0.00072 0.00268
F14 -0.00065 0.00041 0.00361
F15 -0.00031 0.00085 0.00393
F16 0.00132 -0.00116 0.00032
F17 0.00046 -0.00237 -0.00095
F18 0.00102 -0.00254 -0.00078
F19 -0.00180 0.00122 -0.00023
F20 0.00262 0.00114 -0.00037
F21 0.00143 -0.00215 -0.00228
F22 0.00000 -0.00022 -0.00022
F23 -0.00153 -0.00056 -0.00079
F24 -0.00126 -0.00025 -0.00008
F25 -0.00003 0.00049 0.00007
F26 -0.00145 -0.00172 0.00417
F27 0.00972 -0.02032 0.01790
F28 0.00137 -0.00005 0.00017
F29 0.00114 0.00027 0.00041
F30 0.00036 0.00151 -0.00090
F31 -0.00121 0.00030 -0.00035
F32 0.00066 0.00117 -0.00062
F33 0.00177 0.00222 -0.00295
F34 0.00017 -0.00071 -0.00146
F35 -0.00103 0.00206 0.00061
F36 -0.00096 0.00284 -0.00051
K1 0.00002 -0.00017 0.00003
Zn1 0.00124 -0.00130 0.00984
Zn2 -0.00014 -0.00122 -0.00019
Zn3 -0.00034 0.00000 0.00104
Zn4 -0.00083 -0.00360 -0.00179
Zn5 0.00083 0.00253 0.00133
Zn6 0.00048 0.00194 -0.00193
Zn7 0.00097 0.00414 -0.00526
Zn8 0.00142 0.00451 -0.00170
Zn9 -0.00011 -0.00274 0.00137
Zn10 0.00128 -0.00105 0.00595
Zn11 -0.00094 -0.00417 -0.00175
Zn12 0.00039 -0.00076 0.00208
Ag1 0.00001 -0.00140 -0.00063
Ag2 0.00359 0.00132 -0.00286
Ag3 -0.02339 0.06443 -0.02921
Ag4 0.00053 0.00126 0.00129
Ag5 -0.00902 -0.00973 -0.00211
Ag6 -0.00859 -0.00751 -0.00171
Au1 -0.00048 0.00034 0.00062
Au2 0.00022 0.00002 -0.00029
Au3 0.00005 -0.00022 0.00021
Tl1 0.00630 -0.00487 -0.00324
Tl2 0.00657 -0.00294 -0.00318

Ag3 moved by -0.00058 -0.00371 0.01452
F1 0.00034 0.00019 -0.00134
F2 0.00046 0.00027 0.00359
F3 -0.00200 0.00100 0.00214
F4 0.00143 -0.00051 -0.00242
F5 0.00072 0.00145 -0.00150
F6 -0.00013 -0.00160 -0.00073
F7 -0.00206 0.00081 -0.00232
F8 0.00680 -0.01469 0.01069
F9 0.00057 -0.00017 0.00020
F10 0.00042 -0.00010 -0.00282
F11 0.00030 -0.00085 0.00090
F12 -0.00061 -0.00007 -0.00041
F13 0.00002 -0.00022 -0.00078
F14 -0.00056 -0.00107 0.00362
F15 0.00578 0.00168 0.00895
F16 0.00146 -0.00117 -0.00136
F17 -0.00137 0.00004 -0.00309
F18 -0.00052 -0.00060 -0.00316
F19 -0.00154 0.00096 -0.00162
F20 0.00557 0.00167 0.00436
F21 -0.00037 -0.00082 0.00023
F22 0.00031 -0.00078 -0.00329
F23 -0.00089 0.00064 -0.00067
F24 0.00039 -0.00112 -0.00073
F25 -0.00004 0.00025 -0.00105
F26 -0.00107 -0.00007 0.00581
F27 0.00656 -0.01369 0.01463
F28 0.00160 -0.00037 -0.00118
F29 -0.00016 -0.00068 -0.00060
F30 -0.00027 0.00216 -0.00114
F31 -0.00112 0.00021 -0.00204
F32 0.00023 -0.00035 0.00049
F33 0.00151 0.00069 -0.00136
F34 0.00077 -0.00023 -0.00397
F35 -0.00013 0.00069 0.00090
F36 0.00017 0.00110 -0.00023
K1 -0.00015 0.00000 0.00156
Zn1 0.00211 -0.00440 0.00819
Zn2 0.00006 0.00009 0.00029
Zn3 -0.00159 -0.00282 0.00284
Zn4 0.00012 0.00125 0.00184
Zn5 0.00424 0.00209 0.00455
Zn6 0.00364 0.00194 0.00221
Zn7 -0.00486 0.00329 0.00614
Zn8 -0.00320 0.00475 0.00822
Zn9 -0.00005 -0.00111 0.00167
Zn10 0.00221 -0.00409 0.00504
Zn11 0.00041 0.00167 0.00254
Zn12 -0.00081 -0.00375 0.00439
Ag1 -0.00018 -0.00112 0.00121
Ag2 0.00132 0.00074 -0.00672
Ag3 -0.02242 0.03459 -0.04244
Ag4 0.00039 0.00096 0.00285
Ag5 -0.00386 -0.00371 -0.00750
Ag6 -0.00460 -0.00242 -0.00582
Au1 -0.00083 0.00032 0.00197
Au2 -0.00023 0.00034 0.00118
Au3 -0.00047 0.00006 0.00162
Tl1 0.00435 -0.00041 -0.00616
Tl2 0.00180 -0.00286 -0.00836

Ag3 moved by 0.00058 0.00371 -0.01452
F1 -0.00067 -0.00061 0.00380
F2 -0.00011 -0.00131 0.00129
F3 -0.00110 -0.00098 -0.00005
F4 0.00123 -0.00092 0.00165
F5 -0.00066 -0.00170 0.00080
F6 0.00050 0.00026 0.00065
F7 -0.00253 0.00067 0.00188
F8 -0.00399 0.01553 -0.01356
F9 -0.00044 -0.00056 -0.00306
F10 0.00046 -0.00053 -0.00027
F11 -0.00016 0.00096 0.00042
F12 0.00193 -0.00105 -0.00037
F13 -0.00002 0.00143 0.00325
F14 -0.00068 0.00242 0.00097
F15 -0.00617 -0.00103 -0.00446
F16 0.00117 -0.00079 0.00247
F17 0.00010 0.00112 0.00270
F18 0.00049 0.00041 0.00320
F19 -0.00207 0.00117 0.00121
F20 -0.00156 -0.00208 -0.00609
F21 0.00044 0.00148 -0.00340
F22 0.00006 0.00019 0.00046
F23 0.00121 -0.00011 0.00117
F24 -0.00096 0.00085 -0.00011
F25 -0.00023 -0.00015 0.00151
F26 -0.00108 -0.00006 0.00201
F27 -0.00959 0.01215 -0.01084
F28 0.00115 -0.00006 0.00162
F29 0.00059 0.00118 0.00062
F30 -0.00146 -0.00075 0.00124
F31 -0.00127 0.00069 0.00172
F32 0.00126 -0.00126 -0.00259
F33 0.00064 -0.00022 -0.00436
F34 -0.00017 -0.00038 0.00141
F35 0.00014 -0.00125 0.00116
F36 0.00061 -0.00072 -0.00051
K1 -0.00004 -0.00019 -0.00138
Zn1 -0.00283 0.00520 -0.00642
Zn2 0.00017 0.00089 -0.00107
Zn3 0.00162 0.00320 -0.00202
Zn4 -0.00110 -0.00184 -0.00111
Zn5 -0.00331 -0.00191 -0.00272
Zn6 -0.00336 -0.00253 -0.00688
Zn7 0.00399 -0.00340 -0.00822
Zn8 0.00405 -0.00181 -0.00446
Zn9 0.00007 -0.00057 0.00100
Zn10 -0.00134 0.00447 -0.00980
Zn11 -0.00104 -0.00254 -0.00051
Zn12 0.00163 0.00194 -0.00120
Ag1 -0.00012 -0.00137 -0.00231
Ag2 -0.00548 0.00184 0.00342
Ag3 0.02640 -0.03541 0.03889
Ag4 0.00034 0.00149 -0.00097
Ag5 0.00417 0.00341 0.00533
Ag6 0.00254 0.00234 0.00688
Au1 0.00068 -0.00003 -0.00180
Au2 0.00095 -0.00043 -0.00190
Au3 0.00080 -0.00055 -0.00136
Tl1 -0.00065 0.00635 0.00462
Tl2 -0.00523 -0.00255 0.00645

Ag4 moved by 0.01500 -0.00001 0.00004
F1 0.00090 0.00061 0.00184
F2 0.00029 -0.00040 0.00277
F3 -0.00154 -0.00003 0.00100
F4 0.01095 0.00269 0.00992
F5 -0.00204 0.00013 -0.00045
F6 -0.00011 0.00014 -0.00022
F7 0.00206 0.00575 0.00637
F8 0.00145 -0.00015 -0.00164
F9 -0.00015 -0.00038 0.00008
F10 0.00209 -0.00006 -0.00160
F11 0.00126 -0.00042 0.00075
F12 0.00282 -0.00066 -0.00144
F13 -0.00048 -0.00016 0.00077
F14 -0.00071 0.00055 0.00232
F15 -0.00029 0.00036 0.00203
F16 0.00156 -0.00382 0.00373
F17 -0.00250 0.00142 -0.00072
F18 -0.00205 0.00093 -0.00061
F19 -0.00201 0.00096 0.00000
F20 0.00214 -0.00008 -0.00104
F21 -0.00008 0.00030 -0.00160
F22 -0.00069 -0.00131 -0.00152
F23 0.00242 0.00019 -0.00083
F24 0.00088 -0.00065 -0.00035
F25 0.00094 -0.00010 -0.00039
F26 -0.00109 0.00007 0.00530
F27 -0.00190 -0.00031 0.00130
F28 0.00039 -0.00061 0.00025
F29 -0.00010 0.00108 -0.00015
F30 -0.00298 0.00086 -0.00008
F31 -0.00050 -0.00338 0.00400
F32 0.00077 -0.00079 -0.00106
F33 0.00115 0.00035 -0.00243
F34 0.00426 0.00090 -0.00590
F35 0.00040 -0.00140 0.00044
F36 0.00082 -0.00080 -0.00096
K1 -0.00031 0.00765 -0.00001
Zn1 0.00165 0.00050 0.00666
Zn2 0.00043 0.00077 -0.00031
Zn3 -0.00093 -0.00213 -0.00535
Zn4 -0.00093 -0.00071 -0.00018
Zn5 0.00001 -0.00113 0.00375
Zn6 -0.00031 -0.00155 0.00069
Zn7 0.00171 0.00256 -0.00340
Zn8 0.00284 0.00401 -0.00085
Zn9 0.00037 -0.00063 0.00150
Zn10 0.00239 0.00050 0.00355
Zn11 -0.00090 -0.00120 0.00043
Zn12 -0.00065 -0.00364 -0.00408
Ag1 -0.00154 0.00963 -0.00066
Ag2 -0.00234 0.00135 -0.00154
Ag3 0.00245 -0.00041 -0.00173
Ag4 -0.04330 -0.00853 -0.00688
Ag5 0.00032 -0.00028 -0.00110
Ag6 -0.00089 -0.00013 0.00046
Au1 0.01491 -0.00443 -0.00582
Au2 0.00342 -0.00216 -0.00200
Au3 0.00364 -0.00233 -0.00160
Tl1 0.00168 0.00313 -0.00049
Tl2 -0.00209 -0.00259 -0.00089

Ag4 moved by -0.01500 0.00001 -0.00004
F1 -0.00142 -0.00120 0.00086
F2 0.00005 -0.00065 0.00207
F3 -0.00156 0.00003 0.00108
F4 -0.00731 -0.00381 -0.00997
F5 0.00209 -0.00037 -0.00025
F6 0.00050 -0.00149 0.00014
F7 -0.00752 -0.00465 -0.00743
F8 0.00173 -0.00010 -0.00090
F9 0.00005 -0.00043 -0.00279
F10 -0.00123 -0.00064 -0.00158
F11 -0.00113 0.00053 0.00055
F12 -0.00149 -0.00045 0.00067
F13 0.00049 0.00137 0.00170
F14 -0.00051 0.00073 0.00223
F15 -0.00042 0.00014 0.00242
F16 0.00111 0.00164 -0.00249
F17 0.00123 -0.00026 0.00039
F18 0.00202 -0.00112 0.00063
F19 -0.00161 0.00119 -0.00040
F20 0.00204 -0.00021 -0.00070
F21 0.00011 0.00047 -0.00153
F22 0.00106 0.00071 -0.00131
F23 -0.00212 0.00034 0.00132
F24 -0.00144 0.00038 -0.00047
F25 -0.00115 0.00024 0.00090
F26 -0.00084 -0.00012 0.00235
F27 -0.00165 -0.00022 0.00208
F28 0.00237 0.00016 0.00019
F29 0.00052 -0.00058 0.00018
F30 0.00127 0.00054 0.00020
F31 -0.00190 0.00451 -0.00443
F32 0.00073 -0.00080 -0.00102
F33 0.00099 0.00012 -0.00325
F34 -0.00340 -0.00130 0.00293
F35 -0.00041 0.00085 0.00162
F36 -0.00002 0.00117 0.00023
K1 0.00019 -0.00788 0.00019
Zn1 -0.00233 0.00022 -0.00474
Zn2 -0.00020 0.00021 -0.00045
Zn3 0.00101 0.00253 0.00615
Zn4 -0.00003 0.00015 0.00096
Zn5 0.00096 0.00134 -0.00200
Zn6 0.00056 0.00095 -0.00529
Zn7 -0.00265 -0.00262 0.00138
Zn8 -0.00196 -0.00112 0.00455
Zn9 -0.00034 -0.00105 0.00115
Zn10 -0.00157 -0.00005 -0.00845
Zn11 0.00025 0.00028 0.00154
Zn12 0.00142 0.00181 0.00728
Ag1 0.00115 -0.01192 -0.00045
Ag2 -0.00182 0.00121 -0.00174
Ag3 0.00184 -0.00033 -0.00180
Ag4 0.04381 0.01085 0.00886
Ag5 0.00002 -0.00005 -0.00099
Ag6 -0.00118 0.00009 0.00056
Au1 -0.01506 0.00472 0.00600
Au2 -0.00274 0.00208 0.00130
Au3 -0.00328 0.00183 0.00185
Tl1 0.00202 0.00281 -0.00105
Tl2 -0.00136 -0.00279 -0.00103

Ag4 moved by -0.00600 0.01375 0.00005
F1 -0.00037 0.00208 0.00188
F2 0.00025 -0.00053 0.00056
F3 -0.00159 -0.00017 0.00094
F4 0.00108 -0.00122 -0.00148
F5 0.00119 0.00026 -0.00062
F6 0.00132 -0.00304 0.00025
F7 -0.00307 0.00083 -0.00143
F8 0.00166 0.00006 -0.00114
F9 0.00004 0.00003 -0.00099
F10 0.00041 0.00171 -0.00292
F11 -0.00079 -0.00068 0.00150
F12 -0.00041 0.00170 0.00063
F13 -0.00023 -0.00186 0.00136
F14 -0.00071 0.00026 0.00242
F15 -0.00035 0.00023 0.00273
F16 0.00223 0.00533 -0.00567
F17 0.00064 0.00095 0.00064
F18 0.00114 0.00049 0.00069
F19 -0.00159 -0.00073 -0.00017
F20 0.00210 -0.00017 -0.00034
F21 -0.00010 -0.00005 -0.00159
F22 -0.00022 -0.00225 -0.00055
F23 -0.00088 0.00246 0.00109
F24 -0.00122 -0.00107 0.00033
F25 -0.00234 0.00524 0.00581
F26 -0.00087 0.00041 0.00405
F27 -0.00167 -0.00011 0.00178
F28 0.00100 -0.00118 -0.00001
F29 0.00134 -0.00223 0.00025
F30 0.00032 0.00089 -0.00023
F31 -0.00502 0.01118 -0.01124
F32 0.00074 -0.00101 -0.00117
F33 0.00128 0.00025 -0.00473
F34 0.00106 0.00133 -0.00212
F35 -0.00105 -0.00030 0.00059
F36 -0.00071 0.00037 -0.00090
K1 0.00705 0.00969 0.00014
Zn1 -0.00083 -0.00174 -0.00029
Zn2 0.00011 0.00208 -0.00024
Zn3 -0.00181 -0.00491 0.00499
Zn4 0.00033 0.00422 0.00332
Zn5 -0.00042 0.00171 -0.00583
Zn6 -0.00097 0.00080 -0.00875
Zn7 -0.00019 0.00067 -0.00167
Zn8 0.00059 0.00154 0.00109
Zn9 0.00007 0.00062 0.00183
Zn10 0.00007 -0.00173 -0.00306
Zn11 0.00032 0.00399 0.00435
Zn12 -0.00140 -0.00547 0.00656
Ag1 0.01049 0.01057 -0.00029
Ag2 -0.00190 0.00114 -0.00188
Ag3 0.00200 -0.00040 -0.00203
Ag4 0.00882 -0.05094 0.00615
Ag5 -0.00001 -0.00004 -0.00088
Ag6 -0.00120 0.00009 0.00066
Au1 -0.00250 0.00022 0.00124
Au2 -0.00697 0.00455 0.00312
Au3 -0.00693 0.00377 0.00309
Tl1 0.00205 0.00304 -0.00037
Tl2 -0.00147 -0.00291 -0.00142

Ag4 moved by 0.00600 -0.01375 -0.00005
F1 0.00002 -0.00252 0.00065
F2 0.00009 -0.00053 0.00430
F3 -0.00152 0.00016 0.00113
F4 0.00162 -0.00020 0.00070
F5 -0.00112 -0.00047 -0.00008
F6 -0.00094 0.00169 -0.00032
F7 -0.00157 0.00064 0.00099
F8 0.00152 -0.00031 -0.00139
F9 -0.00015 -0.00085 -0.00169
F10 0.00050 -0.00267 -0.00050
F11 0.00089 0.00080 -0.00019
F12 0.00173 -0.00283 -0.00140
F13 0.00022 0.00305 0.00110
F14 -0.00050 0.00104 0.00214
F15 -0.00035 0.00028 0.00173
F16 0.00076 -0.00819 0.00741
F17 -0.00194 0.00016 -0.00096
F18 -0.00114 -0.00063 -0.00067
F19 -0.00202 0.00286 -0.00024
F20 0.00208 -0.00012 -0.00140
F21 0.00013 0.00081 -0.00154
F22 0.00060 0.00168 -0.00227
F23 0.00120 -0.00191 -0.00061
F24 0.00069 0.00079 -0.00116
F25 0.00199 -0.00474 -0.00478
F26 -0.00106 -0.00047 0.00357
F27 -0.00187 -0.00043 0.00160
F28 0.00176 0.00076 0.00046
F29 -0.00092 0.00274 -0.00023
F30 -0.00206 0.00049 0.00034
F31 0.00215 -0.00930 0.01016
F32 0.00076 -0.00058 -0.00091
F33 0.00087 0.00022 -0.00098
F34 -0.00048 -0.00193 -0.00048
F35 0.00107 -0.00028 0.00146
F36 0.00149 0.00003 0.00017
K1 -0.00742 -0.01001 0.00004
Zn1 0.00015 0.00246 0.00205
Zn2 0.00013 -0.00107 -0.00053
Zn3 0.00182 0.00520 -0.00421
Zn4 -0.00134 -0.00484 -0.00260
Zn5 0.00141 -0.00149 0.00770
Zn6 0.00120 -0.00143 0.00405
Zn7 -0.00074 -0.00066 -0.00038
Zn8 0.00028 0.00128 0.00265
Zn9 -0.00005 -0.00233 0.00083
Zn10 0.00076 0.00218 -0.00169
Zn11 -0.00094 -0.00486 -0.00232
Zn12 0.00225 0.00378 -0.00335
Ag1 -0.01039 -0.01267 -0.00080
Ag2 -0.00226 0.00142 -0.00140
Ag3 0.00229 -0.00034 -0.00150
Ag4 -0.00811 0.05298 -0.00440
Ag5 0.00035 -0.00028 -0.00120
Ag6 -0.00087 -0.00014 0.00035
Au1 0.00235 0.00008 -0.00107
Au2 0.00781 -0.00473 -0.00386
Au3 0.00712 -0.00417 -0.00280
Tl1 0.00165 0.00290 -0.00117
Tl2 -0.00198 -0.00248 -0.00051

Ag4 moved by -0.00058 -0.00371 0.01452
F1 -0.00022 -0.00137 0.00302
F2 0.00009 -0.00129 -0.00010
F3 -0.00152 -0.00012 -0.00058
F4 0.00380 0.00068 0.00522
F5 0.00120 -0.00136 -0.00065
F6 0.00039 -0.00019 -0.00036
F7 -0.00132 0.00235 0.00479
F8 0.00144 -0.00031 -0.00335
F9 0.00031 -0.00016 -0.00469
F10 0.00060 -0.00112 0.00046
F11 0.00003 0.00159 -0.00092
F12 -0.00080 -0.00032 -0.00418
F13 0.00010 0.00119 0.00251
F14 -0.00061 0.00087 0.00075
F15 -0.00037 0.00075 -0.00003
F16 0.00007 -0.00489 0.00750
F17 -0.00100 0.00089 -0.00082
F18 -0.00023 0.00024 -0.00057
F19 -0.00196 0.00178 0.00117
F20 0.00203 0.00018 -0.00313
F21 0.00013 0.00065 -0.00305
F22 0.00058 0.00061 -0.00037
F23 -0.00128 0.00030 -0.00335
F24 -0.00031 0.00149 -0.00153
F25 -0.00138 0.00190 0.00551
F26 -0.00051 0.00029 0.00040
F27 -0.00207 -0.00051 -0.00041
F28 0.00138 0.00001 0.00172
F29 0.00046 0.00071 -0.00023
F30 0.00018 -0.00052 -0.00019
F31 0.00004 -0.00524 0.00880
F32 0.00082 -0.00082 -0.00271
F33 0.00107 -0.00042 -0.00557
F34 -0.00320 -0.00131 0.00516
F35 -0.00059 -0.00101 0.00007
F36 -0.00028 -0.00058 -0.00144
K1 -0.00209 -0.00382 -0.00554
Zn1 0.00259 0.00174 0.00427
Zn2 0.00013 0.00043 0.00001
Zn3 -0.00455 0.00372 0.01131
Zn4 0.00018 0.00221 0.00284
Zn5 0.00225 -0.00347 0.00612
Zn6 0.00203 -0.00379 0.00295
Zn7 -0.00265 -0.00385 0.00271
Zn8 -0.00182 -0.00259 0.00589
Zn9 -0.00003 -0.00097 0.00170
Zn10 0.00318 0.00165 0.00088
Zn11 0.00050 0.00253 0.00366
Zn12 -0.00381 0.00338 0.01198
Ag1 -0.00283 -0.00567 -0.00930
Ag2 -0.00228 0.00124 0.00089
Ag3 0.00224 -0.00069 0.00013
Ag4 -0.00313 0.01899 -0.03865
Ag5 0.00022 -0.00009 0.00072
Ag6 -0.00101 0.00011 0.00227
Au1 0.00440 -0.00118 -0.00701
Au2 0.00498 -0.00283 -0.00562
Au3 0.00479 -0.00263 -0.00520
Tl1 0.00169 0.00339 0.00166
Tl2 -0.00208 -0.00272 0.00249

Ag4 moved by 0.00058 0.00371 -0.01452
F1 -0.00048 0.00072 -0.00024
F2 0.00026 0.00025 0.00494
F3 -0.00159 0.00012 0.00264
F4 -0.00092 -0.00204 -0.00598
F5 -0.00112 0.00112 -0.00003
F6 -0.00001 -0.00116 0.00026
F7 -0.00348 -0.00093 -0.00525
F8 0.00173 0.00006 0.00082
F9 -0.00041 -0.00065 0.00198
F10 0.00032 0.00026 -0.00372
F11 0.00009 -0.00150 0.00222
F12 0.00209 -0.00080 0.00341
F13 -0.00010 0.00002 -0.00002
F14 -0.00061 0.00042 0.00379
F15 -0.00033 -0.00025 0.00448
F16 0.00278 0.00244 -0.00619
F17 -0.00028 0.00024 0.00052
F18 0.00021 -0.00040 0.00057
F19 -0.00164 0.00035 -0.00160
F20 0.00215 -0.00047 0.00139
F21 -0.00009 0.00012 -0.00007
F22 -0.00021 -0.00120 -0.00248
F23 0.00163 0.00025 0.00382
F24 -0.00025 -0.00175 0.00071
F25 0.00104 -0.00144 -0.00482
F26 -0.00142 -0.00035 0.00726
F27 -0.00147 -0.00002 0.00379
F28 0.00136 -0.00043 -0.00125
F29 -0.00004 -0.00020 0.00028
F30 -0.00193 0.00193 0.00029
F31 -0.00269 0.00670 -0.00935
F32 0.00068 -0.00077 0.00063
F33 0.00108 0.00088 -0.00012
F34 0.00438 0.00100 -0.00824
F35 0.00060 0.00044 0.00197
F36 0.00106 0.00096 0.00072
K1 0.00192 0.00369 0.00567
Zn1 -0.00322 -0.00100 -0.00249
Zn2 0.00010 0.00057 -0.00074
Zn3 0.00449 -0.00327 -0.01038
Zn4 -0.00116 -0.00280 -0.00206
Zn5 -0.00123 0.00363 -0.00434
Zn6 -0.00184 0.00323 -0.00759
Zn7 0.00168 0.00377 -0.00473
Zn8 0.00274 0.00550 -0.00218
Zn9 0.00006 -0.00074 0.00091
Zn10 -0.00239 -0.00122 -0.00563
Zn11 -0.00113 -0.00341 -0.00168
Zn12 0.00471 -0.00528 -0.00890
Ag1 0.00252 0.00315 0.00830
Ag2 -0.00188 0.00132 -0.00417
Ag3 0.00205 -0.00005 -0.00367
Ag4 0.00369 -0.01683 0.04065
Ag5 0.00012 -0.00024 -0.00281
Ag6 -0.00106 -0.00016 -0.00126
Au1 -0.00454 0.00147 0.00718
Au2 -0.00426 0.00273 0.00490
Au3 -0.00446 0.00215 0.00548
Tl1 0.00200 0.00255 -0.00320
Tl2 -0.00137 -0.00265 -0.00440

Ag5 moved by 0.01500 -0.00001 0.00004
F1 -0.00027 -0.00022 0.00112
F2 0.00129 -0.00021 0.00224
F3 -0.00141 -0.00834 0.00668
F4 0.00133 -0.00072 -0.00053
F5 0.00044 -0.00141 -0.00103
F6 0.00110 -0.00108 -0.00007
F7 -0.00230 0.00068 -0.00076
F8 0.00045 0.00020 -0.00089
F9 -0.00065 -0.00108 -0.00132
F10 0.00023 -0.00025 -0.00056
F11 -0.00037 0.00069 0.00066
F12 0.00027 0.00039 -0.00058
F13 -0.00023 0.00065 0.00238
F14 -0.00100 0.00031 0.00197
F15 -0.00162 -0.00091 0.00205
F16 0.00145 -0.00094 0.00020
F17 0.00061 0.00025 -0.00013
F18 0.00051 -0.00132 -0.00077
F19 -0.00170 0.00111 -0.00049
F20 0.00625 -0.00886 0.00582
F21 0.00138 0.00080 -0.00160
F22 0.00011 -0.00032 -0.00156
F23 -0.00227 0.00034 0.00001
F24 -0.00236 0.00099 -0.00134
F25 -0.00008 0.00019 0.00049
F26 0.00025 -0.00057 0.00344
F27 0.01141 0.00560 0.01105
F28 0.00135 -0.00031 -0.00030
F29 0.00267 0.00009 -0.00103
F30 0.00146 0.00075 -0.00080
F31 -0.00120 0.00043 -0.00032
F32 0.01691 0.00318 0.01171
F33 0.00183 0.00082 -0.00277
F34 0.00033 -0.00018 -0.00098
F35 -0.00158 0.00088 0.00030
F36 -0.00183 0.00019 -0.00017
K1 0.00012 -0.00012 0.00022
Zn1 -0.00002 0.00064 0.00108
Zn2 -0.00053 -0.00088 0.00205
Zn3 -0.00060 -0.00026 -0.00010
Zn4 0.00136 0.00174 -0.00143
Zn5 -0.00031 -0.00150 0.00471
Zn6 0.00069 0.00022 -0.00175
Zn7 0.00164 0.00217 -0.00325
Zn8 -0.00047 0.00086 0.00128
Zn9 0.00208 -0.00006 0.00861
Zn10 0.00222 0.00037 0.00489
Zn11 -0.00122 -0.00249 -0.00352
Zn12 -0.00010 -0.00264 -0.00290
Ag1 -0.00001 -0.00137 -0.00055
Ag2 0.00737 -0.00255 -0.00480
Ag3 -0.00022 0.00855 -0.00378
Ag4 0.00052 0.00110 0.00097
Ag5 -0.05675 0.00453 -0.02701
Ag6 -0.00250 0.00718 -0.00093
Au1 -0.00028 0.00024 0.00035
Au2 0.00004 0.00008 -0.00017
Au3 -0.00004 -0.00014 0.00041
Tl1 0.01502 -0.00210 -0.00438
Tl2 -0.00081 -0.00537 -0.00213

Ag5 moved by -0.01500 0.00001 -0.00004
F1 -0.00004 -0.00020 0.00133
F2 -0.00115 -0.00096 0.00283
F3 -0.00181 0.00809 -0.00448
F4 0.00133 -0.00070 -0.00024
F5 -0.00038 0.00120 0.00034
F6 -0.00074 -0.00027 0.00000
F7 -0.00229 0.00080 0.00032
F8 0.00273 -0.00040 -0.00164
F9 0.00054 0.00025 -0.00137
F10 0.00064 -0.00039 -0.00254
F11 0.00049 -0.00060 0.00065
F12 0.00104 -0.00149 -0.00020
F13 0.00023 0.00054 0.00011
F14 -0.00022 0.00099 0.00258
F15 0.00091 0.00138 0.00240
F16 0.00118 -0.00103 0.00091
F17 -0.00186 0.00089 -0.00019
F18 -0.00052 0.00114 0.00077
F19 -0.00191 0.00103 0.00008
F20 -0.00205 0.00903 -0.00786
F21 -0.00114 0.00006 -0.00172
F22 0.00027 -0.00026 -0.00128
F23 0.00259 0.00017 0.00047
F24 0.00178 -0.00128 0.00053
F25 -0.00019 -0.00009 -0.00003
F26 -0.00213 0.00057 0.00428
F27 -0.01391 -0.00561 -0.00700
F28 0.00139 -0.00012 0.00076
F29 -0.00226 0.00039 0.00105
F30 -0.00317 0.00066 0.00091
F31 -0.00119 0.00048 0.00001
F32 -0.01678 -0.00534 -0.01481
F33 0.00031 -0.00037 -0.00297
F34 0.00025 -0.00044 -0.00156
F35 0.00161 -0.00142 0.00173
F36 0.00262 0.00021 -0.00054
K1 -0.00032 -0.00007 -0.00004
Zn1 -0.00066 0.00005 0.00073
Zn2 0.00073 0.00187 -0.00288
Zn3 0.00064 0.00063 0.00093
Zn4 -0.00234 -0.00236 0.00219
Zn5 0.00131 0.00172 -0.00287
Zn6 -0.00045 -0.00081 -0.00286
Zn7 -0.00257 -0.00218 0.00120
Zn8 0.00134 0.00200 0.00242
Zn9 -0.00205 -0.00164 -0.00606
Zn10 -0.00140 0.00008 -0.00959
Zn11 0.00054 0.00158 0.00550
Zn12 0.00098 0.00089 0.00610
Ag1 -0.00030 -0.00112 -0.00055
Ag2 -0.01160 0.00523 0.00156
Ag3 0.00441 -0.00913 0.00021
Ag4 0.00021 0.00136 0.00091
Ag5 0.05744 -0.00505 0.02537
Ag6 0.00051 -0.00732 0.00199
Au1 0.00013 0.00005 -0.00018
Au2 0.00068 -0.00017 -0.00054
Au3 0.00037 -0.00035 -0.00015
Tl1 -0.01119 0.00788 0.00283
Tl2 -0.00264 -0.00002 0.00021

Ag5 moved by -0.00600 0.01375 0.00005
F1 -0.00023 -0.00059 0.00143
F2 0.00020 0.00123 0.00301
F3 -0.00926 0.02124 -0.01432
F4 0.00132 -0.00086 -0.00032
F5 -0.00081 -0.00016 -0.00069
F6 -0.00116 -0.00174 0.00107
F7 -0.00227 0.00091 -0.00004
F8 0.00141 -0.00269 -0.00126
F9 -0.00042 -0.00206 -0.00115
F10 0.00055 0.00015 -0.00123
F11 0.00134 -0.00255 0.00079
F12 0.00171 -0.00296 0.00002
F13 0.00014 0.00102 0.00141
F14 -0.00128 -0.00126 0.00237
F15 -0.00029 -0.00181 0.00182
F16 0.00118 -0.00097 0.00124
F17 -0.00190 -0.00026 0.00080
F18 -0.00089 -0.00014 -0.00040
F19 -0.00191 0.00107 0.00047
F20 -0.00980 0.02035 -0.01743
F21 0.00055 0.00206 -0.00187
F22 0.00009 -0.00073 -0.00125
F23 0.00113 0.00036 -0.00021
F24 0.00138 0.00064 0.00056
F25 0.00008 -0.00011 -0.00105
F26 -0.00185 0.00238 0.00450
F27 -0.00233 -0.00163 0.00106
F28 0.00139 -0.00005 0.00041
F29 -0.00085 0.00269 0.00082
F30 -0.00184 0.00346 0.00086
F31 -0.00118 0.00029 -0.00011
F32 0.00025 -0.00146 -0.00310
F33 0.00095 0.00101 -0.00351
F34 0.00054 -0.00042 -0.00268
F35 0.00157 0.00041 0.00190
F36 0.00132 0.00015 -0.00094
K1 -0.00021 -0.00014 -0.00026
Zn1 -0.00008 0.00210 0.00070
Zn2 -0.00138 0.00207 -0.00900
Zn3 0.00034 0.00357 0.00259
Zn4 -0.00015 -0.00015 -0.00024
Zn5 -0.00030 0.00156 -0.00752
Zn6 0.00028 0.00161 -0.00231
Zn7 -0.00043 -0.00019 -0.00146
Zn8 0.00095 0.00504 0.00445
Zn9 -0.00038 -0.00311 0.00082
Zn10 0.00005 -0.00215 -0.00264
Zn11 -0.00136 -0.00359 0.00477
Zn12 -0.00080 -0.00475 0.00545
Ag1 -0.00032 -0.00109 -0.00045
Ag2 -0.00880 0.00126 0.00041
Ag3 0.01125 0.00916 -0.00073
Ag4 0.00020 0.00135 0.00102
Ag5 0.02727 -0.06484 0.02645
Ag6 0.00684 0.00772 0.00266
Au1 0.00004 0.00011 0.00002
Au2 0.00076 -0.00027 -0.00091
Au3 0.00027 -0.00027 0.00006
Tl1 -0.00693 0.00326 0.00151
Tl2 -0.00595 0.00484 0.00163

Ag5 moved by 0.00600 -0.01375 -0.00005
F1 -0.00009 0.00018 0.00103
F2 0.00014 -0.00231 0.00190
F3 0.00675 -0.02304 0.01767
F4 0.00134 -0.00056 -0.00045
F5 0.00089 -0.00009 -0.00001
F6 0.00156 0.00039 -0.00116
F7 -0.00232 0.00057 -0.00039
F8 0.00176 0.00239 -0.00127
F9 0.00033 0.00126 -0.00154
F10 0.00033 -0.00079 -0.00185
F11 -0.00123 0.00267 0.00050
F12 -0.00040 0.00183 -0.00078
F13 -0.00014 0.00017 0.00105
F14 0.00005 0.00253 0.00218
F15 -0.00040 0.00236 0.00263
F16 0.00145 -0.00099 -0.00012
F17 0.00061 0.00139 -0.00110
F18 0.00086 0.00000 0.00041
F19 -0.00170 0.00106 -0.00089
F20 0.01316 -0.01904 0.01444
F21 -0.00052 -0.00130 -0.00129
F22 0.00028 0.00014 -0.00158
F23 -0.00078 0.00019 0.00070
F24 -0.00191 -0.00088 -0.00138
F25 -0.00035 0.00021 0.00153
F26 -0.00019 -0.00213 0.00344
F27 -0.00118 0.00113 0.00235
F28 0.00136 -0.00038 0.00003
F29 0.00128 -0.00216 -0.00079
F30 0.00010 -0.00210 -0.00076
F31 -0.00120 0.00062 -0.00020
F32 0.00122 -0.00017 0.00097
F33 0.00127 -0.00077 -0.00240
F34 0.00006 -0.00019 0.00011
F35 -0.00158 -0.00100 0.00014
F36 -0.00056 0.00022 0.00020
K1 0.00002 -0.00005 0.00044
Zn1 -0.00058 -0.00137 0.00112
Zn2 0.00163 -0.00107 0.00836
Zn3 -0.00035 -0.00323 -0.00181
Zn4 -0.00084 -0.00041 0.00096
Zn5 0.00127 -0.00134 0.00918
Zn6 -0.00006 -0.00225 -0.00230
Zn7 -0.00052 0.00011 -0.00055
Zn8 -0.00003 -0.00215 -0.00071
Zn9 0.00042 0.00140 0.00191
Zn10 0.00076 0.00262 -0.00225
Zn11 0.00074 0.00278 -0.00276
Zn12 0.00162 0.00291 -0.00227
Ag1 0.00001 -0.00140 -0.00064
Ag2 0.00449 0.00125 -0.00365
Ag3 -0.00664 -0.00962 -0.00277
Ag4 0.00053 0.00110 0.00086
Ag5 -0.02679 0.06456 -0.02864
Ag6 -0.00915 -0.00792 -0.00171
Au1 -0.00018 0.00018 0.00015
Au2 -0.00005 0.00019 0.00019
Au3 0.00006 -0.00022 0.00021
Tl1 0.01081 0.00274 -0.00307
Tl2 0.00249 -0.01021 -0.00355

Ag5 moved by -0.00058 -0.00371 0.01452
F1 -0.00010 0.00016 -0.00005
F2 0.00076 -0.00062 0.00426
F3 0.00421 -0.01567 0.01411
F4 0.00152 -0.00080 -0.00177
F5 -0.00032 -0.00105 -0.00102
F6 0.00092 0.00086 -0.00121
F7 -0.00217 0.00042 -0.00208
F8 0.00111 0.00087 -0.00013
F9 0.00025 0.00040 -0.00014
F10 0.00081 -0.00021 -0.00405
F11 -0.00017 0.00106 0.00073
F12 0.00055 0.00038 -0.00040
F13 0.00031 0.00063 -0.00134
F14 -0.00016 0.00109 0.00374
F15 -0.00081 0.00070 0.00370
F16 0.00160 -0.00079 -0.00148
F17 -0.00010 0.00207 -0.00126
F18 -0.00038 -0.00098 -0.00061
F19 -0.00157 0.00125 -0.00222
F20 0.01005 -0.01265 0.01161
F21 -0.00033 0.00030 0.00058
F22 0.00025 0.00003 -0.00259
F23 0.00072 -0.00070 0.00001
F24 -0.00122 0.00025 -0.00137
F25 0.00004 -0.00059 -0.00184
F26 -0.00106 -0.00111 0.00558
F27 0.00224 0.00182 0.00714
F28 0.00153 -0.00057 -0.00164
F29 -0.00037 -0.00017 -0.00319
F30 -0.00155 0.00011 -0.00307
F31 -0.00101 0.00036 -0.00154
F32 0.00615 0.00024 0.00557
F33 0.00105 -0.00133 -0.00138
F34 0.00046 -0.00101 -0.00341
F35 -0.00127 0.00015 0.00085
F36 0.00068 -0.00076 -0.00008
K1 -0.00008 -0.00028 0.00169
Zn1 -0.00034 -0.00001 0.00152
Zn2 0.00243 -0.00409 0.00712
Zn3 0.00058 0.00183 0.00203
Zn4 -0.00201 -0.00321 0.00269
Zn5 0.00214 -0.00431 0.00804
Zn6 0.00006 -0.00068 -0.00188
Zn7 -0.00171 -0.00309 0.00168
Zn8 0.00113 0.00337 0.00337
Zn9 0.00342 0.00141 0.00573
Zn10 0.00406 0.00230 0.00138
Zn11 -0.00395 0.00291 0.00772
Zn12 -0.00370 0.00235 0.00849
Ag1 -0.00018 -0.00110 0.00122
Ag2 0.00102 0.00116 -0.00751
Ag3 -0.00186 -0.00393 -0.00814
Ag4 0.00033 0.00135 0.00272
Ag5 -0.02392 0.03493 -0.04168
Ag6 -0.00487 -0.00271 -0.00610
Au1 -0.00068 0.00044 0.00157
Au2 -0.00033 0.00022 0.00154
Au3 -0.00048 0.00006 0.00163
Tl1 0.00554 0.00296 -0.00839
Tl2 0.00076 -0.00602 -0.00641

Ag5 moved by 0.00058 0.00371 -0.01452
F1 -0.00021 -0.00058 0.00249
F2 -0.00062 -0.00051 0.00075
F3 -0.00693 0.01454 -0.01164
F4 0.00114 -0.00063 0.00100
F5 0.00038 0.00081 0.00032
F6 -0.00054 -0.00219 0.00113
F7 -0.00242 0.00105 0.00164
F8 0.00206 -0.00113 -0.00242
F9 -0.00036 -0.00122 -0.00258
F10 0.00007 -0.00042 0.00095
F11 0.00029 -0.00095 0.00058
F12 0.00076 -0.00150 -0.00039
F13 -0.00032 0.00057 0.00382
F14 -0.00106 0.00020 0.00083
F15 0.00011 -0.00018 0.00077
F16 0.00103 -0.00118 0.00259
F17 -0.00118 -0.00096 0.00095
F18 0.00035 0.00082 0.00064
F19 -0.00204 0.00089 0.00181
F20 -0.00639 0.01332 -0.01372
F21 0.00061 0.00053 -0.00389
F22 0.00013 -0.00061 -0.00024
F23 -0.00037 0.00123 0.00049
F24 0.00067 -0.00052 0.00054
F25 -0.00030 0.00070 0.00230
F26 -0.00090 0.00115 0.00211
F27 -0.00559 -0.00223 -0.00376
F28 0.00122 0.00014 0.00209
F29 0.00081 0.00069 0.00320
F30 -0.00019 0.00126 0.00322
F31 -0.00138 0.00055 0.00123
F32 -0.00495 -0.00197 -0.00768
F33 0.00113 0.00172 -0.00437
F34 0.00013 0.00039 0.00085
F35 0.00127 -0.00072 0.00121
F36 0.00009 0.00115 -0.00067
K1 -0.00011 0.00009 -0.00152
Zn1 -0.00033 0.00074 0.00033
Zn2 -0.00216 0.00501 -0.00783
Zn3 -0.00057 -0.00147 -0.00119
Zn4 0.00101 0.00259 -0.00194
Zn5 -0.00120 0.00460 -0.00630
Zn6 0.00017 0.00005 -0.00276
Zn7 0.00080 0.00308 -0.00371
Zn8 -0.00023 -0.00050 0.00032
Zn9 -0.00343 -0.00314 -0.00304
Zn10 -0.00320 -0.00181 -0.00624
Zn11 0.00337 -0.00385 -0.00577
Zn12 0.00448 -0.00406 -0.00525
Ag1 -0.00012 -0.00139 -0.00232
Ag2 -0.00517 0.00138 0.00423
Ag3 0.00618 0.00317 0.00469
Ag4 0.00040 0.00110 -0.00083
Ag5 0.02447 -0.03511 0.03959
Ag6 0.00279 0.00270 0.00706
Au1 0.00053 -0.00015 -0.00140
Au2 0.00104 -0.00031 -0.00225
Au3 0.00082 -0.00055 -0.00137
Tl1 -0.00187 0.00302 0.00684
Tl2 -0.00421 0.00064 0.00449

Ag6 moved by 0.01500 -0.00001 0.00004
F1 -0.00007 -0.00009 0.00149
F2 0.00127 -0.00022 0.00251
F3 0.01823 0.00787 0.01599
F4 0.00130 -0.00074 -0.00093
F5 0.00266 0.00015 -0.00125
F6 0.00283 -0.00042 -0.00093
F7 -0.00230 0.00070 -0.00035
F8 0.02096 0.00776 0.01280
F9 0.00100 -0.00003 -0.00120
F10 0.00051 -0.00019 -0.00126
F11 -0.00171 0.00138 -0.00014
F12 -0.00174 -0.00058 -0.00025
F13 -0.00010 0.00053 0.00107
F14 0.00038 0.00105 0.00271
F15 -0.00016 -0.00494 0.00551
F16 0.00130 -0.00101 0.00040
F17 -0.00025 -0.00090 -0.00106
F18 0.00090 -0.00048 0.00009
F19 -0.00179 0.00104 -0.00074
F20 0.00077 0.00058 -0.00032
F21 -0.00057 -0.00003 -0.00193
F22 -0.00007 -0.00028 -0.00031
F23 -0.00017 0.00100 0.00011
F24 -0.00058 0.00057 -0.00055
F25 -0.00039 0.00012 0.00134
F26 -0.00150 -0.00045 0.00349
F27 -0.00314 0.00038 0.00223
F28 0.00148 -0.00019 -0.00009
F29 0.00111 -0.00014 0.00010
F30 -0.00050 -0.00076 -0.00084
F31 -0.00110 0.00050 -0.00046
F32 0.00110 -0.00567 0.00220
F33 0.00220 0.00065 -0.00282
F34 0.00020 -0.00037 -0.00142
F35 -0.00234 -0.00029 0.00109
F36 -0.00136 0.00148 -0.00115
K1 0.00000 -0.00017 0.00011
Zn1 0.00186 0.00049 0.00858
Zn2 0.00228 0.00054 0.00729
Zn3 -0.00069 -0.00181 -0.00406
Zn4 -0.00122 -0.00229 -0.00421
Zn5 0.00106 0.00059 0.00106
Zn6 -0.00074 -0.00174 0.00019
Zn7 -0.00145 -0.00047 -0.00147
Zn8 0.00253 0.00362 -0.00010
Zn9 -0.00081 -0.00222 0.00384
Zn10 0.00097 0.00074 -0.00223
Zn11 0.00174 0.00171 -0.00094
Zn12 -0.00056 -0.00133 0.00113
Ag1 0.00015 -0.00127 -0.00046
Ag2 -0.00172 -0.00025 -0.00214
Ag3 0.00047 0.00721 -0.00357
Ag4 0.00051 0.00111 0.00095
Ag5 -0.00137 0.00797 -0.00302
Ag6 -0.06498 -0.01047 -0.02846
Au1 -0.00027 0.00025 0.00035
Au2 0.00015 0.00008 -0.00008
Au3 -0.00014 -0.00015 0.00030
Tl1 0.01366 -0.00215 -0.00393
Tl2 0.01014 -0.00790 -0.00424

Ag6 moved by -0.01500 0.00001 -0.00004
F1 -0.00024 -0.00032 0.00096
F2 -0.00091 -0.00081 0.00238
F3 -0.01994 -0.00713 -0.01282
F4 0.00136 -0.00068 0.00016
F5 -0.00261 -0.00039 0.00055
F6 -0.00244 -0.00091 0.00085
F7 -0.00229 0.00077 -0.00008
F8 -0.01924 -0.00879 -0.01647
F9 -0.00112 -0.00080 -0.00153
F10 0.00036 -0.00045 -0.00183
F11 0.00183 -0.00125 0.00143
F12 0.00305 -0.00052 -0.00051
F13 0.00010 0.00066 0.00140
F14 -0.00182 0.00014 0.00206
F15 -0.00058 0.00523 -0.00096
F16 0.00133 -0.00095 0.00071
F17 -0.00102 0.00205 0.00075
F18 -0.00094 0.00031 -0.00007
F19 -0.00182 0.00109 0.00032
F20 0.00342 -0.00084 -0.00142
F21 0.00060 0.00078 -0.00120
F22 0.00044 -0.00030 -0.00253
F23 0.00050 -0.00048 0.00038
F24 0.00002 -0.00083 -0.00028
F25 0.00013 -0.00002 -0.00086
F26 -0.00043 0.00040 0.00416
F27 -0.00041 -0.00095 0.00115
F28 0.00126 -0.00024 0.00053
F29 -0.00067 0.00064 -0.00007
F30 -0.00122 0.00214 0.00094
F31 -0.00129 0.00041 0.00015
F32 0.00043 0.00431 -0.00437
F33 0.00015 -0.00008 -0.00310
F34 0.00039 -0.00024 -0.00113
F35 0.00235 -0.00028 0.00095
F36 0.00214 -0.00112 0.00043
K1 -0.00019 -0.00001 0.00007
Zn1 -0.00254 0.00022 -0.00685
Zn2 -0.00205 0.00045 -0.00795
Zn3 0.00067 0.00214 0.00485
Zn4 0.00027 0.00173 0.00498
Zn5 -0.00008 -0.00039 0.00071
Zn6 0.00095 0.00111 -0.00486
Zn7 0.00052 0.00044 -0.00055
Zn8 -0.00164 -0.00078 0.00383
Zn9 0.00086 0.00053 -0.00115
Zn10 -0.00014 -0.00026 -0.00257
Zn11 -0.00237 -0.00256 0.00293
Zn12 0.00138 -0.00046 0.00205
Ag1 -0.00046 -0.00122 -0.00064
Ag2 -0.00244 0.00281 -0.00114
Ag3 0.00389 -0.00805 0.00008
Ag4 0.00022 0.00134 0.00094
Ag5 0.00164 -0.00818 0.00090
Ag6 0.06298 0.01046 0.02951
Au1 0.00013 0.00004 -0.00018
Au2 0.00056 -0.00017 -0.00064
Au3 0.00047 -0.00034 -0.00004
Tl1 -0.01006 0.00824 0.00239
Tl2 -0.01349 0.00236 0.00230

Ag6 moved by -0.00600 0.01375 0.00005
F1 0.00004 -0.00027 -0.00020
F2 -0.00005 0.00085 0.00168
F3 -0.00049 -0.00076 -0.00016
F4 0.00136 -0.00056 -0.00031
F5 -0.00080 0.00241 0.00033
F6 -0.00068 0.00185 0.00068
F7 -0.00229 0.00057 -0.00025
F8 0.00281 -0.00089 -0.00236
F9 -0.00006 0.00062 -0.00266
F10 0.00060 -0.00048 -0.00301
F11 0.00139 0.00084 0.00161
F12 0.00145 -0.00060 -0.00109
F13 -0.00006 0.00022 0.00135
F14 -0.00044 0.00258 0.00293
F15 -0.00421 0.01301 -0.00555
F16 0.00133 -0.00116 0.00049
F17 -0.00150 0.00037 -0.00061
F18 -0.00118 -0.00095 0.00096
F19 -0.00179 0.00123 -0.00009
F20 0.00171 -0.00339 -0.00076
F21 -0.00049 -0.00173 -0.00134
F22 0.00030 0.00014 -0.00119
F23 0.00148 -0.00237 0.00071
F24 0.00095 -0.00264 0.00009
F25 -0.00002 0.00050 0.00047
F26 -0.00150 -0.00212 0.00399
F27 -0.00210 -0.00338 0.00172
F28 0.00128 -0.00014 0.00083
F29 -0.00091 -0.00058 0.00096
F30 -0.00171 0.00055 -0.00038
F31 -0.00125 0.00048 0.00045
F32 -0.00356 0.01209 -0.00934
F33 0.00128 0.00207 -0.00221
F34 0.00021 -0.00070 -0.00117
F35 0.00083 -0.00030 0.00040
F36 0.00168 0.00105 0.00059
K1 -0.00021 0.00000 0.00021
Zn1 -0.00056 -0.00195 0.00125
Zn2 -0.00016 -0.00178 -0.00022
Zn3 -0.00119 -0.00354 0.00414
Zn4 -0.00173 -0.00419 0.00419
Zn5 0.00076 0.00209 0.00075
Zn6 -0.00110 0.00081 -0.01045
Zn7 0.00001 0.00368 0.00157
Zn8 0.00069 0.00160 0.00118
Zn9 -0.00112 0.00008 -0.00677
Zn10 0.00062 0.00217 -0.00252
Zn11 -0.00009 -0.00034 0.00031
Zn12 0.00095 0.00275 0.00420
Ag1 -0.00029 -0.00130 -0.00082
Ag2 -0.00534 0.00675 -0.00014
Ag3 0.00899 0.00682 -0.00046
Ag4 0.00021 0.00135 0.00109
Ag5 0.00753 0.00740 0.00019
Ag6 0.01478 -0.04232 0.01342
Au1 0.00001 0.00013 0.00010
Au2 0.00043 -0.00006 -0.00035
Au3 0.00053 -0.00043 -0.00034
Tl1 -0.00688 0.00368 0.00101
Tl2 -0.01051 -0.00179 0.00090

Ag6 moved by 0.00600 -0.01375 -0.00005
F1 -0.00035 -0.00015 0.00266
F2 0.00030 -0.00166 0.00337
F3 -0.00256 0.00080 0.00227
F4 0.00131 -0.00086 -0.00047
F5 0.00088 -0.00262 -0.00103
F6 0.00105 -0.00323 -0.00075
F7 -0.00230 0.00091 -0.00019
F8 0.00032 0.00061 -0.00021
F9 0.00003 -0.00166 -0.00022
F10 0.00027 -0.00016 -0.00010
F11 -0.00129 -0.00077 -0.00031
F12 -0.00017 -0.00053 0.00031
F13 0.00006 0.00098 0.00113
F14 -0.00078 -0.00130 0.00165
F15 0.00392 -0.01370 0.01075
F16 0.00130 -0.00081 0.00062
F17 0.00024 0.00074 0.00030
F18 0.00117 0.00079 -0.00096
F19 -0.00182 0.00090 -0.00031
F20 0.00246 0.00306 -0.00097
F21 0.00052 0.00251 -0.00179
F22 0.00007 -0.00073 -0.00164
F23 -0.00115 0.00291 -0.00024
F24 -0.00151 0.00236 -0.00090
F25 -0.00024 -0.00040 -0.00002
F26 -0.00043 0.00205 0.00366
F27 -0.00144 0.00289 0.00165
F28 0.00147 -0.00029 -0.00038
F29 0.00132 0.00108 -0.00091
F30 -0.00003 0.00087 0.00049
F31 -0.00113 0.00043 -0.00077
F32 0.00467 -0.01258 0.00655
F33 0.00086 -0.00158 -0.00352
F34 0.00038 0.00008 -0.00139
F35 -0.00079 -0.00025 0.00165
F36 -0.00088 -0.00063 -0.00131
K1 0.00001 -0.00019 -0.00004
Zn1 -0.00009 0.00265 0.00067
Zn2 0.00037 0.00278 -0.00063
Zn3 0.00121 0.00397 -0.00333
Zn4 0.00074 0.00353 -0.00344
Zn5 0.00024 -0.00185 0.00101
Zn6 0.00135 -0.00141 0.00596
Zn7 -0.00098 -0.00374 -0.00363
Zn8 0.00020 0.00130 0.00252
Zn9 0.00113 -0.00179 0.00929
Zn10 0.00018 -0.00174 -0.00227
Zn11 -0.00054 -0.00057 0.00171
Zn12 -0.00008 -0.00451 -0.00098
Ag1 -0.00001 -0.00120 -0.00028
Ag2 0.00118 -0.00418 -0.00313
Ag3 -0.00492 -0.00767 -0.00313
Ag4 0.00052 0.00110 0.00079
Ag5 -0.00696 -0.00759 -0.00222
Ag6 -0.01689 0.04232 -0.01247
Au1 -0.00016 0.00017 0.00008
Au2 0.00028 -0.00003 -0.00037
Au3 -0.00020 -0.00007 0.00060
Tl1 0.01039 0.00220 -0.00253
Tl2 0.00725 -0.00354 -0.00284

Ag6 moved by -0.00058 -0.00371 0.01452
F1 -0.00006 -0.00074 -0.00067
F2 0.00032 -0.00197 0.00429
F3 0.00547 0.00262 0.00887
F4 0.00140 -0.00092 -0.00222
F5 -0.00064 -0.00036 -0.00351
F6 -0.00046 -0.00092 -0.00311
F7 -0.00207 0.00060 -0.00163
F8 0.00851 0.00251 0.00643
F9 0.00020 -0.00204 0.00024
F10 0.00044 -0.00108 -0.00345
F11 -0.00096 0.00066 0.00053
F12 0.00094 -0.00147 -0.00008
F13 -0.00003 0.00077 0.00003
F14 -0.00005 0.00063 0.00348
F15 0.00192 -0.00791 0.01002
F16 0.00159 -0.00108 -0.00084
F17 -0.00093 -0.00041 -0.00081
F18 0.00049 0.00137 -0.00110
F19 -0.00164 0.00085 -0.00208
F20 0.00191 0.00137 0.00036
F21 0.00028 0.00087 -0.00020
F22 0.00069 0.00004 -0.00405
F23 0.00003 0.00109 -0.00019
F24 -0.00036 0.00065 -0.00095
F25 0.00041 0.00016 -0.00253
F26 -0.00068 0.00048 0.00521
F27 -0.00193 0.00122 0.00295
F28 0.00157 -0.00016 -0.00185
F29 0.00071 0.00164 -0.00110
F30 -0.00115 -0.00030 -0.00064
F31 -0.00109 0.00064 -0.00220
F32 0.00275 -0.00760 0.00651
F33 0.00182 0.00039 -0.00175
F34 0.00038 -0.00010 -0.00259
F35 0.00035 -0.00124 0.00121
F36 -0.00063 0.00075 -0.00048
K1 -0.00014 0.00001 0.00154
Zn1 0.00346 0.00227 0.00541
Zn2 0.00383 0.00234 0.00409
Zn3 -0.00397 0.00361 0.00712
Zn4 -0.00450 0.00321 0.00722
Zn5 0.00039 -0.00029 0.00146
Zn6 0.00226 -0.00466 0.00433
Zn7 0.00028 0.00171 0.00042
Zn8 -0.00114 -0.00171 0.00450
Zn9 0.00207 -0.00496 0.00785
Zn10 0.00036 -0.00009 -0.00186
Zn11 -0.00185 -0.00340 0.00370
Zn12 0.00113 0.00095 0.00311
Ag1 -0.00015 -0.00151 0.00135
Ag2 -0.00028 -0.00108 -0.00532
Ag3 -0.00086 -0.00162 -0.00784
Ag4 0.00033 0.00134 0.00270
Ag5 -0.00296 -0.00167 -0.00725
Ag6 -0.02392 0.01456 -0.03276
Au1 -0.00068 0.00043 0.00156
Au2 -0.00025 0.00033 0.00115
Au3 -0.00058 -0.00007 0.00202
Tl1 0.00566 0.00247 -0.00818
Tl2 0.00198 -0.00317 -0.00846

Ag6 moved by 0.00058 0.00371 -0.01452
F1 -0.00025 0.00033 0.00311
F2 -0.00002 0.00101 0.00063
F3 -0.00823 -0.00240 -0.00675
F4 0.00127 -0.00050 0.00145
F5 0.00071 0.00016 0.00277
F6 0.00082 -0.00045 0.00308
F7 -0.00252 0.00087 0.00120
F8 -0.00567 -0.00298 -0.00900
F9 -0.00026 0.00114 -0.00300
F10 0.00043 0.00043 0.00036
F11 0.00107 -0.00056 0.00078
F12 0.00035 0.00036 -0.00071
F13 0.00003 0.00042 0.00244
F14 -0.00137 0.00058 0.00121
F15 -0.00241 0.00779 -0.00536
F16 0.00105 -0.00089 0.00194
F17 -0.00033 0.00155 0.00048
F18 -0.00051 -0.00151 0.00111
F19 -0.00197 0.00128 0.00167
F20 0.00227 -0.00168 -0.00211
F21 -0.00025 -0.00012 -0.00295
F22 -0.00031 -0.00062 0.00121
F23 0.00030 -0.00055 0.00068
F24 -0.00020 -0.00093 0.00011
F25 -0.00068 -0.00005 0.00301
F26 -0.00124 -0.00053 0.00246
F27 -0.00161 -0.00174 0.00045
F28 0.00118 -0.00028 0.00230
F29 -0.00028 -0.00116 0.00113
F30 -0.00059 0.00169 0.00076
F31 -0.00130 0.00027 0.00189
F32 -0.00146 0.00660 -0.00879
F33 0.00052 0.00015 -0.00410
F34 0.00021 -0.00050 0.00004
F35 -0.00031 0.00067 0.00085
F36 0.00143 -0.00036 -0.00026
K1 -0.00005 -0.00019 -0.00136
Zn1 -0.00418 -0.00160 -0.00353
Zn2 -0.00356 -0.00130 -0.00490
Zn3 0.00404 -0.00333 -0.00636
Zn4 0.00346 -0.00373 -0.00641
Zn5 0.00060 0.00052 0.00033
Zn6 -0.00199 0.00397 -0.00891
Zn7 -0.00123 -0.00174 -0.00242
Zn8 0.00201 0.00455 -0.00079
Zn9 -0.00209 0.00334 -0.00525
Zn10 0.00046 0.00053 -0.00296
Zn11 0.00124 0.00257 -0.00170
Zn12 -0.00028 -0.00273 0.00006
Ag1 -0.00015 -0.00098 -0.00245
Ag2 -0.00388 0.00364 0.00204
Ag3 0.00515 0.00093 0.00425
Ag4 0.00040 0.00111 -0.00082
Ag5 0.00330 0.00130 0.00523
Ag6 0.02184 -0.01458 0.03374
Au1 0.00053 -0.00014 -0.00139
Au2 0.00096 -0.00042 -0.00187
Au3 0.00092 -0.00043 -0.00176
Tl1 -0.00193 0.00343 0.00665
Tl2 -0.00546 -0.00218 0.00653

Au1 moved by 0.01500 -0.00001 0.00004
F1 0.00420 -0.00365 0.00320
F2 -0.00001 -0.00043 0.00323
F3 -0.00146 0.00016 0.00173
F4 0.10444 -0.03819 -0.06543
F5 0.00338 -0.00005 0.00009
F6 0.00013 -0.00068 0.00000
F7 0.10977 -0.04167 -0.06792
F8 0.00178 -0.00016 0.00012
F9 -0.00004 -0.00060 -0.00178
F10 -0.00166 0.00008 -0.00107
F11 -0.00049 0.00056 0.00064
F12 -0.00257 -0.00225 0.00151
F13 0.00048 0.00204 0.00109
F14 -0.00052 0.00084 0.00279
F15 -0.00044 -0.00006 0.00295
F16 0.00271 -0.00275 -0.00195
F17 0.00170 -0.00203 -0.00011
F18 0.00269 -0.00305 -0.00010
F19 -0.00142 0.00253 -0.00070
F20 0.00204 -0.00032 -0.00017
F21 0.00009 0.00058 -0.00094
F22 0.00087 0.00106 -0.00201
F23 -0.00320 -0.00146 0.00226
F24 -0.00085 0.00048 -0.00050
F25 -0.00232 0.00010 0.00094
F26 -0.00097 -0.00029 0.00349
F27 -0.00160 -0.00025 0.00315
F28 0.00240 0.00163 -0.00007
F29 0.00017 0.00024 0.00013
F30 0.00259 0.00089 0.00039
F31 0.00002 -0.00126 -0.00301
F32 0.00077 -0.00066 -0.00031
F33 0.00090 0.00029 -0.00200
F34 0.00449 -0.00356 0.00070
F35 -0.00040 0.00318 0.00350
F36 -0.00008 0.00334 0.00216
K1 0.00246 -0.00558 0.00192
Zn1 -0.00427 0.00184 -0.01479
Zn2 -0.00129 -0.00105 -0.00105
Zn3 0.00233 0.00289 0.00215
Zn4 0.00064 -0.00187 -0.00023
Zn5 0.00144 0.00190 0.00002
Zn6 0.00114 0.00182 -0.00316
Zn7 -0.00231 -0.00193 0.00101
Zn8 -0.00148 -0.00019 0.00404
Zn9 -0.00128 -0.00232 0.00033
Zn10 -0.00381 0.00130 -0.01905
Zn11 0.00076 -0.00181 0.00022
Zn12 0.00278 0.00162 0.00322
Ag1 0.00330 -0.00735 0.00265
Ag2 -0.00175 0.00126 -0.00249
Ag3 0.00181 -0.00007 -0.00247
Ag4 0.01533 0.00508 0.00713
Ag5 -0.00004 -0.00013 -0.00167
Ag6 -0.00123 -0.00002 -0.00012
Au1 -0.24271 0.08020 0.13552
Au2 -0.00032 0.00375 0.00229
Au3 -0.00008 0.00628 0.00311
Tl1 0.00223 0.00248 -0.00256
Tl2 -0.00127 -0.00270 -0.00201

Au1 moved by -0.01500 0.00001 -0.00004
F1 -0.00429 0.00307 -0.00040
F2 0.00036 -0.00061 0.00162
F3 -0.00164 -0.00016 0.00034
F4 -0.10725 0.03992 0.07041
F5 -0.00333 -0.00021 -0.00083
F6 0.00025 -0.00066 -0.00009
F7 -0.10849 0.03992 0.06166
F8 0.00140 -0.00008 -0.00266
F9 -0.00006 -0.00021 -0.00092
F10 0.00253 -0.00072 -0.00204
F11 0.00061 -0.00045 0.00066
F12 0.00388 0.00113 -0.00228
F13 -0.00048 -0.00084 0.00139
F14 -0.00070 0.00045 0.00176
F15 -0.00026 0.00056 0.00150
F16 -0.00016 0.00082 0.00312
F17 -0.00297 0.00318 -0.00019
F18 -0.00272 0.00287 0.00009
F19 -0.00217 -0.00041 0.00027
F20 0.00214 0.00002 -0.00156
F21 -0.00005 0.00018 -0.00219
F22 -0.00050 -0.00163 -0.00083
F23 0.00353 0.00199 -0.00178
F24 0.00030 -0.00075 -0.00031
F25 0.00207 0.00000 -0.00046
F26 -0.00096 0.00023 0.00415
F27 -0.00194 -0.00029 0.00023
F28 0.00032 -0.00205 0.00054
F29 0.00026 0.00025 -0.00009
F30 -0.00430 0.00053 -0.00023
F31 -0.00233 0.00213 0.00264
F32 0.00073 -0.00093 -0.00177
F33 0.00124 0.00018 -0.00370
F34 -0.00412 0.00311 -0.00361
F35 0.00040 -0.00374 -0.00145
F36 0.00087 -0.00297 -0.00289
K1 -0.00263 0.00533 -0.00174
Zn1 0.00357 -0.00113 0.01669
Zn2 0.00152 0.00202 0.00031
Zn3 -0.00229 -0.00253 -0.00131
Zn4 -0.00163 0.00127 0.00099
Zn5 -0.00046 -0.00169 0.00174
Zn6 -0.00090 -0.00243 -0.00145
Zn7 0.00137 0.00187 -0.00303
Zn8 0.00237 0.00307 -0.00032
Zn9 0.00131 0.00065 0.00230
Zn10 0.00466 -0.00084 0.01416
Zn11 -0.00140 0.00094 0.00178
Zn12 -0.00198 -0.00341 -0.00005
Ag1 -0.00362 0.00491 -0.00377
Ag2 -0.00241 0.00130 -0.00078
Ag3 0.00248 -0.00067 -0.00106
Ag4 -0.01460 -0.00263 -0.00524
Ag5 0.00037 -0.00020 -0.00042
Ag6 -0.00084 -0.00003 0.00114
Au1 0.24218 -0.07990 -0.13528
Au2 0.00103 -0.00408 -0.00304
Au3 0.00041 -0.00645 -0.00280
Tl1 0.00147 0.00346 0.00102
Tl2 -0.00219 -0.00268 0.00009

Au1 moved by -0.00600 0.01375 0.00005
F1 -0.00389 0.00166 0.00013
F2 0.00023 -0.00067 0.00169
F3 -0.00163 -0.00020 0.00037
F4 -0.07887 0.04129 0.05474
F5 -0.00265 0.00018 -0.00009
F6 0.00005 -0.00111 -0.00007
F7 -0.07997 0.04437 0.04788
F8 0.00147 -0.00003 -0.00235
F9 0.00001 -0.00007 -0.00094
F10 0.00186 -0.00051 -0.00201
F11 0.00056 -0.00042 0.00068
F12 0.00326 0.00108 -0.00218
F13 -0.00026 -0.00069 0.00143
F14 -0.00067 0.00036 0.00199
F15 -0.00034 0.00049 0.00181
F16 0.00324 0.00006 0.00040
F17 -0.00226 0.00286 -0.00068
F18 -0.00187 0.00249 -0.00061
F19 -0.00409 0.00173 0.00210
F20 0.00209 -0.00002 -0.00130
F21 -0.00004 0.00012 -0.00195
F22 -0.00019 -0.00139 -0.00097
F23 0.00279 0.00189 -0.00166
F24 0.00023 -0.00073 -0.00029
F25 0.00148 0.00013 -0.00037
F26 -0.00086 0.00039 0.00411
F27 -0.00188 -0.00022 0.00057
F28 -0.00229 0.00053 0.00310
F29 0.00006 -0.00023 -0.00006
F30 -0.00359 0.00096 0.00055
F31 0.00127 0.00150 -0.00042
F32 0.00075 -0.00097 -0.00172
F33 0.00112 0.00012 -0.00362
F34 -0.00372 0.00137 -0.00318
F35 0.00048 -0.00280 -0.00066
F36 0.00087 -0.00214 -0.00208
K1 -0.00323 0.00531 -0.00139
Zn1 0.00222 -0.00204 0.01337
Zn2 0.00100 0.00246 0.00062
Zn3 -0.00141 -0.00242 -0.00082
Zn4 -0.00123 0.00129 0.00085
Zn5 0.00030 -0.00109 0.00102
Zn6 0.00003 -0.00172 -0.00213
Zn7 0.00053 0.00164 -0.00287
Zn8 0.00131 0.00289 -0.00015
Zn9 0.00080 0.00105 0.00260
Zn10 0.00317 -0.00196 0.01061
Zn11 -0.00100 0.00098 0.00163
Zn12 -0.00099 -0.00328 0.00050
Ag1 -0.00346 0.00435 -0.00332
Ag2 -0.00232 0.00128 -0.00098
Ag3 0.00238 -0.00065 -0.00134
Ag4 -0.00984 -0.00207 -0.00344
Ag5 0.00034 -0.00018 -0.00050
Ag6 -0.00086 0.00000 0.00105
Au1 0.17073 -0.10798 -0.10568
Au2 0.00293 0.00302 -0.00225
Au3 0.00634 0.00710 -0.00222
Tl1 0.00153 0.00339 0.00065
Tl2 -0.00207 -0.00270 -0.00017

Au1 moved by 0.00600 -0.01375 -0.00005
F1 0.00371 -0.00209 0.00251
F2 0.00011 -0.00038 0.00316
F3 -0.00148 0.00020 0.00170
F4 0.07737 -0.04216 -0.05180
F5 0.00273 -0.00040 -0.00058
F6 0.00032 -0.00024 -0.00001
F7 0.07962 -0.04342 -0.05189
F8 0.00171 -0.00022 -0.00018
F9 -0.00012 -0.00075 -0.00177
F10 -0.00096 -0.00015 -0.00109
F11 -0.00045 0.00053 0.00062
F12 -0.00196 -0.00222 0.00141
F13 0.00026 0.00188 0.00104
F14 -0.00054 0.00092 0.00257
F15 -0.00036 0.00001 0.00265
F16 -0.00057 -0.00205 0.00068
F17 0.00101 -0.00172 0.00032
F18 0.00183 -0.00265 0.00067
F19 0.00049 0.00038 -0.00251
F20 0.00210 -0.00027 -0.00044
F21 0.00007 0.00065 -0.00119
F22 0.00056 0.00082 -0.00187
F23 -0.00245 -0.00133 0.00213
F24 -0.00079 0.00046 -0.00054
F25 -0.00177 0.00000 0.00083
F26 -0.00106 -0.00044 0.00353
F27 -0.00166 -0.00031 0.00281
F28 0.00502 -0.00093 -0.00262
F29 0.00036 0.00074 0.00009
F30 0.00184 0.00042 -0.00049
F31 -0.00370 -0.00055 0.00013
F32 0.00076 -0.00062 -0.00036
F33 0.00102 0.00035 -0.00208
F34 0.00415 -0.00198 0.00040
F35 -0.00047 0.00221 0.00270
F36 -0.00009 0.00255 0.00136
K1 0.00310 -0.00555 0.00156
Zn1 -0.00293 0.00279 -0.01161
Zn2 -0.00076 -0.00145 -0.00139
Zn3 0.00144 0.00280 0.00164
Zn4 0.00023 -0.00186 -0.00011
Zn5 0.00067 0.00132 0.00078
Zn6 0.00021 0.00109 -0.00250
Zn7 -0.00145 -0.00170 0.00086
Zn8 -0.00044 -0.00001 0.00385
Zn9 -0.00078 -0.00276 0.00005
Zn10 -0.00232 0.00238 -0.01535
Zn11 0.00038 -0.00187 0.00038
Zn12 0.00183 0.00149 0.00269
Ag1 0.00315 -0.00683 0.00221
Ag2 -0.00184 0.00128 -0.00229
Ag3 0.00191 -0.00009 -0.00219
Ag4 0.01056 0.00452 0.00531
Ag5 0.00000 -0.00015 -0.00158
Ag6 -0.00121 -0.00004 -0.00003
Au1 -0.17111 0.10813 0.10575
Au2 -0.00254 -0.00353 0.00159
Au3 -0.00557 -0.00702 0.00242
Tl1 0.00217 0.00255 -0.00219
Tl2 -0.00138 -0.00268 -0.00176

Au1 moved by -0.00058 -0.00371 0.01452
F1 0.00299 -0.00159 0.00285
F2 -0.00005 -0.00099 0.00104
F3 -0.00159 -0.00032 -0.00046
F4 -0.05808 0.02089 0.06056
F5 -0.00126 -0.00106 -0.00011
F6 0.00015 -0.00055 0.00003
F7 -0.05999 0.02125 0.05908
F8 0.00163 -0.00021 -0.00358
F9 -0.00022 -0.00020 -0.00350
F10 0.00171 -0.00164 -0.00106
F11 -0.00019 0.00047 0.00004
F12 0.00157 0.00003 -0.00203
F13 0.00025 0.00080 0.00209
F14 -0.00061 0.00103 0.00103
F15 -0.00014 0.00064 0.00054
F16 -0.00017 0.00059 0.00304
F17 -0.00108 0.00230 0.00010
F18 -0.00070 0.00189 0.00054
F19 -0.00230 0.00035 0.00100
F20 0.00220 0.00009 -0.00246
F21 0.00010 0.00078 -0.00285
F22 0.00023 -0.00016 -0.00019
F23 0.00123 0.00085 -0.00129
F24 -0.00065 0.00038 -0.00085
F25 0.00108 -0.00113 0.00079
F26 -0.00114 0.00026 0.00179
F27 -0.00169 -0.00041 -0.00069
F28 0.00049 -0.00128 0.00127
F29 0.00012 0.00034 0.00011
F30 -0.00241 -0.00027 0.00047
F31 -0.00233 0.00190 0.00249
F32 0.00079 -0.00102 -0.00253
F33 0.00084 -0.00019 -0.00427
F34 0.00296 -0.00061 0.00112
F35 0.00060 -0.00216 -0.00059
F36 0.00099 -0.00149 -0.00203
K1 -0.00002 0.00040 -0.00325
Zn1 -0.00262 0.00174 0.01641
Zn2 0.00058 0.00296 0.00038
Zn3 0.00176 0.00178 0.00332
Zn4 -0.00114 0.00072 0.00109
Zn5 -0.00081 -0.00208 0.00209
Zn6 -0.00162 -0.00276 -0.00103
Zn7 0.00021 -0.00326 0.00157
Zn8 0.00171 -0.00192 0.00423
Zn9 0.00042 0.00139 0.00233
Zn10 -0.00208 0.00209 0.01341
Zn11 -0.00094 0.00044 0.00177
Zn12 0.00205 0.00040 0.00423
Ag1 -0.00140 0.00050 -0.00495
Ag2 -0.00235 0.00128 -0.00001
Ag3 0.00232 -0.00084 -0.00001
Ag4 -0.00479 0.00031 -0.00643
Ag5 0.00041 -0.00013 0.00041
Ag6 -0.00080 0.00009 0.00197
Au1 0.12085 -0.03623 -0.14703
Au2 0.00212 -0.00292 -0.00241
Au3 0.00144 -0.00432 -0.00238
Tl1 0.00136 0.00348 0.00153
Tl2 -0.00206 -0.00268 0.00126

Au1 moved by 0.00058 0.00371 -0.01452
F1 -0.00324 0.00113 -0.00049
F2 0.00039 -0.00006 0.00381
F3 -0.00152 0.00032 0.00253
F4 0.05717 -0.02049 -0.05984
F5 0.00138 0.00089 -0.00048
F6 0.00022 -0.00080 -0.00012
F7 0.05897 -0.02151 -0.06089
F8 0.00155 -0.00004 0.00105
F9 0.00012 -0.00062 0.00077
F10 -0.00079 0.00099 -0.00206
F11 0.00032 -0.00037 0.00127
F12 -0.00030 -0.00117 0.00128
F13 -0.00025 0.00042 0.00039
F14 -0.00061 0.00026 0.00352
F15 -0.00056 -0.00014 0.00391
F16 0.00280 -0.00258 -0.00192
F17 -0.00021 -0.00126 -0.00027
F18 0.00070 -0.00194 -0.00071
F19 -0.00133 0.00179 -0.00139
F20 0.00198 -0.00038 0.00073
F21 -0.00007 -0.00001 -0.00027
F22 0.00013 -0.00045 -0.00265
F23 -0.00087 -0.00029 0.00175
F24 0.00008 -0.00064 0.00002
F25 -0.00139 0.00124 -0.00030
F26 -0.00079 -0.00031 0.00588
F27 -0.00186 -0.00012 0.00407
F28 0.00230 0.00085 -0.00084
F29 0.00031 0.00016 -0.00007
F30 0.00062 0.00159 -0.00048
F31 -0.00008 -0.00097 -0.00280
F32 0.00071 -0.00056 0.00046
F33 0.00130 0.00065 -0.00143
F34 -0.00241 0.00002 -0.00360
F35 -0.00059 0.00156 0.00261
F36 -0.00021 0.00190 0.00133
K1 -0.00017 -0.00057 0.00338
Zn1 0.00186 -0.00095 -0.01462
Zn2 -0.00034 -0.00195 -0.00113
Zn3 -0.00170 -0.00135 -0.00246
Zn4 0.00014 -0.00129 -0.00034
Zn5 0.00180 0.00229 -0.00032
Zn6 0.00185 0.00214 -0.00358
Zn7 -0.00117 0.00316 -0.00353
Zn8 -0.00081 0.00486 -0.00058
Zn9 -0.00041 -0.00310 0.00030
Zn10 0.00300 -0.00172 -0.01819
Zn11 0.00031 -0.00134 0.00022
Zn12 -0.00125 -0.00226 -0.00109
Ag1 0.00110 -0.00302 0.00392
Ag2 -0.00181 0.00127 -0.00326
Ag3 0.00197 0.00010 -0.00353
Ag4 0.00551 0.00214 0.00832
Ag5 -0.00007 -0.00020 -0.00250
Ag6 -0.00127 -0.00013 -0.00095
Au1 -0.12102 0.03647 0.14709
Au2 -0.00140 0.00280 0.00167
Au3 -0.00113 0.00385 0.00269
Tl1 0.00233 0.00246 -0.00307
Tl2 -0.00139 -0.00269 -0.00319

Au2 moved by 0.01500 -0.00001 0.00004
F1 -0.00228 -0.00026 0.00184
F2 0.00017 -0.00080 0.00194
F3 -0.00137 -0.00009 0.00244
F4 0.00252 0.00122 -0.00079
F5 0.00001 0.00001 -0.00028
F6 0.00378 -0.00055 0.00069
F7 -0.00145 -0.00027 -0.00261
F8 0.00169 0.00006 -0.00054
F9 -0.00022 -0.00032 -0.00051
F10 0.00475 -0.00352 -0.00034
F11 -0.00051 0.00336 0.00335
F12 0.00011 0.00279 0.00237
F13 0.00446 -0.00269 0.00261
F14 -0.00077 0.00071 0.00312
F15 -0.00033 0.00040 0.00295
F16 0.10372 -0.04608 -0.05997
F17 0.00303 0.00057 0.00048
F18 -0.00003 0.00004 0.00005
F19 0.10540 -0.04732 -0.06576
F20 0.00220 -0.00021 0.00054
F21 0.00002 0.00006 -0.00204
F22 -0.00196 -0.00033 -0.00080
F23 -0.00037 0.00090 0.00014
F24 -0.00360 -0.00197 0.00122
F25 0.00049 0.00174 -0.00015
F26 -0.00088 0.00020 0.00435
F27 -0.00182 -0.00043 0.00231
F28 0.00212 -0.00115 -0.00204
F29 0.00269 -0.00235 -0.00051
F30 0.00144 -0.00195 -0.00031
F31 -0.00001 0.00233 -0.00061
F32 0.00067 -0.00106 -0.00038
F33 0.00115 0.00049 -0.00232
F34 0.00091 0.00132 -0.00171
F35 -0.00321 -0.00209 0.00278
F36 -0.00018 0.00086 -0.00038
K1 0.01345 0.00294 0.00305
Zn1 -0.00181 -0.00141 -0.00017
Zn2 -0.00348 0.00274 -0.01661
Zn3 0.00118 -0.00143 -0.00031
Zn4 0.00164 0.00251 0.00196
Zn5 -0.00290 0.00251 -0.01525
Zn6 -0.00125 -0.00205 -0.00335
Zn7 0.00177 0.00277 0.00064
Zn8 0.00157 -0.00015 0.00116
Zn9 0.00088 0.00094 0.00077
Zn10 0.00130 0.00197 -0.00287
Zn11 -0.00226 -0.00242 0.00335
Zn12 -0.00145 -0.00278 0.00390
Ag1 0.00288 -0.00793 0.00248
Ag2 -0.00179 0.00126 -0.00229
Ag3 0.00194 -0.00032 -0.00237
Ag4 0.00342 -0.00550 0.00410
Ag5 -0.00015 0.00014 -0.00168
Ag6 -0.00124 -0.00003 -0.00012
Au1 -0.00075 0.00292 0.00257
Au2 -0.23560 0.09818 0.13187
Au3 -0.00067 0.00175 0.00259
Tl1 0.00228 0.00294 -0.00172
Tl2 -0.00134 -0.00319 -0.00283

Au2 moved by -0.01500 0.00001 -0.00004
F1 0.00196 -0.00016 0.00062
F2 0.00017 -0.00026 0.00292
F3 -0.00173 0.00009 -0.00036
F4 0.00015 -0.00265 0.00002
F5 0.00005 -0.00024 -0.00041
F6 -0.00340 -0.00077 -0.00072
F7 -0.00310 0.00173 0.00214
F8 0.00149 -0.00031 -0.00199
F9 0.00011 -0.00049 -0.00220
F10 -0.00410 0.00302 -0.00308
F11 0.00062 -0.00325 -0.00205
F12 0.00121 -0.00390 -0.00314
F13 -0.00424 0.00374 0.00018
F14 -0.00045 0.00059 0.00143
F15 -0.00037 0.00011 0.00151
F16 -0.10628 0.04781 0.06653
F17 -0.00430 0.00054 -0.00084
F18 0.00001 -0.00020 -0.00004
F19 -0.10389 0.04581 0.05993
F20 0.00198 -0.00009 -0.00228
F21 0.00001 0.00070 -0.00109
F22 0.00234 -0.00025 -0.00204
F23 0.00070 -0.00037 0.00034
F24 0.00304 0.00169 -0.00204
F25 -0.00075 -0.00163 0.00063
F26 -0.00104 -0.00025 0.00329
F27 -0.00173 -0.00011 0.00107
F28 0.00058 0.00073 0.00252
F29 -0.00225 0.00285 0.00057
F30 -0.00317 0.00334 0.00040
F31 -0.00238 -0.00142 0.00030
F32 0.00084 -0.00053 -0.00170
F33 0.00100 -0.00002 -0.00338
F34 -0.00032 -0.00193 -0.00085
F35 0.00323 0.00152 -0.00074
F36 0.00096 -0.00048 -0.00034
K1 -0.01364 -0.00313 -0.00287
Zn1 0.00113 0.00214 0.00199
Zn2 0.00374 -0.00174 0.01581
Zn3 -0.00117 0.00179 0.00112
Zn4 -0.00266 -0.00311 -0.00123
Zn5 0.00385 -0.00230 0.01707
Zn6 0.00148 0.00141 -0.00127
Zn7 -0.00268 -0.00281 -0.00265
Zn8 -0.00068 0.00302 0.00256
Zn9 -0.00085 -0.00264 0.00187
Zn10 -0.00048 -0.00151 -0.00192
Zn11 0.00161 0.00153 -0.00134
Zn12 0.00230 0.00101 -0.00072
Ag1 -0.00317 0.00541 -0.00357
Ag2 -0.00237 0.00130 -0.00099
Ag3 0.00235 -0.00042 -0.00116
Ag4 -0.00270 0.00797 -0.00222
Ag5 0.00049 -0.00047 -0.00040
Ag6 -0.00083 -0.00002 0.00113
Au1 0.00061 -0.00241 -0.00236
Au2 0.23638 -0.09833 -0.13261
Au3 0.00099 -0.00244 -0.00237
Tl1 0.00141 0.00300 0.00018
Tl2 -0.00211 -0.00219 0.00091

Au2 moved by -0.00600 0.01375 0.00005
F1 0.00164 -0.00026 0.00064
F2 0.00026 -0.00011 0.00279
F3 -0.00168 0.00013 -0.00020
F4 -0.00223 -0.00014 0.00252
F5 -0.00011 -0.00062 -0.00042
F6 -0.00295 -0.00047 -0.00001
F7 0.00030 0.00123 -0.00043
F8 0.00151 -0.00036 -0.00204
F9 0.00000 -0.00057 -0.00221
F10 -0.00365 0.00152 -0.00286
F11 0.00062 -0.00269 -0.00139
F12 0.00122 -0.00334 -0.00244
F13 -0.00393 0.00252 0.00019
F14 -0.00056 0.00051 0.00141
F15 -0.00036 0.00006 0.00147
F16 -0.08738 0.05401 0.05910
F17 -0.00384 0.00084 -0.00012
F18 -0.00016 -0.00058 -0.00005
F19 -0.08534 0.05449 0.05378
F20 0.00202 -0.00004 -0.00211
F21 0.00011 0.00086 -0.00121
F22 0.00200 -0.00036 -0.00201
F23 0.00067 -0.00030 0.00034
F24 0.00262 0.00181 -0.00214
F25 -0.00054 -0.00139 0.00057
F26 -0.00102 -0.00032 0.00343
F27 -0.00179 -0.00013 0.00123
F28 0.00387 0.00026 -0.00003
F29 -0.00159 0.00282 -0.00051
F30 -0.00256 0.00323 -0.00047
F31 -0.00449 0.00092 0.00258
F32 0.00077 -0.00056 -0.00152
F33 0.00101 -0.00009 -0.00323
F34 -0.00011 -0.00166 -0.00093
F35 0.00281 0.00162 -0.00081
F36 0.00093 -0.00041 -0.00034
K1 -0.00853 -0.00342 -0.00242
Zn1 0.00069 0.00264 0.00226
Zn2 0.00277 -0.00272 0.01368
Zn3 -0.00084 0.00191 0.00106
Zn4 -0.00194 -0.00298 -0.00076
Zn5 0.00297 -0.00330 0.01489
Zn6 0.00105 0.00187 -0.00102
Zn7 -0.00195 -0.00270 -0.00216
Zn8 -0.00037 0.00312 0.00250
Zn9 -0.00006 -0.00218 0.00143
Zn10 0.00027 -0.00108 -0.00233
Zn11 0.00069 0.00132 -0.00116
Zn12 0.00144 0.00078 -0.00051
Ag1 -0.00327 0.00515 -0.00342
Ag2 -0.00232 0.00128 -0.00105
Ag3 0.00234 -0.00040 -0.00116
Ag4 -0.00281 0.00774 -0.00209
Ag5 0.00041 -0.00047 -0.00057
Ag6 -0.00084 0.00001 0.00113
Au1 0.00398 0.00414 -0.00226
Au2 0.18543 -0.12661 -0.11743
Au3 0.00337 0.00277 -0.00197
Tl1 0.00149 0.00298 0.00009
Tl2 -0.00209 -0.00222 0.00070

Au2 moved by 0.00600 -0.01375 -0.00005
F1 -0.00197 -0.00015 0.00180
F2 0.00009 -0.00093 0.00206
F3 -0.00143 -0.00012 0.00227
F4 0.00484 -0.00124 -0.00324
F5 0.00017 0.00040 -0.00028
F6 0.00331 -0.00088 -0.00010
F7 -0.00489 0.00025 0.00000
F8 0.00167 0.00012 -0.00049
F9 -0.00010 -0.00024 -0.00049
F10 0.00436 -0.00216 -0.00046
F11 -0.00050 0.00278 0.00267
F12 0.00009 0.00224 0.00169
F13 0.00410 -0.00133 0.00252
F14 -0.00066 0.00078 0.00314
F15 -0.00034 0.00044 0.00298
F16 0.08511 -0.05468 -0.05364
F17 0.00258 0.00030 -0.00016
F18 0.00013 0.00041 0.00006
F19 0.08655 -0.05362 -0.05851
F20 0.00216 -0.00025 0.00037
F21 -0.00008 -0.00011 -0.00192
F22 -0.00162 -0.00023 -0.00082
F23 -0.00034 0.00083 0.00015
F24 -0.00318 -0.00210 0.00132
F25 0.00027 0.00149 -0.00009
F26 -0.00090 0.00026 0.00422
F27 -0.00176 -0.00040 0.00216
F28 -0.00113 -0.00069 0.00047
F29 0.00204 -0.00230 0.00049
F30 0.00082 -0.00185 0.00063
F31 0.00216 -0.00005 -0.00294
F32 0.00073 -0.00103 -0.00056
F33 0.00113 0.00057 -0.00247
F34 0.00070 0.00106 -0.00164
F35 -0.00280 -0.00217 0.00286
F36 -0.00014 0.00079 -0.00039
K1 0.00834 0.00323 0.00259
Zn1 -0.00137 -0.00194 -0.00043
Zn2 -0.00251 0.00367 -0.01442
Zn3 0.00087 -0.00157 -0.00024
Zn4 0.00095 0.00238 0.00150
Zn5 -0.00201 0.00356 -0.01314
Zn6 -0.00082 -0.00247 -0.00360
Zn7 0.00101 0.00267 0.00013
Zn8 0.00125 -0.00024 0.00122
Zn9 0.00007 0.00048 0.00122
Zn10 0.00057 0.00154 -0.00249
Zn11 -0.00130 -0.00221 0.00318
Zn12 -0.00063 -0.00254 0.00368
Ag1 0.00297 -0.00767 0.00232
Ag2 -0.00184 0.00128 -0.00222
Ag3 0.00195 -0.00033 -0.00238
Ag4 0.00353 -0.00527 0.00396
Ag5 -0.00008 0.00014 -0.00151
Ag6 -0.00123 -0.00005 -0.00012
Au1 -0.00378 -0.00341 0.00237
Au2 -0.18467 0.12648 0.11670
Au3 -0.00336 -0.00369 0.00228
Tl1 0.00221 0.00296 -0.00163
Tl2 -0.00136 -0.00316 -0.00262

Au2 moved by -0.00058 -0.00371 0.01452
F1 0.00098 -0.00144 0.00164
F2 -0.00002 -0.00027 0.00032
F3 -0.00151 -0.00004 -0.00136
F4 0.00043 -0.00182 0.00066
F5 -0.00004 -0.00008 -0.00026
F6 -0.00135 -0.00167 -0.00017
F7 -0.00344 0.00179 0.00230
F8 0.00156 -0.00047 -0.00276
F9 -0.00030 -0.00094 -0.00275
F10 0.00375 -0.00055 0.00027
F11 0.00068 -0.00167 -0.00108
F12 0.00128 -0.00222 -0.00203
F13 0.00318 0.00039 0.00296
F14 -0.00084 0.00023 0.00081
F15 -0.00032 0.00003 0.00074
F16 -0.05638 0.02499 0.06069
F17 -0.00214 -0.00040 -0.00013
F18 -0.00010 -0.00008 0.00008
F19 -0.05557 0.02464 0.05750
F20 0.00224 -0.00024 -0.00325
F21 -0.00010 0.00072 -0.00375
F22 0.00142 -0.00153 -0.00113
F23 -0.00017 0.00069 -0.00025
F24 0.00063 0.00048 -0.00176
F25 -0.00005 0.00007 0.00144
F26 -0.00092 0.00033 0.00258
F27 -0.00170 -0.00004 0.00010
F28 0.00025 0.00081 0.00280
F29 -0.00031 0.00178 0.00124
F30 -0.00138 0.00238 0.00085
F31 -0.00210 -0.00065 0.00088
F32 0.00096 -0.00044 -0.00272
F33 0.00108 0.00061 -0.00410
F34 0.00037 -0.00036 -0.00014
F35 0.00103 0.00040 -0.00061
F36 0.00006 0.00063 -0.00101
K1 -0.00177 -0.00070 -0.00539
Zn1 0.00011 0.00288 0.00189
Zn2 -0.00235 0.00165 0.01551
Zn3 -0.00059 0.00122 0.00113
Zn4 0.00112 0.00105 0.00328
Zn5 -0.00250 0.00145 0.01626
Zn6 0.00054 0.00212 -0.00118
Zn7 0.00123 0.00146 0.00187
Zn8 -0.00016 0.00251 0.00268
Zn9 -0.00155 -0.00322 0.00233
Zn10 -0.00099 -0.00203 -0.00139
Zn11 0.00070 -0.00408 0.00363
Zn12 0.00127 -0.00426 0.00406
Ag1 -0.00135 0.00105 -0.00482
Ag2 -0.00233 0.00125 -0.00010
Ag3 0.00238 -0.00033 -0.00028
Ag4 -0.00081 0.00345 -0.00323
Ag5 0.00032 -0.00064 0.00070
Ag6 -0.00079 0.00009 0.00198
Au1 0.00156 -0.00214 -0.00180
Au2 0.11347 -0.04738 -0.14669
Au3 0.00198 -0.00218 -0.00185
Tl1 0.00151 0.00294 0.00142
Tl2 -0.00221 -0.00217 0.00141

Au2 moved by 0.00058 0.00371 -0.01452
F1 -0.00134 0.00103 0.00083
F2 0.00036 -0.00077 0.00457
F3 -0.00160 0.00004 0.00342
F4 0.00228 0.00039 -0.00146
F5 0.00010 -0.00015 -0.00043
F6 0.00166 0.00027 -0.00001
F7 -0.00117 -0.00030 -0.00273
F8 0.00162 0.00023 0.00024
F9 0.00020 0.00012 0.00006
F10 -0.00295 -0.00006 -0.00328
F11 -0.00056 0.00174 0.00235
F12 0.00003 0.00114 0.00129
F13 -0.00312 0.00078 -0.00058
F14 -0.00037 0.00107 0.00374
F15 -0.00038 0.00047 0.00371
F16 0.05577 -0.02493 -0.05828
F17 0.00093 0.00160 -0.00007
F18 0.00008 -0.00008 -0.00007
F19 0.05519 -0.02452 -0.05925
F20 0.00195 -0.00006 0.00151
F21 0.00013 0.00004 0.00060
F22 -0.00100 0.00094 -0.00172
F23 0.00051 -0.00018 0.00074
F24 -0.00122 -0.00078 0.00095
F25 -0.00021 0.00006 -0.00095
F26 -0.00101 -0.00040 0.00507
F27 -0.00185 -0.00049 0.00328
F28 0.00252 -0.00125 -0.00236
F29 0.00071 -0.00141 -0.00102
F30 -0.00033 -0.00087 -0.00092
F31 -0.00033 0.00156 -0.00117
F32 0.00054 -0.00115 0.00065
F33 0.00106 -0.00013 -0.00160
F34 0.00021 -0.00027 -0.00242
F35 -0.00098 -0.00094 0.00264
F36 0.00071 -0.00023 0.00028
K1 0.00157 0.00051 0.00556
Zn1 -0.00079 -0.00219 -0.00009
Zn2 0.00267 -0.00074 -0.01621
Zn3 0.00062 -0.00088 -0.00032
Zn4 -0.00215 -0.00172 -0.00258
Zn5 0.00339 -0.00114 -0.01454
Zn6 -0.00030 -0.00271 -0.00342
Zn7 -0.00213 -0.00143 -0.00385
Zn8 0.00104 0.00039 0.00105
Zn9 0.00157 0.00152 0.00030
Zn10 0.00182 0.00249 -0.00340
Zn11 -0.00135 0.00313 -0.00155
Zn12 -0.00041 0.00254 -0.00094
Ag1 0.00103 -0.00350 0.00366
Ag2 -0.00183 0.00132 -0.00318
Ag3 0.00191 -0.00041 -0.00325
Ag4 0.00155 -0.00104 0.00518
Ag5 0.00001 0.00031 -0.00278
Ag6 -0.00128 -0.00014 -0.00097
Au1 -0.00172 0.00247 0.00201
Au2 -0.11275 0.04729 0.14598
Au3 -0.00163 0.00166 0.00208
Tl1 0.00218 0.00300 -0.00296
Tl2 -0.00124 -0.00320 -0.00333

Au3 moved by 0.01500 -0.00001 0.00004
F1 0.00050 0.00109 0.00063
F2 0.00026 -0.00024 0.00305
F3 -0.00163 -0.00023 0.00179
F4 0.00257 -0.00239 -0.00329
F5 0.00262 -0.00318 -0.00025
F6 0.00263 -0.00331 -0.00021
F7 -0.00129 0.00262 -0.00048
F8 0.00150 -0.00038 -0.00050
F9 0.00004 -0.00015 -0.00081
F10 0.00091 0.00111 -0.00172
F11 -0.00315 -0.00167 0.00253
F12 0.00012 -0.00007 -0.00037
F13 -0.00201 0.00096 0.00169
F14 -0.00056 0.00040 0.00192
F15 -0.00019 0.00012 0.00362
F16 0.00169 0.00050 0.00004
F17 -0.00069 0.00058 -0.00012
F18 0.00337 -0.00002 0.00046
F19 -0.00032 -0.00064 -0.00277
F20 0.00223 0.00009 -0.00011
F21 -0.00024 0.00043 -0.00076
F22 0.00413 -0.00340 -0.00018
F23 -0.00035 0.00336 0.00261
F24 -0.00077 0.00337 0.00187
F25 0.00437 -0.00340 0.00273
F26 -0.00119 0.00001 0.00466
F27 -0.00161 -0.00002 0.00245
F28 0.10798 -0.03898 -0.06280
F29 0.00367 0.00046 0.00037
F30 -0.00091 0.00072 0.00015
F31 0.10657 -0.03959 -0.07139
F32 0.00091 -0.00086 0.00046
F33 0.00112 -0.00001 -0.00313
F34 -0.00189 -0.00024 -0.00058
F35 -0.00056 0.00032 0.00105
F36 -0.00299 -0.00161 0.00173
K1 0.00245 -0.00552 0.00191
Zn1 0.00073 0.00256 0.00009
Zn2 0.00106 0.00240 -0.00127
Zn3 -0.00195 -0.00138 0.00254
Zn4 -0.00238 -0.00213 0.00232
Zn5 -0.00095 -0.00151 0.00016
Zn6 -0.00382 0.00116 -0.01773
Zn7 0.00075 -0.00159 -0.00159
Zn8 0.00272 0.00407 0.00347
Zn9 -0.00410 0.00001 -0.01509
Zn10 -0.00095 -0.00130 -0.00341
Zn11 0.00198 0.00205 0.00258
Zn12 0.00155 -0.00232 0.00084
Ag1 0.01460 0.00258 0.00565
Ag2 -0.00184 0.00095 -0.00297
Ag3 0.00194 -0.00033 -0.00242
Ag4 0.00382 -0.00497 0.00428
Ag5 -0.00004 -0.00014 -0.00171
Ag6 -0.00134 0.00024 -0.00021
Au1 -0.00032 0.00635 0.00300
Au2 -0.00047 0.00336 0.00233
Au3 -0.24137 0.07955 0.13695
Tl1 0.00232 0.00291 -0.00196
Tl2 -0.00128 -0.00273 -0.00209

Au3 moved by -0.01500 0.00001 -0.00004
F1 -0.00081 -0.00152 0.00183
F2 0.00008 -0.00081 0.00180
F3 -0.00148 0.00023 0.00028
F4 0.00002 0.00100 0.00257
F5 -0.00255 0.00297 -0.00043
F6 -0.00226 0.00195 0.00012
F7 -0.00328 -0.00115 0.00002
F8 0.00168 0.00013 -0.00203
F9 -0.00015 -0.00067 -0.00189
F10 -0.00004 -0.00175 -0.00138
F11 0.00327 0.00177 -0.00124
F12 0.00119 -0.00105 -0.00039
F13 0.00201 0.00023 0.00080
F14 -0.00066 0.00088 0.00263
F15 -0.00052 0.00038 0.00084
F16 0.00092 -0.00245 0.00109
F17 -0.00058 0.00056 -0.00019
F18 -0.00338 -0.00011 -0.00040
F19 -0.00321 0.00275 0.00230
F20 0.00195 -0.00038 -0.00163
F21 0.00027 0.00033 -0.00237
F22 -0.00397 0.00297 -0.00298
F23 0.00067 -0.00283 -0.00213
F24 0.00022 -0.00364 -0.00270
F25 -0.00441 0.00336 -0.00190
F26 -0.00073 -0.00007 0.00298
F27 -0.00193 -0.00051 0.00094
F28 -0.11110 0.04175 0.06915
F29 -0.00326 0.00000 -0.00038
F30 -0.00082 0.00067 -0.00005
F31 -0.10353 0.03736 0.06531
F32 0.00059 -0.00073 -0.00254
F33 0.00102 0.00049 -0.00257
F34 0.00247 -0.00037 -0.00199
F35 0.00057 -0.00088 0.00099
F36 0.00377 0.00199 -0.00245
K1 -0.00267 0.00538 -0.00173
Zn1 -0.00141 -0.00185 0.00172
Zn2 -0.00082 -0.00140 0.00053
Zn3 0.00196 0.00172 -0.00172
Zn4 0.00140 0.00155 -0.00159
Zn5 0.00193 0.00175 0.00160
Zn6 0.00407 -0.00177 0.01304
Zn7 -0.00169 0.00155 -0.00044
Zn8 -0.00186 -0.00121 0.00022
Zn9 0.00410 -0.00171 0.01781
Zn10 0.00178 0.00173 -0.00138
Zn11 -0.00258 -0.00292 -0.00057
Zn12 -0.00071 0.00054 0.00236
Ag1 -0.01490 -0.00507 -0.00674
Ag2 -0.00232 0.00161 -0.00031
Ag3 0.00235 -0.00041 -0.00112
Ag4 -0.00307 0.00737 -0.00238
Ag5 0.00037 -0.00019 -0.00037
Ag6 -0.00073 -0.00029 0.00122
Au1 0.00017 -0.00638 -0.00288
Au2 0.00119 -0.00322 -0.00300
Au3 0.24214 -0.08003 -0.13686
Tl1 0.00138 0.00303 0.00042
Tl2 -0.00217 -0.00264 0.00017

Au3 moved by -0.00600 0.01375 0.00005
F1 -0.00053 -0.00123 0.00166
F2 0.00010 -0.00086 0.00205
F3 -0.00154 0.00017 0.00058
F4 0.00398 0.00027 -0.00071
F5 -0.00174 0.00248 -0.00104
F6 -0.00150 0.00167 -0.00051
F7 -0.00605 0.00153 0.00272
F8 0.00162 0.00006 -0.00174
F9 -0.00013 -0.00072 -0.00168
F10 0.00017 -0.00157 -0.00136
F11 0.00266 0.00175 -0.00117
F12 0.00115 -0.00101 -0.00038
F13 0.00135 0.00046 0.00085
F14 -0.00056 0.00104 0.00262
F15 -0.00045 0.00041 0.00113
F16 -0.00093 -0.00029 0.00286
F17 -0.00076 0.00016 -0.00021
F18 -0.00274 0.00024 0.00042
F19 0.00010 0.00208 -0.00039
F20 0.00200 -0.00039 -0.00158
F21 0.00013 0.00026 -0.00230
F22 -0.00350 0.00154 -0.00243
F23 0.00066 -0.00206 -0.00136
F24 0.00024 -0.00262 -0.00191
F25 -0.00410 0.00170 -0.00157
F26 -0.00087 -0.00015 0.00305
F27 -0.00188 -0.00053 0.00098
F28 -0.08072 0.04394 0.05299
F29 -0.00249 0.00046 0.00055
F30 -0.00100 0.00021 -0.00003
F31 -0.07638 0.04191 0.05156
F32 0.00066 -0.00070 -0.00220
F33 0.00112 0.00064 -0.00260
F34 0.00193 -0.00029 -0.00184
F35 0.00050 -0.00084 0.00105
F36 0.00302 0.00183 -0.00233
K1 -0.00326 0.00529 -0.00134
Zn1 -0.00051 -0.00111 0.00115
Zn2 0.00001 -0.00077 -0.00023
Zn3 0.00098 0.00155 -0.00149
Zn4 0.00047 0.00133 -0.00142
Zn5 0.00135 0.00207 0.00189
Zn6 0.00272 -0.00272 0.01002
Zn7 -0.00124 0.00149 -0.00055
Zn8 -0.00092 -0.00111 0.00074
Zn9 0.00260 -0.00266 0.01414
Zn10 0.00123 0.00222 -0.00115
Zn11 -0.00165 -0.00277 -0.00006
Zn12 -0.00031 0.00058 0.00220
Ag1 -0.01025 -0.00445 -0.00497
Ag2 -0.00230 0.00157 -0.00059
Ag3 0.00233 -0.00038 -0.00120
Ag4 -0.00292 0.00685 -0.00194
Ag5 0.00034 -0.00016 -0.00047
Ag6 -0.00083 -0.00027 0.00094
Au1 0.00566 0.00692 -0.00225
Au2 0.00278 0.00291 -0.00216
Au3 0.17070 -0.10825 -0.10705
Tl1 0.00150 0.00301 0.00014
Tl2 -0.00207 -0.00267 -0.00009

Au3 moved by 0.00600 -0.01375 -0.00005
F1 0.00021 0.00080 0.00080
F2 0.00024 -0.00019 0.00281
F3 -0.00157 -0.00017 0.00150
F4 -0.00128 -0.00172 -0.00009
F5 0.00182 -0.00271 0.00030
F6 0.00185 -0.00302 0.00048
F7 0.00148 -0.00009 -0.00319
F8 0.00157 -0.00030 -0.00080
F9 0.00002 -0.00009 -0.00102
F10 0.00070 0.00093 -0.00174
F11 -0.00253 -0.00162 0.00246
F12 0.00016 -0.00011 -0.00040
F13 -0.00138 0.00076 0.00162
F14 -0.00065 0.00025 0.00194
F15 -0.00025 0.00010 0.00332
F16 0.00354 -0.00165 -0.00174
F17 -0.00051 0.00098 -0.00011
F18 0.00270 -0.00041 -0.00044
F19 -0.00375 0.00008 0.00000
F20 0.00218 0.00010 -0.00015
F21 -0.00010 0.00050 -0.00083
F22 0.00373 -0.00211 -0.00059
F23 -0.00033 0.00256 0.00183
F24 -0.00080 0.00238 0.00110
F25 0.00398 -0.00159 0.00227
F26 -0.00106 0.00009 0.00459
F27 -0.00167 -0.00001 0.00240
F28 0.07927 -0.04387 -0.04895
F29 0.00294 0.00005 -0.00048
F30 -0.00072 0.00117 0.00014
F31 0.07814 -0.04157 -0.05560
F32 0.00085 -0.00090 0.00013
F33 0.00102 -0.00017 -0.00310
F34 -0.00132 -0.00034 -0.00071
F35 -0.00049 0.00028 0.00101
F36 -0.00224 -0.00147 0.00161
K1 0.00301 -0.00544 0.00153
Zn1 -0.00018 0.00183 0.00068
Zn2 0.00024 0.00176 -0.00054
Zn3 -0.00094 -0.00120 0.00232
Zn4 -0.00148 -0.00191 0.00214
Zn5 -0.00037 -0.00188 -0.00010
Zn6 -0.00246 0.00206 -0.01458
Zn7 0.00031 -0.00155 -0.00147
Zn8 0.00180 0.00396 0.00298
Zn9 -0.00261 0.00100 -0.01156
Zn10 -0.00040 -0.00174 -0.00367
Zn11 0.00102 0.00190 0.00206
Zn12 0.00114 -0.00235 0.00098
Ag1 0.00995 0.00196 0.00387
Ag2 -0.00187 0.00099 -0.00268
Ag3 0.00197 -0.00036 -0.00233
Ag4 0.00365 -0.00441 0.00383
Ag5 -0.00001 -0.00017 -0.00162
Ag6 -0.00124 0.00023 0.00008
Au1 -0.00625 -0.00720 0.00248
Au2 -0.00176 -0.00259 0.00140
Au3 -0.17013 0.10796 0.10737
Tl1 0.00220 0.00293 -0.00169
Tl2 -0.00138 -0.00271 -0.00183

Au3 moved by -0.00058 -0.00371 0.01452
F1 -0.00007 -0.00011 0.00246
F2 0.00015 -0.00022 0.00114
F3 -0.00138 0.00035 -0.00066
F4 0.00014 0.00073 0.00228
F5 -0.00065 0.00194 0.00006
F6 -0.00038 0.00120 0.00039
F7 -0.00320 -0.00041 0.00084
F8 0.00178 0.00022 -0.00298
F9 -0.00008 -0.00013 -0.00261
F10 0.00067 -0.00015 -0.00066
F11 0.00105 0.00066 -0.00099
F12 0.00041 -0.00014 -0.00103
F13 0.00120 -0.00070 0.00173
F14 -0.00078 0.00098 0.00017
F15 -0.00024 0.00024 -0.00008
F16 0.00084 -0.00174 0.00173
F17 -0.00071 0.00061 -0.00012
F18 -0.00145 -0.00103 0.00037
F19 -0.00327 0.00263 0.00234
F20 0.00206 -0.00052 -0.00240
F21 -0.00011 0.00001 -0.00300
F22 0.00281 -0.00138 0.00022
F23 0.00077 -0.00140 -0.00126
F24 0.00033 -0.00200 -0.00182
F25 0.00274 -0.00024 0.00272
F26 -0.00114 -0.00043 0.00241
F27 -0.00183 -0.00066 0.00018
F28 -0.06084 0.02218 0.06277
F29 -0.00133 -0.00070 0.00044
F30 -0.00097 0.00074 0.00013
F31 -0.05710 0.02010 0.06123
F32 0.00087 -0.00086 -0.00343
F33 0.00086 0.00052 -0.00491
F34 0.00156 -0.00147 -0.00072
F35 -0.00027 0.00016 0.00039
F36 0.00151 0.00080 -0.00205
K1 -0.00013 0.00056 -0.00322
Zn1 -0.00203 -0.00214 0.00212
Zn2 -0.00140 -0.00186 0.00081
Zn3 0.00121 -0.00320 0.00277
Zn4 0.00050 -0.00355 0.00281
Zn5 0.00093 0.00264 0.00179
Zn6 -0.00229 0.00118 0.01306
Zn7 -0.00119 0.00103 -0.00028
Zn8 0.00219 0.00277 0.00463
Zn9 -0.00246 0.00111 0.01700
Zn10 0.00081 0.00269 -0.00136
Zn11 0.00139 0.00083 0.00375
Zn12 -0.00025 0.00006 0.00232
Ag1 -0.00535 -0.00219 -0.00798
Ag2 -0.00244 0.00164 0.00005
Ag3 0.00240 -0.00035 -0.00031
Ag4 -0.00092 0.00303 -0.00360
Ag5 0.00042 -0.00013 0.00042
Ag6 -0.00089 -0.00043 0.00229
Au1 0.00124 -0.00390 -0.00246
Au2 0.00227 -0.00244 -0.00243
Au3 0.12261 -0.03744 -0.15022
Tl1 0.00146 0.00299 0.00148
Tl2 -0.00211 -0.00265 0.00129

Au3 moved by 0.00058 0.00371 -0.01452
F1 -0.00023 -0.00029 0.00000
F2 0.00019 -0.00083 0.00372
F3 -0.00173 -0.00035 0.00273
F4 0.00254 -0.00217 -0.00305
F5 0.00068 -0.00227 -0.00059
F6 0.00078 -0.00245 -0.00064
F7 -0.00144 0.00189 -0.00126
F8 0.00140 -0.00046 0.00045
F9 -0.00002 -0.00068 -0.00009
F10 0.00020 -0.00051 -0.00244
F11 -0.00090 -0.00053 0.00227
F12 0.00089 -0.00096 0.00025
F13 -0.00124 0.00190 0.00076
F14 -0.00044 0.00031 0.00441
F15 -0.00046 0.00027 0.00454
F16 0.00181 -0.00023 -0.00064
F17 -0.00056 0.00054 -0.00019
F18 0.00137 0.00080 -0.00048
F19 -0.00035 -0.00048 -0.00276
F20 0.00212 0.00022 0.00066
F21 0.00014 0.00075 -0.00012
F22 -0.00249 0.00083 -0.00297
F23 -0.00044 0.00191 0.00172
F24 -0.00088 0.00176 0.00102
F25 -0.00295 0.00033 -0.00233
F26 -0.00079 0.00038 0.00523
F27 -0.00172 0.00012 0.00320
F28 0.05993 -0.02084 -0.06085
F29 0.00181 0.00127 -0.00030
F30 -0.00076 0.00065 -0.00003
F31 0.05833 -0.02103 -0.06310
F32 0.00063 -0.00073 0.00136
F33 0.00128 -0.00006 -0.00082
F34 -0.00093 0.00086 -0.00186
F35 0.00029 -0.00074 0.00166
F36 -0.00076 -0.00044 0.00135
K1 -0.00007 -0.00076 0.00345
Zn1 0.00135 0.00285 -0.00031
Zn2 0.00163 0.00285 -0.00156
Zn3 -0.00121 0.00349 -0.00190
Zn4 -0.00147 0.00302 -0.00213
Zn5 0.00004 -0.00244 -0.00003
Zn6 0.00262 -0.00187 -0.01766
Zn7 0.00025 -0.00109 -0.00176
Zn8 -0.00134 0.00003 -0.00095
Zn9 0.00239 -0.00273 -0.01439
Zn10 0.00002 -0.00222 -0.00343
Zn11 -0.00198 -0.00163 -0.00171
Zn12 0.00108 -0.00182 0.00087
Ag1 0.00506 -0.00030 0.00687
Ag2 -0.00172 0.00092 -0.00333
Ag3 0.00189 -0.00040 -0.00322
Ag4 0.00164 -0.00056 0.00542
Ag5 -0.00009 -0.00019 -0.00250
Ag6 -0.00118 0.00038 -0.00127
Au1 -0.00136 0.00416 0.00258
Au2 -0.00156 0.00238 0.00174
Au3 -0.12225 0.03700 0.15063
Tl1 0.00224 0.00295 -0.00302
Tl2 -0.00134 -0.00273 -0.00320

Tl1 moved by 0.01500 -0.00001 0.00004
F1 -0.00019 -0.00027 0.00155
F2 0.00118 -0.00143 0.00155
F3 0.00209 0.00005 -0.00351
F4 0.00134 -0.00055 0.00032
F5 -0.00206 0.00109 0.00090
F6 -0.00216 -0.00077 0.00027
F7 -0.00231 0.00094 0.00053
F8 0.00322 -0.00042 -0.00254
F9 -0.00062 -0.00015 -0.00087
F10 0.00070 -0.00043 -0.00257
F11 0.00065 -0.00153 0.00124
F12 0.00213 -0.00085 -0.00071
F13 0.00039 0.00052 0.00070
F14 0.00105 0.00116 0.00115
F15 -0.00053 0.00082 0.00151
F16 0.00120 -0.00101 0.00086
F17 -0.00113 0.00191 0.00017
F18 -0.00042 0.00122 0.00044
F19 -0.00205 0.00101 0.00069
F20 0.00096 -0.00136 -0.00168
F21 0.00170 0.00053 -0.00283
F22 0.00054 -0.00037 -0.00175
F23 0.00190 0.00002 0.00013
F24 0.00057 -0.00210 0.00048
F25 0.00012 -0.00007 -0.00066
F26 -0.00178 0.00005 0.00435
F27 -0.00009 -0.00332 -0.00068
F28 0.00116 -0.00016 0.00127
F29 -0.00245 0.00003 0.00046
F30 -0.00291 0.00161 0.00125
F31 -0.00128 0.00044 0.00012
F32 0.01353 0.00178 -0.00966
F33 0.00035 -0.00098 -0.00442
F34 0.00022 -0.00037 -0.00096
F35 0.00309 -0.00082 0.00296
F36 0.00399 -0.00014 0.00155
K1 -0.00035 0.00000 -0.00024
Zn1 -0.00202 -0.00203 -0.00429
Zn2 0.00210 0.00252 -0.00871
Zn3 0.00227 0.00226 0.00221
Zn4 -0.00182 -0.00184 0.00675
Zn5 0.00125 0.00072 0.00061
Zn6 0.00053 -0.00007 -0.00240
Zn7 -0.00210 -0.00157 0.00013
Zn8 -0.00062 0.00022 0.00260
Zn9 0.00212 0.00081 -0.00982
Zn10 -0.00109 -0.00205 -0.00825
Zn11 -0.00088 -0.00125 0.00791
Zn12 0.00284 0.00151 0.00373
Ag1 -0.00049 -0.00112 -0.00087
Ag2 -0.00409 0.01374 0.00143
Ag3 0.00318 -0.00478 -0.00027
Ag4 0.00020 0.00137 0.00082
Ag5 0.01319 -0.00404 0.00226
Ag6 0.01086 -0.00438 0.00380
Au1 0.00030 -0.00004 -0.00044
Au2 0.00079 -0.00025 -0.00073
Au3 0.00063 -0.00043 -0.00030
Tl1 -0.04594 -0.00617 0.01112
Tl2 -0.00300 0.01081 0.00137

Tl1 moved by -0.01500 0.00001 -0.00004
F1 -0.00012 -0.00014 0.00091
F2 -0.00058 0.00042 0.00342
F3 -0.00580 -0.00023 0.00586
F4 0.00132 -0.00088 -0.00110
F5 0.00214 -0.00130 -0.00158
F6 0.00255 -0.00056 -0.00037
F7 -0.00228 0.00054 -0.00095
F8 -0.00003 0.00008 -0.00003
F9 0.00050 -0.00063 -0.00183
F10 0.00019 -0.00020 -0.00054
F11 -0.00054 0.00166 0.00006
F12 -0.00083 -0.00026 -0.00006
F13 -0.00040 0.00068 0.00177
F14 -0.00223 0.00007 0.00344
F15 -0.00022 -0.00026 0.00296
F16 0.00143 -0.00095 0.00026
F17 -0.00015 -0.00077 -0.00049
F18 0.00040 -0.00138 -0.00042
F19 -0.00157 0.00112 -0.00111
F20 0.00325 0.00102 -0.00007
F21 -0.00173 0.00032 -0.00038
F22 -0.00017 -0.00022 -0.00108
F23 -0.00155 0.00051 0.00037
F24 -0.00110 0.00181 -0.00130
F25 -0.00040 0.00017 0.00115
F26 -0.00014 -0.00014 0.00329
F27 -0.00348 0.00293 0.00414
F28 0.00160 -0.00027 -0.00082
F29 0.00287 0.00045 -0.00041
F30 0.00116 -0.00024 -0.00116
F31 -0.00111 0.00047 -0.00043
F32 -0.01095 -0.00306 0.00703
F33 0.00160 0.00141 -0.00134
F34 0.00037 -0.00024 -0.00160
F35 -0.00311 0.00025 -0.00086
F36 -0.00316 0.00052 -0.00232
K1 0.00016 -0.00019 0.00042
Zn1 0.00130 0.00278 0.00613
Zn2 -0.00179 -0.00153 0.00810
Zn3 -0.00225 -0.00195 -0.00144
Zn4 0.00072 0.00122 -0.00598
Zn5 -0.00026 -0.00048 0.00116
Zn6 -0.00030 -0.00058 -0.00222
Zn7 0.00115 0.00151 -0.00214
Zn8 0.00152 0.00267 0.00110
Zn9 -0.00217 -0.00250 0.01229
Zn10 0.00196 0.00248 0.00340
Zn11 0.00036 0.00041 -0.00593
Zn12 -0.00201 -0.00324 -0.00050
Ag1 0.00018 -0.00137 -0.00023
Ag2 -0.00019 -0.01095 -0.00466
Ag3 0.00112 0.00403 -0.00325
Ag4 0.00053 0.00108 0.00106
Ag5 -0.01299 0.00391 -0.00437
Ag6 -0.01283 0.00414 -0.00276
Au1 -0.00045 0.00033 0.00061
Au2 -0.00008 0.00016 0.00002
Au3 -0.00030 -0.00007 0.00056
Tl1 0.04913 0.01182 -0.01245
Tl2 -0.00032 -0.01634 -0.00331

Tl1 moved by -0.00600 0.01375 0.00005
F1 -0.00031 -0.00074 0.00083
F2 0.00061 0.00197 0.00281
F3 0.00029 0.00177 0.00144
F4 0.00145 -0.00086 -0.00146
F5 0.00169 0.00036 -0.00166
F6 0.00149 -0.00050 0.00028
F7 -0.00212 0.00057 -0.00130
F8 -0.00248 0.00459 0.00263
F9 -0.00017 -0.00293 -0.00217
F10 0.00039 0.00018 -0.00157
F11 -0.00111 0.00017 0.00145
F12 -0.00084 -0.00181 -0.00142
F13 -0.00028 0.00098 0.00278
F14 -0.00147 0.00057 0.00478
F15 -0.00096 -0.00332 0.00320
F16 0.00133 -0.00118 0.00034
F17 0.00044 -0.00224 -0.00072
F18 0.00107 -0.00282 -0.00070
F19 -0.00172 0.00129 -0.00046
F20 0.00243 -0.00234 0.00008
F21 -0.00133 0.00179 0.00030
F22 -0.00010 -0.00011 -0.00009
F23 -0.00156 -0.00094 -0.00107
F24 -0.00155 0.00019 0.00011
F25 -0.00017 0.00049 0.00004
F26 -0.00097 -0.00239 0.00298
F27 -0.01003 0.01350 0.00996
F28 0.00151 0.00000 -0.00018
F29 0.00162 0.00058 0.00029
F30 0.00080 0.00135 -0.00117
F31 -0.00119 0.00025 -0.00042
F32 0.00258 0.00021 -0.00040
F33 0.00148 0.00276 -0.00280
F34 0.00017 -0.00082 -0.00179
F35 -0.00163 0.00293 -0.00045
F36 -0.00138 0.00335 -0.00186
K1 0.00008 -0.00024 0.00013
Zn1 -0.00021 0.00268 0.01090
Zn2 -0.00046 -0.00266 0.00132
Zn3 -0.00035 -0.00005 0.00111
Zn4 -0.00124 -0.00398 -0.00527
Zn5 0.00060 0.00217 0.00058
Zn6 0.00029 0.00215 -0.00227
Zn7 0.00062 0.00477 -0.00419
Zn8 0.00119 0.00567 -0.00058
Zn9 -0.00083 -0.00446 0.00360
Zn10 0.00023 0.00177 0.00908
Zn11 -0.00118 -0.00518 -0.00484
Zn12 0.00021 -0.00164 0.00235
Ag1 0.00009 -0.00142 -0.00044
Ag2 0.00998 0.01302 -0.00251
Ag3 -0.00074 0.00816 -0.00395
Ag4 0.00058 0.00130 0.00144
Ag5 -0.00976 -0.00033 -0.00307
Ag6 -0.01045 0.00038 -0.00181
Au1 -0.00068 0.00044 0.00083
Au2 0.00015 0.00004 -0.00023
Au3 -0.00009 -0.00016 0.00034
Tl1 0.01272 -0.05209 -0.01227
Tl2 0.01116 0.01282 -0.00285

Tl1 moved by 0.00600 -0.01375 -0.00005
F1 -0.00001 0.00033 0.00163
F2 -0.00021 -0.00300 0.00211
F3 -0.00336 -0.00180 0.00060
F4 0.00121 -0.00057 0.00068
F5 -0.00164 -0.00063 0.00097
F6 -0.00113 -0.00087 -0.00036
F7 -0.00248 0.00092 0.00087
F8 0.00597 -0.00548 -0.00551
F9 0.00003 0.00212 -0.00052
F10 0.00048 -0.00081 -0.00151
F11 0.00125 -0.00008 -0.00015
F12 0.00217 0.00069 0.00066
F13 0.00027 0.00023 -0.00029
F14 0.00033 0.00053 -0.00016
F15 0.00021 0.00383 0.00125
F16 0.00130 -0.00078 0.00078
F17 -0.00170 0.00339 0.00043
F18 -0.00110 0.00265 0.00069
F19 -0.00190 0.00084 0.00005
F20 0.00181 0.00205 -0.00182
F21 0.00122 -0.00077 -0.00358
F22 0.00047 -0.00049 -0.00276
F23 0.00186 0.00148 0.00155
F24 0.00098 -0.00043 -0.00094
F25 -0.00010 -0.00039 0.00042
F26 -0.00093 0.00234 0.00466
F27 0.00595 -0.01300 -0.00595
F28 0.00124 -0.00043 0.00061
F29 -0.00117 -0.00006 -0.00026
F30 -0.00252 0.00007 0.00127
F31 -0.00120 0.00066 0.00010
F32 -0.00108 -0.00182 -0.00166
F33 0.00063 -0.00232 -0.00292
F34 0.00042 0.00022 -0.00078
F35 0.00162 -0.00346 0.00254
F36 0.00218 -0.00301 0.00108
K1 -0.00027 0.00005 0.00004
Zn1 -0.00050 -0.00190 -0.00924
Zn2 0.00074 0.00368 -0.00212
Zn3 0.00038 0.00045 -0.00030
Zn4 0.00023 0.00350 0.00601
Zn5 0.00036 -0.00198 0.00118
Zn6 -0.00004 -0.00275 -0.00232
Zn7 -0.00152 -0.00480 0.00211
Zn8 -0.00032 -0.00283 0.00435
Zn9 0.00080 0.00275 -0.00086
Zn10 0.00062 -0.00137 -0.01373
Zn11 0.00058 0.00420 0.00685
Zn12 0.00061 -0.00020 0.00082
Ag1 -0.00040 -0.00107 -0.00065
Ag2 -0.01373 -0.01014 -0.00078
Ag3 0.00502 -0.00891 0.00042
Ag4 0.00015 0.00115 0.00044
Ag5 0.00989 -0.00005 0.00095
Ag6 0.00857 -0.00037 0.00285
Au1 0.00054 -0.00015 -0.00066
Au2 0.00056 -0.00013 -0.00049
Au3 0.00041 -0.00033 -0.00007
Tl1 -0.00886 0.05754 0.01048
Tl2 -0.01495 -0.01846 0.00095

Tl1 moved by -0.00058 -0.00371 0.01452
F1 -0.00012 -0.00008 -0.00041
F2 -0.00030 -0.00216 0.00553
F3 -0.00260 0.00051 0.00650
F4 0.00187 -0.00154 -0.00363
F5 0.00192 -0.00183 -0.00167
F6 -0.00015 0.00056 -0.00123
F7 -0.00167 -0.00023 -0.00349
F8 0.00148 -0.00211 0.00265
F9 0.00062 0.00002 0.00057
F10 -0.00053 -0.00141 -0.00457
F11 0.00086 0.00227 0.00058
F12 -0.00022 -0.00213 0.00026
F13 -0.00008 0.00195 -0.00230
F14 -0.00068 0.00239 0.00437
F15 -0.00077 0.00055 0.00419
F16 0.00164 -0.00098 -0.00142
F17 -0.00104 0.00059 -0.00090
F18 -0.00026 -0.00035 -0.00091
F19 -0.00075 0.00127 -0.00374
F20 0.00202 0.00160 0.00134
F21 -0.00003 0.00119 0.00162
F22 0.00036 0.00138 -0.00482
F23 -0.00065 -0.00148 0.00012
F24 0.00074 0.00241 -0.00125
F25 -0.00093 -0.00108 -0.00284
F26 -0.00056 0.00000 0.00555
F27 -0.00262 -0.00034 0.00578
F28 0.00251 -0.00032 -0.00355
F29 0.00008 0.00144 -0.00121
F30 0.00088 -0.00076 -0.00138
F31 -0.00100 0.00042 -0.00215
F32 -0.00506 -0.00130 0.00660
F33 0.00001 -0.00159 0.00028
F34 0.00037 -0.00047 -0.00315
F35 0.00065 -0.00112 0.00218
F36 0.00085 -0.00109 0.00266
K1 -0.00007 -0.00041 0.00298
Zn1 -0.00238 0.00921 0.00614
Zn2 -0.00703 -0.00310 0.00758
Zn3 0.00038 0.00294 0.00171
Zn4 0.00795 -0.00375 0.01030
Zn5 0.00003 -0.00109 0.00149
Zn6 -0.00003 -0.00095 -0.00153
Zn7 -0.00109 -0.00452 0.00173
Zn8 -0.00043 -0.00220 0.00444
Zn9 -0.00856 -0.00408 0.01095
Zn10 -0.00179 0.00882 0.00392
Zn11 0.00904 -0.00275 0.01110
Zn12 0.00123 0.00228 0.00346
Ag1 -0.00007 -0.00153 0.00273
Ag2 -0.00190 -0.00334 -0.00979
Ag3 0.00168 0.00012 -0.00628
Ag4 0.00060 0.00171 0.00340
Ag5 -0.00255 0.00139 -0.00850
Ag6 -0.00327 0.00109 -0.00675
Au1 -0.00171 0.00082 0.00238
Au2 -0.00059 0.00046 0.00195
Au3 -0.00099 0.00020 0.00246
Tl1 0.01736 0.01225 -0.04189
Tl2 -0.00272 -0.00976 -0.01011

Tl1 moved by 0.00058 0.00371 -0.01452
F1 -0.00020 -0.00034 0.00285
F2 0.00074 0.00112 -0.00053
F3 -0.00064 -0.00055 -0.00432
F4 0.00079 0.00013 0.00287
F5 -0.00189 0.00162 0.00096
F6 0.00052 -0.00190 0.00116
F7 -0.00292 0.00169 0.00304
F8 0.00168 0.00187 -0.00523
F9 -0.00073 -0.00084 -0.00332
F10 0.00138 0.00075 0.00148
F11 -0.00072 -0.00213 0.00075
F12 0.00154 0.00103 -0.00106
F13 0.00008 -0.00078 0.00478
F14 -0.00049 -0.00122 0.00034
F15 0.00005 -0.00003 0.00031
F16 0.00099 -0.00098 0.00253
F17 -0.00022 0.00054 0.00057
F18 0.00022 0.00019 0.00094
F19 -0.00284 0.00086 0.00331
F20 0.00218 -0.00190 -0.00313
F21 -0.00004 -0.00024 -0.00497
F22 0.00001 -0.00194 0.00198
F23 0.00098 0.00200 0.00041
F24 -0.00132 -0.00271 0.00041
F25 0.00069 0.00120 0.00331
F26 -0.00136 -0.00005 0.00215
F27 -0.00094 -0.00019 -0.00237
F28 0.00022 -0.00012 0.00401
F29 0.00035 -0.00094 0.00122
F30 -0.00258 0.00213 0.00150
F31 -0.00139 0.00049 0.00185
F32 0.00686 -0.00025 -0.00881
F33 0.00207 0.00204 -0.00611
F34 0.00022 -0.00013 0.00061
F35 -0.00067 0.00054 0.00030
F36 -0.00004 0.00145 -0.00400
K1 -0.00012 0.00022 -0.00279
Zn1 0.00176 -0.00866 -0.00428
Zn2 0.00709 0.00405 -0.00829
Zn3 -0.00037 -0.00260 -0.00083
Zn4 -0.00874 0.00311 -0.00945
Zn5 0.00097 0.00132 0.00034
Zn6 0.00025 0.00031 -0.00315
Zn7 0.00015 0.00455 -0.00374
Zn8 0.00132 0.00501 -0.00075
Zn9 0.00879 0.00244 -0.00836
Zn10 0.00257 -0.00820 -0.00878
Zn11 -0.00989 0.00192 -0.00920
Zn12 -0.00039 -0.00405 -0.00034
Ag1 -0.00024 -0.00097 -0.00384
Ag2 -0.00232 0.00580 0.00657
Ag3 0.00262 -0.00087 0.00275
Ag4 0.00013 0.00074 -0.00152
Ag5 0.00293 -0.00173 0.00643
Ag6 0.00115 -0.00112 0.00775
Au1 0.00156 -0.00053 -0.00221
Au2 0.00129 -0.00054 -0.00266
Au3 0.00133 -0.00070 -0.00220
Tl1 -0.01379 -0.00635 0.04065
Tl2 -0.00070 0.00444 0.00812

Tl2 moved by 0.01500 -0.00001 0.00004
F1 0.00015 -0.00029 0.00006
F2 -0.00036 -0.00042 0.00296
F3 0.00012 -0.00014 -0.00019
F4 0.00113 -0.00075 0.00058
F5 -0.00242 -0.00015 -0.00002
F6 -0.00181 0.00053 0.00117
F7 -0.00242 0.00072 0.00008
F8 0.00535 -0.00005 -0.00572
F9 0.00079 -0.00106 -0.00269
F10 0.00041 -0.00036 -0.00121
F11 0.00354 -0.00023 0.00242
F12 0.00392 -0.00103 0.00155
F13 -0.00006 0.00052 0.00157
F14 -0.00137 -0.00053 0.00058
F15 0.01189 0.00254 -0.00526
F16 0.00126 -0.00082 0.00135
F17 -0.00289 0.00153 0.00102
F18 -0.00267 -0.00032 0.00048
F19 -0.00184 0.00123 0.00049
F20 0.00384 -0.00325 -0.00348
F21 -0.00066 0.00037 -0.00088
F22 0.00043 -0.00036 -0.00230
F23 0.00101 -0.00167 0.00114
F24 0.00143 -0.00047 -0.00044
F25 0.00024 -0.00001 -0.00007
F26 0.00071 0.00030 0.00257
F27 -0.00282 -0.00148 0.00077
F28 0.00127 -0.00021 0.00051
F29 -0.00018 0.00150 0.00045
F30 -0.00128 0.00192 0.00037
F31 -0.00136 0.00044 0.00087
F32 0.00051 -0.00023 -0.00175
F33 0.00276 0.00088 -0.00389
F34 0.00067 -0.00036 -0.00175
F35 0.00137 -0.00060 0.00070
F36 0.00097 -0.00141 0.00028
K1 -0.00020 0.00000 -0.00001
Zn1 0.00194 0.00236 -0.00783
Zn2 -0.00153 -0.00168 -0.00523
Zn3 -0.00153 -0.00172 0.00719
Zn4 0.00180 0.00177 0.00217
Zn5 -0.00093 -0.00224 -0.00501
Zn6 0.00209 0.00134 -0.01324
Zn7 0.00212 0.00285 0.00138
Zn8 -0.00015 0.00050 0.00849
Zn9 0.00048 -0.00063 0.00112
Zn10 0.00117 0.00086 -0.00265
Zn11 -0.00142 -0.00164 0.00170
Zn12 -0.00112 -0.00230 0.00252
Ag1 -0.00048 -0.00113 -0.00087
Ag2 -0.00536 0.01229 0.00014
Ag3 0.01493 -0.00406 0.00145
Ag4 0.00000 0.00134 0.00060
Ag5 0.00107 -0.00437 0.00047
Ag6 0.01071 -0.00447 0.00363
Au1 0.00038 -0.00003 -0.00029
Au2 0.00074 -0.00026 -0.00089
Au3 0.00061 -0.00043 -0.00029
Tl1 0.00044 0.01667 0.00162
Tl2 -0.04743 -0.01126 0.01151

Tl2 moved by -0.01500 0.00001 -0.00004
F1 -0.00048 -0.00013 0.00241
F2 0.00071 -0.00067 0.00190
F3 -0.00324 0.00023 0.00230
F4 0.00154 -0.00067 -0.00135
F5 0.00246 -0.00010 -0.00066
F6 0.00217 -0.00190 -0.00128
F7 -0.00217 0.00076 -0.00052
F8 -0.00158 -0.00002 0.00293
F9 -0.00119 0.00018 -0.00015
F10 0.00046 -0.00028 -0.00189
F11 -0.00347 0.00034 -0.00107
F12 -0.00257 -0.00008 -0.00237
F13 0.00006 0.00068 0.00091
F14 0.00034 0.00186 0.00402
F15 -0.01368 -0.00235 0.01025
F16 0.00138 -0.00115 -0.00025
F17 0.00164 -0.00037 -0.00131
F18 0.00266 0.00018 -0.00049
F19 -0.00177 0.00091 -0.00089
F20 0.00037 0.00280 0.00167
F21 0.00069 0.00042 -0.00225
F22 -0.00005 -0.00022 -0.00056
F23 -0.00071 0.00222 -0.00065
F24 -0.00200 0.00020 -0.00039
F25 -0.00051 0.00012 0.00053
F26 -0.00258 -0.00044 0.00515
F27 -0.00075 0.00099 0.00262
F28 0.00148 -0.00022 -0.00006
F29 0.00060 -0.00101 -0.00043
F30 -0.00045 -0.00053 -0.00027
F31 -0.00103 0.00046 -0.00118
F32 0.00103 -0.00142 -0.00034
F33 -0.00065 -0.00035 -0.00186
F34 -0.00008 -0.00025 -0.00080
F35 -0.00135 0.00003 0.00136
F36 -0.00017 0.00177 -0.00101
K1 0.00001 -0.00019 0.00019
Zn1 -0.00270 -0.00164 0.00950
Zn2 0.00181 0.00264 0.00446
Zn3 0.00166 0.00211 -0.00640
Zn4 -0.00279 -0.00231 -0.00139
Zn5 0.00186 0.00249 0.00683
Zn6 -0.00177 -0.00197 0.00879
Zn7 -0.00305 -0.00295 -0.00346
Zn8 0.00094 0.00234 -0.00475
Zn9 -0.00045 -0.00103 0.00152
Zn10 -0.00034 -0.00043 -0.00215
Zn11 0.00077 0.00075 0.00032
Zn12 0.00197 0.00054 0.00065
Ag1 0.00017 -0.00136 -0.00023
Ag2 0.00134 -0.00987 -0.00345
Ag3 -0.01053 0.00313 -0.00496
Ag4 0.00073 0.00111 0.00129
Ag5 -0.00075 0.00405 -0.00256
Ag6 -0.01289 0.00463 -0.00264
Au1 -0.00053 0.00032 0.00045
Au2 -0.00003 0.00018 0.00018
Au3 -0.00028 -0.00007 0.00055
Tl1 0.00312 -0.01058 -0.00313
Tl2 0.04455 0.00610 -0.01362

Tl2 moved by -0.00600 0.01375 0.00005
F1 -0.00021 0.00030 0.00117
F2 0.00032 -0.00316 0.00189
F3 -0.00570 0.00510 0.00533
F4 0.00144 -0.00049 -0.00075
F5 0.00134 0.00008 -0.00005
F6 0.00180 -0.00025 -0.00131
F7 -0.00231 0.00057 -0.00041
F8 0.00358 0.00166 -0.00081
F9 -0.00001 0.00195 -0.00109
F10 0.00029 -0.00087 -0.00194
F11 -0.00158 0.00297 -0.00080
F12 -0.00088 0.00259 -0.00214
F13 -0.00016 0.00006 0.00078
F14 -0.00020 0.00298 0.00235
F15 0.00139 0.00103 0.00288
F16 0.00154 -0.00108 -0.00056
F17 0.00110 0.00114 -0.00134
F18 0.00127 0.00027 0.00022
F19 -0.00162 0.00093 -0.00126
F20 -0.00537 0.01240 0.00729
F21 0.00014 -0.00193 -0.00223
F22 0.00014 0.00014 -0.00162
F23 -0.00108 0.00070 0.00091
F24 -0.00200 -0.00135 -0.00162
F25 -0.00044 0.00035 0.00156
F26 -0.00250 0.00103 0.00558
F27 -0.00170 -0.00232 0.00260
F28 0.00139 -0.00043 -0.00004
F29 0.00130 -0.00239 -0.00066
F30 0.00009 -0.00188 -0.00054
F31 -0.00109 0.00069 -0.00055
F32 0.00023 -0.00438 -0.00027
F33 0.00004 0.00037 -0.00063
F34 0.00001 0.00004 0.00007
F35 -0.00144 -0.00148 0.00006
F36 -0.00078 0.00038 0.00040
K1 0.00005 -0.00002 0.00057
Zn1 -0.00114 -0.00288 0.00276
Zn2 0.00034 0.00253 0.00923
Zn3 -0.00057 -0.00361 -0.00528
Zn4 -0.00085 -0.00039 0.00100
Zn5 0.00002 0.00184 0.01235
Zn6 -0.00065 -0.00386 -0.00002
Zn7 -0.00063 -0.00063 -0.00041
Zn8 -0.00027 -0.00284 -0.00342
Zn9 0.00020 0.00151 0.00137
Zn10 0.00069 0.00216 -0.00278
Zn11 0.00043 0.00362 -0.00150
Zn12 0.00113 0.00325 -0.00129
Ag1 0.00008 -0.00144 -0.00044
Ag2 0.00926 0.01444 -0.00463
Ag3 -0.00700 -0.00049 -0.00378
Ag4 0.00060 0.00100 0.00102
Ag5 -0.00264 0.00800 -0.00326
Ag6 -0.01056 0.00060 -0.00175
Au1 -0.00027 0.00021 0.00024
Au2 -0.00026 0.00032 0.00041
Au3 -0.00006 -0.00018 0.00034
Tl1 0.01502 0.01872 -0.00261
Tl2 0.00866 -0.05757 -0.01058

Tl2 moved by 0.00600 -0.01375 -0.00005
F1 -0.00011 -0.00072 0.00126
F2 0.00005 0.00211 0.00296
F3 0.00231 -0.00449 -0.00292
F4 0.00123 -0.00093 -0.00003
F5 -0.00127 -0.00029 -0.00065
F6 -0.00142 -0.00106 0.00122
F7 -0.00228 0.00090 -0.00004
F8 -0.00044 -0.00188 -0.00169
F9 -0.00015 -0.00278 -0.00167
F10 0.00058 0.00023 -0.00116
F11 0.00169 -0.00283 0.00214
F12 0.00221 -0.00373 0.00134
F13 0.00015 0.00113 0.00171
F14 -0.00099 -0.00166 0.00222
F15 -0.00208 -0.00051 0.00156
F16 0.00109 -0.00089 0.00168
F17 -0.00239 -0.00002 0.00103
F18 -0.00132 -0.00044 -0.00021
F19 -0.00200 0.00121 0.00085
F20 0.01009 -0.01373 -0.00966
F21 -0.00014 0.00268 -0.00090
F22 0.00023 -0.00072 -0.00120
F23 0.00142 -0.00020 -0.00041
F24 0.00148 0.00106 0.00081
F25 0.00017 -0.00023 -0.00107
F26 0.00071 -0.00131 0.00220
F27 -0.00190 0.00178 0.00079
F28 0.00136 0.00000 0.00049
F29 -0.00087 0.00290 0.00071
F30 -0.00182 0.00326 0.00062
F31 -0.00130 0.00022 0.00025
F32 0.00131 0.00278 -0.00180
F33 0.00203 0.00029 -0.00515
F34 0.00058 -0.00066 -0.00264
F35 0.00143 0.00092 0.00197
F36 0.00155 0.00002 -0.00112
K1 -0.00025 -0.00017 -0.00039
Zn1 0.00042 0.00357 -0.00090
Zn2 -0.00008 -0.00160 -0.00984
Zn3 0.00060 0.00385 0.00611
Zn4 -0.00015 -0.00024 -0.00026
Zn5 0.00094 -0.00156 -0.01074
Zn6 0.00093 0.00325 -0.00469
Zn7 -0.00029 0.00064 -0.00160
Zn8 0.00113 0.00580 0.00713
Zn9 -0.00019 -0.00322 0.00124
Zn10 0.00015 -0.00168 -0.00201
Zn11 -0.00104 -0.00447 0.00346
Zn12 -0.00032 -0.00505 0.00452
Ag1 -0.00039 -0.00105 -0.00067
Ag2 -0.01387 -0.01231 0.00143
Ag3 0.01148 -0.00021 0.00028
Ag4 0.00012 0.00145 0.00087
Ag5 0.00298 -0.00832 0.00118
Ag6 0.00830 -0.00070 0.00274
Au1 0.00012 0.00009 -0.00007
Au2 0.00097 -0.00040 -0.00112
Au3 0.00039 -0.00032 -0.00008
Tl1 -0.01099 -0.01252 0.00104
Tl2 -0.01226 0.05279 0.00889

Tl2 moved by -0.00058 -0.00371 0.01452
F1 -0.00104 -0.00097 -0.00195
F2 0.00070 -0.00017 0.00415
F3 -0.00144 -0.00241 0.00473
F4 0.00226 -0.00052 -0.00405
F5 -0.00040 0.00120 -0.00147
F6 0.00205 -0.00235 -0.00145
F7 -0.00200 0.00066 -0.00229
F8 0.00078 0.00061 0.00435
F9 -0.00071 -0.00173 0.00188
F10 0.00038 -0.00043 -0.00328
F11 0.00039 -0.00096 0.00388
F12 0.00138 -0.00131 0.00254
F13 -0.00011 0.00034 -0.00046
F14 -0.00178 -0.00116 0.00516
F15 -0.00667 -0.00008 0.00958
F16 0.00215 -0.00183 -0.00291
F17 0.00114 -0.00090 -0.00148
F18 -0.00008 0.00113 -0.00125
F19 -0.00104 0.00020 -0.00357
F20 0.00161 -0.00074 0.00342
F21 0.00033 0.00023 0.00031
F22 -0.00071 -0.00116 -0.00433
F23 0.00106 0.00282 -0.00047
F24 -0.00102 -0.00208 -0.00075
F25 0.00013 0.00151 -0.00342
F26 -0.00055 0.00102 0.00688
F27 -0.00159 0.00135 0.00381
F28 0.00165 -0.00036 -0.00180
F29 0.00002 -0.00012 -0.00087
F30 -0.00118 0.00054 -0.00082
F31 -0.00025 0.00059 -0.00396
F32 0.00012 -0.00048 0.00117
F33 0.00103 0.00226 -0.00053
F34 0.00049 0.00108 -0.00502
F35 -0.00082 -0.00183 0.00141
F36 0.00118 0.00246 -0.00029
K1 0.00007 0.00032 0.00216
Zn1 -0.00808 -0.00347 0.00865
Zn2 -0.00190 0.00918 0.00527
Zn3 0.00888 -0.00393 0.01097
Zn4 -0.00005 0.00247 0.00173
Zn5 -0.00214 0.00919 0.00740
Zn6 -0.00844 -0.00376 0.00759
Zn7 0.00063 0.00339 0.00085
Zn8 0.00966 -0.00125 0.01175
Zn9 -0.00017 -0.00130 0.00186
Zn10 -0.00006 -0.00081 -0.00154
Zn11 -0.00114 -0.00384 0.00343
Zn12 -0.00009 -0.00482 0.00448
Ag1 -0.00010 -0.00162 0.00275
Ag2 -0.00254 -0.00574 -0.00923
Ag3 -0.00070 0.00109 -0.00902
Ag4 0.00041 0.00080 0.00430
Ag5 -0.00033 0.00053 -0.00559
Ag6 -0.00335 0.00109 -0.00681
Au1 -0.00110 0.00054 0.00238
Au2 -0.00135 0.00085 0.00206
Au3 -0.00094 0.00020 0.00245
Tl1 0.00081 -0.00426 -0.00987
Tl2 0.01458 0.00876 -0.04482

Tl2 moved by 0.00058 0.00371 -0.01452
F1 0.00075 0.00057 0.00440
F2 -0.00035 -0.00088 0.00076
F3 -0.00165 0.00240 -0.00262
F4 0.00039 -0.00090 0.00330
F5 0.00047 -0.00143 0.00076
F6 -0.00164 0.00098 0.00139
F7 -0.00259 0.00082 0.00187
F8 0.00253 -0.00082 -0.00699
F9 0.00049 0.00089 -0.00474
F10 0.00050 -0.00021 0.00020
F11 -0.00030 0.00109 -0.00201
F12 -0.00002 0.00020 -0.00391
F13 0.00011 0.00085 0.00292
F14 0.00062 0.00247 -0.00048
F15 0.00566 0.00055 -0.00499
F16 0.00047 -0.00012 0.00404
F17 -0.00244 0.00206 0.00115
F18 0.00005 -0.00129 0.00128
F19 -0.00257 0.00192 0.00315
F20 0.00259 0.00045 -0.00519
F21 -0.00030 0.00052 -0.00348
F22 0.00106 0.00055 0.00150
F23 -0.00072 -0.00226 0.00098
F24 0.00047 0.00183 -0.00010
F25 -0.00039 -0.00143 0.00390
F26 -0.00129 -0.00123 0.00097
F27 -0.00198 -0.00187 -0.00037
F28 0.00110 -0.00007 0.00223
F29 0.00042 0.00061 0.00088
F30 -0.00056 0.00085 0.00095
F31 -0.00213 0.00032 0.00363
F32 0.00140 -0.00112 -0.00330
F33 0.00106 -0.00167 -0.00534
F34 0.00010 -0.00166 0.00245
F35 0.00083 0.00125 0.00066
F36 -0.00042 -0.00211 -0.00046
K1 -0.00026 -0.00051 -0.00198
Zn1 0.00759 0.00424 -0.00687
Zn2 0.00208 -0.00803 -0.00606
Zn3 -0.00909 0.00435 -0.01027
Zn4 -0.00094 -0.00305 -0.00104
Zn5 0.00318 -0.00915 -0.00558
Zn6 0.00847 0.00308 -0.01215
Zn7 -0.00158 -0.00345 -0.00282
Zn8 -0.00855 0.00408 -0.00794
Zn9 0.00021 -0.00038 0.00084
Zn10 0.00088 0.00125 -0.00332
Zn11 0.00051 0.00303 -0.00140
Zn12 0.00093 0.00297 -0.00132
Ag1 -0.00020 -0.00087 -0.00384
Ag2 -0.00160 0.00833 0.00584
Ag3 0.00494 -0.00181 0.00548
Ag4 0.00031 0.00165 -0.00242
Ag5 0.00066 -0.00085 0.00350
Ag6 0.00132 -0.00116 0.00784
Au1 0.00097 -0.00025 -0.00222
Au2 0.00206 -0.00094 -0.00277
Au3 0.00127 -0.00069 -0.00219
Tl1 0.00286 0.01013 0.00841
Tl2 -0.01783 -0.01408 0.04292
```

### The stretched cell

Its vectors, as rows in Å, are:

```
 7.4304  -0.0012   0.0125
-3.6449   8.3698   0.0291
-0.5099  -3.1952  12.5229
```

It returned this stress in GPa, positive in tension:

```
 0.9298   0.0021  -0.0005
 0.0021   0.9346   0.0013
-0.0005   0.0013   0.9291
```

So its pressure is -0.9317 GPa from the relaxed cell's 0.0005, at a volume +1.20% from it. The largest force left on an atom is 4.5 meV/Å. Its displaced cells returned these forces in eV/Å, with the shifts in Å:

```
at rest
F1 -0.00016 -0.00021 0.00100
F2 0.00038 -0.00093 0.00246
F3 -0.00152 -0.00003 0.00074
F4 0.00126 -0.00063 -0.00072
F5 0.00008 -0.00013 -0.00040
F6 0.00014 -0.00068 0.00004
F7 -0.00217 0.00066 0.00016
F8 0.00158 -0.00013 -0.00093
F9 0.00005 -0.00056 -0.00097
F10 0.00044 -0.00029 -0.00134
F11 0.00013 0.00005 0.00058
F12 0.00059 -0.00052 -0.00040
F13 -0.00001 0.00060 0.00101
F14 -0.00058 0.00053 0.00199
F15 -0.00052 0.00037 0.00180
F16 0.00122 -0.00089 0.00016
F17 -0.00059 0.00055 -0.00024
F18 -0.00009 -0.00006 0.00004
F19 -0.00167 0.00098 0.00022
F20 0.00208 -0.00016 -0.00069
F21 0.00012 0.00041 -0.00125
F22 0.00019 -0.00027 -0.00120
F23 0.00017 0.00025 0.00034
F24 -0.00033 -0.00013 -0.00002
F25 -0.00015 0.00008 0.00006
F26 -0.00012 0.00032 0.00357
F27 -0.00191 -0.00022 0.00132
F28 0.00129 -0.00016 -0.00015
F29 0.00026 0.00023 -0.00003
F30 -0.00091 0.00074 0.00011
F31 -0.00112 0.00038 0.00017
F32 0.00087 -0.00088 -0.00079
F33 0.00085 0.00020 -0.00256
F34 0.00030 -0.00036 -0.00108
F35 0.00008 -0.00034 0.00094
F36 0.00031 0.00021 -0.00039
K1 -0.00011 -0.00009 0.00011
Zn1 -0.00034 0.00038 0.00084
Zn2 0.00015 0.00044 -0.00037
Zn3 0.00004 0.00012 0.00044
Zn4 -0.00051 -0.00025 0.00041
Zn5 0.00042 0.00011 0.00076
Zn6 0.00018 -0.00031 -0.00215
Zn7 -0.00034 -0.00007 -0.00087
Zn8 0.00044 0.00145 0.00181
Zn9 -0.00001 -0.00079 0.00123
Zn10 0.00044 0.00021 -0.00227
Zn11 -0.00025 -0.00044 0.00101
Zn12 0.00034 -0.00091 0.00163
Ag1 -0.00013 -0.00111 -0.00056
Ag2 -0.00275 0.00167 -0.00313
Ag3 0.00168 -0.00037 -0.00127
Ag4 0.00033 0.00110 0.00092
Ag5 0.00007 -0.00018 -0.00101
Ag6 -0.00086 0.00005 0.00036
Au1 -0.00005 0.00009 0.00012
Au2 0.00035 -0.00007 -0.00037
Au3 0.00013 -0.00019 0.00013
Tl1 0.00179 0.00262 -0.00059
Tl2 -0.00153 -0.00246 -0.00076

F1 moved by 0.01500 0.00000 0.00003
F1 -0.04496 -0.01764 0.00212
F2 0.00042 -0.00090 0.00220
F3 -0.00155 0.00004 0.00074
F4 0.00567 -0.00153 -0.00172
F5 0.00055 -0.00392 -0.00174
F6 0.00022 -0.00069 -0.00003
F7 -0.00650 0.00125 0.00154
F8 0.00224 -0.00031 -0.00085
F9 -0.00598 -0.00531 -0.00585
F10 0.00072 -0.00097 -0.00255
F11 0.00019 0.00006 0.00058
F12 0.01350 0.00012 0.00643
F13 0.00189 0.00790 0.00293
F14 -0.00056 0.00046 0.00187
F15 -0.00073 0.00034 0.00160
F16 0.00982 -0.00603 -0.00207
F17 0.01335 -0.00011 -0.00353
F18 -0.00034 -0.00029 0.00029
F19 -0.00211 0.00128 0.00041
F20 0.00262 -0.00033 -0.00058
F21 0.00009 0.00108 -0.00170
F22 0.00016 -0.00058 -0.00140
F23 0.00001 0.00025 0.00019
F24 -0.00291 -0.00367 0.00245
F25 0.00181 0.00759 0.00006
F26 -0.00002 0.00031 0.00357
F27 -0.00196 -0.00014 0.00124
F28 0.00146 -0.00054 -0.00017
F29 0.00047 0.00044 0.00019
F30 -0.00079 0.00097 0.00033
F31 -0.00191 0.00120 -0.00031
F32 0.00093 -0.00108 -0.00080
F33 0.00041 0.00045 -0.00179
F34 0.00170 -0.00062 -0.00081
F35 -0.00009 -0.00022 0.00088
F36 0.00081 0.00071 -0.00035
K1 0.00151 -0.00070 -0.00121
Zn1 -0.00603 0.00205 0.00196
Zn2 0.00016 0.00024 -0.00036
Zn3 0.00906 0.01026 0.00622
Zn4 -0.00041 0.00010 0.00089
Zn5 -0.00608 0.00284 -0.00173
Zn6 0.00047 -0.00026 -0.00166
Zn7 0.01295 0.00950 -0.00914
Zn8 0.00019 0.00179 0.00173
Zn9 -0.00037 0.00062 0.00126
Zn10 0.00084 0.00003 -0.00264
Zn11 -0.00155 -0.00398 0.00050
Zn12 -0.00033 -0.00124 0.00206
Ag1 -0.00099 -0.00190 -0.00036
Ag2 -0.00258 0.00160 -0.00305
Ag3 0.00144 -0.00035 -0.00074
Ag4 0.00091 0.00089 0.00198
Ag5 -0.00004 -0.00030 -0.00099
Ag6 -0.00080 0.00029 0.00054
Au1 0.00341 -0.00176 0.00235
Au2 -0.00170 0.00091 0.00104
Au3 0.00074 -0.00029 0.00018
Tl1 0.00176 0.00244 -0.00059
Tl2 -0.00118 -0.00237 -0.00162

F1 moved by -0.01500 0.00000 -0.00003
F1 0.04479 0.01768 -0.00044
F2 0.00034 -0.00096 0.00271
F3 -0.00149 -0.00009 0.00073
F4 -0.00318 0.00029 0.00031
F5 -0.00029 0.00368 0.00097
F6 0.00007 -0.00066 0.00010
F7 0.00219 0.00005 -0.00125
F8 0.00093 0.00006 -0.00100
F9 0.00615 0.00422 0.00368
F10 0.00016 0.00037 -0.00013
F11 0.00007 0.00003 0.00058
F12 -0.01216 -0.00106 -0.00703
F13 -0.00189 -0.00671 -0.00091
F14 -0.00060 0.00060 0.00210
F15 -0.00030 0.00040 0.00199
F16 -0.00715 0.00410 0.00232
F17 -0.01479 0.00117 0.00317
F18 0.00015 0.00017 -0.00021
F19 -0.00122 0.00068 0.00003
F20 0.00153 0.00000 -0.00077
F21 0.00016 -0.00024 -0.00081
F22 0.00023 0.00004 -0.00101
F23 0.00034 0.00025 0.00047
F24 0.00214 0.00344 -0.00249
F25 -0.00215 -0.00741 0.00011
F26 -0.00021 0.00034 0.00356
F27 -0.00185 -0.00030 0.00138
F28 0.00111 0.00022 -0.00011
F29 0.00004 0.00000 -0.00025
F30 -0.00102 0.00051 -0.00011
F31 -0.00033 -0.00044 0.00063
F32 0.00080 -0.00069 -0.00079
F33 0.00128 -0.00006 -0.00332
F34 -0.00111 -0.00010 -0.00134
F35 0.00025 -0.00045 0.00099
F36 -0.00019 -0.00028 -0.00043
K1 -0.00175 0.00056 0.00145
Zn1 0.00533 -0.00136 -0.00032
Zn2 0.00013 0.00065 -0.00036
Zn3 -0.00919 -0.01005 -0.00541
Zn4 -0.00061 -0.00059 -0.00005
Zn5 0.00697 -0.00256 0.00320
Zn6 -0.00011 -0.00035 -0.00261
Zn7 -0.01372 -0.01024 0.00793
Zn8 0.00070 0.00110 0.00191
Zn9 0.00036 -0.00221 0.00118
Zn10 0.00003 0.00039 -0.00188
Zn11 0.00106 0.00309 0.00150
Zn12 0.00101 -0.00059 0.00122
Ag1 0.00073 -0.00033 -0.00076
Ag2 -0.00291 0.00173 -0.00320
Ag3 0.00190 -0.00038 -0.00180
Ag4 -0.00014 0.00137 -0.00026
Ag5 0.00018 -0.00006 -0.00102
Ag6 -0.00094 -0.00018 0.00020
Au1 -0.00361 0.00203 -0.00222
Au2 0.00236 -0.00104 -0.00174
Au3 -0.00047 -0.00010 0.00006
Tl1 0.00183 0.00280 -0.00059
Tl2 -0.00186 -0.00255 0.00010

F1 moved by -0.00599 0.01375 0.00005
F1 0.00135 -0.08183 -0.01950
F2 0.00034 -0.00093 0.00253
F3 -0.00144 0.00000 0.00077
F4 -0.00023 -0.00037 -0.00023
F5 -0.01097 0.01050 0.00359
F6 0.00009 -0.00040 0.00007
F7 -0.00045 -0.00076 -0.00143
F8 0.00132 -0.00045 -0.00015
F9 -0.00177 -0.01221 0.00201
F10 0.00006 -0.00102 -0.00055
F11 0.00020 0.00029 0.00058
F12 0.00397 -0.00507 -0.00029
F13 0.00507 0.01081 0.00268
F14 -0.00061 0.00062 0.00214
F15 -0.00047 0.00032 0.00181
F16 -0.00505 0.00050 0.00335
F17 0.00171 -0.00312 -0.00032
F18 -0.00008 0.00012 -0.00027
F19 -0.00069 0.00098 0.00055
F20 0.00160 -0.00051 -0.00180
F21 0.00081 0.00096 -0.00243
F22 -0.00007 0.00095 -0.00032
F23 0.00027 0.00010 0.00012
F24 -0.01067 0.01273 -0.00802
F25 0.00625 0.01049 -0.00281
F26 -0.00012 0.00024 0.00324
F27 -0.00195 -0.00020 0.00105
F28 0.00013 0.00176 0.00030
F29 -0.00056 0.00214 0.00003
F30 -0.00098 0.00031 -0.00015
F31 -0.00118 0.00076 -0.00031
F32 0.00052 0.00042 -0.00116
F33 0.00125 0.00060 -0.00177
F34 -0.00036 0.00004 -0.00197
F35 0.00023 -0.00058 0.00107
F36 -0.00038 0.00214 -0.00012
K1 -0.00133 0.00658 0.00420
Zn1 0.00283 0.00236 -0.00058
Zn2 -0.00005 0.00051 -0.00085
Zn3 0.00654 0.03551 0.02415
Zn4 -0.00024 -0.00042 -0.00031
Zn5 0.00578 0.00176 0.00297
Zn6 0.00010 -0.00056 -0.00169
Zn7 0.00186 0.01649 -0.00544
Zn8 0.00041 0.00070 0.00204
Zn9 0.00231 -0.00949 0.00089
Zn10 0.00023 0.00063 -0.00146
Zn11 -0.00221 -0.00640 0.00113
Zn12 0.00072 -0.00023 0.00197
Ag1 -0.00069 -0.00307 -0.00041
Ag2 -0.00288 0.00178 -0.00234
Ag3 0.00180 0.00007 -0.00099
Ag4 0.00044 0.00371 0.00078
Ag5 0.00010 -0.00052 -0.00077
Ag6 -0.00080 -0.00006 -0.00019
Au1 -0.00421 0.00136 -0.00185
Au2 0.00117 -0.00056 -0.00206
Au3 0.00102 -0.00061 0.00007
Tl1 0.00174 0.00213 -0.00061
Tl2 -0.00174 -0.00202 -0.00101

F1 moved by 0.00599 -0.01375 -0.00005
F1 -0.00212 0.08080 0.01948
F2 0.00042 -0.00093 0.00239
F3 -0.00160 -0.00005 0.00070
F4 0.00271 -0.00090 -0.00119
F5 0.01090 -0.01052 -0.00425
F6 0.00020 -0.00096 0.00000
F7 -0.00386 0.00208 0.00176
F8 0.00184 0.00019 -0.00171
F9 0.00189 0.01103 -0.00416
F10 0.00083 0.00046 -0.00212
F11 0.00006 -0.00020 0.00058
F12 -0.00288 0.00403 -0.00054
F13 -0.00516 -0.00968 -0.00066
F14 -0.00054 0.00043 0.00183
F15 -0.00056 0.00042 0.00179
F16 0.00761 -0.00228 -0.00308
F17 -0.00281 0.00421 -0.00017
F18 -0.00011 -0.00025 0.00035
F19 -0.00267 0.00097 -0.00011
F20 0.00257 0.00020 0.00043
F21 -0.00058 -0.00011 -0.00007
F22 0.00046 -0.00151 -0.00211
F23 0.00008 0.00040 0.00055
F24 0.01017 -0.01327 0.00823
F25 -0.00644 -0.01022 0.00289
F26 -0.00011 0.00040 0.00390
F27 -0.00186 -0.00024 0.00157
F28 0.00246 -0.00209 -0.00062
F29 0.00110 -0.00167 -0.00009
F30 -0.00083 0.00117 0.00037
F31 -0.00106 0.00000 0.00064
F32 0.00122 -0.00219 -0.00039
F33 0.00044 -0.00026 -0.00336
F34 0.00096 -0.00076 -0.00018
F35 -0.00007 -0.00008 0.00080
F36 0.00097 -0.00174 -0.00065
K1 0.00118 -0.00715 -0.00445
Zn1 -0.00346 -0.00155 0.00224
Zn2 0.00034 0.00038 0.00012
Zn3 -0.00553 -0.03370 -0.02140
Zn4 -0.00079 -0.00007 0.00115
Zn5 -0.00498 -0.00161 -0.00147
Zn6 0.00026 -0.00005 -0.00259
Zn7 -0.00308 -0.01708 0.00434
Zn8 0.00048 0.00221 0.00159
Zn9 -0.00233 0.00790 0.00155
Zn10 0.00064 -0.00021 -0.00308
Zn11 0.00172 0.00552 0.00085
Zn12 -0.00004 -0.00160 0.00130
Ag1 0.00043 0.00087 -0.00070
Ag2 -0.00262 0.00155 -0.00393
Ag3 0.00155 -0.00081 -0.00154
Ag4 0.00021 -0.00153 0.00108
Ag5 0.00003 0.00015 -0.00125
Ag6 -0.00093 0.00017 0.00092
Au1 0.00402 -0.00118 0.00202
Au2 -0.00047 0.00043 0.00133
Au3 -0.00077 0.00024 0.00020
Tl1 0.00185 0.00312 -0.00058
Tl2 -0.00132 -0.00290 -0.00050

F1 moved by -0.00059 -0.00371 0.01452
F1 0.00809 0.00553 -0.10128
F2 0.00042 -0.00085 0.00472
F3 -0.00138 0.00036 0.00268
F4 0.00228 -0.00190 -0.00516
F5 -0.00347 0.00382 -0.00235
F6 0.00000 -0.00055 0.00124
F7 -0.00060 0.00086 0.00712
F8 0.00106 0.00077 -0.00041
F9 -0.00198 0.00433 0.03280
F10 -0.00038 0.00104 0.00155
F11 0.00016 -0.00004 0.00228
F12 0.00838 0.00081 -0.00011
F13 -0.00237 -0.00611 -0.00474
F14 -0.00053 0.00068 0.00424
F15 -0.00032 0.00019 0.00483
F16 -0.00167 0.00213 -0.00452
F17 -0.01125 0.00193 -0.00110
F18 -0.00014 -0.00081 0.00166
F19 -0.00162 0.00141 0.00121
F20 0.00225 -0.00052 0.00059
F21 -0.00063 -0.00122 -0.00137
F22 0.00010 0.00026 0.00053
F23 -0.00010 -0.00021 0.00240
F24 0.01073 -0.01220 0.00251
F25 0.00016 -0.00273 -0.00614
F26 -0.00012 0.00002 0.00596
F27 -0.00190 -0.00051 0.00361
F28 0.00211 -0.00060 -0.00380
F29 0.00117 -0.00053 -0.00159
F30 -0.00059 0.00129 0.00165
F31 -0.00092 -0.00099 0.00183
F32 0.00097 -0.00125 0.00014
F33 0.00140 0.00108 -0.00376
F34 0.00071 -0.00115 0.00145
F35 0.00011 0.00028 0.00263
F36 -0.00024 -0.00018 -0.00130
K1 -0.00145 0.00297 0.00621
Zn1 0.00055 -0.00258 0.00586
Zn2 -0.00007 -0.00019 -0.00360
Zn3 0.00515 0.02033 0.03204
Zn4 -0.00033 -0.00111 -0.00319
Zn5 -0.00143 0.00126 0.00535
Zn6 0.00027 0.00038 -0.00640
Zn7 -0.01549 -0.02362 0.03183
Zn8 0.00032 0.00216 -0.00190
Zn9 -0.00068 0.00175 0.00447
Zn10 0.00013 0.00036 -0.00837
Zn11 0.00062 0.00208 0.00408
Zn12 0.00056 -0.00086 -0.00264
Ag1 0.00002 0.00037 0.00061
Ag2 -0.00298 0.00233 -0.00549
Ag3 0.00273 0.00030 -0.00376
Ag4 0.00166 0.00194 0.00176
Ag5 -0.00003 0.00011 -0.00227
Ag6 -0.00064 -0.00130 -0.00173
Au1 0.00172 -0.00023 0.00175
Au2 0.00096 -0.00041 0.00013
Au3 -0.00078 0.00015 0.00133
Tl1 0.00210 0.00249 -0.00219
Tl2 -0.00274 -0.00313 -0.00388

F1 moved by 0.00059 0.00371 -0.01452
F1 -0.00703 -0.00432 0.10017
F2 0.00034 -0.00101 0.00019
F3 -0.00166 -0.00041 -0.00121
F4 0.00022 0.00064 0.00376
F5 0.00373 -0.00416 0.00151
F6 0.00028 -0.00080 -0.00117
F7 -0.00382 0.00046 -0.00702
F8 0.00209 -0.00102 -0.00149
F9 0.00200 -0.00522 -0.03374
F10 0.00127 -0.00165 -0.00425
F11 0.00011 0.00013 -0.00113
F12 -0.00725 -0.00182 -0.00074
F13 0.00235 0.00734 0.00676
F14 -0.00063 0.00038 -0.00027
F15 -0.00071 0.00054 -0.00122
F16 0.00409 -0.00393 0.00492
F17 0.01000 -0.00080 0.00059
F18 -0.00005 0.00069 -0.00158
F19 -0.00172 0.00055 -0.00076
F20 0.00191 0.00021 -0.00198
F21 0.00088 0.00210 -0.00120
F22 0.00029 -0.00081 -0.00294
F23 0.00046 0.00072 -0.00174
F24 -0.01125 0.01178 -0.00253
F25 -0.00052 0.00284 0.00640
F26 -0.00011 0.00062 0.00117
F27 -0.00191 0.00007 -0.00099
F28 0.00046 0.00028 0.00352
F29 -0.00064 0.00098 0.00152
F30 -0.00123 0.00019 -0.00143
F31 -0.00134 0.00179 -0.00151
F32 0.00077 -0.00052 -0.00173
F33 0.00029 -0.00070 -0.00139
F34 -0.00011 0.00043 -0.00359
F35 0.00005 -0.00096 -0.00077
F36 0.00086 0.00059 0.00052
K1 0.00129 -0.00338 -0.00617
Zn1 -0.00125 0.00335 -0.00419
Zn2 0.00037 0.00108 0.00287
Zn3 -0.00470 -0.01881 -0.03067
Zn4 -0.00070 0.00062 0.00403
Zn5 0.00230 -0.00108 -0.00381
Zn6 0.00009 -0.00100 0.00211
Zn7 0.01299 0.02067 -0.03129
Zn8 0.00058 0.00073 0.00553
Zn9 0.00065 -0.00330 -0.00201
Zn10 0.00075 0.00006 0.00388
Zn11 -0.00111 -0.00296 -0.00205
Zn12 0.00011 -0.00097 0.00592
Ag1 -0.00028 -0.00260 -0.00175
Ag2 -0.00252 0.00101 -0.00076
Ag3 0.00065 -0.00103 0.00122
Ag4 -0.00081 0.00037 -0.00016
Ag5 0.00017 -0.00048 0.00026
Ag6 -0.00108 0.00139 0.00246
Au1 -0.00189 0.00044 -0.00154
Au2 -0.00026 0.00027 -0.00088
Au3 0.00106 -0.00054 -0.00109
Tl1 0.00149 0.00276 0.00103
Tl2 -0.00035 -0.00180 0.00238

F2 moved by 0.01500 0.00000 0.00003
F1 -0.00012 -0.00024 0.00104
F2 -0.04192 -0.01865 0.00751
F3 0.00576 -0.00379 -0.00034
F4 0.00118 -0.00056 -0.00049
F5 0.00000 -0.00017 -0.00040
F6 -0.00119 -0.00385 0.00182
F7 -0.00161 0.00052 0.00005
F8 0.00087 0.00066 -0.00081
F9 0.00020 -0.00072 -0.00095
F10 -0.00565 -0.00499 -0.00428
F11 0.00043 0.00012 0.00069
F12 0.00060 -0.00030 -0.00043
F13 0.00003 0.00054 0.00112
F14 0.00082 0.00679 0.00354
F15 0.00000 -0.00048 0.00173
F16 0.00115 -0.00087 0.00016
F17 -0.00047 0.00061 -0.00022
F18 0.00037 0.00040 0.00000
F19 -0.00121 0.00086 0.00015
F20 0.00140 0.00100 -0.00150
F21 0.00091 -0.00040 -0.00092
F22 0.00015 0.00034 -0.00165
F23 0.00015 -0.00463 -0.00231
F24 -0.00056 -0.00010 -0.00004
F25 -0.00012 0.00012 0.00018
F26 0.00131 0.00762 0.00221
F27 0.00073 -0.00045 0.00134
F28 0.00118 -0.00014 -0.00005
F29 0.00036 0.00016 -0.00017
F30 0.01147 0.00079 0.00530
F31 -0.00107 0.00021 0.00010
F32 -0.00176 -0.00058 -0.00224
F33 0.00243 0.00032 -0.00235
F34 -0.00004 0.00004 -0.00037
F35 0.01456 -0.00022 -0.00304
F36 -0.00025 0.00023 0.00092
K1 -0.00019 -0.00006 0.00053
Zn1 -0.00011 -0.00010 0.00043
Zn2 -0.00651 0.00293 -0.00256
Zn3 -0.00006 0.00003 0.00038
Zn4 0.01168 0.00940 -0.00752
Zn5 0.00054 -0.00009 0.00116
Zn6 -0.00030 0.00139 -0.00193
Zn7 -0.00033 0.00010 -0.00104
Zn8 -0.00073 -0.00175 0.00156
Zn9 0.00066 -0.00056 0.00158
Zn10 -0.00553 0.00199 -0.00093
Zn11 -0.00105 -0.00010 0.00055
Zn12 0.01060 0.00571 0.00674
Ag1 -0.00021 -0.00126 -0.00067
Ag2 -0.00144 0.00043 -0.00287
Ag3 0.00118 -0.00088 -0.00119
Ag4 0.00045 0.00123 0.00086
Ag5 0.00041 -0.00015 0.00075
Ag6 0.00025 0.00068 0.00095
Au1 -0.00022 0.00008 -0.00010
Au2 0.00035 0.00002 -0.00055
Au3 0.00021 -0.00023 0.00009
Tl1 0.00229 0.00345 -0.00123
Tl2 -0.00200 -0.00244 -0.00030

F2 moved by -0.01500 0.00000 -0.00003
F1 -0.00020 -0.00019 0.00095
F2 0.04271 0.01703 -0.00298
F3 -0.00865 0.00359 0.00179
F4 0.00133 -0.00071 -0.00095
F5 0.00015 -0.00008 -0.00041
F6 0.00137 0.00251 -0.00174
F7 -0.00272 0.00081 0.00029
F8 0.00230 -0.00092 -0.00105
F9 -0.00010 -0.00039 -0.00099
F10 0.00659 0.00441 0.00135
F11 -0.00017 -0.00005 0.00048
F12 0.00058 -0.00074 -0.00038
F13 -0.00006 0.00067 0.00088
F14 -0.00194 -0.00573 0.00046
F15 -0.00104 0.00122 0.00189
F16 0.00129 -0.00091 0.00014
F17 -0.00072 0.00050 -0.00028
F18 -0.00055 -0.00051 0.00010
F19 -0.00214 0.00109 0.00031
F20 0.00275 -0.00130 0.00011
F21 -0.00068 0.00125 -0.00159
F22 0.00026 -0.00088 -0.00076
F23 0.00030 0.00516 0.00303
F24 -0.00011 -0.00015 -0.00001
F25 -0.00017 0.00004 -0.00008
F26 -0.00157 -0.00696 0.00497
F27 -0.00452 0.00003 0.00130
F28 0.00141 -0.00018 -0.00027
F29 0.00016 0.00030 0.00010
F30 -0.01313 0.00077 -0.00491
F31 -0.00117 0.00055 0.00023
F32 0.00348 -0.00120 0.00069
F33 -0.00076 0.00006 -0.00280
F34 0.00063 -0.00078 -0.00178
F35 -0.01468 -0.00053 0.00509
F36 0.00087 0.00018 -0.00173
K1 -0.00004 -0.00013 -0.00030
Zn1 -0.00057 0.00087 0.00126
Zn2 0.00683 -0.00197 0.00176
Zn3 0.00015 0.00022 0.00053
Zn4 -0.01267 -0.01031 0.00868
Zn5 0.00031 0.00031 0.00038
Zn6 0.00066 -0.00200 -0.00238
Zn7 -0.00036 -0.00025 -0.00068
Zn8 0.00162 0.00464 0.00205
Zn9 -0.00068 -0.00103 0.00089
Zn10 0.00638 -0.00163 -0.00364
Zn11 0.00056 -0.00079 0.00150
Zn12 -0.01002 -0.00733 -0.00336
Ag1 -0.00006 -0.00096 -0.00044
Ag2 -0.00405 0.00295 -0.00343
Ag3 0.00218 0.00013 -0.00136
Ag4 0.00021 0.00098 0.00100
Ag5 -0.00018 -0.00018 -0.00283
Ag6 -0.00197 -0.00058 -0.00023
Au1 0.00012 0.00011 0.00035
Au2 0.00036 -0.00016 -0.00017
Au3 0.00005 -0.00016 0.00017
Tl1 0.00116 0.00177 -0.00001
Tl2 -0.00106 -0.00246 -0.00123

F2 moved by -0.00599 0.01375 0.00005
F1 -0.00015 -0.00019 0.00107
F2 0.00092 -0.06156 -0.00506
F3 -0.00814 0.00021 0.00208
F4 0.00133 -0.00063 -0.00066
F5 0.00012 -0.00023 -0.00023
F6 -0.00900 0.00967 -0.00569
F7 -0.00259 0.00051 0.00105
F8 0.00326 0.00023 0.00010
F9 -0.00021 0.00034 -0.00080
F10 -0.00138 -0.01187 0.00049
F11 -0.00050 0.00210 0.00077
F12 0.00065 -0.00027 -0.00045
F13 -0.00005 0.00056 0.00080
F14 0.00518 0.01055 0.00405
F15 -0.00202 0.00374 0.00149
F16 0.00127 -0.00094 0.00003
F17 -0.00049 0.00077 -0.00029
F18 -0.00087 0.00179 0.00028
F19 -0.00177 0.00074 -0.00060
F20 0.00282 0.00067 -0.00182
F21 0.00005 0.00016 -0.00152
F22 0.00085 0.00037 -0.00225
F23 -0.01140 0.01337 0.00665
F24 -0.00037 -0.00026 -0.00032
F25 -0.00024 0.00014 0.00017
F26 0.00585 0.01021 0.00187
F27 -0.00387 -0.00110 0.00077
F28 0.00133 -0.00019 -0.00035
F29 0.00031 0.00003 -0.00016
F30 0.00160 -0.00325 0.00003
F31 -0.00152 0.00136 0.00044
F32 0.00211 -0.00466 -0.00112
F33 0.00007 -0.00002 -0.00213
F34 0.00073 0.00039 0.00019
F35 0.00209 -0.00456 0.00131
F36 0.00036 0.00008 -0.00054
K1 -0.00015 0.00021 0.00048
Zn1 -0.00064 0.00030 0.00032
Zn2 0.00494 0.00170 0.00181
Zn3 0.00034 -0.00018 0.00003
Zn4 0.00140 0.01777 -0.00741
Zn5 0.00027 -0.00004 0.00158
Zn6 0.00262 -0.00905 -0.00281
Zn7 -0.00017 -0.00035 -0.00054
Zn8 -0.00158 -0.00453 0.00182
Zn9 -0.00011 -0.00035 0.00144
Zn10 0.00457 0.00232 -0.00386
Zn11 -0.00014 -0.00013 0.00113
Zn12 0.00422 0.02158 0.01478
Ag1 -0.00020 -0.00155 -0.00050
Ag2 -0.00281 0.00374 -0.00157
Ag3 0.00147 -0.00196 -0.00108
Ag4 0.00038 0.00115 0.00030
Ag5 0.00014 0.00174 -0.00117
Ag6 -0.00069 0.00030 -0.00172
Au1 0.00010 0.00000 -0.00021
Au2 0.00010 0.00018 0.00005
Au3 0.00034 -0.00038 0.00036
Tl1 0.00057 0.00438 -0.00162
Tl2 -0.00132 -0.00511 -0.00124

F2 moved by 0.00599 -0.01375 -0.00005
F1 -0.00017 -0.00023 0.00092
F2 -0.00018 0.05936 0.00817
F3 0.00526 -0.00023 -0.00061
F4 0.00118 -0.00064 -0.00078
F5 0.00004 -0.00002 -0.00057
F6 0.00942 -0.01121 0.00595
F7 -0.00175 0.00080 -0.00072
F8 -0.00012 -0.00049 -0.00200
F9 0.00030 -0.00146 -0.00115
F10 0.00229 0.01124 -0.00342
F11 0.00078 -0.00200 0.00041
F12 0.00052 -0.00077 -0.00036
F13 0.00002 0.00064 0.00121
F14 -0.00642 -0.00958 -0.00006
F15 0.00099 -0.00300 0.00210
F16 0.00117 -0.00084 0.00027
F17 -0.00070 0.00033 -0.00020
F18 0.00065 -0.00192 -0.00018
F19 -0.00157 0.00123 0.00105
F20 0.00136 -0.00099 0.00043
F21 0.00017 0.00065 -0.00097
F22 -0.00046 -0.00088 -0.00016
F23 0.01149 -0.01253 -0.00572
F24 -0.00029 0.00001 0.00026
F25 -0.00005 0.00002 -0.00005
F26 -0.00599 -0.00948 0.00528
F27 0.00001 0.00064 0.00188
F28 0.00125 -0.00014 0.00004
F29 0.00022 0.00043 0.00010
F30 -0.00351 0.00474 0.00017
F31 -0.00072 -0.00060 -0.00007
F32 -0.00035 0.00288 -0.00045
F33 0.00164 0.00043 -0.00299
F34 -0.00013 -0.00115 -0.00234
F35 -0.00182 0.00388 0.00056
F36 0.00025 0.00034 -0.00023
K1 -0.00007 -0.00040 -0.00024
Zn1 -0.00003 0.00045 0.00138
Zn2 -0.00470 -0.00088 -0.00258
Zn3 -0.00025 0.00042 0.00087
Zn4 -0.00306 -0.01897 0.00909
Zn5 0.00058 0.00026 -0.00003
Zn6 -0.00226 0.00842 -0.00151
Zn7 -0.00051 0.00021 -0.00118
Zn8 0.00247 0.00743 0.00176
Zn9 0.00010 -0.00123 0.00103
Zn10 -0.00364 -0.00182 -0.00071
Zn11 -0.00035 -0.00075 0.00089
Zn12 -0.00290 -0.02253 -0.01042
Ag1 -0.00007 -0.00066 -0.00062
Ag2 -0.00278 -0.00017 -0.00484
Ag3 0.00189 0.00124 -0.00145
Ag4 0.00028 0.00106 0.00155
Ag5 -0.00001 -0.00210 -0.00086
Ag6 -0.00102 -0.00032 0.00236
Au1 -0.00020 0.00020 0.00046
Au2 0.00060 -0.00033 -0.00078
Au3 -0.00007 -0.00001 -0.00011
Tl1 0.00302 0.00085 0.00042
Tl2 -0.00176 0.00018 -0.00027

F2 moved by -0.00059 -0.00371 0.01452
F1 -0.00042 -0.00025 0.00322
F2 0.01231 0.01449 -0.09171
F3 -0.00330 0.00240 -0.00585
F4 0.00117 -0.00036 0.00121
F5 -0.00004 0.00066 0.00122
F6 0.01029 -0.01090 0.00175
F7 -0.00317 0.00138 0.00101
F8 0.00194 0.00124 0.00021
F9 0.00010 -0.00051 0.00032
F10 -0.00256 0.00580 0.03245
F11 0.00074 -0.00058 -0.00132
F12 0.00062 -0.00050 0.00078
F13 0.00003 0.00039 0.00337
F14 -0.00328 -0.00610 -0.00452
F15 -0.00003 0.00005 -0.00161
F16 0.00105 -0.00097 0.00285
F17 -0.00066 0.00051 0.00111
F18 -0.00037 -0.00042 -0.00094
F19 -0.00159 0.00067 0.00124
F20 0.00135 -0.00228 0.00169
F21 -0.00009 -0.00048 0.00066
F22 -0.00043 -0.00201 -0.00130
F23 -0.00360 0.00475 -0.00369
F24 -0.00009 -0.00099 0.00166
F25 -0.00029 0.00035 0.00239
F26 -0.00085 -0.00067 -0.00238
F27 -0.00156 -0.00056 -0.00291
F28 0.00092 -0.00007 0.00202
F29 -0.00030 -0.00020 0.00181
F30 0.00643 0.00156 -0.00009
F31 -0.00112 0.00027 0.00076
F32 0.00241 0.00020 0.01010
F33 0.00115 0.00115 -0.00001
F34 0.00101 0.00085 -0.00203
F35 -0.01161 0.00090 -0.00044
F36 0.00069 0.00065 0.00166
K1 0.00087 0.00049 -0.00248
Zn1 -0.00050 -0.00038 -0.00262
Zn2 -0.00141 0.00204 0.00468
Zn3 0.00024 -0.00068 -0.00293
Zn4 -0.01235 -0.02383 0.03284
Zn5 0.00064 0.00094 -0.00372
Zn6 -0.00063 0.00222 0.00166
Zn7 -0.00059 0.00051 -0.00416
Zn8 0.00128 0.00360 0.00473
Zn9 -0.00022 -0.00077 -0.00519
Zn10 0.00084 -0.00303 0.00246
Zn11 -0.00019 -0.00016 -0.00301
Zn12 0.00554 0.00986 0.02798
Ag1 -0.00011 -0.00099 -0.00204
Ag2 -0.00389 0.00220 -0.00109
Ag3 0.00189 0.00035 -0.00024
Ag4 0.00063 -0.00075 -0.00187
Ag5 0.00043 0.00012 0.00010
Ag6 -0.00071 -0.00172 0.00198
Au1 0.00075 -0.00031 -0.00118
Au2 0.00004 -0.00001 -0.00244
Au3 0.00069 -0.00029 -0.00118
Tl1 0.00096 0.00204 0.00223
Tl2 -0.00103 -0.00188 0.00078

F2 moved by 0.00059 0.00371 -0.01452
F1 0.00010 -0.00017 -0.00122
F2 -0.01035 -0.01463 0.09345
F3 0.00022 -0.00246 0.00738
F4 0.00135 -0.00091 -0.00266
F5 0.00020 -0.00094 -0.00203
F6 -0.00987 0.00940 -0.00165
F7 -0.00119 -0.00006 -0.00070
F8 0.00121 -0.00150 -0.00207
F9 -0.00001 -0.00060 -0.00225
F10 0.00335 -0.00614 -0.03411
F11 -0.00046 0.00066 0.00248
F12 0.00055 -0.00053 -0.00158
F13 -0.00006 0.00082 -0.00136
F14 0.00213 0.00716 0.00849
F15 -0.00101 0.00069 0.00523
F16 0.00140 -0.00081 -0.00253
F17 -0.00052 0.00060 -0.00159
F18 0.00018 0.00029 0.00103
F19 -0.00175 0.00129 -0.00081
F20 0.00282 0.00200 -0.00307
F21 0.00032 0.00131 -0.00315
F22 0.00085 0.00150 -0.00118
F23 0.00404 -0.00435 0.00434
F24 -0.00058 0.00075 -0.00172
F25 0.00000 -0.00018 -0.00228
F26 0.00058 0.00124 0.00962
F27 -0.00226 0.00012 0.00557
F28 0.00167 -0.00026 -0.00233
F29 0.00084 0.00066 -0.00188
F30 -0.00828 -0.00005 0.00027
F31 -0.00112 0.00049 -0.00044
F32 -0.00070 -0.00201 -0.01212
F33 0.00055 -0.00077 -0.00511
F34 -0.00041 -0.00159 -0.00016
F35 0.01169 -0.00154 0.00229
F36 -0.00009 -0.00024 -0.00243
K1 -0.00107 -0.00067 0.00271
Zn1 -0.00017 0.00114 0.00431
Zn2 0.00171 -0.00120 -0.00540
Zn3 -0.00015 0.00092 0.00382
Zn4 0.00975 0.02040 -0.02966
Zn5 0.00020 -0.00073 0.00525
Zn6 0.00098 -0.00278 -0.00595
Zn7 -0.00009 -0.00067 0.00242
Zn8 -0.00039 -0.00069 -0.00109
Zn9 0.00021 -0.00081 0.00771
Zn10 0.00001 0.00346 -0.00700
Zn11 -0.00030 -0.00072 0.00504
Zn12 -0.00446 -0.01060 -0.02411
Ag1 -0.00015 -0.00123 0.00094
Ag2 -0.00167 0.00131 -0.00531
Ag3 0.00146 -0.00109 -0.00232
Ag4 0.00004 0.00292 0.00370
Ag5 -0.00019 -0.00043 -0.00222
Ag6 -0.00101 0.00177 -0.00131
Au1 -0.00085 0.00050 0.00144
Au2 0.00064 -0.00012 0.00170
Au3 -0.00043 -0.00009 0.00144
Tl1 0.00261 0.00320 -0.00350
Tl2 -0.00204 -0.00306 -0.00232

F3 moved by 0.01500 0.00000 0.00003
F1 -0.00019 -0.00013 0.00116
F2 0.00753 -0.00503 -0.00008
F3 -0.04727 0.00127 -0.01899
F4 0.00131 -0.00067 -0.00086
F5 0.00057 -0.00016 -0.00006
F6 0.00279 0.00274 -0.00660
F7 -0.00231 0.00097 0.00063
F8 0.00105 -0.00208 -0.00180
F9 -0.00072 0.00082 -0.00018
F10 0.00109 -0.00031 -0.00183
F11 -0.00024 -0.00599 0.00293
F12 0.00039 -0.00028 -0.00107
F13 -0.00006 0.00063 0.00089
F14 0.00188 0.00089 0.00083
F15 -0.00293 0.00729 0.00032
F16 0.00127 -0.00092 0.00004
F17 -0.00040 0.00059 -0.00033
F18 0.00026 0.00054 -0.00012
F19 -0.00229 0.00098 0.00031
F20 0.00343 -0.00204 -0.00166
F21 -0.00085 0.00095 -0.00180
F22 0.00080 -0.00052 -0.00124
F23 0.00052 0.00052 0.00017
F24 -0.00036 -0.00023 -0.00011
F25 -0.00033 0.00010 0.00036
F26 0.00031 -0.00086 0.00357
F27 -0.00383 0.00117 0.00045
F28 0.00140 -0.00019 -0.00024
F29 0.00037 -0.00009 -0.00001
F30 -0.00376 0.00072 -0.00078
F31 -0.00135 0.00052 -0.00001
F32 0.01020 -0.00308 0.00024
F33 -0.00150 -0.00022 -0.00021
F34 0.00034 -0.00061 -0.00101
F35 0.00973 0.00383 0.00661
F36 0.00039 0.00001 -0.00198
K1 -0.00024 -0.00007 -0.00010
Zn1 -0.00103 0.00057 0.00117
Zn2 0.00742 -0.00008 0.01083
Zn3 0.00067 -0.00062 -0.00067
Zn4 -0.00648 0.00087 0.00227
Zn5 0.00029 0.00041 0.00138
Zn6 0.00241 -0.00228 -0.00045
Zn7 -0.00047 -0.00063 -0.00096
Zn8 -0.00111 0.00187 0.00206
Zn9 -0.00092 -0.00057 0.00108
Zn10 0.00114 -0.00304 -0.00316
Zn11 0.00084 0.00013 0.00073
Zn12 0.00036 0.00094 0.00332
Ag1 -0.00009 -0.00104 -0.00062
Ag2 -0.00310 0.00139 -0.00406
Ag3 0.00064 -0.00107 -0.00192
Ag4 0.00034 0.00107 0.00093
Ag5 0.00054 -0.00777 0.00209
Ag6 0.01652 0.00859 0.00938
Au1 0.00005 0.00005 0.00006
Au2 0.00054 -0.00013 -0.00036
Au3 0.00006 -0.00021 0.00028
Tl1 0.00441 0.00566 0.00025
Tl2 0.00000 -0.00514 -0.00107

F3 moved by -0.01500 0.00000 -0.00003
F1 -0.00013 -0.00029 0.00083
F2 -0.00688 0.00329 0.00511
F3 0.04519 -0.00091 0.02172
F4 0.00120 -0.00061 -0.00059
F5 -0.00041 -0.00010 -0.00075
F6 -0.00238 -0.00409 0.00677
F7 -0.00204 0.00035 -0.00030
F8 0.00217 0.00183 -0.00002
F9 0.00081 -0.00194 -0.00177
F10 -0.00020 -0.00027 -0.00083
F11 0.00042 0.00618 -0.00177
F12 0.00079 -0.00075 0.00028
F13 0.00003 0.00057 0.00111
F14 -0.00307 0.00013 0.00319
F15 0.00194 -0.00663 0.00335
F16 0.00118 -0.00086 0.00027
F17 -0.00079 0.00052 -0.00016
F18 -0.00046 -0.00068 0.00022
F19 -0.00105 0.00098 0.00012
F20 0.00074 0.00176 0.00028
F21 0.00105 -0.00011 -0.00070
F22 -0.00042 -0.00003 -0.00116
F23 -0.00017 0.00000 0.00052
F24 -0.00030 -0.00001 0.00005
F25 0.00004 0.00006 -0.00026
F26 -0.00053 0.00150 0.00358
F27 -0.00005 -0.00161 0.00219
F28 0.00119 -0.00014 -0.00008
F29 0.00016 0.00056 -0.00006
F30 0.00200 0.00059 0.00092
F31 -0.00090 0.00025 0.00033
F32 -0.00835 0.00138 -0.00188
F33 0.00322 0.00064 -0.00489
F34 0.00027 -0.00011 -0.00115
F35 -0.00952 -0.00445 -0.00455
F36 0.00022 0.00039 0.00117
K1 0.00003 -0.00011 0.00033
Zn1 0.00035 0.00020 0.00052
Zn2 -0.00734 0.00097 -0.01186
Zn3 -0.00059 0.00085 0.00157
Zn4 0.00545 -0.00133 -0.00150
Zn5 0.00055 -0.00020 0.00016
Zn6 -0.00208 0.00162 -0.00386
Zn7 -0.00020 0.00048 -0.00076
Zn8 0.00204 0.00103 0.00155
Zn9 0.00090 -0.00102 0.00144
Zn10 -0.00020 0.00348 -0.00140
Zn11 -0.00132 -0.00102 0.00130
Zn12 0.00024 -0.00277 -0.00009
Ag1 -0.00017 -0.00118 -0.00048
Ag2 -0.00241 0.00191 -0.00222
Ag3 0.00273 0.00035 -0.00063
Ag4 0.00032 0.00113 0.00091
Ag5 -0.00032 0.00745 -0.00416
Ag6 -0.01956 -0.00912 -0.00960
Au1 -0.00015 0.00014 0.00020
Au2 0.00015 0.00000 -0.00035
Au3 0.00019 -0.00017 -0.00001
Tl1 -0.00043 -0.00023 -0.00160
Tl2 -0.00308 0.00010 -0.00052

F3 moved by -0.00599 0.01375 0.00005
F1 -0.00009 -0.00020 0.00132
F2 -0.00595 -0.00055 0.00535
F3 0.01799 -0.04430 0.01978
F4 0.00117 -0.00066 -0.00057
F5 -0.00003 -0.00063 -0.00055
F6 0.00359 -0.00233 -0.00144
F7 -0.00202 0.00077 0.00062
F8 0.00014 -0.00201 -0.00063
F9 0.00116 -0.00044 0.00020
F10 0.00003 -0.00063 -0.00048
F11 -0.00379 0.01045 -0.00572
F12 0.00046 -0.00100 0.00147
F13 0.00007 0.00067 0.00072
F14 -0.00142 -0.00056 0.00208
F15 0.00157 0.00266 0.00210
F16 0.00115 -0.00079 0.00040
F17 -0.00093 0.00071 -0.00005
F18 0.00012 0.00117 0.00014
F19 -0.00137 0.00033 0.00000
F20 -0.00038 0.00403 0.00202
F21 0.00146 0.00135 -0.00256
F22 -0.00019 -0.00060 -0.00167
F23 0.00038 0.00174 0.00054
F24 -0.00011 0.00064 0.00003
F25 -0.00009 -0.00010 -0.00029
F26 -0.00144 0.00457 0.00379
F27 0.00562 0.00416 0.00306
F28 0.00128 -0.00017 -0.00032
F29 0.00013 0.00086 -0.00031
F30 -0.00085 0.00534 0.00751
F31 -0.00081 0.00055 -0.00056
F32 -0.00463 -0.00057 -0.00378
F33 0.00144 -0.00272 -0.00450
F34 0.00014 0.00088 -0.00112
F35 -0.00148 -0.00379 0.00060
F36 0.00016 -0.00022 -0.00051
K1 -0.00008 0.00003 0.00010
Zn1 0.00036 0.00119 0.00031
Zn2 -0.00328 0.00741 -0.01020
Zn3 -0.00041 0.00158 0.00023
Zn4 0.00044 0.00254 -0.00098
Zn5 0.00071 -0.00109 -0.00072
Zn6 -0.00283 -0.00328 -0.00015
Zn7 -0.00068 -0.00111 -0.00086
Zn8 0.00326 -0.00077 0.00232
Zn9 0.00035 -0.00097 0.00281
Zn10 -0.00243 -0.00099 -0.00492
Zn11 -0.00072 -0.00032 0.00242
Zn12 0.00267 -0.00409 -0.00062
Ag1 -0.00006 -0.00117 -0.00014
Ag2 -0.00288 -0.00087 -0.00227
Ag3 0.00222 -0.00249 -0.00069
Ag4 0.00031 0.00095 0.00077
Ag5 -0.00684 0.02060 -0.01127
Ag6 -0.00164 -0.00091 -0.00043
Au1 0.00006 -0.00002 -0.00017
Au2 0.00018 0.00005 -0.00036
Au3 -0.00006 -0.00011 0.00040
Tl1 0.00064 0.00341 0.00007
Tl2 -0.00169 0.00183 -0.00235

F3 moved by 0.00599 -0.01375 -0.00005
F1 -0.00023 -0.00023 0.00067
F2 0.00658 -0.00136 -0.00036
F3 -0.02075 0.04303 -0.01700
F4 0.00135 -0.00061 -0.00088
F5 0.00019 0.00037 -0.00025
F6 -0.00316 0.00109 0.00142
F7 -0.00232 0.00055 -0.00030
F8 0.00302 0.00179 -0.00124
F9 -0.00108 -0.00065 -0.00214
F10 0.00085 0.00003 -0.00220
F11 0.00410 -0.01046 0.00712
F12 0.00072 -0.00002 -0.00231
F13 -0.00010 0.00053 0.00128
F14 0.00030 0.00165 0.00191
F15 -0.00265 -0.00190 0.00150
F16 0.00130 -0.00099 -0.00010
F17 -0.00025 0.00040 -0.00044
F18 -0.00030 -0.00128 -0.00005
F19 -0.00197 0.00163 0.00043
F20 0.00464 -0.00453 -0.00341
F21 -0.00121 -0.00052 0.00004
F22 0.00059 0.00007 -0.00074
F23 -0.00004 -0.00124 0.00016
F24 -0.00056 -0.00090 -0.00008
F25 -0.00020 0.00027 0.00041
F26 0.00121 -0.00390 0.00342
F27 -0.00928 -0.00454 -0.00036
F28 0.00131 -0.00016 0.00000
F29 0.00039 -0.00041 0.00023
F30 -0.00091 -0.00393 -0.00715
F31 -0.00143 0.00022 0.00089
F32 0.00625 -0.00128 0.00218
F33 0.00025 0.00308 -0.00060
F34 0.00047 -0.00161 -0.00102
F35 0.00148 0.00306 0.00124
F36 0.00045 0.00064 -0.00026
K1 -0.00013 -0.00021 0.00013
Zn1 -0.00105 -0.00045 0.00139
Zn2 0.00349 -0.00634 0.00910
Zn3 0.00051 -0.00136 0.00067
Zn4 -0.00148 -0.00302 0.00180
Zn5 0.00014 0.00132 0.00229
Zn6 0.00322 0.00260 -0.00418
Zn7 0.00000 0.00096 -0.00086
Zn8 -0.00239 0.00364 0.00128
Zn9 -0.00037 -0.00060 -0.00035
Zn10 0.00330 0.00148 0.00033
Zn11 0.00022 -0.00055 -0.00039
Zn12 -0.00200 0.00230 0.00383
Ag1 -0.00020 -0.00106 -0.00096
Ag2 -0.00259 0.00423 -0.00399
Ag3 0.00112 0.00173 -0.00186
Ag4 0.00036 0.00125 0.00107
Ag5 0.00646 -0.01934 0.00817
Ag6 0.00007 0.00106 0.00122
Au1 -0.00017 0.00021 0.00042
Au2 0.00050 -0.00018 -0.00035
Au3 0.00032 -0.00027 -0.00014
Tl1 0.00294 0.00188 -0.00129
Tl2 -0.00124 -0.00718 0.00065

F3 moved by -0.00059 -0.00371 0.01452
F1 -0.00017 -0.00020 0.00285
F2 0.00001 0.00056 -0.00435
F3 -0.02002 0.02289 -0.13564
F4 0.00087 -0.00041 0.00116
F5 0.00048 0.00039 0.00123
F6 -0.01807 -0.01025 0.00912
F7 -0.00203 0.00124 0.00159
F8 0.00114 0.00075 -0.00087
F9 -0.00004 0.00032 0.00001
F10 0.00060 0.00087 -0.00074
F11 0.00772 -0.01983 0.00432
F12 0.00026 -0.00017 0.00032
F13 0.00002 0.00050 0.00329
F14 -0.00013 0.00043 -0.00226
F15 -0.00156 0.00031 -0.00364
F16 0.00076 -0.00074 0.00206
F17 -0.00055 0.00046 0.00088
F18 -0.00032 -0.00053 -0.00086
F19 -0.00237 0.00141 0.00202
F20 0.00086 0.00094 -0.00010
F21 -0.00089 -0.00084 0.00070
F22 0.00022 -0.00114 -0.00011
F23 0.00025 -0.00027 -0.00152
F24 -0.00026 -0.00077 0.00124
F25 -0.00041 0.00026 0.00310
F26 -0.00007 -0.00090 -0.00091
F27 -0.00547 -0.00199 -0.00480
F28 0.00088 0.00003 0.00197
F29 0.00025 -0.00042 0.00178
F30 -0.00434 0.01803 0.00611
F31 -0.00139 -0.00025 0.00207
F32 0.00293 -0.00270 0.00396
F33 -0.00115 0.00196 0.00602
F34 0.00025 -0.00077 -0.00035
F35 0.01565 0.00672 0.00292
F36 0.00033 0.00064 0.00120
K1 -0.00035 -0.00018 -0.00171
Zn1 -0.00056 -0.00039 -0.00199
Zn2 0.01093 -0.00679 0.08542
Zn3 -0.00007 -0.00181 -0.00351
Zn4 0.00077 -0.00158 0.00406
Zn5 0.00054 0.00091 -0.00238
Zn6 0.00302 0.00757 0.00021
Zn7 -0.00047 0.00043 -0.00374
Zn8 -0.00315 0.00426 0.00431
Zn9 -0.00043 -0.00057 -0.00410
Zn10 -0.00219 -0.00526 0.00176
Zn11 0.00068 0.00074 -0.00366
Zn12 0.00367 -0.00299 0.00562
Ag1 -0.00033 -0.00064 -0.00278
Ag2 -0.00349 0.00307 -0.00076
Ag3 0.00210 0.00044 -0.00022
Ag4 0.00030 0.00103 -0.00069
Ag5 0.00644 -0.01706 0.01009
Ag6 0.00942 0.00338 0.00866
Au1 0.00063 -0.00028 -0.00133
Au2 0.00177 -0.00082 -0.00283
Au3 0.00097 -0.00041 -0.00163
Tl1 -0.00184 0.00079 0.00353
Tl2 -0.00256 -0.00039 0.00385

F3 moved by 0.00059 0.00371 -0.01452
F1 -0.00015 -0.00023 -0.00084
F2 0.00079 -0.00244 0.00924
F3 0.01589 -0.02312 0.12843
F4 0.00165 -0.00086 -0.00259
F5 -0.00034 -0.00065 -0.00203
F6 0.01792 0.00867 -0.00883
F7 -0.00231 0.00009 -0.00126
F8 0.00200 -0.00102 -0.00098
F9 0.00015 -0.00144 -0.00192
F10 0.00028 -0.00144 -0.00193
F11 -0.00728 0.01951 -0.00308
F12 0.00093 -0.00088 -0.00110
F13 -0.00005 0.00071 -0.00127
F14 -0.00101 0.00062 0.00619
F15 0.00052 0.00046 0.00720
F16 0.00168 -0.00104 -0.00174
F17 -0.00064 0.00064 -0.00136
F18 0.00013 0.00040 0.00094
F19 -0.00098 0.00058 -0.00172
F20 0.00329 -0.00124 -0.00122
F21 0.00115 0.00169 -0.00320
F22 0.00016 0.00059 -0.00229
F23 0.00010 0.00077 0.00218
F24 -0.00040 0.00053 -0.00128
F25 0.00013 -0.00009 -0.00300
F26 -0.00016 0.00155 0.00802
F27 0.00169 0.00155 0.00744
F28 0.00170 -0.00035 -0.00227
F29 0.00026 0.00090 -0.00185
F30 0.00247 -0.01627 -0.00582
F31 -0.00086 0.00101 -0.00173
F32 -0.00123 0.00091 -0.00555
F33 0.00286 -0.00160 -0.01145
F34 0.00035 0.00004 -0.00179
F35 -0.01528 -0.00729 -0.00105
F36 0.00029 -0.00023 -0.00196
K1 0.00014 -0.00001 0.00192
Zn1 -0.00011 0.00115 0.00364
Zn2 -0.00909 0.00724 -0.07701
Zn3 0.00016 0.00209 0.00440
Zn4 -0.00178 0.00106 -0.00319
Zn5 0.00031 -0.00070 0.00387
Zn6 -0.00264 -0.00812 -0.00446
Zn7 -0.00021 -0.00059 0.00198
Zn8 0.00400 -0.00135 -0.00067
Zn9 0.00043 -0.00102 0.00654
Zn10 0.00306 0.00567 -0.00627
Zn11 -0.00120 -0.00165 0.00569
Zn12 -0.00298 0.00117 -0.00233
Ag1 0.00007 -0.00158 0.00166
Ag2 -0.00202 0.00025 -0.00549
Ag3 0.00126 -0.00119 -0.00232
Ag4 0.00036 0.00117 0.00252
Ag5 -0.00666 0.01769 -0.01250
Ag6 -0.01137 -0.00341 -0.00796
Au1 -0.00073 0.00047 0.00157
Au2 -0.00108 0.00068 0.00210
Au3 -0.00070 0.00002 0.00188
Tl1 0.00558 0.00451 -0.00475
Tl2 -0.00049 -0.00458 -0.00538

F4 moved by 0.01500 0.00000 0.00003
F1 0.00424 0.00009 0.00236
F2 0.00031 -0.00088 0.00237
F3 -0.00146 -0.00010 0.00032
F4 -0.11893 0.03494 0.04658
F5 0.00638 0.00263 0.00430
F6 -0.00005 -0.00072 -0.00053
F7 -0.01564 0.00264 0.00243
F8 0.00099 -0.00010 -0.00146
F9 0.00054 -0.00051 -0.00090
F10 0.00010 0.00125 -0.00040
F11 0.00043 -0.00029 0.00028
F12 0.00412 0.00343 -0.00661
F13 0.00016 -0.00119 0.00101
F14 -0.00068 0.00052 0.00174
F15 -0.00036 0.00037 0.00148
F16 -0.00321 0.00711 0.00247
F17 -0.00141 -0.00225 0.00190
F18 -0.00012 0.00024 -0.00071
F19 0.00120 -0.00100 -0.00220
F20 0.00190 0.00009 -0.00094
F21 0.00018 0.00005 -0.00137
F22 -0.00057 -0.00070 -0.00109
F23 0.00064 0.00018 0.00031
F24 -0.00022 0.00019 0.00020
F25 0.00860 -0.00504 -0.00502
F26 -0.00021 0.00042 0.00364
F27 -0.00183 -0.00027 0.00094
F28 -0.00341 0.00257 0.00220
F29 0.00096 0.00009 0.00042
F30 -0.00127 0.00079 -0.00065
F31 0.00490 -0.00219 -0.00093
F32 0.00071 -0.00077 -0.00064
F33 0.00147 0.00008 -0.00364
F34 -0.00406 0.00066 0.00131
F35 0.00049 -0.00050 0.00058
F36 -0.00198 -0.00199 -0.00265
K1 -0.00055 -0.00037 -0.00005
Zn1 0.00788 -0.00177 0.01799
Zn2 -0.00005 0.00069 0.00109
Zn3 -0.00551 -0.00049 0.00204
Zn4 -0.00032 -0.00063 0.00067
Zn5 0.00173 -0.00243 0.00090
Zn6 -0.00033 -0.00002 -0.00146
Zn7 -0.00104 0.00062 -0.00140
Zn8 0.00130 0.00171 0.00165
Zn9 0.00143 -0.00193 -0.00044
Zn10 -0.00010 0.00019 -0.00123
Zn11 -0.00110 0.00272 0.00287
Zn12 0.00107 -0.00159 0.00106
Ag1 0.00038 -0.00330 -0.00086
Ag2 -0.00282 0.00163 -0.00299
Ag3 0.00177 -0.00040 -0.00116
Ag4 0.00634 0.00369 0.00282
Ag5 0.00007 -0.00020 -0.00080
Ag6 -0.00088 0.00007 0.00045
Au1 0.10488 -0.03818 -0.06612
Au2 0.00148 -0.00330 -0.00211
Au3 0.00145 0.00311 -0.00021
Tl1 0.00180 0.00277 0.00002
Tl2 -0.00175 -0.00245 0.00019

F4 moved by -0.01500 0.00000 -0.00003
F1 -0.00460 -0.00054 -0.00027
F2 0.00045 -0.00098 0.00253
F3 -0.00158 0.00005 0.00115
F4 0.11726 -0.03351 -0.04280
F5 -0.00622 -0.00286 -0.00499
F6 0.00033 -0.00064 0.00061
F7 0.01140 -0.00150 -0.00253
F8 0.00217 -0.00015 -0.00043
F9 -0.00045 -0.00060 -0.00104
F10 0.00079 -0.00187 -0.00231
F11 -0.00017 0.00039 0.00087
F12 -0.00284 -0.00447 0.00591
F13 -0.00019 0.00240 0.00102
F14 -0.00047 0.00054 0.00223
F15 -0.00067 0.00037 0.00211
F16 0.00571 -0.00899 -0.00211
F17 0.00017 0.00346 -0.00241
F18 -0.00007 -0.00035 0.00079
F19 -0.00455 0.00295 0.00265
F20 0.00227 -0.00040 -0.00044
F21 0.00006 0.00078 -0.00113
F22 0.00096 0.00016 -0.00131
F23 -0.00028 0.00033 0.00034
F24 -0.00044 -0.00045 -0.00024
F25 -0.00918 0.00543 0.00532
F26 -0.00002 0.00022 0.00348
F27 -0.00198 -0.00018 0.00167
F28 0.00596 -0.00289 -0.00248
F29 -0.00045 0.00038 -0.00048
F30 -0.00055 0.00069 0.00088
F31 -0.00718 0.00300 0.00125
F32 0.00102 -0.00101 -0.00096
F33 0.00023 0.00032 -0.00146
F34 0.00471 -0.00135 -0.00352
F35 -0.00033 -0.00019 0.00127
F36 0.00267 0.00225 0.00179
K1 0.00034 0.00023 0.00026
Zn1 -0.00883 0.00249 -0.01633
Zn2 0.00035 0.00020 -0.00183
Zn3 0.00564 0.00074 -0.00122
Zn4 -0.00072 0.00015 0.00018
Zn5 -0.00092 0.00262 0.00062
Zn6 0.00069 -0.00061 -0.00282
Zn7 0.00041 -0.00077 -0.00036
Zn8 -0.00042 0.00117 0.00200
Zn9 -0.00140 0.00039 0.00292
Zn10 0.00101 0.00022 -0.00324
Zn11 0.00056 -0.00364 -0.00090
Zn12 -0.00041 -0.00023 0.00224
Ag1 -0.00065 0.00117 -0.00033
Ag2 -0.00268 0.00170 -0.00325
Ag3 0.00159 -0.00034 -0.00137
Ag4 -0.00636 -0.00173 -0.00142
Ag5 0.00007 -0.00017 -0.00121
Ag6 -0.00084 0.00004 0.00029
Au1 -0.09987 0.03590 0.06185
Au2 -0.00079 0.00319 0.00138
Au3 -0.00116 -0.00353 0.00044
Tl1 0.00178 0.00249 -0.00118
Tl2 -0.00133 -0.00248 -0.00170

F4 moved by -0.00599 0.01375 0.00005
F1 -0.00276 -0.00042 -0.00079
F2 0.00048 -0.00092 0.00277
F3 -0.00157 -0.00004 0.00111
F4 0.07853 -0.05947 -0.03402
F5 -0.00004 -0.00226 -0.00102
F6 0.00036 -0.00045 0.00048
F7 0.00559 -0.00833 -0.00210
F8 0.00181 -0.00075 -0.00055
F9 -0.00027 -0.00092 -0.00135
F10 0.00080 -0.00082 -0.00101
F11 -0.00016 0.00033 0.00063
F12 0.00178 -0.00298 -0.00031
F13 -0.00066 0.00371 0.00181
F14 -0.00050 0.00047 0.00198
F15 -0.00058 0.00035 0.00197
F16 0.00555 0.00069 -0.00139
F17 -0.00299 0.00679 -0.00513
F18 -0.00005 -0.00043 0.00047
F19 -0.00414 0.00281 0.00238
F20 0.00230 -0.00006 -0.00107
F21 -0.00007 0.00142 -0.00106
F22 0.00126 0.00065 -0.00239
F23 -0.00018 0.00016 0.00049
F24 -0.00003 0.00072 -0.00021
F25 -0.00851 0.00127 0.00424
F26 -0.00005 0.00026 0.00342
F27 -0.00202 -0.00009 0.00161
F28 0.01011 0.00284 -0.00213
F29 0.00001 0.00144 -0.00038
F30 -0.00066 0.00071 0.00092
F31 -0.00590 0.00208 0.00077
F32 0.00114 -0.00073 -0.00035
F33 0.00047 0.00005 -0.00145
F34 0.00299 -0.00324 -0.00315
F35 -0.00027 -0.00014 0.00123
F36 0.00032 0.00531 0.00629
K1 -0.00018 -0.00131 0.00018
Zn1 -0.00545 0.00597 -0.01238
Zn2 0.00043 0.00003 -0.00169
Zn3 0.00209 0.00286 -0.00057
Zn4 -0.00100 -0.00062 0.00019
Zn5 -0.00148 -0.00088 0.00307
Zn6 0.00052 -0.00043 -0.00233
Zn7 0.00122 -0.00203 -0.00033
Zn8 -0.00017 0.00164 0.00251
Zn9 -0.00265 -0.00238 0.00023
Zn10 0.00084 0.00027 -0.00323
Zn11 0.00195 -0.00372 -0.00098
Zn12 0.00000 -0.00007 0.00163
Ag1 -0.00281 0.00635 -0.00268
Ag2 -0.00273 0.00156 -0.00324
Ag3 0.00168 -0.00034 -0.00112
Ag4 0.00007 0.00101 0.00134
Ag5 0.00006 -0.00033 -0.00121
Ag6 -0.00089 0.00018 0.00016
Au1 -0.07374 0.04060 0.04896
Au2 0.00164 0.00254 -0.00033
Au3 -0.00196 -0.00120 0.00168
Tl1 0.00195 0.00249 -0.00163
Tl2 -0.00149 -0.00227 -0.00092

F4 moved by 0.00599 -0.01375 -0.00005
F1 0.00244 0.00000 0.00281
F2 0.00028 -0.00095 0.00215
F3 -0.00147 -0.00002 0.00036
F4 -0.07887 0.05806 0.03582
F5 0.00007 0.00195 0.00019
F6 -0.00007 -0.00091 -0.00040
F7 -0.00966 0.00978 0.00209
F8 0.00135 0.00050 -0.00132
F9 0.00037 -0.00019 -0.00059
F10 0.00009 0.00023 -0.00165
F11 0.00042 -0.00023 0.00053
F12 -0.00046 0.00200 -0.00058
F13 0.00061 -0.00245 0.00025
F14 -0.00065 0.00059 0.00198
F15 -0.00046 0.00039 0.00163
F16 -0.00315 -0.00254 0.00170
F17 0.00182 -0.00574 0.00478
F18 -0.00015 0.00031 -0.00038
F19 0.00078 -0.00087 -0.00191
F20 0.00186 -0.00025 -0.00032
F21 0.00030 -0.00059 -0.00142
F22 -0.00085 -0.00117 -0.00006
F23 0.00054 0.00035 0.00017
F24 -0.00062 -0.00096 0.00017
F25 0.00795 -0.00111 -0.00399
F26 -0.00017 0.00038 0.00371
F27 -0.00179 -0.00035 0.00101
F28 -0.00736 -0.00307 0.00186
F29 0.00050 -0.00097 0.00032
F30 -0.00116 0.00076 -0.00070
F31 0.00361 -0.00130 -0.00045
F32 0.00060 -0.00104 -0.00123
F33 0.00122 0.00033 -0.00366
F34 -0.00238 0.00244 0.00095
F35 0.00042 -0.00054 0.00064
F36 0.00033 -0.00492 -0.00692
K1 -0.00005 0.00111 0.00003
Zn1 0.00467 -0.00498 0.01385
Zn2 -0.00013 0.00085 0.00094
Zn3 -0.00199 -0.00258 0.00142
Zn4 -0.00005 0.00012 0.00065
Zn5 0.00233 0.00104 -0.00154
Zn6 -0.00016 -0.00020 -0.00195
Zn7 -0.00190 0.00186 -0.00142
Zn8 0.00106 0.00126 0.00115
Zn9 0.00261 0.00082 0.00219
Zn10 0.00006 0.00014 -0.00126
Zn11 -0.00243 0.00282 0.00294
Zn12 0.00067 -0.00175 0.00164
Ag1 0.00227 -0.00793 0.00113
Ag2 -0.00277 0.00177 -0.00301
Ag3 0.00168 -0.00040 -0.00142
Ag4 0.00063 0.00120 0.00050
Ag5 0.00008 -0.00004 -0.00080
Ag6 -0.00084 -0.00008 0.00057
Au1 0.07665 -0.04119 -0.05123
Au2 -0.00092 -0.00268 -0.00041
Au3 0.00219 0.00079 -0.00140
Tl1 0.00164 0.00277 0.00046
Tl2 -0.00159 -0.00265 -0.00057

F4 moved by -0.00059 -0.00371 0.01452
F1 -0.00109 -0.00009 -0.00322
F2 0.00059 -0.00079 0.00438
F3 -0.00165 0.00009 0.00260
F4 0.03916 -0.00662 -0.13547
F5 0.01428 0.00585 0.00132
F6 0.00018 -0.00087 0.00128
F7 0.00150 0.00141 -0.01083
F8 0.00174 0.00000 0.00078
F9 0.00000 -0.00122 -0.00015
F10 0.00060 0.00045 -0.00007
F11 0.00022 -0.00029 0.00240
F12 -0.01547 -0.00886 0.00913
F13 0.00006 -0.00018 -0.00268
F14 -0.00057 0.00036 0.00420
F15 -0.00069 0.00016 0.00383
F16 0.00283 -0.00382 -0.00626
F17 0.00608 -0.01596 0.00318
F18 -0.00060 -0.00021 0.00178
F19 -0.00348 0.00209 0.00225
F20 0.00186 -0.00092 0.00107
F21 0.00005 0.00020 -0.00061
F22 -0.00044 -0.00118 0.00060
F23 0.00060 0.00055 0.00176
F24 -0.00048 -0.00039 -0.00099
F25 -0.00123 0.00194 -0.00577
F26 -0.00008 0.00023 0.00625
F27 -0.00203 0.00005 0.00322
F28 0.00229 -0.00211 -0.00652
F29 0.00027 -0.00002 -0.00154
F30 -0.00117 0.00138 0.00175
F31 -0.00180 0.00052 0.00297
F32 0.00116 -0.00032 0.00066
F33 0.00089 0.00108 -0.00175
F34 0.00132 -0.00033 0.00555
F35 -0.00005 -0.00046 0.00227
F36 -0.00309 0.01565 0.00653
K1 -0.00009 0.00033 0.00123
Zn1 0.00731 -0.00378 0.05238
Zn2 0.00031 0.00047 -0.00369
Zn3 0.00127 -0.00011 0.00359
Zn4 -0.00067 -0.00002 -0.00259
Zn5 0.00288 0.00686 0.00296
Zn6 0.00017 -0.00009 -0.00611
Zn7 -0.00364 0.00183 0.00171
Zn8 0.00096 0.00278 -0.00247
Zn9 -0.00252 -0.00589 0.00447
Zn10 0.00123 -0.00039 -0.00567
Zn11 0.00274 -0.00258 0.00430
Zn12 -0.00033 -0.00233 -0.00231
Ag1 0.00366 -0.01017 0.00603
Ag2 -0.00259 0.00163 -0.00469
Ag3 0.00132 0.00025 -0.00321
Ag4 0.00740 0.00318 0.00682
Ag5 -0.00009 -0.00011 -0.00238
Ag6 -0.00141 -0.00013 -0.00151
Au1 -0.05855 0.02090 0.06182
Au2 -0.00060 0.00263 0.00166
Au3 -0.00239 -0.00198 0.00190
Tl1 0.00246 0.00183 -0.00377
Tl2 -0.00057 -0.00247 -0.00439

F4 moved by 0.00059 0.00371 -0.01452
F1 0.00076 -0.00032 0.00514
F2 0.00018 -0.00107 0.00056
F3 -0.00139 -0.00014 -0.00111
F4 -0.04011 0.00676 0.12934
F5 -0.01388 -0.00598 -0.00212
F6 0.00011 -0.00049 -0.00118
F7 -0.00540 -0.00033 0.01116
F8 0.00141 -0.00023 -0.00276
F9 0.00009 0.00010 -0.00177
F10 0.00029 -0.00103 -0.00259
F11 0.00004 0.00038 -0.00122
F12 0.01622 0.00761 -0.00967
F13 -0.00009 0.00137 0.00465
F14 -0.00058 0.00069 -0.00020
F15 -0.00035 0.00057 -0.00021
F16 -0.00036 0.00206 0.00650
F17 -0.00712 0.01666 -0.00356
F18 0.00041 0.00009 -0.00168
F19 0.00012 -0.00013 -0.00176
F20 0.00230 0.00060 -0.00242
F21 0.00019 0.00062 -0.00188
F22 0.00084 0.00064 -0.00299
F23 -0.00025 -0.00004 -0.00108
F24 -0.00019 0.00013 0.00093
F25 0.00096 -0.00178 0.00581
F26 -0.00015 0.00041 0.00090
F27 -0.00178 -0.00048 -0.00057
F28 0.00033 0.00176 0.00618
F29 0.00025 0.00047 0.00145
F30 -0.00064 0.00010 -0.00151
F31 -0.00048 0.00026 -0.00261
F32 0.00058 -0.00144 -0.00224
F33 0.00080 -0.00067 -0.00337
F34 -0.00072 -0.00041 -0.00784
F35 0.00021 -0.00021 -0.00038
F36 0.00364 -0.01493 -0.00721
K1 -0.00013 -0.00051 -0.00102
Zn1 -0.00676 0.00424 -0.04456
Zn2 -0.00002 0.00042 0.00291
Zn3 -0.00115 0.00033 -0.00265
Zn4 -0.00037 -0.00047 0.00338
Zn5 -0.00199 -0.00656 -0.00137
Zn6 0.00019 -0.00053 0.00177
Zn7 0.00290 -0.00195 -0.00341
Zn8 -0.00008 0.00010 0.00607
Zn9 0.00248 0.00427 -0.00195
Zn10 -0.00035 0.00080 0.00114
Zn11 -0.00319 0.00169 -0.00223
Zn12 0.00101 0.00052 0.00554
Ag1 -0.00414 0.00838 -0.00730
Ag2 -0.00290 0.00170 -0.00158
Ag3 0.00204 -0.00098 0.00065
Ag4 -0.00691 -0.00106 -0.00500
Ag5 0.00022 -0.00025 0.00034
Ag6 -0.00032 0.00023 0.00222
Au1 0.06071 -0.02177 -0.06301
Au2 0.00131 -0.00272 -0.00238
Au3 0.00263 0.00157 -0.00163
Tl1 0.00114 0.00342 0.00256
Tl2 -0.00249 -0.00245 0.00283

F5 moved by 0.01500 0.00000 0.00003
F1 0.00025 -0.01201 -0.00574
F2 0.00031 -0.00092 0.00234
F3 -0.00103 0.00007 0.00121
F4 0.00748 0.00195 0.01459
F5 -0.14341 0.02147 0.00240
F6 0.00008 -0.00059 -0.00002
F7 -0.00247 0.00067 -0.00013
F8 0.00419 0.00452 -0.01768
F9 -0.00132 -0.01113 0.00665
F10 0.00051 -0.00029 -0.00142
F11 0.00023 0.00003 0.00064
F12 0.00456 -0.00077 -0.00031
F13 0.00027 -0.00010 0.00164
F14 -0.00046 0.00053 0.00150
F15 -0.00054 0.00041 0.00187
F16 0.00186 -0.00086 0.00011
F17 -0.00144 0.00960 -0.00020
F18 -0.00023 -0.00012 -0.00002
F19 -0.00182 0.00116 0.00031
F20 0.00250 0.00003 -0.00074
F21 0.00054 -0.00011 -0.00160
F22 -0.00003 -0.00035 -0.00126
F23 0.00021 0.00017 0.00027
F24 0.00014 -0.00189 0.00008
F25 0.01359 0.00744 -0.00872
F26 -0.00003 0.00028 0.00361
F27 -0.00165 -0.00060 0.00125
F28 0.00036 -0.00341 0.00691
F29 -0.00076 0.00401 -0.00011
F30 -0.00092 0.00082 0.00017
F31 -0.00117 0.00043 -0.00032
F32 -0.00107 -0.00244 -0.00484
F33 0.01528 0.01010 0.00908
F34 0.00042 -0.00037 -0.00083
F35 0.00017 -0.00035 0.00075
F36 0.02549 -0.01468 -0.00476
K1 -0.00025 0.00062 0.00046
Zn1 0.03782 0.01574 -0.00258
Zn2 0.00002 0.00034 -0.00053
Zn3 0.03632 -0.01476 0.00298
Zn4 -0.00034 -0.00022 0.00064
Zn5 -0.00161 -0.00140 0.00066
Zn6 0.00022 -0.00023 -0.00188
Zn7 0.00362 0.00398 -0.00105
Zn8 0.00037 0.00145 0.00186
Zn9 0.01285 -0.01286 -0.00042
Zn10 0.00049 0.00026 -0.00214
Zn11 -0.00991 -0.00424 0.00044
Zn12 0.00028 -0.00097 0.00162
Ag1 -0.00204 -0.00081 -0.00073
Ag2 -0.00294 0.00215 -0.00315
Ag3 0.00270 -0.00143 -0.00087
Ag4 -0.00168 0.00146 0.00215
Ag5 0.00048 -0.00090 -0.00155
Ag6 0.00168 0.00027 -0.00009
Au1 0.00321 -0.00132 -0.00155
Au2 0.00032 -0.00021 -0.00047
Au3 0.00258 -0.00101 -0.00060
Tl1 -0.00035 0.00346 0.00141
Tl2 -0.00392 -0.00211 -0.00131

F5 moved by -0.01500 0.00000 -0.00003
F1 -0.00060 0.01141 0.00765
F2 0.00046 -0.00094 0.00258
F3 -0.00201 -0.00012 0.00027
F4 -0.00508 -0.00329 -0.01635
F5 0.14385 -0.01745 -0.00439
F6 0.00021 -0.00076 0.00010
F7 -0.00188 0.00065 0.00046
F8 -0.00101 -0.00483 0.01604
F9 0.00135 0.00991 -0.00849
F10 0.00037 -0.00030 -0.00126
F11 0.00003 0.00006 0.00053
F12 -0.00336 -0.00023 -0.00049
F13 -0.00029 0.00133 0.00036
F14 -0.00069 0.00053 0.00249
F15 -0.00049 0.00033 0.00174
F16 0.00059 -0.00093 0.00021
F17 0.00026 -0.00857 -0.00029
F18 0.00004 0.00000 0.00011
F19 -0.00153 0.00080 0.00014
F20 0.00165 -0.00035 -0.00064
F21 -0.00031 0.00096 -0.00088
F22 0.00042 -0.00020 -0.00114
F23 0.00014 0.00033 0.00040
F24 -0.00078 0.00161 -0.00012
F25 -0.01356 -0.00711 0.00858
F26 -0.00020 0.00036 0.00353
F27 -0.00216 0.00016 0.00138
F28 0.00228 0.00307 -0.00711
F29 0.00115 -0.00359 0.00005
F30 -0.00090 0.00066 0.00006
F31 -0.00109 0.00033 0.00065
F32 0.00284 0.00061 0.00310
F33 -0.01330 -0.00948 -0.01385
F34 0.00019 -0.00035 -0.00133
F35 -0.00002 -0.00033 0.00113
F36 -0.02548 0.01561 0.00413
K1 0.00003 -0.00080 -0.00024
Zn1 -0.04313 -0.01754 0.00484
Zn2 0.00028 0.00054 -0.00021
Zn3 -0.03177 0.01260 -0.00167
Zn4 -0.00069 -0.00027 0.00019
Zn5 0.00247 0.00166 0.00087
Zn6 0.00014 -0.00038 -0.00241
Zn7 -0.00430 -0.00413 -0.00070
Zn8 0.00052 0.00145 0.00176
Zn9 -0.01283 0.01169 0.00293
Zn10 0.00039 0.00016 -0.00241
Zn11 0.00948 0.00324 0.00159
Zn12 0.00040 -0.00085 0.00164
Ag1 0.00175 -0.00143 -0.00036
Ag2 -0.00257 0.00119 -0.00310
Ag3 0.00066 0.00070 -0.00168
Ag4 0.00234 0.00075 -0.00029
Ag5 -0.00032 0.00053 -0.00047
Ag6 -0.00340 -0.00019 0.00084
Au1 -0.00334 0.00152 0.00182
Au2 0.00037 0.00007 -0.00026
Au3 -0.00228 0.00061 0.00084
Tl1 0.00390 0.00178 -0.00262
Tl2 0.00086 -0.00280 -0.00022

F5 moved by -0.00599 0.01375 0.00005
F1 -0.00377 0.01329 0.00949
F2 0.00037 -0.00107 0.00324
F3 -0.00174 -0.00058 0.00092
F4 0.00131 -0.00270 -0.00136
F5 0.07457 -0.11178 -0.00229
F6 0.00023 -0.00079 -0.00010
F7 -0.00200 0.00071 0.00084
F8 0.00364 -0.00239 -0.00315
F9 -0.00233 0.01233 -0.01102
F10 0.00039 0.00001 -0.00102
F11 0.00011 -0.00011 0.00032
F12 -0.00128 -0.00051 -0.00072
F13 0.00008 0.00282 0.00063
F14 -0.00060 0.00017 0.00165
F15 -0.00068 0.00048 0.00103
F16 0.00074 0.00024 0.00031
F17 0.00301 0.00682 -0.00021
F18 -0.00007 -0.00023 0.00000
F19 -0.00162 0.00109 0.00008
F20 0.00248 0.00132 -0.00071
F21 0.00045 0.00269 -0.00075
F22 0.00010 -0.00017 -0.00186
F23 0.00007 0.00038 0.00045
F24 -0.00218 0.00353 0.00002
F25 -0.00645 -0.00681 0.00381
F26 -0.00004 0.00071 0.00367
F27 -0.00204 0.00025 0.00136
F28 -0.00113 0.00603 -0.01853
F29 0.01010 0.00964 -0.00043
F30 -0.00083 0.00094 0.00032
F31 -0.00082 0.00010 0.00016
F32 0.00051 0.00456 0.01592
F33 -0.00447 -0.00824 -0.00730
F34 0.00044 -0.00070 -0.00082
F35 -0.00002 -0.00018 0.00122
F36 -0.02443 0.00194 0.00313
K1 0.00040 -0.00184 -0.00010
Zn1 -0.00321 0.01037 0.00088
Zn2 0.00018 0.00050 -0.00041
Zn3 -0.02434 0.01882 -0.00118
Zn4 -0.00057 -0.00020 0.00040
Zn5 -0.00057 -0.00615 0.00078
Zn6 0.00015 -0.00017 -0.00156
Zn7 -0.00048 -0.00987 -0.00060
Zn8 0.00053 0.00175 0.00208
Zn9 -0.01470 0.04834 0.00701
Zn10 0.00049 -0.00001 -0.00288
Zn11 0.00205 0.00129 0.00137
Zn12 0.00024 -0.00124 0.00112
Ag1 0.00150 -0.00031 0.00008
Ag2 -0.00184 -0.00006 -0.00380
Ag3 0.00088 -0.00123 -0.00028
Ag4 0.00133 0.00142 -0.00060
Ag5 -0.00128 -0.00047 -0.00188
Ag6 -0.00160 0.00252 0.00103
Au1 -0.00118 0.00088 -0.00019
Au2 0.00048 -0.00042 -0.00041
Au3 -0.00369 0.00146 0.00280
Tl1 0.00372 0.00324 -0.00272
Tl2 -0.00056 -0.00244 0.00075

F5 moved by 0.00599 -0.01375 -0.00005
F1 0.00357 -0.01403 -0.00771
F2 0.00039 -0.00080 0.00169
F3 -0.00130 0.00052 0.00056
F4 0.00127 0.00145 0.00009
F5 -0.07583 0.10643 0.00045
F6 0.00005 -0.00057 0.00018
F7 -0.00235 0.00062 -0.00051
F8 -0.00043 0.00221 0.00108
F9 0.00250 -0.01371 0.00934
F10 0.00049 -0.00059 -0.00165
F11 0.00016 0.00020 0.00084
F12 0.00243 -0.00049 -0.00008
F13 -0.00011 -0.00162 0.00138
F14 -0.00055 0.00089 0.00232
F15 -0.00035 0.00027 0.00257
F16 0.00172 -0.00201 -0.00001
F17 -0.00427 -0.00567 -0.00027
F18 -0.00012 0.00011 0.00009
F19 -0.00173 0.00087 0.00036
F20 0.00169 -0.00162 -0.00066
F21 -0.00022 -0.00186 -0.00173
F22 0.00029 -0.00038 -0.00056
F23 0.00028 0.00012 0.00022
F24 0.00156 -0.00389 -0.00007
F25 0.00615 0.00700 -0.00370
F26 -0.00019 -0.00006 0.00348
F27 -0.00177 -0.00069 0.00128
F28 0.00363 -0.00621 0.01778
F29 -0.00937 -0.00902 0.00035
F30 -0.00099 0.00054 -0.00009
F31 -0.00142 0.00067 0.00018
F32 0.00123 -0.00626 -0.01719
F33 0.00610 0.00865 0.00218
F34 0.00016 -0.00003 -0.00132
F35 0.00018 -0.00050 0.00066
F36 0.02448 -0.00162 -0.00383
K1 -0.00061 0.00165 0.00034
Zn1 0.00270 -0.00944 0.00079
Zn2 0.00011 0.00039 -0.00032
Zn3 0.02764 -0.01961 0.00236
Zn4 -0.00046 -0.00029 0.00043
Zn5 0.00141 0.00631 0.00074
Zn6 0.00021 -0.00044 -0.00273
Zn7 -0.00016 0.00977 -0.00116
Zn8 0.00036 0.00115 0.00154
Zn9 0.01292 -0.04380 -0.00374
Zn10 0.00039 0.00042 -0.00166
Zn11 -0.00252 -0.00215 0.00064
Zn12 0.00043 -0.00059 0.00214
Ag1 -0.00176 -0.00189 -0.00119
Ag2 -0.00365 0.00339 -0.00247
Ag3 0.00249 0.00047 -0.00227
Ag4 -0.00069 0.00076 0.00245
Ag5 0.00141 0.00010 -0.00016
Ag6 -0.00011 -0.00241 -0.00028
Au1 0.00112 -0.00071 0.00043
Au2 0.00022 0.00028 -0.00031
Au3 0.00390 -0.00182 -0.00252
Tl1 -0.00013 0.00203 0.00153
Tl2 -0.00253 -0.00250 -0.00227

F5 moved by -0.00059 -0.00371 0.01452
F1 -0.00054 0.00143 -0.00138
F2 0.00040 -0.00072 0.00394
F3 -0.00120 0.00010 0.00226
F4 0.00478 0.00084 -0.00052
F5 0.00445 0.02660 -0.03559
F6 0.00008 -0.00085 0.00127
F7 -0.00286 0.00110 0.00173
F8 -0.00583 -0.00450 0.00986
F9 0.00276 -0.00801 0.00099
F10 0.00042 -0.00023 -0.00022
F11 0.00011 0.00000 0.00172
F12 0.00048 -0.00060 -0.00176
F13 0.00008 0.00006 -0.00046
F14 -0.00083 0.00049 0.00390
F15 -0.00037 -0.00008 0.00354
F16 0.00169 -0.00128 -0.00124
F17 -0.00144 -0.00251 -0.00217
F18 -0.00013 -0.00006 0.00118
F19 -0.00221 0.00115 0.00146
F20 0.00193 -0.00042 -0.00166
F21 -0.00002 0.00008 -0.00231
F22 0.00045 -0.00053 0.00055
F23 0.00008 0.00028 0.00140
F24 0.00017 -0.00081 -0.00146
F25 -0.00347 -0.00053 -0.00099
F26 -0.00010 0.00022 0.00492
F27 -0.00208 -0.00004 0.00250
F28 0.00454 -0.00640 0.00653
F29 -0.00209 -0.00269 -0.00190
F30 -0.00086 0.00093 0.00117
F31 -0.00189 0.00058 0.00195
F32 -0.00001 0.00344 0.00131
F33 0.00627 0.00343 -0.00221
F34 0.00041 -0.00033 0.00039
F35 0.00003 -0.00026 0.00193
F36 -0.00005 0.00324 -0.00389
K1 -0.00033 0.00040 -0.00005
Zn1 -0.01119 -0.00764 0.00925
Zn2 0.00016 0.00042 -0.00299
Zn3 0.00672 -0.00506 0.00703
Zn4 -0.00048 -0.00008 -0.00221
Zn5 0.00095 0.00193 0.00359
Zn6 0.00032 -0.00026 -0.00540
Zn7 -0.00085 0.00213 0.00306
Zn8 0.00035 0.00165 -0.00085
Zn9 0.00020 -0.00499 0.00801
Zn10 0.00061 0.00008 -0.00496
Zn11 0.00085 -0.00089 0.00519
Zn12 0.00012 -0.00112 -0.00068
Ag1 -0.00086 -0.00091 -0.00124
Ag2 -0.00276 0.00161 -0.00390
Ag3 0.00165 0.00122 -0.00238
Ag4 0.00026 0.00064 0.00071
Ag5 -0.00029 -0.00062 -0.00152
Ag6 -0.00190 -0.00030 -0.00302
Au1 0.00025 0.00028 0.00036
Au2 0.00038 0.00000 -0.00030
Au3 0.00111 -0.00103 -0.00077
Tl1 0.00275 0.00149 -0.00168
Tl2 -0.00114 -0.00209 -0.00198

F5 moved by 0.00059 0.00371 -0.01452
F1 0.00022 -0.00180 0.00343
F2 0.00036 -0.00113 0.00098
F3 -0.00184 -0.00014 -0.00079
F4 -0.00235 -0.00213 -0.00084
F5 -0.00395 -0.02672 0.03517
F6 0.00021 -0.00050 -0.00120
F7 -0.00148 0.00022 -0.00141
F8 0.00874 0.00412 -0.01154
F9 -0.00258 0.00679 -0.00292
F10 0.00045 -0.00035 -0.00245
F11 0.00016 0.00009 -0.00056
F12 0.00069 -0.00043 0.00096
F13 -0.00011 0.00113 0.00250
F14 -0.00033 0.00057 0.00007
F15 -0.00066 0.00082 0.00006
F16 0.00074 -0.00050 0.00158
F17 0.00025 0.00366 0.00168
F18 -0.00006 -0.00007 -0.00110
F19 -0.00113 0.00081 -0.00102
F20 0.00223 0.00010 0.00028
F21 0.00026 0.00074 -0.00020
F22 -0.00007 -0.00002 -0.00296
F23 0.00027 0.00022 -0.00073
F24 -0.00083 0.00056 0.00142
F25 0.00320 0.00067 0.00116
F26 -0.00013 0.00042 0.00222
F27 -0.00173 -0.00040 0.00012
F28 -0.00210 0.00629 -0.00692
F29 0.00258 0.00312 0.00185
F30 -0.00095 0.00055 -0.00095
F31 -0.00034 0.00019 -0.00163
F32 0.00172 -0.00513 -0.00294
F33 -0.00455 -0.00304 -0.00296
F34 0.00019 -0.00039 -0.00254
F35 0.00013 -0.00041 -0.00005
F36 0.00081 -0.00288 0.00308
K1 0.00012 -0.00059 0.00026
Zn1 0.01055 0.00846 -0.00781
Zn2 0.00013 0.00046 0.00226
Zn3 -0.00692 0.00546 -0.00632
Zn4 -0.00054 -0.00042 0.00304
Zn5 -0.00011 -0.00171 -0.00206
Zn6 0.00004 -0.00034 0.00112
Zn7 0.00018 -0.00228 -0.00478
Zn8 0.00054 0.00125 0.00448
Zn9 -0.00011 0.00301 -0.00554
Zn10 0.00026 0.00034 0.00043
Zn11 -0.00136 0.00003 -0.00319
Zn12 0.00056 -0.00071 0.00395
Ag1 0.00060 -0.00130 0.00012
Ag2 -0.00274 0.00173 -0.00235
Ag3 0.00170 -0.00193 -0.00016
Ag4 0.00040 0.00156 0.00112
Ag5 0.00043 0.00026 -0.00049
Ag6 0.00017 0.00039 0.00374
Au1 -0.00034 -0.00013 -0.00016
Au2 0.00032 -0.00014 -0.00044
Au3 -0.00081 0.00067 0.00097
Tl1 0.00084 0.00375 0.00052
Tl2 -0.00192 -0.00284 0.00047

F6 moved by 0.01500 0.00000 0.00003
F1 -0.00008 -0.00024 0.00085
F2 -0.00088 -0.01152 0.01006
F3 0.00107 0.00488 -0.01660
F4 0.00107 -0.00049 -0.00065
F5 0.00001 -0.00006 -0.00045
F6 -0.14316 0.01688 0.00295
F7 -0.00148 0.00067 0.00009
F8 0.00207 -0.00003 -0.00038
F9 -0.00003 -0.00054 -0.00107
F10 0.00040 -0.01217 -0.00782
F11 0.02532 -0.01507 -0.00389
F12 0.00069 -0.00052 -0.00061
F13 0.00016 0.00063 0.00132
F14 0.01321 0.00988 0.01333
F15 -0.00246 -0.00115 -0.00206
F16 0.00095 -0.00072 -0.00007
F17 -0.00059 0.00065 -0.00017
F18 -0.00112 0.00380 0.00000
F19 0.00444 0.00335 0.01660
F20 0.00232 -0.00054 -0.00071
F21 0.00023 0.00037 -0.00118
F22 0.01433 0.00801 -0.00921
F23 0.00065 -0.00147 0.00041
F24 -0.00030 -0.00020 -0.00006
F25 -0.00040 0.00006 0.00007
F26 0.00024 -0.00026 0.00319
F27 -0.00142 0.00002 0.00127
F28 0.00124 -0.00013 -0.00066
F29 0.00012 0.00016 -0.00007
F30 -0.00164 0.00997 0.00028
F31 -0.00184 -0.00296 0.00669
F32 0.00083 -0.00081 -0.00070
F33 0.00098 0.00018 -0.00301
F34 0.00054 -0.00096 -0.00046
F35 0.00400 -0.00060 0.00100
F36 0.00041 0.00018 -0.00034
K1 -0.00157 0.00020 0.00125
Zn1 -0.00048 0.00028 0.00065
Zn2 0.04106 0.01706 -0.00381
Zn3 0.00024 0.00017 0.00066
Zn4 0.03295 -0.01315 0.00260
Zn5 0.00048 0.00015 0.00082
Zn6 0.01271 -0.01219 -0.00389
Zn7 -0.00042 -0.00017 -0.00091
Zn8 -0.00940 -0.00254 0.00094
Zn9 0.00004 -0.00069 0.00147
Zn10 -0.00158 -0.00139 -0.00234
Zn11 -0.00032 -0.00041 0.00101
Zn12 0.00436 0.00288 0.00136
Ag1 -0.00196 -0.00061 -0.00076
Ag2 -0.00313 0.00253 -0.00349
Ag3 0.00211 -0.00102 -0.00171
Ag4 0.00005 0.00215 0.00140
Ag5 0.00092 -0.00129 -0.00047
Ag6 0.00179 0.00031 -0.00018
Au1 -0.00011 -0.00006 0.00005
Au2 0.00387 -0.00186 -0.00236
Au3 0.00239 -0.00093 -0.00047
Tl1 -0.00038 0.00300 -0.00092
Tl2 -0.00344 -0.00164 0.00114

F6 moved by -0.01500 0.00000 -0.00003
F1 -0.00024 -0.00018 0.00115
F2 0.00170 0.00977 -0.00523
F3 -0.00414 -0.00487 0.01784
F4 0.00145 -0.00079 -0.00079
F5 0.00015 -0.00020 -0.00035
F6 0.14339 -0.02244 -0.00171
F7 -0.00287 0.00067 0.00024
F8 0.00109 -0.00022 -0.00149
F9 0.00012 -0.00057 -0.00086
F10 0.00051 0.01176 0.00525
F11 -0.02448 0.01465 0.00491
F12 0.00049 -0.00052 -0.00019
F13 -0.00019 0.00058 0.00071
F14 -0.01463 -0.00903 -0.00969
F15 0.00139 0.00196 0.00582
F16 0.00150 -0.00106 0.00038
F17 -0.00059 0.00046 -0.00032
F18 0.00107 -0.00389 0.00009
F19 -0.00767 -0.00133 -0.01581
F20 0.00184 0.00022 -0.00067
F21 0.00000 0.00046 -0.00131
F22 -0.01427 -0.00875 0.00705
F23 -0.00033 0.00199 0.00027
F24 -0.00036 -0.00005 0.00002
F25 0.00011 0.00010 0.00004
F26 -0.00047 0.00088 0.00394
F27 -0.00238 -0.00045 0.00137
F28 0.00136 -0.00020 0.00036
F29 0.00040 0.00030 0.00000
F30 -0.00018 -0.00840 -0.00006
F31 -0.00046 0.00375 -0.00646
F32 0.00091 -0.00096 -0.00088
F33 0.00072 0.00022 -0.00212
F34 0.00005 0.00021 -0.00168
F35 -0.00385 -0.00011 0.00089
F36 0.00020 0.00024 -0.00044
K1 0.00136 -0.00040 -0.00105
Zn1 -0.00020 0.00048 0.00103
Zn2 -0.03621 -0.01376 0.00255
Zn3 -0.00015 0.00007 0.00023
Zn4 -0.03858 0.01512 -0.00225
Zn5 0.00037 0.00007 0.00071
Zn6 -0.01239 0.01118 -0.00046
Zn7 -0.00026 0.00002 -0.00083
Zn8 0.01023 0.00556 0.00268
Zn9 -0.00005 -0.00089 0.00099
Zn10 0.00245 0.00177 -0.00220
Zn11 -0.00017 -0.00047 0.00101
Zn12 -0.00368 -0.00470 0.00191
Ag1 0.00172 -0.00158 -0.00039
Ag2 -0.00236 0.00079 -0.00277
Ag3 0.00123 0.00029 -0.00084
Ag4 0.00062 0.00003 0.00044
Ag5 -0.00078 0.00092 -0.00156
Ag6 -0.00354 -0.00020 0.00088
Au1 0.00001 0.00025 0.00020
Au2 -0.00314 0.00171 0.00160
Au3 -0.00216 0.00056 0.00074
Tl1 0.00397 0.00223 -0.00026
Tl2 0.00040 -0.00328 -0.00265

F6 moved by -0.00599 0.01375 0.00005
F1 -0.00021 0.00007 0.00125
F2 -0.00203 0.01264 -0.00810
F3 0.00053 -0.00233 -0.00116
F4 0.00130 -0.00048 -0.00087
F5 0.00018 -0.00023 -0.00056
F6 0.07613 -0.10544 -0.00148
F7 -0.00260 0.00173 0.00029
F8 0.00137 -0.00068 -0.00082
F9 0.00001 -0.00065 -0.00024
F10 -0.00266 0.01415 0.00725
F11 -0.02379 0.00209 0.00397
F12 0.00046 -0.00034 -0.00008
F13 0.00011 0.00023 0.00126
F14 -0.00583 -0.00782 -0.00283
F15 -0.00099 0.00571 0.01787
F16 0.00132 -0.00091 0.00091
F17 -0.00050 0.00074 -0.00004
F18 0.00952 0.00907 -0.00027
F19 -0.00177 -0.00139 -0.00111
F20 0.00199 0.00031 -0.00068
F21 0.00014 0.00080 -0.00121
F22 -0.00636 -0.00777 0.00238
F23 -0.00173 0.00403 0.00048
F24 -0.00042 -0.00003 0.00003
F25 -0.00021 0.00006 -0.00067
F26 0.00029 0.00261 0.00408
F27 -0.00162 0.00119 0.00135
F28 0.00153 -0.00037 -0.00023
F29 0.00028 0.00003 -0.00008
F30 0.00279 0.00669 0.00026
F31 -0.00369 0.00714 -0.01685
F32 0.00075 -0.00084 -0.00157
F33 0.00081 -0.00016 -0.00291
F34 0.00043 0.00177 -0.00143
F35 -0.00160 -0.00039 0.00066
F36 0.00028 0.00005 -0.00067
K1 0.00072 0.00006 -0.00125
Zn1 -0.00030 0.00042 0.00082
Zn2 -0.00328 0.01007 -0.00025
Zn3 -0.00002 0.00015 0.00048
Zn4 -0.02910 0.01975 -0.00155
Zn5 0.00047 -0.00009 0.00018
Zn6 -0.01239 0.04183 0.00317
Zn7 -0.00043 -0.00043 -0.00131
Zn8 0.00283 0.00329 0.00227
Zn9 -0.00004 -0.00063 0.00187
Zn10 -0.00043 -0.00595 -0.00220
Zn11 -0.00015 -0.00009 0.00131
Zn12 0.00001 -0.01060 0.00206
Ag1 0.00137 -0.00057 0.00004
Ag2 -0.00140 -0.00065 -0.00315
Ag3 0.00032 -0.00068 -0.00220
Ag4 0.00115 -0.00129 0.00068
Ag5 -0.00061 -0.00094 -0.00015
Ag6 -0.00169 0.00255 0.00104
Au1 -0.00002 -0.00024 0.00014
Au2 -0.00090 0.00079 -0.00058
Au3 -0.00319 0.00132 0.00247
Tl1 0.00256 0.00259 0.00067
Tl2 0.00033 -0.00197 -0.00277

F6 moved by 0.00599 -0.01375 -0.00005
F1 -0.00012 -0.00050 0.00075
F2 0.00273 -0.01422 0.01277
F3 -0.00363 0.00221 0.00285
F4 0.00122 -0.00079 -0.00057
F5 -0.00003 -0.00002 -0.00024
F6 -0.07434 0.10912 0.00272
F7 -0.00176 -0.00041 0.00005
F8 0.00179 0.00043 -0.00104
F9 0.00008 -0.00046 -0.00170
F10 0.00342 -0.01440 -0.00970
F11 0.02461 -0.00191 -0.00290
F12 0.00072 -0.00070 -0.00072
F13 -0.00015 0.00097 0.00075
F14 0.00474 0.00887 0.00681
F15 -0.00006 -0.00503 -0.01457
F16 0.00113 -0.00088 -0.00059
F17 -0.00069 0.00036 -0.00044
F18 -0.00991 -0.00935 0.00037
F19 -0.00164 0.00334 0.00138
F20 0.00216 -0.00063 -0.00069
F21 0.00009 0.00002 -0.00128
F22 0.00676 0.00720 -0.00477
F23 0.00204 -0.00344 0.00020
F24 -0.00024 -0.00023 -0.00008
F25 -0.00008 0.00012 0.00080
F26 -0.00052 -0.00197 0.00305
F27 -0.00220 -0.00165 0.00127
F28 0.00105 0.00005 -0.00008
F29 0.00024 0.00043 0.00002
F30 -0.00452 -0.00525 -0.00004
F31 0.00153 -0.00654 0.01760
F32 0.00099 -0.00094 -0.00001
F33 0.00088 0.00056 -0.00220
F34 0.00018 -0.00249 -0.00072
F35 0.00179 -0.00033 0.00122
F36 0.00033 0.00036 -0.00010
K1 -0.00092 -0.00023 0.00147
Zn1 -0.00038 0.00033 0.00086
Zn2 0.00341 -0.00934 -0.00048
Zn3 0.00011 0.00008 0.00040
Zn4 0.02480 -0.01920 0.00206
Zn5 0.00038 0.00031 0.00135
Zn6 0.01448 -0.04851 -0.00834
Zn7 -0.00025 0.00029 -0.00043
Zn8 -0.00197 -0.00042 0.00135
Zn9 0.00002 -0.00096 0.00059
Zn10 0.00132 0.00643 -0.00233
Zn11 -0.00034 -0.00079 0.00070
Zn12 0.00063 0.00873 0.00121
Ag1 -0.00164 -0.00167 -0.00117
Ag2 -0.00410 0.00399 -0.00310
Ag3 0.00305 -0.00006 -0.00034
Ag4 -0.00049 0.00349 0.00113
Ag5 0.00074 0.00060 -0.00188
Ag6 -0.00006 -0.00245 -0.00034
Au1 -0.00008 0.00043 0.00010
Au2 0.00155 -0.00091 -0.00013
Au3 0.00350 -0.00173 -0.00224
Tl1 0.00105 0.00266 -0.00186
Tl2 -0.00340 -0.00297 0.00125

F6 moved by -0.00059 -0.00371 0.01452
F1 -0.00023 -0.00028 0.00216
F2 0.00290 -0.00833 0.00454
F3 -0.00882 -0.00443 0.01133
F4 0.00071 -0.00048 0.00058
F5 0.00000 -0.00029 0.00084
F6 0.00309 0.02415 -0.03528
F7 -0.00173 0.00014 -0.00128
F8 0.00189 0.00002 0.00060
F9 0.00005 -0.00029 0.00051
F10 0.00005 0.00109 -0.00374
F11 -0.00034 0.00297 -0.00278
F12 0.00054 -0.00044 0.00068
F13 0.00017 0.00064 0.00242
F14 0.00490 0.00380 0.00247
F15 -0.00138 0.00457 0.00391
F16 0.00057 -0.00039 0.00170
F17 -0.00055 0.00071 0.00080
F18 -0.00229 -0.00281 -0.00184
F19 0.00239 0.00268 0.00094
F20 0.00186 0.00000 0.00051
F21 0.00006 0.00025 0.00010
F22 -0.00339 -0.00095 -0.00244
F23 0.00067 -0.00038 -0.00128
F24 -0.00038 -0.00011 0.00088
F25 0.00007 -0.00004 0.00184
F26 -0.00033 -0.00005 0.00248
F27 -0.00204 -0.00049 0.00033
F28 0.00047 0.00002 0.00170
F29 0.00022 0.00025 0.00110
F30 -0.00170 -0.00213 -0.00186
F31 0.00212 -0.00579 0.00603
F32 0.00099 -0.00130 0.00096
F33 0.00063 0.00018 -0.00064
F34 0.00050 -0.00084 -0.00267
F35 -0.00004 -0.00040 -0.00041
F36 0.00027 0.00016 0.00081
K1 -0.00009 -0.00048 -0.00005
Zn1 -0.00033 0.00035 -0.00183
Zn2 -0.01007 -0.00719 0.00837
Zn3 0.00008 0.00029 -0.00222
Zn4 0.00714 -0.00585 0.00727
Zn5 0.00057 0.00001 -0.00191
Zn6 0.00012 -0.00340 0.00449
Zn7 -0.00049 -0.00026 -0.00314
Zn8 0.00147 0.00096 0.00611
Zn9 0.00011 -0.00076 -0.00203
Zn10 0.00085 0.00197 0.00056
Zn11 -0.00035 -0.00029 -0.00165
Zn12 -0.00007 0.00119 0.00558
Ag1 -0.00078 -0.00076 -0.00119
Ag2 -0.00274 0.00184 -0.00337
Ag3 0.00133 -0.00082 -0.00184
Ag4 -0.00002 0.00180 0.00061
Ag5 0.00008 0.00135 -0.00218
Ag6 -0.00191 -0.00027 -0.00290
Au1 0.00000 0.00020 0.00017
Au2 0.00086 0.00007 -0.00038
Au3 0.00078 -0.00094 -0.00052
Tl1 0.00221 0.00305 -0.00192
Tl2 -0.00061 -0.00348 -0.00204

F6 moved by 0.00059 0.00371 -0.01452
F1 -0.00009 -0.00014 -0.00016
F2 -0.00221 0.00658 0.00038
F3 0.00605 0.00451 -0.01003
F4 0.00179 -0.00079 -0.00201
F5 0.00016 0.00003 -0.00164
F6 -0.00313 -0.02568 0.03499
F7 -0.00260 0.00118 0.00159
F8 0.00126 -0.00027 -0.00246
F9 0.00005 -0.00083 -0.00244
F10 0.00083 -0.00173 0.00102
F11 0.00046 -0.00283 0.00397
F12 0.00064 -0.00060 -0.00147
F13 -0.00019 0.00057 -0.00041
F14 -0.00609 -0.00275 0.00156
F15 0.00037 -0.00390 -0.00025
F16 0.00186 -0.00138 -0.00138
F17 -0.00064 0.00039 -0.00128
F18 0.00213 0.00272 0.00191
F19 -0.00564 -0.00069 -0.00055
F20 0.00229 -0.00031 -0.00188
F21 0.00018 0.00058 -0.00259
F22 0.00375 0.00043 -0.00002
F23 -0.00033 0.00088 0.00195
F24 -0.00028 -0.00014 -0.00092
F25 -0.00036 0.00021 -0.00172
F26 0.00010 0.00070 0.00468
F27 -0.00177 0.00005 0.00231
F28 0.00209 -0.00035 -0.00199
F29 0.00030 0.00022 -0.00116
F30 -0.00011 0.00357 0.00210
F31 -0.00424 0.00636 -0.00565
F32 0.00075 -0.00047 -0.00254
F33 0.00108 0.00022 -0.00448
F34 0.00011 0.00012 0.00050
F35 0.00020 -0.00028 0.00230
F36 0.00034 0.00025 -0.00158
K1 -0.00012 0.00029 0.00028
Zn1 -0.00035 0.00041 0.00350
Zn2 0.01031 0.00800 -0.00888
Zn3 0.00001 -0.00004 0.00311
Zn4 -0.00788 0.00519 -0.00625
Zn5 0.00028 0.00021 0.00343
Zn6 0.00014 0.00318 -0.00879
Zn7 -0.00019 0.00011 0.00139
Zn8 -0.00056 0.00192 -0.00247
Zn9 -0.00012 -0.00083 0.00448
Zn10 0.00003 -0.00155 -0.00510
Zn11 -0.00015 -0.00060 0.00367
Zn12 0.00074 -0.00301 -0.00234
Ag1 0.00051 -0.00146 0.00009
Ag2 -0.00275 0.00149 -0.00289
Ag3 0.00203 0.00009 -0.00072
Ag4 0.00068 0.00040 0.00124
Ag5 0.00005 -0.00172 0.00015
Ag6 0.00019 0.00038 0.00363
Au1 -0.00010 0.00000 0.00009
Au2 -0.00017 -0.00018 -0.00031
Au3 -0.00054 0.00054 0.00082
Tl1 0.00137 0.00220 0.00072
Tl2 -0.00246 -0.00144 0.00049

F7 moved by 0.01500 0.00000 0.00003
F1 -0.00453 -0.00027 0.00251
F2 0.00093 -0.00114 0.00140
F3 -0.00165 0.00008 0.00091
F4 -0.01230 0.00187 0.00309
F5 -0.00021 -0.00006 -0.00110
F6 0.00084 -0.00084 0.00047
F7 -0.11786 0.03801 0.04290
F8 0.00164 -0.00017 -0.00135
F9 -0.00001 -0.00051 -0.00103
F10 0.00890 -0.00624 -0.00587
F11 0.00029 0.00045 0.00078
F12 0.00097 -0.00070 -0.00046
F13 -0.00062 0.00055 0.00085
F14 -0.00053 0.00017 0.00196
F15 -0.00079 0.00078 0.00145
F16 0.00619 -0.00402 -0.00123
F17 -0.00064 0.00073 -0.00097
F18 -0.00093 -0.00326 0.00262
F19 -0.00488 0.00339 0.00306
F20 0.00216 -0.00016 -0.00110
F21 0.00006 0.00045 -0.00162
F22 0.00033 -0.00146 -0.00069
F23 0.00409 0.00421 -0.00670
F24 -0.00006 -0.00042 -0.00026
F25 -0.00050 0.00183 0.00135
F26 0.00048 0.00041 0.00358
F27 -0.00262 -0.00021 0.00050
F28 0.00482 -0.00212 -0.00262
F29 0.00007 0.00025 -0.00070
F30 0.00517 0.00332 0.00470
F31 -0.00585 0.00793 0.00279
F32 0.00095 -0.00094 -0.00129
F33 0.00075 0.00024 -0.00266
F34 0.00488 0.00009 -0.00026
F35 -0.00239 -0.00247 -0.00105
F36 0.00074 0.00016 -0.00079
K1 0.00162 -0.00176 0.00066
Zn1 -0.00095 0.00043 0.00170
Zn2 0.00156 -0.00056 -0.00220
Zn3 0.00084 -0.00027 -0.00011
Zn4 -0.00124 0.00309 0.00205
Zn5 -0.00002 0.00044 0.00166
Zn6 0.00166 -0.00322 -0.00185
Zn7 0.00033 0.00020 -0.00070
Zn8 -0.00044 0.00180 0.00124
Zn9 -0.00021 -0.00063 0.00277
Zn10 0.00994 -0.00130 0.01636
Zn11 -0.00005 -0.00108 0.00131
Zn12 -0.00557 -0.00122 0.00331
Ag1 -0.00106 -0.00195 -0.00081
Ag2 -0.00291 0.00168 -0.00211
Ag3 0.00180 -0.00044 -0.00103
Ag4 0.00235 0.00136 0.00082
Ag5 0.00007 -0.00016 -0.00087
Ag6 -0.00087 0.00005 0.00060
Au1 0.10297 -0.03595 -0.06327
Au2 0.00119 0.00306 -0.00068
Au3 0.00106 -0.00377 -0.00168
Tl1 0.00178 0.00280 0.00007
Tl2 -0.00166 -0.00253 -0.00047

F7 moved by -0.01500 0.00000 -0.00003
F1 0.00416 -0.00019 -0.00046
F2 -0.00017 -0.00072 0.00351
F3 -0.00139 -0.00013 0.00058
F4 0.01474 -0.00296 -0.00413
F5 0.00038 -0.00019 0.00031
F6 -0.00054 -0.00053 -0.00040
F7 0.11814 -0.03947 -0.04771
F8 0.00152 -0.00008 -0.00049
F9 0.00011 -0.00060 -0.00089
F10 -0.00777 0.00545 0.00302
F11 -0.00003 -0.00034 0.00038
F12 0.00020 -0.00035 -0.00032
F13 0.00058 0.00066 0.00116
F14 -0.00063 0.00089 0.00203
F15 -0.00025 -0.00004 0.00216
F16 -0.00371 0.00219 0.00156
F17 -0.00054 0.00036 0.00049
F18 0.00080 0.00302 -0.00252
F19 0.00154 -0.00142 -0.00263
F20 0.00200 -0.00016 -0.00026
F21 0.00017 0.00038 -0.00086
F22 0.00006 0.00092 -0.00174
F23 -0.00384 -0.00370 0.00726
F24 -0.00060 0.00017 0.00023
F25 0.00020 -0.00163 -0.00120
F26 -0.00070 0.00023 0.00356
F27 -0.00120 -0.00023 0.00215
F28 -0.00223 0.00180 0.00232
F29 0.00045 0.00021 0.00063
F30 -0.00698 -0.00187 -0.00458
F31 0.00356 -0.00707 -0.00251
F32 0.00078 -0.00083 -0.00028
F33 0.00095 0.00016 -0.00244
F34 -0.00424 -0.00078 -0.00199
F35 0.00248 0.00196 0.00302
F36 -0.00012 0.00028 0.00003
K1 -0.00182 0.00152 -0.00039
Zn1 0.00025 0.00033 -0.00010
Zn2 -0.00132 0.00140 0.00144
Zn3 -0.00074 0.00050 0.00096
Zn4 0.00027 -0.00356 -0.00118
Zn5 0.00087 -0.00020 -0.00015
Zn6 -0.00126 0.00264 -0.00244
Zn7 -0.00101 -0.00033 -0.00105
Zn8 0.00128 0.00110 0.00241
Zn9 0.00018 -0.00096 -0.00032
Zn10 -0.00879 0.00176 -0.02091
Zn11 -0.00044 0.00017 0.00068
Zn12 0.00620 -0.00061 0.00002
Ag1 0.00080 -0.00032 -0.00029
Ag2 -0.00259 0.00166 -0.00416
Ag3 0.00155 -0.00029 -0.00153
Ag4 -0.00115 0.00102 0.00136
Ag5 0.00006 -0.00020 -0.00117
Ag6 -0.00086 0.00005 0.00011
Au1 -0.10849 0.03871 0.06815
Au2 -0.00052 -0.00317 -0.00003
Au3 -0.00078 0.00334 0.00193
Tl1 0.00182 0.00244 -0.00129
Tl2 -0.00140 -0.00240 -0.00107

F7 moved by -0.00599 0.01375 0.00005
F1 0.00213 -0.00136 0.00035
F2 0.00003 -0.00104 0.00351
F3 -0.00119 0.00017 0.00130
F4 0.00843 -0.00989 -0.00324
F5 0.00021 -0.00010 0.00032
F6 -0.00013 0.00045 -0.00036
F7 0.08205 -0.06478 -0.03467
F8 0.00152 -0.00002 -0.00055
F9 0.00008 -0.00063 -0.00086
F10 -0.00650 0.00210 0.00115
F11 0.00033 0.00074 0.00034
F12 0.00034 -0.00057 -0.00015
F13 0.00072 0.00106 0.00058
F14 -0.00074 0.00159 0.00209
F15 -0.00029 0.00029 0.00154
F16 -0.00202 0.00072 0.00114
F17 -0.00053 0.00030 0.00018
F18 -0.00276 0.00613 -0.00572
F19 0.00270 0.00174 -0.00264
F20 0.00203 -0.00018 -0.00036
F21 0.00019 0.00034 -0.00098
F22 -0.00019 0.00195 -0.00138
F23 0.00037 -0.00261 0.00103
F24 -0.00057 0.00007 0.00006
F25 0.00016 -0.00041 0.00029
F26 -0.00049 -0.00016 0.00327
F27 -0.00163 -0.00079 0.00198
F28 -0.00193 0.00233 0.00172
F29 0.00039 0.00041 0.00050
F30 0.00003 -0.00091 -0.00039
F31 0.00323 0.00142 -0.00160
F32 0.00075 -0.00086 -0.00030
F33 0.00094 0.00025 -0.00215
F34 -0.00220 -0.00062 -0.00271
F35 0.00004 0.00585 0.00785
F36 0.00004 0.00033 0.00001
K1 -0.00396 0.00914 -0.00373
Zn1 0.00000 0.00039 -0.00008
Zn2 -0.00287 -0.00179 -0.00083
Zn3 -0.00028 0.00063 0.00020
Zn4 0.00200 -0.00384 -0.00111
Zn5 0.00074 0.00003 0.00027
Zn6 -0.00168 -0.00065 0.00008
Zn7 -0.00079 0.00012 -0.00072
Zn8 0.00201 -0.00008 0.00258
Zn9 0.00027 -0.00117 -0.00008
Zn10 -0.00506 0.00582 -0.01673
Zn11 -0.00065 -0.00062 0.00050
Zn12 0.00243 0.00152 0.00085
Ag1 -0.00008 -0.00183 -0.00053
Ag2 -0.00266 0.00185 -0.00351
Ag3 0.00164 -0.00025 -0.00132
Ag4 0.00329 0.00318 0.00276
Ag5 0.00000 -0.00005 -0.00135
Ag6 -0.00091 -0.00013 0.00007
Au1 -0.07996 0.04294 0.05329
Au2 -0.00092 -0.00120 0.00077
Au3 0.00143 0.00281 0.00026
Tl1 0.00198 0.00247 -0.00176
Tl2 -0.00150 -0.00259 -0.00103

F7 moved by 0.00599 -0.01375 -0.00005
F1 -0.00246 0.00097 0.00166
F2 0.00074 -0.00080 0.00141
F3 -0.00185 -0.00022 0.00019
F4 -0.00617 0.00850 0.00212
F5 -0.00004 -0.00015 -0.00112
F6 0.00042 -0.00182 0.00043
F7 -0.08354 0.06647 0.03164
F8 0.00164 -0.00024 -0.00130
F9 0.00002 -0.00049 -0.00107
F10 0.00758 -0.00272 -0.00390
F11 -0.00007 -0.00066 0.00082
F12 0.00083 -0.00047 -0.00064
F13 -0.00077 0.00014 0.00146
F14 -0.00041 -0.00054 0.00189
F15 -0.00074 0.00044 0.00208
F16 0.00449 -0.00251 -0.00083
F17 -0.00065 0.00080 -0.00066
F18 0.00253 -0.00618 0.00564
F19 -0.00609 0.00018 0.00309
F20 0.00213 -0.00013 -0.00100
F21 0.00004 0.00049 -0.00150
F22 0.00059 -0.00252 -0.00105
F23 -0.00016 0.00307 -0.00027
F24 -0.00009 -0.00033 -0.00009
F25 -0.00047 0.00057 -0.00018
F26 0.00026 0.00079 0.00388
F27 -0.00218 0.00036 0.00065
F28 0.00456 -0.00269 -0.00203
F29 0.00013 0.00005 -0.00057
F30 -0.00173 0.00245 0.00065
F31 -0.00544 -0.00060 0.00194
F32 0.00099 -0.00091 -0.00127
F33 0.00076 0.00015 -0.00297
F34 0.00279 -0.00011 0.00053
F35 0.00009 -0.00652 -0.00613
F36 0.00057 0.00010 -0.00078
K1 0.00407 -0.01013 0.00446
Zn1 -0.00070 0.00037 0.00171
Zn2 0.00318 0.00266 0.00011
Zn3 0.00037 -0.00040 0.00069
Zn4 -0.00304 0.00336 0.00198
Zn5 0.00010 0.00020 0.00125
Zn6 0.00204 0.00009 -0.00439
Zn7 0.00011 -0.00028 -0.00104
Zn8 -0.00113 0.00300 0.00105
Zn9 -0.00030 -0.00042 0.00253
Zn10 0.00605 -0.00563 0.01249
Zn11 0.00017 -0.00026 0.00150
Zn12 -0.00176 -0.00337 0.00244
Ag1 -0.00017 -0.00039 -0.00057
Ag2 -0.00283 0.00149 -0.00276
Ag3 0.00171 -0.00048 -0.00123
Ag4 -0.00268 -0.00104 -0.00094
Ag5 0.00013 -0.00032 -0.00068
Ag6 -0.00083 0.00023 0.00065
Au1 0.07679 -0.04201 -0.05054
Au2 0.00164 0.00109 -0.00151
Au3 -0.00119 -0.00318 0.00002
Tl1 0.00161 0.00277 0.00056
Tl2 -0.00157 -0.00233 -0.00050

F7 moved by -0.00059 -0.00371 0.01452
F1 0.00120 -0.00102 0.00786
F2 0.00028 0.00001 0.00341
F3 -0.00115 0.00058 0.00218
F4 0.00348 0.00049 -0.01172
F5 -0.00020 0.00044 0.00122
F6 0.00005 -0.00086 -0.00132
F7 0.03864 -0.00329 -0.12845
F8 0.00145 0.00007 0.00096
F9 0.00002 -0.00051 0.00166
F10 -0.00187 0.00094 -0.00550
F11 0.00000 -0.00011 -0.00012
F12 0.00101 -0.00023 0.00110
F13 -0.00031 0.00009 0.00222
F14 -0.00057 0.00037 0.00272
F15 -0.00069 -0.00065 0.00364
F16 -0.00006 -0.00054 0.00247
F17 -0.00107 0.00036 0.00146
F18 0.00752 -0.01711 0.00366
F19 0.00073 -0.00036 -0.00525
F20 0.00210 -0.00026 0.00133
F21 0.00003 0.00016 0.00088
F22 0.00031 -0.00026 -0.00472
F23 -0.01535 -0.00761 0.00972
F24 -0.00016 -0.00053 0.00134
F25 0.00002 0.00096 0.00144
F26 -0.00027 -0.00042 0.00442
F27 -0.00154 0.00006 0.00334
F28 -0.00071 0.00031 0.00226
F29 0.00037 0.00010 0.00119
F30 0.01232 0.00605 0.00117
F31 0.00059 -0.00208 -0.00624
F32 0.00063 -0.00083 0.00115
F33 0.00103 0.00036 -0.00062
F34 -0.00035 -0.00053 -0.00534
F35 -0.00262 0.01459 0.00707
F36 0.00009 0.00014 0.00111
K1 0.00370 -0.00922 0.00715
Zn1 0.00045 -0.00021 -0.00270
Zn2 -0.00246 -0.00434 0.00272
Zn3 -0.00066 -0.00132 -0.00353
Zn4 0.00254 -0.00268 0.00295
Zn5 0.00033 0.00037 -0.00299
Zn6 0.00272 0.00645 -0.00007
Zn7 0.00031 0.00144 -0.00493
Zn8 -0.00306 0.00324 0.00435
Zn9 0.00015 -0.00078 -0.00227
Zn10 0.00618 -0.00239 0.04233
Zn11 -0.00049 -0.00038 -0.00189
Zn12 0.00189 -0.00084 0.00462
Ag1 0.00002 -0.00105 0.00094
Ag2 -0.00202 0.00162 -0.00590
Ag3 0.00130 0.00018 -0.00328
Ag4 0.00421 0.00155 0.00556
Ag5 -0.00044 -0.00024 -0.00284
Ag6 -0.00101 0.00001 -0.00103
Au1 -0.05743 0.01927 0.06202
Au2 -0.00174 -0.00147 0.00146
Au3 -0.00064 0.00253 0.00215
Tl1 0.00243 0.00185 -0.00373
Tl2 -0.00123 -0.00247 -0.00280

F7 moved by 0.00059 0.00371 -0.01452
F1 -0.00152 0.00059 -0.00574
F2 0.00048 -0.00188 0.00152
F3 -0.00190 -0.00063 -0.00071
F4 -0.00141 -0.00150 0.01030
F5 0.00036 -0.00069 -0.00203
F6 0.00024 -0.00049 0.00142
F7 -0.03958 0.00349 0.13337
F8 0.00171 -0.00032 -0.00283
F9 0.00007 -0.00060 -0.00360
F10 0.00272 -0.00151 0.00291
F11 0.00026 0.00021 0.00130
F12 0.00016 -0.00081 -0.00191
F13 0.00027 0.00112 -0.00022
F14 -0.00058 0.00070 0.00125
F15 -0.00034 0.00140 -0.00006
F16 0.00253 -0.00126 -0.00219
F17 -0.00012 0.00074 -0.00196
F18 -0.00789 0.01742 -0.00369
F19 -0.00410 0.00235 0.00574
F20 0.00206 -0.00005 -0.00271
F21 0.00020 0.00067 -0.00339
F22 0.00008 -0.00028 0.00234
F23 0.01614 0.00832 -0.00932
F24 -0.00050 0.00027 -0.00139
F25 -0.00032 -0.00079 -0.00134
F26 0.00005 0.00107 0.00272
F27 -0.00228 -0.00052 -0.00060
F28 0.00333 -0.00065 -0.00259
F29 0.00015 0.00036 -0.00127
F30 -0.01436 -0.00468 -0.00094
F31 -0.00286 0.00283 0.00664
F32 0.00111 -0.00094 -0.00275
F33 0.00066 0.00004 -0.00452
F34 0.00096 -0.00021 0.00327
F35 0.00283 -0.01556 -0.00526
F36 0.00052 0.00029 -0.00189
K1 -0.00371 0.00858 -0.00679
Zn1 -0.00113 0.00097 0.00436
Zn2 0.00277 0.00526 -0.00352
Zn3 0.00075 0.00155 0.00444
Zn4 -0.00360 0.00219 -0.00217
Zn5 0.00052 -0.00014 0.00455
Zn6 -0.00240 -0.00714 -0.00428
Zn7 -0.00099 -0.00158 0.00321
Zn8 0.00400 -0.00036 -0.00076
Zn9 -0.00017 -0.00081 0.00476
Zn10 -0.00647 0.00292 -0.05279
Zn11 0.00001 -0.00051 0.00394
Zn12 -0.00124 -0.00096 -0.00142
Ag1 -0.00027 -0.00117 -0.00205
Ag2 -0.00349 0.00171 -0.00033
Ag3 0.00206 -0.00092 0.00075
Ag4 -0.00343 0.00069 -0.00370
Ag5 0.00058 -0.00012 0.00083
Ag6 -0.00072 0.00009 0.00176
Au1 0.05517 -0.01807 -0.06044
Au2 0.00245 0.00135 -0.00220
Au3 0.00089 -0.00296 -0.00191
Tl1 0.00115 0.00340 0.00256
Tl2 -0.00184 -0.00245 0.00129

F8 moved by 0.01500 0.00000 0.00003
F1 0.00049 -0.00021 0.00049
F2 -0.00033 0.00061 0.00321
F3 -0.00210 -0.00183 -0.00021
F4 0.00067 -0.00064 -0.00056
F5 0.00260 0.00323 -0.00699
F6 0.00063 -0.00069 0.00039
F7 -0.00211 0.00063 0.00003
F8 -0.04636 0.00106 -0.02240
F9 0.00749 -0.00427 -0.00367
F10 0.00041 -0.00019 -0.00118
F11 0.00019 -0.00010 -0.00076
F12 0.01071 0.00378 0.00532
F13 0.00003 0.00034 0.00107
F14 -0.00321 -0.00002 0.00438
F15 0.00888 -0.00191 0.00282
F16 0.00104 -0.00062 0.00062
F17 -0.00351 0.00044 -0.00128
F18 0.00004 -0.00043 0.00005
F19 -0.00161 0.00096 0.00011
F20 -0.00001 0.00109 -0.00142
F21 0.00055 -0.00095 -0.00117
F22 0.00002 -0.00027 -0.00088
F23 0.00016 0.00010 0.00008
F24 0.00005 0.00015 -0.00025
F25 0.00042 -0.00014 0.00004
F26 -0.00104 0.00066 0.00305
F27 -0.00044 -0.00232 0.00010
F28 0.00107 -0.00004 -0.00034
F29 0.00062 0.00081 -0.00019
F30 -0.00071 0.00077 0.00000
F31 -0.00103 0.00035 0.00009
F32 -0.00154 0.00613 -0.00220
F33 0.00313 0.00055 -0.00366
F34 0.00025 -0.00036 -0.00118
F35 -0.00015 -0.00008 0.00034
F36 0.00002 -0.00568 0.00196
K1 -0.00011 -0.00012 0.00013
Zn1 0.00685 -0.00001 0.01198
Zn2 -0.00050 0.00054 -0.00001
Zn3 -0.00585 0.00118 0.00224
Zn4 0.00011 -0.00107 -0.00075
Zn5 0.00117 -0.00312 -0.00014
Zn6 -0.00068 0.00002 -0.00236
Zn7 -0.00031 0.00184 0.00089
Zn8 0.00150 0.00210 0.00148
Zn9 0.00220 -0.00267 0.00288
Zn10 0.00029 0.00049 -0.00155
Zn11 -0.00176 -0.00003 0.00124
Zn12 0.00025 -0.00143 0.00159
Ag1 -0.00009 -0.00104 -0.00063
Ag2 -0.00254 0.00090 -0.00349
Ag3 0.00242 -0.00853 0.00173
Ag4 0.00019 0.00112 0.00075
Ag5 -0.00104 -0.00084 -0.00169
Ag6 0.01864 0.00977 0.01086
Au1 0.00015 0.00004 0.00013
Au2 0.00046 -0.00012 -0.00043
Au3 0.00005 -0.00021 0.00029
Tl1 0.00322 -0.00018 -0.00111
Tl2 0.00009 0.00048 0.00017

F8 moved by -0.01500 0.00000 -0.00003
F1 -0.00082 -0.00021 0.00150
F2 0.00110 -0.00246 0.00173
F3 -0.00099 0.00178 0.00165
F4 0.00185 -0.00063 -0.00086
F5 -0.00257 -0.00350 0.00610
F6 -0.00035 -0.00066 -0.00030
F7 -0.00223 0.00070 0.00031
F8 0.04860 -0.00171 0.01923
F9 -0.00729 0.00303 0.00162
F10 0.00046 -0.00039 -0.00148
F11 0.00008 0.00021 0.00196
F12 -0.00960 -0.00487 -0.00632
F13 -0.00006 0.00087 0.00096
F14 0.00204 0.00106 -0.00043
F15 -0.01004 0.00257 0.00085
F16 0.00141 -0.00116 -0.00030
F17 0.00227 0.00084 0.00089
F18 -0.00024 0.00030 0.00004
F19 -0.00174 0.00100 0.00035
F20 0.00424 -0.00140 0.00003
F21 -0.00032 0.00178 -0.00133
F22 0.00037 -0.00028 -0.00152
F23 0.00019 0.00039 0.00061
F24 -0.00071 -0.00041 0.00020
F25 -0.00071 0.00031 0.00008
F26 0.00085 -0.00003 0.00410
F27 -0.00339 0.00185 0.00253
F28 0.00151 -0.00028 0.00005
F29 -0.00009 -0.00034 0.00012
F30 -0.00110 0.00071 0.00023
F31 -0.00122 0.00041 0.00026
F32 0.00324 -0.00783 0.00055
F33 -0.00139 -0.00012 -0.00150
F34 0.00035 -0.00037 -0.00095
F35 0.00031 -0.00060 0.00154
F36 0.00067 0.00599 -0.00274
K1 -0.00011 -0.00006 0.00008
Zn1 -0.00733 0.00077 -0.00998
Zn2 0.00079 0.00033 -0.00073
Zn3 0.00595 -0.00097 -0.00129
Zn4 -0.00112 0.00058 0.00156
Zn5 -0.00038 0.00331 0.00167
Zn6 0.00105 -0.00063 -0.00200
Zn7 -0.00030 -0.00197 -0.00259
Zn8 -0.00063 0.00080 0.00213
Zn9 -0.00218 0.00114 -0.00041
Zn10 0.00059 -0.00007 -0.00300
Zn11 0.00123 -0.00086 0.00079
Zn12 0.00041 -0.00040 0.00165
Ag1 -0.00018 -0.00118 -0.00050
Ag2 -0.00296 0.00247 -0.00277
Ag3 0.00086 0.00771 -0.00421
Ag4 0.00047 0.00108 0.00108
Ag5 0.00116 0.00047 -0.00033
Ag6 -0.01904 -0.00901 -0.00915
Au1 -0.00024 0.00014 0.00011
Au2 0.00024 -0.00002 -0.00031
Au3 0.00022 -0.00018 -0.00004
Tl1 0.00039 0.00557 0.00000
Tl2 -0.00357 -0.00560 -0.00153

F8 moved by -0.00599 0.01375 0.00005
F1 -0.00059 -0.00060 0.00194
F2 0.00140 -0.00088 0.00367
F3 -0.00309 -0.00200 0.00119
F4 0.00151 -0.00125 -0.00081
F5 0.00321 -0.00198 -0.00172
F6 0.00003 -0.00119 -0.00008
F7 -0.00224 0.00077 0.00044
F8 0.02157 -0.04316 0.01414
F9 -0.00629 -0.00056 0.00214
F10 0.00051 -0.00026 -0.00096
F11 -0.00003 -0.00038 0.00046
F12 -0.00071 -0.00394 -0.00066
F13 -0.00019 0.00191 0.00098
F14 -0.00002 -0.00230 0.00026
F15 -0.00613 0.00072 -0.00140
F16 0.00136 -0.00083 0.00070
F17 -0.00073 0.00574 0.00745
F18 -0.00023 0.00062 -0.00021
F19 -0.00177 0.00096 0.00041
F20 0.00949 0.00419 0.00066
F21 -0.00124 0.00508 -0.00137
F22 0.00024 -0.00044 -0.00149
F23 0.00040 0.00108 0.00056
F24 -0.00018 0.00134 0.00016
F25 -0.00049 -0.00032 -0.00042
F26 0.00123 0.00130 0.00242
F27 -0.00459 0.00442 0.00454
F28 0.00164 -0.00006 -0.00083
F29 0.00048 0.00146 0.00004
F30 -0.00125 0.00087 0.00036
F31 -0.00115 0.00039 0.00006
F32 0.00304 0.00136 -0.00064
F33 0.00001 -0.00101 -0.00263
F34 0.00041 -0.00028 -0.00130
F35 0.00003 -0.00080 0.00255
F36 -0.00357 0.01016 -0.00686
K1 -0.00011 -0.00022 -0.00008
Zn1 -0.00346 0.00697 -0.00790
Zn2 0.00080 0.00128 -0.00102
Zn3 0.00102 0.00296 -0.00096
Zn4 -0.00095 0.00121 0.00015
Zn5 -0.00253 -0.00122 -0.00177
Zn6 0.00056 -0.00055 -0.00060
Zn7 0.00207 -0.00351 -0.00314
Zn8 -0.00005 0.00154 0.00315
Zn9 -0.00295 -0.00359 0.00335
Zn10 0.00070 -0.00095 -0.00391
Zn11 0.00246 -0.00255 0.00163
Zn12 0.00001 -0.00185 0.00152
Ag1 -0.00007 -0.00113 -0.00019
Ag2 -0.00361 -0.00050 -0.00275
Ag3 -0.00448 0.01842 -0.00981
Ag4 0.00037 0.00127 0.00084
Ag5 0.00074 -0.00235 -0.00038
Ag6 -0.00155 -0.00099 -0.00038
Au1 -0.00016 0.00019 0.00005
Au2 0.00049 -0.00021 -0.00071
Au3 -0.00006 -0.00011 0.00037
Tl1 0.00146 0.00763 -0.00140
Tl2 -0.00270 -0.00187 0.00018

F8 moved by 0.00599 -0.01375 -0.00005
F1 0.00028 0.00019 0.00006
F2 -0.00062 -0.00101 0.00126
F3 0.00005 0.00192 0.00030
F4 0.00100 -0.00003 -0.00061
F5 -0.00319 0.00161 0.00102
F6 0.00025 -0.00017 0.00016
F7 -0.00211 0.00056 -0.00010
F8 -0.01871 0.04413 -0.01728
F9 0.00653 -0.00051 -0.00414
F10 0.00037 -0.00032 -0.00170
F11 0.00030 0.00047 0.00070
F12 0.00206 0.00297 -0.00010
F13 0.00017 -0.00071 0.00102
F14 -0.00112 0.00339 0.00368
F15 0.00521 0.00010 0.00503
F16 0.00108 -0.00095 -0.00038
F17 -0.00050 -0.00456 -0.00809
F18 0.00004 -0.00073 0.00031
F19 -0.00158 0.00100 0.00005
F20 -0.00548 -0.00456 -0.00210
F21 0.00148 -0.00428 -0.00119
F22 0.00015 -0.00012 -0.00091
F23 -0.00004 -0.00057 0.00012
F24 -0.00048 -0.00159 -0.00022
F25 0.00019 0.00047 0.00055
F26 -0.00148 -0.00065 0.00475
F27 0.00067 -0.00466 -0.00189
F28 0.00094 -0.00027 0.00053
F29 0.00004 -0.00101 -0.00011
F30 -0.00057 0.00061 -0.00013
F31 -0.00110 0.00037 0.00028
F32 -0.00124 -0.00316 -0.00095
F33 0.00166 0.00137 -0.00250
F34 0.00019 -0.00044 -0.00083
F35 0.00013 0.00012 -0.00064
F36 0.00414 -0.00965 0.00586
K1 -0.00010 0.00004 0.00030
Zn1 0.00287 -0.00638 0.00998
Zn2 -0.00049 -0.00037 0.00027
Zn3 -0.00091 -0.00273 0.00186
Zn4 -0.00009 -0.00168 0.00067
Zn5 0.00338 0.00137 0.00333
Zn6 -0.00020 -0.00007 -0.00371
Zn7 -0.00276 0.00333 0.00145
Zn8 0.00094 0.00133 0.00046
Zn9 0.00291 0.00207 -0.00087
Zn10 0.00017 0.00136 -0.00067
Zn11 -0.00293 0.00171 0.00042
Zn12 0.00066 0.00002 0.00172
Ag1 -0.00020 -0.00108 -0.00093
Ag2 -0.00191 0.00381 -0.00352
Ag3 0.00841 -0.02084 0.00829
Ag4 0.00029 0.00093 0.00098
Ag5 -0.00057 0.00201 -0.00164
Ag6 -0.00035 0.00103 0.00104
Au1 0.00007 0.00000 0.00018
Au2 0.00021 0.00007 -0.00003
Au3 0.00033 -0.00028 -0.00013
Tl1 0.00196 -0.00191 0.00041
Tl2 -0.00037 -0.00310 -0.00167

F8 moved by -0.00059 -0.00371 0.01452
F1 -0.00007 0.00074 0.00158
F2 0.00033 -0.00001 0.00346
F3 -0.00187 0.00072 0.00075
F4 0.00078 -0.00030 0.00116
F5 -0.01731 -0.00941 0.00847
F6 0.00064 -0.00019 0.00166
F7 -0.00258 0.00084 0.00204
F8 -0.01633 0.01989 -0.12928
F9 -0.00031 0.00069 -0.00773
F10 0.00052 -0.00005 0.00049
F11 0.00011 0.00043 0.00200
F12 0.01645 0.00647 0.00134
F13 0.00005 0.00021 0.00163
F14 -0.00260 0.00213 0.01182
F15 0.00172 -0.00140 0.00662
F16 0.00125 -0.00039 0.00164
F17 -0.00422 0.01759 0.00520
F18 -0.00007 -0.00076 0.00181
F19 -0.00212 0.00122 0.00207
F20 -0.00134 -0.00180 -0.00649
F21 0.00034 -0.00051 -0.00560
F22 -0.00003 -0.00032 0.00173
F23 0.00023 -0.00038 0.00174
F24 -0.00032 -0.00055 -0.00135
F25 -0.00016 -0.00056 0.00128
F26 -0.00101 -0.00079 0.00535
F27 -0.00287 0.00058 0.00176
F28 0.00091 -0.00065 0.00178
F29 -0.00001 -0.00020 -0.00088
F30 -0.00089 0.00069 0.00122
F31 -0.00143 0.00046 0.00224
F32 -0.00021 -0.00097 -0.00623
F33 0.00117 0.00004 -0.00674
F34 0.00016 -0.00051 0.00129
F35 -0.00032 0.00007 0.00162
F36 0.00774 -0.01874 0.00333
K1 -0.00009 -0.00016 -0.00115
Zn1 0.00837 -0.00573 0.07889
Zn2 -0.00005 -0.00029 -0.00304
Zn3 0.00138 -0.00111 0.00376
Zn4 -0.00071 -0.00235 -0.00355
Zn5 -0.00199 -0.00511 0.00454
Zn6 -0.00031 -0.00004 -0.00733
Zn7 0.00263 -0.00186 0.00320
Zn8 0.00155 0.00291 -0.00280
Zn9 0.00274 0.00672 0.00347
Zn10 0.00056 0.00094 -0.00528
Zn11 -0.00369 0.00212 0.00338
Zn12 0.00014 -0.00056 -0.00129
Ag1 -0.00034 -0.00067 -0.00276
Ag2 -0.00354 0.00309 -0.00218
Ag3 0.00758 -0.01665 0.00902
Ag4 -0.00002 0.00104 -0.00113
Ag5 0.00039 0.00064 0.00010
Ag6 0.00983 0.00373 0.00879
Au1 0.00135 -0.00049 -0.00220
Au2 0.00105 -0.00054 -0.00184
Au3 0.00098 -0.00041 -0.00163
Tl1 0.00074 0.00465 0.00438
Tl2 -0.00487 -0.00417 0.00388

F8 moved by 0.00059 0.00371 -0.01452
F1 -0.00025 -0.00117 0.00042
F2 0.00043 -0.00184 0.00144
F3 -0.00115 -0.00076 0.00071
F4 0.00175 -0.00099 -0.00245
F5 0.01790 0.00938 -0.00949
F6 -0.00034 -0.00116 -0.00158
F7 -0.00176 0.00048 -0.00172
F8 0.02051 -0.01996 0.13621
F9 0.00036 -0.00178 0.00584
F10 0.00036 -0.00053 -0.00317
F11 0.00015 -0.00034 -0.00085
F12 -0.01549 -0.00761 -0.00213
F13 -0.00008 0.00100 0.00038
F14 0.00144 -0.00104 -0.00749
F15 -0.00272 0.00215 -0.00301
F16 0.00119 -0.00139 -0.00132
F17 0.00309 -0.01676 -0.00574
F18 -0.00011 0.00063 -0.00172
F19 -0.00123 0.00074 -0.00164
F20 0.00548 0.00148 0.00511
F21 -0.00011 0.00134 0.00315
F22 0.00042 -0.00022 -0.00412
F23 0.00012 0.00088 -0.00107
F24 -0.00034 0.00030 0.00131
F25 -0.00013 0.00073 -0.00117
F26 0.00076 0.00142 0.00179
F27 -0.00093 -0.00104 0.00081
F28 0.00167 0.00032 -0.00210
F29 0.00053 0.00066 0.00083
F30 -0.00092 0.00079 -0.00100
F31 -0.00081 0.00030 -0.00191
F32 0.00195 -0.00083 0.00470
F33 0.00052 0.00036 0.00167
F34 0.00044 -0.00022 -0.00345
F35 0.00047 -0.00073 0.00024
F36 -0.00730 0.01956 -0.00419
K1 -0.00012 -0.00002 0.00137
Zn1 -0.01052 0.00679 -0.08639
Zn2 0.00033 0.00117 0.00233
Zn3 -0.00132 0.00138 -0.00291
Zn4 -0.00033 0.00181 0.00437
Zn5 0.00285 0.00533 -0.00304
Zn6 0.00067 -0.00057 0.00305
Zn7 -0.00333 0.00171 -0.00497
Zn8 -0.00063 0.00002 0.00641
Zn9 -0.00277 -0.00837 -0.00106
Zn10 0.00032 -0.00052 0.00078
Zn11 0.00323 -0.00301 -0.00139
Zn12 0.00053 -0.00126 0.00456
Ag1 0.00007 -0.00154 0.00165
Ag2 -0.00195 0.00025 -0.00408
Ag3 -0.00391 0.01507 -0.01129
Ag4 0.00068 0.00116 0.00297
Ag5 -0.00026 -0.00099 -0.00213
Ag6 -0.01134 -0.00350 -0.00804
Au1 -0.00145 0.00068 0.00245
Au2 -0.00036 0.00040 0.00111
Au3 -0.00072 0.00003 0.00190
Tl1 0.00283 0.00062 -0.00557
Tl2 0.00167 -0.00079 -0.00538

F9 moved by 0.01500 0.00000 0.00003
F1 -0.00627 -0.00483 -0.00229
F2 0.00053 -0.00114 0.00248
F3 -0.00230 0.00087 0.00084
F4 0.00176 -0.00077 -0.00078
F5 -0.00119 -0.00337 0.00147
F6 0.00007 -0.00075 0.00002
F7 -0.00223 0.00067 0.00015
F8 0.00889 -0.00383 -0.00194
F9 -0.04372 -0.02253 0.00472
F10 0.00047 -0.00031 -0.00129
F11 -0.00050 0.00007 0.00198
F12 0.01626 -0.00021 -0.00446
F13 -0.00033 0.00105 0.00167
F14 0.00112 0.00071 0.00223
F15 -0.00338 0.00028 -0.00018
F16 0.00183 -0.00106 0.00012
F17 0.01263 0.00076 0.00522
F18 0.00004 -0.00015 -0.00014
F19 -0.00175 0.00107 0.00047
F20 0.00462 -0.00056 -0.00066
F21 0.00177 0.00740 -0.00214
F22 0.00024 -0.00025 -0.00109
F23 -0.00011 0.00030 0.00033
F24 -0.00066 -0.00416 -0.00202
F25 -0.00016 0.00065 -0.00045
F26 0.00068 -0.00053 0.00391
F27 -0.00257 0.00103 0.00033
F28 0.00134 -0.00032 -0.00013
F29 0.00070 0.00072 -0.00005
F30 -0.00077 0.00081 0.00013
F31 -0.00124 0.00040 0.00027
F32 0.00134 -0.00161 -0.00094
F33 0.00232 0.00664 -0.00097
F34 0.00034 -0.00044 -0.00097
F35 0.00009 -0.00009 0.00091
F36 0.00064 0.00039 -0.00028
K1 0.00002 -0.00001 0.00004
Zn1 -0.00730 0.00291 -0.00128
Zn2 0.00040 -0.00009 -0.00081
Zn3 0.01218 0.01044 -0.00847
Zn4 -0.00064 -0.00037 0.00035
Zn5 -0.00577 0.00209 0.00213
Zn6 0.00093 -0.00005 -0.00167
Zn7 0.01020 0.00817 0.00523
Zn8 -0.00046 0.00185 0.00127
Zn9 -0.00044 0.00075 0.00134
Zn10 0.00057 -0.00001 -0.00176
Zn11 -0.00141 -0.00367 0.00074
Zn12 0.00035 -0.00072 0.00146
Ag1 -0.00023 -0.00127 -0.00066
Ag2 -0.00210 0.00196 -0.00372
Ag3 0.00236 0.00021 -0.00005
Ag4 0.00024 0.00116 0.00129
Ag5 -0.00049 -0.00083 -0.00090
Ag6 0.00018 0.00074 0.00104
Au1 -0.00004 0.00017 -0.00003
Au2 0.00020 -0.00009 -0.00062
Au3 0.00023 -0.00023 0.00007
Tl1 0.00123 0.00213 -0.00002
Tl2 -0.00072 -0.00213 -0.00142

F9 moved by -0.01500 0.00000 -0.00003
F1 0.00587 0.00441 0.00456
F2 0.00023 -0.00072 0.00245
F3 -0.00076 -0.00091 0.00064
F4 0.00076 -0.00050 -0.00067
F5 0.00146 0.00310 -0.00229
F6 0.00021 -0.00061 0.00006
F7 -0.00211 0.00065 0.00020
F8 -0.00588 0.00371 0.00010
F9 0.04374 0.02113 -0.00631
F10 0.00040 -0.00027 -0.00137
F11 0.00075 0.00002 -0.00079
F12 -0.01477 -0.00074 0.00348
F13 0.00031 0.00017 0.00035
F14 -0.00225 0.00036 0.00178
F15 0.00237 0.00047 0.00375
F16 0.00060 -0.00072 0.00018
F17 -0.01398 0.00026 -0.00588
F18 -0.00023 0.00002 0.00023
F19 -0.00160 0.00089 -0.00001
F20 -0.00048 0.00023 -0.00072
F21 -0.00150 -0.00657 -0.00039
F22 0.00015 -0.00029 -0.00130
F23 0.00046 0.00021 0.00035
F24 -0.00011 0.00390 0.00195
F25 -0.00015 -0.00050 0.00058
F26 -0.00091 0.00116 0.00325
F27 -0.00124 -0.00148 0.00232
F28 0.00124 0.00000 -0.00016
F29 -0.00018 -0.00027 -0.00002
F30 -0.00105 0.00067 0.00010
F31 -0.00100 0.00036 0.00008
F32 0.00040 -0.00016 -0.00066
F33 -0.00066 -0.00624 -0.00417
F34 0.00026 -0.00029 -0.00117
F35 0.00007 -0.00058 0.00098
F36 -0.00003 0.00004 -0.00051
K1 -0.00023 -0.00018 0.00016
Zn1 0.00659 -0.00222 0.00303
Zn2 -0.00010 0.00097 0.00005
Zn3 -0.01213 -0.00977 0.00901
Zn4 -0.00039 -0.00013 0.00046
Zn5 0.00665 -0.00180 -0.00056
Zn6 -0.00056 -0.00056 -0.00264
Zn7 -0.01075 -0.00852 -0.00709
Zn8 0.00134 0.00106 0.00232
Zn9 0.00042 -0.00234 0.00113
Zn10 0.00031 0.00043 -0.00281
Zn11 0.00092 0.00279 0.00129
Zn12 0.00033 -0.00110 0.00179
Ag1 -0.00003 -0.00095 -0.00046
Ag2 -0.00339 0.00137 -0.00252
Ag3 0.00085 -0.00101 -0.00240
Ag4 0.00044 0.00104 0.00053
Ag5 0.00063 0.00048 -0.00112
Ag6 -0.00193 -0.00064 -0.00030
Au1 -0.00007 0.00002 0.00027
Au2 0.00049 -0.00005 -0.00011
Au3 0.00004 -0.00015 0.00017
Tl1 0.00236 0.00310 -0.00116
Tl2 -0.00217 -0.00275 0.00000

F9 moved by -0.00599 0.01375 0.00005
F1 -0.00214 -0.01187 0.00351
F2 0.00017 -0.00001 0.00272
F3 0.00006 0.00028 0.00177
F4 0.00110 -0.00093 -0.00141
F5 -0.00907 0.01008 -0.00638
F6 0.00018 -0.00074 0.00029
F7 -0.00211 0.00061 0.00022
F8 -0.00481 -0.00011 0.00011
F9 -0.00238 -0.06171 -0.00772
F10 0.00043 -0.00025 -0.00111
F11 0.00021 -0.00007 0.00048
F12 0.00196 -0.00483 0.00006
F13 0.00057 0.00150 0.00205
F14 -0.00136 0.00025 0.00249
F15 0.00025 -0.00251 0.00190
F16 0.00078 -0.00110 0.00107
F17 0.00284 -0.00369 -0.00022
F18 -0.00008 -0.00024 0.00001
F19 -0.00163 0.00101 0.00041
F20 0.00113 -0.00082 -0.00171
F21 0.00602 0.01035 -0.00356
F22 0.00011 -0.00023 -0.00103
F23 0.00018 0.00010 0.00013
F24 -0.01156 0.01158 0.00530
F25 0.00045 0.00039 -0.00106
F26 -0.00017 0.00012 0.00334
F27 -0.00170 0.00045 0.00061
F28 0.00091 0.00085 0.00004
F29 -0.00053 0.00213 0.00009
F30 -0.00084 0.00093 0.00016
F31 -0.00111 0.00035 0.00010
F32 -0.00030 0.00197 -0.00115
F33 0.00658 0.01018 -0.00063
F34 0.00029 -0.00040 -0.00119
F35 0.00013 -0.00011 0.00099
F36 -0.00041 0.00211 -0.00033
K1 -0.00004 -0.00015 -0.00077
Zn1 0.00454 0.00211 0.00313
Zn2 -0.00014 0.00039 -0.00106
Zn3 0.00355 0.02088 -0.00998
Zn4 -0.00024 -0.00055 -0.00019
Zn5 0.00454 0.00178 -0.00033
Zn6 0.00005 0.00009 -0.00227
Zn7 0.00299 0.02402 0.01219
Zn8 0.00056 0.00177 0.00180
Zn9 0.00232 -0.00930 0.00112
Zn10 0.00031 0.00010 -0.00186
Zn11 -0.00221 -0.00619 0.00127
Zn12 0.00048 -0.00116 0.00176
Ag1 -0.00018 -0.00149 -0.00054
Ag2 -0.00167 0.00054 -0.00040
Ag3 0.00105 0.00147 -0.00075
Ag4 0.00042 0.00154 0.00106
Ag5 -0.00029 -0.00175 -0.00080
Ag6 -0.00066 0.00044 -0.00164
Au1 -0.00024 0.00032 0.00041
Au2 0.00052 -0.00021 -0.00080
Au3 0.00032 -0.00037 0.00033
Tl1 0.00223 0.00052 -0.00095
Tl2 -0.00233 -0.00039 -0.00109

F9 moved by 0.00599 -0.01375 -0.00005
F1 0.00179 0.01149 -0.00127
F2 0.00059 -0.00185 0.00222
F3 -0.00308 -0.00033 -0.00026
F4 0.00141 -0.00034 -0.00003
F5 0.00908 -0.01014 0.00540
F6 0.00010 -0.00062 -0.00021
F7 -0.00223 0.00072 0.00012
F8 0.00781 -0.00017 -0.00196
F9 0.00270 0.06090 0.00800
F10 0.00045 -0.00032 -0.00156
F11 0.00006 0.00016 0.00068
F12 -0.00088 0.00381 -0.00086
F13 -0.00060 -0.00026 -0.00003
F14 0.00019 0.00079 0.00149
F15 -0.00129 0.00323 0.00168
F16 0.00166 -0.00067 -0.00075
F17 -0.00393 0.00479 -0.00025
F18 -0.00011 0.00012 0.00008
F19 -0.00171 0.00094 0.00004
F20 0.00307 0.00053 0.00033
F21 -0.00587 -0.00961 0.00108
F22 0.00028 -0.00031 -0.00138
F23 0.00016 0.00041 0.00056
F24 0.01112 -0.01210 -0.00554
F25 -0.00075 -0.00026 0.00117
F26 -0.00005 0.00053 0.00380
F27 -0.00213 -0.00088 0.00203
F28 0.00167 -0.00118 -0.00037
F29 0.00107 -0.00166 -0.00017
F30 -0.00097 0.00056 0.00007
F31 -0.00113 0.00041 0.00024
F32 0.00203 -0.00373 -0.00042
F33 -0.00480 -0.00969 -0.00450
F34 0.00031 -0.00032 -0.00096
F35 0.00003 -0.00056 0.00089
F36 0.00101 -0.00170 -0.00045
K1 -0.00017 -0.00004 0.00098
Zn1 -0.00517 -0.00129 -0.00142
Zn2 0.00043 0.00050 0.00030
Zn3 -0.00282 -0.01999 0.01000
Zn4 -0.00079 0.00006 0.00100
Zn5 -0.00375 -0.00163 0.00188
Zn6 0.00031 -0.00070 -0.00203
Zn7 -0.00442 -0.02524 -0.01522
Zn8 0.00033 0.00113 0.00182
Zn9 -0.00233 0.00773 0.00136
Zn10 0.00057 0.00032 -0.00270
Zn11 0.00171 0.00531 0.00079
Zn12 0.00019 -0.00067 0.00149
Ag1 -0.00008 -0.00072 -0.00058
Ag2 -0.00384 0.00279 -0.00590
Ag3 0.00233 -0.00220 -0.00181
Ag4 0.00025 0.00067 0.00076
Ag5 0.00042 0.00138 -0.00123
Ag6 -0.00109 -0.00023 0.00242
Au1 0.00014 -0.00013 -0.00017
Au2 0.00018 0.00007 0.00006
Au3 -0.00007 -0.00001 -0.00007
Tl1 0.00137 0.00473 -0.00025
Tl2 -0.00074 -0.00452 -0.00043

F9 moved by -0.00059 -0.00371 0.01452
F1 -0.00337 0.00462 0.03375
F2 0.00043 -0.00096 0.00372
F3 -0.00106 0.00134 0.00185
F4 0.00129 -0.00091 0.00020
F5 0.00999 -0.00988 0.00123
F6 0.00004 0.00008 0.00164
F7 -0.00225 0.00075 0.00280
F8 -0.00034 0.00265 -0.00742
F9 0.01207 0.01263 -0.09584
F10 0.00031 -0.00003 0.00082
F11 0.00051 0.00046 0.00261
F12 -0.01094 0.00060 -0.00219
F13 0.00056 0.00158 0.00014
F14 -0.00030 0.00153 0.00449
F15 0.00168 0.00082 0.01305
F16 0.00027 -0.00010 0.00109
F17 0.00694 0.00142 -0.00068
F18 -0.00064 -0.00054 0.00186
F19 -0.00195 0.00124 0.00208
F20 0.00168 -0.00066 -0.00473
F21 -0.00008 -0.00080 -0.00645
F22 0.00011 -0.00013 0.00101
F23 0.00037 -0.00062 0.00218
F24 -0.00432 0.00439 -0.00215
F25 -0.00083 -0.00172 0.00004
F26 -0.00024 -0.00055 0.00545
F27 -0.00218 -0.00219 0.00338
F28 0.00133 -0.00029 0.00059
F29 -0.00013 -0.00005 -0.00094
F30 -0.00097 0.00076 0.00142
F31 -0.00137 0.00027 0.00236
F32 0.00120 -0.00101 -0.00430
F33 -0.00191 -0.00645 -0.00901
F34 0.00023 -0.00057 0.00134
F35 0.00010 -0.00027 0.00202
F36 0.00094 -0.00031 -0.00229
K1 0.00010 -0.00133 -0.00199
Zn1 -0.00190 0.00176 0.00596
Zn2 0.00001 -0.00033 -0.00371
Zn3 -0.01168 -0.02343 0.03352
Zn4 -0.00036 -0.00110 -0.00284
Zn5 0.00115 -0.00266 0.00524
Zn6 -0.00002 -0.00020 -0.00852
Zn7 0.00495 0.01298 0.02659
Zn8 0.00051 0.00187 -0.00220
Zn9 -0.00070 0.00116 0.00478
Zn10 0.00064 0.00094 -0.00652
Zn11 0.00062 0.00163 0.00380
Zn12 0.00008 -0.00043 -0.00173
Ag1 -0.00004 -0.00082 -0.00204
Ag2 -0.00486 0.00420 -0.00391
Ag3 0.00234 -0.00034 -0.00008
Ag4 0.00171 0.00197 -0.00221
Ag5 0.00030 0.00056 0.00018
Ag6 -0.00061 -0.00199 0.00157
Au1 -0.00031 0.00024 -0.00189
Au2 0.00118 -0.00058 -0.00170
Au3 0.00062 -0.00027 -0.00114
Tl1 0.00218 0.00248 0.00126
Tl2 -0.00305 -0.00343 0.00243

F9 moved by 0.00059 0.00371 -0.01452
F1 0.00314 -0.00526 -0.03277
F2 0.00033 -0.00090 0.00120
F3 -0.00197 -0.00138 -0.00038
F4 0.00122 -0.00036 -0.00162
F5 -0.00997 0.00976 -0.00205
F6 0.00025 -0.00141 -0.00155
F7 -0.00209 0.00058 -0.00248
F8 0.00353 -0.00289 0.00549
F9 -0.01321 -0.01576 0.09727
F10 0.00057 -0.00055 -0.00349
F11 -0.00023 -0.00036 -0.00145
F12 0.01219 -0.00168 0.00142
F13 -0.00059 -0.00036 0.00192
F14 -0.00086 -0.00046 -0.00051
F15 -0.00267 -0.00006 -0.00901
F16 0.00218 -0.00169 -0.00075
F17 -0.00808 -0.00034 0.00024
F18 0.00044 0.00041 -0.00175
F19 -0.00140 0.00072 -0.00162
F20 0.00248 0.00034 0.00332
F21 0.00037 0.00171 0.00386
F22 0.00028 -0.00042 -0.00342
F23 -0.00001 0.00110 -0.00149
F24 0.00357 -0.00456 0.00215
F25 0.00050 0.00186 0.00015
F26 0.00001 0.00119 0.00169
F27 -0.00163 0.00171 -0.00074
F28 0.00125 -0.00003 -0.00088
F29 0.00065 0.00052 0.00088
F30 -0.00085 0.00072 -0.00120
F31 -0.00088 0.00050 -0.00201
F32 0.00054 -0.00076 0.00270
F33 0.00360 0.00684 0.00389
F34 0.00037 -0.00015 -0.00348
F35 0.00006 -0.00041 -0.00014
F36 -0.00034 0.00073 0.00151
K1 -0.00031 0.00116 0.00220
Zn1 0.00121 -0.00097 -0.00429
Zn2 0.00028 0.00121 0.00297
Zn3 0.01345 0.02677 -0.03517
Zn4 -0.00067 0.00060 0.00366
Zn5 -0.00027 0.00287 -0.00372
Zn6 0.00037 -0.00042 0.00416
Zn7 -0.00603 -0.01422 -0.02884
Zn8 0.00038 0.00103 0.00582
Zn9 0.00069 -0.00279 -0.00233
Zn10 0.00024 -0.00050 0.00197
Zn11 -0.00111 -0.00253 -0.00180
Zn12 0.00058 -0.00140 0.00499
Ag1 -0.00022 -0.00140 0.00091
Ag2 -0.00068 -0.00084 -0.00234
Ag3 0.00090 -0.00046 -0.00235
Ag4 -0.00107 0.00021 0.00405
Ag5 -0.00016 -0.00092 -0.00219
Ag6 -0.00112 0.00213 -0.00079
Au1 0.00023 -0.00006 0.00214
Au2 -0.00048 0.00044 0.00096
Au3 -0.00035 -0.00011 0.00138
Tl1 0.00140 0.00277 -0.00242
Tl2 0.00001 -0.00148 -0.00387

F10 moved by 0.01500 0.00000 0.00003
F1 0.00012 -0.00050 0.00009
F2 -0.00577 -0.00559 -0.00186
F3 -0.00088 -0.00019 0.00088
F4 0.00090 -0.00039 -0.00051
F5 0.00015 -0.00015 -0.00041
F6 0.00004 -0.00401 -0.00124
F7 0.00607 -0.00331 -0.00285
F8 0.00155 -0.00006 -0.00083
F9 0.00008 -0.00055 -0.00109
F10 -0.05556 -0.02873 0.01475
F11 0.00057 0.00050 0.00056
F12 0.00042 -0.00036 -0.00033
F13 0.00170 0.00057 0.00108
F14 -0.00093 0.00093 0.00267
F15 -0.00046 0.00018 0.00185
F16 -0.00168 0.00048 0.00204
F17 -0.00041 0.00078 0.00004
F18 0.00015 0.00016 0.00021
F19 0.00170 -0.00013 -0.00123
F20 0.00204 -0.00009 -0.00065
F21 0.00020 0.00038 -0.00116
F22 0.00236 0.00658 -0.00205
F23 -0.00207 -0.00286 0.00260
F24 -0.00055 -0.00013 -0.00012
F25 -0.00022 -0.00012 -0.00002
F26 -0.00035 0.00070 0.00332
F27 -0.00137 -0.00040 0.00149
F28 0.00069 0.00038 -0.00032
F29 0.00007 -0.00004 0.00028
F30 0.01389 -0.00008 -0.00326
F31 -0.00095 -0.00021 0.00011
F32 0.00069 -0.00092 -0.00087
F33 0.00087 0.00014 -0.00257
F34 0.00171 0.00684 0.00131
F35 0.01401 0.00052 0.00797
F36 0.00033 0.00023 -0.00030
K1 0.00453 0.00236 -0.00356
Zn1 -0.00034 0.00015 0.00068
Zn2 -0.00547 0.00201 0.00105
Zn3 0.00014 0.00039 0.00076
Zn4 0.00865 0.00548 0.00230
Zn5 0.00083 0.00001 0.00006
Zn6 -0.00014 0.00098 -0.00205
Zn7 -0.00093 -0.00028 -0.00061
Zn8 -0.00075 -0.00178 0.00151
Zn9 0.00027 -0.00074 0.00145
Zn10 -0.00638 0.00308 -0.00451
Zn11 -0.00051 -0.00014 0.00080
Zn12 0.01814 0.01805 -0.01551
Ag1 -0.00063 -0.00158 -0.00056
Ag2 -0.00242 0.00154 -0.00314
Ag3 0.00158 -0.00046 -0.00134
Ag4 0.00212 0.00199 0.00150
Ag5 -0.00011 -0.00015 -0.00066
Ag6 -0.00079 0.00025 0.00041
Au1 -0.00204 0.00069 0.00151
Au2 0.00420 -0.00222 0.00231
Au3 0.00057 -0.00026 0.00034
Tl1 0.00202 0.00270 -0.00147
Tl2 -0.00156 -0.00262 -0.00087

F10 moved by -0.01500 0.00000 -0.00003
F1 -0.00044 0.00009 0.00191
F2 0.00647 0.00371 0.00700
F3 -0.00217 0.00014 0.00058
F4 0.00159 -0.00088 -0.00093
F5 0.00001 -0.00011 -0.00038
F6 0.00016 0.00265 0.00129
F7 -0.01059 0.00475 0.00327
F8 0.00161 -0.00019 -0.00103
F9 0.00001 -0.00057 -0.00084
F10 0.05652 0.02754 -0.01710
F11 -0.00031 -0.00042 0.00060
F12 0.00075 -0.00068 -0.00046
F13 -0.00173 0.00062 0.00096
F14 -0.00022 0.00013 0.00131
F15 -0.00057 0.00056 0.00176
F16 0.00408 -0.00223 -0.00170
F17 -0.00078 0.00033 -0.00052
F18 -0.00033 -0.00027 -0.00013
F19 -0.00502 0.00205 0.00165
F20 0.00212 -0.00023 -0.00072
F21 0.00003 0.00045 -0.00132
F22 -0.00194 -0.00712 -0.00039
F23 0.00251 0.00336 -0.00193
F24 -0.00011 -0.00012 0.00008
F25 -0.00007 0.00029 0.00014
F26 0.00010 -0.00008 0.00383
F27 -0.00243 -0.00003 0.00113
F28 0.00189 -0.00071 0.00002
F29 0.00045 0.00049 -0.00033
F30 -0.01543 0.00161 0.00336
F31 -0.00128 0.00097 0.00021
F32 0.00105 -0.00085 -0.00070
F33 0.00082 0.00026 -0.00255
F34 -0.00113 -0.00754 -0.00346
F35 -0.01405 -0.00130 -0.00631
F36 0.00028 0.00019 -0.00047
K1 -0.00496 -0.00271 0.00412
Zn1 -0.00034 0.00060 0.00099
Zn2 0.00579 -0.00106 -0.00176
Zn3 -0.00005 -0.00016 0.00012
Zn4 -0.00953 -0.00596 -0.00143
Zn5 0.00002 0.00020 0.00145
Zn6 0.00050 -0.00159 -0.00224
Zn7 0.00025 0.00013 -0.00115
Zn8 0.00165 0.00468 0.00213
Zn9 -0.00028 -0.00084 0.00099
Zn10 0.00723 -0.00273 0.00002
Zn11 0.00002 -0.00073 0.00120
Zn12 -0.01743 -0.01905 0.01801
Ag1 0.00037 -0.00062 -0.00055
Ag2 -0.00308 0.00180 -0.00313
Ag3 0.00178 -0.00028 -0.00122
Ag4 -0.00145 0.00018 0.00032
Ag5 0.00026 -0.00021 -0.00137
Ag6 -0.00094 -0.00016 0.00030
Au1 0.00197 -0.00050 -0.00129
Au2 -0.00339 0.00200 -0.00292
Au3 -0.00031 -0.00012 -0.00008
Tl1 0.00156 0.00255 0.00028
Tl2 -0.00151 -0.00230 -0.00066

F10 moved by -0.00599 0.01375 0.00005
F1 -0.00090 -0.00111 0.00237
F2 -0.00151 -0.01248 0.00652
F3 -0.00180 -0.00030 0.00168
F4 0.00283 -0.00063 0.00000
F5 0.00006 0.00018 -0.00025
F6 -0.01072 0.01004 0.00378
F7 -0.01097 0.00236 0.00234
F8 0.00168 -0.00008 -0.00072
F9 0.00001 -0.00053 -0.00065
F10 -0.00295 -0.07024 0.00197
F11 -0.00053 0.00206 0.00079
F12 0.00071 -0.00072 -0.00014
F13 -0.00067 0.00120 -0.00002
F14 -0.00008 0.00124 0.00290
F15 -0.00091 0.00173 0.00160
F16 0.00411 -0.00398 -0.00086
F17 -0.00063 0.00011 -0.00040
F18 -0.00077 0.00181 -0.00009
F19 -0.00320 0.00156 0.00040
F20 0.00204 -0.00016 -0.00078
F21 0.00012 0.00030 -0.00142
F22 0.00637 0.01054 -0.00371
F23 -0.00899 0.01129 -0.00792
F24 -0.00029 -0.00033 -0.00008
F25 -0.00040 0.00078 0.00067
F26 0.00041 0.00047 0.00241
F27 -0.00244 -0.00066 0.00043
F28 0.00144 0.00006 -0.00042
F29 0.00038 0.00032 -0.00025
F30 0.00069 -0.00304 0.00005
F31 -0.00280 0.00300 -0.00006
F32 0.00091 -0.00095 -0.00059
F33 0.00083 0.00033 -0.00225
F34 0.00582 0.01022 -0.00024
F35 0.00430 -0.00512 0.00116
F36 0.00031 0.00051 -0.00022
K1 0.00061 0.00231 0.00007
Zn1 -0.00054 0.00042 -0.00005
Zn2 0.00326 0.00200 -0.00164
Zn3 0.00026 -0.00024 -0.00058
Zn4 0.00194 0.02448 0.01338
Zn5 0.00015 0.00054 0.00112
Zn6 0.00242 -0.00851 -0.00216
Zn7 0.00011 0.00077 -0.00077
Zn8 -0.00161 -0.00468 0.00223
Zn9 -0.00010 -0.00103 0.00132
Zn10 0.00526 0.00218 0.00025
Zn11 -0.00028 -0.00122 0.00108
Zn12 0.00977 0.02294 -0.01173
Ag1 -0.00066 -0.00358 -0.00067
Ag2 -0.00297 0.00203 -0.00185
Ag3 0.00173 -0.00066 -0.00116
Ag4 0.00009 0.00200 -0.00046
Ag5 0.00021 0.00028 -0.00095
Ag6 -0.00079 -0.00013 -0.00041
Au1 0.00115 -0.00018 -0.00161
Au2 -0.00373 0.00123 -0.00140
Au3 0.00119 -0.00080 0.00004
Tl1 0.00161 0.00304 -0.00110
Tl2 -0.00157 -0.00293 -0.00098

F10 moved by 0.00599 -0.01375 -0.00005
F1 0.00057 0.00068 -0.00036
F2 0.00226 0.01069 -0.00136
F3 -0.00124 0.00026 -0.00021
F4 -0.00031 -0.00063 -0.00142
F5 0.00010 -0.00044 -0.00054
F6 0.01123 -0.01163 -0.00384
F7 0.00645 -0.00101 -0.00199
F8 0.00148 -0.00017 -0.00114
F9 0.00008 -0.00058 -0.00127
F10 0.00384 0.07026 -0.00248
F11 0.00082 -0.00196 0.00037
F12 0.00047 -0.00032 -0.00066
F13 0.00065 0.00001 0.00203
F14 -0.00107 -0.00013 0.00110
F15 -0.00013 -0.00099 0.00197
F16 -0.00168 0.00219 0.00119
F17 -0.00056 0.00099 -0.00008
F18 0.00057 -0.00195 0.00017
F19 -0.00012 0.00040 0.00002
F20 0.00211 -0.00016 -0.00059
F21 0.00011 0.00053 -0.00107
F22 -0.00607 -0.01118 0.00132
F23 0.00921 -0.01057 0.00836
F24 -0.00037 0.00008 0.00003
F25 0.00011 -0.00062 -0.00055
F26 -0.00064 0.00014 0.00473
F27 -0.00137 0.00021 0.00220
F28 0.00114 -0.00037 0.00013
F29 0.00014 0.00013 0.00019
F30 -0.00260 0.00456 0.00017
F31 0.00055 -0.00221 0.00040
F32 0.00082 -0.00082 -0.00098
F33 0.00087 0.00007 -0.00286
F34 -0.00514 -0.01086 -0.00194
F35 -0.00405 0.00446 0.00076
F36 0.00030 -0.00009 -0.00054
K1 -0.00079 -0.00245 0.00012
Zn1 -0.00013 0.00033 0.00171
Zn2 -0.00303 -0.00119 0.00093
Zn3 -0.00017 0.00048 0.00145
Zn4 -0.00370 -0.02638 -0.01410
Zn5 0.00070 -0.00032 0.00040
Zn6 -0.00206 0.00791 -0.00212
Zn7 -0.00079 -0.00090 -0.00098
Zn8 0.00250 0.00758 0.00144
Zn9 0.00008 -0.00056 0.00112
Zn10 -0.00435 -0.00169 -0.00477
Zn11 -0.00021 0.00034 0.00092
Zn12 -0.00833 -0.02429 0.01421
Ag1 0.00040 0.00135 -0.00046
Ag2 -0.00254 0.00132 -0.00440
Ag3 0.00163 -0.00007 -0.00139
Ag4 0.00056 0.00037 0.00246
Ag5 -0.00006 -0.00064 -0.00109
Ag6 -0.00094 0.00022 0.00113
Au1 -0.00124 0.00036 0.00184
Au2 0.00449 -0.00136 0.00074
Au3 -0.00092 0.00040 0.00020
Tl1 0.00197 0.00221 -0.00011
Tl2 -0.00150 -0.00199 -0.00054

F10 moved by -0.00059 -0.00371 0.01452
F1 -0.00119 0.00039 0.00371
F2 -0.00097 0.00351 0.03495
F3 -0.00202 0.00076 0.00123
F4 0.00181 0.00007 0.00055
F5 0.00000 0.00008 0.00075
F6 -0.00327 0.00314 -0.00184
F7 -0.00533 0.00160 -0.00418
F8 0.00169 0.00030 0.00095
F9 0.00009 -0.00032 0.00119
F10 0.02437 0.03123 -0.10901
F11 -0.00031 -0.00023 -0.00029
F12 0.00055 0.00009 0.00143
F13 -0.00007 -0.00070 0.00409
F14 -0.00007 0.00142 0.00113
F15 -0.00035 -0.00011 0.00265
F16 0.00181 -0.00127 0.00711
F17 -0.00030 0.00103 0.00132
F18 0.00063 -0.00066 -0.00143
F19 0.00040 -0.00030 -0.00403
F20 0.00194 -0.00050 0.00160
F21 0.00000 0.00003 0.00113
F22 0.00022 -0.00145 -0.00546
F23 0.01037 -0.01081 0.00338
F24 -0.00048 -0.00068 0.00168
F25 -0.00027 0.00033 0.00138
F26 -0.00079 -0.00109 0.00306
F27 -0.00156 -0.00049 0.00247
F28 0.00120 -0.00085 0.00100
F29 0.00012 -0.00053 0.00152
F30 -0.01137 0.00207 -0.00089
F31 -0.00069 0.00061 -0.00322
F32 0.00097 -0.00094 0.00217
F33 0.00094 0.00036 -0.00037
F34 -0.00082 -0.00641 -0.00818
F35 0.00764 0.00099 0.00101
F36 0.00038 0.00017 0.00131
K1 -0.00617 -0.00342 0.00795
Zn1 -0.00060 -0.00032 -0.00251
Zn2 0.00079 -0.00245 0.00431
Zn3 0.00026 -0.00081 -0.00307
Zn4 0.00290 0.01398 0.02759
Zn5 0.00020 0.00047 -0.00521
Zn6 -0.00042 0.00184 0.00127
Zn7 -0.00018 -0.00009 -0.00500
Zn8 0.00101 0.00317 0.00469
Zn9 0.00006 -0.00010 -0.00265
Zn10 -0.00113 0.00158 0.00225
Zn11 -0.00028 0.00043 -0.00263
Zn12 -0.02178 -0.03378 0.04289
Ag1 -0.00036 -0.00042 0.00071
Ag2 -0.00320 0.00296 -0.00590
Ag3 0.00156 -0.00012 -0.00254
Ag4 0.00033 -0.00179 0.00193
Ag5 0.00092 0.00041 -0.00327
Ag6 -0.00065 -0.00129 -0.00163
Au1 0.00035 -0.00019 0.00076
Au2 0.00181 -0.00061 0.00111
Au3 -0.00043 0.00013 0.00099
Tl1 0.00092 0.00210 -0.00342
Tl2 -0.00120 -0.00253 -0.00246

F10 moved by 0.00059 0.00371 -0.01452
F1 0.00085 -0.00080 -0.00169
F2 0.00179 -0.00558 -0.03102
F3 -0.00101 -0.00082 0.00028
F4 0.00071 -0.00133 -0.00199
F5 0.00016 -0.00034 -0.00155
F6 0.00346 -0.00441 0.00196
F7 0.00103 -0.00030 0.00444
F8 0.00146 -0.00055 -0.00281
F9 0.00001 -0.00080 -0.00312
F10 -0.02522 -0.03404 0.10964
F11 0.00057 0.00032 0.00146
F12 0.00063 -0.00112 -0.00222
F13 0.00003 0.00189 -0.00205
F14 -0.00108 -0.00035 0.00289
F15 -0.00069 0.00085 0.00097
F16 0.00066 -0.00052 -0.00658
F17 -0.00088 0.00008 -0.00180
F18 -0.00083 0.00054 0.00152
F19 -0.00372 0.00224 0.00444
F20 0.00221 0.00019 -0.00296
F21 0.00023 0.00080 -0.00361
F22 0.00023 0.00100 0.00297
F23 -0.01018 0.01149 -0.00274
F24 -0.00019 0.00042 -0.00171
F25 -0.00002 -0.00016 -0.00127
F26 0.00055 0.00169 0.00416
F27 -0.00226 0.00005 0.00018
F28 0.00139 0.00051 -0.00131
F29 0.00041 0.00098 -0.00158
F30 0.00962 -0.00061 0.00114
F31 -0.00155 0.00015 0.00353
F32 0.00076 -0.00083 -0.00375
F33 0.00075 0.00003 -0.00475
F34 0.00142 0.00567 0.00601
F35 -0.00743 -0.00169 0.00093
F36 0.00023 0.00024 -0.00208
K1 0.00544 0.00296 -0.00722
Zn1 -0.00008 0.00107 0.00417
Zn2 -0.00049 0.00333 -0.00505
Zn3 -0.00017 0.00104 0.00395
Zn4 -0.00422 -0.01552 -0.02720
Zn5 0.00064 -0.00024 0.00668
Zn6 0.00079 -0.00249 -0.00557
Zn7 -0.00050 -0.00006 0.00324
Zn8 -0.00012 -0.00028 -0.00109
Zn9 -0.00008 -0.00147 0.00510
Zn10 0.00198 -0.00111 -0.00681
Zn11 -0.00021 -0.00131 0.00464
Zn12 0.02488 0.03549 -0.04233
Ag1 0.00010 -0.00179 -0.00180
Ag2 -0.00229 0.00036 -0.00036
Ag3 0.00180 -0.00062 -0.00002
Ag4 0.00032 0.00403 -0.00001
Ag5 -0.00079 -0.00078 0.00124
Ag6 -0.00108 0.00141 0.00235
Au1 -0.00046 0.00038 -0.00048
Au2 -0.00104 0.00045 -0.00182
Au3 0.00068 -0.00052 -0.00072
Tl1 0.00269 0.00315 0.00221
Tl2 -0.00187 -0.00240 0.00092

F11 moved by 0.01500 0.00000 0.00003
F1 -0.00010 -0.00011 0.00106
F2 0.00068 -0.00149 0.00293
F3 -0.00181 -0.00454 0.00740
F4 0.00156 -0.00082 -0.00065
F5 0.00018 -0.00011 -0.00042
F6 0.02476 -0.01595 -0.00326
F7 -0.00201 0.00095 0.00011
F8 0.00162 -0.00029 -0.00100
F9 -0.00057 -0.00075 -0.00066
F10 0.00088 -0.00082 -0.00191
F11 -0.13180 0.01621 -0.00120
F12 0.00066 -0.00051 -0.00081
F13 -0.00019 0.00066 0.00098
F14 0.01506 0.00929 -0.00694
F15 0.00754 0.00454 0.01908
F16 0.00156 -0.00112 -0.00005
F17 -0.00052 0.00048 -0.00031
F18 0.00380 -0.00033 0.00006
F19 -0.00366 -0.00005 -0.00383
F20 0.00207 -0.00017 -0.00107
F21 0.00009 0.00058 -0.00121
F22 0.01334 0.00934 0.01041
F23 -0.00104 0.00939 0.00083
F24 -0.00039 -0.00014 -0.00002
F25 -0.00029 0.00011 -0.00018
F26 -0.00035 -0.01184 -0.00344
F27 -0.00141 0.00042 0.00130
F28 0.00172 -0.00028 0.00026
F29 0.00031 0.00018 -0.00014
F30 -0.00050 -0.00096 0.00018
F31 0.00230 0.00319 -0.01505
F32 0.00096 -0.00103 -0.00074
F33 0.00062 0.00045 -0.00256
F34 -0.00218 -0.01093 0.00710
F35 -0.00100 0.00341 0.00092
F36 0.00029 0.00024 -0.00042
K1 0.00007 -0.00078 -0.00058
Zn1 -0.00053 0.00036 0.00081
Zn2 0.01312 -0.01094 -0.00217
Zn3 0.00026 0.00000 0.00060
Zn4 -0.01090 -0.00382 -0.00025
Zn5 0.00033 0.00027 0.00114
Zn6 0.03696 0.01290 -0.00567
Zn7 -0.00031 -0.00010 -0.00095
Zn8 0.02765 -0.00805 0.00498
Zn9 -0.00014 -0.00076 0.00118
Zn10 -0.00137 -0.00144 -0.00211
Zn11 -0.00013 -0.00046 0.00110
Zn12 0.00353 0.00311 0.00171
Ag1 0.00196 -0.00129 -0.00216
Ag2 -0.00125 0.00086 -0.00379
Ag3 -0.00046 -0.00039 -0.00129
Ag4 0.00149 0.00074 0.00081
Ag5 -0.00035 0.00099 -0.00096
Ag6 -0.00265 0.00073 -0.00056
Au1 -0.00055 0.00038 -0.00005
Au2 -0.00024 0.00028 0.00032
Au3 -0.00297 0.00119 0.00139
Tl1 0.00235 0.00167 -0.00004
Tl2 0.00194 -0.00264 -0.00022

F11 moved by -0.01500 0.00000 -0.00003
F1 -0.00022 -0.00032 0.00094
F2 0.00008 -0.00035 0.00197
F3 -0.00114 0.00444 -0.00580
F4 0.00096 -0.00045 -0.00078
F5 -0.00002 -0.00014 -0.00038
F6 -0.02504 0.01512 0.00348
F7 -0.00234 0.00037 0.00022
F8 0.00152 0.00004 -0.00088
F9 0.00068 -0.00036 -0.00128
F10 0.00000 0.00026 -0.00075
F11 0.13292 -0.01255 0.00124
F12 0.00051 -0.00053 0.00004
F13 0.00016 0.00054 0.00103
F14 -0.01582 -0.00802 0.01063
F15 -0.00870 -0.00391 -0.01582
F16 0.00089 -0.00066 0.00037
F17 -0.00067 0.00062 -0.00017
F18 -0.00396 0.00024 0.00002
F19 0.00037 0.00195 0.00410
F20 0.00207 -0.00012 -0.00030
F21 0.00014 0.00024 -0.00128
F22 -0.01270 -0.00967 -0.01247
F23 0.00141 -0.00897 -0.00016
F24 -0.00027 -0.00011 -0.00002
F25 0.00000 0.00005 0.00031
F26 0.00007 0.01230 0.01047
F27 -0.00240 -0.00087 0.00134
F28 0.00086 -0.00004 -0.00055
F29 0.00021 0.00028 0.00008
F30 -0.00129 0.00241 0.00004
F31 -0.00452 -0.00247 0.01559
F32 0.00078 -0.00074 -0.00084
F33 0.00107 -0.00006 -0.00255
F34 0.00269 0.01011 -0.00916
F35 0.00103 -0.00411 0.00096
F36 0.00032 0.00018 -0.00035
K1 -0.00027 0.00060 0.00079
Zn1 -0.00014 0.00040 0.00087
Zn2 -0.01280 0.01223 0.00149
Zn3 -0.00018 0.00024 0.00028
Zn4 0.00992 0.00321 0.00108
Zn5 0.00052 -0.00006 0.00038
Zn6 -0.04115 -0.01588 0.00189
Zn7 -0.00037 -0.00004 -0.00079
Zn8 -0.02305 0.00908 -0.00084
Zn9 0.00013 -0.00083 0.00127
Zn10 0.00225 0.00190 -0.00244
Zn11 -0.00037 -0.00043 0.00091
Zn12 -0.00286 -0.00494 0.00155
Ag1 -0.00220 -0.00094 0.00106
Ag2 -0.00426 0.00247 -0.00246
Ag3 0.00383 -0.00033 -0.00123
Ag4 -0.00083 0.00146 0.00102
Ag5 0.00048 -0.00134 -0.00106
Ag6 0.00089 -0.00065 0.00131
Au1 0.00044 -0.00019 0.00030
Au2 0.00089 -0.00040 -0.00104
Au3 0.00324 -0.00157 -0.00115
Tl1 0.00126 0.00357 -0.00115
Tl2 -0.00497 -0.00231 -0.00133

F11 moved by -0.00599 0.01375 0.00005
F1 -0.00017 0.00000 0.00097
F2 0.00034 0.00138 0.00221
F3 -0.00699 0.00995 -0.01890
F4 0.00083 -0.00041 -0.00103
F5 0.00002 -0.00030 -0.00048
F6 -0.02372 0.00154 0.00260
F7 -0.00187 0.00141 0.00027
F8 0.00141 -0.00056 -0.00067
F9 0.00033 -0.00058 -0.00071
F10 0.00069 0.00212 -0.00079
F11 0.06574 -0.10579 -0.00089
F12 0.00051 -0.00043 0.00009
F13 0.00019 0.00044 0.00156
F14 -0.00679 -0.00709 0.00551
F15 0.00034 -0.00232 0.00190
F16 0.00091 -0.00056 0.00026
F17 -0.00064 0.00077 -0.00006
F18 -0.00189 -0.00009 -0.00012
F19 -0.00358 0.00540 0.01786
F20 0.00229 -0.00038 -0.00017
F21 0.00017 0.00074 -0.00117
F22 -0.00420 -0.00831 -0.00551
F23 0.00387 0.00663 0.00073
F24 -0.00029 0.00005 0.00006
F25 -0.00005 -0.00016 -0.00034
F26 -0.00374 0.01501 0.01252
F27 -0.00156 0.00096 0.00132
F28 0.00098 -0.00025 -0.00010
F29 0.00020 0.00024 0.00005
F30 -0.00256 0.00438 0.00013
F31 0.00116 -0.00160 -0.00172
F32 0.00072 -0.00038 -0.00121
F33 0.00116 -0.00041 -0.00315
F34 -0.00116 0.01270 -0.01244
F35 0.00919 0.00821 0.00056
F36 0.00033 -0.00002 -0.00063
K1 -0.00078 -0.00011 -0.00037
Zn1 -0.00013 0.00057 0.00091
Zn2 -0.01404 0.04674 0.00522
Zn3 -0.00019 0.00046 0.00049
Zn4 0.00273 0.00106 0.00071
Zn5 0.00053 -0.00026 0.00012
Zn6 -0.00344 0.00927 -0.00187
Zn7 -0.00045 -0.00049 -0.00121
Zn8 -0.01640 0.01630 -0.00021
Zn9 0.00004 -0.00076 0.00150
Zn10 -0.00083 -0.00559 -0.00223
Zn11 -0.00024 -0.00021 0.00112
Zn12 0.00074 -0.01032 0.00193
Ag1 -0.00103 0.00108 0.00088
Ag2 -0.00347 0.00079 -0.00460
Ag3 0.00239 -0.00044 -0.00209
Ag4 -0.00054 0.00033 0.00214
Ag5 0.00079 -0.00298 -0.00064
Ag6 0.00107 0.00114 0.00171
Au1 0.00057 -0.00027 0.00048
Au2 0.00362 -0.00160 -0.00254
Au3 -0.00020 0.00022 0.00040
Tl1 0.00020 0.00248 0.00097
Tl2 -0.00307 0.00031 -0.00139

F11 moved by 0.00599 -0.01375 -0.00005
F1 -0.00015 -0.00042 0.00104
F2 0.00041 -0.00324 0.00271
F3 0.00382 -0.00978 0.01992
F4 0.00169 -0.00085 -0.00041
F5 0.00014 0.00004 -0.00032
F6 0.02345 -0.00299 -0.00244
F7 -0.00247 -0.00008 0.00007
F8 0.00174 0.00030 -0.00119
F9 -0.00022 -0.00053 -0.00121
F10 0.00019 -0.00270 -0.00187
F11 -0.06632 0.10099 0.00092
F12 0.00067 -0.00060 -0.00087
F13 -0.00022 0.00076 0.00046
F14 0.00560 0.00817 -0.00156
F15 -0.00127 0.00309 0.00189
F16 0.00153 -0.00122 0.00006
F17 -0.00054 0.00034 -0.00042
F18 0.00168 0.00001 0.00021
F19 0.00024 -0.00341 -0.01709
F20 0.00185 0.00009 -0.00121
F21 0.00006 0.00010 -0.00132
F22 0.00452 0.00778 0.00310
F23 -0.00362 -0.00610 -0.00005
F24 -0.00037 -0.00030 -0.00011
F25 -0.00024 0.00032 0.00045
F26 0.00367 -0.01476 -0.00563
F27 -0.00223 -0.00139 0.00130
F28 0.00160 -0.00008 -0.00020
F29 0.00032 0.00022 -0.00011
F30 0.00078 -0.00299 0.00009
F31 -0.00334 0.00240 0.00186
F32 0.00101 -0.00139 -0.00039
F33 0.00055 0.00079 -0.00198
F34 0.00182 -0.01371 0.01059
F35 -0.00885 -0.00874 0.00131
F36 0.00028 0.00044 -0.00015
K1 0.00057 -0.00007 0.00059
Zn1 -0.00054 0.00019 0.00075
Zn2 0.01268 -0.04006 -0.00516
Zn3 0.00027 -0.00021 0.00039
Zn4 -0.00373 -0.00152 0.00012
Zn5 0.00033 0.00047 0.00139
Zn6 0.00396 -0.00974 -0.00244
Zn7 -0.00024 0.00034 -0.00054
Zn8 0.01981 -0.01421 0.00417
Zn9 -0.00006 -0.00083 0.00096
Zn10 0.00170 0.00595 -0.00232
Zn11 -0.00025 -0.00067 0.00090
Zn12 -0.00003 0.00854 0.00132
Ag1 0.00078 -0.00331 -0.00198
Ag2 -0.00201 0.00252 -0.00165
Ag3 0.00095 -0.00031 -0.00046
Ag4 0.00122 0.00186 -0.00031
Ag5 -0.00065 0.00260 -0.00136
Ag6 -0.00279 -0.00100 -0.00097
Au1 -0.00067 0.00046 -0.00025
Au2 -0.00290 0.00145 0.00179
Au3 0.00043 -0.00058 -0.00013
Tl1 0.00338 0.00278 -0.00213
Tl2 0.00003 -0.00524 -0.00015

F11 moved by -0.00059 -0.00371 0.01452
F1 -0.00017 -0.00029 0.00270
F2 0.00045 -0.00123 0.00063
F3 0.00221 -0.00773 0.00729
F4 0.00104 -0.00074 0.00113
F5 0.00013 -0.00034 0.00070
F6 -0.00134 0.00275 -0.00326
F7 -0.00208 0.00025 -0.00061
F8 0.00031 -0.00069 0.00020
F9 0.00139 -0.00006 0.00112
F10 0.00029 -0.00065 -0.00223
F11 0.00074 0.02457 -0.04054
F12 0.00003 -0.00051 0.00291
F13 0.00001 0.00096 0.00274
F14 -0.00487 0.00000 0.00026
F15 0.00352 0.00276 0.00195
F16 0.00080 -0.00076 0.00165
F17 -0.00076 0.00067 0.00083
F18 -0.00009 -0.00035 -0.00133
F19 -0.00369 0.00645 0.00515
F20 0.00077 0.00201 0.00051
F21 0.00007 0.00044 -0.00012
F22 0.00626 0.00353 -0.00022
F23 -0.00066 -0.00343 -0.00209
F24 -0.00023 0.00017 0.00094
F25 -0.00037 -0.00013 0.00241
F26 -0.00079 0.00153 0.00031
F27 -0.00212 -0.00043 -0.00039
F28 0.00124 0.00013 0.00128
F29 0.00022 0.00040 0.00106
F30 -0.00045 0.00022 -0.00125
F31 -0.00843 -0.00215 0.01138
F32 0.00090 -0.00092 0.00032
F33 0.00099 -0.00083 -0.00051
F34 0.00316 -0.00947 0.00237
F35 -0.00160 -0.00232 -0.00102
F36 0.00027 0.00001 0.00069
K1 -0.00034 -0.00060 -0.00060
Zn1 0.00030 0.00091 -0.00241
Zn2 0.00084 -0.00637 0.00626
Zn3 -0.00061 0.00085 -0.00310
Zn4 0.00030 -0.00109 0.00487
Zn5 0.00074 -0.00073 -0.00243
Zn6 -0.00685 -0.00567 0.00585
Zn7 -0.00054 -0.00069 -0.00343
Zn8 0.00481 -0.00257 0.00939
Zn9 -0.00004 -0.00087 -0.00153
Zn10 0.00108 0.00183 0.00054
Zn11 -0.00006 -0.00023 -0.00182
Zn12 -0.00021 0.00163 0.00580
Ag1 -0.00118 -0.00103 -0.00433
Ag2 -0.00292 0.00086 -0.00203
Ag3 0.00184 -0.00087 -0.00108
Ag4 0.00049 0.00224 -0.00066
Ag5 -0.00006 0.00059 -0.00109
Ag6 -0.00190 0.00032 0.00006
Au1 -0.00014 0.00018 -0.00049
Au2 0.00212 -0.00065 -0.00171
Au3 0.00250 -0.00162 -0.00193
Tl1 0.00268 0.00382 -0.00105
Tl2 0.00004 -0.00409 -0.00006

F11 moved by 0.00059 0.00371 -0.01452
F1 -0.00015 -0.00014 -0.00071
F2 0.00031 -0.00064 0.00431
F3 -0.00534 0.00788 -0.00586
F4 0.00148 -0.00053 -0.00258
F5 0.00003 0.00009 -0.00151
F6 0.00178 -0.00417 0.00331
F7 -0.00226 0.00107 0.00092
F8 0.00288 0.00045 -0.00206
F9 -0.00132 -0.00107 -0.00307
F10 0.00059 0.00006 -0.00046
F11 -0.00036 -0.02430 0.04219
F12 0.00116 -0.00053 -0.00377
F13 -0.00004 0.00024 -0.00073
F14 0.00376 0.00102 0.00378
F15 -0.00461 -0.00206 0.00175
F16 0.00164 -0.00103 -0.00134
F17 -0.00042 0.00043 -0.00132
F18 -0.00010 0.00024 0.00141
F19 0.00032 -0.00438 -0.00472
F20 0.00342 -0.00237 -0.00188
F21 0.00017 0.00038 -0.00237
F22 -0.00583 -0.00407 -0.00224
F23 0.00101 0.00398 0.00276
F24 -0.00044 -0.00043 -0.00099
F25 0.00008 0.00030 -0.00230
F26 0.00056 -0.00082 0.00689
F27 -0.00169 0.00000 0.00305
F28 0.00134 -0.00045 -0.00159
F29 0.00030 0.00006 -0.00113
F30 -0.00135 0.00125 0.00148
F31 0.00596 0.00282 -0.01086
F32 0.00084 -0.00086 -0.00190
F33 0.00070 0.00125 -0.00462
F34 -0.00246 0.00859 -0.00449
F35 0.00172 0.00160 0.00292
F36 0.00034 0.00041 -0.00146
K1 0.00013 0.00042 0.00084
Zn1 -0.00099 -0.00016 0.00411
Zn2 -0.00047 0.00695 -0.00697
Zn3 0.00072 -0.00063 0.00402
Zn4 -0.00134 0.00063 -0.00406
Zn5 0.00011 0.00097 0.00398
Zn6 0.00726 0.00511 -0.01037
Zn7 -0.00013 0.00055 0.00170
Zn8 -0.00405 0.00554 -0.00593
Zn9 0.00002 -0.00072 0.00399
Zn10 -0.00021 -0.00141 -0.00509
Zn11 -0.00044 -0.00066 0.00385
Zn12 0.00089 -0.00345 -0.00252
Ag1 0.00090 -0.00120 0.00321
Ag2 -0.00257 0.00248 -0.00426
Ag3 0.00150 0.00014 -0.00149
Ag4 0.00018 -0.00004 0.00251
Ag5 0.00020 -0.00096 -0.00095
Ag6 0.00018 -0.00021 0.00064
Au1 0.00003 0.00002 0.00075
Au2 -0.00143 0.00053 0.00100
Au3 -0.00222 0.00121 0.00218
Tl1 0.00090 0.00141 -0.00017
Tl2 -0.00311 -0.00084 -0.00179

F12 moved by 0.01500 0.00000 0.00003
F1 0.01253 0.00897 0.01180
F2 0.00039 -0.00085 0.00252
F3 -0.00172 -0.00026 0.00033
F4 0.00474 0.00219 -0.01632
F5 0.00403 -0.00044 -0.00042
F6 0.00025 -0.00077 -0.00003
F7 -0.00179 0.00056 0.00059
F8 0.01180 0.00275 0.01688
F9 0.01537 0.00767 -0.01001
F10 0.00028 -0.00023 -0.00136
F11 0.00021 -0.00001 -0.00001
F12 -0.13198 0.01152 0.00014
F13 0.00040 0.00004 0.00042
F14 -0.00113 0.00039 0.00237
F15 -0.00019 0.00014 0.00170
F16 -0.00087 -0.00185 -0.00359
F17 0.02466 -0.01529 -0.00331
F18 0.00001 -0.00003 0.00002
F19 -0.00134 0.00074 -0.00001
F20 0.00054 -0.00361 0.00494
F21 0.00045 -0.00027 -0.00073
F22 0.00025 -0.00019 -0.00115
F23 0.00017 0.00033 0.00034
F24 -0.00115 0.00364 0.00002
F25 -0.00264 -0.01028 0.00809
F26 -0.00036 0.00071 0.00348
F27 -0.00191 0.00007 0.00141
F28 0.00147 0.00014 -0.00022
F29 0.00058 -0.00145 0.00009
F30 -0.00088 0.00070 0.00000
F31 -0.00082 0.00020 0.00021
F32 0.00105 -0.00059 -0.00073
F33 0.00100 -0.01169 -0.00936
F34 0.00016 -0.00032 -0.00135
F35 0.00001 -0.00035 0.00102
F36 -0.00068 0.00987 0.00015
K1 0.00007 -0.00078 -0.00057
Zn1 0.04093 0.01575 -0.00355
Zn2 0.00008 0.00069 0.00003
Zn3 0.02300 -0.00729 0.00325
Zn4 -0.00051 -0.00026 0.00032
Zn5 0.01297 -0.01094 -0.00078
Zn6 -0.00008 -0.00036 -0.00209
Zn7 -0.01072 -0.00349 -0.00157
Zn8 0.00076 0.00135 0.00203
Zn9 -0.00187 -0.00251 0.00131
Zn10 0.00032 0.00021 -0.00236
Zn11 0.00307 0.00357 0.00102
Zn12 0.00042 -0.00098 0.00175
Ag1 0.00103 -0.00147 -0.00065
Ag2 -0.00237 0.00124 -0.00296
Ag3 -0.00006 0.00071 -0.00233
Ag4 0.00239 0.00090 -0.00063
Ag5 -0.00030 0.00078 -0.00090
Ag6 -0.00322 -0.00015 0.00040
Au1 -0.00320 0.00150 0.00137
Au2 -0.00017 0.00027 0.00031
Au3 -0.00036 0.00009 -0.00003
Tl1 0.00327 0.00171 -0.00161
Tl2 0.00171 -0.00269 0.00028

F12 moved by -0.01500 0.00000 -0.00003
F1 -0.01311 -0.00960 -0.01013
F2 0.00037 -0.00100 0.00241
F3 -0.00131 0.00019 0.00115
F4 -0.00224 -0.00341 0.01466
F5 -0.00390 0.00015 -0.00037
F6 0.00004 -0.00058 0.00011
F7 -0.00255 0.00076 -0.00027
F8 -0.00847 -0.00293 -0.01839
F9 -0.01568 -0.00901 0.00838
F10 0.00061 -0.00035 -0.00131
F11 0.00006 0.00010 0.00115
F12 0.13217 -0.01612 0.00019
F13 -0.00043 0.00115 0.00158
F14 -0.00003 0.00066 0.00161
F15 -0.00080 0.00060 0.00191
F16 0.00325 0.00014 0.00409
F17 -0.02528 0.01586 0.00270
F18 -0.00020 -0.00010 0.00006
F19 -0.00201 0.00122 0.00045
F20 0.00354 0.00337 -0.00646
F21 -0.00022 0.00108 -0.00175
F22 0.00014 -0.00036 -0.00126
F23 0.00018 0.00017 0.00033
F24 0.00062 -0.00386 -0.00007
F25 0.00243 0.01055 -0.00807
F26 0.00012 -0.00006 0.00364
F27 -0.00190 -0.00051 0.00123
F28 0.00112 -0.00046 -0.00008
F29 -0.00009 0.00193 -0.00016
F30 -0.00094 0.00078 0.00023
F31 -0.00142 0.00056 0.00011
F32 0.00068 -0.00116 -0.00085
F33 0.00074 0.01227 0.00435
F34 0.00044 -0.00040 -0.00081
F35 0.00015 -0.00032 0.00086
F36 0.00127 -0.00936 -0.00092
K1 -0.00029 0.00061 0.00079
Zn1 -0.03702 -0.01266 0.00466
Zn2 0.00021 0.00021 -0.00076
Zn3 -0.02654 0.00936 -0.00289
Zn4 -0.00052 -0.00024 0.00050
Zn5 -0.01216 0.01082 0.00226
Zn6 0.00044 -0.00025 -0.00220
Zn7 0.00999 0.00346 -0.00017
Zn8 0.00014 0.00155 0.00160
Zn9 0.00185 0.00088 0.00115
Zn10 0.00056 0.00021 -0.00218
Zn11 -0.00356 -0.00445 0.00100
Zn12 0.00025 -0.00085 0.00152
Ag1 -0.00130 -0.00075 -0.00045
Ag2 -0.00315 0.00209 -0.00329
Ag3 0.00345 -0.00141 -0.00024
Ag4 -0.00175 0.00131 0.00245
Ag5 0.00045 -0.00116 -0.00113
Ag6 0.00147 0.00024 0.00030
Au1 0.00310 -0.00131 -0.00111
Au2 0.00091 -0.00042 -0.00106
Au3 0.00062 -0.00048 0.00029
Tl1 0.00033 0.00354 0.00041
Tl2 -0.00482 -0.00221 -0.00179

F12 moved by -0.00599 0.01375 0.00005
F1 -0.00468 -0.00823 -0.00320
F2 0.00057 -0.00062 0.00255
F3 -0.00122 -0.00034 0.00115
F4 0.00344 -0.00266 -0.00228
F5 -0.00174 -0.00014 -0.00052
F6 0.00010 -0.00046 0.00019
F7 -0.00249 0.00058 0.00023
F8 0.00145 -0.00301 -0.00167
F9 -0.00591 -0.00812 0.00272
F10 0.00065 -0.00045 -0.00078
F11 0.00011 0.00015 0.00085
F12 0.06645 -0.10120 -0.00010
F13 0.00028 0.00309 0.00159
F14 -0.00045 0.00043 0.00211
F15 -0.00074 0.00019 0.00200
F16 -0.00079 0.00349 0.01755
F17 -0.02497 0.00317 0.00229
F18 -0.00017 -0.00019 -0.00002
F19 -0.00199 0.00130 0.00031
F20 -0.00068 0.00908 -0.01961
F21 0.00018 0.00265 -0.00158
F22 0.00018 -0.00007 -0.00127
F23 0.00022 0.00007 0.00025
F24 0.00844 0.00800 -0.00008
F25 -0.00164 0.01352 -0.01170
F26 0.00012 -0.00027 0.00296
F27 -0.00243 0.00011 0.00103
F28 0.00156 0.00058 -0.00004
F29 -0.00140 0.00386 -0.00006
F30 -0.00099 0.00072 0.00020
F31 -0.00154 0.00060 -0.00017
F32 0.00115 0.00067 -0.00070
F33 -0.00328 0.01505 0.00660
F34 0.00040 -0.00058 -0.00147
F35 0.00009 -0.00024 0.00112
F36 0.00425 0.00664 0.00006
K1 -0.00079 -0.00012 -0.00040
Zn1 -0.00465 0.00963 0.00114
Zn2 0.00025 0.00018 -0.00090
Zn3 -0.01856 0.01543 -0.00216
Zn4 -0.00064 -0.00057 0.00011
Zn5 -0.01183 0.04101 0.00498
Zn6 0.00033 -0.00023 -0.00202
Zn7 0.00291 0.00122 -0.00051
Zn8 0.00029 0.00169 0.00196
Zn9 -0.00121 -0.00661 0.00117
Zn10 0.00052 0.00024 -0.00213
Zn11 0.00001 -0.00997 0.00132
Zn12 0.00030 -0.00068 0.00173
Ag1 -0.00104 -0.00189 0.00070
Ag2 -0.00402 0.00155 -0.00187
Ag3 0.00346 0.00031 -0.00006
Ag4 -0.00059 0.00333 0.00235
Ag5 0.00104 -0.00259 -0.00065
Ag6 -0.00001 0.00007 -0.00050
Au1 -0.00032 0.00047 0.00039
Au2 0.00360 -0.00163 -0.00248
Au3 0.00075 -0.00054 0.00049
Tl1 0.00093 0.00163 -0.00204
Tl2 -0.00326 0.00066 -0.00113

F12 moved by 0.00599 -0.01375 -0.00005
F1 0.00442 0.00779 0.00520
F2 0.00019 -0.00124 0.00238
F3 -0.00181 0.00027 0.00033
F4 -0.00099 0.00135 0.00103
F5 0.00192 -0.00015 -0.00028
F6 0.00018 -0.00090 -0.00011
F7 -0.00185 0.00075 0.00009
F8 0.00159 0.00275 -0.00038
F9 0.00604 0.00698 -0.00463
F10 0.00023 -0.00013 -0.00190
F11 0.00016 -0.00007 0.00029
F12 -0.06436 0.10508 0.00039
F13 -0.00031 -0.00189 0.00041
F14 -0.00071 0.00061 0.00186
F15 -0.00027 0.00056 0.00160
F16 0.00322 -0.00530 -0.01757
F17 0.02438 -0.00199 -0.00286
F18 -0.00002 0.00006 0.00011
F19 -0.00136 0.00065 0.00013
F20 0.00489 -0.00961 0.01868
F21 0.00005 -0.00182 -0.00090
F22 0.00021 -0.00048 -0.00115
F23 0.00013 0.00044 0.00043
F24 -0.00929 -0.00840 0.00004
F25 0.00129 -0.01307 0.01151
F26 -0.00035 0.00093 0.00419
F27 -0.00137 -0.00055 0.00161
F28 0.00102 -0.00091 -0.00027
F29 0.00188 -0.00331 0.00000
F30 -0.00082 0.00076 0.00003
F31 -0.00071 0.00016 0.00050
F32 0.00057 -0.00246 -0.00088
F33 0.00482 -0.01427 -0.01148
F34 0.00020 -0.00015 -0.00067
F35 0.00007 -0.00044 0.00076
F36 -0.00355 -0.00625 -0.00084
K1 0.00058 -0.00007 0.00063
Zn1 0.00380 -0.00901 0.00055
Zn2 0.00004 0.00071 0.00017
Zn3 0.01619 -0.01440 0.00271
Zn4 -0.00038 0.00008 0.00073
Zn5 0.01424 -0.04662 -0.00416
Zn6 0.00003 -0.00039 -0.00226
Zn7 -0.00362 -0.00139 -0.00123
Zn8 0.00060 0.00120 0.00168
Zn9 0.00120 0.00508 0.00129
Zn10 0.00035 0.00017 -0.00241
Zn11 -0.00053 0.00904 0.00070
Zn12 0.00037 -0.00115 0.00153
Ag1 0.00076 -0.00032 -0.00180
Ag2 -0.00146 0.00178 -0.00440
Ag3 -0.00012 -0.00108 -0.00249
Ag4 0.00124 -0.00113 -0.00053
Ag5 -0.00091 0.00224 -0.00140
Ag6 -0.00170 0.00005 0.00122
Au1 0.00025 -0.00030 -0.00016
Au2 -0.00293 0.00150 0.00176
Au3 -0.00048 0.00015 -0.00023
Tl1 0.00264 0.00364 0.00084
Tl2 0.00017 -0.00558 -0.00039

F12 moved by -0.00059 -0.00371 0.01452
F1 0.00568 0.00354 0.00189
F2 0.00030 -0.00109 0.00360
F3 -0.00223 0.00181 0.00181
F4 -0.00583 -0.00300 0.01043
F5 0.00008 -0.00039 -0.00179
F6 -0.00007 -0.00047 0.00114
F7 -0.00221 0.00092 0.00165
F8 0.00578 0.00241 -0.00088
F9 -0.00449 -0.00092 -0.00290
F10 0.00046 0.00004 0.00042
F11 -0.00029 0.00034 0.00403
F12 0.00239 0.02506 -0.04314
F13 -0.00019 0.00015 0.00010
F14 0.00034 0.00117 0.00373
F15 -0.00298 -0.00016 0.00330
F16 -0.00092 0.00480 0.00528
F17 -0.00179 0.00416 -0.00374
F18 -0.00012 -0.00028 0.00122
F19 -0.00210 0.00113 0.00175
F20 0.00511 -0.00785 0.00595
F21 0.00020 0.00008 -0.00313
F22 0.00019 -0.00032 0.00048
F23 0.00004 -0.00005 0.00164
F24 -0.00198 -0.00196 -0.00200
F25 0.00266 -0.00910 0.00367
F26 0.00042 -0.00085 0.00597
F27 -0.00183 -0.00049 0.00239
F28 0.00137 -0.00058 -0.00088
F29 0.00075 -0.00025 -0.00139
F30 -0.00088 0.00083 0.00121
F31 -0.00134 0.00029 0.00211
F32 0.00067 -0.00144 -0.00258
F33 0.00031 0.00134 -0.00593
F34 0.00008 -0.00057 0.00140
F35 0.00018 -0.00011 0.00179
F36 -0.00065 -0.00366 -0.00280
K1 -0.00034 -0.00060 -0.00058
Zn1 -0.00726 -0.00516 0.00909
Zn2 0.00036 -0.00050 -0.00345
Zn3 0.00398 -0.00390 0.00816
Zn4 -0.00060 -0.00079 -0.00208
Zn5 0.00124 -0.00742 0.00748
Zn6 0.00095 0.00009 -0.00584
Zn7 0.00052 -0.00080 0.00365
Zn8 -0.00037 0.00195 -0.00185
Zn9 0.00074 0.00095 0.00412
Zn10 0.00050 0.00034 -0.00508
Zn11 -0.00085 0.00223 0.00515
Zn12 0.00046 -0.00051 -0.00142
Ag1 0.00004 0.00004 -0.00221
Ag2 -0.00204 0.00283 -0.00367
Ag3 0.00076 -0.00002 -0.00131
Ag4 -0.00074 0.00118 -0.00293
Ag5 -0.00033 0.00070 -0.00108
Ag6 -0.00066 -0.00061 0.00068
Au1 0.00233 -0.00130 -0.00198
Au2 0.00219 -0.00068 -0.00172
Au3 0.00008 -0.00014 -0.00054
Tl1 0.00154 0.00181 0.00029
Tl2 0.00044 -0.00422 0.00129

F12 moved by 0.00059 0.00371 -0.01452
F1 -0.00604 -0.00397 0.00017
F2 0.00046 -0.00077 0.00133
F3 -0.00082 -0.00183 -0.00033
F4 0.00856 0.00181 -0.01205
F5 0.00008 0.00012 0.00100
F6 0.00035 -0.00088 -0.00106
F7 -0.00213 0.00040 -0.00131
F8 -0.00256 -0.00262 -0.00108
F9 0.00454 -0.00017 0.00090
F10 0.00041 -0.00062 -0.00309
F11 0.00055 -0.00024 -0.00280
F12 -0.00130 -0.02624 0.04180
F13 0.00016 0.00106 0.00193
F14 -0.00147 -0.00010 0.00025
F15 0.00190 0.00089 0.00030
F16 0.00338 -0.00671 -0.00496
F17 0.00043 -0.00298 0.00328
F18 -0.00007 0.00015 -0.00112
F19 -0.00125 0.00083 -0.00130
F20 -0.00086 0.00732 -0.00727
F21 0.00004 0.00076 0.00061
F22 0.00020 -0.00023 -0.00288
F23 0.00030 0.00055 -0.00096
F24 0.00136 0.00175 0.00193
F25 -0.00306 0.00943 -0.00358
F26 -0.00063 0.00146 0.00119
F27 -0.00198 0.00005 0.00024
F28 0.00121 0.00026 0.00060
F29 -0.00023 0.00072 0.00132
F30 -0.00093 0.00066 -0.00098
F31 -0.00090 0.00048 -0.00177
F32 0.00107 -0.00033 0.00097
F33 0.00139 -0.00101 0.00074
F34 0.00052 -0.00016 -0.00354
F35 -0.00002 -0.00056 0.00008
F36 0.00126 0.00403 0.00203
K1 0.00013 0.00042 0.00079
Zn1 0.00656 0.00587 -0.00719
Zn2 -0.00006 0.00137 0.00269
Zn3 -0.00378 0.00407 -0.00712
Zn4 -0.00043 0.00028 0.00290
Zn5 -0.00045 0.00792 -0.00600
Zn6 -0.00057 -0.00069 0.00152
Zn7 -0.00119 0.00063 -0.00538
Zn8 0.00124 0.00096 0.00544
Zn9 -0.00074 -0.00254 -0.00166
Zn10 0.00038 0.00008 0.00053
Zn11 0.00035 -0.00311 -0.00315
Zn12 0.00022 -0.00131 0.00467
Ag1 -0.00031 -0.00226 0.00108
Ag2 -0.00345 0.00052 -0.00257
Ag3 0.00259 -0.00071 -0.00121
Ag4 0.00142 0.00103 0.00477
Ag5 0.00047 -0.00105 -0.00093
Ag6 -0.00106 0.00071 0.00008
Au1 -0.00245 0.00151 0.00222
Au2 -0.00149 0.00053 0.00098
Au3 0.00020 -0.00025 0.00078
Tl1 0.00204 0.00343 -0.00144
Tl2 -0.00352 -0.00072 -0.00242

F13 moved by 0.01500 0.00000 0.00003
F1 0.00172 0.00620 0.00028
F2 0.00043 -0.00095 0.00251
F3 -0.00156 0.00005 0.00079
F4 0.00143 -0.00125 -0.00079
F5 0.00036 0.00009 -0.00023
F6 0.00032 -0.00046 0.00029
F7 -0.00277 0.00122 -0.00002
F8 0.00162 -0.00030 -0.00091
F9 -0.00028 -0.00006 -0.00026
F10 0.00215 -0.00026 -0.00132
F11 -0.00004 0.00019 0.00064
F12 0.00100 -0.00001 -0.00044
F13 -0.05810 -0.02741 0.01836
F14 -0.00053 0.00056 0.00184
F15 -0.00055 0.00038 0.00188
F16 0.00459 -0.00194 -0.00124
F17 -0.00057 -0.00282 -0.00152
F18 -0.00001 -0.00009 0.00002
F19 -0.00448 0.00230 0.00205
F20 0.00290 -0.00026 -0.00037
F21 -0.00570 -0.00422 -0.00602
F22 0.00048 -0.00056 -0.00217
F23 0.00020 0.00026 0.00033
F24 0.01511 0.00137 0.00758
F25 0.00127 0.00738 0.00259
F26 -0.00009 0.00026 0.00357
F27 -0.00200 -0.00019 0.00120
F28 0.00932 -0.00397 -0.00311
F29 0.01532 -0.00077 -0.00340
F30 -0.00109 0.00049 0.00040
F31 -0.00143 0.00059 0.00034
F32 0.00146 -0.00119 -0.00057
F33 0.00063 0.00058 -0.00279
F34 0.00023 -0.00058 -0.00116
F35 -0.00013 -0.00032 0.00085
F36 -0.00182 -0.00305 0.00190
K1 0.00520 0.00279 -0.00436
Zn1 -0.00066 0.00174 0.00093
Zn2 0.00053 0.00032 -0.00105
Zn3 -0.00117 -0.00305 0.00020
Zn4 -0.00110 -0.00047 0.00075
Zn5 -0.00545 0.00152 0.00212
Zn6 0.00019 -0.00049 -0.00226
Zn7 0.00863 0.00472 0.00025
Zn8 0.00052 0.00174 0.00215
Zn9 -0.00697 0.00219 -0.00100
Zn10 0.00068 0.00024 -0.00200
Zn11 0.01770 0.01817 -0.01621
Zn12 0.00009 -0.00062 0.00146
Ag1 0.00168 -0.00021 -0.00001
Ag2 -0.00266 0.00170 -0.00358
Ag3 0.00171 -0.00013 -0.00119
Ag4 -0.00014 0.00062 0.00086
Ag5 -0.00015 -0.00013 -0.00069
Ag6 -0.00095 -0.00005 0.00030
Au1 0.00039 0.00003 0.00034
Au2 0.00387 -0.00212 0.00192
Au3 -0.00184 0.00041 0.00151
Tl1 0.00219 0.00248 -0.00067
Tl2 -0.00160 -0.00266 -0.00093

F13 moved by -0.01500 0.00000 -0.00003
F1 -0.00208 -0.00663 0.00175
F2 0.00033 -0.00091 0.00241
F3 -0.00147 -0.00010 0.00068
F4 0.00107 -0.00001 -0.00063
F5 -0.00020 -0.00036 -0.00056
F6 -0.00003 -0.00090 -0.00022
F7 -0.00157 0.00011 0.00034
F8 0.00153 0.00005 -0.00096
F9 0.00036 -0.00106 -0.00167
F10 -0.00128 -0.00031 -0.00138
F11 0.00031 -0.00010 0.00052
F12 0.00018 -0.00101 -0.00036
F13 0.05794 0.02916 -0.01672
F14 -0.00062 0.00050 0.00213
F15 -0.00048 0.00035 0.00171
F16 -0.00218 0.00019 0.00158
F17 -0.00054 0.00394 0.00106
F18 -0.00017 -0.00004 0.00006
F19 0.00118 -0.00037 -0.00163
F20 0.00127 -0.00005 -0.00098
F21 0.00600 0.00506 0.00332
F22 -0.00010 0.00000 -0.00025
F23 0.00015 0.00025 0.00034
F24 -0.01554 -0.00149 -0.00738
F25 -0.00153 -0.00724 -0.00247
F26 -0.00014 0.00039 0.00357
F27 -0.00181 -0.00025 0.00142
F28 -0.00654 0.00353 0.00271
F29 -0.01509 0.00119 0.00347
F30 -0.00072 0.00099 -0.00018
F31 -0.00080 0.00017 -0.00001
F32 0.00027 -0.00058 -0.00100
F33 0.00109 -0.00017 -0.00234
F34 0.00037 -0.00014 -0.00099
F35 0.00029 -0.00035 0.00102
F36 0.00234 0.00347 -0.00267
K1 -0.00518 -0.00279 0.00422
Zn1 -0.00001 -0.00099 0.00074
Zn2 -0.00024 0.00057 0.00033
Zn3 0.00126 0.00329 0.00068
Zn4 0.00008 -0.00001 0.00010
Zn5 0.00627 -0.00136 -0.00063
Zn6 0.00017 -0.00012 -0.00203
Zn7 -0.00944 -0.00488 -0.00203
Zn8 0.00037 0.00116 0.00148
Zn9 0.00698 -0.00370 0.00341
Zn10 0.00019 0.00018 -0.00252
Zn11 -0.01822 -0.01987 0.01898
Zn12 0.00058 -0.00121 0.00182
Ag1 -0.00195 -0.00198 -0.00109
Ag2 -0.00283 0.00163 -0.00267
Ag3 0.00164 -0.00059 -0.00135
Ag4 0.00080 0.00156 0.00097
Ag5 0.00028 -0.00023 -0.00133
Ag6 -0.00078 0.00015 0.00043
Au1 -0.00049 0.00015 -0.00010
Au2 -0.00328 0.00206 -0.00277
Au3 0.00208 -0.00078 -0.00123
Tl1 0.00140 0.00276 -0.00050
Tl2 -0.00147 -0.00227 -0.00059

F13 moved by -0.00599 0.01375 0.00005
F1 0.00583 0.01046 -0.00147
F2 0.00030 -0.00099 0.00223
F3 -0.00147 0.00003 0.00065
F4 -0.00045 0.00197 -0.00090
F5 -0.00068 0.00172 -0.00051
F6 0.00010 -0.00112 -0.00012
F7 -0.00198 0.00088 -0.00014
F8 0.00132 0.00115 -0.00100
F9 0.00058 0.00027 -0.00006
F10 -0.00027 0.00028 -0.00241
F11 0.00025 -0.00015 0.00087
F12 -0.00010 0.00155 -0.00025
F13 -0.00270 -0.06728 0.00455
F14 -0.00063 0.00058 0.00234
F15 -0.00046 0.00041 0.00208
F16 -0.00041 -0.00022 0.00033
F17 -0.01161 0.01110 0.00364
F18 -0.00011 0.00023 0.00019
F19 0.00122 -0.00208 -0.00093
F20 0.00178 -0.00039 0.00022
F21 -0.00197 -0.01094 0.00280
F22 -0.00056 -0.00118 0.00020
F23 0.00018 0.00052 0.00045
F24 0.00415 -0.00522 0.00002
F25 0.00555 0.01097 0.00102
F26 -0.00014 0.00041 0.00388
F27 -0.00173 -0.00043 0.00149
F28 -0.00692 0.00129 0.00183
F29 0.00173 -0.00379 0.00002
F30 -0.00078 0.00085 -0.00012
F31 0.00041 0.00040 0.00091
F32 0.00051 -0.00137 -0.00154
F33 0.00134 0.00030 -0.00373
F34 0.00004 0.00034 -0.00046
F35 0.00015 -0.00052 0.00078
F36 -0.00888 0.01083 -0.00816
K1 0.00063 0.00229 0.00009
Zn1 0.00182 -0.00784 0.00092
Zn2 -0.00015 0.00085 0.00005
Zn3 -0.00208 -0.00605 0.00096
Zn4 -0.00002 0.00056 0.00054
Zn5 0.00349 0.00162 -0.00050
Zn6 -0.00002 -0.00024 -0.00307
Zn7 0.00172 0.02331 0.01109
Zn8 0.00064 0.00111 0.00078
Zn9 0.00477 0.00142 0.00370
Zn10 0.00032 -0.00001 -0.00211
Zn11 0.00850 0.02376 -0.01233
Zn12 0.00033 -0.00170 0.00175
Ag1 -0.00032 -0.00023 -0.00206
Ag2 -0.00281 0.00190 -0.00343
Ag3 0.00178 -0.00051 -0.00212
Ag4 -0.00017 -0.00142 0.00075
Ag5 0.00021 0.00024 -0.00101
Ag6 -0.00088 -0.00030 0.00042
Au1 0.00102 -0.00056 0.00005
Au2 -0.00362 0.00131 -0.00128
Au3 0.00126 -0.00045 -0.00157
Tl1 0.00155 0.00302 0.00077
Tl2 -0.00159 -0.00294 -0.00110

F13 moved by 0.00599 -0.01375 -0.00005
F1 -0.00607 -0.01079 0.00345
F2 0.00046 -0.00087 0.00269
F3 -0.00157 -0.00007 0.00082
F4 0.00298 -0.00326 -0.00054
F5 0.00085 -0.00197 -0.00028
F6 0.00019 -0.00023 0.00019
F7 -0.00236 0.00044 0.00046
F8 0.00184 -0.00140 -0.00084
F9 -0.00049 -0.00144 -0.00189
F10 0.00114 -0.00087 -0.00026
F11 0.00001 0.00024 0.00029
F12 0.00125 -0.00259 -0.00053
F13 0.00278 0.06799 -0.00457
F14 -0.00053 0.00048 0.00164
F15 -0.00058 0.00032 0.00152
F16 0.00282 -0.00156 0.00001
F17 0.01020 -0.00976 -0.00399
F18 -0.00008 -0.00036 -0.00010
F19 -0.00454 0.00405 0.00135
F20 0.00238 0.00006 -0.00159
F21 0.00223 0.01168 -0.00552
F22 0.00095 0.00064 -0.00262
F23 0.00017 -0.00002 0.00022
F24 -0.00492 0.00495 -0.00011
F25 -0.00593 -0.01089 -0.00087
F26 -0.00009 0.00023 0.00325
F27 -0.00209 0.00000 0.00113
F28 0.00968 -0.00164 -0.00216
F29 -0.00110 0.00422 -0.00009
F30 -0.00104 0.00064 0.00034
F31 -0.00266 0.00036 -0.00060
F32 0.00123 -0.00039 -0.00005
F33 0.00036 0.00013 -0.00138
F34 0.00056 -0.00106 -0.00169
F35 0.00001 -0.00015 0.00109
F36 0.00962 -0.01062 0.00761
K1 -0.00087 -0.00250 0.00017
Zn1 -0.00250 0.00858 0.00074
Zn2 0.00044 0.00003 -0.00078
Zn3 0.00217 0.00628 -0.00011
Zn4 -0.00101 -0.00107 0.00029
Zn5 -0.00258 -0.00133 0.00201
Zn6 0.00038 -0.00037 -0.00121
Zn7 -0.00174 -0.02214 -0.01142
Zn8 0.00025 0.00179 0.00286
Zn9 -0.00483 -0.00308 -0.00127
Zn10 0.00055 0.00043 -0.00241
Zn11 -0.00976 -0.02511 0.01515
Zn12 0.00035 -0.00013 0.00152
Ag1 0.00008 -0.00217 0.00077
Ag2 -0.00269 0.00143 -0.00282
Ag3 0.00158 -0.00020 -0.00042
Ag4 0.00083 0.00363 0.00110
Ag5 -0.00008 -0.00060 -0.00100
Ag6 -0.00085 0.00040 0.00030
Au1 -0.00113 0.00076 0.00021
Au2 0.00424 -0.00145 0.00047
Au3 -0.00101 0.00007 0.00184
Tl1 0.00205 0.00221 -0.00195
Tl2 -0.00148 -0.00198 -0.00042

F13 moved by -0.00059 -0.00371 0.01452
F1 -0.00020 -0.00146 -0.00321
F2 0.00051 -0.00109 0.00484
F3 -0.00164 -0.00040 0.00293
F4 0.00169 -0.00041 -0.00410
F5 0.00087 -0.00078 -0.00188
F6 0.00042 -0.00020 0.00157
F7 -0.00229 0.00000 0.00136
F8 0.00170 -0.00045 -0.00030
F9 0.00059 0.00051 -0.00185
F10 0.00044 -0.00151 0.00174
F11 0.00010 0.00063 0.00237
F12 0.00015 -0.00077 -0.00127
F13 0.02735 0.03687 -0.10947
F14 -0.00053 0.00047 0.00430
F15 -0.00035 0.00065 0.00370
F16 0.00328 -0.00214 -0.00407
F17 -0.00399 0.00430 -0.00221
F18 -0.00018 0.00014 0.00119
F19 -0.00111 0.00056 0.00704
F20 0.00148 0.00054 -0.00002
F21 -0.00225 0.00593 0.03164
F22 -0.00089 0.00026 0.00162
F23 0.00032 0.00021 0.00179
F24 0.00789 0.00141 -0.00032
F25 -0.00126 -0.00617 -0.00743
F26 -0.00019 0.00044 0.00563
F27 -0.00167 -0.00037 0.00421
F28 -0.00185 0.00070 -0.00441
F29 -0.01054 0.00174 -0.00114
F30 -0.00106 0.00002 0.00167
F31 -0.00054 0.00107 0.00142
F32 0.00097 -0.00118 0.00036
F33 0.00046 -0.00096 -0.00316
F34 0.00018 -0.00012 0.00024
F35 -0.00017 -0.00082 0.00299
F36 0.01067 -0.01081 0.00280
K1 -0.00610 -0.00342 0.00788
Zn1 -0.00087 0.00250 0.00442
Zn2 -0.00006 0.00081 -0.00634
Zn3 0.00058 0.00179 0.00337
Zn4 -0.00049 -0.00024 -0.00387
Zn5 0.00097 -0.00284 0.00522
Zn6 -0.00008 -0.00097 -0.00549
Zn7 0.00266 0.01302 0.02546
Zn8 0.00071 0.00063 -0.00173
Zn9 -0.00156 0.00058 0.00557
Zn10 0.00053 0.00080 -0.00613
Zn11 -0.02538 -0.03810 0.04675
Zn12 0.00033 -0.00014 -0.00193
Ag1 -0.00013 -0.00399 0.00048
Ag2 -0.00316 0.00142 -0.00507
Ag3 0.00196 -0.00178 -0.00343
Ag4 0.00008 0.00177 0.00218
Ag5 0.00111 0.00037 -0.00337
Ag6 -0.00103 0.00020 -0.00083
Au1 -0.00058 0.00044 0.00095
Au2 0.00156 -0.00064 0.00101
Au3 0.00052 -0.00043 0.00074
Tl1 0.00127 0.00401 -0.00411
Tl2 -0.00119 -0.00262 -0.00232

F13 moved by 0.00059 0.00371 -0.01452
F1 -0.00017 0.00095 0.00529
F2 0.00025 -0.00077 0.00007
F3 -0.00140 0.00035 -0.00147
F4 0.00081 -0.00086 0.00268
F5 -0.00070 0.00052 0.00108
F6 -0.00014 -0.00116 -0.00150
F7 -0.00206 0.00134 -0.00102
F8 0.00146 0.00019 -0.00158
F9 -0.00050 -0.00164 -0.00012
F10 0.00046 0.00095 -0.00443
F11 0.00017 -0.00056 -0.00121
F12 0.00103 -0.00027 0.00047
F13 -0.02559 -0.03332 0.10810
F14 -0.00062 0.00058 -0.00033
F15 -0.00068 0.00009 -0.00011
F16 -0.00086 0.00038 0.00442
F17 0.00289 -0.00327 0.00168
F18 -0.00001 -0.00026 -0.00111
F19 -0.00227 0.00141 -0.00681
F20 0.00267 -0.00086 -0.00138
F21 0.00241 -0.00487 -0.03317
F22 0.00129 -0.00082 -0.00404
F23 0.00003 0.00029 -0.00112
F24 -0.00861 -0.00163 0.00021
F25 0.00096 0.00635 0.00756
F26 -0.00004 0.00020 0.00150
F27 -0.00214 -0.00007 -0.00157
F28 0.00440 -0.00101 0.00417
F29 0.01100 -0.00126 0.00105
F30 -0.00075 0.00148 -0.00145
F31 -0.00171 -0.00032 -0.00108
F32 0.00076 -0.00059 -0.00196
F33 0.00126 0.00141 -0.00204
F34 0.00042 -0.00060 -0.00238
F35 0.00034 0.00015 -0.00112
F36 -0.00990 0.01106 -0.00354
K1 0.00643 0.00352 -0.00818
Zn1 0.00019 -0.00171 -0.00274
Zn2 0.00036 0.00008 0.00566
Zn3 -0.00049 -0.00154 -0.00246
Zn4 -0.00055 -0.00026 0.00472
Zn5 -0.00013 0.00307 -0.00370
Zn6 0.00045 0.00036 0.00120
Zn7 -0.00307 -0.01217 -0.02675
Zn8 0.00017 0.00228 0.00537
Zn9 0.00156 -0.00222 -0.00310
Zn10 0.00035 -0.00040 0.00160
Zn11 0.02240 0.03357 -0.04188
Zn12 0.00035 -0.00170 0.00520
Ag1 -0.00013 0.00172 -0.00169
Ag2 -0.00235 0.00191 -0.00118
Ag3 0.00140 0.00102 0.00088
Ag4 0.00058 0.00041 -0.00037
Ag5 -0.00096 -0.00073 0.00135
Ag6 -0.00070 -0.00010 0.00157
Au1 0.00049 -0.00025 -0.00072
Au2 -0.00093 0.00053 -0.00177
Au3 -0.00024 0.00004 -0.00051
Tl1 0.00231 0.00126 0.00293
Tl2 -0.00188 -0.00230 0.00082

F14 moved by 0.01500 0.00000 0.00003
F1 -0.00014 -0.00024 0.00104
F2 0.00174 0.00600 0.00151
F3 0.00097 0.00013 0.00132
F4 0.00115 -0.00059 -0.00071
F5 0.00019 -0.00011 -0.00065
F6 0.01416 -0.00036 0.00646
F7 -0.00212 0.00050 0.00013
F8 -0.00105 -0.00067 -0.00323
F9 0.00172 -0.00067 -0.00065
F10 0.00008 0.00009 -0.00073
F11 0.01541 -0.00001 -0.00317
F12 0.00004 -0.00062 0.00048
F13 0.00003 0.00057 0.00105
F14 -0.04255 -0.02045 0.00758
F15 0.00543 -0.00281 0.00069
F16 0.00115 -0.00083 0.00033
F17 -0.00060 0.00035 -0.00032
F18 -0.00176 -0.00315 0.00189
F19 -0.00102 0.00080 0.00022
F20 0.00112 0.00054 -0.00044
F21 0.00043 -0.00004 -0.00105
F22 -0.00553 -0.00494 -0.00576
F23 0.00047 0.00053 0.00049
F24 -0.00035 0.00005 0.00001
F25 -0.00008 0.00006 0.00004
F26 0.00156 0.00672 0.00529
F27 -0.00157 -0.00105 0.00129
F28 0.00121 -0.00014 -0.00020
F29 0.00033 0.00032 -0.00001
F30 -0.00050 0.00132 0.00014
F31 -0.00062 0.00022 0.00012
F32 -0.00007 0.00025 -0.00134
F33 0.00157 -0.00016 -0.00253
F34 0.00029 0.00024 -0.00156
F35 0.00026 -0.00454 -0.00074
F36 0.00006 0.00044 -0.00016
K1 0.00000 0.00004 0.00010
Zn1 0.00029 0.00042 0.00167
Zn2 -0.00615 0.00230 0.00054
Zn3 -0.00061 0.00050 0.00030
Zn4 0.00994 0.00809 0.00613
Zn5 0.00069 -0.00014 0.00039
Zn6 -0.00676 0.00250 -0.00400
Zn7 -0.00049 -0.00002 -0.00094
Zn8 0.01318 0.01192 -0.00728
Zn9 0.00020 -0.00109 0.00161
Zn10 -0.00002 0.00165 -0.00221
Zn11 -0.00037 -0.00045 0.00089
Zn12 -0.00075 -0.00411 0.00139
Ag1 -0.00031 -0.00109 -0.00009
Ag2 -0.00318 0.00128 -0.00272
Ag3 0.00247 0.00025 -0.00081
Ag4 0.00023 0.00095 0.00089
Ag5 -0.00028 -0.00103 -0.00082
Ag6 -0.00036 0.00037 0.00191
Au1 0.00002 0.00006 0.00012
Au2 0.00019 -0.00008 -0.00059
Au3 0.00018 -0.00013 -0.00001
Tl1 0.00327 0.00266 -0.00093
Tl2 -0.00277 -0.00259 -0.00236

F14 moved by -0.01500 0.00000 -0.00003
F1 -0.00018 -0.00018 0.00094
F2 -0.00102 -0.00786 0.00346
F3 -0.00397 -0.00015 0.00017
F4 0.00136 -0.00067 -0.00074
F5 -0.00004 -0.00014 -0.00016
F6 -0.01369 -0.00090 -0.00617
F7 -0.00222 0.00082 0.00019
F8 0.00418 0.00040 0.00138
F9 -0.00165 -0.00045 -0.00132
F10 0.00079 -0.00068 -0.00194
F11 -0.01545 0.00002 0.00450
F12 0.00114 -0.00041 -0.00130
F13 -0.00006 0.00063 0.00096
F14 0.04145 0.02182 -0.00409
F15 -0.00638 0.00345 0.00290
F16 0.00130 -0.00095 -0.00003
F17 -0.00059 0.00075 -0.00017
F18 0.00146 0.00305 -0.00179
F19 -0.00232 0.00116 0.00024
F20 0.00307 -0.00087 -0.00094
F21 -0.00020 0.00087 -0.00145
F22 0.00601 0.00440 0.00309
F23 -0.00013 -0.00005 0.00020
F24 -0.00031 -0.00030 -0.00006
F25 -0.00021 0.00011 0.00006
F26 -0.00176 -0.00608 0.00188
F27 -0.00225 0.00060 0.00136
F28 0.00137 -0.00018 -0.00011
F29 0.00019 0.00014 -0.00006
F30 -0.00130 0.00018 0.00009
F31 -0.00163 0.00054 0.00023
F32 0.00180 -0.00201 -0.00026
F33 0.00013 0.00057 -0.00260
F34 0.00033 -0.00095 -0.00059
F35 0.00000 0.00388 0.00265
F36 0.00055 -0.00002 -0.00062
K1 -0.00022 -0.00021 0.00013
Zn1 -0.00097 0.00033 0.00002
Zn2 0.00642 -0.00148 -0.00131
Zn3 0.00070 -0.00027 0.00062
Zn4 -0.01110 -0.00844 -0.00523
Zn5 0.00016 0.00037 0.00116
Zn6 0.00715 -0.00304 -0.00035
Zn7 -0.00018 -0.00011 -0.00078
Zn8 -0.01227 -0.00951 0.01131
Zn9 -0.00022 -0.00049 0.00086
Zn10 0.00090 -0.00123 -0.00235
Zn11 -0.00012 -0.00044 0.00114
Zn12 0.00143 0.00229 0.00186
Ag1 0.00002 -0.00113 -0.00101
Ag2 -0.00232 0.00207 -0.00354
Ag3 0.00090 -0.00099 -0.00174
Ag4 0.00043 0.00125 0.00096
Ag5 0.00041 0.00065 -0.00120
Ag6 -0.00125 -0.00022 -0.00127
Au1 -0.00013 0.00013 0.00014
Au2 0.00050 -0.00006 -0.00014
Au3 0.00009 -0.00026 0.00027
Tl1 0.00031 0.00261 -0.00028
Tl2 -0.00039 -0.00235 0.00081

F14 moved by -0.00599 0.01375 0.00005
F1 -0.00023 -0.00013 0.00114
F2 0.00562 0.00893 -0.00002
F3 -0.00217 -0.00105 0.00018
F4 0.00129 -0.00071 -0.00089
F5 0.00003 -0.00050 -0.00043
F6 0.00324 -0.00536 -0.00021
F7 -0.00252 0.00164 0.00026
F8 0.00214 -0.00296 0.00075
F9 -0.00046 -0.00071 -0.00019
F10 0.00094 0.00037 -0.00052
F11 0.00193 -0.00412 0.00088
F12 0.00068 -0.00062 -0.00019
F13 -0.00001 0.00067 0.00096
F14 -0.00323 -0.06272 -0.00559
F15 -0.00521 0.00097 0.00269
F16 0.00127 -0.00084 0.00027
F17 -0.00064 0.00074 0.00002
F18 -0.00954 0.01045 -0.00618
F19 -0.00207 0.00078 0.00095
F20 0.00329 0.00035 0.00002
F21 -0.00067 0.00261 -0.00196
F22 -0.00184 -0.01189 0.00116
F23 -0.00051 0.00218 0.00044
F24 -0.00020 0.00024 -0.00004
F25 -0.00019 -0.00005 -0.00023
F26 0.00545 0.01006 0.00578
F27 -0.00351 0.00348 0.00157
F28 0.00143 -0.00024 -0.00029
F29 0.00024 0.00045 -0.00011
F30 -0.00169 0.00255 0.00027
F31 -0.00130 0.00009 -0.00064
F32 0.00207 -0.00069 -0.00149
F33 0.00018 -0.00054 -0.00314
F34 0.00091 -0.00002 -0.00216
F35 -0.01081 0.01099 0.00527
F36 0.00065 -0.00038 -0.00163
K1 -0.00005 -0.00016 -0.00059
Zn1 -0.00057 0.00122 0.00030
Zn2 0.00392 0.00232 -0.00142
Zn3 0.00014 0.00076 0.00040
Zn4 0.00371 0.02593 0.01646
Zn5 0.00018 -0.00025 0.00015
Zn6 0.00523 0.00116 0.00006
Zn7 -0.00020 -0.00092 -0.00124
Zn8 0.00336 0.02112 -0.00701
Zn9 -0.00043 -0.00087 0.00199
Zn10 0.00262 -0.00816 -0.00281
Zn11 0.00027 -0.00058 0.00184
Zn12 -0.00156 -0.00641 0.00177
Ag1 -0.00004 -0.00068 -0.00025
Ag2 -0.00275 -0.00023 -0.00363
Ag3 0.00228 -0.00085 -0.00359
Ag4 0.00029 0.00074 0.00103
Ag5 -0.00007 -0.00173 -0.00117
Ag6 -0.00096 0.00202 0.00059
Au1 0.00009 -0.00008 0.00041
Au2 0.00048 -0.00018 -0.00069
Au3 -0.00011 0.00006 0.00056
Tl1 0.00184 0.00245 0.00163
Tl2 -0.00224 -0.00070 -0.00149

F14 moved by 0.00599 -0.01375 -0.00005
F1 -0.00009 -0.00029 0.00085
F2 -0.00478 -0.01071 0.00493
F3 -0.00089 0.00097 0.00131
F4 0.00122 -0.00056 -0.00055
F5 0.00013 0.00024 -0.00038
F6 -0.00306 0.00402 0.00026
F7 -0.00182 -0.00032 0.00010
F8 0.00103 0.00274 -0.00258
F9 0.00057 -0.00039 -0.00174
F10 -0.00007 -0.00100 -0.00216
F11 -0.00156 0.00420 0.00028
F12 0.00050 -0.00041 -0.00061
F13 -0.00002 0.00053 0.00104
F14 0.00197 0.06329 0.00738
F15 0.00429 -0.00021 0.00090
F16 0.00117 -0.00094 0.00004
F17 -0.00055 0.00037 -0.00052
F18 0.00949 -0.01077 0.00646
F19 -0.00128 0.00117 -0.00051
F20 0.00085 -0.00065 -0.00141
F21 0.00089 -0.00176 -0.00056
F22 0.00227 0.01130 -0.00381
F23 0.00087 -0.00167 0.00024
F24 -0.00046 -0.00049 -0.00001
F25 -0.00011 0.00022 0.00034
F26 -0.00576 -0.00949 0.00137
F27 -0.00030 -0.00393 0.00107
F28 0.00115 -0.00009 -0.00003
F29 0.00028 0.00001 0.00004
F30 -0.00015 -0.00108 -0.00003
F31 -0.00094 0.00069 0.00097
F32 -0.00031 -0.00110 -0.00010
F33 0.00150 0.00092 -0.00199
F34 -0.00030 -0.00067 0.00001
F35 0.01075 -0.01140 -0.00322
F36 -0.00003 0.00079 0.00083
K1 -0.00017 -0.00001 0.00082
Zn1 -0.00011 -0.00046 0.00138
Zn2 -0.00358 -0.00136 0.00066
Zn3 -0.00006 -0.00052 0.00049
Zn4 -0.00400 -0.02531 -0.01427
Zn5 0.00067 0.00046 0.00140
Zn6 -0.00492 -0.00184 -0.00439
Zn7 -0.00048 0.00077 -0.00048
Zn8 -0.00313 -0.01888 0.01150
Zn9 0.00040 -0.00072 0.00049
Zn10 -0.00175 0.00857 -0.00176
Zn11 -0.00075 -0.00030 0.00021
Zn12 0.00224 0.00459 0.00145
Ag1 -0.00024 -0.00155 -0.00084
Ag2 -0.00276 0.00355 -0.00263
Ag3 0.00108 0.00004 0.00102
Ag4 0.00037 0.00145 0.00081
Ag5 0.00022 0.00139 -0.00085
Ag6 -0.00077 -0.00191 0.00013
Au1 -0.00018 0.00027 -0.00017
Au2 0.00021 0.00004 -0.00004
Au3 0.00038 -0.00045 -0.00030
Tl1 0.00171 0.00289 -0.00284
Tl2 -0.00083 -0.00424 -0.00005

F14 moved by -0.00059 -0.00371 0.01452
F1 -0.00026 -0.00012 0.00323
F2 0.00026 -0.00179 -0.00240
F3 -0.00283 -0.00016 -0.00355
F4 0.00102 -0.00074 0.00148
F5 -0.00040 -0.00060 0.00139
F6 0.00838 0.00032 0.00000
F7 -0.00212 0.00050 0.00090
F8 0.00411 -0.00012 0.00832
F9 0.00015 0.00011 0.00144
F10 0.00101 0.00070 -0.00220
F11 -0.01114 0.00122 -0.00105
F12 0.00100 -0.00019 0.00124
F13 -0.00017 0.00089 0.00340
F14 0.01281 0.01763 -0.09717
F15 -0.00191 0.00213 -0.00396
F16 0.00095 -0.00067 0.00201
F17 -0.00056 0.00116 0.00140
F18 0.01028 -0.01049 0.00215
F19 -0.00265 0.00182 0.00123
F20 0.00231 0.00067 0.00019
F21 0.00065 -0.00049 0.00102
F22 -0.00394 0.00461 0.03218
F23 0.00068 -0.00035 -0.00163
F24 -0.00047 -0.00004 0.00119
F25 -0.00021 -0.00006 0.00251
F26 -0.00299 -0.00618 -0.00274
F27 -0.00119 -0.00106 -0.00312
F28 0.00121 -0.00006 0.00252
F29 0.00032 0.00026 0.00130
F30 -0.00123 0.00048 -0.00084
F31 -0.00109 0.00009 0.00116
F32 0.00018 -0.00213 0.00060
F33 0.00097 -0.00008 -0.00059
F34 -0.00033 -0.00213 -0.00124
F35 -0.00376 0.00408 -0.00144
F36 0.00025 -0.00028 0.00181
K1 0.00009 -0.00131 -0.00206
Zn1 -0.00069 0.00049 -0.00508
Zn2 0.00077 -0.00254 0.00393
Zn3 0.00029 0.00039 -0.00341
Zn4 0.00478 0.01459 0.02906
Zn5 0.00025 -0.00043 -0.00250
Zn6 -0.00151 0.00143 0.00285
Zn7 -0.00003 -0.00052 -0.00442
Zn8 -0.01425 -0.02607 0.03783
Zn9 0.00031 -0.00022 -0.00292
Zn10 -0.00036 0.00225 0.00167
Zn11 -0.00072 -0.00025 -0.00282
Zn12 0.00116 0.00097 0.00442
Ag1 0.00129 -0.00020 -0.00382
Ag2 -0.00203 0.00172 -0.00120
Ag3 0.00217 -0.00235 -0.00039
Ag4 0.00041 0.00139 -0.00055
Ag5 -0.00008 0.00034 0.00037
Ag6 0.00027 0.00059 0.00078
Au1 0.00043 0.00005 -0.00114
Au2 0.00118 -0.00058 -0.00177
Au3 -0.00006 -0.00010 -0.00191
Tl1 0.00031 0.00519 0.00071
Tl2 -0.00324 -0.00374 0.00163

F14 moved by 0.00059 0.00371 -0.01452
F1 -0.00006 -0.00030 -0.00124
F2 0.00046 -0.00015 0.00743
F3 -0.00019 0.00011 0.00506
F4 0.00149 -0.00054 -0.00293
F5 0.00057 0.00035 -0.00220
F6 -0.00814 -0.00165 0.00003
F7 -0.00222 0.00081 -0.00058
F8 -0.00099 -0.00015 -0.01055
F9 -0.00005 -0.00123 -0.00338
F10 -0.00014 -0.00130 -0.00051
F11 0.01135 -0.00110 0.00218
F12 0.00016 -0.00085 -0.00204
F13 0.00014 0.00032 -0.00139
F14 -0.01262 -0.01466 0.09772
F15 0.00086 -0.00140 0.00762
F16 0.00150 -0.00111 -0.00171
F17 -0.00063 -0.00007 -0.00190
F18 -0.01034 0.01023 -0.00203
F19 -0.00070 0.00014 -0.00081
F20 0.00185 -0.00099 -0.00156
F21 -0.00043 0.00134 -0.00352
F22 0.00421 -0.00494 -0.03359
F23 -0.00031 0.00085 0.00231
F24 -0.00019 -0.00021 -0.00124
F25 -0.00008 0.00022 -0.00241
F26 0.00276 0.00684 0.00988
F27 -0.00264 0.00064 0.00579
F28 0.00138 -0.00027 -0.00283
F29 0.00021 0.00021 -0.00137
F30 -0.00058 0.00099 0.00106
F31 -0.00114 0.00067 -0.00085
F32 0.00156 0.00038 -0.00219
F33 0.00072 0.00048 -0.00453
F34 0.00096 0.00145 -0.00099
F35 0.00401 -0.00484 0.00328
F36 0.00036 0.00070 -0.00260
K1 -0.00030 0.00112 0.00229
Zn1 0.00002 0.00026 0.00682
Zn2 -0.00050 0.00344 -0.00467
Zn3 -0.00021 -0.00015 0.00431
Zn4 -0.00541 -0.01392 -0.02766
Zn5 0.00060 0.00065 0.00403
Zn6 0.00189 -0.00209 -0.00713
Zn7 -0.00065 0.00037 0.00269
Zn8 0.01336 0.02582 -0.03168
Zn9 -0.00033 -0.00137 0.00539
Zn10 0.00122 -0.00178 -0.00622
Zn11 0.00024 -0.00063 0.00485
Zn12 -0.00048 -0.00278 -0.00114
Ag1 -0.00154 -0.00201 0.00271
Ag2 -0.00348 0.00161 -0.00509
Ag3 0.00119 0.00160 -0.00220
Ag4 0.00025 0.00081 0.00241
Ag5 0.00022 -0.00070 -0.00241
Ag6 -0.00189 -0.00044 -0.00016
Au1 -0.00053 0.00015 0.00140
Au2 -0.00049 0.00045 0.00105
Au3 0.00031 -0.00028 0.00217
Tl1 0.00329 0.00009 -0.00198
Tl2 0.00016 -0.00120 -0.00322

F15 moved by 0.01500 0.00000 0.00003
F1 -0.00038 -0.00026 0.00118
F2 0.00091 -0.00235 0.00264
F3 -0.00398 0.00120 -0.00012
F4 0.00141 -0.00063 -0.00089
F5 0.00006 -0.00032 -0.00030
F6 -0.00176 -0.00207 -0.00131
F7 -0.00244 0.00079 0.00001
F8 0.01108 -0.00215 0.00119
F9 -0.00282 -0.00097 0.00109
F10 0.00050 -0.00069 -0.00127
F11 0.00827 0.00447 0.00633
F12 0.00089 -0.00064 -0.00296
F13 -0.00005 0.00065 0.00118
F14 0.00529 -0.00203 0.00017
F15 -0.05306 -0.00856 -0.01234
F16 0.00134 -0.00098 -0.00011
F17 0.00005 0.00056 0.00004
F18 0.00360 0.00318 -0.00613
F19 -0.00186 0.00120 0.00057
F20 0.00377 -0.00291 -0.00203
F21 -0.00034 0.00202 -0.00016
F22 0.00087 -0.00028 -0.00163
F23 -0.00111 -0.00538 0.00494
F24 -0.00075 -0.00019 -0.00030
F25 -0.00019 0.00020 -0.00014
F26 0.00275 0.00055 0.00365
F27 -0.00536 0.00990 -0.00072
F28 0.00135 -0.00021 -0.00028
F29 0.00042 0.00010 -0.00018
F30 -0.00038 0.00114 -0.00003
F31 -0.00171 0.00046 0.00025
F32 0.00165 -0.00131 -0.00111
F33 -0.00011 0.00122 -0.00319
F34 0.00088 -0.00044 -0.00092
F35 0.00025 -0.00001 0.00082
F36 0.00040 0.00013 -0.00038
K1 -0.00009 -0.00009 0.00016
Zn1 -0.00169 0.00026 0.00070
Zn2 0.00142 -0.00210 -0.00104
Zn3 0.00156 0.00038 0.00059
Zn4 -0.00093 0.00163 0.00167
Zn5 -0.00027 0.00074 0.00183
Zn6 0.00714 -0.00081 0.00845
Zn7 0.00034 -0.00051 -0.00195
Zn8 -0.00541 0.00227 0.00268
Zn9 -0.00006 -0.00040 0.00151
Zn10 0.00274 -0.00202 -0.00037
Zn11 -0.00050 -0.00110 0.00093
Zn12 -0.00125 -0.00009 0.00121
Ag1 -0.00024 -0.00114 -0.00068
Ag2 -0.00017 -0.00215 -0.00456
Ag3 0.01680 0.00611 0.00636
Ag4 0.00040 0.00112 0.00091
Ag5 -0.00122 -0.00063 -0.00165
Ag6 -0.00040 -0.00333 0.00102
Au1 -0.00014 0.00007 0.00032
Au2 0.00037 -0.00007 -0.00034
Au3 0.00028 -0.00022 0.00024
Tl1 0.00173 0.00187 -0.00113
Tl2 0.01017 0.00476 -0.00443

F15 moved by -0.01500 0.00000 -0.00003
F1 0.00005 -0.00017 0.00081
F2 -0.00013 0.00048 0.00231
F3 0.00089 -0.00128 0.00161
F4 0.00110 -0.00064 -0.00056
F5 0.00011 0.00007 -0.00051
F6 0.00210 0.00056 0.00132
F7 -0.00189 0.00054 0.00031
F8 -0.00784 0.00201 -0.00312
F9 0.00294 -0.00013 -0.00299
F10 0.00038 0.00011 -0.00142
F11 -0.00800 -0.00433 -0.00499
F12 0.00027 -0.00041 0.00211
F13 0.00002 0.00055 0.00082
F14 -0.00652 0.00318 0.00390
F15 0.05235 0.00953 0.01753
F16 0.00111 -0.00080 0.00041
F17 -0.00123 0.00054 -0.00054
F18 -0.00368 -0.00330 0.00631
F19 -0.00148 0.00075 -0.00014
F20 0.00044 0.00258 0.00067
F21 0.00057 -0.00121 -0.00236
F22 -0.00048 -0.00027 -0.00077
F23 0.00135 0.00602 -0.00427
F24 0.00008 -0.00006 0.00025
F25 -0.00010 -0.00003 0.00024
F26 -0.00300 0.00008 0.00354
F27 0.00163 -0.01043 0.00344
F28 0.00124 -0.00012 -0.00004
F29 0.00010 0.00036 0.00011
F30 -0.00144 0.00033 0.00026
F31 -0.00053 0.00030 0.00006
F32 0.00010 -0.00046 -0.00047
F33 0.00179 -0.00081 -0.00193
F34 -0.00029 -0.00028 -0.00123
F35 -0.00009 -0.00066 0.00108
F36 0.00021 0.00030 -0.00040
K1 -0.00012 -0.00010 0.00007
Zn1 0.00100 0.00048 0.00104
Zn2 -0.00107 0.00302 0.00030
Zn3 -0.00145 -0.00014 0.00031
Zn4 -0.00016 -0.00214 -0.00087
Zn5 0.00112 -0.00050 -0.00028
Zn6 -0.00696 0.00018 -0.01310
Zn7 -0.00104 0.00036 0.00023
Zn8 0.00630 0.00065 0.00088
Zn9 0.00004 -0.00119 0.00096
Zn10 -0.00191 0.00239 -0.00419
Zn11 0.00002 0.00022 0.00111
Zn12 0.00196 -0.00174 0.00203
Ag1 -0.00002 -0.00108 -0.00042
Ag2 -0.00527 0.00522 -0.00182
Ag3 -0.01467 -0.00733 -0.00977
Ag4 0.00027 0.00107 0.00095
Ag5 0.00137 0.00029 -0.00038
Ag6 -0.00133 0.00352 -0.00036
Au1 0.00004 0.00012 -0.00006
Au2 0.00032 -0.00007 -0.00038
Au3 -0.00003 -0.00015 0.00003
Tl1 0.00186 0.00333 -0.00008
Tl2 -0.01237 -0.00933 0.00245

F15 moved by -0.00599 0.01375 0.00005
F1 -0.00010 -0.00026 0.00075
F2 -0.00061 0.00266 0.00283
F3 0.00590 0.00458 0.00258
F4 0.00119 -0.00065 -0.00085
F5 0.00013 0.00007 -0.00083
F6 -0.00052 0.00460 0.00580
F7 -0.00169 0.00071 -0.00069
F8 -0.00430 0.00007 -0.00370
F9 0.00110 -0.00331 -0.00206
F10 0.00024 0.00115 -0.00149
F11 0.00073 -0.00276 0.00049
F12 0.00026 -0.00074 0.00005
F13 0.00001 0.00063 0.00122
F14 -0.00587 0.00088 0.00412
F15 0.01220 -0.03068 0.01391
F16 0.00115 -0.00085 0.00025
F17 -0.00072 0.00013 -0.00036
F18 0.00127 -0.00288 -0.00027
F19 -0.00153 0.00108 0.00067
F20 0.00069 -0.00100 0.00033
F21 0.00055 0.00063 -0.00043
F22 -0.00020 -0.00053 -0.00044
F23 -0.00355 0.01036 -0.01083
F24 -0.00034 -0.00006 0.00045
F25 -0.00006 0.00006 -0.00013
F26 -0.00207 -0.00094 0.00289
F27 0.00573 0.00675 0.00101
F28 0.00126 -0.00010 -0.00009
F29 0.00026 0.00046 0.00006
F30 -0.00064 0.00203 0.00005
F31 -0.00082 -0.00029 -0.00013
F32 0.00014 -0.00043 -0.00077
F33 0.00226 0.00041 -0.00317
F34 -0.00019 -0.00095 -0.00172
F35 0.00030 0.00128 0.00093
F36 0.00013 0.00065 -0.00029
K1 -0.00011 -0.00026 0.00005
Zn1 0.00037 0.00042 0.00210
Zn2 -0.00281 -0.00121 -0.00261
Zn3 -0.00071 0.00044 0.00117
Zn4 0.00188 -0.00348 -0.00123
Zn5 0.00081 0.00031 0.00003
Zn6 -0.00296 0.00648 -0.00580
Zn7 -0.00061 0.00077 -0.00119
Zn8 0.00174 0.00420 0.00107
Zn9 0.00023 -0.00168 0.00121
Zn10 -0.00297 -0.00211 0.00093
Zn11 -0.00045 -0.00103 0.00089
Zn12 0.00348 -0.00338 0.00273
Ag1 -0.00009 -0.00091 -0.00055
Ag2 -0.00289 0.00492 -0.00277
Ag3 -0.00063 -0.00165 -0.00290
Ag4 0.00040 0.00110 0.00140
Ag5 -0.00040 -0.00248 -0.00107
Ag6 -0.00486 0.01056 -0.00340
Au1 -0.00030 0.00022 0.00042
Au2 0.00048 -0.00020 -0.00061
Au3 -0.00004 -0.00009 0.00009
Tl1 0.00225 -0.00030 -0.00098
Tl2 -0.00408 -0.00342 0.00090

F15 moved by 0.00599 -0.01375 -0.00005
F1 -0.00022 -0.00016 0.00124
F2 0.00137 -0.00452 0.00213
F3 -0.00879 -0.00453 -0.00101
F4 0.00132 -0.00062 -0.00060
F5 0.00003 -0.00033 0.00003
F6 0.00084 -0.00602 -0.00561
F7 -0.00266 0.00062 0.00102
F8 0.00735 -0.00041 0.00181
F9 -0.00102 0.00217 0.00014
F10 0.00063 -0.00174 -0.00117
F11 -0.00064 0.00276 0.00063
F12 0.00092 -0.00029 -0.00083
F13 -0.00004 0.00057 0.00079
F14 0.00460 0.00014 -0.00009
F15 -0.01317 0.03125 -0.00945
F16 0.00130 -0.00093 0.00006
F17 -0.00047 0.00098 -0.00013
F18 -0.00131 0.00284 0.00027
F19 -0.00182 0.00087 -0.00023
F20 0.00351 0.00070 -0.00173
F21 -0.00033 0.00021 -0.00206
F22 0.00059 -0.00003 -0.00197
F23 0.00392 -0.00995 0.01188
F24 -0.00032 -0.00020 -0.00051
F25 -0.00024 0.00010 0.00024
F26 0.00190 0.00161 0.00429
F27 -0.00976 -0.00728 0.00165
F28 0.00133 -0.00023 -0.00023
F29 0.00026 0.00000 -0.00013
F30 -0.00117 -0.00053 0.00019
F31 -0.00142 0.00105 0.00046
F32 0.00160 -0.00135 -0.00078
F33 -0.00055 -0.00001 -0.00198
F34 0.00080 0.00025 -0.00043
F35 -0.00014 -0.00195 0.00096
F36 0.00049 -0.00023 -0.00049
K1 -0.00010 0.00008 0.00017
Zn1 -0.00104 0.00034 -0.00042
Zn2 0.00310 0.00216 0.00182
Zn3 0.00079 -0.00019 -0.00026
Zn4 -0.00291 0.00301 0.00201
Zn5 0.00003 -0.00010 0.00152
Zn6 0.00328 -0.00705 0.00096
Zn7 -0.00006 -0.00093 -0.00054
Zn8 -0.00086 -0.00129 0.00253
Zn9 -0.00025 0.00010 0.00126
Zn10 0.00387 0.00247 -0.00550
Zn11 -0.00005 0.00015 0.00115
Zn12 -0.00283 0.00155 0.00049
Ag1 -0.00017 -0.00131 -0.00055
Ag2 -0.00223 -0.00219 -0.00381
Ag3 0.00415 0.00092 0.00041
Ag4 0.00026 0.00109 0.00044
Ag5 0.00053 0.00209 -0.00094
Ag6 0.00280 -0.00951 0.00360
Au1 0.00020 -0.00004 -0.00017
Au2 0.00021 0.00006 -0.00012
Au3 0.00030 -0.00029 0.00017
Tl1 0.00134 0.00557 -0.00019
Tl2 0.00094 -0.00150 -0.00243

F15 moved by -0.00059 -0.00371 0.01452
F1 -0.00034 -0.00028 0.00403
F2 0.00050 -0.00203 -0.00119
F3 -0.00459 -0.00174 -0.00517
F4 0.00095 -0.00059 0.00136
F5 0.00013 -0.00094 0.00124
F6 -0.00324 0.01365 0.00459
F7 -0.00261 0.00019 0.00215
F8 0.00269 -0.00289 0.00358
F9 -0.00173 -0.00052 0.00960
F10 0.00052 -0.00081 -0.00051
F11 0.01577 0.00755 0.00243
F12 0.00053 -0.00028 0.00140
F13 0.00006 0.00091 0.00292
F14 -0.00108 0.00131 -0.00403
F15 -0.01096 0.01638 -0.13285
F16 0.00075 -0.00066 0.00210
F17 -0.00016 0.00098 0.00142
F18 -0.01701 -0.00807 0.00865
F19 -0.00168 0.00148 0.00169
F20 0.00135 0.00121 -0.00002
F21 0.00030 0.00169 0.00009
F22 0.00032 0.00066 -0.00052
F23 0.00900 -0.02161 0.00650
F24 -0.00075 0.00046 0.00104
F25 -0.00030 -0.00009 0.00238
F26 0.00033 0.00042 -0.00082
F27 -0.00387 -0.00133 -0.00585
F28 0.00088 0.00006 0.00173
F29 0.00028 0.00036 0.00109
F30 -0.00110 0.00029 -0.00073
F31 -0.00167 0.00085 0.00214
F32 0.00063 -0.00104 -0.00053
F33 0.00013 -0.00102 -0.00113
F34 0.00037 -0.00094 0.00018
F35 0.00004 -0.00065 -0.00057
F36 0.00040 -0.00036 0.00058
K1 -0.00008 -0.00016 -0.00123
Zn1 -0.00069 0.00107 -0.00429
Zn2 -0.00185 -0.00465 0.00290
Zn3 0.00096 0.00196 -0.00409
Zn4 0.00234 -0.00177 0.00385
Zn5 0.00038 -0.00071 -0.00234
Zn6 0.00709 -0.00025 0.08290
Zn7 -0.00069 -0.00214 -0.00513
Zn8 0.00161 0.00041 0.00521
Zn9 0.00008 -0.00047 -0.00150
Zn10 0.00363 0.00769 -0.00021
Zn11 -0.00037 -0.00041 -0.00182
Zn12 -0.00363 0.00149 0.00374
Ag1 -0.00045 -0.00119 -0.00262
Ag2 -0.00333 0.00302 0.00236
Ag3 0.01186 0.00241 0.00633
Ag4 0.00012 0.00154 -0.00136
Ag5 0.00023 -0.00004 0.00041
Ag6 0.00263 -0.00756 0.00666
Au1 0.00079 -0.00010 -0.00164
Au2 0.00106 -0.00054 -0.00186
Au3 0.00156 -0.00079 -0.00222
Tl1 0.00100 0.00430 0.00158
Tl2 -0.00904 -0.00571 0.00537

F15 moved by 0.00059 0.00371 -0.01452
F1 0.00002 -0.00015 -0.00205
F2 0.00026 0.00017 0.00608
F3 0.00157 0.00168 0.00666
F4 0.00157 -0.00068 -0.00279
F5 0.00002 0.00070 -0.00204
F6 0.00348 -0.01479 -0.00447
F7 -0.00174 0.00113 -0.00181
F8 0.00044 0.00263 -0.00545
F9 0.00184 -0.00060 -0.01194
F10 0.00036 0.00022 -0.00216
F11 -0.01529 -0.00735 -0.00127
F12 0.00065 -0.00076 -0.00218
F13 -0.00009 0.00030 -0.00090
F14 -0.00004 -0.00026 0.00797
F15 0.00893 -0.01612 0.12789
F16 0.00169 -0.00112 -0.00178
F17 -0.00104 0.00013 -0.00190
F18 0.01642 0.00777 -0.00836
F19 -0.00166 0.00048 -0.00124
F20 0.00280 -0.00152 -0.00134
F21 -0.00007 -0.00087 -0.00256
F22 0.00007 -0.00120 -0.00189
F23 -0.00842 0.02160 -0.00569
F24 0.00009 -0.00072 -0.00108
F25 0.00000 0.00026 -0.00226
F26 -0.00055 0.00022 0.00791
F27 0.00010 0.00097 0.00841
F28 0.00170 -0.00039 -0.00202
F29 0.00024 0.00010 -0.00115
F30 -0.00071 0.00119 0.00094
F31 -0.00059 -0.00007 -0.00194
F32 0.00111 -0.00075 -0.00103
F33 0.00159 0.00142 -0.00398
F34 0.00023 0.00021 -0.00232
F35 0.00011 -0.00002 0.00244
F36 0.00021 0.00078 -0.00135
K1 -0.00013 -0.00002 0.00144
Zn1 0.00003 -0.00032 0.00595
Zn2 0.00213 0.00553 -0.00360
Zn3 -0.00090 -0.00176 0.00498
Zn4 -0.00336 0.00127 -0.00299
Zn5 0.00047 0.00093 0.00384
Zn6 -0.00565 0.00006 -0.07827
Zn7 0.00002 0.00204 0.00339
Zn8 -0.00069 0.00247 -0.00155
Zn9 -0.00009 -0.00112 0.00393
Zn10 -0.00273 -0.00721 -0.00427
Zn11 -0.00012 -0.00048 0.00382
Zn12 0.00426 -0.00330 -0.00045
Ag1 0.00019 -0.00103 0.00150
Ag2 -0.00214 0.00027 -0.00860
Ag3 -0.00874 -0.00326 -0.00892
Ag4 0.00055 0.00066 0.00319
Ag5 -0.00011 -0.00033 -0.00244
Ag6 -0.00456 0.00814 -0.00610
Au1 -0.00088 0.00029 0.00188
Au2 -0.00037 0.00040 0.00113
Au3 -0.00130 0.00041 0.00247
Tl1 0.00260 0.00093 -0.00277
Tl2 0.00624 0.00082 -0.00694

F16 moved by 0.01500 0.00000 0.00003
F1 0.00821 -0.00334 -0.00240
F2 0.00031 -0.00090 0.00229
F3 -0.00147 -0.00008 0.00024
F4 -0.00321 0.00216 0.00146
F5 0.00071 -0.00039 0.00005
F6 -0.00014 -0.00069 -0.00064
F7 0.00276 -0.00072 -0.00133
F8 0.00139 -0.00005 -0.00090
F9 0.00067 -0.00076 -0.00198
F10 -0.00243 0.00162 -0.00038
F11 0.00047 -0.00016 0.00011
F12 -0.00143 -0.00363 -0.00351
F13 0.00336 0.00030 0.00323
F14 -0.00065 0.00055 0.00171
F15 -0.00040 0.00034 0.00131
F16 -0.12305 0.03979 0.04849
F17 0.00553 0.00298 0.00523
F18 -0.00024 -0.00005 -0.00053
F19 -0.01297 0.00355 0.00269
F20 0.00146 -0.00009 -0.00156
F21 0.00063 0.00052 -0.00114
F22 -0.00022 0.00060 -0.00090
F23 0.00044 0.00006 0.00007
F24 0.00413 0.00456 -0.00620
F25 0.00002 -0.00190 0.00004
F26 -0.00020 0.00036 0.00321
F27 -0.00185 -0.00022 0.00089
F28 -0.00190 0.00307 0.00305
F29 -0.00099 -0.00157 0.00196
F30 -0.00088 0.00103 -0.00073
F31 0.00166 -0.00098 -0.00187
F32 0.00066 -0.00052 -0.00122
F33 0.00091 -0.00018 -0.00276
F34 -0.00048 -0.00081 -0.00071
F35 0.00044 -0.00042 0.00082
F36 0.00040 0.00035 -0.00015
K1 0.00879 0.00270 0.00385
Zn1 0.00147 -0.00035 -0.00064
Zn2 -0.00034 0.00050 0.00080
Zn3 -0.00130 0.00325 0.00214
Zn4 0.00001 -0.00069 0.00039
Zn5 0.00855 -0.00307 0.01714
Zn6 -0.00002 -0.00008 -0.00082
Zn7 -0.00600 -0.00061 0.00024
Zn8 0.00073 0.00130 0.00222
Zn9 0.00113 -0.00383 0.00088
Zn10 -0.00002 0.00042 -0.00137
Zn11 -0.00059 0.00043 0.00024
Zn12 0.00106 -0.00103 0.00167
Ag1 -0.00033 -0.00090 -0.00076
Ag2 -0.00287 0.00165 -0.00246
Ag3 0.00171 -0.00036 -0.00111
Ag4 0.00035 0.00327 -0.00091
Ag5 0.00020 -0.00027 -0.00072
Ag6 -0.00087 0.00005 0.00066
Au1 0.00137 0.00271 -0.00064
Au2 0.10475 -0.04744 -0.06773
Au3 0.00052 -0.00238 -0.00096
Tl1 0.00168 0.00260 -0.00024
Tl2 -0.00161 -0.00225 0.00017

F16 moved by -0.01500 0.00000 -0.00003
F1 -0.00877 0.00304 0.00451
F2 0.00045 -0.00095 0.00262
F3 -0.00156 0.00003 0.00122
F4 0.00571 -0.00343 -0.00288
F5 -0.00056 0.00014 -0.00085
F6 0.00041 -0.00067 0.00071
F7 -0.00713 0.00207 0.00165
F8 0.00176 -0.00020 -0.00098
F9 -0.00057 -0.00035 0.00005
F10 0.00332 -0.00219 -0.00232
F11 -0.00020 0.00022 0.00103
F12 0.00269 0.00245 0.00263
F13 -0.00340 0.00089 -0.00115
F14 -0.00050 0.00050 0.00226
F15 -0.00063 0.00040 0.00228
F16 0.12185 -0.03825 -0.04302
F17 -0.00669 -0.00185 -0.00557
F18 0.00006 -0.00008 0.00062
F19 0.00964 -0.00182 -0.00267
F20 0.00270 -0.00022 0.00017
F21 -0.00040 0.00031 -0.00136
F22 0.00062 -0.00118 -0.00153
F23 -0.00009 0.00044 0.00059
F24 -0.00471 -0.00484 0.00626
F25 -0.00031 0.00207 0.00010
F26 -0.00003 0.00028 0.00392
F27 -0.00196 -0.00022 0.00173
F28 0.00450 -0.00342 -0.00333
F29 0.00146 0.00213 -0.00204
F30 -0.00094 0.00047 0.00094
F31 -0.00391 0.00173 0.00222
F32 0.00108 -0.00125 -0.00037
F33 0.00079 0.00058 -0.00237
F34 0.00108 0.00009 -0.00144
F35 -0.00027 -0.00024 0.00103
F36 0.00022 0.00005 -0.00063
K1 -0.00977 -0.00319 -0.00410
Zn1 -0.00210 0.00114 0.00234
Zn2 0.00066 0.00037 -0.00145
Zn3 0.00135 -0.00304 -0.00130
Zn4 -0.00105 0.00020 0.00047
Zn5 -0.00795 0.00330 -0.01577
Zn6 0.00039 -0.00052 -0.00347
Zn7 0.00536 0.00048 -0.00203
Zn8 0.00015 0.00162 0.00142
Zn9 -0.00118 0.00223 0.00157
Zn10 0.00089 -0.00002 -0.00316
Zn11 0.00014 -0.00131 0.00176
Zn12 -0.00039 -0.00081 0.00160
Ag1 0.00006 -0.00128 -0.00038
Ag2 -0.00264 0.00168 -0.00378
Ag3 0.00165 -0.00037 -0.00143
Ag4 0.00029 -0.00106 0.00271
Ag5 -0.00006 -0.00009 -0.00129
Ag6 -0.00085 0.00005 0.00007
Au1 -0.00143 -0.00254 0.00087
Au2 -0.09931 0.04438 0.06264
Au3 -0.00026 0.00203 0.00121
Tl1 0.00191 0.00265 -0.00093
Tl2 -0.00147 -0.00267 -0.00167

F16 moved by -0.00599 0.01375 0.00005
F1 -0.00831 0.00042 0.00494
F2 0.00043 -0.00098 0.00245
F3 -0.00157 0.00008 0.00110
F4 0.01051 0.00314 -0.00284
F5 -0.00014 0.00112 -0.00066
F6 0.00040 -0.00062 0.00080
F7 -0.00702 0.00160 0.00108
F8 0.00190 0.00001 -0.00042
F9 -0.00036 -0.00076 0.00012
F10 0.00284 -0.00363 -0.00267
F11 -0.00022 0.00035 0.00094
F12 0.00049 0.00471 0.00737
F13 -0.00234 0.00097 -0.00104
F14 -0.00049 0.00059 0.00234
F15 -0.00065 0.00038 0.00221
F16 0.08418 -0.06743 -0.04020
F17 -0.00107 -0.00202 -0.00110
F18 0.00013 0.00012 0.00050
F19 0.00552 -0.00902 -0.00210
F20 0.00231 -0.00077 -0.00021
F21 -0.00017 0.00007 -0.00168
F22 0.00063 -0.00049 -0.00089
F23 -0.00013 0.00043 0.00037
F24 0.00118 -0.00255 -0.00026
F25 -0.00086 0.00359 0.00118
F26 -0.00003 0.00022 0.00357
F27 -0.00196 -0.00024 0.00155
F28 0.00468 0.00015 -0.00215
F29 -0.00191 0.00657 -0.00474
F30 -0.00087 0.00031 0.00064
F31 -0.00400 0.00190 0.00223
F32 0.00107 -0.00084 -0.00115
F33 0.00067 0.00125 -0.00228
F34 0.00153 0.00061 -0.00260
F35 -0.00027 -0.00045 0.00116
F36 0.00055 0.00115 -0.00047
K1 0.00078 0.00153 0.00079
Zn1 -0.00338 -0.00132 -0.00059
Zn2 0.00050 0.00044 -0.00159
Zn3 0.00254 -0.00317 -0.00175
Zn4 -0.00078 0.00040 0.00017
Zn5 -0.00471 0.00782 -0.01474
Zn6 0.00048 -0.00078 -0.00336
Zn7 0.00162 0.00279 -0.00171
Zn8 -0.00010 0.00094 0.00165
Zn9 -0.00191 -0.00180 0.00330
Zn10 0.00081 0.00021 -0.00260
Zn11 0.00131 -0.00277 0.00159
Zn12 -0.00031 -0.00036 0.00232
Ag1 -0.00016 -0.00295 -0.00027
Ag2 -0.00272 0.00180 -0.00324
Ag3 0.00165 -0.00019 -0.00149
Ag4 -0.00099 0.00368 0.00085
Ag5 0.00006 -0.00011 -0.00095
Ag6 -0.00089 -0.00013 0.00010
Au1 -0.00226 -0.00065 0.00197
Au2 -0.07991 0.05285 0.05495
Au3 0.00131 0.00194 0.00021
Tl1 0.00182 0.00243 -0.00080
Tl2 -0.00135 -0.00257 -0.00194

F16 moved by 0.00599 -0.01375 -0.00005
F1 0.00778 -0.00086 -0.00282
F2 0.00033 -0.00088 0.00246
F3 -0.00147 -0.00013 0.00037
F4 -0.00783 -0.00429 0.00145
F5 0.00029 -0.00137 -0.00014
F6 -0.00012 -0.00074 -0.00073
F7 0.00263 -0.00027 -0.00077
F8 0.00126 -0.00027 -0.00146
F9 0.00045 -0.00037 -0.00205
F10 -0.00195 0.00298 -0.00004
F11 0.00048 -0.00027 0.00021
F12 0.00072 -0.00579 -0.00801
F13 0.00232 0.00024 0.00309
F14 -0.00066 0.00046 0.00163
F15 -0.00039 0.00035 0.00138
F16 -0.08555 0.06615 0.04418
F17 -0.00026 0.00307 0.00057
F18 -0.00032 -0.00024 -0.00041
F19 -0.00860 0.01108 0.00217
F20 0.00185 0.00045 -0.00118
F21 0.00041 0.00078 -0.00082
F22 -0.00023 -0.00006 -0.00151
F23 0.00048 0.00007 0.00029
F24 -0.00169 0.00237 0.00013
F25 0.00054 -0.00336 -0.00101
F26 -0.00020 0.00042 0.00355
F27 -0.00185 -0.00020 0.00107
F28 -0.00208 -0.00049 0.00184
F29 0.00245 -0.00617 0.00480
F30 -0.00094 0.00118 -0.00042
F31 0.00174 -0.00115 -0.00187
F32 0.00066 -0.00092 -0.00044
F33 0.00103 -0.00085 -0.00283
F34 -0.00091 -0.00130 0.00041
F35 0.00044 -0.00021 0.00071
F36 0.00007 -0.00072 -0.00030
K1 -0.00093 -0.00165 -0.00055
Zn1 0.00269 0.00211 0.00223
Zn2 -0.00019 0.00044 0.00090
Zn3 -0.00244 0.00340 0.00258
Zn4 -0.00025 -0.00088 0.00067
Zn5 0.00548 -0.00733 0.01621
Zn6 -0.00011 0.00017 -0.00093
Zn7 -0.00230 -0.00290 -0.00006
Zn8 0.00097 0.00195 0.00199
Zn9 0.00189 0.00015 -0.00084
Zn10 0.00007 0.00020 -0.00193
Zn11 -0.00179 0.00185 0.00041
Zn12 0.00098 -0.00146 0.00098
Ag1 -0.00012 0.00072 -0.00085
Ag2 -0.00279 0.00153 -0.00300
Ag3 0.00171 -0.00054 -0.00104
Ag4 0.00141 -0.00095 0.00064
Ag5 0.00008 -0.00026 -0.00106
Ag6 -0.00083 0.00023 0.00064
Au1 0.00212 0.00081 -0.00171
Au2 0.08445 -0.05443 -0.05889
Au3 -0.00103 -0.00233 0.00003
Tl1 0.00177 0.00282 -0.00037
Tl2 -0.00172 -0.00235 0.00042

F16 moved by -0.00059 -0.00371 0.01452
F1 -0.00135 0.00258 -0.00375
F2 0.00038 -0.00105 0.00515
F3 -0.00163 0.00016 0.00267
F4 0.00169 -0.00271 -0.00694
F5 0.00000 -0.00027 -0.00178
F6 -0.00011 0.00000 0.00165
F7 -0.00298 0.00106 0.00254
F8 0.00196 0.00058 0.00062
F9 0.00004 0.00048 0.00006
F10 0.00202 -0.00002 0.00566
F11 -0.00003 0.00000 0.00205
F12 -0.00285 0.01559 0.00733
F13 -0.00125 0.00014 -0.00320
F14 -0.00042 0.00069 0.00386
F15 -0.00075 0.00035 0.00370
F16 0.03938 -0.01240 -0.13015
F17 0.01471 0.00624 0.00221
F18 -0.00005 -0.00025 0.00122
F19 0.00044 0.00235 -0.01027
F20 0.00227 -0.00010 0.00142
F21 -0.00008 -0.00056 -0.00027
F22 0.00030 0.00008 -0.00025
F23 0.00032 -0.00015 0.00196
F24 -0.01616 -0.00885 0.00799
F25 0.00026 -0.00064 -0.00394
F26 -0.00008 0.00014 0.00581
F27 -0.00181 -0.00029 0.00331
F28 0.00352 -0.00252 -0.00585
F29 0.00672 -0.01565 0.00226
F30 -0.00142 0.00049 0.00190
F31 -0.00299 0.00132 0.00202
F32 0.00068 -0.00179 0.00108
F33 0.00086 0.00018 -0.00196
F34 -0.00050 -0.00131 0.00079
F35 0.00046 -0.00005 0.00232
F36 0.00010 -0.00001 -0.00111
K1 0.00511 0.00131 0.00542
Zn1 -0.00297 -0.00505 0.00418
Zn2 0.00091 -0.00019 -0.00411
Zn3 0.00298 -0.00255 0.00357
Zn4 -0.00132 -0.00178 -0.00348
Zn5 0.00506 -0.00661 0.04887
Zn6 0.00033 -0.00033 -0.00544
Zn7 0.00125 -0.00022 0.00160
Zn8 0.00036 0.00174 -0.00113
Zn9 0.00210 0.00599 0.00325
Zn10 0.00042 0.00051 -0.00602
Zn11 -0.00336 0.00163 0.00366
Zn12 0.00094 0.00053 -0.00271
Ag1 0.00012 -0.00059 0.00086
Ag2 -0.00224 0.00178 -0.00559
Ag3 0.00112 -0.00038 -0.00318
Ag4 0.00278 -0.00360 0.00608
Ag5 -0.00031 0.00041 -0.00298
Ag6 -0.00103 -0.00003 -0.00105
Au1 -0.00214 -0.00133 0.00180
Au2 -0.05226 0.02384 0.06103
Au3 -0.00079 0.00178 0.00199
Tl1 0.00210 0.00259 -0.00254
Tl2 -0.00077 -0.00327 -0.00417

F16 moved by 0.00059 0.00371 -0.01452
F1 0.00104 -0.00300 0.00568
F2 0.00038 -0.00081 -0.00022
F3 -0.00141 -0.00021 -0.00118
F4 0.00086 0.00140 0.00546
F5 0.00016 0.00001 0.00096
F6 0.00039 -0.00136 -0.00156
F7 -0.00141 0.00028 -0.00217
F8 0.00120 -0.00083 -0.00247
F9 0.00006 -0.00158 -0.00199
F10 -0.00114 -0.00059 -0.00845
F11 0.00029 0.00008 -0.00087
F12 0.00395 -0.01629 -0.00800
F13 0.00120 0.00107 0.00515
F14 -0.00074 0.00036 0.00014
F15 -0.00028 0.00039 -0.00008
F16 -0.03993 0.01252 0.12571
F17 -0.01561 -0.00500 -0.00268
F18 -0.00013 0.00012 -0.00111
F19 -0.00336 -0.00070 0.01070
F20 0.00189 -0.00020 -0.00290
F21 0.00031 0.00138 -0.00221
F22 0.00010 -0.00063 -0.00214
F23 0.00002 0.00065 -0.00127
F24 0.01508 0.00838 -0.00784
F25 -0.00055 0.00080 0.00400
F26 -0.00015 0.00050 0.00134
F27 -0.00200 -0.00015 -0.00066
F28 -0.00091 0.00219 0.00548
F29 -0.00606 0.01571 -0.00225
F30 -0.00040 0.00100 -0.00166
F31 0.00072 -0.00057 -0.00165
F32 0.00105 0.00001 -0.00264
F33 0.00084 0.00021 -0.00315
F34 0.00112 0.00059 -0.00293
F35 -0.00030 -0.00061 -0.00043
F36 0.00051 0.00042 0.00032
K1 -0.00541 -0.00154 -0.00518
Zn1 0.00227 0.00577 -0.00244
Zn2 -0.00062 0.00107 0.00339
Zn3 -0.00285 0.00277 -0.00263
Zn4 0.00029 0.00129 0.00429
Zn5 -0.00332 0.00618 -0.04140
Zn6 0.00004 -0.00027 0.00110
Zn7 -0.00191 0.00006 -0.00329
Zn8 0.00052 0.00116 0.00473
Zn9 -0.00208 -0.00749 -0.00075
Zn10 0.00046 -0.00010 0.00144
Zn11 0.00281 -0.00248 -0.00160
Zn12 -0.00028 -0.00236 0.00595
Ag1 -0.00038 -0.00162 -0.00198
Ag2 -0.00326 0.00156 -0.00070
Ag3 0.00224 -0.00035 0.00061
Ag4 -0.00229 0.00614 -0.00438
Ag5 0.00044 -0.00077 0.00094
Ag6 -0.00070 0.00013 0.00177
Au1 0.00203 0.00149 -0.00154
Au2 0.05495 -0.02509 -0.06299
Au3 0.00106 -0.00213 -0.00172
Tl1 0.00149 0.00266 0.00134
Tl2 -0.00229 -0.00166 0.00262

F17 moved by 0.01500 0.00000 0.00003
F1 0.01408 0.00851 -0.00733
F2 0.00050 -0.00076 0.00244
F3 -0.00132 -0.00031 0.00073
F4 0.00048 -0.00365 0.00536
F5 -0.00084 0.00345 -0.00039
F6 0.00014 -0.00058 0.00011
F7 -0.00223 0.00071 -0.00032
F8 -0.00130 -0.00152 -0.00527
F9 0.01348 0.00899 0.00990
F10 0.00062 -0.00025 -0.00102
F11 0.00020 0.00002 0.00041
F12 0.02527 -0.01628 -0.00456
F13 -0.00004 -0.01135 -0.00563
F14 -0.00058 0.00047 0.00201
F15 0.00012 0.00051 0.00232
F16 0.00725 0.00124 0.01644
F17 -0.14195 0.02201 -0.00035
F18 -0.00015 0.00002 0.00001
F19 -0.00196 0.00115 0.00002
F20 0.00558 0.00366 -0.01544
F21 -0.00173 -0.01114 0.00689
F22 0.00027 -0.00030 -0.00132
F23 0.00037 0.00022 0.00031
F24 0.00345 -0.00037 -0.00002
F25 0.00007 -0.00053 0.00069
F26 -0.00024 0.00019 0.00304
F27 -0.00205 -0.00046 0.00162
F28 0.00200 -0.00016 -0.00017
F29 -0.00067 0.01058 0.00032
F30 -0.00109 0.00067 0.00010
F31 -0.00132 0.00052 0.00024
F32 0.00136 -0.00029 -0.00080
F33 0.00124 -0.00041 -0.00295
F34 0.00006 -0.00039 -0.00107
F35 0.00010 -0.00040 0.00098
F36 0.00078 -0.00151 -0.00030
K1 -0.00162 0.00021 0.00124
Zn1 0.01203 -0.01015 -0.00012
Zn2 0.00025 0.00049 -0.00037
Zn3 -0.00962 -0.00387 -0.00054
Zn4 -0.00067 -0.00040 0.00031
Zn5 0.03698 0.01390 -0.00282
Zn6 0.00002 -0.00038 -0.00232
Zn7 0.03721 -0.01422 0.00153
Zn8 0.00067 0.00158 0.00197
Zn9 -0.00230 -0.00246 0.00115
Zn10 0.00044 0.00027 -0.00215
Zn11 0.00398 0.00349 0.00097
Zn12 0.00033 -0.00090 0.00170
Ag1 -0.00042 -0.00005 -0.00005
Ag2 -0.00434 0.00172 -0.00294
Ag3 0.00423 -0.00049 -0.00208
Ag4 -0.00149 0.00163 0.00069
Ag5 0.00125 -0.00104 -0.00060
Ag6 -0.00045 -0.00068 -0.00012
Au1 0.00216 -0.00067 -0.00037
Au2 0.00391 -0.00190 -0.00236
Au3 0.00008 -0.00034 0.00002
Tl1 0.00130 0.00360 -0.00085
Tl2 -0.00388 -0.00159 0.00111

F17 moved by -0.01500 0.00000 -0.00003
F1 -0.01407 -0.00874 0.00908
F2 0.00026 -0.00110 0.00249
F3 -0.00172 0.00026 0.00075
F4 0.00208 0.00235 -0.00669
F5 0.00087 -0.00374 -0.00041
F6 0.00014 -0.00078 -0.00003
F7 -0.00213 0.00062 0.00064
F8 0.00448 0.00118 0.00320
F9 -0.01312 -0.00990 -0.01152
F10 0.00026 -0.00034 -0.00166
F11 0.00006 0.00007 0.00076
F12 -0.02467 0.01577 0.00390
F13 -0.00002 0.01239 0.00755
F14 -0.00057 0.00058 0.00196
F15 -0.00116 0.00023 0.00128
F16 -0.00492 -0.00307 -0.01648
F17 0.14099 -0.01675 -0.00122
F18 -0.00004 -0.00015 0.00008
F19 -0.00139 0.00081 0.00043
F20 -0.00143 -0.00403 0.01427
F21 0.00189 0.01185 -0.00928
F22 0.00012 -0.00025 -0.00109
F23 -0.00003 0.00029 0.00037
F24 -0.00410 0.00016 -0.00003
F25 -0.00036 0.00072 -0.00059
F26 0.00002 0.00046 0.00411
F27 -0.00176 0.00001 0.00101
F28 0.00059 -0.00018 -0.00013
F29 0.00121 -0.01022 -0.00039
F30 -0.00072 0.00081 0.00013
F31 -0.00093 0.00024 0.00010
F32 0.00037 -0.00149 -0.00078
F33 0.00045 0.00084 -0.00216
F34 0.00055 -0.00033 -0.00108
F35 0.00006 -0.00027 0.00090
F36 -0.00014 0.00190 -0.00048
K1 0.00141 -0.00038 -0.00100
Zn1 -0.01266 0.01125 0.00185
Zn2 0.00005 0.00039 -0.00038
Zn3 0.00976 0.00399 0.00143
Zn4 -0.00035 -0.00009 0.00052
Zn5 -0.04083 -0.01608 0.00490
Zn6 0.00034 -0.00023 -0.00198
Zn7 -0.03327 0.01172 -0.00281
Zn8 0.00021 0.00132 0.00166
Zn9 0.00228 0.00091 0.00130
Zn10 0.00044 0.00015 -0.00239
Zn11 -0.00447 -0.00438 0.00104
Zn12 0.00034 -0.00092 0.00156
Ag1 0.00014 -0.00215 -0.00106
Ag2 -0.00115 0.00162 -0.00333
Ag3 -0.00086 -0.00027 -0.00044
Ag4 0.00213 0.00054 0.00117
Ag5 -0.00112 0.00068 -0.00142
Ag6 -0.00125 0.00079 0.00085
Au1 -0.00223 0.00084 0.00061
Au2 -0.00325 0.00178 0.00165
Au3 0.00019 -0.00004 0.00023
Tl1 0.00227 0.00167 -0.00033
Tl2 0.00079 -0.00335 -0.00266

F17 moved by -0.00599 0.01375 0.00005
F1 -0.00639 -0.00757 0.00453
F2 0.00039 -0.00075 0.00250
F3 -0.00157 0.00026 0.00071
F4 -0.00105 0.00581 -0.01754
F5 0.00884 0.00838 -0.00047
F6 0.00023 -0.00049 0.00023
F7 -0.00199 0.00047 0.00015
F8 0.00253 0.00546 0.01849
F9 -0.00504 -0.00846 -0.00546
F10 0.00057 -0.00066 -0.00109
F11 0.00004 0.00024 0.00081
F12 -0.02396 0.00220 0.00319
F13 -0.00307 0.01425 0.00930
F14 -0.00076 0.00065 0.00259
F15 -0.00076 -0.00011 0.00190
F16 0.00105 -0.00335 -0.00131
F17 0.07290 -0.10861 -0.00397
F18 -0.00001 -0.00011 -0.00009
F19 -0.00156 0.00095 0.00094
F20 0.00370 -0.00204 -0.00209
F21 -0.00224 0.01462 -0.01243
F22 0.00015 0.00000 -0.00097
F23 0.00011 0.00012 0.00024
F24 -0.00196 -0.00029 -0.00017
F25 -0.00007 0.00223 -0.00025
F26 -0.00004 0.00006 0.00332
F27 -0.00235 0.00032 0.00068
F28 0.00092 0.00088 0.00004
F29 0.00421 0.00674 0.00029
F30 -0.00089 0.00053 0.00007
F31 -0.00109 0.00054 0.00004
F32 0.00105 0.00030 -0.00082
F33 0.00125 0.00255 -0.00211
F34 0.00024 -0.00037 -0.00177
F35 0.00002 -0.00031 0.00096
F36 -0.00148 0.00388 -0.00026
K1 0.00072 0.00007 -0.00122
Zn1 -0.01357 0.04752 0.00471
Zn2 0.00016 0.00028 -0.00089
Zn3 0.00257 0.00171 0.00101
Zn4 -0.00054 -0.00054 0.00007
Zn5 -0.00326 0.00956 0.00087
Zn6 0.00021 -0.00035 -0.00219
Zn7 -0.02484 0.01782 -0.00247
Zn8 0.00039 0.00138 0.00187
Zn9 -0.00107 -0.00676 0.00132
Zn10 0.00044 0.00041 -0.00176
Zn11 -0.00039 -0.01020 0.00125
Zn12 0.00038 -0.00051 0.00186
Ag1 0.00067 -0.00344 -0.00085
Ag2 -0.00246 0.00170 -0.00242
Ag3 0.00066 0.00265 -0.00061
Ag4 0.00181 0.00159 0.00153
Ag5 -0.00068 -0.00080 -0.00001
Ag6 -0.00239 -0.00043 -0.00065
Au1 -0.00335 0.00160 0.00237
Au2 -0.00096 0.00081 -0.00060
Au3 0.00017 -0.00050 0.00010
Tl1 0.00320 -0.00002 -0.00091
Tl2 0.00023 -0.00186 -0.00259

F17 moved by 0.00599 -0.01375 -0.00005
F1 0.00605 0.00717 -0.00255
F2 0.00038 -0.00110 0.00243
F3 -0.00147 -0.00031 0.00077
F4 0.00348 -0.00693 0.01570
F5 -0.00850 -0.00849 -0.00033
F6 0.00005 -0.00087 -0.00015
F7 -0.00236 0.00085 0.00018
F8 0.00066 -0.00567 -0.02000
F9 0.00508 0.00735 0.00352
F10 0.00031 0.00008 -0.00158
F11 0.00023 -0.00015 0.00035
F12 0.02456 -0.00331 -0.00390
F13 0.00315 -0.01336 -0.00749
F14 -0.00040 0.00040 0.00140
F15 -0.00027 0.00085 0.00171
F16 0.00146 0.00157 0.00180
F17 -0.07560 0.10478 0.00239
F18 -0.00018 -0.00001 0.00017
F19 -0.00179 0.00102 -0.00049
F20 0.00052 0.00177 0.00054
F21 0.00255 -0.01409 0.01022
F22 0.00024 -0.00054 -0.00144
F23 0.00024 0.00038 0.00043
F24 0.00127 0.00008 0.00013
F25 -0.00023 -0.00207 0.00036
F26 -0.00018 0.00058 0.00381
F27 -0.00147 -0.00075 0.00195
F28 0.00168 -0.00120 -0.00035
F29 -0.00378 -0.00624 -0.00035
F30 -0.00092 0.00096 0.00016
F31 -0.00117 0.00023 0.00029
F32 0.00069 -0.00205 -0.00076
F33 0.00045 -0.00215 -0.00300
F34 0.00036 -0.00036 -0.00040
F35 0.00014 -0.00036 0.00092
F36 0.00213 -0.00355 -0.00052
K1 -0.00094 -0.00026 0.00144
Zn1 0.01132 -0.04083 -0.00237
Zn2 0.00013 0.00060 0.00015
Zn3 -0.00246 -0.00144 -0.00012
Zn4 -0.00049 0.00004 0.00076
Zn5 0.00427 -0.00919 0.00063
Zn6 0.00015 -0.00026 -0.00210
Zn7 0.02729 -0.01890 0.00103
Zn8 0.00050 0.00153 0.00176
Zn9 0.00104 0.00511 0.00113
Zn10 0.00044 0.00001 -0.00278
Zn11 -0.00006 0.00937 0.00076
Zn12 0.00029 -0.00131 0.00141
Ag1 -0.00093 0.00122 -0.00024
Ag2 -0.00305 0.00163 -0.00384
Ag3 0.00272 -0.00338 -0.00191
Ag4 -0.00113 0.00063 0.00032
Ag5 0.00083 0.00042 -0.00201
Ag6 0.00065 0.00053 0.00137
Au1 0.00321 -0.00139 -0.00210
Au2 0.00170 -0.00097 -0.00015
Au3 0.00009 0.00012 0.00016
Tl1 0.00039 0.00527 -0.00030
Tl2 -0.00330 -0.00304 0.00106

F17 moved by -0.00059 -0.00371 0.01452
F1 -0.00378 -0.00100 -0.00008
F2 0.00039 -0.00104 0.00380
F3 -0.00162 0.00010 0.00191
F4 0.00402 -0.00616 0.00521
F5 -0.00210 -0.00288 -0.00228
F6 0.00019 -0.00051 0.00108
F7 -0.00292 0.00083 0.00195
F8 0.00068 0.00637 0.00189
F9 0.00484 0.00254 -0.00100
F10 0.00064 -0.00026 0.00011
F11 0.00008 0.00015 0.00166
F12 0.00062 0.00253 -0.00400
F13 -0.00042 0.00215 -0.00136
F14 -0.00060 0.00075 0.00354
F15 -0.00027 0.00047 0.00337
F16 0.00555 0.00082 0.00120
F17 0.00079 0.02345 -0.03417
F18 -0.00018 -0.00023 0.00127
F19 -0.00232 0.00148 0.00181
F20 -0.00405 -0.00305 0.00748
F21 0.00314 -0.00800 0.00114
F22 0.00011 -0.00033 -0.00002
F23 0.00015 0.00018 0.00148
F24 -0.00041 -0.00013 -0.00151
F25 0.00006 -0.00043 -0.00150
F26 -0.00028 0.00030 0.00547
F27 -0.00154 -0.00060 0.00313
F28 0.00169 -0.00068 -0.00155
F29 -0.00060 -0.00297 -0.00216
F30 -0.00094 0.00074 0.00125
F31 -0.00163 0.00053 0.00145
F32 0.00060 -0.00143 -0.00179
F33 0.00069 -0.00019 -0.00366
F34 0.00049 -0.00050 0.00070
F35 -0.00001 -0.00031 0.00194
F36 0.00077 -0.00047 -0.00183
K1 -0.00010 -0.00049 -0.00005
Zn1 -0.00027 -0.00392 0.00815
Zn2 0.00029 0.00033 -0.00307
Zn3 0.00108 -0.00019 0.00467
Zn4 -0.00071 -0.00045 -0.00191
Zn5 -0.00959 -0.00731 0.00919
Zn6 0.00021 -0.00038 -0.00486
Zn7 0.00688 -0.00556 0.00593
Zn8 0.00049 0.00162 -0.00088
Zn9 0.00053 0.00108 0.00403
Zn10 0.00058 0.00029 -0.00551
Zn11 -0.00074 0.00186 0.00509
Zn12 0.00022 -0.00074 -0.00104
Ag1 -0.00047 -0.00044 -0.00089
Ag2 -0.00234 0.00202 -0.00430
Ag3 0.00071 -0.00066 -0.00424
Ag4 -0.00032 0.00149 0.00024
Ag5 0.00011 0.00114 -0.00215
Ag6 -0.00140 -0.00056 -0.00020
Au1 0.00075 -0.00057 -0.00073
Au2 0.00086 0.00000 -0.00041
Au3 0.00017 -0.00012 0.00015
Tl1 0.00179 0.00277 -0.00123
Tl2 -0.00056 -0.00349 -0.00190

F17 moved by 0.00059 0.00371 -0.01452
F1 0.00349 0.00054 0.00213
F2 0.00037 -0.00082 0.00112
F3 -0.00142 -0.00016 -0.00043
F4 -0.00161 0.00506 -0.00669
F5 0.00223 0.00260 0.00150
F6 0.00010 -0.00085 -0.00101
F7 -0.00141 0.00049 -0.00163
F8 0.00245 -0.00648 -0.00379
F9 -0.00473 -0.00366 -0.00099
F10 0.00023 -0.00032 -0.00278
F11 0.00019 -0.00006 -0.00050
F12 0.00070 -0.00363 0.00318
F13 0.00039 -0.00089 0.00343
F14 -0.00055 0.00031 0.00044
F15 -0.00076 0.00027 0.00023
F16 -0.00322 -0.00264 -0.00083
F17 -0.00174 -0.02226 0.03405
F18 -0.00001 0.00011 -0.00119
F19 -0.00102 0.00047 -0.00137
F20 0.00802 0.00267 -0.00876
F21 -0.00281 0.00870 -0.00363
F22 0.00028 -0.00021 -0.00239
F23 0.00020 0.00032 -0.00080
F24 -0.00025 -0.00012 0.00145
F25 -0.00036 0.00059 0.00164
F26 0.00005 0.00034 0.00167
F27 -0.00227 0.00015 -0.00050
F28 0.00088 0.00036 0.00127
F29 0.00112 0.00348 0.00209
F30 -0.00087 0.00074 -0.00103
F31 -0.00061 0.00023 -0.00112
F32 0.00114 -0.00035 0.00019
F33 0.00101 0.00057 -0.00148
F34 0.00010 -0.00023 -0.00286
F35 0.00017 -0.00036 -0.00007
F36 -0.00016 0.00088 0.00105
K1 -0.00011 0.00031 0.00026
Zn1 -0.00032 0.00433 -0.00643
Zn2 0.00000 0.00056 0.00234
Zn3 -0.00101 0.00045 -0.00380
Zn4 -0.00032 -0.00004 0.00275
Zn5 0.01050 0.00761 -0.00790
Zn6 0.00015 -0.00024 0.00057
Zn7 -0.00784 0.00557 -0.00786
Zn8 0.00040 0.00127 0.00451
Zn9 -0.00056 -0.00266 -0.00158
Zn10 0.00029 0.00014 0.00097
Zn11 0.00026 -0.00275 -0.00306
Zn12 0.00045 -0.00109 0.00431
Ag1 0.00021 -0.00179 -0.00024
Ag2 -0.00316 0.00131 -0.00195
Ag3 0.00264 -0.00009 0.00170
Ag4 0.00099 0.00070 0.00159
Ag5 0.00002 -0.00149 0.00013
Ag6 -0.00033 0.00066 0.00093
Au1 -0.00083 0.00077 0.00094
Au2 -0.00015 -0.00017 -0.00036
Au3 0.00009 -0.00027 0.00009
Tl1 0.00179 0.00248 0.00005
Tl2 -0.00250 -0.00144 0.00040

F18 moved by 0.01500 0.00000 0.00003
F1 -0.00041 -0.00030 0.00092
F2 0.00084 -0.00157 0.00203
F3 -0.00116 0.00037 0.00062
F4 0.00124 -0.00059 -0.00123
F5 -0.00006 -0.00016 -0.00045
F6 -0.00096 0.00949 0.00029
F7 -0.00308 -0.00263 0.00720
F8 0.00172 -0.00021 -0.00092
F9 0.00018 -0.00049 -0.00150
F10 0.00068 -0.00093 -0.00073
F11 0.00400 -0.00023 0.00068
F12 0.00069 -0.00056 -0.00043
F13 0.00006 0.00062 0.00093
F14 -0.00217 -0.01055 0.00969
F15 0.00314 0.00345 -0.01462
F16 0.00107 -0.00071 0.00024
F17 -0.00065 0.00062 -0.00031
F18 -0.14146 0.01761 0.00520
F19 -0.00103 0.00102 0.00020
F20 0.00228 -0.00033 -0.00027
F21 0.00006 0.00029 -0.00138
F22 0.00084 -0.01187 -0.00779
F23 0.02350 -0.01400 -0.00404
F24 -0.00025 -0.00015 -0.00007
F25 -0.00003 0.00008 0.00032
F26 0.01307 0.00951 0.01425
F27 -0.00438 -0.00211 -0.00348
F28 0.00096 -0.00013 -0.00040
F29 0.00022 0.00030 0.00003
F30 -0.00184 0.00454 0.00008
F31 0.00576 0.00315 0.01625
F32 0.00102 -0.00080 -0.00074
F33 0.00091 0.00022 -0.00250
F34 0.01437 0.00727 -0.00997
F35 0.00053 -0.00204 0.00108
F36 0.00035 0.00017 -0.00044
K1 -0.00023 0.00060 0.00046
Zn1 -0.00033 0.00042 0.00119
Zn2 -0.00203 -0.00121 -0.00045
Zn3 0.00002 0.00010 0.00051
Zn4 0.00362 0.00383 0.00029
Zn5 0.00035 0.00008 0.00061
Zn6 0.04363 0.01739 -0.00766
Zn7 -0.00021 -0.00001 -0.00063
Zn8 0.03155 -0.01032 0.00475
Zn9 0.00005 -0.00079 0.00125
Zn10 0.01324 -0.01308 -0.00393
Zn11 -0.00031 -0.00051 0.00098
Zn12 -0.00893 -0.00464 0.00076
Ag1 -0.00219 -0.00077 0.00067
Ag2 -0.00481 0.00244 -0.00170
Ag3 0.00402 -0.00041 -0.00154
Ag4 -0.00160 0.00144 0.00074
Ag5 0.00056 -0.00084 -0.00153
Ag6 0.00005 -0.00081 0.00066
Au1 0.00244 -0.00074 -0.00060
Au2 0.00033 -0.00021 -0.00048
Au3 0.00345 -0.00163 -0.00167
Tl1 0.00141 0.00354 -0.00061
Tl2 -0.00408 -0.00227 -0.00087

F18 moved by -0.01500 0.00000 -0.00003
F1 0.00008 -0.00013 0.00107
F2 -0.00008 -0.00032 0.00288
F3 -0.00188 -0.00041 0.00086
F4 0.00129 -0.00068 -0.00021
F5 0.00021 -0.00010 -0.00035
F6 0.00122 -0.01075 -0.00021
F7 -0.00133 0.00397 -0.00697
F8 0.00144 -0.00004 -0.00094
F9 -0.00009 -0.00063 -0.00044
F10 0.00020 0.00033 -0.00193
F11 -0.00376 0.00028 0.00049
F12 0.00049 -0.00048 -0.00037
F13 -0.00009 0.00059 0.00108
F14 0.00108 0.01171 -0.00580
F15 -0.00418 -0.00267 0.01800
F16 0.00138 -0.00107 0.00008
F17 -0.00054 0.00048 -0.00018
F18 0.14095 -0.02194 -0.00373
F19 -0.00232 0.00095 0.00024
F20 0.00188 0.00002 -0.00111
F21 0.00017 0.00054 -0.00111
F22 -0.00042 0.01150 0.00548
F23 -0.02264 0.01404 0.00458
F24 -0.00042 -0.00010 0.00002
F25 -0.00027 0.00009 -0.00019
F26 -0.01355 -0.00907 -0.00742
F27 0.00052 0.00174 0.00629
F28 0.00163 -0.00019 0.00009
F29 0.00030 0.00015 -0.00010
F30 0.00016 -0.00302 0.00014
F31 -0.00788 -0.00231 -0.01558
F32 0.00071 -0.00097 -0.00085
F33 0.00079 0.00018 -0.00262
F34 -0.01411 -0.00817 0.00809
F35 -0.00039 0.00140 0.00080
F36 0.00026 0.00025 -0.00034
K1 0.00002 -0.00079 -0.00024
Zn1 -0.00034 0.00034 0.00049
Zn2 0.00232 0.00206 -0.00029
Zn3 0.00008 0.00014 0.00037
Zn4 -0.00465 -0.00432 0.00055
Zn5 0.00049 0.00014 0.00092
Zn6 -0.03852 -0.01551 0.00262
Zn7 -0.00047 -0.00014 -0.00111
Zn8 -0.03512 0.01557 -0.00167
Zn9 -0.00007 -0.00080 0.00121
Zn10 -0.01241 0.01305 -0.00067
Zn11 -0.00018 -0.00038 0.00103
Zn12 0.00955 0.00293 0.00250
Ag1 0.00193 -0.00147 -0.00182
Ag2 -0.00066 0.00090 -0.00453
Ag3 -0.00068 -0.00031 -0.00103
Ag4 0.00229 0.00078 0.00107
Ag5 -0.00044 0.00048 -0.00050
Ag6 -0.00178 0.00091 0.00006
Au1 -0.00257 0.00094 0.00086
Au2 0.00037 0.00008 -0.00025
Au3 -0.00314 0.00123 0.00190
Tl1 0.00220 0.00169 -0.00058
Tl2 0.00101 -0.00267 -0.00064

F18 moved by -0.00599 0.01375 0.00005
F1 -0.00027 -0.00008 0.00035
F2 0.00062 0.00136 0.00282
F3 -0.00111 0.00128 0.00073
F4 0.00153 -0.00090 -0.00071
F5 0.00008 -0.00031 -0.00043
F6 0.00415 0.00601 0.00019
F7 -0.00462 0.00684 -0.01763
F8 0.00118 0.00043 -0.00147
F9 -0.00008 -0.00080 -0.00126
F10 0.00055 0.00193 -0.00163
F11 -0.00167 -0.00003 0.00021
F12 0.00058 -0.00061 -0.00061
F13 -0.00007 0.00088 0.00130
F14 -0.00278 0.01449 -0.00876
F15 0.00095 -0.00242 0.00068
F16 0.00130 -0.00078 0.00000
F17 -0.00050 0.00051 -0.00037
F18 0.07511 -0.10659 -0.00246
F19 -0.00217 0.00211 0.00043
F20 0.00233 -0.00048 -0.00065
F21 0.00004 0.00055 -0.00058
F22 -0.00375 0.01333 0.00731
F23 -0.02148 0.00212 0.00385
F24 -0.00042 0.00001 0.00006
F25 0.00001 -0.00026 0.00031
F26 -0.00516 -0.00750 -0.00089
F27 -0.00292 0.00469 0.01996
F28 0.00147 -0.00012 0.00053
F29 0.00034 0.00041 0.00016
F30 0.00875 0.00996 -0.00017
F31 -0.00128 -0.00183 -0.00099
F32 0.00068 -0.00072 -0.00064
F33 0.00092 0.00046 -0.00250
F34 -0.00610 -0.00751 0.00287
F35 -0.00177 0.00340 0.00103
F36 0.00023 0.00024 -0.00019
K1 0.00038 -0.00181 -0.00013
Zn1 -0.00037 0.00049 0.00125
Zn2 -0.00097 -0.00565 -0.00030
Zn3 0.00013 0.00044 0.00068
Zn4 -0.00064 -0.01019 0.00076
Zn5 0.00040 0.00008 0.00082
Zn6 -0.00358 0.00875 -0.00202
Zn7 -0.00033 -0.00012 -0.00085
Zn8 -0.02630 0.02037 -0.00099
Zn9 0.00005 -0.00089 0.00061
Zn10 -0.01290 0.04446 0.00231
Zn11 -0.00035 -0.00070 0.00055
Zn12 0.00228 0.00088 0.00214
Ag1 0.00092 -0.00076 -0.00211
Ag2 -0.00111 0.00206 -0.00469
Ag3 0.00065 0.00199 -0.00111
Ag4 0.00198 0.00189 0.00153
Ag5 -0.00125 -0.00048 -0.00187
Ag6 -0.00161 -0.00061 0.00134
Au1 -0.00376 0.00174 0.00264
Au2 0.00047 -0.00041 -0.00044
Au3 -0.00108 0.00062 -0.00009
Tl1 0.00310 0.00010 -0.00136
Tl2 -0.00074 -0.00228 0.00044

F18 moved by 0.00599 -0.01375 -0.00005
F1 -0.00005 -0.00034 0.00166
F2 0.00015 -0.00322 0.00209
F3 -0.00194 -0.00135 0.00074
F4 0.00098 -0.00037 -0.00073
F5 0.00008 0.00006 -0.00038
F6 -0.00378 -0.00740 -0.00012
F7 0.00037 -0.00567 0.01841
F8 0.00197 -0.00069 -0.00040
F9 0.00018 -0.00031 -0.00067
F10 0.00034 -0.00251 -0.00103
F11 0.00196 0.00009 0.00096
F12 0.00060 -0.00042 -0.00019
F13 0.00004 0.00032 0.00071
F14 0.00156 -0.01316 0.01248
F15 -0.00205 0.00312 0.00313
F16 0.00115 -0.00100 0.00031
F17 -0.00069 0.00060 -0.00012
F18 -0.07394 0.11159 0.00373
F19 -0.00119 -0.00016 0.00003
F20 0.00183 0.00017 -0.00072
F21 0.00019 0.00029 -0.00192
F22 0.00401 -0.01356 -0.00951
F23 0.02233 -0.00153 -0.00326
F24 -0.00024 -0.00026 -0.00011
F25 -0.00030 0.00043 -0.00020
F26 0.00499 0.00814 0.00803
F27 -0.00089 -0.00517 -0.01768
F28 0.00112 -0.00021 -0.00084
F29 0.00018 0.00005 -0.00022
F30 -0.01076 -0.00863 0.00040
F31 -0.00104 0.00258 0.00116
F32 0.00106 -0.00105 -0.00094
F33 0.00078 -0.00007 -0.00263
F34 0.00671 0.00677 -0.00501
F35 0.00189 -0.00397 0.00084
F36 0.00038 0.00018 -0.00059
K1 -0.00059 0.00163 0.00033
Zn1 -0.00031 0.00027 0.00043
Zn2 0.00127 0.00660 -0.00043
Zn3 -0.00004 -0.00021 0.00021
Zn4 -0.00043 0.00964 0.00008
Zn5 0.00044 0.00013 0.00070
Zn6 0.00376 -0.00953 -0.00225
Zn7 -0.00035 -0.00003 -0.00090
Zn8 0.02405 -0.01649 0.00425
Zn9 -0.00007 -0.00069 0.00185
Zn10 0.01559 -0.05019 -0.00768
Zn11 -0.00014 -0.00018 0.00147
Zn12 -0.00162 -0.00274 0.00112
Ag1 -0.00116 -0.00145 0.00099
Ag2 -0.00439 0.00126 -0.00157
Ag3 0.00269 -0.00273 -0.00146
Ag4 -0.00133 0.00029 0.00030
Ag5 0.00140 0.00012 -0.00015
Ag6 -0.00013 0.00073 -0.00061
Au1 0.00371 -0.00158 -0.00242
Au2 0.00023 0.00028 -0.00030
Au3 0.00130 -0.00098 0.00036
Tl1 0.00048 0.00515 0.00019
Tl2 -0.00231 -0.00263 -0.00198

F18 moved by -0.00059 -0.00371 0.01452
F1 0.00014 -0.00046 0.00277
F2 0.00020 -0.00122 0.00150
F3 -0.00185 -0.00040 -0.00014
F4 0.00045 -0.00045 0.00109
F5 0.00004 -0.00015 0.00073
F6 -0.00081 -0.00434 -0.00201
F7 0.00118 -0.00557 0.00653
F8 0.00167 -0.00054 0.00091
F9 -0.00012 -0.00063 0.00096
F10 0.00054 -0.00085 -0.00284
F11 0.00007 -0.00007 -0.00074
F12 0.00055 -0.00057 0.00081
F13 -0.00003 0.00066 0.00212
F14 0.00198 -0.00741 0.00436
F15 -0.00740 -0.00224 0.01197
F16 0.00066 -0.00071 0.00139
F17 -0.00065 0.00040 0.00100
F18 0.00479 0.02511 -0.03769
F19 -0.00118 0.00055 -0.00126
F20 0.00231 0.00003 0.00073
F21 0.00007 0.00065 0.00030
F22 -0.00013 0.00110 -0.00380
F23 -0.00014 0.00320 -0.00308
F24 -0.00037 -0.00003 0.00086
F25 -0.00002 0.00010 0.00152
F26 0.00469 0.00346 0.00407
F27 -0.00316 0.00533 0.00459
F28 0.00056 0.00031 0.00146
F29 0.00031 0.00042 0.00103
F30 -0.00321 -0.00208 -0.00180
F31 0.00282 0.00193 0.00009
F32 0.00075 -0.00088 0.00032
F33 0.00087 0.00008 -0.00122
F34 -0.00314 -0.00086 -0.00227
F35 0.00061 -0.00103 -0.00044
F36 0.00020 0.00023 0.00070
K1 -0.00032 0.00041 -0.00003
Zn1 -0.00020 0.00047 -0.00248
Zn2 0.00081 0.00233 0.00236
Zn3 -0.00007 0.00033 -0.00223
Zn4 -0.00110 0.00214 0.00431
Zn5 0.00046 0.00004 -0.00185
Zn6 -0.01167 -0.00870 0.00692
Zn7 -0.00027 0.00008 -0.00351
Zn8 0.00793 -0.00419 0.00897
Zn9 0.00016 -0.00093 -0.00142
Zn10 0.00046 -0.00338 0.00472
Zn11 -0.00048 -0.00066 -0.00132
Zn12 0.00153 -0.00136 0.00576
Ag1 -0.00022 -0.00158 -0.00071
Ag2 -0.00190 0.00074 -0.00371
Ag3 0.00066 -0.00059 -0.00452
Ag4 -0.00041 0.00128 0.00027
Ag5 -0.00039 -0.00072 -0.00154
Ag6 -0.00073 0.00136 -0.00073
Au1 0.00072 -0.00077 -0.00049
Au2 0.00036 0.00001 -0.00028
Au3 0.00040 0.00017 0.00061
Tl1 0.00191 0.00260 -0.00145
Tl2 -0.00090 -0.00214 -0.00219

F18 moved by 0.00059 0.00371 -0.01452
F1 -0.00046 0.00004 -0.00076
F2 0.00056 -0.00063 0.00343
F3 -0.00119 0.00036 0.00163
F4 0.00205 -0.00082 -0.00251
F5 0.00012 -0.00010 -0.00153
F6 0.00109 0.00294 0.00209
F7 -0.00539 0.00669 -0.00614
F8 0.00149 0.00029 -0.00277
F9 0.00022 -0.00049 -0.00289
F10 0.00034 0.00027 0.00015
F11 0.00019 0.00015 0.00191
F12 0.00062 -0.00047 -0.00161
F13 0.00000 0.00054 -0.00011
F14 -0.00322 0.00859 -0.00039
F15 0.00658 0.00306 -0.00852
F16 0.00178 -0.00106 -0.00107
F17 -0.00054 0.00071 -0.00148
F18 -0.00534 -0.02537 0.03736
F19 -0.00215 0.00140 0.00169
F20 0.00184 -0.00034 -0.00209
F21 0.00016 0.00018 -0.00279
F22 0.00052 -0.00170 0.00134
F23 0.00036 -0.00264 0.00378
F24 -0.00029 -0.00022 -0.00090
F25 -0.00027 0.00006 -0.00140
F26 -0.00494 -0.00282 0.00312
F27 -0.00062 -0.00589 -0.00193
F28 0.00202 -0.00063 -0.00176
F29 0.00021 0.00004 -0.00109
F30 0.00143 0.00360 0.00201
F31 -0.00497 -0.00114 0.00018
F32 0.00098 -0.00089 -0.00189
F33 0.00082 0.00032 -0.00389
F34 0.00371 0.00017 0.00007
F35 -0.00045 0.00036 0.00231
F36 0.00041 0.00019 -0.00148
K1 0.00010 -0.00058 0.00026
Zn1 -0.00047 0.00028 0.00415
Zn2 -0.00051 -0.00145 -0.00310
Zn3 0.00016 -0.00010 0.00311
Zn4 0.00007 -0.00263 -0.00349
Zn5 0.00039 0.00019 0.00336
Zn6 0.01207 0.00805 -0.01095
Zn7 -0.00042 -0.00022 0.00176
Zn8 -0.00679 0.00695 -0.00513
Zn9 -0.00017 -0.00066 0.00387
Zn10 0.00031 0.00420 -0.00927
Zn11 -0.00002 -0.00022 0.00333
Zn12 -0.00084 -0.00049 -0.00248
Ag1 -0.00005 -0.00064 -0.00039
Ag2 -0.00360 0.00259 -0.00256
Ag3 0.00270 -0.00013 0.00198
Ag4 0.00106 0.00091 0.00157
Ag5 0.00052 0.00036 -0.00049
Ag6 -0.00100 -0.00127 0.00145
Au1 -0.00086 0.00093 0.00079
Au2 0.00033 -0.00014 -0.00044
Au3 -0.00014 -0.00052 -0.00031
Tl1 0.00168 0.00264 0.00025
Tl2 -0.00217 -0.00278 0.00066

F19 moved by 0.01500 0.00000 0.00003
F1 -0.00061 0.00069 0.00127
F2 0.00085 -0.00084 0.00259
F3 -0.00214 0.00003 0.00002
F4 0.00413 -0.00205 -0.00283
F5 -0.00006 -0.00013 -0.00096
F6 0.00621 0.00186 0.00502
F7 -0.00539 0.00405 0.00337
F8 0.00165 -0.00020 -0.00140
F9 -0.00003 -0.00054 -0.00124
F10 0.00380 -0.00051 0.00083
F11 -0.00193 -0.00280 -0.00227
F12 0.00092 -0.00070 -0.00086
F13 -0.00285 0.00250 0.00201
F14 0.00008 0.00039 0.00097
F15 -0.00070 0.00044 0.00181
F16 -0.01010 0.00200 0.00255
F17 -0.00087 0.00056 -0.00092
F18 0.00056 -0.00032 0.00050
F19 -0.12129 0.03882 0.04178
F20 0.00216 -0.00022 -0.00114
F21 0.00003 0.00049 -0.00143
F22 0.00921 -0.00375 -0.00499
F23 0.00025 0.00038 0.00060
F24 0.00003 -0.00021 -0.00007
F25 -0.00090 -0.00039 0.00042
F26 -0.00006 -0.00004 0.00339
F27 -0.00207 0.00006 0.00095
F28 0.00604 -0.00155 -0.00163
F29 0.00029 0.00051 -0.00087
F30 -0.00208 -0.00115 0.00201
F31 -0.00540 0.00292 0.00222
F32 0.00101 -0.00088 -0.00121
F33 0.00075 0.00022 -0.00290
F34 0.00047 -0.00232 -0.00108
F35 0.00406 0.00407 -0.00524
F36 0.00058 -0.00001 -0.00074
K1 0.00870 0.00257 0.00396
Zn1 -0.00053 0.00062 0.00219
Zn2 0.00880 -0.00269 0.01797
Zn3 0.00032 -0.00002 0.00085
Zn4 -0.00616 -0.00091 0.00165
Zn5 -0.00008 0.00014 0.00184
Zn6 0.00193 -0.00106 -0.00356
Zn7 0.00017 -0.00054 -0.00091
Zn8 -0.00081 0.00459 0.00359
Zn9 -0.00047 -0.00057 0.00211
Zn10 0.00151 -0.00273 -0.00261
Zn11 0.00047 -0.00053 0.00105
Zn12 -0.00005 -0.00004 0.00086
Ag1 -0.00017 0.00114 -0.00242
Ag2 -0.00283 0.00166 -0.00293
Ag3 0.00169 -0.00038 -0.00099
Ag4 0.00012 0.00130 0.00073
Ag5 0.00017 -0.00025 -0.00078
Ag6 -0.00085 0.00007 0.00054
Au1 0.00035 -0.00218 -0.00097
Au2 0.09961 -0.04431 -0.06260
Au3 0.00150 0.00244 -0.00058
Tl1 0.00157 0.00261 0.00042
Tl2 -0.00157 -0.00228 0.00004

F19 moved by -0.01500 0.00000 -0.00003
F1 0.00027 -0.00109 0.00075
F2 -0.00008 -0.00102 0.00234
F3 -0.00090 -0.00008 0.00147
F4 -0.00161 0.00079 0.00138
F5 0.00022 -0.00013 0.00016
F6 -0.00595 -0.00324 -0.00507
F7 0.00103 -0.00270 -0.00306
F8 0.00151 -0.00005 -0.00045
F9 0.00012 -0.00057 -0.00068
F10 -0.00291 -0.00005 -0.00356
F11 0.00212 0.00303 0.00351
F12 0.00026 -0.00031 0.00008
F13 0.00281 -0.00131 0.00004
F14 -0.00123 0.00067 0.00300
F15 -0.00033 0.00030 0.00180
F16 0.01252 -0.00354 -0.00182
F17 -0.00030 0.00055 0.00044
F18 -0.00074 0.00019 -0.00041
F19 0.12148 -0.04009 -0.04643
F20 0.00200 -0.00010 -0.00021
F21 0.00020 0.00034 -0.00105
F22 -0.00860 0.00309 0.00247
F23 0.00010 0.00013 0.00008
F24 -0.00071 -0.00006 0.00004
F25 0.00061 0.00056 -0.00031
F26 -0.00017 0.00068 0.00376
F27 -0.00175 -0.00050 0.00169
F28 -0.00343 0.00120 0.00132
F29 0.00023 -0.00007 0.00081
F30 0.00032 0.00254 -0.00176
F31 0.00317 -0.00216 -0.00190
F32 0.00073 -0.00089 -0.00036
F33 0.00095 0.00018 -0.00221
F34 0.00014 0.00159 -0.00109
F35 -0.00398 -0.00473 0.00702
F36 0.00003 0.00042 -0.00003
K1 -0.00819 -0.00247 -0.00328
Zn1 -0.00016 0.00013 -0.00052
Zn2 -0.00822 0.00358 -0.01856
Zn3 -0.00023 0.00024 0.00003
Zn4 0.00509 0.00041 -0.00077
Zn5 0.00090 0.00009 -0.00040
Zn6 -0.00160 0.00041 -0.00076
Zn7 -0.00084 0.00039 -0.00086
Zn8 0.00174 -0.00166 0.00007
Zn9 0.00045 -0.00100 0.00033
Zn10 -0.00060 0.00316 -0.00193
Zn11 -0.00097 -0.00034 0.00095
Zn12 0.00068 -0.00178 0.00242
Ag1 -0.00008 -0.00337 0.00134
Ag2 -0.00267 0.00168 -0.00334
Ag3 0.00167 -0.00035 -0.00157
Ag4 0.00056 0.00085 0.00113
Ag5 -0.00004 -0.00011 -0.00126
Ag6 -0.00089 0.00003 0.00017
Au1 -0.00045 0.00233 0.00122
Au2 -0.10358 0.04704 0.06619
Au3 -0.00127 -0.00281 0.00085
Tl1 0.00203 0.00264 -0.00163
Tl2 -0.00149 -0.00265 -0.00160

F19 moved by -0.00599 0.01375 0.00005
F1 0.00029 -0.00044 0.00135
F2 0.00009 -0.00126 0.00205
F3 -0.00127 -0.00070 0.00127
F4 -0.00170 0.00099 0.00136
F5 0.00030 0.00005 0.00004
F6 0.00000 -0.00308 -0.00063
F7 0.00132 0.00105 -0.00189
F8 0.00153 -0.00013 -0.00052
F9 0.00016 -0.00049 -0.00058
F10 -0.00191 -0.00006 -0.00345
F11 -0.00002 0.00527 0.00780
F12 0.00023 -0.00021 0.00000
F13 0.00235 -0.00265 -0.00033
F14 -0.00100 0.00032 0.00312
F15 -0.00024 0.00054 0.00235
F16 0.00807 -0.01102 -0.00132
F17 -0.00032 0.00059 0.00053
F18 -0.00032 0.00118 -0.00025
F19 0.08500 -0.06527 -0.04309
F20 0.00197 -0.00003 -0.00030
F21 0.00017 0.00035 -0.00124
F22 -0.00813 0.00054 0.00283
F23 0.00042 0.00115 0.00021
F24 -0.00072 -0.00026 0.00020
F25 0.00104 0.00105 -0.00141
F26 -0.00029 0.00135 0.00383
F27 -0.00169 -0.00012 0.00100
F28 -0.00327 0.00076 0.00077
F29 0.00030 -0.00021 0.00050
F30 -0.00301 0.00700 -0.00458
F31 0.00750 0.00392 -0.00194
F32 0.00081 -0.00091 -0.00054
F33 0.00092 0.00011 -0.00255
F34 -0.00038 0.00301 -0.00012
F35 0.00132 -0.00278 0.00085
F36 0.00000 0.00041 -0.00033
K1 0.00064 0.00148 0.00076
Zn1 -0.00007 -0.00009 -0.00041
Zn2 -0.00515 0.00751 -0.01654
Zn3 -0.00048 -0.00038 0.00024
Zn4 0.00148 0.00267 -0.00045
Zn5 0.00074 0.00014 -0.00054
Zn6 -0.00275 -0.00207 -0.00349
Zn7 -0.00059 0.00057 -0.00114
Zn8 0.00288 -0.00186 -0.00030
Zn9 0.00034 -0.00078 0.00088
Zn10 -0.00142 -0.00074 -0.00016
Zn11 -0.00086 0.00006 0.00165
Zn12 0.00188 -0.00314 0.00225
Ag1 -0.00108 0.00079 -0.00010
Ag2 -0.00272 0.00150 -0.00328
Ag3 0.00165 -0.00051 -0.00154
Ag4 0.00033 -0.00074 0.00123
Ag5 0.00006 -0.00012 -0.00096
Ag6 -0.00090 0.00019 0.00010
Au1 0.00111 0.00223 0.00024
Au2 -0.08312 0.05403 0.05737
Au3 -0.00196 -0.00091 0.00191
Tl1 0.00185 0.00282 -0.00083
Tl2 -0.00137 -0.00262 -0.00190

F19 moved by 0.00599 -0.01375 -0.00005
F1 -0.00062 0.00002 0.00065
F2 0.00067 -0.00061 0.00288
F3 -0.00177 0.00065 0.00022
F4 0.00423 -0.00225 -0.00283
F5 -0.00014 -0.00031 -0.00084
F6 0.00043 0.00178 0.00075
F7 -0.00567 0.00029 0.00222
F8 0.00163 -0.00012 -0.00134
F9 -0.00007 -0.00062 -0.00135
F10 0.00277 -0.00054 0.00075
F11 0.00025 -0.00514 -0.00679
F12 0.00095 -0.00082 -0.00078
F13 -0.00238 0.00392 0.00239
F14 -0.00015 0.00074 0.00086
F15 -0.00080 0.00020 0.00127
F16 -0.00590 0.00914 0.00200
F17 -0.00086 0.00052 -0.00101
F18 0.00013 -0.00132 0.00034
F19 -0.08466 0.06675 0.03987
F20 0.00219 -0.00029 -0.00106
F21 0.00006 0.00048 -0.00124
F22 0.00872 -0.00106 -0.00536
F23 -0.00008 -0.00066 0.00046
F24 0.00004 0.00000 -0.00023
F25 -0.00136 -0.00091 0.00158
F26 0.00006 -0.00071 0.00331
F27 -0.00212 -0.00032 0.00164
F28 0.00590 -0.00109 -0.00107
F29 0.00022 0.00067 -0.00057
F30 0.00118 -0.00546 0.00468
F31 -0.00991 -0.00328 0.00223
F32 0.00092 -0.00086 -0.00103
F33 0.00077 0.00029 -0.00255
F34 0.00100 -0.00380 -0.00209
F35 -0.00131 0.00204 0.00112
F36 0.00061 0.00000 -0.00044
K1 -0.00090 -0.00171 -0.00056
Zn1 -0.00061 0.00084 0.00209
Zn2 0.00553 -0.00690 0.01590
Zn3 0.00058 0.00063 0.00063
Zn4 -0.00252 -0.00319 0.00130
Zn5 0.00009 0.00009 0.00201
Zn6 0.00313 0.00142 -0.00078
Zn7 -0.00009 -0.00072 -0.00061
Zn8 -0.00200 0.00477 0.00398
Zn9 -0.00036 -0.00080 0.00155
Zn10 0.00229 0.00123 -0.00440
Zn11 0.00037 -0.00094 0.00033
Zn12 -0.00121 0.00135 0.00103
Ag1 0.00104 -0.00352 -0.00069
Ag2 -0.00277 0.00183 -0.00299
Ag3 0.00171 -0.00022 -0.00101
Ag4 0.00035 0.00295 0.00062
Ag5 0.00007 -0.00023 -0.00108
Ag6 -0.00084 -0.00009 0.00062
Au1 -0.00123 -0.00204 0.00002
Au2 0.08006 -0.05276 -0.05493
Au3 0.00226 0.00055 -0.00167
Tl1 0.00175 0.00243 -0.00039
Tl2 -0.00169 -0.00231 0.00036

F19 moved by -0.00059 -0.00371 0.01452
F1 -0.00004 0.00015 0.00196
F2 0.00031 -0.00176 0.00334
F3 -0.00139 -0.00005 0.00259
F4 -0.00071 0.00037 0.00123
F5 0.00012 -0.00029 0.00077
F6 0.01488 0.00505 0.00227
F7 0.00011 -0.00174 -0.00558
F8 0.00146 0.00002 0.00090
F9 0.00026 -0.00028 0.00090
F10 -0.00080 -0.00071 -0.00545
F11 -0.00336 0.01567 0.00805
F12 0.00041 -0.00058 0.00108
F13 0.00154 0.00076 0.00818
F14 -0.00057 0.00136 0.00305
F15 -0.00023 0.00093 0.00329
F16 0.00341 0.00049 -0.01038
F17 -0.00083 0.00121 0.00140
F18 -0.00014 -0.00015 -0.00136
F19 0.03783 -0.01262 -0.12842
F20 0.00188 0.00007 0.00123
F21 0.00000 0.00022 0.00148
F22 -0.00111 0.00256 -0.00586
F23 0.00003 0.00006 -0.00057
F24 0.00013 0.00012 0.00116
F25 -0.00097 -0.00086 0.00192
F26 -0.00013 0.00029 0.00417
F27 -0.00207 -0.00091 0.00303
F28 0.00049 0.00021 0.00214
F29 -0.00028 -0.00006 0.00177
F30 0.00519 -0.01492 0.00248
F31 -0.00065 -0.00151 -0.00593
F32 0.00070 -0.00105 0.00125
F33 0.00088 0.00004 -0.00033
F34 0.00068 -0.00103 -0.00502
F35 -0.01489 -0.00863 0.00928
F36 0.00045 -0.00015 0.00146
K1 0.00498 0.00122 0.00529
Zn1 -0.00022 0.00032 -0.00244
Zn2 0.00548 -0.00557 0.04621
Zn3 -0.00002 0.00038 -0.00248
Zn4 0.00086 -0.00021 0.00287
Zn5 0.00118 -0.00051 -0.00294
Zn6 -0.00237 -0.00565 0.00096
Zn7 -0.00106 -0.00160 -0.00473
Zn8 0.00337 -0.00117 0.00481
Zn9 -0.00001 -0.00047 -0.00253
Zn10 0.00264 0.00675 -0.00010
Zn11 0.00033 0.00103 -0.00336
Zn12 -0.00275 0.00104 0.00436
Ag1 0.00233 -0.00594 0.00459
Ag2 -0.00253 0.00165 -0.00436
Ag3 0.00151 -0.00035 -0.00270
Ag4 0.00061 0.00157 0.00233
Ag5 -0.00023 0.00044 -0.00294
Ag6 -0.00141 -0.00010 -0.00153
Au1 -0.00094 0.00207 0.00197
Au2 -0.05410 0.02496 0.06143
Au3 -0.00196 -0.00163 0.00182
Tl1 0.00264 0.00270 -0.00403
Tl2 -0.00091 -0.00322 -0.00400

F19 moved by 0.00059 0.00371 -0.01452
F1 -0.00029 -0.00057 0.00002
F2 0.00045 -0.00009 0.00157
F3 -0.00163 -0.00001 -0.00099
F4 0.00325 -0.00164 -0.00271
F5 0.00004 0.00004 -0.00159
F6 -0.01486 -0.00654 -0.00220
F7 -0.00448 0.00307 0.00597
F8 0.00170 -0.00027 -0.00278
F9 -0.00016 -0.00083 -0.00285
F10 0.00170 0.00013 0.00285
F11 0.00369 -0.01592 -0.00700
F12 0.00077 -0.00045 -0.00188
F13 -0.00156 0.00047 -0.00604
F14 -0.00059 -0.00032 0.00093
F15 -0.00081 -0.00020 0.00030
F16 -0.00139 -0.00197 0.01070
F17 -0.00036 -0.00010 -0.00189
F18 -0.00004 0.00003 0.00147
F19 -0.03800 0.01272 0.13394
F20 0.00227 -0.00039 -0.00262
F21 0.00023 0.00061 -0.00398
F22 0.00147 -0.00311 0.00353
F23 0.00032 0.00045 0.00126
F24 -0.00079 -0.00038 -0.00122
F25 0.00067 0.00103 -0.00181
F26 -0.00010 0.00035 0.00296
F27 -0.00174 0.00048 -0.00041
F28 0.00213 -0.00055 -0.00248
F29 0.00081 0.00051 -0.00184
F30 -0.00714 0.01680 -0.00234
F31 -0.00163 0.00231 0.00630
F32 0.00103 -0.00072 -0.00285
F33 0.00082 0.00036 -0.00481
F34 -0.00008 0.00031 0.00292
F35 0.01545 0.00817 -0.00761
F36 0.00017 0.00056 -0.00225
K1 -0.00509 -0.00135 -0.00508
Zn1 -0.00046 0.00043 0.00416
Zn2 -0.00629 0.00706 -0.05327
Zn3 0.00012 -0.00015 0.00340
Zn4 -0.00191 -0.00027 -0.00209
Zn5 -0.00033 0.00073 0.00446
Zn6 0.00275 0.00508 -0.00532
Zn7 0.00038 0.00144 0.00302
Zn8 -0.00251 0.00408 -0.00123
Zn9 -0.00001 -0.00111 0.00503
Zn10 -0.00180 -0.00641 -0.00449
Zn11 -0.00082 -0.00191 0.00540
Zn12 0.00348 -0.00289 -0.00114
Ag1 -0.00244 0.00339 -0.00557
Ag2 -0.00297 0.00169 -0.00189
Ag3 0.00185 -0.00039 0.00016
Ag4 0.00006 0.00061 -0.00048
Ag5 0.00037 -0.00080 0.00093
Ag6 -0.00032 0.00020 0.00227
Au1 0.00083 -0.00192 -0.00173
Au2 0.05280 -0.02400 -0.06089
Au3 0.00224 0.00127 -0.00158
Tl1 0.00094 0.00255 0.00287
Tl2 -0.00216 -0.00170 0.00250

F20 moved by 0.01500 0.00000 0.00003
F1 0.00039 -0.00050 0.00112
F2 -0.00029 -0.00043 0.00181
F3 -0.00018 -0.00217 -0.00101
F4 0.00107 -0.00048 -0.00091
F5 0.00051 0.00049 -0.00039
F6 0.00039 -0.00066 -0.00017
F7 -0.00210 0.00064 0.00019
F8 -0.00055 0.00718 -0.00274
F9 0.00260 -0.00048 -0.00129
F10 0.00040 -0.00035 -0.00148
F11 0.00013 0.00029 -0.00072
F12 -0.00087 -0.00432 0.00169
F13 0.00079 0.00063 0.00043
F14 -0.00155 0.00144 0.00243
F15 0.00112 -0.00042 0.00092
F16 0.00060 -0.00091 0.00033
F17 0.00285 0.00382 -0.00552
F18 0.00011 0.00030 0.00039
F19 -0.00160 0.00089 0.00001
F20 -0.03540 0.00669 -0.01484
F21 0.00578 -0.00277 -0.00445
F22 0.00013 -0.00024 -0.00118
F23 0.00084 0.00054 0.00007
F24 0.00862 0.00403 0.00854
F25 -0.00012 -0.00020 0.00013
F26 -0.00368 0.00029 0.00472
F27 0.00309 -0.00352 0.00518
F28 0.00107 0.00016 0.00034
F29 -0.00218 -0.00164 -0.00182
F30 -0.00114 0.00024 0.00027
F31 -0.00103 0.00039 -0.00002
F32 -0.00235 0.00630 -0.00070
F33 0.00125 -0.00165 -0.00203
F34 0.00021 -0.00024 -0.00096
F35 0.00009 -0.00090 0.00092
F36 0.00081 0.00062 -0.00042
K1 -0.00023 -0.00004 -0.00015
Zn1 0.00150 -0.00191 0.00234
Zn2 0.00012 0.00126 0.00075
Zn3 -0.00105 0.00070 0.00004
Zn4 -0.00076 -0.00050 0.00055
Zn5 0.00753 -0.00030 0.00587
Zn6 -0.00076 -0.00074 -0.00151
Zn7 -0.00677 0.00071 0.00051
Zn8 0.00144 0.00070 0.00141
Zn9 0.00122 -0.00388 -0.00069
Zn10 -0.00023 0.00055 -0.00388
Zn11 -0.00066 0.00178 0.00256
Zn12 0.00115 -0.00065 0.00180
Ag1 -0.00015 -0.00114 -0.00048
Ag2 0.00128 0.00303 -0.00304
Ag3 0.01295 0.00388 0.00355
Ag4 0.00037 0.00113 0.00086
Ag5 0.00385 -0.00982 0.00427
Ag6 -0.00226 -0.00099 -0.00018
Au1 -0.00009 0.00006 0.00023
Au2 0.00047 -0.00010 -0.00024
Au3 0.00026 -0.00023 0.00009
Tl1 0.00069 0.00265 -0.00086
Tl2 0.00033 -0.00924 -0.00267

F20 moved by -0.01500 0.00000 -0.00003
F1 -0.00071 0.00008 0.00087
F2 0.00107 -0.00144 0.00312
F3 -0.00287 0.00211 0.00248
F4 0.00144 -0.00079 -0.00052
F5 -0.00035 -0.00074 -0.00042
F6 -0.00010 -0.00069 0.00025
F7 -0.00225 0.00068 0.00015
F8 0.00368 -0.00732 0.00080
F9 -0.00249 -0.00059 -0.00069
F10 0.00048 -0.00024 -0.00118
F11 0.00013 -0.00020 0.00189
F12 0.00212 0.00314 -0.00247
F13 -0.00083 0.00057 0.00158
F14 0.00040 -0.00037 0.00157
F15 -0.00221 0.00119 0.00268
F16 0.00184 -0.00087 -0.00001
F17 -0.00413 -0.00272 0.00496
F18 -0.00030 -0.00042 -0.00029
F19 -0.00175 0.00107 0.00044
F20 0.03908 -0.00701 0.01226
F21 -0.00546 0.00350 0.00187
F22 0.00025 -0.00031 -0.00122
F23 -0.00050 -0.00003 0.00061
F24 -0.00929 -0.00434 -0.00883
F25 -0.00018 0.00037 0.00000
F26 0.00345 0.00034 0.00241
F27 -0.00686 0.00302 -0.00251
F28 0.00151 -0.00048 -0.00065
F29 0.00264 0.00225 0.00183
F30 -0.00068 0.00124 -0.00004
F31 -0.00122 0.00037 0.00036
F32 0.00418 -0.00814 -0.00093
F33 0.00044 0.00205 -0.00310
F34 0.00039 -0.00048 -0.00118
F35 0.00007 0.00022 0.00097
F36 -0.00020 -0.00021 -0.00037
K1 0.00002 -0.00014 0.00037
Zn1 -0.00213 0.00270 -0.00063
Zn2 0.00018 -0.00038 -0.00149
Zn3 0.00109 -0.00047 0.00087
Zn4 -0.00027 0.00000 0.00026
Zn5 -0.00660 0.00050 -0.00389
Zn6 0.00112 0.00012 -0.00281
Zn7 0.00610 -0.00087 -0.00218
Zn8 -0.00054 0.00220 0.00219
Zn9 -0.00129 0.00226 0.00315
Zn10 0.00111 -0.00013 -0.00069
Zn11 0.00023 -0.00265 -0.00051
Zn12 -0.00049 -0.00118 0.00144
Ag1 -0.00012 -0.00108 -0.00064
Ag2 -0.00733 0.00014 -0.00287
Ag3 -0.00867 -0.00420 -0.00556
Ag4 0.00029 0.00107 0.00096
Ag5 -0.00378 0.00923 -0.00614
Ag6 0.00051 0.00107 0.00090
Au1 0.00000 0.00012 0.00001
Au2 0.00024 -0.00004 -0.00050
Au3 0.00000 -0.00016 0.00015
Tl1 0.00290 0.00261 -0.00032
Tl2 -0.00337 0.00445 0.00123

F20 moved by -0.00599 0.01375 0.00005
F1 -0.00053 -0.00053 0.00050
F2 0.00170 0.00016 0.00110
F3 -0.00384 0.00445 0.00330
F4 0.00156 -0.00051 -0.00129
F5 0.00008 0.00117 -0.00026
F6 -0.00030 -0.00037 0.00034
F7 -0.00220 0.00065 0.00006
F8 0.00358 0.00184 -0.00051
F9 -0.00134 -0.00143 -0.00157
F10 0.00052 -0.00024 -0.00158
F11 0.00010 -0.00031 0.00313
F12 -0.00199 0.00891 -0.00661
F13 -0.00043 0.00034 0.00184
F14 0.00047 0.00094 0.00283
F15 -0.00371 -0.00127 0.00285
F16 0.00152 -0.00146 0.00001
F17 0.00142 -0.00118 -0.00075
F18 -0.00033 -0.00060 -0.00002
F19 -0.00176 0.00112 0.00057
F20 0.02308 -0.05360 0.01129
F21 -0.00499 0.00033 0.00129
F22 0.00030 -0.00022 -0.00087
F23 0.00004 -0.00046 0.00022
F24 -0.00117 -0.00397 -0.00079
F25 -0.00029 0.00125 0.00001
F26 0.00111 -0.00283 0.00149
F27 -0.00687 0.00035 -0.00140
F28 0.00143 -0.00006 0.00034
F29 -0.00040 0.00469 0.00660
F30 -0.00102 0.00137 -0.00018
F31 -0.00125 0.00035 0.00047
F32 0.01157 0.00755 0.00120
F33 -0.00009 0.00459 -0.00272
F34 0.00036 -0.00060 -0.00134
F35 0.00035 0.00034 0.00084
F36 0.00069 0.00148 -0.00018
K1 -0.00009 0.00002 0.00006
Zn1 -0.00320 -0.00182 0.00231
Zn2 0.00030 -0.00114 -0.00201
Zn3 0.00264 -0.00208 0.00140
Zn4 -0.00068 -0.00132 0.00049
Zn5 -0.00262 0.00672 -0.00820
Zn6 0.00112 0.00064 -0.00345
Zn7 0.00100 0.00250 -0.00176
Zn8 -0.00033 0.00298 0.00147
Zn9 -0.00295 -0.00214 -0.00209
Zn10 0.00084 0.00014 -0.00081
Zn11 0.00191 -0.00342 -0.00085
Zn12 -0.00019 -0.00069 0.00292
Ag1 -0.00018 -0.00124 -0.00079
Ag2 -0.00502 0.00214 -0.00186
Ag3 0.00101 -0.00109 -0.00134
Ag4 0.00037 0.00108 0.00124
Ag5 -0.00840 0.01778 -0.01014
Ag6 0.00031 -0.00243 0.00123
Au1 -0.00019 0.00017 0.00031
Au2 0.00026 0.00001 -0.00048
Au3 0.00030 -0.00033 -0.00023
Tl1 0.00127 -0.00009 0.00038
Tl2 -0.00478 0.01136 0.00197

F20 moved by 0.00599 -0.01375 -0.00005
F1 0.00020 0.00009 0.00151
F2 -0.00096 -0.00202 0.00386
F3 0.00074 -0.00431 -0.00182
F4 0.00096 -0.00077 -0.00014
F5 0.00007 -0.00143 -0.00055
F6 0.00058 -0.00099 -0.00026
F7 -0.00214 0.00068 0.00028
F8 -0.00039 -0.00213 -0.00135
F9 0.00142 0.00028 -0.00038
F10 0.00036 -0.00034 -0.00108
F11 0.00016 0.00039 -0.00193
F12 0.00316 -0.00987 0.00560
F13 0.00041 0.00089 0.00019
F14 -0.00160 0.00010 0.00115
F15 0.00266 0.00198 0.00076
F16 0.00092 -0.00032 0.00033
F17 -0.00274 0.00221 0.00033
F18 0.00014 0.00047 0.00011
F19 -0.00159 0.00084 -0.00010
F20 -0.01911 0.05395 -0.01427
F21 0.00532 0.00055 -0.00385
F22 0.00009 -0.00033 -0.00153
F23 0.00031 0.00096 0.00046
F24 0.00070 0.00379 0.00082
F25 0.00000 -0.00108 0.00010
F26 -0.00135 0.00351 0.00561
F27 0.00310 -0.00074 0.00406
F28 0.00115 -0.00026 -0.00063
F29 0.00088 -0.00415 -0.00678
F30 -0.00079 0.00012 0.00042
F31 -0.00099 0.00041 -0.00012
F32 -0.01007 -0.00945 -0.00287
F33 0.00180 -0.00421 -0.00247
F34 0.00024 -0.00013 -0.00080
F35 -0.00018 -0.00101 0.00104
F36 -0.00008 -0.00106 -0.00062
K1 -0.00012 -0.00020 0.00014
Zn1 0.00251 0.00264 -0.00062
Zn2 0.00000 0.00201 0.00123
Zn3 -0.00254 0.00235 -0.00048
Zn4 -0.00035 0.00083 0.00032
Zn5 0.00354 -0.00667 0.01005
Zn6 -0.00074 -0.00124 -0.00086
Zn7 -0.00168 -0.00266 0.00003
Zn8 0.00120 -0.00006 0.00214
Zn9 0.00294 0.00048 0.00459
Zn10 0.00003 0.00027 -0.00376
Zn11 -0.00241 0.00251 0.00292
Zn12 0.00086 -0.00116 0.00033
Ag1 -0.00009 -0.00098 -0.00033
Ag2 -0.00049 0.00113 -0.00435
Ag3 0.00230 0.00035 -0.00121
Ag4 0.00029 0.00112 0.00058
Ag5 0.00922 -0.01963 0.00916
Ag6 -0.00201 0.00256 -0.00049
Au1 0.00010 0.00002 -0.00007
Au2 0.00045 -0.00016 -0.00027
Au3 -0.00003 -0.00006 0.00048
Tl1 0.00229 0.00531 -0.00156
Tl2 0.00135 -0.01540 -0.00304

F20 moved by -0.00059 -0.00371 0.01452
F1 -0.00005 -0.00122 0.00211
F2 -0.00067 -0.00285 0.00489
F3 -0.00204 0.00155 0.00143
F4 0.00096 -0.00120 0.00106
F5 -0.00003 -0.00061 -0.00142
F6 0.00021 -0.00077 0.00118
F7 -0.00259 0.00082 0.00223
F8 0.00067 -0.00058 -0.00629
F9 0.00008 -0.00138 -0.00503
F10 0.00045 -0.00040 0.00101
F11 -0.00024 0.00049 0.00136
F12 0.00695 -0.02013 0.00319
F13 0.00027 0.00175 0.00184
F14 -0.00047 0.00114 0.00279
F15 -0.00120 0.00146 0.00238
F16 0.00039 -0.00061 0.00241
F17 -0.01590 -0.00708 0.00618
F18 0.00035 0.00024 0.00149
F19 -0.00211 0.00115 0.00212
F20 -0.01085 0.02164 -0.12163
F21 0.00061 0.00210 -0.00700
F22 0.00017 -0.00022 0.00061
F23 -0.00042 0.00055 0.00214
F24 0.01694 0.00789 0.00410
F25 -0.00016 -0.00028 0.00078
F26 -0.00014 0.00299 0.01449
F27 0.00212 -0.00098 0.00402
F28 0.00137 0.00050 0.00134
F29 -0.00368 0.01644 0.00603
F30 -0.00056 0.00013 0.00184
F31 -0.00153 0.00062 0.00206
F32 -0.00313 -0.00564 -0.00933
F33 0.00093 -0.00043 -0.00711
F34 0.00002 -0.00021 0.00208
F35 0.00004 -0.00073 0.00197
F36 0.00016 -0.00019 -0.00225
K1 -0.00036 -0.00016 -0.00178
Zn1 0.00274 0.00740 0.00300
Zn2 0.00011 0.00100 -0.00353
Zn3 -0.00348 0.00298 0.00294
Zn4 -0.00039 0.00039 -0.00253
Zn5 0.00277 -0.00752 0.07229
Zn6 0.00022 -0.00108 -0.00511
Zn7 -0.00005 -0.00057 0.00239
Zn8 -0.00004 -0.00075 -0.00220
Zn9 -0.00235 -0.00698 0.00592
Zn10 0.00029 0.00058 -0.00644
Zn11 0.00283 -0.00283 0.00476
Zn12 0.00106 0.00050 -0.00355
Ag1 -0.00015 -0.00123 -0.00221
Ag2 -0.00703 0.00021 0.00118
Ag3 0.00761 0.00192 0.00432
Ag4 0.00015 0.00159 -0.00130
Ag5 0.00819 -0.01728 0.01026
Ag6 -0.00042 0.00119 0.00153
Au1 0.00073 -0.00010 -0.00152
Au2 0.00179 -0.00083 -0.00282
Au3 0.00086 -0.00059 -0.00136
Tl1 0.00135 0.00405 0.00166
Tl2 -0.00335 0.00213 0.00500

F20 moved by 0.00059 0.00371 -0.01452
F1 -0.00027 0.00080 -0.00012
F2 0.00141 0.00096 0.00004
F3 -0.00098 -0.00162 -0.00001
F4 0.00156 -0.00007 -0.00251
F5 0.00019 0.00035 0.00063
F6 0.00008 -0.00058 -0.00111
F7 -0.00176 0.00050 -0.00191
F8 0.00250 0.00027 0.00448
F9 0.00001 0.00027 0.00315
F10 0.00042 -0.00019 -0.00369
F11 0.00050 -0.00039 -0.00022
F12 -0.00592 0.01953 -0.00408
F13 -0.00031 -0.00055 0.00017
F14 -0.00068 -0.00008 0.00116
F15 0.00019 -0.00069 0.00121
F16 0.00206 -0.00120 -0.00196
F17 0.01507 0.00835 -0.00682
F18 -0.00053 -0.00036 -0.00141
F19 -0.00123 0.00080 -0.00168
F20 0.01543 -0.02195 0.12868
F21 -0.00040 -0.00125 0.00455
F22 0.00022 -0.00032 -0.00304
F23 0.00076 -0.00005 -0.00146
F24 -0.01789 -0.00828 -0.00416
F25 -0.00013 0.00045 -0.00067
F26 -0.00006 -0.00229 -0.00696
F27 -0.00589 0.00057 -0.00141
F28 0.00121 -0.00083 -0.00165
F29 0.00427 -0.01626 -0.00617
F30 -0.00124 0.00134 -0.00161
F31 -0.00071 0.00015 -0.00174
F32 0.00486 0.00390 0.00771
F33 0.00076 0.00083 0.00202
F34 0.00058 -0.00051 -0.00421
F35 0.00011 0.00005 -0.00010
F36 0.00045 0.00061 0.00149
K1 0.00015 -0.00002 0.00200
Zn1 -0.00345 -0.00670 -0.00137
Zn2 0.00018 -0.00010 0.00283
Zn3 0.00361 -0.00275 -0.00208
Zn4 -0.00064 -0.00087 0.00337
Zn5 -0.00256 0.00836 -0.07975
Zn6 0.00014 0.00045 0.00084
Zn7 -0.00065 0.00044 -0.00417
Zn8 0.00092 0.00359 0.00583
Zn9 0.00234 0.00541 -0.00351
Zn10 0.00058 -0.00015 0.00192
Zn11 -0.00335 0.00195 -0.00278
Zn12 -0.00037 -0.00230 0.00679
Ag1 -0.00012 -0.00099 0.00110
Ag2 0.00120 0.00305 -0.00725
Ag3 -0.00416 -0.00259 -0.00688
Ag4 0.00052 0.00061 0.00314
Ag5 -0.00762 0.01605 -0.01193
Ag6 -0.00132 -0.00107 -0.00081
Au1 -0.00083 0.00029 0.00178
Au2 -0.00110 0.00069 0.00210
Au3 -0.00060 0.00020 0.00162
Tl1 0.00224 0.00122 -0.00286
Tl2 0.00026 -0.00706 -0.00655

F21 moved by 0.01500 0.00000 0.00003
F1 -0.00021 0.00053 0.00041
F2 0.00117 -0.00065 0.00236
F3 -0.00247 0.00101 -0.00007
F4 0.00131 -0.00081 -0.00083
F5 0.00050 0.00042 -0.00039
F6 0.00026 -0.00060 0.00000
F7 -0.00223 0.00072 0.00010
F8 0.00202 -0.00142 -0.00102
F9 0.00166 0.00663 0.00068
F10 0.00052 -0.00025 -0.00143
F11 0.00011 0.00010 0.00055
F12 0.00092 -0.00030 -0.00025
F13 -0.00590 -0.00421 -0.00269
F14 -0.00026 -0.00019 0.00238
F15 -0.00098 0.00065 0.00205
F16 0.00174 -0.00098 -0.00005
F17 -0.00234 -0.00288 0.00187
F18 -0.00015 -0.00017 -0.00003
F19 -0.00176 0.00100 0.00012
F20 0.00764 -0.00329 -0.00075
F21 -0.03900 -0.01793 0.00743
F22 0.00023 -0.00035 -0.00122
F23 0.00008 0.00021 0.00043
F24 0.01484 -0.00032 -0.00480
F25 -0.00051 0.00040 0.00072
F26 0.00051 -0.00015 0.00294
F27 -0.00494 -0.00023 0.00049
F28 0.00191 -0.00037 -0.00038
F29 0.01229 0.00027 0.00532
F30 -0.00099 0.00078 -0.00012
F31 -0.00116 0.00040 0.00020
F32 0.00350 -0.00121 -0.00003
F33 0.00243 0.00722 -0.00342
F34 0.00032 -0.00039 -0.00125
F35 -0.00017 -0.00014 0.00140
F36 0.00049 -0.00441 -0.00221
K1 -0.00023 -0.00009 0.00072
Zn1 -0.00081 0.00198 0.00103
Zn2 0.00050 0.00027 0.00005
Zn3 -0.00116 -0.00325 0.00021
Zn4 -0.00087 -0.00031 0.00020
Zn5 -0.00636 0.00249 -0.00149
Zn6 0.00026 -0.00035 -0.00228
Zn7 0.01254 0.01064 -0.00968
Zn8 0.00051 0.00190 0.00199
Zn9 -0.00620 0.00140 0.00230
Zn10 0.00081 0.00003 -0.00182
Zn11 0.01038 0.00683 0.00601
Zn12 -0.00015 -0.00094 0.00201
Ag1 -0.00002 -0.00087 -0.00043
Ag2 -0.00475 0.00180 -0.00512
Ag3 0.00319 -0.00102 -0.00175
Ag4 0.00024 0.00093 0.00099
Ag5 0.00052 0.00041 -0.00018
Ag6 -0.00140 -0.00063 0.00038
Au1 0.00001 0.00007 0.00020
Au2 0.00034 0.00003 -0.00045
Au3 -0.00012 -0.00017 0.00001
Tl1 0.00356 0.00228 -0.00091
Tl2 -0.00218 -0.00250 -0.00052

F21 moved by -0.01500 0.00000 -0.00003
F1 -0.00014 -0.00096 0.00159
F2 -0.00042 -0.00121 0.00257
F3 -0.00058 -0.00107 0.00157
F4 0.00120 -0.00046 -0.00060
F5 -0.00034 -0.00069 -0.00041
F6 0.00003 -0.00075 0.00008
F7 -0.00212 0.00061 0.00024
F8 0.00115 0.00116 -0.00085
F9 -0.00160 -0.00773 -0.00264
F10 0.00035 -0.00033 -0.00123
F11 0.00015 -0.00001 0.00062
F12 0.00026 -0.00072 -0.00055
F13 0.00580 0.00542 0.00495
F14 -0.00089 0.00124 0.00160
F15 -0.00007 0.00009 0.00155
F16 0.00071 -0.00080 0.00035
F17 0.00126 0.00398 -0.00238
F18 -0.00004 0.00004 0.00012
F19 -0.00158 0.00096 0.00034
F20 -0.00358 0.00307 -0.00060
F21 0.03928 0.01849 -0.00938
F22 0.00015 -0.00020 -0.00118
F23 0.00026 0.00029 0.00025
F24 -0.01524 0.00013 0.00457
F25 0.00023 -0.00022 -0.00060
F26 -0.00073 0.00080 0.00422
F27 0.00114 -0.00019 0.00213
F28 0.00066 0.00004 0.00006
F29 -0.01192 0.00012 -0.00556
F30 -0.00082 0.00070 0.00036
F31 -0.00108 0.00037 0.00014
F32 -0.00178 -0.00060 -0.00156
F33 -0.00070 -0.00683 -0.00174
F34 0.00028 -0.00033 -0.00089
F35 0.00033 -0.00053 0.00048
F36 0.00004 0.00479 0.00139
K1 0.00003 -0.00009 -0.00050
Zn1 0.00013 -0.00122 0.00066
Zn2 -0.00021 0.00062 -0.00081
Zn3 0.00125 0.00349 0.00069
Zn4 -0.00016 -0.00018 0.00061
Zn5 0.00719 -0.00234 0.00308
Zn6 0.00011 -0.00026 -0.00203
Zn7 -0.01325 -0.01031 0.00755
Zn8 0.00038 0.00100 0.00162
Zn9 0.00620 -0.00292 0.00020
Zn10 0.00007 0.00039 -0.00273
Zn11 -0.01076 -0.00787 -0.00407
Zn12 0.00083 -0.00088 0.00124
Ag1 -0.00024 -0.00136 -0.00070
Ag2 -0.00075 0.00154 -0.00119
Ag3 0.00018 0.00029 -0.00079
Ag4 0.00042 0.00126 0.00084
Ag5 -0.00048 -0.00083 -0.00176
Ag6 -0.00033 0.00075 0.00035
Au1 -0.00011 0.00012 0.00004
Au2 0.00034 -0.00016 -0.00029
Au3 0.00038 -0.00021 0.00024
Tl1 0.00003 0.00295 -0.00026
Tl2 -0.00089 -0.00244 -0.00100

F21 moved by -0.00599 0.01375 0.00005
F1 0.00046 0.00027 -0.00011
F2 -0.00068 -0.00161 0.00149
F3 -0.00066 0.00071 0.00018
F4 0.00090 0.00029 -0.00068
F5 -0.00057 0.00172 -0.00022
F6 0.00006 -0.00033 0.00000
F7 -0.00212 0.00058 -0.00005
F8 0.00015 0.00454 -0.00080
F9 0.00584 0.00936 0.00067
F10 0.00037 -0.00044 -0.00168
F11 0.00030 0.00041 0.00074
F12 -0.00017 0.00135 -0.00032
F13 -0.00198 -0.01061 0.00437
F14 -0.00111 0.00280 0.00148
F15 0.00115 0.00111 0.00321
F16 0.00111 -0.00117 -0.00075
F17 -0.01044 0.01179 -0.00703
F18 -0.00018 0.00006 0.00032
F19 -0.00157 0.00093 0.00009
F20 -0.00310 -0.00026 0.00044
F21 -0.00094 -0.06409 -0.00466
F22 0.00023 -0.00016 -0.00126
F23 0.00039 -0.00004 0.00043
F24 0.00149 -0.00419 0.00014
F25 0.00025 0.00093 0.00112
F26 -0.00085 0.00007 0.00432
F27 -0.00032 -0.00368 0.00351
F28 0.00088 -0.00025 0.00060
F29 0.00309 -0.00390 -0.00009
F30 -0.00099 0.00040 0.00007
F31 -0.00105 0.00041 0.00027
F32 -0.00023 -0.00174 -0.00109
F33 0.00620 0.01015 -0.00499
F34 0.00021 -0.00030 -0.00091
F35 0.00050 -0.00086 -0.00038
F36 -0.01015 0.01160 0.00347
K1 -0.00010 0.00025 0.00047
Zn1 0.00188 -0.00805 0.00050
Zn2 -0.00032 0.00017 0.00029
Zn3 -0.00183 -0.00564 0.00068
Zn4 0.00006 -0.00070 0.00147
Zn5 0.00528 0.00172 0.00290
Zn6 -0.00008 -0.00059 -0.00305
Zn7 0.00402 0.02069 -0.01152
Zn8 0.00057 0.00070 0.00137
Zn9 0.00367 0.00093 -0.00007
Zn10 0.00017 0.00120 -0.00276
Zn11 0.00231 0.02067 0.01268
Zn12 0.00054 -0.00014 0.00177
Ag1 -0.00006 -0.00120 -0.00119
Ag2 -0.00308 0.00307 -0.00348
Ag3 0.00097 0.00176 -0.00201
Ag4 0.00029 0.00069 0.00101
Ag5 -0.00009 0.00144 -0.00064
Ag6 -0.00096 -0.00189 0.00018
Au1 0.00009 -0.00007 0.00041
Au2 0.00004 0.00024 0.00006
Au3 0.00029 -0.00030 -0.00019
Tl1 0.00129 0.00386 0.00081
Tl2 -0.00138 -0.00468 -0.00163

F21 moved by 0.00599 -0.01375 -0.00005
F1 -0.00079 -0.00073 0.00211
F2 0.00147 -0.00024 0.00344
F3 -0.00239 -0.00074 0.00129
F4 0.00162 -0.00156 -0.00079
F5 0.00075 -0.00196 -0.00059
F6 0.00023 -0.00102 0.00008
F7 -0.00222 0.00074 0.00039
F8 0.00300 -0.00477 -0.00108
F9 -0.00566 -0.01040 -0.00262
F10 0.00051 -0.00014 -0.00098
F11 -0.00003 -0.00032 0.00043
F12 0.00133 -0.00240 -0.00049
F13 0.00191 0.01188 -0.00210
F14 -0.00003 -0.00177 0.00252
F15 -0.00217 -0.00037 0.00042
F16 0.00132 -0.00062 0.00106
F17 0.00911 -0.01047 0.00633
F18 0.00000 -0.00019 -0.00022
F19 -0.00178 0.00102 0.00037
F20 0.00716 -0.00009 -0.00182
F21 0.00116 0.06519 0.00399
F22 0.00016 -0.00039 -0.00113
F23 -0.00004 0.00054 0.00024
F24 -0.00227 0.00395 -0.00018
F25 -0.00054 -0.00072 -0.00099
F26 0.00062 0.00056 0.00283
F27 -0.00348 0.00321 -0.00092
F28 0.00169 -0.00006 -0.00090
F29 -0.00246 0.00435 0.00005
F30 -0.00083 0.00108 0.00016
F31 -0.00119 0.00035 0.00007
F32 0.00199 -0.00001 -0.00050
F33 -0.00458 -0.00983 -0.00012
F34 0.00039 -0.00043 -0.00123
F35 -0.00035 0.00020 0.00228
F36 0.01098 -0.01147 -0.00442
K1 -0.00011 -0.00042 -0.00027
Zn1 -0.00255 0.00881 0.00120
Zn2 0.00062 0.00071 -0.00105
Zn3 0.00192 0.00587 0.00025
Zn4 -0.00110 0.00020 -0.00067
Zn5 -0.00438 -0.00142 -0.00135
Zn6 0.00044 -0.00002 -0.00127
Zn7 -0.00402 -0.02016 0.00889
Zn8 0.00033 0.00220 0.00223
Zn9 -0.00374 -0.00259 0.00255
Zn10 0.00071 -0.00078 -0.00179
Zn11 -0.00346 -0.02253 -0.01186
Zn12 0.00013 -0.00169 0.00148
Ag1 -0.00020 -0.00104 0.00006
Ag2 -0.00240 0.00027 -0.00275
Ag3 0.00232 -0.00227 -0.00036
Ag4 0.00037 0.00151 0.00082
Ag5 0.00022 -0.00180 -0.00137
Ag6 -0.00078 0.00198 0.00054
Au1 -0.00020 0.00026 -0.00015
Au2 0.00065 -0.00037 -0.00080
Au3 -0.00002 -0.00009 0.00043
Tl1 0.00238 0.00122 -0.00188
Tl2 -0.00167 -0.00023 0.00010

F21 moved by -0.00059 -0.00371 0.01452
F1 -0.00077 -0.00191 0.00095
F2 0.00088 -0.00094 0.00462
F3 -0.00215 -0.00201 0.00253
F4 0.00123 -0.00072 -0.00004
F5 -0.00016 -0.00033 -0.00143
F6 0.00021 -0.00072 0.00142
F7 -0.00255 0.00078 0.00239
F8 0.00199 -0.00125 -0.00536
F9 -0.00258 -0.00709 -0.00756
F10 0.00052 -0.00042 0.00111
F11 0.00012 0.00003 0.00170
F12 0.00123 -0.00118 -0.00233
F13 -0.00317 0.00651 0.03305
F14 -0.00028 -0.00066 0.00419
F15 0.00017 0.00145 0.00309
F16 0.00128 -0.00121 0.00131
F17 0.01007 -0.01042 0.00175
F18 -0.00020 0.00057 0.00169
F19 -0.00188 0.00090 0.00298
F20 -0.00041 0.00175 -0.00655
F21 0.01381 0.01894 -0.09536
F22 -0.00012 -0.00037 0.00124
F23 0.00076 0.00072 0.00203
F24 -0.01200 0.00120 -0.00070
F25 0.00059 0.00137 -0.00068
F26 -0.00055 0.00104 0.00551
F27 0.00001 -0.00095 0.01116
F28 0.00030 0.00056 0.00083
F29 0.00777 0.00113 0.00004
F30 -0.00142 0.00039 0.00192
F31 -0.00120 0.00064 0.00212
F32 0.00049 -0.00094 -0.00545
F33 0.00102 -0.00026 -0.00788
F34 0.00016 -0.00013 0.00120
F35 -0.00006 -0.00090 0.00332
F36 -0.00361 0.00465 -0.00317
K1 0.00085 0.00048 -0.00253
Zn1 -0.00087 0.00264 0.00488
Zn2 0.00053 0.00126 -0.00477
Zn3 0.00067 0.00191 0.00325
Zn4 -0.00113 0.00022 -0.00360
Zn5 -0.00119 0.00176 0.00568
Zn6 -0.00011 -0.00092 -0.00565
Zn7 -0.01314 -0.02378 0.03223
Zn8 0.00091 0.00119 -0.00168
Zn9 0.00063 -0.00397 0.00602
Zn10 0.00034 0.00010 -0.00846
Zn11 0.00397 0.00998 0.02638
Zn12 0.00039 -0.00102 -0.00219
Ag1 0.00019 -0.00289 -0.00345
Ag2 -0.00440 0.00108 -0.00282
Ag3 0.00165 -0.00082 0.00068
Ag4 0.00032 0.00119 -0.00061
Ag5 0.00079 -0.00066 0.00035
Ag6 -0.00113 0.00074 0.00173
Au1 0.00053 -0.00001 -0.00122
Au2 0.00009 -0.00005 -0.00250
Au3 0.00095 -0.00060 -0.00126
Tl1 0.00046 0.00411 0.00260
Tl2 -0.00081 -0.00218 0.00127

F21 moved by 0.00059 0.00371 -0.01452
F1 0.00042 0.00144 0.00112
F2 -0.00011 -0.00091 0.00031
F3 -0.00089 0.00192 -0.00105
F4 0.00128 -0.00055 -0.00138
F5 0.00032 0.00008 0.00063
F6 0.00007 -0.00064 -0.00134
F7 -0.00180 0.00054 -0.00205
F8 0.00118 0.00097 0.00347
F9 0.00267 0.00595 0.00563
F10 0.00036 -0.00016 -0.00378
F11 0.00014 0.00006 -0.00054
F12 -0.00007 0.00015 0.00153
F13 0.00323 -0.00556 -0.03201
F14 -0.00086 0.00169 -0.00020
F15 -0.00120 -0.00071 0.00051
F16 0.00116 -0.00057 -0.00098
F17 -0.01141 0.01169 -0.00227
F18 0.00001 -0.00068 -0.00159
F19 -0.00147 0.00106 -0.00253
F20 0.00458 -0.00205 0.00513
F21 -0.01491 -0.02007 0.09619
F22 0.00051 -0.00018 -0.00364
F23 -0.00040 -0.00021 -0.00135
F24 0.01141 -0.00148 0.00068
F25 -0.00088 -0.00119 0.00084
F26 0.00031 -0.00039 0.00163
F27 -0.00377 0.00053 -0.00816
F28 0.00229 -0.00088 -0.00111
F29 -0.00721 -0.00070 -0.00007
F30 -0.00040 0.00109 -0.00169
F31 -0.00104 0.00013 -0.00178
F32 0.00123 -0.00082 0.00383
F33 0.00072 0.00075 0.00266
F34 0.00044 -0.00059 -0.00334
F35 0.00022 0.00022 -0.00143
F36 0.00413 -0.00414 0.00243
K1 -0.00107 -0.00067 0.00274
Zn1 0.00021 -0.00194 -0.00320
Zn2 -0.00024 -0.00036 0.00402
Zn3 -0.00058 -0.00169 -0.00238
Zn4 0.00009 -0.00071 0.00441
Zn5 0.00203 -0.00150 -0.00416
Zn6 0.00047 0.00030 0.00134
Zn7 0.01422 0.02678 -0.03647
Zn8 -0.00002 0.00171 0.00530
Zn9 -0.00063 0.00237 -0.00357
Zn10 0.00053 0.00032 0.00385
Zn11 -0.00484 -0.01195 -0.02496
Zn12 0.00029 -0.00081 0.00544
Ag1 -0.00046 0.00069 0.00234
Ag2 -0.00110 0.00225 -0.00341
Ag3 0.00169 0.00016 -0.00316
Ag4 0.00034 0.00100 0.00243
Ag5 -0.00079 0.00024 -0.00225
Ag6 -0.00061 -0.00063 -0.00099
Au1 -0.00063 0.00019 0.00145
Au2 0.00062 -0.00010 0.00177
Au3 -0.00068 0.00021 0.00150
Tl1 0.00316 0.00104 -0.00364
Tl2 -0.00226 -0.00273 -0.00277

F22 moved by 0.01500 0.00000 0.00003
F1 -0.00019 -0.00051 0.00083
F2 0.00031 -0.00025 0.00198
F3 -0.00091 -0.00018 0.00075
F4 0.00049 0.00018 -0.00119
F5 -0.00015 -0.00033 -0.00019
F6 0.01456 -0.00157 -0.00337
F7 -0.00203 0.00029 0.00018
F8 0.00141 -0.00015 -0.00117
F9 0.00010 -0.00063 -0.00106
F10 0.00257 0.00742 0.00070
F11 0.01307 0.00088 0.00747
F12 0.00064 -0.00052 -0.00039
F13 0.00027 -0.00008 -0.00027
F14 -0.00639 -0.00421 -0.00349
F15 0.00015 0.00023 0.00192
F16 0.00080 -0.00060 0.00033
F17 -0.00051 0.00054 -0.00032
F18 0.00048 -0.00401 -0.00129
F19 0.00709 -0.00423 -0.00207
F20 0.00202 -0.00007 -0.00069
F21 0.00016 0.00047 -0.00155
F22 -0.04673 -0.01930 0.00425
F23 0.00065 0.00079 0.00038
F24 -0.00051 -0.00001 -0.00008
F25 0.00121 -0.00016 0.00032
F26 -0.00047 0.00064 0.00437
F27 -0.00186 -0.00039 0.00128
F28 -0.00292 0.00039 0.00118
F29 0.00037 0.00046 0.00016
F30 -0.00070 0.00090 0.00034
F31 0.00318 -0.00044 -0.00072
F32 0.00083 -0.00081 -0.00086
F33 0.00091 0.00017 -0.00259
F34 0.00211 0.00706 -0.00097
F35 -0.00243 -0.00359 0.00327
F36 0.00014 0.00021 -0.00056
K1 0.00151 -0.00055 -0.00110
Zn1 -0.00005 0.00042 0.00135
Zn2 -0.00652 0.00310 -0.00289
Zn3 -0.00020 0.00047 0.00035
Zn4 0.01390 0.01183 -0.01015
Zn5 0.00046 -0.00008 0.00078
Zn6 -0.00546 0.00135 -0.00106
Zn7 -0.00025 0.00027 -0.00039
Zn8 0.00939 0.01020 0.00644
Zn9 0.00036 -0.00098 0.00091
Zn10 0.00011 0.00162 -0.00224
Zn11 -0.00088 -0.00078 0.00149
Zn12 -0.00103 -0.00448 0.00121
Ag1 0.00055 -0.00129 0.00042
Ag2 -0.00281 0.00149 -0.00315
Ag3 0.00172 -0.00016 -0.00109
Ag4 -0.00052 0.00030 0.00108
Ag5 0.00000 -0.00032 -0.00100
Ag6 -0.00111 0.00006 0.00087
Au1 0.00057 0.00001 0.00016
Au2 -0.00171 0.00090 0.00108
Au3 0.00344 -0.00201 0.00204
Tl1 0.00211 0.00247 -0.00044
Tl2 -0.00131 -0.00241 -0.00157

F22 moved by -0.01500 0.00000 -0.00003
F1 -0.00013 0.00008 0.00117
F2 0.00043 -0.00163 0.00296
F3 -0.00213 0.00014 0.00071
F4 0.00202 -0.00145 -0.00023
F5 0.00030 0.00007 -0.00061
F6 -0.01402 0.00025 0.00331
F7 -0.00230 0.00102 0.00013
F8 0.00175 -0.00010 -0.00068
F9 0.00000 -0.00048 -0.00086
F10 -0.00172 -0.00798 -0.00338
F11 -0.01298 -0.00089 -0.00653
F12 0.00054 -0.00052 -0.00040
F13 -0.00030 0.00130 0.00230
F14 0.00515 0.00524 0.00769
F15 -0.00120 0.00050 0.00167
F16 0.00164 -0.00117 0.00000
F17 -0.00067 0.00057 -0.00016
F18 -0.00076 0.00387 0.00135
F19 -0.01072 0.00636 0.00260
F20 0.00214 -0.00024 -0.00068
F21 0.00008 0.00036 -0.00093
F22 0.04696 0.01820 -0.00625
F23 -0.00030 -0.00030 0.00029
F24 -0.00015 -0.00024 0.00004
F25 -0.00149 0.00033 -0.00020
F26 0.00025 0.00000 0.00276
F27 -0.00195 -0.00005 0.00135
F28 0.00547 -0.00069 -0.00144
F29 0.00015 0.00000 -0.00022
F30 -0.00110 0.00060 -0.00012
F31 -0.00541 0.00117 0.00102
F32 0.00090 -0.00096 -0.00071
F33 0.00079 0.00023 -0.00252
F34 -0.00147 -0.00780 -0.00124
F35 0.00269 0.00290 -0.00140
F36 0.00047 0.00020 -0.00021
K1 -0.00170 0.00032 0.00129
Zn1 -0.00062 0.00033 0.00031
Zn2 0.00678 -0.00228 0.00220
Zn3 0.00029 -0.00022 0.00052
Zn4 -0.01481 -0.01164 0.01036
Zn5 0.00040 0.00030 0.00073
Zn6 0.00585 -0.00190 -0.00320
Zn7 -0.00043 -0.00042 -0.00136
Zn8 -0.00831 -0.00725 -0.00271
Zn9 -0.00038 -0.00061 0.00153
Zn10 0.00076 -0.00120 -0.00228
Zn11 0.00039 -0.00010 0.00051
Zn12 0.00171 0.00265 0.00207
Ag1 -0.00092 -0.00100 -0.00140
Ag2 -0.00269 0.00184 -0.00312
Ag3 0.00164 -0.00058 -0.00147
Ag4 0.00118 0.00191 0.00076
Ag5 0.00014 -0.00005 -0.00103
Ag6 -0.00060 0.00005 -0.00015
Au1 -0.00067 0.00018 0.00010
Au2 0.00244 -0.00106 -0.00184
Au3 -0.00307 0.00156 -0.00168
Tl1 0.00147 0.00278 -0.00076
Tl2 -0.00177 -0.00252 0.00004

F22 moved by -0.00599 0.01375 0.00005
F1 -0.00044 0.00102 0.00186
F2 0.00097 -0.00035 0.00124
F3 -0.00199 -0.00040 -0.00020
F4 0.00117 -0.00022 -0.00121
F5 0.00010 0.00003 -0.00070
F6 0.00205 -0.00443 -0.00003
F7 -0.00332 0.00257 0.00056
F8 0.00166 -0.00028 -0.00090
F9 0.00005 -0.00048 -0.00077
F10 0.00589 0.01024 0.00039
F11 0.00373 -0.00457 0.00068
F12 0.00065 -0.00028 -0.00037
F13 -0.00039 -0.00015 0.00177
F14 -0.00259 -0.01102 0.00536
F15 -0.00079 0.00017 0.00257
F16 0.00221 -0.00086 0.00051
F17 -0.00065 0.00082 -0.00019
F18 -0.01097 0.01019 0.00363
F19 -0.00847 0.00254 0.00358
F20 0.00213 -0.00012 -0.00061
F21 0.00003 0.00048 -0.00118
F22 0.00189 -0.07956 -0.01820
F23 -0.00040 0.00213 0.00059
F24 -0.00017 -0.00036 0.00014
F25 -0.00079 0.00044 -0.00084
F26 0.00033 0.00089 0.00446
F27 -0.00219 0.00097 0.00114
F28 0.00284 -0.00153 -0.00176
F29 0.00019 -0.00019 -0.00027
F30 -0.00171 0.00264 0.00016
F31 -0.00243 0.00062 0.00056
F32 0.00099 -0.00088 -0.00106
F33 0.00080 0.00010 -0.00289
F34 0.00654 0.01024 -0.00389
F35 -0.00976 0.01190 -0.00743
F36 0.00042 0.00005 -0.00075
K1 -0.00119 0.00655 0.00438
Zn1 -0.00042 0.00017 0.00130
Zn2 0.00549 0.00216 0.00187
Zn3 -0.00001 -0.00060 0.00065
Zn4 0.00302 0.01773 -0.00565
Zn5 0.00023 0.00016 0.00024
Zn6 0.00318 0.00152 -0.00353
Zn7 -0.00008 -0.00027 -0.00161
Zn8 0.00499 0.03351 0.02231
Zn9 -0.00023 -0.00037 0.00206
Zn10 0.00264 -0.00826 -0.00264
Zn11 0.00015 0.00021 0.00136
Zn12 -0.00168 -0.00694 0.00181
Ag1 -0.00004 0.00152 -0.00069
Ag2 -0.00279 0.00125 -0.00321
Ag3 0.00174 -0.00049 -0.00178
Ag4 -0.00023 -0.00088 0.00108
Ag5 0.00008 -0.00056 -0.00084
Ag6 -0.00073 0.00048 0.00056
Au1 0.00086 -0.00042 0.00010
Au2 0.00119 -0.00057 -0.00211
Au3 -0.00364 0.00103 -0.00134
Tl1 0.00159 0.00282 0.00082
Tl2 -0.00168 -0.00212 -0.00112

F22 moved by 0.00599 -0.01375 -0.00005
F1 0.00011 -0.00143 0.00016
F2 -0.00020 -0.00154 0.00368
F3 -0.00106 0.00034 0.00168
F4 0.00134 -0.00104 -0.00023
F5 0.00006 -0.00028 -0.00010
F6 -0.00185 0.00310 0.00011
F7 -0.00103 -0.00124 -0.00022
F8 0.00151 0.00002 -0.00095
F9 0.00005 -0.00063 -0.00116
F10 -0.00495 -0.01076 -0.00306
F11 -0.00338 0.00466 0.00052
F12 0.00053 -0.00076 -0.00042
F13 0.00036 0.00134 0.00025
F14 0.00141 0.01213 -0.00118
F15 -0.00024 0.00058 0.00103
F16 0.00024 -0.00092 -0.00018
F17 -0.00054 0.00029 -0.00029
F18 0.01101 -0.01055 -0.00367
F19 0.00496 -0.00055 -0.00307
F20 0.00202 -0.00019 -0.00076
F21 0.00020 0.00035 -0.00131
F22 -0.00119 0.07969 0.01779
F23 0.00077 -0.00162 0.00008
F24 -0.00049 0.00010 -0.00018
F25 0.00050 -0.00028 0.00096
F26 -0.00055 -0.00020 0.00269
F27 -0.00162 -0.00140 0.00146
F28 -0.00029 0.00122 0.00146
F29 0.00033 0.00065 0.00021
F30 -0.00011 -0.00117 0.00006
F31 0.00022 0.00015 -0.00024
F32 0.00075 -0.00090 -0.00052
F33 0.00089 0.00030 -0.00223
F34 -0.00605 -0.01107 0.00177
F35 0.00976 -0.01231 0.00906
F36 0.00019 0.00037 -0.00003
K1 0.00093 -0.00637 -0.00372
Zn1 -0.00026 0.00058 0.00037
Zn2 -0.00515 -0.00121 -0.00259
Zn3 0.00010 0.00083 0.00022
Zn4 -0.00347 -0.01781 0.00584
Zn5 0.00062 0.00006 0.00127
Zn6 -0.00287 -0.00219 -0.00075
Zn7 -0.00060 0.00013 -0.00015
Zn8 -0.00494 -0.03214 -0.02051
Zn9 0.00022 -0.00121 0.00039
Zn10 -0.00177 0.00868 -0.00188
Zn11 -0.00064 -0.00109 0.00065
Zn12 0.00235 0.00511 0.00149
Ag1 -0.00021 -0.00373 -0.00045
Ag2 -0.00271 0.00208 -0.00304
Ag3 0.00162 -0.00025 -0.00077
Ag4 0.00089 0.00306 0.00075
Ag5 0.00006 0.00020 -0.00118
Ag6 -0.00099 -0.00037 0.00016
Au1 -0.00095 0.00059 0.00013
Au2 -0.00049 0.00042 0.00137
Au3 0.00398 -0.00142 0.00166
Tl1 0.00199 0.00244 -0.00200
Tl2 -0.00139 -0.00281 -0.00042

F22 moved by -0.00059 -0.00371 0.01452
F1 -0.00027 0.00036 0.00275
F2 -0.00021 -0.00251 0.00249
F3 -0.00152 -0.00042 0.00196
F4 0.00150 -0.00208 0.00098
F5 0.00005 -0.00086 0.00122
F6 -0.01033 0.00082 -0.00088
F7 -0.00136 0.00027 -0.00345
F8 0.00188 -0.00027 0.00199
F9 0.00014 -0.00035 0.00128
F10 -0.00214 -0.00726 -0.00712
F11 0.00837 0.00141 0.00109
F12 0.00061 -0.00063 0.00126
F13 -0.00090 0.00199 0.00407
F14 -0.00348 0.00486 0.03435
F15 -0.00095 0.00106 0.00242
F16 0.00132 -0.00048 0.00111
F17 -0.00071 0.00068 0.00099
F18 -0.00370 0.00386 -0.00201
F19 -0.00477 0.00412 -0.00451
F20 0.00209 0.00017 0.00122
F21 0.00011 0.00030 0.00120
F22 0.01117 0.00674 -0.10114
F23 -0.00028 -0.00013 -0.00077
F24 -0.00026 0.00048 0.00151
F25 0.00025 -0.00065 0.00253
F26 0.00035 0.00119 0.00246
F27 -0.00177 -0.00051 0.00200
F28 0.00323 -0.00003 0.00680
F29 0.00058 0.00077 0.00149
F30 0.00000 0.00005 -0.00143
F31 -0.00038 -0.00085 -0.00429
F32 0.00067 -0.00113 0.00143
F33 0.00089 0.00000 -0.00017
F34 0.00067 -0.00322 -0.00756
F35 0.01046 -0.01167 0.00396
F36 0.00000 -0.00019 0.00191
K1 -0.00139 0.00300 0.00627
Zn1 -0.00031 0.00108 -0.00338
Zn2 -0.00163 0.00171 0.00432
Zn3 -0.00005 0.00079 -0.00322
Zn4 -0.01568 -0.02331 0.03256
Zn5 0.00018 -0.00051 -0.00247
Zn6 0.00101 -0.00321 0.00266
Zn7 -0.00005 -0.00093 -0.00453
Zn8 0.00438 0.01914 0.03246
Zn9 -0.00031 -0.00067 -0.00486
Zn10 -0.00018 0.00256 0.00114
Zn11 -0.00004 -0.00038 -0.00337
Zn12 0.00129 0.00157 0.00470
Ag1 0.00075 -0.00056 0.00074
Ag2 -0.00249 0.00160 -0.00407
Ag3 0.00188 -0.00144 -0.00326
Ag4 0.00051 0.00260 0.00208
Ag5 -0.00006 0.00007 -0.00221
Ag6 0.00020 0.00063 -0.00215
Au1 -0.00097 0.00049 0.00132
Au2 0.00096 -0.00042 0.00006
Au3 0.00155 -0.00044 0.00165
Tl1 0.00151 0.00381 -0.00399
Tl2 -0.00233 -0.00313 -0.00358

F22 moved by 0.00059 0.00371 -0.01452
F1 -0.00005 -0.00078 -0.00074
F2 0.00095 0.00060 0.00250
F3 -0.00152 0.00036 -0.00046
F4 0.00102 0.00077 -0.00241
F5 0.00012 0.00060 -0.00202
F6 0.01067 -0.00220 0.00098
F7 -0.00297 0.00106 0.00376
F8 0.00127 0.00001 -0.00386
F9 -0.00004 -0.00076 -0.00320
F10 0.00301 0.00665 0.00444
F11 -0.00806 -0.00135 0.00013
F12 0.00056 -0.00041 -0.00206
F13 0.00085 -0.00076 -0.00203
F14 0.00243 -0.00402 -0.03134
F15 -0.00007 -0.00033 0.00122
F16 0.00112 -0.00130 -0.00080
F17 -0.00048 0.00042 -0.00147
F18 0.00341 -0.00390 0.00213
F19 0.00145 -0.00214 0.00487
F20 0.00207 -0.00049 -0.00258
F21 0.00012 0.00053 -0.00368
F22 -0.01234 -0.00903 0.10190
F23 0.00063 0.00064 0.00145
F24 -0.00040 -0.00072 -0.00155
F25 -0.00053 0.00082 -0.00242
F26 -0.00057 -0.00053 0.00472
F27 -0.00205 0.00007 0.00065
F28 -0.00056 -0.00029 -0.00688
F29 -0.00005 -0.00030 -0.00154
F30 -0.00182 0.00144 0.00166
F31 -0.00186 0.00160 0.00459
F32 0.00107 -0.00064 -0.00300
F33 0.00081 0.00040 -0.00494
F34 0.00000 0.00255 0.00527
F35 -0.01045 0.01116 -0.00211
F36 0.00061 0.00061 -0.00267
K1 0.00113 -0.00296 -0.00585
Zn1 -0.00036 -0.00032 0.00504
Zn2 0.00190 -0.00078 -0.00507
Zn3 0.00013 -0.00055 0.00410
Zn4 0.01663 0.02574 -0.03408
Zn5 0.00066 0.00072 0.00399
Zn6 -0.00062 0.00259 -0.00696
Zn7 -0.00063 0.00077 0.00278
Zn8 -0.00382 -0.01751 -0.02934
Zn9 0.00028 -0.00091 0.00726
Zn10 0.00106 -0.00218 -0.00568
Zn11 -0.00044 -0.00050 0.00537
Zn12 -0.00061 -0.00341 -0.00145
Ag1 -0.00122 -0.00179 -0.00159
Ag2 -0.00301 0.00173 -0.00221
Ag3 0.00147 0.00072 0.00071
Ag4 0.00015 -0.00039 -0.00023
Ag5 0.00020 -0.00043 0.00017
Ag6 -0.00194 -0.00054 0.00287
Au1 0.00086 -0.00030 -0.00105
Au2 -0.00028 0.00029 -0.00077
Au3 -0.00123 0.00004 -0.00137
Tl1 0.00209 0.00143 0.00279
Tl2 -0.00072 -0.00179 0.00203

F23 moved by 0.01500 0.00000 0.00003
F1 -0.00033 -0.00018 0.00072
F2 0.00028 -0.01349 -0.00474
F3 -0.00118 0.00035 0.00093
F4 0.00171 -0.00083 -0.00031
F5 0.00012 -0.00022 -0.00052
F6 0.00064 -0.00253 0.00010
F7 0.00181 0.00272 -0.01528
F8 0.00157 0.00011 -0.00081
F9 -0.00023 -0.00067 -0.00080
F10 -0.00191 -0.01131 0.00644
F11 -0.00115 0.00358 0.00057
F12 0.00058 -0.00047 -0.00051
F13 0.00001 0.00062 0.00117
F14 -0.00028 -0.00008 0.00234
F15 -0.00170 -0.00433 0.00963
F16 0.00148 -0.00111 0.00027
F17 -0.00039 0.00057 -0.00025
F18 0.02271 -0.01366 -0.00276
F19 -0.00160 0.00128 0.00015
F20 0.00274 -0.00001 -0.00123
F21 0.00003 0.00061 -0.00060
F22 0.00067 -0.00069 -0.00176
F23 -0.13677 0.01964 -0.00591
F24 -0.00048 -0.00009 -0.00013
F25 -0.00035 0.00013 0.00009
F26 0.01677 0.00920 -0.00622
F27 0.00839 0.00343 0.02169
F28 0.00172 -0.00025 -0.00034
F29 0.00035 0.00015 -0.00014
F30 0.00316 0.00066 0.00019
F31 -0.00335 -0.00079 -0.00396
F32 0.00053 -0.00123 -0.00145
F33 0.00082 0.00035 -0.00271
F34 0.01267 0.00971 0.01101
F35 -0.00072 0.00872 0.00128
F36 0.00024 0.00022 -0.00030
K1 0.00060 -0.00038 0.00008
Zn1 -0.00052 0.00039 0.00075
Zn2 -0.00172 -0.00100 -0.00049
Zn3 0.00028 0.00025 0.00058
Zn4 0.00292 0.00391 0.00053
Zn5 0.00031 0.00011 0.00096
Zn6 0.01298 -0.01182 -0.00377
Zn7 -0.00020 -0.00013 -0.00095
Zn8 -0.00945 -0.00212 0.00084
Zn9 0.00003 -0.00068 0.00168
Zn10 0.03639 0.01334 -0.00626
Zn11 -0.00033 -0.00063 0.00090
Zn12 0.03113 -0.01284 0.00602
Ag1 0.00033 -0.00211 -0.00156
Ag2 0.00106 0.00098 -0.00216
Ag3 -0.00023 0.00056 -0.00234
Ag4 0.00250 0.00096 -0.00054
Ag5 -0.00226 -0.00022 -0.00064
Ag6 -0.00119 0.00129 0.00053
Au1 -0.00335 0.00149 0.00150
Au2 -0.00016 0.00023 -0.00061
Au3 -0.00040 0.00012 0.00080
Tl1 0.00345 0.00160 -0.00161
Tl2 -0.00072 -0.00341 -0.00012

F23 moved by -0.01500 0.00000 -0.00003
F1 0.00001 -0.00024 0.00129
F2 0.00042 0.01147 0.00954
F3 -0.00186 -0.00041 0.00055
F4 0.00080 -0.00044 -0.00112
F5 0.00004 -0.00003 -0.00028
F6 -0.00034 0.00116 -0.00003
F7 -0.00614 -0.00143 0.01583
F8 0.00159 -0.00036 -0.00105
F9 0.00033 -0.00045 -0.00112
F10 0.00270 0.01062 -0.00902
F11 0.00130 -0.00352 0.00060
F12 0.00059 -0.00057 -0.00028
F13 -0.00004 0.00058 0.00085
F14 -0.00088 0.00116 0.00162
F15 0.00078 0.00499 -0.00591
F16 0.00096 -0.00067 0.00005
F17 -0.00079 0.00053 -0.00023
F18 -0.02343 0.01401 0.00296
F19 -0.00175 0.00068 0.00029
F20 0.00140 -0.00030 -0.00015
F21 0.00021 0.00022 -0.00189
F22 -0.00028 0.00017 -0.00064
F23 0.13780 -0.01553 0.00550
F24 -0.00018 -0.00016 0.00009
F25 0.00006 0.00003 0.00003
F26 -0.01656 -0.00833 0.01302
F27 -0.01235 -0.00396 -0.01951
F28 0.00087 -0.00007 0.00005
F29 0.00017 0.00031 0.00007
F30 -0.00496 0.00086 0.00003
F31 0.00115 0.00149 0.00413
F32 0.00120 -0.00054 -0.00013
F33 0.00088 0.00005 -0.00241
F34 -0.01184 -0.01021 -0.01282
F35 0.00089 -0.00948 0.00059
F36 0.00037 0.00020 -0.00048
K1 -0.00082 0.00019 0.00014
Zn1 -0.00015 0.00037 0.00092
Zn2 0.00202 0.00192 -0.00025
Zn3 -0.00019 -0.00001 0.00030
Zn4 -0.00395 -0.00441 0.00030
Zn5 0.00054 0.00010 0.00056
Zn6 -0.01261 0.01167 -0.00045
Zn7 -0.00049 -0.00001 -0.00079
Zn8 0.01039 0.00490 0.00279
Zn9 -0.00004 -0.00091 0.00077
Zn10 -0.04001 -0.01520 0.00229
Zn11 -0.00016 -0.00025 0.00112
Zn12 -0.02665 0.00901 -0.00213
Ag1 -0.00057 -0.00012 0.00043
Ag2 -0.00654 0.00234 -0.00413
Ag3 0.00356 -0.00132 -0.00019
Ag4 -0.00182 0.00122 0.00238
Ag5 0.00241 -0.00012 -0.00137
Ag6 -0.00055 -0.00117 0.00019
Au1 0.00326 -0.00130 -0.00127
Au2 0.00085 -0.00037 -0.00012
Au3 0.00063 -0.00049 -0.00053
Tl1 0.00013 0.00366 0.00043
Tl2 -0.00232 -0.00152 -0.00141

F23 moved by -0.00599 0.01375 0.00005
F1 -0.00009 -0.00037 0.00064
F2 -0.00401 0.01483 0.01208
F3 -0.00141 0.00143 0.00058
F4 0.00100 -0.00069 -0.00063
F5 -0.00001 0.00001 -0.00030
F6 -0.00162 0.00306 0.00012
F7 -0.00011 -0.00139 -0.00139
F8 0.00144 0.00055 -0.00138
F9 0.00020 -0.00065 -0.00187
F10 -0.00143 0.01363 -0.01246
F11 0.00914 0.00874 -0.00004
F12 0.00066 -0.00069 -0.00067
F13 -0.00002 0.00087 0.00098
F14 -0.00043 0.00282 0.00180
F15 -0.00525 0.01025 -0.02020
F16 0.00094 -0.00069 -0.00024
F17 -0.00071 0.00040 -0.00034
F18 -0.02243 0.00165 0.00249
F19 -0.00159 0.00182 0.00032
F20 0.00207 -0.00082 -0.00032
F21 0.00011 0.00003 -0.00113
F22 0.00050 0.00199 -0.00079
F23 0.07058 -0.10733 0.00464
F24 -0.00023 -0.00023 0.00006
F25 0.00001 -0.00004 0.00060
F26 -0.00660 -0.00761 0.00755
F27 -0.00135 -0.00384 0.00064
F28 0.00102 -0.00004 -0.00010
F29 0.00019 0.00038 0.00015
F30 -0.00283 0.00064 -0.00011
F31 -0.00225 0.00514 0.01738
F32 0.00089 -0.00055 0.00020
F33 0.00104 0.00060 -0.00226
F34 -0.00358 -0.00849 -0.00556
F35 0.00376 0.00536 0.00120
F36 0.00032 0.00038 -0.00005
K1 -0.00072 -0.00074 0.00111
Zn1 -0.00028 0.00025 0.00106
Zn2 -0.00087 -0.00538 -0.00033
Zn3 0.00000 0.00005 0.00056
Zn4 -0.00056 -0.01005 0.00053
Zn5 0.00051 0.00033 0.00087
Zn6 -0.01477 0.04490 0.00220
Zn7 -0.00039 0.00032 -0.00060
Zn8 0.00344 0.00279 0.00224
Zn9 0.00006 -0.00100 0.00038
Zn10 -0.00332 0.00935 -0.00181
Zn11 -0.00035 -0.00066 0.00058
Zn12 -0.01984 0.01560 -0.00147
Ag1 -0.00119 -0.00091 -0.00095
Ag2 -0.00489 0.00489 -0.00392
Ag3 0.00353 0.00056 -0.00010
Ag4 -0.00060 0.00323 0.00204
Ag5 0.00103 -0.00006 -0.00200
Ag6 -0.00008 -0.00271 0.00051
Au1 -0.00032 0.00045 0.00032
Au2 0.00109 -0.00047 0.00004
Au3 0.00322 -0.00137 -0.00191
Tl1 0.00096 0.00181 -0.00206
Tl2 -0.00357 -0.00234 0.00108

F23 moved by 0.00599 -0.01375 -0.00005
F1 -0.00023 -0.00005 0.00135
F2 0.00495 -0.01711 -0.00745
F3 -0.00161 -0.00146 0.00089
F4 0.00151 -0.00059 -0.00080
F5 0.00017 -0.00027 -0.00050
F6 0.00194 -0.00451 -0.00005
F7 -0.00416 0.00274 0.00153
F8 0.00170 -0.00080 -0.00049
F9 -0.00011 -0.00047 -0.00007
F10 0.00238 -0.01451 0.01009
F11 -0.00868 -0.00849 0.00118
F12 0.00051 -0.00035 -0.00013
F13 -0.00001 0.00033 0.00104
F14 -0.00073 -0.00176 0.00217
F15 0.00411 -0.00931 0.02326
F16 0.00150 -0.00108 0.00056
F17 -0.00048 0.00070 -0.00015
F18 0.02172 -0.00187 -0.00233
F19 -0.00176 0.00014 0.00013
F20 0.00209 0.00050 -0.00105
F21 0.00012 0.00080 -0.00135
F22 -0.00011 -0.00253 -0.00161
F23 -0.07125 0.10317 -0.00484
F24 -0.00043 -0.00002 -0.00010
F25 -0.00030 0.00021 -0.00048
F26 0.00632 0.00828 -0.00044
F27 -0.00231 0.00342 0.00221
F28 0.00155 -0.00029 -0.00020
F29 0.00033 0.00008 -0.00022
F30 0.00100 0.00088 0.00034
F31 0.00002 -0.00433 -0.01672
F32 0.00084 -0.00121 -0.00178
F33 0.00066 -0.00020 -0.00286
F34 0.00411 0.00777 0.00340
F35 -0.00367 -0.00599 0.00068
F36 0.00029 0.00003 -0.00072
K1 0.00052 0.00055 -0.00090
Zn1 -0.00040 0.00050 0.00062
Zn2 0.00115 0.00621 -0.00042
Zn3 0.00009 0.00019 0.00033
Zn4 -0.00043 0.00960 0.00029
Zn5 0.00034 -0.00011 0.00064
Zn6 0.01336 -0.03984 -0.00589
Zn7 -0.00029 -0.00046 -0.00115
Zn8 -0.00252 0.00014 0.00139
Zn9 -0.00007 -0.00059 0.00207
Zn10 0.00437 -0.00878 -0.00274
Zn11 -0.00015 -0.00022 0.00143
Zn12 0.02320 -0.01830 0.00515
Ag1 0.00091 -0.00130 -0.00017
Ag2 -0.00059 -0.00155 -0.00236
Ag3 -0.00016 -0.00126 -0.00244
Ag4 0.00127 -0.00103 -0.00019
Ag5 -0.00091 -0.00032 -0.00003
Ag6 -0.00165 0.00281 0.00024
Au1 0.00018 -0.00024 -0.00005
Au2 -0.00040 0.00033 -0.00078
Au3 -0.00293 0.00097 0.00215
Tl1 0.00265 0.00341 0.00087
Tl2 0.00048 -0.00257 -0.00259

F23 moved by -0.00059 -0.00371 0.01452
F1 -0.00029 -0.00047 0.00313
F2 -0.00098 0.00204 -0.00181
F3 -0.00176 -0.00034 -0.00106
F4 0.00124 -0.00043 0.00066
F5 0.00003 -0.00006 0.00067
F6 0.00063 -0.00124 -0.00156
F7 -0.01020 -0.00142 0.01161
F8 0.00136 -0.00023 0.00059
F9 0.00003 -0.00076 0.00102
F10 0.00353 -0.01021 0.00178
F11 -0.00162 -0.00219 -0.00149
F12 0.00057 -0.00058 0.00096
F13 -0.00002 0.00064 0.00248
F14 -0.00052 0.00017 0.00007
F15 0.00529 -0.01147 0.01017
F16 0.00100 -0.00099 0.00183
F17 -0.00062 0.00047 0.00089
F18 -0.00163 0.00342 -0.00330
F19 -0.00145 0.00069 -0.00070
F20 0.00172 -0.00025 0.00102
F21 0.00021 0.00062 0.00036
F22 0.00009 -0.00053 -0.00227
F23 -0.00411 0.02882 -0.04163
F24 -0.00036 -0.00013 0.00112
F25 -0.00027 0.00038 0.00191
F26 -0.00628 -0.00050 0.00089
F27 0.00693 0.00364 0.00228
F28 0.00094 -0.00003 0.00115
F29 0.00019 0.00029 0.00101
F30 -0.00100 0.00054 -0.00151
F31 -0.00270 0.00541 0.00418
F32 0.00065 -0.00045 0.00061
F33 0.00093 0.00007 -0.00109
F34 0.00644 0.00375 -0.00007
F35 -0.00095 -0.00410 -0.00135
F36 0.00032 0.00027 0.00074
K1 0.00008 0.00082 -0.00097
Zn1 -0.00032 0.00043 -0.00226
Zn2 0.00094 0.00217 0.00281
Zn3 0.00010 0.00026 -0.00253
Zn4 -0.00124 0.00233 0.00523
Zn5 0.00052 0.00022 -0.00244
Zn6 0.00152 -0.00851 0.00566
Zn7 -0.00040 0.00012 -0.00381
Zn8 0.00136 0.00088 0.00688
Zn9 0.00005 -0.00099 -0.00161
Zn10 -0.00608 -0.00518 0.00703
Zn11 -0.00034 -0.00070 -0.00159
Zn12 0.00552 -0.00537 0.00986
Ag1 -0.00044 -0.00176 -0.00141
Ag2 -0.00282 0.00092 -0.00142
Ag3 0.00051 -0.00010 -0.00232
Ag4 -0.00079 0.00099 -0.00277
Ag5 -0.00007 -0.00078 -0.00127
Ag6 -0.00117 0.00105 -0.00002
Au1 0.00250 -0.00139 -0.00190
Au2 0.00014 0.00004 -0.00088
Au3 0.00169 -0.00057 -0.00103
Tl1 0.00165 0.00161 -0.00067
Tl2 -0.00024 -0.00130 -0.00187

F23 moved by 0.00059 0.00371 -0.01452
F1 -0.00003 0.00004 -0.00113
F2 0.00175 -0.00387 0.00683
F3 -0.00127 0.00029 0.00256
F4 0.00127 -0.00083 -0.00210
F5 0.00013 -0.00019 -0.00148
F6 -0.00034 -0.00012 0.00164
F7 0.00562 0.00267 -0.01109
F8 0.00180 -0.00003 -0.00246
F9 0.00006 -0.00036 -0.00296
F10 -0.00255 0.00946 -0.00442
F11 0.00185 0.00223 0.00268
F12 0.00060 -0.00046 -0.00177
F13 -0.00001 0.00056 -0.00047
F14 -0.00063 0.00088 0.00393
F15 -0.00652 0.01259 -0.00667
F16 0.00144 -0.00080 -0.00152
F17 -0.00056 0.00063 -0.00138
F18 0.00160 -0.00360 0.00336
F19 -0.00189 0.00127 0.00114
F20 0.00244 -0.00006 -0.00240
F21 0.00002 0.00021 -0.00285
F22 0.00030 -0.00003 -0.00015
F23 0.00466 -0.02824 0.04291
F24 -0.00030 -0.00012 -0.00117
F25 -0.00002 -0.00021 -0.00180
F26 0.00614 0.00113 0.00634
F27 -0.01092 -0.00416 0.00044
F28 0.00165 -0.00030 -0.00146
F29 0.00033 0.00016 -0.00108
F30 -0.00080 0.00096 0.00173
F31 0.00044 -0.00455 -0.00388
F32 0.00109 -0.00132 -0.00220
F33 0.00077 0.00033 -0.00403
F34 -0.00580 -0.00446 -0.00214
F35 0.00111 0.00348 0.00322
F36 0.00029 0.00015 -0.00152
K1 -0.00029 -0.00099 0.00120
Zn1 -0.00036 0.00032 0.00395
Zn2 -0.00066 -0.00127 -0.00356
Zn3 -0.00001 -0.00003 0.00343
Zn4 0.00022 -0.00282 -0.00440
Zn5 0.00033 0.00000 0.00398
Zn6 -0.00109 0.00764 -0.00991
Zn7 -0.00028 -0.00026 0.00208
Zn8 -0.00049 0.00204 -0.00328
Zn9 -0.00007 -0.00059 0.00407
Zn10 0.00697 0.00564 -0.01179
Zn11 -0.00016 -0.00019 0.00362
Zn12 -0.00497 0.00362 -0.00681
Ag1 0.00018 -0.00045 0.00031
Ag2 -0.00257 0.00236 -0.00533
Ag3 0.00285 -0.00063 -0.00023
Ag4 0.00144 0.00120 0.00460
Ag5 0.00020 0.00042 -0.00076
Ag6 -0.00056 -0.00097 0.00075
Au1 -0.00259 0.00156 0.00215
Au2 0.00055 -0.00017 0.00016
Au3 -0.00143 0.00020 0.00129
Tl1 0.00195 0.00365 -0.00053
Tl2 -0.00284 -0.00364 0.00034

F24 moved by 0.01500 0.00000 0.00003
F1 -0.00265 -0.01267 0.00901
F2 0.00016 -0.00107 0.00267
F3 -0.00155 0.00021 0.00087
F4 0.00137 -0.00026 -0.00077
F5 0.00053 -0.00196 -0.00034
F6 0.00017 -0.00076 -0.00003
F7 -0.00190 0.00052 0.00031
F8 0.00196 0.00021 -0.00083
F9 -0.00019 -0.01292 -0.00818
F10 0.00022 -0.00034 -0.00151
F11 0.00008 0.00006 0.00069
F12 -0.00031 0.00880 0.00021
F13 0.01515 0.01205 0.01292
F14 -0.00060 0.00066 0.00188
F15 -0.00093 0.00018 0.00131
F16 0.00565 0.00269 -0.01498
F17 0.00318 0.00041 -0.00020
F18 -0.00001 -0.00012 -0.00001
F19 -0.00130 0.00072 0.00065
F20 0.01107 0.00268 0.01858
F21 0.01499 0.00895 -0.01038
F22 0.00002 -0.00018 -0.00111
F23 0.00002 0.00029 0.00031
F24 -0.15024 0.01775 -0.00526
F25 0.00032 -0.00035 -0.00051
F26 -0.00015 0.00048 0.00423
F27 -0.00150 -0.00015 0.00101
F28 -0.00115 -0.00145 -0.00368
F29 0.02637 -0.01592 -0.00308
F30 -0.00073 0.00076 0.00012
F31 -0.00072 0.00021 0.00010
F32 -0.00039 -0.00485 0.00587
F33 0.00114 -0.00050 -0.00220
F34 0.00038 -0.00028 -0.00095
F35 0.00008 -0.00031 0.00087
F36 -0.00066 0.00384 -0.00060
K1 0.00166 -0.00012 -0.00186
Zn1 -0.00226 -0.00117 0.00077
Zn2 -0.00003 0.00047 -0.00050
Zn3 0.00351 0.00450 0.00083
Zn4 -0.00029 -0.00011 0.00046
Zn5 0.04634 0.01802 -0.00207
Zn6 0.00021 -0.00024 -0.00189
Zn7 0.03283 -0.01244 0.00102
Zn8 0.00035 0.00123 0.00164
Zn9 0.01337 -0.01437 0.00006
Zn10 0.00035 0.00023 -0.00223
Zn11 -0.01095 -0.00399 0.00073
Zn12 0.00044 -0.00094 0.00148
Ag1 0.00028 -0.00214 -0.00153
Ag2 -0.00040 0.00136 -0.00300
Ag3 -0.00070 -0.00033 -0.00061
Ag4 0.00148 0.00059 0.00075
Ag5 -0.00187 0.00074 -0.00188
Ag6 -0.00114 0.00117 0.00059
Au1 -0.00059 0.00038 -0.00017
Au2 -0.00291 0.00164 0.00096
Au3 -0.00031 0.00013 0.00077
Tl1 0.00255 0.00159 0.00034
Tl2 0.00020 -0.00359 -0.00166

F24 moved by -0.01500 0.00000 -0.00003
F1 0.00242 0.01235 -0.00711
F2 0.00061 -0.00079 0.00225
F3 -0.00149 -0.00026 0.00061
F4 0.00115 -0.00100 -0.00066
F5 -0.00039 0.00173 -0.00046
F6 0.00011 -0.00059 0.00011
F7 -0.00244 0.00081 0.00002
F8 0.00120 -0.00045 -0.00105
F9 0.00034 0.01197 0.00635
F10 0.00066 -0.00024 -0.00117
F11 0.00019 0.00003 0.00047
F12 0.00147 -0.00976 -0.00100
F13 -0.01549 -0.01111 -0.01128
F14 -0.00055 0.00040 0.00210
F15 -0.00010 0.00055 0.00230
F16 -0.00322 -0.00441 0.01508
F17 -0.00438 0.00065 -0.00027
F18 -0.00018 -0.00001 0.00010
F19 -0.00204 0.00123 -0.00021
F20 -0.00681 -0.00293 -0.01957
F21 -0.01511 -0.00833 0.00817
F22 0.00037 -0.00037 -0.00129
F23 0.00033 0.00021 0.00036
F24 0.14910 -0.02219 0.00589
F25 -0.00061 0.00049 0.00061
F26 -0.00008 0.00016 0.00292
F27 -0.00230 -0.00029 0.00163
F28 0.00369 0.00121 0.00356
F29 -0.02525 0.01584 0.00290
F30 -0.00108 0.00072 0.00011
F31 -0.00153 0.00055 0.00023
F32 0.00203 0.00315 -0.00760
F33 0.00055 0.00087 -0.00290
F34 0.00023 -0.00044 -0.00120
F35 0.00009 -0.00036 0.00100
F36 0.00140 -0.00338 -0.00018
K1 -0.00190 -0.00005 0.00205
Zn1 0.00157 0.00189 0.00091
Zn2 0.00032 0.00042 -0.00023
Zn3 -0.00342 -0.00425 0.00007
Zn4 -0.00073 -0.00039 0.00037
Zn5 -0.04053 -0.01523 0.00327
Zn6 0.00015 -0.00037 -0.00240
Zn7 -0.03805 0.01466 -0.00309
Zn8 0.00054 0.00167 0.00198
Zn9 -0.01343 0.01235 0.00236
Zn10 0.00053 0.00019 -0.00231
Zn11 0.01040 0.00322 0.00127
Zn12 0.00024 -0.00088 0.00178
Ag1 -0.00057 -0.00007 0.00043
Ag2 -0.00511 0.00199 -0.00322
Ag3 0.00405 -0.00042 -0.00196
Ag4 -0.00082 0.00160 0.00109
Ag5 0.00203 -0.00108 -0.00016
Ag6 -0.00058 -0.00109 0.00014
Au1 0.00049 -0.00020 0.00041
Au2 0.00360 -0.00177 -0.00168
Au3 0.00062 -0.00053 -0.00053
Tl1 0.00101 0.00366 -0.00152
Tl2 -0.00326 -0.00134 0.00014

F24 moved by -0.00599 0.01375 0.00005
F1 -0.00242 0.01655 -0.01090
F2 0.00050 -0.00099 0.00154
F3 -0.00160 0.00061 0.00026
F4 0.00151 0.00018 -0.00069
F5 -0.00173 0.00368 -0.00037
F6 0.00006 -0.00057 0.00010
F7 -0.00255 0.00080 -0.00026
F8 0.00168 0.00131 -0.00097
F9 -0.00362 0.01481 0.00875
F10 0.00053 -0.00047 -0.00183
F11 0.00014 0.00020 0.00087
F12 0.00442 0.00545 0.00021
F13 -0.00475 -0.00852 -0.00348
F14 -0.00041 0.00091 0.00224
F15 -0.00041 0.00048 0.00258
F16 0.00371 -0.00289 -0.00184
F17 -0.00233 0.00029 -0.00035
F18 -0.00015 0.00008 0.00019
F19 -0.00189 0.00092 0.00025
F20 0.00230 -0.00351 -0.00115
F21 -0.00610 -0.00722 0.00266
F22 0.00037 -0.00050 -0.00072
F23 0.00027 0.00015 0.00032
F24 0.07837 -0.11187 0.00408
F25 0.00015 0.00250 0.00054
F26 -0.00016 -0.00004 0.00361
F27 -0.00180 -0.00082 0.00155
F28 -0.00014 0.00600 0.01700
F29 -0.02417 0.00266 0.00239
F30 -0.00099 0.00061 -0.00001
F31 -0.00147 0.00059 0.00013
F32 -0.00325 0.00742 -0.02108
F33 0.00101 0.00255 -0.00272
F34 0.00027 -0.00010 -0.00111
F35 0.00013 -0.00049 0.00068
F36 0.00907 0.00862 -0.00113
K1 -0.00082 0.00182 0.00174
Zn1 -0.00140 -0.00541 0.00092
Zn2 0.00021 0.00033 -0.00008
Zn3 0.00000 -0.01005 0.00020
Zn4 -0.00056 -0.00028 0.00061
Zn5 -0.00368 0.00940 0.00118
Zn6 0.00026 -0.00047 -0.00281
Zn7 -0.02848 0.01956 -0.00259
Zn8 0.00034 0.00126 0.00147
Zn9 -0.01437 0.04518 0.00364
Zn10 0.00051 0.00039 -0.00200
Zn11 0.00324 0.00076 0.00114
Zn12 0.00029 -0.00062 0.00202
Ag1 -0.00129 -0.00113 -0.00098
Ag2 -0.00400 0.00388 -0.00311
Ag3 0.00274 -0.00020 -0.00244
Ag4 -0.00061 0.00016 0.00221
Ag5 0.00188 0.00066 0.00004
Ag6 -0.00015 -0.00253 0.00046
Au1 0.00069 -0.00035 0.00063
Au2 -0.00002 0.00045 -0.00002
Au3 0.00353 -0.00141 -0.00209
Tl1 -0.00026 0.00255 0.00118
Tl2 -0.00256 -0.00333 -0.00265

F24 moved by 0.00599 -0.01375 -0.00005
F1 0.00202 -0.01661 0.01257
F2 0.00027 -0.00086 0.00340
F3 -0.00143 -0.00067 0.00122
F4 0.00100 -0.00146 -0.00075
F5 0.00184 -0.00383 -0.00042
F6 0.00022 -0.00078 -0.00002
F7 -0.00179 0.00052 0.00058
F8 0.00147 -0.00158 -0.00089
F9 0.00359 -0.01557 -0.01043
F10 0.00035 -0.00011 -0.00083
F11 0.00012 -0.00011 0.00030
F12 -0.00316 -0.00653 -0.00101
F13 0.00480 0.00972 0.00550
F14 -0.00075 0.00014 0.00174
F15 -0.00062 0.00025 0.00103
F16 -0.00135 0.00107 0.00234
F17 0.00117 0.00077 -0.00013
F18 -0.00003 -0.00021 -0.00010
F19 -0.00146 0.00104 0.00020
F20 0.00173 0.00319 -0.00044
F21 0.00637 0.00802 -0.00514
F22 0.00002 -0.00005 -0.00170
F23 0.00008 0.00036 0.00035
F24 -0.07771 0.11686 -0.00354
F25 -0.00044 -0.00233 -0.00043
F26 -0.00007 0.00068 0.00352
F27 -0.00202 0.00038 0.00108
F28 0.00271 -0.00640 -0.01764
F29 0.02529 -0.00211 -0.00253
F30 -0.00082 0.00088 0.00023
F31 -0.00077 0.00017 0.00020
F32 0.00508 -0.00933 0.01997
F33 0.00070 -0.00216 -0.00239
F34 0.00033 -0.00062 -0.00104
F35 0.00003 -0.00018 0.00120
F36 -0.00864 -0.00835 0.00038
K1 0.00059 -0.00200 -0.00156
Zn1 0.00073 0.00622 0.00077
Zn2 0.00008 0.00056 -0.00067
Zn3 0.00006 0.01024 0.00069
Zn4 -0.00047 -0.00022 0.00021
Zn5 0.00434 -0.00934 0.00035
Zn6 0.00010 -0.00014 -0.00148
Zn7 0.02464 -0.01872 0.00064
Zn8 0.00055 0.00165 0.00216
Zn9 0.01620 -0.05313 -0.00156
Zn10 0.00037 0.00003 -0.00253
Zn11 -0.00376 -0.00167 0.00088
Zn12 0.00038 -0.00121 0.00124
Ag1 0.00104 -0.00110 -0.00013
Ag2 -0.00151 -0.00056 -0.00311
Ag3 0.00064 -0.00051 -0.00011
Ag4 0.00125 0.00205 -0.00037
Ag5 -0.00175 -0.00105 -0.00206
Ag6 -0.00158 0.00264 0.00024
Au1 -0.00079 0.00053 -0.00037
Au2 0.00075 -0.00061 -0.00073
Au3 -0.00330 0.00103 0.00235
Tl1 0.00387 0.00269 -0.00238
Tl2 -0.00053 -0.00157 0.00112

F24 moved by -0.00059 -0.00371 0.01452
F1 0.00315 -0.01030 0.00366
F2 0.00036 -0.00121 0.00430
F3 -0.00157 -0.00021 0.00212
F4 0.00138 -0.00101 -0.00169
F5 0.00059 -0.00077 -0.00183
F6 0.00012 -0.00065 0.00095
F7 -0.00235 0.00062 0.00161
F8 0.00128 -0.00045 -0.00226
F9 -0.00086 0.00205 -0.00350
F10 0.00035 -0.00034 0.00049
F11 0.00014 0.00009 0.00147
F12 -0.00026 -0.00356 -0.00262
F13 0.00626 0.00458 0.00132
F14 -0.00059 0.00040 0.00315
F15 -0.00075 0.00076 0.00282
F16 -0.00606 -0.00370 0.00980
F17 -0.00067 0.00048 -0.00174
F18 -0.00013 -0.00002 0.00091
F19 -0.00173 0.00123 0.00139
F20 0.00917 0.00316 0.00177
F21 -0.00499 -0.00059 -0.00230
F22 0.00011 -0.00009 0.00022
F23 0.00006 0.00030 0.00150
F24 -0.00484 0.02958 -0.03377
F25 -0.00026 -0.00035 -0.00103
F26 0.00007 0.00060 0.00503
F27 -0.00220 -0.00024 0.00263
F28 -0.00007 0.00489 0.00293
F29 -0.00033 0.00357 -0.00362
F30 -0.00092 0.00069 0.00109
F31 -0.00138 0.00043 0.00124
F32 0.00562 -0.01082 0.00885
F33 0.00087 -0.00023 -0.00417
F34 0.00021 -0.00038 0.00028
F35 0.00007 -0.00038 0.00202
F36 -0.00188 -0.00252 -0.00217
K1 -0.00117 -0.00009 -0.00392
Zn1 0.00026 0.00214 0.00363
Zn2 0.00014 0.00051 -0.00301
Zn3 -0.00049 0.00252 0.00486
Zn4 -0.00045 -0.00012 -0.00209
Zn5 -0.00678 -0.00553 0.00890
Zn6 0.00024 -0.00048 -0.00448
Zn7 0.00478 -0.00461 0.00661
Zn8 0.00039 0.00126 -0.00037
Zn9 0.00130 -0.01012 0.00826
Zn10 0.00053 0.00028 -0.00498
Zn11 0.00070 -0.00092 0.00560
Zn12 0.00024 -0.00077 -0.00103
Ag1 -0.00038 -0.00157 -0.00117
Ag2 -0.00219 0.00089 -0.00768
Ag3 0.00136 -0.00088 -0.00153
Ag4 0.00046 0.00220 -0.00024
Ag5 -0.00104 0.00007 -0.00204
Ag6 -0.00114 0.00108 -0.00017
Au1 -0.00025 0.00025 -0.00032
Au2 0.00249 -0.00159 -0.00219
Au3 0.00144 -0.00050 -0.00083
Tl1 0.00311 0.00368 -0.00182
Tl2 -0.00151 -0.00331 -0.00084

F24 moved by 0.00059 0.00371 -0.01452
F1 -0.00358 0.01005 -0.00168
F2 0.00040 -0.00065 0.00063
F3 -0.00147 0.00016 -0.00064
F4 0.00112 -0.00026 0.00026
F5 -0.00044 0.00052 0.00103
F6 0.00017 -0.00070 -0.00087
F7 -0.00199 0.00071 -0.00128
F8 0.00188 0.00019 0.00038
F9 0.00096 -0.00321 0.00150
F10 0.00053 -0.00024 -0.00316
F11 0.00013 0.00000 -0.00031
F12 0.00143 0.00247 0.00183
F13 -0.00632 -0.00338 0.00075
F14 -0.00057 0.00065 0.00083
F15 -0.00029 -0.00002 0.00079
F16 0.00871 0.00201 -0.00964
F17 -0.00052 0.00062 0.00126
F18 -0.00005 -0.00010 -0.00082
F19 -0.00162 0.00073 -0.00094
F20 -0.00486 -0.00340 -0.00319
F21 0.00515 0.00144 -0.00025
F22 0.00028 -0.00046 -0.00262
F23 0.00029 0.00020 -0.00082
F24 0.00392 -0.02976 0.03362
F25 -0.00003 0.00053 0.00116
F26 -0.00030 0.00005 0.00211
F27 -0.00162 -0.00020 0.00000
F28 0.00266 -0.00531 -0.00321
F29 0.00071 -0.00305 0.00358
F30 -0.00089 0.00079 -0.00086
F31 -0.00086 0.00033 -0.00091
F32 -0.00374 0.00874 -0.01029
F33 0.00083 0.00064 -0.00097
F34 0.00040 -0.00034 -0.00242
F35 0.00009 -0.00029 -0.00014
F36 0.00252 0.00296 0.00137
K1 0.00097 -0.00009 0.00414
Zn1 -0.00092 -0.00139 -0.00195
Zn2 0.00015 0.00038 0.00227
Zn3 0.00058 -0.00228 -0.00398
Zn4 -0.00058 -0.00037 0.00291
Zn5 0.00741 0.00561 -0.00717
Zn6 0.00012 -0.00013 0.00018
Zn7 -0.00511 0.00428 -0.00819
Zn8 0.00050 0.00164 0.00399
Zn9 -0.00138 0.00881 -0.00592
Zn10 0.00034 0.00014 0.00043
Zn11 -0.00117 0.00002 -0.00356
Zn12 0.00043 -0.00105 0.00429
Ag1 0.00012 -0.00065 0.00004
Ag2 -0.00332 0.00244 0.00138
Ag3 0.00200 0.00015 -0.00101
Ag4 0.00020 -0.00002 0.00207
Ag5 0.00116 -0.00043 0.00002
Ag6 -0.00059 -0.00097 0.00089
Au1 0.00016 -0.00006 0.00057
Au2 -0.00181 0.00147 0.00147
Au3 -0.00117 0.00011 0.00108
Tl1 0.00049 0.00158 0.00064
Tl2 -0.00156 -0.00162 -0.00066

F25 moved by 0.01500 0.00000 0.00003
F1 0.00183 0.00754 0.00340
F2 0.00041 -0.00102 0.00229
F3 -0.00170 -0.00004 0.00045
F4 0.01025 -0.00581 -0.00283
F5 0.01352 -0.00109 -0.00347
F6 -0.00011 -0.00086 0.00020
F7 -0.00251 0.00085 0.00037
F8 0.00214 -0.00026 -0.00094
F9 0.00005 0.00011 -0.00150
F10 0.00036 -0.00060 -0.00155
F11 -0.00001 0.00009 0.00035
F12 -0.00198 -0.00324 0.00176
F13 0.00137 0.00747 0.00168
F14 -0.00051 0.00051 0.00192
F15 -0.00056 0.00045 0.00167
F16 0.00138 -0.00158 0.00041
F17 -0.00038 0.00073 0.00003
F18 0.00002 0.00015 0.00023
F19 -0.00243 0.00196 -0.00041
F20 0.00211 -0.00030 -0.00074
F21 -0.00026 0.00068 -0.00043
F22 0.00154 -0.00039 -0.00078
F23 -0.00003 0.00033 0.00022
F24 0.00013 0.00041 0.00001
F25 -0.04844 -0.01952 0.01034
F26 -0.00008 0.00035 0.00312
F27 -0.00196 -0.00014 0.00126
F28 0.00589 -0.00088 -0.00086
F29 0.00095 -0.00343 -0.00114
F30 -0.00078 0.00071 0.00001
F31 -0.00549 0.00136 0.00125
F32 0.00150 -0.00103 -0.00071
F33 -0.00453 -0.00454 -0.00851
F34 0.00100 -0.00092 -0.00304
F35 0.00015 -0.00033 0.00090
F36 0.01245 0.00130 0.00657
K1 -0.00068 -0.00063 0.00012
Zn1 -0.00645 0.00270 -0.00168
Zn2 0.00040 0.00045 0.00027
Zn3 0.01413 0.01225 -0.01114
Zn4 -0.00071 0.00014 0.00038
Zn5 0.00019 0.00137 0.00062
Zn6 0.00061 -0.00048 -0.00231
Zn7 -0.00174 -0.00354 -0.00130
Zn8 -0.00029 0.00094 0.00241
Zn9 -0.00526 0.00076 0.00216
Zn10 0.00046 0.00004 -0.00221
Zn11 0.00789 0.00737 0.00461
Zn12 0.00045 -0.00041 0.00233
Ag1 0.00292 0.00089 -0.00261
Ag2 -0.00278 0.00160 -0.00303
Ag3 0.00160 -0.00052 -0.00121
Ag4 0.00155 -0.00052 -0.00058
Ag5 0.00012 0.00007 -0.00076
Ag6 -0.00111 0.00005 0.00089
Au1 -0.00221 0.00086 0.00158
Au2 0.00092 -0.00022 -0.00033
Au3 0.00382 -0.00229 0.00214
Tl1 0.00209 0.00271 -0.00137
Tl2 -0.00117 -0.00264 -0.00051

F25 moved by -0.01500 0.00000 -0.00003
F1 -0.00213 -0.00800 -0.00140
F2 0.00035 -0.00084 0.00263
F3 -0.00134 -0.00001 0.00102
F4 -0.00752 0.00438 0.00132
F5 -0.01361 0.00080 0.00280
F6 0.00040 -0.00049 -0.00014
F7 -0.00181 0.00047 -0.00005
F8 0.00101 0.00000 -0.00090
F9 0.00006 -0.00120 -0.00045
F10 0.00051 0.00002 -0.00113
F11 0.00028 0.00001 0.00080
F12 0.00306 0.00222 -0.00256
F13 -0.00144 -0.00627 0.00039
F14 -0.00064 0.00054 0.00205
F15 -0.00047 0.00029 0.00193
F16 0.00105 -0.00019 -0.00007
F17 -0.00081 0.00036 -0.00051
F18 -0.00021 -0.00028 -0.00015
F19 -0.00091 0.00000 0.00084
F20 0.00205 -0.00001 -0.00064
F21 0.00048 0.00014 -0.00206
F22 -0.00117 -0.00015 -0.00164
F23 0.00038 0.00017 0.00045
F24 -0.00079 -0.00065 -0.00005
F25 0.04821 0.02027 -0.01053
F26 -0.00015 0.00029 0.00401
F27 -0.00185 -0.00030 0.00136
F28 -0.00332 0.00059 0.00060
F29 -0.00035 0.00390 0.00110
F30 -0.00103 0.00077 0.00021
F31 0.00328 -0.00063 -0.00096
F32 0.00025 -0.00073 -0.00086
F33 0.00631 0.00496 0.00318
F34 -0.00040 0.00019 0.00087
F35 0.00001 -0.00034 0.00098
F36 -0.01167 -0.00078 -0.00714
K1 0.00047 0.00043 0.00010
Zn1 0.00581 -0.00188 0.00330
Zn2 -0.00011 0.00043 -0.00099
Zn3 -0.01414 -0.01270 0.01267
Zn4 -0.00032 -0.00064 0.00047
Zn5 0.00067 -0.00116 0.00089
Zn6 -0.00025 -0.00012 -0.00197
Zn7 0.00105 0.00340 -0.00045
Zn8 0.00118 0.00195 0.00124
Zn9 0.00522 -0.00240 0.00026
Zn10 0.00041 0.00039 -0.00232
Zn11 -0.00856 -0.00831 -0.00270
Zn12 0.00023 -0.00141 0.00095
Ag1 -0.00304 -0.00299 0.00126
Ag2 -0.00272 0.00173 -0.00323
Ag3 0.00176 -0.00021 -0.00133
Ag4 -0.00093 0.00276 0.00246
Ag5 0.00002 -0.00043 -0.00126
Ag6 -0.00063 0.00005 -0.00015
Au1 0.00207 -0.00066 -0.00130
Au2 -0.00022 0.00008 -0.00041
Au3 -0.00367 0.00198 -0.00200
Tl1 0.00151 0.00254 0.00018
Tl2 -0.00190 -0.00229 -0.00100

F25 moved by -0.00599 0.01375 0.00005
F1 0.00588 0.00998 0.00108
F2 0.00041 -0.00082 0.00281
F3 -0.00143 -0.00020 0.00098
F4 -0.00702 0.00050 0.00141
F5 0.00135 -0.00376 -0.00047
F6 0.00022 -0.00065 -0.00015
F7 -0.00044 0.00078 0.00102
F8 0.00115 -0.00056 -0.00166
F9 0.00058 -0.00024 -0.00229
F10 0.00028 0.00046 -0.00086
F11 0.00022 -0.00020 0.00042
F12 -0.00785 0.00960 -0.00797
F13 0.00620 0.01178 -0.00141
F14 -0.00063 0.00039 0.00185
F15 -0.00039 0.00036 0.00171
F16 -0.00066 0.00206 -0.00002
F17 -0.00124 0.00239 -0.00038
F18 -0.00014 -0.00050 -0.00010
F19 -0.00180 0.00137 -0.00023
F20 0.00181 0.00095 -0.00073
F21 0.00055 0.00123 -0.00012
F22 -0.00057 0.00004 -0.00201
F23 0.00030 0.00011 0.00064
F24 -0.00091 0.00191 0.00011
F25 0.00084 -0.07096 -0.01137
F26 -0.00019 0.00040 0.00396
F27 -0.00184 -0.00014 0.00158
F28 -0.00014 0.00005 -0.00002
F29 -0.01028 0.01034 0.00325
F30 -0.00094 0.00110 0.00026
F31 0.00156 -0.00249 -0.00079
F32 0.00060 -0.00101 0.00007
F33 -0.00137 -0.01109 0.00230
F34 -0.00049 -0.00094 0.00067
F35 0.00010 -0.00004 0.00111
F36 0.00426 -0.00430 -0.00013
K1 -0.00060 -0.00203 0.00017
Zn1 0.00416 0.00229 0.00326
Zn2 0.00005 0.00027 -0.00018
Zn3 0.00569 0.01946 -0.00830
Zn4 -0.00053 -0.00087 0.00045
Zn5 0.00245 -0.00775 0.00078
Zn6 -0.00012 0.00013 -0.00183
Zn7 -0.00246 -0.00643 -0.00053
Zn8 0.00096 0.00229 0.00179
Zn9 0.00281 0.00069 0.00000
Zn10 0.00022 0.00019 -0.00323
Zn11 0.00334 0.02771 0.01850
Zn12 0.00052 -0.00143 0.00055
Ag1 -0.00092 0.00010 0.00043
Ag2 -0.00273 0.00138 -0.00339
Ag3 0.00166 -0.00076 -0.00124
Ag4 -0.00012 0.00582 0.00333
Ag5 0.00016 -0.00038 -0.00174
Ag6 -0.00070 0.00051 0.00036
Au1 0.00090 -0.00014 -0.00151
Au2 0.00157 -0.00071 -0.00055
Au3 -0.00412 0.00091 -0.00086
Tl1 0.00158 0.00299 -0.00128
Tl2 -0.00173 -0.00214 0.00052

F25 moved by 0.00599 -0.01375 -0.00005
F1 -0.00629 -0.01048 0.00096
F2 0.00035 -0.00104 0.00211
F3 -0.00161 0.00015 0.00049
F4 0.00972 -0.00177 -0.00288
F5 -0.00110 0.00348 -0.00033
F6 0.00006 -0.00071 0.00023
F7 -0.00390 0.00054 -0.00071
F8 0.00201 0.00032 -0.00020
F9 -0.00048 -0.00084 0.00036
F10 0.00060 -0.00103 -0.00181
F11 0.00005 0.00029 0.00074
F12 0.00915 -0.01084 0.00740
F13 -0.00612 -0.01046 0.00339
F14 -0.00053 0.00067 0.00212
F15 -0.00064 0.00038 0.00189
F16 0.00312 -0.00387 0.00034
F17 0.00007 -0.00127 -0.00010
F18 -0.00004 0.00037 0.00018
F19 -0.00154 0.00058 0.00068
F20 0.00235 -0.00126 -0.00061
F21 -0.00032 -0.00045 -0.00239
F22 0.00096 -0.00058 -0.00040
F23 0.00005 0.00039 0.00003
F24 0.00023 -0.00217 -0.00014
F25 -0.00133 0.07037 0.00955
F26 -0.00005 0.00024 0.00318
F27 -0.00197 -0.00030 0.00105
F28 0.00268 -0.00037 -0.00027
F29 0.01058 -0.00966 -0.00320
F30 -0.00088 0.00039 -0.00004
F31 -0.00378 0.00327 0.00110
F32 0.00113 -0.00077 -0.00165
F33 0.00309 0.01140 -0.00762
F34 0.00109 0.00022 -0.00283
F35 0.00006 -0.00064 0.00076
F36 -0.00374 0.00470 -0.00069
K1 0.00039 0.00186 0.00005
Zn1 -0.00488 -0.00160 -0.00161
Zn2 0.00024 0.00061 -0.00055
Zn3 -0.00619 -0.01959 0.00981
Zn4 -0.00050 0.00037 0.00039
Zn5 -0.00160 0.00796 0.00072
Zn6 0.00048 -0.00075 -0.00245
Zn7 0.00178 0.00628 -0.00126
Zn8 -0.00007 0.00061 0.00184
Zn9 -0.00277 -0.00221 0.00244
Zn10 0.00066 0.00023 -0.00129
Zn11 -0.00309 -0.02707 -0.01481
Zn12 0.00015 -0.00039 0.00272
Ag1 0.00061 -0.00234 -0.00150
Ag2 -0.00276 0.00196 -0.00287
Ag3 0.00169 0.00003 -0.00131
Ag4 0.00081 -0.00390 -0.00185
Ag5 -0.00003 0.00003 -0.00028
Ag6 -0.00103 -0.00041 0.00038
Au1 -0.00100 0.00034 0.00177
Au2 -0.00088 0.00058 -0.00016
Au3 0.00432 -0.00130 0.00104
Tl1 0.00202 0.00226 0.00011
Tl2 -0.00133 -0.00279 -0.00205

F25 moved by -0.00059 -0.00371 0.01452
F1 -0.00211 -0.00710 -0.00641
F2 0.00049 -0.00079 0.00477
F3 -0.00122 -0.00023 0.00372
F4 -0.00281 0.00199 -0.00639
F5 -0.01066 0.00132 -0.00127
F6 0.00016 -0.00144 0.00165
F7 -0.00136 0.00138 0.00154
F8 0.00159 -0.00051 0.00035
F9 -0.00058 -0.00211 -0.00100
F10 0.00041 0.00016 0.00005
F11 -0.00010 -0.00043 0.00286
F12 0.01115 -0.01183 0.00306
F13 0.00055 -0.00134 -0.00525
F14 -0.00059 0.00026 0.00441
F15 -0.00074 0.00007 0.00408
F16 0.00168 -0.00043 -0.00350
F17 0.00018 -0.00002 -0.00180
F18 0.00014 0.00039 0.00162
F19 -0.00119 -0.00069 0.00195
F20 0.00221 -0.00046 0.00005
F21 0.00069 0.00153 -0.00207
F22 0.00045 -0.00119 0.00123
F23 0.00019 0.00084 0.00227
F24 -0.00079 -0.00048 -0.00111
F25 0.01772 0.01681 -0.10041
F26 -0.00001 0.00034 0.00631
F27 -0.00185 0.00018 0.00335
F28 0.00187 -0.00147 -0.00468
F29 -0.00336 0.00420 -0.00203
F30 -0.00101 0.00098 0.00138
F31 0.00113 -0.00016 0.00655
F32 0.00044 -0.00019 -0.00008
F33 -0.00176 0.00568 0.03055
F34 -0.00146 0.00090 0.00338
F35 0.00007 -0.00040 0.00256
F36 0.00860 0.00157 0.00028
K1 -0.00008 0.00079 0.00114
Zn1 -0.00211 0.00195 0.00575
Zn2 0.00014 0.00113 -0.00465
Zn3 -0.01777 -0.02555 0.03550
Zn4 -0.00055 0.00044 -0.00322
Zn5 -0.00021 0.00217 0.00445
Zn6 -0.00013 -0.00004 -0.00828
Zn7 0.00056 0.00202 0.00202
Zn8 0.00078 0.00187 -0.00283
Zn9 0.00087 -0.00368 0.00605
Zn10 0.00024 -0.00045 -0.00588
Zn11 0.00225 0.01334 0.02648
Zn12 0.00044 -0.00217 -0.00241
Ag1 -0.00346 -0.00382 0.00427
Ag2 -0.00252 0.00150 -0.00469
Ag3 0.00153 -0.00012 -0.00251
Ag4 -0.00018 0.00429 0.00623
Ag5 0.00027 -0.00137 -0.00320
Ag6 0.00008 0.00061 -0.00215
Au1 0.00065 -0.00030 0.00076
Au2 -0.00045 0.00033 0.00083
Au3 0.00243 -0.00101 0.00228
Tl1 0.00088 0.00191 -0.00350
Tl2 -0.00180 -0.00125 -0.00438

F25 moved by 0.00059 0.00371 -0.01452
F1 0.00178 0.00669 0.00841
F2 0.00027 -0.00107 0.00015
F3 -0.00181 0.00018 -0.00224
F4 0.00529 -0.00328 0.00504
F5 0.01075 -0.00155 0.00045
F6 0.00011 0.00009 -0.00158
F7 -0.00299 -0.00006 -0.00122
F8 0.00157 0.00026 -0.00223
F9 0.00070 0.00103 -0.00101
F10 0.00046 -0.00074 -0.00271
F11 0.00038 0.00052 -0.00171
F12 -0.00982 0.01061 -0.00381
F13 -0.00065 0.00248 0.00739
F14 -0.00056 0.00080 -0.00044
F15 -0.00030 0.00066 -0.00049
F16 0.00076 -0.00135 0.00383
F17 -0.00136 0.00111 0.00132
F18 -0.00034 -0.00052 -0.00153
F19 -0.00218 0.00268 -0.00151
F20 0.00195 0.00014 -0.00144
F21 -0.00046 -0.00072 -0.00046
F22 -0.00007 0.00064 -0.00362
F23 0.00015 -0.00035 -0.00160
F24 0.00012 0.00022 0.00106
F25 -0.01651 -0.01475 0.09752
F26 -0.00022 0.00030 0.00082
F27 -0.00196 -0.00062 -0.00073
F28 0.00071 0.00116 0.00440
F29 0.00397 -0.00382 0.00193
F30 -0.00080 0.00051 -0.00115
F31 -0.00346 0.00093 -0.00643
F32 0.00129 -0.00158 -0.00153
F33 0.00336 -0.00504 -0.03472
F34 0.00209 -0.00165 -0.00557
F35 0.00009 -0.00027 -0.00069
F36 -0.00803 -0.00112 -0.00111
K1 -0.00013 -0.00098 -0.00093
Zn1 0.00144 -0.00124 -0.00406
Zn2 0.00015 -0.00025 0.00392
Zn3 0.01581 0.02281 -0.03215
Zn4 -0.00047 -0.00094 0.00405
Zn5 0.00105 -0.00191 -0.00291
Zn6 0.00050 -0.00057 0.00404
Zn7 -0.00125 -0.00215 -0.00374
Zn8 0.00010 0.00102 0.00647
Zn9 -0.00090 0.00210 -0.00360
Zn10 0.00064 0.00088 0.00134
Zn11 -0.00247 -0.01316 -0.02402
Zn12 0.00024 0.00036 0.00568
Ag1 0.00364 0.00186 -0.00582
Ag2 -0.00297 0.00183 -0.00156
Ag3 0.00183 -0.00061 -0.00002
Ag4 0.00087 -0.00237 -0.00459
Ag5 -0.00013 0.00099 0.00118
Ag6 -0.00180 -0.00050 0.00288
Au1 -0.00074 0.00048 -0.00054
Au2 0.00116 -0.00047 -0.00159
Au3 -0.00225 0.00065 -0.00206
Tl1 0.00269 0.00333 0.00233
Tl2 -0.00128 -0.00366 0.00287

F26 moved by 0.01500 0.00000 0.00003
F1 -0.00007 -0.00018 0.00101
F2 0.00184 0.00614 0.00360
F3 -0.00110 -0.00129 0.00048
F4 0.00116 -0.00061 -0.00068
F5 0.00017 -0.00001 -0.00035
F6 0.00050 -0.00008 -0.00002
F7 -0.00158 0.00051 0.00000
F8 0.00064 0.00094 -0.00162
F9 0.00084 -0.00028 -0.00100
F10 0.00023 0.00019 -0.00191
F11 -0.00004 -0.00406 -0.00116
F12 0.00035 -0.00037 0.00017
F13 0.00001 0.00059 0.00093
F14 0.00107 0.00737 0.00084
F15 0.00236 -0.00052 0.00214
F16 0.00114 -0.00083 0.00020
F17 -0.00072 0.00057 -0.00042
F18 0.01331 0.00022 0.00571
F19 -0.00162 0.00081 0.00017
F20 -0.00148 -0.00038 -0.00091
F21 0.00074 -0.00012 -0.00181
F22 -0.00017 0.00004 -0.00066
F23 0.01665 0.00045 -0.00522
F24 -0.00037 -0.00019 0.00015
F25 -0.00011 0.00002 0.00015
F26 -0.04172 -0.01783 0.01091
F27 0.00424 -0.00314 0.00105
F28 0.00123 -0.00013 -0.00001
F29 0.00016 0.00015 -0.00001
F30 -0.00217 -0.00291 0.00227
F31 -0.00052 0.00022 0.00006
F32 0.00025 -0.00019 -0.00017
F33 0.00114 -0.00046 -0.00215
F34 -0.00520 -0.00498 -0.00415
F35 0.00050 -0.00007 0.00097
F36 0.00032 0.00028 -0.00034
K1 -0.00019 -0.00022 0.00011
Zn1 0.00000 0.00020 0.00107
Zn2 -0.00032 0.00202 0.00000
Zn3 -0.00028 0.00007 0.00013
Zn4 -0.00173 -0.00367 0.00039
Zn5 0.00081 -0.00002 0.00086
Zn6 -0.00587 0.00174 -0.00079
Zn7 -0.00088 -0.00006 -0.00062
Zn8 0.01029 0.00741 0.00572
Zn9 0.00006 -0.00089 0.00074
Zn10 -0.00694 0.00272 -0.00409
Zn11 -0.00020 -0.00004 0.00105
Zn12 0.01308 0.01022 -0.00826
Ag1 -0.00003 -0.00090 -0.00054
Ag2 -0.00212 0.00267 -0.00424
Ag3 0.00109 -0.00027 0.00031
Ag4 0.00025 0.00117 0.00131
Ag5 0.00112 0.00012 -0.00049
Ag6 -0.00133 -0.00068 0.00044
Au1 -0.00007 0.00020 -0.00007
Au2 0.00044 -0.00010 -0.00037
Au3 -0.00007 -0.00020 -0.00008
Tl1 0.00085 0.00211 -0.00031
Tl2 0.00010 -0.00348 -0.00050

F26 moved by -0.01500 0.00000 -0.00003
F1 -0.00025 -0.00024 0.00098
F2 -0.00104 -0.00801 0.00137
F3 -0.00194 0.00124 0.00101
F4 0.00135 -0.00066 -0.00077
F5 -0.00001 -0.00025 -0.00046
F6 -0.00021 -0.00126 0.00010
F7 -0.00277 0.00081 0.00035
F8 0.00253 -0.00118 -0.00027
F9 -0.00074 -0.00083 -0.00094
F10 0.00067 -0.00076 -0.00075
F11 0.00040 0.00417 0.00237
F12 0.00083 -0.00067 -0.00098
F13 -0.00004 0.00061 0.00108
F14 -0.00225 -0.00631 0.00317
F15 -0.00339 0.00131 0.00148
F16 0.00131 -0.00094 0.00011
F17 -0.00046 0.00053 -0.00008
F18 -0.01333 -0.00025 -0.00545
F19 -0.00173 0.00114 0.00027
F20 0.00565 0.00006 -0.00046
F21 -0.00050 0.00094 -0.00070
F22 0.00055 -0.00060 -0.00174
F23 -0.01666 -0.00003 0.00614
F24 -0.00030 -0.00006 -0.00020
F25 -0.00017 0.00015 -0.00004
F26 0.04168 0.01877 -0.00422
F27 -0.00795 0.00261 0.00155
F28 0.00135 -0.00020 -0.00031
F29 0.00036 0.00030 -0.00006
F30 0.00025 0.00440 -0.00202
F31 -0.00171 0.00055 0.00030
F32 0.00150 -0.00160 -0.00142
F33 0.00056 0.00086 -0.00297
F34 0.00588 0.00424 0.00174
F35 -0.00034 -0.00062 0.00092
F36 0.00029 0.00014 -0.00044
K1 -0.00003 0.00004 0.00011
Zn1 -0.00068 0.00055 0.00063
Zn2 0.00061 -0.00113 -0.00075
Zn3 0.00036 0.00016 0.00078
Zn4 0.00070 0.00317 0.00042
Zn5 0.00004 0.00023 0.00068
Zn6 0.00621 -0.00242 -0.00355
Zn7 0.00020 -0.00008 -0.00110
Zn8 -0.00949 -0.00435 -0.00201
Zn9 -0.00007 -0.00070 0.00173
Zn10 0.00784 -0.00223 -0.00052
Zn11 -0.00029 -0.00083 0.00099
Zn12 -0.01234 -0.01246 0.01185
Ag1 -0.00024 -0.00130 -0.00055
Ag2 -0.00356 0.00060 -0.00214
Ag3 0.00232 -0.00044 -0.00289
Ag4 0.00039 0.00102 0.00054
Ag5 -0.00100 -0.00048 -0.00154
Ag6 -0.00040 0.00077 0.00028
Au1 -0.00002 -0.00001 0.00032
Au2 0.00025 -0.00003 -0.00036
Au3 0.00033 -0.00018 0.00034
Tl1 0.00274 0.00317 -0.00087
Tl2 -0.00318 -0.00141 -0.00105

F26 moved by -0.00599 0.01375 0.00005
F1 -0.00021 -0.00031 0.00069
F2 0.00644 0.00894 0.00462
F3 -0.00276 0.00424 0.00059
F4 0.00138 -0.00067 -0.00082
F5 0.00000 0.00020 -0.00042
F6 -0.00053 0.00115 0.00021
F7 -0.00232 0.00029 -0.00058
F8 0.00228 0.00055 -0.00140
F9 -0.00105 -0.00122 -0.00195
F10 0.00089 -0.00014 -0.00233
F11 -0.01100 0.01191 0.00458
F12 0.00105 -0.00103 -0.00182
F13 -0.00008 0.00067 0.00117
F14 0.00468 0.01019 -0.00035
F15 -0.00146 -0.00046 0.00146
F16 0.00129 -0.00100 -0.00005
F17 -0.00067 0.00023 -0.00027
F18 0.00310 -0.00427 0.00008
F19 -0.00203 0.00193 0.00044
F20 0.00347 -0.00325 0.00115
F21 -0.00056 0.00020 -0.00047
F22 0.00063 0.00025 -0.00043
F23 0.00158 -0.00430 0.00101
F24 -0.00016 -0.00039 0.00011
F25 -0.00013 0.00020 0.00007
F26 -0.00026 -0.06301 -0.00170
F27 -0.00667 -0.00025 0.00227
F28 0.00135 -0.00012 -0.00003
F29 0.00019 0.00033 0.00022
F30 -0.01050 0.01104 -0.00622
F31 -0.00147 0.00025 0.00096
F32 0.00230 -0.00016 0.00048
F33 0.00043 0.00233 -0.00293
F34 -0.00173 -0.01139 0.00214
F35 -0.00069 0.00151 0.00100
F36 0.00043 0.00056 -0.00021
K1 -0.00014 -0.00037 0.00020
Zn1 -0.00079 0.00011 0.00139
Zn2 0.00227 -0.00789 -0.00078
Zn3 0.00057 -0.00034 0.00138
Zn4 -0.00237 -0.00598 0.00064
Zn5 0.00018 0.00106 0.00032
Zn6 0.00383 0.00140 -0.00327
Zn7 -0.00014 0.00073 -0.00077
Zn8 0.00379 0.02456 0.01473
Zn9 -0.00024 -0.00106 0.00036
Zn10 0.00521 0.00196 -0.00023
Zn11 -0.00014 -0.00113 0.00052
Zn12 0.00317 0.01885 -0.00841
Ag1 -0.00007 -0.00113 -0.00118
Ag2 -0.00373 0.00284 -0.00394
Ag3 0.00148 0.00125 -0.00104
Ag4 0.00047 0.00155 0.00114
Ag5 -0.00068 0.00092 -0.00251
Ag6 -0.00104 -0.00178 0.00027
Au1 -0.00029 0.00035 0.00051
Au2 0.00052 -0.00024 -0.00011
Au3 0.00028 -0.00030 -0.00020
Tl1 0.00221 0.00059 -0.00124
Tl2 -0.00156 -0.00094 0.00094

F26 moved by 0.00599 -0.01375 -0.00005
F1 -0.00011 -0.00011 0.00130
F2 -0.00577 -0.01089 0.00032
F3 -0.00027 -0.00431 0.00090
F4 0.00113 -0.00060 -0.00063
F5 0.00015 -0.00045 -0.00039
F6 0.00080 -0.00251 -0.00013
F7 -0.00201 0.00105 0.00091
F8 0.00089 -0.00082 -0.00046
F9 0.00113 0.00008 0.00000
F10 0.00000 -0.00040 -0.00034
F11 0.01103 -0.01153 -0.00325
F12 0.00014 -0.00002 0.00100
F13 0.00006 0.00053 0.00084
F14 -0.00576 -0.00906 0.00432
F15 0.00041 0.00117 0.00215
F16 0.00115 -0.00078 0.00036
F17 -0.00052 0.00088 -0.00021
F18 -0.00338 0.00415 -0.00001
F19 -0.00132 0.00003 0.00003
F20 0.00067 0.00297 -0.00248
F21 0.00080 0.00064 -0.00203
F22 -0.00025 -0.00085 -0.00199
F23 -0.00111 0.00478 -0.00034
F24 -0.00050 0.00014 -0.00015
F25 -0.00016 -0.00003 0.00003
F26 -0.00003 0.06324 0.00687
F27 0.00295 -0.00016 0.00037
F28 0.00123 -0.00020 -0.00028
F29 0.00032 0.00013 -0.00029
F30 0.00884 -0.00975 0.00665
F31 -0.00077 0.00050 -0.00063
F32 -0.00058 -0.00161 -0.00208
F33 0.00127 -0.00191 -0.00222
F34 0.00237 0.01060 -0.00452
F35 0.00086 -0.00217 0.00088
F36 0.00018 -0.00014 -0.00058
K1 -0.00008 0.00019 0.00002
Zn1 0.00010 0.00065 0.00030
Zn2 -0.00198 0.00877 0.00002
Zn3 -0.00048 0.00058 -0.00046
Zn4 0.00134 0.00549 0.00015
Zn5 0.00067 -0.00084 0.00120
Zn6 -0.00342 -0.00194 -0.00105
Zn7 -0.00054 -0.00088 -0.00096
Zn8 -0.00221 -0.02059 -0.00986
Zn9 0.00022 -0.00053 0.00211
Zn10 -0.00439 -0.00161 -0.00434
Zn11 -0.00035 0.00024 0.00152
Zn12 -0.00312 -0.02130 0.01254
Ag1 -0.00020 -0.00107 0.00008
Ag2 -0.00178 0.00047 -0.00234
Ag3 0.00189 -0.00198 -0.00152
Ag4 0.00018 0.00064 0.00072
Ag5 0.00086 -0.00144 0.00038
Ag6 -0.00067 0.00190 0.00046
Au1 0.00019 -0.00016 -0.00025
Au2 0.00018 0.00010 -0.00063
Au3 -0.00002 -0.00009 0.00046
Tl1 0.00136 0.00464 0.00006
Tl2 -0.00156 -0.00386 -0.00252

F26 moved by -0.00059 -0.00371 0.01452
F1 -0.00016 -0.00054 0.00338
F2 -0.00280 -0.00699 -0.00495
F3 -0.00125 -0.00077 -0.00359
F4 0.00131 -0.00076 0.00195
F5 0.00013 -0.00012 0.00098
F6 -0.00009 -0.00087 -0.00102
F7 -0.00221 0.00047 0.00115
F8 0.00102 -0.00191 0.00068
F9 0.00054 -0.00053 0.00116
F10 0.00012 -0.00170 -0.00192
F11 -0.00356 0.00411 -0.00210
F12 0.00042 -0.00109 0.00211
F13 0.00000 0.00091 0.00312
F14 -0.00059 -0.00004 -0.00263
F15 -0.00063 0.00002 -0.00268
F16 0.00087 -0.00101 0.00239
F17 -0.00107 0.00015 0.00154
F18 0.00755 0.00090 0.00006
F19 -0.00177 0.00094 0.00081
F20 0.00331 -0.00103 0.00901
F21 -0.00041 0.00105 0.00067
F22 0.00091 0.00081 -0.00228
F23 -0.01199 0.00163 -0.00209
F24 0.00025 0.00027 0.00149
F25 -0.00060 0.00027 0.00282
F26 0.01426 0.02018 -0.09097
F27 -0.00412 0.00129 -0.00427
F28 0.00119 0.00021 0.00179
F29 0.00013 0.00086 0.00163
F30 0.00986 -0.00992 0.00236
F31 -0.00214 0.00111 0.00086
F32 0.00145 0.00044 0.00070
F33 0.00108 -0.00080 -0.00032
F34 -0.00360 0.00616 0.03165
F35 0.00078 -0.00098 -0.00084
F36 0.00033 0.00024 0.00078
K1 -0.00009 0.00005 -0.00107
Zn1 -0.00001 0.00115 -0.00349
Zn2 -0.00035 0.00278 0.00362
Zn3 -0.00044 0.00064 -0.00363
Zn4 0.00006 0.00152 0.00333
Zn5 0.00033 0.00014 -0.00544
Zn6 0.00057 -0.00306 0.00258
Zn7 -0.00025 -0.00013 -0.00454
Zn8 0.00504 0.01320 0.02634
Zn9 -0.00030 -0.00143 -0.00234
Zn10 -0.00148 0.00154 0.00255
Zn11 0.00014 -0.00088 -0.00254
Zn12 -0.01307 -0.02819 0.03835
Ag1 0.00025 -0.00293 -0.00355
Ag2 -0.00352 0.00119 -0.00031
Ag3 0.00349 -0.00040 -0.00077
Ag4 0.00173 0.00185 -0.00234
Ag5 -0.00012 -0.00104 0.00052
Ag6 -0.00108 0.00064 0.00173
Au1 -0.00020 0.00015 -0.00184
Au2 0.00084 -0.00022 -0.00166
Au3 0.00096 -0.00061 -0.00120
Tl1 0.00218 0.00245 0.00092
Tl2 -0.00320 -0.00136 0.00134

F26 moved by 0.00059 0.00371 -0.01452
F1 -0.00017 0.00012 -0.00139
F2 0.00356 0.00514 0.00986
F3 -0.00180 0.00074 0.00509
F4 0.00121 -0.00051 -0.00339
F5 0.00003 -0.00013 -0.00178
F6 0.00038 -0.00049 0.00109
F7 -0.00213 0.00086 -0.00084
F8 0.00214 0.00169 -0.00255
F9 -0.00045 -0.00059 -0.00310
F10 0.00079 0.00117 -0.00083
F11 0.00392 -0.00412 0.00323
F12 0.00076 0.00006 -0.00292
F13 -0.00003 0.00030 -0.00111
F14 -0.00061 0.00101 0.00670
F15 -0.00040 0.00071 0.00632
F16 0.00157 -0.00077 -0.00208
F17 -0.00010 0.00096 -0.00204
F18 -0.00778 -0.00100 -0.00001
F19 -0.00158 0.00102 -0.00039
F20 0.00081 0.00070 -0.01076
F21 0.00065 -0.00023 -0.00316
F22 -0.00052 -0.00136 -0.00017
F23 0.01226 -0.00109 0.00273
F24 -0.00093 -0.00053 -0.00154
F25 0.00030 -0.00010 -0.00270
F26 -0.01308 -0.01741 0.09478
F27 0.00030 -0.00174 0.00696
F28 0.00140 -0.00053 -0.00210
F29 0.00040 -0.00041 -0.00171
F30 -0.01151 0.01125 -0.00211
F31 -0.00011 -0.00035 -0.00055
F32 0.00028 -0.00222 -0.00228
F33 0.00061 0.00122 -0.00481
F34 0.00410 -0.00663 -0.03287
F35 -0.00061 0.00030 0.00272
F36 0.00028 0.00018 -0.00155
K1 -0.00012 -0.00023 0.00130
Zn1 -0.00067 -0.00040 0.00518
Zn2 0.00063 -0.00185 -0.00436
Zn3 0.00054 -0.00041 0.00453
Zn4 -0.00108 -0.00200 -0.00248
Zn5 0.00052 0.00007 0.00703
Zn6 -0.00023 0.00245 -0.00687
Zn7 -0.00043 -0.00001 0.00280
Zn8 -0.00382 -0.00932 -0.02223
Zn9 0.00029 -0.00014 0.00480
Zn10 0.00237 -0.00116 -0.00707
Zn11 -0.00064 0.00000 0.00456
Zn12 0.01202 0.02321 -0.03242
Ag1 -0.00051 0.00068 0.00243
Ag2 -0.00203 0.00211 -0.00602
Ag3 -0.00007 -0.00029 -0.00186
Ag4 -0.00105 0.00035 0.00417
Ag5 0.00026 0.00062 -0.00261
Ag6 -0.00065 -0.00054 -0.00103
Au1 0.00009 0.00005 0.00209
Au2 -0.00015 0.00009 0.00094
Au3 -0.00070 0.00023 0.00147
Tl1 0.00141 0.00278 -0.00213
Tl2 0.00012 -0.00351 -0.00298

F27 moved by 0.01500 0.00000 0.00003
F1 -0.00022 -0.00029 0.00098
F2 0.00300 -0.00194 0.00270
F3 -0.00340 0.00723 -0.00114
F4 0.00133 -0.00072 -0.00087
F5 0.00033 -0.00017 -0.00058
F6 0.00062 -0.00016 0.00006
F7 -0.00288 0.00065 0.00051
F8 0.00306 -0.00233 -0.00243
F9 -0.00063 -0.00061 -0.00129
F10 0.00097 -0.00065 -0.00104
F11 0.00063 0.00063 0.00054
F12 0.00058 -0.00110 -0.00047
F13 -0.00011 0.00076 0.00128
F14 -0.00024 -0.00108 0.00234
F15 -0.00407 0.00733 0.00138
F16 0.00128 -0.00093 0.00025
F17 -0.00074 0.00001 -0.00001
F18 -0.00252 -0.00228 -0.00194
F19 -0.00183 0.00115 0.00009
F20 0.00704 -0.00342 0.00281
F21 -0.00292 0.00082 0.00071
F22 0.00024 -0.00057 -0.00114
F23 0.01059 0.00530 0.01144
F24 0.00007 0.00017 -0.00023
F25 -0.00020 0.00013 0.00012
F26 0.00595 -0.00221 0.00091
F27 -0.03958 0.00587 -0.01454
F28 0.00138 -0.00015 -0.00029
F29 0.00053 0.00060 0.00032
F30 0.00256 0.00383 -0.00484
F31 -0.00137 0.00070 0.00078
F32 0.00238 -0.00178 -0.00186
F33 -0.00024 0.00112 -0.00228
F34 0.00114 -0.00026 -0.00145
F35 -0.00147 -0.00393 0.00288
F36 0.00032 0.00049 -0.00181
K1 -0.00006 -0.00005 -0.00002
Zn1 -0.00044 0.00127 0.00184
Zn2 0.00183 -0.00185 0.00117
Zn3 -0.00010 0.00003 0.00049
Zn4 -0.00138 0.00057 -0.00005
Zn5 -0.00022 0.00049 -0.00083
Zn6 0.00177 -0.00363 -0.00401
Zn7 0.00051 0.00033 -0.00114
Zn8 -0.00024 0.00342 0.00319
Zn9 -0.00088 -0.00130 0.00187
Zn10 0.00753 -0.00003 0.00352
Zn11 0.00063 -0.00146 0.00047
Zn12 -0.00622 0.00012 0.00237
Ag1 -0.00015 -0.00118 -0.00055
Ag2 0.00043 0.00385 -0.00425
Ag3 0.00522 -0.00913 0.00369
Ag4 0.00021 0.00115 0.00060
Ag5 0.01055 0.00361 0.00355
Ag6 -0.00220 -0.00083 -0.00006
Au1 0.00011 0.00005 0.00018
Au2 0.00031 -0.00010 -0.00031
Au3 0.00030 -0.00024 0.00005
Tl1 0.00341 -0.00448 -0.00311
Tl2 -0.00249 -0.00283 -0.00057

F27 moved by -0.01500 0.00000 -0.00003
F1 -0.00010 -0.00014 0.00101
F2 -0.00224 0.00001 0.00228
F3 0.00038 -0.00740 0.00270
F4 0.00119 -0.00055 -0.00058
F5 -0.00018 -0.00009 -0.00023
F6 -0.00034 -0.00120 0.00003
F7 -0.00146 0.00067 -0.00019
F8 0.00011 0.00210 0.00058
F9 0.00070 -0.00050 -0.00065
F10 -0.00009 0.00006 -0.00163
F11 -0.00036 -0.00053 0.00064
F12 0.00060 0.00006 -0.00034
F13 0.00008 0.00045 0.00072
F14 -0.00091 0.00213 0.00165
F15 0.00293 -0.00651 0.00226
F16 0.00116 -0.00085 0.00006
F17 -0.00045 0.00110 -0.00048
F18 0.00239 0.00199 0.00195
F19 -0.00151 0.00082 0.00035
F20 -0.00292 0.00315 -0.00421
F21 0.00317 0.00003 -0.00319
F22 0.00015 0.00002 -0.00128
F23 -0.01018 -0.00471 -0.01041
F24 -0.00073 -0.00042 0.00017
F25 -0.00009 0.00004 -0.00002
F26 -0.00625 0.00295 0.00631
F27 0.03596 -0.00627 0.01828
F28 0.00120 -0.00018 -0.00003
F29 -0.00001 -0.00014 -0.00039
F30 -0.00427 -0.00233 0.00514
F31 -0.00088 0.00007 -0.00044
F32 -0.00059 -0.00003 0.00027
F33 0.00193 -0.00073 -0.00286
F34 -0.00053 -0.00046 -0.00069
F35 0.00155 0.00340 -0.00103
F36 0.00029 -0.00008 0.00104
K1 -0.00015 -0.00014 0.00025
Zn1 -0.00024 -0.00052 -0.00016
Zn2 -0.00158 0.00270 -0.00194
Zn3 0.00019 0.00021 0.00042
Zn4 0.00040 -0.00106 0.00085
Zn5 0.00106 -0.00028 0.00238
Zn6 -0.00134 0.00304 -0.00029
Zn7 -0.00118 -0.00048 -0.00058
Zn8 0.00106 -0.00054 0.00040
Zn9 0.00087 -0.00027 0.00061
Zn10 -0.00675 0.00047 -0.00853
Zn11 -0.00113 0.00057 0.00157
Zn12 0.00688 -0.00192 0.00082
Ag1 -0.00011 -0.00104 -0.00056
Ag2 -0.00518 -0.00035 -0.00234
Ag3 -0.00179 0.00858 -0.00637
Ag4 0.00046 0.00105 0.00124
Ag5 -0.01131 -0.00439 -0.00613
Ag6 0.00049 0.00095 0.00079
Au1 -0.00023 0.00015 0.00008
Au2 0.00038 -0.00003 -0.00042
Au3 -0.00004 -0.00015 0.00021
Tl1 0.00014 0.00961 0.00183
Tl2 -0.00059 -0.00211 -0.00096

F27 moved by -0.00599 0.01375 0.00005
F1 -0.00006 -0.00013 0.00075
F2 -0.00088 -0.00149 0.00179
F3 0.00049 0.00199 0.00111
F4 0.00119 -0.00049 -0.00039
F5 -0.00037 0.00021 -0.00009
F6 0.00017 0.00063 0.00017
F7 -0.00188 0.00010 0.00015
F8 -0.00089 0.00438 0.00130
F9 0.00147 0.00063 -0.00235
F10 0.00006 -0.00065 -0.00185
F11 0.00053 0.00125 0.00079
F12 0.00086 0.00016 -0.00050
F13 0.00005 0.00034 0.00071
F14 -0.00147 0.00456 0.00189
F15 0.01030 0.00873 0.00411
F16 0.00120 -0.00090 0.00005
F17 -0.00075 0.00121 -0.00059
F18 -0.00089 0.00496 0.00722
F19 -0.00135 0.00113 -0.00032
F20 -0.00291 0.00037 -0.00314
F21 0.00131 -0.00320 -0.00355
F22 0.00002 0.00096 -0.00122
F23 -0.00061 -0.00392 -0.00077
F24 -0.00043 -0.00082 -0.00010
F25 -0.00005 0.00017 0.00044
F26 -0.00524 0.00013 0.00568
F27 0.01872 -0.05313 0.01344
F28 0.00114 -0.00018 0.00018
F29 0.00001 -0.00030 -0.00009
F30 0.00103 -0.00092 -0.00044
F31 -0.00094 0.00044 0.00066
F32 -0.00232 -0.00234 0.00027
F33 0.00202 0.00063 -0.00157
F34 -0.00015 -0.00065 -0.00028
F35 -0.00238 0.00850 -0.00500
F36 0.00022 -0.00013 0.00247
K1 -0.00007 -0.00010 0.00046
Zn1 -0.00011 -0.00133 -0.00076
Zn2 -0.00261 -0.00176 0.00109
Zn3 -0.00015 -0.00100 0.00051
Zn4 0.00199 -0.00250 0.00124
Zn5 0.00087 0.00004 0.00221
Zn6 -0.00299 -0.00164 -0.00541
Zn7 -0.00098 0.00018 0.00060
Zn8 0.00283 -0.00147 0.00005
Zn9 0.00098 0.00016 -0.00011
Zn10 -0.00277 0.00671 -0.01196
Zn11 -0.00102 0.00117 0.00067
Zn12 0.00163 0.00143 0.00088
Ag1 -0.00017 -0.00123 -0.00081
Ag2 -0.00579 0.00233 -0.00198
Ag3 -0.00652 0.01770 -0.01089
Ag4 0.00034 0.00121 0.00085
Ag5 0.00013 -0.00081 -0.00094
Ag6 0.00021 -0.00245 0.00121
Au1 -0.00009 0.00016 -0.00002
Au2 0.00021 0.00002 -0.00017
Au3 0.00029 -0.00033 -0.00024
Tl1 -0.00116 0.01598 0.00265
Tl2 -0.00226 -0.00472 -0.00005

F27 moved by 0.00599 -0.01375 -0.00005
F1 -0.00026 -0.00029 0.00123
F2 0.00166 -0.00034 0.00315
F3 -0.00357 -0.00200 0.00037
F4 0.00133 -0.00078 -0.00107
F5 0.00053 -0.00046 -0.00072
F6 0.00012 -0.00198 -0.00009
F7 -0.00246 0.00123 0.00016
F8 0.00412 -0.00481 -0.00317
F9 -0.00136 -0.00174 0.00038
F10 0.00082 0.00008 -0.00083
F11 -0.00026 -0.00115 0.00039
F12 0.00032 -0.00120 -0.00030
F13 -0.00008 0.00086 0.00130
F14 0.00031 -0.00348 0.00214
F15 -0.01111 -0.00786 -0.00041
F16 0.00125 -0.00088 0.00025
F17 -0.00044 -0.00011 0.00009
F18 0.00074 -0.00516 -0.00699
F19 -0.00200 0.00083 0.00076
F20 0.00703 -0.00073 0.00174
F21 -0.00108 0.00399 0.00109
F22 0.00037 -0.00151 -0.00118
F23 0.00075 0.00435 0.00136
F24 -0.00023 0.00056 0.00005
F25 -0.00024 -0.00001 -0.00034
F26 0.00492 0.00046 0.00152
F27 -0.02242 0.05208 -0.00913
F28 0.00145 -0.00015 -0.00050
F29 0.00051 0.00076 0.00002
F30 -0.00271 0.00248 0.00059
F31 -0.00130 0.00032 -0.00034
F32 0.00408 0.00059 -0.00185
F33 -0.00034 -0.00022 -0.00355
F34 0.00075 -0.00009 -0.00188
F35 0.00254 -0.00923 0.00708
F36 0.00040 0.00056 -0.00329
K1 -0.00015 -0.00009 -0.00023
Zn1 -0.00057 0.00210 0.00249
Zn2 0.00291 0.00258 -0.00184
Zn3 0.00023 0.00123 0.00040
Zn4 -0.00303 0.00197 -0.00044
Zn5 -0.00002 0.00019 -0.00066
Zn6 0.00334 0.00110 0.00107
Zn7 0.00030 -0.00031 -0.00232
Zn8 -0.00194 0.00439 0.00353
Zn9 -0.00101 -0.00176 0.00259
Zn10 0.00357 -0.00612 0.00703
Zn11 0.00054 -0.00207 0.00136
Zn12 -0.00095 -0.00324 0.00238
Ag1 -0.00009 -0.00099 -0.00029
Ag2 0.00036 0.00108 -0.00433
Ag3 0.00926 -0.01707 0.00734
Ag4 0.00033 0.00098 0.00101
Ag5 0.00006 0.00047 -0.00108
Ag6 -0.00198 0.00252 -0.00049
Au1 -0.00002 0.00003 0.00029
Au2 0.00048 -0.00016 -0.00055
Au3 -0.00004 -0.00005 0.00050
Tl1 0.00508 -0.01160 -0.00433
Tl2 -0.00077 -0.00018 -0.00149

F27 moved by -0.00059 -0.00371 0.01452
F1 -0.00025 -0.00054 0.00329
F2 0.00037 -0.00119 -0.00180
F3 -0.00262 -0.00015 -0.00489
F4 0.00091 -0.00050 0.00114
F5 0.00010 -0.00020 0.00074
F6 0.00002 -0.00108 -0.00099
F7 -0.00296 0.00116 0.00207
F8 0.00085 0.00184 -0.00012
F9 -0.00119 -0.00204 0.00117
F10 0.00063 -0.00100 -0.00031
F11 -0.00006 -0.00036 -0.00119
F12 0.00060 -0.00089 0.00066
F13 -0.00013 0.00078 0.00396
F14 -0.00041 -0.00005 -0.00244
F15 -0.00488 -0.00409 -0.00625
F16 0.00081 -0.00081 0.00216
F17 -0.00024 -0.00009 0.00150
F18 -0.00430 0.01684 0.00607
F19 -0.00210 0.00041 0.00197
F20 0.00639 -0.00111 0.00201
F21 -0.00058 0.00324 0.00904
F22 0.00020 -0.00075 -0.00058
F23 0.01894 0.00855 0.00275
F24 -0.00067 0.00012 0.00136
F25 -0.00021 0.00031 0.00205
F26 0.00013 0.00166 -0.00201
F27 -0.01778 0.01855 -0.13215
F28 0.00083 0.00013 0.00172
F29 0.00072 0.00053 0.00144
F30 -0.01601 -0.00693 0.00692
F31 -0.00097 0.00089 0.00159
F32 0.00024 -0.00004 -0.00013
F33 0.00103 0.00096 -0.00156
F34 0.00038 0.00063 -0.00014
F35 0.00645 -0.01991 0.00521
F36 -0.00009 0.00062 0.00052
K1 -0.00025 0.00027 -0.00179
Zn1 -0.00040 0.00089 -0.00239
Zn2 0.00340 0.00743 0.00194
Zn3 0.00015 0.00062 -0.00255
Zn4 -0.00430 0.00247 0.00316
Zn5 0.00010 0.00051 -0.00344
Zn6 -0.00227 -0.00606 0.00238
Zn7 0.00069 0.00138 -0.00578
Zn8 0.00357 -0.00071 0.00555
Zn9 0.00001 -0.00143 -0.00165
Zn10 0.00388 -0.00772 0.08301
Zn11 -0.00076 -0.00258 -0.00309
Zn12 0.00120 -0.00152 0.00461
Ag1 -0.00014 -0.00123 -0.00218
Ag2 -0.00495 0.00005 0.00262
Ag3 0.00857 -0.01574 0.00953
Ag4 -0.00002 0.00099 -0.00115
Ag5 0.00629 0.00200 0.00480
Ag6 -0.00042 0.00108 0.00157
Au1 0.00141 -0.00050 -0.00227
Au2 0.00105 -0.00035 -0.00203
Au3 0.00084 -0.00058 -0.00133
Tl1 0.00037 0.00654 0.00454
Tl2 -0.00214 -0.00132 0.00114

F27 moved by 0.00059 0.00371 -0.01452
F1 -0.00007 0.00012 -0.00128
F2 0.00040 -0.00067 0.00668
F3 -0.00042 0.00014 0.00631
F4 0.00160 -0.00077 -0.00257
F5 0.00005 -0.00005 -0.00153
F6 0.00027 -0.00027 0.00106
F7 -0.00141 0.00017 -0.00188
F8 0.00229 -0.00209 -0.00169
F9 0.00131 0.00095 -0.00311
F10 0.00024 0.00042 -0.00236
F11 0.00033 0.00044 0.00234
F12 0.00058 -0.00014 -0.00144
F13 0.00010 0.00042 -0.00196
F14 -0.00074 0.00111 0.00638
F15 0.00387 0.00479 0.00989
F16 0.00163 -0.00097 -0.00184
F17 -0.00095 0.00121 -0.00198
F18 0.00403 -0.01667 -0.00591
F19 -0.00125 0.00154 -0.00151
F20 -0.00227 0.00077 -0.00336
F21 0.00079 -0.00248 -0.01191
F22 0.00019 0.00020 -0.00182
F23 -0.01830 -0.00791 -0.00209
F24 0.00001 -0.00038 -0.00140
F25 -0.00008 -0.00014 -0.00192
F26 -0.00034 -0.00104 0.00911
F27 0.01361 -0.01910 0.12603
F28 0.00175 -0.00046 -0.00202
F29 -0.00021 -0.00008 -0.00150
F30 0.01385 0.00825 -0.00655
F31 -0.00128 -0.00013 -0.00125
F32 0.00147 -0.00176 -0.00144
F33 0.00067 -0.00057 -0.00353
F34 0.00022 -0.00135 -0.00201
F35 -0.00614 0.01881 -0.00323
F36 0.00071 -0.00022 -0.00126
K1 0.00003 -0.00045 0.00200
Zn1 -0.00028 -0.00016 0.00402
Zn2 -0.00307 -0.00649 -0.00264
Zn3 -0.00006 -0.00039 0.00342
Zn4 0.00323 -0.00295 -0.00230
Zn5 0.00075 -0.00030 0.00495
Zn6 0.00262 0.00545 -0.00663
Zn7 -0.00139 -0.00156 0.00406
Zn8 -0.00266 0.00361 -0.00189
Zn9 -0.00002 -0.00014 0.00407
Zn10 -0.00228 0.00765 -0.07829
Zn11 0.00028 0.00175 0.00511
Zn12 -0.00050 -0.00032 -0.00131
Ag1 -0.00012 -0.00098 0.00106
Ag2 -0.00040 0.00330 -0.00893
Ag3 -0.00563 0.01589 -0.01249
Ag4 0.00068 0.00120 0.00298
Ag5 -0.00627 -0.00244 -0.00683
Ag6 -0.00131 -0.00099 -0.00084
Au1 -0.00151 0.00069 0.00252
Au2 -0.00035 0.00022 0.00129
Au3 -0.00058 0.00020 0.00158
Tl1 0.00324 -0.00128 -0.00571
Tl2 -0.00093 -0.00361 -0.00266

F28 moved by 0.01500 0.00000 0.00003
F1 0.00001 -0.00141 0.00155
F2 0.00027 -0.00094 0.00207
F3 -0.00141 0.00001 0.00033
F4 -0.00340 0.00679 0.00202
F5 -0.00091 -0.00313 0.00221
F6 0.00008 -0.00043 -0.00074
F7 0.00135 -0.00133 -0.00228
F8 0.00136 0.00016 -0.00127
F9 0.00010 -0.00095 -0.00103
F10 -0.00016 -0.00039 -0.00148
F11 0.00056 -0.00010 0.00050
F12 0.00076 -0.00016 -0.00021
F13 0.00781 -0.00488 -0.00324
F14 -0.00066 0.00064 0.00192
F15 -0.00046 0.00036 0.00137
F16 -0.00198 0.00138 0.00290
F17 0.00010 0.00045 0.00017
F18 -0.00043 -0.00002 -0.00071
F19 0.00305 -0.00193 -0.00118
F20 0.00186 -0.00010 -0.00060
F21 0.00075 0.00025 -0.00228
F22 -0.00398 -0.00038 0.00054
F23 0.00060 0.00014 -0.00005
F24 -0.00272 -0.00278 -0.00222
F25 0.00443 0.00053 0.00100
F26 -0.00018 0.00036 0.00346
F27 -0.00182 -0.00035 0.00081
F28 -0.12011 0.04026 0.05081
F29 0.00632 0.00298 0.00479
F30 -0.00110 0.00075 -0.00053
F31 -0.01411 0.00253 0.00311
F32 0.00030 -0.00085 -0.00151
F33 0.00136 0.00026 -0.00259
F34 -0.00004 0.00133 0.00016
F35 0.00037 -0.00064 0.00058
F36 0.00424 0.00424 -0.00739
K1 0.00171 -0.00195 0.00069
Zn1 0.00105 -0.00265 0.00115
Zn2 -0.00034 0.00071 0.00054
Zn3 -0.00075 0.00051 -0.00015
Zn4 0.00027 0.00000 0.00059
Zn5 0.00206 -0.00081 -0.00094
Zn6 -0.00037 -0.00028 -0.00112
Zn7 -0.00123 0.00314 0.00067
Zn8 0.00119 0.00100 0.00129
Zn9 0.00933 -0.00191 0.01849
Zn10 0.00026 0.00044 -0.00071
Zn11 -0.00602 -0.00072 0.00259
Zn12 0.00051 -0.00147 0.00194
Ag1 0.00101 -0.00110 -0.00120
Ag2 -0.00275 0.00177 -0.00268
Ag3 0.00169 -0.00036 -0.00101
Ag4 -0.00064 0.00037 0.00062
Ag5 0.00006 -0.00018 -0.00084
Ag6 -0.00075 0.00000 0.00058
Au1 0.00092 -0.00331 -0.00169
Au2 0.00117 0.00288 -0.00073
Au3 0.10955 -0.03888 -0.06923
Tl1 0.00156 0.00267 0.00059
Tl2 -0.00165 -0.00249 -0.00047

F28 moved by -0.01500 0.00000 -0.00003
F1 -0.00034 0.00098 0.00046
F2 0.00050 -0.00092 0.00284
F3 -0.00163 -0.00006 0.00114
F4 0.00596 -0.00815 -0.00341
F5 0.00100 0.00299 -0.00303
F6 0.00020 -0.00091 0.00081
F7 -0.00570 0.00265 0.00261
F8 0.00181 -0.00041 -0.00061
F9 0.00000 -0.00017 -0.00092
F10 0.00104 -0.00020 -0.00119
F11 -0.00029 0.00020 0.00064
F12 0.00042 -0.00089 -0.00058
F13 -0.00806 0.00628 0.00543
F14 -0.00049 0.00042 0.00204
F15 -0.00057 0.00038 0.00222
F16 0.00442 -0.00318 -0.00257
F17 -0.00130 0.00067 -0.00066
F18 0.00024 -0.00011 0.00079
F19 -0.00643 0.00394 0.00161
F20 0.00229 -0.00022 -0.00079
F21 -0.00051 0.00058 -0.00020
F22 0.00442 -0.00012 -0.00300
F23 -0.00025 0.00034 0.00070
F24 0.00213 0.00236 0.00209
F25 -0.00477 -0.00039 -0.00079
F26 -0.00005 0.00028 0.00366
F27 -0.00200 -0.00009 0.00181
F28 0.11799 -0.03780 -0.04588
F29 -0.00580 -0.00249 -0.00474
F30 -0.00071 0.00073 0.00076
F31 0.01195 -0.00194 -0.00319
F32 0.00144 -0.00092 -0.00009
F33 0.00033 0.00014 -0.00253
F34 0.00065 -0.00209 -0.00235
F35 -0.00022 -0.00002 0.00129
F36 -0.00354 -0.00383 0.00673
K1 -0.00194 0.00183 -0.00053
Zn1 -0.00177 0.00337 0.00051
Zn2 0.00063 0.00016 -0.00126
Zn3 0.00089 -0.00027 0.00102
Zn4 -0.00130 -0.00051 0.00025
Zn5 -0.00116 0.00108 0.00249
Zn6 0.00076 -0.00034 -0.00310
Zn7 0.00049 -0.00331 -0.00245
Zn8 -0.00032 0.00190 0.00237
Zn9 -0.00961 0.00029 -0.01600
Zn10 0.00062 -0.00001 -0.00383
Zn11 0.00558 -0.00015 -0.00065
Zn12 0.00016 -0.00033 0.00134
Ag1 -0.00181 -0.00129 -0.00024
Ag2 -0.00275 0.00157 -0.00356
Ag3 0.00167 -0.00038 -0.00152
Ag4 0.00130 0.00187 0.00120
Ag5 0.00008 -0.00018 -0.00117
Ag6 -0.00098 0.00010 0.00016
Au1 -0.00103 0.00354 0.00194
Au2 -0.00045 -0.00304 -0.00002
Au3 -0.10382 0.03593 0.06475
Tl1 0.00202 0.00258 -0.00176
Tl2 -0.00142 -0.00243 -0.00104

F28 moved by -0.00599 0.01375 0.00005
F1 -0.00059 0.00206 0.00080
F2 0.00045 -0.00094 0.00270
F3 -0.00159 -0.00006 0.00108
F4 0.00563 0.00040 -0.00253
F5 -0.00246 0.00583 -0.00624
F6 0.00020 -0.00096 0.00048
F7 -0.00541 0.00320 0.00197
F8 0.00178 -0.00009 -0.00122
F9 -0.00012 0.00055 -0.00083
F10 0.00118 0.00018 -0.00180
F11 -0.00014 -0.00003 0.00084
F12 0.00080 0.00021 -0.00064
F13 -0.00672 0.00281 0.00342
F14 -0.00052 0.00042 0.00210
F15 -0.00058 0.00042 0.00220
F16 0.00552 -0.00017 -0.00265
F17 -0.00087 0.00164 -0.00064
F18 0.00006 -0.00003 0.00081
F19 -0.00484 0.00253 0.00119
F20 0.00246 0.00005 -0.00002
F21 -0.00033 0.00029 -0.00020
F22 0.00237 -0.00140 -0.00204
F23 -0.00008 0.00038 0.00063
F24 -0.00059 0.00662 0.00717
F25 -0.00265 -0.00018 -0.00160
F26 -0.00006 0.00036 0.00398
F27 -0.00193 -0.00018 0.00180
F28 0.08338 -0.06678 -0.03456
F29 0.00127 -0.00147 -0.00053
F30 -0.00077 0.00093 0.00063
F31 0.00582 -0.00870 -0.00227
F32 0.00115 -0.00151 -0.00001
F33 0.00049 -0.00027 -0.00285
F34 0.00060 -0.00086 -0.00085
F35 -0.00016 -0.00012 0.00108
F36 0.00054 -0.00269 0.00027
K1 -0.00457 0.01054 -0.00437
Zn1 -0.00218 -0.00004 0.00310
Zn2 0.00047 0.00038 -0.00087
Zn3 0.00156 -0.00146 0.00122
Zn4 -0.00103 -0.00005 0.00059
Zn5 -0.00272 -0.00217 0.00023
Zn6 0.00052 -0.00027 -0.00311
Zn7 0.00232 -0.00360 -0.00233
Zn8 0.00011 0.00201 0.00157
Zn9 -0.00542 0.00498 -0.01164
Zn10 0.00070 -0.00020 -0.00355
Zn11 0.00179 0.00200 0.00023
Zn12 -0.00004 -0.00113 0.00116
Ag1 0.00275 0.00101 0.00127
Ag2 -0.00266 0.00158 -0.00388
Ag3 0.00163 -0.00055 -0.00158
Ag4 0.00040 0.00033 0.00097
Ag5 -0.00001 -0.00006 -0.00140
Ag6 -0.00089 0.00016 0.00034
Au1 0.00122 0.00292 0.00029
Au2 -0.00087 -0.00114 0.00076
Au3 -0.07684 0.04212 0.05150
Tl1 0.00193 0.00284 -0.00112
Tl2 -0.00148 -0.00265 -0.00108

F28 moved by 0.00599 -0.01375 -0.00005
F1 0.00025 -0.00245 0.00122
F2 0.00031 -0.00092 0.00221
F3 -0.00145 0.00001 0.00039
F4 -0.00315 -0.00173 0.00108
F5 0.00266 -0.00616 0.00561
F6 0.00008 -0.00038 -0.00041
F7 0.00102 -0.00184 -0.00164
F8 0.00138 -0.00016 -0.00066
F9 0.00022 -0.00167 -0.00111
F10 -0.00029 -0.00076 -0.00089
F11 0.00042 0.00012 0.00031
F12 0.00039 -0.00123 -0.00016
F13 0.00652 -0.00158 -0.00133
F14 -0.00063 0.00064 0.00187
F15 -0.00046 0.00032 0.00140
F16 -0.00303 -0.00158 0.00297
F17 -0.00033 -0.00053 0.00015
F18 -0.00026 -0.00010 -0.00073
F19 0.00147 -0.00057 -0.00074
F20 0.00170 -0.00037 -0.00136
F21 0.00056 0.00052 -0.00229
F22 -0.00199 0.00082 -0.00038
F23 0.00043 0.00012 0.00003
F24 -0.00004 -0.00686 -0.00705
F25 0.00237 0.00035 0.00174
F26 -0.00017 0.00028 0.00316
F27 -0.00188 -0.00027 0.00083
F28 -0.08362 0.06603 0.03763
F29 -0.00086 0.00187 0.00043
F30 -0.00104 0.00055 -0.00040
F31 -0.00780 0.00958 0.00227
F32 0.00059 -0.00026 -0.00158
F33 0.00121 0.00068 -0.00227
F34 0.00001 0.00013 -0.00129
F35 0.00032 -0.00055 0.00079
F36 0.00020 0.00316 -0.00114
K1 0.00402 -0.00987 0.00407
Zn1 0.00150 0.00074 -0.00142
Zn2 -0.00018 0.00050 0.00014
Zn3 -0.00146 0.00168 -0.00033
Zn4 0.00000 -0.00044 0.00026
Zn5 0.00354 0.00241 0.00128
Zn6 -0.00014 -0.00035 -0.00113
Zn7 -0.00298 0.00344 0.00055
Zn8 0.00077 0.00089 0.00206
Zn9 0.00530 -0.00637 0.01381
Zn10 0.00019 0.00062 -0.00098
Zn11 -0.00227 -0.00286 0.00176
Zn12 0.00071 -0.00070 0.00211
Ag1 -0.00296 -0.00317 -0.00237
Ag2 -0.00285 0.00176 -0.00237
Ag3 0.00173 -0.00018 -0.00096
Ag4 0.00024 0.00186 0.00086
Ag5 0.00015 -0.00030 -0.00062
Ag6 -0.00084 -0.00006 0.00039
Au1 -0.00130 -0.00275 -0.00006
Au2 0.00154 0.00098 -0.00149
Au3 0.08016 -0.04321 -0.05377
Tl1 0.00165 0.00241 -0.00004
Tl2 -0.00159 -0.00227 -0.00044

F28 moved by -0.00059 -0.00371 0.01452
F1 -0.00010 -0.00016 -0.00259
F2 0.00048 -0.00110 0.00460
F3 -0.00159 -0.00023 0.00278
F4 0.00306 -0.00311 -0.00721
F5 0.00780 -0.01777 0.00374
F6 -0.00036 -0.00093 0.00179
F7 -0.00424 0.00121 0.00262
F8 0.00137 -0.00100 0.00093
F9 0.00010 -0.00059 -0.00020
F10 0.00016 -0.00077 -0.00013
F11 0.00053 0.00031 0.00203
F12 0.00044 -0.00067 -0.00109
F13 -0.00220 0.00172 -0.00322
F14 -0.00063 0.00037 0.00461
F15 -0.00063 0.00037 0.00364
F16 0.00365 -0.00217 -0.00524
F17 -0.00064 0.00047 -0.00157
F18 -0.00033 0.00053 0.00171
F19 -0.00296 0.00134 0.00253
F20 0.00249 0.00049 0.00082
F21 -0.00008 0.00117 -0.00024
F22 0.00148 -0.00113 0.00531
F23 -0.00001 0.00020 0.00161
F24 -0.00345 0.01534 0.00561
F25 -0.00085 -0.00007 -0.00428
F26 0.00002 0.00049 0.00549
F27 -0.00204 0.00009 0.00321
F28 0.04161 -0.00470 -0.13008
F29 0.01361 0.00566 0.00101
F30 -0.00080 0.00066 0.00134
F31 0.00129 0.00133 -0.01083
F32 0.00096 -0.00084 0.00127
F33 0.00086 -0.00050 -0.00170
F34 0.00045 0.00049 0.00030
F35 0.00016 -0.00067 0.00264
F36 -0.01532 -0.00797 0.00934
K1 0.00361 -0.00904 0.00706
Zn1 0.00228 0.00724 0.00305
Zn2 0.00013 0.00077 -0.00414
Zn3 -0.00356 0.00190 0.00311
Zn4 -0.00002 0.00131 -0.00370
Zn5 -0.00227 -0.00479 0.00367
Zn6 0.00098 -0.00087 -0.00565
Zn7 0.00293 -0.00252 0.00162
Zn8 -0.00023 0.00013 -0.00212
Zn9 0.00596 -0.00232 0.04596
Zn10 0.00060 0.00008 -0.00577
Zn11 0.00128 -0.00033 0.00390
Zn12 0.00013 -0.00093 -0.00123
Ag1 0.00358 -0.00070 0.00405
Ag2 -0.00241 0.00119 -0.00530
Ag3 0.00149 -0.00032 -0.00263
Ag4 0.00051 0.00112 0.00242
Ag5 -0.00044 -0.00023 -0.00284
Ag6 -0.00119 0.00054 -0.00162
Au1 -0.00085 0.00276 0.00215
Au2 -0.00168 -0.00145 0.00151
Au3 -0.05668 0.01853 0.06293
Tl1 0.00281 0.00257 -0.00428
Tl2 -0.00124 -0.00255 -0.00272

F28 moved by 0.00059 0.00371 -0.01452
F1 -0.00023 -0.00027 0.00455
F2 0.00028 -0.00076 0.00034
F3 -0.00144 0.00018 -0.00129
F4 -0.00052 0.00185 0.00570
F5 -0.00745 0.01706 -0.00441
F6 0.00065 -0.00041 -0.00170
F7 -0.00014 0.00013 -0.00226
F8 0.00179 0.00073 -0.00277
F9 0.00000 -0.00054 -0.00173
F10 0.00072 0.00019 -0.00252
F11 -0.00027 -0.00021 -0.00086
F12 0.00074 -0.00037 0.00028
F13 0.00220 -0.00053 0.00515
F14 -0.00053 0.00068 -0.00062
F15 -0.00041 0.00036 -0.00002
F16 -0.00119 0.00036 0.00551
F17 -0.00055 0.00063 0.00106
F18 0.00013 -0.00066 -0.00161
F19 -0.00041 0.00063 -0.00205
F20 0.00167 -0.00080 -0.00219
F21 0.00031 -0.00033 -0.00226
F22 -0.00109 0.00059 -0.00782
F23 0.00036 0.00030 -0.00092
F24 0.00273 -0.01529 -0.00560
F25 0.00055 0.00025 0.00431
F26 -0.00025 0.00015 0.00167
F27 -0.00177 -0.00052 -0.00056
F28 -0.04242 0.00543 0.12572
F29 -0.01287 -0.00508 -0.00108
F30 -0.00102 0.00082 -0.00110
F31 -0.00309 -0.00083 0.01115
F32 0.00077 -0.00092 -0.00295
F33 0.00084 0.00089 -0.00341
F34 0.00016 -0.00122 -0.00243
F35 0.00000 0.00000 -0.00074
F36 0.01550 0.00817 -0.00985
K1 -0.00403 0.00930 -0.00697
Zn1 -0.00292 -0.00640 -0.00132
Zn2 0.00016 0.00011 0.00336
Zn3 0.00359 -0.00164 -0.00218
Zn4 -0.00101 -0.00182 0.00449
Zn5 0.00310 0.00498 -0.00208
Zn6 -0.00062 0.00026 0.00137
Zn7 -0.00357 0.00237 -0.00331
Zn8 0.00112 0.00277 0.00572
Zn9 -0.00493 0.00076 -0.03807
Zn10 0.00028 0.00034 0.00119
Zn11 -0.00175 -0.00057 -0.00182
Zn12 0.00054 -0.00090 0.00446
Ag1 -0.00396 -0.00157 -0.00519
Ag2 -0.00309 0.00214 -0.00098
Ag3 0.00187 -0.00041 0.00007
Ag4 0.00014 0.00109 -0.00059
Ag5 0.00057 -0.00014 0.00080
Ag6 -0.00055 -0.00044 0.00233
Au1 0.00077 -0.00253 -0.00189
Au2 0.00237 0.00128 -0.00224
Au3 0.05924 -0.01998 -0.06410
Tl1 0.00079 0.00267 0.00305
Tl2 -0.00182 -0.00237 0.00118

F29 moved by 0.01500 0.00000 0.00003
F1 0.00005 -0.00101 0.00173
F2 0.00048 -0.00084 0.00191
F3 -0.00141 -0.00012 0.00072
F4 0.00196 -0.00060 -0.00067
F5 -0.00086 0.01003 -0.00025
F6 0.00000 -0.00071 -0.00001
F7 -0.00236 0.00072 0.00029
F8 0.00193 0.00026 -0.00110
F9 0.00049 -0.00122 -0.00152
F10 0.00025 -0.00024 -0.00147
F11 0.00018 0.00000 0.00053
F12 0.00094 -0.00218 -0.00030
F13 0.01538 0.00890 -0.00754
F14 -0.00050 0.00053 0.00205
F15 -0.00035 0.00044 0.00185
F16 0.00001 -0.00385 0.00601
F17 -0.00161 0.00448 -0.00017
F18 -0.00013 0.00001 0.00012
F19 -0.00165 0.00104 -0.00032
F20 -0.00030 -0.00190 -0.00541
F21 0.01232 0.00877 0.00924
F22 0.00030 -0.00031 -0.00088
F23 0.00027 0.00022 0.00026
F24 0.02518 -0.01558 -0.00346
F25 0.00050 -0.01106 -0.00658
F26 -0.00022 0.00021 0.00340
F27 -0.00164 -0.00038 0.00177
F28 0.00728 0.00353 0.01457
F29 -0.14084 0.02124 0.00493
F30 -0.00094 0.00083 0.00003
F31 -0.00150 0.00051 -0.00007
F32 0.00418 0.00194 -0.01655
F33 -0.00066 -0.01106 0.00549
F34 0.00042 -0.00034 -0.00119
F35 0.00018 -0.00037 0.00094
F36 0.00435 -0.00010 -0.00032
K1 -0.00142 0.00022 -0.00037
Zn1 -0.00243 -0.00137 0.00083
Zn2 0.00015 0.00049 -0.00001
Zn3 0.00399 0.00396 0.00055
Zn4 -0.00055 -0.00023 0.00048
Zn5 0.01336 -0.01140 -0.00083
Zn6 0.00025 -0.00029 -0.00212
Zn7 -0.01045 -0.00380 -0.00188
Zn8 0.00036 0.00138 0.00178
Zn9 0.03717 0.01338 -0.00352
Zn10 0.00035 0.00015 -0.00246
Zn11 0.03509 -0.01410 0.00440
Zn12 0.00048 -0.00088 0.00191
Ag1 -0.00215 -0.00070 0.00060
Ag2 -0.00389 0.00245 -0.00182
Ag3 0.00223 -0.00117 -0.00188
Ag4 0.00003 0.00219 0.00148
Ag5 0.00248 -0.00026 -0.00154
Ag6 -0.00005 -0.00077 0.00072
Au1 -0.00009 -0.00007 -0.00001
Au2 0.00265 -0.00097 -0.00094
Au3 0.00349 -0.00160 -0.00180
Tl1 -0.00083 0.00304 -0.00088
Tl2 -0.00192 -0.00145 -0.00074

F29 moved by -0.01500 0.00000 -0.00003
F1 -0.00037 0.00061 0.00025
F2 0.00028 -0.00102 0.00302
F3 -0.00162 0.00007 0.00076
F4 0.00056 -0.00068 -0.00077
F5 0.00104 -0.01037 -0.00055
F6 0.00029 -0.00064 0.00009
F7 -0.00199 0.00060 0.00004
F8 0.00122 -0.00052 -0.00077
F9 -0.00040 0.00013 -0.00040
F10 0.00063 -0.00034 -0.00119
F11 0.00008 0.00009 0.00063
F12 0.00026 0.00111 -0.00050
F13 -0.01504 -0.00750 0.00929
F14 -0.00065 0.00052 0.00193
F15 -0.00067 0.00030 0.00176
F16 0.00248 0.00203 -0.00560
F17 0.00028 -0.00340 -0.00032
F18 -0.00006 -0.00014 -0.00003
F19 -0.00171 0.00092 0.00077
F20 0.00450 0.00153 0.00386
F21 -0.01187 -0.00776 -0.01144
F22 0.00009 -0.00024 -0.00153
F23 0.00008 0.00029 0.00041
F24 -0.02644 0.01586 0.00355
F25 -0.00081 0.01106 0.00660
F26 -0.00001 0.00043 0.00374
F27 -0.00218 -0.00006 0.00087
F28 -0.00481 -0.00395 -0.01519
F29 0.14164 -0.01670 -0.00641
F30 -0.00088 0.00066 0.00020
F31 -0.00075 0.00026 0.00041
F32 -0.00244 -0.00375 0.01518
F33 0.00229 0.01134 -0.01051
F34 0.00018 -0.00039 -0.00096
F35 -0.00003 -0.00030 0.00094
F36 -0.00372 0.00056 -0.00046
K1 0.00120 -0.00041 0.00061
Zn1 0.00176 0.00216 0.00085
Zn2 0.00015 0.00040 -0.00073
Zn3 -0.00391 -0.00373 0.00033
Zn4 -0.00048 -0.00026 0.00034
Zn5 -0.01247 0.01201 0.00242
Zn6 0.00012 -0.00032 -0.00218
Zn7 0.00983 0.00353 0.00013
Zn8 0.00052 0.00152 0.00184
Zn9 -0.04178 -0.01738 0.00675
Zn10 0.00053 0.00026 -0.00209
Zn11 -0.03116 0.01089 -0.00184
Zn12 0.00020 -0.00094 0.00135
Ag1 0.00189 -0.00150 -0.00168
Ag2 -0.00163 0.00088 -0.00445
Ag3 0.00115 0.00043 -0.00067
Ag4 0.00062 0.00003 0.00036
Ag5 -0.00233 -0.00012 -0.00046
Ag6 -0.00168 0.00088 0.00000
Au1 -0.00001 0.00026 0.00026
Au2 -0.00193 0.00081 0.00019
Au3 -0.00327 0.00123 0.00208
Tl1 0.00441 0.00222 -0.00033
Tl2 -0.00116 -0.00346 -0.00077

F29 moved by -0.00599 0.01375 0.00005
F1 -0.00005 0.00210 0.00050
F2 0.00027 -0.00119 0.00222
F3 -0.00186 0.00052 0.00025
F4 0.00085 0.00050 -0.00069
F5 0.00390 0.00667 -0.00030
F6 0.00013 -0.00089 0.00002
F7 -0.00209 0.00083 0.00005
F8 0.00197 0.00118 -0.00088
F9 0.00032 0.00180 -0.00046
F10 0.00028 -0.00032 -0.00201
F11 0.00007 0.00006 0.00076
F12 -0.00107 0.00300 -0.00022
F13 -0.00701 -0.00707 0.00461
F14 -0.00053 0.00078 0.00206
F15 -0.00070 0.00052 0.00195
F16 0.00002 0.00605 -0.01581
F17 0.00942 0.00970 -0.00023
F18 -0.00001 0.00012 0.00026
F19 -0.00142 0.00063 0.00011
F20 0.00122 0.00414 0.01768
F21 -0.00465 -0.00697 -0.00554
F22 0.00036 -0.00059 -0.00090
F23 0.00006 0.00039 0.00046
F24 -0.02550 0.00215 0.00293
F25 -0.00372 0.01287 0.00841
F26 -0.00014 0.00043 0.00426
F27 -0.00167 -0.00054 0.00134
F28 0.00143 -0.00223 -0.00097
F29 0.07339 -0.10811 -0.00528
F30 -0.00079 0.00073 -0.00003
F31 -0.00096 0.00034 0.00090
F32 0.00228 -0.00353 -0.00205
F33 -0.00147 0.01389 -0.01336
F34 0.00022 -0.00004 -0.00074
F35 0.00007 -0.00042 0.00075
F36 -0.00148 0.00023 -0.00078
K1 0.00097 0.00045 0.00088
Zn1 -0.00157 -0.00577 0.00094
Zn2 0.00011 0.00057 0.00007
Zn3 0.00018 -0.00942 0.00055
Zn4 -0.00041 0.00011 0.00062
Zn5 -0.01391 0.04817 0.00653
Zn6 0.00025 -0.00038 -0.00282
Zn7 0.00248 0.00159 -0.00042
Zn8 0.00033 0.00119 0.00133
Zn9 -0.00369 0.00895 0.00134
Zn10 0.00042 0.00016 -0.00224
Zn11 -0.02328 0.01701 -0.00135
Zn12 0.00033 -0.00102 0.00164
Ag1 0.00081 -0.00102 -0.00208
Ag2 -0.00160 0.00221 -0.00439
Ag3 0.00033 -0.00054 -0.00209
Ag4 0.00118 -0.00144 0.00057
Ag5 -0.00100 0.00223 -0.00062
Ag6 -0.00151 -0.00058 0.00121
Au1 -0.00003 -0.00029 0.00014
Au2 -0.00303 0.00176 0.00191
Au3 -0.00092 0.00056 -0.00012
Tl1 0.00268 0.00272 0.00069
Tl2 -0.00023 -0.00497 -0.00160

F29 moved by 0.00599 -0.01375 -0.00005
F1 -0.00028 -0.00253 0.00149
F2 0.00049 -0.00067 0.00270
F3 -0.00118 -0.00056 0.00123
F4 0.00168 -0.00177 -0.00076
F5 -0.00384 -0.00688 -0.00049
F6 0.00015 -0.00047 0.00006
F7 -0.00226 0.00050 0.00028
F8 0.00120 -0.00142 -0.00098
F9 -0.00023 -0.00292 -0.00146
F10 0.00060 -0.00027 -0.00068
F11 0.00020 0.00004 0.00040
F12 0.00229 -0.00413 -0.00058
F13 0.00697 0.00830 -0.00261
F14 -0.00063 0.00028 0.00192
F15 -0.00033 0.00022 0.00165
F16 0.00237 -0.00765 0.01574
F17 -0.01041 -0.00844 -0.00026
F18 -0.00018 -0.00024 -0.00017
F19 -0.00193 0.00132 0.00034
F20 0.00294 -0.00443 -0.01872
F21 0.00483 0.00780 0.00305
F22 0.00003 0.00004 -0.00151
F23 0.00029 0.00012 0.00021
F24 0.02426 -0.00249 -0.00290
F25 0.00355 -0.01300 -0.00850
F26 -0.00009 0.00021 0.00289
F27 -0.00214 0.00010 0.00129
F28 0.00122 0.00194 0.00083
F29 -0.07423 0.10357 0.00387
F30 -0.00102 0.00075 0.00026
F31 -0.00129 0.00042 -0.00057
F32 -0.00048 0.00179 0.00027
F33 0.00324 -0.01377 0.00851
F34 0.00038 -0.00069 -0.00142
F35 0.00009 -0.00025 0.00112
F36 0.00207 0.00022 0.00000
K1 -0.00118 -0.00062 -0.00066
Zn1 0.00089 0.00646 0.00073
Zn2 0.00018 0.00032 -0.00081
Zn3 -0.00005 0.00971 0.00033
Zn4 -0.00062 -0.00060 0.00021
Zn5 0.01308 -0.04197 -0.00408
Zn6 0.00012 -0.00023 -0.00148
Zn7 -0.00313 -0.00171 -0.00133
Zn8 0.00056 0.00171 0.00230
Zn9 0.00384 -0.01037 0.00109
Zn10 0.00045 0.00026 -0.00230
Zn11 0.02588 -0.01886 0.00371
Zn12 0.00035 -0.00081 0.00162
Ag1 -0.00110 -0.00121 0.00097
Ag2 -0.00390 0.00114 -0.00187
Ag3 0.00302 -0.00019 -0.00046
Ag4 -0.00051 0.00363 0.00129
Ag5 0.00116 -0.00259 -0.00138
Ag6 -0.00021 0.00066 -0.00049
Au1 -0.00008 0.00047 0.00012
Au2 0.00368 -0.00187 -0.00261
Au3 0.00123 -0.00096 0.00035
Tl1 0.00088 0.00252 -0.00186
Tl2 -0.00283 0.00005 0.00006

F29 moved by -0.00059 -0.00371 0.01452
F1 -0.00001 -0.00055 -0.00047
F2 0.00026 -0.00108 0.00440
F3 -0.00142 -0.00044 0.00262
F4 0.00170 -0.00111 -0.00225
F5 -0.00090 -0.00387 -0.00245
F6 0.00013 -0.00069 0.00116
F7 -0.00281 0.00089 0.00145
F8 0.00127 -0.00052 -0.00179
F9 -0.00011 -0.00097 -0.00191
F10 0.00080 -0.00040 0.00039
F11 0.00003 0.00008 0.00164
F12 0.00112 -0.00122 -0.00181
F13 -0.00368 0.00007 -0.00029
F14 -0.00058 0.00039 0.00327
F15 -0.00063 0.00035 0.00287
F16 0.00360 -0.00642 0.00481
F17 -0.00280 -0.00200 -0.00224
F18 -0.00005 0.00010 0.00109
F19 -0.00255 0.00126 0.00215
F20 0.00087 0.00527 0.00271
F21 0.00490 0.00341 -0.00080
F22 0.00032 -0.00037 0.00014
F23 0.00009 0.00037 0.00139
F24 -0.00024 0.00287 -0.00368
F25 -0.00035 0.00119 -0.00250
F26 -0.00007 0.00059 0.00515
F27 -0.00166 -0.00002 0.00275
F28 0.00495 0.00133 -0.00044
F29 0.00685 0.02376 -0.03598
F30 -0.00099 0.00057 0.00140
F31 -0.00185 0.00089 0.00173
F32 -0.00583 -0.00340 0.00933
F33 0.00359 -0.00786 -0.00005
F34 0.00021 -0.00036 0.00013
F35 0.00003 -0.00039 0.00207
F36 0.00027 0.00011 -0.00173
K1 -0.00060 0.00012 -0.00031
Zn1 0.00037 0.00224 0.00359
Zn2 0.00029 0.00052 -0.00374
Zn3 -0.00055 0.00250 0.00434
Zn4 -0.00064 -0.00005 -0.00218
Zn5 0.00029 -0.00292 0.00804
Zn6 0.00035 -0.00046 -0.00477
Zn7 0.00061 -0.00052 0.00316
Zn8 0.00025 0.00128 -0.00049
Zn9 -0.01184 -0.00921 0.01042
Zn10 0.00054 0.00015 -0.00491
Zn11 0.00696 -0.00581 0.00805
Zn12 0.00029 -0.00073 -0.00108
Ag1 -0.00022 -0.00154 -0.00071
Ag2 -0.00197 0.00086 -0.00449
Ag3 0.00119 -0.00092 -0.00174
Ag4 -0.00001 0.00179 0.00068
Ag5 -0.00099 -0.00040 -0.00428
Ag6 -0.00074 0.00133 -0.00072
Au1 0.00005 0.00018 0.00019
Au2 0.00070 -0.00099 -0.00058
Au3 0.00033 0.00020 0.00054
Tl1 0.00233 0.00300 -0.00188
Tl2 -0.00138 -0.00245 -0.00145

F29 moved by 0.00059 0.00371 -0.01452
F1 -0.00031 0.00012 0.00249
F2 0.00050 -0.00078 0.00052
F3 -0.00161 0.00038 -0.00114
F4 0.00081 -0.00015 0.00083
F5 0.00106 0.00366 0.00164
F6 0.00015 -0.00067 -0.00109
F7 -0.00152 0.00044 -0.00113
F8 0.00189 0.00027 -0.00009
F9 0.00020 -0.00016 -0.00004
F10 0.00007 -0.00018 -0.00307
F11 0.00023 0.00000 -0.00048
F12 0.00006 0.00017 0.00101
F13 0.00368 0.00111 0.00236
F14 -0.00058 0.00067 0.00070
F15 -0.00040 0.00038 0.00072
F16 -0.00126 0.00481 -0.00452
F17 0.00157 0.00306 0.00177
F18 -0.00014 -0.00023 -0.00101
F19 -0.00078 0.00069 -0.00173
F20 0.00326 -0.00547 -0.00411
F21 -0.00464 -0.00258 -0.00174
F22 0.00007 -0.00018 -0.00255
F23 0.00026 0.00014 -0.00072
F24 -0.00027 -0.00319 0.00361
F25 0.00005 -0.00097 0.00267
F26 -0.00016 0.00006 0.00199
F27 -0.00214 -0.00041 -0.00013
F28 -0.00245 -0.00168 0.00021
F29 -0.00601 -0.02309 0.03631
F30 -0.00082 0.00092 -0.00119
F31 -0.00039 -0.00013 -0.00140
F32 0.00736 0.00156 -0.01076
F33 -0.00180 0.00814 -0.00506
F34 0.00039 -0.00037 -0.00228
F35 0.00013 -0.00028 -0.00019
F36 0.00035 0.00032 0.00094
K1 0.00039 -0.00030 0.00052
Zn1 -0.00105 -0.00148 -0.00192
Zn2 0.00000 0.00037 0.00301
Zn3 0.00065 -0.00226 -0.00344
Zn4 -0.00039 -0.00045 0.00302
Zn5 0.00067 0.00275 -0.00653
Zn6 0.00001 -0.00015 0.00049
Zn7 -0.00131 0.00040 -0.00491
Zn8 0.00064 0.00162 0.00413
Zn9 0.01175 0.00765 -0.00822
Zn10 0.00034 0.00027 0.00038
Zn11 -0.00768 0.00507 -0.00624
Zn12 0.00039 -0.00110 0.00435
Ag1 -0.00004 -0.00068 -0.00042
Ag2 -0.00352 0.00246 -0.00176
Ag3 0.00217 0.00019 -0.00080
Ag4 0.00067 0.00039 0.00114
Ag5 0.00112 0.00002 0.00225
Ag6 -0.00099 -0.00121 0.00145
Au1 -0.00015 0.00001 0.00004
Au2 0.00003 0.00088 -0.00022
Au3 -0.00005 -0.00062 -0.00034
Tl1 0.00126 0.00225 0.00070
Tl2 -0.00169 -0.00246 -0.00006

F30 moved by 0.01500 0.00000 0.00003
F1 -0.00005 -0.00025 0.00133
F2 0.01256 0.00709 0.01249
F3 -0.00440 -0.00118 -0.00309
F4 0.00090 -0.00052 -0.00098
F5 0.00007 -0.00004 -0.00033
F6 -0.00053 0.00300 0.00012
F7 0.00394 0.00425 0.01526
F8 0.00178 -0.00041 -0.00098
F9 0.00019 -0.00043 -0.00099
F10 0.01493 0.00782 -0.00936
F11 0.00052 -0.00159 0.00064
F12 0.00062 -0.00059 -0.00039
F13 -0.00020 0.00066 0.00086
F14 -0.00017 -0.00015 0.00150
F15 0.00001 0.00089 0.00175
F16 0.00125 -0.00084 -0.00035
F17 -0.00078 0.00049 -0.00030
F18 -0.00111 0.01018 0.00021
F19 -0.00290 -0.00184 0.00577
F20 0.00184 -0.00038 -0.00040
F21 0.00003 0.00029 -0.00181
F22 0.00039 -0.00107 -0.00046
F23 0.00423 -0.00009 0.00032
F24 -0.00016 -0.00015 -0.00003
F25 -0.00002 0.00011 -0.00003
F26 -0.00130 -0.01074 0.01167
F27 0.00153 0.00339 -0.01314
F28 0.00110 -0.00010 -0.00003
F29 0.00023 0.00034 -0.00009
F30 -0.14402 0.01782 0.00452
F31 -0.00039 0.00043 0.00022
F32 0.00140 -0.00070 -0.00033
F33 0.00082 0.00013 -0.00257
F34 0.00094 -0.01177 -0.00781
F35 0.02699 -0.01756 -0.00350
F36 0.00037 0.00018 -0.00061
K1 -0.00135 0.00024 -0.00033
Zn1 -0.00023 0.00045 0.00093
Zn2 0.01250 -0.00966 -0.00148
Zn3 -0.00011 -0.00001 0.00037
Zn4 -0.01048 -0.00387 -0.00081
Zn5 0.00042 0.00015 0.00095
Zn6 -0.00206 -0.00208 -0.00219
Zn7 -0.00036 -0.00004 -0.00073
Zn8 0.00451 0.00533 0.00188
Zn9 -0.00016 -0.00090 0.00106
Zn10 0.04135 0.01648 -0.00739
Zn11 -0.00004 -0.00038 0.00124
Zn12 0.03417 -0.01312 0.00413
Ag1 -0.00042 -0.00005 0.00002
Ag2 -0.00504 0.00216 -0.00385
Ag3 0.00272 -0.00123 -0.00073
Ag4 -0.00170 0.00144 0.00200
Ag5 0.00229 -0.00021 -0.00160
Ag6 -0.00051 -0.00067 -0.00009
Au1 0.00334 -0.00135 -0.00181
Au2 0.00252 -0.00088 -0.00099
Au3 0.00009 -0.00035 -0.00002
Tl1 -0.00012 0.00351 0.00127
Tl2 -0.00191 -0.00164 -0.00090

F30 moved by -0.01500 0.00000 -0.00003
F1 -0.00028 -0.00018 0.00067
F2 -0.01202 -0.00912 -0.00785
F3 0.00135 0.00121 0.00477
F4 0.00162 -0.00076 -0.00047
F5 0.00009 -0.00021 -0.00047
F6 0.00094 -0.00433 -0.00005
F7 -0.00817 -0.00284 -0.01461
F8 0.00138 0.00016 -0.00089
F9 -0.00009 -0.00069 -0.00095
F10 -0.01440 -0.00860 0.00694
F11 -0.00028 0.00171 0.00052
F12 0.00056 -0.00044 -0.00041
F13 0.00017 0.00054 0.00115
F14 -0.00098 0.00118 0.00247
F15 -0.00104 -0.00015 0.00186
F16 0.00120 -0.00095 0.00067
F17 -0.00041 0.00062 -0.00019
F18 0.00090 -0.01022 -0.00011
F19 -0.00049 0.00384 -0.00543
F20 0.00231 0.00007 -0.00097
F21 0.00020 0.00054 -0.00069
F22 -0.00001 0.00050 -0.00194
F23 -0.00389 0.00056 0.00037
F24 -0.00050 -0.00011 -0.00001
F25 -0.00027 0.00006 0.00015
F26 0.00114 0.01150 -0.00463
F27 -0.00534 -0.00377 0.01557
F28 0.00149 -0.00023 -0.00028
F29 0.00029 0.00012 0.00003
F30 0.14213 -0.02061 -0.00305
F31 -0.00186 0.00034 0.00012
F32 0.00034 -0.00107 -0.00126
F33 0.00087 0.00027 -0.00255
F34 -0.00032 0.01122 0.00576
F35 -0.02620 0.01632 0.00522
F36 0.00024 0.00024 -0.00017
K1 0.00116 -0.00041 0.00053
Zn1 -0.00045 0.00030 0.00075
Zn2 -0.01226 0.01023 0.00069
Zn3 0.00020 0.00024 0.00051
Zn4 0.00939 0.00349 0.00165
Zn5 0.00043 0.00007 0.00058
Zn6 0.00242 0.00143 -0.00210
Zn7 -0.00032 -0.00010 -0.00101
Zn8 -0.00362 -0.00243 0.00175
Zn9 0.00014 -0.00069 0.00140
Zn10 -0.03588 -0.01362 0.00216
Zn11 -0.00045 -0.00050 0.00078
Zn12 -0.03821 0.01371 -0.00135
Ag1 0.00016 -0.00219 -0.00114
Ag2 -0.00046 0.00116 -0.00239
Ag3 0.00063 0.00050 -0.00182
Ag4 0.00236 0.00074 -0.00019
Ag5 -0.00217 -0.00013 -0.00045
Ag6 -0.00124 0.00077 0.00081
Au1 -0.00340 0.00153 0.00203
Au2 -0.00185 0.00076 0.00027
Au3 0.00018 -0.00004 0.00027
Tl1 0.00373 0.00174 -0.00243
Tl2 -0.00115 -0.00329 -0.00063

F30 moved by -0.00599 0.01375 0.00005
F1 0.00001 -0.00054 0.00131
F2 -0.00447 -0.00815 -0.00185
F3 -0.00037 0.00505 0.01958
F4 0.00145 -0.00069 -0.00001
F5 0.00015 0.00007 -0.00018
F6 0.00878 0.00743 0.00010
F7 -0.00224 -0.00143 -0.00086
F8 0.00153 0.00014 -0.00092
F9 0.00005 -0.00040 -0.00088
F10 -0.00620 -0.00772 0.00210
F11 -0.00159 0.00376 0.00077
F12 0.00054 -0.00052 -0.00033
F13 -0.00017 0.00059 0.00038
F14 -0.00021 0.00283 0.00248
F15 -0.00036 0.00160 0.00177
F16 0.00146 -0.00124 0.00005
F17 -0.00058 0.00034 -0.00028
F18 0.00382 0.00665 0.00017
F19 -0.00283 0.00756 -0.01548
F20 0.00172 0.00036 -0.00127
F21 0.00019 0.00014 -0.00142
F22 0.00026 0.00201 -0.00165
F23 -0.00153 0.00020 0.00010
F24 -0.00038 -0.00025 -0.00009
F25 -0.00022 0.00042 0.00041
F26 -0.00299 0.01384 -0.00769
F27 -0.00049 -0.00212 -0.00003
F28 0.00138 0.00001 -0.00022
F29 0.00035 0.00021 -0.00016
F30 0.07466 -0.10270 -0.00386
F31 -0.00155 0.00149 0.00025
F32 0.00070 -0.00139 -0.00069
F33 0.00068 0.00033 -0.00195
F34 -0.00343 0.01305 0.00766
F35 -0.02541 0.00258 0.00455
F36 0.00022 0.00041 -0.00012
K1 0.00093 0.00040 0.00081
Zn1 -0.00032 0.00023 0.00024
Zn2 -0.01117 0.04033 0.00323
Zn3 0.00001 -0.00015 -0.00001
Zn4 0.00231 0.00125 0.00104
Zn5 0.00041 0.00030 0.00124
Zn6 -0.00106 -0.00618 -0.00204
Zn7 -0.00028 0.00033 -0.00072
Zn8 0.00056 -0.00805 0.00202
Zn9 0.00001 -0.00086 0.00112
Zn10 -0.00289 0.00990 -0.00222
Zn11 -0.00030 -0.00058 0.00100
Zn12 -0.02820 0.01792 -0.00076
Ag1 0.00070 -0.00360 -0.00097
Ag2 -0.00188 0.00175 -0.00179
Ag3 0.00106 -0.00089 -0.00044
Ag4 0.00129 0.00123 -0.00059
Ag5 -0.00077 0.00257 -0.00062
Ag6 -0.00237 -0.00041 -0.00065
Au1 -0.00116 0.00092 -0.00003
Au2 -0.00298 0.00168 0.00191
Au3 0.00018 -0.00056 0.00009
Tl1 0.00336 0.00327 -0.00233
Tl2 -0.00033 -0.00473 -0.00128

F30 moved by 0.00599 -0.01375 -0.00005
F1 -0.00033 0.00012 0.00068
F2 0.00528 0.00629 0.00677
F3 -0.00271 -0.00513 -0.01844
F4 0.00107 -0.00058 -0.00143
F5 0.00000 -0.00033 -0.00062
F6 -0.00866 -0.00892 -0.00003
F7 -0.00217 0.00272 0.00104
F8 0.00163 -0.00039 -0.00095
F9 0.00004 -0.00072 -0.00106
F10 0.00709 0.00712 -0.00476
F11 0.00182 -0.00358 0.00039
F12 0.00064 -0.00052 -0.00047
F13 0.00014 0.00062 0.00164
F14 -0.00094 -0.00178 0.00149
F15 -0.00068 -0.00088 0.00183
F16 0.00098 -0.00054 0.00026
F17 -0.00060 0.00077 -0.00021
F18 -0.00392 -0.00681 -0.00009
F19 -0.00047 -0.00577 0.01632
F20 0.00244 -0.00068 -0.00010
F21 0.00004 0.00069 -0.00106
F22 0.00014 -0.00255 -0.00075
F23 0.00190 0.00026 0.00058
F24 -0.00028 0.00000 0.00005
F25 -0.00007 -0.00025 -0.00029
F26 0.00269 -0.01293 0.01456
F27 -0.00338 0.00164 0.00283
F28 0.00121 -0.00033 -0.00008
F29 0.00017 0.00025 0.00009
F30 -0.07484 0.10903 0.00527
F31 -0.00071 -0.00073 0.00009
F32 0.00104 -0.00038 -0.00089
F33 0.00102 0.00007 -0.00317
F34 0.00391 -0.01348 -0.00960
F35 0.02619 -0.00317 -0.00277
F36 0.00040 0.00001 -0.00065
K1 -0.00115 -0.00060 -0.00060
Zn1 -0.00036 0.00052 0.00144
Zn2 0.01295 -0.04524 -0.00474
Zn3 0.00008 0.00039 0.00090
Zn4 -0.00336 -0.00177 -0.00021
Zn5 0.00044 -0.00008 0.00029
Zn6 0.00143 0.00563 -0.00224
Zn7 -0.00040 -0.00047 -0.00102
Zn8 0.00030 0.01091 0.00162
Zn9 -0.00003 -0.00073 0.00133
Zn10 0.00361 -0.00964 -0.00229
Zn11 -0.00019 -0.00030 0.00101
Zn12 0.02568 -0.01880 0.00371
Ag1 -0.00097 0.00139 -0.00017
Ag2 -0.00359 0.00159 -0.00447
Ag3 0.00228 0.00018 -0.00211
Ag4 -0.00061 0.00098 0.00243
Ag5 0.00089 -0.00294 -0.00143
Ag6 0.00065 0.00051 0.00138
Au1 0.00102 -0.00071 0.00030
Au2 0.00372 -0.00185 -0.00267
Au3 0.00008 0.00017 0.00015
Tl1 0.00023 0.00195 0.00114
Tl2 -0.00273 -0.00019 -0.00023

F30 moved by -0.00059 -0.00371 0.01452
F1 -0.00001 -0.00030 0.00236
F2 0.00483 0.00190 0.00271
F3 -0.00223 0.00607 0.00403
F4 0.00051 -0.00011 0.00087
F5 0.00011 0.00004 0.00065
F6 -0.00192 -0.00316 -0.00191
F7 0.00149 0.00212 -0.00021
F8 0.00145 0.00005 0.00023
F9 0.00004 -0.00057 0.00034
F10 -0.00314 -0.00093 -0.00261
F11 0.00060 -0.00065 -0.00082
F12 0.00048 -0.00046 0.00069
F13 0.00034 0.00047 0.00274
F14 -0.00070 0.00018 0.00103
F15 -0.00078 -0.00017 0.00095
F16 0.00033 -0.00060 0.00207
F17 -0.00058 0.00057 0.00090
F18 -0.00101 -0.00370 -0.00200
F19 0.00069 -0.00459 0.00514
F20 0.00236 -0.00052 0.00110
F21 -0.00012 0.00035 0.00064
F22 0.00038 -0.00061 -0.00270
F23 0.00012 0.00011 -0.00126
F24 -0.00034 -0.00022 0.00095
F25 -0.00025 0.00009 0.00127
F26 0.00286 -0.00749 0.00618
F27 -0.00756 -0.00288 0.00962
F28 0.00067 0.00005 0.00111
F29 0.00016 0.00003 0.00126
F30 0.00357 0.02328 -0.03383
F31 -0.00070 -0.00009 -0.00137
F32 0.00103 -0.00077 0.00079
F33 0.00086 0.00042 -0.00098
F34 0.00007 0.00085 -0.00363
F35 -0.00029 0.00308 -0.00277
F36 0.00024 0.00030 0.00074
K1 -0.00058 0.00012 -0.00032
Zn1 -0.00020 0.00023 -0.00187
Zn2 0.00002 -0.00295 0.00705
Zn3 -0.00014 -0.00007 -0.00189
Zn4 0.00051 -0.00065 0.00444
Zn5 0.00058 0.00017 -0.00254
Zn6 0.00085 0.00163 0.00068
Zn7 -0.00041 0.00009 -0.00345
Zn8 -0.00016 0.00382 0.00569
Zn9 0.00006 -0.00082 -0.00146
Zn10 -0.01047 -0.00784 0.00664
Zn11 -0.00027 -0.00023 -0.00170
Zn12 0.00757 -0.00625 0.00852
Ag1 -0.00047 -0.00042 -0.00079
Ag2 -0.00246 0.00192 -0.00384
Ag3 0.00167 0.00086 -0.00250
Ag4 0.00025 0.00065 0.00079
Ag5 -0.00084 -0.00038 -0.00429
Ag6 -0.00140 -0.00053 -0.00022
Au1 0.00010 0.00053 0.00070
Au2 0.00077 -0.00105 -0.00056
Au3 0.00022 -0.00011 0.00021
Tl1 0.00279 0.00158 -0.00199
Tl2 -0.00150 -0.00242 -0.00158

F30 moved by 0.00059 0.00371 -0.01452
F1 -0.00031 -0.00012 -0.00037
F2 -0.00408 -0.00376 0.00227
F3 -0.00078 -0.00626 -0.00251
F4 0.00199 -0.00115 -0.00230
F5 0.00004 -0.00030 -0.00145
F6 0.00223 0.00184 0.00197
F7 -0.00574 -0.00077 0.00047
F8 0.00171 -0.00030 -0.00209
F9 0.00006 -0.00054 -0.00227
F10 0.00400 0.00038 -0.00012
F11 -0.00034 0.00074 0.00199
F12 0.00069 -0.00057 -0.00148
F13 -0.00036 0.00074 -0.00072
F14 -0.00045 0.00088 0.00297
F15 -0.00026 0.00092 0.00267
F16 0.00210 -0.00117 -0.00174
F17 -0.00060 0.00054 -0.00138
F18 0.00082 0.00353 0.00210
F19 -0.00394 0.00638 -0.00467
F20 0.00179 0.00021 -0.00247
F21 0.00036 0.00048 -0.00313
F22 0.00002 0.00007 0.00027
F23 0.00023 0.00039 0.00195
F24 -0.00032 -0.00003 -0.00099
F25 -0.00005 0.00007 -0.00115
F26 -0.00319 0.00825 0.00095
F27 0.00392 0.00251 -0.00709
F28 0.00190 -0.00038 -0.00141
F29 0.00036 0.00043 -0.00132
F30 -0.00565 -0.02192 0.03365
F31 -0.00154 0.00085 0.00168
F32 0.00070 -0.00101 -0.00236
F33 0.00084 -0.00002 -0.00414
F34 0.00054 -0.00164 0.00142
F35 0.00030 -0.00368 0.00468
F36 0.00037 0.00011 -0.00151
K1 0.00037 -0.00030 0.00056
Zn1 -0.00048 0.00052 0.00354
Zn2 0.00019 0.00419 -0.00780
Zn3 0.00023 0.00031 0.00277
Zn4 -0.00152 0.00013 -0.00361
Zn5 0.00027 0.00004 0.00406
Zn6 -0.00048 -0.00224 -0.00497
Zn7 -0.00027 -0.00023 0.00170
Zn8 0.00105 -0.00092 -0.00208
Zn9 -0.00008 -0.00077 0.00391
Zn10 0.01136 0.00822 -0.01093
Zn11 -0.00022 -0.00064 0.00371
Zn12 -0.00662 0.00427 -0.00506
Ag1 0.00020 -0.00178 -0.00032
Ag2 -0.00304 0.00142 -0.00243
Ag3 0.00168 -0.00160 -0.00005
Ag4 0.00041 0.00154 0.00106
Ag5 0.00098 0.00003 0.00228
Ag6 -0.00032 0.00063 0.00093
Au1 -0.00021 -0.00030 -0.00040
Au2 -0.00011 0.00089 -0.00012
Au3 0.00004 -0.00027 0.00005
Tl1 0.00080 0.00368 0.00079
Tl2 -0.00157 -0.00250 0.00005

F31 moved by 0.01500 0.00000 0.00003
F1 -0.00095 -0.00062 0.00108
F2 0.00043 -0.00134 0.00237
F3 -0.00175 0.00021 0.00053
F4 0.00732 -0.00321 -0.00179
F5 0.00004 0.00017 -0.00112
F6 -0.00051 -0.00392 0.00250
F7 -0.00686 0.00333 0.00241
F8 0.00168 -0.00011 -0.00123
F9 -0.00007 -0.00060 -0.00122
F10 0.00060 -0.00205 -0.00135
F11 0.00348 0.00400 -0.00573
F12 0.00089 -0.00084 -0.00069
F13 -0.00033 0.00216 0.00201
F14 -0.00007 0.00055 0.00204
F15 -0.00110 0.00044 0.00125
F16 0.00401 -0.00279 -0.00213
F17 -0.00078 0.00052 -0.00079
F18 0.00673 0.00275 0.00500
F19 -0.00598 0.00865 0.00246
F20 0.00217 -0.00025 -0.00112
F21 0.00007 0.00047 -0.00130
F22 0.00450 0.00016 -0.00021
F23 -0.00211 -0.00184 -0.00188
F24 0.00008 -0.00031 -0.00031
F25 -0.00456 0.00106 0.00254
F26 0.00048 0.00020 0.00251
F27 -0.00215 -0.00013 0.00150
F28 -0.01179 0.00168 0.00222
F29 -0.00011 0.00026 -0.00079
F30 -0.00017 0.00060 0.00054
F31 -0.11724 0.03326 0.04306
F32 0.00092 -0.00091 -0.00118
F33 0.00076 0.00030 -0.00245
F34 0.00929 -0.00563 -0.00627
F35 0.00019 0.00000 0.00112
F36 0.00078 0.00015 -0.00041
K1 -0.00059 -0.00039 -0.00007
Zn1 -0.00084 0.00064 0.00149
Zn2 0.00160 -0.00207 -0.00022
Zn3 0.00093 0.00039 0.00026
Zn4 -0.00137 0.00047 -0.00007
Zn5 0.00023 0.00038 0.00216
Zn6 0.00885 -0.00223 0.01393
Zn7 -0.00019 -0.00044 -0.00066
Zn8 -0.00522 0.00093 0.00349
Zn9 -0.00052 -0.00082 0.00231
Zn10 0.00187 -0.00107 -0.00399
Zn11 0.00046 -0.00111 0.00040
Zn12 -0.00050 0.00231 0.00352
Ag1 0.00622 0.00168 0.00155
Ag2 -0.00272 0.00177 -0.00262
Ag3 0.00166 -0.00037 -0.00119
Ag4 0.00091 -0.00122 0.00070
Ag5 0.00006 -0.00018 -0.00081
Ag6 -0.00077 0.00003 0.00048
Au1 0.00115 0.00323 -0.00015
Au2 0.00146 -0.00311 -0.00202
Au3 0.09944 -0.03536 -0.06143
Tl1 0.00171 0.00260 -0.00039
Tl2 -0.00169 -0.00242 0.00015

F31 moved by -0.01500 0.00000 -0.00003
F1 0.00063 0.00020 0.00091
F2 0.00033 -0.00051 0.00257
F3 -0.00130 -0.00027 0.00096
F4 -0.00476 0.00190 0.00037
F5 0.00012 -0.00045 0.00033
F6 0.00086 0.00245 -0.00241
F7 0.00254 -0.00201 -0.00211
F8 0.00148 -0.00015 -0.00062
F9 0.00017 -0.00052 -0.00070
F10 0.00028 0.00146 -0.00134
F11 -0.00331 -0.00390 0.00680
F12 0.00029 -0.00020 -0.00010
F13 0.00029 -0.00092 0.00003
F14 -0.00108 0.00050 0.00194
F15 0.00007 0.00030 0.00237
F16 -0.00156 0.00101 0.00244
F17 -0.00040 0.00059 0.00030
F18 -0.00694 -0.00291 -0.00504
F19 0.00258 -0.00659 -0.00207
F20 0.00198 -0.00006 -0.00024
F21 0.00016 0.00036 -0.00117
F22 -0.00408 -0.00068 -0.00229
F23 0.00238 0.00251 0.00264
F24 -0.00074 0.00008 0.00029
F25 0.00421 -0.00093 -0.00237
F26 -0.00071 0.00044 0.00462
F27 -0.00165 -0.00030 0.00115
F28 0.01427 -0.00182 -0.00209
F29 0.00064 0.00021 0.00073
F30 -0.00163 0.00088 -0.00031
F31 0.11920 -0.03518 -0.04791
F32 0.00082 -0.00086 -0.00038
F33 0.00094 0.00010 -0.00265
F34 -0.00840 0.00468 0.00394
F35 -0.00003 -0.00066 0.00075
F36 -0.00018 0.00026 -0.00034
K1 0.00037 0.00017 0.00030
Zn1 0.00016 0.00013 0.00017
Zn2 -0.00126 0.00298 -0.00050
Zn3 -0.00084 -0.00013 0.00061
Zn4 0.00029 -0.00096 0.00091
Zn5 0.00061 -0.00017 -0.00064
Zn6 -0.00824 0.00165 -0.01822
Zn7 -0.00048 0.00027 -0.00110
Zn8 0.00607 0.00196 0.00020
Zn9 0.00047 -0.00076 0.00006
Zn10 -0.00105 0.00144 -0.00057
Zn11 -0.00093 0.00022 0.00158
Zn12 0.00123 -0.00410 -0.00021
Ag1 -0.00583 -0.00367 -0.00224
Ag2 -0.00277 0.00155 -0.00366
Ag3 0.00169 -0.00037 -0.00137
Ag4 -0.00025 0.00333 0.00121
Ag5 0.00007 -0.00018 -0.00122
Ag6 -0.00096 0.00008 0.00023
Au1 -0.00128 -0.00301 0.00042
Au2 -0.00075 0.00294 0.00129
Au3 -0.10425 0.03742 0.06621
Tl1 0.00188 0.00265 -0.00081
Tl2 -0.00137 -0.00250 -0.00169

F31 moved by -0.00599 0.01375 0.00005
F1 0.00089 0.00065 -0.00011
F2 0.00020 0.00015 0.00262
F3 -0.00131 0.00009 0.00030
F4 -0.00352 0.00103 -0.00008
F5 0.00014 -0.00052 0.00001
F6 -0.00264 0.00609 -0.00548
F7 0.00651 0.00355 -0.00180
F8 0.00151 -0.00014 -0.00072
F9 0.00011 -0.00056 -0.00096
F10 -0.00016 0.00275 -0.00057
F11 0.00124 -0.00245 0.00070
F12 0.00031 -0.00025 -0.00033
F13 0.00029 0.00009 0.00130
F14 -0.00093 0.00015 0.00160
F15 -0.00021 -0.00030 0.00231
F16 -0.00114 0.00086 0.00216
F17 -0.00039 0.00078 0.00018
F18 -0.00019 -0.00226 -0.00066
F19 0.00240 0.00258 -0.00124
F20 0.00205 -0.00014 -0.00028
F21 0.00015 0.00043 -0.00096
F22 -0.00226 -0.00053 -0.00286
F23 -0.00002 0.00545 0.00696
F24 -0.00065 0.00010 0.00018
F25 0.00252 -0.00275 -0.00198
F26 -0.00050 0.00018 0.00463
F27 -0.00152 -0.00007 0.00179
F28 0.00842 -0.00917 -0.00188
F29 0.00053 0.00024 0.00077
F30 -0.00115 0.00192 -0.00022
F31 0.07905 -0.05839 -0.03686
F32 0.00081 -0.00082 -0.00045
F33 0.00093 0.00013 -0.00268
F34 -0.00771 0.00078 0.00291
F35 0.00036 0.00049 0.00078
F36 -0.00007 0.00008 -0.00019
K1 -0.00013 -0.00130 0.00021
Zn1 0.00000 0.00030 0.00061
Zn2 -0.00183 -0.00058 0.00196
Zn3 -0.00060 0.00032 0.00110
Zn4 0.00115 -0.00226 0.00096
Zn5 0.00068 -0.00033 -0.00048
Zn6 -0.00481 0.00520 -0.01404
Zn7 -0.00073 -0.00047 -0.00108
Zn8 0.00247 0.00412 0.00083
Zn9 0.00033 -0.00071 0.00013
Zn10 -0.00226 -0.00136 -0.00328
Zn11 -0.00055 0.00039 0.00100
Zn12 0.00256 -0.00419 -0.00028
Ag1 -0.00038 -0.00121 -0.00010
Ag2 -0.00265 0.00158 -0.00408
Ag3 0.00162 -0.00025 -0.00152
Ag4 -0.00220 0.00803 -0.00079
Ag5 0.00004 -0.00035 -0.00124
Ag6 -0.00087 0.00011 0.00049
Au1 -0.00205 -0.00078 0.00162
Au2 0.00158 0.00236 -0.00038
Au3 -0.07575 0.04099 0.05122
Tl1 0.00182 0.00244 -0.00079
Tl2 -0.00147 -0.00226 -0.00100

F31 moved by 0.00599 -0.01375 -0.00005
F1 -0.00124 -0.00110 0.00215
F2 0.00056 -0.00201 0.00230
F3 -0.00173 -0.00015 0.00119
F4 0.00608 -0.00232 -0.00135
F5 0.00002 0.00026 -0.00081
F6 0.00290 -0.00737 0.00540
F7 -0.01102 -0.00233 0.00209
F8 0.00165 -0.00012 -0.00113
F9 -0.00002 -0.00055 -0.00096
F10 0.00105 -0.00339 -0.00214
F11 -0.00112 0.00248 0.00056
F12 0.00087 -0.00080 -0.00046
F13 -0.00033 0.00111 0.00070
F14 -0.00023 0.00090 0.00239
F15 -0.00083 0.00104 0.00130
F16 0.00360 -0.00263 -0.00187
F17 -0.00080 0.00032 -0.00067
F18 0.00014 0.00219 0.00079
F19 -0.00570 -0.00056 0.00169
F20 0.00211 -0.00017 -0.00108
F21 0.00009 0.00040 -0.00153
F22 0.00264 -0.00003 0.00043
F23 0.00033 -0.00493 -0.00643
F24 -0.00001 -0.00034 -0.00022
F25 -0.00282 0.00300 0.00215
F26 0.00028 0.00047 0.00251
F27 -0.00230 -0.00037 0.00084
F28 -0.00611 0.00872 0.00192
F29 0.00000 0.00023 -0.00083
F30 -0.00065 -0.00045 0.00044
F31 -0.07845 0.05928 0.03399
F32 0.00093 -0.00095 -0.00113
F33 0.00077 0.00027 -0.00242
F34 0.00857 -0.00150 -0.00519
F35 -0.00021 -0.00117 0.00109
F36 0.00068 0.00033 -0.00057
K1 -0.00007 0.00113 0.00001
Zn1 -0.00068 0.00046 0.00105
Zn2 0.00212 0.00153 -0.00271
Zn3 0.00069 -0.00008 -0.00024
Zn4 -0.00218 0.00179 -0.00012
Zn5 0.00017 0.00055 0.00201
Zn6 0.00526 -0.00603 0.00994
Zn7 0.00006 0.00033 -0.00068
Zn8 -0.00159 -0.00126 0.00282
Zn9 -0.00036 -0.00087 0.00227
Zn10 0.00315 0.00174 -0.00122
Zn11 0.00006 -0.00129 0.00100
Zn12 -0.00190 0.00239 0.00359
Ag1 0.00008 -0.00102 -0.00102
Ag2 -0.00284 0.00175 -0.00218
Ag3 0.00173 -0.00049 -0.00104
Ag4 0.00314 -0.00647 0.00306
Ag5 0.00009 -0.00001 -0.00079
Ag6 -0.00087 0.00000 0.00023
Au1 0.00199 0.00100 -0.00139
Au2 -0.00090 -0.00250 -0.00034
Au3 0.07303 -0.04060 -0.04845
Tl1 0.00177 0.00281 -0.00041
Tl2 -0.00159 -0.00266 -0.00055

F31 moved by -0.00059 -0.00371 0.01452
F1 -0.00079 -0.00109 0.00276
F2 0.00036 -0.00091 0.00309
F3 -0.00171 -0.00093 0.00256
F4 0.00062 -0.00054 0.00205
F5 -0.00040 -0.00030 0.00131
F6 0.00727 -0.01725 0.00326
F7 -0.00129 -0.00124 -0.00616
F8 0.00150 -0.00029 0.00108
F9 0.00014 -0.00060 0.00124
F10 0.00053 -0.00111 -0.00497
F11 -0.01534 -0.00816 0.00974
F12 0.00067 -0.00089 0.00147
F13 0.00011 0.00138 0.00225
F14 -0.00061 -0.00025 0.00286
F15 -0.00042 0.00026 0.00378
F16 -0.00053 0.00021 0.00202
F17 -0.00056 0.00039 0.00098
F18 0.01424 0.00563 0.00151
F19 -0.00014 -0.00188 -0.00605
F20 0.00188 0.00008 0.00121
F21 0.00014 0.00051 0.00066
F22 -0.00061 -0.00020 -0.00534
F23 -0.00334 0.01530 0.00685
F24 -0.00037 -0.00023 0.00102
F25 0.00084 0.00016 0.00672
F26 -0.00021 0.00116 0.00434
F27 -0.00139 0.00050 0.00280
F28 0.00410 0.00110 -0.01109
F29 0.00001 0.00089 0.00159
F30 -0.00090 0.00056 -0.00134
F31 0.04101 -0.00719 -0.12748
F32 0.00075 -0.00082 0.00111
F33 0.00084 0.00007 0.00012
F34 -0.00078 0.00153 -0.00684
F35 -0.00010 -0.00062 0.00018
F36 0.00070 0.00049 0.00113
K1 -0.00006 0.00028 0.00122
Zn1 -0.00037 0.00069 -0.00307
Zn2 0.00255 0.00728 0.00182
Zn3 0.00057 0.00149 -0.00382
Zn4 -0.00389 0.00171 0.00298
Zn5 0.00056 0.00005 -0.00250
Zn6 0.00549 -0.00337 0.03917
Zn7 -0.00038 0.00005 -0.00378
Zn8 0.00171 0.00124 0.00481
Zn9 0.00070 -0.00133 -0.00223
Zn10 -0.00206 -0.00495 0.00101
Zn11 -0.00089 -0.00183 -0.00291
Zn12 0.00332 -0.00309 0.00493
Ag1 0.00708 0.00108 0.00541
Ag2 -0.00219 0.00106 -0.00553
Ag3 0.00115 -0.00042 -0.00315
Ag4 0.00449 -0.00858 0.00782
Ag5 -0.00010 -0.00014 -0.00239
Ag6 -0.00120 0.00055 -0.00161
Au1 -0.00246 -0.00157 0.00187
Au2 -0.00064 0.00244 0.00160
Au3 -0.06107 0.02160 0.06495
Tl1 0.00205 0.00252 -0.00260
Tl2 -0.00055 -0.00250 -0.00443

F31 moved by 0.00059 0.00371 -0.01452
F1 0.00046 0.00067 -0.00077
F2 0.00040 -0.00094 0.00183
F3 -0.00133 0.00089 -0.00110
F4 0.00193 -0.00074 -0.00352
F5 0.00056 0.00003 -0.00212
F6 -0.00716 0.01632 -0.00328
F7 -0.00310 0.00259 0.00652
F8 0.00166 0.00003 -0.00297
F9 -0.00004 -0.00052 -0.00319
F10 0.00035 0.00054 0.00235
F11 0.01604 0.00847 -0.00883
F12 0.00051 -0.00016 -0.00229
F13 -0.00015 -0.00018 -0.00025
F14 -0.00054 0.00131 0.00111
F15 -0.00061 0.00048 -0.00006
F16 0.00299 -0.00199 -0.00174
F17 -0.00063 0.00072 -0.00148
F18 -0.01469 -0.00588 -0.00142
F19 -0.00323 0.00382 0.00657
F20 0.00228 -0.00040 -0.00260
F21 0.00010 0.00032 -0.00317
F22 0.00100 -0.00036 0.00301
F23 0.00376 -0.01511 -0.00627
F24 -0.00029 -0.00002 -0.00107
F25 -0.00113 0.00002 -0.00647
F26 -0.00001 -0.00053 0.00280
F27 -0.00243 -0.00095 -0.00018
F28 -0.00196 -0.00117 0.01079
F29 0.00051 -0.00043 -0.00166
F30 -0.00092 0.00093 0.00159
F31 -0.03982 0.00657 0.13206
F32 0.00099 -0.00095 -0.00270
F33 0.00086 0.00033 -0.00525
F34 0.00136 -0.00224 0.00477
F35 0.00026 -0.00005 0.00172
F36 -0.00009 -0.00008 -0.00191
K1 -0.00015 -0.00046 -0.00100
Zn1 -0.00031 0.00008 0.00480
Zn2 -0.00230 -0.00648 -0.00261
Zn3 -0.00047 -0.00124 0.00474
Zn4 0.00292 -0.00223 -0.00219
Zn5 0.00029 0.00016 0.00407
Zn6 -0.00624 0.00298 -0.04923
Zn7 -0.00029 -0.00020 0.00207
Zn8 -0.00085 0.00168 -0.00125
Zn9 -0.00072 -0.00025 0.00467
Zn10 0.00296 0.00540 -0.00561
Zn11 0.00040 0.00094 0.00496
Zn12 -0.00269 0.00127 -0.00172
Ag1 -0.00717 -0.00321 -0.00651
Ag2 -0.00331 0.00227 -0.00071
Ag3 0.00221 -0.00032 0.00061
Ag4 -0.00361 0.01033 -0.00582
Ag5 0.00023 -0.00023 0.00037
Ag6 -0.00053 -0.00045 0.00235
Au1 0.00237 0.00179 -0.00163
Au2 0.00132 -0.00262 -0.00235
Au3 0.05901 -0.02089 -0.06319
Tl1 0.00153 0.00273 0.00143
Tl2 -0.00252 -0.00242 0.00294

F32 moved by 0.01500 0.00000 0.00003
F1 -0.00010 -0.00057 0.00102
F2 -0.00226 -0.00074 0.00401
F3 0.00771 -0.00199 0.00282
F4 0.00111 -0.00041 -0.00036
F5 -0.00191 -0.00126 -0.00164
F6 0.00009 -0.00083 0.00013
F7 -0.00209 0.00057 -0.00009
F8 -0.00078 0.00118 -0.00183
F9 0.00051 -0.00162 -0.00090
F10 0.00026 -0.00032 -0.00123
F11 0.00022 -0.00008 0.00059
F12 0.00078 -0.00012 -0.00051
F13 0.00058 0.00047 0.00111
F14 -0.00150 0.00142 0.00147
F15 0.00025 -0.00009 0.00147
F16 0.00101 -0.00076 0.00000
F17 -0.00010 0.00097 -0.00040
F18 0.00006 -0.00021 -0.00010
F19 -0.00154 0.00098 0.00007
F20 -0.00123 0.01028 -0.00236
F21 0.00278 0.00037 -0.00157
F22 0.00016 -0.00016 -0.00137
F23 -0.00016 0.00014 0.00007
F24 -0.00149 -0.00531 0.00349
F25 0.00048 0.00007 -0.00035
F26 -0.00075 0.00163 0.00450
F27 -0.00045 -0.00305 0.00001
F28 0.00072 -0.00011 -0.00005
F29 0.00350 0.00318 -0.00598
F30 -0.00038 0.00079 0.00032
F31 -0.00107 0.00034 0.00004
F32 -0.04985 -0.00982 -0.01454
F33 0.00692 -0.00248 -0.00436
F34 0.00027 -0.00032 -0.00095
F35 0.00034 -0.00037 -0.00098
F36 0.00820 0.00457 0.00505
K1 -0.00007 -0.00006 0.00008
Zn1 0.00088 -0.00227 0.00019
Zn2 -0.00100 0.00032 -0.00051
Zn3 -0.00032 0.00178 0.00171
Zn4 0.00079 -0.00009 0.00058
Zn5 0.00253 -0.00204 0.00277
Zn6 0.00012 0.00010 -0.00190
Zn7 -0.00183 0.00076 -0.00104
Zn8 0.00022 0.00089 0.00176
Zn9 0.00731 -0.00112 0.01136
Zn10 -0.00019 0.00072 -0.00123
Zn11 -0.00587 0.00051 0.00193
Zn12 0.00097 -0.00127 0.00089
Ag1 -0.00025 -0.00112 -0.00069
Ag2 -0.00013 -0.00195 -0.00445
Ag3 0.00042 -0.00079 -0.00195
Ag4 0.00034 0.00109 0.00098
Ag5 0.01575 0.00595 0.00636
Ag6 -0.00043 -0.00340 0.00106
Au1 -0.00002 0.00009 0.00015
Au2 0.00027 -0.00008 -0.00018
Au3 0.00029 -0.00023 0.00022
Tl1 0.01175 0.00902 -0.00312
Tl2 -0.00180 -0.00316 -0.00159

F32 moved by -0.01500 0.00000 -0.00003
F1 -0.00023 0.00014 0.00099
F2 0.00299 -0.00113 0.00087
F3 -0.01083 0.00183 -0.00126
F4 0.00141 -0.00086 -0.00107
F5 0.00201 0.00116 0.00091
F6 0.00018 -0.00053 -0.00004
F7 -0.00226 0.00075 0.00043
F8 0.00400 -0.00141 -0.00005
F9 -0.00043 0.00051 -0.00106
F10 0.00062 -0.00026 -0.00143
F11 0.00005 0.00016 0.00058
F12 0.00041 -0.00092 -0.00031
F13 -0.00061 0.00074 0.00091
F14 0.00037 -0.00037 0.00251
F15 -0.00130 0.00083 0.00214
F16 0.00143 -0.00102 0.00033
F17 -0.00109 0.00014 -0.00009
F18 -0.00025 0.00008 0.00019
F19 -0.00182 0.00098 0.00039
F20 0.00529 -0.01049 0.00089
F21 -0.00251 0.00048 -0.00097
F22 0.00023 -0.00039 -0.00102
F23 0.00051 0.00037 0.00061
F24 0.00092 0.00492 -0.00350
F25 -0.00078 0.00009 0.00046
F26 0.00051 -0.00097 0.00267
F27 -0.00341 0.00262 0.00260
F28 0.00186 -0.00021 -0.00024
F29 -0.00309 -0.00274 0.00583
F30 -0.00144 0.00070 -0.00008
F31 -0.00117 0.00043 0.00030
F32 0.05120 0.00792 0.01148
F33 -0.00515 0.00277 -0.00086
F34 0.00033 -0.00040 -0.00119
F35 -0.00017 -0.00030 0.00289
F36 -0.00759 -0.00420 -0.00599
K1 -0.00015 -0.00012 0.00013
Zn1 -0.00161 0.00298 0.00149
Zn2 0.00131 0.00057 -0.00029
Zn3 0.00047 -0.00153 -0.00078
Zn4 -0.00184 -0.00041 0.00024
Zn5 -0.00164 0.00231 -0.00123
Zn6 0.00025 -0.00071 -0.00241
Zn7 0.00111 -0.00090 -0.00067
Zn8 0.00066 0.00200 0.00184
Zn9 -0.00714 -0.00045 -0.00859
Zn10 0.00106 -0.00032 -0.00334
Zn11 0.00538 -0.00141 0.00015
Zn12 -0.00028 -0.00055 0.00235
Ag1 -0.00002 -0.00110 -0.00044
Ag2 -0.00535 0.00546 -0.00169
Ag3 0.00293 0.00004 -0.00059
Ag4 0.00032 0.00110 0.00085
Ag5 -0.01438 -0.00587 -0.00758
Ag6 -0.00130 0.00341 -0.00026
Au1 -0.00008 0.00009 0.00008
Au2 0.00044 -0.00006 -0.00057
Au3 -0.00001 -0.00016 0.00002
Tl1 -0.00903 -0.00410 0.00235
Tl2 -0.00126 -0.00172 0.00009

F32 moved by -0.00599 0.01375 0.00005
F1 -0.00037 0.00115 0.00095
F2 0.00171 -0.00466 0.00200
F3 -0.00721 0.00023 -0.00198
F4 0.00143 -0.00052 -0.00027
F5 -0.00058 0.00522 0.00530
F6 0.00023 -0.00054 -0.00036
F7 -0.00226 0.00070 0.00033
F8 0.00885 0.00434 0.00084
F9 -0.00080 0.00242 -0.00052
F10 0.00048 -0.00036 -0.00143
F11 -0.00004 0.00054 0.00067
F12 0.00077 0.00100 -0.00046
F13 -0.00053 0.00003 0.00053
F14 0.00082 0.00082 0.00124
F15 -0.00122 0.00085 0.00185
F16 0.00164 -0.00076 -0.00056
F17 -0.00024 0.00179 -0.00032
F18 -0.00008 0.00019 0.00016
F19 -0.00172 0.00095 0.00014
F20 0.01011 0.00714 -0.00143
F21 -0.00123 -0.00056 -0.00148
F22 0.00028 -0.00028 -0.00134
F23 -0.00001 0.00049 0.00090
F24 -0.00348 0.00867 -0.00920
F25 -0.00053 -0.00008 0.00083
F26 0.00079 0.00080 0.00476
F27 -0.00332 -0.00091 0.00216
F28 0.00155 -0.00079 -0.00029
F29 0.00143 -0.00254 -0.00023
F30 -0.00095 0.00030 0.00005
F31 -0.00117 0.00046 0.00031
F32 0.01277 -0.03186 0.00765
F33 -0.00424 0.00063 -0.00076
F34 0.00031 -0.00031 -0.00074
F35 -0.00025 -0.00062 0.00125
F36 0.00113 -0.00241 -0.00051
K1 -0.00003 -0.00010 0.00053
Zn1 -0.00332 -0.00134 -0.00131
Zn2 0.00078 0.00051 0.00082
Zn3 0.00249 -0.00284 -0.00112
Zn4 -0.00112 0.00030 0.00101
Zn5 -0.00273 -0.00212 0.00395
Zn6 0.00046 -0.00127 -0.00221
Zn7 0.00257 -0.00246 -0.00018
Zn8 0.00019 0.00066 0.00158
Zn9 -0.00323 0.00593 -0.00157
Zn10 0.00089 0.00044 -0.00311
Zn11 0.00098 0.00197 0.00026
Zn12 -0.00005 -0.00012 0.00089
Ag1 -0.00010 -0.00096 -0.00064
Ag2 -0.00522 0.00709 -0.00307
Ag3 0.00112 -0.00260 -0.00122
Ag4 0.00033 0.00090 0.00079
Ag5 -0.00239 -0.00135 -0.00251
Ag6 -0.00443 0.00912 -0.00262
Au1 0.00008 -0.00003 -0.00015
Au2 0.00015 0.00006 -0.00013
Au3 0.00004 -0.00012 0.00002
Tl1 -0.00061 0.00215 0.00080
Tl2 -0.00089 -0.00536 -0.00088

F32 moved by 0.00599 -0.01375 -0.00005
F1 0.00004 -0.00157 0.00104
F2 -0.00093 0.00280 0.00292
F3 0.00427 -0.00021 0.00347
F4 0.00108 -0.00074 -0.00117
F5 0.00070 -0.00542 -0.00621
F6 0.00006 -0.00082 0.00044
F7 -0.00209 0.00062 0.00000
F8 -0.00584 -0.00469 -0.00279
F9 0.00090 -0.00355 -0.00145
F10 0.00040 -0.00022 -0.00123
F11 0.00030 -0.00044 0.00050
F12 0.00040 -0.00204 -0.00035
F13 0.00050 0.00115 0.00149
F14 -0.00199 0.00023 0.00277
F15 0.00018 -0.00009 0.00174
F16 0.00081 -0.00102 0.00088
F17 -0.00095 -0.00070 -0.00018
F18 -0.00011 -0.00032 -0.00007
F19 -0.00162 0.00100 0.00031
F20 -0.00574 -0.00735 0.00002
F21 0.00143 0.00136 -0.00104
F22 0.00011 -0.00027 -0.00106
F23 0.00036 0.00002 -0.00022
F24 0.00281 -0.00888 0.00889
F25 0.00024 0.00026 -0.00071
F26 -0.00100 -0.00017 0.00239
F27 -0.00053 0.00045 0.00049
F28 0.00103 0.00047 0.00000
F29 -0.00105 0.00291 0.00025
F30 -0.00086 0.00119 0.00018
F31 -0.00108 0.00031 0.00004
F32 -0.01120 0.03030 -0.01026
F33 0.00605 -0.00020 -0.00442
F34 0.00029 -0.00042 -0.00140
F35 0.00041 -0.00005 0.00062
F36 -0.00036 0.00290 -0.00023
K1 -0.00018 -0.00008 -0.00032
Zn1 0.00265 0.00204 0.00304
Zn2 -0.00050 0.00037 -0.00156
Zn3 -0.00241 0.00306 0.00205
Zn4 0.00010 -0.00081 -0.00020
Zn5 0.00357 0.00241 -0.00239
Zn6 -0.00010 0.00066 -0.00210
Zn7 -0.00324 0.00233 -0.00153
Zn8 0.00070 0.00224 0.00202
Zn9 0.00325 -0.00756 0.00454
Zn10 -0.00001 -0.00001 -0.00145
Zn11 -0.00146 -0.00286 0.00177
Zn12 0.00071 -0.00170 0.00235
Ag1 -0.00016 -0.00126 -0.00049
Ag2 -0.00059 -0.00321 -0.00280
Ag3 0.00224 0.00189 -0.00134
Ag4 0.00033 0.00130 0.00105
Ag5 0.00237 0.00100 0.00044
Ag6 0.00300 -0.00990 0.00386
Au1 -0.00017 0.00022 0.00040
Au2 0.00055 -0.00020 -0.00061
Au3 0.00024 -0.00027 0.00022
Tl1 0.00428 0.00310 -0.00198
Tl2 -0.00218 0.00042 -0.00066

F32 moved by -0.00059 -0.00371 0.01452
F1 -0.00012 -0.00093 0.00184
F2 -0.00103 -0.00096 0.01336
F3 -0.00030 -0.00252 0.00528
F4 0.00138 -0.00017 0.00070
F5 -0.00329 0.01431 0.00422
F6 0.00021 -0.00149 0.00168
F7 -0.00265 0.00095 0.00216
F8 -0.00138 -0.00192 -0.00692
F9 0.00008 -0.00163 -0.00471
F10 0.00036 -0.00011 0.00168
F11 0.00021 -0.00049 0.00156
F12 0.00057 -0.00086 -0.00211
F13 0.00024 0.00007 0.00211
F14 -0.00135 -0.00065 0.00340
F15 -0.00075 0.00019 0.00203
F16 0.00072 -0.00151 0.00207
F17 -0.00077 0.00013 -0.00120
F18 -0.00007 0.00006 0.00118
F19 -0.00209 0.00106 0.00232
F20 0.00054 -0.00144 -0.00816
F21 0.00083 0.00072 -0.00573
F22 0.00010 -0.00062 0.00098
F23 -0.00037 0.00097 0.00180
F24 0.00712 -0.02038 0.00685
F25 -0.00006 0.00106 0.00088
F26 0.00034 0.00161 0.00503
F27 -0.00278 0.00104 0.00205
F28 0.00062 0.00052 0.00216
F29 -0.01576 -0.00735 0.00820
F30 -0.00052 0.00115 0.00177
F31 -0.00151 0.00055 0.00208
F32 -0.00685 0.01352 -0.12112
F33 -0.00005 0.00092 -0.00869
F34 0.00024 -0.00010 0.00104
F35 0.00000 -0.00015 0.00249
F36 0.01556 0.00773 0.00121
K1 -0.00028 0.00029 -0.00194
Zn1 -0.00249 -0.00483 0.00420
Zn2 -0.00022 0.00110 -0.00539
Zn3 0.00305 -0.00140 0.00378
Zn4 0.00044 0.00159 -0.00402
Zn5 0.00400 0.00777 0.00307
Zn6 0.00031 -0.00007 -0.00495
Zn7 -0.00472 0.00262 0.00165
Zn8 0.00034 0.00152 -0.00105
Zn9 0.00559 -0.00146 0.07147
Zn10 0.00051 -0.00053 -0.00548
Zn11 0.00089 -0.00155 0.00435
Zn12 -0.00022 -0.00285 -0.00280
Ag1 -0.00049 -0.00125 -0.00266
Ag2 -0.00410 0.00414 0.00154
Ag3 0.00184 -0.00022 0.00029
Ag4 0.00031 0.00102 -0.00078
Ag5 0.01048 0.00225 0.00619
Ag6 0.00286 -0.00795 0.00692
Au1 0.00067 -0.00029 -0.00136
Au2 0.00111 -0.00037 -0.00214
Au3 0.00167 -0.00082 -0.00231
Tl1 -0.00661 -0.00085 0.00606
Tl2 -0.00235 -0.00118 0.00181

F32 moved by 0.00059 0.00371 -0.01452
F1 -0.00020 0.00052 0.00015
F2 0.00178 -0.00088 -0.00803
F3 -0.00270 0.00248 -0.00381
F4 0.00113 -0.00110 -0.00214
F5 0.00350 -0.01478 -0.00506
F6 0.00008 0.00013 -0.00161
F7 -0.00169 0.00037 -0.00184
F8 0.00452 0.00168 0.00505
F9 0.00002 0.00052 0.00280
F10 0.00051 -0.00047 -0.00434
F11 0.00006 0.00058 -0.00041
F12 0.00061 -0.00017 0.00132
F13 -0.00027 0.00113 -0.00010
F14 0.00018 0.00170 0.00057
F15 -0.00029 0.00056 0.00155
F16 0.00172 -0.00027 -0.00177
F17 -0.00042 0.00098 0.00072
F18 -0.00012 -0.00019 -0.00110
F19 -0.00125 0.00090 -0.00189
F20 0.00359 0.00104 0.00686
F21 -0.00061 0.00011 0.00328
F22 0.00029 0.00007 -0.00340
F23 0.00071 -0.00046 -0.00113
F24 -0.00798 0.02060 -0.00705
F25 -0.00023 -0.00090 -0.00076
F26 -0.00057 -0.00096 0.00209
F27 -0.00103 -0.00149 0.00056
F28 0.00198 -0.00085 -0.00234
F29 0.01666 0.00797 -0.00847
F30 -0.00128 0.00034 -0.00155
F31 -0.00074 0.00021 -0.00176
F32 0.00959 -0.01481 0.12767
F33 0.00171 -0.00051 0.00361
F34 0.00036 -0.00063 -0.00320
F35 0.00016 -0.00052 -0.00064
F36 -0.01515 -0.00742 -0.00198
K1 0.00007 -0.00047 0.00217
Zn1 0.00182 0.00559 -0.00256
Zn2 0.00051 -0.00021 0.00467
Zn3 -0.00298 0.00164 -0.00293
Zn4 -0.00144 -0.00205 0.00484
Zn5 -0.00318 -0.00761 -0.00160
Zn6 0.00005 -0.00054 0.00068
Zn7 0.00408 -0.00278 -0.00342
Zn8 0.00055 0.00138 0.00470
Zn9 -0.00665 -0.00055 -0.07754
Zn10 0.00036 0.00095 0.00097
Zn11 -0.00140 0.00069 -0.00238
Zn12 0.00088 0.00099 0.00606
Ag1 0.00022 -0.00097 0.00155
Ag2 -0.00144 -0.00069 -0.00773
Ag3 0.00153 -0.00051 -0.00284
Ag4 0.00035 0.00117 0.00262
Ag5 -0.01014 -0.00251 -0.00821
Ag6 -0.00439 0.00755 -0.00601
Au1 -0.00078 0.00048 0.00161
Au2 -0.00042 0.00023 0.00142
Au3 -0.00140 0.00043 0.00257
Tl1 0.00993 0.00605 -0.00722
Tl2 -0.00072 -0.00373 -0.00334

F33 moved by 0.01500 0.00000 0.00003
F1 -0.00059 0.00004 0.00161
F2 0.00199 -0.00109 0.00282
F3 -0.00386 -0.00039 -0.00152
F4 0.00187 -0.00078 -0.00069
F5 0.01428 0.00026 0.00578
F6 0.00027 -0.00066 -0.00018
F7 -0.00227 0.00071 0.00037
F8 0.00382 -0.00006 -0.00050
F9 0.00156 0.00630 -0.00203
F10 0.00046 -0.00030 -0.00123
F11 -0.00009 0.00028 0.00079
F12 0.00067 -0.00487 -0.00209
F13 -0.00025 0.00103 0.00069
F14 0.00014 0.00011 0.00205
F15 -0.00146 0.00149 0.00130
F16 0.00128 -0.00106 0.00013
F17 -0.00020 0.00116 -0.00024
F18 -0.00003 0.00004 0.00010
F19 -0.00177 0.00102 0.00027
F20 0.00248 -0.00101 -0.00082
F21 0.00166 0.00696 0.00062
F22 0.00025 -0.00030 -0.00116
F23 0.00015 0.00044 0.00048
F24 -0.00003 0.00018 0.00008
F25 -0.00561 -0.00469 -0.00384
F26 0.00017 -0.00001 0.00375
F27 -0.00301 0.00060 0.00167
F28 0.00181 -0.00033 -0.00017
F29 -0.00114 -0.00301 0.00186
F30 -0.00093 0.00054 0.00008
F31 -0.00121 0.00043 0.00018
F32 0.00686 -0.00382 -0.00222
F33 -0.04214 -0.02066 0.00399
F34 0.00036 -0.00038 -0.00101
F35 -0.00042 -0.00045 0.00177
F36 0.01604 0.00013 -0.00427
K1 -0.00017 -0.00020 0.00005
Zn1 -0.00649 0.00217 0.00174
Zn2 0.00078 0.00050 0.00038
Zn3 0.01024 0.00731 0.00522
Zn4 -0.00118 0.00017 0.00016
Zn5 -0.00003 0.00157 0.00092
Zn6 0.00037 -0.00064 -0.00187
Zn7 -0.00149 -0.00339 -0.00109
Zn8 0.00034 0.00143 0.00164
Zn9 -0.00702 0.00190 -0.00041
Zn10 0.00072 -0.00004 -0.00277
Zn11 0.01275 0.01130 -0.00956
Zn12 0.00016 -0.00088 0.00147
Ag1 -0.00027 -0.00106 -0.00017
Ag2 -0.00322 0.00153 -0.00274
Ag3 0.00138 -0.00125 -0.00106
Ag4 0.00041 0.00133 0.00093
Ag5 0.00083 0.00036 -0.00061
Ag6 -0.00109 0.00014 0.00239
Au1 -0.00020 0.00007 -0.00013
Au2 0.00043 -0.00010 -0.00039
Au3 0.00017 -0.00011 -0.00009
Tl1 0.00134 0.00273 -0.00170
Tl2 0.00018 -0.00272 -0.00075

F33 moved by -0.01500 0.00000 -0.00003
F1 0.00028 -0.00045 0.00038
F2 -0.00120 -0.00076 0.00214
F3 0.00085 0.00036 0.00298
F4 0.00063 -0.00049 -0.00076
F5 -0.01432 -0.00061 -0.00679
F6 0.00002 -0.00070 0.00026
F7 -0.00207 0.00061 -0.00003
F8 -0.00070 -0.00022 -0.00138
F9 -0.00142 -0.00742 0.00005
F10 0.00041 -0.00028 -0.00143
F11 0.00036 -0.00019 0.00038
F12 0.00042 0.00381 0.00125
F13 0.00020 0.00016 0.00132
F14 -0.00130 0.00092 0.00193
F15 0.00043 -0.00076 0.00231
F16 0.00116 -0.00072 0.00019
F17 -0.00099 -0.00006 -0.00025
F18 -0.00016 -0.00016 -0.00001
F19 -0.00157 0.00094 0.00019
F20 0.00168 0.00070 -0.00057
F21 -0.00146 -0.00613 -0.00314
F22 0.00014 -0.00025 -0.00124
F23 0.00020 0.00006 0.00021
F24 -0.00063 -0.00042 -0.00013
F25 0.00523 0.00486 0.00421
F26 -0.00040 0.00066 0.00340
F27 -0.00083 -0.00102 0.00097
F28 0.00078 0.00000 -0.00015
F29 0.00178 0.00346 -0.00194
F30 -0.00088 0.00094 0.00016
F31 -0.00103 0.00033 0.00017
F32 -0.00520 0.00214 0.00065
F33 0.04375 0.02072 -0.00858
F34 0.00024 -0.00034 -0.00112
F35 0.00057 -0.00022 0.00013
F36 -0.01511 0.00036 0.00332
K1 -0.00004 0.00002 0.00017
Zn1 0.00584 -0.00135 -0.00003
Zn2 -0.00048 0.00039 -0.00113
Zn3 -0.01003 -0.00720 -0.00439
Zn4 0.00015 -0.00066 0.00064
Zn5 0.00088 -0.00135 0.00062
Zn6 -0.00001 0.00003 -0.00245
Zn7 0.00081 0.00325 -0.00064
Zn8 0.00055 0.00147 0.00197
Zn9 0.00698 -0.00356 0.00293
Zn10 0.00016 0.00045 -0.00179
Zn11 -0.01328 -0.01171 0.01118
Zn12 0.00051 -0.00096 0.00177
Ag1 0.00002 -0.00115 -0.00096
Ag2 -0.00228 0.00177 -0.00352
Ag3 0.00198 0.00052 -0.00148
Ag4 0.00025 0.00085 0.00088
Ag5 -0.00070 -0.00073 -0.00140
Ag6 -0.00072 -0.00006 -0.00162
Au1 0.00010 0.00012 0.00038
Au2 0.00027 -0.00003 -0.00035
Au3 0.00008 -0.00027 0.00034
Tl1 0.00236 0.00255 0.00055
Tl2 -0.00324 -0.00223 -0.00075

F33 moved by -0.00599 0.01375 0.00005
F1 0.00025 0.00025 0.00174
F2 -0.00014 -0.00105 0.00320
F3 -0.00097 -0.00297 0.00255
F4 0.00090 -0.00076 0.00005
F5 0.00343 -0.00485 -0.00062
F6 0.00007 -0.00105 0.00002
F7 -0.00209 0.00071 0.00026
F8 0.00099 -0.00120 -0.00153
F9 0.00533 0.00919 -0.00342
F10 0.00038 -0.00018 -0.00118
F11 0.00045 -0.00054 -0.00058
F12 -0.01036 0.01096 0.00336
F13 0.00042 0.00064 0.00008
F14 -0.00119 -0.00018 0.00147
F15 0.00078 0.00054 0.00105
F16 0.00085 0.00008 0.00036
F17 -0.00131 0.00241 -0.00010
F18 -0.00010 0.00017 -0.00002
F19 -0.00161 0.00088 0.00005
F20 0.00022 0.00385 -0.00040
F21 0.00597 0.01061 0.00102
F22 0.00014 -0.00038 -0.00143
F23 0.00032 0.00064 0.00029
F24 -0.00109 0.00183 0.00002
F25 -0.00238 -0.01111 0.00346
F26 -0.00083 0.00230 0.00301
F27 -0.00061 0.00025 0.00215
F28 0.00113 -0.00055 -0.00092
F29 -0.00945 0.01097 -0.00648
F30 -0.00096 0.00092 0.00037
F31 -0.00099 0.00033 0.00006
F32 -0.00401 -0.00034 0.00018
F33 -0.00093 -0.06371 -0.00740
F34 0.00031 -0.00028 -0.00110
F35 0.00020 -0.00045 0.00113
F36 0.00178 -0.00407 0.00003
K1 -0.00013 -0.00039 0.00020
Zn1 0.00330 0.00207 -0.00018
Zn2 -0.00009 0.00128 -0.00094
Zn3 0.00325 0.02431 0.01432
Zn4 -0.00041 0.00037 0.00036
Zn5 0.00258 -0.00827 0.00007
Zn6 -0.00022 -0.00037 -0.00141
Zn7 -0.00234 -0.00594 -0.00068
Zn8 0.00095 0.00128 0.00258
Zn9 0.00502 0.00088 0.00343
Zn10 0.00016 -0.00016 -0.00293
Zn11 0.00369 0.02031 -0.00957
Zn12 0.00051 -0.00168 0.00127
Ag1 0.00003 -0.00064 -0.00036
Ag2 -0.00245 0.00003 -0.00367
Ag3 0.00147 -0.00209 -0.00146
Ag4 0.00041 0.00106 0.00029
Ag5 0.00046 0.00009 -0.00294
Ag6 -0.00097 0.00194 0.00060
Au1 0.00008 0.00000 -0.00019
Au2 0.00054 -0.00027 -0.00009
Au3 -0.00013 0.00007 0.00053
Tl1 0.00089 0.00466 -0.00142
Tl2 -0.00147 -0.00242 0.00144

F33 moved by 0.00599 -0.01375 -0.00005
F1 -0.00057 -0.00062 0.00027
F2 0.00089 -0.00083 0.00172
F3 -0.00207 0.00288 -0.00109
F4 0.00161 -0.00050 -0.00149
F5 -0.00317 0.00459 -0.00015
F6 0.00021 -0.00030 0.00006
F7 -0.00225 0.00062 0.00007
F8 0.00219 0.00097 -0.00034
F9 -0.00531 -0.01039 0.00150
F10 0.00050 -0.00040 -0.00149
F11 -0.00019 0.00064 0.00177
F12 0.01177 -0.01229 -0.00432
F13 -0.00045 0.00052 0.00194
F14 0.00005 0.00125 0.00251
F15 -0.00184 0.00021 0.00256
F16 0.00159 -0.00186 -0.00007
F17 0.00015 -0.00130 -0.00039
F18 -0.00009 -0.00029 0.00011
F19 -0.00173 0.00108 0.00041
F20 0.00393 -0.00416 -0.00099
F21 -0.00565 -0.00970 -0.00352
F22 0.00025 -0.00017 -0.00097
F23 0.00003 -0.00013 0.00039
F24 0.00041 -0.00209 -0.00007
F25 0.00205 0.01135 -0.00310
F26 0.00061 -0.00168 0.00416
F27 -0.00318 -0.00069 0.00050
F28 0.00144 0.00022 0.00061
F29 0.00983 -0.01032 0.00623
F30 -0.00085 0.00056 -0.00014
F31 -0.00125 0.00043 0.00029
F32 0.00563 -0.00145 -0.00175
F33 0.00270 0.06460 0.00440
F34 0.00029 -0.00044 -0.00103
F35 -0.00004 -0.00022 0.00075
F36 -0.00127 0.00451 -0.00080
K1 -0.00008 0.00021 0.00002
Zn1 -0.00403 -0.00139 0.00188
Zn2 0.00038 -0.00040 0.00020
Zn3 -0.00389 -0.02521 -0.01478
Zn4 -0.00061 -0.00087 0.00047
Zn5 -0.00173 0.00850 0.00149
Zn6 0.00059 -0.00024 -0.00291
Zn7 0.00166 0.00579 -0.00102
Zn8 -0.00007 0.00161 0.00101
Zn9 -0.00498 -0.00239 -0.00095
Zn10 0.00071 0.00058 -0.00163
Zn11 -0.00353 -0.02055 0.01072
Zn12 0.00017 -0.00013 0.00197
Ag1 -0.00029 -0.00157 -0.00078
Ag2 -0.00303 0.00332 -0.00260
Ag3 0.00188 0.00134 -0.00110
Ag4 0.00026 0.00112 0.00153
Ag5 -0.00035 -0.00034 0.00098
Ag6 -0.00076 -0.00184 0.00013
Au1 -0.00018 0.00018 0.00044
Au2 0.00015 0.00013 -0.00064
Au3 0.00039 -0.00045 -0.00029
Tl1 0.00271 0.00061 0.00025
Tl2 -0.00156 -0.00261 -0.00293

F33 moved by -0.00059 -0.00371 0.01452
F1 0.00054 0.00081 -0.00013
F2 0.00049 -0.00034 0.00491
F3 0.00096 -0.00028 0.00929
F4 0.00021 0.00012 0.00003
F5 0.00822 0.00089 -0.00045
F6 -0.00030 -0.00115 0.00184
F7 -0.00229 0.00102 0.00216
F8 0.00036 -0.00035 -0.00523
F9 -0.00002 -0.00142 -0.00589
F10 0.00044 -0.00001 0.00089
F11 0.00007 -0.00046 0.00277
F12 -0.00314 0.00371 -0.00308
F13 -0.00033 -0.00083 0.00043
F14 -0.00049 0.00018 0.00394
F15 -0.00135 -0.00075 0.00325
F16 0.00112 -0.00092 0.00075
F17 -0.00083 0.00028 -0.00131
F18 -0.00005 -0.00005 0.00142
F19 -0.00201 0.00085 0.00246
F20 0.00306 -0.00100 -0.00529
F21 -0.00248 -0.00619 -0.00818
F22 0.00016 -0.00061 0.00115
F23 -0.00001 0.00037 0.00186
F24 0.00016 -0.00072 -0.00164
F25 -0.00441 0.00633 0.03241
F26 0.00043 -0.00039 0.00591
F27 -0.00181 0.00070 0.00233
F28 0.00122 -0.00036 0.00084
F29 0.01075 -0.01027 0.00212
F30 -0.00090 0.00136 0.00180
F31 -0.00106 0.00028 0.00286
F32 -0.00039 0.00062 -0.00678
F33 0.01320 0.01635 -0.09457
F34 -0.00013 -0.00012 0.00173
F35 0.00044 -0.00001 0.00256
F36 -0.01111 0.00152 -0.00221
K1 -0.00008 0.00007 -0.00106
Zn1 0.00012 -0.00262 0.00526
Zn2 -0.00016 0.00059 -0.00626
Zn3 0.00462 0.01296 0.02660
Zn4 -0.00032 0.00003 -0.00345
Zn5 -0.00026 0.00228 0.00499
Zn6 0.00051 0.00026 -0.00647
Zn7 0.00037 0.00187 0.00199
Zn8 0.00002 0.00179 -0.00213
Zn9 -0.00165 0.00085 0.00640
Zn10 0.00033 -0.00037 -0.00575
Zn11 -0.01360 -0.02559 0.03531
Zn12 0.00053 -0.00147 -0.00221
Ag1 0.00128 -0.00034 -0.00388
Ag2 -0.00231 0.00165 -0.00258
Ag3 0.00141 0.00017 0.00026
Ag4 0.00069 -0.00075 -0.00213
Ag5 0.00012 -0.00164 0.00024
Ag6 0.00041 0.00074 0.00062
Au1 0.00080 -0.00033 -0.00123
Au2 0.00083 -0.00021 -0.00167
Au3 0.00003 -0.00017 -0.00185
Tl1 0.00045 0.00140 0.00270
Tl2 -0.00284 -0.00034 0.00135

F33 moved by 0.00059 0.00371 -0.01452
F1 -0.00086 -0.00122 0.00217
F2 0.00026 -0.00152 0.00002
F3 -0.00395 0.00025 -0.00749
F4 0.00231 -0.00139 -0.00144
F5 -0.00801 -0.00118 -0.00030
F6 0.00057 -0.00020 -0.00175
F7 -0.00206 0.00030 -0.00182
F8 0.00278 0.00010 0.00333
F9 0.00016 0.00039 0.00386
F10 0.00044 -0.00057 -0.00355
F11 0.00020 0.00054 -0.00160
F12 0.00422 -0.00465 0.00232
F13 0.00027 0.00199 0.00166
F14 -0.00066 0.00088 0.00004
F15 0.00031 0.00147 0.00035
F16 0.00131 -0.00086 -0.00042
F17 -0.00035 0.00084 0.00083
F18 -0.00014 -0.00007 -0.00132
F19 -0.00134 0.00111 -0.00200
F20 0.00112 0.00067 0.00388
F21 0.00271 0.00701 0.00569
F22 0.00023 0.00007 -0.00355
F23 0.00035 0.00013 -0.00119
F24 -0.00084 0.00047 0.00160
F25 0.00424 -0.00642 -0.03324
F26 -0.00065 0.00101 0.00124
F27 -0.00200 -0.00114 0.00029
F28 0.00135 0.00003 -0.00112
F29 -0.01038 0.01088 -0.00222
F30 -0.00091 0.00013 -0.00156
F31 -0.00119 0.00049 -0.00253
F32 0.00215 -0.00239 0.00514
F33 -0.01294 -0.01801 0.09289
F34 0.00073 -0.00060 -0.00388
F35 -0.00027 -0.00065 -0.00068
F36 0.01178 -0.00114 0.00146
K1 -0.00013 -0.00025 0.00127
Zn1 -0.00078 0.00336 -0.00358
Zn2 0.00044 0.00029 0.00547
Zn3 -0.00489 -0.01380 -0.02623
Zn4 -0.00070 -0.00053 0.00427
Zn5 0.00112 -0.00211 -0.00346
Zn6 -0.00014 -0.00087 0.00216
Zn7 -0.00105 -0.00203 -0.00374
Zn8 0.00086 0.00110 0.00574
Zn9 0.00162 -0.00239 -0.00396
Zn10 0.00055 0.00079 0.00120
Zn11 0.01492 0.02791 -0.03593
Zn12 0.00015 -0.00035 0.00546
Ag1 -0.00157 -0.00189 0.00277
Ag2 -0.00318 0.00170 -0.00366
Ag3 0.00194 -0.00090 -0.00279
Ag4 -0.00004 0.00297 0.00396
Ag5 0.00001 0.00131 -0.00221
Ag6 -0.00222 -0.00067 0.00020
Au1 -0.00089 0.00052 0.00146
Au2 -0.00013 0.00007 0.00093
Au3 0.00025 -0.00022 0.00210
Tl1 0.00316 0.00387 -0.00380
Tl2 -0.00023 -0.00463 -0.00278

F34 moved by 0.01500 0.00000 0.00003
F1 0.00125 -0.00032 0.00146
F2 0.00005 -0.00060 0.00326
F3 -0.00148 -0.00019 0.00065
F4 -0.00314 0.00039 0.00045
F5 0.00019 0.00008 -0.00022
F6 0.00039 -0.00042 0.00031
F7 0.00240 -0.00009 -0.00054
F8 0.00153 -0.00003 -0.00105
F9 0.00009 -0.00055 -0.00103
F10 0.00188 0.00630 -0.00079
F11 -0.00224 -0.00268 0.00270
F12 0.00044 -0.00047 -0.00061
F13 -0.00009 0.00029 0.00080
F14 -0.00061 0.00117 0.00150
F15 0.00007 0.00009 0.00182
F16 0.00044 0.00010 -0.00045
F17 -0.00084 0.00038 -0.00009
F18 0.01427 -0.00081 -0.00318
F19 -0.00150 0.00029 0.00044
F20 0.00199 -0.00013 -0.00096
F21 0.00013 0.00032 -0.00141
F22 0.00197 0.00737 0.00115
F23 0.01235 0.00131 0.00734
F24 -0.00025 -0.00013 -0.00011
F25 0.00055 -0.00046 -0.00187
F26 -0.00569 -0.00430 -0.00165
F27 -0.00108 -0.00035 0.00139
F28 0.00094 0.00001 0.00003
F29 0.00038 0.00020 -0.00013
F30 -0.00033 -0.00298 -0.00107
F31 0.00761 -0.00455 -0.00183
F32 0.00084 -0.00089 -0.00084
F33 0.00091 0.00024 -0.00298
F34 -0.04819 -0.02070 0.00785
F35 0.00053 0.00015 0.00094
F36 0.00009 0.00029 -0.00049
K1 -0.00066 -0.00058 0.00012
Zn1 0.00010 0.00020 0.00063
Zn2 -0.00009 0.00173 -0.00047
Zn3 -0.00070 -0.00040 0.00101
Zn4 -0.00191 -0.00368 0.00002
Zn5 0.00064 0.00010 0.00137
Zn6 -0.00605 0.00189 -0.00448
Zn7 -0.00050 0.00030 -0.00091
Zn8 0.01425 0.01377 -0.01007
Zn9 0.00002 -0.00094 0.00129
Zn10 -0.00489 0.00193 -0.00123
Zn11 -0.00014 0.00006 0.00168
Zn12 0.00858 0.00758 0.00587
Ag1 0.00119 -0.00275 -0.00209
Ag2 -0.00245 0.00176 -0.00387
Ag3 0.00147 -0.00033 -0.00085
Ag4 0.00305 0.00281 -0.00066
Ag5 0.00010 0.00006 -0.00078
Ag6 -0.00096 -0.00008 0.00042
Au1 0.00363 -0.00200 0.00212
Au2 0.00091 -0.00021 -0.00033
Au3 -0.00195 0.00057 0.00155
Tl1 0.00173 0.00248 -0.00055
Tl2 -0.00119 -0.00258 -0.00059

F34 moved by -0.01500 0.00000 -0.00003
F1 -0.00155 -0.00010 0.00055
F2 0.00072 -0.00125 0.00166
F3 -0.00155 0.00014 0.00083
F4 0.00562 -0.00163 -0.00184
F5 -0.00003 -0.00033 -0.00057
F6 -0.00010 -0.00091 -0.00024
F7 -0.00673 0.00138 0.00083
F8 0.00163 -0.00022 -0.00081
F9 0.00001 -0.00057 -0.00090
F10 -0.00096 -0.00689 -0.00193
F11 0.00260 0.00275 -0.00154
F12 0.00073 -0.00057 -0.00018
F13 0.00006 0.00091 0.00122
F14 -0.00056 -0.00013 0.00249
F15 -0.00110 0.00065 0.00177
F16 0.00199 -0.00189 0.00077
F17 -0.00035 0.00073 -0.00039
F18 -0.01419 0.00073 0.00314
F19 -0.00183 0.00165 -0.00001
F20 0.00217 -0.00019 -0.00040
F21 0.00010 0.00050 -0.00108
F22 -0.00161 -0.00789 -0.00356
F23 -0.01217 -0.00092 -0.00688
F24 -0.00041 -0.00012 0.00007
F25 -0.00084 0.00063 0.00200
F26 0.00538 0.00493 0.00900
F27 -0.00275 -0.00009 0.00123
F28 0.00163 -0.00033 -0.00033
F29 0.00014 0.00026 0.00007
F30 -0.00157 0.00445 0.00127
F31 -0.01007 0.00547 0.00224
F32 0.00090 -0.00088 -0.00073
F33 0.00079 0.00016 -0.00213
F34 0.04871 0.01943 -0.00970
F35 -0.00038 -0.00083 0.00093
F36 0.00052 0.00013 -0.00028
K1 0.00045 0.00041 0.00010
Zn1 -0.00077 0.00055 0.00103
Zn2 0.00038 -0.00084 -0.00025
Zn3 0.00079 0.00064 -0.00014
Zn4 0.00089 0.00319 0.00082
Zn5 0.00021 0.00012 0.00013
Zn6 0.00638 -0.00256 0.00024
Zn7 -0.00018 -0.00044 -0.00085
Zn8 -0.01329 -0.01023 0.01309
Zn9 -0.00003 -0.00065 0.00115
Zn10 0.00578 -0.00145 -0.00328
Zn11 -0.00035 -0.00095 0.00033
Zn12 -0.00771 -0.00934 -0.00251
Ag1 -0.00141 0.00049 0.00094
Ag2 -0.00306 0.00158 -0.00239
Ag3 0.00190 -0.00040 -0.00170
Ag4 -0.00254 -0.00073 0.00272
Ag5 0.00004 -0.00043 -0.00126
Ag6 -0.00077 0.00018 0.00030
Au1 -0.00362 0.00212 -0.00176
Au2 -0.00022 0.00008 -0.00040
Au3 0.00225 -0.00096 -0.00133
Tl1 0.00186 0.00277 -0.00064
Tl2 -0.00188 -0.00233 -0.00095

F34 moved by -0.00599 0.01375 0.00005
F1 -0.00096 0.00013 0.00015
F2 0.00090 -0.00010 0.00356
F3 -0.00176 0.00119 0.00066
F4 0.00392 -0.00349 -0.00168
F5 0.00002 -0.00055 -0.00052
F6 -0.00050 0.00111 -0.00007
F7 -0.00357 0.00087 0.00025
F8 0.00160 -0.00009 -0.00099
F9 -0.00004 -0.00063 -0.00115
F10 0.00643 0.01045 -0.00360
F11 -0.00857 0.01022 -0.00701
F12 0.00068 -0.00074 -0.00055
F13 -0.00019 0.00133 0.00147
F14 -0.00002 0.00082 0.00066
F15 -0.00082 -0.00016 0.00109
F16 0.00112 -0.00051 -0.00031
F17 -0.00052 0.00060 -0.00043
F18 0.00122 -0.00379 0.00007
F19 -0.00354 0.00389 0.00008
F20 0.00222 -0.00036 -0.00045
F21 0.00008 0.00051 -0.00093
F22 0.00634 0.01033 -0.00117
F23 0.00450 -0.00435 0.00072
F24 -0.00029 0.00017 0.00008
F25 -0.00095 -0.00051 0.00183
F26 -0.00216 -0.01063 0.00853
F27 -0.00215 -0.00040 0.00217
F28 0.00300 -0.00004 0.00071
F29 0.00023 0.00058 0.00010
F30 -0.01161 0.01080 0.00347
F31 -0.00949 0.00147 0.00233
F32 0.00092 -0.00081 -0.00049
F33 0.00080 0.00025 -0.00213
F34 0.00139 -0.07152 -0.01119
F35 -0.00060 0.00175 0.00108
F36 0.00043 0.00005 -0.00005
K1 -0.00059 -0.00203 0.00013
Zn1 -0.00062 0.00080 0.00114
Zn2 0.00220 -0.00750 -0.00031
Zn3 0.00055 0.00095 0.00042
Zn4 -0.00272 -0.00667 0.00088
Zn5 0.00032 -0.00008 0.00097
Zn6 0.00465 0.00177 0.00031
Zn7 -0.00033 -0.00069 -0.00080
Zn8 0.00637 0.02109 -0.00757
Zn9 -0.00022 -0.00080 0.00025
Zn10 0.00326 0.00174 -0.00344
Zn11 -0.00007 -0.00092 -0.00007
Zn12 0.00359 0.02704 0.01810
Ag1 -0.00061 0.00355 0.00179
Ag2 -0.00300 0.00198 -0.00378
Ag3 0.00183 0.00003 -0.00131
Ag4 -0.00040 0.00236 0.00178
Ag5 0.00016 -0.00036 -0.00178
Ag6 -0.00089 -0.00030 0.00042
Au1 -0.00420 0.00123 -0.00080
Au2 0.00153 -0.00067 -0.00060
Au3 0.00109 -0.00047 -0.00150
Tl1 0.00177 0.00216 -0.00092
Tl2 -0.00173 -0.00208 0.00040

F34 moved by 0.00599 -0.01375 -0.00005
F1 0.00064 -0.00055 0.00185
F2 -0.00012 -0.00171 0.00138
F3 -0.00128 -0.00124 0.00079
F4 -0.00143 0.00220 0.00027
F5 0.00013 0.00029 -0.00028
F6 0.00077 -0.00248 0.00014
F7 -0.00073 0.00045 0.00006
F8 0.00156 -0.00017 -0.00087
F9 0.00013 -0.00049 -0.00078
F10 -0.00566 -0.01114 0.00096
F11 0.00871 -0.00993 0.00795
F12 0.00049 -0.00030 -0.00025
F13 0.00016 -0.00014 0.00054
F14 -0.00113 0.00021 0.00332
F15 -0.00021 0.00088 0.00252
F16 0.00132 -0.00126 0.00063
F17 -0.00066 0.00050 -0.00005
F18 -0.00151 0.00369 0.00002
F19 0.00017 -0.00191 0.00036
F20 0.00193 0.00004 -0.00091
F21 0.00015 0.00032 -0.00155
F22 -0.00585 -0.01079 -0.00127
F23 -0.00406 0.00487 -0.00001
F24 -0.00037 -0.00042 -0.00012
F25 0.00065 0.00066 -0.00171
F26 0.00191 0.01136 -0.00119
F27 -0.00166 -0.00003 0.00046
F28 -0.00041 -0.00028 -0.00100
F29 0.00029 -0.00012 -0.00016
F30 0.01003 -0.00955 -0.00337
F31 0.00707 -0.00070 -0.00197
F32 0.00082 -0.00096 -0.00109
F33 0.00089 0.00015 -0.00298
F34 -0.00056 0.07162 0.01106
F35 0.00078 -0.00241 0.00079
F36 0.00018 0.00037 -0.00072
K1 0.00037 0.00183 0.00008
Zn1 -0.00005 -0.00005 0.00053
Zn2 -0.00191 0.00840 -0.00041
Zn3 -0.00047 -0.00071 0.00046
Zn4 0.00169 0.00617 -0.00001
Zn5 0.00053 0.00030 0.00055
Zn6 -0.00425 -0.00232 -0.00458
Zn7 -0.00035 0.00055 -0.00095
Zn8 -0.00489 -0.01781 0.01056
Zn9 0.00020 -0.00078 0.00219
Zn10 -0.00244 -0.00139 -0.00108
Zn11 -0.00042 0.00004 0.00208
Zn12 -0.00370 -0.03046 -0.01655
Ag1 0.00031 -0.00551 -0.00257
Ag2 -0.00251 0.00135 -0.00250
Ag3 0.00154 -0.00076 -0.00125
Ag4 0.00111 -0.00015 0.00002
Ag5 -0.00002 -0.00002 -0.00025
Ag6 -0.00083 0.00041 0.00031
Au1 0.00417 -0.00103 0.00113
Au2 -0.00082 0.00052 -0.00015
Au3 -0.00082 0.00008 0.00175
Tl1 0.00181 0.00308 -0.00027
Tl2 -0.00134 -0.00283 -0.00192

F34 moved by -0.00059 -0.00371 0.01452
F1 0.00010 -0.00113 0.00347
F2 0.00098 0.00045 0.00158
F3 -0.00139 -0.00035 0.00150
F4 0.00355 -0.00120 0.00599
F5 0.00032 0.00032 0.00118
F6 0.00086 -0.00130 -0.00157
F7 -0.00161 -0.00062 -0.00439
F8 0.00146 -0.00046 0.00140
F9 0.00016 -0.00063 0.00149
F10 0.00096 -0.00220 -0.00738
F11 0.01061 -0.01093 0.00379
F12 0.00031 -0.00102 0.00200
F13 -0.00004 0.00106 0.00237
F14 -0.00120 -0.00103 0.00197
F15 -0.00037 -0.00008 0.00310
F16 0.00172 -0.00260 0.00189
F17 -0.00057 -0.00017 0.00138
F18 -0.01127 0.00141 -0.00092
F19 -0.00119 0.00136 -0.00348
F20 0.00215 -0.00036 0.00238
F21 -0.00006 0.00049 0.00099
F22 -0.00157 -0.00715 -0.00872
F23 0.00878 0.00160 0.00080
F24 -0.00024 -0.00020 0.00132
F25 -0.00195 0.00134 0.00454
F26 -0.00163 0.00598 0.03530
F27 -0.00232 0.00053 0.00218
F28 0.00210 0.00054 0.00120
F29 0.00014 0.00044 0.00123
F30 -0.00470 0.00485 -0.00182
F31 -0.00512 0.00298 -0.00562
F32 0.00097 -0.00051 0.00136
F33 0.00090 0.00016 0.00020
F34 0.01511 0.01332 -0.09778
F35 -0.00040 -0.00065 0.00003
F36 0.00035 0.00080 0.00160
K1 -0.00008 0.00076 0.00110
Zn1 -0.00068 0.00072 -0.00539
Zn2 -0.00050 0.00247 0.00341
Zn3 0.00038 0.00055 -0.00425
Zn4 0.00035 0.00184 0.00331
Zn5 0.00044 0.00073 -0.00359
Zn6 -0.00159 0.00133 0.00264
Zn7 -0.00030 0.00050 -0.00443
Zn8 -0.01488 -0.02118 0.03465
Zn9 -0.00026 -0.00141 -0.00240
Zn10 0.00127 -0.00275 0.00260
Zn11 -0.00012 -0.00165 -0.00302
Zn12 0.00298 0.01258 0.02674
Ag1 -0.00069 0.00204 0.00478
Ag2 -0.00377 0.00107 -0.00548
Ag3 0.00254 0.00011 -0.00367
Ag4 -0.00298 -0.00163 0.00569
Ag5 0.00030 -0.00143 -0.00327
Ag6 -0.00100 0.00022 -0.00095
Au1 0.00222 -0.00071 0.00220
Au2 -0.00049 0.00032 0.00084
Au3 0.00081 -0.00052 0.00080
Tl1 0.00209 0.00236 -0.00249
Tl2 -0.00193 -0.00139 -0.00445

F34 moved by 0.00059 0.00371 -0.01452
F1 -0.00042 0.00071 -0.00149
F2 -0.00021 -0.00230 0.00338
F3 -0.00165 0.00030 0.00000
F4 -0.00095 -0.00008 -0.00720
F5 -0.00015 -0.00057 -0.00198
F6 -0.00059 -0.00004 0.00164
F7 -0.00273 0.00193 0.00469
F8 0.00170 0.00021 -0.00325
F9 -0.00006 -0.00049 -0.00342
F10 -0.00002 0.00169 0.00459
F11 -0.01051 0.01120 -0.00267
F12 0.00086 -0.00002 -0.00279
F13 0.00001 0.00014 -0.00037
F14 0.00003 0.00203 0.00208
F15 -0.00066 0.00081 0.00052
F16 0.00074 0.00078 -0.00157
F17 -0.00061 0.00126 -0.00187
F18 0.01115 -0.00156 0.00103
F19 -0.00215 0.00060 0.00391
F20 0.00200 0.00005 -0.00376
F21 0.00029 0.00034 -0.00347
F22 0.00196 0.00659 0.00632
F23 -0.00840 -0.00113 -0.00007
F24 -0.00043 -0.00006 -0.00136
F25 0.00163 -0.00115 -0.00438
F26 0.00147 -0.00559 -0.02909
F27 -0.00148 -0.00097 0.00048
F28 0.00049 -0.00086 -0.00150
F29 0.00038 0.00001 -0.00129
F30 0.00280 -0.00328 0.00208
F31 0.00290 -0.00220 0.00586
F32 0.00076 -0.00126 -0.00294
F33 0.00080 0.00024 -0.00531
F34 -0.01600 -0.01596 0.09864
F35 0.00056 -0.00002 0.00186
F36 0.00026 -0.00037 -0.00237
K1 -0.00013 -0.00093 -0.00086
Zn1 -0.00001 0.00003 0.00702
Zn2 0.00080 -0.00163 -0.00416
Zn3 -0.00028 -0.00030 0.00512
Zn4 -0.00137 -0.00234 -0.00251
Zn5 0.00041 -0.00050 0.00511
Zn6 0.00194 -0.00190 -0.00695
Zn7 -0.00038 -0.00064 0.00269
Zn8 0.01780 0.02708 -0.03354
Zn9 0.00024 -0.00018 0.00485
Zn10 -0.00038 0.00317 -0.00714
Zn11 -0.00037 0.00075 0.00502
Zn12 -0.00258 -0.01546 -0.02389
Ag1 0.00039 -0.00399 -0.00570
Ag2 -0.00171 0.00226 -0.00080
Ag3 0.00080 -0.00085 0.00112
Ag4 0.00323 0.00358 -0.00345
Ag5 -0.00017 0.00108 0.00124
Ag6 -0.00072 -0.00012 0.00166
Au1 -0.00224 0.00087 -0.00192
Au2 0.00117 -0.00045 -0.00155
Au3 -0.00055 0.00014 -0.00053
Tl1 0.00150 0.00289 0.00128
Tl2 -0.00112 -0.00355 0.00292

F35 moved by 0.01500 0.00000 0.00003
F1 -0.00034 -0.00012 0.00105
F2 0.01519 0.00772 -0.00695
F3 0.00801 0.00245 0.01758
F4 0.00167 -0.00083 -0.00088
F5 0.00017 -0.00020 -0.00046
F6 0.00408 -0.00080 0.00003
F7 -0.00459 -0.00044 -0.00310
F8 0.00134 -0.00027 -0.00139
F9 0.00005 -0.00050 -0.00093
F10 0.01460 0.01045 0.00991
F11 -0.00087 0.00939 0.00121
F12 0.00052 -0.00054 -0.00030
F13 -0.00022 0.00059 0.00074
F14 -0.00046 -0.01123 -0.00505
F15 -0.00035 0.00067 0.00185
F16 0.00157 -0.00113 0.00051
F17 -0.00057 0.00050 -0.00035
F18 0.00038 -0.00187 0.00015
F19 0.00237 0.00419 -0.01434
F20 0.00209 0.00013 -0.00065
F21 -0.00013 0.00076 -0.00130
F22 -0.00242 -0.01213 0.00653
F23 -0.00069 0.00394 0.00019
F24 -0.00034 -0.00007 -0.00002
F25 -0.00008 0.00014 0.00007
F26 0.00031 -0.00033 0.00413
F27 -0.00339 -0.00363 0.00698
F28 0.00159 -0.00030 -0.00009
F29 0.00037 0.00026 -0.00007
F30 0.02538 -0.01552 -0.00326
F31 -0.00101 0.00074 0.00007
F32 0.00111 -0.00113 -0.00093
F33 0.00036 0.00012 -0.00223
F34 0.00076 -0.00090 -0.00169
F35 -0.13469 0.01745 -0.00041
F36 0.00035 0.00019 -0.00084
K1 0.00150 -0.00014 -0.00166
Zn1 -0.00038 0.00057 0.00118
Zn2 0.03616 0.01345 -0.00358
Zn3 0.00003 0.00007 0.00035
Zn4 0.02861 -0.01093 0.00341
Zn5 0.00031 0.00014 0.00072
Zn6 -0.00168 -0.00194 -0.00215
Zn7 -0.00024 -0.00008 -0.00078
Zn8 0.00387 0.00565 0.00208
Zn9 -0.00022 -0.00084 0.00127
Zn10 0.01327 -0.01045 -0.00356
Zn11 0.00000 -0.00055 0.00118
Zn12 -0.01035 -0.00417 0.00123
Ag1 0.00099 -0.00157 -0.00067
Ag2 -0.00222 0.00073 -0.00228
Ag3 0.00131 0.00056 -0.00122
Ag4 0.00071 0.00016 0.00007
Ag5 -0.00145 0.00085 -0.00215
Ag6 -0.00322 -0.00014 0.00057
Au1 -0.00046 0.00042 0.00078
Au2 -0.00278 0.00155 0.00102
Au3 -0.00039 0.00008 -0.00008
Tl1 0.00478 0.00218 0.00019
Tl2 -0.00025 -0.00338 -0.00170

F35 moved by -0.01500 0.00000 -0.00003
F1 0.00001 -0.00030 0.00095
F2 -0.01406 -0.00936 0.01158
F3 -0.01120 -0.00257 -0.01644
F4 0.00085 -0.00044 -0.00055
F5 -0.00002 -0.00006 -0.00034
F6 -0.00378 -0.00052 0.00003
F7 0.00028 0.00169 0.00324
F8 0.00181 0.00003 -0.00048
F9 0.00004 -0.00062 -0.00101
F10 -0.01345 -0.01079 -0.01223
F11 0.00116 -0.00939 -0.00006
F12 0.00066 -0.00050 -0.00050
F13 0.00019 0.00062 0.00129
F14 -0.00074 0.01211 0.00892
F15 -0.00069 0.00005 0.00176
F16 0.00087 -0.00065 -0.00019
F17 -0.00061 0.00061 -0.00014
F18 -0.00054 0.00172 -0.00006
F19 -0.00570 -0.00229 0.01498
F20 0.00207 -0.00045 -0.00073
F21 0.00037 0.00006 -0.00118
F22 0.00272 0.01148 -0.00885
F23 0.00091 -0.00346 0.00049
F24 -0.00033 -0.00018 -0.00003
F25 -0.00022 0.00003 0.00005
F26 -0.00053 0.00100 0.00300
F27 -0.00035 0.00312 -0.00420
F28 0.00100 -0.00003 -0.00022
F29 0.00016 0.00019 0.00001
F30 -0.02781 0.01757 0.00363
F31 -0.00124 0.00002 0.00026
F32 0.00060 -0.00064 -0.00066
F33 0.00134 0.00029 -0.00289
F34 -0.00016 0.00020 -0.00045
F35 0.13565 -0.01443 0.00133
F36 0.00025 0.00023 0.00009
K1 -0.00169 -0.00005 0.00191
Zn1 -0.00029 0.00018 0.00050
Zn2 -0.04041 -0.01494 0.00330
Zn3 0.00006 0.00017 0.00054
Zn4 -0.02579 0.00845 -0.00216
Zn5 0.00054 0.00008 0.00080
Zn6 0.00205 0.00137 -0.00215
Zn7 -0.00044 -0.00006 -0.00096
Zn8 -0.00299 -0.00275 0.00154
Zn9 0.00022 -0.00074 0.00118
Zn10 -0.01234 0.01122 -0.00095
Zn11 -0.00050 -0.00033 0.00082
Zn12 0.01108 0.00223 0.00204
Ag1 -0.00125 -0.00065 -0.00046
Ag2 -0.00325 0.00260 -0.00398
Ag3 0.00204 -0.00128 -0.00133
Ag4 -0.00003 0.00203 0.00176
Ag5 0.00156 -0.00123 0.00015
Ag6 0.00151 0.00026 0.00018
Au1 0.00031 -0.00022 -0.00051
Au2 0.00348 -0.00169 -0.00176
Au3 0.00065 -0.00047 0.00033
Tl1 -0.00116 0.00305 -0.00141
Tl2 -0.00282 -0.00154 0.00018

F35 moved by -0.00599 0.01375 0.00005
F1 0.00001 -0.00045 0.00153
F2 -0.00535 -0.00849 0.00624
F3 -0.00149 -0.00281 0.00038
F4 0.00094 -0.00042 -0.00074
F5 0.00003 0.00006 -0.00025
F6 -0.00166 -0.00073 -0.00006
F7 -0.00325 0.00638 0.01715
F8 0.00190 -0.00041 -0.00045
F9 0.00027 -0.00026 -0.00083
F10 -0.00434 -0.00894 -0.00558
F11 0.00394 0.00628 0.00116
F12 0.00060 -0.00042 -0.00020
F13 0.00008 0.00043 0.00062
F14 -0.00443 0.01451 0.01114
F15 -0.00028 0.00200 0.00194
F16 0.00099 -0.00096 0.00025
F17 -0.00067 0.00057 -0.00018
F18 -0.00183 0.00360 0.00003
F19 0.00077 -0.00092 -0.00193
F20 0.00156 0.00018 -0.00098
F21 0.00039 -0.00019 -0.00185
F22 -0.00170 0.01509 -0.01227
F23 0.00893 0.00815 -0.00050
F24 -0.00030 -0.00029 -0.00010
F25 -0.00017 0.00036 0.00009
F26 -0.00004 0.00253 0.00324
F27 -0.00465 0.00867 -0.01768
F28 0.00089 -0.00001 -0.00047
F29 0.00019 0.00011 -0.00009
F30 -0.02739 0.00342 0.00310
F31 -0.00086 0.00120 0.00019
F32 0.00072 -0.00110 -0.00063
F33 0.00094 0.00008 -0.00242
F34 0.00057 0.00213 -0.00053
F35 0.06814 -0.10966 0.00147
F36 0.00030 0.00028 -0.00017
K1 -0.00072 0.00168 0.00164
Zn1 -0.00025 0.00014 0.00034
Zn2 -0.00372 0.01029 -0.00004
Zn3 -0.00006 -0.00016 0.00011
Zn4 -0.01878 0.01568 -0.00171
Zn5 0.00051 0.00011 0.00090
Zn6 -0.00103 -0.00607 -0.00226
Zn7 -0.00039 0.00010 -0.00076
Zn8 0.00058 -0.00846 0.00162
Zn9 0.00013 -0.00070 0.00135
Zn10 -0.01379 0.04760 0.00175
Zn11 -0.00039 -0.00022 0.00117
Zn12 0.00411 0.00012 0.00175
Ag1 -0.00104 -0.00206 0.00067
Ag2 -0.00435 0.00184 -0.00182
Ag3 0.00261 -0.00270 -0.00076
Ag4 -0.00081 0.00104 0.00044
Ag5 0.00173 0.00059 0.00021
Ag6 0.00005 0.00009 -0.00063
Au1 0.00325 -0.00114 -0.00206
Au2 -0.00006 0.00044 -0.00002
Au3 0.00084 -0.00059 0.00052
Tl1 0.00014 0.00577 -0.00092
Tl2 -0.00232 -0.00338 -0.00212

F35 moved by 0.00599 -0.01375 -0.00005
F1 -0.00033 0.00003 0.00048
F2 0.00608 0.00665 -0.00134
F3 -0.00143 0.00277 0.00128
F4 0.00156 -0.00085 -0.00070
F5 0.00013 -0.00031 -0.00054
F6 0.00193 -0.00058 0.00014
F7 -0.00107 -0.00499 -0.01650
F8 0.00125 0.00017 -0.00142
F9 -0.00018 -0.00085 -0.00111
F10 0.00514 0.00837 0.00291
F11 -0.00376 -0.00616 0.00001
F12 0.00058 -0.00062 -0.00060
F13 -0.00011 0.00078 0.00139
F14 0.00343 -0.01381 -0.00740
F15 -0.00074 -0.00124 0.00166
F16 0.00145 -0.00083 0.00007
F17 -0.00052 0.00053 -0.00031
F18 0.00169 -0.00383 0.00005
F19 -0.00405 0.00292 0.00219
F20 0.00259 -0.00049 -0.00040
F21 -0.00016 0.00100 -0.00065
F22 0.00216 -0.01597 0.01018
F23 -0.00841 -0.00752 0.00115
F24 -0.00036 0.00004 0.00005
F25 -0.00012 -0.00019 0.00004
F26 -0.00020 -0.00189 0.00390
F27 0.00078 -0.00892 0.01988
F28 0.00169 -0.00031 0.00017
F29 0.00034 0.00034 0.00003
F30 0.02494 -0.00202 -0.00278
F31 -0.00138 -0.00043 0.00015
F32 0.00100 -0.00068 -0.00094
F33 0.00076 0.00033 -0.00269
F34 0.00003 -0.00285 -0.00162
F35 -0.06902 0.10404 -0.00047
F36 0.00031 0.00014 -0.00059
K1 0.00052 -0.00187 -0.00139
Zn1 -0.00043 0.00060 0.00133
Zn2 0.00416 -0.00926 -0.00071
Zn3 0.00015 0.00039 0.00077
Zn4 0.02043 -0.01705 0.00281
Zn5 0.00034 0.00011 0.00063
Zn6 0.00138 0.00541 -0.00204
Zn7 -0.00029 -0.00024 -0.00098
Zn8 0.00034 0.01141 0.00200
Zn9 -0.00015 -0.00088 0.00109
Zn10 0.01308 -0.04123 -0.00573
Zn11 -0.00011 -0.00066 0.00084
Zn12 -0.00341 -0.00191 0.00151
Ag1 0.00079 -0.00017 -0.00180
Ag2 -0.00116 0.00151 -0.00442
Ag3 0.00075 0.00196 -0.00177
Ag4 0.00146 0.00116 0.00139
Ag5 -0.00158 -0.00093 -0.00223
Ag6 -0.00180 -0.00001 0.00136
Au1 -0.00332 0.00132 0.00230
Au2 0.00072 -0.00055 -0.00069
Au3 -0.00058 0.00020 -0.00028
Tl1 0.00347 -0.00051 -0.00028
Tl2 -0.00073 -0.00156 0.00060

F35 moved by -0.00059 -0.00371 0.01452
F1 -0.00024 -0.00004 0.00257
F2 -0.00414 -0.00147 0.00097
F3 0.00245 0.00234 0.00112
F4 0.00094 -0.00050 0.00066
F5 -0.00010 0.00004 0.00061
F6 0.00011 -0.00089 -0.00136
F7 -0.00351 0.00583 0.00383
F8 0.00095 0.00139 0.00004
F9 -0.00005 -0.00061 0.00008
F10 0.00658 0.00370 -0.00071
F11 -0.00077 -0.00338 -0.00174
F12 0.00067 -0.00032 0.00045
F13 -0.00009 0.00044 0.00315
F14 -0.00118 0.00224 -0.00091
F15 -0.00073 -0.00017 0.00024
F16 0.00113 -0.00065 0.00150
F17 -0.00054 0.00059 0.00077
F18 0.00045 -0.00064 -0.00130
F19 -0.00897 -0.00178 0.01052
F20 0.00219 -0.00041 0.00039
F21 0.00052 -0.00068 0.00100
F22 0.00341 -0.01054 0.00186
F23 -0.00172 -0.00199 -0.00157
F24 -0.00040 -0.00039 0.00100
F25 -0.00019 0.00016 0.00171
F26 -0.00017 -0.00010 0.00183
F27 0.00090 -0.00756 0.00839
F28 0.00101 -0.00019 0.00160
F29 0.00026 0.00005 0.00106
F30 -0.00190 0.00445 -0.00357
F31 -0.00103 0.00002 -0.00062
F32 -0.00099 -0.00127 0.00056
F33 0.00168 0.00078 -0.00086
F34 0.00017 -0.00080 -0.00201
F35 0.00074 0.02696 -0.03578
F36 -0.00010 0.00048 0.00267
K1 -0.00115 -0.00005 -0.00408
Zn1 -0.00017 -0.00043 -0.00196
Zn2 -0.00616 -0.00486 0.00753
Zn3 -0.00001 -0.00034 -0.00192
Zn4 0.00288 -0.00412 0.00812
Zn5 0.00043 0.00025 -0.00189
Zn6 0.00082 0.00153 0.00069
Zn7 -0.00015 0.00034 -0.00359
Zn8 -0.00010 0.00410 0.00614
Zn9 0.00062 -0.00044 -0.00207
Zn10 0.00147 -0.00857 0.00441
Zn11 -0.00094 -0.00008 -0.00235
Zn12 0.00124 -0.00168 0.00614
Ag1 0.00001 0.00003 -0.00205
Ag2 -0.00176 0.00261 -0.00310
Ag3 0.00134 0.00053 -0.00158
Ag4 0.00004 0.00059 0.00008
Ag5 -0.00085 0.00009 -0.00134
Ag6 -0.00078 -0.00055 0.00055
Au1 0.00146 -0.00032 -0.00105
Au2 0.00261 -0.00164 -0.00248
Au3 0.00006 -0.00010 -0.00051
Tl1 0.00357 0.00119 -0.00152
Tl2 -0.00179 -0.00316 -0.00034

F35 moved by 0.00059 0.00371 -0.01452
F1 -0.00009 -0.00037 -0.00058
F2 0.00496 -0.00042 0.00401
F3 -0.00555 -0.00243 0.00044
F4 0.00157 -0.00077 -0.00211
F5 0.00027 -0.00030 -0.00141
F6 0.00018 -0.00045 0.00143
F7 -0.00085 -0.00442 -0.00354
F8 0.00222 -0.00167 -0.00190
F9 0.00015 -0.00050 -0.00201
F10 -0.00568 -0.00428 -0.00202
F11 0.00104 0.00352 0.00290
F12 0.00050 -0.00072 -0.00125
F13 0.00006 0.00076 -0.00114
F14 0.00002 -0.00112 0.00495
F15 -0.00031 0.00091 0.00338
F16 0.00132 -0.00113 -0.00119
F17 -0.00064 0.00051 -0.00126
F18 -0.00064 0.00051 0.00139
F19 0.00543 0.00365 -0.00992
F20 0.00196 0.00010 -0.00176
F21 -0.00029 0.00154 -0.00351
F22 -0.00291 0.00982 -0.00425
F23 0.00204 0.00246 0.00227
F24 -0.00026 0.00014 -0.00104
F25 -0.00010 0.00001 -0.00160
F26 -0.00006 0.00073 0.00534
F27 -0.00479 0.00733 -0.00583
F28 0.00158 -0.00014 -0.00191
F29 0.00026 0.00041 -0.00113
F30 0.00025 -0.00304 0.00377
F31 -0.00121 0.00074 0.00094
F32 0.00277 -0.00049 -0.00213
F33 0.00000 -0.00039 -0.00427
F34 0.00043 0.00006 -0.00015
F35 -0.00049 -0.02753 0.03805
F36 0.00072 -0.00007 -0.00350
K1 0.00092 -0.00014 0.00429
Zn1 -0.00051 0.00120 0.00366
Zn2 0.00654 0.00582 -0.00848
Zn3 0.00010 0.00059 0.00282
Zn4 -0.00411 0.00373 -0.00744
Zn5 0.00042 -0.00003 0.00342
Zn6 -0.00046 -0.00214 -0.00499
Zn7 -0.00054 -0.00050 0.00186
Zn8 0.00099 -0.00121 -0.00250
Zn9 -0.00066 -0.00115 0.00454
Zn10 -0.00053 0.00872 -0.00887
Zn11 0.00046 -0.00081 0.00439
Zn12 -0.00059 -0.00012 -0.00289
Ag1 -0.00027 -0.00224 0.00094
Ag2 -0.00375 0.00072 -0.00319
Ag3 0.00202 -0.00127 -0.00098
Ag4 0.00062 0.00161 0.00178
Ag5 0.00100 -0.00045 -0.00070
Ag6 -0.00096 0.00066 0.00015
Au1 -0.00157 0.00052 0.00131
Au2 -0.00190 0.00148 0.00175
Au3 0.00019 -0.00028 0.00077
Tl1 0.00001 0.00407 0.00011
Tl2 -0.00127 -0.00176 -0.00121

F36 moved by 0.01500 0.00000 0.00003
F1 0.00034 -0.00074 0.00031
F2 -0.00018 -0.00112 0.00280
F3 -0.00142 -0.00015 0.00074
F4 -0.00109 -0.00159 -0.00444
F5 0.02586 -0.01596 -0.00386
F6 0.00025 -0.00066 0.00001
F7 -0.00174 0.00056 -0.00007
F8 0.00120 -0.00449 0.00565
F9 0.00038 -0.00120 -0.00044
F10 0.00046 -0.00028 -0.00125
F11 0.00012 0.00007 0.00055
F12 -0.00033 0.00333 -0.00046
F13 -0.00206 -0.01039 0.00868
F14 -0.00082 0.00080 0.00199
F15 -0.00042 0.00021 0.00186
F16 0.00131 -0.00059 0.00003
F17 -0.00015 -0.00120 -0.00020
F18 -0.00005 -0.00012 -0.00008
F19 -0.00140 0.00076 0.00033
F20 0.00258 0.00049 -0.00066
F21 0.00037 -0.01089 -0.00809
F22 0.00003 -0.00022 -0.00151
F23 0.00011 0.00024 0.00035
F24 -0.00137 0.00912 0.00001
F25 0.01179 0.00955 0.01141
F26 -0.00010 0.00047 0.00364
F27 -0.00189 -0.00032 0.00088
F28 0.00519 0.00180 -0.01550
F29 0.00428 0.00003 0.00005
F30 -0.00084 0.00067 0.00003
F31 -0.00064 0.00018 0.00054
F32 0.00880 0.00334 0.01662
F33 0.01623 0.00857 -0.01144
F34 0.00009 -0.00032 -0.00102
F35 0.00013 -0.00032 0.00052
F36 -0.12951 0.01250 -0.00053
K1 0.00062 -0.00035 0.00014
Zn1 0.01283 -0.01131 -0.00083
Zn2 -0.00006 0.00041 -0.00040
Zn3 -0.01030 -0.00297 -0.00039
Zn4 -0.00028 -0.00041 0.00059
Zn5 -0.00148 -0.00156 0.00086
Zn6 0.00004 -0.00026 -0.00218
Zn7 0.00315 0.00402 -0.00064
Zn8 0.00058 0.00146 0.00191
Zn9 0.04023 0.01488 -0.00265
Zn10 0.00036 0.00039 -0.00185
Zn11 0.02050 -0.00729 0.00363
Zn12 0.00036 -0.00094 0.00153
Ag1 0.00196 -0.00124 -0.00215
Ag2 -0.00183 0.00083 -0.00406
Ag3 0.00119 0.00091 -0.00115
Ag4 0.00073 0.00010 -0.00003
Ag5 -0.00212 -0.00017 -0.00084
Ag6 -0.00249 0.00071 -0.00068
Au1 -0.00049 0.00039 0.00077
Au2 -0.00018 0.00025 -0.00060
Au3 -0.00314 0.00117 0.00156
Tl1 0.00532 0.00230 0.00014
Tl2 -0.00103 -0.00347 -0.00017

F36 moved by -0.01500 0.00000 -0.00003
F1 -0.00066 0.00029 0.00168
F2 0.00093 -0.00075 0.00213
F3 -0.00159 0.00010 0.00075
F4 0.00356 0.00038 0.00318
F5 -0.02510 0.01517 0.00292
F6 0.00003 -0.00070 0.00006
F7 -0.00260 0.00076 0.00039
F8 0.00187 0.00429 -0.00763
F9 -0.00029 0.00007 -0.00147
F10 0.00042 -0.00030 -0.00142
F11 0.00014 0.00002 0.00061
F12 0.00163 -0.00433 -0.00035
F13 0.00212 0.01170 -0.00676
F14 -0.00034 0.00027 0.00198
F15 -0.00061 0.00052 0.00174
F16 0.00113 -0.00119 0.00029
F17 -0.00106 0.00234 -0.00029
F18 -0.00014 0.00000 0.00016
F19 -0.00194 0.00120 0.00012
F20 0.00157 -0.00079 -0.00072
F21 -0.00009 0.01189 0.00571
F22 0.00035 -0.00033 -0.00090
F23 0.00024 0.00026 0.00033
F24 0.00069 -0.00929 -0.00005
F25 -0.01232 -0.00960 -0.01164
F26 -0.00013 0.00018 0.00350
F27 -0.00191 -0.00014 0.00175
F28 -0.00262 -0.00209 0.01498
F29 -0.00379 0.00040 -0.00010
F30 -0.00097 0.00081 0.00019
F31 -0.00160 0.00058 -0.00021
F32 -0.00695 -0.00501 -0.01787
F33 -0.01495 -0.00839 0.00661
F34 0.00052 -0.00041 -0.00113
F35 0.00003 -0.00036 0.00134
F36 0.12907 -0.01552 0.00088
K1 -0.00084 0.00017 0.00009
Zn1 -0.01352 0.01162 0.00245
Zn2 0.00034 0.00047 -0.00034
Zn3 0.01033 0.00333 0.00128
Zn4 -0.00074 -0.00009 0.00025
Zn5 0.00232 0.00174 0.00067
Zn6 0.00032 -0.00035 -0.00211
Zn7 -0.00383 -0.00416 -0.00110
Zn8 0.00031 0.00143 0.00172
Zn9 -0.03582 -0.01409 0.00459
Zn10 0.00052 0.00003 -0.00269
Zn11 -0.02442 0.00818 -0.00213
Zn12 0.00032 -0.00088 0.00173
Ag1 -0.00225 -0.00096 0.00103
Ag2 -0.00366 0.00249 -0.00221
Ag3 0.00218 -0.00166 -0.00140
Ag4 -0.00009 0.00211 0.00188
Ag5 0.00224 -0.00021 -0.00121
Ag6 0.00079 -0.00058 0.00138
Au1 0.00043 -0.00021 -0.00054
Au2 0.00088 -0.00039 -0.00013
Au3 0.00340 -0.00155 -0.00129
Tl1 -0.00177 0.00298 -0.00131
Tl2 -0.00207 -0.00145 -0.00135

F36 moved by -0.00599 0.01375 0.00005
F1 0.00009 0.00213 0.00147
F2 0.00063 -0.00097 0.00272
F3 -0.00173 -0.00048 0.00102
F4 0.00020 0.00396 0.01614
F5 -0.02371 0.00188 0.00214
F6 0.00007 -0.00085 -0.00003
F7 -0.00240 0.00079 0.00021
F8 -0.00354 0.00914 -0.01975
F9 0.00008 0.00167 -0.00116
F10 0.00045 0.00002 -0.00132
F11 0.00016 -0.00018 0.00036
F12 0.00970 0.00816 -0.00104
F13 -0.00218 0.01459 -0.01029
F14 -0.00027 -0.00007 0.00142
F15 -0.00063 0.00084 0.00135
F16 0.00132 -0.00002 0.00026
F17 -0.00236 0.00434 -0.00019
F18 -0.00015 -0.00003 0.00012
F19 -0.00198 0.00118 -0.00013
F20 0.00225 0.00102 -0.00069
F21 -0.00429 0.01483 0.00809
F22 0.00026 -0.00046 -0.00149
F23 0.00021 0.00044 0.00044
F24 0.00343 0.00610 0.00003
F25 -0.00395 -0.00782 -0.00427
F26 -0.00006 0.00064 0.00368
F27 -0.00165 -0.00042 0.00184
F28 0.00338 -0.00224 -0.00176
F29 -0.00164 0.00016 -0.00021
F30 -0.00096 0.00096 0.00029
F31 -0.00137 0.00032 0.00025
F32 0.00170 -0.00349 -0.00066
F33 -0.00548 -0.00755 0.00119
F34 0.00046 -0.00051 -0.00057
F35 0.00004 -0.00028 0.00138
F36 0.06512 -0.09993 0.00026
K1 -0.00074 -0.00077 0.00111
Zn1 -0.01319 0.03976 0.00498
Zn2 0.00034 0.00065 -0.00031
Zn3 0.00325 0.00126 0.00074
Zn4 -0.00074 0.00011 0.00042
Zn5 -0.00083 -0.00574 0.00065
Zn6 0.00023 -0.00029 -0.00189
Zn7 -0.00012 -0.00988 -0.00095
Zn8 0.00044 0.00161 0.00189
Zn9 -0.00356 0.00894 0.00152
Zn10 0.00052 -0.00017 -0.00290
Zn11 -0.01758 0.01482 -0.00144
Zn12 0.00026 -0.00130 0.00128
Ag1 -0.00104 0.00105 0.00064
Ag2 -0.00305 0.00117 -0.00384
Ag3 0.00253 -0.00327 -0.00113
Ag4 -0.00072 0.00130 0.00050
Ag5 0.00090 -0.00024 -0.00198
Ag6 0.00098 0.00114 0.00172
Au1 0.00301 -0.00107 -0.00191
Au2 0.00112 -0.00049 0.00003
Au3 -0.00017 0.00016 0.00032
Tl1 0.00012 0.00587 -0.00146
Tl2 -0.00314 -0.00251 0.00090

F36 moved by 0.00599 -0.01375 -0.00005
F1 -0.00041 -0.00256 0.00052
F2 0.00012 -0.00089 0.00219
F3 -0.00130 0.00044 0.00045
F4 0.00230 -0.00528 -0.01790
F5 0.02444 -0.00203 -0.00302
F6 0.00021 -0.00050 0.00011
F7 -0.00194 0.00053 0.00012
F8 0.00682 -0.00960 0.01833
F9 0.00002 -0.00279 -0.00077
F10 0.00043 -0.00060 -0.00136
F11 0.00010 0.00027 0.00081
F12 -0.00872 -0.00936 0.00026
F13 0.00208 -0.01308 0.01200
F14 -0.00089 0.00114 0.00257
F15 -0.00040 -0.00010 0.00227
F16 0.00112 -0.00177 0.00005
F17 0.00113 -0.00314 -0.00029
F18 -0.00004 -0.00010 -0.00003
F19 -0.00137 0.00077 0.00057
F20 0.00189 -0.00135 -0.00067
F21 0.00436 -0.01363 -0.01033
F22 0.00013 -0.00009 -0.00091
F23 0.00014 0.00006 0.00023
F24 -0.00401 -0.00639 -0.00008
F25 0.00372 0.00798 0.00439
F26 -0.00017 0.00000 0.00346
F27 -0.00215 -0.00005 0.00079
F28 -0.00087 0.00190 0.00164
F29 0.00218 0.00027 0.00015
F30 -0.00085 0.00052 -0.00006
F31 -0.00088 0.00045 0.00008
F32 -0.00007 0.00169 -0.00111
F33 0.00721 0.00791 -0.00628
F34 0.00014 -0.00021 -0.00159
F35 0.00012 -0.00039 0.00048
F36 -0.06382 0.10515 -0.00001
K1 0.00051 0.00060 -0.00089
Zn1 0.01422 -0.04473 -0.00400
Zn2 -0.00006 0.00023 -0.00041
Zn3 -0.00319 -0.00105 0.00014
Zn4 -0.00029 -0.00062 0.00042
Zn5 0.00169 0.00602 0.00088
Zn6 0.00013 -0.00032 -0.00241
Zn7 -0.00059 0.00968 -0.00078
Zn8 0.00045 0.00128 0.00173
Zn9 0.00339 -0.01068 0.00094
Zn10 0.00035 0.00060 -0.00163
Zn11 0.01468 -0.01489 0.00311
Zn12 0.00042 -0.00051 0.00200
Ag1 0.00076 -0.00326 -0.00177
Ag2 -0.00245 0.00218 -0.00241
Ag3 0.00083 0.00255 -0.00145
Ag4 0.00139 0.00090 0.00134
Ag5 -0.00075 -0.00010 -0.00004
Ag6 -0.00272 -0.00107 -0.00100
Au1 -0.00314 0.00127 0.00217
Au2 -0.00043 0.00035 -0.00075
Au3 0.00047 -0.00057 -0.00009
Tl1 0.00344 -0.00062 0.00028
Tl2 0.00009 -0.00242 -0.00245

F36 moved by -0.00059 -0.00371 0.01452
F1 -0.00026 -0.00046 0.00015
F2 0.00169 -0.00050 0.00455
F3 -0.00302 -0.00069 0.00197
F4 -0.00027 0.00423 0.00360
F5 -0.00157 0.00348 -0.00378
F6 0.00020 -0.00092 0.00119
F7 -0.00257 0.00088 0.00174
F8 0.00535 -0.00785 0.00564
F9 0.00010 -0.00095 -0.00287
F10 0.00051 -0.00018 0.00040
F11 0.00009 -0.00017 0.00165
F12 -0.00120 -0.00271 -0.00245
F13 0.00303 -0.00880 0.00425
F14 -0.00040 -0.00057 0.00406
F15 -0.00049 0.00037 0.00291
F16 0.00141 -0.00115 -0.00054
F17 -0.00010 -0.00001 -0.00166
F18 -0.00014 0.00012 0.00118
F19 -0.00198 0.00086 0.00212
F20 0.00193 -0.00034 -0.00252
F21 -0.00048 0.00164 -0.00475
F22 0.00003 -0.00069 0.00109
F23 0.00026 0.00059 0.00154
F24 -0.00139 -0.00406 -0.00204
F25 0.00573 0.00398 0.00134
F26 -0.00008 0.00043 0.00476
F27 -0.00338 0.00231 0.00269
F28 -0.00659 -0.00212 0.01120
F29 0.00026 -0.00011 -0.00142
F30 -0.00112 0.00088 0.00125
F31 -0.00116 0.00061 0.00166
F32 0.00485 0.00139 -0.00107
F33 -0.00343 -0.00010 -0.00456
F34 0.00019 -0.00003 0.00085
F35 -0.00038 -0.00034 0.00398
F36 0.00129 0.02568 -0.04286
K1 0.00007 0.00084 -0.00117
Zn1 0.00064 -0.00703 0.00748
Zn2 0.00081 0.00102 -0.00376
Zn3 0.00088 -0.00076 0.00492
Zn4 -0.00124 0.00049 -0.00317
Zn5 0.00120 0.00186 0.00371
Zn6 0.00015 -0.00039 -0.00504
Zn7 -0.00101 0.00262 0.00348
Zn8 0.00068 0.00176 -0.00110
Zn9 -0.00652 -0.00623 0.00970
Zn10 0.00076 -0.00068 -0.00568
Zn11 0.00351 -0.00430 0.00891
Zn12 0.00009 -0.00156 -0.00112
Ag1 -0.00122 -0.00116 -0.00442
Ag2 -0.00323 0.00083 -0.00299
Ag3 0.00146 0.00038 -0.00112
Ag4 0.00000 0.00041 -0.00013
Ag5 0.00032 -0.00070 -0.00062
Ag6 -0.00189 0.00032 0.00012
Au1 0.00162 -0.00036 -0.00120
Au2 0.00023 0.00000 -0.00105
Au3 0.00272 -0.00168 -0.00204
Tl1 0.00365 0.00092 0.00195
Tl2 -0.00055 -0.00128 -0.00089

F36 moved by 0.00059 0.00371 -0.01452
F1 -0.00006 0.00005 0.00187
F2 -0.00090 -0.00135 0.00039
F3 -0.00005 0.00063 -0.00050
F4 0.00281 -0.00560 -0.00500
F5 0.00155 -0.00367 0.00301
F6 0.00009 -0.00044 -0.00111
F7 -0.00177 0.00045 -0.00140
F8 -0.00209 0.00739 -0.00745
F9 -0.00001 -0.00016 0.00091
F10 0.00037 -0.00040 -0.00306
F11 0.00017 0.00026 -0.00049
F12 0.00242 0.00171 0.00162
F13 -0.00316 0.01016 -0.00226
F14 -0.00075 0.00160 -0.00007
F15 -0.00054 0.00037 0.00069
F16 0.00102 -0.00062 0.00088
F17 -0.00109 0.00113 0.00117
F18 -0.00005 -0.00024 -0.00109
F19 -0.00137 0.00110 -0.00167
F20 0.00223 0.00003 0.00112
F21 0.00073 -0.00088 0.00219
F22 0.00036 0.00014 -0.00349
F23 0.00009 -0.00008 -0.00086
F24 0.00072 0.00377 0.00200
F25 -0.00607 -0.00382 -0.00116
F26 -0.00015 0.00022 0.00238
F27 -0.00047 -0.00269 -0.00006
F28 0.00941 0.00188 -0.01170
F29 0.00027 0.00056 0.00137
F30 -0.00070 0.00061 -0.00101
F31 -0.00108 0.00015 -0.00132
F32 -0.00306 -0.00313 -0.00061
F33 0.00509 0.00053 -0.00063
F34 0.00041 -0.00070 -0.00299
F35 0.00053 -0.00033 -0.00205
F36 -0.00076 -0.02547 0.04155
K1 -0.00029 -0.00103 0.00138
Zn1 -0.00139 0.00805 -0.00584
Zn2 -0.00050 -0.00013 0.00301
Zn3 -0.00077 0.00097 -0.00402
Zn4 0.00020 -0.00097 0.00396
Zn5 -0.00034 -0.00165 -0.00217
Zn6 0.00021 -0.00022 0.00074
Zn7 0.00032 -0.00275 -0.00523
Zn8 0.00021 0.00115 0.00472
Zn9 0.00648 0.00460 -0.00703
Zn10 0.00012 0.00108 0.00111
Zn11 -0.00391 0.00336 -0.00674
Zn12 0.00058 -0.00028 0.00437
Ag1 0.00097 -0.00105 0.00331
Ag2 -0.00228 0.00249 -0.00324
Ag3 0.00189 -0.00111 -0.00141
Ag4 0.00066 0.00179 0.00194
Ag5 -0.00017 0.00033 -0.00138
Ag6 0.00015 -0.00022 0.00063
Au1 -0.00171 0.00054 0.00143
Au2 0.00047 -0.00014 0.00031
Au3 -0.00247 0.00131 0.00230
Tl1 -0.00006 0.00435 -0.00272
Tl2 -0.00251 -0.00363 -0.00060

K1 moved by 0.01500 0.00000 0.00003
F1 0.00148 -0.00087 -0.00051
F2 0.00030 -0.00101 0.00343
F3 -0.00165 -0.00005 0.00047
F4 0.00082 -0.00091 -0.00079
F5 -0.00006 0.00036 -0.00051
F6 -0.00131 -0.00042 0.00006
F7 -0.00047 -0.00294 0.00312
F8 0.00158 -0.00013 -0.00092
F9 0.00017 -0.00044 -0.00072
F10 0.00532 0.00266 -0.00658
F11 0.00030 -0.00061 0.00018
F12 0.00077 -0.00119 -0.00081
F13 0.00504 0.00359 -0.00425
F14 -0.00046 0.00064 0.00221
F15 -0.00050 0.00037 0.00183
F16 0.01093 0.00422 0.00749
F17 -0.00211 0.00079 -0.00024
F18 -0.00022 0.00041 -0.00006
F19 0.00637 0.00532 0.00668
F20 0.00195 -0.00019 -0.00097
F21 -0.00002 0.00036 -0.00028
F22 0.00179 -0.00071 -0.00253
F23 0.00088 -0.00011 0.00047
F24 0.00146 -0.00012 -0.00105
F25 -0.00072 -0.00070 -0.00014
F26 -0.00019 0.00025 0.00356
F27 -0.00186 -0.00015 0.00118
F28 0.00312 -0.00413 0.00290
F29 -0.00105 0.00084 -0.00045
F30 -0.00216 0.00133 -0.00027
F31 -0.00161 0.00015 0.00014
F32 0.00091 -0.00079 -0.00095
F33 0.00078 0.00014 -0.00255
F34 -0.00025 -0.00113 -0.00126
F35 0.00166 -0.00031 -0.00007
F36 0.00103 -0.00016 -0.00027
K1 -0.05278 -0.01049 0.00202
Zn1 -0.00003 0.00049 0.00092
Zn2 0.00198 0.00074 0.00348
Zn3 -0.00037 -0.00017 0.00022
Zn4 -0.00163 -0.00200 -0.00468
Zn5 0.00226 0.00043 0.00477
Zn6 0.00047 -0.00021 -0.00210
Zn7 -0.00139 -0.00180 -0.00613
Zn8 0.00007 0.00122 0.00163
Zn9 -0.00041 -0.00195 0.00309
Zn10 0.00006 -0.00090 -0.00048
Zn11 0.00148 0.00124 -0.00076
Zn12 0.00201 0.00075 -0.00009
Ag1 -0.00032 0.00627 -0.00052
Ag2 -0.00289 0.00174 -0.00313
Ag3 0.00178 -0.00045 -0.00134
Ag4 0.00003 0.00834 0.00085
Ag5 0.00027 -0.00021 -0.00099
Ag6 -0.00078 -0.00002 0.00031
Au1 0.00240 -0.00211 -0.00038
Au2 0.01325 -0.00325 -0.00265
Au3 0.00260 -0.00240 -0.00045
Tl1 0.00156 0.00270 -0.00056
Tl2 -0.00164 -0.00235 -0.00058

K1 moved by -0.01500 0.00000 -0.00003
F1 -0.00178 0.00042 0.00249
F2 0.00046 -0.00085 0.00149
F3 -0.00139 0.00000 0.00101
F4 0.00171 -0.00038 -0.00067
F5 0.00021 -0.00062 -0.00029
F6 0.00161 -0.00093 0.00003
F7 -0.00389 0.00436 -0.00282
F8 0.00158 -0.00012 -0.00095
F9 -0.00008 -0.00068 -0.00121
F10 -0.00418 -0.00304 0.00354
F11 -0.00005 0.00071 0.00099
F12 0.00041 0.00015 0.00001
F13 -0.00535 -0.00260 0.00665
F14 -0.00069 0.00041 0.00176
F15 -0.00053 0.00037 0.00178
F16 -0.00763 -0.00568 -0.00668
F17 0.00092 0.00031 -0.00025
F18 0.00003 -0.00054 0.00015
F19 -0.01052 -0.00366 -0.00672
F20 0.00220 -0.00012 -0.00041
F21 0.00025 0.00047 -0.00221
F22 -0.00142 0.00019 0.00014
F23 -0.00053 0.00062 0.00021
F24 -0.00210 -0.00014 0.00102
F25 0.00043 0.00087 0.00025
F26 -0.00004 0.00039 0.00358
F27 -0.00195 -0.00028 0.00145
F28 -0.00052 0.00370 -0.00317
F29 0.00157 -0.00037 0.00037
F30 0.00035 0.00014 0.00051
F31 -0.00065 0.00063 0.00021
F32 0.00083 -0.00098 -0.00063
F33 0.00092 0.00026 -0.00257
F34 0.00085 0.00040 -0.00088
F35 -0.00152 -0.00036 0.00193
F36 -0.00042 0.00057 -0.00051
K1 0.05253 0.01029 -0.00185
Zn1 -0.00064 0.00028 0.00077
Zn2 -0.00168 0.00014 -0.00427
Zn3 0.00045 0.00038 0.00066
Zn4 0.00054 0.00150 0.00553
Zn5 -0.00143 -0.00020 -0.00319
Zn6 -0.00011 -0.00041 -0.00220
Zn7 0.00077 0.00166 0.00438
Zn8 0.00083 0.00170 0.00200
Zn9 0.00037 0.00037 -0.00064
Zn10 0.00083 0.00132 -0.00406
Zn11 -0.00196 -0.00213 0.00278
Zn12 -0.00135 -0.00258 0.00335
Ag1 0.00012 -0.00853 -0.00059
Ag2 -0.00260 0.00160 -0.00313
Ag3 0.00157 -0.00029 -0.00120
Ag4 0.00057 -0.00610 0.00099
Ag5 -0.00014 -0.00015 -0.00104
Ag6 -0.00096 0.00013 0.00042
Au1 -0.00250 0.00233 0.00062
Au2 -0.01255 0.00311 0.00192
Au3 -0.00235 0.00198 0.00072
Tl1 0.00203 0.00255 -0.00062
Tl2 -0.00143 -0.00257 -0.00094

K1 moved by -0.00599 0.01375 0.00005
F1 -0.00144 0.00687 0.00655
F2 0.00044 -0.00058 0.00269
F3 -0.00145 0.00011 0.00079
F4 0.00116 -0.00186 -0.00065
F5 0.00078 -0.00179 -0.00023
F6 0.00100 -0.00052 -0.00025
F7 -0.00453 0.01156 -0.00748
F8 0.00155 -0.00026 -0.00105
F9 0.00008 -0.00063 -0.00225
F10 0.00084 0.00196 -0.00133
F11 -0.00057 0.00000 0.00016
F12 -0.00012 -0.00055 -0.00082
F13 0.00047 0.00289 0.00092
F14 -0.00050 0.00045 0.00074
F15 -0.00052 0.00020 0.00168
F16 0.00021 -0.00011 -0.00051
F17 0.00028 0.00074 -0.00054
F18 0.00060 -0.00170 0.00022
F19 -0.00270 0.00180 -0.00043
F20 0.00217 -0.00002 -0.00061
F21 0.00017 0.00077 -0.00101
F22 -0.00083 0.00599 0.00352
F23 -0.00037 -0.00036 0.00094
F24 -0.00108 0.00176 0.00086
F25 -0.00041 -0.00176 0.00040
F26 -0.00020 0.00002 0.00362
F27 -0.00188 -0.00023 0.00171
F28 -0.00096 0.01039 -0.00739
F29 0.00107 0.00064 0.00050
F30 -0.00011 0.00114 0.00064
F31 -0.00119 -0.00085 0.00019
F32 0.00088 -0.00092 -0.00038
F33 0.00077 -0.00012 -0.00251
F34 0.00007 -0.00218 -0.00074
F35 -0.00061 0.00142 0.00180
F36 -0.00022 -0.00044 0.00023
K1 0.01140 -0.06144 -0.00139
Zn1 -0.00036 0.00162 0.00113
Zn2 -0.00027 -0.00125 -0.00076
Zn3 0.00045 0.00330 0.00271
Zn4 -0.00164 -0.00397 0.00469
Zn5 -0.00003 -0.00165 0.00037
Zn6 0.00017 0.00091 -0.00184
Zn7 -0.00140 -0.00391 0.00349
Zn8 0.00081 0.00453 0.00401
Zn9 -0.00091 0.00046 -0.00342
Zn10 -0.00044 0.00146 -0.00687
Zn11 0.00006 -0.00008 0.00026
Zn12 0.00063 -0.00059 0.00091
Ag1 0.00667 0.00811 -0.00037
Ag2 -0.00264 0.00160 -0.00337
Ag3 0.00156 -0.00030 -0.00115
Ag4 0.00712 0.01033 0.00098
Ag5 -0.00004 -0.00022 -0.00120
Ag6 -0.00097 0.00014 0.00050
Au1 -0.00581 0.00410 0.00149
Au2 -0.00218 -0.00075 -0.00051
Au3 -0.00556 0.00365 0.00169
Tl1 0.00197 0.00250 -0.00090
Tl2 -0.00140 -0.00240 -0.00042

K1 moved by 0.00599 -0.01375 -0.00005
F1 0.00105 -0.00686 -0.00404
F2 0.00032 -0.00127 0.00222
F3 -0.00159 -0.00016 0.00069
F4 0.00136 0.00059 -0.00080
F5 -0.00063 0.00153 -0.00057
F6 -0.00072 -0.00085 0.00034
F7 -0.00018 -0.00934 0.00724
F8 0.00161 0.00001 -0.00082
F9 0.00002 -0.00049 0.00032
F10 0.00001 -0.00256 -0.00132
F11 0.00083 0.00008 0.00101
F12 0.00130 -0.00048 0.00002
F13 -0.00047 -0.00166 0.00107
F14 -0.00065 0.00060 0.00324
F15 -0.00052 0.00054 0.00193
F16 0.00220 -0.00169 0.00077
F17 -0.00147 0.00038 0.00005
F18 -0.00078 0.00157 -0.00012
F19 -0.00061 0.00018 0.00093
F20 0.00198 -0.00030 -0.00076
F21 0.00006 0.00006 -0.00148
F22 0.00127 -0.00694 -0.00642
F23 0.00072 0.00087 -0.00026
F24 0.00043 -0.00202 -0.00089
F25 0.00011 0.00192 -0.00030
F26 -0.00003 0.00062 0.00353
F27 -0.00193 -0.00020 0.00093
F28 0.00394 -0.01165 0.00766
F29 -0.00055 -0.00019 -0.00057
F30 -0.00170 0.00035 -0.00041
F31 -0.00106 0.00161 0.00015
F32 0.00086 -0.00085 -0.00121
F33 0.00092 0.00052 -0.00262
F34 0.00054 0.00146 -0.00139
F35 0.00076 -0.00208 0.00006
F36 0.00084 0.00085 -0.00101
K1 -0.01161 0.06127 0.00158
Zn1 -0.00032 -0.00088 0.00057
Zn2 0.00058 0.00213 0.00004
Zn3 -0.00036 -0.00307 -0.00180
Zn4 0.00059 0.00353 -0.00383
Zn5 0.00086 0.00186 0.00114
Zn6 0.00019 -0.00151 -0.00248
Zn7 0.00075 0.00371 -0.00526
Zn8 0.00008 -0.00162 -0.00041
Zn9 0.00089 -0.00204 0.00592
Zn10 0.00131 -0.00106 0.00228
Zn11 -0.00054 -0.00077 0.00175
Zn12 0.00004 -0.00127 0.00236
Ag1 -0.00709 -0.01044 -0.00075
Ag2 -0.00286 0.00174 -0.00289
Ag3 0.00180 -0.00043 -0.00140
Ag4 -0.00631 -0.00803 0.00085
Ag5 0.00017 -0.00014 -0.00082
Ag6 -0.00076 -0.00004 0.00023
Au1 0.00563 -0.00382 -0.00126
Au2 0.00288 0.00061 -0.00022
Au3 0.00591 -0.00413 -0.00142
Tl1 0.00162 0.00275 -0.00028
Tl2 -0.00167 -0.00253 -0.00110

K1 moved by -0.00059 -0.00371 0.01452
F1 -0.00139 0.00213 0.00705
F2 0.00077 -0.00045 -0.00018
F3 -0.00172 -0.00016 -0.00108
F4 0.00119 -0.00026 0.00040
F5 0.00025 0.00017 -0.00058
F6 0.00123 -0.00170 -0.00025
F7 -0.00143 -0.00553 0.00756
F8 0.00161 -0.00027 -0.00221
F9 -0.00003 -0.00151 -0.00300
F10 -0.00385 -0.00286 0.00615
F11 -0.00036 -0.00064 -0.00020
F12 0.00009 -0.00124 -0.00114
F13 -0.00535 -0.00250 0.00949
F14 -0.00062 -0.00021 -0.00008
F15 -0.00048 0.00037 0.00049
F16 0.00401 0.00055 0.00535
F17 0.00049 -0.00047 -0.00051
F18 0.00008 0.00021 -0.00015
F19 0.00082 0.00229 0.00531
F20 0.00182 -0.00034 -0.00261
F21 0.00072 0.00099 -0.00389
F22 -0.00090 0.00168 0.00453
F23 0.00019 0.00151 -0.00066
F24 -0.00229 0.00030 -0.00399
F25 0.00001 0.00076 0.00105
F26 -0.00008 0.00051 0.00240
F27 -0.00204 0.00009 -0.00059
F28 0.00236 -0.00700 0.00749
F29 -0.00025 0.00064 -0.00039
F30 -0.00135 0.00111 -0.00029
F31 -0.00121 0.00077 0.00127
F32 0.00084 -0.00044 -0.00283
F33 0.00082 0.00037 -0.00373
F34 0.00046 0.00027 -0.00016
F35 -0.00168 0.00005 -0.00318
F36 0.00037 0.00152 -0.00157
K1 0.00653 0.01744 -0.05267
Zn1 -0.00036 0.00045 0.00105
Zn2 0.00319 0.00190 0.00214
Zn3 0.00053 0.00227 0.00207
Zn4 -0.00551 0.00348 0.01097
Zn5 0.00382 0.00174 0.00327
Zn6 0.00016 -0.00025 -0.00181
Zn7 -0.00577 0.00386 0.00975
Zn8 0.00091 0.00357 0.00359
Zn9 0.00190 -0.00494 0.00520
Zn10 0.00219 -0.00358 0.00163
Zn11 -0.00200 -0.00344 0.00373
Zn12 -0.00144 -0.00384 0.00435
Ag1 -0.00190 -0.00445 -0.00616
Ag2 -0.00294 0.00157 -0.00119
Ag3 0.00175 -0.00031 0.00020
Ag4 -0.00151 -0.00241 -0.00449
Ag5 0.00020 -0.00048 0.00055
Ag6 -0.00081 0.00017 0.00182
Au1 0.00297 -0.00143 -0.00355
Au2 0.00207 -0.00084 -0.00562
Au3 0.00314 -0.00167 -0.00360
Tl1 0.00148 0.00254 0.00222
Tl2 -0.00166 -0.00207 0.00126

K1 moved by 0.00059 0.00371 -0.01452
F1 0.00102 -0.00232 -0.00486
F2 -0.00002 -0.00142 0.00511
F3 -0.00131 0.00011 0.00256
F4 0.00132 -0.00101 -0.00182
F5 -0.00010 -0.00042 -0.00021
F6 -0.00096 0.00036 0.00032
F7 -0.00310 0.00728 -0.00742
F8 0.00155 0.00002 0.00035
F9 0.00013 0.00038 0.00107
F10 0.00525 0.00256 -0.00936
F11 0.00063 0.00073 0.00135
F12 0.00108 0.00020 0.00036
F13 0.00477 0.00341 -0.00693
F14 -0.00053 0.00128 0.00405
F15 -0.00056 0.00036 0.00311
F16 -0.00148 -0.00230 -0.00503
F17 -0.00166 0.00156 0.00003
F18 -0.00027 -0.00034 0.00022
F19 -0.00425 -0.00036 -0.00487
F20 0.00233 0.00002 0.00123
F21 -0.00048 -0.00016 0.00140
F22 0.00134 -0.00246 -0.00714
F23 0.00016 -0.00102 0.00133
F24 0.00160 -0.00055 0.00393
F25 -0.00031 -0.00059 -0.00092
F26 -0.00015 0.00013 0.00474
F27 -0.00177 -0.00053 0.00323
F28 0.00041 0.00624 -0.00761
F29 0.00076 -0.00018 0.00034
F30 -0.00045 0.00037 0.00051
F31 -0.00103 -0.00001 -0.00095
F32 0.00090 -0.00132 0.00124
F33 0.00087 0.00003 -0.00139
F34 0.00015 -0.00100 -0.00201
F35 0.00187 -0.00072 0.00509
F36 0.00025 -0.00108 0.00080
K1 -0.00671 -0.01762 0.05289
Zn1 -0.00032 0.00030 0.00060
Zn2 -0.00294 -0.00104 -0.00285
Zn3 -0.00045 -0.00203 -0.00121
Zn4 0.00459 -0.00406 -0.01027
Zn5 -0.00292 -0.00150 -0.00177
Zn6 0.00021 -0.00036 -0.00246
Zn7 0.00498 -0.00392 -0.01136
Zn8 -0.00002 -0.00067 0.00006
Zn9 -0.00188 0.00328 -0.00274
Zn10 -0.00135 0.00407 -0.00618
Zn11 0.00149 0.00254 -0.00172
Zn12 0.00213 0.00204 -0.00108
Ag1 0.00165 0.00229 0.00500
Ag2 -0.00255 0.00176 -0.00507
Ag3 0.00161 -0.00042 -0.00274
Ag4 0.00216 0.00455 0.00637
Ag5 -0.00006 0.00012 -0.00258
Ag6 -0.00092 -0.00007 -0.00109
Au1 -0.00306 0.00161 0.00381
Au2 -0.00138 0.00070 0.00488
Au3 -0.00289 0.00130 0.00385
Tl1 0.00211 0.00271 -0.00341
Tl2 -0.00141 -0.00285 -0.00279

Zn1 moved by 0.01500 0.00000 0.00003
F1 -0.00584 0.00078 0.00198
F2 0.00061 -0.00116 0.00223
F3 -0.00221 0.00044 0.00059
F4 0.00974 -0.00256 0.00648
F5 0.04280 0.01553 -0.00660
F6 0.00000 -0.00070 0.00003
F7 -0.00277 0.00078 0.00098
F8 0.00855 -0.00054 0.00894
F9 -0.00691 0.00177 -0.00230
F10 0.00044 -0.00051 -0.00167
F11 -0.00006 0.00018 0.00127
F12 0.03734 0.01075 -0.00254
F13 -0.00034 0.00282 0.00101
F14 0.00005 0.00055 0.00165
F15 -0.00185 0.00056 0.00141
F16 0.00299 -0.00340 -0.00309
F17 0.01165 -0.00769 -0.00178
F18 -0.00009 -0.00009 0.00017
F19 -0.00185 0.00119 0.00038
F20 0.00387 -0.00248 0.00198
F21 -0.00036 0.00263 -0.00125
F22 0.00048 -0.00024 -0.00116
F23 -0.00001 0.00024 0.00034
F24 -0.00224 -0.00210 0.00000
F25 -0.00627 0.00231 -0.00140
F26 0.00022 -0.00001 0.00383
F27 -0.00201 -0.00001 0.00130
F28 0.00271 -0.00156 0.00225
F29 -0.00184 -0.00204 0.00005
F30 -0.00080 0.00081 0.00027
F31 -0.00162 0.00054 0.00015
F32 0.00213 -0.00359 -0.00366
F33 -0.00531 0.00147 -0.00203
F34 0.00073 -0.00048 -0.00145
F35 0.00004 -0.00026 0.00113
F36 0.01357 -0.00884 -0.00112
K1 0.00020 0.00002 0.00013
Zn1 -0.13125 -0.02585 -0.00660
Zn2 0.00042 0.00015 -0.00045
Zn3 0.04146 -0.00961 0.00204
Zn4 -0.00070 0.00000 0.00060
Zn5 -0.00916 0.02254 0.00240
Zn6 0.00073 -0.00034 -0.00214
Zn7 0.00675 -0.00799 -0.00127
Zn8 -0.00023 0.00135 0.00170
Zn9 -0.01075 0.02178 0.00327
Zn10 0.00065 0.00007 -0.00262
Zn11 0.00687 -0.00763 0.00075
Zn12 0.00021 -0.00063 0.00176
Ag1 -0.00052 -0.00243 0.00102
Ag2 -0.00242 0.00210 -0.00306
Ag3 0.00108 -0.00232 0.00070
Ag4 0.00224 0.00138 0.00391
Ag5 0.00039 0.00024 -0.00089
Ag6 0.00115 0.00068 0.00455
Au1 -0.00395 0.00125 -0.00168
Au2 -0.00108 0.00039 0.00019
Au3 0.00117 0.00006 -0.00144
Tl1 0.00031 0.00199 -0.00295
Tl2 0.00089 -0.00226 -0.00834

Zn1 moved by -0.01500 0.00000 -0.00003
F1 0.00552 -0.00113 0.00007
F2 0.00015 -0.00070 0.00269
F3 -0.00083 -0.00049 0.00088
F4 -0.00701 0.00127 -0.00788
F5 -0.03816 -0.01336 0.00520
F6 0.00029 -0.00066 0.00004
F7 -0.00157 0.00055 -0.00064
F8 -0.00562 0.00030 -0.01116
F9 0.00699 -0.00279 0.00030
F10 0.00044 -0.00007 -0.00101
F11 0.00033 -0.00009 -0.00011
F12 -0.04061 -0.01401 0.00227
F13 0.00031 -0.00162 0.00099
F14 -0.00121 0.00050 0.00234
F15 0.00083 0.00018 0.00219
F16 -0.00059 0.00164 0.00345
F17 -0.01304 0.00864 0.00130
F18 -0.00010 -0.00003 -0.00009
F19 -0.00149 0.00076 0.00006
F20 0.00024 0.00217 -0.00338
F21 0.00059 -0.00180 -0.00124
F22 -0.00009 -0.00031 -0.00124
F23 0.00036 0.00027 0.00033
F24 0.00159 0.00189 -0.00005
F25 0.00599 -0.00223 0.00159
F26 -0.00046 0.00066 0.00331
F27 -0.00181 -0.00042 0.00134
F28 -0.00011 0.00123 -0.00253
F29 0.00235 0.00246 -0.00011
F30 -0.00101 0.00067 -0.00005
F31 -0.00062 0.00023 0.00019
F32 -0.00037 0.00182 0.00206
F33 0.00701 -0.00115 -0.00314
F34 -0.00013 -0.00024 -0.00071
F35 0.00012 -0.00041 0.00075
F36 -0.01278 0.00952 0.00037
K1 -0.00042 -0.00021 0.00008
Zn1 0.13064 0.02628 0.00854
Zn2 -0.00012 0.00074 -0.00029
Zn3 -0.04136 0.00985 -0.00116
Zn4 -0.00033 -0.00050 0.00023
Zn5 0.01022 -0.02247 -0.00090
Zn6 -0.00038 -0.00028 -0.00216
Zn7 -0.00755 0.00774 -0.00048
Zn8 0.00113 0.00155 0.00192
Zn9 0.01053 -0.02324 -0.00080
Zn10 0.00022 0.00035 -0.00193
Zn11 -0.00727 0.00686 0.00128
Zn12 0.00047 -0.00119 0.00150
Ag1 0.00029 0.00019 -0.00212
Ag2 -0.00309 0.00123 -0.00319
Ag3 0.00225 0.00163 -0.00328
Ag4 -0.00154 0.00082 -0.00211
Ag5 -0.00025 -0.00059 -0.00113
Ag6 -0.00294 -0.00059 -0.00381
Au1 0.00371 -0.00101 0.00204
Au2 0.00179 -0.00053 -0.00092
Au3 -0.00091 -0.00044 0.00169
Tl1 0.00333 0.00321 0.00171
Tl2 -0.00392 -0.00267 0.00689

Zn1 moved by -0.00599 0.01375 0.00005
F1 0.00365 0.00202 -0.00142
F2 -0.00016 -0.00110 0.00173
F3 -0.00107 0.00069 0.00029
F4 -0.00390 0.00467 -0.00602
F5 -0.00100 0.01059 -0.00077
F6 0.00011 -0.00066 0.00000
F7 -0.00188 0.00064 -0.00072
F8 -0.00161 0.00664 -0.00911
F9 0.00512 0.00122 0.00164
F10 0.00023 -0.00025 -0.00190
F11 0.00019 0.00018 0.00085
F12 -0.00182 0.00958 -0.00030
F13 0.00136 -0.00796 0.00112
F14 -0.00079 0.00138 0.00244
F15 -0.00009 0.00029 0.00259
F16 -0.00016 -0.00188 -0.00416
F17 -0.01455 0.04080 0.00590
F18 -0.00006 0.00008 0.00010
F19 -0.00137 0.00052 0.00001
F20 -0.00075 -0.00240 0.00401
F21 0.00178 -0.00826 -0.00101
F22 0.00012 -0.00048 -0.00062
F23 0.00026 0.00013 0.00034
F24 -0.00098 -0.00578 -0.00004
F25 0.00443 0.00207 0.00302
F26 -0.00041 0.00011 0.00409
F27 -0.00104 -0.00167 0.00149
F28 -0.00206 -0.00121 0.00487
F29 -0.00051 -0.00567 -0.00009
F30 -0.00088 0.00060 -0.00013
F31 -0.00069 0.00034 0.00046
F32 -0.00205 -0.00252 -0.00538
F33 0.00497 0.00215 -0.00491
F34 -0.00004 0.00004 -0.00055
F35 0.00028 -0.00052 0.00005
F36 -0.01639 0.04436 0.00230
K1 -0.00013 0.00116 0.00049
Zn1 0.02815 -0.14795 0.00632
Zn2 -0.00022 0.00036 0.00023
Zn3 -0.00679 -0.00982 0.00166
Zn4 -0.00010 -0.00043 0.00077
Zn5 0.02517 0.01839 -0.00066
Zn6 -0.00002 -0.00037 -0.00299
Zn7 -0.02012 0.01550 -0.00175
Zn8 0.00065 0.00111 0.00112
Zn9 0.02438 0.01854 0.00022
Zn10 0.00020 0.00071 -0.00172
Zn11 -0.01836 0.01438 -0.00042
Zn12 0.00051 -0.00078 0.00180
Ag1 -0.00106 0.00000 -0.00430
Ag2 -0.00258 0.00311 -0.00326
Ag3 0.00061 0.00152 -0.00635
Ag4 -0.00027 -0.00100 0.00047
Ag5 0.00023 0.00151 -0.00094
Ag6 -0.00159 -0.00242 -0.00008
Au1 0.00272 -0.00198 0.00172
Au2 -0.00073 0.00125 0.00207
Au3 0.00173 -0.00091 -0.00162
Tl1 0.00011 0.00422 0.00887
Tl2 -0.00071 -0.00486 -0.00182

Zn1 moved by 0.00599 -0.01375 -0.00005
F1 -0.00404 -0.00250 0.00344
F2 0.00091 -0.00076 0.00318
F3 -0.00196 -0.00073 0.00119
F4 0.00655 -0.00608 0.00472
F5 0.00085 -0.01099 0.00002
F6 0.00018 -0.00069 0.00008
F7 -0.00246 0.00068 0.00105
F8 0.00466 -0.00672 0.00682
F9 -0.00511 -0.00240 -0.00361
F10 0.00065 -0.00034 -0.00078
F11 0.00007 -0.00008 0.00032
F12 0.00329 -0.01051 -0.00053
F13 -0.00139 0.00915 0.00093
F14 -0.00037 -0.00032 0.00156
F15 -0.00095 0.00044 0.00102
F16 0.00262 0.00009 0.00452
F17 0.01499 -0.04551 -0.00711
F18 -0.00013 -0.00021 -0.00001
F19 -0.00197 0.00143 0.00044
F20 0.00493 0.00207 -0.00543
F21 -0.00154 0.00909 -0.00152
F22 0.00027 -0.00007 -0.00178
F23 0.00009 0.00036 0.00033
F24 0.00029 0.00548 0.00000
F25 -0.00464 -0.00184 -0.00287
F26 0.00018 0.00052 0.00305
F27 -0.00277 0.00123 0.00113
F28 0.00460 0.00089 -0.00511
F29 0.00105 0.00617 0.00003
F30 -0.00093 0.00088 0.00035
F31 -0.00155 0.00042 -0.00013
F32 0.00375 0.00077 0.00375
F33 -0.00319 -0.00169 -0.00022
F34 0.00064 -0.00076 -0.00162
F35 -0.00012 -0.00015 0.00182
F36 0.01522 -0.03833 -0.00242
K1 -0.00008 -0.00133 -0.00029
Zn1 -0.02865 0.14890 -0.00443
Zn2 0.00051 0.00052 -0.00097
Zn3 0.00686 0.01007 -0.00077
Zn4 -0.00092 -0.00008 0.00006
Zn5 -0.02470 -0.01823 0.00221
Zn6 0.00039 -0.00024 -0.00132
Zn7 0.01969 -0.01576 0.00001
Zn8 0.00024 0.00178 0.00251
Zn9 -0.02401 -0.02005 0.00222
Zn10 0.00067 -0.00029 -0.00280
Zn11 0.01763 -0.01516 0.00242
Zn12 0.00017 -0.00104 0.00148
Ag1 0.00081 -0.00226 0.00316
Ag2 -0.00292 0.00024 -0.00298
Ag3 0.00274 -0.00220 0.00383
Ag4 0.00097 0.00320 0.00139
Ag5 -0.00009 -0.00188 -0.00107
Ag6 -0.00019 0.00249 0.00076
Au1 -0.00294 0.00223 -0.00135
Au2 0.00143 -0.00139 -0.00282
Au3 -0.00144 0.00051 0.00186
Tl1 0.00349 0.00099 -0.00997
Tl2 -0.00230 -0.00005 0.00022

Zn1 moved by -0.00059 -0.00371 0.01452
F1 0.00073 -0.00199 0.00629
F2 0.00009 -0.00157 -0.00097
F3 -0.00122 -0.00071 -0.00203
F4 0.01734 -0.00848 0.04406
F5 -0.00916 -0.00670 0.00868
F6 0.00000 -0.00076 -0.00265
F7 -0.00126 0.00010 -0.00335
F8 0.01267 -0.00716 0.08612
F9 -0.00242 0.00009 0.00398
F10 0.00035 -0.00125 -0.00474
F11 0.00012 0.00007 -0.00283
F12 -0.00848 -0.00648 0.00743
F13 -0.00025 0.00270 0.00457
F14 0.00020 0.00010 -0.00405
F15 -0.00058 0.00164 -0.00316
F16 -0.00011 -0.00238 0.00448
F17 0.00058 -0.00647 0.00628
F18 0.00023 0.00049 -0.00314
F19 -0.00041 0.00034 -0.00318
F20 0.00402 0.00296 0.00048
F21 -0.00009 0.00212 0.00269
F22 0.00068 0.00050 -0.00537
F23 0.00010 0.00050 -0.00272
F24 0.00005 0.00172 0.00278
F25 -0.00287 0.00073 0.00463
F26 0.00014 0.00112 -0.00076
F27 -0.00115 -0.00115 -0.00222
F28 0.00228 0.00282 0.00096
F29 0.00077 0.00225 0.00275
F30 -0.00083 0.00019 -0.00270
F31 -0.00052 0.00043 -0.00381
F32 0.00083 -0.00263 0.00360
F33 0.00150 -0.00123 0.00229
F34 0.00015 -0.00019 -0.00731
F35 0.00037 -0.00066 -0.00174
F36 0.00104 -0.00563 0.00676
K1 -0.00008 -0.00011 0.00033
Zn1 0.00402 0.04741 -0.18053
Zn2 0.00010 0.00100 0.00618
Zn3 -0.00586 0.00652 -0.01099
Zn4 -0.00039 0.00055 0.00709
Zn5 -0.00300 -0.00856 -0.01207
Zn6 0.00021 -0.00081 0.00613
Zn7 0.00237 -0.00289 -0.00920
Zn8 -0.00010 -0.00022 0.00987
Zn9 -0.00312 -0.01009 -0.01170
Zn10 -0.00002 0.00030 0.00561
Zn11 0.00194 -0.00364 -0.00688
Zn12 0.00092 -0.00018 0.00862
Ag1 0.00299 -0.00653 0.00403
Ag2 -0.00251 0.00084 -0.00190
Ag3 0.00484 -0.00899 0.00476
Ag4 0.00554 0.00268 0.00434
Ag5 0.00016 -0.00087 -0.00051
Ag6 0.00654 0.00421 0.00575
Au1 -0.01522 0.00678 0.01604
Au2 -0.00019 0.00041 0.00012
Au3 -0.00124 -0.00011 0.00197
Tl1 -0.00248 0.01045 0.00378
Tl2 -0.01027 -0.00357 0.00705

Zn1 moved by 0.00059 0.00371 -0.01452
F1 -0.00106 0.00156 -0.00436
F2 0.00067 -0.00029 0.00591
F3 -0.00181 0.00065 0.00352
F4 -0.01617 0.00751 -0.05163
F5 0.00942 0.00644 -0.00925
F6 0.00029 -0.00059 0.00273
F7 -0.00304 0.00121 0.00368
F8 -0.00801 0.00664 -0.07891
F9 0.00249 -0.00121 -0.00583
F10 0.00052 0.00067 0.00206
F11 0.00014 0.00001 0.00400
F12 0.00955 0.00546 -0.00845
F13 0.00022 -0.00151 -0.00261
F14 -0.00135 0.00095 0.00804
F15 -0.00044 -0.00090 0.00676
F16 0.00257 0.00061 -0.00425
F17 -0.00180 0.00777 -0.00687
F18 -0.00042 -0.00062 0.00323
F19 -0.00294 0.00162 0.00363
F20 0.00015 -0.00325 -0.00179
F21 0.00032 -0.00129 -0.00512
F22 -0.00030 -0.00106 0.00297
F23 0.00024 0.00001 0.00340
F24 -0.00071 -0.00197 -0.00282
F25 0.00261 -0.00055 -0.00461
F26 -0.00036 -0.00047 0.00791
F27 -0.00266 0.00070 0.00486
F28 0.00029 -0.00318 -0.00133
F29 -0.00024 -0.00179 -0.00283
F30 -0.00098 0.00130 0.00293
F31 -0.00173 0.00033 0.00414
F32 0.00091 0.00086 -0.00510
F33 0.00019 0.00165 -0.00735
F34 0.00046 -0.00053 0.00518
F35 -0.00021 -0.00001 0.00362
F36 -0.00039 0.00587 -0.00745
K1 -0.00014 -0.00007 -0.00008
Zn1 -0.00495 -0.04664 0.17946
Zn2 0.00020 -0.00011 -0.00692
Zn3 0.00594 -0.00627 0.01189
Zn4 -0.00064 -0.00104 -0.00627
Zn5 0.00394 0.00897 0.01354
Zn6 0.00016 0.00020 -0.01043
Zn7 -0.00315 0.00280 0.00744
Zn8 0.00099 0.00312 -0.00625
Zn9 0.00302 0.00831 0.01424
Zn10 0.00089 0.00011 -0.01017
Zn11 -0.00234 0.00270 0.00893
Zn12 -0.00025 -0.00166 -0.00537
Ag1 -0.00330 0.00437 -0.00517
Ag2 -0.00298 0.00248 -0.00438
Ag3 -0.00144 0.00817 -0.00725
Ag4 -0.00493 -0.00050 -0.00251
Ag5 -0.00002 0.00050 -0.00154
Ag6 -0.00821 -0.00407 -0.00500
Au1 0.01526 -0.00667 -0.01606
Au2 0.00088 -0.00053 -0.00082
Au3 0.00150 -0.00028 -0.00171
Tl1 0.00604 -0.00514 -0.00500
Tl2 0.00711 -0.00136 -0.00856

Zn2 moved by 0.01500 0.00000 0.00003
F1 -0.00014 -0.00042 0.00071
F2 -0.00628 0.00139 0.00123
F3 0.00598 -0.00057 0.01151
F4 0.00105 -0.00041 -0.00050
F5 -0.00005 -0.00015 -0.00040
F6 0.03658 0.01138 -0.00528
F7 -0.00071 -0.00201 -0.00317
F8 0.00094 0.00030 -0.00105
F9 0.00030 -0.00076 -0.00115
F10 -0.00520 0.00064 -0.00067
F11 0.01300 -0.00896 -0.00048
F12 0.00053 -0.00043 -0.00017
F13 0.00037 0.00045 0.00077
F14 -0.00686 0.00192 0.00277
F15 0.00072 -0.00230 -0.00087
F16 0.00072 -0.00074 0.00096
F17 -0.00049 0.00061 -0.00008
F18 -0.00226 -0.00221 0.00008
F19 0.00675 -0.00116 0.00612
F20 0.00205 -0.00001 -0.00069
F21 0.00047 0.00006 -0.00093
F22 -0.00646 0.00270 -0.00258
F23 -0.00170 -0.00169 0.00060
F24 -0.00050 -0.00014 -0.00004
F25 0.00011 0.00010 0.00006
F26 -0.00058 0.00244 0.00358
F27 -0.00019 -0.00250 0.00416
F28 0.00080 -0.00002 -0.00016
F29 0.00026 0.00019 0.00010
F30 0.01158 -0.00692 -0.00143
F31 0.00029 -0.00115 0.00233
F32 -0.00029 -0.00068 -0.00117
F33 0.00148 0.00022 -0.00286
F34 0.00006 0.00178 -0.00119
F35 0.04056 0.01318 -0.00111
F36 0.00010 0.00034 0.00031
K1 0.00171 0.00023 0.00346
Zn1 -0.00007 0.00010 0.00074
Zn2 -0.12878 -0.02504 -0.00910
Zn3 -0.00015 0.00034 0.00060
Zn4 0.04138 -0.01025 0.00174
Zn5 0.00064 -0.00002 0.00041
Zn6 -0.01002 0.02233 0.00004
Zn7 -0.00045 0.00018 -0.00081
Zn8 0.00750 -0.00622 0.00139
Zn9 0.00052 -0.00081 0.00125
Zn10 -0.00932 0.02273 -0.00080
Zn11 -0.00087 -0.00049 0.00086
Zn12 0.00739 -0.00862 0.00121
Ag1 -0.00058 -0.00232 0.00089
Ag2 -0.00220 0.00183 -0.00322
Ag3 0.00200 0.00008 -0.00122
Ag4 0.00062 0.00123 0.00097
Ag5 -0.00053 -0.00209 0.00078
Ag6 0.00133 0.00070 0.00445
Au1 -0.00143 0.00043 0.00066
Au2 -0.00305 0.00124 -0.00246
Au3 0.00104 0.00004 -0.00123
Tl1 0.00349 0.00283 -0.00717
Tl2 -0.00314 -0.00287 -0.00276

Zn2 moved by -0.01500 0.00000 -0.00003
F1 -0.00018 -0.00001 0.00128
F2 0.00705 -0.00333 0.00377
F3 -0.00878 0.00050 -0.00972
F4 0.00146 -0.00085 -0.00093
F5 0.00021 -0.00011 -0.00040
F6 -0.04070 -0.01503 0.00590
F7 -0.00360 0.00331 0.00346
F8 0.00223 -0.00054 -0.00081
F9 -0.00020 -0.00036 -0.00078
F10 0.00606 -0.00130 -0.00205
F11 -0.01292 0.00882 0.00162
F12 0.00065 -0.00060 -0.00063
F13 -0.00039 0.00076 0.00126
F14 0.00571 -0.00078 0.00126
F15 -0.00178 0.00305 0.00450
F16 0.00171 -0.00104 -0.00065
F17 -0.00069 0.00050 -0.00041
F18 0.00208 0.00213 0.00000
F19 -0.01031 0.00316 -0.00576
F20 0.00211 -0.00031 -0.00068
F21 -0.00023 0.00077 -0.00156
F22 0.00684 -0.00314 0.00010
F23 0.00204 0.00215 0.00007
F24 -0.00016 -0.00012 0.00000
F25 -0.00041 0.00007 0.00006
F26 0.00035 -0.00180 0.00355
F27 -0.00359 0.00206 -0.00150
F28 0.00178 -0.00030 -0.00015
F29 0.00026 0.00027 -0.00017
F30 -0.01319 0.00854 0.00165
F31 -0.00256 0.00191 -0.00202
F32 0.00202 -0.00108 -0.00041
F33 0.00022 0.00018 -0.00228
F34 0.00054 -0.00250 -0.00094
F35 -0.03601 -0.01161 0.00257
F36 0.00051 0.00008 -0.00108
K1 -0.00195 -0.00042 -0.00319
Zn1 -0.00061 0.00065 0.00094
Zn2 0.12897 0.02606 0.00813
Zn3 0.00024 -0.00010 0.00029
Zn4 -0.04242 0.00976 -0.00092
Zn5 0.00021 0.00024 0.00112
Zn6 0.01059 -0.02308 -0.00435
Zn7 -0.00024 -0.00033 -0.00094
Zn8 -0.00671 0.00900 0.00222
Zn9 -0.00053 -0.00077 0.00120
Zn10 0.00999 -0.02217 -0.00373
Zn11 0.00037 -0.00039 0.00115
Zn12 -0.00660 0.00690 0.00206
Ag1 0.00028 0.00013 -0.00202
Ag2 -0.00330 0.00151 -0.00305
Ag3 0.00135 -0.00083 -0.00134
Ag4 0.00005 0.00098 0.00088
Ag5 0.00069 0.00168 -0.00277
Ag6 -0.00300 -0.00058 -0.00375
Au1 0.00131 -0.00024 -0.00041
Au2 0.00389 -0.00144 0.00162
Au3 -0.00077 -0.00043 0.00149
Tl1 0.00005 0.00242 0.00594
Tl2 0.00003 -0.00201 0.00129

Zn2 moved by -0.00599 0.01375 0.00005
F1 -0.00036 -0.00014 0.00049
F2 0.00532 0.00042 0.00521
F3 -0.00484 0.00676 -0.00794
F4 0.00156 -0.00104 -0.00087
F5 0.00004 -0.00010 -0.00043
F6 -0.00103 0.00997 -0.00030
F7 -0.00365 -0.00087 -0.00377
F8 0.00193 0.00056 -0.00136
F9 -0.00054 -0.00074 -0.00172
F10 0.00414 0.00156 -0.00371
F11 -0.01483 0.03954 0.00379
F12 0.00084 -0.00072 -0.00142
F13 -0.00028 0.00102 0.00152
F14 0.00364 0.00256 -0.00038
F15 -0.00334 -0.00127 -0.00269
F16 0.00148 -0.00092 -0.00077
F17 -0.00059 0.00039 -0.00046
F18 -0.00074 -0.00600 0.00004
F19 -0.00795 0.00786 -0.00656
F20 0.00285 -0.00147 -0.00046
F21 -0.00018 0.00022 -0.00071
F22 0.00526 0.00128 0.00132
F23 -0.00041 -0.00534 0.00020
F24 -0.00024 -0.00023 0.00001
F25 -0.00024 -0.00009 0.00065
F26 0.00151 -0.00823 0.00389
F27 -0.00469 -0.00240 0.00594
F28 0.00174 -0.00018 0.00017
F29 0.00030 0.00039 0.00001
F30 -0.01577 0.04548 0.00731
F31 -0.00399 -0.00109 0.00516
F32 0.00121 -0.00094 -0.00004
F33 0.00066 0.00105 -0.00211
F34 0.00157 -0.00865 -0.00094
F35 -0.00236 0.01011 0.00112
F36 0.00036 0.00035 -0.00009
K1 -0.00056 -0.00179 -0.00021
Zn1 -0.00072 0.00030 0.00137
Zn2 0.02807 -0.14855 0.00575
Zn3 0.00046 -0.00007 0.00079
Zn4 -0.00738 -0.01031 0.00160
Zn5 0.00018 0.00063 0.00127
Zn6 0.02451 0.01858 -0.00296
Zn7 -0.00017 0.00014 -0.00074
Zn8 -0.01791 0.01642 0.00069
Zn9 -0.00021 -0.00089 0.00039
Zn10 0.02501 0.01856 -0.00400
Zn11 -0.00004 -0.00080 0.00031
Zn12 -0.01982 0.01489 0.00084
Ag1 -0.00103 0.00040 -0.00415
Ag2 -0.00283 0.00346 -0.00338
Ag3 0.00187 0.00125 -0.00121
Ag4 0.00046 0.00266 0.00127
Ag5 -0.00089 0.00150 -0.00573
Ag6 -0.00168 -0.00242 -0.00004
Au1 -0.00094 0.00123 0.00244
Au2 0.00373 -0.00269 0.00096
Au3 0.00149 -0.00080 -0.00153
Tl1 0.00283 0.00033 -0.00161
Tl2 -0.00281 -0.00116 0.00779

Zn2 moved by 0.00599 -0.01375 -0.00005
F1 0.00003 -0.00027 0.00151
F2 -0.00447 -0.00222 -0.00025
F3 0.00191 -0.00700 0.00980
F4 0.00094 -0.00023 -0.00057
F5 0.00012 -0.00015 -0.00037
F6 0.00161 -0.01120 0.00032
F7 -0.00070 0.00220 0.00406
F8 0.00122 -0.00083 -0.00050
F9 0.00064 -0.00038 -0.00021
F10 -0.00319 -0.00208 0.00103
F11 0.01683 -0.04512 -0.00340
F12 0.00034 -0.00032 0.00063
F13 0.00025 0.00018 0.00051
F14 -0.00487 -0.00156 0.00438
F15 0.00234 0.00198 0.00635
F16 0.00096 -0.00085 0.00108
F17 -0.00060 0.00072 -0.00002
F18 0.00053 0.00583 0.00005
F19 0.00445 -0.00573 0.00693
F20 0.00131 0.00116 -0.00090
F21 0.00041 0.00061 -0.00178
F22 -0.00496 -0.00190 -0.00376
F23 0.00078 0.00588 0.00049
F24 -0.00042 -0.00002 -0.00006
F25 -0.00005 0.00025 -0.00054
F26 -0.00174 0.00887 0.00330
F27 0.00085 0.00197 -0.00325
F28 0.00084 -0.00015 -0.00048
F29 0.00022 0.00007 -0.00007
F30 0.01242 -0.03831 -0.00627
F31 0.00179 0.00184 -0.00490
F32 0.00053 -0.00082 -0.00155
F33 0.00105 -0.00066 -0.00303
F34 -0.00097 0.00793 -0.00126
F35 0.00223 -0.01088 0.00078
F36 0.00026 0.00006 -0.00069
K1 0.00032 0.00160 0.00041
Zn1 0.00004 0.00046 0.00031
Zn2 -0.02801 0.14946 -0.00672
Zn3 -0.00037 0.00032 0.00011
Zn4 0.00636 0.00982 -0.00078
Zn5 0.00067 -0.00042 0.00024
Zn6 -0.02453 -0.01926 -0.00132
Zn7 -0.00051 -0.00029 -0.00101
Zn8 0.01903 -0.01363 0.00295
Zn9 0.00019 -0.00070 0.00207
Zn10 -0.02378 -0.01808 -0.00056
Zn11 -0.00045 -0.00008 0.00171
Zn12 0.02024 -0.01659 0.00241
Ag1 0.00075 -0.00258 0.00307
Ag2 -0.00266 -0.00013 -0.00290
Ag3 0.00149 -0.00197 -0.00135
Ag4 0.00020 -0.00047 0.00059
Ag5 0.00104 -0.00192 0.00369
Ag6 0.00000 0.00255 0.00081
Au1 0.00084 -0.00104 -0.00217
Au2 -0.00292 0.00247 -0.00181
Au3 -0.00124 0.00043 0.00180
Tl1 0.00071 0.00490 0.00049
Tl2 -0.00027 -0.00373 -0.00938

Zn2 moved by -0.00059 -0.00371 0.01452
F1 -0.00011 -0.00070 -0.00219
F2 -0.00205 -0.00024 0.00718
F3 0.00841 -0.00736 0.07734
F4 0.00263 -0.00132 -0.00415
F5 -0.00004 -0.00023 -0.00305
F6 -0.00830 -0.00671 0.00902
F7 -0.00376 0.00020 0.00447
F8 0.00193 -0.00089 -0.00362
F9 -0.00024 -0.00137 -0.00433
F10 0.00164 -0.00170 0.00378
F11 0.00067 -0.00526 0.00748
F12 0.00092 -0.00087 -0.00332
F13 -0.00066 0.00069 -0.00509
F14 0.00010 -0.00096 0.00665
F15 -0.00059 -0.00144 0.00593
F16 0.00230 -0.00172 -0.00363
F17 -0.00060 0.00005 -0.00305
F18 0.00031 0.00187 0.00278
F19 0.01700 -0.01050 0.05237
F20 0.00297 -0.00105 -0.00420
F21 0.00057 0.00142 -0.00559
F22 -0.00270 0.00013 0.00327
F23 0.00049 0.00203 0.00351
F24 -0.00046 0.00017 -0.00261
F25 0.00046 0.00061 -0.00424
F26 -0.00013 0.00203 0.00740
F27 0.00008 0.00288 0.00254
F28 0.00212 -0.00032 -0.00399
F29 0.00061 0.00082 -0.00327
F30 0.00001 -0.00579 0.00689
F31 -0.00042 0.00353 0.00139
F32 0.00084 0.00033 -0.00566
F33 0.00155 -0.00029 -0.00855
F34 -0.00012 0.00155 0.00272
F35 -0.00824 -0.00612 0.00886
F36 0.00030 0.00021 -0.00395
K1 0.00352 0.00153 0.00266
Zn1 -0.00036 0.00101 0.00742
Zn2 0.00367 0.04812 -0.17819
Zn3 0.00010 0.00082 0.00710
Zn4 -0.00620 0.00596 -0.01072
Zn5 -0.00001 0.00014 0.00876
Zn6 -0.00273 -0.00906 -0.01530
Zn7 0.00015 0.00060 0.00584
Zn8 0.00250 -0.00142 -0.00623
Zn9 -0.00003 -0.00135 0.00939
Zn10 -0.00272 -0.00841 -0.01455
Zn11 -0.00068 -0.00202 0.00909
Zn12 0.00268 -0.00356 -0.00685
Ag1 0.00290 -0.00708 0.00380
Ag2 -0.00278 0.00080 -0.00359
Ag3 0.00173 -0.00097 -0.00056
Ag4 0.00030 0.00086 0.00126
Ag5 0.00263 -0.00846 0.00544
Ag6 0.00658 0.00412 0.00548
Au1 -0.00027 0.00047 0.00036
Au2 -0.01556 0.00825 0.01663
Au3 -0.00123 -0.00022 0.00185
Tl1 -0.00627 0.00148 0.00746
Tl2 -0.00538 0.00471 0.00436

Zn2 moved by 0.00059 0.00371 -0.01452
F1 -0.00021 0.00027 0.00419
F2 0.00284 -0.00161 -0.00234
F3 -0.01302 0.00770 -0.08488
F4 -0.00011 0.00005 0.00271
F5 0.00020 -0.00002 0.00225
F6 0.00851 0.00537 -0.00916
F7 -0.00060 0.00113 -0.00406
F8 0.00122 0.00065 0.00174
F9 0.00034 0.00025 0.00238
F10 -0.00076 0.00113 -0.00638
F11 -0.00045 0.00555 -0.00638
F12 0.00026 -0.00017 0.00252
F13 0.00062 0.00052 0.00709
F14 -0.00124 0.00200 -0.00273
F15 -0.00045 0.00218 -0.00240
F16 0.00010 -0.00005 0.00395
F17 -0.00059 0.00105 0.00256
F18 -0.00050 -0.00199 -0.00268
F19 -0.01912 0.01183 -0.04562
F20 0.00119 0.00074 0.00282
F21 -0.00034 -0.00060 0.00309
F22 0.00305 -0.00069 -0.00559
F23 -0.00014 -0.00153 -0.00285
F24 -0.00020 -0.00042 0.00256
F25 -0.00075 -0.00043 0.00436
F26 -0.00010 -0.00139 -0.00031
F27 -0.00391 -0.00335 0.00002
F28 0.00046 -0.00001 0.00368
F29 -0.00008 -0.00036 0.00320
F30 -0.00179 0.00706 -0.00658
F31 -0.00182 -0.00274 -0.00099
F32 0.00088 -0.00211 0.00408
F33 0.00014 0.00070 0.00343
F34 0.00072 -0.00227 -0.00480
F35 0.00844 0.00542 -0.00677
F36 0.00031 0.00021 0.00317
K1 -0.00369 -0.00169 -0.00245
Zn1 -0.00031 -0.00026 -0.00573
Zn2 -0.00286 -0.04705 0.18000
Zn3 -0.00001 -0.00059 -0.00621
Zn4 0.00518 -0.00646 0.01154
Zn5 0.00086 0.00009 -0.00722
Zn6 0.00317 0.00864 0.01093
Zn7 -0.00082 -0.00073 -0.00757
Zn8 -0.00170 0.00438 0.00981
Zn9 0.00001 -0.00024 -0.00693
Zn10 0.00351 0.00864 0.01007
Zn11 0.00018 0.00113 -0.00707
Zn12 -0.00190 0.00168 0.01013
Ag1 -0.00313 0.00479 -0.00489
Ag2 -0.00272 0.00254 -0.00263
Ag3 0.00163 0.00025 -0.00197
Ag4 0.00036 0.00133 0.00055
Ag5 -0.00253 0.00818 -0.00752
Ag6 -0.00837 -0.00405 -0.00478
Au1 0.00018 -0.00029 -0.00014
Au2 0.01610 -0.00830 -0.01708
Au3 0.00150 -0.00016 -0.00161
Tl1 0.00995 0.00378 -0.00868
Tl2 0.00233 -0.00968 -0.00585

Zn3 moved by 0.01500 0.00000 0.00003
F1 0.00910 0.01032 0.00920
F2 0.00028 -0.00065 0.00272
F3 -0.00088 -0.00026 0.00059
F4 -0.00433 -0.00084 0.00031
F5 0.03193 -0.01251 0.00437
F6 0.00034 -0.00067 0.00008
F7 -0.00139 0.00065 -0.00054
F8 -0.00432 -0.00164 -0.00021
F9 0.01225 0.00799 -0.01091
F10 0.00053 -0.00002 -0.00105
F11 0.00035 -0.00011 -0.00014
F12 0.02714 -0.00963 0.00282
F13 -0.00123 -0.00224 0.00079
F14 -0.00123 0.00035 0.00216
F15 0.00099 0.00020 0.00277
F16 -0.00010 0.00124 0.00368
F17 -0.01031 -0.00087 0.00007
F18 -0.00013 0.00002 -0.00006
F19 -0.00140 0.00052 0.00004
F20 0.00101 0.00223 -0.00380
F21 -0.00109 -0.00215 -0.00130
F22 -0.00005 -0.00044 -0.00136
F23 0.00041 0.00030 0.00041
F24 0.00316 0.00134 -0.00005
F25 0.01404 0.01312 -0.01377
F26 -0.00044 0.00076 0.00315
F27 -0.00205 -0.00049 0.00134
F28 0.00048 0.00113 -0.00352
F29 0.00418 0.00209 -0.00001
F30 -0.00106 0.00064 -0.00011
F31 -0.00024 0.00006 0.00064
F32 0.00047 0.00159 0.00292
F33 0.01090 0.00860 0.00500
F34 -0.00044 -0.00014 -0.00072
F35 0.00007 -0.00045 0.00085
F36 -0.01000 -0.00082 -0.00021
K1 -0.00052 0.00018 0.00068
Zn1 0.04108 0.01098 -0.00088
Zn2 -0.00005 0.00081 -0.00021
Zn3 -0.13924 -0.02656 0.00034
Zn4 -0.00038 -0.00041 0.00024
Zn5 0.00709 -0.01707 -0.00084
Zn6 -0.00048 -0.00029 -0.00261
Zn7 0.00242 0.01670 0.00071
Zn8 0.00120 0.00158 0.00202
Zn9 0.00736 -0.01909 -0.00074
Zn10 0.00028 0.00028 -0.00184
Zn11 0.00186 0.01679 0.00314
Zn12 0.00042 -0.00130 0.00151
Ag1 0.00220 0.00010 -0.00252
Ag2 -0.00353 0.00154 -0.00371
Ag3 0.00358 0.00083 -0.00256
Ag4 -0.00070 -0.00126 -0.00423
Ag5 -0.00054 -0.00009 -0.00042
Ag6 -0.00143 -0.00137 -0.00400
Au1 0.00212 -0.00046 0.00166
Au2 0.00150 -0.00048 -0.00106
Au3 -0.00173 0.00002 0.00133
Tl1 0.00399 0.00323 0.00007
Tl2 -0.00338 -0.00388 0.00772

Zn3 moved by -0.01500 0.00000 -0.00003
F1 -0.00914 -0.01078 -0.00720
F2 0.00048 -0.00121 0.00220
F3 -0.00214 0.00020 0.00090
F4 0.00682 -0.00043 -0.00164
F5 -0.03616 0.01464 -0.00562
F6 -0.00005 -0.00069 0.00000
F7 -0.00297 0.00068 0.00086
F8 0.00748 0.00140 -0.00176
F9 -0.01206 -0.00955 0.00940
F10 0.00035 -0.00056 -0.00163
F11 -0.00008 0.00020 0.00130
F12 -0.02239 0.00678 -0.00308
F13 0.00120 0.00344 0.00123
F14 0.00008 0.00070 0.00181
F15 -0.00201 0.00054 0.00084
F16 0.00255 -0.00301 -0.00332
F17 0.00908 0.00208 -0.00056
F18 -0.00007 -0.00015 0.00015
F19 -0.00195 0.00144 0.00040
F20 0.00314 -0.00252 0.00239
F21 0.00132 0.00298 -0.00119
F22 0.00044 -0.00011 -0.00106
F23 -0.00006 0.00020 0.00026
F24 -0.00377 -0.00162 0.00001
F25 -0.01423 -0.01221 0.01313
F26 0.00020 -0.00011 0.00398
F27 -0.00176 0.00005 0.00129
F28 0.00211 -0.00147 0.00325
F29 -0.00371 -0.00161 -0.00005
F30 -0.00075 0.00085 0.00034
F31 -0.00201 0.00070 -0.00032
F32 0.00126 -0.00338 -0.00454
F33 -0.00936 -0.00799 -0.00996
F34 0.00105 -0.00059 -0.00143
F35 0.00009 -0.00022 0.00103
F36 0.01063 0.00114 -0.00058
K1 0.00030 -0.00034 -0.00044
Zn1 -0.04176 -0.01022 0.00256
Zn2 0.00034 0.00007 -0.00053
Zn3 0.13991 0.02576 0.00058
Zn4 -0.00065 -0.00008 0.00059
Zn5 -0.00622 0.01707 0.00235
Zn6 0.00084 -0.00032 -0.00168
Zn7 -0.00292 -0.01678 -0.00248
Zn8 -0.00031 0.00132 0.00160
Zn9 -0.00740 0.01771 0.00321
Zn10 0.00060 0.00014 -0.00270
Zn11 -0.00250 -0.01771 -0.00111
Zn12 0.00025 -0.00053 0.00175
Ag1 -0.00250 -0.00231 0.00141
Ag2 -0.00198 0.00180 -0.00255
Ag3 -0.00020 -0.00157 0.00001
Ag4 0.00129 0.00346 0.00611
Ag5 0.00069 -0.00029 -0.00161
Ag6 -0.00024 0.00147 0.00472
Au1 -0.00217 0.00063 -0.00142
Au2 -0.00079 0.00033 0.00032
Au3 0.00203 -0.00042 -0.00107
Tl1 -0.00044 0.00204 -0.00124
Tl2 0.00022 -0.00103 -0.00920

Zn3 moved by -0.00599 0.01375 0.00005
F1 0.00501 0.03343 0.02564
F2 0.00034 -0.00137 0.00150
F3 -0.00244 0.00124 -0.00078
F4 0.00293 0.00192 -0.00069
F5 -0.02759 0.01955 -0.00450
F6 0.00011 -0.00063 0.00018
F7 -0.00284 0.00103 -0.00085
F8 0.00492 0.00376 -0.00155
F9 0.00411 0.02010 -0.01340
F10 0.00066 -0.00065 -0.00239
F11 -0.00007 0.00039 0.00162
F12 -0.01568 0.01398 -0.00250
F13 -0.00244 -0.00569 0.00068
F14 0.00004 0.00139 0.00238
F15 -0.00088 0.00085 0.00328
F16 0.00463 -0.00376 -0.00412
F17 -0.00035 0.00115 -0.00080
F18 -0.00010 0.00022 0.00036
F19 -0.00190 0.00060 0.00039
F20 0.00302 -0.00310 0.00276
F21 -0.00250 -0.00566 -0.00145
F22 0.00061 -0.00078 -0.00066
F23 0.00020 0.00021 0.00043
F24 0.00231 -0.00908 0.00030
F25 0.00596 0.01971 -0.01093
F26 -0.00003 -0.00033 0.00409
F27 -0.00193 -0.00126 0.00147
F28 0.00197 -0.00210 0.00255
F29 0.00220 -0.00857 0.00033
F30 -0.00096 0.00046 -0.00007
F31 -0.00124 0.00082 0.00133
F32 0.00256 -0.00416 -0.00426
F33 0.00385 0.02508 0.01529
F34 0.00012 0.00017 -0.00070
F35 0.00004 -0.00058 0.00045
F36 0.00155 0.00051 -0.00141
K1 -0.00021 0.00288 0.00270
Zn1 -0.02579 -0.01769 0.00364
Zn2 0.00042 0.00019 0.00024
Zn3 0.03220 -0.16686 -0.00955
Zn4 -0.00067 -0.00004 0.00088
Zn5 -0.00923 0.01894 0.00142
Zn6 0.00044 -0.00065 -0.00384
Zn7 0.01486 0.02469 -0.00264
Zn8 0.00013 0.00121 0.00086
Zn9 -0.01016 0.01925 0.00243
Zn10 0.00067 0.00045 -0.00170
Zn11 0.01402 0.02335 -0.00081
Zn12 0.00010 -0.00059 0.00204
Ag1 0.00122 -0.00042 -0.00319
Ag2 -0.00324 0.00379 -0.00412
Ag3 0.00297 0.00024 -0.00331
Ag4 -0.00141 -0.00393 0.00463
Ag5 -0.00007 0.00290 0.00107
Ag6 -0.00218 -0.00366 0.00388
Au1 0.00145 -0.00113 0.00058
Au2 -0.00157 0.00113 0.00114
Au3 -0.00035 0.00037 -0.00313
Tl1 0.00289 0.00299 0.00206
Tl2 -0.00269 -0.00627 -0.00925

Zn3 moved by 0.00599 -0.01375 -0.00005
F1 -0.00630 -0.03543 -0.02562
F2 0.00043 -0.00048 0.00342
F3 -0.00059 -0.00130 0.00226
F4 -0.00041 -0.00320 -0.00073
F5 0.02459 -0.01881 0.00340
F6 0.00018 -0.00073 -0.00010
F7 -0.00151 0.00029 0.00117
F8 -0.00177 -0.00400 -0.00034
F9 -0.00471 -0.02185 0.01245
F10 0.00022 0.00006 -0.00028
F11 0.00033 -0.00030 -0.00046
F12 0.01929 -0.01575 0.00205
F13 0.00241 0.00690 0.00135
F14 -0.00119 -0.00033 0.00160
F15 -0.00015 -0.00012 0.00034
F16 -0.00221 0.00199 0.00449
F17 -0.00088 -0.00005 0.00031
F18 -0.00009 -0.00035 -0.00027
F19 -0.00144 0.00136 0.00006
F20 0.00112 0.00278 -0.00418
F21 0.00273 0.00649 -0.00105
F22 -0.00022 0.00024 -0.00175
F23 0.00015 0.00029 0.00024
F24 -0.00295 0.00889 -0.00035
F25 -0.00559 -0.01921 0.01034
F26 -0.00020 0.00097 0.00305
F27 -0.00188 0.00082 0.00116
F28 0.00062 0.00178 -0.00283
F29 -0.00170 0.00897 -0.00039
F30 -0.00086 0.00102 0.00029
F31 -0.00101 -0.00005 -0.00101
F32 -0.00081 0.00239 0.00262
F33 -0.00136 -0.02358 -0.01895
F34 0.00048 -0.00089 -0.00146
F35 0.00012 -0.00009 0.00143
F36 -0.00091 -0.00008 0.00063
K1 -0.00002 -0.00305 -0.00249
Zn1 0.02512 0.01844 -0.00196
Zn2 -0.00013 0.00070 -0.00098
Zn3 -0.03114 0.16762 0.01061
Zn4 -0.00036 -0.00046 -0.00005
Zn5 0.01023 -0.01881 0.00012
Zn6 -0.00008 0.00003 -0.00045
Zn7 -0.01575 -0.02491 0.00090
Zn8 0.00076 0.00169 0.00276
Zn9 0.00999 -0.02076 0.00003
Zn10 0.00021 -0.00003 -0.00283
Zn11 -0.01430 -0.02418 0.00281
Zn12 0.00057 -0.00123 0.00122
Ag1 -0.00152 -0.00181 0.00210
Ag2 -0.00227 -0.00045 -0.00212
Ag3 0.00041 -0.00097 0.00076
Ag4 0.00203 0.00617 -0.00274
Ag5 0.00022 -0.00327 -0.00309
Ag6 0.00047 0.00373 -0.00317
Au1 -0.00153 0.00131 -0.00031
Au2 0.00228 -0.00127 -0.00189
Au3 0.00063 -0.00077 0.00338
Tl1 0.00067 0.00225 -0.00325
Tl2 -0.00042 0.00139 0.00773

Zn3 moved by -0.00059 -0.00371 0.01452
F1 0.00237 0.01473 0.03108
F2 0.00034 -0.00131 -0.00081
F3 -0.00244 -0.00103 -0.00301
F4 0.00319 -0.00167 0.00219
F5 0.00441 -0.00427 0.00655
F6 0.00033 -0.00055 -0.00263
F7 -0.00261 0.00010 -0.00359
F8 0.00326 -0.00171 0.00237
F9 -0.01228 -0.02342 0.03558
F10 0.00068 -0.00115 -0.00483
F11 0.00032 0.00011 -0.00312
F12 0.00462 -0.00462 0.00714
F13 0.00057 0.00315 0.00414
F14 -0.00080 0.00021 -0.00204
F15 -0.00049 0.00110 -0.00306
F16 0.00216 -0.00200 0.00354
F17 -0.00018 0.00076 0.00411
F18 -0.00002 0.00014 -0.00262
F19 -0.00125 0.00112 -0.00273
F20 0.00157 0.00110 0.00156
F21 0.00077 0.00256 0.00167
F22 0.00005 0.00009 -0.00495
F23 0.00027 0.00045 -0.00262
F24 -0.00119 0.00195 0.00431
F25 -0.01440 -0.02034 0.03338
F26 -0.00040 0.00129 -0.00039
F27 -0.00183 0.00019 -0.00169
F28 0.00066 0.00073 0.00236
F29 -0.00074 0.00247 0.00380
F30 -0.00093 0.00033 -0.00227
F31 -0.00138 0.00096 -0.00434
F32 0.00167 -0.00153 0.00273
F33 0.00345 0.01022 0.02294
F34 0.00102 -0.00030 -0.00584
F35 0.00000 -0.00063 -0.00139
F36 0.00066 0.00024 0.00429
K1 -0.00024 0.00136 0.00156
Zn1 0.00201 0.00570 -0.01054
Zn2 0.00024 0.00086 0.00621
Zn3 0.01185 0.03918 -0.12828
Zn4 -0.00063 0.00013 0.00651
Zn5 0.00184 -0.00375 -0.00770
Zn6 -0.00002 -0.00085 0.00634
Zn7 -0.00299 -0.00945 -0.02595
Zn8 0.00068 0.00067 0.00879
Zn9 0.00116 -0.00445 -0.00704
Zn10 0.00045 0.00031 0.00450
Zn11 -0.00236 -0.01034 -0.02326
Zn12 0.00026 -0.00060 0.00809
Ag1 -0.00342 -0.00341 0.00393
Ag2 -0.00206 -0.00010 -0.00095
Ag3 -0.00078 -0.00217 0.00144
Ag4 -0.00444 0.00508 0.01177
Ag5 -0.00028 0.00095 0.00039
Ag6 -0.00430 0.00315 0.00657
Au1 0.00069 -0.00002 0.00237
Au2 0.00001 0.00004 0.00014
Au3 0.00240 -0.00137 0.00272
Tl1 0.00301 0.00399 0.00030
Tl2 0.00553 -0.00436 0.01025

Zn3 moved by 0.00059 0.00371 -0.01452
F1 -0.00306 -0.01634 -0.02939
F2 0.00042 -0.00055 0.00575
F3 -0.00060 0.00096 0.00449
F4 -0.00070 0.00040 -0.00370
F5 -0.00411 0.00391 -0.00719
F6 -0.00005 -0.00081 0.00271
F7 -0.00172 0.00123 0.00391
F8 -0.00008 0.00145 -0.00415
F9 0.01076 0.01929 -0.03512
F10 0.00020 0.00058 0.00216
F11 -0.00005 -0.00003 0.00427
F12 -0.00342 0.00360 -0.00809
F13 -0.00062 -0.00197 -0.00215
F14 -0.00036 0.00083 0.00601
F15 -0.00054 -0.00035 0.00666
F16 0.00029 0.00022 -0.00328
F17 -0.00097 0.00031 -0.00459
F18 -0.00017 -0.00026 0.00271
F19 -0.00210 0.00083 0.00317
F20 0.00258 -0.00141 -0.00288
F21 -0.00052 -0.00171 -0.00414
F22 0.00035 -0.00065 0.00254
F23 0.00008 0.00006 0.00330
F24 0.00052 -0.00222 -0.00434
F25 0.01610 0.02339 -0.03557
F26 0.00017 -0.00063 0.00753
F27 -0.00197 -0.00062 0.00434
F28 0.00193 -0.00105 -0.00272
F29 0.00127 -0.00200 -0.00388
F30 -0.00088 0.00115 0.00249
F31 -0.00086 -0.00021 0.00468
F32 0.00006 -0.00024 -0.00425
F33 -0.00139 -0.00878 -0.02771
F34 -0.00043 -0.00043 0.00369
F35 0.00016 -0.00004 0.00327
F36 -0.00008 0.00021 -0.00506
K1 0.00002 -0.00153 -0.00131
Zn1 -0.00267 -0.00494 0.01222
Zn2 0.00006 0.00004 -0.00695
Zn3 -0.01243 -0.03851 0.12904
Zn4 -0.00040 -0.00062 -0.00569
Zn5 -0.00102 0.00408 0.00922
Zn6 0.00038 0.00024 -0.01063
Zn7 0.00233 0.00937 0.02405
Zn8 0.00021 0.00223 -0.00516
Zn9 -0.00113 0.00273 0.00950
Zn10 0.00042 0.00010 -0.00905
Zn11 0.00184 0.00939 0.02542
Zn12 0.00041 -0.00124 -0.00484
Ag1 0.00317 0.00120 -0.00503
Ag2 -0.00344 0.00342 -0.00533
Ag3 0.00413 0.00143 -0.00401
Ag4 0.00516 -0.00296 -0.01002
Ag5 0.00042 -0.00132 -0.00245
Ag6 0.00254 -0.00300 -0.00583
Au1 -0.00079 0.00022 -0.00209
Au2 0.00067 -0.00017 -0.00085
Au3 -0.00216 0.00099 -0.00245
Tl1 0.00057 0.00127 -0.00153
Tl2 -0.00849 -0.00058 -0.01171

Zn4 moved by 0.01500 0.00000 0.00003
F1 -0.00006 0.00013 0.00128
F2 0.01252 0.00704 -0.00661
F3 -0.00748 -0.00158 0.00148
F4 0.00146 -0.00107 -0.00098
F5 0.00026 -0.00011 -0.00036
F6 0.03816 -0.01577 0.00599
F7 -0.00294 0.00305 0.00391
F8 0.00219 -0.00033 -0.00117
F9 -0.00008 -0.00031 -0.00076
F10 0.00942 0.00679 0.00456
F11 -0.01029 -0.00092 0.00076
F12 0.00059 -0.00066 -0.00053
F13 -0.00061 0.00089 0.00108
F14 0.01003 0.00920 0.00988
F15 -0.00091 0.00281 0.00537
F16 0.00176 -0.00095 -0.00067
F17 -0.00075 0.00045 -0.00049
F18 0.00407 0.00161 0.00005
F19 -0.00728 0.00071 0.00131
F20 0.00183 -0.00044 -0.00065
F21 -0.00024 0.00090 -0.00178
F22 0.01449 0.00918 -0.01435
F23 0.00358 0.00169 0.00009
F24 -0.00011 -0.00008 0.00007
F25 -0.00034 -0.00002 -0.00002
F26 -0.00133 -0.00223 0.00346
F27 -0.00279 0.00213 -0.00198
F28 0.00208 -0.00038 0.00033
F29 0.00023 0.00034 -0.00014
F30 -0.01083 -0.00054 0.00045
F31 -0.00195 0.00186 -0.00302
F32 0.00218 -0.00098 0.00020
F33 0.00019 0.00002 -0.00244
F34 -0.00110 -0.00337 -0.00101
F35 0.02538 -0.00892 0.00303
F36 0.00054 0.00007 -0.00116
K1 -0.00116 -0.00176 -0.00556
Zn1 -0.00052 0.00074 0.00107
Zn2 0.04205 0.01120 -0.00182
Zn3 0.00018 0.00000 0.00031
Zn4 -0.14532 -0.01994 0.00181
Zn5 0.00028 0.00016 0.00125
Zn6 0.00752 -0.01891 -0.00421
Zn7 -0.00030 -0.00041 -0.00086
Zn8 0.00307 0.01954 0.00430
Zn9 -0.00064 -0.00082 0.00075
Zn10 0.00705 -0.01740 -0.00358
Zn11 0.00044 -0.00039 0.00130
Zn12 0.00324 0.01556 0.00327
Ag1 0.00212 0.00021 -0.00242
Ag2 -0.00397 0.00240 -0.00412
Ag3 0.00103 -0.00034 -0.00068
Ag4 -0.00008 0.00182 0.00178
Ag5 0.00177 0.00093 -0.00206
Ag6 -0.00163 -0.00149 -0.00406
Au1 0.00107 -0.00020 -0.00058
Au2 0.00233 -0.00071 0.00103
Au3 -0.00167 0.00008 0.00108
Tl1 0.00059 0.00133 0.00686
Tl2 0.00067 -0.00184 -0.00009

Zn4 moved by -0.01500 0.00000 -0.00003
F1 -0.00026 -0.00055 0.00073
F2 -0.01183 -0.00844 0.01111
F3 0.00444 0.00152 0.00011
F4 0.00106 -0.00021 -0.00046
F5 -0.00010 -0.00015 -0.00044
F6 -0.03335 0.01198 -0.00541
F7 -0.00142 -0.00175 -0.00362
F8 0.00096 0.00008 -0.00071
F9 0.00017 -0.00080 -0.00118
F10 -0.00874 -0.00725 -0.00720
F11 0.01054 0.00110 0.00041
F12 0.00058 -0.00038 -0.00027
F13 0.00057 0.00032 0.00094
F14 -0.01100 -0.00834 -0.00606
F15 -0.00012 -0.00205 -0.00173
F16 0.00069 -0.00084 0.00099
F17 -0.00043 0.00065 0.00000
F18 -0.00421 -0.00176 0.00004
F19 0.00397 0.00126 -0.00096
F20 0.00232 0.00013 -0.00073
F21 0.00047 -0.00007 -0.00072
F22 -0.01422 -0.01047 0.01266
F23 -0.00329 -0.00116 0.00058
F24 -0.00055 -0.00018 -0.00011
F25 0.00005 0.00019 0.00014
F26 0.00110 0.00287 0.00368
F27 -0.00102 -0.00260 0.00465
F28 0.00051 0.00006 -0.00063
F29 0.00029 0.00012 0.00007
F30 0.00905 0.00193 -0.00023
F31 -0.00030 -0.00108 0.00332
F32 -0.00045 -0.00079 -0.00179
F33 0.00151 0.00038 -0.00267
F34 0.00170 0.00265 -0.00114
F35 -0.02902 0.01023 -0.00157
F36 0.00007 0.00035 0.00039
K1 0.00101 0.00157 0.00577
Zn1 -0.00015 0.00001 0.00061
Zn2 -0.04176 -0.01033 0.00107
Zn3 -0.00009 0.00023 0.00058
Zn4 0.14369 0.02031 -0.00123
Zn5 0.00057 0.00006 0.00028
Zn6 -0.00713 0.01809 -0.00010
Zn7 -0.00038 0.00026 -0.00088
Zn8 -0.00203 -0.01660 -0.00069
Zn9 0.00062 -0.00077 0.00170
Zn10 -0.00620 0.01804 -0.00095
Zn11 -0.00093 -0.00049 0.00071
Zn12 -0.00274 -0.01743 0.00001
Ag1 -0.00235 -0.00243 0.00129
Ag2 -0.00151 0.00092 -0.00213
Ag3 0.00231 -0.00037 -0.00186
Ag4 0.00075 0.00034 0.00002
Ag5 -0.00166 -0.00128 0.00003
Ag6 -0.00017 0.00159 0.00479
Au1 -0.00118 0.00039 0.00083
Au2 -0.00168 0.00059 -0.00174
Au3 0.00190 -0.00046 -0.00083
Tl1 0.00307 0.00390 -0.00809
Tl2 -0.00370 -0.00311 -0.00145

Zn4 moved by -0.00599 0.01375 0.00005
F1 0.00012 -0.00038 0.00006
F2 0.00489 0.01862 -0.00920
F3 0.00188 0.00381 0.00011
F4 0.00082 -0.00099 -0.00056
F5 0.00003 -0.00008 -0.00025
F6 -0.02543 0.01820 -0.00427
F7 0.00120 -0.00257 -0.00411
F8 0.00058 0.00108 -0.00258
F9 -0.00001 -0.00101 -0.00197
F10 0.00244 0.02529 0.01851
F11 0.00105 0.00034 -0.00044
F12 0.00058 -0.00079 -0.00095
F13 0.00001 0.00121 0.00115
F14 0.00240 0.02539 0.01937
F15 0.00137 -0.00309 -0.00158
F16 0.00060 -0.00041 -0.00088
F17 -0.00067 0.00024 -0.00045
F18 0.00200 -0.00900 0.00035
F19 -0.00003 0.00376 0.00045
F20 0.00195 -0.00121 -0.00043
F21 0.00019 -0.00025 -0.00073
F22 0.00487 0.01807 -0.01233
F23 0.00260 -0.00851 0.00097
F24 -0.00029 -0.00012 0.00007
F25 0.00029 -0.00034 0.00063
F26 -0.00277 -0.00576 0.00336
F27 -0.00081 -0.00308 0.00478
F28 0.00122 0.00021 0.00121
F29 0.00029 0.00055 0.00028
F30 -0.00030 0.00128 -0.00050
F31 -0.00015 -0.00195 0.00288
F32 0.00048 -0.00023 0.00068
F33 0.00149 0.00105 -0.00214
F34 -0.00229 -0.00695 -0.00124
F35 -0.02096 0.01639 -0.00097
F36 0.00006 0.00056 0.00067
K1 -0.00128 -0.00390 0.00477
Zn1 -0.00003 0.00015 0.00152
Zn2 -0.02576 -0.01792 0.00208
Zn3 -0.00016 0.00031 0.00091
Zn4 0.03836 -0.16256 -0.00787
Zn5 0.00063 0.00034 0.00131
Zn6 -0.01001 0.01974 -0.00078
Zn7 -0.00053 0.00037 -0.00046
Zn8 0.01504 0.02611 0.00079
Zn9 0.00023 -0.00120 -0.00052
Zn10 -0.00936 0.01984 -0.00180
Zn11 -0.00055 -0.00074 0.00009
Zn12 0.01572 0.02342 0.00013
Ag1 0.00138 0.00018 -0.00307
Ag2 -0.00350 0.00494 -0.00563
Ag3 0.00151 0.00257 0.00057
Ag4 0.00015 0.00501 0.00395
Ag5 0.00106 0.00024 -0.00288
Ag6 -0.00245 -0.00382 0.00424
Au1 -0.00195 0.00112 0.00157
Au2 0.00196 -0.00123 -0.00007
Au3 -0.00064 0.00047 -0.00294
Tl1 0.00108 -0.00091 -0.00764
Tl2 -0.00057 -0.00189 0.00177

Zn4 moved by 0.00599 -0.01375 -0.00005
F1 -0.00044 -0.00004 0.00194
F2 -0.00346 -0.01983 0.01318
F3 -0.00491 -0.00387 0.00139
F4 0.00170 -0.00028 -0.00087
F5 0.00013 -0.00018 -0.00055
F6 0.02895 -0.02055 0.00468
F7 -0.00552 0.00388 0.00438
F8 0.00258 -0.00133 0.00071
F9 0.00011 -0.00011 0.00003
F10 -0.00077 -0.02447 -0.01952
F11 -0.00082 -0.00026 0.00160
F12 0.00060 -0.00025 0.00015
F13 -0.00004 -0.00001 0.00087
F14 -0.00436 -0.02541 -0.01687
F15 -0.00242 0.00383 0.00523
F16 0.00184 -0.00138 0.00120
F17 -0.00051 0.00087 -0.00004
F18 -0.00216 0.00893 -0.00027
F19 -0.00332 -0.00179 -0.00002
F20 0.00221 0.00090 -0.00095
F21 0.00004 0.00108 -0.00176
F22 -0.00517 -0.01905 0.01065
F23 -0.00228 0.00896 -0.00028
F24 -0.00037 -0.00013 -0.00011
F25 -0.00058 0.00051 -0.00051
F26 0.00254 0.00640 0.00380
F27 -0.00299 0.00264 -0.00211
F28 0.00138 -0.00054 -0.00151
F29 0.00023 -0.00009 -0.00035
F30 -0.00148 0.00021 0.00073
F31 -0.00211 0.00271 -0.00257
F32 0.00125 -0.00154 -0.00227
F33 0.00021 -0.00065 -0.00298
F34 0.00289 0.00622 -0.00093
F35 0.01847 -0.01624 0.00258
F36 0.00055 -0.00014 -0.00144
K1 0.00110 0.00367 -0.00458
Zn1 -0.00064 0.00060 0.00016
Zn2 0.02604 0.01880 -0.00282
Zn3 0.00025 -0.00007 -0.00002
Zn4 -0.03999 0.16170 0.00869
Zn5 0.00021 -0.00012 0.00022
Zn6 0.01054 -0.02043 -0.00352
Zn7 -0.00015 -0.00052 -0.00128
Zn8 -0.01436 -0.02326 0.00286
Zn9 -0.00024 -0.00038 0.00298
Zn10 0.01009 -0.01933 -0.00275
Zn11 0.00006 -0.00014 0.00192
Zn12 -0.01484 -0.02516 0.00313
Ag1 -0.00161 -0.00238 0.00193
Ag2 -0.00198 -0.00162 -0.00065
Ag3 0.00183 -0.00329 -0.00313
Ag4 0.00053 -0.00283 -0.00211
Ag5 -0.00095 -0.00061 0.00086
Ag6 0.00069 0.00396 -0.00349
Au1 0.00182 -0.00093 -0.00130
Au2 -0.00128 0.00110 -0.00067
Au3 0.00089 -0.00085 0.00319
Tl1 0.00255 0.00612 0.00645
Tl2 -0.00247 -0.00303 -0.00329

Zn4 moved by -0.00059 -0.00371 0.01452
F1 0.00021 -0.00078 -0.00253
F2 -0.00969 -0.01812 0.03352
F3 0.00025 -0.00151 0.00430
F4 0.00159 -0.00061 -0.00373
F5 0.00029 -0.00005 -0.00304
F6 0.00447 -0.00472 0.00695
F7 -0.00141 0.00023 0.00316
F8 0.00066 -0.00115 -0.00466
F9 0.00003 -0.00111 -0.00415
F10 0.00057 0.00762 0.02419
F11 0.00078 0.00011 0.00528
F12 0.00051 -0.00078 -0.00282
F13 0.00039 0.00068 -0.00325
F14 0.00223 0.01033 0.02907
F15 0.00026 -0.00025 0.00534
F16 0.00128 -0.00129 -0.00340
F17 -0.00064 0.00025 -0.00259
F18 -0.00140 0.00239 0.00394
F19 -0.00011 -0.00015 0.00245
F20 0.00229 0.00033 -0.00368
F21 -0.00004 0.00157 -0.00505
F22 -0.01422 -0.01864 0.03525
F23 -0.00088 0.00255 0.00506
F24 -0.00033 0.00010 -0.00250
F25 -0.00028 0.00024 -0.00372
F26 0.00075 0.00256 0.00661
F27 -0.00251 0.00088 0.00374
F28 0.00137 0.00004 -0.00461
F29 0.00033 0.00038 -0.00264
F30 -0.00082 0.00093 0.00424
F31 -0.00175 0.00114 0.00258
F32 0.00095 -0.00032 -0.00557
F33 0.00055 -0.00014 -0.00659
F34 0.00082 0.00215 0.00193
F35 0.00410 -0.00460 0.00873
F36 0.00051 0.00022 -0.00409
K1 -0.00463 0.00351 0.01076
Zn1 -0.00023 0.00080 0.00742
Zn2 0.00227 0.00567 -0.01143
Zn3 -0.00010 0.00047 0.00654
Zn4 0.01224 0.03887 -0.12162
Zn5 0.00048 0.00010 0.00732
Zn6 0.00148 -0.00417 -0.01053
Zn7 -0.00053 0.00005 0.00515
Zn8 -0.00183 -0.00869 -0.02373
Zn9 -0.00019 -0.00128 0.00947
Zn10 0.00195 -0.00334 -0.01046
Zn11 0.00005 -0.00102 0.00778
Zn12 -0.00193 -0.00909 -0.02303
Ag1 -0.00321 -0.00341 0.00372
Ag2 -0.00155 -0.00176 -0.00113
Ag3 0.00126 0.00073 0.00006
Ag4 -0.00008 0.00271 0.00311
Ag5 -0.00202 -0.00177 0.00142
Ag6 -0.00461 0.00322 0.00680
Au1 -0.00030 0.00010 0.00060
Au2 0.00095 -0.00014 0.00195
Au3 0.00230 -0.00133 0.00283
Tl1 0.00764 0.00065 0.00890
Tl2 -0.00045 -0.00139 0.00040

Zn4 moved by 0.00059 0.00371 -0.01452
F1 -0.00053 0.00035 0.00453
F2 0.01197 0.01910 -0.03079
F3 -0.00331 0.00147 -0.00291
F4 0.00093 -0.00066 0.00230
F5 -0.00013 -0.00020 0.00224
F6 -0.00433 0.00347 -0.00704
F7 -0.00295 0.00111 -0.00278
F8 0.00252 0.00092 0.00279
F9 0.00006 0.00000 0.00221
F10 0.00058 -0.00727 -0.02658
F11 -0.00048 -0.00006 -0.00412
F12 0.00067 -0.00026 0.00202
F13 -0.00041 0.00052 0.00527
F14 -0.00378 -0.01039 -0.02548
F15 -0.00129 0.00098 -0.00179
F16 0.00116 -0.00050 0.00372
F17 -0.00054 0.00085 0.00211
F18 0.00120 -0.00252 -0.00384
F19 -0.00322 0.00211 -0.00193
F20 0.00186 -0.00065 0.00229
F21 0.00028 -0.00076 0.00256
F22 0.01274 0.01537 -0.03545
F23 0.00124 -0.00204 -0.00441
F24 -0.00034 -0.00036 0.00245
F25 -0.00002 -0.00007 0.00384
F26 -0.00099 -0.00194 0.00052
F27 -0.00130 -0.00133 -0.00116
F28 0.00121 -0.00036 0.00431
F29 0.00019 0.00007 0.00257
F30 -0.00103 0.00060 -0.00402
F31 -0.00051 -0.00038 -0.00219
F32 0.00079 -0.00146 0.00399
F33 0.00115 0.00055 0.00148
F34 -0.00021 -0.00286 -0.00407
F35 -0.00388 0.00388 -0.00671
F36 0.00010 0.00020 0.00333
K1 0.00434 -0.00363 -0.01043
Zn1 -0.00045 -0.00006 -0.00575
Zn2 -0.00198 -0.00479 0.01070
Zn3 0.00020 -0.00024 -0.00565
Zn4 -0.01259 -0.03940 0.12256
Zn5 0.00037 0.00012 -0.00579
Zn6 -0.00115 0.00370 0.00623
Zn7 -0.00015 -0.00019 -0.00689
Zn8 0.00275 0.01165 0.02721
Zn9 0.00018 -0.00030 -0.00702
Zn10 -0.00105 0.00364 0.00593
Zn11 -0.00055 0.00013 -0.00577
Zn12 0.00259 0.00720 0.02643
Ag1 0.00294 0.00118 -0.00485
Ag2 -0.00395 0.00512 -0.00512
Ag3 0.00209 -0.00146 -0.00258
Ag4 0.00075 -0.00053 -0.00131
Ag5 0.00217 0.00142 -0.00343
Ag6 0.00292 -0.00317 -0.00610
Au1 0.00021 0.00008 -0.00037
Au2 -0.00025 -0.00001 -0.00272
Au3 -0.00201 0.00094 -0.00259
Tl1 -0.00414 0.00462 -0.01013
Tl2 -0.00261 -0.00353 -0.00188

Zn5 moved by 0.01500 0.00000 0.00003
F1 -0.00668 0.00277 -0.00038
F2 0.00049 -0.00105 0.00266
F3 -0.00165 0.00023 0.00091
F4 0.00259 -0.00215 0.00148
F5 -0.00197 -0.00212 -0.00044
F6 0.00019 -0.00061 0.00020
F7 -0.00261 0.00081 0.00008
F8 0.00237 -0.00301 -0.00414
F9 -0.00616 0.00121 -0.00004
F10 0.00084 -0.00041 -0.00160
F11 0.00004 0.00011 0.00092
F12 0.01325 -0.00915 -0.00122
F13 -0.00587 0.00140 0.00157
F14 -0.00031 0.00037 0.00177
F15 -0.00121 0.00049 0.00175
F16 0.00958 -0.00291 0.00443
F17 0.04059 0.01456 -0.00603
F18 -0.00016 -0.00011 0.00006
F19 -0.00216 0.00112 0.00101
F20 0.00909 -0.00045 0.00215
F21 -0.00666 0.00279 -0.00262
F22 0.00022 -0.00048 -0.00151
F23 0.00006 0.00029 0.00044
F24 0.04070 0.01322 -0.00173
F25 -0.00038 0.00219 -0.00007
F26 0.00027 0.00022 0.00346
F27 -0.00254 -0.00001 0.00100
F28 0.00289 -0.00285 -0.00353
F29 0.01308 -0.00894 -0.00200
F30 -0.00091 0.00072 0.00026
F31 -0.00131 0.00057 0.00034
F32 0.00293 -0.00342 0.00234
F33 0.00040 0.00235 -0.00273
F34 0.00052 -0.00038 -0.00106
F35 -0.00004 -0.00029 0.00095
F36 -0.00159 -0.00197 -0.00023
K1 0.00175 0.00021 0.00372
Zn1 -0.01013 0.02342 0.00270
Zn2 0.00036 0.00027 -0.00084
Zn3 0.00675 -0.00754 0.00021
Zn4 -0.00066 -0.00008 0.00052
Zn5 -0.13265 -0.02682 0.00150
Zn6 0.00044 -0.00037 -0.00224
Zn7 0.04236 -0.01028 0.00045
Zn8 0.00019 0.00167 0.00189
Zn9 -0.01045 0.02250 0.00273
Zn10 0.00076 0.00011 -0.00217
Zn11 0.00709 -0.00817 0.00066
Zn12 -0.00004 -0.00095 0.00154
Ag1 0.00017 -0.00096 -0.00048
Ag2 -0.00244 0.00158 -0.00660
Ag3 0.00345 0.00000 0.00281
Ag4 -0.00011 -0.00006 0.00233
Ag5 -0.00075 -0.00137 0.00032
Ag6 -0.00028 0.00061 0.00044
Au1 0.00087 0.00029 -0.00109
Au2 -0.00296 0.00123 -0.00277
Au3 -0.00129 0.00013 0.00066
Tl1 0.00254 0.00298 -0.00092
Tl2 -0.00283 -0.00356 -0.00387

Zn5 moved by -0.01500 0.00000 -0.00003
F1 0.00637 -0.00330 0.00244
F2 0.00026 -0.00082 0.00227
F3 -0.00139 -0.00027 0.00057
F4 -0.00005 0.00088 -0.00289
F5 0.00212 0.00182 -0.00036
F6 0.00009 -0.00075 -0.00013
F7 -0.00173 0.00051 0.00025
F8 0.00081 0.00274 0.00225
F9 0.00626 -0.00242 -0.00195
F10 0.00004 -0.00017 -0.00109
F11 0.00022 -0.00002 0.00025
F12 -0.01188 0.00828 0.00043
F13 0.00585 -0.00011 0.00050
F14 -0.00084 0.00068 0.00220
F15 0.00017 0.00024 0.00184
F16 -0.00696 0.00109 -0.00400
F17 -0.03723 -0.01117 0.00499
F18 -0.00002 -0.00001 0.00003
F19 -0.00118 0.00084 -0.00056
F20 -0.00505 0.00017 -0.00401
F21 0.00689 -0.00187 0.00006
F22 0.00016 -0.00007 -0.00090
F23 0.00029 0.00021 0.00024
F24 -0.04617 -0.01591 0.00197
F25 0.00009 -0.00203 0.00017
F26 -0.00050 0.00042 0.00370
F27 -0.00126 -0.00043 0.00163
F28 -0.00034 0.00255 0.00326
F29 -0.01276 0.00916 0.00193
F30 -0.00090 0.00076 -0.00003
F31 -0.00093 0.00019 -0.00001
F32 -0.00123 0.00165 -0.00396
F33 0.00130 -0.00196 -0.00238
F34 0.00009 -0.00034 -0.00108
F35 0.00020 -0.00038 0.00093
F36 0.00221 0.00243 -0.00055
K1 -0.00194 -0.00040 -0.00355
Zn1 0.00925 -0.02251 -0.00101
Zn2 -0.00007 0.00062 0.00010
Zn3 -0.00655 0.00789 0.00069
Zn4 -0.00037 -0.00041 0.00031
Zn5 0.13374 0.02725 0.00064
Zn6 -0.00008 -0.00024 -0.00205
Zn7 -0.04305 0.01013 -0.00219
Zn8 0.00069 0.00122 0.00173
Zn9 0.01066 -0.02423 -0.00028
Zn10 0.00012 0.00031 -0.00237
Zn11 -0.00770 0.00718 0.00134
Zn12 0.00072 -0.00088 0.00172
Ag1 -0.00044 -0.00127 -0.00065
Ag2 -0.00301 0.00175 0.00036
Ag3 -0.00014 -0.00074 -0.00533
Ag4 0.00081 0.00222 -0.00048
Ag5 0.00085 0.00105 -0.00238
Ag6 -0.00144 -0.00050 0.00030
Au1 -0.00098 -0.00010 0.00133
Au2 0.00352 -0.00132 0.00214
Au3 0.00157 -0.00051 -0.00041
Tl1 0.00104 0.00226 -0.00025
Tl2 -0.00018 -0.00141 0.00228

Zn5 moved by -0.00599 0.01375 0.00005
F1 0.00495 0.00137 0.00351
F2 0.00015 -0.00112 0.00309
F3 -0.00119 -0.00122 0.00115
F4 -0.00161 -0.00200 0.00420
F5 -0.00050 -0.00616 -0.00045
F6 0.00016 -0.00090 -0.00018
F7 -0.00169 0.00065 0.00045
F8 -0.00169 -0.00153 -0.00538
F9 0.00436 0.00123 -0.00324
F10 0.00019 0.00015 -0.00083
F11 0.00032 -0.00028 -0.00044
F12 -0.01524 0.04530 0.00269
F13 0.00362 0.00233 -0.00140
F14 -0.00092 0.00013 0.00142
F15 0.00034 0.00078 0.00117
F16 -0.00486 0.00611 -0.00588
F17 -0.00255 0.01073 -0.00058
F18 -0.00009 -0.00008 -0.00005
F19 -0.00145 0.00096 -0.00068
F20 -0.00112 0.00658 -0.00766
F21 0.00498 0.00198 0.00157
F22 0.00001 -0.00023 -0.00169
F23 0.00022 0.00046 0.00045
F24 -0.00229 0.01013 0.00016
F25 0.00111 -0.00812 0.00024
F26 -0.00039 0.00126 0.00386
F27 -0.00130 -0.00023 0.00185
F28 -0.00022 -0.00174 -0.00410
F29 -0.01479 0.04129 0.00747
F30 -0.00086 0.00096 0.00016
F31 -0.00079 -0.00003 -0.00004
F32 -0.00194 -0.00303 0.00433
F33 0.00236 -0.00847 -0.00236
F34 0.00021 -0.00054 -0.00056
F35 0.00015 -0.00034 0.00106
F36 -0.00046 -0.00547 -0.00051
K1 -0.00053 -0.00184 -0.00019
Zn1 0.02436 0.01853 -0.00046
Zn2 -0.00006 0.00099 0.00000
Zn3 -0.01838 0.01532 -0.00077
Zn4 -0.00041 -0.00006 0.00046
Zn5 0.02879 -0.15156 0.00297
Zn6 -0.00021 -0.00028 -0.00139
Zn7 -0.00743 -0.01000 0.00012
Zn8 0.00089 0.00139 0.00220
Zn9 0.02502 0.01849 -0.00049
Zn10 0.00021 0.00001 -0.00295
Zn11 -0.01997 0.01509 0.00005
Zn12 0.00057 -0.00140 0.00100
Ag1 0.00001 0.00043 -0.00018
Ag2 -0.00172 0.00019 -0.00423
Ag3 0.00101 -0.00291 -0.00163
Ag4 -0.00054 0.00257 -0.00262
Ag5 -0.00102 0.00106 -0.00558
Ag6 -0.00061 0.00194 0.00055
Au1 0.00124 -0.00048 -0.00147
Au2 0.00368 -0.00274 0.00126
Au3 -0.00082 0.00094 0.00252
Tl1 0.00200 0.00475 -0.00100
Tl2 -0.00321 -0.00135 0.00904

Zn5 moved by 0.00599 -0.01375 -0.00005
F1 -0.00519 -0.00173 -0.00148
F2 0.00061 -0.00075 0.00183
F3 -0.00185 0.00117 0.00032
F4 0.00408 0.00074 -0.00558
F5 0.00068 0.00595 -0.00035
F6 0.00013 -0.00046 0.00025
F7 -0.00265 0.00068 -0.00012
F8 0.00481 0.00131 0.00347
F9 -0.00418 -0.00229 0.00130
F10 0.00069 -0.00073 -0.00185
F11 -0.00005 0.00037 0.00160
F12 0.01479 -0.04062 -0.00282
F13 -0.00371 -0.00119 0.00343
F14 -0.00024 0.00093 0.00255
F15 -0.00136 -0.00003 0.00243
F16 0.00744 -0.00805 0.00624
F17 0.00108 -0.00972 0.00015
F18 -0.00009 -0.00005 0.00014
F19 -0.00189 0.00099 0.00113
F20 0.00520 -0.00673 0.00590
F21 -0.00483 -0.00122 -0.00409
F22 0.00038 -0.00033 -0.00072
F23 0.00012 0.00005 0.00023
F24 0.00195 -0.01025 -0.00023
F25 -0.00140 0.00827 -0.00008
F26 0.00015 -0.00061 0.00330
F27 -0.00250 -0.00022 0.00079
F28 0.00281 0.00140 0.00383
F29 0.01707 -0.04671 -0.00851
F30 -0.00095 0.00052 0.00006
F31 -0.00145 0.00079 0.00038
F32 0.00372 0.00124 -0.00597
F33 -0.00067 0.00887 -0.00281
F34 0.00039 -0.00018 -0.00159
F35 0.00001 -0.00033 0.00081
F36 0.00105 0.00585 -0.00027
K1 0.00034 0.00166 0.00043
Zn1 -0.02466 -0.01772 0.00212
Zn2 0.00035 -0.00010 -0.00072
Zn3 0.01824 -0.01497 0.00164
Zn4 -0.00062 -0.00043 0.00038
Zn5 -0.02809 0.15189 -0.00091
Zn6 0.00057 -0.00033 -0.00291
Zn7 0.00675 0.00985 -0.00186
Zn8 0.00000 0.00150 0.00142
Zn9 -0.02542 -0.02015 0.00297
Zn10 0.00067 0.00041 -0.00159
Zn11 0.01972 -0.01609 0.00197
Zn12 0.00010 -0.00043 0.00226
Ag1 -0.00028 -0.00264 -0.00096
Ag2 -0.00374 0.00316 -0.00207
Ag3 0.00229 0.00216 -0.00095
Ag4 0.00121 -0.00042 0.00443
Ag5 0.00114 -0.00137 0.00357
Ag6 -0.00112 -0.00185 0.00019
Au1 -0.00132 0.00066 0.00171
Au2 -0.00310 0.00268 -0.00188
Au3 0.00109 -0.00133 -0.00228
Tl1 0.00159 0.00051 -0.00017
Tl2 0.00015 -0.00363 -0.01050

Zn5 moved by -0.00059 -0.00371 0.01452
F1 -0.00295 0.00022 0.00530
F2 0.00081 0.00017 -0.00194
F3 -0.00099 -0.00107 -0.00283
F4 0.00196 0.00242 0.00042
F5 0.00043 0.00175 0.00243
F6 0.00019 -0.00121 -0.00274
F7 -0.00135 0.00052 -0.00367
F8 0.00146 -0.00242 0.00374
F9 0.00110 -0.00191 0.00392
F10 -0.00022 -0.00028 -0.00737
F11 0.00047 -0.00037 -0.00251
F12 0.00131 -0.00673 0.00677
F13 0.00118 -0.00076 0.00586
F14 -0.00089 -0.00015 -0.00131
F15 0.00039 -0.00009 -0.00115
F16 0.01704 -0.01177 0.04160
F17 -0.00952 -0.00563 0.00877
F18 -0.00023 -0.00004 -0.00254
F19 -0.00055 0.00010 -0.00353
F20 0.00683 -0.01012 0.07940
F21 -0.00245 0.00089 0.00338
F22 0.00027 -0.00078 -0.00440
F23 0.00038 0.00041 -0.00286
F24 -0.00871 -0.00569 0.00786
F25 -0.00059 0.00193 0.00367
F26 0.00000 -0.00032 -0.00283
F27 -0.00353 0.00061 -0.00283
F28 -0.00020 -0.00064 0.00386
F29 0.00102 -0.00527 0.00655
F30 -0.00073 0.00128 -0.00306
F31 0.00018 -0.00024 -0.00322
F32 0.00327 0.00427 0.00087
F33 0.00065 0.00152 0.00149
F34 0.00090 0.00019 -0.00542
F35 0.00004 -0.00020 -0.00171
F36 0.00088 0.00197 0.00255
K1 0.00357 0.00159 0.00266
Zn1 -0.00394 -0.00874 -0.01199
Zn2 -0.00018 0.00068 0.00767
Zn3 0.00252 -0.00280 -0.00769
Zn4 -0.00007 0.00042 0.00715
Zn5 0.01307 0.04778 -0.16937
Zn6 -0.00004 0.00023 0.00456
Zn7 -0.00616 0.00559 -0.01172
Zn8 0.00073 0.00218 0.00857
Zn9 -0.00330 -0.00948 -0.01206
Zn10 0.00037 -0.00041 0.00536
Zn11 0.00180 -0.00271 -0.00721
Zn12 -0.00009 -0.00257 0.00986
Ag1 -0.00016 -0.00134 -0.00012
Ag2 -0.00905 0.00038 0.00407
Ag3 0.00889 0.00284 0.00260
Ag4 0.00331 -0.00483 0.00526
Ag5 0.00403 -0.00769 0.00550
Ag6 -0.00086 -0.00060 0.00089
Au1 -0.00138 0.00002 0.00182
Au2 -0.01542 0.00822 0.01589
Au3 -0.00012 0.00017 0.00047
Tl1 0.00137 0.00160 -0.00016
Tl2 -0.00672 0.00688 0.00544

Zn5 moved by 0.00059 0.00371 -0.01452
F1 0.00266 -0.00063 -0.00339
F2 -0.00005 -0.00203 0.00687
F3 -0.00204 0.00101 0.00432
F4 0.00055 -0.00373 -0.00192
F5 -0.00027 -0.00201 -0.00324
F6 0.00010 -0.00014 0.00282
F7 -0.00299 0.00080 0.00400
F8 0.00171 0.00216 -0.00552
F9 -0.00101 0.00081 -0.00579
F10 0.00110 -0.00030 0.00472
F11 -0.00021 0.00047 0.00367
F12 -0.00010 0.00552 -0.00748
F13 -0.00122 0.00195 -0.00393
F14 -0.00026 0.00121 0.00530
F15 -0.00142 0.00082 0.00476
F16 -0.01564 0.01068 -0.04720
F17 0.00841 0.00672 -0.00906
F18 0.00004 -0.00008 0.00263
F19 -0.00276 0.00185 0.00397
F20 -0.00203 0.00919 -0.07190
F21 0.00265 -0.00008 -0.00579
F22 0.00012 0.00023 0.00199
F23 -0.00003 0.00009 0.00353
F24 0.00809 0.00551 -0.00809
F25 0.00030 -0.00178 -0.00361
F26 -0.00023 0.00096 0.00997
F27 -0.00029 -0.00104 0.00546
F28 0.00280 0.00030 -0.00424
F29 -0.00056 0.00599 -0.00667
F30 -0.00108 0.00020 0.00329
F31 -0.00243 0.00101 0.00355
F32 -0.00151 -0.00599 -0.00239
F33 0.00105 -0.00111 -0.00656
F34 -0.00030 -0.00092 0.00327
F35 0.00012 -0.00047 0.00360
F36 -0.00027 -0.00155 -0.00332
K1 -0.00383 -0.00179 -0.00244
Zn1 0.00318 0.00931 0.01375
Zn2 0.00048 0.00020 -0.00842
Zn3 -0.00233 0.00299 0.00862
Zn4 -0.00097 -0.00093 -0.00634
Zn5 -0.01206 -0.04776 0.16806
Zn6 0.00040 -0.00084 -0.00887
Zn7 0.00548 -0.00574 0.00998
Zn8 0.00017 0.00072 -0.00495
Zn9 0.00337 0.00809 0.01443
Zn10 0.00050 0.00083 -0.00991
Zn11 -0.00240 0.00190 0.00921
Zn12 0.00077 0.00075 -0.00661
Ag1 -0.00011 -0.00087 -0.00097
Ag2 0.00349 0.00294 -0.01028
Ag3 -0.00547 -0.00354 -0.00514
Ag4 -0.00269 0.00709 -0.00345
Ag5 -0.00385 0.00726 -0.00747
Ag6 -0.00087 0.00069 -0.00019
Au1 0.00127 0.00017 -0.00156
Au2 0.01628 -0.00846 -0.01689
Au3 0.00037 -0.00054 -0.00018
Tl1 0.00221 0.00364 -0.00107
Tl2 0.00362 -0.01172 -0.00698

Zn6 moved by 0.01500 0.00000 0.00003
F1 0.00013 -0.00018 0.00110
F2 -0.00010 0.00153 0.00224
F3 0.00074 -0.00236 0.00317
F4 0.00075 -0.00048 -0.00072
F5 0.00012 -0.00014 -0.00027
F6 0.01279 -0.00971 -0.00178
F7 -0.00073 -0.00074 0.00250
F8 0.00071 -0.00008 -0.00147
F9 0.00080 -0.00037 -0.00111
F10 0.00012 0.00201 -0.00137
F11 0.04139 0.01416 -0.00205
F12 0.00033 -0.00047 0.00038
F13 -0.00001 0.00039 0.00067
F14 -0.00752 0.00299 0.00063
F15 0.00664 0.00001 0.00892
F16 0.00101 -0.00066 0.00036
F17 -0.00076 0.00052 -0.00023
F18 0.03868 0.01267 -0.00663
F19 0.00011 -0.00146 -0.00298
F20 0.00114 0.00045 -0.00053
F21 0.00019 0.00016 -0.00161
F22 -0.00546 0.00052 -0.00040
F23 0.01289 -0.00964 -0.00028
F24 -0.00030 -0.00003 0.00006
F25 0.00028 -0.00005 -0.00029
F26 -0.00615 0.00168 0.00411
F27 -0.00037 -0.00299 -0.00182
F28 0.00072 -0.00005 0.00067
F29 0.00032 0.00033 0.00017
F30 -0.00314 -0.00157 0.00012
F31 0.00734 -0.00142 0.00616
F32 0.00081 -0.00060 -0.00059
F33 0.00104 -0.00016 -0.00232
F34 -0.00592 0.00184 -0.00263
F35 -0.00179 -0.00248 0.00099
F36 0.00016 0.00020 -0.00043
K1 0.00018 0.00003 0.00013
Zn1 0.00022 0.00039 0.00091
Zn2 -0.01027 0.02275 0.00183
Zn3 -0.00062 0.00011 0.00022
Zn4 0.00687 -0.00821 0.00002
Zn5 0.00068 -0.00020 0.00048
Zn6 -0.13132 -0.02551 -0.00295
Zn7 -0.00054 0.00005 -0.00069
Zn8 0.04210 -0.00820 0.00370
Zn9 0.00013 -0.00094 0.00080
Zn10 -0.01017 0.02340 -0.00035
Zn11 -0.00031 -0.00014 0.00116
Zn12 0.00751 -0.00830 0.00170
Ag1 0.00166 -0.00082 0.00239
Ag2 -0.00398 0.00110 -0.00564
Ag3 0.00345 0.00003 0.00243
Ag4 -0.00008 -0.00018 0.00246
Ag5 0.00064 0.00025 -0.00093
Ag6 -0.00171 -0.00155 0.00204
Au1 0.00094 0.00039 -0.00145
Au2 -0.00100 0.00035 0.00016
Au3 -0.00364 0.00091 -0.00196
Tl1 0.00213 0.00298 -0.00060
Tl2 0.00020 -0.00251 -0.00861

Zn6 moved by -0.01500 0.00000 -0.00003
F1 -0.00046 -0.00025 0.00089
F2 0.00086 -0.00339 0.00268
F3 -0.00374 0.00230 -0.00167
F4 0.00176 -0.00078 -0.00072
F5 0.00004 -0.00011 -0.00053
F6 -0.01231 0.00860 0.00186
F7 -0.00364 0.00207 -0.00220
F8 0.00244 -0.00017 -0.00040
F9 -0.00070 -0.00074 -0.00085
F10 0.00076 -0.00259 -0.00129
F11 -0.03672 -0.01182 0.00274
F12 0.00085 -0.00057 -0.00117
F13 -0.00002 0.00082 0.00134
F14 0.00639 -0.00203 0.00341
F15 -0.00748 0.00073 -0.00486
F16 0.00143 -0.00111 -0.00004
F17 -0.00043 0.00059 -0.00025
F18 -0.04347 -0.01517 0.00747
F19 -0.00342 0.00340 0.00339
F20 0.00302 -0.00076 -0.00084
F21 0.00004 0.00067 -0.00088
F22 0.00584 -0.00114 -0.00206
F23 -0.01270 0.00983 0.00093
F24 -0.00036 -0.00022 -0.00011
F25 -0.00058 0.00022 0.00042
F26 0.00593 -0.00096 0.00309
F27 -0.00348 0.00255 0.00449
F28 0.00185 -0.00027 -0.00098
F29 0.00020 0.00013 -0.00023
F30 0.00134 0.00310 0.00011
F31 -0.00978 0.00220 -0.00585
F32 0.00093 -0.00116 -0.00099
F33 0.00066 0.00056 -0.00280
F34 0.00651 -0.00247 0.00041
F35 0.00194 0.00177 0.00089
F36 0.00045 0.00021 -0.00035
K1 -0.00039 -0.00020 0.00010
Zn1 -0.00089 0.00036 0.00077
Zn2 0.01034 -0.02173 -0.00255
Zn3 0.00071 0.00013 0.00066
Zn4 -0.00778 0.00782 0.00082
Zn5 0.00017 0.00042 0.00104
Zn6 0.13182 0.02508 -0.00196
Zn7 -0.00014 -0.00019 -0.00104
Zn8 -0.04122 0.01110 -0.00007
Zn9 -0.00015 -0.00065 0.00165
Zn10 0.01126 -0.02311 -0.00421
Zn11 -0.00018 -0.00074 0.00085
Zn12 -0.00694 0.00636 0.00155
Ag1 -0.00196 -0.00140 -0.00347
Ag2 -0.00156 0.00227 -0.00058
Ag3 -0.00004 -0.00075 -0.00499
Ag4 0.00071 0.00239 -0.00063
Ag5 -0.00050 -0.00062 -0.00110
Ag6 0.00001 0.00161 -0.00128
Au1 -0.00104 -0.00021 0.00171
Au2 0.00169 -0.00049 -0.00089
Au3 0.00404 -0.00134 0.00211
Tl1 0.00146 0.00228 -0.00060
Tl2 -0.00333 -0.00242 0.00703

Zn6 moved by -0.00599 0.01375 0.00005
F1 -0.00023 -0.00046 0.00153
F2 0.00213 -0.00997 0.00296
F3 -0.00422 -0.00283 0.00622
F4 0.00173 -0.00069 -0.00051
F5 0.00014 0.00005 -0.00038
F6 -0.01651 0.04644 0.00801
F7 -0.00542 -0.00034 0.00513
F8 0.00222 -0.00024 -0.00050
F9 -0.00001 -0.00013 -0.00071
F10 0.00174 -0.00891 -0.00119
F11 -0.00243 0.01005 0.00090
F12 0.00065 -0.00048 -0.00035
F13 -0.00019 0.00068 0.00049
F14 0.00477 0.00216 0.00501
F15 -0.00370 0.00704 0.00116
F16 0.00151 -0.00136 -0.00006
F17 -0.00060 0.00049 -0.00035
F18 -0.00129 0.01015 -0.00046
F19 -0.00306 -0.00007 -0.00414
F20 0.00206 0.00036 -0.00130
F21 0.00005 0.00021 -0.00177
F22 0.00398 0.00193 -0.00357
F23 -0.01482 0.03903 0.00184
F24 -0.00028 -0.00030 -0.00026
F25 -0.00048 0.00050 0.00052
F26 0.00417 0.00227 0.00150
F27 -0.00556 -0.00182 -0.00364
F28 0.00155 -0.00015 -0.00102
F29 0.00025 0.00012 -0.00028
F30 -0.00163 -0.00496 0.00020
F31 -0.00632 0.00599 -0.00396
F32 0.00127 -0.00180 -0.00084
F33 0.00046 0.00015 -0.00220
F34 0.00477 0.00167 0.00189
F35 -0.00068 -0.00587 0.00098
F36 0.00040 0.00025 -0.00045
K1 -0.00014 0.00111 0.00049
Zn1 -0.00059 0.00029 0.00034
Zn2 0.02528 0.01959 -0.00169
Zn3 0.00032 -0.00022 -0.00003
Zn4 -0.02052 0.01572 -0.00063
Zn5 0.00026 0.00023 0.00141
Zn6 0.02954 -0.15012 -0.00739
Zn7 -0.00016 0.00001 -0.00059
Zn8 -0.00656 -0.00850 0.00280
Zn9 -0.00018 -0.00057 0.00172
Zn10 0.02480 0.01943 -0.00400
Zn11 -0.00011 -0.00048 0.00121
Zn12 -0.01746 0.01364 -0.00024
Ag1 -0.00074 -0.00317 -0.00097
Ag2 -0.00435 0.00311 0.00546
Ag3 0.00169 -0.00237 -0.00105
Ag4 -0.00057 0.00218 -0.00271
Ag5 0.00032 0.00177 -0.00083
Ag6 -0.00178 0.00111 -0.00431
Au1 0.00146 -0.00059 -0.00154
Au2 -0.00074 0.00118 0.00201
Au3 0.00298 -0.00227 0.00182
Tl1 0.00188 0.00493 -0.00051
Tl2 -0.00100 -0.00516 -0.00115

Zn6 moved by 0.00599 -0.01375 -0.00005
F1 -0.00009 0.00004 0.00046
F2 -0.00136 0.00811 0.00200
F3 0.00115 0.00278 -0.00468
F4 0.00078 -0.00058 -0.00092
F5 0.00002 -0.00030 -0.00042
F6 0.01501 -0.04185 -0.00704
F7 0.00113 0.00165 -0.00487
F8 0.00094 0.00001 -0.00137
F9 0.00011 -0.00098 -0.00125
F10 -0.00087 0.00833 -0.00152
F11 0.00242 -0.01008 0.00030
F12 0.00053 -0.00056 -0.00046
F13 0.00016 0.00053 0.00152
F14 -0.00583 -0.00103 -0.00100
F15 0.00276 -0.00637 0.00302
F16 0.00093 -0.00041 0.00037
F17 -0.00059 0.00061 -0.00014
F18 0.00140 -0.01015 0.00048
F19 -0.00030 0.00204 0.00454
F20 0.00210 -0.00069 -0.00006
F21 0.00019 0.00061 -0.00072
F22 -0.00352 -0.00242 0.00115
F23 0.01700 -0.04412 -0.00173
F24 -0.00038 0.00005 0.00022
F25 0.00019 -0.00034 -0.00039
F26 -0.00448 -0.00168 0.00565
F27 0.00179 0.00135 0.00633
F28 0.00103 -0.00017 0.00071
F29 0.00027 0.00034 0.00022
F30 -0.00020 0.00640 0.00002
F31 0.00395 -0.00510 0.00417
F32 0.00047 0.00003 -0.00073
F33 0.00124 0.00026 -0.00292
F34 -0.00425 -0.00247 -0.00408
F35 0.00087 0.00524 0.00090
F36 0.00021 0.00017 -0.00032
K1 -0.00008 -0.00130 -0.00025
Zn1 -0.00009 0.00046 0.00134
Zn2 -0.02461 -0.01863 0.00094
Zn3 -0.00023 0.00045 0.00092
Zn4 0.01925 -0.01610 0.00146
Zn5 0.00059 -0.00001 0.00012
Zn6 -0.02925 0.14912 0.00244
Zn7 -0.00052 -0.00015 -0.00114
Zn8 0.00746 0.01140 0.00082
Zn9 0.00016 -0.00102 0.00072
Zn10 -0.02433 -0.01909 -0.00051
Zn11 -0.00038 -0.00041 0.00080
Zn12 0.01837 -0.01557 0.00352
Ag1 0.00044 0.00095 -0.00016
Ag2 -0.00116 0.00026 -0.01181
Ag3 0.00172 0.00167 -0.00146
Ag4 0.00122 0.00006 0.00458
Ag5 -0.00018 -0.00212 -0.00121
Ag6 0.00006 -0.00106 0.00500
Au1 -0.00158 0.00080 0.00180
Au2 0.00144 -0.00132 -0.00272
Au3 -0.00260 0.00182 -0.00167
Tl1 0.00171 0.00030 -0.00070
Tl2 -0.00214 0.00023 -0.00030

Zn6 moved by -0.00059 -0.00371 0.01452
F1 0.00028 0.00055 -0.00322
F2 0.00019 0.00053 0.00600
F3 0.00051 0.00389 0.00201
F4 0.00187 -0.00054 -0.00467
F5 0.00032 0.00057 -0.00349
F6 0.00089 -0.00603 0.00626
F7 -0.00121 0.00363 0.00125
F8 0.00137 0.00148 -0.00576
F9 0.00044 -0.00059 -0.00732
F10 0.00022 0.00170 0.00208
F11 -0.00857 -0.00590 0.00860
F12 0.00067 -0.00037 -0.00416
F13 -0.00008 -0.00041 -0.00241
F14 -0.00275 0.00129 0.00667
F15 0.00909 -0.00097 0.07789
F16 0.00247 -0.00150 -0.00321
F17 -0.00073 0.00047 -0.00297
F18 -0.01083 -0.00693 0.00930
F19 -0.00293 -0.00042 0.00447
F20 0.00285 -0.00146 -0.00377
F21 0.00000 -0.00047 -0.00481
F22 0.00105 -0.00201 0.00394
F23 0.00093 -0.00589 0.00851
F24 -0.00010 -0.00068 -0.00244
F25 -0.00028 0.00027 -0.00612
F26 0.00094 -0.00103 0.00865
F27 -0.00295 -0.00360 0.00644
F28 0.00226 -0.00079 -0.00367
F29 0.00028 -0.00044 -0.00280
F30 -0.00043 0.00269 0.00294
F31 0.01516 -0.00705 0.04658
F32 0.00102 -0.00062 -0.00360
F33 0.00121 0.00119 -0.00677
F34 -0.00231 0.00033 0.00350
F35 0.00056 0.00134 0.00373
F36 0.00027 0.00047 -0.00319
K1 -0.00009 -0.00008 0.00042
Zn1 -0.00036 -0.00052 0.00902
Zn2 -0.00296 -0.00797 -0.01333
Zn3 -0.00040 -0.00181 0.00857
Zn4 0.00184 -0.00277 -0.00755
Zn5 0.00033 0.00085 0.00754
Zn6 0.01134 0.03941 -0.17391
Zn7 -0.00023 0.00090 0.00597
Zn8 -0.00590 0.00770 -0.00967
Zn9 -0.00033 -0.00053 0.00864
Zn10 -0.00267 -0.00938 -0.01607
Zn11 0.00021 0.00040 0.00791
Zn12 0.00244 -0.00382 -0.00630
Ag1 0.00496 0.00049 0.00285
Ag2 -0.00726 0.00873 -0.00111
Ag3 0.00845 0.00276 0.00392
Ag4 0.00345 -0.00432 0.00558
Ag5 0.00043 -0.00052 -0.00049
Ag6 0.00194 -0.00740 0.00596
Au1 -0.00142 0.00010 0.00197
Au2 -0.00016 0.00040 0.00019
Au3 -0.01487 0.00650 0.01614
Tl1 0.00166 0.00194 0.00032
Tl2 -0.01206 -0.00380 0.00901

Zn6 moved by 0.00059 0.00371 -0.01452
F1 -0.00060 -0.00096 0.00522
F2 0.00057 -0.00240 -0.00113
F3 -0.00357 -0.00398 -0.00060
F4 0.00065 -0.00073 0.00323
F5 -0.00016 -0.00083 0.00269
F6 -0.00054 0.00441 -0.00610
F7 -0.00311 -0.00227 -0.00086
F8 0.00179 -0.00174 0.00390
F9 -0.00034 -0.00052 0.00538
F10 0.00066 -0.00227 -0.00469
F11 0.00892 0.00597 -0.00721
F12 0.00050 -0.00066 0.00337
F13 0.00005 0.00160 0.00443
F14 0.00162 -0.00023 -0.00277
F15 -0.01124 0.00125 -0.08311
F16 -0.00002 -0.00028 0.00353
F17 -0.00046 0.00064 0.00248
F18 0.01046 0.00678 -0.00944
F19 -0.00043 0.00237 -0.00394
F20 0.00130 0.00116 0.00239
F21 0.00023 0.00130 0.00231
F22 -0.00066 0.00147 -0.00627
F23 -0.00062 0.00655 -0.00796
F24 -0.00056 0.00043 0.00239
F25 -0.00002 -0.00011 0.00622
F26 -0.00116 0.00165 -0.00157
F27 -0.00086 0.00318 -0.00389
F28 0.00029 0.00047 0.00337
F29 0.00024 0.00089 0.00273
F30 -0.00138 -0.00120 -0.00271
F31 -0.01615 0.00756 -0.04050
F32 0.00071 -0.00116 0.00201
F33 0.00048 -0.00080 0.00164
F34 0.00288 -0.00106 -0.00555
F35 -0.00040 -0.00201 -0.00186
F36 0.00034 -0.00006 0.00240
K1 -0.00012 -0.00011 -0.00022
Zn1 -0.00032 0.00127 -0.00734
Zn2 0.00316 0.00865 0.01264
Zn3 0.00049 0.00205 -0.00767
Zn4 -0.00277 0.00221 0.00840
Zn5 0.00052 -0.00064 -0.00601
Zn6 -0.01099 -0.03920 0.17258
Zn7 -0.00045 -0.00105 -0.00770
Zn8 0.00680 -0.00480 0.01328
Zn9 0.00031 -0.00105 -0.00616
Zn10 0.00362 0.00999 0.01145
Zn11 -0.00070 -0.00128 -0.00587
Zn12 -0.00185 0.00204 0.00952
Ag1 -0.00517 -0.00269 -0.00396
Ag2 0.00179 -0.00546 -0.00511
Ag3 -0.00514 -0.00352 -0.00649
Ag4 -0.00275 0.00645 -0.00372
Ag5 -0.00029 0.00017 -0.00151
Ag6 -0.00370 0.00759 -0.00528
Au1 0.00132 0.00009 -0.00173
Au2 0.00086 -0.00055 -0.00095
Au3 0.01498 -0.00680 -0.01561
Tl1 0.00192 0.00332 -0.00147
Tl2 0.00911 -0.00111 -0.01059

Zn7 moved by 0.01500 0.00000 0.00003
F1 0.01322 0.00865 -0.01123
F2 0.00040 -0.00073 0.00225
F3 -0.00165 -0.00046 0.00048
F4 0.00054 0.00076 -0.00375
F5 0.00401 0.00144 -0.00037
F6 0.00007 -0.00081 -0.00015
F7 -0.00151 0.00046 0.00080
F8 0.00157 0.00247 0.00279
F9 0.01043 0.00814 0.00746
F10 -0.00015 -0.00005 -0.00114
F11 0.00016 -0.00006 0.00034
F12 -0.00976 -0.00152 -0.00018
F13 0.00910 0.00635 0.00584
F14 -0.00073 0.00061 0.00232
F15 0.00018 0.00037 0.00146
F16 -0.00448 -0.00124 0.00152
F17 0.03236 -0.01142 0.00521
F18 0.00003 0.00000 0.00014
F19 -0.00117 0.00093 -0.00052
F20 -0.00436 -0.00150 -0.00103
F21 0.01305 0.01016 -0.01195
F22 0.00029 0.00005 -0.00083
F23 0.00032 0.00026 0.00028
F24 0.03734 -0.01489 0.00326
F25 -0.00155 -0.00284 0.00020
F26 -0.00066 0.00030 0.00363
F27 -0.00106 -0.00055 0.00234
F28 0.00043 0.00235 0.00383
F29 -0.00989 -0.00108 0.00021
F30 -0.00093 0.00080 0.00005
F31 -0.00098 0.00001 0.00003
F32 -0.00060 0.00167 -0.00477
F33 -0.00030 -0.00248 -0.00255
F34 0.00014 -0.00042 -0.00106
F35 0.00018 -0.00035 0.00114
F36 0.00382 0.00197 -0.00047
K1 -0.00122 -0.00170 -0.00588
Zn1 0.00680 -0.01811 -0.00077
Zn2 0.00004 0.00058 0.00017
Zn3 0.00264 0.01794 0.00231
Zn4 -0.00048 -0.00043 0.00018
Zn5 0.04315 0.01099 -0.00075
Zn6 -0.00002 -0.00019 -0.00201
Zn7 -0.15374 -0.01707 0.00412
Zn8 0.00068 0.00131 0.00161
Zn9 0.00740 -0.01925 0.00017
Zn10 0.00004 0.00026 -0.00299
Zn11 0.00262 0.01637 0.00282
Zn12 0.00076 -0.00091 0.00168
Ag1 -0.00059 -0.00037 0.00026
Ag2 -0.00305 0.00128 0.00065
Ag3 0.00120 -0.00215 -0.00632
Ag4 0.00242 0.00234 -0.00088
Ag5 0.00211 0.00075 -0.00189
Ag6 -0.00185 0.00008 0.00111
Au1 -0.00178 0.00037 0.00085
Au2 0.00245 -0.00074 0.00104
Au3 0.00137 -0.00052 -0.00068
Tl1 0.00017 0.00327 -0.00124
Tl2 0.00100 -0.00149 0.00083

Zn7 moved by -0.01500 0.00000 -0.00003
F1 -0.01346 -0.00841 0.01259
F2 0.00037 -0.00112 0.00267
F3 -0.00139 0.00040 0.00100
F4 0.00198 -0.00204 0.00234
F5 -0.00391 -0.00167 -0.00043
F6 0.00022 -0.00054 0.00023
F7 -0.00284 0.00087 -0.00048
F8 0.00158 -0.00275 -0.00471
F9 -0.01051 -0.00902 -0.00920
F10 0.00103 -0.00053 -0.00153
F11 0.00010 0.00015 0.00082
F12 0.01096 0.00039 -0.00063
F13 -0.00896 -0.00527 -0.00386
F14 -0.00042 0.00044 0.00166
F15 -0.00120 0.00037 0.00216
F16 0.00689 -0.00055 -0.00111
F17 -0.03810 0.01486 -0.00621
F18 -0.00022 -0.00013 -0.00005
F19 -0.00218 0.00103 0.00096
F20 0.00851 0.00119 -0.00045
F21 -0.01275 -0.00987 0.00996
F22 0.00010 -0.00060 -0.00158
F23 0.00003 0.00024 0.00040
F24 -0.03352 0.01227 -0.00297
F25 0.00125 0.00300 -0.00008
F26 0.00042 0.00034 0.00350
F27 -0.00275 0.00011 0.00030
F28 0.00216 -0.00265 -0.00409
F29 0.01039 0.00163 -0.00027
F30 -0.00089 0.00068 0.00017
F31 -0.00127 0.00075 0.00031
F32 0.00233 -0.00341 0.00314
F33 0.00200 0.00288 -0.00256
F34 0.00046 -0.00031 -0.00109
F35 -0.00002 -0.00032 0.00074
F36 -0.00316 -0.00158 -0.00030
K1 0.00094 0.00153 0.00610
Zn1 -0.00750 0.01907 0.00246
Zn2 0.00025 0.00030 -0.00092
Zn3 -0.00270 -0.01773 -0.00142
Zn4 -0.00056 -0.00006 0.00064
Zn5 -0.04229 -0.01076 0.00228
Zn6 0.00038 -0.00042 -0.00229
Zn7 0.15302 0.01666 -0.00572
Zn8 0.00021 0.00159 0.00202
Zn9 -0.00740 0.01745 0.00228
Zn10 0.00083 0.00016 -0.00155
Zn11 -0.00294 -0.01721 -0.00082
Zn12 -0.00009 -0.00092 0.00158
Ag1 0.00032 -0.00182 -0.00134
Ag2 -0.00249 0.00207 -0.00688
Ag3 0.00222 0.00141 0.00376
Ag4 -0.00179 -0.00014 0.00272
Ag5 -0.00194 -0.00112 -0.00013
Ag6 0.00013 0.00000 -0.00040
Au1 0.00170 -0.00019 -0.00059
Au2 -0.00171 0.00057 -0.00179
Au3 -0.00110 0.00013 0.00093
Tl1 0.00339 0.00201 0.00004
Tl2 -0.00411 -0.00341 -0.00234

Zn7 moved by -0.00599 0.01375 0.00005
F1 0.00389 0.01736 -0.00976
F2 0.00053 -0.00122 0.00304
F3 -0.00198 -0.00111 0.00097
F4 0.00218 -0.00286 0.00191
F5 0.00220 -0.00898 -0.00024
F6 0.00009 -0.00102 -0.00017
F7 -0.00220 0.00104 0.00140
F8 0.00334 -0.00383 -0.00474
F9 0.00393 0.02448 0.01684
F10 0.00048 0.00037 -0.00127
F11 0.00010 -0.00034 -0.00003
F12 0.00155 -0.00021 -0.00130
F13 0.00041 0.02224 0.01680
F14 -0.00047 -0.00033 0.00121
F15 -0.00119 0.00105 0.00011
F16 0.00300 0.00187 0.00017
F17 -0.02805 0.01942 -0.00504
F18 -0.00008 -0.00011 0.00014
F19 -0.00230 0.00146 -0.00084
F20 0.00537 0.00327 -0.00028
F21 0.00421 0.02073 -0.01349
F22 0.00048 -0.00047 -0.00218
F23 0.00006 0.00061 0.00062
F24 -0.02531 0.01856 -0.00234
F25 -0.00277 -0.00649 -0.00010
F26 0.00011 0.00113 0.00368
F27 -0.00187 0.00031 0.00240
F28 0.00459 -0.00338 -0.00446
F29 0.00093 0.00095 -0.00064
F30 -0.00087 0.00113 0.00039
F31 -0.00151 -0.00001 0.00018
F32 0.00220 -0.00397 0.00284
F33 -0.00174 -0.00592 -0.00267
F34 0.00070 -0.00081 -0.00066
F35 0.00003 -0.00017 0.00128
F36 0.00268 -0.00862 0.00027
K1 -0.00130 -0.00393 0.00502
Zn1 -0.01048 0.02033 0.00165
Zn2 0.00042 0.00070 0.00016
Zn3 0.01444 0.02451 -0.00067
Zn4 -0.00084 0.00014 0.00071
Zn5 -0.02598 -0.01823 0.00274
Zn6 0.00037 -0.00023 -0.00122
Zn7 0.04534 -0.16107 -0.00713
Zn8 0.00034 0.00186 0.00241
Zn9 -0.01013 0.01908 0.00162
Zn10 0.00051 -0.00038 -0.00373
Zn11 0.01492 0.02394 -0.00048
Zn12 0.00021 -0.00147 0.00098
Ag1 -0.00033 0.00280 0.00259
Ag2 -0.00291 -0.00019 -0.00648
Ag3 0.00012 -0.00464 0.00258
Ag4 0.00183 0.00233 -0.00141
Ag5 0.00114 0.00011 -0.00324
Ag6 -0.00091 0.00341 0.00254
Au1 -0.00090 0.00080 -0.00281
Au2 0.00189 -0.00123 -0.00001
Au3 -0.00179 0.00080 0.00164
Tl1 0.00108 0.00666 -0.00373
Tl2 0.00027 -0.00226 0.00217

Zn7 moved by 0.00599 -0.01375 -0.00005
F1 -0.00355 -0.01733 0.01103
F2 0.00023 -0.00064 0.00188
F3 -0.00106 0.00106 0.00051
F4 0.00034 0.00160 -0.00332
F5 -0.00207 0.00867 -0.00055
F6 0.00019 -0.00033 0.00025
F7 -0.00215 0.00028 -0.00108
F8 -0.00017 0.00357 0.00282
F9 -0.00301 -0.02456 -0.01737
F10 0.00040 -0.00095 -0.00141
F11 0.00017 0.00043 0.00119
F12 -0.00034 -0.00081 0.00050
F13 -0.00115 -0.02234 -0.01632
F14 -0.00068 0.00139 0.00277
F15 0.00016 -0.00031 0.00350
F16 -0.00055 -0.00366 0.00017
F17 0.02379 -0.01744 0.00423
F18 -0.00011 -0.00002 -0.00005
F19 -0.00105 0.00050 0.00128
F20 -0.00122 -0.00359 -0.00111
F21 -0.00470 -0.02051 0.01195
F22 -0.00009 -0.00008 -0.00023
F23 0.00029 -0.00011 0.00006
F24 0.02776 -0.01975 0.00251
F25 0.00248 0.00666 0.00024
F26 -0.00034 -0.00049 0.00346
F27 -0.00193 -0.00076 0.00024
F28 -0.00203 0.00307 0.00421
F29 -0.00044 -0.00051 0.00057
F30 -0.00094 0.00036 -0.00016
F31 -0.00074 0.00077 0.00015
F32 -0.00048 0.00220 -0.00446
F33 0.00343 0.00632 -0.00247
F34 -0.00010 0.00009 -0.00149
F35 0.00013 -0.00050 0.00059
F36 -0.00204 0.00910 -0.00106
K1 0.00105 0.00379 -0.00478
Zn1 0.00965 -0.01950 0.00002
Zn2 -0.00013 0.00018 -0.00090
Zn3 -0.01415 -0.02421 0.00153
Zn4 -0.00019 -0.00064 0.00012
Zn5 0.02684 0.01846 -0.00121
Zn6 0.00000 -0.00038 -0.00308
Zn7 -0.04607 0.16142 0.00541
Zn8 0.00055 0.00104 0.00121
Zn9 0.01027 -0.02075 0.00084
Zn10 0.00036 0.00080 -0.00082
Zn11 -0.01562 -0.02491 0.00250
Zn12 0.00046 -0.00036 0.00228
Ag1 0.00005 -0.00500 -0.00371
Ag2 -0.00260 0.00354 0.00022
Ag3 0.00327 0.00387 -0.00515
Ag4 -0.00119 -0.00015 0.00327
Ag5 -0.00098 -0.00047 0.00121
Ag6 -0.00081 -0.00332 -0.00180
Au1 0.00082 -0.00062 0.00305
Au2 -0.00118 0.00109 -0.00071
Au3 0.00208 -0.00119 -0.00141
Tl1 0.00248 -0.00139 0.00257
Tl2 -0.00336 -0.00267 -0.00370

Zn7 moved by -0.00059 -0.00371 0.01452
F1 -0.01061 -0.01377 0.03347
F2 0.00017 -0.00060 -0.00089
F3 -0.00147 0.00030 -0.00216
F4 0.00061 0.00010 0.00163
F5 -0.00125 0.00223 0.00351
F6 0.00013 -0.00104 -0.00226
F7 -0.00209 0.00085 -0.00426
F8 0.00278 -0.00122 0.00329
F9 0.00369 0.00904 0.02568
F10 0.00078 -0.00026 -0.00544
F11 0.00007 -0.00021 -0.00189
F12 0.00115 -0.00037 0.00432
F13 -0.00061 0.00556 0.02499
F14 -0.00065 0.00032 -0.00152
F15 -0.00150 -0.00061 -0.00220
F16 0.00267 -0.00198 0.00232
F17 0.00336 -0.00350 0.00699
F18 0.00012 0.00008 -0.00259
F19 -0.00159 0.00058 -0.00334
F20 0.00345 -0.00128 0.00253
F21 -0.01225 -0.02272 0.03529
F22 0.00058 -0.00081 -0.00478
F23 0.00011 0.00042 -0.00262
F24 0.00349 -0.00411 0.00736
F25 0.00034 0.00247 0.00300
F26 0.00015 0.00032 -0.00008
F27 -0.00230 0.00115 -0.00370
F28 0.00204 -0.00054 0.00271
F29 0.00060 0.00025 0.00411
F30 -0.00077 0.00086 -0.00246
F31 -0.00082 0.00043 -0.00277
F32 0.00054 0.00020 0.00152
F33 0.00150 0.00232 0.00035
F34 0.00020 -0.00016 -0.00474
F35 0.00017 -0.00021 -0.00186
F36 -0.00064 0.00232 0.00382
K1 -0.00470 0.00351 0.01057
Zn1 0.00098 -0.00338 -0.00776
Zn2 0.00014 0.00049 0.00616
Zn3 -0.00262 -0.01018 -0.02470
Zn4 -0.00043 0.00009 0.00650
Zn5 0.00256 0.00510 -0.00994
Zn6 0.00032 -0.00001 0.00452
Zn7 0.01481 0.04202 -0.12015
Zn8 0.00022 0.00154 0.00793
Zn9 0.00140 -0.00413 -0.00677
Zn10 0.00036 -0.00025 0.00594
Zn11 -0.00237 -0.00914 -0.02402
Zn12 0.00045 -0.00140 0.00798
Ag1 -0.00057 0.00051 0.00170
Ag2 0.00003 0.00070 0.00160
Ag3 -0.00275 0.00342 0.00609
Ag4 -0.00265 -0.00111 0.00499
Ag5 -0.00257 -0.00178 0.00186
Ag6 -0.00115 0.00155 0.00169
Au1 0.00218 -0.00114 0.00291
Au2 0.00097 -0.00011 0.00191
Au3 -0.00011 -0.00017 0.00062
Tl1 0.00334 -0.00145 0.00243
Tl2 0.00004 -0.00109 0.00058

Zn7 moved by 0.00059 0.00371 -0.01452
F1 0.01200 0.01594 -0.03361
F2 0.00059 -0.00125 0.00582
F3 -0.00157 -0.00035 0.00364
F4 0.00192 -0.00137 -0.00312
F5 0.00142 -0.00248 -0.00433
F6 0.00015 -0.00032 0.00234
F7 -0.00226 0.00047 0.00460
F8 0.00037 0.00097 -0.00509
F9 -0.00320 -0.00912 -0.02728
F10 0.00009 -0.00032 0.00277
F11 0.00020 0.00030 0.00305
F12 -0.00001 -0.00063 -0.00512
F13 0.00034 -0.00522 -0.02327
F14 -0.00050 0.00073 0.00550
F15 0.00045 0.00133 0.00580
F16 -0.00024 0.00021 -0.00208
F17 -0.00441 0.00451 -0.00731
F18 -0.00031 -0.00021 0.00268
F19 -0.00175 0.00138 0.00378
F20 0.00074 0.00096 -0.00381
F21 0.01080 0.02051 -0.03545
F22 -0.00019 0.00028 0.00237
F23 0.00024 0.00008 0.00329
F24 -0.00433 0.00397 -0.00755
F25 -0.00064 -0.00232 -0.00289
F26 -0.00037 0.00032 0.00722
F27 -0.00151 -0.00156 0.00631
F28 0.00055 0.00021 -0.00307
F29 -0.00005 0.00017 -0.00417
F30 -0.00103 0.00063 0.00269
F31 -0.00142 0.00033 0.00310
F32 0.00120 -0.00197 -0.00305
F33 0.00021 -0.00191 -0.00545
F34 0.00041 -0.00057 0.00258
F35 -0.00001 -0.00046 0.00374
F36 0.00123 -0.00191 -0.00458
K1 0.00457 -0.00377 -0.01047
Zn1 -0.00162 0.00400 0.00944
Zn2 0.00015 0.00039 -0.00690
Zn3 0.00269 0.01038 0.02574
Zn4 -0.00059 -0.00059 -0.00567
Zn5 -0.00171 -0.00488 0.01146
Zn6 0.00005 -0.00060 -0.00881
Zn7 -0.01569 -0.04191 0.11821
Zn8 0.00066 0.00137 -0.00430
Zn9 -0.00145 0.00267 0.00921
Zn10 0.00051 0.00067 -0.01048
Zn11 0.00189 0.00832 0.02590
Zn12 0.00023 -0.00042 -0.00471
Ag1 0.00030 -0.00272 -0.00278
Ag2 -0.00549 0.00263 -0.00786
Ag3 0.00605 -0.00409 -0.00860
Ag4 0.00333 0.00331 -0.00315
Ag5 0.00269 0.00141 -0.00389
Ag6 -0.00058 -0.00145 -0.00099
Au1 -0.00231 0.00133 -0.00265
Au2 -0.00027 -0.00001 -0.00261
Au3 0.00036 -0.00021 -0.00035
Tl1 0.00026 0.00667 -0.00364
Tl2 -0.00311 -0.00383 -0.00215

Zn8 moved by 0.01500 0.00000 0.00003
F1 -0.00042 -0.00036 0.00081
F2 -0.00080 -0.00365 0.00259
F3 -0.00308 0.00237 -0.00238
F4 0.00212 -0.00093 -0.00023
F5 0.00001 -0.00006 -0.00049
F6 -0.00966 -0.00239 0.00027
F7 -0.00303 0.00202 -0.00318
F8 0.00263 -0.00021 0.00020
F9 -0.00086 -0.00082 -0.00101
F10 -0.00076 -0.00305 -0.00150
F11 0.02366 -0.00776 0.00373
F12 0.00090 -0.00055 -0.00123
F13 0.00006 0.00084 0.00135
F14 0.01212 0.00989 -0.00959
F15 -0.00638 -0.00077 0.00252
F16 0.00151 -0.00135 -0.00004
F17 -0.00036 0.00059 -0.00018
F18 0.03543 -0.01423 0.00600
F19 -0.00296 0.00306 0.00372
F20 0.00307 -0.00055 -0.00125
F21 0.00018 0.00057 -0.00073
F22 0.00891 0.00899 0.00578
F23 -0.00976 -0.00077 0.00063
F24 -0.00043 -0.00029 -0.00013
F25 -0.00088 0.00033 0.00043
F26 0.00983 0.00777 0.01042
F27 -0.00255 0.00210 0.00513
F28 0.00206 -0.00019 -0.00083
F29 0.00018 0.00007 -0.00028
F30 0.00319 0.00265 0.00015
F31 -0.00675 0.00013 0.00115
F32 0.00065 -0.00126 -0.00101
F33 0.00075 0.00071 -0.00287
F34 0.01403 0.01145 -0.01384
F35 0.00348 0.00130 0.00093
F36 0.00044 0.00026 -0.00013
K1 -0.00048 0.00013 0.00063
Zn1 -0.00101 0.00031 0.00025
Zn2 0.00724 -0.01650 -0.00227
Zn3 0.00079 0.00010 0.00073
Zn4 0.00195 0.01686 0.00249
Zn5 0.00017 0.00048 0.00115
Zn6 0.04185 0.01020 -0.00435
Zn7 -0.00011 -0.00009 -0.00108
Zn8 -0.13987 -0.02323 0.00298
Zn9 -0.00007 -0.00064 0.00172
Zn10 0.00813 -0.01830 -0.00421
Zn11 -0.00028 -0.00082 0.00075
Zn12 0.00241 0.01617 0.00337
Ag1 -0.00107 -0.00338 -0.00565
Ag2 -0.00073 0.00226 -0.00229
Ag3 0.00103 -0.00155 -0.00512
Ag4 0.00263 0.00225 -0.00098
Ag5 -0.00084 -0.00004 -0.00031
Ag6 0.00120 0.00120 -0.00084
Au1 -0.00188 0.00025 0.00134
Au2 0.00146 -0.00045 -0.00105
Au3 0.00222 -0.00066 0.00169
Tl1 0.00086 0.00296 -0.00144
Tl2 -0.00212 -0.00342 0.00755

Zn8 moved by -0.01500 0.00000 -0.00003
F1 0.00009 -0.00006 0.00119
F2 0.00156 0.00179 0.00233
F3 0.00005 -0.00245 0.00390
F4 0.00040 -0.00034 -0.00121
F5 0.00015 -0.00019 -0.00031
F6 0.00998 0.00093 -0.00020
F7 -0.00132 -0.00068 0.00348
F8 0.00051 -0.00005 -0.00207
F9 0.00095 -0.00029 -0.00092
F10 0.00164 0.00248 -0.00117
F11 -0.02705 0.00972 -0.00309
F12 0.00028 -0.00049 0.00044
F13 -0.00009 0.00036 0.00067
F14 -0.01333 -0.00831 0.01307
F15 0.00533 0.00151 0.00119
F16 0.00094 -0.00043 0.00035
F17 -0.00082 0.00052 -0.00031
F18 -0.03123 0.01177 -0.00534
F19 -0.00040 -0.00112 -0.00332
F20 0.00108 0.00025 -0.00013
F21 0.00005 0.00026 -0.00176
F22 -0.00878 -0.00954 -0.00822
F23 0.01008 0.00137 0.00005
F24 -0.00024 0.00003 0.00009
F25 0.00058 -0.00016 -0.00031
F26 -0.00993 -0.00736 -0.00347
F27 -0.00125 -0.00251 -0.00245
F28 0.00054 -0.00013 0.00053
F29 0.00034 0.00039 0.00021
F30 -0.00495 -0.00118 0.00008
F31 0.00453 0.00063 -0.00092
F32 0.00108 -0.00051 -0.00057
F33 0.00095 -0.00031 -0.00225
F34 -0.01351 -0.01288 0.01241
F35 -0.00338 -0.00195 0.00094
F36 0.00017 0.00016 -0.00064
K1 0.00028 -0.00033 -0.00043
Zn1 0.00034 0.00045 0.00143
Zn2 -0.00697 0.01760 0.00154
Zn3 -0.00071 0.00014 0.00016
Zn4 -0.00316 -0.01741 -0.00164
Zn5 0.00068 -0.00027 0.00038
Zn6 -0.04148 -0.01082 0.00005
Zn7 -0.00058 -0.00006 -0.00066
Zn8 0.14021 0.02703 0.00065
Zn9 0.00005 -0.00095 0.00074
Zn10 -0.00723 0.01851 -0.00034
Zn11 -0.00021 -0.00006 0.00126
Zn12 -0.00158 -0.01796 -0.00012
Ag1 0.00088 0.00115 0.00449
Ag2 -0.00473 0.00105 -0.00398
Ag3 0.00227 0.00082 0.00257
Ag4 -0.00193 -0.00006 0.00281
Ag5 0.00096 -0.00030 -0.00170
Ag6 -0.00296 -0.00109 0.00157
Au1 0.00175 -0.00005 -0.00109
Au2 -0.00078 0.00032 0.00033
Au3 -0.00200 0.00030 -0.00142
Tl1 0.00275 0.00227 0.00026
Tl2 -0.00087 -0.00152 -0.00912

Zn8 moved by -0.00599 0.01375 0.00005
F1 0.00025 -0.00077 0.00159
F2 -0.00208 -0.00709 0.00249
F3 -0.00050 -0.00303 0.00417
F4 0.00117 -0.00022 0.00043
F5 0.00011 0.00015 -0.00011
F6 0.00037 0.00023 -0.00058
F7 -0.00151 -0.00129 0.00285
F8 0.00174 0.00027 0.00007
F9 0.00077 0.00002 -0.00043
F10 -0.00205 -0.00661 -0.00165
F11 -0.01906 0.01575 -0.00206
F12 0.00037 -0.00031 0.00044
F13 0.00022 0.00028 0.00003
F14 0.00453 0.02151 -0.01177
F15 0.00257 0.00389 0.00140
F16 0.00096 -0.00128 0.00035
F17 -0.00057 0.00051 -0.00011
F18 -0.02369 0.01793 -0.00438
F19 0.00173 -0.00192 -0.00409
F20 0.00100 0.00123 -0.00225
F21 0.00051 -0.00022 -0.00184
F22 0.00509 0.03309 0.02404
F23 0.00090 0.00060 -0.00046
F24 -0.00050 -0.00034 -0.00025
F25 -0.00032 0.00062 0.00044
F26 0.00095 0.02169 0.01746
F27 0.00017 -0.00327 -0.00267
F28 0.00058 0.00023 -0.00106
F29 0.00023 0.00000 -0.00018
F30 0.00104 -0.00792 0.00048
F31 0.00066 0.00296 0.00016
F32 0.00044 -0.00175 -0.00092
F33 0.00087 -0.00018 -0.00217
F34 0.00545 0.01885 -0.01151
F35 0.00255 -0.00927 0.00153
F36 0.00026 0.00036 -0.00016
K1 -0.00017 0.00279 0.00267
Zn1 -0.00015 0.00003 -0.00057
Zn2 -0.00975 0.01927 0.00039
Zn3 -0.00013 -0.00006 -0.00042
Zn4 0.01516 0.02486 -0.00134
Zn5 0.00073 -0.00001 0.00134
Zn6 -0.02530 -0.01831 0.00072
Zn7 -0.00057 0.00028 -0.00060
Zn8 0.03281 -0.16289 -0.00412
Zn9 0.00029 -0.00069 0.00177
Zn10 -0.00953 0.01992 -0.00102
Zn11 -0.00058 -0.00032 0.00131
Zn12 0.01414 0.02255 -0.00027
Ag1 -0.00187 -0.00618 0.00316
Ag2 -0.00115 0.00199 -0.00044
Ag3 0.00047 -0.00337 0.00202
Ag4 0.00170 0.00178 -0.00171
Ag5 -0.00008 0.00299 0.00130
Ag6 0.00029 0.00061 -0.00178
Au1 -0.00061 0.00074 -0.00312
Au2 -0.00156 0.00108 0.00117
Au3 0.00152 -0.00136 0.00037
Tl1 0.00118 0.00611 -0.00258
Tl2 -0.00207 -0.00654 -0.00751

Zn8 moved by 0.00599 -0.01375 -0.00005
F1 -0.00058 0.00035 0.00040
F2 0.00284 0.00524 0.00245
F3 -0.00252 0.00299 -0.00265
F4 0.00136 -0.00106 -0.00186
F5 0.00005 -0.00041 -0.00069
F6 -0.00005 -0.00157 0.00066
F7 -0.00284 0.00260 -0.00255
F8 0.00141 -0.00052 -0.00195
F9 -0.00067 -0.00114 -0.00150
F10 0.00292 0.00602 -0.00104
F11 0.01682 -0.01490 0.00288
F12 0.00081 -0.00073 -0.00123
F13 -0.00025 0.00092 0.00199
F14 -0.00496 -0.01983 0.01479
F15 -0.00360 -0.00316 0.00223
F16 0.00148 -0.00051 -0.00004
F17 -0.00062 0.00059 -0.00037
F18 0.02658 -0.01899 0.00483
F19 -0.00505 0.00387 0.00448
F20 0.00316 -0.00154 0.00087
F21 -0.00027 0.00105 -0.00065
F22 -0.00382 -0.03209 -0.02450
F23 -0.00058 -0.00011 0.00113
F24 -0.00017 0.00009 0.00020
F25 0.00002 -0.00045 -0.00032
F26 -0.00193 -0.02208 -0.01166
F27 -0.00400 0.00284 0.00536
F28 0.00201 -0.00056 0.00077
F29 0.00029 0.00046 0.00011
F30 -0.00283 0.00947 -0.00026
F31 -0.00291 -0.00219 0.00015
F32 0.00129 -0.00003 -0.00066
F33 0.00083 0.00058 -0.00295
F34 -0.00552 -0.01994 0.01010
F35 -0.00241 0.00854 0.00036
F36 0.00035 0.00006 -0.00061
K1 -0.00003 -0.00298 -0.00244
Zn1 -0.00052 0.00072 0.00225
Zn2 0.00988 -0.01831 -0.00113
Zn3 0.00022 0.00030 0.00131
Zn4 -0.01598 -0.02527 0.00215
Zn5 0.00012 0.00023 0.00019
Zn6 0.02566 0.01769 -0.00502
Zn7 -0.00011 -0.00043 -0.00114
Zn8 -0.03277 0.16521 0.00736
Zn9 -0.00031 -0.00090 0.00068
Zn10 0.01057 -0.01957 -0.00351
Zn11 0.00009 -0.00057 0.00070
Zn12 -0.01367 -0.02444 0.00356
Ag1 0.00164 0.00392 -0.00432
Ag2 -0.00432 0.00135 -0.00582
Ag3 0.00286 0.00267 -0.00455
Ag4 -0.00102 0.00043 0.00353
Ag5 0.00020 -0.00334 -0.00333
Ag6 -0.00205 -0.00052 0.00251
Au1 0.00049 -0.00054 0.00338
Au2 0.00223 -0.00121 -0.00188
Au3 -0.00128 0.00098 -0.00013
Tl1 0.00243 -0.00088 0.00137
Tl2 -0.00096 0.00158 0.00599

Zn8 moved by -0.00059 -0.00371 0.01452
F1 -0.00032 0.00018 -0.00280
F2 0.00097 0.00103 0.00531
F3 -0.00131 0.00108 0.00292
F4 0.00099 -0.00004 -0.00521
F5 0.00013 0.00010 -0.00305
F6 0.00066 -0.00056 0.00446
F7 -0.00280 0.00154 0.00263
F8 0.00107 0.00107 -0.00566
F9 -0.00051 -0.00089 -0.00519
F10 0.00098 0.00211 0.00173
F11 0.00403 -0.00394 0.00831
F12 0.00082 -0.00031 -0.00407
F13 0.00024 -0.00029 -0.00256
F14 -0.01196 -0.01874 0.03694
F15 0.00037 -0.00082 0.00508
F16 0.00164 -0.00072 -0.00278
F17 -0.00048 0.00070 -0.00294
F18 0.00482 -0.00453 0.00718
F19 -0.00070 -0.00008 0.00359
F20 0.00185 -0.00096 -0.00435
F21 0.00019 0.00020 -0.00475
F22 0.00224 0.01458 0.02874
F23 0.00050 0.00031 0.00556
F24 -0.00044 -0.00047 -0.00224
F25 0.00059 0.00014 -0.00468
F26 0.00158 0.00736 0.02664
F27 -0.00103 -0.00100 0.00526
F28 0.00085 -0.00073 -0.00387
F29 0.00026 -0.00020 -0.00240
F30 -0.00197 0.00302 0.00397
F31 0.00083 -0.00065 0.00306
F32 0.00098 -0.00084 -0.00367
F33 0.00071 0.00099 -0.00637
F34 -0.01549 -0.02346 0.03490
F35 -0.00083 0.00173 0.00508
F36 0.00039 0.00030 -0.00336
K1 -0.00021 0.00135 0.00166
Zn1 -0.00041 -0.00033 0.00917
Zn2 0.00137 -0.00351 -0.00868
Zn3 0.00017 -0.00077 0.00739
Zn4 -0.00264 -0.00949 -0.02473
Zn5 0.00045 0.00050 0.00743
Zn6 0.00276 0.00489 -0.01353
Zn7 -0.00052 0.00035 0.00533
Zn8 0.01383 0.04416 -0.12446
Zn9 0.00005 -0.00057 0.00794
Zn10 0.00190 -0.00336 -0.01073
Zn11 -0.00031 0.00001 0.00748
Zn12 -0.00227 -0.01116 -0.02263
Ag1 -0.00493 0.00285 0.01038
Ag2 -0.00148 0.00277 -0.00278
Ag3 -0.00148 0.00236 0.00417
Ag4 -0.00293 -0.00118 0.00535
Ag5 -0.00030 0.00123 0.00034
Ag6 -0.00335 -0.00174 0.00326
Au1 0.00227 -0.00117 0.00276
Au2 0.00003 0.00005 0.00018
Au3 0.00078 -0.00026 0.00232
Tl1 0.00279 -0.00046 0.00215
Tl2 0.00457 -0.00371 0.00880

Zn8 moved by 0.00059 0.00371 -0.01452
F1 -0.00001 -0.00060 0.00480
F2 -0.00022 -0.00291 -0.00041
F3 -0.00173 -0.00113 -0.00150
F4 0.00152 -0.00122 0.00377
F5 0.00002 -0.00036 0.00225
F6 -0.00041 -0.00076 -0.00439
F7 -0.00155 -0.00022 -0.00224
F8 0.00209 -0.00134 0.00380
F9 0.00062 -0.00022 0.00327
F10 -0.00010 -0.00266 -0.00438
F11 -0.00378 0.00400 -0.00700
F12 0.00036 -0.00072 0.00328
F13 -0.00027 0.00149 0.00457
F14 0.01251 0.02282 -0.03534
F15 -0.00142 0.00156 -0.00157
F16 0.00080 -0.00106 0.00310
F17 -0.00071 0.00041 0.00245
F18 -0.00511 0.00449 -0.00727
F19 -0.00265 0.00204 -0.00309
F20 0.00231 0.00067 0.00296
F21 0.00005 0.00063 0.00225
F22 -0.00151 -0.01394 -0.03080
F23 -0.00012 0.00015 -0.00488
F24 -0.00023 0.00022 0.00220
F25 -0.00087 0.00003 0.00479
F26 -0.00215 -0.00765 -0.01980
F27 -0.00278 0.00056 -0.00269
F28 0.00172 0.00040 0.00357
F29 0.00027 0.00066 0.00234
F30 0.00015 -0.00155 -0.00372
F31 -0.00305 0.00141 -0.00265
F32 0.00076 -0.00094 0.00207
F33 0.00099 -0.00061 0.00125
F34 0.01412 0.01982 -0.03469
F35 0.00100 -0.00239 -0.00322
F36 0.00022 0.00011 0.00258
K1 0.00000 -0.00153 -0.00147
Zn1 -0.00027 0.00109 -0.00748
Zn2 -0.00105 0.00427 0.00794
Zn3 -0.00008 0.00102 -0.00650
Zn4 0.00158 0.00892 0.02571
Zn5 0.00040 -0.00029 -0.00591
Zn6 -0.00241 -0.00550 0.00924
Zn7 -0.00015 -0.00051 -0.00707
Zn8 -0.01247 -0.04172 0.12804
Zn9 -0.00007 -0.00101 -0.00547
Zn10 -0.00107 0.00391 0.00619
Zn11 -0.00019 -0.00089 -0.00546
Zn12 0.00296 0.00938 0.02575
Ag1 0.00460 -0.00499 -0.01141
Ag2 -0.00401 0.00056 -0.00344
Ag3 0.00487 -0.00313 -0.00672
Ag4 0.00358 0.00336 -0.00353
Ag5 0.00043 -0.00159 -0.00233
Ag6 0.00163 0.00186 -0.00252
Au1 -0.00234 0.00136 -0.00253
Au2 0.00068 -0.00019 -0.00094
Au3 -0.00051 -0.00014 -0.00210
Tl1 0.00079 0.00573 -0.00331
Tl2 -0.00774 -0.00120 -0.01036

Zn9 moved by 0.01500 0.00000 0.00003
F1 -0.00053 0.00216 0.00090
F2 0.00105 -0.00075 0.00231
F3 -0.00242 -0.00003 0.00025
F4 0.00266 -0.00287 -0.00379
F5 0.01282 -0.00969 -0.00212
F6 0.00019 -0.00069 0.00015
F7 -0.00236 0.00089 0.00037
F8 0.00375 -0.00237 0.00142
F9 -0.00039 0.00179 -0.00109
F10 0.00072 -0.00027 -0.00125
F11 0.00000 0.00004 0.00054
F12 -0.00126 -0.00262 -0.00025
F13 -0.00698 0.00276 -0.00029
F14 -0.00037 0.00017 0.00223
F15 -0.00056 0.00061 0.00195
F16 0.00238 -0.00246 0.00197
F17 -0.00289 -0.00161 -0.00031
F18 -0.00004 0.00002 0.00023
F19 -0.00213 0.00116 0.00025
F20 0.00336 -0.00282 -0.00374
F21 -0.00608 0.00171 -0.00053
F22 0.00056 -0.00036 -0.00154
F23 0.00021 0.00033 0.00042
F24 0.01317 -0.01080 -0.00083
F25 -0.00538 0.00087 0.00099
F26 -0.00005 0.00010 0.00321
F27 -0.00278 0.00048 0.00146
F28 0.01088 -0.00193 0.00548
F29 0.04197 0.01450 -0.00766
F30 -0.00106 0.00070 0.00016
F31 -0.00161 0.00054 0.00091
F32 0.00801 -0.00130 0.00563
F33 -0.00616 0.00266 -0.00394
F34 0.00032 -0.00058 -0.00139
F35 -0.00014 -0.00028 0.00160
F36 0.03618 0.01187 -0.00206
K1 -0.00049 -0.00126 0.00176
Zn1 -0.01087 0.02206 0.00275
Zn2 0.00067 0.00045 -0.00036
Zn3 0.00737 -0.00770 -0.00008
Zn4 -0.00115 -0.00027 0.00021
Zn5 -0.01024 0.02307 0.00272
Zn6 0.00032 -0.00043 -0.00249
Zn7 0.00712 -0.00792 -0.00112
Zn8 0.00039 0.00175 0.00196
Zn9 -0.12975 -0.02423 0.00105
Zn10 0.00068 -0.00009 -0.00257
Zn11 0.04094 -0.00993 0.00277
Zn12 0.00015 -0.00079 0.00179
Ag1 0.00166 -0.00069 0.00227
Ag2 -0.00403 0.00178 -0.00367
Ag3 0.00223 0.00000 -0.00121
Ag4 0.00067 0.00130 0.00093
Ag5 0.00200 0.00021 0.00274
Ag6 -0.00170 -0.00138 0.00191
Au1 -0.00131 0.00038 0.00060
Au2 0.00119 0.00018 -0.00178
Au3 -0.00387 0.00092 -0.00188
Tl1 0.00413 0.00267 -0.00917
Tl2 -0.00110 -0.00204 -0.00080

Zn9 moved by -0.01500 0.00000 -0.00003
F1 0.00020 -0.00258 0.00108
F2 -0.00029 -0.00111 0.00263
F3 -0.00061 -0.00003 0.00123
F4 -0.00018 0.00162 0.00239
F5 -0.01286 0.00918 0.00131
F6 0.00010 -0.00067 -0.00007
F7 -0.00198 0.00044 -0.00005
F8 -0.00063 0.00212 -0.00331
F9 0.00048 -0.00291 -0.00083
F10 0.00016 -0.00031 -0.00142
F11 0.00027 0.00005 0.00062
F12 0.00245 0.00163 -0.00055
F13 0.00697 -0.00165 0.00237
F14 -0.00079 0.00089 0.00174
F15 -0.00047 0.00012 0.00166
F16 0.00008 0.00068 -0.00165
F17 0.00169 0.00268 -0.00017
F18 -0.00015 -0.00015 -0.00015
F19 -0.00121 0.00079 0.00020
F20 0.00084 0.00250 0.00234
F21 0.00632 -0.00096 -0.00202
F22 -0.00017 -0.00019 -0.00089
F23 0.00014 0.00017 0.00026
F24 -0.01363 0.01080 0.00079
F25 0.00510 -0.00064 -0.00082
F26 -0.00018 0.00054 0.00393
F27 -0.00103 -0.00092 0.00116
F28 -0.00810 0.00157 -0.00576
F29 -0.03699 -0.01174 0.00682
F30 -0.00075 0.00078 0.00006
F31 -0.00062 0.00023 -0.00057
F32 -0.00645 -0.00047 -0.00761
F33 0.00784 -0.00217 -0.00125
F34 0.00027 -0.00014 -0.00076
F35 0.00030 -0.00039 0.00027
F36 -0.03986 -0.01370 0.00175
K1 0.00030 0.00107 -0.00153
Zn1 0.01041 -0.02143 -0.00109
Zn2 -0.00038 0.00044 -0.00039
Zn3 -0.00739 0.00784 0.00095
Zn4 0.00012 -0.00023 0.00062
Zn5 0.01087 -0.02272 -0.00117
Zn6 0.00004 -0.00018 -0.00181
Zn7 -0.00769 0.00789 -0.00061
Zn8 0.00050 0.00115 0.00166
Zn9 0.12957 0.02260 0.00203
Zn10 0.00020 0.00051 -0.00197
Zn11 -0.04142 0.00904 -0.00077
Zn12 0.00052 -0.00104 0.00147
Ag1 -0.00189 -0.00152 -0.00342
Ag2 -0.00144 0.00151 -0.00264
Ag3 0.00112 -0.00072 -0.00133
Ag4 -0.00001 0.00088 0.00090
Ag5 -0.00191 -0.00058 -0.00475
Ag6 -0.00005 0.00152 -0.00121
Au1 0.00122 -0.00019 -0.00035
Au2 -0.00050 -0.00032 0.00104
Au3 0.00400 -0.00126 0.00223
Tl1 -0.00048 0.00258 0.00805
Tl2 -0.00197 -0.00289 -0.00071

Zn9 moved by -0.00599 0.01375 0.00005
F1 0.00128 -0.00930 0.00144
F2 0.00033 -0.00047 0.00268
F3 -0.00095 -0.00013 0.00111
F4 -0.00036 -0.00180 -0.00483
F5 -0.01543 0.04181 0.00614
F6 0.00021 -0.00047 0.00007
F7 -0.00194 0.00026 0.00001
F8 -0.00103 -0.00284 0.00425
F9 0.00163 -0.00939 -0.00101
F10 0.00037 -0.00052 -0.00079
F11 0.00022 0.00009 0.00053
F12 -0.00024 -0.00622 -0.00053
F13 0.00551 0.00318 0.00388
F14 -0.00093 0.00047 0.00235
F15 -0.00013 -0.00046 0.00187
F16 -0.00206 -0.00246 0.00519
F17 -0.00121 -0.00518 -0.00018
F18 -0.00011 -0.00020 -0.00020
F19 -0.00129 0.00100 0.00053
F20 -0.00125 -0.00161 -0.00611
F21 0.00462 0.00254 -0.00379
F22 -0.00012 0.00011 -0.00091
F23 0.00027 0.00006 0.00007
F24 -0.01892 0.05114 0.00221
F25 0.00337 0.00184 -0.00242
F26 -0.00023 0.00011 0.00301
F27 -0.00203 0.00026 0.00081
F28 -0.00338 0.00570 -0.00231
F29 -0.00157 0.01074 -0.00046
F30 -0.00094 0.00065 0.00003
F31 -0.00094 0.00038 -0.00064
F32 -0.00233 0.00591 -0.00217
F33 0.00609 0.00193 0.00032
F34 0.00016 -0.00035 -0.00157
F35 0.00012 -0.00029 0.00102
F36 -0.00148 0.01075 -0.00022
K1 -0.00100 0.00115 -0.00429
Zn1 0.02437 0.01993 -0.00063
Zn2 -0.00008 0.00034 -0.00090
Zn3 -0.01965 0.01583 -0.00024
Zn4 -0.00029 -0.00066 -0.00004
Zn5 0.02627 0.01965 -0.00021
Zn6 -0.00001 -0.00009 -0.00169
Zn7 -0.02024 0.01574 -0.00149
Zn8 0.00061 0.00150 0.00204
Zn9 0.03040 -0.15912 -0.00191
Zn10 0.00027 0.00038 -0.00172
Zn11 -0.00718 -0.01056 0.00238
Zn12 0.00053 -0.00079 0.00190
Ag1 -0.00049 -0.00301 -0.00079
Ag2 -0.00325 0.00163 0.00132
Ag3 0.00195 0.00157 -0.00094
Ag4 0.00040 0.00255 0.00121
Ag5 0.00001 -0.00225 -0.00078
Ag6 -0.00173 0.00095 -0.00398
Au1 -0.00094 0.00124 0.00227
Au2 0.00168 -0.00084 -0.00209
Au3 0.00234 -0.00188 0.00241
Tl1 0.00233 -0.00029 -0.00077
Tl2 -0.00157 -0.00026 -0.00048

Zn9 moved by 0.00599 -0.01375 -0.00005
F1 -0.00160 0.00886 0.00060
F2 0.00043 -0.00139 0.00227
F3 -0.00209 0.00006 0.00037
F4 0.00289 0.00051 0.00343
F5 0.01741 -0.04806 -0.00777
F6 0.00007 -0.00089 0.00001
F7 -0.00240 0.00106 0.00032
F8 0.00422 0.00258 -0.00618
F9 -0.00154 0.00828 -0.00096
F10 0.00050 -0.00006 -0.00187
F11 0.00005 -0.00001 0.00063
F12 0.00139 0.00514 -0.00028
F13 -0.00544 -0.00190 -0.00183
F14 -0.00022 0.00057 0.00162
F15 -0.00090 0.00119 0.00172
F16 0.00445 0.00068 -0.00481
F17 0.00005 0.00632 -0.00031
F18 -0.00007 0.00007 0.00028
F19 -0.00206 0.00096 -0.00009
F20 0.00537 0.00132 0.00468
F21 -0.00430 -0.00165 0.00128
F22 0.00051 -0.00065 -0.00152
F23 0.00008 0.00044 0.00060
F24 0.01634 -0.04514 -0.00190
F25 -0.00373 -0.00173 0.00255
F26 0.00000 0.00054 0.00413
F27 -0.00179 -0.00069 0.00182
F28 0.00608 -0.00612 0.00218
F29 0.00180 -0.01040 0.00046
F30 -0.00087 0.00084 0.00020
F31 -0.00130 0.00037 0.00097
F32 0.00398 -0.00763 0.00006
F33 -0.00449 -0.00160 -0.00547
F34 0.00044 -0.00039 -0.00058
F35 0.00004 -0.00038 0.00087
F36 0.00237 -0.01021 -0.00058
K1 0.00079 -0.00135 0.00446
Zn1 -0.02542 -0.01927 0.00232
Zn2 0.00038 0.00055 0.00016
Zn3 0.01999 -0.01571 0.00113
Zn4 -0.00074 0.00017 0.00087
Zn5 -0.02502 -0.01935 0.00172
Zn6 0.00038 -0.00052 -0.00259
Zn7 0.01932 -0.01576 -0.00025
Zn8 0.00028 0.00141 0.00160
Zn9 -0.03032 0.15727 0.00518
Zn10 0.00060 0.00004 -0.00283
Zn11 0.00667 0.00968 -0.00037
Zn12 0.00015 -0.00104 0.00135
Ag1 0.00027 0.00080 -0.00030
Ag2 -0.00223 0.00165 -0.00757
Ag3 0.00140 -0.00232 -0.00159
Ag4 0.00027 -0.00034 0.00061
Ag5 0.00008 0.00187 -0.00128
Ag6 0.00000 -0.00079 0.00473
Au1 0.00084 -0.00105 -0.00204
Au2 -0.00097 0.00069 0.00134
Au3 -0.00219 0.00156 -0.00205
Tl1 0.00133 0.00555 -0.00050
Tl2 -0.00149 -0.00465 -0.00101

Zn9 moved by -0.00059 -0.00371 0.01452
F1 -0.00046 0.00154 0.00403
F2 0.00064 -0.00069 -0.00391
F3 -0.00170 0.00162 -0.00421
F4 -0.00014 -0.00175 0.00351
F5 0.00094 -0.00577 0.00590
F6 0.00036 0.00006 -0.00303
F7 -0.00071 0.00002 -0.00346
F8 0.00356 0.00386 0.00042
F9 -0.00022 0.00139 0.00263
F10 0.00065 -0.00001 -0.00531
F11 0.00009 0.00031 -0.00209
F12 0.00115 0.00128 0.00250
F13 -0.00259 0.00128 0.00507
F14 -0.00014 0.00156 -0.00204
F15 -0.00035 0.00065 -0.00092
F16 0.00159 0.00179 0.00102
F17 -0.00016 0.00248 0.00257
F18 -0.00007 -0.00067 -0.00272
F19 -0.00084 0.00098 -0.00361
F20 0.00092 -0.00374 0.00479
F21 0.00083 -0.00131 0.00395
F22 -0.00006 0.00041 -0.00711
F23 0.00059 -0.00039 -0.00260
F24 0.00132 -0.00931 0.00725
F25 0.00058 -0.00142 0.00519
F26 -0.00057 -0.00071 -0.00010
F27 -0.00113 -0.00161 -0.00170
F28 0.01724 -0.00784 0.03804
F29 -0.00996 -0.00659 0.00986
F30 -0.00103 0.00060 -0.00261
F31 0.00002 -0.00029 -0.00330
F32 0.01076 -0.00175 0.07789
F33 -0.00118 0.00095 0.00242
F34 0.00041 -0.00131 -0.00477
F35 0.00015 -0.00019 -0.00244
F36 -0.00832 -0.00574 0.00764
K1 0.00198 -0.00440 0.00402
Zn1 -0.00345 -0.00815 -0.01201
Zn2 0.00014 -0.00044 0.00771
Zn3 0.00235 -0.00249 -0.00754
Zn4 -0.00096 -0.00222 0.00826
Zn5 -0.00349 -0.00974 -0.01272
Zn6 -0.00021 -0.00003 0.00525
Zn7 0.00295 -0.00317 -0.00869
Zn8 0.00087 0.00214 0.00865
Zn9 0.01060 0.04166 -0.16568
Zn10 0.00021 0.00098 0.00460
Zn11 -0.00669 0.00592 -0.01059
Zn12 0.00071 0.00008 0.00861
Ag1 0.00503 0.00093 0.00286
Ag2 -0.00567 0.00782 0.00231
Ag3 0.00221 -0.00075 -0.00108
Ag4 0.00042 0.00128 0.00139
Ag5 0.00689 0.00289 0.00363
Ag6 0.00175 -0.00729 0.00598
Au1 -0.00058 0.00065 0.00068
Au2 -0.00068 0.00004 0.00127
Au3 -0.01552 0.00653 0.01604
Tl1 -0.00917 0.00116 0.00878
Tl2 -0.00182 -0.00313 -0.00051

Zn9 moved by 0.00059 0.00371 -0.01452
F1 0.00014 -0.00196 -0.00209
F2 0.00012 -0.00117 0.00884
F3 -0.00133 -0.00166 0.00569
F4 0.00266 0.00048 -0.00503
F5 -0.00084 0.00577 -0.00680
F6 -0.00007 -0.00142 0.00311
F7 -0.00364 0.00130 0.00379
F8 -0.00038 -0.00408 -0.00222
F9 0.00031 -0.00249 -0.00451
F10 0.00023 -0.00057 0.00264
F11 0.00018 -0.00022 0.00326
F12 0.00002 -0.00232 -0.00329
F13 0.00260 -0.00007 -0.00314
F14 -0.00101 -0.00050 0.00603
F15 -0.00069 0.00009 0.00453
F16 0.00085 -0.00359 -0.00077
F17 -0.00102 -0.00137 -0.00306
F18 -0.00012 0.00055 0.00282
F19 -0.00251 0.00097 0.00405
F20 0.00324 0.00340 -0.00608
F21 -0.00061 0.00214 -0.00638
F22 0.00046 -0.00096 0.00472
F23 -0.00024 0.00090 0.00328
F24 -0.00197 0.00895 -0.00712
F25 -0.00087 0.00158 -0.00515
F26 0.00034 0.00135 0.00725
F27 -0.00268 0.00115 0.00434
F28 -0.01585 0.00752 -0.04376
F29 0.01068 0.00709 -0.00971
F30 -0.00078 0.00088 0.00284
F31 -0.00223 0.00105 0.00363
F32 -0.00794 0.00043 -0.07105
F33 0.00286 -0.00057 -0.00746
F34 0.00019 0.00059 0.00262
F35 0.00001 -0.00049 0.00432
F36 0.00884 0.00617 -0.00864
K1 -0.00222 0.00427 -0.00382
Zn1 0.00286 0.00910 0.01364
Zn2 0.00015 0.00133 -0.00845
Zn3 -0.00237 0.00278 0.00841
Zn4 -0.00007 0.00172 -0.00744
Zn5 0.00426 0.00977 0.01431
Zn6 0.00058 -0.00059 -0.00956
Zn7 -0.00353 0.00298 0.00698
Zn8 0.00002 0.00075 -0.00504
Zn9 -0.01064 -0.04382 0.16516
Zn10 0.00066 -0.00056 -0.00915
Zn11 0.00619 -0.00680 0.01262
Zn12 -0.00003 -0.00190 -0.00535
Ag1 -0.00535 -0.00317 -0.00397
Ag2 0.00016 -0.00444 -0.00856
Ag3 0.00115 0.00001 -0.00149
Ag4 0.00024 0.00092 0.00047
Ag5 -0.00670 -0.00322 -0.00564
Ag6 -0.00345 0.00731 -0.00522
Au1 0.00047 -0.00045 -0.00040
Au2 0.00137 -0.00018 -0.00199
Au3 0.01594 -0.00700 -0.01604
Tl1 0.01263 0.00407 -0.00992
Tl2 -0.00125 -0.00181 -0.00105

Zn10 moved by 0.01500 0.00000 0.00003
F1 0.00024 -0.00026 0.00068
F2 -0.00557 0.00099 0.00317
F3 -0.00086 -0.00284 -0.00264
F4 0.00070 -0.00046 0.00011
F5 0.00013 -0.00006 -0.00020
F6 -0.00187 -0.00249 -0.00008
F7 0.00711 -0.00134 0.00661
F8 0.00143 0.00009 -0.00077
F9 0.00018 -0.00064 -0.00079
F10 -0.00638 0.00204 -0.00266
F11 -0.00168 -0.00214 0.00063
F12 0.00047 -0.00048 -0.00033
F13 0.00023 0.00058 0.00110
F14 -0.00103 0.00272 0.00172
F15 0.00183 -0.00235 0.00450
F16 0.00077 -0.00068 0.00017
F17 -0.00059 0.00055 -0.00010
F18 0.01283 -0.00983 -0.00187
F19 -0.00063 -0.00059 0.00216
F20 0.00140 -0.00001 -0.00083
F21 0.00049 0.00028 -0.00138
F22 -0.00013 0.00199 -0.00126
F23 0.04055 0.01379 -0.00193
F24 -0.00042 -0.00009 0.00008
F25 -0.00012 -0.00014 -0.00021
F26 -0.00750 0.00231 0.00184
F27 0.00531 -0.00061 0.00507
F28 0.00111 0.00004 0.00005
F29 0.00017 0.00018 0.00005
F30 0.03549 0.01289 -0.00586
F31 0.00036 -0.00193 -0.00297
F32 0.00025 -0.00066 -0.00068
F33 0.00112 0.00002 -0.00271
F34 -0.00504 0.00038 -0.00026
F35 0.01279 -0.00947 0.00019
F36 0.00023 0.00026 -0.00006
K1 -0.00050 -0.00122 0.00164
Zn1 -0.00012 0.00022 0.00035
Zn2 -0.00941 0.02276 0.00171
Zn3 -0.00012 0.00030 0.00051
Zn4 0.00605 -0.00803 0.00024
Zn5 0.00074 0.00000 0.00069
Zn6 -0.01065 0.02188 -0.00021
Zn7 -0.00074 -0.00017 -0.00097
Zn8 0.00818 -0.00612 0.00171
Zn9 0.00023 -0.00087 0.00100
Zn10 -0.12770 -0.02312 -0.00098
Zn11 -0.00047 -0.00018 0.00102
Zn12 0.04160 -0.01056 0.00363
Ag1 0.00023 -0.00088 -0.00055
Ag2 -0.00072 0.00173 -0.01046
Ag3 0.00096 -0.00153 0.00006
Ag4 0.00215 0.00152 0.00383
Ag5 0.00176 0.00014 0.00282
Ag6 -0.00031 0.00053 0.00047
Au1 -0.00407 0.00126 -0.00203
Au2 0.00123 0.00012 -0.00170
Au3 -0.00120 0.00009 0.00058
Tl1 0.00032 0.00193 -0.00284
Tl2 -0.00082 -0.00183 -0.00104

Zn10 moved by -0.01500 0.00000 -0.00003
F1 -0.00056 -0.00016 0.00133
F2 0.00633 -0.00277 0.00181
F3 -0.00221 0.00280 0.00415
F4 0.00180 -0.00081 -0.00155
F5 0.00003 -0.00020 -0.00060
F6 0.00217 0.00117 0.00016
F7 -0.01167 0.00270 -0.00631
F8 0.00173 -0.00035 -0.00110
F9 -0.00008 -0.00047 -0.00115
F10 0.00724 -0.00253 -0.00007
F11 0.00194 0.00219 0.00054
F12 0.00071 -0.00056 -0.00046
F13 -0.00026 0.00062 0.00091
F14 -0.00012 -0.00166 0.00225
F15 -0.00282 0.00309 -0.00087
F16 0.00167 -0.00110 0.00015
F17 -0.00060 0.00055 -0.00039
F18 -0.01282 0.00999 0.00196
F19 -0.00273 0.00255 -0.00173
F20 0.00274 -0.00031 -0.00053
F21 -0.00025 0.00055 -0.00113
F22 0.00051 -0.00254 -0.00113
F23 -0.03584 -0.01112 0.00209
F24 -0.00024 -0.00016 -0.00012
F25 -0.00017 0.00031 0.00033
F26 0.00728 -0.00175 0.00537
F27 -0.00898 0.00014 -0.00193
F28 0.00147 -0.00036 -0.00035
F29 0.00035 0.00028 -0.00011
F30 -0.04175 -0.01373 0.00677
F31 -0.00257 0.00268 0.00326
F32 0.00150 -0.00110 -0.00089
F33 0.00057 0.00037 -0.00241
F34 0.00563 -0.00118 -0.00195
F35 -0.01282 0.00863 0.00168
F36 0.00039 0.00015 -0.00073
K1 0.00026 0.00105 -0.00142
Zn1 -0.00055 0.00054 0.00133
Zn2 0.00990 -0.02201 -0.00246
Zn3 0.00020 -0.00007 0.00038
Zn4 -0.00719 0.00742 0.00058
Zn5 0.00011 0.00022 0.00083
Zn6 0.01078 -0.02235 -0.00408
Zn7 0.00005 0.00002 -0.00077
Zn8 -0.00718 0.00912 0.00193
Zn9 -0.00025 -0.00072 0.00145
Zn10 0.12868 0.02362 -0.00411
Zn11 -0.00002 -0.00070 0.00100
Zn12 -0.04093 0.00873 -0.00036
Ag1 -0.00049 -0.00133 -0.00055
Ag2 -0.00483 0.00161 0.00411
Ag3 0.00243 0.00076 -0.00257
Ag4 -0.00153 0.00068 -0.00196
Ag5 -0.00158 -0.00049 -0.00487
Ag6 -0.00143 -0.00044 0.00025
Au1 0.00412 -0.00112 0.00217
Au2 -0.00052 -0.00026 0.00098
Au3 0.00146 -0.00047 -0.00033
Tl1 0.00321 0.00337 0.00171
Tl2 -0.00225 -0.00308 -0.00050

Zn10 moved by -0.00599 0.01375 0.00005
F1 -0.00049 0.00016 0.00134
F2 0.00439 0.00108 -0.00007
F3 -0.00476 -0.00144 -0.00381
F4 0.00147 -0.00064 -0.00161
F5 0.00010 -0.00035 -0.00066
F6 -0.00052 -0.00679 -0.00003
F7 -0.00732 0.00662 -0.00358
F8 0.00190 -0.00127 -0.00057
F9 -0.00020 -0.00072 -0.00043
F10 0.00576 0.00186 0.00136
F11 -0.00067 -0.00550 0.00041
F12 0.00064 -0.00050 -0.00030
F13 -0.00008 0.00040 0.00147
F14 0.00092 -0.00814 0.00211
F15 -0.00349 -0.00171 0.00693
F16 0.00161 -0.00088 0.00046
F17 -0.00054 0.00078 -0.00018
F18 -0.01818 0.04901 0.00792
F19 -0.00478 -0.00057 0.00499
F20 0.00265 -0.00014 -0.00027
F21 -0.00019 0.00138 -0.00111
F22 0.00161 -0.00908 -0.00090
F23 -0.00216 0.00998 0.00035
F24 -0.00028 0.00004 0.00004
F25 -0.00032 0.00009 -0.00051
F26 0.00514 0.00231 0.00639
F27 -0.00492 0.00616 -0.00522
F28 0.00157 -0.00056 -0.00044
F29 0.00025 0.00018 -0.00016
F30 -0.00241 0.01127 -0.00039
F31 -0.00286 -0.00073 -0.00407
F32 0.00160 -0.00055 -0.00142
F33 0.00051 -0.00020 -0.00319
F34 0.00402 0.00160 -0.00357
F35 -0.01417 0.04045 0.00262
F36 0.00051 -0.00012 -0.00143
K1 -0.00096 0.00119 -0.00392
Zn1 -0.00056 0.00088 0.00126
Zn2 0.02441 0.01875 -0.00152
Zn3 0.00017 0.00031 0.00061
Zn4 -0.01929 0.01529 -0.00032
Zn5 0.00020 -0.00008 0.00017
Zn6 0.02599 0.01945 -0.00401
Zn7 -0.00014 -0.00061 -0.00137
Zn8 -0.01962 0.01695 0.00085
Zn9 -0.00038 -0.00071 0.00207
Zn10 0.03036 -0.15357 -0.00107
Zn11 0.00017 -0.00043 0.00148
Zn12 -0.00667 -0.01073 0.00293
Ag1 -0.00006 0.00028 -0.00015
Ag2 -0.00206 -0.00058 -0.00339
Ag3 0.00068 0.00059 -0.00558
Ag4 -0.00017 -0.00084 0.00064
Ag5 -0.00043 -0.00255 -0.00116
Ag6 -0.00058 0.00197 0.00061
Au1 0.00257 -0.00196 0.00220
Au2 0.00161 -0.00078 -0.00203
Au3 -0.00075 0.00100 0.00250
Tl1 0.00043 0.00339 0.00778
Tl2 -0.00123 -0.00070 -0.00105

Zn10 moved by 0.00599 -0.01375 -0.00005
F1 0.00016 -0.00058 0.00067
F2 -0.00370 -0.00300 0.00502
F3 0.00175 0.00136 0.00533
F4 0.00104 -0.00062 0.00018
F5 0.00005 0.00010 -0.00014
F6 0.00078 0.00539 0.00011
F7 0.00284 -0.00517 0.00374
F8 0.00126 0.00101 -0.00128
F9 0.00030 -0.00039 -0.00150
F10 -0.00498 -0.00251 -0.00406
F11 0.00095 0.00564 0.00076
F12 0.00054 -0.00054 -0.00049
F13 0.00005 0.00080 0.00054
F14 -0.00207 0.00919 0.00192
F15 0.00242 0.00247 -0.00326
F16 0.00083 -0.00090 -0.00014
F17 -0.00065 0.00033 -0.00030
F18 0.01610 -0.04310 -0.00696
F19 0.00148 0.00253 -0.00460
F20 0.00150 -0.00017 -0.00111
F21 0.00043 -0.00056 -0.00140
F22 -0.00122 0.00855 -0.00154
F23 0.00222 -0.00959 0.00035
F24 -0.00038 -0.00030 -0.00009
F25 0.00002 0.00009 0.00062
F26 -0.00528 -0.00161 0.00078
F27 0.00118 -0.00676 0.00829
F28 0.00101 0.00024 0.00014
F29 0.00027 0.00028 0.00009
F30 0.00088 -0.00967 0.00055
F31 0.00060 0.00151 0.00436
F32 0.00013 -0.00123 -0.00016
F33 0.00119 0.00059 -0.00193
F34 -0.00336 -0.00227 0.00140
F35 0.01597 -0.04696 -0.00127
F36 0.00010 0.00054 0.00067
K1 0.00075 -0.00135 0.00418
Zn1 -0.00012 -0.00014 0.00041
Zn2 -0.02448 -0.01793 0.00080
Zn3 -0.00008 -0.00008 0.00027
Zn4 0.01849 -0.01590 0.00115
Zn5 0.00065 0.00030 0.00136
Zn6 -0.02524 -0.01998 -0.00032
Zn7 -0.00054 0.00047 -0.00036
Zn8 0.02027 -0.01394 0.00277
Zn9 0.00037 -0.00087 0.00038
Zn10 -0.02925 0.15384 -0.00401
Zn11 -0.00067 -0.00045 0.00054
Zn12 0.00736 0.00890 0.00033
Ag1 -0.00021 -0.00251 -0.00094
Ag2 -0.00349 0.00390 -0.00281
Ag3 0.00269 -0.00138 0.00302
Ag4 0.00079 0.00302 0.00117
Ag5 0.00061 0.00222 -0.00082
Ag6 -0.00114 -0.00186 0.00010
Au1 -0.00255 0.00208 -0.00206
Au2 -0.00093 0.00066 0.00131
Au3 0.00101 -0.00138 -0.00223
Tl1 0.00314 0.00191 -0.00902
Tl2 -0.00183 -0.00423 -0.00050

Zn10 moved by -0.00059 -0.00371 0.01452
F1 -0.00050 0.00041 -0.00502
F2 0.00147 -0.00288 0.00752
F3 -0.00161 -0.00239 0.00561
F4 0.00224 -0.00126 -0.00412
F5 0.00020 -0.00066 -0.00320
F6 0.00054 0.00126 0.00292
F7 0.01649 -0.00847 0.04951
F8 0.00222 -0.00124 -0.00442
F9 0.00061 0.00018 -0.00520
F10 -0.00223 0.00046 0.00304
F11 0.00077 0.00197 0.00347
F12 0.00051 -0.00041 -0.00322
F13 0.00023 0.00095 -0.00292
F14 -0.00085 0.00200 0.00579
F15 0.00177 0.00550 0.00318
F16 0.00206 -0.00089 -0.00362
F17 -0.00049 0.00109 -0.00337
F18 0.00107 -0.00657 0.00646
F19 -0.00132 0.00373 0.00139
F20 0.00049 0.00072 -0.00480
F21 0.00060 -0.00012 -0.00749
F22 -0.00013 0.00136 0.00206
F23 -0.00894 -0.00556 0.00963
F24 -0.00029 0.00013 -0.00268
F25 -0.00005 -0.00087 -0.00361
F26 -0.00216 0.00090 0.00814
F27 0.00322 -0.00949 0.07701
F28 0.00276 -0.00077 -0.00370
F29 0.00010 0.00022 -0.00268
F30 -0.01083 -0.00604 0.00915
F31 -0.00254 -0.00080 0.00458
F32 0.00179 -0.00143 -0.00394
F33 0.00043 -0.00055 -0.00610
F34 0.00108 -0.00183 0.00422
F35 0.00096 -0.00732 0.00792
F36 0.00068 -0.00019 -0.00366
K1 0.00193 -0.00439 0.00392
Zn1 -0.00066 0.00066 0.00879
Zn2 -0.00354 -0.00885 -0.01296
Zn3 0.00044 0.00080 0.00739
Zn4 0.00229 -0.00331 -0.00764
Zn5 0.00052 -0.00053 0.00841
Zn6 -0.00329 -0.00993 -0.01584
Zn7 -0.00105 -0.00179 0.00700
Zn8 0.00288 -0.00109 -0.00631
Zn9 -0.00024 -0.00037 0.00802
Zn10 0.01274 0.04784 -0.17712
Zn11 0.00019 0.00045 0.00786
Zn12 -0.00624 0.00528 -0.00991
Ag1 -0.00003 -0.00093 -0.00018
Ag2 -0.01125 0.00121 0.00207
Ag3 0.00529 -0.00762 0.00561
Ag4 0.00572 0.00328 0.00436
Ag5 0.00682 0.00321 0.00339
Ag6 -0.00082 -0.00057 0.00080
Au1 -0.01606 0.00706 0.01656
Au2 -0.00060 0.00004 0.00120
Au3 -0.00040 0.00030 0.00061
Tl1 -0.00305 0.01163 0.00592
Tl2 -0.00195 -0.00352 0.00021

Zn10 moved by 0.00059 0.00371 -0.01452
F1 0.00017 -0.00084 0.00699
F2 -0.00071 0.00101 -0.00266
F3 -0.00144 0.00235 -0.00421
F4 0.00024 0.00000 0.00269
F5 -0.00004 0.00040 0.00239
F6 -0.00026 -0.00261 -0.00283
F7 -0.01950 0.00966 -0.04329
F8 0.00093 0.00100 0.00254
F9 -0.00052 -0.00130 0.00326
F10 0.00307 -0.00105 -0.00562
F11 -0.00051 -0.00188 -0.00231
F12 0.00067 -0.00063 0.00242
F13 -0.00025 0.00026 0.00493
F14 -0.00030 -0.00095 -0.00187
F15 -0.00284 -0.00481 0.00036
F16 0.00039 -0.00090 0.00393
F17 -0.00070 0.00001 0.00288
F18 -0.00119 0.00620 -0.00628
F19 -0.00203 -0.00174 -0.00088
F20 0.00368 -0.00104 0.00342
F21 -0.00036 0.00095 0.00499
F22 0.00051 -0.00191 -0.00441
F23 0.00939 0.00605 -0.00877
F24 -0.00037 -0.00038 0.00264
F25 -0.00024 0.00103 0.00373
F26 0.00195 -0.00024 -0.00108
F27 -0.00777 0.00954 -0.08355
F28 -0.00017 0.00045 0.00339
F29 0.00042 0.00024 0.00261
F30 0.00888 0.00752 -0.00914
F31 0.00028 0.00156 -0.00417
F32 -0.00006 -0.00034 0.00234
F33 0.00127 0.00095 0.00097
F34 -0.00048 0.00111 -0.00629
F35 -0.00082 0.00680 -0.00616
F36 -0.00006 0.00060 0.00288
K1 -0.00211 0.00415 -0.00368
Zn1 -0.00002 0.00010 -0.00710
Zn2 0.00392 0.00992 0.01215
Zn3 -0.00035 -0.00055 -0.00649
Zn4 -0.00342 0.00286 0.00844
Zn5 0.00033 0.00075 -0.00687
Zn6 0.00357 0.00913 0.01162
Zn7 0.00036 0.00164 -0.00873
Zn8 -0.00189 0.00392 0.00996
Zn9 0.00023 -0.00122 -0.00556
Zn10 -0.01239 -0.04769 0.17577
Zn11 -0.00068 -0.00133 -0.00584
Zn12 0.00693 -0.00710 0.01315
Ag1 -0.00024 -0.00129 -0.00097
Ag2 0.00586 0.00213 -0.00834
Ag3 -0.00198 0.00695 -0.00822
Ag4 -0.00500 -0.00106 -0.00252
Ag5 -0.00675 -0.00361 -0.00543
Ag6 -0.00091 0.00069 -0.00005
Au1 0.01580 -0.00678 -0.01604
Au2 0.00130 -0.00017 -0.00195
Au3 0.00067 -0.00069 -0.00038
Tl1 0.00667 -0.00645 -0.00711
Tl2 -0.00112 -0.00140 -0.00170

Zn11 moved by 0.01500 0.00000 0.00003
F1 -0.00147 -0.00293 0.00115
F2 -0.00042 -0.00117 0.00242
F3 -0.00043 -0.00007 0.00174
F4 0.00043 0.00138 0.00285
F5 -0.00963 -0.00181 -0.00009
F6 0.00007 -0.00060 -0.00005
F7 -0.00198 0.00030 -0.00019
F8 0.00008 0.00219 -0.00400
F9 -0.00111 -0.00320 -0.00079
F10 0.00017 -0.00045 -0.00143
F11 0.00025 0.00010 0.00079
F12 0.00393 0.00121 -0.00043
F13 0.01798 0.01887 -0.01871
F14 -0.00070 0.00103 0.00161
F15 -0.00078 0.00004 0.00157
F16 0.00086 0.00064 -0.00263
F17 0.00360 0.00222 -0.00016
F18 -0.00016 -0.00020 -0.00023
F19 -0.00096 0.00062 0.00074
F20 0.00162 0.00197 0.00302
F21 0.01061 0.00825 0.00584
F22 -0.00044 -0.00012 -0.00099
F23 0.00009 0.00010 0.00020
F24 -0.01100 -0.00101 0.00030
F25 0.00818 0.00716 0.00469
F26 -0.00007 0.00045 0.00400
F27 -0.00102 -0.00069 0.00070
F28 -0.00452 -0.00047 0.00115
F29 0.03120 -0.01106 0.00545
F30 -0.00070 0.00077 0.00010
F31 -0.00043 0.00036 -0.00049
F32 -0.00475 -0.00200 -0.00017
F33 0.01390 0.00956 -0.01396
F34 0.00041 -0.00013 -0.00089
F35 0.00034 -0.00037 0.00021
F36 0.02445 -0.00853 0.00264
K1 0.00160 0.00099 -0.00134
Zn1 0.00675 -0.01628 -0.00090
Zn2 -0.00048 0.00040 -0.00084
Zn3 0.00231 0.01653 0.00249
Zn4 0.00017 -0.00028 0.00076
Zn5 0.00781 -0.01820 -0.00148
Zn6 0.00012 -0.00019 -0.00164
Zn7 0.00236 0.01776 0.00156
Zn8 0.00041 0.00107 0.00166
Zn9 0.04118 0.00961 -0.00111
Zn10 0.00021 0.00057 -0.00173
Zn11 -0.13899 -0.03157 0.00910
Zn12 0.00056 -0.00090 0.00152
Ag1 -0.00122 -0.00348 -0.00539
Ag2 -0.00134 0.00191 -0.00305
Ag3 0.00074 -0.00007 -0.00048
Ag4 -0.00024 0.00160 0.00191
Ag5 -0.00075 -0.00156 -0.00511
Ag6 0.00105 0.00108 -0.00068
Au1 0.00102 -0.00018 -0.00056
Au2 -0.00149 0.00022 0.00064
Au3 0.00228 -0.00068 0.00161
Tl1 0.00092 0.00134 0.00867
Tl2 -0.00256 -0.00213 -0.00160

Zn11 moved by -0.01500 0.00000 -0.00003
F1 0.00114 0.00250 0.00085
F2 0.00118 -0.00069 0.00250
F3 -0.00259 0.00002 -0.00025
F4 0.00210 -0.00264 -0.00424
F5 0.00976 0.00166 -0.00071
F6 0.00021 -0.00075 0.00013
F7 -0.00237 0.00103 0.00052
F8 0.00307 -0.00242 0.00209
F9 0.00121 0.00209 -0.00114
F10 0.00071 -0.00013 -0.00124
F11 0.00001 -0.00001 0.00037
F12 -0.00270 -0.00227 -0.00036
F13 -0.01795 -0.01676 0.01986
F14 -0.00045 0.00003 0.00237
F15 -0.00025 0.00070 0.00203
F16 0.00159 -0.00244 0.00298
F17 -0.00484 -0.00109 -0.00033
F18 -0.00003 0.00008 0.00033
F19 -0.00240 0.00134 -0.00031
F20 0.00252 -0.00232 -0.00444
F21 -0.01052 -0.00722 -0.00815
F22 0.00083 -0.00043 -0.00141
F23 0.00026 0.00040 0.00047
F24 0.01036 0.00066 -0.00035
F25 -0.00826 -0.00701 -0.00456
F26 -0.00016 0.00019 0.00314
F27 -0.00278 0.00024 0.00195
F28 0.00708 0.00016 -0.00136
F29 -0.03504 0.01382 -0.00608
F30 -0.00111 0.00071 0.00013
F31 -0.00182 0.00041 0.00082
F32 0.00650 0.00024 -0.00152
F33 -0.01213 -0.00969 0.00935
F34 0.00020 -0.00060 -0.00127
F35 -0.00017 -0.00030 0.00166
F36 -0.02046 0.00717 -0.00289
K1 -0.00183 -0.00117 0.00156
Zn1 -0.00740 0.01681 0.00257
Zn2 0.00077 0.00048 0.00010
Zn3 -0.00205 -0.01623 -0.00162
Zn4 -0.00120 -0.00021 0.00007
Zn5 -0.00698 0.01863 0.00302
Zn6 0.00025 -0.00042 -0.00266
Zn7 -0.00320 -0.01794 -0.00330
Zn8 0.00048 0.00182 0.00196
Zn9 -0.04120 -0.01118 0.00357
Zn10 0.00066 -0.00015 -0.00282
Zn11 0.13934 0.02953 -0.00695
Zn12 0.00012 -0.00092 0.00175
Ag1 0.00088 0.00127 0.00432
Ag2 -0.00417 0.00143 -0.00320
Ag3 0.00263 -0.00069 -0.00209
Ag4 0.00088 0.00063 -0.00004
Ag5 0.00094 0.00119 0.00308
Ag6 -0.00275 -0.00099 0.00141
Au1 -0.00111 0.00036 0.00080
Au2 0.00221 -0.00037 -0.00136
Au3 -0.00196 0.00028 -0.00137
Tl1 0.00258 0.00392 -0.00980
Tl2 -0.00053 -0.00277 0.00007

Zn11 moved by -0.00599 0.01375 0.00005
F1 -0.00288 -0.00649 0.00133
F2 0.00101 -0.00039 0.00286
F3 -0.00142 0.00033 0.00157
F4 0.00451 -0.00343 -0.00450
F5 0.00050 0.00079 -0.00102
F6 0.00020 -0.00035 0.00031
F7 -0.00282 0.00038 0.00022
F8 0.00254 -0.00302 0.00221
F9 -0.00246 -0.00654 -0.00098
F10 0.00082 -0.00089 -0.00065
F11 0.00007 0.00025 0.00075
F12 0.00295 -0.00909 0.00029
F13 0.01065 0.02574 -0.01657
F14 -0.00053 0.00018 0.00227
F15 -0.00102 -0.00035 0.00167
F16 0.00216 -0.00347 0.00278
F17 0.00131 -0.00835 -0.00003
F18 -0.00012 -0.00029 -0.00014
F19 -0.00205 0.00159 0.00150
F20 0.00431 -0.00309 -0.00490
F21 0.00298 0.02229 0.01361
F22 0.00014 0.00018 -0.00113
F23 0.00004 0.00001 0.00006
F24 0.00064 -0.00001 -0.00077
F25 0.00337 0.02700 0.01805
F26 0.00023 -0.00026 0.00285
F27 -0.00318 0.00118 -0.00023
F28 0.00335 0.00227 0.00006
F29 -0.02589 0.01860 -0.00480
F30 -0.00093 0.00062 0.00028
F31 -0.00201 0.00097 -0.00078
F32 0.00399 0.00236 -0.00137
F33 0.00583 0.02108 -0.01576
F34 0.00073 -0.00073 -0.00235
F35 -0.00012 -0.00014 0.00160
F36 -0.01454 0.01472 -0.00220
K1 0.00074 0.00050 -0.00180
Zn1 -0.00973 0.01881 0.00126
Zn2 0.00035 0.00008 -0.00174
Zn3 0.01490 0.02419 -0.00134
Zn4 -0.00074 -0.00052 -0.00031
Zn5 -0.00965 0.02002 0.00235
Zn6 0.00048 -0.00027 -0.00149
Zn7 0.01405 0.02395 -0.00165
Zn8 0.00011 0.00157 0.00230
Zn9 -0.02514 -0.01884 0.00423
Zn10 0.00077 0.00018 -0.00158
Zn11 0.02758 -0.16306 0.00460
Zn12 0.00011 -0.00037 0.00202
Ag1 -0.00219 -0.00580 0.00385
Ag2 -0.00248 0.00149 -0.00145
Ag3 0.00146 0.00299 0.00134
Ag4 -0.00013 0.00505 0.00445
Ag5 -0.00133 -0.00348 0.00266
Ag6 0.00014 0.00053 -0.00151
Au1 -0.00173 0.00104 0.00142
Au2 -0.00051 0.00065 -0.00374
Au3 0.00145 -0.00125 0.00031
Tl1 0.00135 -0.00202 -0.00761
Tl2 -0.00217 0.00088 -0.00270

Zn11 moved by 0.00599 -0.01375 -0.00005
F1 0.00256 0.00608 0.00068
F2 -0.00025 -0.00147 0.00207
F3 -0.00161 -0.00039 -0.00008
F4 -0.00201 0.00217 0.00312
F5 -0.00038 -0.00105 0.00022
F6 0.00009 -0.00101 -0.00023
F7 -0.00153 0.00095 0.00011
F8 0.00060 0.00276 -0.00412
F9 0.00255 0.00542 -0.00096
F10 0.00006 0.00031 -0.00202
F11 0.00020 -0.00016 0.00041
F12 -0.00176 0.00811 -0.00110
F13 -0.00984 -0.02412 0.01770
F14 -0.00062 0.00087 0.00171
F15 -0.00001 0.00109 0.00193
F16 0.00028 0.00169 -0.00243
F17 -0.00253 0.00940 -0.00046
F18 -0.00007 0.00017 0.00023
F19 -0.00130 0.00038 -0.00106
F20 -0.00013 0.00277 0.00347
F21 -0.00206 -0.02057 -0.01483
F22 0.00025 -0.00073 -0.00129
F23 0.00031 0.00049 0.00062
F24 -0.00127 -0.00023 0.00073
F25 -0.00443 -0.02835 -0.01973
F26 -0.00046 0.00090 0.00429
F27 -0.00062 -0.00162 0.00286
F28 -0.00077 -0.00260 -0.00035
F29 0.02338 -0.01723 0.00438
F30 -0.00088 0.00087 -0.00005
F31 -0.00024 -0.00021 0.00111
F32 -0.00226 -0.00413 -0.00023
F33 -0.00486 -0.02130 0.01161
F34 -0.00012 0.00001 0.00020
F35 0.00028 -0.00053 0.00028
F36 0.01752 -0.01507 0.00177
K1 -0.00097 -0.00069 0.00203
Zn1 0.00920 -0.01814 0.00043
Zn2 -0.00006 0.00080 0.00100
Zn3 -0.01502 -0.02404 0.00225
Zn4 -0.00029 0.00002 0.00114
Zn5 0.01034 -0.01973 -0.00083
Zn6 -0.00012 -0.00034 -0.00280
Zn7 -0.01454 -0.02405 -0.00012
Zn8 0.00078 0.00133 0.00133
Zn9 0.02514 0.01727 -0.00178
Zn10 0.00011 0.00024 -0.00296
Zn11 -0.02738 0.16284 -0.00217
Zn12 0.00057 -0.00146 0.00124
Ag1 0.00190 0.00364 -0.00493
Ag2 -0.00303 0.00184 -0.00481
Ag3 0.00191 -0.00374 -0.00389
Ag4 0.00078 -0.00283 -0.00261
Ag5 0.00149 0.00308 -0.00470
Ag6 -0.00184 -0.00042 0.00223
Au1 0.00165 -0.00086 -0.00119
Au2 0.00122 -0.00080 0.00301
Au3 -0.00117 0.00086 -0.00004
Tl1 0.00219 0.00732 0.00642
Tl2 -0.00092 -0.00578 0.00120

Zn11 moved by -0.00059 -0.00371 0.01452
F1 0.00027 0.00180 0.00391
F2 -0.00013 -0.00110 -0.00170
F3 -0.00197 0.00128 -0.00397
F4 0.00233 -0.00147 0.00277
F5 0.00084 -0.00002 0.00392
F6 0.00015 -0.00044 -0.00260
F7 -0.00172 0.00041 -0.00280
F8 0.00175 0.00104 0.00127
F9 0.00063 0.00158 0.00184
F10 0.00019 -0.00009 -0.00515
F11 0.00023 0.00015 -0.00229
F12 -0.00054 0.00185 0.00367
F13 -0.02135 -0.02911 0.04512
F14 -0.00069 0.00138 -0.00166
F15 -0.00042 0.00045 -0.00099
F16 0.00029 -0.00013 0.00252
F17 -0.00177 0.00294 0.00381
F18 -0.00010 -0.00047 -0.00232
F19 -0.00162 0.00160 -0.00439
F20 0.00303 -0.00104 0.00341
F21 0.00292 0.00899 0.02381
F22 0.00078 0.00018 -0.00546
F23 0.00012 -0.00015 -0.00230
F24 0.00070 -0.00001 0.00471
F25 0.00096 0.01010 0.02443
F26 -0.00018 -0.00004 0.00002
F27 -0.00222 -0.00111 -0.00244
F28 0.00315 -0.00091 0.00246
F29 0.00508 -0.00420 0.00737
F30 -0.00070 0.00087 -0.00260
F31 -0.00155 0.00000 -0.00351
F32 0.00171 -0.00204 0.00260
F33 -0.01352 -0.02376 0.03544
F34 0.00083 -0.00113 -0.00497
F35 0.00028 -0.00012 -0.00243
F36 0.00412 -0.00387 0.00731
K1 -0.00230 -0.00195 0.00311
Zn1 0.00092 -0.00369 -0.00735
Zn2 0.00003 -0.00030 0.00794
Zn3 -0.00220 -0.00967 -0.02396
Zn4 -0.00028 -0.00104 0.00713
Zn5 0.00174 -0.00373 -0.00786
Zn6 0.00024 -0.00008 0.00457
Zn7 -0.00281 -0.00990 -0.02606
Zn8 0.00028 0.00166 0.00822
Zn9 0.00245 0.00479 -0.01022
Zn10 0.00038 0.00064 0.00444
Zn11 0.02036 0.05540 -0.13357
Zn12 0.00032 -0.00047 0.00804
Ag1 -0.00470 0.00314 0.00985
Ag2 -0.00224 0.00249 -0.00175
Ag3 0.00128 0.00131 0.00006
Ag4 -0.00001 0.00324 0.00338
Ag5 -0.00348 0.00283 0.00530
Ag6 -0.00307 -0.00167 0.00310
Au1 -0.00051 0.00021 0.00069
Au2 0.00289 -0.00144 0.00250
Au3 0.00078 -0.00026 0.00230
Tl1 0.00869 0.00079 0.00968
Tl2 -0.00062 -0.00570 0.00164

Zn11 moved by 0.00059 0.00371 -0.01452
F1 -0.00060 -0.00224 -0.00193
F2 0.00088 -0.00077 0.00662
F3 -0.00107 -0.00131 0.00545
F4 0.00019 0.00020 -0.00426
F5 -0.00065 -0.00028 -0.00472
F6 0.00014 -0.00091 0.00268
F7 -0.00263 0.00091 0.00312
F8 0.00141 -0.00129 -0.00308
F9 -0.00052 -0.00268 -0.00376
F10 0.00069 -0.00050 0.00247
F11 0.00004 -0.00005 0.00345
F12 0.00170 -0.00290 -0.00444
F13 0.02375 0.03388 -0.04583
F14 -0.00047 -0.00031 0.00564
F15 -0.00061 0.00029 0.00460
F16 0.00217 -0.00165 -0.00225
F17 0.00059 -0.00181 -0.00432
F18 -0.00009 0.00034 0.00241
F19 -0.00172 0.00035 0.00484
F20 0.00113 0.00073 -0.00472
F21 -0.00230 -0.00713 -0.02589
F22 -0.00040 -0.00072 0.00305
F23 0.00023 0.00065 0.00298
F24 -0.00139 -0.00021 -0.00475
F25 -0.00153 -0.01094 -0.02458
F26 -0.00005 0.00068 0.00712
F27 -0.00160 0.00066 0.00508
F28 -0.00058 0.00058 -0.00284
F29 -0.00446 0.00457 -0.00725
F30 -0.00111 0.00061 0.00283
F31 -0.00069 0.00077 0.00384
F32 0.00004 0.00026 -0.00409
F33 0.01345 0.02104 -0.03808
F34 -0.00023 0.00041 0.00281
F35 -0.00012 -0.00055 0.00430
F36 -0.00346 0.00430 -0.00822
K1 0.00210 0.00178 -0.00288
Zn1 -0.00162 0.00455 0.00902
Zn2 0.00026 0.00118 -0.00868
Zn3 0.00230 0.00997 0.02471
Zn4 -0.00075 0.00054 -0.00630
Zn5 -0.00085 0.00381 0.00938
Zn6 0.00012 -0.00054 -0.00887
Zn7 0.00210 0.00968 0.02443
Zn8 0.00061 0.00124 -0.00460
Zn9 -0.00246 -0.00637 0.01266
Zn10 0.00050 -0.00021 -0.00898
Zn11 -0.02187 -0.05663 0.13563
Zn12 0.00035 -0.00135 -0.00477
Ag1 0.00450 -0.00543 -0.01103
Ag2 -0.00326 0.00085 -0.00453
Ag3 0.00208 -0.00205 -0.00264
Ag4 0.00066 -0.00103 -0.00150
Ag5 0.00358 -0.00315 -0.00730
Ag6 0.00133 0.00176 -0.00239
Au1 0.00040 -0.00001 -0.00042
Au2 -0.00222 0.00131 -0.00321
Au3 -0.00052 -0.00011 -0.00202
Tl1 -0.00500 0.00445 -0.01082
Tl2 -0.00244 0.00076 -0.00318

Zn12 moved by 0.01500 0.00000 0.00003
F1 -0.00084 -0.00009 0.00122
F2 0.01074 0.00730 0.01010
F3 -0.00146 0.00254 0.00486
F4 0.00200 -0.00068 -0.00140
F5 0.00002 -0.00025 -0.00067
F6 0.00419 0.00073 0.00015
F7 -0.00805 0.00037 0.00142
F8 0.00150 -0.00051 -0.00124
F9 0.00006 -0.00040 -0.00119
F10 0.01819 0.01691 -0.01966
F11 0.00330 0.00187 0.00061
F12 0.00067 -0.00052 -0.00028
F13 -0.00026 0.00049 0.00095
F14 -0.00167 -0.00202 0.00215
F15 -0.00211 0.00311 -0.00161
F16 0.00195 -0.00128 0.00071
F17 -0.00060 0.00060 -0.00036
F18 -0.00932 -0.00201 0.00041
F19 -0.00203 0.00252 -0.00263
F20 0.00290 -0.00037 0.00001
F21 -0.00037 0.00043 -0.00122
F22 -0.00118 -0.00306 -0.00098
F23 0.02719 -0.00967 0.00387
F24 -0.00023 -0.00013 -0.00012
F25 -0.00004 0.00033 0.00023
F26 0.01254 0.00951 -0.00671
F27 -0.00845 -0.00166 0.00162
F28 0.00147 -0.00050 -0.00045
F29 0.00040 0.00028 -0.00007
F30 0.03760 -0.01413 0.00571
F31 -0.00200 0.00241 0.00374
F32 0.00148 -0.00103 -0.00138
F33 0.00067 0.00030 -0.00235
F34 0.00832 0.00716 0.00408
F35 -0.01065 -0.00086 0.00131
F36 0.00033 0.00013 -0.00067
K1 0.00158 0.00096 -0.00139
Zn1 -0.00047 0.00050 0.00148
Zn2 0.00716 -0.01845 -0.00254
Zn3 0.00013 -0.00010 0.00033
Zn4 0.00255 0.01772 0.00274
Zn5 0.00004 0.00020 0.00034
Zn6 0.00740 -0.01659 -0.00383
Zn7 0.00009 -0.00003 -0.00072
Zn8 0.00235 0.01744 0.00325
Zn9 -0.00019 -0.00067 0.00165
Zn10 0.04172 0.01054 -0.00478
Zn11 -0.00003 -0.00060 0.00097
Zn12 -0.14753 -0.02647 0.00615
Ag1 -0.00069 -0.00063 0.00038
Ag2 -0.00371 0.00019 0.00536
Ag3 0.00341 0.00042 -0.00199
Ag4 -0.00070 -0.00126 -0.00395
Ag5 -0.00049 -0.00149 -0.00537
Ag6 -0.00184 0.00019 0.00104
Au1 0.00212 -0.00041 0.00161
Au2 -0.00150 0.00028 0.00054
Au3 0.00123 -0.00047 -0.00058
Tl1 0.00408 0.00335 0.00043
Tl2 -0.00295 -0.00245 -0.00132

Zn12 moved by -0.01500 0.00000 -0.00003
F1 0.00051 -0.00033 0.00077
F2 -0.00986 -0.00941 -0.00541
F3 -0.00157 -0.00256 -0.00333
F4 0.00053 -0.00060 -0.00004
F5 0.00014 0.00000 -0.00014
F6 -0.00385 -0.00211 -0.00008
F7 0.00373 0.00094 -0.00119
F8 0.00166 0.00026 -0.00062
F9 0.00003 -0.00072 -0.00074
F10 -0.01738 -0.01840 0.01785
F11 -0.00309 -0.00176 0.00054
F12 0.00050 -0.00052 -0.00052
F13 0.00023 0.00072 0.00106
F14 0.00051 0.00307 0.00183
F15 0.00109 -0.00240 0.00526
F16 0.00050 -0.00050 -0.00039
F17 -0.00058 0.00051 -0.00013
F18 0.00916 0.00178 -0.00032
F19 -0.00131 -0.00055 0.00305
F20 0.00126 0.00006 -0.00140
F21 0.00060 0.00040 -0.00127
F22 0.00157 0.00252 -0.00143
F23 -0.03060 0.01219 -0.00381
F24 -0.00044 -0.00013 0.00008
F25 -0.00026 -0.00016 -0.00011
F26 -0.01288 -0.00843 0.01341
F27 0.00465 0.00122 0.00112
F28 0.00112 0.00017 0.00014
F29 0.00012 0.00018 0.00000
F30 -0.03477 0.01323 -0.00497
F31 -0.00026 -0.00166 -0.00345
F32 0.00024 -0.00074 -0.00021
F33 0.00103 0.00010 -0.00277
F34 -0.00796 -0.00787 -0.00624
F35 0.01079 0.00028 0.00057
F36 0.00028 0.00029 -0.00011
K1 -0.00177 -0.00115 0.00161
Zn1 -0.00021 0.00025 0.00020
Zn2 -0.00684 0.01913 0.00179
Zn3 -0.00003 0.00034 0.00056
Zn4 -0.00343 -0.01818 -0.00191
Zn5 0.00081 0.00002 0.00119
Zn6 -0.00706 0.01619 -0.00046
Zn7 -0.00077 -0.00012 -0.00102
Zn8 -0.00164 -0.01460 0.00040
Zn9 0.00018 -0.00092 0.00081
Zn10 -0.04083 -0.01012 0.00023
Zn11 -0.00046 -0.00029 0.00104
Zn12 0.14754 0.02579 -0.00288
Ag1 0.00044 -0.00162 -0.00153
Ag2 -0.00171 0.00313 -0.01166
Ag3 -0.00008 -0.00114 -0.00057
Ag4 0.00144 0.00345 0.00575
Ag5 0.00057 0.00113 0.00336
Ag6 0.00010 -0.00007 -0.00031
Au1 -0.00227 0.00062 -0.00134
Au2 0.00217 -0.00041 -0.00128
Au3 -0.00098 0.00009 0.00084
Tl1 -0.00046 0.00188 -0.00163
Tl2 -0.00009 -0.00249 -0.00020

Zn12 moved by -0.00599 0.01375 0.00005
F1 -0.00019 0.00029 0.00107
F2 0.00191 0.02000 0.01510
F3 0.00016 -0.00349 -0.00338
F4 0.00034 -0.00005 -0.00169
F5 0.00005 -0.00043 -0.00059
F6 0.00202 -0.00937 0.00005
F7 -0.00010 0.00310 0.00028
F8 0.00114 -0.00111 -0.00080
F9 0.00021 -0.00079 -0.00047
F10 0.00991 0.02349 -0.01740
F11 0.00253 -0.00854 0.00115
F12 0.00050 -0.00031 -0.00003
F13 0.00035 -0.00002 0.00159
F14 -0.00308 -0.00524 0.00187
F15 0.00088 -0.00287 0.00495
F16 0.00083 -0.00024 0.00142
F17 -0.00058 0.00094 0.00006
F18 0.00014 0.00100 -0.00056
F19 -0.00074 -0.00154 0.00276
F20 0.00199 0.00027 0.00043
F21 0.00029 0.00117 -0.00118
F22 -0.00253 -0.00661 -0.00096
F23 -0.02267 0.01762 -0.00282
F24 -0.00040 0.00016 0.00021
F25 0.00027 -0.00033 -0.00129
F26 0.00555 0.02165 -0.01035
F27 0.00165 0.00310 0.00141
F28 0.00070 -0.00047 -0.00019
F29 0.00023 0.00012 0.00012
F30 -0.02604 0.01877 -0.00399
F31 0.00218 -0.00244 -0.00374
F32 0.00029 -0.00018 -0.00224
F33 0.00096 -0.00060 -0.00338
F34 0.00522 0.02955 0.01968
F35 0.00141 -0.00037 -0.00012
F36 0.00027 -0.00016 -0.00100
K1 0.00075 0.00050 -0.00175
Zn1 -0.00003 0.00057 0.00138
Zn2 -0.00969 0.02054 0.00092
Zn3 -0.00034 0.00037 0.00085
Zn4 0.01333 0.02344 0.00018
Zn5 0.00055 -0.00042 -0.00073
Zn6 -0.00950 0.01794 -0.00158
Zn7 -0.00051 -0.00064 -0.00151
Zn8 0.01542 0.02541 -0.00022
Zn9 0.00018 -0.00067 0.00208
Zn10 -0.02489 -0.01758 0.00070
Zn11 -0.00033 0.00017 0.00160
Zn12 0.03494 -0.16557 0.00481
Ag1 -0.00058 0.00282 0.00303
Ag2 -0.00353 -0.00220 -0.01014
Ag3 0.00246 -0.00014 -0.00310
Ag4 -0.00172 -0.00361 0.00540
Ag5 -0.00112 -0.00385 0.00238
Ag6 -0.00085 0.00328 0.00259
Au1 0.00125 -0.00100 0.00038
Au2 -0.00050 0.00062 -0.00359
Au3 -0.00163 0.00077 0.00151
Tl1 0.00281 0.00243 0.00197
Tl2 -0.00212 0.00076 -0.00317

Zn12 moved by 0.00599 -0.01375 -0.00005
F1 -0.00013 -0.00072 0.00093
F2 -0.00183 -0.02264 -0.01136
F3 -0.00321 0.00345 0.00492
F4 0.00217 -0.00123 0.00026
F5 0.00011 0.00017 -0.00021
F6 -0.00171 0.00807 0.00002
F7 -0.00425 -0.00177 0.00003
F8 0.00202 0.00086 -0.00107
F9 -0.00012 -0.00032 -0.00146
F10 -0.00986 -0.02449 0.01558
F11 -0.00229 0.00857 0.00003
F12 0.00068 -0.00073 -0.00077
F13 -0.00039 0.00123 0.00042
F14 0.00193 0.00629 0.00212
F15 -0.00190 0.00361 -0.00131
F16 0.00162 -0.00155 -0.00110
F17 -0.00061 0.00017 -0.00055
F18 -0.00030 -0.00112 0.00065
F19 -0.00261 0.00349 -0.00235
F20 0.00216 -0.00058 -0.00181
F21 -0.00005 -0.00034 -0.00132
F22 0.00291 0.00605 -0.00146
F23 0.02036 -0.01628 0.00309
F24 -0.00026 -0.00041 -0.00026
F25 -0.00056 0.00050 0.00140
F26 -0.00510 -0.02041 0.01652
F27 -0.00545 -0.00354 0.00124
F28 0.00189 0.00015 -0.00011
F29 0.00029 0.00034 -0.00019
F30 0.02736 -0.01817 0.00453
F31 -0.00441 0.00320 0.00401
F32 0.00144 -0.00160 0.00065
F33 0.00074 0.00100 -0.00174
F34 -0.00379 -0.02868 -0.01999
F35 -0.00129 -0.00031 0.00199
F36 0.00034 0.00058 0.00022
K1 -0.00095 -0.00067 0.00196
Zn1 -0.00065 0.00019 0.00030
Zn2 0.01014 -0.01973 -0.00165
Zn3 0.00043 -0.00014 0.00004
Zn4 -0.01455 -0.02397 0.00067
Zn5 0.00030 0.00064 0.00226
Zn6 0.00971 -0.01848 -0.00273
Zn7 -0.00017 0.00050 -0.00023
Zn8 -0.01432 -0.02242 0.00382
Zn9 -0.00020 -0.00091 0.00038
Zn10 0.02575 0.01799 -0.00524
Zn11 -0.00016 -0.00105 0.00042
Zn12 -0.03478 0.16281 -0.00196
Ag1 0.00033 -0.00505 -0.00414
Ag2 -0.00193 0.00549 0.00388
Ag3 0.00087 -0.00060 0.00055
Ag4 0.00241 0.00575 -0.00360
Ag5 0.00123 0.00352 -0.00439
Ag6 -0.00089 -0.00316 -0.00187
Au1 -0.00137 0.00119 -0.00014
Au2 0.00118 -0.00074 0.00286
Au3 0.00187 -0.00115 -0.00124
Tl1 0.00080 0.00282 -0.00316
Tl2 -0.00092 -0.00569 0.00162

Zn12 moved by -0.00059 -0.00371 0.01452
F1 0.00037 0.00019 -0.00318
F2 0.00300 0.00688 0.02772
F3 -0.00033 -0.00111 0.00485
F4 0.00083 -0.00102 -0.00437
F5 0.00009 -0.00056 -0.00276
F6 -0.00123 0.00177 0.00406
F7 -0.00027 -0.00011 0.00302
F8 0.00168 0.00008 -0.00389
F9 -0.00015 -0.00044 -0.00442
F10 -0.02235 -0.03205 0.04380
F11 -0.00091 0.00242 0.00467
F12 0.00071 -0.00041 -0.00352
F13 -0.00025 0.00085 -0.00270
F14 0.00002 0.00250 0.00478
F15 -0.00106 0.00184 0.00377
F16 0.00126 -0.00026 -0.00441
F17 -0.00053 0.00072 -0.00291
F18 0.00034 0.00010 0.00428
F19 -0.00264 0.00174 0.00278
F20 0.00216 0.00121 -0.00588
F21 0.00052 0.00054 -0.00499
F22 0.00071 0.00182 0.00176
F23 0.00563 -0.00453 0.00870
F24 -0.00047 0.00016 -0.00265
F25 0.00040 -0.00068 -0.00384
F26 -0.01239 -0.02060 0.03849
F27 -0.00116 -0.00138 0.00409
F28 0.00173 -0.00039 -0.00302
F29 0.00053 0.00040 -0.00274
F30 0.00353 -0.00341 0.00698
F31 -0.00009 -0.00043 0.00378
F32 0.00024 -0.00210 -0.00505
F33 0.00070 -0.00002 -0.00632
F34 0.00205 0.01113 0.02353
F35 0.00091 -0.00033 0.00565
F36 0.00022 -0.00009 -0.00304
K1 -0.00226 -0.00192 0.00309
Zn1 -0.00029 0.00050 0.00766
Zn2 0.00137 -0.00313 -0.00916
Zn3 0.00001 0.00044 0.00691
Zn4 -0.00308 -0.01003 -0.02482
Zn5 0.00035 -0.00050 0.00928
Zn6 0.00180 -0.00478 -0.01046
Zn7 -0.00032 -0.00061 0.00546
Zn8 -0.00213 -0.00856 -0.02222
Zn9 0.00011 -0.00052 0.00801
Zn10 0.00314 0.00574 -0.01358
Zn11 -0.00037 -0.00025 0.00734
Zn12 0.01785 0.05344 -0.13085
Ag1 -0.00048 0.00095 0.00177
Ag2 0.00376 -0.00017 0.00630
Ag3 -0.00049 -0.00178 0.00151
Ag4 -0.00423 0.00541 0.01111
Ag5 -0.00335 0.00289 0.00536
Ag6 -0.00115 0.00158 0.00174
Au1 0.00063 0.00000 0.00217
Au2 0.00291 -0.00139 0.00235
Au3 -0.00028 -0.00010 0.00062
Tl1 0.00311 0.00421 0.00107
Tl2 -0.00038 -0.00590 0.00230

Zn12 moved by 0.00059 0.00371 -0.01452
F1 -0.00068 -0.00061 0.00518
F2 -0.00266 -0.00982 -0.02324
F3 -0.00270 0.00106 -0.00343
F4 0.00168 -0.00025 0.00293
F5 0.00007 0.00030 0.00196
F6 0.00151 -0.00314 -0.00397
F7 -0.00405 0.00144 -0.00262
F8 0.00147 -0.00034 0.00201
F9 0.00025 -0.00068 0.00248
F10 0.02088 0.02803 -0.04390
F11 0.00119 -0.00233 -0.00353
F12 0.00046 -0.00063 0.00271
F13 0.00021 0.00036 0.00472
F14 -0.00119 -0.00147 -0.00082
F15 0.00003 -0.00110 -0.00022
F16 0.00117 -0.00151 0.00472
F17 -0.00067 0.00038 0.00242
F18 -0.00056 -0.00019 -0.00419
F19 -0.00072 0.00022 -0.00228
F20 0.00199 -0.00155 0.00452
F21 -0.00029 0.00029 0.00250
F22 -0.00031 -0.00235 -0.00415
F23 -0.00532 0.00502 -0.00785
F24 -0.00019 -0.00041 0.00261
F25 -0.00069 0.00084 0.00396
F26 0.01387 0.02435 -0.03388
F27 -0.00267 0.00094 -0.00154
F28 0.00086 0.00007 0.00272
F29 -0.00001 0.00007 0.00268
F30 -0.00549 0.00500 -0.00693
F31 -0.00217 0.00119 -0.00340
F32 0.00151 0.00036 0.00347
F33 0.00099 0.00042 0.00120
F34 -0.00117 -0.01088 -0.02546
F35 -0.00071 -0.00038 -0.00378
F36 0.00039 0.00051 0.00226
K1 0.00203 0.00172 -0.00288
Zn1 -0.00039 0.00026 -0.00598
Zn2 -0.00112 0.00415 0.00842
Zn3 0.00008 -0.00020 -0.00602
Zn4 0.00207 0.00961 0.02553
Zn5 0.00050 0.00072 -0.00775
Zn6 -0.00141 0.00406 0.00617
Zn7 -0.00036 0.00047 -0.00720
Zn8 0.00301 0.01140 0.02600
Zn9 -0.00013 -0.00108 -0.00556
Zn10 -0.00227 -0.00533 0.00905
Zn11 -0.00011 -0.00064 -0.00533
Zn12 -0.01607 -0.05499 0.13432
Ag1 0.00023 -0.00318 -0.00292
Ag2 -0.00937 0.00351 -0.01262
Ag3 0.00386 0.00105 -0.00404
Ag4 0.00484 -0.00315 -0.00921
Ag5 0.00352 -0.00331 -0.00741
Ag6 -0.00059 -0.00147 -0.00098
Au1 -0.00073 0.00018 -0.00195
Au2 -0.00219 0.00125 -0.00310
Au3 0.00055 -0.00029 -0.00038
Tl1 0.00048 0.00103 -0.00222
Tl2 -0.00269 0.00101 -0.00381

Ag1 moved by 0.01500 0.00000 0.00003
F1 -0.00102 -0.00119 0.00087
F2 0.00030 -0.00103 0.00245
F3 -0.00148 0.00006 0.00055
F4 0.00178 -0.00329 0.00274
F5 -0.00181 0.00084 -0.00100
F6 -0.00170 0.00015 -0.00048
F7 -0.00310 0.00032 0.00019
F8 0.00162 -0.00003 -0.00112
F9 -0.00005 -0.00066 -0.00091
F10 -0.00006 -0.00109 -0.00179
F11 0.00220 -0.00003 -0.00044
F12 0.00175 -0.00099 -0.00030
F13 0.00180 0.00120 0.00127
F14 -0.00074 0.00056 0.00345
F15 -0.00063 0.00037 0.00147
F16 0.00103 -0.00101 0.00038
F17 -0.00088 0.00131 -0.00041
F18 -0.00214 0.00018 -0.00006
F19 -0.00175 -0.00011 0.00234
F20 0.00206 -0.00022 -0.00072
F21 0.00022 0.00054 -0.00087
F22 0.00103 0.00021 -0.00017
F23 0.00061 -0.00069 -0.00020
F24 0.00010 -0.00122 -0.00054
F25 0.00271 0.00047 -0.00317
F26 -0.00001 0.00044 0.00398
F27 -0.00193 -0.00027 0.00129
F28 0.00304 0.00369 0.00500
F29 -0.00176 0.00038 -0.00017
F30 -0.00119 0.00152 -0.00004
F31 0.00449 0.00260 0.00808
F32 0.00076 -0.00090 -0.00117
F33 0.00070 0.00031 -0.00107
F34 0.00158 -0.00031 -0.00158
F35 0.00120 -0.00084 0.00100
F36 0.00242 0.00015 -0.00145
K1 -0.00036 0.00733 0.00015
Zn1 -0.00075 -0.00084 0.00376
Zn2 -0.00028 -0.00073 0.00244
Zn3 0.00240 0.00264 -0.00221
Zn4 0.00172 0.00237 -0.00200
Zn5 0.00073 0.00041 0.00083
Zn6 0.00199 -0.00018 0.00315
Zn7 -0.00080 -0.00049 -0.00145
Zn8 -0.00056 -0.00088 -0.00370
Zn9 0.00176 -0.00045 0.00680
Zn10 0.00079 0.00044 -0.00210
Zn11 -0.00126 -0.00308 -0.00446
Zn12 -0.00022 -0.00163 0.00108
Ag1 -0.03400 -0.01081 -0.00463
Ag2 -0.00285 0.00177 -0.00295
Ag3 0.00182 -0.00048 -0.00132
Ag4 -0.00083 0.01141 0.00085
Ag5 0.00020 -0.00030 -0.00106
Ag6 -0.00058 0.00003 0.00038
Au1 0.00323 -0.00180 -0.00160
Au2 0.00319 -0.00191 -0.00206
Au3 0.01389 -0.00462 -0.00610
Tl1 0.00147 0.00274 -0.00050
Tl2 -0.00184 -0.00235 -0.00071

Ag1 moved by -0.01500 0.00000 -0.00003
F1 0.00070 0.00078 0.00112
F2 0.00046 -0.00083 0.00247
F3 -0.00156 -0.00012 0.00092
F4 0.00076 0.00183 -0.00407
F5 0.00197 -0.00107 0.00018
F6 0.00198 -0.00153 0.00057
F7 -0.00125 0.00102 0.00015
F8 0.00154 -0.00022 -0.00074
F9 0.00015 -0.00045 -0.00102
F10 0.00094 0.00050 -0.00088
F11 -0.00196 0.00012 0.00160
F12 -0.00058 -0.00005 -0.00050
F13 -0.00182 0.00006 0.00083
F14 -0.00041 0.00049 0.00053
F15 -0.00040 0.00037 0.00214
F16 0.00142 -0.00079 -0.00007
F17 -0.00032 -0.00020 -0.00007
F18 0.00197 -0.00029 0.00016
F19 -0.00165 0.00225 -0.00200
F20 0.00209 -0.00010 -0.00065
F21 0.00001 0.00029 -0.00160
F22 -0.00044 -0.00061 -0.00248
F23 -0.00028 0.00121 0.00089
F24 -0.00075 0.00095 0.00049
F25 -0.00325 -0.00048 0.00366
F26 -0.00022 0.00020 0.00314
F27 -0.00188 -0.00016 0.00135
F28 0.00023 -0.00374 -0.00482
F29 0.00227 0.00006 0.00009
F30 -0.00061 -0.00004 0.00027
F31 -0.00755 -0.00208 -0.00835
F32 0.00098 -0.00087 -0.00042
F33 0.00099 0.00009 -0.00405
F34 -0.00102 -0.00046 -0.00063
F35 -0.00104 0.00017 0.00088
F36 -0.00179 0.00027 0.00068
K1 0.00008 -0.00748 0.00007
Zn1 0.00006 0.00159 -0.00210
Zn2 0.00059 0.00162 -0.00317
Zn3 -0.00231 -0.00241 0.00310
Zn4 -0.00276 -0.00285 0.00282
Zn5 0.00012 -0.00017 0.00071
Zn6 -0.00162 -0.00043 -0.00754
Zn7 0.00010 0.00031 -0.00032
Zn8 0.00139 0.00374 0.00735
Zn9 -0.00178 -0.00112 -0.00425
Zn10 0.00008 -0.00003 -0.00246
Zn11 0.00083 0.00224 0.00645
Zn12 0.00091 -0.00016 0.00222
Ag1 0.03397 0.00876 0.00346
Ag2 -0.00264 0.00156 -0.00330
Ag3 0.00154 -0.00026 -0.00123
Ag4 0.00158 -0.00942 0.00099
Ag5 -0.00006 -0.00007 -0.00096
Ag6 -0.00115 0.00007 0.00035
Au1 -0.00336 0.00199 0.00186
Au2 -0.00246 0.00176 0.00132
Au3 -0.01363 0.00424 0.00634
Tl1 0.00212 0.00251 -0.00069
Tl2 -0.00122 -0.00257 -0.00081

Ag1 moved by -0.00599 0.01375 0.00005
F1 -0.00054 -0.00211 0.00184
F2 0.00027 -0.00139 0.00244
F3 -0.00147 -0.00009 0.00125
F4 -0.00078 0.00626 -0.00900
F5 0.00111 0.00040 0.00026
F6 0.00133 -0.00026 0.00079
F7 -0.00256 -0.00025 -0.00008
F8 0.00163 -0.00016 -0.00045
F9 -0.00006 -0.00097 -0.00084
F10 0.00020 -0.00263 -0.00119
F11 -0.00087 0.00221 0.00159
F12 -0.00020 -0.00126 0.00039
F13 0.00006 0.00184 -0.00127
F14 -0.00049 0.00096 0.00235
F15 -0.00050 0.00056 0.00190
F16 0.00148 -0.00260 0.00012
F17 0.00048 -0.00166 0.00001
F18 0.00105 0.00031 -0.00022
F19 0.00027 0.00487 -0.00442
F20 0.00205 -0.00028 -0.00084
F21 0.00030 0.00039 -0.00309
F22 -0.00022 0.00214 -0.00047
F23 -0.00092 0.00042 -0.00016
F24 -0.00145 -0.00012 -0.00041
F25 0.00043 0.00189 -0.00064
F26 0.00003 0.00032 0.00170
F27 -0.00196 -0.00035 0.00116
F28 0.00085 0.00049 -0.00113
F29 0.00144 0.00043 -0.00031
F30 0.00019 -0.00165 0.00034
F31 -0.00109 0.00041 -0.00071
F32 0.00090 -0.00074 -0.00075
F33 0.00095 0.00064 -0.00230
F34 -0.00167 0.00330 0.00267
F35 -0.00080 -0.00125 0.00168
F36 -0.00067 0.00232 0.00050
K1 0.00685 0.00924 0.00028
Zn1 -0.00136 0.00148 -0.00532
Zn2 -0.00080 0.00192 -0.00693
Zn3 0.00022 0.00031 -0.00033
Zn4 -0.00021 0.00049 -0.00026
Zn5 0.00044 0.00158 0.00094
Zn6 -0.00026 -0.00230 -0.00323
Zn7 0.00051 0.00429 0.00200
Zn8 -0.00126 -0.00355 0.00618
Zn9 -0.00033 -0.00267 0.00052
Zn10 0.00050 0.00161 -0.00179
Zn11 -0.00203 -0.00509 0.00574
Zn12 0.00100 0.00351 0.00489
Ag1 0.00444 -0.04430 0.00247
Ag2 -0.00260 0.00171 -0.00280
Ag3 0.00152 -0.00021 -0.00111
Ag4 0.01012 0.01205 0.00104
Ag5 -0.00009 -0.00003 -0.00083
Ag6 -0.00100 0.00000 0.00010
Au1 -0.00657 0.00366 0.00308
Au2 -0.00651 0.00407 0.00326
Au3 -0.00206 0.00002 0.00135
Tl1 0.00203 0.00245 -0.00088
Tl2 -0.00131 -0.00264 -0.00113

Ag1 moved by 0.00599 -0.01375 -0.00005
F1 0.00020 0.00167 0.00014
F2 0.00049 -0.00046 0.00248
F3 -0.00156 0.00004 0.00023
F4 0.00371 -0.00833 0.00821
F5 -0.00097 -0.00067 -0.00106
F6 -0.00102 -0.00108 -0.00071
F7 -0.00180 0.00156 0.00041
F8 0.00153 -0.00009 -0.00142
F9 0.00015 -0.00015 -0.00110
F10 0.00069 0.00206 -0.00147
F11 0.00113 -0.00210 -0.00042
F12 0.00139 0.00022 -0.00119
F13 -0.00013 -0.00037 0.00355
F14 -0.00066 0.00010 0.00161
F15 -0.00054 0.00018 0.00170
F16 0.00097 0.00082 0.00019
F17 -0.00167 0.00277 -0.00051
F18 -0.00125 -0.00046 0.00031
F19 -0.00389 -0.00221 0.00438
F20 0.00210 -0.00003 -0.00054
F21 -0.00007 0.00044 0.00059
F22 0.00064 -0.00265 -0.00202
F23 0.00127 0.00007 0.00083
F24 0.00078 -0.00012 0.00036
F25 -0.00073 -0.00174 0.00080
F26 -0.00026 0.00032 0.00544
F27 -0.00185 -0.00009 0.00147
F28 0.00181 -0.00081 0.00084
F29 -0.00091 0.00005 0.00024
F30 -0.00200 0.00312 -0.00010
F31 -0.00119 0.00034 0.00104
F32 0.00084 -0.00103 -0.00083
F33 0.00075 -0.00024 -0.00280
F34 0.00235 -0.00439 -0.00533
F35 0.00094 0.00059 0.00020
F36 0.00128 -0.00192 -0.00127
K1 -0.00690 -0.00931 -0.00006
Zn1 0.00069 -0.00072 0.00709
Zn2 0.00108 -0.00104 0.00609
Zn3 -0.00011 -0.00002 0.00119
Zn4 -0.00084 -0.00103 0.00111
Zn5 0.00040 -0.00138 0.00060
Zn6 0.00063 0.00169 -0.00103
Zn7 -0.00117 -0.00442 -0.00372
Zn8 0.00216 0.00652 -0.00253
Zn9 0.00030 0.00108 0.00189
Zn10 0.00038 -0.00117 -0.00277
Zn11 0.00153 0.00412 -0.00375
Zn12 -0.00035 -0.00534 -0.00165
Ag1 -0.00472 0.04255 -0.00349
Ag2 -0.00290 0.00162 -0.00346
Ag3 0.00183 -0.00052 -0.00143
Ag4 -0.00986 -0.01023 0.00079
Ag5 0.00023 -0.00033 -0.00120
Ag6 -0.00073 0.00010 0.00062
Au1 0.00659 -0.00356 -0.00286
Au2 0.00709 -0.00412 -0.00396
Au3 0.00233 -0.00041 -0.00109
Tl1 0.00156 0.00280 -0.00031
Tl2 -0.00175 -0.00228 -0.00039

Ag1 moved by -0.00059 -0.00371 0.01452
F1 0.00026 0.00068 0.00205
F2 0.00031 -0.00077 0.00097
F3 -0.00160 0.00039 -0.00149
F4 0.00163 -0.00460 0.00731
F5 -0.00010 0.00019 -0.00102
F6 -0.00008 -0.00035 -0.00059
F7 -0.00219 0.00085 0.00168
F8 0.00150 0.00025 -0.00315
F9 0.00000 -0.00044 -0.00249
F10 0.00057 0.00033 -0.00009
F11 -0.00145 0.00033 -0.00316
F12 0.00054 0.00104 -0.00195
F13 0.00019 -0.00095 0.00250
F14 -0.00013 0.00092 -0.00144
F15 -0.00063 0.00027 -0.00025
F16 0.00099 -0.00019 0.00161
F17 -0.00035 0.00094 -0.00062
F18 0.00110 -0.00131 -0.00027
F19 -0.00414 -0.00011 0.00589
F20 0.00217 -0.00032 -0.00234
F21 0.00018 -0.00019 -0.00384
F22 0.00126 -0.00061 -0.00049
F23 -0.00056 -0.00048 -0.00056
F24 -0.00104 -0.00083 -0.00070
F25 -0.00289 -0.00043 0.00603
F26 -0.00016 -0.00035 0.00085
F27 -0.00188 -0.00044 -0.00033
F28 0.00083 0.00084 0.00445
F29 0.00136 -0.00098 -0.00032
F30 -0.00059 0.00109 -0.00019
F31 -0.00030 0.00126 0.00554
F32 0.00075 -0.00104 -0.00289
F33 0.00124 0.00047 -0.00606
F34 -0.00079 0.00007 0.00340
F35 0.00005 0.00124 -0.00045
F36 -0.00129 0.00025 -0.00425
K1 -0.00189 -0.00347 -0.00544
Zn1 0.00153 -0.00307 0.00591
Zn2 0.00185 -0.00297 0.00456
Zn3 -0.00227 -0.00395 0.00452
Zn4 -0.00272 -0.00426 0.00429
Zn5 0.00046 0.00011 0.00124
Zn6 0.00285 0.00100 0.00111
Zn7 0.00027 0.00246 0.00164
Zn8 -0.00385 0.00487 0.01255
Zn9 0.00258 0.00060 0.00434
Zn10 0.00037 0.00022 -0.00192
Zn11 -0.00436 0.00380 0.01150
Zn12 0.00116 0.00218 0.00430
Ag1 -0.00016 0.01376 -0.03382
Ag2 -0.00283 0.00195 -0.00139
Ag3 0.00174 -0.00031 0.00046
Ag4 -0.00228 -0.00336 -0.00784
Ag5 0.00011 -0.00013 0.00074
Ag6 -0.00076 -0.00018 0.00226
Au1 0.00445 -0.00215 -0.00511
Au2 0.00472 -0.00260 -0.00557
Au3 0.00470 -0.00167 -0.00688
Tl1 0.00148 0.00263 0.00268
Tl2 -0.00186 -0.00246 0.00250

Ag1 moved by 0.00059 0.00371 -0.01452
F1 -0.00057 -0.00109 -0.00003
F2 0.00045 -0.00110 0.00395
F3 -0.00144 -0.00045 0.00297
F4 0.00111 0.00288 -0.00854
F5 0.00026 -0.00044 0.00023
F6 0.00037 -0.00101 0.00066
F7 -0.00215 0.00046 -0.00137
F8 0.00166 -0.00049 0.00128
F9 0.00010 -0.00067 0.00056
F10 0.00031 -0.00092 -0.00260
F11 0.00174 -0.00023 0.00433
F12 0.00064 -0.00206 0.00115
F13 -0.00027 0.00236 -0.00031
F14 -0.00103 0.00013 0.00543
F15 -0.00040 0.00047 0.00386
F16 0.00144 -0.00158 -0.00128
F17 -0.00084 0.00017 0.00014
F18 -0.00130 0.00119 0.00035
F19 0.00063 0.00244 -0.00562
F20 0.00199 0.00000 0.00097
F21 0.00005 0.00101 0.00136
F22 -0.00051 0.00030 -0.00226
F23 0.00091 0.00099 0.00123
F24 0.00038 0.00057 0.00067
F25 0.00207 0.00033 -0.00540
F26 -0.00007 0.00100 0.00628
F27 -0.00193 0.00000 0.00296
F28 0.00194 -0.00112 -0.00472
F29 -0.00082 0.00143 0.00026
F30 -0.00122 0.00039 0.00040
F31 -0.00214 -0.00056 -0.00524
F32 0.00098 -0.00073 0.00130
F33 0.00047 -0.00007 0.00093
F34 0.00146 -0.00112 -0.00578
F35 0.00011 -0.00193 0.00232
F36 0.00188 0.00015 0.00347
K1 0.00166 0.00323 0.00571
Zn1 -0.00217 0.00377 -0.00422
Zn2 -0.00159 0.00391 -0.00530
Zn3 0.00233 0.00415 -0.00362
Zn4 0.00172 0.00380 -0.00347
Zn5 0.00039 0.00010 0.00026
Zn6 -0.00252 -0.00163 -0.00536
Zn7 -0.00095 -0.00262 -0.00341
Zn8 0.00481 -0.00206 -0.00904
Zn9 -0.00257 -0.00216 -0.00193
Zn10 0.00051 0.00021 -0.00260
Zn11 0.00381 -0.00457 -0.00938
Zn12 -0.00048 -0.00400 -0.00101
Ag1 0.00002 -0.01567 0.03262
Ag2 -0.00266 0.00138 -0.00487
Ag3 0.00161 -0.00042 -0.00301
Ag4 0.00294 0.00558 0.00957
Ag5 0.00003 -0.00023 -0.00276
Ag6 -0.00097 0.00028 -0.00154
Au1 -0.00454 0.00233 0.00534
Au2 -0.00403 0.00248 0.00485
Au3 -0.00444 0.00129 0.00713
Tl1 0.00211 0.00262 -0.00386
Tl2 -0.00121 -0.00246 -0.00403

Ag2 moved by 0.01500 0.00000 0.00003
F1 0.00000 -0.00028 0.00074
F2 0.00169 -0.00041 0.00155
F3 -0.00187 -0.00032 -0.00011
F4 0.00118 -0.00065 -0.00057
F5 -0.00010 0.00077 -0.00019
F6 -0.00024 0.00062 0.00036
F7 -0.00233 0.00068 0.00092
F8 0.00180 -0.00097 -0.00196
F9 0.00069 0.00092 -0.00273
F10 0.00077 -0.00038 -0.00181
F11 0.00164 -0.00010 0.00043
F12 0.00098 -0.00175 0.00003
F13 0.00007 0.00058 0.00059
F14 -0.00101 0.00033 0.00267
F15 0.00198 0.00125 0.00154
F16 0.00111 -0.00090 0.00067
F17 -0.00219 0.00018 0.00002
F18 -0.00218 0.00081 0.00106
F19 -0.00175 0.00097 0.00044
F20 0.00673 -0.00062 -0.00515
F21 -0.00191 -0.00082 -0.00334
F22 0.00013 -0.00035 -0.00096
F23 0.00396 -0.00043 0.00022
F24 0.00203 -0.00046 0.00055
F25 -0.00018 0.00009 0.00029
F26 0.00075 -0.00038 0.00274
F27 0.00047 -0.00241 -0.00128
F28 0.00129 -0.00006 0.00022
F29 -0.00086 0.00099 0.00092
F30 -0.00319 0.00068 0.00030
F31 -0.00110 0.00050 0.00077
F32 0.00349 -0.00237 -0.00247
F33 0.00037 0.00031 -0.00211
F34 0.00061 -0.00050 -0.00218
F35 0.00059 -0.00184 0.00160
F36 0.00121 0.00028 -0.00083
K1 -0.00025 -0.00003 -0.00008
Zn1 0.00000 0.00072 0.00118
Zn2 0.00069 0.00058 -0.00034
Zn3 -0.00073 -0.00075 0.00091
Zn4 -0.00174 -0.00161 0.00125
Zn5 0.00070 0.00136 -0.00541
Zn6 -0.00101 -0.00254 -0.00744
Zn7 -0.00060 -0.00037 0.00189
Zn8 0.00244 0.00407 0.00388
Zn9 -0.00130 -0.00189 -0.00208
Zn10 0.00252 0.00191 -0.01051
Zn11 0.00117 0.00046 0.00182
Zn12 -0.00070 -0.00227 0.00806
Ag1 -0.00024 -0.00099 -0.00062
Ag2 -0.03063 -0.00488 0.00641
Ag3 0.00942 -0.00231 0.00206
Ag4 0.00006 0.00118 0.00074
Ag5 0.00950 -0.00362 0.00125
Ag6 -0.00053 -0.00316 0.00132
Au1 0.00029 -0.00003 -0.00015
Au2 0.00061 -0.00020 -0.00062
Au3 0.00038 -0.00032 -0.00024
Tl1 0.00080 0.01375 0.00291
Tl2 -0.00547 0.00699 0.00085

Ag2 moved by -0.01500 0.00000 -0.00003
F1 -0.00033 -0.00014 0.00125
F2 -0.00092 -0.00153 0.00345
F3 -0.00118 0.00029 0.00159
F4 0.00133 -0.00062 -0.00087
F5 0.00026 -0.00104 -0.00061
F6 0.00053 -0.00198 -0.00028
F7 -0.00201 0.00064 -0.00059
F8 0.00138 0.00070 0.00009
F9 -0.00061 -0.00202 0.00078
F10 0.00011 -0.00021 -0.00085
F11 -0.00136 0.00019 0.00074
F12 0.00020 0.00070 -0.00083
F13 -0.00011 0.00063 0.00144
F14 -0.00014 0.00071 0.00131
F15 -0.00312 -0.00025 0.00217
F16 0.00134 -0.00088 -0.00036
F17 0.00100 0.00092 -0.00050
F18 0.00197 -0.00095 -0.00099
F19 -0.00159 0.00099 0.00001
F20 -0.00190 0.00053 0.00328
F21 0.00209 0.00166 0.00086
F22 0.00026 -0.00020 -0.00145
F23 -0.00364 0.00094 0.00051
F24 -0.00268 0.00022 -0.00061
F25 -0.00012 0.00008 -0.00017
F26 -0.00069 0.00112 0.00459
F27 -0.00514 0.00183 0.00427
F28 0.00130 -0.00026 -0.00053
F29 0.00139 -0.00052 -0.00097
F30 0.00140 0.00082 -0.00008
F31 -0.00115 0.00027 -0.00043
F32 -0.00173 0.00038 0.00075
F33 0.00132 0.00010 -0.00302
F34 0.00000 -0.00023 0.00001
F35 -0.00045 0.00119 0.00028
F36 -0.00061 0.00014 0.00005
K1 0.00004 -0.00015 0.00030
Zn1 -0.00067 0.00005 0.00050
Zn2 -0.00041 0.00029 -0.00040
Zn3 0.00082 0.00099 -0.00002
Zn4 0.00073 0.00113 -0.00044
Zn5 0.00012 -0.00113 0.00687
Zn6 0.00141 0.00191 0.00313
Zn7 -0.00004 0.00024 -0.00364
Zn8 -0.00156 -0.00112 -0.00022
Zn9 0.00127 0.00031 0.00459
Zn10 -0.00160 -0.00150 0.00611
Zn11 -0.00166 -0.00137 0.00018
Zn12 0.00129 0.00040 -0.00477
Ag1 -0.00003 -0.00123 -0.00050
Ag2 0.02510 0.00821 -0.01279
Ag3 -0.00611 0.00168 -0.00466
Ag4 0.00060 0.00102 0.00110
Ag5 -0.00924 0.00309 -0.00329
Ag6 -0.00121 0.00328 -0.00059
Au1 -0.00039 0.00022 0.00041
Au2 0.00008 0.00006 -0.00011
Au3 -0.00012 -0.00007 0.00049
Tl1 0.00290 -0.00873 -0.00416
Tl2 0.00229 -0.01181 -0.00236

Ag2 moved by -0.00599 0.01375 0.00005
F1 -0.00028 -0.00009 0.00174
F2 -0.00123 0.00014 0.00371
F3 -0.00165 -0.00255 0.00174
F4 0.00125 -0.00075 -0.00085
F5 0.00059 -0.00202 -0.00092
F6 0.00109 -0.00318 -0.00040
F7 -0.00210 0.00084 -0.00014
F8 0.00079 -0.00227 0.00017
F9 0.00004 -0.00214 0.00187
F10 0.00019 0.00004 0.00014
F11 -0.00122 -0.00108 -0.00045
F12 0.00004 -0.00030 0.00043
F13 -0.00002 0.00086 0.00100
F14 -0.00075 -0.00145 0.00123
F15 -0.00516 0.00249 0.00382
F16 0.00126 -0.00076 0.00008
F17 0.00009 0.00077 0.00000
F18 0.00146 0.00031 -0.00104
F19 -0.00165 0.00081 0.00007
F20 0.00171 0.00119 -0.00001
F21 0.00102 0.00235 -0.00060
F22 0.00006 -0.00073 -0.00150
F23 -0.00197 0.00348 0.00046
F24 -0.00156 0.00209 -0.00050
F25 -0.00019 -0.00023 -0.00028
F26 0.00055 0.00222 0.00398
F27 -0.00113 0.00208 0.00137
F28 0.00139 -0.00026 -0.00077
F29 0.00143 0.00077 -0.00093
F30 0.00046 0.00104 0.00036
F31 -0.00103 0.00029 -0.00066
F32 -0.00342 0.00298 0.00268
F33 0.00092 -0.00154 -0.00320
F34 0.00026 0.00004 -0.00111
F35 -0.00098 0.00006 0.00148
F36 -0.00081 -0.00066 -0.00125
K1 0.00001 -0.00016 0.00010
Zn1 -0.00008 0.00185 0.00036
Zn2 0.00008 0.00225 -0.00072
Zn3 0.00024 0.00254 -0.00089
Zn4 0.00064 0.00386 -0.00221
Zn5 0.00022 -0.00191 0.00167
Zn6 0.00011 0.00176 0.00704
Zn7 -0.00057 -0.00199 -0.00340
Zn8 0.00020 0.00096 0.00220
Zn9 0.00061 -0.00031 0.00836
Zn10 -0.00034 -0.00269 0.00004
Zn11 -0.00059 -0.00087 0.00145
Zn12 -0.00058 -0.00476 -0.00381
Ag1 0.00001 -0.00107 -0.00023
Ag2 0.00239 -0.03249 -0.01100
Ag3 -0.00393 -0.00070 -0.00380
Ag4 0.00050 0.00093 0.00096
Ag5 -0.00742 -0.00057 -0.00242
Ag6 -0.00236 0.00608 -0.00101
Au1 -0.00020 0.00014 0.00026
Au2 0.00021 -0.00002 -0.00030
Au3 -0.00028 0.00001 0.00064
Tl1 0.01289 0.01196 -0.00080
Tl2 0.00882 0.01035 -0.00424

Ag2 moved by 0.00599 -0.01375 -0.00005
F1 -0.00004 -0.00033 0.00027
F2 0.00213 -0.00232 0.00145
F3 -0.00143 0.00252 -0.00026
F4 0.00126 -0.00052 -0.00059
F5 -0.00043 0.00177 0.00012
F6 -0.00081 0.00181 0.00046
F7 -0.00225 0.00049 0.00048
F8 0.00240 0.00200 -0.00203
F9 0.00003 0.00106 -0.00380
F10 0.00069 -0.00063 -0.00283
F11 0.00146 0.00117 0.00161
F12 0.00113 -0.00072 -0.00123
F13 -0.00001 0.00035 0.00101
F14 -0.00038 0.00251 0.00274
F15 0.00365 -0.00106 0.00013
F16 0.00118 -0.00102 0.00023
F17 -0.00127 0.00035 -0.00049
F18 -0.00163 -0.00041 0.00112
F19 -0.00170 0.00115 0.00038
F20 0.00249 -0.00146 -0.00139
F21 -0.00080 -0.00153 -0.00191
F22 0.00033 0.00019 -0.00091
F23 0.00231 -0.00296 0.00025
F24 0.00089 -0.00237 0.00043
F25 -0.00010 0.00040 0.00039
F26 -0.00076 -0.00156 0.00320
F27 -0.00274 -0.00256 0.00128
F28 0.00120 -0.00007 0.00047
F29 -0.00092 -0.00033 0.00086
F30 -0.00228 0.00043 -0.00014
F31 -0.00122 0.00047 0.00100
F32 0.00549 -0.00543 -0.00481
F33 0.00076 0.00194 -0.00192
F34 0.00034 -0.00076 -0.00102
F35 0.00115 -0.00074 0.00040
F36 0.00144 0.00108 0.00047
K1 -0.00023 -0.00003 0.00013
Zn1 -0.00061 -0.00111 0.00132
Zn2 0.00022 -0.00135 -0.00001
Zn3 -0.00013 -0.00229 0.00176
Zn4 -0.00170 -0.00439 0.00308
Zn5 0.00062 0.00213 -0.00008
Zn6 0.00027 -0.00240 -0.01119
Zn7 -0.00010 0.00181 0.00166
Zn8 0.00068 0.00190 0.00141
Zn9 -0.00064 -0.00126 -0.00599
Zn10 0.00124 0.00312 -0.00464
Zn11 0.00010 0.00000 0.00057
Zn12 0.00125 0.00304 0.00709
Ag1 -0.00027 -0.00115 -0.00088
Ag2 -0.00794 0.03593 0.00474
Ag3 0.00718 -0.00008 0.00121
Ag4 0.00016 0.00127 0.00088
Ag5 0.00773 0.00025 0.00041
Ag6 0.00064 -0.00598 0.00173
Au1 0.00011 0.00005 -0.00002
Au2 0.00049 -0.00012 -0.00043
Au3 0.00055 -0.00040 -0.00039
Tl1 -0.00967 -0.00699 -0.00039
Tl2 -0.01148 -0.01483 0.00260

Ag2 moved by -0.00059 -0.00371 0.01452
F1 -0.00008 0.00064 -0.00130
F2 0.00096 0.00036 0.00499
F3 -0.00234 0.00121 0.00307
F4 0.00140 -0.00066 -0.00228
F5 -0.00005 -0.00046 -0.00125
F6 -0.00041 -0.00037 -0.00018
F7 -0.00117 0.00066 -0.00261
F8 0.00143 0.00082 -0.00009
F9 -0.00063 0.00230 -0.00162
F10 0.00046 0.00100 -0.00410
F11 -0.00038 -0.00148 0.00151
F12 0.00083 0.00100 -0.00088
F13 -0.00046 0.00003 -0.00102
F14 -0.00007 0.00072 0.00398
F15 -0.00106 -0.00025 0.00679
F16 0.00187 -0.00077 -0.00227
F17 -0.00035 0.00139 -0.00131
F18 0.00118 -0.00134 -0.00059
F19 -0.00147 0.00096 -0.00100
F20 0.00163 0.00087 0.00417
F21 -0.00173 -0.00113 -0.00122
F22 0.00023 -0.00023 -0.00211
F23 0.00109 -0.00090 0.00258
F24 -0.00024 -0.00061 -0.00449
F25 -0.00003 -0.00006 -0.00151
F26 -0.00137 -0.00135 0.00614
F27 -0.00359 0.00026 0.00771
F28 0.00170 -0.00075 -0.00234
F29 0.00138 -0.00079 -0.00144
F30 -0.00165 0.00178 -0.00042
F31 -0.00064 -0.00039 -0.00229
F32 0.00036 -0.00263 0.00280
F33 0.00127 0.00025 -0.00202
F34 -0.00045 -0.00144 -0.00352
F35 0.00112 0.00152 0.00122
F36 -0.00042 -0.00071 -0.00031
K1 -0.00012 -0.00034 0.00201
Zn1 -0.00039 -0.00019 0.00215
Zn2 0.00000 -0.00036 -0.00086
Zn3 -0.00045 -0.00169 0.00258
Zn4 -0.00162 -0.00424 0.00217
Zn5 -0.00290 -0.00215 0.00778
Zn6 -0.00210 0.00756 0.00010
Zn7 0.00336 -0.00148 0.00377
Zn8 0.00104 0.00439 0.00256
Zn9 -0.00049 0.00365 0.00636
Zn10 -0.00679 -0.00268 0.00237
Zn11 -0.00029 0.00133 0.00264
Zn12 0.00906 -0.00354 0.01104
Ag1 0.00001 -0.00072 0.00122
Ag2 0.00911 0.00771 -0.02548
Ag3 -0.00005 0.00015 -0.00575
Ag4 0.00042 0.00095 0.00345
Ag5 -0.00277 0.00145 -0.00697
Ag6 -0.00100 0.00029 -0.00274
Au1 -0.00095 0.00047 0.00178
Au2 -0.00029 0.00027 0.00119
Au3 -0.00109 0.00030 0.00178
Tl1 0.00239 -0.00004 -0.00844
Tl2 -0.00239 -0.01055 -0.00748

Ag2 moved by 0.00059 0.00371 -0.01452
F1 -0.00024 -0.00108 0.00331
F2 -0.00009 -0.00247 0.00014
F3 -0.00071 -0.00126 -0.00156
F4 0.00112 -0.00061 0.00083
F5 0.00022 0.00020 0.00044
F6 0.00069 -0.00098 0.00028
F7 -0.00316 0.00067 0.00292
F8 0.00175 -0.00109 -0.00181
F9 0.00072 -0.00344 -0.00035
F10 0.00042 -0.00156 0.00142
F11 0.00064 0.00156 -0.00033
F12 0.00033 -0.00206 0.00006
F13 0.00044 0.00118 0.00304
F14 -0.00108 0.00034 0.00003
F15 0.00000 0.00105 -0.00314
F16 0.00057 -0.00102 0.00260
F17 -0.00083 -0.00029 0.00081
F18 -0.00135 0.00120 0.00070
F19 -0.00188 0.00100 0.00146
F20 0.00287 -0.00111 -0.00577
F21 0.00198 0.00198 -0.00130
F22 0.00016 -0.00031 -0.00029
F23 -0.00085 0.00145 -0.00118
F24 -0.00043 0.00037 0.00446
F25 -0.00026 0.00022 0.00162
F26 0.00124 0.00204 0.00111
F27 -0.00047 -0.00074 -0.00498
F28 0.00088 0.00043 0.00204
F29 -0.00087 0.00126 0.00137
F30 -0.00017 -0.00029 0.00067
F31 -0.00160 0.00115 0.00262
F32 0.00142 0.00073 -0.00446
F33 0.00042 0.00015 -0.00314
F34 0.00104 0.00070 0.00137
F35 -0.00094 -0.00217 0.00067
F36 0.00103 0.00114 -0.00049
K1 -0.00009 0.00016 -0.00180
Zn1 -0.00028 0.00095 -0.00044
Zn2 0.00029 0.00124 0.00008
Zn3 0.00055 0.00197 -0.00167
Zn4 0.00059 0.00370 -0.00136
Zn5 0.00384 0.00240 -0.00629
Zn6 0.00242 -0.00806 -0.00445
Zn7 -0.00413 0.00135 -0.00554
Zn8 -0.00014 -0.00149 0.00102
Zn9 0.00049 -0.00533 -0.00387
Zn10 0.00753 0.00307 -0.00692
Zn11 -0.00020 -0.00224 -0.00059
Zn12 -0.00819 0.00168 -0.00765
Ag1 -0.00028 -0.00149 -0.00233
Ag2 -0.01496 -0.00430 0.01823
Ag3 0.00343 -0.00089 0.00324
Ag4 0.00025 0.00124 -0.00160
Ag5 0.00288 -0.00180 0.00495
Ag6 -0.00073 -0.00019 0.00347
Au1 0.00085 -0.00027 -0.00153
Au2 0.00099 -0.00041 -0.00192
Au3 0.00136 -0.00068 -0.00152
Tl1 0.00125 0.00539 0.00724
Tl2 -0.00069 0.00565 0.00607

Ag3 moved by 0.01500 0.00000 0.00003
F1 -0.00039 -0.00017 0.00208
F2 -0.00012 -0.00137 0.00255
F3 -0.00257 0.00010 0.00117
F4 0.00135 -0.00059 -0.00108
F5 0.00111 -0.00055 -0.00050
F6 0.00058 -0.00198 -0.00064
F7 -0.00205 0.00068 -0.00022
F8 0.00240 -0.00670 0.00327
F9 0.00091 -0.00087 -0.00038
F10 0.00034 -0.00028 -0.00146
F11 -0.00201 -0.00011 0.00063
F12 -0.00118 0.00066 -0.00111
F13 0.00002 0.00073 0.00132
F14 0.00021 0.00153 0.00280
F15 0.01585 0.00485 0.01468
F16 0.00125 -0.00091 -0.00043
F17 0.00195 0.00053 -0.00115
F18 0.00226 -0.00014 -0.00093
F19 -0.00166 0.00095 0.00004
F20 0.01239 0.00359 0.00657
F21 0.00161 0.00031 -0.00126
F22 0.00023 -0.00019 -0.00097
F23 -0.00171 0.00146 -0.00065
F24 -0.00270 -0.00001 -0.00042
F25 -0.00023 0.00003 -0.00011
F26 -0.00079 -0.00020 0.00530
F27 0.00158 -0.00752 0.00712
F28 0.00130 -0.00021 -0.00036
F29 0.00080 -0.00100 -0.00083
F30 0.00013 0.00053 0.00010
F31 -0.00113 0.00032 -0.00040
F32 -0.00038 -0.00202 -0.00097
F33 0.00055 -0.00016 -0.00293
F34 0.00008 -0.00030 -0.00018
F35 -0.00028 0.00051 0.00079
F36 -0.00019 0.00093 -0.00045
K1 0.00000 -0.00018 0.00017
Zn1 -0.00091 -0.00106 0.00374
Zn2 0.00048 0.00080 -0.00021
Zn3 0.00193 0.00236 -0.00145
Zn4 -0.00116 -0.00069 -0.00015
Zn5 0.00221 0.00016 0.00822
Zn6 0.00192 0.00041 0.00517
Zn7 -0.00088 -0.00201 -0.00592
Zn8 -0.00016 -0.00009 -0.00187
Zn9 0.00054 -0.00027 0.00194
Zn10 -0.00031 -0.00123 0.00106
Zn11 -0.00118 -0.00108 0.00040
Zn12 0.00209 0.00071 -0.00011
Ag1 0.00001 -0.00121 -0.00051
Ag2 0.00502 -0.00104 -0.00530
Ag3 -0.04778 0.00274 -0.02733
Ag4 0.00062 0.00107 0.00106
Ag5 -0.00193 0.00791 -0.00327
Ag6 -0.00290 0.00636 -0.00116
Au1 -0.00038 0.00020 0.00035
Au2 0.00012 0.00006 -0.00007
Au3 -0.00009 -0.00008 0.00043
Tl1 0.00284 0.00003 -0.00174
Tl2 0.01038 -0.00630 -0.00441

Ag3 moved by -0.01500 0.00000 -0.00003
F1 0.00007 -0.00025 -0.00007
F2 0.00088 -0.00047 0.00237
F3 -0.00047 -0.00019 0.00031
F4 0.00117 -0.00068 -0.00036
F5 -0.00093 0.00030 -0.00031
F6 -0.00029 0.00062 0.00071
F7 -0.00230 0.00064 0.00055
F8 0.00084 0.00674 -0.00527
F9 -0.00060 -0.00013 -0.00174
F10 0.00054 -0.00030 -0.00121
F11 0.00227 0.00019 0.00052
F12 0.00234 -0.00172 0.00033
F13 -0.00005 0.00048 0.00068
F14 -0.00136 -0.00046 0.00121
F15 -0.01561 -0.00354 -0.01007
F16 0.00119 -0.00088 0.00075
F17 -0.00315 0.00056 0.00065
F18 -0.00244 0.00003 0.00103
F19 -0.00168 0.00101 0.00041
F20 -0.00922 -0.00436 -0.00853
F21 -0.00141 0.00047 -0.00131
F22 0.00015 -0.00036 -0.00143
F23 0.00208 -0.00093 0.00131
F24 0.00205 -0.00023 0.00038
F25 -0.00007 0.00013 0.00023
F26 0.00045 0.00080 0.00192
F27 -0.00543 0.00670 -0.00423
F28 0.00128 -0.00011 0.00006
F29 -0.00029 0.00147 0.00078
F30 -0.00196 0.00095 0.00014
F31 -0.00111 0.00044 0.00073
F32 0.00213 0.00028 -0.00060
F33 0.00115 0.00054 -0.00218
F34 0.00052 -0.00042 -0.00198
F35 0.00044 -0.00120 0.00109
F36 0.00080 -0.00050 -0.00033
K1 -0.00021 0.00000 0.00005
Zn1 0.00026 0.00181 -0.00198
Zn2 -0.00018 0.00011 -0.00052
Zn3 -0.00185 -0.00209 0.00232
Zn4 0.00011 0.00019 0.00097
Zn5 -0.00136 0.00006 -0.00680
Zn6 -0.00156 -0.00102 -0.00939
Zn7 0.00014 0.00182 0.00416
Zn8 0.00109 0.00302 0.00551
Zn9 -0.00057 -0.00134 0.00052
Zn10 0.00116 0.00165 -0.00568
Zn11 0.00071 0.00022 0.00164
Zn12 -0.00141 -0.00256 0.00340
Ag1 -0.00027 -0.00100 -0.00060
Ag2 -0.01053 0.00430 -0.00097
Ag3 0.05079 -0.00350 0.02440
Ag4 0.00004 0.00113 0.00078
Ag5 0.00216 -0.00842 0.00129
Ag6 0.00109 -0.00619 0.00184
Au1 0.00028 -0.00001 -0.00010
Au2 0.00057 -0.00020 -0.00066
Au3 0.00036 -0.00030 -0.00017
Tl1 0.00074 0.00522 0.00055
Tl2 -0.01352 0.00150 0.00291

Ag3 moved by -0.00599 0.01375 0.00005
F1 -0.00005 0.00022 0.00130
F2 0.00011 -0.00256 0.00263
F3 -0.00175 -0.00246 0.00071
F4 0.00119 -0.00063 0.00001
F5 -0.00132 -0.00124 0.00077
F6 -0.00064 -0.00072 -0.00029
F7 -0.00229 0.00074 0.00085
F8 -0.00645 0.01982 -0.01430
F9 0.00031 0.00169 -0.00065
F10 0.00040 -0.00062 -0.00114
F11 0.00097 0.00003 0.00007
F12 0.00227 0.00014 0.00054
F13 0.00018 0.00049 -0.00046
F14 -0.00034 0.00001 -0.00017
F15 -0.00059 0.00010 0.00021
F16 0.00121 -0.00071 0.00041
F17 -0.00171 0.00354 0.00059
F18 -0.00109 0.00230 0.00080
F19 -0.00169 0.00084 0.00027
F20 0.00144 -0.00088 -0.00119
F21 -0.00103 0.00204 -0.00143
F22 0.00038 -0.00034 -0.00233
F23 0.00178 0.00104 0.00134
F24 0.00065 -0.00001 -0.00031
F25 -0.00025 -0.00035 0.00023
F26 0.00021 0.00216 0.00329
F27 -0.01105 0.01578 -0.01210
F28 0.00130 -0.00032 -0.00007
F29 -0.00068 0.00021 -0.00040
F30 -0.00211 -0.00005 0.00102
F31 -0.00112 0.00053 0.00037
F32 0.00098 -0.00285 -0.00120
F33 0.00016 -0.00172 -0.00246
F34 0.00042 0.00002 -0.00088
F35 0.00107 -0.00264 0.00138
F36 0.00168 -0.00248 -0.00021
K1 -0.00022 -0.00002 0.00015
Zn1 -0.00191 0.00203 -0.00826
Zn2 0.00043 0.00209 -0.00053
Zn3 0.00039 0.00029 -0.00017
Zn4 -0.00024 0.00287 0.00244
Zn5 0.00007 -0.00231 0.00025
Zn6 -0.00015 -0.00246 -0.00257
Zn7 -0.00178 -0.00424 0.00339
Zn8 -0.00042 -0.00145 0.00497
Zn9 0.00011 0.00110 0.00113
Zn10 -0.00029 0.00133 -0.01034
Zn11 0.00041 0.00330 0.00374
Zn12 0.00035 -0.00102 0.00116
Ag1 -0.00029 -0.00096 -0.00050
Ag2 -0.00763 0.00164 -0.00216
Ag3 0.02411 -0.05722 0.02406
Ag4 0.00017 0.00107 0.00056
Ag5 0.00834 0.00791 0.00008
Ag6 0.00659 0.00750 0.00292
Au1 0.00037 -0.00010 -0.00041
Au2 0.00049 -0.00014 -0.00045
Au3 0.00025 -0.00023 0.00003
Tl1 -0.00254 0.01026 0.00185
Tl2 -0.00913 -0.00239 0.00146

Ag3 moved by 0.00599 -0.01375 -0.00005
F1 -0.00027 -0.00064 0.00069
F2 0.00064 0.00069 0.00229
F3 -0.00128 0.00245 0.00077
F4 0.00132 -0.00064 -0.00144
F5 0.00145 0.00098 -0.00155
F6 0.00091 -0.00062 0.00037
F7 -0.00205 0.00058 -0.00052
F8 0.00900 -0.01835 0.01132
F9 -0.00021 -0.00278 -0.00134
F10 0.00048 0.00004 -0.00153
F11 -0.00068 0.00008 0.00110
F12 -0.00107 -0.00115 -0.00134
F13 -0.00022 0.00071 0.00248
F14 -0.00086 0.00120 0.00425
F15 -0.00040 0.00067 0.00344
F16 0.00123 -0.00107 -0.00010
F17 0.00053 -0.00240 -0.00108
F18 0.00089 -0.00245 -0.00071
F19 -0.00165 0.00112 0.00017
F20 0.00264 0.00052 -0.00023
F21 0.00138 -0.00152 -0.00136
F22 0.00001 -0.00021 -0.00009
F23 -0.00145 -0.00057 -0.00066
F24 -0.00134 -0.00026 0.00026
F25 -0.00004 0.00052 -0.00011
F26 -0.00045 -0.00153 0.00389
F27 0.00791 -0.01763 0.01590
F28 0.00128 0.00000 -0.00023
F29 0.00122 0.00023 0.00033
F30 0.00031 0.00154 -0.00081
F31 -0.00113 0.00024 -0.00003
F32 0.00074 0.00104 -0.00037
F33 0.00154 0.00213 -0.00266
F34 0.00018 -0.00075 -0.00126
F35 -0.00091 0.00198 0.00049
F36 -0.00107 0.00288 -0.00055
K1 0.00001 -0.00016 0.00007
Zn1 0.00121 -0.00128 0.00981
Zn2 -0.00015 -0.00122 -0.00021
Zn3 -0.00030 -0.00009 0.00108
Zn4 -0.00077 -0.00336 -0.00159
Zn5 0.00079 0.00251 0.00137
Zn6 0.00050 0.00185 -0.00182
Zn7 0.00112 0.00416 -0.00513
Zn8 0.00130 0.00430 -0.00135
Zn9 -0.00011 -0.00266 0.00132
Zn10 0.00118 -0.00090 0.00590
Zn11 -0.00092 -0.00420 -0.00175
Zn12 0.00033 -0.00078 0.00209
Ag1 0.00003 -0.00126 -0.00062
Ag2 0.00221 0.00174 -0.00412
Ag3 -0.02073 0.05645 -0.02645
Ag4 0.00049 0.00113 0.00128
Ag5 -0.00849 -0.00850 -0.00214
Ag6 -0.00810 -0.00727 -0.00213
Au1 -0.00047 0.00029 0.00066
Au2 0.00020 0.00000 -0.00028
Au3 0.00002 -0.00016 0.00022
Tl1 0.00613 -0.00502 -0.00304
Tl2 0.00592 -0.00260 -0.00297

Ag3 moved by -0.00059 -0.00371 0.01452
F1 0.00036 0.00019 -0.00157
F2 0.00060 -0.00020 0.00352
F3 -0.00193 0.00096 0.00180
F4 0.00137 -0.00043 -0.00274
F5 0.00070 0.00145 -0.00148
F6 -0.00014 -0.00164 -0.00065
F7 -0.00191 0.00071 -0.00196
F8 0.00625 -0.01214 0.00990
F9 0.00111 -0.00001 0.00022
F10 0.00041 -0.00010 -0.00261
F11 0.00020 -0.00080 0.00071
F12 -0.00061 -0.00002 -0.00043
F13 0.00001 -0.00023 -0.00102
F14 -0.00032 -0.00168 0.00284
F15 0.00516 0.00153 0.00882
F16 0.00138 -0.00109 -0.00176
F17 -0.00145 0.00012 -0.00329
F18 -0.00042 -0.00061 -0.00325
F19 -0.00139 0.00087 -0.00122
F20 0.00497 0.00122 0.00458
F21 -0.00023 -0.00119 0.00036
F22 0.00033 -0.00072 -0.00303
F23 -0.00103 0.00064 -0.00067
F24 0.00040 -0.00112 -0.00037
F25 -0.00005 0.00027 -0.00119
F26 0.00138 0.00081 0.00430
F27 0.00523 -0.01171 0.01377
F28 0.00154 -0.00033 -0.00154
F29 -0.00015 -0.00070 -0.00060
F30 -0.00020 0.00211 -0.00105
F31 -0.00103 0.00014 -0.00173
F32 0.00036 -0.00043 0.00082
F33 0.00128 0.00066 -0.00104
F34 0.00072 -0.00031 -0.00360
F35 -0.00008 0.00072 0.00069
F36 0.00013 0.00104 -0.00023
K1 -0.00016 0.00000 0.00158
Zn1 0.00207 -0.00438 0.00776
Zn2 0.00008 0.00004 0.00037
Zn3 -0.00156 -0.00295 0.00288
Zn4 0.00008 0.00117 0.00185
Zn5 0.00417 0.00207 0.00421
Zn6 0.00363 0.00195 0.00267
Zn7 -0.00474 0.00323 0.00634
Zn8 -0.00299 0.00431 0.00729
Zn9 -0.00006 -0.00100 0.00146
Zn10 0.00203 -0.00393 0.00539
Zn11 0.00049 0.00174 0.00255
Zn12 -0.00062 -0.00337 0.00419
Ag1 -0.00015 -0.00099 0.00119
Ag2 0.00070 0.00087 -0.00776
Ag3 -0.02234 0.03040 -0.03793
Ag4 0.00037 0.00084 0.00282
Ag5 -0.00397 -0.00323 -0.00719
Ag6 -0.00432 -0.00207 -0.00590
Au1 -0.00086 0.00030 0.00195
Au2 -0.00029 0.00034 0.00115
Au3 -0.00055 0.00013 0.00158
Tl1 0.00425 -0.00073 -0.00596
Tl2 0.00186 -0.00272 -0.00781

Ag3 moved by 0.00059 0.00371 -0.01452
F1 -0.00069 -0.00061 0.00358
F2 0.00016 -0.00166 0.00143
F3 -0.00110 -0.00100 -0.00031
F4 0.00115 -0.00084 0.00130
F5 -0.00054 -0.00173 0.00068
F6 0.00042 0.00028 0.00073
F7 -0.00243 0.00062 0.00228
F8 -0.00342 0.01284 -0.01206
F9 -0.00080 -0.00102 -0.00231
F10 0.00047 -0.00048 -0.00006
F11 0.00008 0.00089 0.00047
F12 0.00180 -0.00101 -0.00038
F13 -0.00004 0.00145 0.00303
F14 -0.00085 0.00278 0.00118
F15 -0.00586 -0.00062 -0.00514
F16 0.00106 -0.00068 0.00207
F17 0.00027 0.00101 0.00273
F18 0.00022 0.00046 0.00335
F19 -0.00196 0.00109 0.00167
F20 -0.00098 -0.00164 -0.00596
F21 0.00050 0.00191 -0.00290
F22 0.00006 0.00016 0.00062
F23 0.00136 -0.00014 0.00136
F24 -0.00108 0.00087 0.00031
F25 -0.00024 -0.00011 0.00130
F26 -0.00173 -0.00020 0.00295
F27 -0.00857 0.01030 -0.01069
F28 0.00105 0.00000 0.00123
F29 0.00067 0.00116 0.00052
F30 -0.00161 -0.00061 0.00128
F31 -0.00122 0.00062 0.00207
F32 0.00137 -0.00136 -0.00242
F33 0.00042 -0.00027 -0.00410
F34 -0.00011 -0.00041 0.00144
F35 0.00024 -0.00139 0.00119
F36 0.00049 -0.00063 -0.00056
K1 -0.00005 -0.00018 -0.00137
Zn1 -0.00279 0.00522 -0.00612
Zn2 0.00021 0.00084 -0.00113
Zn3 0.00167 0.00321 -0.00199
Zn4 -0.00110 -0.00167 -0.00104
Zn5 -0.00337 -0.00189 -0.00263
Zn6 -0.00321 -0.00253 -0.00701
Zn7 0.00413 -0.00345 -0.00813
Zn8 0.00383 -0.00135 -0.00363
Zn9 0.00004 -0.00057 0.00102
Zn10 -0.00111 0.00428 -0.00989
Zn11 -0.00098 -0.00262 -0.00050
Zn12 0.00128 0.00152 -0.00093
Ag1 -0.00011 -0.00123 -0.00231
Ag2 -0.00619 0.00248 0.00148
Ag3 0.02526 -0.03113 0.03535
Ag4 0.00029 0.00135 -0.00098
Ag5 0.00408 0.00289 0.00509
Ag6 0.00260 0.00213 0.00666
Au1 0.00076 -0.00011 -0.00170
Au2 0.00099 -0.00047 -0.00188
Au3 0.00081 -0.00051 -0.00132
Tl1 -0.00065 0.00598 0.00477
Tl2 -0.00491 -0.00224 0.00629

Ag4 moved by 0.01500 0.00000 0.00003
F1 0.00027 0.00007 0.00249
F2 0.00050 -0.00082 0.00278
F3 -0.00151 -0.00005 0.00070
F4 0.00802 0.00192 0.00787
F5 -0.00194 0.00009 -0.00050
F6 -0.00014 0.00009 -0.00014
F7 -0.00078 0.00451 0.00496
F8 0.00144 -0.00015 -0.00131
F9 -0.00005 -0.00051 0.00047
F10 0.00222 0.00020 -0.00116
F11 0.00129 -0.00041 0.00067
F12 0.00267 -0.00060 -0.00146
F13 -0.00048 -0.00013 0.00054
F14 -0.00067 0.00044 0.00204
F15 -0.00045 0.00048 0.00161
F16 0.00127 -0.00229 0.00251
F17 -0.00240 0.00138 -0.00079
F18 -0.00204 0.00089 -0.00054
F19 -0.00190 0.00088 0.00048
F20 0.00212 -0.00010 -0.00086
F21 0.00003 0.00033 -0.00128
F22 -0.00066 -0.00126 -0.00130
F23 0.00232 0.00018 -0.00075
F24 0.00082 -0.00064 0.00003
F25 0.00112 0.00014 -0.00039
F26 -0.00018 0.00045 0.00503
F27 -0.00203 -0.00027 0.00094
F28 0.00032 -0.00051 -0.00009
F29 -0.00004 0.00103 -0.00019
F30 -0.00292 0.00090 -0.00001
F31 -0.00056 -0.00219 0.00365
F32 0.00088 -0.00088 -0.00082
F33 0.00093 0.00031 -0.00214
F34 0.00322 0.00014 -0.00423
F35 0.00044 -0.00140 0.00039
F36 0.00072 -0.00077 -0.00097
K1 -0.00034 0.00710 0.00003
Zn1 0.00155 0.00050 0.00641
Zn2 0.00043 0.00070 -0.00033
Zn3 -0.00092 -0.00214 -0.00513
Zn4 -0.00092 -0.00061 -0.00011
Zn5 -0.00005 -0.00107 0.00354
Zn6 -0.00021 -0.00147 0.00076
Zn7 0.00177 0.00248 -0.00320
Zn8 0.00272 0.00394 -0.00082
Zn9 0.00033 -0.00057 0.00139
Zn10 0.00228 0.00046 0.00336
Zn11 -0.00081 -0.00120 0.00044
Zn12 -0.00076 -0.00362 -0.00375
Ag1 -0.00138 0.00936 -0.00068
Ag2 -0.00302 0.00173 -0.00303
Ag3 0.00197 -0.00041 -0.00123
Ag4 -0.03419 -0.00832 -0.00434
Ag5 0.00021 -0.00029 -0.00106
Ag6 -0.00072 -0.00005 0.00032
Au1 0.01385 -0.00436 -0.00604
Au2 0.00322 -0.00196 -0.00209
Au3 0.00343 -0.00206 -0.00165
Tl1 0.00163 0.00277 -0.00033
Tl2 -0.00189 -0.00237 -0.00070

Ag4 moved by -0.01500 0.00000 -0.00003
F1 -0.00078 -0.00063 -0.00028
F2 0.00026 -0.00104 0.00212
F3 -0.00153 0.00000 0.00078
F4 -0.00466 -0.00294 -0.00869
F5 0.00208 -0.00036 -0.00031
F6 0.00043 -0.00145 0.00022
F7 -0.00426 -0.00349 -0.00513
F8 0.00172 -0.00011 -0.00056
F9 0.00015 -0.00060 -0.00241
F10 -0.00135 -0.00084 -0.00159
F11 -0.00102 0.00050 0.00049
F12 -0.00147 -0.00043 0.00066
F13 0.00045 0.00135 0.00147
F14 -0.00048 0.00061 0.00194
F15 -0.00058 0.00026 0.00200
F16 0.00123 0.00031 -0.00209
F17 0.00122 -0.00025 0.00029
F18 0.00185 -0.00104 0.00064
F19 -0.00146 0.00110 -0.00002
F20 0.00204 -0.00022 -0.00051
F21 0.00021 0.00050 -0.00121
F22 0.00104 0.00070 -0.00111
F23 -0.00199 0.00032 0.00143
F24 -0.00149 0.00038 -0.00007
F25 -0.00136 0.00007 0.00055
F26 -0.00005 0.00020 0.00212
F27 -0.00178 -0.00017 0.00170
F28 0.00227 0.00017 -0.00023
F29 0.00055 -0.00056 0.00013
F30 0.00113 0.00060 0.00024
F31 -0.00171 0.00316 -0.00343
F32 0.00086 -0.00089 -0.00077
F33 0.00077 0.00008 -0.00295
F34 -0.00238 -0.00069 0.00173
F35 -0.00030 0.00074 0.00150
F36 -0.00009 0.00117 0.00018
K1 0.00020 -0.00731 0.00019
Zn1 -0.00222 0.00026 -0.00463
Zn2 -0.00014 0.00017 -0.00042
Zn3 0.00107 0.00242 0.00600
Zn4 -0.00009 0.00015 0.00097
Zn5 0.00088 0.00128 -0.00203
Zn6 0.00059 0.00087 -0.00504
Zn7 -0.00244 -0.00265 0.00147
Zn8 -0.00184 -0.00102 0.00444
Zn9 -0.00034 -0.00100 0.00107
Zn10 -0.00140 -0.00005 -0.00800
Zn11 0.00030 0.00027 0.00154
Zn12 0.00138 0.00176 0.00704
Ag1 0.00103 -0.01137 -0.00044
Ag2 -0.00247 0.00160 -0.00323
Ag3 0.00139 -0.00032 -0.00132
Ag4 0.03460 0.01037 0.00623
Ag5 -0.00007 -0.00007 -0.00097
Ag6 -0.00100 0.00015 0.00041
Au1 -0.01395 0.00455 0.00629
Au2 -0.00255 0.00182 0.00136
Au3 -0.00313 0.00167 0.00190
Tl1 0.00195 0.00248 -0.00085
Tl2 -0.00117 -0.00255 -0.00083

Ag4 moved by -0.00599 0.01375 0.00005
F1 -0.00061 0.00215 0.00187
F2 0.00044 -0.00088 0.00062
F3 -0.00155 -0.00018 0.00064
F4 0.00124 -0.00062 -0.00164
F5 0.00121 0.00026 -0.00067
F6 0.00123 -0.00296 0.00031
F7 -0.00275 0.00125 -0.00086
F8 0.00165 0.00006 -0.00080
F9 0.00014 -0.00012 -0.00059
F10 0.00057 0.00055 -0.00395
F11 -0.00067 -0.00068 0.00138
F12 -0.00043 0.00166 0.00062
F13 -0.00026 -0.00181 0.00112
F14 -0.00068 0.00015 0.00213
F15 -0.00052 0.00035 0.00230
F16 0.00334 0.00246 -0.00421
F17 0.00061 0.00092 0.00054
F18 0.00100 0.00050 0.00070
F19 -0.00138 -0.00073 0.00015
F20 0.00209 -0.00019 -0.00016
F21 0.00000 -0.00003 -0.00128
F22 -0.00020 -0.00216 -0.00035
F23 -0.00081 0.00237 0.00118
F24 -0.00124 -0.00107 0.00069
F25 -0.00220 0.00445 0.00470
F26 -0.00002 0.00075 0.00380
F27 -0.00181 -0.00006 0.00140
F28 0.00100 -0.00109 -0.00046
F29 0.00137 -0.00218 0.00019
F30 0.00022 0.00093 -0.00018
F31 -0.00363 0.00822 -0.00897
F32 0.00086 -0.00109 -0.00091
F33 0.00104 0.00023 -0.00447
F34 0.00080 0.00145 -0.00179
F35 -0.00093 -0.00034 0.00053
F36 -0.00078 0.00040 -0.00090
K1 0.00654 0.00904 0.00017
Zn1 -0.00083 -0.00166 -0.00037
Zn2 0.00015 0.00196 -0.00020
Zn3 -0.00175 -0.00500 0.00488
Zn4 0.00032 0.00411 0.00326
Zn5 -0.00042 0.00163 -0.00570
Zn6 -0.00083 0.00071 -0.00833
Zn7 -0.00004 0.00066 -0.00154
Zn8 0.00058 0.00157 0.00107
Zn9 0.00004 0.00064 0.00174
Zn10 0.00010 -0.00166 -0.00288
Zn11 0.00042 0.00399 0.00434
Zn12 -0.00141 -0.00541 0.00637
Ag1 0.01010 0.01024 -0.00048
Ag2 -0.00257 0.00150 -0.00333
Ag3 0.00154 -0.00039 -0.00154
Ag4 0.00547 -0.04274 0.00384
Ag5 -0.00010 -0.00006 -0.00086
Ag6 -0.00102 0.00016 0.00050
Au1 -0.00226 0.00024 0.00133
Au2 -0.00653 0.00410 0.00327
Au3 -0.00655 0.00345 0.00316
Tl1 0.00199 0.00269 -0.00021
Tl2 -0.00129 -0.00268 -0.00119

Ag4 moved by 0.00599 -0.01375 -0.00005
F1 0.00025 -0.00261 0.00021
F2 0.00032 -0.00099 0.00431
F3 -0.00149 0.00013 0.00084
F4 0.00132 -0.00064 0.00020
F5 -0.00105 -0.00050 -0.00013
F6 -0.00094 0.00160 -0.00022
F7 -0.00166 0.00007 0.00118
F8 0.00151 -0.00031 -0.00106
F9 -0.00005 -0.00100 -0.00132
F10 0.00033 -0.00140 0.00104
F11 0.00092 0.00078 -0.00021
F12 0.00162 -0.00272 -0.00142
F13 0.00022 0.00301 0.00087
F14 -0.00047 0.00091 0.00185
F15 -0.00052 0.00039 0.00131
F16 -0.00061 -0.00496 0.00503
F17 -0.00183 0.00017 -0.00103
F18 -0.00116 -0.00060 -0.00061
F19 -0.00197 0.00268 0.00030
F20 0.00206 -0.00012 -0.00121
F21 0.00023 0.00085 -0.00122
F22 0.00060 0.00163 -0.00204
F23 0.00116 -0.00185 -0.00051
F24 0.00060 0.00081 -0.00074
F25 0.00183 -0.00391 -0.00405
F26 -0.00021 -0.00011 0.00332
F27 -0.00200 -0.00037 0.00123
F28 0.00160 0.00077 0.00016
F29 -0.00085 0.00265 -0.00027
F30 -0.00205 0.00053 0.00040
F31 0.00098 -0.00664 0.00865
F32 0.00088 -0.00068 -0.00067
F33 0.00065 0.00018 -0.00065
F34 -0.00020 -0.00216 -0.00041
F35 0.00109 -0.00034 0.00135
F36 0.00139 0.00003 0.00013
K1 -0.00691 -0.00933 0.00005
Zn1 0.00015 0.00242 0.00200
Zn2 0.00015 -0.00106 -0.00056
Zn3 0.00183 0.00517 -0.00402
Zn4 -0.00136 -0.00462 -0.00246
Zn5 0.00127 -0.00141 0.00732
Zn6 0.00118 -0.00133 0.00395
Zn7 -0.00062 -0.00076 -0.00023
Zn8 0.00029 0.00128 0.00258
Zn9 -0.00007 -0.00224 0.00073
Zn10 0.00078 0.00208 -0.00161
Zn11 -0.00090 -0.00487 -0.00230
Zn12 0.00210 0.00368 -0.00308
Ag1 -0.00997 -0.01208 -0.00063
Ag2 -0.00293 0.00183 -0.00293
Ag3 0.00182 -0.00034 -0.00101
Ag4 -0.00482 0.04447 -0.00214
Ag5 0.00023 -0.00030 -0.00116
Ag6 -0.00071 -0.00006 0.00022
Au1 0.00216 -0.00004 -0.00108
Au2 0.00734 -0.00433 -0.00404
Au3 0.00668 -0.00375 -0.00288
Tl1 0.00160 0.00256 -0.00098
Tl2 -0.00177 -0.00225 -0.00034

Ag4 moved by -0.00059 -0.00371 0.01452
F1 0.00079 -0.00070 0.00181
F2 0.00028 -0.00163 -0.00006
F3 -0.00150 -0.00013 -0.00087
F4 0.00248 0.00035 0.00466
F5 0.00126 -0.00136 -0.00075
F6 0.00036 -0.00022 -0.00032
F7 -0.00265 0.00171 0.00477
F8 0.00142 -0.00031 -0.00300
F9 0.00042 -0.00035 -0.00431
F10 0.00073 -0.00203 -0.00011
F11 0.00008 0.00156 -0.00091
F12 -0.00094 -0.00021 -0.00420
F13 0.00007 0.00116 0.00227
F14 -0.00057 0.00075 0.00048
F15 -0.00054 0.00086 -0.00045
F16 -0.00099 -0.00256 0.00615
F17 -0.00089 0.00087 -0.00092
F18 -0.00026 0.00023 -0.00056
F19 -0.00191 0.00168 0.00165
F20 0.00202 0.00018 -0.00294
F21 0.00023 0.00069 -0.00271
F22 0.00058 0.00062 -0.00020
F23 -0.00128 0.00028 -0.00333
F24 -0.00041 0.00151 -0.00106
F25 -0.00131 0.00119 0.00494
F26 0.00024 0.00058 0.00015
F27 -0.00222 -0.00046 -0.00078
F28 0.00123 0.00007 0.00141
F29 0.00054 0.00063 -0.00031
F30 0.00014 -0.00046 -0.00018
F31 -0.00096 -0.00316 0.00818
F32 0.00094 -0.00093 -0.00248
F33 0.00081 -0.00046 -0.00531
F34 -0.00164 -0.00058 0.00387
F35 -0.00052 -0.00103 0.00002
F36 -0.00039 -0.00054 -0.00145
K1 -0.00193 -0.00354 -0.00534
Zn1 0.00245 0.00169 0.00407
Zn2 0.00015 0.00038 0.00004
Zn3 -0.00439 0.00354 0.01125
Zn4 0.00017 0.00220 0.00289
Zn5 0.00209 -0.00330 0.00572
Zn6 0.00198 -0.00360 0.00297
Zn7 -0.00249 -0.00390 0.00283
Zn8 -0.00176 -0.00252 0.00585
Zn9 -0.00006 -0.00090 0.00160
Zn10 0.00304 0.00159 0.00089
Zn11 0.00060 0.00260 0.00371
Zn12 -0.00372 0.00332 0.01176
Ag1 -0.00271 -0.00551 -0.00919
Ag2 -0.00293 0.00166 -0.00059
Ag3 0.00180 -0.00068 0.00061
Ag4 -0.00112 0.01512 -0.03196
Ag5 0.00014 -0.00013 0.00075
Ag6 -0.00081 0.00019 0.00212
Au1 0.00449 -0.00132 -0.00682
Au2 0.00486 -0.00272 -0.00555
Au3 0.00474 -0.00250 -0.00518
Tl1 0.00165 0.00304 0.00180
Tl2 -0.00188 -0.00250 0.00260

Ag4 moved by 0.00059 0.00371 -0.01452
F1 -0.00145 0.00007 0.00050
F2 0.00048 -0.00021 0.00497
F3 -0.00154 0.00008 0.00235
F4 0.00024 -0.00156 -0.00607
F5 -0.00109 0.00110 -0.00004
F6 -0.00007 -0.00114 0.00039
F7 -0.00188 -0.00044 -0.00448
F8 0.00173 0.00006 0.00114
F9 -0.00031 -0.00076 0.00237
F10 0.00018 0.00125 -0.00272
F11 0.00019 -0.00148 0.00208
F12 0.00209 -0.00083 0.00340
F13 -0.00010 0.00006 -0.00024
F14 -0.00059 0.00030 0.00349
F15 -0.00049 -0.00013 0.00406
F16 0.00361 0.00039 -0.00565
F17 -0.00030 0.00023 0.00044
F18 0.00008 -0.00036 0.00064
F19 -0.00142 0.00027 -0.00123
F20 0.00213 -0.00049 0.00157
F21 0.00000 0.00015 0.00023
F22 -0.00020 -0.00118 -0.00222
F23 0.00165 0.00024 0.00400
F24 -0.00025 -0.00174 0.00101
F25 0.00094 -0.00068 -0.00460
F26 -0.00048 0.00006 0.00700
F27 -0.00159 0.00003 0.00341
F28 0.00135 -0.00039 -0.00169
F29 -0.00003 -0.00016 0.00026
F30 -0.00197 0.00196 0.00039
F31 -0.00151 0.00438 -0.00807
F32 0.00080 -0.00084 0.00090
F33 0.00088 0.00084 0.00020
F34 0.00275 0.00012 -0.00650
F35 0.00068 0.00036 0.00184
F36 0.00100 0.00096 0.00068
K1 0.00174 0.00341 0.00551
Zn1 -0.00309 -0.00091 -0.00243
Zn2 0.00014 0.00052 -0.00075
Zn3 0.00442 -0.00321 -0.01025
Zn4 -0.00120 -0.00269 -0.00203
Zn5 -0.00121 0.00347 -0.00419
Zn6 -0.00166 0.00304 -0.00728
Zn7 0.00179 0.00372 -0.00456
Zn8 0.00268 0.00546 -0.00224
Zn9 0.00004 -0.00069 0.00083
Zn10 -0.00220 -0.00120 -0.00538
Zn11 -0.00109 -0.00349 -0.00173
Zn12 0.00445 -0.00525 -0.00860
Ag1 0.00245 0.00327 0.00818
Ag2 -0.00256 0.00167 -0.00568
Ag3 0.00155 -0.00005 -0.00316
Ag4 0.00165 -0.01325 0.03388
Ag5 0.00000 -0.00024 -0.00277
Ag6 -0.00092 -0.00008 -0.00139
Au1 -0.00458 0.00151 0.00707
Au2 -0.00416 0.00258 0.00481
Au3 -0.00448 0.00213 0.00545
Tl1 0.00193 0.00220 -0.00299
Tl2 -0.00119 -0.00242 -0.00412

Ag5 moved by 0.01500 0.00000 0.00003
F1 -0.00027 -0.00022 0.00089
F2 0.00060 -0.00077 0.00293
F3 -0.00114 -0.00724 0.00579
F4 0.00126 -0.00065 -0.00088
F5 0.00048 -0.00141 -0.00108
F6 0.00098 -0.00104 0.00000
F7 -0.00216 0.00060 -0.00039
F8 0.00048 0.00013 -0.00058
F9 -0.00052 -0.00120 -0.00092
F10 0.00025 -0.00022 -0.00045
F11 -0.00028 0.00064 0.00059
F12 0.00022 0.00040 -0.00060
F13 -0.00023 0.00066 0.00209
F14 -0.00092 0.00023 0.00174
F15 -0.00182 -0.00072 0.00165
F16 0.00136 -0.00085 -0.00022
F17 0.00060 0.00025 -0.00023
F18 0.00041 -0.00130 -0.00073
F19 -0.00156 0.00102 -0.00007
F20 0.00590 -0.00793 0.00548
F21 0.00070 0.00050 -0.00047
F22 0.00012 -0.00029 -0.00135
F23 -0.00217 0.00028 0.00011
F24 -0.00229 0.00099 -0.00095
F25 -0.00010 0.00021 0.00029
F26 0.00096 -0.00003 0.00336
F27 0.00950 0.00479 0.00979
F28 0.00128 -0.00026 -0.00070
F29 0.00266 0.00009 -0.00107
F30 0.00133 0.00082 -0.00072
F31 -0.00113 0.00035 -0.00001
F32 0.01529 0.00276 0.01101
F33 0.00161 0.00096 -0.00229
F34 0.00033 -0.00026 -0.00080
F35 -0.00141 0.00083 0.00021
F36 -0.00187 0.00016 -0.00023
K1 0.00010 -0.00012 0.00025
Zn1 -0.00003 0.00068 0.00102
Zn2 -0.00048 -0.00089 0.00191
Zn3 -0.00056 -0.00030 -0.00004
Zn4 0.00121 0.00159 -0.00120
Zn5 -0.00037 -0.00144 0.00445
Zn6 0.00076 0.00022 -0.00162
Zn7 0.00169 0.00199 -0.00299
Zn8 -0.00047 0.00091 0.00126
Zn9 0.00194 -0.00001 0.00849
Zn10 0.00210 0.00034 0.00489
Zn11 -0.00111 -0.00234 -0.00315
Zn12 -0.00017 -0.00239 -0.00230
Ag1 0.00000 -0.00123 -0.00054
Ag2 0.00657 -0.00243 -0.00672
Ag3 -0.00041 0.00801 -0.00343
Ag4 0.00047 0.00098 0.00097
Ag5 -0.05086 0.00475 -0.02580
Ag6 -0.00226 0.00654 -0.00119
Au1 -0.00026 0.00019 0.00040
Au2 0.00004 0.00006 -0.00016
Au3 -0.00008 -0.00009 0.00042
Tl1 0.01439 -0.00233 -0.00426
Tl2 -0.00066 -0.00499 -0.00187

Ag5 moved by -0.01500 0.00000 -0.00003
F1 -0.00005 -0.00021 0.00111
F2 0.00000 -0.00119 0.00215
F3 -0.00200 0.00695 -0.00419
F4 0.00126 -0.00062 -0.00055
F5 -0.00033 0.00117 0.00029
F6 -0.00072 -0.00032 0.00009
F7 -0.00218 0.00073 0.00071
F8 0.00268 -0.00034 -0.00128
F9 0.00061 0.00007 -0.00102
F10 0.00062 -0.00036 -0.00223
F11 0.00055 -0.00057 0.00058
F12 0.00096 -0.00142 -0.00021
F13 0.00020 0.00054 -0.00006
F14 -0.00023 0.00084 0.00223
F15 0.00077 0.00143 0.00195
F16 0.00109 -0.00094 0.00053
F17 -0.00177 0.00086 -0.00026
F18 -0.00059 0.00116 0.00080
F19 -0.00178 0.00094 0.00052
F20 -0.00172 0.00804 -0.00713
F21 -0.00030 0.00040 -0.00217
F22 0.00027 -0.00025 -0.00106
F23 0.00250 0.00021 0.00056
F24 0.00161 -0.00127 0.00091
F25 -0.00019 -0.00004 -0.00018
F26 -0.00116 0.00073 0.00385
F27 -0.01235 -0.00475 -0.00653
F28 0.00130 -0.00007 0.00040
F29 -0.00215 0.00035 0.00100
F30 -0.00313 0.00068 0.00096
F31 -0.00112 0.00041 0.00035
F32 -0.01483 -0.00507 -0.01355
F33 0.00009 -0.00058 -0.00286
F34 0.00026 -0.00047 -0.00134
F35 0.00159 -0.00148 0.00165
F36 0.00249 0.00027 -0.00053
K1 -0.00031 -0.00007 -0.00003
Zn1 -0.00066 0.00005 0.00065
Zn2 0.00074 0.00177 -0.00272
Zn3 0.00066 0.00055 0.00094
Zn4 -0.00223 -0.00211 0.00204
Zn5 0.00124 0.00167 -0.00286
Zn6 -0.00038 -0.00081 -0.00267
Zn7 -0.00237 -0.00210 0.00122
Zn8 0.00134 0.00198 0.00235
Zn9 -0.00196 -0.00158 -0.00612
Zn10 -0.00123 0.00008 -0.00934
Zn11 0.00058 0.00143 0.00515
Zn12 0.00089 0.00060 0.00558
Ag1 -0.00027 -0.00099 -0.00058
Ag2 -0.01218 0.00591 0.00051
Ag3 0.00368 -0.00859 0.00084
Ag4 0.00019 0.00122 0.00087
Ag5 0.05134 -0.00530 0.02419
Ag6 0.00061 -0.00653 0.00196
Au1 0.00016 0.00000 -0.00015
Au2 0.00065 -0.00019 -0.00057
Au3 0.00035 -0.00030 -0.00016
Tl1 -0.01067 0.00741 0.00306
Tl2 -0.00240 0.00007 0.00034

Ag5 moved by -0.00599 0.01375 0.00005
F1 -0.00023 -0.00059 0.00122
F2 0.00028 0.00089 0.00309
F3 -0.00838 0.01892 -0.01303
F4 0.00124 -0.00078 -0.00063
F5 -0.00073 -0.00019 -0.00072
F6 -0.00120 -0.00174 0.00115
F7 -0.00215 0.00083 0.00036
F8 0.00141 -0.00268 -0.00095
F9 -0.00033 -0.00213 -0.00077
F10 0.00054 0.00015 -0.00101
F11 0.00136 -0.00252 0.00076
F12 0.00163 -0.00292 0.00003
F13 0.00012 0.00102 0.00119
F14 -0.00121 -0.00126 0.00207
F15 -0.00041 -0.00165 0.00135
F16 0.00108 -0.00087 0.00086
F17 -0.00187 -0.00028 0.00072
F18 -0.00091 -0.00013 -0.00033
F19 -0.00178 0.00099 0.00092
F20 -0.00852 0.01872 -0.01609
F21 0.00049 0.00227 -0.00153
F22 0.00010 -0.00070 -0.00103
F23 0.00108 0.00036 -0.00011
F24 0.00129 0.00065 0.00093
F25 0.00006 -0.00007 -0.00117
F26 -0.00030 0.00189 0.00335
F27 -0.00256 -0.00115 0.00060
F28 0.00130 0.00000 0.00005
F29 -0.00077 0.00267 0.00077
F30 -0.00184 0.00343 0.00094
F31 -0.00112 0.00022 0.00023
F32 0.00027 -0.00129 -0.00291
F33 0.00107 0.00023 -0.00402
F34 0.00052 -0.00047 -0.00239
F35 0.00161 0.00037 0.00182
F36 0.00119 0.00016 -0.00095
K1 -0.00021 -0.00013 -0.00024
Zn1 -0.00007 0.00213 0.00061
Zn2 -0.00131 0.00195 -0.00891
Zn3 0.00037 0.00341 0.00251
Zn4 -0.00019 -0.00010 -0.00019
Zn5 -0.00036 0.00147 -0.00766
Zn6 0.00034 0.00159 -0.00212
Zn7 -0.00030 -0.00025 -0.00131
Zn8 0.00093 0.00489 0.00421
Zn9 -0.00041 -0.00302 0.00079
Zn10 0.00007 -0.00210 -0.00247
Zn11 -0.00118 -0.00349 0.00449
Zn12 -0.00068 -0.00455 0.00504
Ag1 -0.00029 -0.00096 -0.00048
Ag2 -0.00964 0.00155 -0.00072
Ag3 0.01012 0.00790 -0.00010
Ag4 0.00017 0.00122 0.00097
Ag5 0.02504 -0.05793 0.02561
Ag6 0.00643 0.00702 0.00253
Au1 0.00006 0.00006 0.00004
Au2 0.00076 -0.00030 -0.00092
Au3 0.00024 -0.00022 0.00004
Tl1 -0.00660 0.00280 0.00167
Tl2 -0.00561 0.00474 0.00185

Ag5 moved by 0.00599 -0.01375 -0.00005
F1 -0.00009 0.00017 0.00079
F2 0.00048 -0.00278 0.00189
F3 0.00587 -0.02064 0.01570
F4 0.00127 -0.00049 -0.00081
F5 0.00090 -0.00008 -0.00008
F6 0.00151 0.00039 -0.00109
F7 -0.00219 0.00049 -0.00002
F8 0.00174 0.00238 -0.00092
F9 0.00043 0.00102 -0.00116
F10 0.00034 -0.00074 -0.00165
F11 -0.00110 0.00262 0.00039
F12 -0.00045 0.00187 -0.00082
F13 -0.00015 0.00019 0.00081
F14 0.00006 0.00229 0.00191
F15 -0.00060 0.00243 0.00225
F16 0.00136 -0.00091 -0.00054
F17 0.00066 0.00138 -0.00120
F18 0.00071 0.00002 0.00043
F19 -0.00156 0.00097 -0.00048
F20 0.01192 -0.01751 0.01353
F21 -0.00026 -0.00143 -0.00100
F22 0.00029 0.00015 -0.00138
F23 -0.00070 0.00016 0.00080
F24 -0.00193 -0.00088 -0.00097
F25 -0.00036 0.00023 0.00130
F26 -0.00001 -0.00100 0.00403
F27 -0.00120 0.00075 0.00207
F28 0.00128 -0.00032 -0.00036
F29 0.00129 -0.00219 -0.00084
F30 0.00002 -0.00198 -0.00071
F31 -0.00112 0.00054 0.00010
F32 0.00142 -0.00052 0.00127
F33 0.00068 -0.00002 -0.00127
F34 0.00008 -0.00025 0.00023
F35 -0.00148 -0.00106 0.00005
F36 -0.00060 0.00024 0.00017
K1 0.00000 -0.00005 0.00046
Zn1 -0.00059 -0.00135 0.00106
Zn2 0.00162 -0.00106 0.00829
Zn3 -0.00030 -0.00318 -0.00165
Zn4 -0.00084 -0.00036 0.00100
Zn5 0.00119 -0.00125 0.00907
Zn6 0.00000 -0.00223 -0.00217
Zn7 -0.00039 0.00007 -0.00041
Zn8 -0.00002 -0.00197 -0.00056
Zn9 0.00040 0.00142 0.00175
Zn10 0.00080 0.00253 -0.00216
Zn11 0.00071 0.00266 -0.00248
Zn12 0.00134 0.00267 -0.00178
Ag1 0.00003 -0.00126 -0.00063
Ag2 0.00398 0.00173 -0.00549
Ag3 -0.00647 -0.00841 -0.00241
Ag4 0.00049 0.00097 0.00086
Ag5 -0.02475 0.05759 -0.02771
Ag6 -0.00838 -0.00704 -0.00187
Au1 -0.00016 0.00013 0.00021
Au2 -0.00007 0.00016 0.00019
Au3 0.00003 -0.00017 0.00022
Tl1 0.01037 0.00251 -0.00288
Tl2 0.00253 -0.00966 -0.00337

Ag5 moved by -0.00059 -0.00371 0.01452
F1 -0.00011 0.00015 -0.00025
F2 0.00202 -0.00091 0.00369
F3 0.00353 -0.01384 0.01322
F4 0.00146 -0.00072 -0.00211
F5 -0.00028 -0.00106 -0.00104
F6 0.00091 0.00082 -0.00110
F7 -0.00203 0.00034 -0.00171
F8 0.00112 0.00089 0.00020
F9 0.00034 0.00023 0.00023
F10 0.00079 -0.00019 -0.00374
F11 -0.00009 0.00105 0.00058
F12 0.00047 0.00043 -0.00045
F13 0.00029 0.00062 -0.00151
F14 -0.00017 0.00095 0.00339
F15 -0.00096 0.00074 0.00327
F16 0.00152 -0.00072 -0.00188
F17 -0.00003 0.00205 -0.00132
F18 -0.00045 -0.00098 -0.00057
F19 -0.00142 0.00115 -0.00181
F20 0.00906 -0.01143 0.01145
F21 0.00080 0.00065 0.00013
F22 0.00025 0.00004 -0.00237
F23 0.00064 -0.00067 0.00004
F24 -0.00131 0.00025 -0.00102
F25 0.00004 -0.00055 -0.00200
F26 0.00026 -0.00129 0.00497
F27 0.00145 0.00148 0.00687
F28 0.00146 -0.00053 -0.00203
F29 -0.00033 -0.00020 -0.00335
F30 -0.00154 0.00019 -0.00323
F31 -0.00092 0.00029 -0.00123
F32 0.00540 -0.00007 0.00577
F33 0.00108 -0.00189 -0.00150
F34 0.00047 -0.00105 -0.00318
F35 -0.00124 0.00011 0.00065
F36 0.00056 -0.00072 -0.00012
K1 -0.00009 -0.00027 0.00170
Zn1 -0.00034 -0.00001 0.00143
Zn2 0.00236 -0.00406 0.00710
Zn3 0.00062 0.00174 0.00204
Zn4 -0.00188 -0.00299 0.00257
Zn5 0.00203 -0.00429 0.00791
Zn6 0.00013 -0.00067 -0.00168
Zn7 -0.00150 -0.00305 0.00171
Zn8 0.00112 0.00334 0.00330
Zn9 0.00341 0.00150 0.00556
Zn10 0.00404 0.00226 0.00163
Zn11 -0.00382 0.00277 0.00735
Zn12 -0.00358 0.00202 0.00797
Ag1 -0.00016 -0.00097 0.00121
Ag2 -0.00008 0.00178 -0.00926
Ag3 -0.00244 -0.00355 -0.00741
Ag4 0.00031 0.00121 0.00269
Ag5 -0.02319 0.03246 -0.03728
Ag6 -0.00477 -0.00249 -0.00592
Au1 -0.00071 0.00040 0.00158
Au2 -0.00040 0.00024 0.00148
Au3 -0.00056 0.00013 0.00159
Tl1 0.00544 0.00258 -0.00811
Tl2 0.00101 -0.00573 -0.00614

Ag5 moved by 0.00059 0.00371 -0.01452
F1 -0.00021 -0.00058 0.00224
F2 -0.00140 -0.00101 0.00136
F3 -0.00621 0.01271 -0.01133
F4 0.00106 -0.00055 0.00066
F5 0.00044 0.00080 0.00023
F6 -0.00062 -0.00215 0.00118
F7 -0.00232 0.00098 0.00204
F8 0.00203 -0.00116 -0.00208
F9 -0.00025 -0.00135 -0.00218
F10 0.00009 -0.00039 0.00107
F11 0.00036 -0.00096 0.00060
F12 0.00070 -0.00147 -0.00036
F13 -0.00033 0.00058 0.00353
F14 -0.00098 0.00011 0.00061
F15 -0.00006 0.00001 0.00035
F16 0.00092 -0.00107 0.00220
F17 -0.00116 -0.00096 0.00083
F18 0.00026 0.00086 0.00067
F19 -0.00193 0.00082 0.00225
F20 -0.00539 0.01205 -0.01320
F21 -0.00037 0.00024 -0.00278
F22 0.00014 -0.00058 -0.00004
F23 -0.00028 0.00117 0.00066
F24 0.00065 -0.00050 0.00096
F25 -0.00033 0.00073 0.00211
F26 -0.00052 0.00200 0.00221
F27 -0.00505 -0.00180 -0.00422
F28 0.00113 0.00020 0.00172
F29 0.00086 0.00068 0.00326
F30 -0.00028 0.00127 0.00349
F31 -0.00132 0.00048 0.00157
F32 -0.00395 -0.00183 -0.00740
F33 0.00064 0.00222 -0.00367
F34 0.00013 0.00032 0.00104
F35 0.00138 -0.00078 0.00123
F36 0.00003 0.00114 -0.00067
K1 -0.00013 0.00009 -0.00148
Zn1 -0.00034 0.00078 0.00027
Zn2 -0.00203 0.00487 -0.00780
Zn3 -0.00053 -0.00150 -0.00113
Zn4 0.00083 0.00247 -0.00175
Zn5 -0.00122 0.00458 -0.00642
Zn6 0.00023 0.00005 -0.00265
Zn7 0.00084 0.00293 -0.00345
Zn8 -0.00023 -0.00044 0.00030
Zn9 -0.00347 -0.00312 -0.00305
Zn10 -0.00312 -0.00180 -0.00622
Zn11 0.00338 -0.00371 -0.00538
Zn12 0.00420 -0.00379 -0.00466
Ag1 -0.00011 -0.00125 -0.00233
Ag2 -0.00541 0.00153 0.00298
Ag3 0.00582 0.00280 0.00494
Ag4 0.00035 0.00098 -0.00085
Ag5 0.02352 -0.03271 0.03525
Ag6 0.00302 0.00262 0.00659
Au1 0.00060 -0.00021 -0.00133
Au2 0.00110 -0.00038 -0.00221
Au3 0.00083 -0.00051 -0.00134
Tl1 -0.00189 0.00270 0.00692
Tl2 -0.00408 0.00081 0.00462

Ag6 moved by 0.01500 0.00000 0.00003
F1 -0.00009 -0.00011 0.00125
F2 0.00150 -0.00026 0.00285
F3 0.01720 0.00721 0.01452
F4 0.00123 -0.00067 -0.00129
F5 0.00261 0.00017 -0.00130
F6 0.00282 -0.00039 -0.00087
F7 -0.00217 0.00062 0.00000
F8 0.01972 0.00700 0.01216
F9 0.00110 0.00012 -0.00050
F10 0.00052 -0.00018 -0.00108
F11 -0.00164 0.00139 -0.00023
F12 -0.00176 -0.00062 -0.00031
F13 -0.00010 0.00055 0.00082
F14 -0.00023 0.00056 0.00324
F15 -0.00007 -0.00373 0.00457
F16 0.00121 -0.00093 -0.00003
F17 -0.00020 -0.00092 -0.00115
F18 0.00081 -0.00047 0.00012
F19 -0.00165 0.00095 -0.00035
F20 0.00069 0.00052 -0.00011
F21 -0.00042 0.00008 -0.00162
F22 -0.00006 -0.00025 -0.00011
F23 -0.00015 0.00097 0.00019
F24 -0.00061 0.00054 -0.00015
F25 -0.00038 0.00016 0.00104
F26 -0.00058 -0.00008 0.00323
F27 -0.00325 0.00037 0.00188
F28 0.00140 -0.00014 -0.00048
F29 0.00108 -0.00012 0.00003
F30 -0.00054 -0.00075 -0.00081
F31 -0.00102 0.00043 -0.00016
F32 0.00131 -0.00466 0.00195
F33 0.00074 0.00004 -0.00133
F34 0.00021 -0.00043 -0.00124
F35 -0.00229 -0.00036 0.00093
F36 -0.00133 0.00151 -0.00117
K1 -0.00002 -0.00017 0.00015
Zn1 0.00170 0.00047 0.00854
Zn2 0.00231 0.00044 0.00749
Zn3 -0.00057 -0.00158 -0.00354
Zn4 -0.00123 -0.00224 -0.00400
Zn5 0.00100 0.00063 0.00093
Zn6 -0.00069 -0.00170 0.00035
Zn7 -0.00132 -0.00055 -0.00132
Zn8 0.00253 0.00362 -0.00010
Zn9 -0.00082 -0.00211 0.00358
Zn10 0.00100 0.00077 -0.00206
Zn11 0.00166 0.00148 -0.00070
Zn12 -0.00064 -0.00131 0.00120
Ag1 0.00016 -0.00113 -0.00044
Ag2 -0.00241 0.00018 -0.00364
Ag3 -0.00028 0.00674 -0.00310
Ag4 0.00047 0.00099 0.00095
Ag5 -0.00139 0.00734 -0.00322
Ag6 -0.05913 -0.01073 -0.02843
Au1 -0.00026 0.00020 0.00041
Au2 0.00013 0.00006 -0.00007
Au3 -0.00017 -0.00010 0.00032
Tl1 0.01275 -0.00216 -0.00364
Tl2 0.00965 -0.00726 -0.00414

Ag6 moved by -0.01500 0.00000 -0.00003
F1 -0.00023 -0.00031 0.00075
F2 -0.00073 -0.00159 0.00210
F3 -0.01887 -0.00654 -0.01198
F4 0.00128 -0.00060 -0.00014
F5 -0.00247 -0.00044 0.00049
F6 -0.00252 -0.00094 0.00095
F7 -0.00217 0.00071 0.00033
F8 -0.01795 -0.00801 -0.01512
F9 -0.00101 -0.00126 -0.00147
F10 0.00036 -0.00040 -0.00158
F11 0.00191 -0.00128 0.00138
F12 0.00294 -0.00041 -0.00048
F13 0.00007 0.00065 0.00119
F14 -0.00112 0.00040 0.00093
F15 -0.00099 0.00425 -0.00088
F16 0.00123 -0.00085 0.00034
F17 -0.00099 0.00204 0.00067
F18 -0.00102 0.00034 -0.00003
F19 -0.00169 0.00100 0.00079
F20 0.00347 -0.00080 -0.00126
F21 0.00065 0.00074 -0.00088
F22 0.00045 -0.00030 -0.00231
F23 0.00050 -0.00047 0.00049
F24 -0.00005 -0.00078 0.00010
F25 0.00009 0.00001 -0.00091
F26 0.00035 0.00073 0.00391
F27 -0.00056 -0.00084 0.00075
F28 0.00118 -0.00019 0.00017
F29 -0.00055 0.00058 -0.00010
F30 -0.00127 0.00222 0.00103
F31 -0.00122 0.00034 0.00050
F32 0.00045 0.00310 -0.00362
F33 0.00111 0.00043 -0.00393
F34 0.00039 -0.00029 -0.00091
F35 0.00244 -0.00032 0.00094
F36 0.00194 -0.00111 0.00041
K1 -0.00020 -0.00001 0.00007
Zn1 -0.00238 0.00028 -0.00694
Zn2 -0.00201 0.00045 -0.00814
Zn3 0.00062 0.00179 0.00441
Zn4 0.00023 0.00177 0.00485
Zn5 -0.00016 -0.00043 0.00060
Zn6 0.00103 0.00109 -0.00471
Zn7 0.00066 0.00041 -0.00041
Zn8 -0.00164 -0.00075 0.00374
Zn9 0.00083 0.00053 -0.00107
Zn10 -0.00012 -0.00033 -0.00248
Zn11 -0.00215 -0.00234 0.00271
Zn12 0.00130 -0.00052 0.00205
Ag1 -0.00042 -0.00109 -0.00067
Ag2 -0.00309 0.00316 -0.00262
Ag3 0.00370 -0.00756 0.00059
Ag4 0.00019 0.00121 0.00088
Ag5 0.00147 -0.00760 0.00115
Ag6 0.05746 0.01088 0.02916
Au1 0.00016 -0.00001 -0.00016
Au2 0.00057 -0.00020 -0.00067
Au3 0.00043 -0.00029 -0.00006
Tl1 -0.00924 0.00755 0.00245
Tl2 -0.01263 0.00220 0.00260

Ag6 moved by -0.00599 0.01375 0.00005
F1 0.00003 -0.00027 -0.00037
F2 0.00048 -0.00054 0.00091
F3 -0.00054 -0.00021 -0.00029
F4 0.00128 -0.00049 -0.00064
F5 -0.00072 0.00232 0.00027
F6 -0.00070 0.00180 0.00076
F7 -0.00217 0.00050 0.00014
F8 0.00267 -0.00041 -0.00189
F9 0.00029 -0.00031 -0.00299
F10 0.00060 -0.00042 -0.00274
F11 0.00145 0.00084 0.00152
F12 0.00133 -0.00056 -0.00108
F13 -0.00007 0.00024 0.00112
F14 -0.00048 0.00257 0.00257
F15 -0.00365 0.01013 -0.00430
F16 0.00123 -0.00106 0.00011
F17 -0.00142 0.00036 -0.00069
F18 -0.00124 -0.00091 0.00096
F19 -0.00166 0.00114 0.00034
F20 0.00168 -0.00335 -0.00062
F21 -0.00030 -0.00166 -0.00103
F22 0.00030 0.00014 -0.00098
F23 0.00143 -0.00230 0.00081
F24 0.00082 -0.00254 0.00050
F25 -0.00004 0.00051 0.00030
F26 -0.00059 -0.00165 0.00370
F27 -0.00218 -0.00328 0.00132
F28 0.00120 -0.00008 0.00045
F29 -0.00083 -0.00058 0.00087
F30 -0.00172 0.00060 -0.00029
F31 -0.00118 0.00040 0.00078
F32 -0.00258 0.00930 -0.00758
F33 0.00102 0.00221 -0.00193
F34 0.00022 -0.00074 -0.00097
F35 0.00086 -0.00034 0.00036
F36 0.00155 0.00107 0.00056
K1 -0.00021 0.00000 0.00022
Zn1 -0.00055 -0.00187 0.00121
Zn2 -0.00013 -0.00179 -0.00020
Zn3 -0.00104 -0.00344 0.00383
Zn4 -0.00166 -0.00399 0.00402
Zn5 0.00071 0.00203 0.00065
Zn6 -0.00090 0.00073 -0.01011
Zn7 0.00008 0.00349 0.00158
Zn8 0.00066 0.00161 0.00118
Zn9 -0.00100 0.00003 -0.00662
Zn10 0.00065 0.00209 -0.00239
Zn11 -0.00006 -0.00033 0.00034
Zn12 0.00086 0.00253 0.00411
Ag1 -0.00026 -0.00115 -0.00083
Ag2 -0.00584 0.00700 -0.00162
Ag3 0.00812 0.00661 0.00018
Ag4 0.00018 0.00121 0.00106
Ag5 0.00673 0.00653 0.00015
Ag6 0.01238 -0.03505 0.01162
Au1 0.00003 0.00008 0.00013
Au2 0.00042 -0.00009 -0.00036
Au3 0.00049 -0.00037 -0.00032
Tl1 -0.00624 0.00331 0.00106
Tl2 -0.00975 -0.00163 0.00114

Ag6 moved by 0.00599 -0.01375 -0.00005
F1 -0.00035 -0.00016 0.00238
F2 0.00021 -0.00113 0.00417
F3 -0.00243 0.00020 0.00182
F4 0.00123 -0.00078 -0.00081
F5 0.00089 -0.00255 -0.00109
F6 0.00097 -0.00318 -0.00067
F7 -0.00217 0.00083 0.00018
F8 0.00043 0.00012 -0.00002
F9 -0.00014 -0.00098 0.00092
F10 0.00028 -0.00015 0.00006
F11 -0.00121 -0.00078 -0.00036
F12 -0.00019 -0.00050 0.00028
F13 0.00004 0.00097 0.00090
F14 -0.00068 -0.00153 0.00144
F15 0.00298 -0.01041 0.00854
F16 0.00121 -0.00073 0.00021
F17 0.00025 0.00072 0.00019
F18 0.00107 0.00079 -0.00088
F19 -0.00169 0.00082 0.00011
F20 0.00247 0.00299 -0.00075
F21 0.00054 0.00250 -0.00145
F22 0.00009 -0.00069 -0.00141
F23 -0.00108 0.00281 -0.00015
F24 -0.00148 0.00227 -0.00053
F25 -0.00025 -0.00035 -0.00019
F26 0.00036 0.00228 0.00344
F27 -0.00162 0.00288 0.00131
F28 0.00139 -0.00024 -0.00075
F29 0.00133 0.00103 -0.00092
F30 -0.00010 0.00091 0.00052
F31 -0.00106 0.00036 -0.00045
F32 0.00399 -0.01012 0.00537
F33 0.00068 -0.00180 -0.00322
F34 0.00038 0.00001 -0.00119
F35 -0.00067 -0.00031 0.00152
F36 -0.00092 -0.00062 -0.00133
K1 0.00000 -0.00018 0.00000
Zn1 -0.00011 0.00262 0.00058
Zn2 0.00040 0.00269 -0.00064
Zn3 0.00114 0.00374 -0.00294
Zn4 0.00062 0.00343 -0.00319
Zn5 0.00015 -0.00178 0.00087
Zn6 0.00128 -0.00132 0.00594
Zn7 -0.00079 -0.00365 -0.00335
Zn8 0.00023 0.00132 0.00243
Zn9 0.00097 -0.00163 0.00896
Zn10 0.00021 -0.00169 -0.00215
Zn11 -0.00043 -0.00058 0.00169
Zn12 -0.00016 -0.00434 -0.00082
Ag1 0.00000 -0.00106 -0.00029
Ag2 0.00034 -0.00366 -0.00463
Ag3 -0.00498 -0.00746 -0.00279
Ag4 0.00048 0.00099 0.00078
Ag5 -0.00639 -0.00679 -0.00212
Ag6 -0.01415 0.03519 -0.01093
Au1 -0.00013 0.00012 0.00012
Au2 0.00028 -0.00005 -0.00037
Au3 -0.00023 -0.00002 0.00058
Tl1 0.00966 0.00188 -0.00223
Tl2 0.00687 -0.00324 -0.00269

Ag6 moved by -0.00059 -0.00371 0.01452
F1 -0.00005 -0.00071 -0.00088
F2 0.00073 -0.00298 0.00406
F3 0.00492 0.00222 0.00859
F4 0.00133 -0.00084 -0.00257
F5 -0.00051 -0.00031 -0.00374
F6 -0.00054 -0.00088 -0.00316
F7 -0.00193 0.00052 -0.00124
F8 0.00800 0.00216 0.00697
F9 0.00050 -0.00265 0.00020
F10 0.00044 -0.00105 -0.00318
F11 -0.00088 0.00065 0.00038
F12 0.00077 -0.00138 -0.00016
F13 -0.00005 0.00075 -0.00019
F14 0.00078 0.00084 0.00249
F15 0.00106 -0.00550 0.00876
F16 0.00151 -0.00100 -0.00124
F17 -0.00090 -0.00045 -0.00091
F18 0.00037 0.00140 -0.00100
F19 -0.00150 0.00075 -0.00167
F20 0.00186 0.00126 0.00052
F21 0.00032 0.00083 0.00005
F22 0.00070 0.00005 -0.00381
F23 0.00004 0.00105 -0.00009
F24 -0.00038 0.00063 -0.00062
F25 0.00037 0.00017 -0.00259
F26 0.00016 0.00084 0.00496
F27 -0.00205 0.00124 0.00261
F28 0.00151 -0.00012 -0.00222
F29 0.00078 0.00155 -0.00109
F30 -0.00118 -0.00026 -0.00055
F31 -0.00100 0.00057 -0.00187
F32 0.00223 -0.00584 0.00613
F33 0.00283 0.00080 -0.00241
F34 0.00039 -0.00016 -0.00236
F35 0.00042 -0.00130 0.00106
F36 -0.00078 0.00080 -0.00058
K1 -0.00015 0.00001 0.00156
Zn1 0.00344 0.00225 0.00553
Zn2 0.00389 0.00232 0.00401
Zn3 -0.00379 0.00315 0.00660
Zn4 -0.00443 0.00328 0.00696
Zn5 0.00033 -0.00026 0.00138
Zn6 0.00222 -0.00466 0.00427
Zn7 0.00041 0.00164 0.00058
Zn8 -0.00110 -0.00171 0.00440
Zn9 0.00186 -0.00475 0.00762
Zn10 0.00040 -0.00008 -0.00178
Zn11 -0.00158 -0.00316 0.00353
Zn12 0.00100 0.00086 0.00308
Ag1 -0.00013 -0.00137 0.00133
Ag2 -0.00104 -0.00058 -0.00679
Ag3 -0.00124 -0.00122 -0.00725
Ag4 0.00031 0.00120 0.00266
Ag5 -0.00300 -0.00141 -0.00686
Ag6 -0.02368 0.01099 -0.02847
Au1 -0.00070 0.00039 0.00156
Au2 -0.00030 0.00033 0.00112
Au3 -0.00067 0.00002 0.00195
Tl1 0.00564 0.00200 -0.00769
Tl2 0.00201 -0.00291 -0.00800

Ag6 moved by 0.00059 0.00371 -0.01452
F1 -0.00027 0.00030 0.00288
F2 0.00000 0.00120 0.00093
F3 -0.00761 -0.00206 -0.00705
F4 0.00118 -0.00042 0.00113
F5 0.00069 0.00007 0.00291
F6 0.00082 -0.00049 0.00327
F7 -0.00241 0.00081 0.00157
F8 -0.00520 -0.00264 -0.00891
F9 -0.00037 0.00147 -0.00218
F10 0.00043 0.00046 0.00052
F11 0.00113 -0.00057 0.00079
F12 0.00038 0.00035 -0.00066
F13 0.00002 0.00045 0.00220
F14 -0.00210 0.00015 0.00161
F15 -0.00191 0.00571 -0.00498
F16 0.00094 -0.00079 0.00155
F17 -0.00029 0.00155 0.00040
F18 -0.00056 -0.00150 0.00108
F19 -0.00185 0.00121 0.00211
F20 0.00229 -0.00160 -0.00191
F21 -0.00009 -0.00001 -0.00257
F22 -0.00031 -0.00059 0.00140
F23 0.00030 -0.00054 0.00078
F24 -0.00028 -0.00089 0.00056
F25 -0.00067 -0.00001 0.00272
F26 -0.00039 -0.00019 0.00220
F27 -0.00176 -0.00166 0.00003
F28 0.00108 -0.00021 0.00191
F29 -0.00027 -0.00111 0.00102
F30 -0.00064 0.00174 0.00079
F31 -0.00125 0.00020 0.00220
F32 -0.00067 0.00459 -0.00791
F33 -0.00102 -0.00036 -0.00281
F34 0.00021 -0.00056 0.00022
F35 -0.00024 0.00062 0.00083
F36 0.00140 -0.00037 -0.00021
K1 -0.00007 -0.00019 -0.00134
Zn1 -0.00417 -0.00154 -0.00378
Zn2 -0.00355 -0.00139 -0.00481
Zn3 0.00393 -0.00299 -0.00576
Zn4 0.00334 -0.00369 -0.00608
Zn5 0.00052 0.00049 0.00017
Zn6 -0.00182 0.00397 -0.00853
Zn7 -0.00110 -0.00178 -0.00230
Zn8 0.00197 0.00458 -0.00078
Zn9 -0.00192 0.00324 -0.00520
Zn10 0.00047 0.00048 -0.00279
Zn11 0.00111 0.00231 -0.00151
Zn12 -0.00032 -0.00268 0.00016
Ag1 -0.00014 -0.00085 -0.00245
Ag2 -0.00446 0.00391 0.00053
Ag3 0.00459 0.00054 0.00465
Ag4 0.00036 0.00099 -0.00083
Ag5 0.00315 0.00100 0.00490
Ag6 0.02201 -0.01088 0.02916
Au1 0.00060 -0.00021 -0.00131
Au2 0.00100 -0.00047 -0.00185
Au3 0.00093 -0.00040 -0.00169
Tl1 -0.00203 0.00321 0.00653
Tl2 -0.00510 -0.00198 0.00647

Au1 moved by 0.01500 0.00000 0.00003
F1 0.00344 -0.00325 0.00241
F2 0.00021 -0.00084 0.00330
F3 -0.00142 0.00014 0.00149
F4 0.10101 -0.03627 -0.06470
F5 0.00335 0.00003 0.00006
F6 0.00008 -0.00067 0.00008
F7 0.10635 -0.04005 -0.06648
F8 0.00177 -0.00017 0.00051
F9 0.00006 -0.00075 -0.00130
F10 -0.00157 0.00014 -0.00090
F11 -0.00036 0.00051 0.00059
F12 -0.00256 -0.00220 0.00151
F13 0.00043 0.00196 0.00082
F14 -0.00050 0.00071 0.00253
F15 -0.00061 0.00005 0.00258
F16 0.00259 -0.00264 -0.00236
F17 0.00161 -0.00206 -0.00001
F18 0.00241 -0.00305 0.00020
F19 -0.00127 0.00242 -0.00031
F20 0.00203 -0.00034 0.00007
F21 0.00017 0.00059 -0.00060
F22 0.00082 0.00099 -0.00181
F23 -0.00313 -0.00147 0.00239
F24 -0.00087 0.00045 -0.00011
F25 -0.00228 0.00018 0.00072
F26 -0.00014 0.00005 0.00335
F27 -0.00174 -0.00019 0.00284
F28 0.00226 0.00164 -0.00047
F29 0.00022 0.00024 0.00008
F30 0.00247 0.00103 0.00050
F31 0.00013 -0.00129 -0.00273
F32 0.00090 -0.00074 -0.00001
F33 0.00070 0.00027 -0.00168
F34 0.00383 -0.00329 0.00046
F35 -0.00031 0.00307 0.00335
F36 -0.00015 0.00335 0.00211
K1 0.00235 -0.00529 0.00199
Zn1 -0.00416 0.00186 -0.01461
Zn2 -0.00122 -0.00113 -0.00105
Zn3 0.00221 0.00268 0.00196
Zn4 0.00061 -0.00181 -0.00020
Zn5 0.00135 0.00190 -0.00011
Zn6 0.00117 0.00179 -0.00298
Zn7 -0.00208 -0.00179 0.00095
Zn8 -0.00137 0.00005 0.00376
Zn9 -0.00127 -0.00230 0.00024
Zn10 -0.00362 0.00129 -0.01863
Zn11 0.00082 -0.00181 0.00023
Zn12 0.00252 0.00147 0.00303
Ag1 0.00314 -0.00684 0.00273
Ag2 -0.00241 0.00165 -0.00405
Ag3 0.00135 -0.00005 -0.00204
Ag4 0.01421 0.00471 0.00708
Ag5 -0.00014 -0.00015 -0.00169
Ag6 -0.00108 0.00005 -0.00031
Au1 -0.23261 0.07688 0.13393
Au2 -0.00052 0.00299 0.00234
Au3 -0.00024 0.00565 0.00316
Tl1 0.00217 0.00214 -0.00238
Tl2 -0.00108 -0.00247 -0.00185

Au1 moved by -0.01500 0.00000 -0.00003
F1 -0.00358 0.00269 -0.00010
F2 0.00055 -0.00102 0.00162
F3 -0.00162 -0.00019 -0.00001
F4 -0.10374 0.03801 0.06895
F5 -0.00320 -0.00031 -0.00090
F6 0.00021 -0.00068 -0.00001
F7 -0.10509 0.03828 0.06107
F8 0.00139 -0.00008 -0.00238
F9 0.00003 -0.00036 -0.00063
F10 0.00244 -0.00072 -0.00179
F11 0.00063 -0.00041 0.00057
F12 0.00374 0.00117 -0.00230
F13 -0.00046 -0.00076 0.00119
F14 -0.00065 0.00035 0.00145
F15 -0.00043 0.00068 0.00103
F16 -0.00022 0.00089 0.00273
F17 -0.00279 0.00318 -0.00047
F18 -0.00260 0.00291 -0.00012
F19 -0.00206 -0.00047 0.00074
F20 0.00213 0.00002 -0.00144
F21 0.00006 0.00024 -0.00189
F22 -0.00043 -0.00153 -0.00061
F23 0.00348 0.00197 -0.00172
F24 0.00020 -0.00070 0.00006
F25 0.00200 -0.00002 -0.00059
F26 -0.00009 0.00059 0.00379
F27 -0.00207 -0.00025 -0.00020
F28 0.00031 -0.00196 0.00019
F29 0.00030 0.00022 -0.00013
F30 -0.00426 0.00049 -0.00023
F31 -0.00230 0.00203 0.00301
F32 0.00084 -0.00103 -0.00158
F33 0.00100 0.00013 -0.00344
F34 -0.00342 0.00270 -0.00293
F35 0.00046 -0.00373 -0.00147
F36 0.00077 -0.00294 -0.00289
K1 -0.00254 0.00506 -0.00178
Zn1 0.00345 -0.00111 0.01637
Zn2 0.00151 0.00199 0.00032
Zn3 -0.00209 -0.00244 -0.00105
Zn4 -0.00164 0.00131 0.00104
Zn5 -0.00050 -0.00169 0.00163
Zn6 -0.00081 -0.00240 -0.00130
Zn7 0.00140 0.00163 -0.00268
Zn8 0.00226 0.00286 -0.00014
Zn9 0.00125 0.00073 0.00220
Zn10 0.00452 -0.00087 0.01400
Zn11 -0.00132 0.00093 0.00178
Zn12 -0.00188 -0.00330 0.00022
Ag1 -0.00342 0.00466 -0.00386
Ag2 -0.00309 0.00168 -0.00221
Ag3 0.00200 -0.00068 -0.00051
Ag4 -0.01355 -0.00251 -0.00524
Ag5 0.00028 -0.00021 -0.00034
Ag6 -0.00065 0.00006 0.00104
Au1 0.23215 -0.07667 -0.13361
Au2 0.00120 -0.00335 -0.00312
Au3 0.00051 -0.00573 -0.00285
Tl1 0.00142 0.00310 0.00119
Tl2 -0.00199 -0.00246 0.00033

Au1 moved by -0.00599 0.01375 0.00005
F1 -0.00323 0.00148 0.00033
F2 0.00044 -0.00107 0.00171
F3 -0.00160 -0.00022 0.00005
F4 -0.07582 0.04054 0.05350
F5 -0.00253 0.00003 -0.00038
F6 0.00002 -0.00108 0.00001
F7 -0.07684 0.04361 0.04741
F8 0.00146 -0.00003 -0.00205
F9 0.00010 -0.00023 -0.00063
F10 0.00180 -0.00051 -0.00177
F11 0.00059 -0.00039 0.00060
F12 0.00314 0.00110 -0.00220
F13 -0.00025 -0.00062 0.00124
F14 -0.00063 0.00027 0.00167
F15 -0.00050 0.00062 0.00133
F16 0.00309 0.00013 0.00001
F17 -0.00215 0.00280 -0.00072
F18 -0.00187 0.00246 -0.00050
F19 -0.00390 0.00161 0.00255
F20 0.00207 -0.00003 -0.00117
F21 0.00007 0.00018 -0.00165
F22 -0.00013 -0.00131 -0.00073
F23 0.00279 0.00186 -0.00161
F24 0.00015 -0.00068 0.00008
F25 0.00140 0.00012 -0.00053
F26 -0.00001 0.00073 0.00378
F27 -0.00202 -0.00018 0.00015
F28 -0.00226 0.00059 0.00275
F29 0.00013 -0.00022 -0.00012
F30 -0.00359 0.00086 0.00035
F31 0.00124 0.00143 -0.00005
F32 0.00086 -0.00106 -0.00150
F33 0.00089 0.00007 -0.00335
F34 -0.00309 0.00114 -0.00259
F35 0.00053 -0.00281 -0.00070
F36 0.00077 -0.00209 -0.00207
K1 -0.00309 0.00504 -0.00140
Zn1 0.00218 -0.00187 0.01304
Zn2 0.00101 0.00235 0.00059
Zn3 -0.00130 -0.00233 -0.00064
Zn4 -0.00124 0.00130 0.00089
Zn5 0.00022 -0.00111 0.00094
Zn6 0.00006 -0.00173 -0.00195
Zn7 0.00063 0.00142 -0.00253
Zn8 0.00131 0.00271 0.00002
Zn9 0.00075 0.00107 0.00249
Zn10 0.00315 -0.00180 0.01054
Zn11 -0.00091 0.00095 0.00163
Zn12 -0.00101 -0.00317 0.00064
Ag1 -0.00318 0.00406 -0.00335
Ag2 -0.00300 0.00166 -0.00241
Ag3 0.00191 -0.00065 -0.00080
Ag4 -0.00932 -0.00198 -0.00349
Ag5 0.00024 -0.00019 -0.00044
Ag6 -0.00068 0.00008 0.00093
Au1 0.16352 -0.10362 -0.10420
Au2 0.00234 0.00200 -0.00228
Au3 0.00575 0.00617 -0.00233
Tl1 0.00148 0.00303 0.00081
Tl2 -0.00188 -0.00248 0.00007

Au1 moved by 0.00599 -0.01375 -0.00005
F1 0.00302 -0.00192 0.00184
F2 0.00033 -0.00079 0.00321
F3 -0.00144 0.00017 0.00143
F4 0.07436 -0.04131 -0.05129
F5 0.00270 -0.00028 -0.00039
F6 0.00026 -0.00028 0.00007
F7 0.07656 -0.04280 -0.05061
F8 0.00170 -0.00022 0.00019
F9 -0.00001 -0.00089 -0.00131
F10 -0.00090 -0.00009 -0.00090
F11 -0.00033 0.00048 0.00057
F12 -0.00197 -0.00216 0.00141
F13 0.00021 0.00183 0.00078
F14 -0.00052 0.00078 0.00231
F15 -0.00054 0.00012 0.00228
F16 -0.00060 -0.00194 0.00027
F17 0.00098 -0.00169 0.00019
F18 0.00167 -0.00259 0.00063
F19 0.00057 0.00033 -0.00211
F20 0.00209 -0.00029 -0.00021
F21 0.00016 0.00066 -0.00085
F22 0.00052 0.00077 -0.00169
F23 -0.00243 -0.00134 0.00227
F24 -0.00081 0.00043 -0.00013
F25 -0.00172 0.00007 0.00064
F26 -0.00022 -0.00008 0.00336
F27 -0.00179 -0.00025 0.00248
F28 0.00483 -0.00088 -0.00303
F29 0.00039 0.00068 0.00005
F30 0.00176 0.00061 -0.00016
F31 -0.00352 -0.00063 0.00041
F32 0.00088 -0.00070 -0.00008
F33 0.00081 0.00033 -0.00177
F34 0.00356 -0.00187 0.00024
F35 -0.00037 0.00211 0.00257
F36 -0.00016 0.00253 0.00130
K1 0.00294 -0.00526 0.00161
Zn1 -0.00289 0.00266 -0.01142
Zn2 -0.00071 -0.00145 -0.00135
Zn3 0.00140 0.00258 0.00154
Zn4 0.00020 -0.00177 -0.00007
Zn5 0.00061 0.00133 0.00061
Zn6 0.00032 0.00111 -0.00236
Zn7 -0.00129 -0.00158 0.00080
Zn8 -0.00044 0.00020 0.00359
Zn9 -0.00078 -0.00267 -0.00001
Zn10 -0.00224 0.00219 -0.01502
Zn11 0.00043 -0.00185 0.00039
Zn12 0.00168 0.00133 0.00262
Ag1 0.00292 -0.00628 0.00224
Ag2 -0.00250 0.00167 -0.00384
Ag3 0.00145 -0.00009 -0.00175
Ag4 0.00998 0.00417 0.00532
Ag5 -0.00011 -0.00017 -0.00158
Ag6 -0.00105 0.00003 -0.00021
Au1 -0.16389 0.10370 0.10438
Au2 -0.00192 -0.00252 0.00161
Au3 -0.00507 -0.00602 0.00253
Tl1 0.00211 0.00221 -0.00199
Tl2 -0.00119 -0.00245 -0.00159

Au1 moved by -0.00059 -0.00371 0.01452
F1 0.00240 -0.00134 0.00244
F2 0.00018 -0.00134 0.00110
F3 -0.00158 -0.00033 -0.00073
F4 -0.05746 0.02040 0.06230
F5 -0.00131 -0.00121 -0.00050
F6 0.00012 -0.00058 0.00007
F7 -0.05900 0.02077 0.06113
F8 0.00160 -0.00020 -0.00318
F9 -0.00011 -0.00037 -0.00298
F10 0.00174 -0.00154 -0.00093
F11 -0.00008 0.00040 0.00003
F12 0.00155 0.00011 -0.00203
F13 0.00020 0.00075 0.00182
F14 -0.00058 0.00087 0.00080
F15 -0.00032 0.00075 0.00016
F16 -0.00021 0.00070 0.00262
F17 -0.00098 0.00245 -0.00040
F18 -0.00069 0.00210 0.00004
F19 -0.00221 0.00024 0.00140
F20 0.00220 0.00009 -0.00225
F21 0.00020 0.00079 -0.00248
F22 0.00022 -0.00019 -0.00006
F23 0.00132 0.00087 -0.00122
F24 -0.00067 0.00035 -0.00039
F25 0.00112 -0.00106 0.00055
F26 -0.00033 0.00058 0.00167
F27 -0.00185 -0.00036 -0.00102
F28 0.00036 -0.00122 0.00090
F29 0.00017 0.00030 0.00003
F30 -0.00257 -0.00034 0.00016
F31 -0.00223 0.00181 0.00276
F32 0.00090 -0.00112 -0.00227
F33 0.00062 -0.00021 -0.00394
F34 0.00252 -0.00053 0.00118
F35 0.00064 -0.00221 -0.00066
F36 0.00089 -0.00149 -0.00206
K1 -0.00013 0.00054 -0.00317
Zn1 -0.00233 0.00157 0.01600
Zn2 0.00064 0.00283 0.00043
Zn3 0.00160 0.00155 0.00311
Zn4 -0.00117 0.00080 0.00115
Zn5 -0.00084 -0.00202 0.00193
Zn6 -0.00146 -0.00267 -0.00091
Zn7 0.00034 -0.00306 0.00143
Zn8 0.00166 -0.00158 0.00393
Zn9 0.00042 0.00140 0.00223
Zn10 -0.00171 0.00185 0.01326
Zn11 -0.00088 0.00047 0.00176
Zn12 0.00178 0.00020 0.00402
Ag1 -0.00146 0.00076 -0.00494
Ag2 -0.00301 0.00169 -0.00153
Ag3 0.00188 -0.00082 0.00043
Ag4 -0.00507 0.00010 -0.00632
Ag5 0.00031 -0.00017 0.00040
Ag6 -0.00061 0.00016 0.00179
Au1 0.11984 -0.03643 -0.14765
Au2 0.00235 -0.00257 -0.00227
Au3 0.00163 -0.00397 -0.00218
Tl1 0.00133 0.00312 0.00164
Tl2 -0.00187 -0.00245 0.00137

Au1 moved by 0.00059 0.00371 -0.01452
F1 -0.00267 0.00088 -0.00052
F2 0.00059 -0.00051 0.00382
F3 -0.00146 0.00028 0.00220
F4 0.05635 -0.01984 -0.06212
F5 0.00152 0.00100 -0.00021
F6 0.00017 -0.00078 0.00000
F7 0.05827 -0.02121 -0.06230
F8 0.00156 -0.00005 0.00132
F9 0.00021 -0.00075 0.00102
F10 -0.00083 0.00095 -0.00175
F11 0.00036 -0.00033 0.00114
F12 -0.00041 -0.00117 0.00125
F13 -0.00022 0.00048 0.00020
F14 -0.00058 0.00017 0.00318
F15 -0.00072 -0.00001 0.00344
F16 0.00266 -0.00250 -0.00231
F17 -0.00023 -0.00142 0.00003
F18 0.00052 -0.00214 -0.00010
F19 -0.00116 0.00172 -0.00094
F20 0.00196 -0.00040 0.00088
F21 0.00004 0.00005 -0.00001
F22 0.00016 -0.00037 -0.00235
F23 -0.00094 -0.00034 0.00188
F24 -0.00001 -0.00059 0.00035
F25 -0.00145 0.00124 -0.00041
F26 0.00010 0.00006 0.00550
F27 -0.00196 -0.00008 0.00365
F28 0.00226 0.00089 -0.00123
F29 0.00035 0.00016 -0.00009
F30 0.00070 0.00177 -0.00004
F31 -0.00003 -0.00104 -0.00243
F32 0.00083 -0.00064 0.00069
F33 0.00108 0.00061 -0.00117
F34 -0.00196 -0.00018 -0.00326
F35 -0.00048 0.00151 0.00252
F36 -0.00027 0.00194 0.00130
K1 -0.00008 -0.00071 0.00334
Zn1 0.00157 -0.00075 -0.01434
Zn2 -0.00034 -0.00193 -0.00116
Zn3 -0.00148 -0.00124 -0.00219
Zn4 0.00014 -0.00127 -0.00031
Zn5 0.00169 0.00224 -0.00041
Zn6 0.00183 0.00206 -0.00338
Zn7 -0.00104 0.00285 -0.00312
Zn8 -0.00076 0.00454 -0.00036
Zn9 -0.00045 -0.00300 0.00022
Zn10 0.00268 -0.00150 -0.01778
Zn11 0.00039 -0.00137 0.00025
Zn12 -0.00115 -0.00209 -0.00079
Ag1 0.00120 -0.00300 0.00388
Ag2 -0.00249 0.00164 -0.00472
Ag3 0.00148 0.00009 -0.00297
Ag4 0.00573 0.00209 0.00816
Ag5 -0.00018 -0.00020 -0.00243
Ag6 -0.00112 -0.00006 -0.00106
Au1 -0.11995 0.03658 0.14778
Au2 -0.00166 0.00240 0.00151
Au3 -0.00139 0.00361 0.00249
Tl1 0.00225 0.00213 -0.00282
Tl2 -0.00120 -0.00247 -0.00290

Au2 moved by 0.01500 0.00000 0.00003
F1 -0.00219 -0.00020 0.00156
F2 0.00038 -0.00120 0.00208
F3 -0.00133 -0.00012 0.00220
F4 0.00239 0.00125 -0.00118
F5 0.00005 0.00000 -0.00034
F6 0.00365 -0.00048 0.00078
F7 -0.00129 -0.00035 -0.00224
F8 0.00169 0.00006 -0.00016
F9 -0.00010 -0.00044 -0.00009
F10 0.00415 -0.00307 -0.00057
F11 -0.00043 0.00334 0.00323
F12 0.00005 0.00280 0.00232
F13 0.00366 -0.00218 0.00189
F14 -0.00073 0.00060 0.00286
F15 -0.00049 0.00052 0.00258
F16 0.10076 -0.04402 -0.05974
F17 0.00298 0.00065 0.00043
F18 -0.00011 0.00006 0.00009
F19 0.10235 -0.04522 -0.06481
F20 0.00219 -0.00022 0.00079
F21 0.00012 0.00008 -0.00161
F22 -0.00187 -0.00027 -0.00065
F23 -0.00033 0.00084 0.00026
F24 -0.00359 -0.00197 0.00159
F25 0.00042 0.00167 -0.00035
F26 -0.00002 0.00055 0.00413
F27 -0.00194 -0.00038 0.00199
F28 0.00209 -0.00111 -0.00244
F29 0.00256 -0.00243 -0.00026
F30 0.00127 -0.00196 -0.00004
F31 -0.00002 0.00222 -0.00033
F32 0.00078 -0.00114 -0.00007
F33 0.00092 0.00044 -0.00200
F34 0.00086 0.00117 -0.00152
F35 -0.00305 -0.00213 0.00268
F36 -0.00022 0.00082 -0.00037
K1 0.01278 0.00275 0.00313
Zn1 -0.00177 -0.00141 -0.00023
Zn2 -0.00329 0.00263 -0.01630
Zn3 0.00119 -0.00147 -0.00026
Zn4 0.00147 0.00238 0.00179
Zn5 -0.00281 0.00246 -0.01509
Zn6 -0.00116 -0.00208 -0.00318
Zn7 0.00176 0.00251 0.00053
Zn8 0.00156 -0.00012 0.00112
Zn9 0.00084 0.00102 0.00066
Zn10 0.00131 0.00197 -0.00276
Zn11 -0.00210 -0.00221 0.00313
Zn12 -0.00150 -0.00264 0.00375
Ag1 0.00269 -0.00732 0.00249
Ag2 -0.00248 0.00163 -0.00378
Ag3 0.00145 -0.00031 -0.00192
Ag4 0.00320 -0.00521 0.00407
Ag5 -0.00024 0.00014 -0.00171
Ag6 -0.00108 0.00004 -0.00032
Au1 -0.00090 0.00213 0.00267
Au2 -0.22669 0.09415 0.13110
Au3 -0.00084 0.00112 0.00260
Tl1 0.00220 0.00259 -0.00158
Tl2 -0.00114 -0.00294 -0.00262

Au2 moved by -0.01500 0.00000 -0.00003
F1 0.00186 -0.00022 0.00045
F2 0.00039 -0.00066 0.00285
F3 -0.00171 0.00007 -0.00072
F4 0.00013 -0.00253 -0.00026
F5 0.00010 -0.00026 -0.00046
F6 -0.00336 -0.00085 -0.00066
F7 -0.00301 0.00167 0.00254
F8 0.00147 -0.00032 -0.00171
F9 0.00019 -0.00068 -0.00184
F10 -0.00346 0.00260 -0.00238
F11 0.00069 -0.00326 -0.00207
F12 0.00114 -0.00383 -0.00312
F13 -0.00350 0.00327 0.00040
F14 -0.00042 0.00045 0.00112
F15 -0.00054 0.00022 0.00103
F16 -0.10329 0.04579 0.06546
F17 -0.00417 0.00044 -0.00096
F18 -0.00007 -0.00019 0.00000
F19 -0.10082 0.04370 0.05987
F20 0.00197 -0.00009 -0.00216
F21 0.00011 0.00075 -0.00089
F22 0.00227 -0.00028 -0.00177
F23 0.00068 -0.00034 0.00042
F24 0.00292 0.00171 -0.00163
F25 -0.00071 -0.00150 0.00047
F26 -0.00021 0.00010 0.00300
F27 -0.00187 -0.00005 0.00064
F28 0.00046 0.00080 0.00216
F29 -0.00202 0.00289 0.00021
F30 -0.00310 0.00344 0.00025
F31 -0.00223 -0.00145 0.00066
F32 0.00096 -0.00063 -0.00151
F33 0.00077 -0.00004 -0.00312
F34 -0.00026 -0.00189 -0.00063
F35 0.00322 0.00146 -0.00080
F36 0.00083 -0.00041 -0.00040
K1 -0.01300 -0.00293 -0.00291
Zn1 0.00109 0.00218 0.00191
Zn2 0.00361 -0.00174 0.01551
Zn3 -0.00110 0.00171 0.00114
Zn4 -0.00254 -0.00288 -0.00097
Zn5 0.00363 -0.00225 0.01666
Zn6 0.00153 0.00145 -0.00112
Zn7 -0.00241 -0.00265 -0.00225
Zn8 -0.00067 0.00302 0.00251
Zn9 -0.00085 -0.00260 0.00179
Zn10 -0.00044 -0.00156 -0.00178
Zn11 0.00160 0.00132 -0.00111
Zn12 0.00218 0.00082 -0.00050
Ag1 -0.00294 0.00508 -0.00360
Ag2 -0.00301 0.00170 -0.00248
Ag3 0.00190 -0.00043 -0.00062
Ag4 -0.00255 0.00743 -0.00223
Ag5 0.00037 -0.00050 -0.00031
Ag6 -0.00065 0.00006 0.00104
Au1 0.00081 -0.00174 -0.00238
Au2 0.22748 -0.09437 -0.13184
Au3 0.00109 -0.00169 -0.00239
Tl1 0.00138 0.00266 0.00039
Tl2 -0.00193 -0.00198 0.00110

Au2 moved by -0.00599 0.01375 0.00005
F1 0.00154 -0.00032 0.00046
F2 0.00046 -0.00053 0.00273
F3 -0.00166 0.00011 -0.00054
F4 -0.00221 -0.00007 0.00224
F5 -0.00004 -0.00059 -0.00047
F6 -0.00290 -0.00062 -0.00018
F7 0.00034 0.00118 -0.00006
F8 0.00149 -0.00036 -0.00174
F9 0.00009 -0.00075 -0.00184
F10 -0.00308 0.00129 -0.00226
F11 0.00068 -0.00268 -0.00139
F12 0.00113 -0.00326 -0.00241
F13 -0.00328 0.00224 0.00033
F14 -0.00052 0.00038 0.00112
F15 -0.00053 0.00017 0.00101
F16 -0.08423 0.05295 0.05801
F17 -0.00371 0.00066 -0.00046
F18 -0.00022 -0.00052 -0.00001
F19 -0.08209 0.05329 0.05366
F20 0.00201 -0.00006 -0.00199
F21 0.00020 0.00089 -0.00100
F22 0.00193 -0.00039 -0.00175
F23 0.00065 -0.00026 0.00041
F24 0.00254 0.00182 -0.00175
F25 -0.00051 -0.00126 0.00042
F26 -0.00018 0.00004 0.00314
F27 -0.00192 -0.00008 0.00079
F28 0.00368 0.00035 -0.00038
F29 -0.00146 0.00277 -0.00051
F30 -0.00254 0.00326 -0.00038
F31 -0.00432 0.00084 0.00294
F32 0.00090 -0.00065 -0.00134
F33 0.00079 -0.00010 -0.00298
F34 -0.00006 -0.00163 -0.00071
F35 0.00283 0.00154 -0.00089
F36 0.00081 -0.00033 -0.00039
K1 -0.00818 -0.00318 -0.00246
Zn1 0.00066 0.00259 0.00212
Zn2 0.00274 -0.00253 0.01342
Zn3 -0.00078 0.00179 0.00108
Zn4 -0.00191 -0.00272 -0.00058
Zn5 0.00284 -0.00304 0.01453
Zn6 0.00111 0.00183 -0.00091
Zn7 -0.00176 -0.00251 -0.00185
Zn8 -0.00036 0.00308 0.00245
Zn9 -0.00013 -0.00219 0.00140
Zn10 0.00027 -0.00115 -0.00214
Zn11 0.00078 0.00109 -0.00090
Zn12 0.00138 0.00060 -0.00024
Ag1 -0.00295 0.00474 -0.00340
Ag2 -0.00297 0.00168 -0.00254
Ag3 0.00188 -0.00041 -0.00063
Ag4 -0.00255 0.00711 -0.00206
Ag5 0.00030 -0.00050 -0.00047
Ag6 -0.00066 0.00008 0.00103
Au1 0.00337 0.00305 -0.00226
Au2 0.17803 -0.12115 -0.11657
Au3 0.00276 0.00174 -0.00204
Tl1 0.00145 0.00263 0.00030
Tl2 -0.00189 -0.00201 0.00088

Au2 moved by 0.00599 -0.01375 -0.00005
F1 -0.00188 -0.00009 0.00153
F2 0.00030 -0.00133 0.00219
F3 -0.00138 -0.00015 0.00202
F4 0.00467 -0.00116 -0.00363
F5 0.00020 0.00034 -0.00034
F6 0.00318 -0.00074 0.00023
F7 -0.00469 0.00015 0.00040
F8 0.00167 0.00011 -0.00013
F9 0.00000 -0.00037 -0.00009
F10 0.00381 -0.00188 -0.00061
F11 -0.00041 0.00275 0.00254
F12 0.00005 0.00224 0.00163
F13 0.00339 -0.00104 0.00189
F14 -0.00063 0.00067 0.00286
F15 -0.00051 0.00056 0.00259
F16 0.08199 -0.05351 -0.05339
F17 0.00253 0.00044 0.00000
F18 0.00003 0.00039 0.00010
F19 0.08334 -0.05250 -0.05749
F20 0.00215 -0.00026 0.00062
F21 0.00003 -0.00006 -0.00149
F22 -0.00153 -0.00017 -0.00065
F23 -0.00030 0.00076 0.00027
F24 -0.00320 -0.00209 0.00171
F25 0.00022 0.00142 -0.00029
F26 -0.00005 0.00059 0.00400
F27 -0.00189 -0.00036 0.00185
F28 -0.00110 -0.00068 0.00007
F29 0.00200 -0.00229 0.00039
F30 0.00072 -0.00179 0.00066
F31 0.00213 -0.00012 -0.00265
F32 0.00084 -0.00111 -0.00024
F33 0.00091 0.00051 -0.00215
F34 0.00066 0.00091 -0.00145
F35 -0.00267 -0.00219 0.00276
F36 -0.00019 0.00075 -0.00038
K1 0.00796 0.00299 0.00268
Zn1 -0.00134 -0.00185 -0.00044
Zn2 -0.00242 0.00337 -0.01414
Zn3 0.00088 -0.00157 -0.00019
Zn4 0.00088 0.00222 0.00140
Zn5 -0.00202 0.00330 -0.01302
Zn6 -0.00074 -0.00243 -0.00339
Zn7 0.00109 0.00238 0.00011
Zn8 0.00124 -0.00017 0.00118
Zn9 0.00009 0.00060 0.00106
Zn10 0.00063 0.00157 -0.00242
Zn11 -0.00125 -0.00200 0.00293
Zn12 -0.00073 -0.00240 0.00349
Ag1 0.00268 -0.00697 0.00229
Ag2 -0.00252 0.00165 -0.00372
Ag3 0.00147 -0.00032 -0.00192
Ag4 0.00322 -0.00490 0.00388
Ag5 -0.00017 0.00013 -0.00155
Ag6 -0.00107 0.00002 -0.00030
Au1 -0.00316 -0.00246 0.00245
Au2 -0.17727 0.12094 0.11582
Au3 -0.00278 -0.00250 0.00235
Tl1 0.00214 0.00261 -0.00148
Tl2 -0.00117 -0.00291 -0.00241

Au2 moved by -0.00059 -0.00371 0.01452
F1 0.00100 -0.00139 0.00132
F2 0.00018 -0.00063 0.00047
F3 -0.00151 -0.00004 -0.00160
F4 0.00034 -0.00177 0.00031
F5 0.00002 -0.00011 -0.00035
F6 -0.00150 -0.00181 -0.00044
F7 -0.00330 0.00174 0.00268
F8 0.00154 -0.00047 -0.00241
F9 -0.00019 -0.00108 -0.00234
F10 0.00331 -0.00032 0.00035
F11 0.00073 -0.00172 -0.00113
F12 0.00119 -0.00220 -0.00206
F13 0.00266 0.00061 0.00256
F14 -0.00078 0.00013 0.00056
F15 -0.00049 0.00015 0.00034
F16 -0.05631 0.02477 0.06282
F17 -0.00220 -0.00055 -0.00062
F18 -0.00017 -0.00009 0.00010
F19 -0.05516 0.02413 0.06048
F20 0.00221 -0.00023 -0.00302
F21 0.00002 0.00076 -0.00331
F22 0.00147 -0.00147 -0.00099
F23 -0.00011 0.00062 -0.00012
F24 0.00064 0.00054 -0.00133
F25 -0.00009 0.00003 0.00119
F26 -0.00011 0.00063 0.00237
F27 -0.00184 0.00000 -0.00024
F28 0.00019 0.00086 0.00237
F29 -0.00017 0.00204 0.00055
F30 -0.00139 0.00266 0.00050
F31 -0.00205 -0.00075 0.00122
F32 0.00107 -0.00056 -0.00244
F33 0.00083 0.00054 -0.00376
F34 0.00034 -0.00049 0.00002
F35 0.00117 0.00039 -0.00065
F36 0.00002 0.00059 -0.00100
K1 -0.00203 -0.00077 -0.00527
Zn1 0.00013 0.00285 0.00186
Zn2 -0.00201 0.00141 0.01521
Zn3 -0.00056 0.00120 0.00117
Zn4 0.00089 0.00089 0.00308
Zn5 -0.00221 0.00121 0.01582
Zn6 0.00064 0.00211 -0.00104
Zn7 0.00113 0.00121 0.00177
Zn8 -0.00018 0.00257 0.00262
Zn9 -0.00147 -0.00310 0.00223
Zn10 -0.00094 -0.00202 -0.00131
Zn11 0.00071 -0.00379 0.00334
Zn12 0.00121 -0.00407 0.00378
Ag1 -0.00143 0.00136 -0.00476
Ag2 -0.00298 0.00162 -0.00166
Ag3 0.00194 -0.00034 0.00018
Ag4 -0.00097 0.00355 -0.00317
Ag5 0.00024 -0.00065 0.00067
Ag6 -0.00060 0.00016 0.00181
Au1 0.00184 -0.00181 -0.00161
Au2 0.11349 -0.04799 -0.14856
Au3 0.00216 -0.00177 -0.00165
Tl1 0.00147 0.00259 0.00150
Tl2 -0.00201 -0.00197 0.00153

Au2 moved by 0.00059 0.00371 -0.01452
F1 -0.00137 0.00097 0.00069
F2 0.00058 -0.00123 0.00448
F3 -0.00153 -0.00001 0.00308
F4 0.00221 0.00049 -0.00178
F5 0.00014 -0.00014 -0.00045
F6 0.00173 0.00041 0.00043
F7 -0.00106 -0.00040 -0.00234
F8 0.00163 0.00022 0.00054
F9 0.00028 -0.00004 0.00041
F10 -0.00250 -0.00024 -0.00294
F11 -0.00047 0.00177 0.00227
F12 -0.00001 0.00119 0.00129
F13 -0.00263 0.00058 -0.00063
F14 -0.00037 0.00093 0.00341
F15 -0.00054 0.00058 0.00326
F16 0.05544 -0.02449 -0.06108
F17 0.00106 0.00171 0.00022
F18 -0.00002 -0.00004 -0.00001
F19 0.05513 -0.02422 -0.06153
F20 0.00195 -0.00010 0.00165
F21 0.00021 0.00006 0.00079
F22 -0.00104 0.00092 -0.00144
F23 0.00047 -0.00014 0.00080
F24 -0.00134 -0.00082 0.00130
F25 -0.00020 0.00016 -0.00106
F26 -0.00012 0.00000 0.00477
F27 -0.00197 -0.00044 0.00287
F28 0.00241 -0.00120 -0.00268
F29 0.00067 -0.00168 -0.00046
F30 -0.00040 -0.00107 -0.00043
F31 -0.00024 0.00151 -0.00086
F32 0.00067 -0.00120 0.00086
F33 0.00087 -0.00013 -0.00136
F34 0.00025 -0.00026 -0.00218
F35 -0.00097 -0.00104 0.00251
F36 0.00058 -0.00016 0.00022
K1 0.00182 0.00059 0.00549
Zn1 -0.00082 -0.00211 -0.00019
Zn2 0.00238 -0.00061 -0.01590
Zn3 0.00066 -0.00098 -0.00029
Zn4 -0.00195 -0.00145 -0.00229
Zn5 0.00297 -0.00091 -0.01433
Zn6 -0.00027 -0.00270 -0.00325
Zn7 -0.00177 -0.00128 -0.00347
Zn8 0.00105 0.00035 0.00102
Zn9 0.00145 0.00151 0.00023
Zn10 0.00182 0.00244 -0.00323
Zn11 -0.00122 0.00284 -0.00126
Zn12 -0.00052 0.00230 -0.00058
Ag1 0.00115 -0.00355 0.00358
Ag2 -0.00252 0.00172 -0.00460
Ag3 0.00142 -0.00039 -0.00273
Ag4 0.00165 -0.00138 0.00506
Ag5 -0.00011 0.00029 -0.00270
Ag6 -0.00113 -0.00007 -0.00109
Au1 -0.00196 0.00203 0.00189
Au2 -0.11280 0.04784 0.14788
Au3 -0.00187 0.00135 0.00187
Tl1 0.00211 0.00265 -0.00269
Tl2 -0.00106 -0.00295 -0.00306

Au3 moved by 0.01500 0.00000 0.00003
F1 0.00044 0.00102 0.00040
F2 0.00046 -0.00067 0.00310
F3 -0.00158 -0.00027 0.00154
F4 0.00253 -0.00230 -0.00366
F5 0.00251 -0.00320 -0.00009
F6 0.00241 -0.00334 0.00013
F7 -0.00124 0.00249 -0.00013
F8 0.00149 -0.00038 -0.00012
F9 0.00014 -0.00030 -0.00040
F10 0.00088 0.00106 -0.00154
F11 -0.00297 -0.00166 0.00245
F12 0.00010 -0.00006 -0.00036
F13 -0.00197 0.00098 0.00142
F14 -0.00053 0.00028 0.00174
F15 -0.00036 0.00024 0.00325
F16 0.00160 0.00056 -0.00040
F17 -0.00065 0.00057 -0.00020
F18 0.00320 0.00009 0.00052
F19 -0.00025 -0.00071 -0.00234
F20 0.00221 0.00007 0.00013
F21 -0.00014 0.00047 -0.00040
F22 0.00336 -0.00295 -0.00048
F23 -0.00035 0.00337 0.00272
F24 -0.00079 0.00339 0.00220
F25 0.00369 -0.00296 0.00203
F26 -0.00031 0.00039 0.00444
F27 -0.00174 0.00003 0.00212
F28 0.10515 -0.03750 -0.06259
F29 0.00363 0.00051 0.00035
F30 -0.00095 0.00078 0.00021
F31 0.10333 -0.03760 -0.06979
F32 0.00102 -0.00094 0.00078
F33 0.00089 -0.00006 -0.00274
F34 -0.00180 -0.00024 -0.00044
F35 -0.00044 0.00021 0.00098
F36 -0.00297 -0.00158 0.00170
K1 0.00235 -0.00525 0.00199
Zn1 0.00070 0.00255 0.00002
Zn2 0.00105 0.00233 -0.00125
Zn3 -0.00183 -0.00126 0.00238
Zn4 -0.00230 -0.00186 0.00216
Zn5 -0.00100 -0.00153 0.00003
Zn6 -0.00362 0.00113 -0.01736
Zn7 0.00089 -0.00164 -0.00146
Zn8 0.00253 0.00389 0.00318
Zn9 -0.00394 0.00003 -0.01491
Zn10 -0.00089 -0.00134 -0.00326
Zn11 0.00189 0.00190 0.00237
Zn12 0.00144 -0.00234 0.00089
Ag1 0.01360 0.00246 0.00562
Ag2 -0.00250 0.00133 -0.00447
Ag3 0.00146 -0.00033 -0.00198
Ag4 0.00361 -0.00472 0.00433
Ag5 -0.00014 -0.00016 -0.00173
Ag6 -0.00116 0.00032 -0.00040
Au1 -0.00043 0.00566 0.00310
Au2 -0.00062 0.00262 0.00236
Au3 -0.23224 0.07634 0.13559
Tl1 0.00225 0.00256 -0.00183
Tl2 -0.00110 -0.00251 -0.00192

Au3 moved by -0.01500 0.00000 -0.00003
F1 -0.00077 -0.00145 0.00161
F2 0.00030 -0.00119 0.00182
F3 -0.00145 0.00022 -0.00006
F4 -0.00009 0.00106 0.00227
F5 -0.00234 0.00296 -0.00070
F6 -0.00213 0.00197 -0.00006
F7 -0.00308 -0.00117 0.00044
F8 0.00167 0.00013 -0.00174
F9 -0.00005 -0.00081 -0.00154
F10 -0.00001 -0.00164 -0.00113
F11 0.00324 0.00175 -0.00129
F12 0.00108 -0.00098 -0.00043
F13 0.00195 0.00022 0.00061
F14 -0.00062 0.00077 0.00224
F15 -0.00067 0.00049 0.00036
F16 0.00082 -0.00233 0.00073
F17 -0.00054 0.00053 -0.00029
F18 -0.00338 -0.00018 -0.00038
F19 -0.00303 0.00265 0.00274
F20 0.00195 -0.00039 -0.00151
F21 0.00037 0.00036 -0.00209
F22 -0.00315 0.00254 -0.00222
F23 0.00069 -0.00287 -0.00205
F24 0.00014 -0.00364 -0.00225
F25 -0.00380 0.00300 -0.00159
F26 0.00009 0.00025 0.00270
F27 -0.00207 -0.00047 0.00052
F28 -0.10820 0.04026 0.06814
F29 -0.00312 -0.00008 -0.00046
F30 -0.00086 0.00071 0.00001
F31 -0.10036 0.03537 0.06442
F32 0.00072 -0.00083 -0.00237
F33 0.00080 0.00046 -0.00237
F34 0.00240 -0.00048 -0.00173
F35 0.00060 -0.00088 0.00089
F36 0.00358 0.00199 -0.00247
K1 -0.00259 0.00512 -0.00177
Zn1 -0.00138 -0.00181 0.00165
Zn2 -0.00076 -0.00144 0.00052
Zn3 0.00193 0.00148 -0.00149
Zn4 0.00127 0.00138 -0.00133
Zn5 0.00185 0.00178 0.00149
Zn6 0.00402 -0.00174 0.01299
Zn7 -0.00158 0.00150 -0.00029
Zn8 -0.00168 -0.00099 0.00043
Zn9 0.00389 -0.00162 0.01744
Zn10 0.00177 0.00173 -0.00127
Zn11 -0.00235 -0.00279 -0.00035
Zn12 -0.00077 0.00051 0.00238
Ag1 -0.01387 -0.00468 -0.00674
Ag2 -0.00300 0.00200 -0.00179
Ag3 0.00190 -0.00040 -0.00057
Ag4 -0.00293 0.00688 -0.00248
Ag5 0.00028 -0.00021 -0.00030
Ag6 -0.00057 -0.00021 0.00113
Au1 0.00032 -0.00578 -0.00290
Au2 0.00132 -0.00255 -0.00305
Au3 0.23291 -0.07673 -0.13554
Tl1 0.00134 0.00269 0.00064
Tl2 -0.00197 -0.00241 0.00039

Au3 moved by -0.00599 0.01375 0.00005
F1 -0.00049 -0.00118 0.00145
F2 0.00032 -0.00124 0.00206
F3 -0.00151 0.00015 0.00023
F4 0.00380 0.00036 -0.00101
F5 -0.00162 0.00243 -0.00104
F6 -0.00146 0.00162 -0.00039
F7 -0.00580 0.00147 0.00314
F8 0.00160 0.00006 -0.00145
F9 -0.00003 -0.00085 -0.00133
F10 0.00020 -0.00146 -0.00111
F11 0.00265 0.00170 -0.00122
F12 0.00105 -0.00093 -0.00041
F13 0.00131 0.00044 0.00064
F14 -0.00053 0.00091 0.00224
F15 -0.00061 0.00051 0.00067
F16 -0.00097 -0.00021 0.00248
F17 -0.00071 0.00018 -0.00029
F18 -0.00273 0.00011 0.00018
F19 0.00016 0.00199 0.00007
F20 0.00200 -0.00039 -0.00143
F21 0.00024 0.00029 -0.00199
F22 -0.00279 0.00134 -0.00178
F23 0.00067 -0.00206 -0.00125
F24 0.00016 -0.00261 -0.00147
F25 -0.00353 0.00153 -0.00136
F26 -0.00004 0.00018 0.00279
F27 -0.00201 -0.00048 0.00058
F28 -0.07788 0.04333 0.05188
F29 -0.00238 0.00030 0.00021
F30 -0.00103 0.00030 0.00004
F31 -0.07344 0.04095 0.05083
F32 0.00078 -0.00080 -0.00201
F33 0.00090 0.00059 -0.00239
F34 0.00186 -0.00039 -0.00161
F35 0.00054 -0.00084 0.00095
F36 0.00286 0.00182 -0.00235
K1 -0.00313 0.00502 -0.00136
Zn1 -0.00053 -0.00111 0.00112
Zn2 0.00000 -0.00085 -0.00018
Zn3 0.00102 0.00131 -0.00125
Zn4 0.00044 0.00117 -0.00115
Zn5 0.00128 0.00203 0.00174
Zn6 0.00274 -0.00252 0.00993
Zn7 -0.00113 0.00141 -0.00040
Zn8 -0.00083 -0.00089 0.00085
Zn9 0.00252 -0.00241 0.01383
Zn10 0.00123 0.00214 -0.00107
Zn11 -0.00152 -0.00261 0.00007
Zn12 -0.00037 0.00052 0.00222
Ag1 -0.00970 -0.00408 -0.00501
Ag2 -0.00297 0.00196 -0.00209
Ag3 0.00187 -0.00037 -0.00068
Ag4 -0.00269 0.00628 -0.00199
Ag5 0.00025 -0.00018 -0.00041
Ag6 -0.00066 -0.00019 0.00084
Au1 0.00513 0.00592 -0.00230
Au2 0.00217 0.00176 -0.00222
Au3 0.16384 -0.10368 -0.10552
Tl1 0.00145 0.00267 0.00036
Tl2 -0.00187 -0.00244 0.00013

Au3 moved by 0.00599 -0.01375 -0.00005
F1 0.00016 0.00074 0.00055
F2 0.00045 -0.00063 0.00287
F3 -0.00153 -0.00020 0.00125
F4 -0.00124 -0.00166 -0.00046
F5 0.00180 -0.00269 0.00020
F6 0.00173 -0.00298 0.00051
F7 0.00148 -0.00018 -0.00284
F8 0.00156 -0.00031 -0.00042
F9 0.00012 -0.00026 -0.00061
F10 0.00068 0.00088 -0.00156
F11 -0.00238 -0.00159 0.00237
F12 0.00013 -0.00011 -0.00039
F13 -0.00136 0.00079 0.00137
F14 -0.00061 0.00015 0.00174
F15 -0.00042 0.00023 0.00294
F16 0.00340 -0.00155 -0.00216
F17 -0.00048 0.00093 -0.00020
F18 0.00253 -0.00024 -0.00012
F19 -0.00354 0.00000 0.00041
F20 0.00216 0.00008 0.00006
F21 0.00000 0.00054 -0.00049
F22 0.00307 -0.00187 -0.00078
F23 -0.00032 0.00254 0.00191
F24 -0.00082 0.00239 0.00144
F25 0.00337 -0.00136 0.00167
F26 -0.00019 0.00046 0.00435
F27 -0.00180 0.00004 0.00205
F28 0.07643 -0.04318 -0.04862
F29 0.00292 0.00017 -0.00024
F30 -0.00078 0.00118 0.00020
F31 0.07514 -0.04069 -0.05415
F32 0.00096 -0.00097 0.00043
F33 0.00080 -0.00020 -0.00272
F34 -0.00124 -0.00035 -0.00054
F35 -0.00038 0.00017 0.00094
F36 -0.00226 -0.00143 0.00159
K1 0.00286 -0.00516 0.00160
Zn1 -0.00016 0.00187 0.00058
Zn2 0.00031 0.00173 -0.00058
Zn3 -0.00091 -0.00109 0.00215
Zn4 -0.00149 -0.00165 0.00196
Zn5 -0.00045 -0.00183 -0.00019
Zn6 -0.00234 0.00187 -0.01417
Zn7 0.00046 -0.00157 -0.00134
Zn8 0.00171 0.00377 0.00277
Zn9 -0.00257 0.00086 -0.01144
Zn10 -0.00034 -0.00170 -0.00349
Zn11 0.00104 0.00173 0.00194
Zn12 0.00103 -0.00233 0.00103
Ag1 0.00943 0.00186 0.00391
Ag2 -0.00253 0.00138 -0.00417
Ag3 0.00149 -0.00037 -0.00187
Ag4 0.00335 -0.00409 0.00383
Ag5 -0.00011 -0.00018 -0.00162
Ag6 -0.00107 0.00030 -0.00012
Au1 -0.00564 -0.00625 0.00261
Au2 -0.00121 -0.00154 0.00144
Au3 -0.16330 0.10347 0.10580
Tl1 0.00214 0.00258 -0.00155
Tl2 -0.00119 -0.00249 -0.00165

Au3 moved by -0.00059 -0.00371 0.01452
F1 -0.00010 -0.00017 0.00217
F2 0.00035 -0.00065 0.00123
F3 -0.00137 0.00032 -0.00090
F4 0.00007 0.00082 0.00192
F5 -0.00052 0.00211 -0.00047
F6 -0.00034 0.00137 -0.00004
F7 -0.00309 -0.00047 0.00120
F8 0.00175 0.00020 -0.00258
F9 0.00001 -0.00032 -0.00217
F10 0.00064 -0.00018 -0.00051
F11 0.00116 0.00069 -0.00102
F12 0.00038 -0.00015 -0.00099
F13 0.00122 -0.00063 0.00142
F14 -0.00073 0.00087 0.00003
F15 -0.00041 0.00036 -0.00045
F16 0.00071 -0.00165 0.00132
F17 -0.00066 0.00057 -0.00023
F18 -0.00162 -0.00114 0.00003
F19 -0.00307 0.00255 0.00272
F20 0.00206 -0.00051 -0.00219
F21 0.00001 0.00007 -0.00265
F22 0.00228 -0.00109 0.00022
F23 0.00077 -0.00146 -0.00121
F24 0.00024 -0.00202 -0.00140
F25 0.00226 -0.00001 0.00239
F26 -0.00030 -0.00008 0.00220
F27 -0.00198 -0.00061 -0.00018
F28 -0.06047 0.02189 0.06456
F29 -0.00138 -0.00087 -0.00001
F30 -0.00100 0.00076 0.00017
F31 -0.05618 0.01929 0.06316
F32 0.00097 -0.00096 -0.00315
F33 0.00062 0.00048 -0.00449
F34 0.00160 -0.00149 -0.00060
F35 -0.00016 0.00005 0.00037
F36 0.00147 0.00085 -0.00206
K1 -0.00023 0.00070 -0.00314
Zn1 -0.00196 -0.00205 0.00203
Zn2 -0.00126 -0.00182 0.00079
Zn3 0.00122 -0.00298 0.00253
Zn4 0.00042 -0.00320 0.00257
Zn5 0.00092 0.00258 0.00166
Zn6 -0.00190 0.00096 0.01289
Zn7 -0.00108 0.00102 -0.00014
Zn8 0.00197 0.00260 0.00435
Zn9 -0.00218 0.00098 0.01653
Zn10 0.00086 0.00261 -0.00125
Zn11 0.00125 0.00064 0.00350
Zn12 -0.00033 0.00007 0.00235
Ag1 -0.00559 -0.00213 -0.00786
Ag2 -0.00308 0.00202 -0.00148
Ag3 0.00195 -0.00035 0.00014
Ag4 -0.00105 0.00303 -0.00359
Ag5 0.00033 -0.00016 0.00041
Ag6 -0.00070 -0.00033 0.00207
Au1 0.00148 -0.00369 -0.00223
Au2 0.00246 -0.00214 -0.00224
Au3 0.12186 -0.03735 -0.15068
Tl1 0.00142 0.00266 0.00157
Tl2 -0.00191 -0.00242 0.00137

Au3 moved by 0.00059 0.00371 -0.01452
F1 -0.00021 -0.00023 -0.00017
F2 0.00041 -0.00122 0.00370
F3 -0.00167 -0.00037 0.00238
F4 0.00245 -0.00210 -0.00336
F5 0.00066 -0.00244 -0.00019
F6 0.00064 -0.00265 -0.00002
F7 -0.00129 0.00180 -0.00085
F8 0.00141 -0.00045 0.00072
F9 0.00009 -0.00079 0.00023
F10 0.00024 -0.00042 -0.00217
F11 -0.00087 -0.00058 0.00216
F12 0.00079 -0.00087 0.00019
F13 -0.00129 0.00184 0.00061
F14 -0.00042 0.00019 0.00398
F15 -0.00062 0.00038 0.00405
F16 0.00176 -0.00013 -0.00103
F17 -0.00053 0.00054 -0.00025
F18 0.00138 0.00096 -0.00004
F19 -0.00028 -0.00058 -0.00228
F20 0.00210 0.00020 0.00082
F21 0.00022 0.00076 0.00016
F22 -0.00194 0.00058 -0.00255
F23 -0.00042 0.00193 0.00186
F24 -0.00090 0.00180 0.00138
F25 -0.00250 0.00016 -0.00234
F26 0.00008 0.00073 0.00494
F27 -0.00184 0.00017 0.00280
F28 0.05934 -0.02042 -0.06327
F29 0.00195 0.00139 0.00005
F30 -0.00081 0.00072 0.00005
F31 0.05760 -0.02038 -0.06451
F32 0.00077 -0.00082 0.00157
F33 0.00107 -0.00009 -0.00066
F34 -0.00097 0.00076 -0.00157
F35 0.00033 -0.00074 0.00151
F36 -0.00089 -0.00045 0.00130
K1 0.00001 -0.00089 0.00340
Zn1 0.00128 0.00280 -0.00035
Zn2 0.00156 0.00271 -0.00153
Zn3 -0.00114 0.00316 -0.00159
Zn4 -0.00143 0.00277 -0.00180
Zn5 -0.00008 -0.00238 -0.00014
Zn6 0.00235 -0.00164 -0.01718
Zn7 0.00041 -0.00118 -0.00161
Zn8 -0.00112 0.00024 -0.00076
Zn9 0.00207 -0.00250 -0.01410
Zn10 0.00002 -0.00218 -0.00328
Zn11 -0.00170 -0.00146 -0.00145
Zn12 0.00100 -0.00188 0.00092
Ag1 0.00533 -0.00008 0.00674
Ag2 -0.00241 0.00131 -0.00478
Ag3 0.00141 -0.00038 -0.00269
Ag4 0.00171 -0.00081 0.00537
Ag5 -0.00019 -0.00020 -0.00244
Ag6 -0.00103 0.00043 -0.00135
Au1 -0.00156 0.00385 0.00243
Au2 -0.00176 0.00203 0.00154
Au3 -0.12155 0.03700 0.15107
Tl1 0.00217 0.00259 -0.00276
Tl2 -0.00116 -0.00250 -0.00289

Tl1 moved by 0.01500 0.00000 0.00003
F1 -0.00020 -0.00028 0.00129
F2 0.00106 -0.00201 0.00141
F3 0.00065 -0.00029 -0.00292
F4 0.00127 -0.00047 0.00000
F5 -0.00203 0.00105 0.00081
F6 -0.00203 -0.00079 0.00034
F7 -0.00219 0.00086 0.00087
F8 0.00301 0.00017 -0.00187
F9 -0.00052 -0.00032 -0.00053
F10 0.00067 -0.00038 -0.00228
F11 0.00067 -0.00144 0.00114
F12 0.00205 -0.00081 -0.00067
F13 0.00038 0.00051 0.00045
F14 0.00092 0.00123 0.00072
F15 -0.00060 0.00086 0.00110
F16 0.00111 -0.00091 0.00046
F17 -0.00108 0.00187 0.00007
F18 -0.00049 0.00120 0.00047
F19 -0.00190 0.00093 0.00107
F20 0.00098 -0.00121 -0.00145
F21 0.00186 0.00064 -0.00256
F22 0.00052 -0.00035 -0.00151
F23 0.00184 0.00005 0.00021
F24 0.00045 -0.00205 0.00088
F25 0.00013 -0.00003 -0.00089
F26 -0.00105 0.00036 0.00395
F27 -0.00028 -0.00282 -0.00074
F28 0.00106 -0.00011 0.00089
F29 -0.00237 0.00006 0.00038
F30 -0.00284 0.00159 0.00127
F31 -0.00121 0.00037 0.00043
F32 0.01177 0.00115 -0.00867
F33 0.00024 -0.00103 -0.00431
F34 0.00024 -0.00042 -0.00079
F35 0.00303 -0.00087 0.00279
F36 0.00388 -0.00007 0.00159
K1 -0.00034 0.00000 -0.00020
Zn1 -0.00187 -0.00207 -0.00424
Zn2 0.00191 0.00237 -0.00811
Zn3 0.00226 0.00227 0.00233
Zn4 -0.00180 -0.00163 0.00612
Zn5 0.00118 0.00067 0.00050
Zn6 0.00051 -0.00008 -0.00221
Zn7 -0.00196 -0.00156 0.00029
Zn8 -0.00050 0.00036 0.00253
Zn9 0.00226 0.00079 -0.00960
Zn10 -0.00098 -0.00187 -0.00789
Zn11 -0.00101 -0.00127 0.00784
Zn12 0.00260 0.00119 0.00364
Ag1 -0.00046 -0.00100 -0.00086
Ag2 -0.00385 0.01362 0.00044
Ag3 0.00272 -0.00465 0.00020
Ag4 0.00017 0.00124 0.00081
Ag5 0.01252 -0.00390 0.00229
Ag6 0.01016 -0.00394 0.00378
Au1 0.00033 -0.00008 -0.00038
Au2 0.00076 -0.00026 -0.00073
Au3 0.00059 -0.00037 -0.00029
Tl1 -0.04133 -0.00580 0.00911
Tl2 -0.00283 0.00974 0.00123

Tl1 moved by -0.01500 0.00000 -0.00003
F1 -0.00012 -0.00014 0.00071
F2 -0.00007 0.00017 0.00361
F3 -0.00420 0.00008 0.00464
F4 0.00125 -0.00081 -0.00144
F5 0.00221 -0.00129 -0.00159
F6 0.00233 -0.00054 -0.00028
F7 -0.00216 0.00047 -0.00053
F8 0.00017 -0.00052 -0.00003
F9 0.00061 -0.00076 -0.00141
F10 0.00021 -0.00020 -0.00041
F11 -0.00042 0.00155 0.00002
F12 -0.00089 -0.00023 -0.00013
F13 -0.00041 0.00070 0.00155
F14 -0.00204 -0.00023 0.00330
F15 -0.00047 -0.00007 0.00251
F16 0.00134 -0.00087 -0.00014
F17 -0.00011 -0.00076 -0.00056
F18 0.00030 -0.00132 -0.00037
F19 -0.00145 0.00103 -0.00063
F20 0.00319 0.00085 0.00008
F21 -0.00168 0.00027 -0.00001
F22 -0.00012 -0.00020 -0.00089
F23 -0.00147 0.00046 0.00048
F24 -0.00109 0.00178 -0.00092
F25 -0.00044 0.00020 0.00103
F26 0.00083 0.00025 0.00319
F27 -0.00356 0.00253 0.00345
F28 0.00153 -0.00021 -0.00119
F29 0.00287 0.00038 -0.00043
F30 0.00101 -0.00013 -0.00106
F31 -0.00104 0.00039 -0.00009
F32 -0.00903 -0.00264 0.00658
F33 0.00126 0.00138 -0.00087
F34 0.00036 -0.00031 -0.00136
F35 -0.00291 0.00019 -0.00086
F36 -0.00322 0.00048 -0.00241
K1 0.00013 -0.00018 0.00042
Zn1 0.00115 0.00286 0.00593
Zn2 -0.00154 -0.00149 0.00749
Zn3 -0.00216 -0.00208 -0.00148
Zn4 0.00067 0.00111 -0.00528
Zn5 -0.00032 -0.00043 0.00102
Zn6 -0.00015 -0.00056 -0.00209
Zn7 0.00126 0.00139 -0.00201
Zn8 0.00140 0.00256 0.00109
Zn9 -0.00235 -0.00238 0.01188
Zn10 0.00190 0.00226 0.00330
Zn11 0.00063 0.00042 -0.00584
Zn12 -0.00193 -0.00297 -0.00034
Ag1 0.00019 -0.00122 -0.00025
Ag2 -0.00175 -0.01004 -0.00665
Ag3 0.00064 0.00390 -0.00274
Ag4 0.00049 0.00096 0.00103
Ag5 -0.01251 0.00372 -0.00433
Ag6 -0.01180 0.00386 -0.00302
Au1 -0.00042 0.00027 0.00062
Au2 -0.00006 0.00013 0.00000
Au3 -0.00032 -0.00002 0.00054
Tl1 0.04443 0.01073 -0.01008
Tl2 -0.00011 -0.01478 -0.00277

Tl1 moved by -0.00599 0.01375 0.00005
F1 -0.00031 -0.00075 0.00060
F2 0.00095 0.00161 0.00296
F3 0.00023 0.00199 0.00110
F4 0.00139 -0.00079 -0.00179
F5 0.00170 0.00032 -0.00167
F6 0.00136 -0.00052 0.00036
F7 -0.00200 0.00051 -0.00088
F8 -0.00149 0.00306 0.00204
F9 -0.00018 -0.00294 -0.00187
F10 0.00041 0.00019 -0.00135
F11 -0.00095 0.00011 0.00133
F12 -0.00083 -0.00177 -0.00143
F13 -0.00031 0.00100 0.00261
F14 -0.00112 -0.00006 0.00490
F15 -0.00118 -0.00305 0.00283
F16 0.00125 -0.00108 -0.00006
F17 0.00049 -0.00223 -0.00077
F18 0.00091 -0.00273 -0.00067
F19 -0.00159 0.00119 -0.00001
F20 0.00257 -0.00243 0.00028
F21 -0.00097 0.00166 0.00094
F22 -0.00008 -0.00012 0.00005
F23 -0.00145 -0.00088 -0.00092
F24 -0.00159 0.00018 0.00045
F25 -0.00019 0.00052 -0.00015
F26 -0.00021 -0.00193 0.00267
F27 -0.00929 0.01229 0.00871
F28 0.00144 0.00005 -0.00058
F29 0.00169 0.00057 0.00024
F30 0.00069 0.00143 -0.00106
F31 -0.00111 0.00019 -0.00010
F32 0.00273 0.00051 -0.00019
F33 0.00112 0.00273 -0.00251
F34 0.00020 -0.00086 -0.00159
F35 -0.00151 0.00286 -0.00040
F36 -0.00141 0.00341 -0.00205
K1 0.00006 -0.00023 0.00014
Zn1 -0.00033 0.00277 0.01052
Zn2 -0.00036 -0.00253 0.00110
Zn3 -0.00029 -0.00011 0.00116
Zn4 -0.00118 -0.00368 -0.00478
Zn5 0.00044 0.00214 0.00049
Zn6 0.00038 0.00206 -0.00213
Zn7 0.00090 0.00480 -0.00408
Zn8 0.00112 0.00551 -0.00044
Zn9 -0.00094 -0.00434 0.00348
Zn10 0.00034 0.00145 0.00871
Zn11 -0.00104 -0.00534 -0.00478
Zn12 0.00009 -0.00166 0.00240
Ag1 0.00010 -0.00128 -0.00044
Ag2 0.00816 0.01102 -0.00317
Ag3 -0.00112 0.00796 -0.00347
Ag4 0.00053 0.00116 0.00141
Ag5 -0.00950 -0.00048 -0.00308
Ag6 -0.00963 0.00042 -0.00207
Au1 -0.00065 0.00038 0.00084
Au2 0.00015 0.00001 -0.00024
Au3 -0.00012 -0.00010 0.00034
Tl1 0.01150 -0.04588 -0.01136
Tl2 0.01006 0.01172 -0.00259

Tl1 moved by 0.00599 -0.01375 -0.00005
F1 -0.00001 0.00032 0.00140
F2 -0.00013 -0.00345 0.00202
F3 -0.00325 -0.00206 0.00036
F4 0.00113 -0.00049 0.00035
F5 -0.00155 -0.00062 0.00088
F6 -0.00108 -0.00086 -0.00028
F7 -0.00235 0.00082 0.00120
F8 0.00493 -0.00388 -0.00419
F9 0.00025 0.00183 -0.00005
F10 0.00047 -0.00076 -0.00131
F11 0.00123 -0.00004 -0.00017
F12 0.00203 0.00073 0.00065
F13 0.00027 0.00022 -0.00058
F14 0.00003 0.00095 -0.00087
F15 0.00011 0.00379 0.00076
F16 0.00119 -0.00070 0.00038
F17 -0.00167 0.00335 0.00030
F18 -0.00111 0.00259 0.00074
F19 -0.00176 0.00077 0.00046
F20 0.00165 0.00212 -0.00166
F21 0.00107 -0.00057 -0.00358
F22 0.00047 -0.00044 -0.00248
F23 0.00177 0.00139 0.00159
F24 0.00092 -0.00040 -0.00050
F25 -0.00011 -0.00036 0.00025
F26 0.00000 0.00258 0.00446
F27 0.00498 -0.01176 -0.00548
F28 0.00115 -0.00037 0.00026
F29 -0.00115 -0.00009 -0.00031
F30 -0.00249 0.00008 0.00128
F31 -0.00113 0.00058 0.00043
F32 -0.00098 -0.00229 -0.00138
F33 0.00055 -0.00236 -0.00263
F34 0.00041 0.00014 -0.00057
F35 0.00165 -0.00350 0.00231
F36 0.00204 -0.00303 0.00122
K1 -0.00027 0.00004 0.00008
Zn1 -0.00037 -0.00195 -0.00899
Zn2 0.00069 0.00343 -0.00189
Zn3 0.00039 0.00039 -0.00026
Zn4 0.00013 0.00329 0.00561
Zn5 0.00038 -0.00195 0.00103
Zn6 0.00000 -0.00266 -0.00215
Zn7 -0.00154 -0.00492 0.00228
Zn8 -0.00026 -0.00263 0.00411
Zn9 0.00087 0.00274 -0.00093
Zn10 0.00056 -0.00109 -0.01311
Zn11 0.00058 0.00435 0.00680
Zn12 0.00056 -0.00021 0.00085
Ag1 -0.00037 -0.00093 -0.00067
Ag2 -0.01332 -0.00746 -0.00309
Ag3 0.00447 -0.00869 0.00092
Ag4 0.00013 0.00103 0.00043
Ag5 0.00944 0.00006 0.00102
Ag6 0.00807 -0.00026 0.00283
Au1 0.00055 -0.00019 -0.00059
Au2 0.00055 -0.00015 -0.00049
Au3 0.00038 -0.00028 -0.00008
Tl1 -0.00769 0.05067 0.00992
Tl2 -0.01343 -0.01688 0.00110

Tl1 moved by -0.00059 -0.00371 0.01452
F1 -0.00012 -0.00007 -0.00056
F2 -0.00040 -0.00279 0.00507
F3 -0.00151 0.00053 0.00571
F4 0.00181 -0.00145 -0.00389
F5 0.00189 -0.00181 -0.00162
F6 -0.00019 0.00050 -0.00111
F7 -0.00155 -0.00025 -0.00302
F8 0.00168 -0.00232 0.00299
F9 0.00073 -0.00009 0.00102
F10 -0.00044 -0.00129 -0.00427
F11 0.00089 0.00213 0.00037
F12 -0.00022 -0.00208 0.00024
F13 -0.00007 0.00191 -0.00250
F14 -0.00094 0.00273 0.00337
F15 -0.00085 0.00058 0.00364
F16 0.00157 -0.00091 -0.00178
F17 -0.00106 0.00067 -0.00092
F18 -0.00033 -0.00034 -0.00087
F19 -0.00066 0.00115 -0.00320
F20 0.00186 0.00151 0.00162
F21 -0.00024 0.00145 0.00165
F22 0.00038 0.00128 -0.00449
F23 -0.00063 -0.00140 0.00010
F24 0.00079 0.00234 -0.00091
F25 -0.00091 -0.00106 -0.00297
F26 0.00033 0.00035 0.00517
F27 -0.00264 -0.00043 0.00543
F28 0.00243 -0.00028 -0.00382
F29 0.00000 0.00140 -0.00116
F30 0.00076 -0.00062 -0.00132
F31 -0.00091 0.00033 -0.00183
F32 -0.00368 -0.00124 0.00672
F33 -0.00028 -0.00169 0.00047
F34 0.00039 -0.00054 -0.00294
F35 0.00083 -0.00112 0.00041
F36 0.00096 -0.00125 0.00169
K1 -0.00009 -0.00039 0.00289
Zn1 -0.00237 0.00898 0.00557
Zn2 -0.00641 -0.00297 0.00722
Zn3 0.00044 0.00293 0.00173
Zn4 0.00717 -0.00345 0.00974
Zn5 -0.00001 -0.00110 0.00120
Zn6 0.00007 -0.00089 -0.00125
Zn7 -0.00106 -0.00474 0.00192
Zn8 -0.00043 -0.00197 0.00438
Zn9 -0.00836 -0.00386 0.01024
Zn10 -0.00156 0.00813 0.00403
Zn11 0.00892 -0.00255 0.01123
Zn12 0.00106 0.00212 0.00359
Ag1 -0.00006 -0.00135 0.00266
Ag2 -0.00208 -0.00131 -0.01101
Ag3 0.00118 0.00014 -0.00577
Ag4 0.00055 0.00157 0.00334
Ag5 -0.00273 0.00133 -0.00838
Ag6 -0.00306 0.00103 -0.00660
Au1 -0.00168 0.00076 0.00235
Au2 -0.00062 0.00046 0.00185
Au3 -0.00106 0.00029 0.00236
Tl1 0.01483 0.00978 -0.03648
Tl2 -0.00230 -0.00876 -0.00931

Tl1 moved by 0.00059 0.00371 -0.01452
F1 -0.00021 -0.00036 0.00254
F2 0.00125 0.00094 -0.00001
F3 -0.00165 -0.00061 -0.00412
F4 0.00070 0.00019 0.00246
F5 -0.00177 0.00157 0.00080
F6 0.00047 -0.00184 0.00121
F7 -0.00279 0.00156 0.00334
F8 0.00147 0.00207 -0.00491
F9 -0.00064 -0.00103 -0.00300
F10 0.00130 0.00069 0.00161
F11 -0.00061 -0.00201 0.00082
F12 0.00140 0.00106 -0.00106
F13 0.00004 -0.00073 0.00453
F14 -0.00017 -0.00176 0.00074
F15 -0.00020 0.00017 0.00001
F16 0.00087 -0.00088 0.00209
F17 -0.00012 0.00043 0.00041
F18 0.00013 0.00023 0.00098
F19 -0.00268 0.00082 0.00364
F20 0.00231 -0.00182 -0.00305
F21 0.00037 -0.00043 -0.00437
F22 0.00001 -0.00180 0.00208
F23 0.00097 0.00189 0.00061
F24 -0.00147 -0.00262 0.00085
F25 0.00064 0.00125 0.00308
F26 -0.00055 0.00030 0.00202
F27 -0.00120 0.00002 -0.00277
F28 0.00014 -0.00004 0.00353
F29 0.00053 -0.00095 0.00108
F30 -0.00254 0.00208 0.00156
F31 -0.00134 0.00043 0.00218
F32 0.00569 -0.00050 -0.00843
F33 0.00191 0.00206 -0.00572
F34 0.00021 -0.00018 0.00081
F35 -0.00069 0.00043 0.00179
F36 -0.00032 0.00165 -0.00301
K1 -0.00012 0.00021 -0.00266
Zn1 0.00174 -0.00838 -0.00384
Zn2 0.00655 0.00381 -0.00792
Zn3 -0.00036 -0.00271 -0.00079
Zn4 -0.00801 0.00292 -0.00882
Zn5 0.00087 0.00133 0.00038
Zn6 0.00028 0.00026 -0.00311
Zn7 0.00038 0.00467 -0.00364
Zn8 0.00132 0.00481 -0.00078
Zn9 0.00854 0.00232 -0.00783
Zn10 0.00239 -0.00756 -0.00862
Zn11 -0.00963 0.00170 -0.00932
Zn12 -0.00038 -0.00393 -0.00039
Ag1 -0.00021 -0.00087 -0.00378
Ag2 -0.00349 0.00454 0.00477
Ag3 0.00218 -0.00088 0.00323
Ag4 0.00011 0.00063 -0.00150
Ag5 0.00291 -0.00171 0.00637
Ag6 0.00128 -0.00090 0.00731
Au1 0.00158 -0.00057 -0.00210
Au2 0.00131 -0.00059 -0.00257
Au3 0.00134 -0.00067 -0.00212
Tl1 -0.01132 -0.00458 0.03570
Tl2 -0.00074 0.00389 0.00772

Tl2 moved by 0.01500 0.00000 0.00003
F1 0.00017 -0.00029 -0.00024
F2 -0.00009 -0.00091 0.00298
F3 0.00001 0.00044 -0.00014
F4 0.00105 -0.00067 0.00025
F5 -0.00232 -0.00010 -0.00008
F6 -0.00179 0.00050 0.00121
F7 -0.00230 0.00064 0.00047
F8 0.00368 -0.00051 -0.00446
F9 0.00063 -0.00114 -0.00272
F10 0.00041 -0.00034 -0.00101
F11 0.00356 -0.00015 0.00232
F12 0.00388 -0.00097 0.00164
F13 -0.00008 0.00051 0.00133
F14 -0.00168 -0.00074 -0.00012
F15 0.01026 0.00242 -0.00481
F16 0.00116 -0.00072 0.00097
F17 -0.00291 0.00147 0.00090
F18 -0.00263 -0.00031 0.00052
F19 -0.00172 0.00114 0.00090
F20 0.00395 -0.00277 -0.00315
F21 -0.00053 0.00031 -0.00055
F22 0.00043 -0.00033 -0.00206
F23 0.00096 -0.00160 0.00123
F24 0.00138 -0.00049 -0.00002
F25 0.00022 0.00003 -0.00022
F26 0.00155 0.00101 0.00214
F27 -0.00287 -0.00142 0.00034
F28 0.00118 -0.00015 0.00014
F29 -0.00012 0.00148 0.00042
F30 -0.00128 0.00188 0.00043
F31 -0.00129 0.00038 0.00117
F32 0.00062 -0.00032 -0.00149
F33 0.00254 0.00103 -0.00366
F34 0.00065 -0.00042 -0.00149
F35 0.00137 -0.00064 0.00065
F36 0.00084 -0.00134 0.00025
K1 -0.00021 0.00001 0.00001
Zn1 0.00203 0.00233 -0.00760
Zn2 -0.00142 -0.00162 -0.00494
Zn3 -0.00169 -0.00192 0.00709
Zn4 0.00167 0.00176 0.00214
Zn5 -0.00092 -0.00224 -0.00520
Zn6 0.00199 0.00112 -0.01255
Zn7 0.00222 0.00299 0.00163
Zn8 -0.00023 0.00052 0.00794
Zn9 0.00043 -0.00063 0.00099
Zn10 0.00115 0.00084 -0.00251
Zn11 -0.00127 -0.00158 0.00163
Zn12 -0.00109 -0.00219 0.00244
Ag1 -0.00044 -0.00100 -0.00087
Ag2 -0.00657 0.01098 -0.00180
Ag3 0.01365 -0.00346 0.00194
Ag4 -0.00003 0.00120 0.00058
Ag5 0.00093 -0.00424 0.00060
Ag6 0.01022 -0.00408 0.00339
Au1 0.00040 -0.00008 -0.00025
Au2 0.00074 -0.00029 -0.00089
Au3 0.00057 -0.00037 -0.00028
Tl1 0.00037 0.01489 0.00166
Tl2 -0.04138 -0.00984 0.01080

Tl2 moved by -0.01500 0.00000 -0.00003
F1 -0.00051 -0.00013 0.00226
F2 0.00086 -0.00098 0.00195
F3 -0.00307 -0.00041 0.00165
F4 0.00147 -0.00059 -0.00169
F5 0.00246 -0.00018 -0.00070
F6 0.00205 -0.00188 -0.00115
F7 -0.00204 0.00068 -0.00014
F8 0.00001 0.00040 0.00238
F9 -0.00082 -0.00004 0.00065
F10 0.00047 -0.00024 -0.00167
F11 -0.00335 0.00024 -0.00111
F12 -0.00266 -0.00006 -0.00250
F13 0.00005 0.00070 0.00068
F14 0.00070 0.00182 0.00414
F15 -0.01229 -0.00198 0.00892
F16 0.00129 -0.00106 -0.00066
F17 0.00175 -0.00034 -0.00137
F18 0.00246 0.00020 -0.00045
F19 -0.00163 0.00083 -0.00045
F20 0.00025 0.00229 0.00170
F21 0.00076 0.00056 -0.00194
F22 -0.00003 -0.00022 -0.00037
F23 -0.00064 0.00212 -0.00056
F24 -0.00207 0.00023 -0.00003
F25 -0.00051 0.00014 0.00033
F26 -0.00174 -0.00044 0.00506
F27 -0.00097 0.00102 0.00229
F28 0.00140 -0.00017 -0.00045
F29 0.00064 -0.00103 -0.00050
F30 -0.00052 -0.00040 -0.00020
F31 -0.00096 0.00039 -0.00083
F32 0.00115 -0.00150 -0.00010
F33 -0.00088 -0.00057 -0.00151
F34 -0.00004 -0.00031 -0.00065
F35 -0.00120 -0.00003 0.00123
F36 -0.00021 0.00174 -0.00103
K1 0.00000 -0.00019 0.00021
Zn1 -0.00278 -0.00156 0.00914
Zn2 0.00175 0.00247 0.00418
Zn3 0.00190 0.00220 -0.00623
Zn4 -0.00271 -0.00221 -0.00128
Zn5 0.00172 0.00249 0.00677
Zn6 -0.00155 -0.00174 0.00841
Zn7 -0.00289 -0.00319 -0.00342
Zn8 0.00101 0.00235 -0.00429
Zn9 -0.00044 -0.00093 0.00147
Zn10 -0.00028 -0.00044 -0.00203
Zn11 0.00076 0.00068 0.00040
Zn12 0.00177 0.00038 0.00081
Ag1 0.00017 -0.00122 -0.00024
Ag2 0.00120 -0.00775 -0.00449
Ag3 -0.01023 0.00257 -0.00447
Ag4 0.00069 0.00099 0.00126
Ag5 -0.00080 0.00388 -0.00263
Ag6 -0.01204 0.00437 -0.00268
Au1 -0.00051 0.00027 0.00049
Au2 -0.00004 0.00015 0.00016
Au3 -0.00030 -0.00001 0.00054
Tl1 0.00309 -0.00951 -0.00282
Tl2 0.03889 0.00512 -0.01249

Tl2 moved by -0.00599 0.01375 0.00005
F1 -0.00022 0.00029 0.00097
F2 0.00059 -0.00359 0.00214
F3 -0.00467 0.00350 0.00402
F4 0.00136 -0.00042 -0.00108
F5 0.00135 0.00004 -0.00012
F6 0.00168 -0.00031 -0.00117
F7 -0.00218 0.00051 -0.00002
F8 0.00362 0.00190 -0.00055
F9 0.00001 0.00184 -0.00067
F10 0.00030 -0.00080 -0.00168
F11 -0.00140 0.00285 -0.00094
F12 -0.00092 0.00268 -0.00212
F13 -0.00017 0.00008 0.00058
F14 -0.00020 0.00278 0.00209
F15 0.00143 0.00136 0.00221
F16 0.00145 -0.00099 -0.00094
F17 0.00114 0.00112 -0.00139
F18 0.00110 0.00029 0.00022
F19 -0.00149 0.00084 -0.00079
F20 -0.00469 0.01099 0.00682
F21 0.00034 -0.00178 -0.00182
F22 0.00015 0.00012 -0.00141
F23 -0.00101 0.00072 0.00099
F24 -0.00204 -0.00132 -0.00120
F25 -0.00045 0.00037 0.00136
F26 -0.00166 0.00099 0.00547
F27 -0.00188 -0.00215 0.00217
F28 0.00131 -0.00037 -0.00042
F29 0.00133 -0.00238 -0.00071
F30 0.00000 -0.00166 -0.00045
F31 -0.00102 0.00060 -0.00022
F32 0.00033 -0.00430 -0.00013
F33 -0.00010 -0.00004 -0.00014
F34 0.00005 -0.00002 0.00017
F35 -0.00129 -0.00149 0.00002
F36 -0.00084 0.00039 0.00032
K1 0.00004 -0.00002 0.00056
Zn1 -0.00116 -0.00275 0.00260
Zn2 0.00038 0.00235 0.00862
Zn3 -0.00050 -0.00353 -0.00514
Zn4 -0.00081 -0.00023 0.00098
Zn5 -0.00007 0.00179 0.01205
Zn6 -0.00057 -0.00359 0.00006
Zn7 -0.00047 -0.00068 -0.00038
Zn8 -0.00016 -0.00259 -0.00295
Zn9 0.00020 0.00150 0.00131
Zn10 0.00074 0.00198 -0.00263
Zn11 0.00047 0.00348 -0.00142
Zn12 0.00091 0.00283 -0.00111
Ag1 0.00009 -0.00129 -0.00045
Ag2 0.00723 0.01406 -0.00680
Ag3 -0.00659 -0.00058 -0.00330
Ag4 0.00056 0.00088 0.00099
Ag5 -0.00260 0.00765 -0.00328
Ag6 -0.00974 0.00064 -0.00178
Au1 -0.00024 0.00015 0.00029
Au2 -0.00026 0.00028 0.00036
Au3 -0.00009 -0.00012 0.00033
Tl1 0.01374 0.01706 -0.00217
Tl2 0.00759 -0.05192 -0.00834

Tl2 moved by 0.00599 -0.01375 -0.00005
F1 -0.00011 -0.00072 0.00101
F2 0.00020 0.00173 0.00277
F3 0.00139 -0.00304 -0.00226
F4 0.00116 -0.00085 -0.00036
F5 -0.00119 -0.00027 -0.00068
F6 -0.00138 -0.00101 0.00124
F7 -0.00216 0.00081 0.00034
F8 -0.00050 -0.00214 -0.00128
F9 0.00003 -0.00297 -0.00133
F10 0.00058 0.00022 -0.00100
F11 0.00166 -0.00272 0.00214
F12 0.00212 -0.00375 0.00130
F13 0.00013 0.00112 0.00145
F14 -0.00092 -0.00169 0.00191
F15 -0.00246 -0.00061 0.00139
F16 0.00100 -0.00080 0.00126
F17 -0.00235 -0.00004 0.00091
F18 -0.00130 -0.00043 -0.00013
F19 -0.00186 0.00113 0.00124
F20 0.00938 -0.01229 -0.00879
F21 -0.00013 0.00260 -0.00066
F22 0.00024 -0.00066 -0.00099
F23 0.00136 -0.00025 -0.00030
F24 0.00140 0.00106 0.00117
F25 0.00016 -0.00019 -0.00123
F26 0.00155 -0.00053 0.00179
F27 -0.00198 0.00170 0.00047
F28 0.00128 0.00005 0.00012
F29 -0.00081 0.00285 0.00066
F30 -0.00182 0.00313 0.00066
F31 -0.00123 0.00016 0.00057
F32 0.00144 0.00253 -0.00144
F33 0.00173 0.00061 -0.00505
F34 0.00056 -0.00072 -0.00233
F35 0.00142 0.00082 0.00184
F36 0.00144 0.00005 -0.00109
K1 -0.00025 -0.00016 -0.00034
Zn1 0.00044 0.00348 -0.00088
Zn2 -0.00006 -0.00152 -0.00923
Zn3 0.00061 0.00365 0.00603
Zn4 -0.00023 -0.00030 -0.00016
Zn5 0.00090 -0.00151 -0.01068
Zn6 0.00098 0.00299 -0.00445
Zn7 -0.00019 0.00059 -0.00134
Zn8 0.00102 0.00557 0.00657
Zn9 -0.00023 -0.00311 0.00112
Zn10 0.00016 -0.00154 -0.00190
Zn11 -0.00093 -0.00434 0.00339
Zn12 -0.00027 -0.00466 0.00441
Ag1 -0.00035 -0.00093 -0.00067
Ag2 -0.01313 -0.01115 0.00063
Ag3 0.01011 -0.00010 0.00079
Ag4 0.00010 0.00132 0.00085
Ag5 0.00274 -0.00800 0.00127
Ag6 0.00784 -0.00059 0.00248
Au1 0.00014 0.00004 -0.00004
Au2 0.00095 -0.00042 -0.00110
Au3 0.00036 -0.00027 -0.00009
Tl1 -0.00985 -0.01158 0.00096
Tl2 -0.01084 0.04764 0.00704

Tl2 moved by -0.00059 -0.00371 0.01452
F1 -0.00101 -0.00095 -0.00214
F2 0.00085 -0.00055 0.00398
F3 -0.00120 -0.00269 0.00422
F4 0.00217 -0.00046 -0.00428
F5 -0.00043 0.00119 -0.00143
F6 0.00187 -0.00228 -0.00133
F7 -0.00186 0.00056 -0.00190
F8 0.00163 0.00073 0.00442
F9 -0.00081 -0.00180 0.00207
F10 0.00039 -0.00041 -0.00305
F11 0.00056 -0.00110 0.00174
F12 0.00154 -0.00128 0.00139
F13 -0.00013 0.00033 -0.00062
F14 -0.00201 -0.00132 0.00434
F15 -0.00619 0.00005 0.00887
F16 0.00206 -0.00173 -0.00324
F17 0.00109 -0.00086 -0.00148
F18 -0.00015 0.00112 -0.00118
F19 -0.00091 0.00015 -0.00304
F20 0.00181 -0.00113 0.00371
F21 0.00038 0.00020 0.00061
F22 -0.00061 -0.00107 -0.00404
F23 0.00101 0.00262 -0.00047
F24 -0.00099 -0.00212 -0.00045
F25 0.00013 0.00148 -0.00349
F26 0.00038 0.00188 0.00605
F27 -0.00160 0.00132 0.00337
F28 0.00158 -0.00032 -0.00212
F29 0.00005 -0.00012 -0.00084
F30 -0.00123 0.00061 -0.00075
F31 -0.00022 0.00049 -0.00349
F32 0.00025 -0.00054 0.00153
F33 0.00082 0.00252 -0.00049
F34 0.00050 0.00088 -0.00470
F35 -0.00066 -0.00182 0.00117
F36 0.00110 0.00239 -0.00029
K1 0.00004 0.00030 0.00215
Zn1 -0.00778 -0.00336 0.00800
Zn2 -0.00168 0.00849 0.00500
Zn3 0.00853 -0.00403 0.01085
Zn4 -0.00010 0.00241 0.00190
Zn5 -0.00222 0.00892 0.00699
Zn6 -0.00755 -0.00344 0.00735
Zn7 0.00085 0.00339 0.00105
Zn8 0.00886 -0.00099 0.01123
Zn9 -0.00017 -0.00117 0.00160
Zn10 -0.00001 -0.00077 -0.00133
Zn11 -0.00109 -0.00372 0.00334
Zn12 -0.00016 -0.00454 0.00457
Ag1 -0.00010 -0.00145 0.00264
Ag2 -0.00335 -0.00602 -0.00985
Ag3 -0.00139 0.00097 -0.00819
Ag4 0.00038 0.00071 0.00420
Ag5 -0.00041 0.00063 -0.00548
Ag6 -0.00336 0.00113 -0.00672
Au1 -0.00113 0.00051 0.00233
Au2 -0.00135 0.00081 0.00198
Au3 -0.00100 0.00026 0.00234
Tl1 0.00075 -0.00413 -0.00918
Tl2 0.01334 0.00905 -0.03944

Tl2 moved by 0.00059 0.00371 -0.01452
F1 0.00071 0.00054 0.00413
F2 -0.00008 -0.00131 0.00099
F3 -0.00183 0.00264 -0.00269
F4 0.00033 -0.00081 0.00286
F5 0.00060 -0.00145 0.00061
F6 -0.00155 0.00091 0.00142
F7 -0.00248 0.00076 0.00224
F8 0.00165 -0.00095 -0.00640
F9 0.00079 0.00065 -0.00417
F10 0.00049 -0.00017 0.00039
F11 -0.00032 0.00120 -0.00014
F12 -0.00031 0.00025 -0.00273
F13 0.00010 0.00087 0.00261
F14 0.00091 0.00239 -0.00024
F15 0.00485 0.00065 -0.00512
F16 0.00037 -0.00004 0.00357
F17 -0.00231 0.00199 0.00097
F18 -0.00004 -0.00124 0.00129
F19 -0.00243 0.00179 0.00348
F20 0.00236 0.00081 -0.00513
F21 -0.00015 0.00062 -0.00314
F22 0.00098 0.00051 0.00164
F23 -0.00065 -0.00209 0.00117
F24 0.00033 0.00188 0.00038
F25 -0.00042 -0.00134 0.00361
F26 -0.00053 -0.00136 0.00128
F27 -0.00222 -0.00175 -0.00070
F28 0.00100 -0.00001 0.00181
F29 0.00048 0.00057 0.00076
F30 -0.00059 0.00087 0.00100
F31 -0.00201 0.00027 0.00381
F32 0.00151 -0.00124 -0.00316
F33 0.00083 -0.00201 -0.00479
F34 0.00010 -0.00158 0.00255
F35 0.00081 0.00113 0.00074
F36 -0.00050 -0.00201 -0.00051
K1 -0.00026 -0.00049 -0.00193
Zn1 0.00728 0.00417 -0.00635
Zn2 0.00192 -0.00746 -0.00577
Zn3 -0.00866 0.00432 -0.01008
Zn4 -0.00092 -0.00289 -0.00113
Zn5 0.00312 -0.00888 -0.00542
Zn6 0.00773 0.00278 -0.01159
Zn7 -0.00154 -0.00356 -0.00273
Zn8 -0.00777 0.00385 -0.00752
Zn9 0.00016 -0.00040 0.00091
Zn10 0.00088 0.00118 -0.00327
Zn11 0.00060 0.00289 -0.00130
Zn12 0.00083 0.00266 -0.00134
Ag1 -0.00016 -0.00076 -0.00374
Ag2 -0.00214 0.00934 0.00347
Ag3 0.00469 -0.00169 0.00564
Ag4 0.00028 0.00149 -0.00237
Ag5 0.00054 -0.00098 0.00345
Ag6 0.00168 -0.00105 0.00745
Au1 0.00103 -0.00033 -0.00209
Au2 0.00205 -0.00095 -0.00271
Au3 0.00125 -0.00064 -0.00208
Tl1 0.00281 0.00932 0.00807
Tl2 -0.01618 -0.01387 0.03803
```

### The modes' shifts

Each relaxed mode's eigenvector was applied to the two cells' dynamical matrices, which gives its frequency in each to first order and keeps the modes paired. The bulk modulus from the two cells is 1.9288/0.02400 = 80.4 GPa. For the highest mode the slope is (501.13 − 493.90)/1.9288 = 3.75 cm⁻¹ per GPa, and its Grüneisen parameter, the modulus times the slope over the frequency, is 80.4 × 3.75/497.5 = 0.61. An error bar is half the difference between the slopes from squeezing and from stretching, so it holds both the noise and the curvature.

| cm⁻¹ | Symmetry | Squeezed | Stretched | Slope (cm⁻¹ per GPa) | Grüneisen parameter | Kinetic energy and motion |
| --- | --- | --- | --- | --- | --- | --- |
| 21.45 | A | 17.54 | 27.68 | -5.26 ± 1.38 | -19.69 | Ag 80% |
| 24.42 | A | 27.23 | 21.88 | 2.77 ± 0.05 | 9.13 | Zn 55%, F 40% |
| 25.38 | A | 26.60 | 24.46 | 1.11 ± 0.13 | 3.52 | Tl 60%, Ag 18% |
| 29.93 | A | 32.54 | 27.90 | 2.40 ± 0.23 | 6.46 | Ag 48%, Tl 46% |
| 33.95 | A | 37.31 | 31.11 | 3.21 ± 0.17 | 7.61 | Ag 79% |
| 36.90 | A | 38.99 | 35.22 | 1.95 ± 0.15 | 4.25 | Tl 39%, Ag 36% |
| 37.60 | A | 39.34 | 36.15 | 1.65 ± 0.09 | 3.54 | Ag 38%, Au 26%, Tl 22% |
| 38.45 | A | 40.10 | 37.08 | 1.56 ± 0.09 | 3.27 | Ag 37%, Au 25%, Tl 22% |
| 45.67 | A | 47.36 | 44.18 | 1.65 ± 0.05 | 2.90 | Tl 59%, Ag 23% |
| 46.22 | A | 47.50 | 45.22 | 1.18 ± 0.11 | 2.06 | Ag 51%, Tl 28% |
| 49.88 | A | 50.46 | 49.54 | 0.48 ± 0.12 | 0.77 | Ag 37%, Au 29% |
| 50.64 | A | 52.44 | 49.07 | 1.75 ± 0.06 | 2.77 | Ag 56%, Zn 16% |
| 52.97 | A | 54.85 | 51.14 | 1.92 ± 0.04 | 2.92 | Ag 53%, Au 23% |
| 53.57 | A | 54.82 | 52.44 | 1.23 ± 0.02 | 1.85 | Zn 37%, Au 25%, F 20% |
| 54.33 | A | 55.73 | 53.02 | 1.41 ± 0.01 | 2.08 | Au 45%, Ag 24%, Zn 16% |
| 56.39 | A | 57.41 | 55.51 | 0.99 ± 0.04 | 1.41 | Au 37%, Ag 30% |
| 57.59 | A | 58.72 | 56.52 | 1.14 ± 0.01 | 1.59 | Au 47%, Ag 26% |
| 58.43 | A | 59.85 | 57.17 | 1.39 ± 0.03 | 1.92 | Ag 46%, Au 28% |
| 59.13 | A | 61.07 | 57.28 | 1.97 ± 0.03 | 2.67 | Ag 57%, Au 25% |
| 61.48 | A | 63.02 | 60.01 | 1.56 ± 0.02 | 2.04 | Au 79% |
| 63.36 | A | 64.09 | 62.68 | 0.73 ± 0.01 | 0.93 | Au 43%, Ag 39% |
| 65.42 | A | 66.22 | 64.64 | 0.82 ± 0.02 | 1.00 | Ag 45%, Tl 25%, F 16% |
| 65.85 | A | 66.97 | 64.75 | 1.15 ± 0.04 | 1.41 | Ag 48%, Au 20% |
| 68.94 | A | 72.67 | 65.35 | 3.79 ± 0.06 | 4.42 | Ag 75% |
| 69.97 | A | 70.93 | 69.13 | 0.93 ± 0.03 | 1.07 | Au 33%, Zn 29% |
| 70.91 | A | 72.81 | 69.15 | 1.90 ± 0.01 | 2.15 | Au 39%, Ag 36% |
| 72.00 | A | 74.30 | 69.81 | 2.32 ± 0.03 | 2.59 | Ag 42%, Au 35% |
| 73.54 | A | 75.87 | 71.38 | 2.33 ± 0.01 | 2.54 | Ag 56% |
| 78.05 | A | 80.33 | 75.95 | 2.27 ± 0.02 | 2.34 | Ag 54%, Au 26% |
| 80.20 | A | 82.26 | 78.27 | 2.07 ± 0.01 | 2.07 | Ag 52%, Au 16% |
| 85.94 | A | 86.99 | 85.00 | 1.03 ± 0.02 | 0.97 | Zn 53%, F 33% |
| 87.74 | A | 89.38 | 86.17 | 1.67 ± 0.02 | 1.53 | Tl 33%, Ag 22%, Au 17% |
| 89.84 | A | 90.67 | 89.06 | 0.83 ± 0.01 | 0.75 | Zn 45%, Ag 25%, F 20% |
| 91.90 | A | 94.08 | 89.90 | 2.16 ± 0.03 | 1.89 | Zn 28%, Ag 22%, F 21% |
| 94.76 | A | 96.14 | 93.38 | 1.43 ± 0.06 | 1.22 | Ag 41%, Zn 32% |
| 97.28 | A | 98.17 | 96.50 | 0.87 ± 0.04 | 0.72 | Zn 35%, Ag 34%, F 23% |
| 98.80 | A | 100.05 | 97.64 | 1.25 ± 0.01 | 1.02 | Ag 29%, Zn 25%, F 21% |
| 102.16 | A | 103.18 | 101.27 | 0.99 ± 0.05 | 0.78 | Zn 51%, F 28% |
| 102.89 | A | 103.56 | 102.33 | 0.64 ± 0.05 | 0.50 | Zn 56%, F 32% |
| 103.71 | A | 104.70 | 102.82 | 0.97 ± 0.02 | 0.75 | Zn 67%, F 24% |
| 105.69 | A | 106.21 | 105.28 | 0.48 ± 0.05 | 0.37 | Zn 67%, F 25% |
| 106.77 | A | 107.12 | 106.47 | 0.34 ± 0.02 | 0.26 | Zn 70%, F 20% |
| 107.27 | A | 108.79 | 105.91 | 1.50 ± 0.04 | 1.12 | Zn 57%, F 29% |
| 107.93 | A | 109.60 | 106.39 | 1.66 ± 0.02 | 1.24 | Zn 60%, F 28% |
| 111.26 | A | 112.00 | 110.67 | 0.69 ± 0.06 | 0.50 | Zn 42%, F 36% |
| 113.79 | A | 115.70 | 112.00 | 1.92 ± 0.01 | 1.35 | Zn 38%, F 38%, Ag 20% |
| 115.71 | A | 117.20 | 114.43 | 1.44 ± 0.06 | 1.00 | F 52%, Zn 36% |
| 117.83 | A | 119.63 | 116.21 | 1.77 ± 0.04 | 1.21 | F 52%, Zn 39% |
| 118.57 | A | 120.34 | 117.05 | 1.70 ± 0.08 | 1.15 | F 53%, Zn 33% |
| 120.35 | A | 121.80 | 119.05 | 1.43 ± 0.03 | 0.95 | F 49%, Zn 39% |
| 123.19 | A | 124.74 | 121.83 | 1.51 ± 0.06 | 0.99 | F 48%, Ag 20%, Zn 20% |
| 124.68 | A | 127.07 | 122.55 | 2.34 ± 0.06 | 1.51 | F 65%, Zn 18% |
| 127.28 | A | 128.63 | 126.10 | 1.31 ± 0.05 | 0.83 | F 56%, Zn 29% |
| 128.85 | A | 130.63 | 127.25 | 1.75 ± 0.04 | 1.09 | F 58%, Zn 31% |
| 130.38 | A | 131.65 | 129.28 | 1.23 ± 0.05 | 0.76 | F 55%, Zn 38% |
| 133.17 | A | 134.67 | 131.90 | 1.44 ± 0.08 | 0.87 | F 75%, Zn 19% |
| 135.12 | A | 137.03 | 133.37 | 1.90 ± 0.02 | 1.13 | F 51%, Zn 30% |
| 136.78 | A | 138.95 | 134.77 | 2.17 ± 0.02 | 1.27 | F 54%, Zn 26% |
| 137.63 | A | 139.25 | 136.18 | 1.60 ± 0.04 | 0.93 | F 46%, Zn 35% |
| 138.27 | A | 140.28 | 136.48 | 1.97 ± 0.04 | 1.14 | F 51%, Zn 33% |
| 143.36 | A | 145.39 | 141.53 | 2.00 ± 0.04 | 1.12 | F 64%, Zn 23% |
| 146.50 | A | 149.79 | 143.37 | 3.33 ± 0.04 | 1.83 | F 68%, Zn 20% |
| 147.41 | A | 150.00 | 145.02 | 2.58 ± 0.03 | 1.41 | F 74%, Zn 17% |
| 151.73 | A | 154.79 | 148.89 | 3.06 ± 0.02 | 1.62 | F 74%, Zn 18% |
| 156.23 | A | 158.23 | 154.39 | 2.00 ± 0.02 | 1.03 | F 65%, Zn 27% |
| 158.53 | A | 160.51 | 156.76 | 1.95 ± 0.05 | 0.99 | F 67%, Zn 24% |
| 162.45 | A | 164.41 | 160.68 | 1.93 ± 0.03 | 0.96 | F 52%, Zn 25%, K 17% |
| 164.95 | A | 166.79 | 163.29 | 1.82 ± 0.04 | 0.88 | F 72% |
| 166.53 | A | 168.22 | 165.04 | 1.65 ± 0.05 | 0.79 | F 82% |
| 168.50 | A | 170.16 | 167.03 | 1.63 ± 0.05 | 0.78 | F 73%, Zn 21% |
| 169.42 | A | 171.37 | 167.68 | 1.91 ± 0.04 | 0.91 | F 66%, Zn 20% |
| 171.06 | A | 172.56 | 169.70 | 1.49 ± 0.03 | 0.70 | F 75%, Zn 18% |
| 172.40 | A | 174.48 | 170.51 | 2.06 ± 0.03 | 0.96 | F 75%, Zn 18% |
| 173.90 | A | 175.48 | 172.48 | 1.56 ± 0.03 | 0.72 | F 77% |
| 176.33 | A | 178.72 | 174.06 | 2.42 ± 0.03 | 1.10 | F 58%, Zn 19%, K 18% |
| 179.79 | A | 181.66 | 178.05 | 1.87 ± 0.01 | 0.84 | F 77% |
| 182.82 | A | 185.01 | 180.77 | 2.20 ± 0.01 | 0.97 | F 68%, Zn 25% |
| 183.47 | A | 185.47 | 181.60 | 2.01 ± 0.01 | 0.88 | F 73%, Zn 24% |
| 184.77 | A | 186.61 | 183.09 | 1.83 ± 0.03 | 0.79 | F 74%, Zn 22% |
| 186.10 | A | 188.07 | 184.26 | 1.97 ± 0.01 | 0.85 | F 74%, Zn 25% |
| 188.53 | A | 191.60 | 185.61 | 3.11 ± 0.03 | 1.33 | F 83% |
| 189.48 | A | 192.45 | 186.66 | 3.00 ± 0.03 | 1.27 | F 77%, Zn 17% |
| 191.09 | A | 194.06 | 188.25 | 3.01 ± 0.04 | 1.27 | F 80% |
| 193.51 | A | 196.74 | 190.43 | 3.27 ± 0.04 | 1.36 | F 69%, Zn 21% |
| 195.43 | A | 198.20 | 192.73 | 2.83 ± 0.06 | 1.17 | F 73%, Zn 20% |
| 198.87 | A | 201.68 | 196.20 | 2.84 ± 0.03 | 1.15 | F 70%, Zn 25% |
| 200.85 | A | 204.28 | 197.58 | 3.47 ± 0.04 | 1.39 | F 80% |
| 202.45 | A | 205.24 | 199.79 | 2.82 ± 0.04 | 1.12 | F 66%, Zn 30% |
| 203.37 | A | 206.33 | 200.51 | 3.02 ± 0.05 | 1.19 | F 54%, Zn 45% |
| 203.42 | A | 206.48 | 200.48 | 3.11 ± 0.04 | 1.23 | F 71%, Zn 21% |
| 205.03 | A | 207.85 | 202.26 | 2.90 ± 0.07 | 1.14 | F 57%, Zn 42% |
| 207.33 | A | 210.35 | 204.41 | 3.08 ± 0.06 | 1.20 | F 65%, Zn 30% |
| 208.08 | A | 210.38 | 205.87 | 2.34 ± 0.04 | 0.90 | Zn 50%, F 42% |
| 208.87 | A | 211.87 | 206.00 | 3.04 ± 0.04 | 1.17 | F 63%, Zn 34% |
| 211.71 | A | 216.11 | 207.45 | 4.49 ± 0.08 | 1.70 | F 67%, Zn 17%, K 15% |
| 214.59 | A | 218.22 | 211.04 | 3.73 ± 0.09 | 1.40 | F 81% |
| 218.66 | A | 222.49 | 214.98 | 3.89 ± 0.06 | 1.43 | F 71%, Zn 20% |
| 219.27 | A | 223.29 | 215.39 | 4.09 ± 0.07 | 1.50 | F 74% |
| 226.72 | A | 230.44 | 223.16 | 3.78 ± 0.05 | 1.34 | F 79%, Zn 16% |
| 228.71 | A | 230.74 | 226.78 | 2.05 ± 0.02 | 0.72 | F 65%, Zn 27% |
| 231.11 | A | 233.89 | 228.44 | 2.83 ± 0.04 | 0.98 | F 60%, Zn 39% |
| 234.76 | A | 237.42 | 232.23 | 2.69 ± 0.03 | 0.92 | F 80%, Zn 18% |
| 235.66 | A | 238.92 | 232.50 | 3.33 ± 0.07 | 1.14 | F 69%, Zn 27% |
| 239.46 | A | 242.62 | 236.40 | 3.23 ± 0.06 | 1.08 | F 68%, Zn 31% |
| 242.31 | A | 246.03 | 238.71 | 3.79 ± 0.07 | 1.26 | F 72%, Zn 26% |
| 244.10 | A | 248.32 | 240.02 | 4.30 ± 0.08 | 1.42 | F 68%, Zn 28% |
| 245.19 | A | 248.47 | 242.03 | 3.34 ± 0.06 | 1.10 | F 62%, Zn 36% |
| 247.08 | A | 251.57 | 242.73 | 4.59 ± 0.09 | 1.49 | F 71%, Zn 28%; stretches Zn–F |
| 247.88 | A | 251.40 | 244.48 | 3.59 ± 0.06 | 1.16 | F 70%, Zn 29% |
| 249.53 | A | 253.38 | 245.73 | 3.96 ± 0.11 | 1.28 | F 89%; stretches Zn–F |
| 249.80 | A | 253.36 | 246.31 | 3.66 ± 0.09 | 1.18 | F 77%, Zn 23%; stretches Zn–F |
| 250.25 | A | 254.31 | 246.19 | 4.21 ± 0.15 | 1.35 | F 97%; stretches Zn–F |
| 250.77 | A | 254.63 | 247.00 | 3.95 ± 0.09 | 1.27 | F 78%, Zn 21% |
| 254.31 | A | 258.47 | 250.26 | 4.26 ± 0.09 | 1.35 | F 90%; stretches Zn–F |
| 257.40 | A | 261.59 | 253.33 | 4.28 ± 0.08 | 1.34 | F 81%, Zn 18%; stretches Zn–F |
| 258.77 | A | 262.73 | 254.92 | 4.05 ± 0.08 | 1.26 | Zn 57%, F 42% |
| 260.17 | A | 264.78 | 255.67 | 4.72 ± 0.10 | 1.46 | F 75%, Zn 24%; stretches Zn–F |
| 266.55 | A | 270.75 | 262.48 | 4.29 ± 0.09 | 1.29 | F 88% |
| 269.77 | A | 276.42 | 263.32 | 6.79 ± 0.14 | 2.02 | F 94%; stretches Zn–F |
| 273.74 | A | 279.63 | 268.03 | 6.01 ± 0.12 | 1.76 | F 81%, Zn 18%; stretches Zn–F |
| 274.63 | A | 280.86 | 268.49 | 6.41 ± 0.17 | 1.88 | F 89%; stretches Zn–F |
| 275.84 | A | 282.57 | 269.30 | 6.88 ± 0.14 | 2.00 | F 80%, Zn 20%; stretches Zn–F |
| 278.71 | A | 284.45 | 273.05 | 5.91 ± 0.16 | 1.70 | F 93%; stretches Zn–F |
| 279.08 | A | 284.73 | 273.50 | 5.82 ± 0.16 | 1.68 | F 94%; stretches Zn–F |
| 282.94 | A | 288.63 | 277.37 | 5.84 ± 0.14 | 1.66 | F 93%; stretches Zn–F |
| 294.04 | A | 300.12 | 288.10 | 6.23 ± 0.14 | 1.70 | F 82%, Zn 18%; stretches Zn–F |
| 295.66 | A | 301.95 | 289.55 | 6.43 ± 0.13 | 1.75 | F 83%, Zn 16%; stretches Zn–F |
| 298.67 | A | 303.92 | 293.55 | 5.37 ± 0.12 | 1.45 | F 83%, Zn 16% |
| 303.15 | A | 309.10 | 297.31 | 6.11 ± 0.16 | 1.62 | F 79%, Zn 20%; stretches Zn–F |
| 304.72 | A | 311.27 | 298.37 | 6.69 ± 0.13 | 1.76 | F 89%; stretches Zn–F |
| 306.27 | A | 311.10 | 301.45 | 5.00 ± 0.16 | 1.31 | F 76%, Zn 24%; stretches Zn–F |
| 310.89 | A | 316.39 | 305.50 | 5.65 ± 0.14 | 1.46 | F 74%, Zn 26%; stretches Zn–F |
| 317.99 | A | 323.35 | 312.68 | 5.53 ± 0.16 | 1.40 | F 85%; stretches Zn–F |
| 319.47 | A | 323.95 | 314.97 | 4.66 ± 0.17 | 1.17 | F 84%, Zn 16%; stretches Zn–F |
| 323.95 | A | 328.06 | 319.83 | 4.26 ± 0.15 | 1.06 | F 86%; stretches Zn–F |
| 326.84 | A | 331.58 | 322.14 | 4.90 ± 0.15 | 1.20 | F 81%, Zn 18%; stretches Zn–F |
| 327.10 | A | 332.04 | 322.19 | 5.11 ± 0.16 | 1.25 | F 84%, Zn 15%; stretches Zn–F |
| 327.76 | A | 332.92 | 322.64 | 5.33 ± 0.16 | 1.31 | F 81%, Zn 18%; stretches Zn–F |
| 330.02 | A | 335.01 | 325.07 | 5.16 ± 0.17 | 1.26 | F 83%, Zn 16%; stretches Zn–F |
| 331.60 | A | 336.27 | 326.92 | 4.85 ± 0.17 | 1.17 | F 85%; stretches Zn–F |
| 333.48 | A | 339.21 | 327.87 | 5.88 ± 0.14 | 1.42 | F 80%, Zn 20%; stretches Zn–F |
| 338.37 | A | 343.20 | 333.58 | 4.99 ± 0.15 | 1.18 | F 82%, Zn 18%; stretches Zn–F |
| 342.06 | A | 346.70 | 337.44 | 4.80 ± 0.16 | 1.13 | F 82%, Zn 18%; stretches Zn–F |
| 348.35 | A | 354.42 | 342.36 | 6.25 ± 0.18 | 1.44 | F 84%, Zn 16%; stretches Zn–F |
| 349.16 | A | 355.41 | 342.97 | 6.45 ± 0.19 | 1.48 | F 84%, Zn 16%; stretches Zn–F |
| 363.19 | A | 370.68 | 355.87 | 7.68 ± 0.18 | 1.70 | F 84%; stretches Zn–F |
| 366.68 | A | 374.40 | 359.10 | 7.93 ± 0.20 | 1.74 | F 82%, Zn 16%; stretches Zn–F |
| 368.10 | A | 375.74 | 360.62 | 7.84 ± 0.19 | 1.71 | F 81%, Zn 18%; stretches Zn–F |
| 378.23 | A | 384.38 | 372.17 | 6.33 ± 0.17 | 1.35 | F 88%; stretches Zn–F |
| 379.55 | A | 386.45 | 372.70 | 7.13 ± 0.23 | 1.51 | F 87%; stretches Zn–F |
| 380.87 | A | 387.09 | 374.71 | 6.42 ± 0.19 | 1.35 | F 88%; stretches Zn–F |
| 382.59 | A | 387.03 | 378.24 | 4.56 ± 0.12 | 0.96 | F 83%, Zn 17%; stretches Zn–F |
| 386.46 | A | 391.54 | 381.47 | 5.22 ± 0.13 | 1.09 | F 87%; stretches Zn–F |
| 387.49 | A | 392.80 | 382.28 | 5.45 ± 0.14 | 1.13 | F 86%; stretches Zn–F |
| 390.48 | A | 396.17 | 384.89 | 5.85 ± 0.15 | 1.20 | F 91%; stretches Zn–F |
| 393.83 | A | 399.95 | 387.77 | 6.31 ± 0.18 | 1.29 | F 87%; stretches Zn–F |
| 398.75 | A | 405.14 | 392.43 | 6.59 ± 0.20 | 1.33 | F 88%; stretches Zn–F |
| 400.50 | A | 406.75 | 394.31 | 6.45 ± 0.19 | 1.29 | F 88%; stretches Zn–F |
| 401.33 | A | 407.52 | 395.19 | 6.39 ± 0.19 | 1.28 | F 89%; stretches Zn–F |
| 402.56 | A | 408.87 | 396.30 | 6.52 ± 0.20 | 1.30 | F 88%; stretches Zn–F |
| 406.20 | A | 411.70 | 400.73 | 5.69 ± 0.18 | 1.12 | F 88%; stretches Zn–F |
| 410.15 | A | 416.92 | 403.47 | 6.98 ± 0.20 | 1.37 | F 89%; stretches Zn–F |
| 422.87 | A | 428.86 | 416.92 | 6.19 ± 0.19 | 1.18 | F 91%; stretches Zn–F |
| 424.73 | A | 430.62 | 418.90 | 6.08 ± 0.18 | 1.15 | F 92%; stretches Zn–F |
| 428.91 | A | 433.24 | 424.61 | 4.47 ± 0.14 | 0.84 | F 95%; stretches Zn–F |
| 431.53 | A | 436.06 | 427.02 | 4.69 ± 0.15 | 0.87 | F 92%; stretches Zn–F |
| 434.31 | A | 438.66 | 429.98 | 4.50 ± 0.15 | 0.83 | F 90%; stretches Zn–F |
| 443.22 | A | 448.71 | 437.77 | 5.67 ± 0.18 | 1.03 | F 94%; stretches Zn–F |
| 448.01 | A | 453.62 | 442.44 | 5.80 ± 0.18 | 1.04 | F 94%; stretches Zn–F |
| 450.00 | A | 455.63 | 444.42 | 5.81 ± 0.18 | 1.04 | F 96%; stretches Zn–F |
| 454.11 | A | 459.77 | 448.49 | 5.85 ± 0.18 | 1.03 | F 96%; stretches Zn–F |
| 460.76 | A | 465.48 | 456.04 | 4.89 ± 0.17 | 0.85 | F 95%; stretches Zn–F |
| 464.81 | A | 470.49 | 459.21 | 5.85 ± 0.17 | 1.01 | F 81%, Zn 19%; stretches Zn–F |
| 478.48 | A | 482.86 | 474.09 | 4.55 ± 0.16 | 0.76 | F 94%; stretches Zn–F and Au–F |
| 479.76 | A | 483.97 | 475.53 | 4.38 ± 0.16 | 0.73 | F 95%; stretches Zn–F |
| 482.38 | A | 485.20 | 479.45 | 2.98 ± 0.16 | 0.50 | F 89%; stretches Au–F |
| 497.54 | A | 501.13 | 493.90 | 3.75 ± 0.15 | 0.61 | F 92%; stretches Au–F and Zn–F |

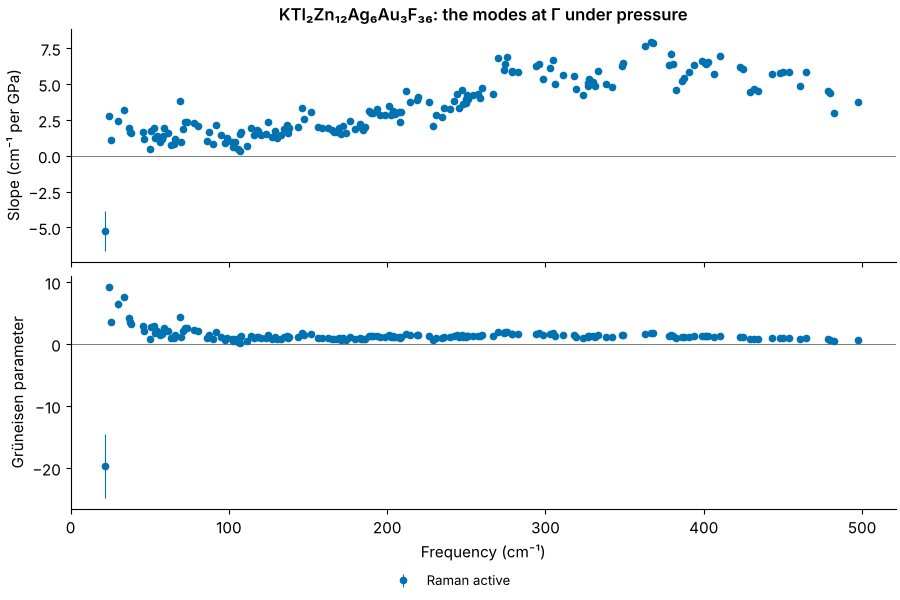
The slope with pressure (top) and the Grüneisen parameter (bottom) of each mode at Γ of polymorph F1-3 of KTl2Zn12Ag6Au3F36. An error bar is half the difference between the slopes from squeezing and from stretching.

The error bars are numerical, and rounded up. They leave out the functional's own error, which is usually the larger, and all effects of temperature.


```
Our DFT code, r²SCAN+rVV10, the forces in the squeezed cell: 60 atoms (P1 at rest), 5×4×3 k-points, 500 eV, 6 s (median of 361 runs) on one NVIDIA H100 GPU
Our DFT code, r²SCAN+rVV10, the forces in the stretched cell: 60 atoms (P1 at rest), 5×4×3 k-points, 500 eV, 6 s (median of 361 runs) on one NVIDIA H100 GPU
```

## Optical properties of KTl2Zn12Ag6Au3F36 in polymorph F1-3

It is one ordered structure, in space group P1.

#### Set-up

The cell has 60 atoms, and these vectors in Å, which fix the axes x, y and z and all fractional coordinates: a₁ = (7.4184, -0.0154, 0.0307); a₂ = (-3.6203, 8.3584, -0.0128); a₃ = (-0.5888, -3.2428, 12.4614). The ground state is that of r²SCAN+rVV10 in VASP, at 600 eV on a 3×2×2 mesh, with 606 valence electrons.

```
       N       E                     dE             d eps       ncg     rms          rms(c)
DAV:   1    -0.703032151488E+03   -0.70303E+03   -0.14893E+01  9632   0.246E+01    0.711E+00
DAV:   2    -0.702583758927E+03    0.44839E+00   -0.22442E+00  9128   0.252E+01    0.487E+00
DAV:   3    -0.702559782467E+03    0.23976E-01   -0.56921E-01  9680   0.136E+01    0.253E+00
DAV:   4    -0.702556213489E+03    0.35690E-02   -0.12531E-01  8880   0.788E+00    0.544E-01
DAV:   5    -0.702554829954E+03    0.13835E-02   -0.19673E-02  8920   0.330E+00    0.105E-01
DAV:   6    -0.702555711183E+03   -0.88123E-03   -0.82639E-03  9184   0.623E-01    0.797E-02
DAV:   7    -0.702555919858E+03   -0.20868E-03   -0.15506E-03  6736   0.568E-01    0.522E-02
DAV:   8    -0.702555953912E+03   -0.34053E-04   -0.37976E-04  6064   0.563E-01    0.167E-02
DAV:   9    -0.702555964498E+03   -0.10586E-04   -0.24851E-04  6072   0.185E-01    0.126E-02
DAV:  10    -0.702555960839E+03    0.36586E-05   -0.28113E-05  4040   0.852E-02
   1 F= -.70255596E+03 E0= -.70255596E+03  d E =-.986645-106
```

Its density was then held while many empty bands were found on other meshes. ε₂ is the sum of the squared dipoles of all the vertical transitions at each energy, broadened by Gaussians of 0.1 eV, since tetrahedra need too much memory in so large a cell. This treats electrons and holes as independent, so it has no excitons, no local fields and no transitions that need a phonon. These are the optical run's main settings.

```
ENCUT = 600
NBANDS = 524
ISMEAR = 0
SIGMA = 0.1
METAGGA = R2SCAN
LUSE_VDW = True
BPARAM = 11.95
CPARAM = 0.0093
ICHARG = 11
LOPTICS = True
OMEGAMAX = 120
NEDOS = 12001
CSHIFT = 1e-06
```

#### Convergence

Both meshes are moved off Γ by half a step, along each axis that has more than one point. A point that lies right on a light band's edge gives that edge too much weight. Here the edge isn't at Γ, so the mesh whose least direct gap is nearer the true one may overshoot, and the other fall short.

On the 2×2×1 mesh VASP's real part begins with the static tensor:

```
  frequency dependent      REAL DIELECTRIC FUNCTION (independent particle, no local field effects) density-density
     E(ev)        X           Y           Z
    0.000000    3.021841    3.360880    2.824384
```

On the 3×3×2 mesh VASP's real part begins with the static tensor:

```
  frequency dependent      REAL DIELECTRIC FUNCTION (independent particle, no local field effects) density-density
     E(ev)        X           Y           Z
    0.000000    3.027622    3.384337    2.841527
```

| Mesh | Distinct points | Bands | Complete to (eV) | Least direct gap (eV) | ε₁(0) along x | Along y | Along z | Mean |
| --- | --- | --- | --- | --- | --- | --- | --- | --- |
| 2×2×1 | 2 | 528 | 25.83 | 1.809 | 3.022 | 3.361 | 2.824 | 3.069 |
| 3×3×2 | 9 | 528 | 25.81 | 1.706 | 3.027 | 3.384 | 2.841 | 3.084 |

A run is complete up to its top band's lowest level, measured from the valence top. VASP rounds the number of bands up to suit its processors, so two meshes can have unlike numbers. The finer mesh is the one used from here on. As a check, the static limit was also summed directly from the dipoles at the mesh's points, as ε = 1 + (8π e²/V) Σ w r²/ΔE, where r² is the squared dipole as a mean over x, y and z, with e² = 14.400 eV Å, V = 772.20 Å³ and w each point's weight with its spins. That gives 3.084, against 3.084 from VASP. Up to 23 eV, where both runs are complete, this sum is 2.932 on the coarser mesh and 2.948 on the finer. The table shows how this sum and the oscillator strengths build up with the transitions' energy.

| Up to (eV) | ε₁(0) so far | Electrons' worth of strength |
| --- | --- | --- |
| 2 | 1.000 | 0.00 |
| 3 | 1.011 | 0.05 |
| 4 | 1.252 | 1.98 |
| 5 | 1.395 | 3.59 |
| 6 | 1.578 | 6.73 |
| 7 | 1.748 | 10.75 |
| 8 | 1.899 | 15.51 |
| 9 | 2.046 | 21.44 |
| 10 | 2.170 | 27.67 |
| 12 | 2.372 | 41.24 |
| 14 | 2.525 | 55.69 |
| 16 | 2.652 | 71.71 |
| 18 | 2.760 | 89.14 |
| 20 | 2.848 | 106.86 |
| 22 | 2.917 | 123.80 |
| 24 | 2.977 | 141.62 |
| 26 | 3.023 | 157.51 |
| 28 | 3.052 | 169.21 |
| 30 | 3.066 | 175.93 |
| all | 3.084 | 192.68 |

A complete set of bands would give about the cell's 606 electrons, so 413 are missing, all in transitions above 25.81 eV. One electron's strength at the energy ΔE adds (4π e² ħ²/mV)/ΔE² = 1.79 eV²/ΔE² to the static permittivity. So the permittivity here is too low, by at most 413 × 1.79/25.81² = 1.11, and by less as far as those transitions lie higher.

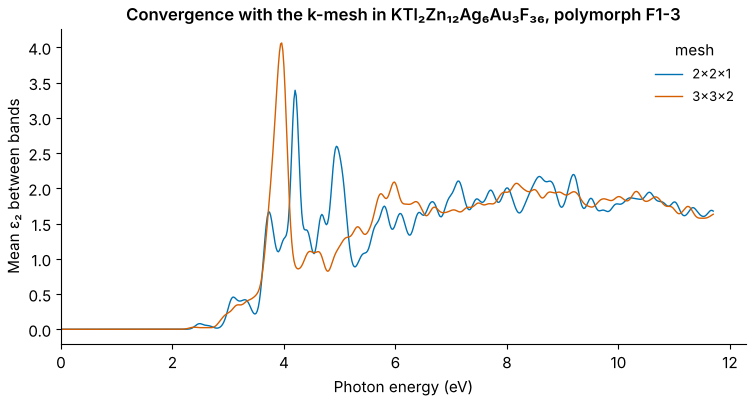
The mean ε₂ of transitions between bands on each k-mesh, as calculated, with no shift and no further smoothing.

#### The gap

The band edges were sought on the finer mesh and in a further run at the held density, at Γ and at the band edges' own points. These are VASP's levels in eV round the gap, where the edges and the least direct gap lie.

```
 k-point     2 :       0.5000    0.0000    0.0000
  band No.  band energies     occupation
    302       2.0766      2.00000
    303       3.0647      2.00000
    304       5.1650      0.00000
    305       5.2976      0.00000
 k-point     3 :       0.0000    0.0000    0.0000
  band No.  band energies     occupation
    302       2.1229      2.00000
    303       2.1305      2.00000
    304       4.3536      0.00000
    305       5.1370      0.00000
 k-point     1 :      -0.1667   -0.1667    0.2500
  band No.  band energies     occupation
    302       2.1023      2.00000
    303       2.9156      2.00000
    304       4.6210      0.00000
    305       5.4384      0.00000
```

So r²SCAN+rVV10 has the valence top at (0.5, 0, 0) and the conduction bottom at Γ, and its gap is 4.3536 − 3.0647 = 1.289 eV. The least direct gap is 1.705 eV, at (-0.167, -0.167, 0.25).

A semilocal functional tends to make gaps too narrow, so the levels were calculated again in the hybrid HSE06. A gap needs fewer k-points than a spectrum does. It was run at 500 eV on a 2×2×1 mesh, with the band edges' own points added at no weight where the mesh lacks them. r²SCAN was run first with the same settings and no rVV10, to give the starting orbitals and a gap to compare with.

```
 k-point     2 :       0.5000    0.0000    0.0000
  band No.  band energies     occupation
    302       2.0867      2.00000
    303       3.0795      2.00000
    304       5.2120      0.00000
    305       5.3433      0.00000
 k-point     1 :       0.0000    0.0000    0.0000
  band No.  band energies     occupation
    302       2.1383      2.00000
    303       2.1463      2.00000
    304       4.4037      0.00000
    305       5.1854      0.00000
 k-point     3 :       0.0000    0.5000    0.0000
  band No.  band energies     occupation
    302       2.0264      2.00000
    303       3.0750      2.00000
    304       4.8881      0.00000
    305       5.1822      0.00000
```

Its gap is 4.4037 − 3.0795 = 1.324 eV, and its least direct gap among these few points 1.813 eV. The hybrid then took these settings and cycles.

```
ENCUT = 500
NBANDS = 320
GGA = PE
LHFCALC = True
HFSCREEN = 0.20787
PRECFOCK = Fast
```

```
       N       E                     dE             d eps       ncg     rms          rms(c)
DAV:   1    -0.255963879776E+03   -0.25596E+03   -0.49117E+00  4688   0.563E+01    0.942E+00
DAV:   2    -0.256152503831E+03   -0.18862E+00   -0.17940E+00  4384   0.596E+00    0.713E+00
DAV:   3    -0.256153823533E+03   -0.13197E-02   -0.11073E-01  4704   0.276E+00    0.534E+00
DAV:   4    -0.256150821720E+03    0.30018E-02   -0.17786E-02  3808   0.150E+00    0.386E+00
DAV:   5    -0.256149675812E+03    0.11459E-02   -0.28307E-03  1576   0.604E-01    0.280E+00
DAV:   6    -0.256149273508E+03    0.40230E-03   -0.20697E-03  1640   0.278E-01    0.218E+00
DAV:   7    -0.256149149744E+03    0.12376E-03   -0.13187E-03  1488   0.207E-01
   1 F= -.25614915E+03 E0= -.25614915E+03  d E =-.157041-100
```

These are its levels at every point that was run.

```
 k-point     1 :       0.0000    0.0000    0.0000
  band No.  band energies     occupation
    302       1.4494      2.00000
    303       1.5449      2.00000
    304       4.8249      0.00000
    305       5.5552      0.00000
 k-point     2 :       0.5000    0.0000    0.0000
  band No.  band energies     occupation
    302       1.3738      2.00000
    303       2.5730      2.00000
    304       5.6864      0.00000
    305       5.8336      0.00000
 k-point     3 :       0.0000    0.5000    0.0000
  band No.  band energies     occupation
    302       1.1841      2.00000
    303       2.5630      2.00000
    304       5.3578      0.00000
    305       5.6669      0.00000
 k-point     4 :       0.5000    0.5000    0.0000
  band No.  band energies     occupation
    302       1.5035      2.00000
    303       1.5578      2.00000
    304       5.4741      0.00000
    305       5.5420      0.00000
```

The valence top lies at (0.5, 0, 0) and the conduction bottom at Γ, so the gap is 4.8249 − 2.5730 = 2.252 eV. Among these points the least direct gap is 2.795 eV, at (0, 0.5, 0). At the same settings the hybrid thus changes the gap by +0.928 eV. Those settings, with no rVV10, a lower cutoff and fewer points, take the gap from r²SCAN+rVV10's 1.289 to 1.324 eV, which no error bar here covers. Against the gap of the spectrum's own bands, HSE06's lies 2.2519 − 1.2889 = 0.9630 eV higher. Moving all their empty levels up by that puts their least direct gap at 1.705 + 0.963 = 2.67 eV.

For an error bar both were run again on a 1×1×1 mesh. First r²SCAN, then HSE06:

```
 k-point     2 :       0.5000    0.0000    0.0000
  band No.  band energies     occupation
    302       2.0836      2.00000
    303       3.0810      0.00000
    304       5.2046      0.00000
    305       5.3359      0.00000
 k-point     1 :       0.0000    0.0000    0.0000
  band No.  band energies     occupation
    302       2.1372      2.00000
    303       2.1553      2.00000
    304       4.3936      0.00000
    305       5.1608      0.00000
```

```
 k-point     2 :       0.5000    0.0000    0.0000
  band No.  band energies     occupation
    302       1.4023      2.00000
    303       2.6424      0.00000
    304       5.6771      0.00000
    305       5.8252      0.00000
 k-point     1 :       0.0000    0.0000    0.0000
  band No.  band energies     occupation
    302       1.4339      2.00000
    303       1.5388      2.00000
    304       4.8363      0.00000
    305       5.5588      0.00000
```

Filled bands are counted from the number of electrons, so the lower half of each point's levels is filled. VASP prints other occupations for some, since it smears them, and points of no weight don't set its Fermi level.

Here the gaps are 4.3936 − 3.0810 = 1.313 eV and 4.8363 − 2.6424 = 2.194 eV, so the hybrid's change is +0.881 eV. HSE06's gaps on the two meshes differ by |2.2519 − 2.1939| = 0.0580 eV.

Heavy atoms' orbitals make up part of the band edges, so r²SCAN was also run with spinors and spin–orbit coupling, self-consistently on a 2×2×1 mesh with the band edges' own points added. Without the coupling it gave edges that are already printed above. These are the edges with it, where each level holds one electron.

```
 k-point     2 :       0.5000    0.0000    0.0000
  band No.  band energies     occupation
    603       2.2014      1.00000
    604       2.2014      1.00000
    605       3.1621      1.00000
    606       3.1621      1.00000
    607       5.2016      0.00000
    608       5.2016      0.00000
    609       5.3317      0.00000
    610       5.3317      0.00000
 k-point     1 :       0.0000    0.0000    0.0000
  band No.  band energies     occupation
    603       2.2159      1.00000
    604       2.2159      1.00000
    605       2.2899      1.00000
    606       2.2899      1.00000
    607       4.4048      0.00000
    608       4.4048      0.00000
    609       5.1466      0.00000
    610       5.1466      0.00000
```

The gap goes from 4.4037 − 3.0795 = 1.324 eV to 4.4048 − 3.1621 = 1.243 eV, a change of -0.082 eV. Added to HSE06's gap, that gives 2.17 eV. The spectrum below leaves the coupling out.

#### Which transitions are allowed

A transition's oscillator strength along an axis is f = ΔE |r|² / (ħ²/2m), with r the dipole between its two states, read from VASP's file WAVEDER. It is added up over degenerate levels, for one spin. ħ²/2m is 3.810 eV Å². Here and below, physical constants are CODATA's. V1 is the highest filled band and C1 the lowest empty one. Here a transition counts as allowed if f reaches 0.05 along some axis, as forbidden if it stays under 0.001, and as weak in between. These are the lowest at the points of the further run, among those from at most the 11 highest filled bands to at most the 7 lowest empty ones, with r²SCAN+rVV10's own energies.

At (-0.167, -0.167, 0.25):

| ΔE (eV) | From | To | r² along x, y, z (Å²) | f along x | f along y | f along z | Kind |
| --- | --- | --- | --- | --- | --- | --- | --- |
| 1.705 | V1 (Au d 80% and F p 14%) | C1 (Au d 29%, F p 22%, Zn s 13% and F s 11%) | 0.0001, 0.0008, 0.0001 | 0.0000 | 0.0004 | 0.0001 | forbidden |
| 2.519 | V2 (Ag d 64% and F p 25%) | C1 (Au d 29%, F p 22%, Zn s 13% and F s 11%) | 0.0001, 0.0077, 0.0008 | 0.0000 | 0.0051 | 0.0005 | weak |
| 2.523 | V1 (Au d 80% and F p 14%) | C2 (F p 28%, Ag s 23% and Tl p 14%) | 0.0002, 0.0010, 0.0000 | 0.0001 | 0.0006 | 0.0000 | forbidden |
| 2.642 | V3 (Ag d 73% and F p 22%) | C1 (Au d 29%, F p 22%, Zn s 13% and F s 11%) | 0.0075, 0.0036, 0.0007 | 0.0052 | 0.0025 | 0.0005 | weak |
| 2.714 | V4 (Ag d 79% and F p 18%) | C1 (Au d 29%, F p 22%, Zn s 13% and F s 11%) | 0.0003, 0.0037, 0.0122 | 0.0002 | 0.0027 | 0.0087 | weak |
| 2.717 | V1 (Au d 80% and F p 14%) | C3 (Au d 33%, F p 32% and Au s 18%) | 0.0000, 0.0001, 0.0000 | 0.0000 | 0.0000 | 0.0000 | forbidden |
| 2.912 | V5 (Ag d 87% and F p 12%) | C1 (Au d 29%, F p 22%, Zn s 13% and F s 11%) | 0.0003, 0.0010, 0.0029 | 0.0002 | 0.0008 | 0.0022 | weak |
| 2.967 | V6 (Au d 59%, F p 19% and Ag d 13%) | C1 (Au d 29%, F p 22%, Zn s 13% and F s 11%) | 0.0026, 0.0065, 0.0007 | 0.0021 | 0.0050 | 0.0006 | weak |
| 3.013 | V7 (Au d 53%, F p 19% and Ag d 17%) | C1 (Au d 29%, F p 22%, Zn s 13% and F s 11%) | 0.0159, 0.0195, 0.0069 | 0.0126 | 0.0154 | 0.0055 | weak |
| 3.032 | V8 (Au d 46%, Ag d 32% and F p 19%) | C1 (Au d 29%, F p 22%, Zn s 13% and F s 11%) | 0.0083, 0.0003, 0.0000 | 0.0066 | 0.0002 | 0.0000 | weak |
| 3.078 | V9 (Ag d 72% and F p 19%) | C1 (Au d 29%, F p 22%, Zn s 13% and F s 11%) | 0.0017, 0.0005, 0.0004 | 0.0014 | 0.0004 | 0.0003 | weak |
| 3.093 | V10 (Au d 51%, Ag d 26% and F p 19%) | C1 (Au d 29%, F p 22%, Zn s 13% and F s 11%) | 0.0002, 0.0001, 0.0019 | 0.0001 | 0.0001 | 0.0015 | weak |

At (0.5, 0, 0):

| ΔE (eV) | From | To | r² along x, y, z (Å²) | f along x | f along y | f along z | Kind |
| --- | --- | --- | --- | --- | --- | --- | --- |
| 2.100 | V1 (Au d 81% and F p 15%) | C1 (F p 29%, Au d 25% and Ag s 11%) | 0.0001, 0.0000, 0.0000 | 0.0000 | 0.0000 | 0.0000 | forbidden |
| 2.233 | V1 (Au d 81% and F p 15%) | C2 (Au d 29%, F p 28% and Au s 13%) | 0.0002, 0.0001, 0.0000 | 0.0001 | 0.0000 | 0.0000 | forbidden |
| 2.691 | V1 (Au d 81% and F p 15%) | C3 (F p 32%, Ag s 19% and Au d 14%) | 0.0001, 0.0000, 0.0000 | 0.0000 | 0.0000 | 0.0000 | forbidden |
| 3.044 | V1 (Au d 81% and F p 15%) | C4 (F p 35% and Ag s 25%) | 0.0000, 0.0000, 0.0000 | 0.0000 | 0.0000 | 0.0000 | forbidden |
| 3.088 | V2 (Ag d 68% and F p 24%) | C1 (F p 29%, Au d 25% and Ag s 11%) | 0.0151, 0.0000, 0.0053 | 0.0122 | 0.0000 | 0.0043 | weak |
| 3.127 | V3 (Ag d 65% and F p 24%) | C1 (F p 29%, Au d 25% and Ag s 11%) | 0.0044, 0.0000, 0.0014 | 0.0036 | 0.0000 | 0.0012 | weak |
| 3.172 | V4 (Ag d 74% and F p 22%) | C1 (F p 29%, Au d 25% and Ag s 11%) | 0.0176, 0.0002, 0.0047 | 0.0147 | 0.0002 | 0.0039 | weak |
| 3.221 | V2 (Ag d 68% and F p 24%) | C2 (Au d 29%, F p 28% and Au s 13%) | 0.0008, 0.0002, 0.0002 | 0.0007 | 0.0002 | 0.0002 | forbidden |
| 3.259 | V3 (Ag d 65% and F p 24%) | C2 (Au d 29%, F p 28% and Au s 13%) | 0.0157, 0.0003, 0.0029 | 0.0135 | 0.0003 | 0.0024 | weak |
| 3.279 | V1 (Au d 81% and F p 15%) | C5 (Tl p 28%, F p 27% and Ag s 18%) | 0.0000, 0.0004, 0.0005 | 0.0000 | 0.0003 | 0.0004 | forbidden |
| 3.304 | V4 (Ag d 74% and F p 22%) | C2 (Au d 29%, F p 28% and Au s 13%) | 0.0291, 0.0006, 0.0046 | 0.0253 | 0.0005 | 0.0040 | weak |
| 3.310 | V1 (Au d 81% and F p 15%) | C6 (Tl p 37%, F p 25% and Ag s 10%) | 0.0001, 0.0000, 0.0006 | 0.0001 | 0.0000 | 0.0005 | forbidden |

At Γ:

| ΔE (eV) | From | To | r² along x, y, z (Å²) | f along x | f along y | f along z | Kind |
| --- | --- | --- | --- | --- | --- | --- | --- |
| 2.223 | V1 (Ag d 52%, F p 25% and Au d 12%) | C1 (Au d 27%, F p 18%, Zn s 16%, F s 13% and Ag s 11%) | 0.0001, 0.0663, 0.0003 | 0.0000 | 0.0387 | 0.0001 | weak |
| 2.231 | V2 (Au d 54%, F p 18% and Ag d 16%) | C1 (Au d 27%, F p 18%, Zn s 16%, F s 13% and Ag s 11%) | 0.0004, 0.0031, 0.0000 | 0.0002 | 0.0018 | 0.0000 | weak |
| 2.319 | V3 (Au d 67%, F p 16% and Au s 10%) | C1 (Au d 27%, F p 18%, Zn s 16%, F s 13% and Ag s 11%) | 0.0000, 0.0007, 0.0000 | 0.0000 | 0.0004 | 0.0000 | forbidden |
| 2.385 | V4 (Ag d 78% and F p 19%) | C1 (Au d 27%, F p 18%, Zn s 16%, F s 13% and Ag s 11%) | 0.0001, 0.0011, 0.0000 | 0.0000 | 0.0007 | 0.0000 | forbidden |
| 2.476 | V5 (Ag d 75% and F p 21%) | C1 (Au d 27%, F p 18%, Zn s 16%, F s 13% and Ag s 11%) | 0.0001, 0.0001, 0.0000 | 0.0000 | 0.0000 | 0.0000 | forbidden |
| 2.701 | V6 (Au d 48%, Ag d 31% and F p 19%) | C1 (Au d 27%, F p 18%, Zn s 16%, F s 13% and Ag s 11%) | 0.0001, 0.0010, 0.0000 | 0.0000 | 0.0007 | 0.0000 | forbidden |
| 2.735 | V7 (Ag d 77% and F p 16%) | C1 (Au d 27%, F p 18%, Zn s 16%, F s 13% and Ag s 11%) | 0.0020, 0.0022, 0.0009 | 0.0014 | 0.0016 | 0.0007 | weak |
| 2.778 | V8 (Au d 41%, Ag d 34% and F p 18%) | C1 (Au d 27%, F p 18%, Zn s 16%, F s 13% and Ag s 11%) | 0.0001, 0.0000, 0.0004 | 0.0001 | 0.0000 | 0.0003 | forbidden |
| 2.818 | V9 (Ag d 58%, F p 19% and Au d 18%) | C1 (Au d 27%, F p 18%, Zn s 16%, F s 13% and Ag s 11%) | 0.0022, 0.0013, 0.0001 | 0.0016 | 0.0009 | 0.0001 | weak |
| 2.832 | V10 (Ag d 44%, Au d 31% and F p 20%) | C1 (Au d 27%, F p 18%, Zn s 16%, F s 13% and Ag s 11%) | 0.0003, 0.0006, 0.0009 | 0.0002 | 0.0004 | 0.0007 | forbidden |
| 2.901 | V11 (Ag d 45%, F p 24% and Au d 23%) | C1 (Au d 27%, F p 18%, Zn s 16%, F s 13% and Ag s 11%) | 0.0000, 0.0005, 0.0001 | 0.0000 | 0.0004 | 0.0001 | forbidden |
| 3.006 | V1 (Ag d 52%, F p 25% and Au d 12%) | C2 (F p 33%, Ag s 22% and Tl p 16%) | 0.0012, 0.1704, 0.0004 | 0.0010 | 0.1345 | 0.0003 | allowed |

The lowest transition, at (-0.167, -0.167, 0.25), goes from Au d 80% and F p 14% to Au d 29%, F p 22%, Zn s 13% and F s 11%. It is forbidden. The lowest allowed one at the points listed lies 1.301 eV higher, at Γ.

#### The spectrum

These are rows of VASP's imaginary part, every 0.1 eV and then every 0.5, on the 3×3×2 mesh, from just under the gap, before any shift.

```
  frequency dependent IMAGINARY DIELECTRIC FUNCTION (independent particle, no local field effects) density-density
     E(ev)      X         Y         Z
    1.500000    0.000002    0.000018    0.000002
    1.600000    0.000052    0.000458    0.000048
    1.700000    0.000185    0.001609    0.000156
    1.800000    0.000110    0.000949    0.000117
    1.900000    0.000114    0.001028    0.000265
    2.000000    0.000107    0.000980    0.000239
    2.100000    0.000055    0.000679    0.000049
    2.200000    0.000484    0.006539    0.000195
    2.300000    0.003853    0.048360    0.001324
    2.400000    0.010284    0.073329    0.003193
    2.500000    0.020938    0.041193    0.006422
    2.600000    0.030764    0.027176    0.014388
    2.700000    0.018298    0.029072    0.023002
    2.800000    0.032576    0.155186    0.023589
    2.900000    0.137009    0.323613    0.060575
    3.000000    0.266205    0.329825    0.083307
    3.100000    0.412866    0.377439    0.118624
    3.200000    0.424252    0.490353    0.138443
    3.300000    0.364786    0.605099    0.155493
    3.400000    0.395719    0.656301    0.191587
    3.500000    0.405986    0.838706    0.214504
    3.600000    0.562154    1.324447    0.309163
    3.700000    1.170546    2.822916    0.461427
    3.800000    1.658004    5.360432    0.502292
    3.900000    2.239507    8.932199    0.454381
    4.000000    2.219749    8.337444    0.381012
    4.100000    1.508575    3.292794    0.317655
    4.200000    1.185475    1.209439    0.319507
    4.300000    0.976630    1.260198    0.398532
    4.400000    0.874159    1.784112    0.474877
    4.500000    1.004969    1.672936    0.607809
    4.600000    1.162847    1.482892    0.651460
    4.700000    1.037938    1.289551    0.615447
    4.800000    0.762467    1.149805    0.557271
    4.900000    0.983125    1.426770    0.663577
    5.000000    1.273453    1.380344    0.874716
    5.100000    1.493471    1.435945    0.973330
    5.200000    1.456394    1.507064    1.013050
    5.300000    1.498681    1.580680    1.260530
    5.400000    1.376960    1.294985    1.482802
    5.500000    1.294146    1.258935    1.562300
    5.600000    1.442525    1.625250    1.695210
    5.700000    1.389081    2.289829    1.975275
    5.800000    1.275448    2.314358    2.075300
    5.900000    1.533141    2.325069    1.998876
    6.000000    2.025669    2.157607    1.982225
    6.100000    1.870448    1.625247    1.982379
    6.200000    1.678643    1.390048    2.259472
    6.300000    1.748397    1.537372    2.068905
    6.400000    1.786393    1.588270    2.000217
    6.500000    1.771580    1.365279    1.833475
    6.600000    1.792366    1.432195    1.696474
    6.700000    1.864177    1.526682    1.813378
    6.800000    1.834975    1.323985    1.845170
    6.900000    1.767131    1.255951    1.957084
    7.000000    1.796736    1.349113    1.920143
    7.100000    1.804643    1.360430    1.860116
    7.200000    1.815561    1.386033    1.817006
    7.300000    1.878065    1.562400    1.734774
    7.400000    1.957148    1.639699    1.650677
    7.500000    2.097269    1.644243    1.638318
    7.600000    2.087847    1.561799    1.644635
    7.700000    2.060437    1.571760    1.721068
    7.800000    2.097082    1.515029    1.819264
    7.900000    2.292450    1.542600    1.928942
    8.000000    2.294227    1.669586    1.839502
    8.100000    2.246443    1.836229    1.945553
    8.200000    2.331274    1.866672    1.994478
    8.300000    2.292213    1.768261    1.926998
    8.400000    2.230446    1.772031    1.869443
    8.500000    2.143985    1.882667    1.915488
    8.600000    2.038009    1.726570    1.877163
    8.700000    2.180279    1.635822    1.884913
    8.800000    2.181345    1.686160    1.938848
    8.900000    2.231805    1.656264    1.939621
    9.000000    2.222538    1.633205    1.945379
    9.100000    2.069710    1.692672    1.970237
    9.200000    2.053246    1.903458    1.905865
    9.300000    2.024666    1.840344    1.788689
    9.400000    1.826722    1.835441    1.643455
    9.500000    1.727085    1.863908    1.608227
    9.600000    1.755992    1.847689    1.717925
    9.700000    1.841356    1.898875    1.802752
    9.800000    1.853868    1.782894    1.878519
    9.900000    1.774024    1.770282    1.932932
   10.000000    1.791582    1.857844    1.990637
   10.100000    1.761056    1.802145    1.950740
   10.200000    1.711557    1.719761    2.099624
   10.300000    1.823778    1.818976    2.224563
   10.400000    1.753265    1.859608    2.045638
   10.500000    1.714035    1.756192    1.957709
   10.600000    1.737199    1.800711    2.028198
   10.700000    1.758900    1.876689    1.975059
   10.800000    1.709143    1.833816    1.809000
   10.900000    1.669065    1.806454    1.750391
   11.000000    1.568218    1.798489    1.725561
   11.100000    1.481652    1.720828    1.730305
   11.200000    1.546024    1.825411    1.798422
   11.300000    1.473342    1.840199    1.801002
   11.400000    1.409418    1.683465    1.684652
   11.500000    1.459540    1.649937    1.622782
   11.600000    1.488723    1.636940    1.625058
   11.700000    1.557266    1.635952    1.704379
   12.000000    1.355164    1.665573    1.528125
   12.500000    1.473506    1.700700    1.759753
   13.000000    1.584949    1.614177    1.723581
   13.500000    1.459640    1.470143    1.504552
   14.000000    1.631344    1.577487    1.352651
   14.500000    1.541580    1.548605    1.431245
   15.000000    1.517749    1.575449    1.422311
   15.500000    1.497599    1.461151    1.492841
   16.000000    1.446700    1.558118    1.461563
   16.500000    1.542461    1.591596    1.410626
   17.000000    1.497134    1.425660    1.404724
   17.500000    1.459324    1.300880    1.232053
   18.000000    1.377232    1.328367    1.443015
   18.500000    1.347856    1.293483    1.255509
   19.000000    1.276676    1.423517    1.530415
   19.500000    1.188180    1.205221    1.388477
   20.000000    1.201071    1.276530    1.286759
   20.500000    1.140282    1.128571    1.236849
   21.000000    1.063780    1.121384    1.210392
   21.500000    1.083662    0.994237    1.227595
   22.000000    1.102135    0.997437    1.153847
   22.500000    1.122964    1.027376    1.071445
   23.000000    1.072385    1.056599    1.065836
   23.500000    1.078080    1.245390    1.168563
   24.000000    1.009171    0.935853    0.975823
```

Every transition under 30 eV was moved up by the 0.963 eV that brings the gap to HSE06's, with its dipole kept, and ε₁ was found again. That takes the mean static permittivity from 3.08 to 2.86, with principal values from 2.66 to 3.17.

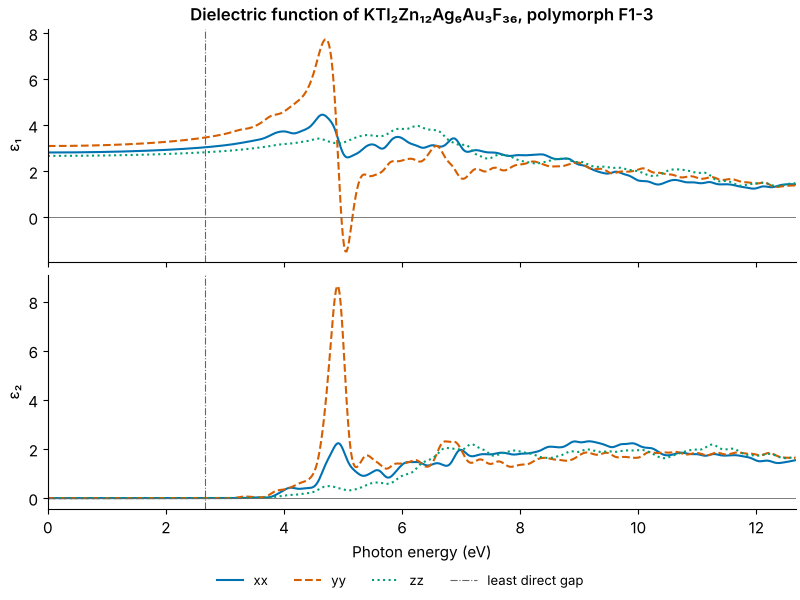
The real (top) and imaginary (bottom) diagonal parts of the dielectric tensor from independent transitions in r²SCAN+rVV10, moved up by 0.96 eV to HSE06's gap, smoothed by 0.05 eV.

The table gives the tensor that results, in the axes above, each value as a mean over 0.02 eV. The complex index is n + ik = √ε, the absorption coefficient is α = 4πk/λ, and the reflectance face on is |(√ε − 1)/(√ε + 1)|². In the table n, k and α are those of the mean of the tensor's diagonal, and R is the mean over its three principal polarisations.

| Energy (eV) | ε₁ xx | ε₁ yy | ε₁ zz | ε₁ xy | ε₁ xz | ε₁ yz | ε₂ xx | ε₂ yy | ε₂ zz | ε₂ xy | ε₂ xz | ε₂ yz | n | k | α (1/µm) | R (%) |
| --- | --- | --- | --- | --- | --- | --- | --- | --- | --- | --- | --- | --- | --- | --- | --- | --- |
| 0.0 | 2.82 | 3.10 | 2.67 | 0.16 | -0.02 | 0.01 | 0.00 | 0.00 | 0.00 | 0.00 | 0.00 | 0.00 | 1.691 | 0.000 | 0.00 | 6.6 |
| 0.5 | 2.82 | 3.11 | 2.67 | 0.16 | -0.02 | 0.01 | 0.00 | 0.00 | 0.00 | 0.00 | 0.00 | 0.00 | 1.693 | 0.000 | 0.00 | 6.6 |
| 1.0 | 2.84 | 3.14 | 2.69 | 0.17 | -0.02 | 0.01 | 0.00 | 0.00 | 0.00 | 0.00 | 0.00 | 0.00 | 1.700 | 0.000 | 0.00 | 6.7 |
| 1.5 | 2.88 | 3.19 | 2.71 | 0.18 | -0.02 | 0.01 | 0.00 | 0.00 | 0.00 | 0.00 | 0.00 | 0.00 | 1.711 | 0.000 | 0.00 | 6.9 |
| 1.7 | 2.90 | 3.22 | 2.73 | 0.19 | -0.02 | 0.01 | 0.00 | 0.00 | 0.00 | 0.00 | 0.00 | 0.00 | 1.717 | 0.000 | 0.00 | 6.9 |
| 1.8 | 2.91 | 3.24 | 2.73 | 0.19 | -0.02 | 0.01 | 0.00 | 0.00 | 0.00 | 0.00 | 0.00 | 0.00 | 1.720 | 0.000 | 0.00 | 7.0 |
| 1.9 | 2.92 | 3.26 | 2.74 | 0.19 | -0.02 | 0.01 | 0.00 | 0.00 | 0.00 | 0.00 | 0.00 | 0.00 | 1.724 | 0.000 | 0.00 | 7.0 |
| 2.0 | 2.93 | 3.28 | 2.75 | 0.20 | -0.02 | 0.01 | 0.00 | 0.00 | 0.00 | 0.00 | 0.00 | 0.00 | 1.728 | 0.000 | 0.00 | 7.1 |
| 2.1 | 2.94 | 3.30 | 2.76 | 0.20 | -0.02 | 0.01 | 0.00 | 0.00 | 0.00 | 0.00 | 0.00 | 0.00 | 1.732 | 0.000 | 0.00 | 7.2 |
| 2.2 | 2.96 | 3.32 | 2.77 | 0.21 | -0.02 | 0.01 | 0.00 | 0.00 | 0.00 | 0.00 | 0.00 | 0.00 | 1.737 | 0.000 | 0.00 | 7.2 |
| 2.3 | 2.97 | 3.35 | 2.78 | 0.21 | -0.02 | 0.01 | 0.00 | 0.00 | 0.00 | 0.00 | 0.00 | 0.00 | 1.742 | 0.000 | 0.00 | 7.3 |
| 2.4 | 2.99 | 3.38 | 2.79 | 0.22 | -0.02 | 0.01 | 0.00 | 0.00 | 0.00 | 0.00 | 0.00 | 0.00 | 1.747 | 0.000 | 0.00 | 7.4 |
| 2.5 | 3.01 | 3.41 | 2.80 | 0.23 | -0.02 | 0.01 | 0.00 | 0.00 | 0.00 | 0.00 | 0.00 | 0.00 | 1.753 | 0.000 | 0.00 | 7.5 |
| 2.6 | 3.03 | 3.44 | 2.82 | 0.24 | -0.02 | 0.01 | 0.00 | 0.00 | 0.00 | 0.00 | 0.00 | 0.00 | 1.759 | 0.000 | 0.00 | 7.6 |
| 2.7 | 3.05 | 3.48 | 2.83 | 0.24 | -0.02 | 0.01 | 0.00 | 0.00 | 0.00 | 0.00 | 0.00 | 0.00 | 1.766 | 0.000 | 0.00 | 7.6 |
| 2.8 | 3.07 | 3.52 | 2.85 | 0.25 | -0.01 | 0.01 | 0.00 | 0.00 | 0.00 | 0.00 | 0.00 | 0.00 | 1.774 | 0.000 | 0.00 | 7.8 |
| 2.9 | 3.10 | 3.57 | 2.86 | 0.27 | -0.01 | 0.01 | 0.00 | 0.00 | 0.00 | 0.00 | 0.00 | 0.00 | 1.782 | 0.000 | 0.00 | 7.9 |
| 3.0 | 3.13 | 3.62 | 2.88 | 0.28 | -0.01 | 0.01 | 0.00 | 0.00 | 0.00 | 0.00 | 0.00 | 0.00 | 1.792 | 0.000 | 0.00 | 8.0 |
| 3.1 | 3.16 | 3.69 | 2.90 | 0.30 | -0.01 | 0.01 | 0.00 | 0.00 | 0.00 | 0.00 | 0.00 | 0.00 | 1.802 | 0.000 | 0.00 | 8.2 |
| 3.2 | 3.20 | 3.77 | 2.92 | 0.32 | -0.01 | 0.01 | 0.00 | 0.02 | 0.00 | 0.00 | 0.00 | 0.00 | 1.816 | 0.002 | 0.05 | 8.4 |
| 3.3 | 3.24 | 3.83 | 2.95 | 0.33 | -0.01 | 0.00 | 0.01 | 0.07 | 0.00 | 0.02 | 0.00 | 0.00 | 1.827 | 0.007 | 0.23 | 8.5 |
| 3.4 | 3.29 | 3.86 | 2.97 | 0.34 | -0.01 | 0.01 | 0.01 | 0.06 | 0.00 | 0.02 | 0.00 | 0.00 | 1.837 | 0.007 | 0.25 | 8.7 |
| 3.5 | 3.34 | 3.95 | 3.00 | 0.37 | -0.01 | 0.01 | 0.03 | 0.04 | 0.01 | 0.01 | 0.00 | 0.00 | 1.852 | 0.006 | 0.22 | 8.9 |
| 3.6 | 3.38 | 4.08 | 3.04 | 0.40 | 0.00 | 0.00 | 0.03 | 0.02 | 0.02 | 0.01 | 0.00 | 0.00 | 1.871 | 0.006 | 0.23 | 9.1 |
| 3.7 | 3.47 | 4.28 | 3.06 | 0.44 | 0.01 | 0.00 | 0.02 | 0.05 | 0.02 | 0.02 | 0.00 | 0.00 | 1.898 | 0.008 | 0.30 | 9.5 |
| 3.8 | 3.61 | 4.44 | 3.12 | 0.48 | 0.03 | 0.00 | 0.06 | 0.22 | 0.03 | 0.04 | 0.02 | -0.01 | 1.930 | 0.027 | 1.02 | 10.0 |
| 3.9 | 3.71 | 4.47 | 3.16 | 0.53 | 0.01 | 0.01 | 0.18 | 0.34 | 0.07 | 0.04 | 0.05 | -0.02 | 1.945 | 0.051 | 2.00 | 10.2 |
| 4.0 | 3.75 | 4.58 | 3.18 | 0.61 | -0.02 | 0.03 | 0.32 | 0.34 | 0.10 | 0.09 | 0.04 | 0.00 | 1.960 | 0.064 | 2.61 | 10.4 |
| 4.1 | 3.67 | 4.78 | 3.20 | 0.61 | 0.00 | 0.00 | 0.45 | 0.42 | 0.14 | 0.16 | 0.01 | 0.02 | 1.973 | 0.085 | 3.53 | 10.6 |
| 4.2 | 3.64 | 4.98 | 3.23 | 0.64 | 0.03 | -0.03 | 0.38 | 0.53 | 0.13 | 0.14 | 0.03 | -0.01 | 1.989 | 0.087 | 3.71 | 10.8 |
| 4.3 | 3.75 | 5.18 | 3.28 | 0.76 | 0.01 | -0.01 | 0.38 | 0.65 | 0.17 | 0.12 | 0.07 | -0.05 | 2.020 | 0.099 | 4.32 | 11.3 |
| 4.4 | 3.85 | 5.56 | 3.31 | 0.93 | -0.01 | 0.04 | 0.41 | 0.72 | 0.20 | 0.18 | 0.06 | -0.04 | 2.062 | 0.107 | 4.78 | 11.8 |
| 4.5 | 4.07 | 6.19 | 3.38 | 1.16 | 0.00 | 0.02 | 0.42 | 0.94 | 0.24 | 0.23 | 0.06 | -0.01 | 2.136 | 0.125 | 5.69 | 12.8 |
| 4.6 | 4.46 | 7.21 | 3.44 | 1.68 | -0.02 | 0.03 | 0.74 | 1.73 | 0.38 | 0.54 | 0.10 | 0.00 | 2.254 | 0.211 | 9.82 | 14.3 |
| 4.7 | 4.44 | 7.88 | 3.34 | 1.97 | -0.06 | -0.02 | 1.39 | 3.62 | 0.49 | 1.47 | 0.07 | 0.01 | 2.319 | 0.395 | 18.84 | 15.5 |
| 4.8 | 4.18 | 7.35 | 3.25 | 1.61 | -0.07 | -0.04 | 1.82 | 6.55 | 0.49 | 2.76 | 0.04 | -0.04 | 2.310 | 0.639 | 31.09 | 16.9 |
| 4.9 | 3.59 | 3.59 | 3.21 | -0.19 | -0.02 | 0.01 | 2.33 | 9.34 | 0.42 | 3.88 | 0.02 | -0.08 | 2.095 | 0.962 | 47.76 | 19.3 |
| 5.0 | 2.67 | -1.67 | 3.24 | -2.45 | -0.01 | 0.05 | 2.02 | 6.76 | 0.35 | 2.47 | 0.07 | -0.06 | 1.544 | 0.986 | 49.97 | 22.3 |
| 5.1 | 2.59 | -1.25 | 3.34 | -1.99 | -0.06 | 0.06 | 1.35 | 2.16 | 0.31 | 0.51 | 0.09 | -0.03 | 1.336 | 0.477 | 24.64 | 22.2 |
| 5.2 | 2.73 | 0.84 | 3.46 | -1.25 | -0.06 | 0.03 | 1.11 | 1.13 | 0.35 | 0.25 | 0.04 | 0.01 | 1.555 | 0.277 | 14.60 | 10.9 |
| 5.3 | 2.87 | 1.86 | 3.53 | -0.96 | -0.01 | -0.01 | 0.90 | 1.46 | 0.42 | 0.06 | 0.07 | -0.02 | 1.683 | 0.276 | 14.83 | 8.7 |
| 5.4 | 3.12 | 1.83 | 3.59 | -0.58 | -0.06 | 0.03 | 0.92 | 1.83 | 0.54 | 0.06 | 0.13 | -0.07 | 1.717 | 0.319 | 17.43 | 9.5 |
| 5.5 | 3.19 | 1.78 | 3.55 | -0.50 | -0.12 | 0.06 | 1.06 | 1.57 | 0.62 | 0.24 | 0.07 | -0.04 | 1.715 | 0.317 | 17.66 | 9.3 |
| 5.6 | 3.04 | 1.89 | 3.52 | -0.54 | -0.06 | 0.07 | 1.19 | 1.44 | 0.64 | 0.23 | 0.08 | -0.01 | 1.709 | 0.320 | 18.16 | 9.0 |
| 5.7 | 2.95 | 2.05 | 3.54 | -0.51 | -0.15 | 0.03 | 0.89 | 1.18 | 0.59 | 0.18 | 0.13 | 0.00 | 1.707 | 0.259 | 14.95 | 8.2 |
| 5.8 | 3.34 | 2.46 | 3.70 | -0.45 | -0.18 | 0.02 | 0.81 | 1.26 | 0.58 | 0.16 | -0.02 | -0.02 | 1.796 | 0.246 | 14.45 | 9.2 |
| 5.9 | 3.51 | 2.41 | 3.85 | -0.46 | -0.02 | 0.03 | 1.10 | 1.44 | 0.75 | 0.15 | -0.02 | -0.03 | 1.830 | 0.299 | 17.87 | 10.0 |
| 6.0 | 3.46 | 2.47 | 3.84 | -0.42 | -0.05 | 0.04 | 1.38 | 1.39 | 0.92 | 0.07 | 0.15 | -0.04 | 1.835 | 0.335 | 20.36 | 10.2 |
| 6.1 | 3.24 | 2.54 | 3.83 | -0.30 | -0.20 | 0.04 | 1.49 | 1.45 | 0.98 | 0.05 | 0.10 | -0.02 | 1.825 | 0.357 | 22.09 | 10.2 |
| 6.2 | 3.16 | 2.55 | 3.96 | -0.23 | -0.14 | 0.01 | 1.46 | 1.56 | 1.08 | 0.22 | 0.02 | -0.07 | 1.834 | 0.372 | 23.40 | 10.5 |
| 6.3 | 3.04 | 2.37 | 3.97 | -0.40 | -0.17 | 0.09 | 1.48 | 1.49 | 1.38 | 0.22 | 0.08 | -0.10 | 1.812 | 0.400 | 25.55 | 10.5 |
| 6.4 | 3.02 | 2.57 | 3.82 | -0.39 | -0.18 | 0.12 | 1.31 | 1.24 | 1.50 | 0.10 | -0.02 | -0.06 | 1.810 | 0.373 | 24.20 | 9.9 |
| 6.5 | 3.15 | 2.96 | 3.80 | -0.30 | -0.12 | 0.14 | 1.35 | 1.34 | 1.60 | 0.06 | 0.04 | -0.03 | 1.858 | 0.385 | 25.38 | 10.6 |
| 6.6 | 3.09 | 3.19 | 3.80 | -0.17 | -0.23 | 0.13 | 1.45 | 1.88 | 1.78 | 0.16 | 0.09 | -0.01 | 1.887 | 0.451 | 30.19 | 11.6 |
| 6.7 | 3.06 | 2.71 | 3.58 | -0.26 | -0.28 | 0.17 | 1.34 | 2.37 | 2.06 | 0.34 | -0.07 | -0.01 | 1.841 | 0.522 | 35.46 | 12.0 |
| 6.8 | 3.32 | 2.36 | 3.31 | -0.39 | -0.19 | 0.21 | 1.29 | 2.25 | 2.02 | 0.38 | -0.10 | 0.08 | 1.806 | 0.514 | 35.40 | 11.8 |
| 6.9 | 3.50 | 2.07 | 3.22 | -0.65 | -0.17 | 0.14 | 1.76 | 2.35 | 2.02 | 0.36 | -0.11 | 0.18 | 1.803 | 0.567 | 39.62 | 12.6 |
| 7.0 | 3.02 | 1.62 | 3.11 | -0.72 | -0.12 | -0.03 | 2.04 | 1.98 | 1.94 | 0.07 | -0.09 | 0.18 | 1.709 | 0.581 | 41.22 | 11.8 |
| 7.1 | 2.81 | 1.75 | 3.19 | -0.62 | -0.14 | -0.06 | 1.76 | 1.48 | 2.11 | -0.07 | -0.06 | -0.01 | 1.691 | 0.527 | 37.95 | 10.3 |
| 7.2 | 2.91 | 2.07 | 2.81 | -0.55 | -0.15 | 0.10 | 1.68 | 1.41 | 2.22 | -0.12 | -0.11 | -0.03 | 1.695 | 0.523 | 38.15 | 10.1 |
| 7.3 | 2.91 | 2.12 | 2.68 | -0.50 | -0.05 | 0.08 | 1.78 | 1.61 | 2.03 | -0.15 | -0.13 | 0.07 | 1.690 | 0.534 | 39.49 | 10.2 |
| 7.4 | 2.83 | 1.94 | 2.57 | -0.46 | -0.05 | 0.05 | 1.80 | 1.51 | 1.97 | -0.22 | 0.02 | 0.02 | 1.653 | 0.532 | 39.90 | 9.7 |
| 7.5 | 2.81 | 2.10 | 2.54 | -0.35 | -0.19 | 0.11 | 1.77 | 1.35 | 1.73 | -0.21 | 0.03 | 0.03 | 1.651 | 0.490 | 37.21 | 9.1 |
| 7.6 | 2.81 | 2.18 | 2.73 | -0.38 | -0.24 | 0.11 | 1.82 | 1.51 | 1.73 | -0.18 | -0.06 | 0.10 | 1.681 | 0.502 | 38.67 | 9.6 |
| 7.7 | 2.72 | 2.01 | 2.70 | -0.34 | -0.18 | 0.04 | 1.86 | 1.46 | 1.83 | -0.26 | -0.15 | 0.11 | 1.657 | 0.518 | 40.41 | 9.5 |
| 7.8 | 2.65 | 2.09 | 2.69 | -0.25 | -0.13 | 0.01 | 1.81 | 1.27 | 1.89 | -0.24 | -0.10 | 0.07 | 1.652 | 0.501 | 39.63 | 9.2 |
| 7.9 | 2.69 | 2.26 | 2.56 | -0.24 | -0.17 | 0.05 | 1.76 | 1.29 | 1.95 | -0.17 | -0.11 | 0.03 | 1.660 | 0.502 | 40.17 | 9.3 |
| 8.0 | 2.71 | 2.29 | 2.46 | -0.28 | -0.13 | 0.06 | 1.81 | 1.37 | 1.90 | -0.18 | -0.12 | 0.05 | 1.657 | 0.511 | 41.42 | 9.4 |
| 8.1 | 2.69 | 2.33 | 2.41 | -0.28 | -0.16 | 0.07 | 1.81 | 1.36 | 1.84 | -0.21 | -0.08 | 0.05 | 1.652 | 0.505 | 41.43 | 9.3 |
| 8.2 | 2.72 | 2.45 | 2.36 | -0.27 | -0.23 | 0.09 | 1.85 | 1.45 | 1.81 | -0.26 | -0.10 | 0.07 | 1.665 | 0.511 | 42.51 | 9.5 |
| 8.3 | 2.72 | 2.39 | 2.33 | -0.22 | -0.26 | 0.09 | 1.89 | 1.61 | 1.69 | -0.27 | -0.19 | 0.09 | 1.658 | 0.522 | 43.87 | 9.6 |
| 8.4 | 2.74 | 2.29 | 2.40 | -0.21 | -0.21 | 0.08 | 2.01 | 1.65 | 1.65 | -0.29 | -0.26 | 0.12 | 1.662 | 0.532 | 45.33 | 9.7 |
| 8.5 | 2.60 | 2.20 | 2.45 | -0.14 | -0.13 | 0.05 | 2.11 | 1.61 | 1.62 | -0.31 | -0.30 | 0.13 | 1.646 | 0.540 | 46.56 | 9.7 |
| 8.6 | 2.52 | 2.22 | 2.53 | -0.08 | -0.08 | 0.05 | 2.07 | 1.56 | 1.68 | -0.28 | -0.21 | 0.11 | 1.648 | 0.538 | 46.89 | 9.7 |
| 8.7 | 2.53 | 2.20 | 2.55 | -0.09 | -0.21 | 0.05 | 2.06 | 1.54 | 1.73 | -0.18 | -0.21 | 0.13 | 1.649 | 0.539 | 47.55 | 9.7 |
| 8.8 | 2.58 | 2.28 | 2.56 | -0.21 | -0.24 | 0.05 | 2.15 | 1.51 | 1.88 | -0.21 | -0.43 | 0.16 | 1.667 | 0.555 | 49.47 | 10.1 |
| 8.9 | 2.43 | 2.37 | 2.39 | -0.17 | 0.04 | -0.02 | 2.34 | 1.58 | 1.91 | -0.37 | -0.56 | 0.20 | 1.656 | 0.587 | 52.91 | 10.5 |
| 9.0 | 2.26 | 2.39 | 2.42 | -0.03 | 0.20 | -0.06 | 2.26 | 1.74 | 1.86 | -0.37 | -0.35 | 0.14 | 1.646 | 0.593 | 54.12 | 10.6 |
| 9.1 | 2.25 | 2.25 | 2.37 | 0.04 | 0.13 | -0.05 | 2.30 | 1.87 | 1.99 | -0.28 | -0.25 | 0.12 | 1.638 | 0.627 | 57.85 | 11.0 |
| 9.2 | 2.10 | 2.09 | 2.22 | -0.02 | 0.14 | -0.05 | 2.31 | 1.83 | 1.96 | -0.23 | -0.25 | 0.11 | 1.595 | 0.638 | 59.47 | 10.7 |
| 9.3 | 2.00 | 2.09 | 2.18 | -0.01 | 0.15 | -0.04 | 2.26 | 1.74 | 1.90 | -0.33 | -0.23 | 0.12 | 1.575 | 0.625 | 58.89 | 10.4 |
| 9.4 | 1.93 | 2.12 | 2.21 | 0.13 | 0.20 | -0.08 | 2.20 | 1.82 | 1.87 | -0.30 | -0.22 | 0.13 | 1.574 | 0.624 | 59.45 | 10.5 |
| 9.5 | 1.88 | 1.94 | 2.16 | 0.13 | 0.22 | -0.10 | 2.09 | 1.86 | 1.92 | -0.15 | -0.11 | 0.09 | 1.547 | 0.633 | 60.94 | 10.3 |
| 9.6 | 2.00 | 1.90 | 2.15 | 0.01 | 0.15 | -0.09 | 2.07 | 1.66 | 1.86 | -0.15 | -0.05 | 0.06 | 1.543 | 0.604 | 58.72 | 9.7 |
| 9.7 | 1.93 | 2.01 | 2.16 | 0.01 | 0.07 | -0.07 | 2.22 | 1.67 | 1.93 | -0.22 | -0.04 | 0.06 | 1.556 | 0.622 | 61.20 | 10.1 |
| 9.8 | 1.85 | 1.98 | 2.08 | 0.01 | 0.04 | -0.08 | 2.19 | 1.68 | 1.94 | -0.26 | -0.11 | 0.06 | 1.538 | 0.629 | 62.50 | 10.1 |
| 9.9 | 1.75 | 2.00 | 2.04 | 0.09 | 0.07 | -0.08 | 2.26 | 1.65 | 1.93 | -0.34 | -0.13 | 0.02 | 1.527 | 0.637 | 63.91 | 10.2 |
| 10.0 | 1.58 | 2.07 | 2.01 | 0.20 | 0.08 | -0.04 | 2.15 | 1.63 | 1.95 | -0.30 | -0.12 | 0.01 | 1.511 | 0.632 | 64.02 | 10.1 |
| 10.1 | 1.58 | 2.16 | 1.89 | 0.27 | 0.06 | -0.02 | 2.05 | 1.78 | 1.96 | -0.24 | -0.13 | 0.04 | 1.512 | 0.638 | 65.33 | 10.3 |
| 10.2 | 1.54 | 1.99 | 1.80 | 0.28 | 0.09 | -0.04 | 2.05 | 1.91 | 1.86 | -0.15 | -0.17 | 0.09 | 1.485 | 0.654 | 67.58 | 10.3 |
| 10.3 | 1.41 | 1.93 | 1.79 | 0.29 | 0.15 | -0.10 | 1.96 | 1.81 | 1.73 | -0.12 | -0.14 | 0.07 | 1.452 | 0.631 | 65.90 | 9.8 |
| 10.4 | 1.45 | 1.93 | 1.89 | 0.31 | 0.16 | -0.10 | 1.77 | 1.87 | 1.61 | -0.04 | -0.07 | 0.00 | 1.455 | 0.603 | 63.52 | 9.2 |
| 10.5 | 1.56 | 1.86 | 2.04 | 0.31 | 0.10 | -0.02 | 1.73 | 1.84 | 1.64 | 0.04 | -0.04 | -0.02 | 1.472 | 0.589 | 62.73 | 9.0 |
| 10.6 | 1.64 | 1.85 | 2.08 | 0.22 | 0.06 | 0.00 | 1.78 | 1.88 | 1.75 | 0.15 | -0.08 | 0.04 | 1.491 | 0.605 | 65.02 | 9.3 |
| 10.7 | 1.60 | 1.72 | 2.08 | 0.07 | 0.06 | -0.03 | 1.86 | 1.86 | 1.83 | 0.11 | -0.13 | 0.08 | 1.481 | 0.625 | 67.76 | 9.6 |
| 10.8 | 1.51 | 1.75 | 2.04 | 0.10 | 0.17 | -0.09 | 1.83 | 1.75 | 1.91 | 0.01 | -0.20 | 0.07 | 1.468 | 0.623 | 68.20 | 9.5 |
| 10.9 | 1.53 | 1.80 | 2.00 | 0.13 | 0.27 | -0.07 | 1.78 | 1.81 | 1.97 | 0.06 | -0.04 | -0.01 | 1.474 | 0.629 | 69.44 | 9.7 |
| 11.0 | 1.50 | 1.71 | 1.91 | 0.07 | 0.16 | -0.02 | 1.80 | 1.86 | 1.97 | 0.07 | 0.07 | 0.04 | 1.456 | 0.644 | 71.83 | 9.7 |
| 11.1 | 1.47 | 1.65 | 1.96 | 0.02 | 0.05 | -0.05 | 1.72 | 1.77 | 1.98 | 0.02 | 0.05 | 0.06 | 1.446 | 0.631 | 70.94 | 9.4 |
| 11.2 | 1.56 | 1.75 | 1.88 | 0.06 | 0.02 | -0.07 | 1.75 | 1.73 | 2.17 | -0.06 | -0.04 | 0.09 | 1.464 | 0.643 | 72.97 | 9.7 |
| 11.3 | 1.46 | 1.73 | 1.61 | 0.17 | 0.06 | -0.13 | 1.81 | 1.87 | 2.17 | -0.04 | -0.08 | 0.06 | 1.436 | 0.679 | 77.82 | 10.3 |
| 11.4 | 1.43 | 1.60 | 1.55 | 0.17 | 0.08 | -0.14 | 1.73 | 1.82 | 1.98 | 0.06 | -0.08 | 0.01 | 1.399 | 0.659 | 76.14 | 9.6 |
| 11.5 | 1.44 | 1.65 | 1.60 | 0.11 | 0.09 | -0.11 | 1.73 | 1.76 | 1.98 | 0.07 | -0.08 | -0.06 | 1.407 | 0.647 | 75.43 | 9.4 |
| 11.6 | 1.41 | 1.67 | 1.50 | 0.11 | 0.12 | -0.06 | 1.75 | 1.83 | 2.03 | 0.03 | -0.10 | -0.04 | 1.404 | 0.667 | 78.36 | 9.8 |
| 11.7 | 1.34 | 1.57 | 1.36 | 0.15 | 0.16 | -0.05 | 1.74 | 1.87 | 1.92 | 0.04 | -0.09 | -0.04 | 1.369 | 0.673 | 79.75 | 9.8 |
| 11.8 | 1.31 | 1.52 | 1.39 | 0.19 | 0.21 | -0.03 | 1.69 | 1.81 | 1.77 | 0.10 | -0.05 | -0.02 | 1.352 | 0.649 | 77.61 | 9.3 |
| 11.9 | 1.25 | 1.51 | 1.45 | 0.12 | 0.20 | -0.04 | 1.65 | 1.82 | 1.75 | 0.20 | 0.04 | 0.00 | 1.349 | 0.645 | 77.82 | 9.1 |
| 12.0 | 1.24 | 1.45 | 1.47 | 0.01 | 0.13 | -0.04 | 1.51 | 1.77 | 1.72 | 0.15 | 0.06 | -0.01 | 1.332 | 0.625 | 76.01 | 8.6 |
| 12.1 | 1.36 | 1.52 | 1.51 | 0.05 | 0.12 | -0.04 | 1.50 | 1.73 | 1.75 | 0.08 | 0.04 | -0.01 | 1.356 | 0.612 | 75.09 | 8.5 |
| 12.2 | 1.32 | 1.47 | 1.46 | 0.07 | 0.12 | -0.05 | 1.54 | 1.87 | 1.81 | 0.13 | 0.06 | 0.00 | 1.353 | 0.644 | 79.57 | 9.1 |
| 12.3 | 1.30 | 1.30 | 1.35 | 0.02 | 0.09 | -0.07 | 1.44 | 1.78 | 1.77 | 0.15 | 0.07 | -0.02 | 1.311 | 0.634 | 79.02 | 8.7 |
| 12.4 | 1.40 | 1.33 | 1.36 | -0.01 | 0.08 | -0.05 | 1.42 | 1.66 | 1.65 | 0.12 | 0.09 | -0.06 | 1.314 | 0.601 | 75.52 | 8.0 |
| 12.5 | 1.43 | 1.37 | 1.42 | 0.00 | 0.02 | 0.00 | 1.47 | 1.65 | 1.61 | 0.08 | 0.09 | -0.05 | 1.327 | 0.594 | 75.23 | 8.0 |
| 12.6 | 1.44 | 1.38 | 1.48 | 0.02 | -0.02 | 0.02 | 1.51 | 1.64 | 1.65 | 0.10 | 0.06 | -0.01 | 1.339 | 0.598 | 76.32 | 8.1 |
| 13.0 | 1.34 | 1.23 | 1.44 | -0.03 | 0.06 | -0.04 | 1.34 | 1.62 | 1.53 | 0.15 | -0.03 | -0.03 | 1.293 | 0.578 | 76.17 | 7.5 |
| 13.5 | 1.47 | 1.44 | 1.36 | -0.05 | 0.03 | -0.02 | 1.48 | 1.74 | 1.74 | 0.13 | 0.03 | -0.05 | 1.343 | 0.616 | 84.26 | 8.5 |
| 14.0 | 1.37 | 1.19 | 1.09 | -0.11 | -0.03 | -0.02 | 1.59 | 1.59 | 1.72 | -0.03 | -0.03 | -0.02 | 1.276 | 0.640 | 90.83 | 8.8 |
| 14.5 | 1.34 | 1.31 | 1.04 | -0.02 | 0.03 | -0.01 | 1.47 | 1.48 | 1.48 | 0.00 | 0.00 | 0.00 | 1.256 | 0.589 | 86.61 | 7.7 |
| 15.0 | 1.21 | 1.24 | 1.18 | -0.02 | 0.00 | 0.00 | 1.61 | 1.60 | 1.36 | 0.02 | -0.04 | 0.01 | 1.256 | 0.606 | 92.19 | 7.9 |
| 15.5 | 1.16 | 1.15 | 1.27 | 0.00 | 0.09 | -0.08 | 1.54 | 1.57 | 1.45 | 0.01 | -0.08 | 0.02 | 1.250 | 0.607 | 95.41 | 8.0 |
| 16.0 | 1.17 | 1.01 | 1.14 | -0.06 | 0.13 | -0.04 | 1.53 | 1.58 | 1.42 | 0.03 | 0.07 | -0.03 | 1.220 | 0.619 | 100.38 | 8.2 |
| 16.5 | 1.08 | 1.08 | 1.05 | -0.05 | 0.06 | -0.04 | 1.49 | 1.47 | 1.49 | -0.01 | 0.05 | -0.02 | 1.204 | 0.616 | 103.01 | 8.1 |
| 17.0 | 1.08 | 1.05 | 0.94 | 0.00 | 0.05 | -0.01 | 1.45 | 1.56 | 1.44 | 0.07 | 0.06 | -0.04 | 1.190 | 0.624 | 107.43 | 8.2 |
| 17.5 | 0.98 | 0.75 | 0.96 | -0.13 | 0.01 | 0.00 | 1.53 | 1.56 | 1.40 | -0.04 | 0.09 | -0.03 | 1.149 | 0.650 | 115.33 | 8.9 |
| 18.0 | 0.97 | 0.83 | 0.90 | -0.06 | -0.04 | 0.01 | 1.52 | 1.45 | 1.41 | -0.05 | 0.08 | -0.04 | 1.144 | 0.637 | 116.30 | 8.6 |
| 18.5 | 0.78 | 0.77 | 0.92 | -0.03 | -0.07 | 0.02 | 1.46 | 1.31 | 1.25 | -0.07 | 0.02 | 0.00 | 1.094 | 0.612 | 114.68 | 8.1 |
| 19.0 | 0.74 | 0.73 | 0.74 | 0.04 | -0.03 | 0.01 | 1.36 | 1.32 | 1.39 | -0.02 | 0.03 | -0.02 | 1.068 | 0.633 | 121.96 | 8.7 |
| 19.5 | 0.70 | 0.73 | 1.00 | 0.01 | -0.01 | -0.03 | 1.37 | 1.29 | 1.28 | -0.04 | 0.07 | -0.05 | 1.085 | 0.605 | 119.65 | 8.0 |
| 20.0 | 0.62 | 0.58 | 0.89 | -0.03 | 0.01 | -0.03 | 1.27 | 1.40 | 1.55 | 0.08 | -0.03 | 0.00 | 1.066 | 0.661 | 134.06 | 9.5 |
| 20.5 | 0.63 | 0.53 | 0.66 | -0.03 | 0.04 | 0.00 | 1.20 | 1.19 | 1.38 | -0.02 | 0.05 | -0.04 | 1.002 | 0.628 | 130.50 | 9.0 |
| 21.0 | 0.57 | 0.53 | 0.66 | 0.00 | -0.01 | 0.01 | 1.20 | 1.28 | 1.29 | 0.08 | -0.02 | 0.03 | 0.994 | 0.633 | 134.64 | 9.2 |
| 21.5 | 0.56 | 0.50 | 0.61 | -0.03 | 0.03 | -0.02 | 1.13 | 1.12 | 1.23 | 0.01 | -0.01 | 0.00 | 0.960 | 0.604 | 131.57 | 8.7 |
| 22.0 | 0.57 | 0.46 | 0.54 | -0.05 | -0.02 | 0.00 | 1.05 | 1.11 | 1.20 | 0.04 | 0.04 | -0.01 | 0.936 | 0.597 | 133.06 | 8.8 |
| 22.5 | 0.63 | 0.56 | 0.55 | -0.05 | 0.00 | 0.02 | 1.09 | 1.00 | 1.23 | -0.08 | 0.04 | -0.01 | 0.956 | 0.578 | 131.83 | 8.1 |
| 23.0 | 0.61 | 0.56 | 0.46 | 0.00 | -0.03 | 0.00 | 1.10 | 1.00 | 1.15 | -0.05 | 0.00 | -0.01 | 0.937 | 0.578 | 134.76 | 8.3 |
| 23.5 | 0.47 | 0.56 | 0.43 | 0.04 | -0.01 | 0.01 | 1.11 | 1.03 | 1.07 | -0.05 | -0.01 | 0.01 | 0.912 | 0.587 | 139.85 | 8.8 |
| 24.0 | 0.47 | 0.57 | 0.43 | 0.07 | -0.01 | -0.02 | 1.07 | 1.06 | 1.07 | 0.02 | 0.03 | 0.01 | 0.912 | 0.584 | 142.16 | 8.8 |
| 24.5 | 0.30 | 0.23 | 0.43 | -0.06 | 0.07 | -0.03 | 1.05 | 1.21 | 1.18 | 0.08 | 0.04 | -0.04 | 0.869 | 0.660 | 163.88 | 11.7 |
| 25.0 | 0.28 | 0.27 | 0.27 | 0.00 | -0.02 | 0.02 | 0.99 | 0.92 | 0.97 | -0.02 | 0.02 | -0.01 | 0.797 | 0.603 | 152.90 | 11.3 |

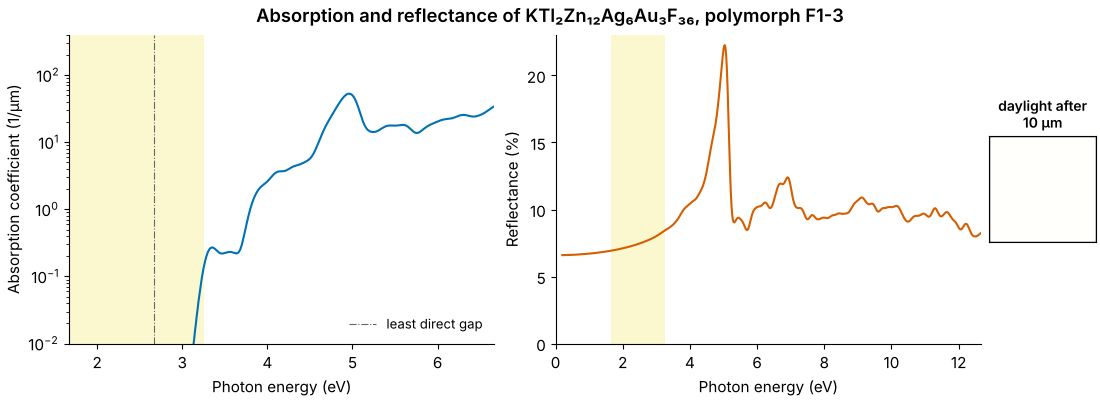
The absorption coefficient of the mean permittivity (left), and the reflectance face on as a mean over polarisations, smoothed by 0.05 eV (middle), moved up by 0.96 eV to HSE06's gap. Yellow marks the visible range. The square is the colour of daylight after 10 µm of the crystal, with no loss to reflection.

Daylight that has passed 10 µm of the crystal has the CIELAB coordinates L* 100, a* -1, b* 2, which is colourless. With no shift it has L* 83, a* 26, b* 75, which is orange. Daylight and the eye are the CIE's standards, D65 and the observer of 1931. Excitons, which are left out, absorb below the gap, and so could colour it.

These are the most prominent peaks of the mean ε₂ between bands below 13 eV, after smoothing by 0.1 eV. The shares are those of the transitions within 0.25 eV of each, by the shells on which they start and end.

| Energy (eV) | ε₂ | Largest shares |
| --- | --- | --- |
| 4.90 | 3.24 | Au d → F p 12%, Ag d → F p 9% and Au d → Au d 9% |
| 6.92 | 1.96 | F p → F p 11% |
| 9.16 | 2.02 | F p → F p 10% and Ag d → Zn s 8% |

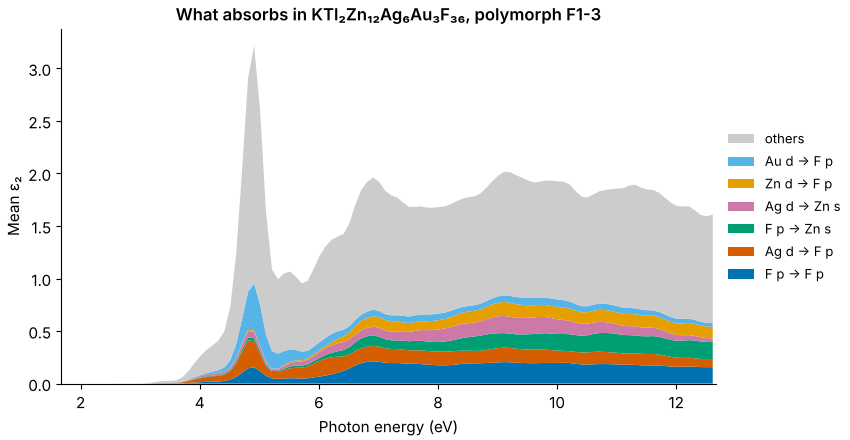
The mean ε₂, moved up by 0.96 eV to HSE06's gap, smoothed by 0.1 eV and split by the shells on which its transitions start and end. The shares are those at the coarser mesh's points, by the states' weights in the atoms' spheres.

#### Energy loss and films

A fast electron loses energy in proportion to −Im(1/ε), which peaks at a plasmon, where ε₁ passes through zero. A peak at which ε₁ stays far from zero comes from transitions between bands, and the main plasmon can lie above the range shown. Local fields, which are left out, move such peaks, and transitions above 30 eV count here only by their static part. The curve is highest near the end of its range, and isn't reliable there, since local fields can damp such a rise strongly and the calculated bands are running out.

A free-standing film of thickness d passes the share |(1 − r²) e^(iδ) / (1 − r² e^(2iδ))|² of the light, with r = (√ε − 1)/(√ε + 1) and δ = 2π √ε d/λ. The table gives it in %, for the mean permittivity.

| Wavelength (nm) | 50 nm | 200 nm | 1000 nm |
| --- | --- | --- | --- |
| 193 | 26.8 | 0.7 | 0.0 |
| 248 | 8.1 | 0.0 | 0.0 |
| 355 | 69.4 | 92.1 | 58.6 |
| 405 | 72.8 | 86.1 | 94.8 |
| 486 | 77.5 | 74.5 | 86.9 |
| 589 | 82.5 | 91.5 | 95.8 |
| 656 | 85.0 | 99.2 | 85.6 |
| 1064 | 93.3 | 79.7 | 90.2 |
| 1550 | 96.6 | 77.2 | 91.2 |
| 2500 | 98.7 | 85.3 | 80.3 |

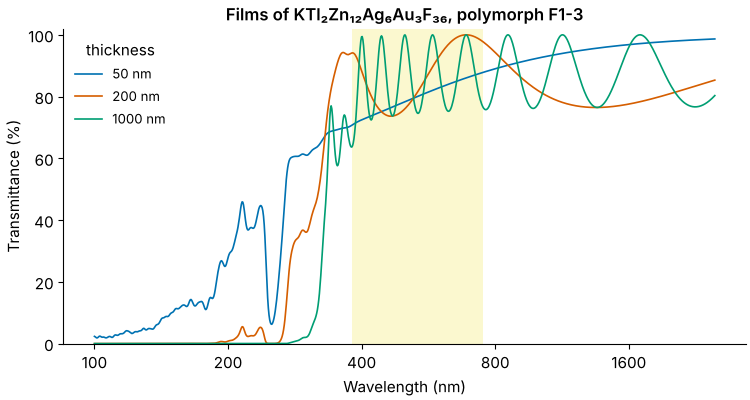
The transmittance of free-standing films of fine grains, with their interference fringes, moved up by 0.96 eV to HSE06's gap. Yellow marks the visible range.

#### Refractive index

Under the gap the principal indices are the roots of the tensor's eigenvalues, and the birefringence is the greatest less the least. The lattice's part, which lowers the index in the infrared, is left out.

| Wavelength (nm) | Least | Middle | Greatest | Mean | Birefringence |
| --- | --- | --- | --- | --- | --- |
| 486 | 1.675 | 1.708 | 1.879 | 1.754 | 0.204 |
| 589 | 1.660 | 1.690 | 1.842 | 1.730 | 0.182 |
| 656 | 1.654 | 1.683 | 1.828 | 1.722 | 0.174 |
| 1064 | 1.640 | 1.667 | 1.797 | 1.701 | 0.158 |
| 1550 | 1.635 | 1.662 | 1.788 | 1.695 | 0.153 |
| 2500 | 1.633 | 1.660 | 1.784 | 1.692 | 0.150 |
| 5000 | 1.632 | 1.658 | 1.781 | 1.691 | 0.149 |

The Abbe number is (n₅₈₉ − 1)/(n₄₈₆ − n₆₅₆) = 0.7305/0.03222 = 23. Infrared phonons and excitons, which are missing, would both lower it.

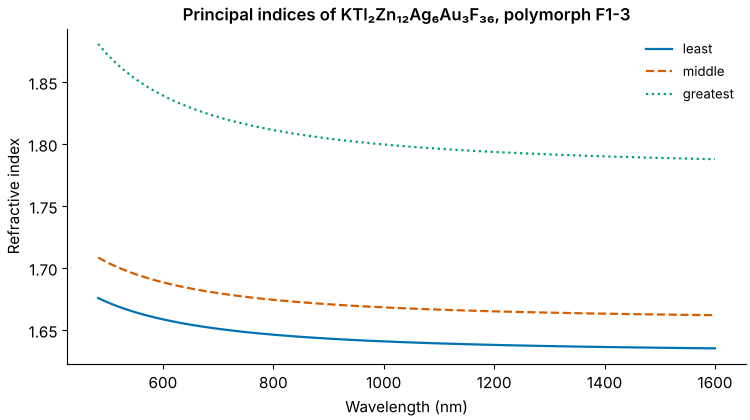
The three principal refractive indices where the crystal doesn't absorb by direct transitions, moved up by 0.96 eV to HSE06's gap. The lattice's part is left out.

Up to 2.00 eV the mean permittivity fits Sellmeier's form n² = 1.9601 + 0.9007 λ²/(λ² − 0.04664), with λ in µm, and misses by 1.6e-05 as a root mean square. From it come the group index, n − λ dn/dλ, and the dispersion of the group velocity, λ³/(2πc²) d²n/dλ². The lattice's part, which turns the dispersion negative in the infrared, is left out.

| Wavelength (nm) | Index | Group index | Dispersion (fs²/mm) |
| --- | --- | --- | --- |
| 656 | 1.723 | 1.795 | 285 |
| 1064 | 1.703 | 1.727 | 141 |
| 1550 | 1.697 | 1.707 | 90 |
| 2500 | 1.693 | 1.697 | 54 |

#### Excitons

The gap is indirect, so this is the exciton between the two band edges, and not the one that light makes directly. The band structure's run gave the edges' curvatures along x, y and z, as inverse masses in units of the free electron's: 0.525, 2.415, 0.010 for holes and 1.165, 1.354, 0.346 for electrons. Their means are 0.983 and 0.955, so the reduced mass is μ = 1/(0.983 + 0.955) = 0.516. With the electronic permittivity ε = 2.86, the hydrogen model binds an exciton by 13.606 eV × μ/ε² = 858 meV, at a radius of 0.529 Å × ε/μ = 2.9 Å. That radius is under 8 Å, the least at which the model is trusted here, so the number only says that the exciton is tightly bound.

#### As a solar absorber

A film of thickness d with a mirror behind it absorbs the share 1 − exp(−2αd) of each energy in the standard spectrum AM1.5G (ASTM G173, 1000 W/m²), which gives its short-circuit current J. Its dark current is taken as the emission of a perfect absorber with its gap of 2.2519 eV, without spin–orbit coupling, at 300 K: J₀ = 2πq (kT)³ (x² + 2x + 2) exp(−x)/(h³c²) = 3.14e-32 mA/cm², with q the electron's charge and x the gap over kT. So a weak edge lowers the current, and isn't allowed to raise the open-circuit voltage, V = kT ln(J/J₀ + 1)/q. The efficiency is the greatest power on the diode's curve, J × V × the fill factor, over the sunlight's. All the sunlight above the gap would give 9.7 mA/cm² and 17.5%, which is Shockley and Queisser's limit. Defects, reflection and transport are left out.

| Thickness (nm) | J (mA/cm²) | Share of the light above the gap (%) | V (V) | Fill factor | Efficiency (%) |
| --- | --- | --- | --- | --- | --- |
| 50 | 0.04 | 0 | 1.791 | 0.925 | 0.1 |
| 100 | 0.07 | 1 | 1.808 | 0.926 | 0.1 |
| 200 | 0.14 | 1 | 1.824 | 0.926 | 0.2 |
| 500 | 0.29 | 3 | 1.843 | 0.927 | 0.5 |
| 1000 | 0.47 | 5 | 1.856 | 0.927 | 0.8 |
| 2000 | 0.72 | 7 | 1.867 | 0.928 | 1.2 |
| 5000 | 1.08 | 11 | 1.877 | 0.928 | 1.9 |

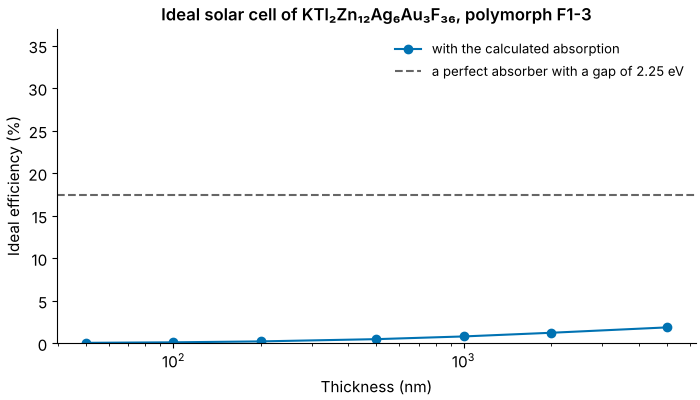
An ideal solar cell's efficiency against the film's thickness, with two passes of the light and a perfect absorber's dark current.

#### Error bars

Each value was found again from the coarser mesh's spectrum, and with the gap raised by its own error bar. Its error bar is the root of the sum of the two changes' squares. That covers the sampling of the Brillouin zone alone. The last column has each value with r²SCAN+rVV10's own gap, and so shows how much it hangs on the functional. Neither covers excitons, local fields or the lattice's motion.

|  | Finer mesh | Coarser mesh | Gap raised by its error bar | ± | With no shift |
| --- | --- | --- | --- | --- | --- |
| Mean electronic permittivity after the shift | 2.861 | 2.849 | 2.849 | 0.016 | 3.084 |
| Least principal permittivity | 2.663 | 2.649 | 2.653 | 0.016 | 2.836 |
| Greatest principal permittivity | 3.171 | 3.150 | 3.155 | 0.026 | 3.476 |
| Mean index at 589 nm | 1.7305 | 1.7259 | 1.7259 | 0.0065 | – |
| Birefringence at 589 nm without local fields | 0.1821 | 0.1791 | 0.1792 | 0.0041 | – |
| Abbe number | 22.7 | 23.4 | 23.4 | 1.0 | – |
| Energy at which absorption first reaches 1 per µm (eV) | 3.798 | 3.882 | 3.854 | 0.101 | 2.868 |
| Absorption 0.5 eV above the least direct gap (1/µm) | 0.02 | 0.00 | 0.03 | 0.02 | 0.02 |
| Absorption 1 eV above the least direct gap (1/µm) | 0.24 | 0.37 | 0.24 | 0.14 | 0.17 |
| Ideal solar efficiency of a 500 nm film (%) | 0.50 | 0.55 | 0.41 | 0.10 | 3.12 |
| Ideal solar efficiency of a 2 µm film (%) | 1.25 | 1.20 | 1.10 | 0.16 | 5.62 |
| Solar limit of a perfect absorber with the same gap (%) | 17.49 | 17.49 | 16.29 | 1.20 | 33.01 |
| Reflectance at 589 nm (%) | 7.17 | 7.10 | 7.10 | 0.09 | 8.59 |

The error bar of HSE06's gaps is the 0.0580 eV between its two meshes, and covers the mesh alone.

#### Limits

The least gap is 0.42 eV under the least direct one, and absorption between the two, which needs a phonon, is left out.

The shift rests on HSE06. Another hybrid can give another gap, which the error bars don't cover.

The exciton's radius is too small for the hydrogen model, so its binding is only a rough size.

Local fields differ between the axes, so they can change the birefringence by far more than its error bar here. A self-consistent response to a field includes them, and this spectrum doesn't.

Gaussians at a few k-points give the absorption just above the edge as separate bumps, and what they spill under the least direct gap is cut from ε₂ but kept in ε₁. So the onset and any thin film's efficiency are rough.



Further known sources of error: the limited number of empty bands.

## The gap against temperature of KTl2Zn12Ag6Au3F36 in polymorph F1-3

Structure: F1-3 (P1), 60 atoms

Atoms move even at 0 K, and that moves the band edges. The shift is found here by freezing the motion. In a supercell every phonon is given its root mean square amplitude at a temperature, with a random sign, and DFT gives the levels of that one arrangement. Each pattern of signs is calculated forward and reversed, which cancels every term that is odd in the displacements, and several patterns show how much is left of the cross terms between modes. The same signs serve at every temperature. Freezing the atoms is sound between levels that lie far more than a phonon's energy apart, and is rough for closer ones.

The levels are from VASP with r²SCAN+rVV10 at a cutoff of 500 eV. The density is summed at the one wave vector (¼, ¼, ¼) of the supercell, which can split degenerate levels a little, and the wave vectors of the band edges are added with no weight. The weighted point alone sets the Fermi level, so the occupations that VASP prints at the others mean nothing, and the edges are found by counting bands. Only differences from the same supercell at rest are used. A single edge's shift is measured from the cell's mean electrostatic potential, and only the gap's is free of that reference.

### The supercells and their phonons

A displaced supercell samples only the phonons whose waves fit it, so it should be wide in every direction. Among the multiples of the cell of its size, the roundest was taken, and a smaller one to show how much the size matters.

| Supercell | Atoms | Rows, in the cell's vectors | Lengths (Å) | Volume (Å³) |
| --- | --- | --- | --- | --- |
| Main | 120 | −1 −1 0; −1 1 0; 0 −1 −1 | 9.17, 13.86, 14.10 | 1544 |
| Small | 60 | 1 0 0; 0 1 0; 0 0 1 | 7.42, 9.11, 12.89 | 772 |

The phonons come from PET-MAD, a potential learned from r²SCAN, which is the one meant here unless another is named, by displacements of 0.02 Å at DFT's lattice. Its atoms were first relaxed, and moved by at most 0.115 Å. The modes are then laid on DFT's own positions. The main supercell has 357 modes besides the translations, all real. Their frequencies in THz are:

```
0.41 0.65 0.66 0.72 0.74 0.78 0.82 1.00 1.01 1.02 1.05 1.08 1.12 1.13 1.14 1.14
1.18 1.30 1.30 1.34 1.34 1.40 1.47 1.48 1.51 1.52 1.59 1.60 1.61 1.67 1.68 1.68
1.69 1.71 1.73 1.75 1.77 1.78 1.83 1.85 1.88 1.90 1.90 1.91 1.92 1.94 1.97 1.99
1.99 2.02 2.07 2.08 2.12 2.13 2.17 2.18 2.21 2.24 2.27 2.33 2.35 2.35 2.38 2.45
2.52 2.55 2.58 2.58 2.63 2.69 2.74 2.75 2.79 2.81 2.87 2.87 2.88 2.95 2.97 3.02
3.05 3.05 3.06 3.10 3.11 3.15 3.15 3.16 3.19 3.21 3.21 3.35 3.37 3.39 3.44 3.48
3.53 3.54 3.57 3.60 3.65 3.68 3.72 3.73 3.76 3.81 3.83 3.86 3.88 3.88 3.93 3.95
3.97 4.00 4.05 4.08 4.09 4.11 4.12 4.13 4.18 4.26 4.27 4.27 4.35 4.45 4.49 4.53
4.55 4.59 4.67 4.68 4.74 4.75 4.77 4.84 4.88 4.88 4.90 4.93 4.97 4.99 5.01 5.06
5.07 5.11 5.12 5.14 5.20 5.21 5.26 5.28 5.31 5.34 5.38 5.40 5.44 5.45 5.46 5.51
5.52 5.58 5.62 5.63 5.65 5.65 5.70 5.74 5.76 5.78 5.84 5.86 5.86 5.89 5.89 5.92
5.95 5.98 6.00 6.02 6.04 6.05 6.07 6.10 6.11 6.16 6.17 6.20 6.20 6.22 6.25 6.29
6.30 6.42 6.47 6.47 6.49 6.55 6.57 6.62 6.77 6.81 6.85 6.88 6.90 6.96 6.96 7.01
7.03 7.09 7.11 7.13 7.14 7.16 7.18 7.22 7.25 7.26 7.28 7.31 7.33 7.34 7.38 7.38
7.41 7.43 7.43 7.45 7.55 7.59 7.59 7.65 7.70 7.72 7.79 7.88 7.93 7.95 8.04 8.15
8.19 8.20 8.22 8.25 8.30 8.32 8.33 8.38 8.40 8.44 8.60 8.78 8.82 8.83 8.83 8.88
8.96 9.01 9.05 9.06 9.12 9.13 9.17 9.31 9.35 9.51 9.52 9.55 9.59 9.63 9.64 9.66
9.69 9.73 9.74 9.76 9.79 9.80 9.84 9.88 9.90 9.94 9.95 9.97 10.03 10.07 10.11 10.15
10.22 10.31 10.51 10.54 10.58 10.61 10.91 10.94 10.96 11.08 11.08 11.11 11.22 11.27 11.32 11.34
11.37 11.43 11.45 11.54 11.55 11.63 11.66 11.71 11.71 11.77 11.84 11.94 11.98 12.02 12.08 12.12
12.25 12.28 12.43 12.44 12.48 12.54 12.68 12.77 12.77 12.84 12.93 13.00 13.01 13.10 13.11 13.17
13.33 13.47 13.51 13.54 13.55 13.63 13.66 13.67 13.71 13.72 13.83 13.96 13.97 14.41 14.57 14.66
14.69 14.78 14.81 15.25 15.56
```

A mode of angular frequency ω has the mean square amplitude σ² = (ħ/2ω) coth(ħω/2kT), in coordinates weighted by the square root of the mass. Summed over the modes, that gives each element's root mean square displacement along one axis, in pm:

| T (K) | F | K | Zn | Ag | Au | Tl |
| --- | --- | --- | --- | --- | --- | --- |
| 0 | 6.5 | 5.5 | 4.4 | 5.3 | 3.6 | 4.4 |
| 75 | 7.4 | 6.2 | 5.5 | 9.1 | 5.2 | 8.1 |
| 150 | 9.0 | 7.8 | 7.1 | 12.6 | 7.1 | 11.3 |
| 300 | 12.0 | 10.6 | 9.8 | 17.7 | 9.9 | 15.9 |
| 600 | 16.7 | 14.8 | 13.7 | 25.0 | 14.0 | 22.4 |

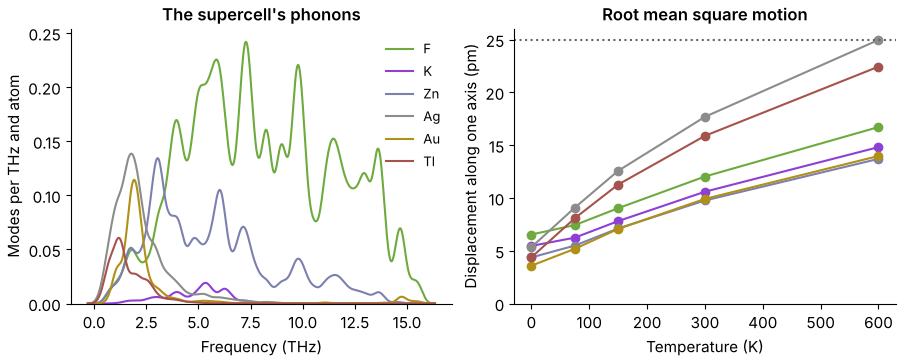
The phonons from which the supercell of 120 atoms is displaced, divided among the elements by their shares of each mode's kinetic energy (left), and each element's harmonic motion (right). Temperatures at which any element passes the dotted line aren't used.

Harmonic motion is taken as a guide only up to 25 pm, and the supercells are displaced as at 0, 300 and 600 K.

### The main supercell, of 120 atoms

At rest its 1212 electrons fill 606 bands. VASP's settings, its cycles and its levels round the gap were:

```
ENCUT = 500
EDIFF = 3.6e-05
NBANDS = 714
ISMEAR = 0
SIGMA = 0.02
METAGGA = R2SCAN
LUSE_VDW = True
BPARAM = 11.95
CPARAM = 0.0093
ISYM = -1
```

```
       N       E                     dE             d eps       ncg     rms          rms(c)
DAV:   1    -0.140595819096E+04   -0.14060E+04   -0.26189E+01  6720   0.178E+01    0.911E+00
DAV:   2    -0.140528642149E+04    0.67177E+00   -0.26187E+00  6690   0.155E+01    0.657E+00
DAV:   3    -0.140526462597E+04    0.21796E-01   -0.68490E-01  7965   0.643E+00    0.415E+00
DAV:   4    -0.140526050878E+04    0.41172E-02   -0.16221E-01  6705   0.499E+00    0.455E-01
DAV:   5    -0.140525599447E+04    0.45143E-02   -0.31148E-02  6120   0.283E+00    0.192E-01
DAV:   6    -0.140525706371E+04   -0.10692E-02   -0.10101E-02  7575   0.472E-01    0.151E-01
DAV:   7    -0.140525746053E+04   -0.39682E-03   -0.28237E-03  4755   0.279E-01    0.972E-02
DAV:   8    -0.140525750444E+04   -0.43911E-04   -0.11951E-03  4560   0.473E-01    0.372E-02
DAV:   9    -0.140525739229E+04    0.11215E-03   -0.30722E-04  5130   0.167E-01    0.223E-02
DAV:  10    -0.140525732778E+04    0.64508E-04   -0.37842E-05  3000   0.114E-01    0.109E-02
DAV:  11    -0.140525728262E+04    0.45166E-04   -0.22123E-05  2715   0.767E-02    0.497E-03
DAV:  12    -0.140525728273E+04   -0.11295E-06   -0.19666E-05  2700   0.285E-02
   1 F= -.14052573E+04 E0= -.14052573E+04  d E =-.539571E-82
```

```
 k-point     2 :      -0.5000   -0.5000    0.0000
  band No.  band energies     occupation
    601       1.9914      2.00000
    602       2.0090      2.00000
    603       2.0369      2.00000
    604       2.0748      2.00000
    605       3.0625      0.01660
    606       3.0671      0.00642
    607       4.8175      0.00000
    608       5.1658      0.00000
    609       5.1814      0.00000
    610       5.2985      0.00000
    611       5.5434      0.00000
    612       5.7560      0.00000
 k-point     3 :       0.0000    0.0000    0.0000
  band No.  band energies     occupation
    601       2.0268      2.00000
    602       2.0361      2.00000
    603       2.0972      2.00000
    604       2.1236      2.00000
    605       2.1298      2.00000
    606       2.1353      2.00000
    607       4.3540      0.00000
    608       5.0965      0.00000
    609       5.1367      0.00000
    610       5.1899      0.00000
    611       5.3918      0.00000
    612       5.5281      0.00000
```

In the supercell's zone the valence edge lies at (−0.5, −0.5, 0), and the conduction edge at Γ. The gap at rest is 4.3540 − 3.0671 = 1.2869 eV, the energy is −1405.2573 eV, and the root mean square force 0.013 eV/Å.

Vibrations mix levels that are closer than a phonon's energy, which here reaches 64 meV. So each edge is followed as the mean of a group of levels, cut off at the widest spacing that starts within 64 meV of the edge and ends beyond 35 meV. That is the mean of 2 levels within 0.005 eV for the valence edge, at 3.0648 eV, and one level for the conduction edge, at 4.3540 eV. Their separation at rest is 1.2892 eV, and its change is taken as the gap's shift.

#### Main supercell at 0 K

Pattern 1, forward: 12 cycles, energy −1402.7677 eV, root mean square force 0.387 eV/Å.

```
 k-point     2 :      -0.5000   -0.5000    0.0000
  band No.  band energies     occupation
    601       2.0534      2.00000
    602       2.1677      2.00000
    603       2.1890      2.00000
    604       2.3699      2.00000
    605       2.7809      1.99476
    606       3.0043      0.00000
    607       4.6284      0.00000
    608       4.9262      0.00000
    609       5.0705      0.00000
    610       5.2040      0.00000
    611       5.5996      0.00000
    612       5.7923      0.00000
 k-point     3 :       0.0000    0.0000    0.0000
  band No.  band energies     occupation
    601       1.9982      2.00000
    602       2.0707      2.00000
    603       2.1092      2.00000
    604       2.1307      2.00000
    605       2.1820      2.00000
    606       2.3910      2.00000
    607       4.2397      0.00000
    608       5.0356      0.00000
    609       5.1880      0.00000
    610       5.1942      0.00000
    611       5.3376      0.00000
    612       5.4255      0.00000
```

Pattern 1, reversed: 12 cycles, energy −1402.7548 eV, root mean square force 0.398 eV/Å.

```
 k-point     2 :      -0.5000   -0.5000    0.0000
  band No.  band energies     occupation
    601       1.9650      2.00000
    602       1.9776      2.00000
    603       2.0283      2.00000
    604       2.1168      2.00000
    605       3.1188      2.00000
    606       3.3484      0.00000
    607       4.9156      0.00000
    608       5.1640      0.00000
    609       5.2934      0.00000
    610       5.3800      0.00000
    611       5.5136      0.00000
    612       5.7988      0.00000
 k-point     3 :       0.0000    0.0000    0.0000
  band No.  band energies     occupation
    601       2.0548      2.00000
    602       2.0985      2.00000
    603       2.1162      2.00000
    604       2.2143      2.00000
    605       2.3657      2.00000
    606       2.4371      2.00000
    607       4.3845      0.00000
    608       4.9150      0.00000
    609       5.0448      0.00000
    610       5.2741      0.00000
    611       5.5042      0.00000
    612       5.6641      0.00000
```

Pattern 2, forward: 12 cycles, energy −1402.8861 eV, root mean square force 0.380 eV/Å.

```
 k-point     2 :      -0.5000   -0.5000    0.0000
  band No.  band energies     occupation
    601       1.8556      2.00000
    602       1.9748      2.00000
    603       2.0168      2.00000
    604       2.0414      2.00000
    605       2.9363      0.29233
    606       3.0785      0.00000
    607       4.7230      0.00000
    608       4.9830      0.00000
    609       5.1250      0.00000
    610       5.2598      0.00000
    611       5.4989      0.00000
    612       5.6405      0.00000
 k-point     3 :       0.0000    0.0000    0.0000
  band No.  band energies     occupation
    601       1.9390      2.00000
    602       2.0113      2.00000
    603       2.0712      2.00000
    604       2.0808      2.00000
    605       2.1387      2.00000
    606       2.2261      2.00000
    607       4.2781      0.00000
    608       5.0128      0.00000
    609       5.1000      0.00000
    610       5.1658      0.00000
    611       5.3070      0.00000
    612       5.4812      0.00000
```

Pattern 2, reversed: 30 cycles, energy −1402.7266 eV, root mean square force 0.419 eV/Å.

```
 k-point     2 :      -0.5000   -0.5000    0.0000
  band No.  band energies     occupation
    601       2.0753      2.00000
    602       2.1296      2.00000
    603       2.1799      2.00000
    604       2.3659      2.00000
    605       3.0541      2.00000
    606       3.1610      0.17636
    607       4.8284      0.00000
    608       5.1444      0.00000
    609       5.2771      0.00000
    610       5.3197      0.00000
    611       5.5551      0.00000
    612       5.8439      0.00000
 k-point     3 :       0.0000    0.0000    0.0000
  band No.  band energies     occupation
    601       2.0766      2.00000
    602       2.0971      2.00000
    603       2.1358      2.00000
    604       2.1823      2.00000
    605       2.2321      2.00000
    606       2.3957      2.00000
    607       4.3837      0.00000
    608       5.1027      0.00000
    609       5.1908      0.00000
    610       5.2275      0.00000
    611       5.3889      0.00000
    612       5.5727      0.00000
```

Pattern 3, forward: 12 cycles, energy −1402.7669 eV, root mean square force 0.395 eV/Å.

```
 k-point     2 :      -0.5000   -0.5000    0.0000
  band No.  band energies     occupation
    601       2.0242      2.00000
    602       2.1411      2.00000
    603       2.2700      2.00000
    604       2.3260      2.00000
    605       2.9891      2.00000
    606       3.3182      0.00003
    607       4.8480      0.00000
    608       4.9468      0.00000
    609       5.2544      0.00000
    610       5.4168      0.00000
    611       5.5424      0.00000
    612       5.8470      0.00000
 k-point     3 :       0.0000    0.0000    0.0000
  band No.  band energies     occupation
    601       2.0985      2.00000
    602       2.1259      2.00000
    603       2.2583      2.00000
    604       2.2761      2.00000
    605       2.3393      2.00000
    606       2.3681      2.00000
    607       4.3184      0.00000
    608       4.8392      0.00000
    609       5.0684      0.00000
    610       5.1760      0.00000
    611       5.4179      0.00000
    612       5.4921      0.00000
```

Pattern 3, reversed: 13 cycles, energy −1402.8304 eV, root mean square force 0.347 eV/Å.

```
 k-point     2 :      -0.5000   -0.5000    0.0000
  band No.  band energies     occupation
    601       1.8884      2.00000
    602       1.9667      2.00000
    603       2.0390      2.00000
    604       2.1499      2.00000
    605       2.8028      2.00000
    606       3.1253      2.00000
    607       4.5780      0.00000
    608       4.9630      0.00000
    609       5.0776      0.00000
    610       5.3747      0.00000
    611       5.5049      0.00000
    612       5.6954      0.00000
 k-point     3 :       0.0000    0.0000    0.0000
  band No.  band energies     occupation
    601       1.9696      2.00000
    602       1.9781      2.00000
    603       2.0624      2.00000
    604       2.1079      2.00000
    605       2.1240      2.00000
    606       2.1984      2.00000
    607       4.2500      0.00000
    608       5.0028      0.00000
    609       5.0661      0.00000
    610       5.2698      0.00000
    611       5.3688      0.00000
    612       5.4625      0.00000
```

| Pattern | Separation, forward (eV) | Reversed (eV) | Their mean (eV) | Less that at rest (meV) | Valence edge's shift (meV) | Conduction edge's shift (meV) |
| --- | --- | --- | --- | --- | --- | --- |
| 1 | 1.3471 | 1.1509 | 1.2490 | −40.2 | −1.7 | −41.9 |
| 2 | 1.2707 | 1.2762 | 1.2734 | −15.8 | −7.3 | −23.1 |
| 3 | 1.1647 | 1.2859 | 1.2253 | −63.9 | −5.9 | −69.8 |

The mean shift of the gap is −39.9 meV, with a standard error of 13.9 meV over the 3 patterns.

#### Main supercell at 300 K

Pattern 1, forward: 12 cycles, energy −1398.3870 eV, root mean square force 0.689 eV/Å.

```
 k-point     2 :      -0.5000   -0.5000    0.0000
  band No.  band energies     occupation
    601       2.3066      2.00000
    602       2.3592      2.00000
    603       2.4215      2.00000
    604       2.6598      2.00000
    605       2.6800      2.00000
    606       2.9816      0.00000
    607       4.5679      0.00000
    608       4.8142      0.00000
    609       5.0034      0.00000
    610       5.1831      0.00000
    611       5.6425      0.00000
    612       5.9286      0.00000
 k-point     3 :       0.0000    0.0000    0.0000
  band No.  band energies     occupation
    601       2.1448      2.00000
    602       2.1928      2.00000
    603       2.2828      2.00000
    604       2.3740      2.00000
    605       2.4465      2.00000
    606       2.6713      2.00000
    607       4.1923      0.00000
    608       5.0324      0.00000
    609       5.1596      0.00000
    610       5.2439      0.00000
    611       5.3402      0.00000
    612       5.5323      0.00000
```

Pattern 1, reversed: 12 cycles, energy −1398.6441 eV, root mean square force 0.649 eV/Å.

```
 k-point     2 :      -0.5000   -0.5000    0.0000
  band No.  band energies     occupation
    601       2.0657      2.00000
    602       2.0922      2.00000
    603       2.1439      2.00000
    604       2.5612      2.00000
    605       3.0932      2.00000
    606       3.3671      0.00249
    607       4.8909      0.00000
    608       5.0779      0.00000
    609       5.3092      0.00000
    610       5.3514      0.00000
    611       5.5400      0.00000
    612       5.7840      0.00000
 k-point     3 :       0.0000    0.0000    0.0000
  band No.  band energies     occupation
    601       2.1050      2.00000
    602       2.2152      2.00000
    603       2.2773      2.00000
    604       2.4247      2.00000
    605       2.4932      2.00000
    606       2.5719      2.00000
    607       4.3645      0.00000
    608       4.9215      0.00000
    609       5.1070      0.00000
    610       5.3386      0.00000
    611       5.4553      0.00000
    612       5.6459      0.00000
```

Pattern 2, forward: 12 cycles, energy −1399.9543 eV, root mean square force 0.508 eV/Å.

```
 k-point     2 :      -0.5000   -0.5000    0.0000
  band No.  band energies     occupation
    601       1.9000      2.00000
    602       1.9278      2.00000
    603       2.0220      2.00000
    604       2.1214      2.00000
    605       2.9120      2.00000
    606       3.0389      2.00000
    607       4.6704      0.00000
    608       4.9463      0.00000
    609       5.0559      0.00000
    610       5.2044      0.00000
    611       5.4732      0.00000
    612       5.6470      0.00000
 k-point     3 :       0.0000    0.0000    0.0000
  band No.  band energies     occupation
    601       1.9324      2.00000
    602       1.9841      2.00000
    603       2.0673      2.00000
    604       2.0801      2.00000
    605       2.2357      2.00000
    606       2.2717      2.00000
    607       4.2393      0.00000
    608       5.0252      0.00000
    609       5.1215      0.00000
    610       5.1665      0.00000
    611       5.4127      0.00000
    612       5.4780      0.00000
```

Pattern 2, reversed: 12 cycles, energy −1399.3497 eV, root mean square force 0.585 eV/Å.

```
 k-point     2 :      -0.5000   -0.5000    0.0000
  band No.  band energies     occupation
    601       2.1783      2.00000
    602       2.2364      2.00000
    603       2.2662      2.00000
    604       2.4108      2.00000
    605       3.0573      2.00000
    606       3.0638      2.00000
    607       4.7687      0.00000
    608       5.1118      0.00000
    609       5.1636      0.00000
    610       5.2918      0.00000
    611       5.5705      0.00000
    612       5.8735      0.00000
 k-point     3 :       0.0000    0.0000    0.0000
  band No.  band energies     occupation
    601       2.1249      2.00000
    602       2.1943      2.00000
    603       2.2350      2.00000
    604       2.2651      2.00000
    605       2.2860      2.00000
    606       2.4678      2.00000
    607       4.3699      0.00000
    608       5.1927      0.00000
    609       5.2502      0.00000
    610       5.2858      0.00000
    611       5.3770      0.00000
    612       5.5205      0.00000
```

Pattern 3, forward: 12 cycles, energy −1399.7074 eV, root mean square force 0.515 eV/Å.

```
 k-point     2 :      -0.5000   -0.5000    0.0000
  band No.  band energies     occupation
    601       2.0720      2.00000
    602       2.1804      2.00000
    603       2.3104      2.00000
    604       2.4974      2.00000
    605       2.9186      2.00000
    606       3.3369      0.00000
    607       4.7977      0.00000
    608       4.8335      0.00000
    609       5.1539      0.00000
    610       5.3861      0.00000
    611       5.5495      0.00000
    612       5.8174      0.00000
 k-point     3 :       0.0000    0.0000    0.0000
  band No.  band energies     occupation
    601       2.1351      2.00000
    602       2.1853      2.00000
    603       2.3126      2.00000
    604       2.3433      2.00000
    605       2.5001      2.00000
    606       2.5353      2.00000
    607       4.2541      0.00000
    608       4.7033      0.00000
    609       5.0559      0.00000
    610       5.1945      0.00000
    611       5.3580      0.00000
    612       5.4689      0.00000
```

Pattern 3, reversed: 12 cycles, energy −1399.5273 eV, root mean square force 0.473 eV/Å.

```
 k-point     2 :      -0.5000   -0.5000    0.0000
  band No.  band energies     occupation
    601       2.0709      2.00000
    602       2.1068      2.00000
    603       2.1263      2.00000
    604       2.3027      2.00000
    605       2.6574      2.00000
    606       3.1423      1.98236
    607       4.4293      0.00000
    608       4.8370      0.00000
    609       5.0534      0.00000
    610       5.4198      0.00000
    611       5.5032      0.00000
    612       5.7541      0.00000
 k-point     3 :       0.0000    0.0000    0.0000
  band No.  band energies     occupation
    601       2.0202      2.00000
    602       2.0798      2.00000
    603       2.1243      2.00000
    604       2.2384      2.00000
    605       2.2646      2.00000
    606       2.2911      2.00000
    607       4.1670      0.00000
    608       4.9418      0.00000
    609       5.0835      0.00000
    610       5.2121      0.00000
    611       5.3301      0.00000
    612       5.5515      0.00000
```

| Pattern | Separation, forward (eV) | Reversed (eV) | Their mean (eV) | Less that at rest (meV) | Valence edge's shift (meV) | Conduction edge's shift (meV) |
| --- | --- | --- | --- | --- | --- | --- |
| 1 | 1.3615 | 1.1343 | 1.2479 | −41.3 | −34.3 | −75.6 |
| 2 | 1.2639 | 1.3094 | 1.2866 | −2.6 | −46.8 | −49.4 |
| 3 | 1.1264 | 1.2671 | 1.1968 | −92.4 | −51.0 | −143.5 |

The mean shift of the gap is −45.4 meV, with a standard error of 26.0 meV over the 3 patterns.

#### Main supercell at 600 K

Pattern 1, forward: 12 cycles, energy −1387.2592 eV, root mean square force 2.467 eV/Å.

```
 k-point     2 :      -0.5000   -0.5000    0.0000
  band No.  band energies     occupation
    601       2.4301      2.00000
    602       2.5528      2.00000
    603       2.6140      2.00000
    604       2.8634      2.00000
    605       2.9649      2.00000
    606       3.2469      2.00000
    607       4.4631      0.00000
    608       4.6950      0.00000
    609       4.9147      0.00000
    610       5.1392      0.00000
    611       5.6849      0.00000
    612       6.0219      0.00000
 k-point     3 :       0.0000    0.0000    0.0000
  band No.  band energies     occupation
    601       2.2999      2.00000
    602       2.4215      2.00000
    603       2.4409      2.00000
    604       2.6227      2.00000
    605       2.8580      2.00000
    606       3.2576      2.00000
    607       4.1126      0.00000
    608       4.9426      0.00000
    609       5.0824      0.00000
    610       5.3133      0.00000
    611       5.3653      0.00000
    612       5.4529      0.00000
```

Pattern 1, reversed: 12 cycles, energy −1388.9350 eV, root mean square force 1.967 eV/Å.

```
 k-point     2 :      -0.5000   -0.5000    0.0000
  band No.  band energies     occupation
    601       2.1983      2.00000
    602       2.2353      2.00000
    603       2.3229      2.00000
    604       3.0925      2.00000
    605       3.3724      2.00000
    606       3.4361      2.00000
    607       4.8754      0.00000
    608       5.0019      0.00000
    609       5.3026      0.00000
    610       5.3428      0.00000
    611       5.5474      0.00000
    612       5.8175      0.00000
 k-point     3 :       0.0000    0.0000    0.0000
  band No.  band energies     occupation
    601       2.2246      2.00000
    602       2.3526      2.00000
    603       2.3642      2.00000
    604       2.5374      2.00000
    605       2.6306      2.00000
    606       3.3836      2.00000
    607       4.3435      0.00000
    608       4.9439      0.00000
    609       5.1238      0.00000
    610       5.3945      0.00000
    611       5.4164      0.00000
    612       5.5932      0.00000
```

Pattern 2, forward: 12 cycles, energy −1394.7836 eV, root mean square force 0.775 eV/Å.

```
 k-point     2 :      -0.5000   -0.5000    0.0000
  band No.  band energies     occupation
    601       1.9389      2.00000
    602       2.0805      2.00000
    603       2.2801      2.00000
    604       2.4302      2.00000
    605       2.8420      2.00000
    606       3.0107      2.00000
    607       4.5751      0.00000
    608       4.8405      0.00000
    609       4.9625      0.00000
    610       5.1415      0.00000
    611       5.4440      0.00000
    612       5.6144      0.00000
 k-point     3 :       0.0000    0.0000    0.0000
  band No.  band energies     occupation
    601       2.0917      2.00000
    602       2.1225      2.00000
    603       2.2791      2.00000
    604       2.2984      2.00000
    605       2.3229      2.00000
    606       2.3672      2.00000
    607       4.1746      0.00000
    608       5.0022      0.00000
    609       5.0276      0.00000
    610       5.1954      0.00000
    611       5.3454      0.00000
    612       5.4662      0.00000
```

Pattern 2, reversed: 12 cycles, energy −1393.0831 eV, root mean square force 0.987 eV/Å.

```
 k-point     2 :      -0.5000   -0.5000    0.0000
  band No.  band energies     occupation
    601       2.2731      2.00000
    602       2.4076      2.00000
    603       2.5084      2.00000
    604       2.7125      2.00000
    605       2.9943      2.00000
    606       3.0712      2.00000
    607       4.6942      0.00000
    608       5.0350      0.00000
    609       5.0749      0.00000
    610       5.2900      0.00000
    611       5.5661      0.00000
    612       5.8983      0.00000
 k-point     3 :       0.0000    0.0000    0.0000
  band No.  band energies     occupation
    601       2.2096      2.00000
    602       2.2626      2.00000
    603       2.3220      2.00000
    604       2.4471      2.00000
    605       2.5490      2.00000
    606       2.7201      2.00000
    607       4.3339      0.00000
    608       5.1528      0.00000
    609       5.2285      0.00000
    610       5.3869      0.00000
    611       5.4453      0.00000
    612       5.4784      0.00000
```

Pattern 3, forward: 12 cycles, energy −1394.2954 eV, root mean square force 0.776 eV/Å.

```
 k-point     2 :      -0.5000   -0.5000    0.0000
  band No.  band energies     occupation
    601       2.1984      2.00000
    602       2.3917      2.00000
    603       2.6795      2.00000
    604       2.7664      2.00000
    605       2.8603      2.00000
    606       3.3634      0.10894
    607       4.6940      0.00000
    608       4.7607      0.00000
    609       5.0407      0.00000
    610       5.3765      0.00000
    611       5.5632      0.00000
    612       5.7865      0.00000
 k-point     3 :       0.0000    0.0000    0.0000
  band No.  band energies     occupation
    601       2.1648      2.00000
    602       2.3925      2.00000
    603       2.4536      2.00000
    604       2.6668      2.00000
    605       2.7080      2.00000
    606       2.7524      2.00000
    607       4.1845      0.00000
    608       4.5895      0.00000
    609       5.0281      0.00000
    610       5.1565      0.00000
    611       5.3061      0.00000
    612       5.4532      0.00000
```

Pattern 3, reversed: 12 cycles, energy −1393.6771 eV, root mean square force 0.747 eV/Å.

```
 k-point     2 :      -0.5000   -0.5000    0.0000
  band No.  band energies     occupation
    601       2.2533      2.00000
    602       2.3379      2.00000
    603       2.4597      2.00000
    604       2.5029      2.00000
    605       2.6018      2.00000
    606       3.1526      1.81475
    607       4.2337      0.00000
    608       4.6807      0.00000
    609       5.0031      0.00000
    610       5.3969      0.00000
    611       5.5006      0.00000
    612       5.7810      0.00000
 k-point     3 :       0.0000    0.0000    0.0000
  band No.  band energies     occupation
    601       2.1912      2.00000
    602       2.2118      2.00000
    603       2.3678      2.00000
    604       2.4152      2.00000
    605       2.4965      2.00000
    606       2.5922      2.00000
    607       4.0350      0.00000
    608       4.8528      0.00000
    609       4.9802      0.00000
    610       5.1112      0.00000
    611       5.3522      0.00000
    612       5.4920      0.00000
```

| Pattern | Separation, forward (eV) | Reversed (eV) | Their mean (eV) | Less that at rest (meV) | Valence edge's shift (meV) | Conduction edge's shift (meV) |
| --- | --- | --- | --- | --- | --- | --- |
| 1 | 1.0067 | 0.9392 | 0.9730 | −316.2 | +190.3 | −126.0 |
| 2 | 1.2482 | 1.3011 | 1.2747 | −14.5 | −85.2 | −99.8 |
| 3 | 1.0726 | 1.1578 | 1.1152 | −174.0 | −70.3 | −244.3 |

The mean shift of the gap is −168.2 meV, with a standard error of 87.1 meV over the 3 patterns.

### The small supercell, of 60 atoms

At rest its 606 electrons fill 303 bands. VASP's settings, its cycles and its levels round the gap were:

```
ENCUT = 500
EDIFF = 1.8e-05
NBANDS = 357
ISMEAR = 0
SIGMA = 0.02
METAGGA = R2SCAN
LUSE_VDW = True
BPARAM = 11.95
CPARAM = 0.0093
ISYM = -1
```

```
       N       E                     dE             d eps       ncg     rms          rms(c)
DAV:   1    -0.702795545674E+03   -0.70280E+03   -0.12801E+01  3390   0.193E+01    0.736E+00
DAV:   2    -0.702532841166E+03    0.26270E+00   -0.13184E+00  3300   0.159E+01    0.459E+00
DAV:   3    -0.702531798932E+03    0.10422E-02   -0.32071E-01  4020   0.644E+00    0.204E+00
DAV:   4    -0.702527175747E+03    0.46232E-02   -0.60206E-02  3540   0.392E+00    0.256E-01
DAV:   5    -0.702526846965E+03    0.32878E-03   -0.13052E-02  3330   0.153E+00    0.139E-01
DAV:   6    -0.702527127403E+03   -0.28044E-03   -0.30554E-03  3210   0.506E-01    0.857E-02
DAV:   7    -0.702527321007E+03   -0.19360E-03   -0.56747E-04  2640   0.414E-01    0.352E-02
DAV:   8    -0.702527390459E+03   -0.69452E-04   -0.20781E-04  2160   0.203E-01    0.911E-03
DAV:   9    -0.702527390686E+03   -0.22670E-06   -0.10261E-04  2130   0.954E-02    0.838E-03
DAV:  10    -0.702527383598E+03    0.70882E-05   -0.15122E-05  1455   0.478E-02    0.481E-03
DAV:  11    -0.702527372774E+03    0.10824E-04   -0.45272E-06  1365   0.222E-02    0.635E-03
DAV:  12    -0.702527364697E+03    0.80773E-05   -0.34660E-06  1350   0.212E-02
   1 F= -.70252736E+03 E0= -.70252736E+03  d E =-.784646-145
```

```
 k-point     2 :      -0.5000    0.0000    0.0000
  band No.  band energies     occupation
    298       1.6279      2.00000
    299       1.7491      2.00000
    300       1.9939      2.00000
    301       2.0417      2.00000
    302       2.0778      2.00000
    303       3.0627      2.00000
    304       5.1734      0.00000
    305       5.3079      0.00000
    306       5.7621      0.00000
    307       6.1111      0.00000
    308       6.3463      0.00000
    309       6.3771      0.00000
 k-point     3 :       0.0000    0.0000    0.0000
  band No.  band energies     occupation
    298       1.6632      2.00000
    299       1.8816      2.00000
    300       1.9698      2.00000
    301       2.0298      2.00000
    302       2.1186      2.00000
    303       2.1280      2.00000
    304       4.3641      0.00000
    305       5.1521      0.00000
    306       5.8073      0.00000
    307       6.0221      0.00000
    308       6.0366      0.00000
    309       6.4797      0.00000
```

In the supercell's zone the valence edge lies at (−0.5, 0, 0), and the conduction edge at Γ. The gap at rest is 4.3641 − 3.0627 = 1.3014 eV, the energy is −702.5274 eV, and the root mean square force 0.033 eV/Å.

Vibrations mix levels that are closer than a phonon's energy, which here reaches 63 meV. So each edge is followed as the mean of a group of levels, cut off at the widest spacing that starts within 63 meV of the edge and ends beyond 35 meV. That is one level for the valence edge, at 3.0627 eV, and one level for the conduction edge, at 4.3641 eV. Their separation at rest is 1.3014 eV, and its change is taken as the gap's shift.

#### Small supercell at 300 K

Pattern 1, forward: 12 cycles, energy −699.8588 eV, root mean square force 0.494 eV/Å.

```
 k-point     2 :      -0.5000    0.0000    0.0000
  band No.  band energies     occupation
    298       1.8365      2.00000
    299       1.8543      2.00000
    300       2.0138      2.00000
    301       2.1851      2.00000
    302       2.3392      2.00000
    303       3.0087      2.00000
    304       4.9940      0.00000
    305       5.3527      0.00000
    306       5.7166      0.00000
    307       6.0535      0.00000
    308       6.3620      0.00000
    309       6.5030      0.00000
 k-point     3 :       0.0000    0.0000    0.0000
  band No.  band energies     occupation
    298       1.7483      2.00000
    299       1.9714      2.00000
    300       2.0783      2.00000
    301       2.1169      2.00000
    302       2.1642      2.00000
    303       2.3807      2.00000
    304       4.2904      0.00000
    305       5.1509      0.00000
    306       5.7453      0.00000
    307       5.9570      0.00000
    308       6.0238      0.00000
    309       6.5836      0.00000
```

Pattern 1, reversed: 12 cycles, energy −699.8954 eV, root mean square force 0.487 eV/Å.

```
 k-point     2 :      -0.5000    0.0000    0.0000
  band No.  band energies     occupation
    298       1.7305      2.00000
    299       1.7567      2.00000
    300       1.9457      2.00000
    301       2.0124      2.00000
    302       2.0444      2.00000
    303       3.0145      2.00000
    304       5.0611      0.00000
    305       5.1929      0.00000
    306       5.6684      0.00000
    307       5.8973      0.00000
    308       6.2745      0.00000
    309       6.4401      0.00000
 k-point     3 :       0.0000    0.0000    0.0000
  band No.  band energies     occupation
    298       1.7810      2.00000
    299       1.9042      2.00000
    300       1.9835      2.00000
    301       2.0186      2.00000
    302       2.1218      2.00000
    303       2.1844      2.00000
    304       4.3032      0.00000
    305       5.1781      0.00000
    306       5.5438      0.00000
    307       5.9274      0.00000
    308       5.9509      0.00000
    309       6.4471      0.00000
```

Pattern 2, forward: 12 cycles, energy −700.0069 eV, root mean square force 0.483 eV/Å.

```
 k-point     2 :      -0.5000    0.0000    0.0000
  band No.  band energies     occupation
    298       1.7648      2.00000
    299       1.8115      2.00000
    300       1.8917      2.00000
    301       1.9493      2.00000
    302       2.0677      2.00000
    303       2.8751      2.00000
    304       4.8965      0.00000
    305       5.3059      0.00000
    306       5.7392      0.00000
    307       5.9651      0.00000
    308       6.1816      0.00000
    309       6.4709      0.00000
 k-point     3 :       0.0000    0.0000    0.0000
  band No.  band energies     occupation
    298       1.7044      2.00000
    299       1.8402      2.00000
    300       1.9071      2.00000
    301       1.9609      2.00000
    302       2.0727      2.00000
    303       2.0996      2.00000
    304       4.2431      0.00000
    305       5.2465      0.00000
    306       5.6618      0.00000
    307       5.7912      0.00000
    308       6.0245      0.00000
    309       6.5708      0.00000
```

Pattern 2, reversed: 12 cycles, energy −699.7572 eV, root mean square force 0.530 eV/Å.

```
 k-point     2 :      -0.5000    0.0000    0.0000
  band No.  band energies     occupation
    298       1.8616      2.00000
    299       1.9635      2.00000
    300       2.0838      2.00000
    301       2.2052      2.00000
    302       2.2288      2.00000
    303       3.1602      2.00000
    304       5.2109      0.00000
    305       5.3190      0.00000
    306       5.7489      0.00000
    307       6.0927      0.00000
    308       6.2271      0.00000
    309       6.4750      0.00000
 k-point     3 :       0.0000    0.0000    0.0000
  band No.  band energies     occupation
    298       1.8483      2.00000
    299       2.0786      2.00000
    300       2.1016      2.00000
    301       2.1093      2.00000
    302       2.2679      2.00000
    303       2.3815      2.00000
    304       4.4036      0.00000
    305       5.1262      0.00000
    306       5.6436      0.00000
    307       5.9447      0.00000
    308       6.2702      0.00000
    309       6.4787      0.00000
```

| Pattern | Separation, forward (eV) | Reversed (eV) | Their mean (eV) | Less that at rest (meV) | Valence edge's shift (meV) | Conduction edge's shift (meV) |
| --- | --- | --- | --- | --- | --- | --- |
| 1 | 1.2817 | 1.2887 | 1.2852 | −16.2 | −51.1 | −67.3 |
| 2 | 1.3680 | 1.2434 | 1.3057 | +4.3 | −45.0 | −40.8 |

The mean shift of the gap is −5.9 meV, with a standard error of 10.2 meV over the 2 patterns.

### Wider groups of levels

Displacements also make the edge's levels repel those a little further out. That narrows the gap in the real crystal too, but a supercell holds only a few of those levels, and one that happens to lie close can push far too hard. In a flat band the outermost level is also just that of the site which the displacements favour most. The mean of a wider group, cut off at the widest spacing between 0.15 and 0.35 eV from the edge, has none of these effects among its own levels, real or not, though it keeps those with deeper ones, and may take in other bands that move differently. Its difference from the edge's own shift is counted as an error. In the main supercell the wide groups have 2 and 1 of the valence and conduction levels, whose means lie 1.2892 eV apart at rest. In the small supercell the wide groups have 1 and 1 of the valence and conduction levels, whose means lie 1.3014 eV apart at rest.

| Supercell | T (K) | Pattern | Separation, forward (eV) | Reversed (eV) | Their mean less that at rest (meV) |
| --- | --- | --- | --- | --- | --- |
| Main | 0 | 1 | 1.3471 | 1.1509 | −40.2 |
| Main | 0 | 2 | 1.2707 | 1.2762 | −15.8 |
| Main | 0 | 3 | 1.1647 | 1.2859 | −63.9 |
| Main | 300 | 1 | 1.3615 | 1.1343 | −41.3 |
| Main | 300 | 2 | 1.2639 | 1.3094 | −2.6 |
| Main | 300 | 3 | 1.1264 | 1.2671 | −92.4 |
| Main | 600 | 1 | 1.0067 | 0.9392 | −316.2 |
| Main | 600 | 2 | 1.2482 | 1.3011 | −14.5 |
| Main | 600 | 3 | 1.0726 | 1.1578 | −174.0 |
| Small | 300 | 1 | 1.2817 | 1.2887 | −16.2 |
| Small | 300 | 2 | 1.3680 | 1.2434 | +4.3 |

### The amplitudes against DFT's forces

The displaced supercells also test the amplitudes. DFT's forces F do the work W = −F·u against the displacements u, which for harmonic motion is twice the energy E above rest. So 2E − W/2 is the quadratic part of DFT's energy, which should equal the potential's harmonic energy, and W/2 − E is the quartic part.

| T (K) | Pattern | Potential's harmonic energy (eV) | E, mean of the pair (eV) | W, mean of the pair (eV) | Quadratic part (eV) | Quartic part (eV) |
| --- | --- | --- | --- | --- | --- | --- |
| 0 | 1 | 2.408 | 2.496 | 5.028 | 2.478 | 0.018 |
| 0 | 2 | 2.408 | 2.451 | 4.989 | 2.407 | 0.044 |
| 0 | 3 | 2.408 | 2.459 | 4.968 | 2.433 | 0.025 |
| 300 | 1 | 5.152 | 6.742 | 16.839 | 5.064 | 1.678 |
| 300 | 2 | 5.152 | 5.605 | 12.099 | 5.161 | 0.444 |
| 300 | 3 | 5.152 | 5.640 | 12.047 | 5.256 | 0.384 |
| 600 | 1 | 9.507 | 17.160 | 58.465 | 5.088 | 12.072 |
| 600 | 2 | 9.507 | 11.324 | 26.914 | 9.191 | 2.133 |
| 600 | 3 | 9.507 | 11.271 | 26.044 | 9.520 | 1.751 |

The mean work over twice the potential's mean harmonic energy is r = 1.037 at 0 K, r = 1.326 at 300 K and r = 1.953 at 600 K. A ratio above 1, from either part, means that DFT's own amplitudes would be smaller. Their squares, and with them the shift, go as 1/√r at 0 K and nearer to 1/r when warm.

### Along molecular dynamics at 300 K

Harmonic displacements can strain bonds that real motion would keep, both because they run in straight lines and because the potential's modes are laid on DFT's positions, which aren't quite its own. As a check, the main supercell was also run by classical Langevin dynamics in PET-MAD at the static lattice, in steps of 3 fs. Every atom was given a mass of 30 u, which leaves classical averages over positions unchanged. This has the potential's full anharmonicity, and no zero-point motion. The shifts are measured from the potential's own structure at rest, which cancels part of its error in the structure. In DFT that structure lies +0.043 eV from the one used above, with a root mean square force of 0.045 eV/Å, and its levels were:

```
 k-point     2 :      -0.5000   -0.5000    0.0000
  band No.  band energies     occupation
    601       1.8751      2.00000
    602       1.9126      2.00000
    603       1.9599      2.00000
    604       1.9800      2.00000
    605       3.1737      2.00000
    606       3.1820      2.00000
    607       4.8991      0.00000
    608       5.2286      0.00000
    609       5.2874      0.00000
    610       5.3803      0.00000
    611       5.5315      0.00000
    612       5.7668      0.00000
 k-point     3 :       0.0000    0.0000    0.0000
  band No.  band energies     occupation
    601       1.9347      2.00000
    602       2.0220      2.00000
    603       2.1284      2.00000
    604       2.1846      2.00000
    605       2.2169      2.00000
    606       2.2253      2.00000
    607       4.4033      0.00000
    608       5.0236      0.00000
    609       5.1500      0.00000
    610       5.1852      0.00000
    611       5.5246      0.00000
    612       5.5620      0.00000
```

Its gap is 1.2213 eV, −65.6 meV from that of DFT's structure. As above, the valence edge is the mean of 2 and the conduction edge of 1 of its levels, and their separation is 4.4033 − 3.1779 = 1.2254 eV.

Snapshot 1, at 3 ps:

```
 k-point     2 :      -0.5000   -0.5000    0.0000
  band No.  band energies     occupation
    601       2.0028      2.00000
    602       2.0770      2.00000
    603       2.1485      2.00000
    604       2.1851      2.00000
    605       3.0490      2.00000
    606       3.0568      2.00000
    607       4.6235      0.00000
    608       5.1091      0.00000
    609       5.1541      0.00000
    610       5.2776      0.00000
    611       5.5690      0.00000
    612       5.7998      0.00000
 k-point     3 :       0.0000    0.0000    0.0000
  band No.  band energies     occupation
    601       2.0493      2.00000
    602       2.1064      2.00000
    603       2.1493      2.00000
    604       2.2504      2.00000
    605       2.2888      2.00000
    606       2.2938      2.00000
    607       4.2584      0.00000
    608       5.0022      0.00000
    609       5.1038      0.00000
    610       5.2216      0.00000
    611       5.3620      0.00000
    612       5.5186      0.00000
```

Snapshot 2, at 4.2 ps:

```
 k-point     2 :      -0.5000   -0.5000    0.0000
  band No.  band energies     occupation
    601       1.8565      2.00000
    602       1.8769      2.00000
    603       2.0294      2.00000
    604       2.0872      2.00000
    605       2.9806      0.00000
    606       2.9869      0.00000
    607       4.7082      0.00000
    608       5.0556      0.00000
    609       5.0800      0.00000
    610       5.1693      0.00000
    611       5.4375      0.00000
    612       5.6104      0.00000
 k-point     3 :       0.0000    0.0000    0.0000
  band No.  band energies     occupation
    601       1.9739      2.00000
    602       1.9840      2.00000
    603       2.0811      2.00000
    604       2.1146      2.00000
    605       2.2013      2.00000
    606       2.2244      2.00000
    607       4.2735      0.00000
    608       5.0036      0.00000
    609       5.0361      0.00000
    610       5.1304      0.00000
    611       5.2498      0.00000
    612       5.4548      0.00000
```

Snapshot 3, at 5.4 ps:

```
 k-point     2 :      -0.5000   -0.5000    0.0000
  band No.  band energies     occupation
    601       1.9032      2.00000
    602       2.0213      2.00000
    603       2.0431      2.00000
    604       2.1018      2.00000
    605       3.0521      2.00000
    606       3.4027      0.00000
    607       4.7503      0.00000
    608       5.2304      0.00000
    609       5.3187      0.00000
    610       5.3736      0.00000
    611       5.4113      0.00000
    612       5.7852      0.00000
 k-point     3 :       0.0000    0.0000    0.0000
  band No.  band energies     occupation
    601       1.9901      2.00000
    602       2.0484      2.00000
    603       2.0530      2.00000
    604       2.1868      2.00000
    605       2.2611      2.00000
    606       2.5760      2.00000
    607       4.3949      0.00000
    608       4.8786      0.00000
    609       5.0911      0.00000
    610       5.2491      0.00000
    611       5.4994      0.00000
    612       5.5977      0.00000
```

Snapshot 4, at 6.6 ps:

```
 k-point     2 :      -0.5000   -0.5000    0.0000
  band No.  band energies     occupation
    601       1.8418      2.00000
    602       1.9230      2.00000
    603       2.0290      2.00000
    604       2.1990      2.00000
    605       2.9635      2.00000
    606       3.3236      0.00000
    607       4.7693      0.00000
    608       5.0527      0.00000
    609       5.1773      0.00000
    610       5.3382      0.00000
    611       5.4607      0.00000
    612       5.6418      0.00000
 k-point     3 :       0.0000    0.0000    0.0000
  band No.  band energies     occupation
    601       2.0086      2.00000
    602       2.0570      2.00000
    603       2.1633      2.00000
    604       2.2212      2.00000
    605       2.3198      2.00000
    606       2.4766      2.00000
    607       4.2964      0.00000
    608       4.8875      0.00000
    609       4.9077      0.00000
    610       5.1213      0.00000
    611       5.4480      0.00000
    612       5.5344      0.00000
```

Snapshot 5, at 7.8 ps:

```
 k-point     2 :      -0.5000   -0.5000    0.0000
  band No.  band energies     occupation
    601       2.0888      2.00000
    602       2.1591      2.00000
    603       2.2106      2.00000
    604       2.3696      2.00000
    605       2.6772      2.00000
    606       3.1902      1.97333
    607       4.7446      0.00000
    608       4.8415      0.00000
    609       5.1532      0.00000
    610       5.3255      0.00000
    611       5.5398      0.00000
    612       5.7419      0.00000
 k-point     3 :       0.0000    0.0000    0.0000
  band No.  band energies     occupation
    601       2.0744      2.00000
    602       2.1713      2.00000
    603       2.2013      2.00000
    604       2.2149      2.00000
    605       2.3631      2.00000
    606       2.4099      2.00000
    607       4.2913      0.00000
    608       5.0672      0.00000
    609       5.1652      0.00000
    610       5.2367      0.00000
    611       5.2976      0.00000
    612       5.4562      0.00000
```

Snapshot 6, at 9 ps:

```
 k-point     2 :      -0.5000   -0.5000    0.0000
  band No.  band energies     occupation
    601       1.9638      2.00000
    602       1.9820      2.00000
    603       2.0369      2.00000
    604       2.4005      2.00000
    605       3.2849      1.99764
    606       3.3642      0.01017
    607       4.8409      0.00000
    608       5.1923      0.00000
    609       5.3104      0.00000
    610       5.3920      0.00000
    611       5.5260      0.00000
    612       5.7296      0.00000
 k-point     3 :       0.0000    0.0000    0.0000
  band No.  band energies     occupation
    601       1.9983      2.00000
    602       2.0569      2.00000
    603       2.1956      2.00000
    604       2.4239      2.00000
    605       2.5124      2.00000
    606       2.6553      2.00000
    607       4.3243      0.00000
    608       4.8966      0.00000
    609       5.0432      0.00000
    610       5.0858      0.00000
    611       5.5095      0.00000
    612       5.5743      0.00000
```

Snapshot 7, at 10.2 ps:

```
 k-point     2 :      -0.5000   -0.5000    0.0000
  band No.  band energies     occupation
    601       1.9542      2.00000
    602       2.0003      2.00000
    603       2.0704      2.00000
    604       2.1617      2.00000
    605       3.0117      2.00000
    606       3.0545      2.00000
    607       4.7473      0.00000
    608       5.0642      0.00000
    609       5.1783      0.00000
    610       5.2677      0.00000
    611       5.4940      0.00000
    612       5.8535      0.00000
 k-point     3 :       0.0000    0.0000    0.0000
  band No.  band energies     occupation
    601       1.9803      2.00000
    602       2.0548      2.00000
    603       2.0668      2.00000
    604       2.1164      2.00000
    605       2.1381      2.00000
    606       2.2817      2.00000
    607       4.3337      0.00000
    608       5.0601      0.00000
    609       5.2604      0.00000
    610       5.2867      0.00000
    611       5.3865      0.00000
    612       5.4954      0.00000
```

Snapshot 8, at 11.4 ps:

```
 k-point     2 :      -0.5000   -0.5000    0.0000
  band No.  band energies     occupation
    601       1.9919      2.00000
    602       2.0442      2.00000
    603       2.2316      2.00000
    604       2.3404      2.00000
    605       3.1509      1.99999
    606       3.1860      1.95809
    607       4.8842      0.00000
    608       5.1922      0.00000
    609       5.2164      0.00000
    610       5.3625      0.00000
    611       5.5657      0.00000
    612       5.6869      0.00000
 k-point     3 :       0.0000    0.0000    0.0000
  band No.  band energies     occupation
    601       2.1124      2.00000
    602       2.1201      2.00000
    603       2.2071      2.00000
    604       2.3509      2.00000
    605       2.4153      2.00000
    606       2.4733      2.00000
    607       4.3832      0.00000
    608       5.0076      0.00000
    609       5.0720      0.00000
    610       5.2154      0.00000
    611       5.4502      0.00000
    612       5.6330      0.00000
```

| Snapshot | Potential's energy above rest (eV) | DFT's (eV) | Valence edge (eV) | Conduction edge (eV) | Shift of their separation (meV) | The same by the wide groups (meV) |
| --- | --- | --- | --- | --- | --- | --- |
| 1 | 4.363 | 4.318 | 3.0529 | 4.2584 | −19.9 | −19.9 |
| 2 | 4.323 | 4.324 | 2.9837 | 4.2735 | +64.3 | +64.3 |
| 3 | 4.575 | 4.607 | 3.2274 | 4.3949 | −57.9 | −57.9 |
| 4 | 4.300 | 4.371 | 3.1435 | 4.2964 | −72.6 | −72.6 |
| 5 | 4.616 | 4.568 | 2.9337 | 4.2913 | +132.2 | +132.2 |
| 6 | 4.293 | 4.401 | 3.3245 | 4.3243 | −225.7 | −225.7 |
| 7 | 4.776 | 4.815 | 3.0331 | 4.3337 | +75.2 | +75.2 |
| 8 | 4.115 | 4.126 | 3.1684 | 4.3832 | −10.7 | −10.7 |

The mean shift is −14.4 meV, with a standard error of 39.1 meV over the 8 snapshots. The wide groups, of 2 and 1 levels, give −14.4 meV, and that difference, the standard error and the difference between the two gaps at rest make an error bar of 76.4 meV in quadrature. DFT's mean energy above rest is 1.00 times the potential's. In the snapshots the root mean square displacements along one axis are 10.9 pm for F, 11.1 pm for K, 8.9 pm for Zn, 18.8 pm for Ag, 9.5 pm for Au and 15.0 pm for Tl, and the farthest that any atom lies from its site is 0.97 Å.

### Polar waves longer than the supercell

A periodic supercell holds no wave longer than itself, and so misses the long-range field of those longitudinal optical phonons, which binds a free electron and a free hole. That part is added by Fröhlich's model, to lowest order, over a sphere of wave vectors with the volume of the supercell's zone. Its radius is q = (6π²/1544)^(1/3) = 0.3372 Å⁻¹. A phonon of energy ħω and strength s moves an edge of mass m into the gap by s (e²k/π) [(n + 1) arctan(q/k) + (n/2) ln|(q − k)/(q + k)|], where k = √(2mω/ħ), n is its Bose occupation and e² = 14.400 eV Å. The second term, for absorption, works against the first, so this part need not grow on warming. Its singularity at q = k is rounded off over a tenth of k.

The phonons and strengths are the poles of the inverse of the direction-averaged permittivity, from this structure's Born charges, modes at Γ and electronic permittivity, ε∞ = 3.195. Those three are taken from the calculation of the permittivity and Born charges, by perturbation theory and finite displacements. The strengths add up to 0.2189, which is 1/ε∞ less the inverse of the static permittivity. The bands' curvatures are second differences of VASP's r²SCAN levels in the relaxed structure, at each edge and 0.05 Å⁻¹ to either side of it:

| Inverse mass (1/mₑ) | Along x | Along y | Along z |
| --- | --- | --- | --- |
| Holes | 0.525 | 2.415 | 0.010 |
| Electrons | 1.165 | 1.354 | 0.346 |

The masses are the inverses of these, and are capped at 50 electron masses. An inverse mass under 0.1 means that the level moves by under 1 meV over that step, or the wrong way, so it shows little more than that the band is flat there. The formula is averaged over 400 directions d, along each of which the inverse mass is the sum of d²/m over x, y and z.

| Phonon (meV) | Strength s | Hole at 0 K (meV) | Electron at 0 K (meV) | Hole at 300 K (meV) | Electron at 300 K (meV) | Hole at 600 K (meV) | Electron at 600 K (meV) |
| --- | --- | --- | --- | --- | --- | --- | --- |
| 2.68 | 0.0010 | 0.2 | 0.2 | 2.1 | 1.8 | 4.1 | 3.6 |
| 3.24 | 0.0055 | 1.4 | 1.2 | 10.5 | 9.3 | 20.2 | 17.9 |
| 4.24 | 0.0011 | 0.3 | 0.3 | 1.8 | 1.7 | 3.5 | 3.2 |
| 4.58 | 0.0001 | 0.0 | 0.0 | 0.2 | 0.2 | 0.4 | 0.4 |
| 4.70 | 0.0011 | 0.3 | 0.3 | 1.7 | 1.6 | 3.3 | 3.0 |
| 4.80 | 0.0016 | 0.5 | 0.4 | 2.5 | 2.3 | 4.8 | 4.3 |
| 5.81 | 0.0022 | 0.7 | 0.6 | 3.1 | 2.8 | 5.7 | 5.2 |
| 6.25 | 0.0009 | 0.3 | 0.3 | 1.2 | 1.1 | 2.2 | 2.0 |
| 6.33 | 0.0031 | 1.1 | 0.9 | 4.2 | 3.8 | 7.8 | 7.2 |
| 6.66 | 0.0008 | 0.3 | 0.2 | 1.0 | 0.9 | 1.8 | 1.7 |
| 6.76 | 0.0010 | 0.3 | 0.3 | 1.2 | 1.1 | 2.3 | 2.1 |
| 7.00 | 0.0004 | 0.1 | 0.1 | 0.4 | 0.4 | 0.8 | 0.8 |
| 7.63 | 0.0002 | 0.1 | 0.0 | 0.2 | 0.2 | 0.4 | 0.3 |
| 7.86 | 0.0001 | 0.0 | 0.0 | 0.1 | 0.1 | 0.2 | 0.2 |
| 8.17 | 0.0001 | 0.0 | 0.0 | 0.1 | 0.1 | 0.3 | 0.2 |
| 8.59 | 0.0008 | 0.3 | 0.3 | 1.0 | 0.9 | 1.7 | 1.6 |
| 8.69 | 0.0003 | 0.1 | 0.1 | 0.3 | 0.3 | 0.6 | 0.5 |
| 8.81 | 0.0005 | 0.2 | 0.2 | 0.5 | 0.5 | 0.9 | 0.9 |
| 8.95 | 0.0006 | 0.2 | 0.2 | 0.6 | 0.6 | 1.1 | 1.1 |
| 9.13 | 0.0003 | 0.1 | 0.1 | 0.3 | 0.3 | 0.5 | 0.5 |
| 9.68 | 0.0001 | 0.1 | 0.0 | 0.1 | 0.1 | 0.3 | 0.2 |
| 9.95 | 0.0002 | 0.1 | 0.1 | 0.2 | 0.2 | 0.3 | 0.3 |
| 10.89 | 0.0002 | 0.1 | 0.1 | 0.2 | 0.2 | 0.3 | 0.3 |
| 11.50 | 0.0016 | 0.7 | 0.6 | 1.7 | 1.6 | 2.8 | 2.8 |
| 11.77 | 0.0005 | 0.2 | 0.2 | 0.5 | 0.5 | 0.9 | 0.9 |
| 12.27 | 0.0004 | 0.2 | 0.2 | 0.4 | 0.4 | 0.7 | 0.7 |
| 12.68 | 0.0001 | 0.1 | 0.1 | 0.1 | 0.1 | 0.2 | 0.2 |
| 13.86 | 0.0007 | 0.3 | 0.3 | 0.6 | 0.6 | 1.1 | 1.0 |
| 14.12 | 0.0002 | 0.1 | 0.1 | 0.2 | 0.2 | 0.3 | 0.3 |
| 14.40 | 0.0006 | 0.3 | 0.3 | 0.6 | 0.6 | 1.0 | 1.0 |
| 14.76 | 0.0008 | 0.4 | 0.3 | 0.7 | 0.7 | 1.1 | 1.1 |
| 14.94 | 0.0003 | 0.1 | 0.1 | 0.3 | 0.2 | 0.4 | 0.4 |
| 15.31 | 0.0004 | 0.2 | 0.2 | 0.3 | 0.3 | 0.6 | 0.5 |
| 15.48 | 0.0002 | 0.1 | 0.1 | 0.2 | 0.2 | 0.4 | 0.3 |
| 15.82 | 0.0004 | 0.2 | 0.2 | 0.3 | 0.3 | 0.6 | 0.6 |
| 15.99 | 0.0002 | 0.1 | 0.1 | 0.1 | 0.1 | 0.2 | 0.2 |
| 16.20 | 0.0004 | 0.2 | 0.2 | 0.3 | 0.3 | 0.5 | 0.5 |
| 16.52 | 0.0001 | 0.1 | 0.0 | 0.1 | 0.1 | 0.2 | 0.2 |
| 16.80 | 0.0003 | 0.2 | 0.1 | 0.3 | 0.3 | 0.4 | 0.4 |
| 16.99 | 0.0002 | 0.1 | 0.1 | 0.1 | 0.1 | 0.2 | 0.2 |
| 17.11 | 0.0002 | 0.1 | 0.1 | 0.2 | 0.1 | 0.2 | 0.2 |
| 17.23 | 0.0013 | 0.7 | 0.6 | 1.2 | 1.1 | 1.9 | 1.9 |
| 17.80 | 0.0003 | 0.1 | 0.1 | 0.2 | 0.2 | 0.4 | 0.4 |
| 18.22 | 0.0002 | 0.1 | 0.1 | 0.2 | 0.2 | 0.3 | 0.3 |
| 18.34 | 0.0008 | 0.4 | 0.4 | 0.7 | 0.7 | 1.1 | 1.1 |
| 18.87 | 0.0005 | 0.3 | 0.2 | 0.4 | 0.4 | 0.7 | 0.7 |
| 19.40 | 0.0002 | 0.1 | 0.1 | 0.1 | 0.1 | 0.2 | 0.2 |
| 19.70 | 0.0003 | 0.1 | 0.1 | 0.2 | 0.2 | 0.3 | 0.3 |
| 20.36 | 0.0006 | 0.3 | 0.3 | 0.5 | 0.5 | 0.8 | 0.8 |
| 20.55 | 0.0009 | 0.5 | 0.5 | 0.8 | 0.8 | 1.2 | 1.2 |
| 21.11 | 0.0004 | 0.2 | 0.2 | 0.3 | 0.3 | 0.5 | 0.5 |
| 21.26 | 0.0003 | 0.2 | 0.2 | 0.3 | 0.3 | 0.4 | 0.4 |
| 21.40 | 0.0002 | 0.1 | 0.1 | 0.1 | 0.1 | 0.2 | 0.2 |
| 21.65 | 0.0003 | 0.2 | 0.2 | 0.3 | 0.2 | 0.4 | 0.4 |
| 22.18 | 0.0006 | 0.3 | 0.3 | 0.5 | 0.5 | 0.7 | 0.8 |
| 22.65 | 0.0006 | 0.3 | 0.3 | 0.5 | 0.4 | 0.7 | 0.7 |
| 22.71 | 0.0008 | 0.5 | 0.4 | 0.7 | 0.6 | 1.0 | 1.0 |
| 22.79 | 0.0008 | 0.4 | 0.4 | 0.6 | 0.6 | 0.9 | 1.0 |
| 23.06 | 0.0002 | 0.1 | 0.1 | 0.2 | 0.2 | 0.3 | 0.3 |
| 23.21 | 0.0031 | 1.7 | 1.6 | 2.5 | 2.4 | 3.7 | 3.8 |
| 23.39 | 0.0002 | 0.1 | 0.1 | 0.2 | 0.2 | 0.2 | 0.3 |
| 23.62 | 0.0012 | 0.7 | 0.6 | 1.0 | 0.9 | 1.4 | 1.4 |
| 23.75 | 0.0012 | 0.7 | 0.6 | 1.0 | 0.9 | 1.4 | 1.4 |
| 24.15 | 0.0009 | 0.5 | 0.5 | 0.7 | 0.7 | 1.1 | 1.1 |
| 24.46 | 0.0044 | 2.5 | 2.3 | 3.5 | 3.4 | 5.1 | 5.2 |
| 24.72 | 0.0018 | 1.0 | 0.9 | 1.4 | 1.4 | 2.0 | 2.1 |
| 24.93 | 0.0006 | 0.3 | 0.3 | 0.4 | 0.4 | 0.6 | 0.7 |
| 25.14 | 0.0006 | 0.4 | 0.3 | 0.5 | 0.5 | 0.7 | 0.7 |
| 25.25 | 0.0008 | 0.5 | 0.4 | 0.6 | 0.6 | 0.9 | 0.9 |
| 25.44 | 0.0003 | 0.2 | 0.2 | 0.3 | 0.2 | 0.4 | 0.4 |
| 25.74 | 0.0004 | 0.2 | 0.2 | 0.3 | 0.3 | 0.4 | 0.4 |
| 25.81 | 0.0001 | 0.1 | 0.1 | 0.1 | 0.1 | 0.1 | 0.1 |
| 25.93 | 0.0005 | 0.3 | 0.2 | 0.4 | 0.4 | 0.5 | 0.5 |
| 26.85 | 0.0021 | 1.3 | 1.1 | 1.7 | 1.6 | 2.4 | 2.5 |
| 27.15 | 0.0004 | 0.2 | 0.2 | 0.3 | 0.3 | 0.5 | 0.5 |
| 27.21 | 0.0006 | 0.3 | 0.3 | 0.4 | 0.4 | 0.6 | 0.6 |
| 28.61 | 0.0002 | 0.1 | 0.1 | 0.2 | 0.2 | 0.2 | 0.2 |
| 28.89 | 0.0015 | 0.9 | 0.8 | 1.2 | 1.1 | 1.6 | 1.7 |
| 29.19 | 0.0001 | 0.1 | 0.1 | 0.1 | 0.1 | 0.1 | 0.1 |
| 29.57 | 0.0026 | 1.6 | 1.5 | 2.1 | 2.0 | 2.9 | 2.9 |
| 29.86 | 0.0045 | 2.8 | 2.5 | 3.6 | 3.4 | 4.9 | 5.0 |
| 30.06 | 0.0005 | 0.3 | 0.3 | 0.4 | 0.4 | 0.6 | 0.6 |
| 30.28 | 0.0002 | 0.1 | 0.1 | 0.2 | 0.2 | 0.2 | 0.3 |
| 30.43 | 0.0005 | 0.3 | 0.3 | 0.4 | 0.4 | 0.5 | 0.5 |
| 30.70 | 0.0004 | 0.2 | 0.2 | 0.3 | 0.3 | 0.4 | 0.4 |
| 30.79 | 0.0011 | 0.7 | 0.6 | 0.9 | 0.8 | 1.2 | 1.2 |
| 31.01 | 0.0003 | 0.2 | 0.2 | 0.2 | 0.2 | 0.3 | 0.3 |
| 31.05 | 0.0005 | 0.3 | 0.3 | 0.4 | 0.4 | 0.6 | 0.6 |
| 31.12 | 0.0010 | 0.6 | 0.6 | 0.8 | 0.7 | 1.1 | 1.1 |
| 32.19 | 0.0002 | 0.2 | 0.1 | 0.2 | 0.2 | 0.3 | 0.3 |
| 32.60 | 0.0045 | 2.9 | 2.6 | 3.5 | 3.4 | 4.7 | 4.9 |
| 33.15 | 0.0017 | 1.1 | 1.0 | 1.3 | 1.3 | 1.8 | 1.8 |
| 33.46 | 0.0002 | 0.1 | 0.1 | 0.2 | 0.2 | 0.2 | 0.2 |
| 33.97 | 0.0003 | 0.2 | 0.2 | 0.2 | 0.2 | 0.3 | 0.3 |
| 34.06 | 0.0002 | 0.1 | 0.1 | 0.1 | 0.1 | 0.2 | 0.2 |
| 34.24 | 0.0005 | 0.3 | 0.3 | 0.4 | 0.4 | 0.5 | 0.5 |
| 34.64 | 0.0005 | 0.3 | 0.3 | 0.4 | 0.3 | 0.5 | 0.5 |
| 38.27 | 0.0005 | 0.3 | 0.3 | 0.4 | 0.4 | 0.5 | 0.5 |
| 39.40 | 0.0002 | 0.2 | 0.1 | 0.2 | 0.2 | 0.2 | 0.2 |
| 39.59 | 0.0002 | 0.1 | 0.1 | 0.2 | 0.1 | 0.2 | 0.2 |
| 39.98 | 0.0034 | 2.3 | 2.1 | 2.7 | 2.5 | 3.4 | 3.4 |
| 40.17 | 0.0001 | 0.1 | 0.1 | 0.1 | 0.1 | 0.1 | 0.1 |
| 40.89 | 0.0001 | 0.1 | 0.1 | 0.1 | 0.1 | 0.1 | 0.1 |
| 41.08 | 0.0002 | 0.1 | 0.1 | 0.1 | 0.1 | 0.2 | 0.2 |
| 41.94 | 0.0003 | 0.2 | 0.2 | 0.2 | 0.2 | 0.3 | 0.3 |
| 42.35 | 0.0015 | 1.1 | 1.0 | 1.2 | 1.1 | 1.5 | 1.5 |
| 43.02 | 0.0122 | 8.6 | 7.8 | 9.6 | 9.1 | 11.8 | 12.1 |
| 43.22 | 0.0014 | 1.0 | 0.9 | 1.1 | 1.0 | 1.3 | 1.4 |
| 43.37 | 0.0054 | 3.8 | 3.5 | 4.2 | 4.0 | 5.2 | 5.3 |
| 45.33 | 0.0007 | 0.5 | 0.5 | 0.6 | 0.5 | 0.7 | 0.7 |
| 45.62 | 0.0001 | 0.1 | 0.1 | 0.1 | 0.1 | 0.1 | 0.1 |
| 46.03 | 0.0054 | 3.9 | 3.5 | 4.2 | 4.0 | 5.1 | 5.2 |
| 47.01 | 0.0002 | 0.1 | 0.1 | 0.1 | 0.1 | 0.2 | 0.2 |
| 47.10 | 0.0001 | 0.1 | 0.1 | 0.1 | 0.1 | 0.1 | 0.1 |
| 47.90 | 0.0001 | 0.1 | 0.1 | 0.1 | 0.1 | 0.1 | 0.1 |
| 48.03 | 0.0002 | 0.1 | 0.1 | 0.1 | 0.1 | 0.2 | 0.2 |
| 48.41 | 0.0001 | 0.1 | 0.1 | 0.1 | 0.1 | 0.1 | 0.1 |
| 48.79 | 0.0016 | 1.2 | 1.1 | 1.3 | 1.2 | 1.5 | 1.6 |
| 49.11 | 0.0098 | 7.2 | 6.6 | 7.8 | 7.4 | 9.2 | 9.4 |
| 49.50 | 0.0011 | 0.8 | 0.7 | 0.9 | 0.8 | 1.0 | 1.0 |
| 49.71 | 0.0004 | 0.3 | 0.3 | 0.3 | 0.3 | 0.3 | 0.4 |
| 49.83 | 0.0007 | 0.5 | 0.5 | 0.5 | 0.5 | 0.6 | 0.6 |
| 50.15 | 0.0030 | 2.2 | 2.1 | 2.4 | 2.3 | 2.9 | 2.9 |
| 50.59 | 0.0026 | 2.0 | 1.8 | 2.1 | 2.0 | 2.5 | 2.5 |
| 52.34 | 0.0194 | 14.5 | 13.4 | 15.5 | 14.7 | 18.2 | 18.4 |
| 52.48 | 0.0094 | 7.1 | 6.5 | 7.5 | 7.1 | 8.8 | 8.9 |
| 52.86 | 0.0253 | 19.1 | 17.6 | 20.3 | 19.3 | 23.7 | 24.1 |
| 53.18 | 0.0008 | 0.6 | 0.6 | 0.7 | 0.6 | 0.8 | 0.8 |
| 53.52 | 0.0016 | 1.2 | 1.1 | 1.3 | 1.2 | 1.5 | 1.5 |
| 53.85 | 0.0002 | 0.2 | 0.2 | 0.2 | 0.2 | 0.2 | 0.2 |
| 54.96 | 0.0001 | 0.1 | 0.1 | 0.1 | 0.1 | 0.1 | 0.1 |
| 56.34 | 0.0006 | 0.5 | 0.5 | 0.5 | 0.5 | 0.6 | 0.6 |
| 57.61 | 0.0009 | 0.7 | 0.6 | 0.7 | 0.7 | 0.8 | 0.8 |
| 57.89 | 0.0169 | 13.1 | 12.1 | 13.7 | 13.0 | 15.7 | 15.9 |
| 59.81 | 0.0001 | 0.1 | 0.1 | 0.1 | 0.1 | 0.1 | 0.1 |
| 62.25 | 0.0123 | 9.7 | 9.0 | 10.1 | 9.6 | 11.3 | 11.4 |
| Sum | 0.2189 | 143.8 | 131.0 | 192.3 | 181.8 | 263.7 | 261.1 |

Both edges move into the gap, so its shift is minus their sum. A band isn't parabolic over the whole sphere, so the sum is repeated with every mass halved and doubled, and the larger change is its error bar.

| T (K) | Shift of the gap (meV) | With the masses halved | Doubled | Error bar |
| --- | --- | --- | --- | --- |
| 0 | −274.8 | −211.6 | −346.5 | 71.7 |
| 300 | −374.1 | −293.6 | −456.0 | 82.0 |
| 600 | −524.7 | −422.9 | −610.2 | 101.9 |

Fröhlich's coupling constant, the sum of s e²k/2ħω averaged over directions, is 6.34 for holes and 5.13 for electrons with these masses. The carriers' calculation uses its own bands' thermally averaged masses and one effective phonon, so its constants differ.

### Thermal expansion

The expansion hasn't been calculated up to these temperatures, so the shifts are at a fixed lattice.

### Error bars and the sum

The sampling error is the standard error over the patterns. The error from the choice of levels is the difference from the wide groups' mean shifts, of −39.9 meV at 0 K, −45.4 meV at 300 K and −168.2 meV at 600 K. The error from the size is the difference between the two supercells' wide groups at 300 K, |−45.4 − (−5.9)| = 39.5 meV, or that difference's standard error of 28.0 meV if it is more. It includes the smaller supercell's sampling noise and its coarser sum over the electrons' wave vectors, and tests no direction in which the two are equally long. At another temperature it is multiplied by the ratio of the wide groups' shifts, capped at 2. The error from the amplitudes is the shift times |1/√r − 1| at 0 K, and times |1/r − 1| above.

| T (K) | Sampling (meV) | Choice of levels (meV) | Supercell's size, by the wider groups (meV) | Amplitudes (meV) | In quadrature (meV) | DFT's restoring work over the harmonic one |
| --- | --- | --- | --- | --- | --- | --- |
| 0 | 13.9 | 0.0 | 34.7 | 0.7 | 37.4 | 1.04 |
| 300 | 26.0 | 0.0 | 39.5 | 11.2 | 48.6 | 1.33 |
| 600 | 87.1 | 0.0 | 79.0 | 82.1 | 143.4 | 1.95 |

The parts add up as follows, and their bars in quadrature.

| T (K) | In the supercell (meV) | By longer polar waves (meV) | In all (meV) |
| --- | --- | --- | --- |
| 0 | −40 ± 37 | −275 ± 72 | −315 ± 81 |
| 300 | −45 ± 49 | −374 ± 82 | −419 ± 95 |
| 600, with strained bonds | −168 ± 143 | −525 ± 102 | −693 ± 176 |
| 300, by classical dynamics | −14 ± 76 | −374 ± 82 | −388 ± 112 |

Between 0 and 300 K the slope is (−419 − (−315))/300 = −0.347 meV/K. The patterns' own slopes in the supercell are −0.004, +0.044 and −0.095 meV/K, with a standard error of 0.041. The errors from the levels, the size and the amplitudes change between those temperatures by 0.000, 0.016 and 0.035 meV/K, and all four in quadrature give ±0.056 meV/K.

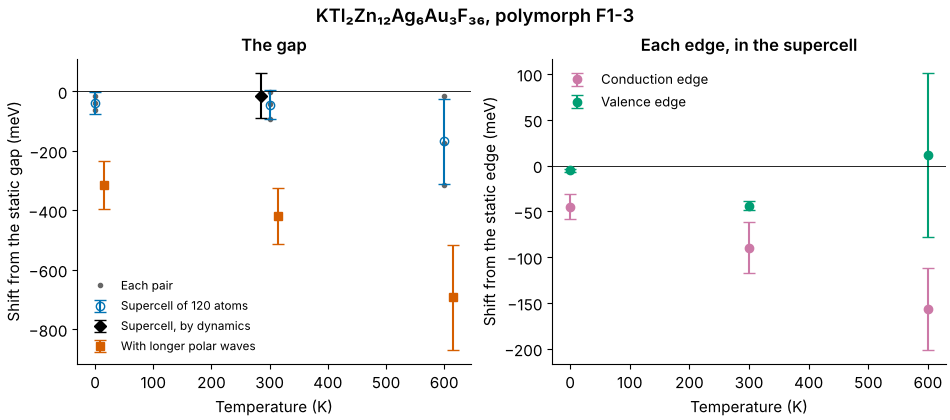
The gap's shift from its value with the atoms at rest, with its error bars (left), and each edge's shift in the main supercell, with its standard error (right). Points of one temperature are set a little apart. The diamond is measured from the potential's own structure at rest. The harmonic points at 600 K have strained bonds.

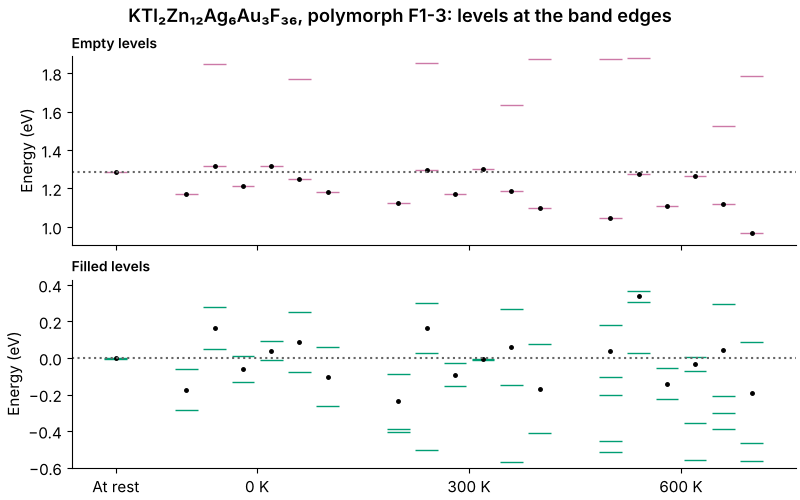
The levels at each band edge's wave vector in the main supercell, at rest and in each displaced arrangement that is used, measured from the highest filled level at rest. Black dots are the means that stand for the edges, and the dotted lines are those at rest.

### Limits

No bar covers the functional's error in the coupling. Self-trapping and spin–orbit coupling are left out. Each edge is followed at one wave vector, and another may pass it.

The phonons are those of the potential's own structure, whose atoms lie up to 0.12 Å from DFT's.

At 300 and 600 K DFT's restoring work is over 1.25 times the harmonic one. The amplitudes' error is then one-sided, towards a smaller shift. Rows where it is over 1.5 times are marked as strained. At 600 K the most shortened contact, F–Ag, closes from 2.74 to 1.52 Å.

The row by dynamics has 8 snapshots of the potential's anharmonic motion, in which DFT's energy above rest is 1.00 times the potential's and atoms lie up to 0.97 Å from their sites. It is measured from the potential's own structure, whose gap is 1.221 eV and on which DFT's root mean square force is 0.05 eV/Å. Its bar covers that gap's difference from DFT's structure's, sampling and the choice of levels. It lacks the supercell's zero-point motion, so it can't be set against the row at 0 K.

Fröhlich's coupling constant is 6.3 for holes and 5.1 for electrons, from the masses at the very edges and summed over all polar phonons (thermally averaged masses and one effective phonon, as used for mobility, give other values). The longer polar waves are taken only to lowest order, which no bar covers.

The longer polar waves' part is for a free electron and a free hole, and would be smaller for a bound pair. Its bar is from halving and doubling the masses.

Thermal expansion is left out.

Of the two rows at 300 K the harmonic one is the main result, as it has the zero-point motion, and the one by dynamics is a check on it.

### Wall time and hardware

Phonons by finite displacements in PET-MAD, supercells of 120 and 60 atoms: 117 s of wall time on 16 virtual x86-64 CPUs (Intel(R) Xeon(R) Processor), loading included
Molecular dynamics in PET-MAD, 120 atoms, 3800 steps: 1008 s of wall time on 16 virtual x86-64 CPUs (AMD EPYC), loading included

Further known sources of error: a numerical error that none of the above covers.
